# Simulated properties of Cd5Bi6PbO18F6, polymorph F1 (part 2 of 4)

The nominal charges in Cd5Bi6PbO18F6 are Cd +2, Bi +5, Pb +2, O -2 and F -1. A structure search gave the polymorphs and their orderings their names. “The learned potential” is the interatomic potential of that search. PET-MAD and PET-OMat are open learned potentials, and are named wherever they're used. Our DFT code, like VASP, is a plane-wave DFT code. These logs supplement a report on the compound, whose other calculations supply the inputs that aren't derived here.

F1-1, one ordering of polymorph F1, as relaxed in r²SCAN+rVV10 with no U, in fractional coordinates:
P1; a 5.611, b 7.993, c 12.469, α 93.0, β 101.3, γ 92.8
Cd 0.617 0.767 0.790
Cd 0.506 0.964 0.534
Cd 0.986 0.741 0.370
Cd 0.791 0.783 0.086
Cd 0.352 0.940 0.227
Bi 0.191 0.493 0.934
Bi 0.613 0.237 0.782
Bi 0.095 0.500 0.648
Bi 0.000 0.163 0.438
Bi 0.064 0.923 0.662
Bi 0.714 0.206 0.089
Pb 0.146 0.018 0.956
O 0.763 0.012 0.720
O 0.936 0.395 0.783
O 0.832 0.186 0.935
O 0.237 0.131 0.606
O 0.230 0.972 0.382
O 0.310 0.962 0.812
O 0.369 0.550 0.803
O 0.225 0.360 0.254
O 0.857 0.929 0.491
O 0.475 0.617 0.422
O 0.023 0.040 0.116
O 0.374 0.413 0.205
O 0.867 0.695 0.671
O 0.496 0.973 0.067
O 0.942 0.785 0.929
O 0.308 0.760 0.614
O 0.354 0.252 0.955
O 0.486 0.497 0.477
F 0.650 0.757 0.245
F 0.107 0.695 0.205
F 0.737 0.243 0.555
F 0.966 0.504 0.435
F 0.604 0.541 0.021
F 0.684 0.123 0.287
Cd has 5 or 6 O/F at 2.11–2.51 Å (uncounted ones from 2.50); Bi has 3 to 6 O/F at 2.08–2.45 Å; Pb has 6 O at 2.11–2.25 Å; O–O contacts of 1.21 Å.
By those neighbours, the Cd polyhedra share corners and edges with one another and form sheets; the Bi polyhedra share corners and edges with one another and form sheets; no two Pb share an anion. All the bonds between cations and anions together form isolated groups and a three-dimensional network.

F1-6, an ordering of polymorph F1, as relaxed in r²SCAN+rVV10 with no U, in fractional coordinates:
P1; a 5.588, b 7.995, c 12.528, α 97.4, β 101.9, γ 90.9
Cd 0.506 0.016 0.544
Cd 0.579 0.234 0.798
Cd 0.947 0.160 0.420
Cd 0.791 0.788 0.089
Cd 0.355 0.964 0.229
Bi 0.636 0.733 0.772
Bi 0.166 0.467 0.934
Bi 0.038 0.745 0.394
Bi 0.075 0.436 0.653
Bi 0.065 0.925 0.661
Bi 0.714 0.219 0.090
Pb 0.144 0.016 0.957
O 0.755 0.993 0.725
O 0.883 0.414 0.781
O 0.880 0.217 0.948
O 0.246 0.152 0.649
O 0.226 0.978 0.385
O 0.297 0.916 0.815
O 0.366 0.489 0.806
O 0.198 0.369 0.244
O 0.850 0.924 0.495
O 0.529 0.601 0.401
O 0.015 0.038 0.116
O 0.323 0.409 0.182
O 0.898 0.685 0.663
O 0.494 0.980 0.067
O 0.910 0.787 0.923
O 0.295 0.784 0.574
O 0.369 0.239 0.946
O 0.534 0.502 0.467
F 0.707 0.817 0.266
F 0.130 0.712 0.202
F 0.734 0.254 0.558
F 0.027 0.425 0.433
F 0.605 0.543 0.037
F 0.639 0.177 0.285
Cd has 5 or 6 O/F at 2.14–2.44 Å; Bi has 4 to 6 O/F at 2.10–2.58 Å (uncounted ones from 2.54); Pb has 6 O at 2.17–2.24 Å; O–O contacts of 1.21 Å.
By those neighbours, the Cd polyhedra share corners and edges with one another and form chains; the Bi polyhedra share corners and edges with one another and form sheets; no two Pb share an anion. All the bonds between cations and anions together form isolated groups and a three-dimensional network.

A calculation below may use another cell or other axes, or relax the structure again.

## Vibrations at the zone centre, in DFT: polymorph F1 of Cd5Bi6PbO18F6

Polymorph F1 of Cd5Bi6PbO18F6 has several orderings, and each that is calculated stands for those nearest to it. At 300 K, ordering F1-1 (P1) stands for 60% and ordering F1-6 (P1) stands for 40% of the polymorph.

### Ordering F1-1 (P1)

#### The relaxed cell

A calculation with spin can converge on a state that isn't the lowest. No Hubbard U was used, and no other start of the spins was tried here. The relaxed cell has a net moment of 4.00 μB, with parallel moments on 4 O. An atom's moment is a sum in a sphere about it, so the atoms' needn't add up to the cell's.

Frequencies are curvatures of the energy at its minimum, and a low one moves a lot with a small error in the structure. So the cell and the atoms were relaxed again with the settings that give the forces: r²SCAN+rVV10 in our DFT code, with projector-augmented waves up to 500 eV and a mesh of 5×4×3 k-points through Γ. All the runs here are without spin–orbit coupling. Our DFT code's steps follow, between which the energy can also shift slightly as the basis follows the cell. The aim was forces under 0.004 eV/Å and stresses under 0.01 GPa.

| Step | Energy above the lowest (meV/atom) | Largest force component (eV/Å) | Pressure (GPa) |
| --- | --- | --- | --- |
| 1 | 0.091 | 0.1315 | -0.390 |
| 2 | 0.044 | 0.0610 | 0.119 |
| 3 | 0.009 | 0.0274 | -0.017 |
| 4 | 0.001 | 0.0091 | 0.000 |
| 5 | 0.000 | 0.0029 | 0.001 |

The volume went from 15.185 to 15.137 Å³ per atom. The total energy at rest is -3965.7469 eV per atom, which compares only with runs of the same build and settings. The space group is P1 and the point group 1. The gap on this mesh is 1.70 eV. The primitive cell that it returned, averaged over that symmetry, has these vectors, as rows in Å. They fix the Cartesian axes x, y and z of every tensor below:

```
 5.6066   0.0028  -0.0014
-0.3921   7.9717  -0.0020
-2.4365  -0.7811  12.1931
```

| Atom | Fractional coordinates in the primitive cell | Moment (μB) |
| --- | --- | --- |
| O1 | 0.76205 0.01182 0.71932 | 0.00 |
| O2 | 0.93811 0.39339 0.78238 | 0.00 |
| O3 | 0.83033 0.18509 0.93482 | 0.00 |
| O4 | 0.23692 0.13121 0.60617 | 0.00 |
| O5 | 0.22883 0.97293 0.38151 | 0.01 |
| O6 | 0.30907 0.96160 0.81226 | 0.00 |
| O7 | 0.36914 0.54909 0.80306 | 0.00 |
| O8 | 0.22534 0.35993 0.25411 | 0.56 |
| O9 | 0.85695 0.92874 0.49153 | 0.01 |
| O10 | 0.47604 0.61837 0.42159 | 0.54 |
| O11 | 0.02264 0.04004 0.11571 | 0.01 |
| O12 | 0.37552 0.41343 0.20523 | 0.57 |
| O13 | 0.86739 0.69444 0.67161 | 0.00 |
| O14 | 0.49572 0.97398 0.06684 | 0.00 |
| O15 | 0.94209 0.78541 0.92901 | 0.00 |
| O16 | 0.30797 0.76016 0.61400 | 0.00 |
| O17 | 0.35276 0.25262 0.95593 | 0.01 |
| O18 | 0.48552 0.49853 0.47689 | 0.58 |
| F1 | 0.64888 0.75657 0.24461 | 0.01 |
| F2 | 0.10711 0.69509 0.20523 | 0.00 |
| F3 | 0.73559 0.24328 0.55457 | 0.01 |
| F4 | 0.96694 0.50369 0.43456 | 0.01 |
| F5 | 0.60419 0.54134 0.02050 | 0.00 |
| F6 | 0.68471 0.12289 0.28755 | 0.00 |
| Cd1 | 0.61659 0.76668 0.79004 | 0.00 |
| Cd2 | 0.50593 0.96313 0.53376 | 0.00 |
| Cd3 | 0.98535 0.74112 0.36922 | 0.00 |
| Cd4 | 0.79128 0.78332 0.08576 | 0.00 |
| Cd5 | 0.35202 0.93983 0.22693 | 0.00 |
| Pb1 | 0.14583 0.01770 0.95625 | 0.00 |
| Bi1 | 0.19128 0.49353 0.93391 | 0.00 |
| Bi2 | 0.61328 0.23717 0.78111 | 0.00 |
| Bi3 | 0.09540 0.49986 0.64785 | 0.00 |
| Bi4 | 0.00013 0.16361 0.43799 | 0.00 |
| Bi5 | 0.06389 0.92266 0.66174 | 0.00 |
| Bi6 | 0.71357 0.20653 0.08926 | 0.00 |

The spins are collinear and parallel, with 4.0 μB in the cell: parallel moments on 4 O; the lowest order of the magnetic calculations needs a larger cell.

#### Displaced cells and force constants

Each atom that symmetry doesn't relate to an earlier one was moved by 0.015 Å, in as many directions as its site's symmetry needs, and in both senses unless symmetry turns one into the other. That takes 216 cells, where there would be 216 without symmetry. Our DFT code returned these energies in eV (at zero smearing) and forces along x, y and z in eV/Å, with the shifts in Å:

```
at rest; energy -142766.887369
O1 -0.00006 -0.00004 0.00156
O2 -0.00094 -0.00069 -0.00150
O3 -0.00011 0.00023 -0.00204
O4 0.00055 -0.00024 0.00101
O5 0.00047 -0.00021 0.00040
O6 -0.00023 -0.00019 0.00074
O7 0.00131 0.00059 -0.00195
O8 -0.00087 -0.00195 0.00003
O9 -0.00097 -0.00104 -0.00066
O10 0.00060 -0.00178 -0.00046
O11 -0.00043 -0.00014 -0.00092
O12 0.00094 0.00201 0.00091
O13 0.00096 -0.00030 -0.00046
O14 0.00038 0.00100 -0.00079
O15 -0.00060 -0.00010 -0.00091
O16 0.00058 -0.00134 0.00030
O17 0.00083 -0.00136 -0.00165
O18 0.00075 0.00211 0.00105
F1 0.00024 -0.00082 0.00039
F2 -0.00005 0.00017 -0.00007
F3 -0.00142 -0.00073 0.00088
F4 0.00010 0.00029 -0.00026
F5 -0.00072 -0.00065 -0.00003
F6 -0.00024 -0.00063 0.00083
Cd1 -0.00054 -0.00045 0.00092
Cd2 0.00028 0.00165 -0.00034
Cd3 -0.00152 0.00005 -0.00016
Cd4 -0.00001 0.00020 -0.00058
Cd5 0.00031 0.00063 0.00024
Pb1 0.00090 -0.00079 -0.00021
Bi1 -0.00169 0.00166 0.00163
Bi2 0.00040 -0.00158 -0.00068
Bi3 -0.00043 0.00252 0.00198
Bi4 -0.00025 0.00098 -0.00198
Bi5 -0.00074 0.00104 -0.00019
Bi6 0.00222 -0.00004 0.00291

O1 moved by 0.01500 0.00001 0.00000; energy -142766.886008
O1 -0.18264 0.07176 0.06715
O2 -0.01061 0.00009 0.00357
O3 -0.00419 0.00225 -0.00738
O4 0.01770 -0.00034 -0.00089
O5 0.00144 -0.00067 -0.00097
O6 0.02909 -0.00355 0.00507
O7 0.00810 -0.01080 -0.00012
O8 -0.00070 -0.00180 -0.00012
O9 -0.00193 -0.00046 -0.00784
O10 0.00059 -0.00156 -0.00064
O11 -0.00079 0.00123 -0.00267
O12 0.00084 0.00189 0.00096
O13 0.00588 -0.01985 -0.00327
O14 0.00077 0.00224 -0.00029
O15 -0.00290 -0.00130 -0.00047
O16 0.01341 0.00092 0.00281
O17 0.00381 0.00228 -0.00664
O18 0.00072 0.00195 0.00112
F1 0.00008 -0.00094 -0.00104
F2 -0.00004 0.00007 -0.00108
F3 -0.00359 0.00043 0.00144
F4 0.00035 0.00046 0.00054
F5 -0.00090 -0.00119 -0.00083
F6 -0.00072 -0.00009 -0.00156
Cd1 0.00799 0.00878 -0.00347
Cd2 0.00549 0.00388 -0.00089
Cd3 -0.00308 0.00165 0.00159
Cd4 -0.00006 0.00038 0.00055
Cd5 0.00076 0.00041 0.00214
Pb1 0.00428 -0.00486 -0.00993
Bi1 -0.00365 0.00296 0.00379
Bi2 0.03537 -0.03058 -0.01017
Bi3 -0.01144 0.00717 -0.00463
Bi4 -0.00027 -0.00357 0.00193
Bi5 0.08954 -0.02699 -0.03507
Bi6 0.00131 -0.00222 0.00729

O1 moved by -0.01500 -0.00001 0.00000; energy -142766.886046
O1 0.17526 -0.06924 -0.06079
O2 0.00881 -0.00155 -0.00656
O3 0.00407 -0.00187 0.00312
O4 -0.01646 0.00012 0.00263
O5 -0.00049 0.00023 0.00175
O6 -0.02936 0.00303 -0.00308
O7 -0.00549 0.01193 -0.00376
O8 -0.00104 -0.00210 0.00018
O9 -0.00017 -0.00162 0.00636
O10 0.00061 -0.00200 -0.00028
O11 -0.00006 -0.00151 0.00081
O12 0.00104 0.00213 0.00085
O13 -0.00420 0.01897 0.00239
O14 0.00001 -0.00022 -0.00126
O15 0.00160 0.00109 -0.00142
O16 -0.01242 -0.00352 -0.00220
O17 -0.00210 -0.00494 0.00329
O18 0.00077 0.00227 0.00098
F1 0.00040 -0.00071 0.00182
F2 -0.00006 0.00027 0.00093
F3 0.00069 -0.00199 0.00045
F4 -0.00015 0.00011 -0.00107
F5 -0.00055 -0.00012 0.00076
F6 0.00021 -0.00116 0.00318
Cd1 -0.00916 -0.01004 0.00549
Cd2 -0.00506 -0.00057 -0.00012
Cd3 0.00003 -0.00153 -0.00188
Cd4 0.00002 0.00001 -0.00170
Cd5 -0.00013 0.00084 -0.00165
Pb1 -0.00231 0.00324 0.00938
Bi1 0.00031 0.00036 -0.00052
Bi2 -0.03577 0.02931 0.00961
Bi3 0.01054 -0.00212 0.00853
Bi4 -0.00015 0.00549 -0.00578
Bi5 -0.08230 0.02533 0.03091
Bi6 0.00310 0.00210 -0.00142

O1 moved by -0.00074 0.01498 0.00000; energy -142766.886031
O1 0.08046 -0.17483 -0.03881
O2 0.00896 0.01491 -0.00319
O3 0.00194 -0.00210 0.00978
O4 -0.00165 -0.00436 -0.00247
O5 0.00010 -0.00196 0.00155
O6 -0.00258 -0.00838 -0.00466
O7 -0.00417 0.01245 -0.00648
O8 -0.00105 -0.00208 0.00016
O9 -0.00387 -0.00619 0.00545
O10 0.00068 -0.00148 -0.00073
O11 0.00045 -0.00326 0.00023
O12 0.00104 0.00215 0.00088
O13 -0.02364 0.04402 0.01118
O14 -0.00021 -0.00138 -0.00151
O15 -0.00565 0.00245 -0.01164
O16 0.00651 0.00208 0.00366
O17 -0.00369 -0.00461 0.00503
O18 0.00063 0.00168 0.00140
F1 0.00046 -0.00090 0.00154
F2 -0.00023 0.00023 0.00043
F3 0.00192 0.00683 -0.01272
F4 0.00013 0.00114 -0.00021
F5 0.00050 0.00067 0.00063
F6 -0.00033 -0.00162 0.00267
Cd1 0.00369 0.01896 -0.00236
Cd2 0.00010 0.00918 0.00085
Cd3 -0.00075 -0.00053 -0.00291
Cd4 -0.00111 0.00013 0.00025
Cd5 0.00018 0.00130 -0.00121
Pb1 -0.00198 0.01117 0.00422
Bi1 -0.00223 -0.00455 -0.00238
Bi2 -0.03289 0.06016 0.01700
Bi3 0.00656 -0.01810 0.01390
Bi4 -0.00208 0.00647 -0.00062
Bi5 -0.02958 0.03702 0.01420
Bi6 0.00338 0.00335 -0.00315

O1 moved by 0.00074 -0.01498 0.00000; energy -142766.886040
O1 -0.07800 0.17332 0.03944
O2 -0.01075 -0.01603 0.00032
O3 -0.00211 0.00252 -0.01368
O4 0.00274 0.00380 0.00447
O5 0.00083 0.00152 -0.00072
O6 0.00208 0.00801 0.00611
O7 0.00685 -0.01110 0.00260
O8 -0.00070 -0.00181 -0.00009
O9 0.00182 0.00415 -0.00667
O10 0.00052 -0.00208 -0.00020
O11 -0.00129 0.00294 -0.00203
O12 0.00084 0.00187 0.00093
O13 0.02614 -0.04586 -0.01252
O14 0.00096 0.00335 -0.00007
O15 0.00447 -0.00264 0.00987
O16 -0.00538 -0.00455 -0.00311
O17 0.00530 0.00184 -0.00826
O18 0.00087 0.00254 0.00070
F1 0.00003 -0.00074 -0.00073
F2 0.00013 0.00011 -0.00056
F3 -0.00470 -0.00823 0.01416
F4 0.00006 -0.00056 -0.00035
F5 -0.00192 -0.00196 -0.00068
F6 -0.00015 0.00035 -0.00096
Cd1 -0.00581 -0.02191 0.00517
Cd2 0.00043 -0.00587 -0.00151
Cd3 -0.00227 0.00059 0.00256
Cd4 0.00108 0.00026 -0.00143
Cd5 0.00044 -0.00005 0.00164
Pb1 0.00375 -0.01266 -0.00452
Bi1 -0.00119 0.00782 0.00556
Bi2 0.03051 -0.05915 -0.01618
Bi3 -0.00753 0.02311 -0.00986
Bi4 0.00153 -0.00437 -0.00340
Bi5 0.02934 -0.03510 -0.01498
Bi6 0.00109 -0.00339 0.00890

O1 moved by -0.00293 -0.00094 0.01468; energy -142766.886518
O1 0.09259 -0.03809 -0.10114
O2 0.00613 0.00387 -0.00890
O3 -0.00567 0.01035 0.01531
O4 -0.00175 -0.00513 -0.00272
O5 -0.00210 0.00022 0.00508
O6 -0.00670 -0.00069 -0.00748
O7 -0.00253 0.00757 -0.00802
O8 -0.00139 -0.00243 0.00053
O9 -0.01484 0.00100 0.01476
O10 0.00056 -0.00229 -0.00001
O11 0.00019 -0.00124 0.00398
O12 0.00121 0.00243 0.00066
O13 -0.00093 0.01243 -0.00667
O14 0.00070 -0.00057 0.00149
O15 0.00390 -0.00463 0.00757
O16 0.00191 0.00702 -0.00702
O17 0.00054 -0.00295 0.00073
O18 0.00090 0.00260 0.00054
F1 0.00066 -0.00095 0.00444
F2 0.00014 0.00023 0.00365
F3 -0.00451 -0.01452 0.00830
F4 -0.00029 0.00014 -0.00117
F5 -0.00106 -0.00034 0.00071
F6 0.00078 -0.00198 0.00753
Cd1 -0.00737 -0.00957 0.01477
Cd2 -0.00082 -0.00065 0.01040
Cd3 0.00033 -0.00370 -0.00622
Cd4 0.00114 0.00114 -0.00612
Cd5 0.00000 0.00130 -0.00707
Pb1 -0.00954 -0.00006 -0.01001
Bi1 -0.00290 0.00136 0.00268
Bi2 -0.01494 0.01464 0.02417
Bi3 0.00461 -0.00184 0.01629
Bi4 0.00260 0.00901 -0.01250
Bi5 -0.04677 0.01345 0.04852
Bi6 0.00522 0.00292 -0.00713

O1 moved by 0.00293 0.00094 -0.01468; energy -142766.886464
O1 -0.09364 0.03863 0.10559
O2 -0.00799 -0.00534 0.00588
O3 0.00536 -0.00955 -0.01895
O4 0.00299 0.00473 0.00483
O5 0.00310 -0.00064 -0.00426
O6 0.00609 0.00031 0.00896
O7 0.00518 -0.00638 0.00412
O8 -0.00036 -0.00147 -0.00046
O9 0.01328 -0.00319 -0.01665
O10 0.00064 -0.00127 -0.00092
O11 -0.00104 0.00094 -0.00582
O12 0.00067 0.00159 0.00114
O13 0.00274 -0.01307 0.00590
O14 0.00007 0.00256 -0.00309
O15 -0.00504 0.00432 -0.00932
O16 -0.00081 -0.00962 0.00773
O17 0.00115 0.00025 -0.00411
O18 0.00059 0.00162 0.00156
F1 -0.00019 -0.00069 -0.00368
F2 -0.00024 0.00010 -0.00381
F3 0.00169 0.01338 -0.00668
F4 0.00048 0.00043 0.00067
F5 -0.00040 -0.00097 -0.00079
F6 -0.00125 0.00073 -0.00586
Cd1 0.00603 0.00805 -0.01284
Cd2 0.00085 0.00380 -0.01236
Cd3 -0.00340 0.00386 0.00594
Cd4 -0.00116 -0.00075 0.00498
Cd5 0.00062 -0.00005 0.00757
Pb1 0.01120 -0.00151 0.00962
Bi1 -0.00047 0.00197 0.00066
Bi2 0.01516 -0.01704 -0.02549
Bi3 -0.00545 0.00683 -0.01240
Bi4 -0.00317 -0.00716 0.00854
Bi5 0.04748 -0.01240 -0.04919
Bi6 -0.00073 -0.00298 0.01296

O2 moved by 0.01500 0.00001 0.00000; energy -142766.886058
O1 -0.00964 0.00928 0.00739
O2 -0.17324 -0.10787 0.00065
O3 -0.00264 0.00840 -0.01804
O4 0.00601 0.00185 0.01108
O5 0.00041 0.00085 0.00052
O6 0.00861 0.01290 -0.00088
O7 0.04357 0.02277 0.00032
O8 -0.00086 -0.00189 -0.00001
O9 -0.00111 0.00040 0.00150
O10 0.00047 -0.00193 -0.00017
O11 -0.00095 0.00095 -0.00314
O12 0.00100 0.00183 0.00110
O13 -0.00484 0.00462 0.00265
O14 0.00087 0.00168 -0.00126
O15 -0.00001 0.00462 -0.00210
O16 0.00228 0.01325 0.00093
O17 0.00974 -0.00847 -0.00222
O18 0.00108 0.00248 0.00050
F1 -0.00002 -0.00008 0.00029
F2 -0.00020 0.00128 0.00023
F3 -0.00339 -0.00031 0.00538
F4 -0.00140 0.00106 -0.00901
F5 0.00614 -0.00132 0.00117
F6 0.00030 -0.00020 0.00072
Cd1 -0.00446 -0.00584 0.00095
Cd2 -0.00066 -0.00145 -0.00212
Cd3 -0.00127 -0.00312 0.00052
Cd4 -0.00043 -0.00256 -0.00038
Cd5 0.00042 -0.00076 0.00054
Pb1 0.00398 -0.00239 0.00342
Bi1 0.01307 0.01452 0.01945
Bi2 0.07292 0.03200 0.00127
Bi3 0.03347 0.00506 -0.01705
Bi4 -0.00031 0.00389 -0.00480
Bi5 0.00368 -0.00742 -0.00789
Bi6 -0.00258 0.00195 0.00843

O2 moved by -0.01500 -0.00001 0.00000; energy -142766.886072
O1 0.00978 -0.00952 -0.00437
O2 0.17427 0.10902 -0.00355
O3 0.00263 -0.00802 0.01415
O4 -0.00491 -0.00231 -0.00919
O5 0.00054 -0.00129 0.00027
O6 -0.00920 -0.01344 0.00243
O7 -0.03990 -0.02073 -0.00409
O8 -0.00089 -0.00201 0.00007
O9 -0.00083 -0.00252 -0.00285
O10 0.00073 -0.00163 -0.00075
O11 0.00010 -0.00127 0.00134
O12 0.00087 0.00219 0.00071
O13 0.00675 -0.00549 -0.00347
O14 -0.00010 0.00030 -0.00031
O15 -0.00116 -0.00490 0.00033
O16 -0.00117 -0.01610 -0.00037
O17 -0.00812 0.00587 -0.00094
O18 0.00042 0.00174 0.00159
F1 0.00050 -0.00157 0.00048
F2 0.00010 -0.00096 -0.00039
F3 0.00059 -0.00115 -0.00364
F4 0.00161 -0.00049 0.00849
F5 -0.00786 0.00000 -0.00128
F6 -0.00079 -0.00106 0.00095
Cd1 0.00332 0.00490 0.00092
Cd2 0.00121 0.00478 0.00145
Cd3 -0.00177 0.00325 -0.00082
Cd4 0.00041 0.00301 -0.00078
Cd5 0.00020 0.00203 -0.00006
Pb1 -0.00220 0.00080 -0.00389
Bi1 -0.01567 -0.01077 -0.01498
Bi2 -0.07772 -0.03943 -0.00276
Bi3 -0.03344 0.00119 0.01940
Bi4 -0.00018 -0.00195 0.00086
Bi5 -0.00517 0.00964 0.00763
Bi6 0.00707 -0.00207 -0.00265

O2 moved by -0.00074 0.01498 0.00000; energy -142766.886526
O1 0.00113 0.01488 0.00711
O2 -0.09976 -0.11653 0.01196
O3 0.00800 0.01031 -0.02072
O4 0.00187 0.00179 0.00936
O5 0.00063 0.00090 0.00073
O6 0.00346 0.00865 -0.00015
O7 0.02114 0.00470 -0.00057
O8 -0.00083 -0.00186 -0.00007
O9 -0.00093 0.00213 -0.00102
O10 0.00050 -0.00198 -0.00023
O11 -0.00183 0.00246 -0.00218
O12 0.00098 0.00181 0.00111
O13 0.00450 0.02391 -0.01106
O14 0.00093 0.00315 -0.00124
O15 0.00141 0.00594 0.00055
O16 0.00314 0.00540 0.00039
O17 0.00177 -0.00886 -0.01297
O18 0.00096 0.00248 0.00068
F1 -0.00003 -0.00014 0.00039
F2 -0.00008 0.00117 0.00051
F3 -0.00209 -0.00102 0.00568
F4 -0.00079 0.00060 -0.00478
F5 0.00668 -0.00054 0.00252
F6 0.00023 0.00007 0.00008
Cd1 0.00177 -0.01171 0.00045
Cd2 0.00026 -0.00161 -0.00206
Cd3 -0.00162 -0.00188 0.00048
Cd4 -0.00013 -0.00318 -0.00147
Cd5 0.00038 -0.00080 0.00065
Pb1 0.00287 -0.00964 0.00423
Bi1 -0.00110 0.03210 0.02075
Bi2 0.03447 0.03257 0.00041
Bi3 0.01220 0.02053 -0.00696
Bi4 -0.00048 0.00193 -0.00469
Bi5 -0.00021 -0.01810 -0.00784
Bi6 0.00061 0.00042 0.00988

O2 moved by 0.00074 -0.01498 0.00000; energy -142766.886540
O1 -0.00145 -0.01521 -0.00404
O2 0.09958 0.11625 -0.01448
O3 -0.00843 -0.01001 0.01700
O4 -0.00072 -0.00227 -0.00734
O5 0.00032 -0.00133 0.00006
O6 -0.00385 -0.00903 0.00166
O7 -0.01825 -0.00357 -0.00325
O8 -0.00092 -0.00204 0.00014
O9 -0.00099 -0.00420 -0.00036
O10 0.00070 -0.00158 -0.00070
O11 0.00099 -0.00277 0.00037
O12 0.00089 0.00221 0.00069
O13 -0.00255 -0.02407 0.00979
O14 -0.00017 -0.00117 -0.00034
O15 -0.00257 -0.00615 -0.00230
O16 -0.00200 -0.00825 0.00020
O17 -0.00008 0.00615 0.00969
O18 0.00053 0.00174 0.00141
F1 0.00051 -0.00151 0.00039
F2 -0.00003 -0.00084 -0.00067
F3 -0.00076 -0.00043 -0.00396
F4 0.00099 -0.00003 0.00431
F5 -0.00826 -0.00075 -0.00262
F6 -0.00072 -0.00133 0.00159
Cd1 -0.00278 0.01083 0.00138
Cd2 0.00032 0.00492 0.00139
Cd3 -0.00142 0.00201 -0.00079
Cd4 0.00012 0.00362 0.00032
Cd5 0.00025 0.00207 -0.00018
Pb1 -0.00112 0.00810 -0.00471
Bi1 -0.00202 -0.02898 -0.01733
Bi2 -0.03598 -0.03671 -0.00185
Bi3 -0.01255 -0.01532 0.01032
Bi4 -0.00004 0.00000 0.00073
Bi5 -0.00140 0.02024 0.00748
Bi6 0.00387 -0.00052 -0.00409

O2 moved by -0.00293 -0.00094 0.01468; energy -142766.886069
O1 0.00670 -0.00424 -0.00637
O2 0.03911 0.03931 -0.16507
O3 -0.01568 -0.01868 0.01061
O4 -0.00268 -0.00121 -0.00280
O5 -0.00087 0.00099 0.00564
O6 0.00053 -0.00316 -0.01002
O7 -0.00156 -0.00141 -0.02451
O8 -0.00151 -0.00244 0.00055
O9 -0.00143 -0.00254 0.00191
O10 0.00076 -0.00213 -0.00032
O11 0.00139 -0.00207 0.00285
O12 0.00143 0.00235 0.00085
O13 0.00256 -0.01701 -0.00232
O14 -0.00090 -0.00052 0.00065
O15 -0.00310 0.00500 -0.00628
O16 -0.00524 -0.02492 -0.00278
O17 0.00748 -0.01088 -0.00202
O18 0.00013 0.00218 0.00127
F1 0.00060 -0.00104 0.00497
F2 -0.00042 0.00094 0.00511
F3 -0.00224 0.00352 0.00976
F4 0.00234 -0.00115 0.01087
F5 0.01914 0.00055 0.00562
F6 0.00093 -0.00121 0.00671
Cd1 -0.00015 -0.00099 0.01210
Cd2 0.00055 0.00380 -0.00200
Cd3 -0.00165 0.00243 -0.00791
Cd4 -0.00128 -0.00375 -0.00503
Cd5 0.00030 0.00046 -0.00643
Pb1 -0.00337 0.00369 0.00485
Bi1 -0.00280 0.02357 0.07417
Bi2 -0.01375 -0.00683 0.03308
Bi3 -0.02799 0.00576 0.05952
Bi4 0.00250 -0.00295 -0.01081
Bi5 -0.00241 0.01059 0.01079
Bi6 0.00260 0.00403 -0.00728

O2 moved by 0.00293 0.00094 -0.01468; energy -142766.886097
O1 -0.00690 0.00433 0.00965
O2 -0.04641 -0.04438 0.16271
O3 0.01525 0.01850 -0.01439
O4 0.00386 0.00077 0.00502
O5 0.00182 -0.00142 -0.00485
O6 -0.00082 0.00301 0.01150
O7 0.00409 0.00243 0.02062
O8 -0.00025 -0.00146 -0.00048
O9 -0.00049 0.00045 -0.00320
O10 0.00043 -0.00142 -0.00061
O11 -0.00224 0.00178 -0.00468
O12 0.00045 0.00168 0.00095
O13 -0.00070 0.01666 0.00148
O14 0.00165 0.00252 -0.00224
O15 0.00191 -0.00520 0.00442
O16 0.00648 0.02255 0.00343
O17 -0.00574 0.00814 -0.00142
O18 0.00137 0.00203 0.00083
F1 -0.00013 -0.00060 -0.00418
F2 0.00031 -0.00060 -0.00526
F3 -0.00062 -0.00514 -0.00827
F4 -0.00218 0.00171 -0.01146
F5 -0.02041 -0.00186 -0.00560
F6 -0.00140 -0.00004 -0.00505
Cd1 -0.00092 0.00008 -0.01027
Cd2 0.00001 -0.00051 0.00126
Cd3 -0.00138 -0.00235 0.00761
Cd4 0.00124 0.00410 0.00389
Cd5 0.00032 0.00078 0.00691
Pb1 0.00510 -0.00532 -0.00514
Bi1 0.00154 -0.01852 -0.06757
Bi2 0.01468 0.00362 -0.03468
Bi3 0.03028 0.00152 -0.05957
Bi4 -0.00307 0.00498 0.00683
Bi5 0.00098 -0.00865 -0.01140
Bi6 0.00187 -0.00413 0.01314

O3 moved by 0.01500 0.00001 0.00000; energy -142766.886211
O1 -0.00421 0.00178 -0.00476
O2 -0.00362 0.00744 -0.01730
O3 -0.15466 0.05753 -0.00619
O4 0.00545 0.00436 0.00485
O5 0.00015 0.00088 0.00227
O6 0.00389 0.00032 -0.00143
O7 0.00356 -0.00130 -0.00777
O8 -0.00096 -0.00195 -0.00029
O9 -0.00020 0.00032 -0.00052
O10 0.00058 -0.00183 -0.00038
O11 -0.00259 -0.00858 0.01685
O12 0.00130 0.00163 0.00070
O13 0.00136 0.00065 -0.00179
O14 0.00687 0.00652 -0.00159
O15 -0.00268 -0.00692 -0.00197
O16 0.00035 -0.00032 -0.00094
O17 0.05357 0.00116 -0.00021
O18 0.00078 0.00220 0.00093
F1 -0.00034 -0.00059 0.00118
F2 0.00035 -0.00066 0.00147
F3 -0.00340 -0.00052 0.00264
F4 -0.00005 -0.00014 -0.00080
F5 0.00148 -0.00045 0.00108
F6 0.00074 0.00323 -0.00507
Cd1 0.00069 -0.00107 0.00356
Cd2 0.00034 -0.00003 -0.00030
Cd3 -0.00118 0.00003 -0.00112
Cd4 0.00333 0.00075 -0.00256
Cd5 -0.00375 0.00018 -0.00192
Pb1 0.02667 -0.02743 0.00091
Bi1 -0.00698 -0.00575 0.00589
Bi2 0.03827 -0.02231 0.04779
Bi3 -0.00168 0.00349 0.00569
Bi4 0.00138 0.00010 -0.00252
Bi5 -0.00080 -0.00234 0.00432
Bi6 0.03598 -0.01032 -0.04077

O3 moved by -0.01500 -0.00001 0.00000; energy -142766.886225
O1 0.00405 -0.00187 0.00792
O2 0.00165 -0.00876 0.01434
O3 0.15220 -0.05497 0.00066
O4 -0.00426 -0.00475 -0.00273
O5 0.00079 -0.00129 -0.00146
O6 -0.00430 -0.00077 0.00276
O7 -0.00090 0.00242 0.00378
O8 -0.00078 -0.00195 0.00035
O9 -0.00172 -0.00239 -0.00079
O10 0.00061 -0.00173 -0.00055
O11 0.00155 0.00819 -0.01855
O12 0.00059 0.00238 0.00111
O13 0.00057 -0.00127 0.00085
O14 -0.00620 -0.00449 0.00008
O15 0.00140 0.00660 0.00014
O16 0.00082 -0.00236 0.00150
O17 -0.05185 -0.00339 -0.00292
O18 0.00071 0.00203 0.00116
F1 0.00082 -0.00106 -0.00038
F2 -0.00045 0.00099 -0.00160
F3 0.00056 -0.00095 -0.00089
F4 0.00024 0.00071 0.00027
F5 -0.00290 -0.00082 -0.00112
F6 -0.00123 -0.00445 0.00671
Cd1 -0.00177 0.00017 -0.00169
Cd2 0.00021 0.00331 -0.00039
Cd3 -0.00186 0.00007 0.00079
Cd4 -0.00335 -0.00037 0.00138
Cd5 0.00436 0.00105 0.00236
Pb1 -0.02198 0.02325 -0.00088
Bi1 0.00367 0.00892 -0.00252
Bi2 -0.03755 0.01945 -0.05060
Bi3 0.00081 0.00162 -0.00173
Bi4 -0.00189 0.00186 -0.00147
Bi5 -0.00064 0.00436 -0.00457
Bi6 -0.03199 0.01029 0.04858

O3 moved by -0.00074 0.01498 0.00000; energy -142766.886745
O1 0.00224 -0.00235 0.01223
O2 0.00744 0.00952 -0.01757
O3 0.06223 -0.08006 0.05405
O4 -0.00403 -0.00428 -0.00323
O5 0.00120 -0.00109 -0.00265
O6 0.00054 -0.00106 0.00699
O7 0.00424 0.00225 -0.00491
O8 -0.00101 -0.00201 -0.00001
O9 -0.00193 -0.00170 -0.00130
O10 0.00058 -0.00171 -0.00051
O11 -0.00428 0.00492 -0.02453
O12 0.00081 0.00223 0.00090
O13 0.00031 0.00274 0.00074
O14 0.00087 -0.00349 -0.00902
O15 -0.00340 0.01518 0.00006
O16 0.00126 0.00129 0.00103
O17 -0.00879 -0.01036 0.00146
O18 0.00080 0.00206 0.00109
F1 0.00008 -0.00009 -0.00066
F2 -0.00010 0.00183 -0.00134
F3 -0.00032 -0.00173 -0.00096
F4 -0.00005 0.00085 -0.00143
F5 0.00057 0.00183 0.00269
F6 -0.00160 -0.00337 0.00306
Cd1 -0.00313 -0.00564 -0.00493
Cd2 -0.00010 0.00248 -0.00007
Cd3 -0.00175 -0.00065 0.00160
Cd4 -0.00333 -0.00614 0.00233
Cd5 0.00359 -0.00054 0.00450
Pb1 -0.01690 0.03200 -0.00424
Bi1 -0.01126 -0.00825 0.00134
Bi2 -0.01468 0.03009 -0.02905
Bi3 -0.00154 -0.00396 0.00651
Bi4 -0.00133 0.00247 0.00097
Bi5 0.00051 0.00146 -0.00626
Bi6 -0.00773 0.02535 0.01106

O3 moved by 0.00074 -0.01498 0.00000; energy -142766.886728
O1 -0.00229 0.00223 -0.00922
O2 -0.00921 -0.01082 0.01419
O3 -0.06528 0.08237 -0.05764
O4 0.00518 0.00386 0.00527
O5 -0.00025 0.00068 0.00345
O6 -0.00098 0.00068 -0.00552
O7 -0.00157 -0.00113 0.00088
O8 -0.00075 -0.00189 0.00007
O9 0.00000 -0.00038 -0.00004
O10 0.00062 -0.00185 -0.00041
O11 0.00350 -0.00521 0.02310
O12 0.00109 0.00179 0.00090
O13 0.00162 -0.00335 -0.00168
O14 -0.00019 0.00555 0.00746
O15 0.00230 -0.01571 -0.00186
O16 -0.00010 -0.00394 -0.00044
O17 0.01048 0.00745 -0.00475
O18 0.00069 0.00217 0.00100
F1 0.00039 -0.00154 0.00145
F2 0.00000 -0.00149 0.00121
F3 -0.00253 0.00027 0.00273
F4 0.00024 -0.00028 0.00089
F5 -0.00205 -0.00308 -0.00268
F6 0.00112 0.00216 -0.00147
Cd1 0.00209 0.00476 0.00684
Cd2 0.00065 0.00081 -0.00061
Cd3 -0.00128 0.00075 -0.00191
Cd4 0.00333 0.00650 -0.00357
Cd5 -0.00300 0.00177 -0.00403
Pb1 0.02088 -0.03477 0.00406
Bi1 0.00770 0.01179 0.00201
Bi2 0.01548 -0.03360 0.02754
Bi3 0.00068 0.00901 -0.00250
Bi4 0.00084 -0.00052 -0.00489
Bi5 -0.00201 0.00058 0.00593
Bi6 0.01260 -0.02560 -0.00583

O3 moved by -0.00293 -0.00094 0.01468; energy -142766.885199
O1 -0.00452 0.01087 0.01875
O2 -0.01660 -0.02193 0.01059
O3 0.02729 0.04749 -0.28580
O4 0.00879 0.00434 0.01591
O5 -0.00213 0.00085 0.00934
O6 0.00106 0.00168 -0.00667
O7 0.00464 -0.00517 -0.01029
O8 -0.00159 -0.00272 0.00095
O9 -0.00120 -0.00129 0.00848
O10 0.00064 -0.00224 -0.00012
O11 0.01292 -0.02113 0.02324
O12 -0.00006 0.00355 0.00088
O13 0.00062 -0.00122 0.00003
O14 -0.00961 -0.01217 -0.00958
O15 -0.00183 -0.00149 -0.01058
O16 0.00042 -0.00303 0.00159
O17 -0.01142 0.00588 -0.01885
O18 0.00067 0.00258 0.00065
F1 0.00120 -0.00211 0.00381
F2 -0.00051 -0.00141 0.00197
F3 -0.00495 -0.00033 0.00731
F4 0.00033 -0.00019 0.00437
F5 -0.00450 0.00053 -0.00467
F6 0.00147 -0.00788 0.02322
Cd1 -0.00020 -0.00242 0.00645
Cd2 -0.00075 0.00060 -0.00849
Cd3 -0.00122 -0.00009 -0.00761
Cd4 -0.00104 0.00728 0.00289
Cd5 0.00013 0.00572 -0.00824
Pb1 0.00314 -0.00169 0.03641
Bi1 0.00622 0.00201 0.02276
Bi2 0.02849 -0.02800 0.09051
Bi3 0.00256 0.00941 -0.00728
Bi4 -0.00306 0.00243 -0.02409
Bi5 0.00617 -0.00387 -0.00340
Bi6 -0.04156 0.01518 0.11549

O3 moved by 0.00293 0.00094 -0.01468; energy -142766.885279
O1 0.00440 -0.01118 -0.01607
O2 0.01488 0.02107 -0.01393
O3 -0.01882 -0.04934 0.27919
O4 -0.00765 -0.00481 -0.01384
O5 0.00308 -0.00128 -0.00852
O6 -0.00149 -0.00206 0.00826
O7 -0.00205 0.00639 0.00655
O8 -0.00018 -0.00120 -0.00087
O9 -0.00072 -0.00081 -0.00980
O10 0.00056 -0.00133 -0.00081
O11 -0.01341 0.02029 -0.02448
O12 0.00195 0.00050 0.00091
O13 0.00131 0.00062 -0.00092
O14 0.01030 0.01399 0.00785
O15 0.00061 0.00140 0.00875
O16 0.00074 0.00036 -0.00095
O17 0.01277 -0.00873 0.01548
O18 0.00082 0.00164 0.00145
F1 -0.00072 0.00047 -0.00304
F2 0.00039 0.00173 -0.00214
F3 0.00211 -0.00113 -0.00553
F4 -0.00014 0.00078 -0.00489
F5 0.00302 -0.00188 0.00455
F6 -0.00195 0.00655 -0.02138
Cd1 -0.00088 0.00151 -0.00471
Cd2 0.00132 0.00270 0.00779
Cd3 -0.00182 0.00019 0.00730
Cd4 0.00099 -0.00686 -0.00393
Cd5 0.00050 -0.00443 0.00872
Pb1 -0.00126 0.00006 -0.03665
Bi1 -0.00948 0.00150 -0.01967
Bi2 -0.03129 0.02691 -0.09815
Bi3 -0.00344 -0.00440 0.01119
Bi4 0.00252 -0.00045 0.02004
Bi5 -0.00775 0.00595 0.00291
Bi6 0.04075 -0.01466 -0.10070

O4 moved by 0.01500 0.00001 0.00000; energy -142766.886494
O1 0.01701 -0.00145 0.00259
O2 0.00455 0.00089 -0.00367
O3 0.00480 -0.00418 0.00714
O4 -0.11726 -0.04492 -0.00632
O5 -0.00735 -0.00070 -0.01141
O6 -0.00181 -0.00082 0.00119
O7 0.00103 0.00201 -0.00311
O8 -0.00104 -0.00211 0.00025
O9 0.01216 0.01228 0.01621
O10 0.00068 -0.00151 -0.00042
O11 -0.00037 -0.00090 0.00037
O12 0.00089 0.00202 0.00098
O13 0.00269 0.00126 -0.00094
O14 0.00029 0.00043 -0.00032
O15 -0.00090 -0.00023 -0.00135
O16 -0.00538 -0.01021 0.00201
O17 -0.00005 -0.00178 -0.00037
O18 0.00060 0.00189 0.00113
F1 0.00041 -0.00076 0.00180
F2 -0.00016 -0.00041 0.00005
F3 0.01773 -0.00021 0.00375
F4 0.00015 -0.00015 -0.00121
F5 -0.00059 -0.00041 0.00028
F6 0.00499 0.00034 0.00633
Cd1 -0.00058 -0.00184 0.00120
Cd2 0.01539 -0.00675 -0.00597
Cd3 0.00200 -0.00065 -0.00279
Cd4 0.00034 0.00040 -0.00121
Cd5 -0.00180 0.00034 -0.00027
Pb1 -0.00179 0.00166 0.00132
Bi1 -0.00192 0.00049 0.00137
Bi2 -0.00948 0.00301 -0.00613
Bi3 0.00076 0.00445 0.00377
Bi4 0.01863 0.00148 0.00935
Bi5 0.04134 0.04653 -0.01427
Bi6 0.00406 0.00055 -0.00139

O4 moved by -0.01500 -0.00001 0.00000; energy -142766.886479
O1 -0.01715 0.00127 0.00078
O2 -0.00637 -0.00224 0.00064
O3 -0.00493 0.00457 -0.01104
O4 0.11800 0.04802 0.00925
O5 0.00820 0.00030 0.01219
O6 0.00139 0.00047 0.00027
O7 0.00156 -0.00079 -0.00081
O8 -0.00071 -0.00179 -0.00018
O9 -0.01427 -0.01482 -0.01808
O10 0.00052 -0.00203 -0.00052
O11 -0.00047 0.00059 -0.00216
O12 0.00099 0.00200 0.00083
O13 -0.00067 -0.00184 0.00001
O14 0.00047 0.00156 -0.00124
O15 -0.00029 0.00003 -0.00045
O16 0.00652 0.00756 -0.00146
O17 0.00169 -0.00096 -0.00290
O18 0.00089 0.00232 0.00098
F1 0.00006 -0.00088 -0.00102
F2 0.00006 0.00075 -0.00018
F3 -0.02068 -0.00098 -0.00220
F4 0.00005 0.00068 0.00066
F5 -0.00085 -0.00089 -0.00034
F6 -0.00530 -0.00153 -0.00443
Cd1 -0.00047 0.00097 0.00066
Cd2 -0.01327 0.00891 0.00448
Cd3 -0.00507 0.00076 0.00250
Cd4 -0.00036 -0.00001 0.00003
Cd5 0.00241 0.00088 0.00070
Pb1 0.00352 -0.00320 -0.00176
Bi1 -0.00146 0.00282 0.00188
Bi2 0.01024 -0.00616 0.00462
Bi3 -0.00171 0.00055 0.00026
Bi4 -0.01942 0.00054 -0.01398
Bi5 -0.04352 -0.04681 0.01486
Bi6 0.00041 -0.00060 0.00709

O4 moved by -0.00074 0.01498 0.00000; energy -142766.886195
O1 -0.00116 -0.00401 -0.00382
O2 0.00082 0.00132 -0.00180
O3 0.00420 -0.00338 0.00285
O4 -0.03819 -0.15708 0.02765
O5 0.00611 -0.00806 0.01264
O6 0.00197 -0.00001 -0.01070
O7 0.00359 0.00244 -0.00159
O8 -0.00088 -0.00183 -0.00021
O9 0.01526 -0.00020 0.01589
O10 0.00083 -0.00097 -0.00084
O11 0.00013 -0.00155 -0.00071
O12 0.00114 0.00201 0.00082
O13 -0.00128 0.01452 0.00241
O14 -0.00033 -0.00015 -0.00361
O15 0.00020 0.00107 -0.00214
O16 0.00508 0.02709 -0.00510
O17 -0.00016 -0.00296 -0.00212
O18 0.00035 0.00133 0.00170
F1 0.00060 -0.00101 0.00121
F2 -0.00017 0.00053 0.00006
F3 -0.00237 -0.00188 -0.00120
F4 0.00068 0.00230 -0.00065
F5 -0.00056 -0.00029 -0.00012
F6 -0.01183 -0.00490 -0.01210
Cd1 0.00267 -0.00392 0.00359
Cd2 -0.01782 0.02305 0.00487
Cd3 -0.00042 -0.00286 -0.00350
Cd4 -0.00011 0.00034 0.00020
Cd5 0.00195 0.00274 -0.00002
Pb1 -0.00397 0.00308 0.00705
Bi1 -0.00242 0.00018 0.00100
Bi2 -0.00363 0.00916 -0.00429
Bi3 -0.00347 -0.01995 0.00043
Bi4 0.00372 0.03045 -0.00323
Bi5 0.03638 0.09296 -0.03046
Bi6 0.00314 0.00049 0.00577

O4 moved by 0.00074 -0.01498 0.00000; energy -142766.886169
O1 0.00097 0.00403 0.00695
O2 -0.00280 -0.00278 -0.00110
O3 -0.00443 0.00386 -0.00692
O4 0.04299 0.16374 -0.02823
O5 -0.00512 0.00771 -0.01177
O6 -0.00243 -0.00037 0.01241
O7 -0.00097 -0.00132 -0.00222
O8 -0.00087 -0.00206 0.00028
O9 -0.01744 -0.00179 -0.01745
O10 0.00037 -0.00259 -0.00009
O11 -0.00097 0.00125 -0.00110
O12 0.00073 0.00201 0.00099
O13 0.00307 -0.01474 -0.00326
O14 0.00110 0.00215 0.00207
O15 -0.00140 -0.00127 0.00035
O16 -0.00380 -0.03044 0.00574
O17 0.00183 0.00025 -0.00116
O18 0.00115 0.00289 0.00039
F1 -0.00012 -0.00063 -0.00042
F2 0.00007 -0.00018 -0.00018
F3 -0.00050 0.00032 0.00291
F4 -0.00048 -0.00181 0.00005
F5 -0.00087 -0.00102 0.00007
F6 0.01142 0.00371 0.01386
Cd1 -0.00376 0.00300 -0.00182
Cd2 0.01936 -0.02030 -0.00599
Cd3 -0.00263 0.00292 0.00322
Cd4 0.00009 0.00005 -0.00139
Cd5 -0.00132 -0.00151 0.00044
Pb1 0.00580 -0.00468 -0.00754
Bi1 -0.00094 0.00317 0.00221
Bi2 0.00447 -0.01228 0.00294
Bi3 0.00289 0.02498 0.00338
Bi4 -0.00440 -0.02845 -0.00083
Bi5 -0.04236 -0.09726 0.03317
Bi6 0.00130 -0.00056 -0.00002

O4 moved by -0.00293 -0.00094 0.01468; energy -142766.886389
O1 -0.00522 -0.00301 -0.00265
O2 0.00780 0.00758 -0.00244
O3 0.00235 -0.00264 0.01116
O4 0.01980 0.04704 -0.12697
O5 -0.00044 0.00907 0.01465
O6 -0.00210 -0.01034 0.01938
O7 -0.00018 0.00159 -0.00458
O8 -0.00142 -0.00256 0.00080
O9 0.01006 0.01096 -0.01217
O10 0.00045 -0.00218 0.00000
O11 0.00070 -0.00181 0.00638
O12 0.00108 0.00236 0.00081
O13 -0.00022 -0.00263 -0.00390
O14 0.00131 0.00095 0.00651
O15 -0.00197 -0.00123 0.00258
O16 0.00393 -0.00139 -0.00891
O17 0.00172 -0.00070 0.00332
O18 0.00107 0.00281 0.00040
F1 -0.00036 0.00009 0.00324
F2 0.00062 0.00137 0.00439
F3 -0.00569 -0.00414 -0.00858
F4 -0.00038 -0.00414 -0.00539
F5 0.00050 -0.00031 0.00209
F6 0.01664 0.00455 0.02589
Cd1 -0.00326 0.00357 0.00217
Cd2 -0.01341 0.00486 0.01909
Cd3 -0.00381 -0.00373 -0.00028
Cd4 -0.00005 0.00028 -0.00718
Cd5 0.00011 -0.00191 -0.00997
Pb1 0.00541 -0.00152 -0.01501
Bi1 -0.00354 0.00055 -0.00417
Bi2 -0.00925 -0.00732 -0.00023
Bi3 0.00144 0.00002 0.01567
Bi4 -0.00439 -0.01307 0.03663
Bi5 -0.02247 -0.03530 0.04998
Bi6 0.00316 0.00231 -0.01278

O4 moved by 0.00293 0.00094 -0.01468; energy -142766.886351
O1 0.00487 0.00292 0.00572
O2 -0.00963 -0.00887 -0.00060
O3 -0.00260 0.00312 -0.01533
O4 -0.01664 -0.04541 0.13192
O5 0.00141 -0.00965 -0.01419
O6 0.00170 0.00961 -0.01738
O7 0.00280 -0.00040 0.00063
O8 -0.00034 -0.00134 -0.00074
O9 -0.01200 -0.01302 0.01105
O10 0.00075 -0.00137 -0.00093
O11 -0.00156 0.00153 -0.00825
O12 0.00081 0.00166 0.00099
O13 0.00224 0.00208 0.00297
O14 -0.00053 0.00104 -0.00808
O15 0.00074 0.00101 -0.00440
O16 -0.00266 -0.00116 0.00940
O17 -0.00004 -0.00199 -0.00665
O18 0.00042 0.00141 0.00170
F1 0.00086 -0.00174 -0.00243
F2 -0.00073 -0.00105 -0.00455
F3 0.00299 0.00265 0.01043
F4 0.00057 0.00473 0.00490
F5 -0.00195 -0.00100 -0.00216
F6 -0.01730 -0.00586 -0.02447
Cd1 0.00218 -0.00445 -0.00025
Cd2 0.01450 -0.00194 -0.01996
Cd3 0.00082 0.00382 -0.00012
Cd4 0.00003 0.00012 0.00601
Cd5 0.00051 0.00318 0.01045
Pb1 -0.00354 -0.00010 0.01456
Bi1 0.00017 0.00277 0.00745
Bi2 0.01016 0.00416 -0.00085
Bi3 -0.00237 0.00496 -0.01161
Bi4 0.00239 0.01588 -0.04395
Bi5 0.01975 0.03514 -0.05002
Bi6 0.00125 -0.00240 0.01868

O5 moved by 0.01500 0.00001 0.00000; energy -142766.886229
O1 0.00088 -0.00036 -0.00091
O2 -0.00100 -0.00055 -0.00287
O3 -0.00042 0.00094 -0.00472
O4 -0.00717 0.00496 -0.00117
O5 -0.15205 0.01366 0.03704
O6 -0.00010 0.00011 -0.00058
O7 0.00112 0.00006 -0.00355
O8 -0.00055 -0.00168 -0.00011
O9 0.03795 -0.00146 -0.01935
O10 0.00077 -0.00211 -0.00074
O11 -0.00449 0.00158 -0.00398
O12 0.00044 0.00165 0.00122
O13 0.00065 -0.00007 -0.00135
O14 -0.00022 0.00103 -0.00156
O15 -0.00072 -0.00042 -0.00210
O16 -0.00311 -0.00476 0.00296
O17 0.00059 -0.00067 -0.00292
O18 0.00069 0.00096 0.00154
F1 0.01058 -0.00471 0.00251
F2 -0.00621 -0.00349 0.00272
F3 0.01306 0.00040 -0.00823
F4 0.00088 -0.00925 0.00119
F5 -0.00115 -0.00071 -0.00067
F6 0.01462 0.00616 0.00377
Cd1 -0.00072 -0.00041 0.00142
Cd2 0.01689 -0.00312 0.02322
Cd3 0.02142 0.03589 -0.00404
Cd4 -0.00015 0.00054 0.00005
Cd5 0.02149 0.00005 -0.03175
Pb1 0.00092 -0.00111 0.00307
Bi1 -0.00137 0.00145 0.00343
Bi2 0.00027 -0.00165 0.00222
Bi3 0.00098 0.00494 0.00590
Bi4 0.03009 -0.03508 -0.01052
Bi5 0.00294 -0.00088 0.00377
Bi6 0.00219 -0.00183 0.00501

O5 moved by -0.01500 -0.00001 0.00000; energy -142766.886204
O1 -0.00104 0.00029 0.00406
O2 -0.00087 -0.00085 -0.00011
O3 0.00022 -0.00048 0.00064
O4 0.00838 -0.00550 0.00316
O5 0.15514 -0.01477 -0.03799
O6 -0.00035 -0.00050 0.00208
O7 0.00149 0.00113 -0.00034
O8 -0.00120 -0.00221 0.00017
O9 -0.04038 -0.00078 0.01863
O10 0.00043 -0.00145 -0.00021
O11 0.00371 -0.00192 0.00221
O12 0.00145 0.00237 0.00059
O13 0.00129 -0.00056 0.00045
O14 0.00096 0.00096 -0.00002
O15 -0.00048 0.00022 0.00030
O16 0.00429 0.00212 -0.00241
O17 0.00107 -0.00205 -0.00037
O18 0.00080 0.00324 0.00057
F1 -0.01008 0.00301 -0.00179
F2 0.00613 0.00388 -0.00279
F3 -0.01585 -0.00185 0.00996
F4 -0.00068 0.00994 -0.00178
F5 -0.00029 -0.00060 0.00061
F6 -0.01502 -0.00725 -0.00210
Cd1 -0.00035 -0.00049 0.00042
Cd2 -0.01577 0.00623 -0.02215
Cd3 -0.02512 -0.03745 0.00369
Cd4 0.00010 -0.00014 -0.00122
Cd5 -0.02051 0.00112 0.03064
Pb1 0.00088 -0.00046 -0.00354
Bi1 -0.00199 0.00188 -0.00019
Bi2 0.00053 -0.00151 -0.00357
Bi3 -0.00186 0.00011 -0.00195
Bi4 -0.03270 0.03965 0.00770
Bi5 -0.00450 0.00295 -0.00422
Bi6 0.00222 0.00176 0.00083

O5 moved by -0.00074 0.01498 0.00000; energy -142766.886426
O1 -0.00056 -0.00180 0.00192
O2 0.00014 0.00047 0.00009
O3 0.00100 -0.00064 -0.00065
O4 0.00048 -0.00847 0.01006
O5 0.02529 -0.12425 -0.02746
O6 -0.00012 -0.00151 0.00226
O7 0.00156 0.00152 -0.00052
O8 -0.00150 -0.00190 -0.00001
O9 0.00426 -0.01890 -0.00981
O10 -0.00083 -0.00087 -0.00069
O11 0.00059 -0.00374 -0.00135
O12 0.00158 0.00180 0.00058
O13 0.00093 0.00092 -0.00049
O14 0.00064 -0.00089 -0.00054
O15 -0.00091 -0.00085 0.00051
O16 0.00356 0.00126 -0.00723
O17 0.00058 -0.00131 -0.00097
O18 0.00089 0.00329 0.00052
F1 0.00098 -0.00006 0.00478
F2 -0.00019 0.00648 0.01744
F3 -0.01870 0.00066 0.01960
F4 0.00237 0.01647 -0.00297
F5 0.00030 0.00046 0.00141
F6 -0.00278 -0.00572 -0.00937
Cd1 -0.00026 -0.00012 0.00118
Cd2 -0.00258 0.01189 -0.00154
Cd3 0.01580 0.04298 0.00502
Cd4 -0.00182 0.00314 -0.00710
Cd5 -0.00055 0.01214 0.00387
Pb1 0.00069 0.00041 -0.00216
Bi1 -0.00221 0.00050 -0.00111
Bi2 0.00002 -0.00141 -0.00559
Bi3 -0.00271 -0.00528 0.00026
Bi4 -0.02703 0.06410 0.00242
Bi5 -0.00081 0.00905 0.00245
Bi6 0.00193 0.00021 0.00512

O5 moved by 0.00074 -0.01498 0.00000; energy -142766.886430
O1 0.00043 0.00170 0.00120
O2 -0.00201 -0.00186 -0.00307
O3 -0.00120 0.00109 -0.00341
O4 0.00069 0.00787 -0.00804
O5 -0.01825 0.12478 0.02717
O6 -0.00033 0.00113 -0.00076
O7 0.00106 -0.00034 -0.00337
O8 -0.00025 -0.00198 0.00006
O9 -0.00610 0.01676 0.00838
O10 0.00208 -0.00272 -0.00026
O11 -0.00137 0.00339 -0.00039
O12 0.00030 0.00222 0.00123
O13 0.00100 -0.00150 -0.00043
O14 0.00013 0.00289 -0.00104
O15 -0.00029 0.00065 -0.00232
O16 -0.00237 -0.00387 0.00783
O17 0.00108 -0.00143 -0.00232
O18 0.00060 0.00088 0.00162
F1 -0.00054 -0.00156 -0.00402
F2 0.00010 -0.00617 -0.01783
F3 0.01563 -0.00211 -0.01759
F4 -0.00222 -0.01600 0.00245
F5 -0.00174 -0.00177 -0.00148
F6 0.00218 0.00436 0.01092
Cd1 -0.00081 -0.00079 0.00067
Cd2 0.00285 -0.00841 0.00056
Cd3 -0.02139 -0.04616 -0.00559
Cd4 0.00180 -0.00278 0.00594
Cd5 0.00089 -0.01086 -0.00296
Pb1 0.00112 -0.00198 0.00168
Bi1 -0.00116 0.00282 0.00437
Bi2 0.00078 -0.00172 0.00421
Bi3 0.00183 0.01029 0.00364
Bi4 0.02365 -0.05958 -0.00508
Bi5 -0.00066 -0.00699 -0.00275
Bi6 0.00249 -0.00024 0.00069

O5 moved by -0.00293 -0.00094 0.01468; energy -142766.885866
O1 -0.00155 0.00117 0.00647
O2 -0.00087 -0.00046 0.00396
O3 0.00171 -0.00274 0.00749
O4 -0.00953 0.01078 0.01390
O5 0.06363 -0.02026 -0.19290
O6 -0.00057 0.00017 0.00790
O7 0.00063 -0.00019 0.00373
O8 -0.00113 -0.00217 0.00013
O9 -0.01762 -0.00246 0.00575
O10 0.00055 -0.00225 -0.00054
O11 0.00807 -0.00717 0.01651
O12 0.00160 0.00231 0.00063
O13 -0.00063 -0.00128 0.00208
O14 0.00143 0.00051 0.00175
O15 -0.00035 0.00123 0.00457
O16 -0.00315 -0.00983 0.00957
O17 0.00153 -0.00319 0.00316
O18 0.00078 0.00229 0.00108
F1 -0.00544 0.00379 0.00012
F2 0.00535 0.01221 0.00681
F3 -0.00293 0.00246 0.00520
F4 0.00022 0.00457 -0.00274
F5 0.00108 -0.00014 0.00262
F6 -0.01454 -0.01086 -0.00956
Cd1 -0.00177 0.00018 -0.00493
Cd2 0.03555 -0.00413 0.04785
Cd3 -0.00858 -0.00686 0.01565
Cd4 -0.00201 -0.00133 -0.00774
Cd5 -0.03806 0.00489 0.06881
Pb1 0.00390 -0.00040 -0.01419
Bi1 -0.00266 0.00206 -0.00623
Bi2 -0.00100 -0.00370 -0.01104
Bi3 0.00100 0.00468 -0.00326
Bi4 -0.01558 0.01551 0.03640
Bi5 0.00232 0.00474 -0.01488
Bi6 -0.00140 0.00589 -0.00421

O5 moved by 0.00293 0.00094 -0.01468; energy -142766.885835
O1 0.00143 -0.00127 -0.00341
O2 -0.00100 -0.00092 -0.00697
O3 -0.00193 0.00322 -0.01162
O4 0.01047 -0.01096 -0.01150
O5 -0.06805 0.01979 0.19710
O6 0.00013 -0.00056 -0.00641
O7 0.00198 0.00137 -0.00766
O8 -0.00062 -0.00173 -0.00007
O9 0.01519 0.00026 -0.00706
O10 0.00064 -0.00130 -0.00039
O11 -0.00908 0.00698 -0.01857
O12 0.00028 0.00171 0.00118
O13 0.00255 0.00068 -0.00301
O14 -0.00072 0.00143 -0.00323
O15 -0.00085 -0.00145 -0.00641
O16 0.00427 0.00701 -0.00888
O17 0.00013 0.00048 -0.00648
O18 0.00072 0.00194 0.00101
F1 0.00604 -0.00551 0.00070
F2 -0.00556 -0.01213 -0.00698
F3 0.00026 -0.00391 -0.00358
F4 -0.00001 -0.00406 0.00222
F5 -0.00253 -0.00117 -0.00270
F6 0.01416 0.00969 0.01134
Cd1 0.00069 -0.00108 0.00680
Cd2 -0.03266 0.00715 -0.04606
Cd3 0.00577 0.00738 -0.01618
Cd4 0.00201 0.00174 0.00659
Cd5 0.04266 -0.00422 -0.07440
Pb1 -0.00213 -0.00117 0.01380
Bi1 -0.00071 0.00126 0.00951
Bi2 0.00176 0.00055 0.00974
Bi3 -0.00183 0.00039 0.00731
Bi4 0.01443 -0.01291 -0.04035
Bi5 -0.00373 -0.00263 0.01452
Bi6 0.00587 -0.00598 0.01004

O6 moved by 0.01500 0.00001 0.00000; energy -142766.886478
O1 0.02913 -0.00085 0.00062
O2 0.00804 0.00344 0.00124
O3 0.00400 0.00125 0.00019
O4 -0.00104 0.00188 -0.00108
O5 0.00060 -0.00010 0.00008
O6 -0.11834 0.01024 -0.00969
O7 -0.00269 -0.00453 -0.00065
O8 -0.00080 -0.00188 -0.00004
O9 0.00022 -0.00153 0.00220
O10 0.00061 -0.00185 -0.00046
O11 -0.00061 -0.00071 -0.00213
O12 0.00087 0.00196 0.00099
O13 0.00125 0.00387 0.00275
O14 -0.00032 0.00159 0.00352
O15 0.01509 0.00929 -0.00510
O16 -0.00388 -0.00559 -0.01185
O17 -0.00382 -0.00471 -0.00294
O18 0.00081 0.00211 0.00104
F1 0.00036 -0.00095 0.00002
F2 -0.00031 0.00016 -0.00088
F3 -0.00128 -0.00132 0.00019
F4 -0.00009 0.00019 -0.00091
F5 0.00049 -0.00039 0.00012
F6 -0.00019 -0.00041 0.00050
Cd1 -0.00096 -0.00407 0.00144
Cd2 -0.00089 0.00069 -0.00045
Cd3 -0.00146 0.00004 0.00078
Cd4 -0.00222 0.00118 0.00173
Cd5 0.00056 0.00084 0.00073
Pb1 0.04069 -0.00793 -0.03493
Bi1 -0.00177 0.00209 -0.00445
Bi2 -0.01589 -0.01035 -0.00113
Bi3 0.00347 -0.00001 0.00474
Bi4 -0.00064 0.00127 -0.00192
Bi5 0.04751 0.00800 0.05254
Bi6 0.00350 -0.00287 0.00314

O6 moved by -0.01500 -0.00001 0.00000; energy -142766.886481
O1 -0.02931 0.00095 0.00212
O2 -0.00978 -0.00476 -0.00422
O3 -0.00419 -0.00068 -0.00418
O4 0.00217 -0.00237 0.00318
O5 0.00035 -0.00032 0.00073
O6 0.11866 -0.00977 0.01150
O7 0.00523 0.00575 -0.00324
O8 -0.00094 -0.00202 0.00011
O9 -0.00212 -0.00058 -0.00348
O10 0.00058 -0.00170 -0.00047
O11 -0.00022 0.00043 0.00024
O12 0.00101 0.00206 0.00082
O13 0.00070 -0.00457 -0.00373
O14 0.00104 0.00039 -0.00508
O15 -0.01627 -0.00971 0.00352
O16 0.00492 0.00293 0.01249
O17 0.00550 0.00181 -0.00046
O18 0.00069 0.00211 0.00106
F1 0.00012 -0.00069 0.00076
F2 0.00020 0.00017 0.00075
F3 -0.00155 -0.00013 0.00155
F4 0.00028 0.00039 0.00037
F5 -0.00194 -0.00094 -0.00019
F6 -0.00028 -0.00085 0.00119
Cd1 0.00093 0.00232 0.00030
Cd2 0.00147 0.00264 -0.00019
Cd3 -0.00159 0.00006 -0.00110
Cd4 0.00221 -0.00080 -0.00293
Cd5 0.00006 0.00041 -0.00027
Pb1 -0.04005 0.00683 0.03691
Bi1 -0.00169 0.00128 0.00766
Bi2 0.01668 0.00699 -0.00023
Bi3 -0.00440 0.00499 -0.00072
Bi4 0.00010 0.00069 -0.00205
Bi5 -0.04956 -0.00605 -0.05541
Bi6 0.00101 0.00279 0.00261

O6 moved by -0.00074 0.01498 0.00000; energy -142766.886890
O1 -0.00478 -0.00839 -0.00009
O2 0.01184 0.00864 -0.00153
O3 0.00022 -0.00066 -0.00018
O4 0.00001 -0.00018 -0.00924
O5 0.00077 -0.00152 0.00076
O6 0.01466 -0.06290 -0.03204
O7 0.00447 0.01679 -0.00326
O8 -0.00101 -0.00205 0.00014
O9 -0.00046 -0.00281 0.00174
O10 0.00057 -0.00139 -0.00064
O11 0.00056 -0.00252 -0.00116
O12 0.00109 0.00208 0.00083
O13 0.00243 0.00362 0.00363
O14 0.00065 -0.00205 -0.00165
O15 0.00214 0.00094 -0.00906
O16 0.00066 0.00128 0.01599
O17 0.00084 0.01575 0.01228
O18 0.00070 0.00181 0.00137
F1 0.00039 -0.00099 0.00077
F2 -0.00026 0.00018 -0.00011
F3 -0.00048 -0.00051 0.00008
F4 0.00011 0.00100 0.00028
F5 0.00079 0.00183 0.00002
F6 -0.00107 -0.00129 0.00069
Cd1 -0.00493 0.00655 0.00049
Cd2 0.00056 0.00585 -0.00084
Cd3 -0.00181 0.00047 -0.00168
Cd4 -0.00062 0.00010 0.00145
Cd5 0.00050 0.00112 -0.00012
Pb1 -0.00878 0.01565 0.01155
Bi1 -0.00239 -0.01102 0.00536
Bi2 -0.01454 -0.00548 -0.00156
Bi3 -0.00234 -0.00974 0.00372
Bi4 0.00124 0.00191 -0.00014
Bi5 -0.00134 0.02439 0.00368
Bi6 -0.00038 0.00359 -0.00161

O6 moved by 0.00074 -0.01498 0.00000; energy -142766.886894
O1 0.00467 0.00823 0.00324
O2 -0.01358 -0.00992 -0.00145
O3 -0.00046 0.00113 -0.00390
O4 0.00115 -0.00027 0.01116
O5 0.00017 0.00110 0.00004
O6 -0.01701 0.06268 0.03303
O7 -0.00182 -0.01581 -0.00067
O8 -0.00073 -0.00184 -0.00008
O9 -0.00145 0.00070 -0.00298
O10 0.00063 -0.00217 -0.00029
O11 -0.00139 0.00222 -0.00071
O12 0.00078 0.00194 0.00098
O13 -0.00058 -0.00424 -0.00461
O14 0.00013 0.00404 0.00010
O15 -0.00336 -0.00109 0.00726
O16 0.00056 -0.00399 -0.01564
O17 0.00086 -0.01820 -0.01523
O18 0.00080 0.00241 0.00072
F1 0.00009 -0.00066 0.00002
F2 0.00015 0.00016 -0.00003
F3 -0.00235 -0.00096 0.00167
F4 0.00009 -0.00042 -0.00081
F5 -0.00221 -0.00312 -0.00009
F6 0.00059 0.00003 0.00100
Cd1 0.00469 -0.00798 0.00122
Cd2 -0.00001 -0.00256 0.00012
Cd3 -0.00123 -0.00037 0.00136
Cd4 0.00058 0.00029 -0.00259
Cd5 0.00012 0.00013 0.00059
Pb1 0.01081 -0.01749 -0.01214
Bi1 -0.00096 0.01435 -0.00215
Bi2 0.01536 0.00267 0.00016
Bi3 0.00147 0.01476 0.00034
Bi4 -0.00176 0.00006 -0.00385
Bi5 0.00041 -0.02212 -0.00327
Bi6 0.00482 -0.00364 0.00742

O6 moved by -0.00293 -0.00094 0.01468; energy -142766.885637
O1 -0.00158 -0.00440 -0.00583
O2 -0.00520 -0.00311 -0.01320
O3 -0.00301 0.00614 -0.01010
O4 0.00136 -0.01176 0.01958
O5 -0.00087 0.00126 0.00742
O6 0.01608 -0.03092 -0.23546
O7 0.00301 -0.00082 -0.01565
O8 -0.00139 -0.00253 0.00066
O9 0.00122 -0.00226 0.00776
O10 0.00050 -0.00125 -0.00054
O11 0.00154 0.00032 0.00212
O12 0.00137 0.00242 0.00052
O13 0.00427 0.00412 -0.00546
O14 0.00414 0.00385 0.01429
O15 -0.01776 -0.01325 -0.00009
O16 -0.00003 0.01410 0.01742
O17 0.00329 0.02409 0.00243
O18 0.00068 0.00187 0.00139
F1 0.00080 -0.00186 0.00559
F2 0.00039 -0.00007 0.00482
F3 -0.00164 -0.00179 0.00078
F4 0.00027 0.00020 0.00117
F5 -0.00258 -0.00018 -0.00030
F6 0.00388 0.00007 0.01108
Cd1 0.00071 -0.00071 0.02307
Cd2 0.00381 0.00387 -0.00628
Cd3 -0.00249 -0.00071 -0.00858
Cd4 -0.00028 0.00268 -0.00977
Cd5 0.00207 0.00124 -0.01023
Pb1 -0.03758 0.00325 0.06149
Bi1 0.00219 -0.00083 0.01762
Bi2 0.00345 0.00531 0.02672
Bi3 -0.00290 -0.00649 0.01425
Bi4 -0.00563 0.00197 -0.01784
Bi5 0.03244 0.00894 0.10421
Bi6 -0.00450 -0.00271 -0.00510

O6 moved by 0.00293 0.00094 -0.01468; energy -142766.885612
O1 0.00146 0.00437 0.00915
O2 0.00317 0.00162 0.01018
O3 0.00278 -0.00565 0.00598
O4 -0.00026 0.01168 -0.01804
O5 0.00182 -0.00169 -0.00663
O6 -0.00817 0.03014 0.23887
O7 -0.00034 0.00209 0.01172
O8 -0.00037 -0.00138 -0.00059
O9 -0.00311 0.00014 -0.00895
O10 0.00070 -0.00232 -0.00038
O11 -0.00227 -0.00060 -0.00416
O12 0.00052 0.00161 0.00129
O13 -0.00238 -0.00478 0.00460
O14 -0.00321 -0.00183 -0.01551
O15 0.01620 0.01272 -0.00186
O16 0.00134 -0.01727 -0.01722
O17 -0.00156 -0.02632 -0.00574
O18 0.00082 0.00236 0.00070
F1 -0.00032 0.00021 -0.00479
F2 -0.00049 0.00040 -0.00496
F3 -0.00122 0.00033 0.00102
F4 -0.00007 0.00037 -0.00168
F5 0.00113 -0.00112 0.00023
F6 -0.00437 -0.00132 -0.00942
Cd1 -0.00163 -0.00033 -0.02118
Cd2 -0.00331 -0.00058 0.00558
Cd3 -0.00053 0.00081 0.00826
Cd4 0.00023 -0.00227 0.00859
Cd5 -0.00142 0.00002 0.01068
Pb1 0.03511 -0.00363 -0.05671
Bi1 -0.00554 0.00414 -0.01420
Bi2 -0.00245 -0.00828 -0.02802
Bi3 0.00210 0.01158 -0.01047
Bi4 0.00519 0.00001 0.01394
Bi5 -0.03840 -0.00778 -0.11126
Bi6 0.00889 0.00258 0.01093

O7 moved by 0.01500 0.00001 0.00000; energy -142766.886136
O1 0.00674 -0.00526 -0.00135
O2 0.04029 0.02067 0.00527
O3 0.00213 0.00325 0.00204
O4 0.00028 0.00203 -0.00045
O5 0.00029 0.00003 -0.00031
O6 -0.00420 0.00273 0.00186
O7 -0.16512 -0.08690 0.01782
O8 -0.00096 -0.00204 0.00022
O9 -0.00118 -0.00033 -0.00257
O10 0.00061 -0.00171 -0.00054
O11 -0.00094 0.00089 -0.00003
O12 0.00090 0.00221 0.00043
O13 0.01145 -0.00465 -0.00060
O14 0.00088 0.00237 -0.00022
O15 0.00878 0.00154 0.00498
O16 -0.00474 0.00178 -0.00664
O17 -0.00545 0.00547 0.00016
O18 0.00052 0.00197 0.00133
F1 0.00024 -0.00107 0.00055
F2 0.00049 -0.00085 -0.00053
F3 -0.00040 0.00094 0.00117
F4 0.00038 -0.00124 0.00499
F5 -0.00122 -0.00192 0.01075
F6 -0.00038 -0.00043 0.00060
Cd1 0.02484 0.02979 -0.00072
Cd2 -0.00006 0.00079 0.00135
Cd3 -0.00158 0.00194 0.00056
Cd4 -0.00090 0.00010 -0.00290
Cd5 0.00037 0.00109 0.00035
Pb1 0.00007 -0.00626 -0.00252
Bi1 0.06910 0.01692 -0.06155
Bi2 -0.01456 0.00506 -0.00147
Bi3 0.03068 0.01373 0.02387
Bi4 0.00036 -0.00168 -0.00100
Bi5 -0.00099 0.00068 0.00093
Bi6 0.00327 -0.00162 0.00410

O7 moved by -0.01500 -0.00001 0.00000; energy -142766.886085
O1 -0.00684 0.00509 0.00446
O2 -0.04318 -0.02288 -0.00843
O3 -0.00233 -0.00280 -0.00607
O4 0.00081 -0.00250 0.00242
O5 0.00065 -0.00045 0.00112
O6 0.00373 -0.00318 -0.00037
O7 0.17025 0.08810 -0.02327
O8 -0.00079 -0.00185 -0.00016
O9 -0.00075 -0.00176 0.00122
O10 0.00058 -0.00185 -0.00038
O11 0.00009 -0.00118 -0.00179
O12 0.00097 0.00180 0.00138
O13 -0.00944 0.00398 -0.00052
O14 -0.00011 -0.00037 -0.00135
O15 -0.00992 -0.00173 -0.00671
O16 0.00586 -0.00450 0.00729
O17 0.00714 -0.00817 -0.00352
O18 0.00097 0.00225 0.00076
F1 0.00024 -0.00058 0.00025
F2 -0.00060 0.00119 0.00039
F3 -0.00240 -0.00235 0.00060
F4 -0.00019 0.00180 -0.00543
F5 -0.00024 0.00062 -0.01079
F6 -0.00011 -0.00083 0.00108
Cd1 -0.02488 -0.02851 0.00232
Cd2 0.00062 0.00252 -0.00203
Cd3 -0.00145 -0.00181 -0.00089
Cd4 0.00089 0.00030 0.00172
Cd5 0.00026 0.00016 0.00011
Pb1 0.00169 0.00467 0.00209
Bi1 -0.07459 -0.01482 0.06843
Bi2 0.01541 -0.00794 0.00013
Bi3 -0.03216 -0.00893 -0.02156
Bi4 -0.00085 0.00359 -0.00296
Bi5 -0.00052 0.00144 -0.00130
Bi6 0.00120 0.00154 0.00170

O7 moved by -0.00074 0.01498 0.00000; energy -142766.886584
O1 -0.01166 0.01132 0.00723
O2 0.01865 0.00355 0.00089
O3 -0.00206 0.00170 -0.00836
O4 0.00196 0.00162 0.00247
O5 -0.00006 0.00068 -0.00041
O6 -0.00522 0.01581 -0.00079
O7 -0.07927 -0.10971 0.01983
O8 -0.00091 -0.00197 0.00009
O9 -0.00147 0.00052 -0.00072
O10 0.00060 -0.00190 -0.00044
O11 -0.00102 0.00199 -0.00078
O12 0.00098 0.00203 0.00078
O13 0.00130 -0.00192 -0.00838
O14 0.00058 0.00352 0.00008
O15 0.00432 0.00168 0.00535
O16 -0.00308 0.00579 -0.01493
O17 0.00527 0.00454 -0.00812
O18 0.00069 0.00219 0.00101
F1 0.00026 -0.00094 0.00037
F2 0.00013 -0.00016 0.00002
F3 -0.00179 0.00014 0.00236
F4 0.00004 -0.00075 0.00322
F5 -0.00158 -0.00364 -0.00095
F6 -0.00005 -0.00029 0.00065
Cd1 0.03190 0.04045 0.00042
Cd2 -0.00129 -0.00162 -0.00014
Cd3 -0.00115 0.00100 0.00066
Cd4 0.00025 0.00069 -0.00301
Cd5 0.00024 0.00061 0.00025
Pb1 0.00227 -0.01039 -0.00437
Bi1 0.01232 0.03094 -0.01467
Bi2 0.00631 -0.01464 -0.00021
Bi3 0.01003 0.02979 0.01505
Bi4 0.00048 -0.00079 -0.00260
Bi5 0.00937 -0.00964 0.00253
Bi6 0.00267 -0.00217 0.00554

O7 moved by 0.00074 -0.01498 0.00000; energy -142766.886584
O1 0.01173 -0.01163 -0.00419
O2 -0.02068 -0.00471 -0.00388
O3 0.00187 -0.00119 0.00437
O4 -0.00086 -0.00205 -0.00051
O5 0.00100 -0.00110 0.00120
O6 0.00467 -0.01599 0.00229
O7 0.07892 0.10763 -0.02350
O8 -0.00083 -0.00193 -0.00002
O9 -0.00046 -0.00260 -0.00065
O10 0.00060 -0.00166 -0.00049
O11 0.00017 -0.00228 -0.00104
O12 0.00089 0.00199 0.00102
O13 0.00062 0.00119 0.00739
O14 0.00020 -0.00153 -0.00164
O15 -0.00552 -0.00189 -0.00712
O16 0.00424 -0.00839 0.01529
O17 -0.00371 -0.00733 0.00503
O18 0.00080 0.00203 0.00108
F1 0.00022 -0.00071 0.00042
F2 -0.00023 0.00048 -0.00016
F3 -0.00101 -0.00153 -0.00058
F4 0.00015 0.00128 -0.00361
F5 0.00014 0.00234 0.00085
F6 -0.00044 -0.00096 0.00102
Cd1 -0.03018 -0.03865 0.00110
Cd2 0.00184 0.00491 -0.00051
Cd3 -0.00189 -0.00084 -0.00097
Cd4 -0.00028 -0.00026 0.00182
Cd5 0.00039 0.00065 0.00021
Pb1 -0.00044 0.00879 0.00389
Bi1 -0.01548 -0.02734 0.01777
Bi2 -0.00568 0.01132 -0.00119
Bi3 -0.01072 -0.02447 -0.01087
Bi4 -0.00096 0.00267 -0.00135
Bi5 -0.01085 0.01175 -0.00279
Bi6 0.00177 0.00206 0.00026

O7 moved by -0.00293 -0.00094 0.01468; energy -142766.885788
O1 0.00104 -0.00402 -0.00417
O2 -0.00822 -0.00380 -0.02510
O3 -0.00608 -0.00362 -0.01225
O4 -0.00060 -0.00055 -0.00158
O5 -0.00103 0.00101 0.00606
O6 0.00220 -0.00305 -0.01290
O7 0.06384 0.04853 -0.19819
O8 -0.00132 -0.00224 0.00019
O9 -0.00080 -0.00263 0.00205
O10 0.00056 -0.00171 -0.00062
O11 0.00023 -0.00167 0.00181
O12 0.00139 0.00212 0.00128
O13 0.00335 -0.01481 -0.00747
O14 0.00010 -0.00088 0.00107
O15 -0.00144 0.00724 -0.00582
O16 0.00317 -0.01511 0.01048
O17 0.00761 -0.02059 -0.00264
O18 0.00066 0.00200 0.00093
F1 0.00059 -0.00098 0.00568
F2 -0.00034 0.00153 0.00602
F3 0.00322 0.00695 0.00328
F4 -0.00063 -0.00325 0.01520
F5 0.00292 -0.00081 0.01859
F6 0.00125 -0.00094 0.00681
Cd1 -0.01270 -0.01183 0.01560
Cd2 0.00059 0.00400 -0.00177
Cd3 -0.00164 0.00309 -0.00908
Cd4 -0.00145 -0.00574 -0.00624
Cd5 0.00042 0.00020 -0.00693
Pb1 0.00115 0.00425 0.00649
Bi1 -0.07184 -0.01151 0.11526
Bi2 0.00250 0.00215 0.01844
Bi3 0.01115 0.00935 0.06421
Bi4 0.00210 -0.00345 -0.01128
Bi5 -0.00134 0.01425 0.01102
Bi6 -0.00055 0.00658 -0.00450

O7 moved by 0.00293 0.00094 -0.01468; energy -142766.885881
O1 -0.00129 0.00408 0.00738
O2 0.00652 0.00254 0.02201
O3 0.00585 0.00400 0.00806
O4 0.00172 0.00008 0.00366
O5 0.00197 -0.00143 -0.00526
O6 -0.00253 0.00253 0.01437
O7 -0.05282 -0.04423 0.19055
O8 -0.00043 -0.00166 -0.00012
O9 -0.00113 0.00054 -0.00334
O10 0.00064 -0.00185 -0.00031
O11 -0.00107 0.00135 -0.00367
O12 0.00049 0.00190 0.00052
O13 -0.00144 0.01436 0.00669
O14 0.00065 0.00284 -0.00266
O15 0.00012 -0.00749 0.00384
O16 -0.00202 0.01272 -0.01006
O17 -0.00592 0.01770 -0.00067
O18 0.00083 0.00221 0.00117
F1 -0.00011 -0.00065 -0.00487
F2 0.00024 -0.00117 -0.00614
F3 -0.00610 -0.00849 -0.00153
F4 0.00085 0.00382 -0.01571
F5 -0.00415 -0.00054 -0.01809
F6 -0.00172 -0.00031 -0.00512
Cd1 0.01166 0.01104 -0.01358
Cd2 -0.00005 -0.00070 0.00104
Cd3 -0.00139 -0.00298 0.00873
Cd4 0.00140 0.00604 0.00510
Cd5 0.00021 0.00104 0.00740
Pb1 0.00064 -0.00571 -0.00679
Bi1 0.06221 0.01225 -0.10498
Bi2 -0.00162 -0.00545 -0.01978
Bi3 -0.01449 -0.00508 -0.06393
Bi4 -0.00262 0.00544 0.00730
Bi5 -0.00010 -0.01214 -0.01158
Bi6 0.00499 -0.00656 0.01033

O8 moved by 0.01500 0.00001 0.00000; energy -142766.882168
O1 0.00011 -0.00020 0.00108
O2 -0.00093 -0.00066 -0.00214
O3 -0.00019 0.00009 -0.00279
O4 0.00039 -0.00024 0.00043
O5 0.00078 -0.00084 0.00019
O6 -0.00016 -0.00033 0.00024
O7 0.00123 0.00055 -0.00244
O8 -0.69949 -0.34736 0.45086
O9 -0.00101 -0.00085 -0.00113
O10 0.00066 -0.00143 -0.00094
O11 0.00206 0.00046 -0.00040
O12 0.69530 0.34795 -0.44726
O13 0.00100 -0.00040 -0.00084
O14 0.00060 0.00162 -0.00018
O15 -0.00068 -0.00005 -0.00101
O16 0.00072 -0.00138 -0.00015
O17 0.00093 -0.00196 -0.00142
O18 0.00089 0.00216 0.00271
F1 0.00037 -0.00020 0.00105
F2 0.00118 -0.00472 0.00108
F3 -0.00154 -0.00059 0.00040
F4 0.00015 0.00046 -0.00121
F5 -0.00038 -0.00004 -0.00084
F6 -0.00259 0.00019 0.00042
Cd1 -0.00045 -0.00046 0.00140
Cd2 0.00022 0.00175 0.00018
Cd3 -0.00218 0.00086 0.00060
Cd4 -0.00063 0.00013 -0.00172
Cd5 0.00010 -0.00030 -0.00020
Pb1 0.00014 -0.00102 -0.00070
Bi1 -0.00113 0.00194 0.00140
Bi2 0.00061 -0.00149 0.00020
Bi3 -0.00045 0.00232 0.00330
Bi4 0.00102 0.00170 -0.00222
Bi5 -0.00074 0.00116 0.00076
Bi6 0.00410 0.00120 0.00121

O8 moved by -0.01500 -0.00001 0.00000; energy -142766.882409
O1 -0.00024 0.00012 0.00208
O2 -0.00096 -0.00075 -0.00086
O3 -0.00001 0.00036 -0.00129
O4 0.00072 -0.00021 0.00160
O5 0.00012 0.00039 0.00066
O6 -0.00030 -0.00005 0.00127
O7 0.00141 0.00064 -0.00149
O8 0.65483 0.31172 -0.41010
O9 -0.00093 -0.00125 -0.00016
O10 0.00054 -0.00218 0.00002
O11 -0.00297 -0.00076 -0.00145
O12 -0.65060 -0.31251 0.40823
O13 0.00093 -0.00020 -0.00005
O14 0.00015 0.00036 -0.00141
O15 -0.00052 -0.00014 -0.00079
O16 0.00043 -0.00129 0.00078
O17 0.00076 -0.00078 -0.00192
O18 0.00060 0.00212 -0.00061
F1 0.00012 -0.00140 -0.00027
F2 -0.00132 0.00516 -0.00123
F3 -0.00129 -0.00087 0.00139
F4 0.00001 0.00009 0.00075
F5 -0.00105 -0.00128 0.00075
F6 0.00218 -0.00141 0.00122
Cd1 -0.00064 -0.00045 0.00041
Cd2 0.00033 0.00155 -0.00092
Cd3 -0.00081 -0.00080 -0.00097
Cd4 0.00059 0.00018 0.00063
Cd5 0.00050 0.00157 0.00075
Pb1 0.00170 -0.00054 0.00025
Bi1 -0.00222 0.00139 0.00207
Bi2 0.00018 -0.00165 -0.00159
Bi3 -0.00041 0.00274 0.00061
Bi4 -0.00135 0.00034 -0.00194
Bi5 -0.00074 0.00090 -0.00121
Bi6 0.00024 -0.00109 0.00477

O8 moved by -0.00074 0.01498 0.00000; energy -142766.886318
O1 0.00008 -0.00016 0.00112
O2 -0.00088 -0.00060 -0.00193
O3 -0.00009 0.00016 -0.00278
O4 0.00040 -0.00013 0.00040
O5 0.00072 -0.00013 0.00024
O6 -0.00016 -0.00029 0.00020
O7 0.00122 0.00057 -0.00224
O8 -0.29851 -0.15171 0.18897
O9 -0.00090 -0.00080 -0.00116
O10 0.00153 -0.00085 0.00075
O11 0.00153 0.00238 0.00112
O12 0.29606 0.14322 -0.18768
O13 0.00101 -0.00035 -0.00075
O14 0.00048 0.00066 -0.00069
O15 -0.00068 -0.00015 -0.00105
O16 0.00066 -0.00131 -0.00007
O17 0.00078 -0.00140 -0.00203
O18 0.00080 0.00226 0.00150
F1 0.00012 -0.00074 0.00097
F2 -0.00016 0.00302 -0.00074
F3 -0.00133 -0.00068 0.00045
F4 -0.00056 0.00062 0.00011
F5 -0.00047 -0.00042 -0.00040
F6 -0.00190 -0.00012 0.00129
Cd1 -0.00046 -0.00043 0.00133
Cd2 0.00025 0.00165 0.00010
Cd3 -0.00184 0.00019 0.00008
Cd4 -0.00041 0.00038 -0.00127
Cd5 0.00027 0.00070 -0.00062
Pb1 0.00061 -0.00057 0.00026
Bi1 -0.00131 0.00155 0.00144
Bi2 0.00054 -0.00156 0.00022
Bi3 -0.00046 0.00242 0.00283
Bi4 0.00110 0.00158 -0.00352
Bi5 -0.00073 0.00101 0.00078
Bi6 0.00274 0.00002 0.00266

O8 moved by 0.00074 -0.01498 0.00000; energy -142766.886341
O1 -0.00021 0.00008 0.00202
O2 -0.00100 -0.00079 -0.00104
O3 -0.00010 0.00027 -0.00130
O4 0.00071 -0.00035 0.00164
O5 0.00022 -0.00030 0.00055
O6 -0.00030 -0.00010 0.00131
O7 0.00140 0.00062 -0.00165
O8 0.29217 0.15447 -0.18635
O9 -0.00103 -0.00131 -0.00015
O10 -0.00027 -0.00267 -0.00156
O11 -0.00244 -0.00276 -0.00297
O12 -0.28957 -0.14631 0.18682
O13 0.00092 -0.00025 -0.00015
O14 0.00028 0.00132 -0.00090
O15 -0.00052 -0.00004 -0.00073
O16 0.00050 -0.00136 0.00069
O17 0.00089 -0.00133 -0.00130
O18 0.00068 0.00198 0.00055
F1 0.00035 -0.00091 -0.00021
F2 0.00002 -0.00238 0.00047
F3 -0.00150 -0.00079 0.00133
F4 0.00074 -0.00003 -0.00059
F5 -0.00097 -0.00088 0.00033
F6 0.00152 -0.00122 0.00041
Cd1 -0.00062 -0.00047 0.00049
Cd2 0.00031 0.00165 -0.00080
Cd3 -0.00118 -0.00015 -0.00039
Cd4 0.00037 -0.00002 0.00013
Cd5 0.00041 0.00059 0.00113
Pb1 0.00125 -0.00095 -0.00075
Bi1 -0.00204 0.00174 0.00187
Bi2 0.00025 -0.00160 -0.00160
Bi3 -0.00040 0.00264 0.00108
Bi4 -0.00165 0.00048 -0.00050
Bi5 -0.00074 0.00107 -0.00121
Bi6 0.00156 0.00004 0.00328

O8 moved by -0.00293 -0.00094 0.01468; energy -142766.883685
O1 -0.00025 0.00012 0.00217
O2 -0.00098 -0.00081 -0.00083
O3 -0.00039 0.00021 -0.00102
O4 0.00081 -0.00047 0.00198
O5 0.00025 -0.00014 0.00054
O6 -0.00032 -0.00005 0.00151
O7 0.00151 0.00066 -0.00163
O8 0.55334 0.26779 -0.37139
O9 -0.00097 -0.00151 -0.00003
O10 0.00119 -0.00162 0.00184
O11 -0.00215 0.00182 -0.00008
O12 -0.55198 -0.27040 0.35871
O13 0.00093 -0.00023 -0.00003
O14 0.00100 0.00177 -0.00106
O15 -0.00051 -0.00007 -0.00061
O16 0.00045 -0.00139 0.00079
O17 0.00163 -0.00110 -0.00133
O18 0.00152 0.00438 0.00293
F1 0.00005 -0.00145 -0.00023
F2 -0.00104 0.00228 -0.00082
F3 -0.00160 -0.00077 0.00155
F4 -0.00033 0.00016 0.00058
F5 -0.00128 -0.00133 0.00080
F6 0.00177 -0.00184 0.00068
Cd1 -0.00063 -0.00047 0.00032
Cd2 0.00036 0.00168 -0.00094
Cd3 -0.00076 -0.00035 -0.00051
Cd4 0.00060 -0.00012 0.00045
Cd5 0.00041 0.00172 0.00126
Pb1 0.00139 -0.00039 -0.00015
Bi1 -0.00258 0.00146 0.00245
Bi2 0.00017 -0.00169 -0.00188
Bi3 -0.00040 0.00270 0.00069
Bi4 -0.00266 -0.00075 -0.00050
Bi5 -0.00074 0.00109 -0.00155
Bi6 0.00222 -0.00088 0.00531

O8 moved by 0.00293 0.00094 -0.01468; energy -142766.883585
O1 0.00012 -0.00020 0.00097
O2 -0.00088 -0.00057 -0.00214
O3 0.00020 0.00026 -0.00310
O4 0.00030 0.00000 0.00007
O5 0.00068 -0.00029 0.00029
O6 -0.00013 -0.00033 -0.00001
O7 0.00109 0.00052 -0.00225
O8 -0.59441 -0.29167 0.38065
O9 -0.00096 -0.00060 -0.00126
O10 0.00003 -0.00190 -0.00271
O11 0.00124 -0.00224 -0.00184
O12 0.59326 0.29439 -0.36642
O13 0.00100 -0.00038 -0.00089
O14 -0.00029 0.00018 -0.00056
O15 -0.00068 -0.00018 -0.00123
O16 0.00071 -0.00130 -0.00017
O17 -0.00001 -0.00157 -0.00197
O18 0.00003 -0.00010 -0.00074
F1 0.00044 -0.00016 0.00101
F2 0.00096 -0.00193 0.00066
F3 -0.00125 -0.00068 0.00024
F4 0.00052 0.00040 -0.00104
F5 -0.00017 0.00001 -0.00090
F6 -0.00221 0.00053 0.00102
Cd1 -0.00044 -0.00042 0.00152
Cd2 0.00019 0.00162 0.00023
Cd3 -0.00227 0.00043 0.00014
Cd4 -0.00063 0.00051 -0.00156
Cd5 0.00021 -0.00043 -0.00078
Pb1 0.00041 -0.00121 -0.00023
Bi1 -0.00076 0.00188 0.00082
Bi2 0.00062 -0.00149 0.00052
Bi3 -0.00047 0.00236 0.00324
Bi4 0.00210 0.00267 -0.00353
Bi5 -0.00073 0.00100 0.00113
Bi6 0.00221 0.00091 0.00077

O9 moved by 0.01500 0.00001 0.00000; energy -142766.885809
O1 -0.00093 -0.00292 -0.01309
O2 -0.00108 -0.00067 -0.00200
O3 0.00065 -0.00069 -0.00219
O4 0.01388 0.01696 0.01615
O5 0.03981 0.00702 -0.00843
O6 0.00093 0.00035 0.00320
O7 0.00109 0.00007 -0.00186
O8 -0.00091 -0.00189 0.00002
O9 -0.20578 -0.01906 0.02327
O10 0.00147 -0.00082 0.00068
O11 -0.00086 -0.00008 -0.00149
O12 0.00110 0.00204 0.00072
O13 -0.00100 0.00415 -0.00350
O14 0.00039 0.00096 -0.00089
O15 -0.00086 0.00002 -0.00167
O16 0.01194 -0.00452 0.00578
O17 0.00074 -0.00121 -0.00174
O18 0.00089 0.00281 0.00043
F1 -0.00049 -0.00059 0.00091
F2 -0.00039 -0.00013 -0.00029
F3 -0.00458 -0.01614 -0.00309
F4 -0.00062 0.00026 0.00095
F5 -0.00078 -0.00061 -0.00009
F6 -0.00050 -0.00303 0.00284
Cd1 -0.00216 -0.00192 0.00081
Cd2 0.07638 -0.00535 -0.02061
Cd3 0.01025 -0.01392 -0.01200
Cd4 0.00016 0.00019 -0.00032
Cd5 -0.00162 0.00150 0.00057
Pb1 0.00140 -0.00060 0.00108
Bi1 -0.00134 0.00146 0.00188
Bi2 -0.00510 0.00183 -0.00028
Bi3 0.00368 0.00285 0.00101
Bi4 0.03543 0.03056 -0.00862
Bi5 0.02636 0.00138 0.01881
Bi6 0.00247 -0.00020 0.00299

O9 moved by -0.01500 -0.00001 0.00000; energy -142766.885802
O1 0.00083 0.00288 0.01637
O2 -0.00079 -0.00071 -0.00099
O3 -0.00087 0.00116 -0.00188
O4 -0.01254 -0.01708 -0.01387
O5 -0.03851 -0.00719 0.00854
O6 -0.00140 -0.00075 -0.00176
O7 0.00152 0.00110 -0.00204
O8 -0.00083 -0.00201 0.00004
O9 0.21106 0.01504 -0.02652
O10 -0.00028 -0.00276 -0.00163
O11 0.00000 -0.00020 -0.00035
O12 0.00078 0.00197 0.00109
O13 0.00292 -0.00480 0.00258
O14 0.00037 0.00104 -0.00068
O15 -0.00035 -0.00023 -0.00015
O16 -0.01078 0.00169 -0.00499
O17 0.00092 -0.00150 -0.00156
O18 0.00060 0.00140 0.00168
F1 0.00101 -0.00108 -0.00012
F2 0.00027 0.00044 0.00016
F3 0.00185 0.01478 0.00489
F4 0.00083 0.00027 -0.00150
F5 -0.00067 -0.00070 0.00002
F6 0.00005 0.00180 -0.00118
Cd1 0.00108 0.00103 0.00103
Cd2 -0.08359 0.00967 0.02221
Cd3 -0.01321 0.01360 0.01115
Cd4 -0.00018 0.00021 -0.00085
Cd5 0.00225 -0.00024 -0.00006
Pb1 0.00040 -0.00097 -0.00152
Bi1 -0.00202 0.00186 0.00138
Bi2 0.00587 -0.00499 -0.00107
Bi3 -0.00451 0.00221 0.00298
Bi4 -0.03602 -0.02763 0.00426
Bi5 -0.02799 0.00062 -0.01854
Bi6 0.00198 0.00011 0.00281

O9 moved by -0.00074 0.01498 0.00000; energy -142766.886164
O1 0.00058 -0.00508 0.00410
O2 0.00052 0.00253 -0.00249
O3 0.00121 -0.00032 -0.00208
O4 0.01351 0.00035 0.01540
O5 -0.00179 -0.01846 -0.00170
O6 -0.00077 -0.00201 -0.00085
O7 0.00204 0.00221 -0.00332
O8 -0.00067 -0.00168 -0.00038
O9 -0.00973 -0.16107 -0.00426
O10 0.00255 0.00047 -0.00016
O11 -0.00032 -0.00093 -0.00190
O12 0.00135 0.00207 0.00045
O13 -0.00096 0.01128 -0.01323
O14 0.00023 0.00019 -0.00146
O15 -0.00096 -0.00089 -0.00232
O16 -0.00487 0.00130 -0.00822
O17 0.00026 -0.00088 -0.00232
O18 0.00051 0.00137 0.00135
F1 0.00301 -0.00221 0.00553
F2 -0.00050 -0.00025 -0.00016
F3 -0.00642 0.02161 0.00944
F4 -0.00355 0.02076 -0.00111
F5 -0.00076 -0.00023 -0.00020
F6 -0.00177 -0.00074 -0.00363
Cd1 -0.00148 0.00131 0.00525
Cd2 -0.01689 0.01331 0.00267
Cd3 -0.00664 0.01638 0.00994
Cd4 0.00031 0.00099 -0.00117
Cd5 0.00024 0.00380 0.00176
Pb1 0.00052 0.00028 0.00115
Bi1 -0.00169 0.00040 0.00340
Bi2 -0.00122 -0.00235 -0.00457
Bi3 0.00124 -0.01315 0.00062
Bi4 0.02720 0.07857 -0.01996
Bi5 0.00337 0.03129 0.00807
Bi6 0.00234 -0.00017 0.00630

O9 moved by 0.00074 -0.01498 0.00000; energy -142766.886218
O1 -0.00067 0.00492 -0.00117
O2 -0.00241 -0.00393 -0.00049
O3 -0.00142 0.00078 -0.00206
O4 -0.01225 -0.00090 -0.01320
O5 0.00272 0.01792 0.00266
O6 0.00029 0.00160 0.00227
O7 0.00059 -0.00103 -0.00057
O8 -0.00107 -0.00221 0.00043
O9 0.00380 0.15402 0.00609
O10 -0.00139 -0.00405 -0.00081
O11 -0.00053 0.00063 0.00005
O12 0.00053 0.00194 0.00136
O13 0.00284 -0.01198 0.01258
O14 0.00053 0.00181 -0.00014
O15 -0.00024 0.00069 0.00049
O16 0.00620 -0.00392 0.00887
O17 0.00140 -0.00184 -0.00100
O18 0.00098 0.00284 0.00076
F1 -0.00255 0.00059 -0.00477
F2 0.00038 0.00059 0.00004
F3 0.00326 -0.02240 -0.00733
F4 0.00374 -0.02029 0.00063
F5 -0.00068 -0.00108 0.00012
F6 0.00128 -0.00049 0.00522
Cd1 0.00041 -0.00225 -0.00337
Cd2 0.01794 -0.01022 -0.00354
Cd3 0.00441 -0.01696 -0.01138
Cd4 -0.00034 -0.00059 0.00002
Cd5 0.00041 -0.00254 -0.00130
Pb1 0.00129 -0.00185 -0.00153
Bi1 -0.00167 0.00292 -0.00012
Bi2 0.00199 -0.00069 0.00325
Bi3 -0.00215 0.01815 0.00321
Bi4 -0.02490 -0.07096 0.01369
Bi5 -0.00478 -0.02925 -0.00862
Bi6 0.00209 0.00009 -0.00041

O9 moved by -0.00293 -0.00094 0.01468; energy -142766.886081
O1 -0.00705 0.00656 0.01927
O2 0.00114 -0.00112 0.00164
O3 -0.00021 -0.00015 0.00713
O4 0.01390 0.01352 -0.01017
O5 -0.02545 -0.01024 0.00432
O6 0.00233 0.00226 0.00936
O7 -0.00055 0.00048 0.00043
O8 -0.00136 -0.00250 0.00055
O9 0.06366 0.00852 -0.16232
O10 0.00062 -0.00194 -0.00057
O11 0.00028 -0.00163 0.00485
O12 0.00112 0.00224 0.00094
O13 0.00390 -0.01245 0.00652
O14 0.00116 -0.00046 0.00420
O15 0.00012 0.00014 0.00451
O16 0.00208 -0.00465 -0.00191
O17 0.00176 -0.00305 0.00285
O18 0.00094 0.00240 0.00088
F1 0.00310 0.00051 0.01165
F2 0.00013 0.00078 0.00376
F3 0.00093 0.00744 -0.00693
F4 0.00097 -0.00080 -0.00688
F5 0.00076 -0.00002 0.00279
F6 -0.00300 -0.00823 0.00862
Cd1 0.00141 0.00157 -0.00531
Cd2 -0.04074 0.00383 0.02456
Cd3 -0.00869 0.01077 0.01788
Cd4 0.00120 0.00073 -0.00875
Cd5 -0.00224 0.00165 -0.01056
Pb1 -0.00043 -0.00053 -0.01053
Bi1 -0.00354 0.00218 -0.00604
Bi2 0.00278 -0.00984 -0.00865
Bi3 -0.00412 0.01141 0.01094
Bi4 -0.01338 -0.01358 0.04379
Bi5 0.00342 -0.00826 0.05575
Bi6 0.00305 0.00250 -0.00867

O9 moved by 0.00293 0.00094 -0.01468; energy -142766.886109
O1 0.00658 -0.00643 -0.01561
O2 -0.00300 -0.00028 -0.00463
O3 -0.00001 0.00063 -0.01119
O4 -0.01276 -0.01395 0.01191
O5 0.02697 0.00995 -0.00345
O6 -0.00283 -0.00265 -0.00798
O7 0.00315 0.00072 -0.00434
O8 -0.00040 -0.00141 -0.00048
O9 -0.06850 -0.01014 0.15704
O10 0.00059 -0.00159 -0.00036
O11 -0.00113 0.00134 -0.00666
O12 0.00076 0.00178 0.00087
O13 -0.00194 0.01148 -0.00725
O14 -0.00040 0.00245 -0.00578
O15 -0.00131 -0.00035 -0.00630
O16 -0.00088 0.00192 0.00238
O17 -0.00010 0.00032 -0.00614
O18 0.00055 0.00181 0.00122
F1 -0.00267 -0.00221 -0.01097
F2 -0.00024 -0.00046 -0.00386
F3 -0.00376 -0.00901 0.00855
F4 -0.00077 0.00137 0.00630
F5 -0.00220 -0.00128 -0.00286
F6 0.00249 0.00716 -0.00714
Cd1 -0.00244 -0.00244 0.00713
Cd2 0.04041 -0.00038 -0.02553
Cd3 0.00657 -0.01191 -0.01923
Cd4 -0.00123 -0.00034 0.00758
Cd5 0.00293 -0.00040 0.01101
Pb1 0.00218 -0.00104 0.01008
Bi1 0.00016 0.00115 0.00928
Bi2 -0.00190 0.00654 0.00729
Bi3 0.00321 -0.00628 -0.00688
Bi4 0.01339 0.01673 -0.04787
Bi5 -0.00284 0.00978 -0.05068
Bi6 0.00138 -0.00257 0.01449

O10 moved by 0.01500 0.00001 0.00000; energy -142766.887238
O1 -0.00007 0.00004 0.00152
O2 -0.00106 -0.00080 -0.00137
O3 -0.00012 0.00021 -0.00201
O4 0.00063 0.00000 0.00089
O5 0.00066 -0.00167 0.00030
O6 -0.00021 -0.00022 0.00065
O7 0.00132 0.00059 -0.00199
O8 -0.00081 -0.00106 0.00068
O9 -0.00009 0.00099 -0.00034
O10 -0.01827 -0.03397 0.02367
O11 -0.00038 -0.00020 -0.00084
O12 0.00094 0.00175 0.00038
O13 0.00128 -0.00026 -0.00019
O14 0.00033 0.00107 -0.00083
O15 -0.00059 -0.00008 -0.00085
O16 0.00162 -0.00215 -0.00206
O17 0.00084 -0.00139 -0.00165
O18 0.00601 0.03392 -0.01987
F1 0.00122 0.00077 -0.00196
F2 0.00020 -0.00021 0.00101
F3 -0.00145 -0.00065 0.00069
F4 0.00729 0.00027 -0.00057
F5 -0.00071 -0.00067 -0.00005
F6 -0.00028 -0.00056 0.00097
Cd1 -0.00047 -0.00052 0.00082
Cd2 0.00048 0.00063 -0.00045
Cd3 0.00038 -0.00069 0.00047
Cd4 -0.00025 0.00023 -0.00057
Cd5 0.00052 0.00044 0.00004
Pb1 0.00091 -0.00078 -0.00021
Bi1 -0.00172 0.00164 0.00159
Bi2 0.00045 -0.00150 -0.00051
Bi3 0.00043 0.00304 0.00179
Bi4 -0.00027 0.00092 -0.00168
Bi5 -0.00094 0.00085 -0.00041
Bi6 0.00219 0.00001 0.00283

O10 moved by -0.01500 -0.00001 0.00000; energy -142766.887225
O1 -0.00005 -0.00012 0.00159
O2 -0.00081 -0.00059 -0.00163
O3 -0.00009 0.00026 -0.00209
O4 0.00047 -0.00047 0.00113
O5 0.00031 0.00123 0.00051
O6 -0.00024 -0.00016 0.00085
O7 0.00129 0.00059 -0.00191
O8 -0.00093 -0.00286 -0.00065
O9 -0.00184 -0.00304 -0.00098
O10 0.01838 0.01920 -0.01707
O11 -0.00047 -0.00010 -0.00100
O12 0.00092 0.00227 0.00145
O13 0.00067 -0.00035 -0.00070
O14 0.00043 0.00093 -0.00075
O15 -0.00061 -0.00013 -0.00097
O16 -0.00047 -0.00047 0.00272
O17 0.00082 -0.00133 -0.00165
O18 -0.00339 -0.01846 0.01432
F1 -0.00074 -0.00240 0.00273
F2 -0.00030 0.00056 -0.00116
F3 -0.00143 -0.00075 0.00107
F4 -0.00705 0.00004 0.00012
F5 -0.00074 -0.00063 -0.00002
F6 -0.00020 -0.00070 0.00070
Cd1 -0.00060 -0.00038 0.00102
Cd2 0.00008 0.00264 -0.00024
Cd3 -0.00356 0.00080 -0.00080
Cd4 0.00023 0.00016 -0.00060
Cd5 0.00011 0.00081 0.00042
Pb1 0.00088 -0.00079 -0.00021
Bi1 -0.00164 0.00168 0.00168
Bi2 0.00034 -0.00166 -0.00082
Bi3 -0.00130 0.00204 0.00217
Bi4 -0.00023 0.00107 -0.00232
Bi5 -0.00053 0.00122 0.00004
Bi6 0.00225 -0.00008 0.00299

O10 moved by -0.00074 0.01498 0.00000; energy -142766.881720
O1 0.00016 0.00027 0.00110
O2 -0.00109 -0.00091 -0.00189
O3 -0.00015 0.00030 -0.00252
O4 0.00081 0.00057 0.00070
O5 0.00011 0.00082 -0.00010
O6 -0.00030 0.00020 0.00131
O7 0.00138 0.00048 -0.00187
O8 -0.00048 -0.00108 0.00026
O9 0.00000 0.00121 -0.00050
O10 -0.02282 -0.74421 0.48226
O11 -0.00030 -0.00054 -0.00092
O12 0.00076 0.00214 0.00240
O13 0.00137 -0.00128 0.00082
O14 0.00036 0.00067 -0.00063
O15 -0.00069 -0.00014 -0.00084
O16 -0.00282 0.00203 0.00464
O17 0.00084 -0.00127 -0.00188
O18 0.02818 0.73618 -0.48714
F1 0.00048 -0.00041 -0.00059
F2 0.00002 0.00066 -0.00043
F3 -0.00475 0.00285 0.00021
F4 0.00020 -0.00078 0.00042
F5 -0.00073 -0.00051 -0.00008
F6 -0.00003 -0.00119 0.00107
Cd1 -0.00065 -0.00050 0.00053
Cd2 -0.00026 0.00061 0.00150
Cd3 -0.00176 -0.00402 0.00210
Cd4 0.00015 0.00021 -0.00088
Cd5 -0.00002 0.00164 -0.00068
Pb1 0.00106 -0.00076 -0.00029
Bi1 -0.00147 0.00164 0.00202
Bi2 0.00008 -0.00189 0.00043
Bi3 -0.00013 0.00545 -0.00022
Bi4 -0.00005 0.00222 -0.00414
Bi5 0.00047 -0.00121 0.00028
Bi6 0.00207 0.00056 0.00356

O10 moved by 0.00074 -0.01498 0.00000; energy -142766.881499
O1 -0.00028 -0.00034 0.00201
O2 -0.00080 -0.00050 -0.00107
O3 -0.00006 0.00016 -0.00157
O4 0.00029 -0.00105 0.00130
O5 0.00080 -0.00113 0.00087
O6 -0.00015 -0.00058 0.00019
O7 0.00124 0.00071 -0.00203
O8 -0.00123 -0.00284 -0.00023
O9 -0.00185 -0.00321 -0.00080
O10 0.02769 0.79611 -0.53573
O11 -0.00055 0.00024 -0.00091
O12 0.00106 0.00186 -0.00060
O13 0.00057 0.00073 -0.00172
O14 0.00041 0.00133 -0.00095
O15 -0.00051 -0.00006 -0.00097
O16 0.00394 -0.00466 -0.00398
O17 0.00082 -0.00146 -0.00142
O18 -0.03052 -0.78742 0.54193
F1 0.00000 -0.00121 0.00133
F2 -0.00014 -0.00028 0.00021
F3 0.00188 -0.00429 0.00152
F4 0.00000 0.00122 -0.00088
F5 -0.00071 -0.00079 0.00001
F6 -0.00046 -0.00007 0.00061
Cd1 -0.00042 -0.00042 0.00130
Cd2 0.00080 0.00263 -0.00215
Cd3 -0.00120 0.00393 -0.00238
Cd4 -0.00016 0.00017 -0.00026
Cd5 0.00064 -0.00044 0.00112
Pb1 0.00073 -0.00081 -0.00014
Bi1 -0.00190 0.00169 0.00124
Bi2 0.00070 -0.00124 -0.00178
Bi3 -0.00063 -0.00040 0.00403
Bi4 -0.00042 -0.00019 0.00020
Bi5 -0.00195 0.00325 -0.00064
Bi6 0.00237 -0.00063 0.00226

O10 moved by -0.00293 -0.00094 0.01468; energy -142766.884197
O1 -0.00025 -0.00035 0.00200
O2 -0.00062 -0.00042 -0.00128
O3 -0.00002 0.00019 -0.00166
O4 0.00056 -0.00070 0.00151
O5 0.00022 -0.00022 0.00030
O6 -0.00022 -0.00038 0.00065
O7 0.00122 0.00062 -0.00211
O8 -0.00138 -0.00109 0.00210
O9 -0.00006 -0.00120 -0.00059
O10 0.02443 0.56839 -0.39199
O11 -0.00055 0.00007 -0.00099
O12 0.00212 0.00377 0.00244
O13 0.00035 -0.00017 -0.00130
O14 0.00046 0.00112 -0.00083
O15 -0.00059 -0.00015 -0.00091
O16 -0.00076 -0.00187 0.00256
O17 0.00080 -0.00135 -0.00144
O18 -0.02001 -0.57019 0.38164
F1 -0.00124 -0.00305 0.00342
F2 0.00012 -0.00053 0.00069
F3 0.00070 -0.00301 0.00148
F4 -0.00151 0.00172 -0.00113
F5 -0.00069 -0.00068 0.00004
F6 -0.00033 -0.00042 0.00045
Cd1 -0.00053 -0.00021 0.00135
Cd2 0.00048 0.00478 -0.00009
Cd3 -0.00225 0.00405 -0.00179
Cd4 -0.00006 0.00030 -0.00061
Cd5 0.00035 0.00018 0.00116
Pb1 0.00080 -0.00079 -0.00032
Bi1 -0.00187 0.00162 0.00126
Bi2 0.00048 -0.00152 -0.00178
Bi3 -0.00097 -0.00015 0.00458
Bi4 -0.00038 -0.00044 -0.00062
Bi5 -0.00116 0.00266 -0.00074
Bi6 0.00235 -0.00052 0.00254

O10 moved by 0.00293 0.00094 -0.01468; energy -142766.884261
O1 0.00013 0.00026 0.00113
O2 -0.00125 -0.00097 -0.00171
O3 -0.00019 0.00028 -0.00242
O4 0.00053 0.00023 0.00052
O5 0.00075 -0.00023 0.00047
O6 -0.00023 0.00000 0.00086
O7 0.00139 0.00056 -0.00178
O8 -0.00038 -0.00284 -0.00211
O9 -0.00186 -0.00087 -0.00073
O10 -0.02509 -0.53672 0.38266
O11 -0.00030 -0.00037 -0.00085
O12 -0.00026 0.00017 -0.00071
O13 0.00154 -0.00049 0.00038
O14 0.00031 0.00087 -0.00074
O15 -0.00061 -0.00005 -0.00091
O16 0.00177 -0.00076 -0.00174
O17 0.00086 -0.00137 -0.00186
O18 0.02338 0.53926 -0.37104
F1 0.00176 0.00147 -0.00276
F2 -0.00022 0.00088 -0.00088
F3 -0.00355 0.00158 0.00029
F4 0.00173 -0.00116 0.00065
F5 -0.00076 -0.00061 -0.00010
F6 -0.00015 -0.00085 0.00121
Cd1 -0.00056 -0.00068 0.00049
Cd2 0.00008 -0.00154 -0.00062
Cd3 -0.00069 -0.00402 0.00159
Cd4 0.00005 0.00010 -0.00057
Cd5 0.00026 0.00112 -0.00069
Pb1 0.00100 -0.00077 -0.00012
Bi1 -0.00150 0.00169 0.00199
Bi2 0.00030 -0.00164 0.00042
Bi3 0.00013 0.00519 -0.00065
Bi4 -0.00011 0.00247 -0.00334
Bi5 -0.00029 -0.00058 0.00033
Bi6 0.00209 0.00045 0.00329

O11 moved by 0.01500 0.00001 0.00000; energy -142766.886306
O1 -0.00043 0.00080 0.00217
O2 -0.00146 -0.00212 0.00015
O3 -0.00204 -0.00379 0.01074
O4 0.00061 0.00031 0.00221
O5 -0.00362 0.00056 0.00835
O6 -0.00045 0.00077 0.00272
O7 0.00080 -0.00003 -0.00144
O8 0.00163 0.00015 -0.00107
O9 -0.00139 -0.00096 -0.00003
O10 0.00064 -0.00166 -0.00057
O11 -0.14104 0.04520 -0.01462
O12 -0.00031 0.00012 0.00212
O13 0.00126 -0.00062 -0.00067
O14 0.06274 0.00404 -0.00322
O15 -0.00797 -0.00544 -0.00232
O16 0.00039 -0.00170 0.00097
O17 0.01689 0.00393 0.00822
O18 0.00072 0.00201 0.00114
F1 0.00301 -0.00044 -0.00169
F2 -0.00554 -0.00484 -0.00078
F3 -0.00173 -0.00048 0.00147
F4 0.00003 0.00012 -0.00023
F5 0.00078 -0.00646 0.00244
F6 0.00551 0.00076 -0.00155
Cd1 0.00078 -0.00061 0.00216
Cd2 -0.00028 0.00163 -0.00176
Cd3 -0.00004 0.00075 0.00010
Cd4 0.01045 0.01414 0.00087
Cd5 0.01895 -0.00918 0.01537
Pb1 0.01735 -0.00568 -0.01443
Bi1 -0.00289 0.00419 0.00085
Bi2 -0.00142 -0.00180 -0.00347
Bi3 -0.00025 0.00336 0.00095
Bi4 0.00226 -0.00092 -0.00084
Bi5 -0.00127 0.00083 -0.00153
Bi6 0.02736 -0.03692 -0.01284

O11 moved by -0.01500 -0.00001 0.00000; energy -142766.886312
O1 0.00030 -0.00089 0.00095
O2 -0.00042 0.00074 -0.00316
O3 0.00210 0.00417 -0.01478
O4 0.00051 -0.00079 -0.00018
O5 0.00457 -0.00100 -0.00763
O6 -0.00006 -0.00116 -0.00122
O7 0.00182 0.00121 -0.00248
O8 -0.00339 -0.00408 0.00112
O9 -0.00053 -0.00113 -0.00129
O10 0.00055 -0.00191 -0.00036
O11 0.14158 -0.04677 0.01367
O12 0.00218 0.00393 -0.00031
O13 0.00067 0.00002 -0.00024
O14 -0.06183 -0.00227 0.00127
O15 0.00669 0.00533 0.00066
O16 0.00078 -0.00098 -0.00038
O17 -0.01524 -0.00653 -0.01165
O18 0.00078 0.00222 0.00095
F1 -0.00254 -0.00122 0.00254
F2 0.00537 0.00522 0.00059
F3 -0.00111 -0.00098 0.00030
F4 0.00017 0.00046 -0.00029
F5 -0.00223 0.00526 -0.00254
F6 -0.00602 -0.00196 0.00336
Cd1 -0.00188 -0.00028 -0.00033
Cd2 0.00084 0.00167 0.00108
Cd3 -0.00303 -0.00066 -0.00041
Cd4 -0.01083 -0.01436 -0.00218
Cd5 -0.01680 0.00943 -0.01344
Pb1 -0.01476 0.00400 0.01250
Bi1 -0.00042 -0.00092 0.00245
Bi2 0.00222 -0.00137 0.00210
Bi3 -0.00061 0.00168 0.00302
Bi4 -0.00283 0.00291 -0.00316
Bi5 -0.00018 0.00126 0.00116
Bi6 -0.02641 0.03977 0.01822

O11 moved by -0.00074 0.01498 0.00000; energy -142766.886472
O1 0.00133 -0.00312 0.00050
O2 0.00019 0.00205 -0.00315
O3 -0.00842 0.00503 -0.02533
O4 -0.00019 -0.00170 -0.00099
O5 0.00243 -0.00372 -0.00711
O6 -0.00079 -0.00264 0.00085
O7 0.00237 0.00280 -0.00316
O8 -0.00038 0.00058 0.00249
O9 -0.00089 -0.00183 -0.00224
O10 0.00055 -0.00218 -0.00027
O11 0.05433 -0.11682 0.01938
O12 -0.00013 0.00248 0.00122
O13 0.00029 0.00031 0.00073
O14 -0.00562 -0.02107 0.00477
O15 -0.00484 0.00852 0.02234
O16 0.00075 -0.00075 -0.00047
O17 -0.00931 0.00191 -0.01851
O18 0.00081 0.00254 0.00077
F1 0.00305 0.00105 -0.00376
F2 -0.00295 0.01385 -0.00932
F3 -0.00081 -0.00117 -0.00026
F4 0.00007 0.00158 -0.00100
F5 0.00019 0.00602 -0.00092
F6 -0.00149 -0.00441 0.00330
Cd1 -0.00374 -0.00045 -0.00289
Cd2 0.00082 0.00206 0.00173
Cd3 -0.00258 -0.00153 0.00571
Cd4 0.00506 0.02070 0.00054
Cd5 -0.00893 0.01482 -0.00703
Pb1 0.00090 0.02680 -0.00366
Bi1 0.00240 -0.01296 0.00359
Bi2 0.00071 -0.00056 0.00765
Bi3 -0.00038 0.00028 0.00427
Bi4 -0.00243 0.00450 -0.00236
Bi5 -0.00081 0.00252 0.00060
Bi6 -0.02157 0.05452 0.01192

O11 moved by 0.00074 -0.01498 0.00000; energy -142766.886472
O1 -0.00145 0.00303 0.00262
O2 -0.00207 -0.00343 0.00016
O3 0.00814 -0.00465 0.02096
O4 0.00130 0.00122 0.00302
O5 -0.00147 0.00331 0.00787
O6 0.00034 0.00225 0.00064
O7 0.00025 -0.00162 -0.00073
O8 -0.00134 -0.00441 -0.00233
O9 -0.00104 -0.00026 0.00092
O10 0.00065 -0.00139 -0.00066
O11 -0.05147 0.11744 -0.02065
O12 0.00202 0.00158 0.00058
O13 0.00164 -0.00092 -0.00165
O14 0.00636 0.02309 -0.00634
O15 0.00368 -0.00873 -0.02448
O16 0.00041 -0.00192 0.00107
O17 0.01091 -0.00467 0.01507
O18 0.00068 0.00169 0.00132
F1 -0.00261 -0.00269 0.00459
F2 0.00291 -0.01381 0.00939
F3 -0.00203 -0.00029 0.00204
F4 0.00013 -0.00101 0.00049
F5 -0.00161 -0.00727 0.00087
F6 0.00098 0.00312 -0.00164
Cd1 0.00265 -0.00045 0.00472
Cd2 -0.00026 0.00124 -0.00241
Cd3 -0.00045 0.00160 -0.00607
Cd4 -0.00646 -0.02265 -0.00213
Cd5 0.01003 -0.01366 0.00792
Pb1 0.00077 -0.02838 0.00341
Bi1 -0.00579 0.01629 -0.00031
Bi2 0.00008 -0.00261 -0.00906
Bi3 -0.00048 0.00477 -0.00033
Bi4 0.00192 -0.00251 -0.00160
Bi5 -0.00066 -0.00044 -0.00099
Bi6 0.02334 -0.05282 -0.00636

O11 moved by -0.00293 -0.00094 0.01468; energy -142766.886271
O1 -0.00177 0.00101 0.00613
O2 -0.00308 -0.00193 0.00152
O3 0.01793 -0.02145 0.02241
O4 0.00183 -0.00001 0.00848
O5 -0.00184 -0.00079 0.01624
O6 -0.00138 -0.00048 0.00335
O7 0.00220 0.00074 0.00095
O8 -0.00090 -0.00050 0.00122
O9 -0.00144 -0.00200 0.00489
O10 0.00067 -0.00178 -0.00051
O11 0.00828 0.01715 -0.14482
O12 0.00147 0.00192 0.00040
O13 -0.00025 -0.00029 0.00265
O14 -0.01061 0.00295 -0.01551
O15 0.00197 0.01576 0.00969
O16 0.00000 -0.00309 0.00376
O17 -0.00919 -0.00446 -0.00650
O18 0.00066 0.00205 0.00108
F1 -0.00098 -0.00202 0.00050
F2 -0.00025 -0.00652 -0.00113
F3 -0.00303 0.00015 0.00478
F4 0.00005 0.00007 0.00242
F5 -0.00197 0.00035 -0.00342
F6 -0.00204 0.00263 0.00357
Cd1 -0.00402 -0.00006 -0.00477
Cd2 -0.00112 0.00208 -0.00680
Cd3 0.00009 0.00341 -0.00463
Cd4 0.00144 0.00324 0.01457
Cd5 0.01186 -0.00553 0.01718
Pb1 -0.01827 -0.00004 0.06065
Bi1 0.00221 0.00089 0.00299
Bi2 -0.00180 -0.00286 -0.01290
Bi3 -0.00005 0.00331 -0.00575
Bi4 0.00283 -0.00224 -0.01599
Bi5 0.00149 0.00254 -0.00925
Bi6 0.00899 -0.00415 0.04246

O11 moved by 0.00293 0.00094 -0.01468; energy -142766.886261
O1 0.00166 -0.00110 -0.00301
O2 0.00124 0.00056 -0.00451
O3 -0.01861 0.02253 -0.02719
O4 -0.00073 -0.00047 -0.00645
O5 0.00283 0.00031 -0.01533
O6 0.00079 0.00015 -0.00164
O7 0.00040 0.00044 -0.00485
O8 -0.00087 -0.00341 -0.00114
O9 -0.00049 -0.00010 -0.00622
O10 0.00053 -0.00178 -0.00042
O11 -0.01355 -0.01705 0.14911
O12 0.00047 0.00211 0.00137
O13 0.00219 -0.00032 -0.00358
O14 0.01170 -0.00098 0.01417
O15 -0.00334 -0.01646 -0.01165
O16 0.00116 0.00042 -0.00315
O17 0.01112 0.00189 0.00340
O18 0.00084 0.00217 0.00101
F1 0.00143 0.00038 0.00024
F2 0.00013 0.00682 0.00091
F3 0.00019 -0.00160 -0.00301
F4 0.00014 0.00051 -0.00296
F5 0.00056 -0.00171 0.00342
F6 0.00139 -0.00384 -0.00183
Cd1 0.00299 -0.00087 0.00664
Cd2 0.00167 0.00123 0.00611
Cd3 -0.00312 -0.00326 0.00434
Cd4 -0.00133 -0.00271 -0.01569
Cd5 -0.01046 0.00642 -0.01644
Pb1 0.02366 -0.00181 -0.06716
Bi1 -0.00566 0.00248 0.00020
Bi2 0.00262 -0.00025 0.01162
Bi3 -0.00082 0.00173 0.00972
Bi4 -0.00333 0.00417 0.01196
Bi5 -0.00301 -0.00046 0.00882
Bi6 -0.00437 0.00389 -0.03691

O12 moved by 0.01500 0.00001 0.00000; energy -142766.882373
O1 -0.00017 0.00005 0.00185
O2 -0.00089 -0.00066 -0.00098
O3 0.00026 0.00010 -0.00299
O4 0.00051 -0.00003 0.00118
O5 -0.00004 0.00039 0.00102
O6 -0.00030 -0.00004 0.00120
O7 0.00130 0.00064 -0.00150
O8 0.65066 0.30902 -0.40987
O9 -0.00081 -0.00064 -0.00040
O10 0.00061 -0.00195 0.00074
O11 -0.00168 -0.00126 -0.00071
O12 -0.65967 -0.30536 0.41057
O13 0.00094 -0.00018 -0.00012
O14 0.00024 0.00091 -0.00124
O15 -0.00053 -0.00019 -0.00082
O16 0.00038 -0.00122 0.00077
O17 0.00123 -0.00085 -0.00136
O18 0.00060 0.00282 0.00019
F1 0.00033 -0.00061 -0.00007
F2 0.00053 0.00103 -0.00103
F3 -0.00096 -0.00093 0.00102
F4 0.00042 -0.00037 -0.00027
F5 -0.00035 -0.00090 -0.00010
F6 0.00294 -0.00286 0.00179
Cd1 -0.00062 -0.00045 0.00050
Cd2 0.00024 0.00150 -0.00097
Cd3 -0.00037 -0.00100 -0.00138
Cd4 0.00085 -0.00009 0.00067
Cd5 0.00021 0.00161 0.00078
Pb1 0.00128 -0.00045 0.00022
Bi1 -0.00231 0.00148 0.00244
Bi2 0.00050 -0.00175 -0.00100
Bi3 -0.00037 0.00276 0.00086
Bi4 -0.00044 0.00080 -0.00341
Bi5 -0.00077 0.00081 -0.00092
Bi6 0.00628 -0.00207 0.00330

O12 moved by -0.01500 -0.00001 0.00000; energy -142766.882131
O1 0.00003 -0.00013 0.00132
O2 -0.00102 -0.00076 -0.00202
O3 -0.00045 0.00035 -0.00107
O4 0.00061 -0.00044 0.00088
O5 0.00097 -0.00085 -0.00021
O6 -0.00016 -0.00034 0.00034
O7 0.00136 0.00056 -0.00242
O8 -0.69525 -0.34459 0.45058
O9 -0.00113 -0.00147 -0.00089
O10 0.00059 -0.00165 -0.00168
O11 0.00081 0.00101 -0.00108
O12 0.70446 0.34080 -0.44956
O13 0.00098 -0.00041 -0.00077
O14 0.00054 0.00111 -0.00033
O15 -0.00068 0.00003 -0.00094
O16 0.00077 -0.00145 -0.00014
O17 0.00050 -0.00193 -0.00195
O18 0.00090 0.00143 0.00190
F1 0.00016 -0.00099 0.00081
F2 -0.00079 -0.00054 0.00089
F3 -0.00187 -0.00054 0.00078
F4 -0.00024 0.00095 -0.00020
F5 -0.00105 -0.00042 0.00004
F6 -0.00334 0.00153 -0.00015
Cd1 -0.00048 -0.00047 0.00130
Cd2 0.00031 0.00180 0.00023
Cd3 -0.00265 0.00106 0.00107
Cd4 -0.00089 0.00040 -0.00176
Cd5 0.00044 -0.00033 -0.00019
Pb1 0.00060 -0.00108 -0.00076
Bi1 -0.00106 0.00184 0.00101
Bi2 0.00029 -0.00138 -0.00043
Bi3 -0.00049 0.00229 0.00303
Bi4 0.00004 0.00130 -0.00076
Bi5 -0.00071 0.00126 0.00045
Bi6 -0.00208 0.00205 0.00263

O12 moved by -0.00074 0.01498 0.00000; energy -142766.886298
O1 -0.00018 0.00008 0.00196
O2 -0.00111 -0.00090 -0.00122
O3 -0.00049 0.00043 -0.00052
O4 0.00056 -0.00025 0.00136
O5 0.00014 -0.00047 0.00058
O6 -0.00027 -0.00013 0.00113
O7 0.00151 0.00062 -0.00181
O8 0.29315 0.14660 -0.18954
O9 -0.00094 -0.00100 -0.00043
O10 0.00034 -0.00165 0.00130
O11 -0.00227 0.00025 -0.00137
O12 -0.28558 -0.16003 0.18553
O13 0.00093 -0.00020 -0.00021
O14 0.00058 0.00079 -0.00110
O15 -0.00059 0.00005 -0.00064
O16 0.00048 -0.00130 0.00060
O17 0.00052 -0.00126 -0.00112
O18 0.00091 0.00269 0.00112
F1 0.00079 0.00010 0.00017
F2 -0.00411 0.00605 -0.00048
F3 -0.00120 -0.00084 0.00114
F4 0.00015 0.00042 0.00005
F5 -0.00032 -0.00023 -0.00036
F6 0.00024 -0.00011 0.00017
Cd1 -0.00063 -0.00052 0.00057
Cd2 0.00026 0.00168 -0.00077
Cd3 -0.00125 -0.00020 0.00005
Cd4 0.00026 0.00021 -0.00034
Cd5 0.00022 0.00290 0.00108
Pb1 0.00142 -0.00060 -0.00033
Bi1 -0.00194 0.00163 0.00147
Bi2 0.00021 -0.00142 -0.00159
Bi3 -0.00040 0.00262 0.00118
Bi4 -0.00045 0.00149 -0.00281
Bi5 -0.00067 0.00098 -0.00086
Bi6 -0.00028 0.00160 0.00597

O12 moved by 0.00074 -0.01498 0.00000; energy -142766.886278
O1 0.00005 -0.00017 0.00116
O2 -0.00075 -0.00048 -0.00175
O3 0.00029 0.00002 -0.00359
O4 0.00054 -0.00023 0.00066
O5 0.00081 0.00004 0.00020
O6 -0.00018 -0.00026 0.00036
O7 0.00110 0.00056 -0.00208
O8 -0.29932 -0.14327 0.19207
O9 -0.00099 -0.00110 -0.00090
O10 0.00086 -0.00192 -0.00216
O11 0.00141 -0.00058 -0.00044
O12 0.29175 0.15658 -0.18616
O13 0.00100 -0.00040 -0.00071
O14 0.00018 0.00117 -0.00048
O15 -0.00061 -0.00026 -0.00117
O16 0.00068 -0.00137 0.00001
O17 0.00114 -0.00145 -0.00221
O18 0.00059 0.00155 0.00097
F1 -0.00029 -0.00172 0.00060
F2 0.00386 -0.00546 0.00029
F3 -0.00164 -0.00062 0.00063
F4 0.00004 0.00017 -0.00056
F5 -0.00113 -0.00105 0.00030
F6 -0.00063 -0.00126 0.00157
Cd1 -0.00044 -0.00037 0.00127
Cd2 0.00029 0.00162 0.00008
Cd3 -0.00176 0.00027 -0.00033
Cd4 -0.00027 0.00020 -0.00085
Cd5 0.00041 -0.00160 -0.00061
Pb1 0.00039 -0.00093 -0.00010
Bi1 -0.00143 0.00164 0.00179
Bi2 0.00059 -0.00175 0.00025
Bi3 -0.00046 0.00244 0.00276
Bi4 -0.00006 0.00052 -0.00121
Bi5 -0.00080 0.00110 0.00047
Bi6 0.00480 -0.00163 -0.00014

O12 moved by -0.00293 -0.00094 0.01468; energy -142766.883661
O1 0.00001 -0.00009 0.00127
O2 -0.00075 -0.00048 -0.00159
O3 -0.00033 0.00023 -0.00201
O4 0.00065 -0.00036 0.00092
O5 0.00090 -0.00063 0.00005
O6 -0.00013 -0.00029 0.00029
O7 0.00084 0.00045 -0.00176
O8 -0.59116 -0.29023 0.36813
O9 -0.00118 -0.00160 -0.00073
O10 0.00008 -0.00028 0.00081
O11 0.00109 0.00041 -0.00117
O12 0.59485 0.28901 -0.37141
O13 0.00098 -0.00047 -0.00073
O14 0.00030 0.00063 -0.00059
O15 -0.00066 -0.00022 -0.00109
O16 0.00075 -0.00149 -0.00006
O17 -0.00034 -0.00135 -0.00064
O18 0.00119 0.00157 0.00184
F1 0.00047 -0.00021 0.00089
F2 0.00105 -0.00264 0.00023
F3 -0.00195 -0.00047 0.00080
F4 -0.00029 0.00084 -0.00010
F5 -0.00122 -0.00045 0.00026
F6 -0.00191 -0.00015 0.00082
Cd1 -0.00041 -0.00032 0.00133
Cd2 0.00030 0.00175 0.00013
Cd3 -0.00253 0.00075 0.00054
Cd4 -0.00071 0.00033 -0.00144
Cd5 0.00036 -0.00039 -0.00042
Pb1 0.00041 -0.00116 -0.00032
Bi1 -0.00083 0.00156 0.00186
Bi2 0.00054 -0.00169 -0.00023
Bi3 -0.00053 0.00237 0.00269
Bi4 0.00045 0.00162 -0.00159
Bi5 -0.00074 0.00126 0.00037
Bi6 0.00046 0.00222 0.00267

O12 moved by 0.00293 0.00094 -0.01468; energy -142766.883737
O1 -0.00015 0.00002 0.00190
O2 -0.00113 -0.00092 -0.00136
O3 0.00016 0.00023 -0.00210
O4 0.00048 -0.00012 0.00117
O5 0.00004 0.00020 0.00078
O6 -0.00033 -0.00008 0.00126
O7 0.00178 0.00075 -0.00212
O8 0.54967 0.26603 -0.35842
O9 -0.00075 -0.00052 -0.00054
O10 0.00110 -0.00320 -0.00162
O11 -0.00201 -0.00074 -0.00071
O12 -0.55318 -0.26491 0.36345
O13 0.00094 -0.00014 -0.00016
O14 0.00042 0.00135 -0.00104
O15 -0.00053 -0.00001 -0.00072
O16 0.00040 -0.00119 0.00070
O17 0.00201 -0.00134 -0.00271
O18 0.00031 0.00264 0.00022
F1 0.00004 -0.00136 -0.00013
F2 -0.00118 0.00305 -0.00040
F3 -0.00091 -0.00098 0.00102
F4 0.00051 -0.00027 -0.00033
F5 -0.00020 -0.00086 -0.00041
F6 0.00149 -0.00119 0.00085
Cd1 -0.00067 -0.00058 0.00048
Cd2 0.00026 0.00155 -0.00088
Cd3 -0.00053 -0.00071 -0.00093
Cd4 0.00067 0.00000 0.00040
Cd5 0.00030 0.00164 0.00096
Pb1 0.00143 -0.00043 -0.00010
Bi1 -0.00254 0.00180 0.00145
Bi2 0.00024 -0.00149 -0.00119
Bi3 -0.00033 0.00270 0.00115
Bi4 -0.00092 0.00046 -0.00260
Bi5 -0.00073 0.00083 -0.00086
Bi6 0.00390 -0.00215 0.00354

O13 moved by 0.01500 0.00001 0.00000; energy -142766.885826
O1 0.00507 -0.02464 -0.00087
O2 -0.00672 0.00260 -0.00078
O3 0.00029 -0.00040 -0.00236
O4 0.00223 -0.00231 -0.00005
O5 0.00014 -0.00026 -0.00131
O6 0.00005 0.00133 0.00432
O7 0.01172 0.00135 0.00264
O8 -0.00084 -0.00190 0.00000
O9 -0.00293 -0.00311 0.00183
O10 0.00090 -0.00136 -0.00100
O11 -0.00013 -0.00081 -0.00215
O12 0.00092 0.00197 0.00092
O13 -0.20710 0.02315 0.05588
O14 0.00019 0.00070 -0.00109
O15 -0.00573 -0.00231 -0.00768
O16 0.04482 0.00682 -0.00519
O17 0.00074 -0.00023 -0.00172
O18 0.00156 0.00176 0.00164
F1 0.00014 -0.00082 -0.00012
F2 -0.00008 0.00018 -0.00090
F3 -0.00347 -0.00184 0.00111
F4 -0.00080 0.00108 -0.00165
F5 -0.00041 -0.00036 0.00036
F6 -0.00062 -0.00064 -0.00024
Cd1 0.01287 -0.00327 -0.01606
Cd2 -0.00496 0.00122 -0.00182
Cd3 -0.00073 -0.00003 0.00125
Cd4 -0.00065 -0.00012 0.00086
Cd5 0.00032 0.00072 0.00152
Pb1 0.00383 0.00148 -0.00125
Bi1 0.00045 0.00155 0.00096
Bi2 -0.00463 0.00103 0.00019
Bi3 0.09247 -0.06943 -0.02244
Bi4 0.00049 0.00237 0.00061
Bi5 0.05880 0.06443 -0.00898
Bi6 0.00181 0.00014 0.00352

O13 moved by -0.01500 -0.00001 0.00000; energy -142766.885813
O1 -0.00502 0.02465 0.00401
O2 0.00487 -0.00391 -0.00219
O3 -0.00050 0.00087 -0.00172
O4 -0.00113 0.00187 0.00206
O5 0.00078 -0.00015 0.00208
O6 -0.00051 -0.00171 -0.00278
O7 -0.00917 -0.00036 -0.00652
O8 -0.00091 -0.00199 0.00006
O9 0.00098 0.00088 -0.00309
O10 0.00029 -0.00220 0.00005
O11 -0.00072 0.00052 0.00031
O12 0.00095 0.00205 0.00089
O13 0.20589 -0.02263 -0.05713
O14 0.00058 0.00130 -0.00048
O15 0.00460 0.00211 0.00586
O16 -0.04273 -0.00903 0.00529
O17 0.00092 -0.00249 -0.00157
O18 -0.00007 0.00245 0.00045
F1 0.00035 -0.00083 0.00091
F2 -0.00002 0.00016 0.00076
F3 0.00062 0.00035 0.00064
F4 0.00099 -0.00050 0.00115
F5 -0.00103 -0.00095 -0.00042
F6 0.00014 -0.00062 0.00192
Cd1 -0.01560 0.00294 0.01958
Cd2 0.00546 0.00196 0.00119
Cd3 -0.00228 0.00014 -0.00159
Cd4 0.00062 0.00051 -0.00203
Cd5 0.00030 0.00053 -0.00105
Pb1 -0.00203 -0.00305 0.00084
Bi1 -0.00379 0.00176 0.00230
Bi2 0.00539 -0.00410 -0.00153
Bi3 -0.09031 0.06970 0.02557
Bi4 -0.00096 -0.00037 -0.00454
Bi5 -0.05960 -0.05956 0.00839
Bi6 0.00263 -0.00022 0.00229

O13 moved by -0.00074 0.01498 0.00000; energy -142766.885458
O1 -0.02006 0.04575 0.01384
O2 0.00444 0.02316 -0.01596
O3 0.00084 0.00334 -0.00252
O4 0.00196 0.01446 -0.00005
O5 0.00074 0.00100 -0.00039
O6 0.00401 0.00385 0.00628
O7 -0.00348 -0.00112 -0.01800
O8 -0.00097 -0.00201 0.00008
O9 0.00360 0.01093 -0.01148
O10 0.00063 -0.00278 -0.00034
O11 -0.00075 0.00047 -0.00087
O12 0.00105 0.00212 0.00077
O13 0.02883 -0.25384 -0.01285
O14 0.00088 0.00145 0.00015
O15 -0.00060 -0.00389 0.00310
O16 0.00704 -0.01276 -0.00247
O17 -0.00122 0.00241 -0.00087
O18 0.00088 0.00302 0.00218
F1 0.00017 -0.00151 0.00012
F2 0.00006 -0.00047 0.00005
F3 -0.00081 0.00488 0.00217
F4 0.00043 -0.00111 0.00422
F5 -0.00241 -0.00070 -0.00175
F6 0.00019 0.00040 0.00060
Cd1 -0.00776 0.01294 0.00472
Cd2 0.00481 -0.00273 0.00467
Cd3 -0.00248 0.00474 0.00124
Cd4 0.00043 0.00150 -0.00103
Cd5 0.00046 0.00112 0.00067
Pb1 0.00272 -0.00331 -0.00710
Bi1 0.00028 0.00037 0.01147
Bi2 -0.00089 -0.02893 -0.00524
Bi3 -0.06539 0.09226 0.02676
Bi4 -0.00283 -0.01218 -0.00535
Bi5 0.04312 0.09865 0.00002
Bi6 0.00211 -0.00145 0.00311

O13 moved by 0.00074 -0.01498 0.00000; energy -142766.885483
O1 0.01925 -0.04465 -0.01031
O2 -0.00620 -0.02499 0.01337
O3 -0.00104 -0.00290 -0.00146
O4 -0.00096 -0.01515 0.00216
O5 0.00023 -0.00145 0.00119
O6 -0.00440 -0.00428 -0.00468
O7 0.00617 0.00250 0.01417
O8 -0.00077 -0.00189 -0.00002
O9 -0.00551 -0.01296 0.00989
O10 0.00057 -0.00073 -0.00061
O11 -0.00009 -0.00079 -0.00098
O12 0.00082 0.00190 0.00104
O13 -0.03732 0.24975 0.01320
O14 -0.00012 0.00053 -0.00173
O15 -0.00066 0.00360 -0.00509
O16 -0.00596 0.00976 0.00318
O17 0.00288 -0.00512 -0.00241
O18 0.00062 0.00115 -0.00007
F1 0.00030 -0.00013 0.00066
F2 -0.00017 0.00081 -0.00020
F3 -0.00200 -0.00636 -0.00044
F4 -0.00024 0.00171 -0.00474
F5 0.00099 -0.00060 0.00170
F6 -0.00068 -0.00165 0.00106
Cd1 0.00652 -0.01383 -0.00269
Cd2 -0.00419 0.00615 -0.00536
Cd3 -0.00056 -0.00462 -0.00158
Cd4 -0.00047 -0.00111 -0.00010
Cd5 0.00017 0.00013 -0.00019
Pb1 -0.00091 0.00184 0.00664
Bi1 -0.00368 0.00285 -0.00818
Bi2 0.00178 0.02567 0.00376
Bi3 0.07022 -0.09250 -0.02428
Bi4 0.00228 0.01415 0.00142
Bi5 -0.03922 -0.08814 -0.00107
Bi6 0.00234 0.00139 0.00267

O13 moved by -0.00293 -0.00094 0.01468; energy -142766.886645
O1 -0.00263 0.01353 -0.00484
O2 0.00288 -0.01299 -0.00265
O3 -0.00154 0.00129 -0.00167
O4 -0.00035 0.00200 -0.00204
O5 -0.00036 -0.00035 0.00316
O6 0.00267 0.00345 -0.00444
O7 -0.00052 -0.00722 -0.00946
O8 -0.00126 -0.00227 0.00037
O9 -0.00382 -0.01405 0.00489
O10 0.00078 -0.00055 -0.00109
O11 -0.00068 0.00112 0.00248
O12 0.00125 0.00227 0.00070
O13 0.09635 0.00054 -0.07912
O14 0.00082 0.00143 0.00131
O15 0.00217 0.00433 0.01369
O16 -0.01948 -0.00570 -0.00694
O17 0.00144 -0.00274 -0.00070
O18 0.00093 0.00107 0.00260
F1 0.00043 -0.00124 0.00298
F2 0.00013 -0.00010 0.00285
F3 -0.00058 -0.00101 -0.00133
F4 -0.00134 0.00168 0.00004
F5 -0.00094 -0.00103 0.00036
F6 0.00023 -0.00112 0.00404
Cd1 -0.02162 0.00360 0.02687
Cd2 -0.00137 0.00619 0.00165
Cd3 -0.00003 0.00071 -0.00622
Cd4 0.00136 0.00097 -0.00521
Cd5 0.00000 0.00110 -0.00415
Pb1 -0.00106 -0.00599 -0.00287
Bi1 -0.00481 0.00514 -0.00247
Bi2 0.00365 -0.00153 0.00286
Bi3 -0.03339 0.02621 0.03946
Bi4 0.00115 0.00405 -0.00436
Bi5 -0.02302 -0.02239 0.02972
Bi6 0.00252 -0.00036 -0.00052

O13 moved by 0.00293 0.00094 -0.01468; energy -142766.886676
O1 0.00246 -0.01353 0.00791
O2 -0.00476 0.01146 -0.00033
O3 0.00132 -0.00081 -0.00244
O4 0.00143 -0.00248 0.00411
O5 0.00131 -0.00008 -0.00234
O6 -0.00303 -0.00382 0.00592
O7 0.00310 0.00836 0.00551
O8 -0.00049 -0.00163 -0.00030
O9 0.00191 0.01223 -0.00642
O10 0.00041 -0.00303 0.00015
O11 -0.00018 -0.00139 -0.00429
O12 0.00063 0.00175 0.00110
O13 -0.09206 -0.00179 0.07596
O14 -0.00005 0.00058 -0.00289
O15 -0.00334 -0.00446 -0.01523
O16 0.02090 0.00303 0.00769
O17 0.00022 0.00001 -0.00262
O18 0.00055 0.00315 -0.00051
F1 0.00004 -0.00040 -0.00220
F2 -0.00023 0.00043 -0.00299
F3 -0.00226 -0.00043 0.00312
F4 0.00159 -0.00117 -0.00060
F5 -0.00052 -0.00028 -0.00044
F6 -0.00071 -0.00013 -0.00237
Cd1 0.01860 -0.00387 -0.02385
Cd2 0.00194 -0.00287 -0.00237
Cd3 -0.00304 -0.00063 0.00595
Cd4 -0.00137 -0.00057 0.00404
Cd5 0.00062 0.00015 0.00461
Pb1 0.00282 0.00437 0.00248
Bi1 0.00140 -0.00179 0.00575
Bi2 -0.00288 -0.00161 -0.00419
Bi3 0.03215 -0.02109 -0.03501
Bi4 -0.00167 -0.00212 0.00036
Bi5 0.02125 0.02420 -0.02967
Bi6 0.00192 0.00026 0.00636

O14 moved by 0.01500 0.00001 0.00000; energy -142766.886116
O1 0.00032 -0.00061 0.00191
O2 -0.00045 -0.00011 -0.00267
O3 0.00649 0.00113 -0.01087
O4 0.00046 -0.00096 0.00187
O5 -0.00010 0.00001 0.00139
O6 -0.00087 0.00003 0.00437
O7 0.00180 0.00080 -0.00212
O8 -0.00065 -0.00184 0.00074
O9 -0.00095 -0.00120 0.00011
O10 0.00055 -0.00181 -0.00040
O11 0.06177 -0.00289 0.00016
O12 0.00079 0.00221 0.00082
O13 0.00077 0.00019 -0.00003
O14 -0.16715 -0.00638 -0.03931
O15 0.01151 0.00123 -0.00262
O16 0.00062 -0.00083 0.00118
O17 -0.00061 -0.01478 0.00381
O18 0.00075 0.00213 0.00102
F1 -0.00604 -0.00116 0.00689
F2 0.00297 0.00280 -0.00040
F3 -0.00141 -0.00082 0.00109
F4 0.00018 0.00032 0.00035
F5 -0.00424 -0.00185 -0.00425
F6 -0.00290 -0.00180 0.00378
Cd1 -0.00093 -0.00042 0.00091
Cd2 0.00048 0.00182 -0.00081
Cd3 -0.00264 -0.00041 -0.00131
Cd4 0.02040 -0.02194 0.00325
Cd5 0.01477 0.00332 -0.01447
Pb1 0.03491 -0.00520 0.03019
Bi1 -0.00355 0.00398 0.00349
Bi2 0.00370 -0.00185 0.00338
Bi3 -0.00070 0.00171 0.00149
Bi4 -0.00115 0.00173 -0.00363
Bi5 -0.00231 0.00094 -0.00353
Bi6 0.03341 0.04256 0.01415

O14 moved by -0.01500 -0.00001 0.00000; energy -142766.886099
O1 -0.00044 0.00053 0.00119
O2 -0.00142 -0.00127 -0.00033
O3 -0.00658 -0.00057 0.00676
O4 0.00064 0.00049 0.00013
O5 0.00107 -0.00044 -0.00060
O6 0.00049 -0.00042 -0.00289
O7 0.00081 0.00037 -0.00179
O8 -0.00111 -0.00206 -0.00068
O9 -0.00098 -0.00089 -0.00146
O10 0.00065 -0.00175 -0.00053
O11 -0.06281 0.00301 -0.00156
O12 0.00110 0.00182 0.00098
O13 0.00116 -0.00080 -0.00090
O14 0.16916 0.00702 0.03914
O15 -0.01279 -0.00158 0.00064
O16 0.00054 -0.00184 -0.00059
O17 0.00246 0.01200 -0.00711
O18 0.00075 0.00210 0.00108
F1 0.00641 -0.00041 -0.00616
F2 -0.00310 -0.00251 0.00026
F3 -0.00143 -0.00064 0.00068
F4 0.00002 0.00026 -0.00088
F5 0.00280 0.00055 0.00420
F6 0.00232 0.00049 -0.00218
Cd1 -0.00011 -0.00047 0.00098
Cd2 0.00008 0.00148 0.00014
Cd3 -0.00037 0.00051 0.00101
Cd4 -0.01876 0.02061 -0.00412
Cd5 -0.01458 -0.00224 0.01578
Pb1 -0.03651 0.00457 -0.03364
Bi1 0.00012 -0.00060 -0.00024
Bi2 -0.00289 -0.00131 -0.00471
Bi3 -0.00017 0.00334 0.00250
Bi4 0.00067 0.00022 -0.00029
Bi5 0.00082 0.00114 0.00317
Bi6 -0.02800 -0.04067 -0.00804

O14 moved by -0.00074 0.01498 0.00000; energy -142766.886047
O1 0.00116 -0.00233 0.00004
O2 -0.00029 0.00148 -0.00274
O3 0.00509 -0.00411 -0.01419
O4 -0.00001 -0.00138 0.00073
O5 0.00054 -0.00211 -0.00024
O6 0.00043 -0.00322 0.00343
O7 0.00266 0.00318 -0.00343
O8 -0.00025 -0.00226 0.00092
O9 -0.00101 -0.00185 -0.00225
O10 0.00067 -0.00211 -0.00034
O11 -0.00019 -0.02206 0.00027
O12 0.00086 0.00180 0.00051
O13 0.00067 0.00012 -0.00008
O14 -0.00115 -0.17834 0.01886
O15 -0.00234 0.00098 0.00599
O16 0.00059 -0.00080 -0.00008
O17 -0.00832 0.02603 -0.01649
O18 0.00080 0.00244 0.00086
F1 -0.00352 0.00678 -0.01494
F2 0.00138 0.00291 -0.00125
F3 -0.00113 -0.00092 0.00024
F4 -0.00009 0.00156 -0.00097
F5 -0.00083 0.01553 0.00181
F6 -0.00133 -0.00428 0.00439
Cd1 -0.00099 -0.00086 -0.00296
Cd2 0.00034 0.00206 0.00077
Cd3 0.00081 -0.00059 0.00454
Cd4 -0.01441 0.02068 -0.00271
Cd5 -0.00152 0.01039 0.00104
Pb1 -0.02146 0.03060 -0.01559
Bi1 0.00041 -0.01577 0.00070
Bi2 0.00097 -0.00135 0.00670
Bi3 -0.00053 0.00100 0.00406
Bi4 -0.00147 0.00277 -0.00281
Bi5 -0.00164 0.00165 -0.00007
Bi6 0.04510 0.11240 0.02524

O14 moved by 0.00074 -0.01498 0.00000; energy -142766.886042
O1 -0.00126 0.00222 0.00308
O2 -0.00162 -0.00286 -0.00031
O3 -0.00526 0.00447 0.00999
O4 0.00111 0.00090 0.00129
O5 0.00041 0.00170 0.00103
O6 -0.00083 0.00283 -0.00185
O7 -0.00003 -0.00198 -0.00053
O8 -0.00149 -0.00164 -0.00085
O9 -0.00092 -0.00024 0.00092
O10 0.00052 -0.00146 -0.00058
O11 -0.00040 0.02150 -0.00212
O12 0.00103 0.00222 0.00129
O13 0.00126 -0.00071 -0.00084
O14 -0.00439 0.17516 -0.02128
O15 0.00114 -0.00110 -0.00783
O16 0.00057 -0.00185 0.00069
O17 0.00975 -0.02818 0.01272
O18 0.00070 0.00178 0.00123
F1 0.00400 -0.00845 0.01596
F2 -0.00151 -0.00254 0.00110
F3 -0.00171 -0.00055 0.00152
F4 0.00028 -0.00099 0.00045
F5 -0.00062 -0.01695 -0.00191
F6 0.00079 0.00295 -0.00276
Cd1 -0.00010 -0.00008 0.00481
Cd2 0.00022 0.00124 -0.00145
Cd3 -0.00386 0.00067 -0.00487
Cd4 0.01627 -0.02167 0.00185
Cd5 0.00225 -0.00918 -0.00066
Pb1 0.02311 -0.03234 0.01497
Bi1 -0.00373 0.01910 0.00265
Bi2 -0.00017 -0.00175 -0.00801
Bi3 -0.00033 0.00402 -0.00006
Bi4 0.00097 -0.00080 -0.00111
Bi5 0.00013 0.00042 -0.00036
Bi6 -0.03628 -0.10584 -0.01821

O14 moved by -0.00293 -0.00094 0.01468; energy -142766.886516
O1 0.00024 -0.00046 0.00394
O2 -0.00154 -0.00141 0.00015
O3 -0.00247 -0.00773 -0.00891
O4 0.00107 -0.00277 0.00806
O5 -0.00014 0.00005 0.00254
O6 0.00403 -0.00069 0.01542
O7 0.00167 0.00125 0.00022
O8 -0.00036 -0.00182 -0.00029
O9 -0.00107 -0.00162 0.00422
O10 0.00057 -0.00160 -0.00053
O11 -0.01512 0.00716 -0.01618
O12 0.00053 0.00165 0.00106
O13 0.00072 0.00047 0.00153
O14 -0.00277 0.03150 -0.11431
O15 -0.00032 -0.00034 -0.00198
O16 0.00010 -0.00113 0.00412
O17 0.00528 -0.02048 0.00028
O18 0.00068 0.00196 0.00116
F1 0.00947 -0.01319 0.00920
F2 -0.00271 -0.00293 -0.00105
F3 -0.00218 -0.00033 0.00336
F4 0.00027 -0.00039 0.00243
F5 -0.00259 -0.00008 -0.00353
F6 0.01119 0.00955 0.01590
Cd1 0.00072 -0.00249 -0.00311
Cd2 0.00043 0.00232 -0.00509
Cd3 -0.00326 0.00097 -0.00605
Cd4 -0.00181 0.00245 0.01086
Cd5 -0.01491 -0.00393 0.03416
Pb1 0.01761 -0.00448 0.03676
Bi1 -0.00292 0.00528 0.00285
Bi2 0.00252 0.00024 -0.00425
Bi3 -0.00063 0.00183 -0.00360
Bi4 -0.00273 0.00113 -0.01377
Bi5 -0.00409 0.00170 -0.01256
Bi6 0.00455 -0.00163 0.03688

O14 moved by 0.00293 0.00094 -0.01468; energy -142766.886560
O1 -0.00040 0.00040 -0.00079
O2 -0.00033 0.00002 -0.00311
O3 0.00241 0.00829 0.00486
O4 0.00005 0.00231 -0.00605
O5 0.00114 -0.00052 -0.00185
O6 -0.00458 0.00032 -0.01421
O7 0.00093 -0.00008 -0.00409
O8 -0.00139 -0.00207 0.00034
O9 -0.00086 -0.00048 -0.00553
O10 0.00063 -0.00196 -0.00040
O11 0.01404 -0.00740 0.01419
O12 0.00135 0.00236 0.00075
O13 0.00120 -0.00110 -0.00244
O14 0.00740 -0.02884 0.11009
O15 -0.00092 0.00010 0.00022
O16 0.00107 -0.00158 -0.00354
O17 -0.00367 0.01798 -0.00353
O18 0.00081 0.00226 0.00094
F1 -0.00880 0.01127 -0.00829
F2 0.00255 0.00321 0.00089
F3 -0.00067 -0.00113 -0.00159
F4 -0.00008 0.00096 -0.00295
F5 0.00120 -0.00125 0.00351
F6 -0.01144 -0.01057 -0.01387
Cd1 -0.00182 0.00162 0.00496
Cd2 0.00012 0.00098 0.00439
Cd3 0.00021 -0.00085 0.00573
Cd4 0.00151 -0.00183 -0.01200
Cd5 0.01352 0.00457 -0.03058
Pb1 -0.01701 0.00309 -0.03762
Bi1 -0.00048 -0.00193 0.00035
Bi2 -0.00175 -0.00344 0.00284
Bi3 -0.00023 0.00324 0.00753
Bi4 0.00219 0.00084 0.00977
Bi5 0.00267 0.00039 0.01219
Bi6 -0.00057 0.00083 -0.03120

O15 moved by 0.01500 0.00001 0.00000; energy -142766.886595
O1 -0.00229 -0.00523 0.00536
O2 -0.00036 0.00133 -0.00383
O3 -0.00213 -0.00272 -0.00387
O4 0.00025 0.00055 -0.00040
O5 0.00036 -0.00053 0.00060
O6 0.01551 0.00342 -0.01338
O7 0.01063 0.00590 -0.00056
O8 -0.00095 -0.00204 0.00010
O9 -0.00122 -0.00142 -0.00001
O10 0.00061 -0.00187 -0.00045
O11 -0.00775 -0.00484 0.00000
O12 0.00101 0.00203 0.00086
O13 -0.00421 -0.00052 0.00133
O14 0.01258 -0.00006 0.00195
O15 -0.10233 -0.06467 -0.01289
O16 0.00060 -0.00283 -0.00082
O17 0.00471 -0.01238 -0.00071
O18 0.00074 0.00216 0.00100
F1 0.00061 -0.00136 0.00036
F2 -0.00219 0.00028 -0.00203
F3 -0.00138 -0.00084 0.00123
F4 0.00004 0.00037 0.00019
F5 0.00724 0.01045 -0.00034
F6 -0.00039 -0.00070 0.00153
Cd1 0.02066 0.00182 0.01731
Cd2 -0.00039 0.00177 -0.00080
Cd3 -0.00139 0.00027 0.00036
Cd4 0.01487 0.00443 -0.01667
Cd5 0.00039 0.00138 -0.00126
Pb1 0.04327 0.05820 0.00949
Bi1 -0.00989 0.00820 0.00548
Bi2 -0.00337 -0.00325 0.00038
Bi3 -0.00124 0.00203 0.00141
Bi4 0.00013 0.00106 -0.00248
Bi5 0.00580 0.00189 0.00684
Bi6 0.00149 -0.00223 0.00466

O15 moved by -0.01500 -0.00001 0.00000; energy -142766.886607
O1 0.00220 0.00512 -0.00221
O2 -0.00152 -0.00272 0.00080
O3 0.00194 0.00317 -0.00019
O4 0.00086 -0.00102 0.00239
O5 0.00059 0.00010 0.00018
O6 -0.01586 -0.00363 0.01462
O7 -0.00808 -0.00487 -0.00340
O8 -0.00079 -0.00186 -0.00004
O9 -0.00071 -0.00067 -0.00132
O10 0.00059 -0.00170 -0.00047
O11 0.00690 0.00441 -0.00192
O12 0.00086 0.00199 0.00095
O13 0.00612 -0.00007 -0.00220
O14 -0.01172 0.00222 -0.00336
O15 0.10224 0.06252 0.01158
O16 0.00059 0.00015 0.00143
O17 -0.00307 0.00969 -0.00255
O18 0.00075 0.00207 0.00110
F1 -0.00011 -0.00028 0.00041
F2 0.00206 0.00006 0.00187
F3 -0.00146 -0.00063 0.00053
F4 0.00015 0.00021 -0.00072
F5 -0.00879 -0.01189 0.00030
F6 -0.00009 -0.00055 0.00014
Cd1 -0.02306 -0.00281 -0.01742
Cd2 0.00094 0.00153 0.00011
Cd3 -0.00165 -0.00017 -0.00066
Cd4 -0.01539 -0.00418 0.01672
Cd5 0.00028 -0.00014 0.00172
Pb1 -0.04099 -0.05746 -0.00957
Bi1 0.00668 -0.00495 -0.00222
Bi2 0.00412 0.00012 -0.00175
Bi3 0.00041 0.00299 0.00260
Bi4 -0.00064 0.00090 -0.00145
Bi5 -0.00720 0.00023 -0.00719
Bi6 0.00284 0.00214 0.00111

O15 moved by -0.00074 0.01498 0.00000; energy -142766.886231
O1 -0.00116 0.00265 -0.00329
O2 0.00380 0.00547 0.00514
O3 -0.00688 0.01565 -0.00380
O4 0.00043 0.00088 -0.00002
O5 0.00016 -0.00097 0.00164
O6 0.00859 0.00104 -0.00993
O7 0.00252 0.00225 0.00591
O8 -0.00083 -0.00200 0.00010
O9 -0.00083 -0.00182 -0.00047
O10 0.00062 -0.00182 -0.00051
O11 -0.00551 0.00838 0.01509
O12 0.00083 0.00216 0.00078
O13 -0.00101 -0.00412 0.00329
O14 0.00127 0.00210 -0.00076
O15 -0.06187 -0.15603 -0.02473
O16 -0.00003 -0.00463 -0.00022
O17 -0.01182 0.01895 -0.00521
O18 0.00072 0.00210 0.00105
F1 0.00055 -0.00201 0.00001
F2 -0.00106 -0.00162 -0.00379
F3 -0.00111 0.00047 0.00140
F4 0.00012 0.00035 0.00075
F5 0.00161 0.00523 -0.00388
F6 -0.00029 -0.00049 0.00208
Cd1 -0.00419 0.00923 -0.00387
Cd2 0.00013 0.00226 0.00016
Cd3 -0.00157 0.00128 0.00056
Cd4 0.00022 0.01209 0.00383
Cd5 -0.00158 0.00477 -0.00174
Pb1 0.05083 0.11198 0.01957
Bi1 0.01175 -0.01950 -0.00676
Bi2 0.00035 -0.01329 0.00258
Bi3 -0.00046 0.00366 -0.00532
Bi4 0.00030 -0.00003 -0.00338
Bi5 0.00203 0.00656 0.00750
Bi6 0.01335 -0.01114 0.00617

O15 moved by 0.00074 -0.01498 0.00000; energy -142766.886269
O1 0.00101 -0.00283 0.00638
O2 -0.00565 -0.00689 -0.00820
O3 0.00644 -0.01487 -0.00028
O4 0.00066 -0.00136 0.00203
O5 0.00078 0.00053 -0.00085
O6 -0.00883 -0.00157 0.01122
O7 0.00017 -0.00095 -0.00988
O8 -0.00093 -0.00191 -0.00002
O9 -0.00111 -0.00029 -0.00085
O10 0.00058 -0.00175 -0.00041
O11 0.00454 -0.00878 -0.01660
O12 0.00106 0.00187 0.00101
O13 0.00288 0.00356 -0.00412
O14 -0.00035 -0.00023 -0.00076
O15 0.05505 0.14847 0.02099
O16 0.00119 0.00195 0.00082
O17 0.01349 -0.02224 0.00198
O18 0.00078 0.00213 0.00104
F1 -0.00007 0.00036 0.00077
F2 0.00092 0.00198 0.00358
F3 -0.00173 -0.00193 0.00037
F4 0.00007 0.00024 -0.00128
F5 -0.00301 -0.00643 0.00394
F6 -0.00020 -0.00077 -0.00040
Cd1 0.00333 -0.01016 0.00582
Cd2 0.00042 0.00105 -0.00085
Cd3 -0.00147 -0.00117 -0.00086
Cd4 -0.00014 -0.01171 -0.00514
Cd5 0.00220 -0.00349 0.00223
Pb1 -0.04376 -0.10559 -0.01842
Bi1 -0.01523 0.02262 0.01010
Bi2 0.00048 0.01018 -0.00380
Bi3 -0.00040 0.00132 0.00932
Bi4 -0.00081 0.00200 -0.00058
Bi5 -0.00346 -0.00442 -0.00793
Bi6 -0.00889 0.01113 -0.00046

O15 moved by -0.00293 -0.00094 0.01468; energy -142766.886426
O1 0.00090 -0.00964 0.00894
O2 -0.00254 -0.00016 -0.00695
O3 -0.00030 0.00071 -0.01138
O4 0.00019 -0.00171 0.00468
O5 -0.00066 0.00123 0.00562
O6 -0.00803 -0.00912 0.00375
O7 0.00511 0.00581 -0.00601
O8 -0.00097 -0.00210 0.00029
O9 -0.00166 -0.00233 0.00436
O10 0.00066 -0.00169 -0.00045
O11 -0.00010 0.02332 0.00983
O12 0.00099 0.00226 0.00076
O13 -0.00450 0.00363 0.01221
O14 -0.00372 0.00788 -0.00232
O15 0.01372 -0.00047 -0.12550
O16 -0.00045 -0.00117 0.00252
O17 -0.00105 -0.00082 -0.00785
O18 0.00069 0.00202 0.00108
F1 0.00030 -0.00097 0.00312
F2 0.00287 -0.00161 0.00967
F3 -0.00206 -0.00117 0.00290
F4 -0.00005 -0.00034 0.00243
F5 -0.01040 -0.01125 -0.00553
F6 0.00136 0.00011 0.00443
Cd1 0.02089 -0.00188 0.02591
Cd2 -0.00066 0.00240 -0.00520
Cd3 -0.00066 -0.00013 -0.00746
Cd4 -0.02456 -0.00036 0.04367
Cd5 -0.00216 -0.00058 -0.00674
Pb1 0.00005 0.00080 0.02820
Bi1 0.00302 -0.00367 0.01823
Bi2 0.00108 0.00383 0.00623
Bi3 0.00155 -0.00345 -0.00060
Bi4 0.00032 0.00127 -0.01018
Bi5 0.00379 0.00703 -0.01349
Bi6 0.00706 -0.00765 0.01077

O15 moved by 0.00293 0.00094 -0.01468; energy -142766.886466
O1 -0.00107 0.00967 -0.00589
O2 0.00066 -0.00125 0.00397
O3 0.00013 -0.00033 0.00730
O4 0.00092 0.00123 -0.00265
O5 0.00160 -0.00165 -0.00482
O6 0.00772 0.00886 -0.00218
O7 -0.00246 -0.00462 0.00209
O8 -0.00078 -0.00181 -0.00022
O9 -0.00027 0.00025 -0.00569
O10 0.00054 -0.00187 -0.00048
O11 -0.00072 -0.02318 -0.01148
O12 0.00090 0.00176 0.00104
O13 0.00645 -0.00431 -0.01336
O14 0.00441 -0.00582 0.00071
O15 -0.01030 0.00119 0.12118
O16 0.00163 -0.00150 -0.00188
O17 0.00270 -0.00176 0.00454
O18 0.00081 0.00220 0.00102
F1 0.00021 -0.00065 -0.00241
F2 -0.00291 0.00190 -0.00964
F3 -0.00078 -0.00029 -0.00113
F4 0.00025 0.00091 -0.00296
F5 0.00887 0.00981 0.00542
F6 -0.00184 -0.00136 -0.00277
Cd1 -0.02351 0.00084 -0.02514
Cd2 0.00123 0.00090 0.00451
Cd3 -0.00236 0.00022 0.00712
Cd4 0.02186 0.00045 -0.04112
Cd5 0.00276 0.00180 0.00720
Pb1 0.00124 -0.00338 -0.02874
Bi1 -0.00635 0.00701 -0.01498
Bi2 -0.00029 -0.00698 -0.00765
Bi3 -0.00243 0.00852 0.00455
Bi4 -0.00083 0.00069 0.00622
Bi5 -0.00537 -0.00502 0.01314
Bi6 -0.00262 0.00759 -0.00488

O16 moved by 0.01500 0.00001 0.00000; energy -142766.886053
O1 0.01296 0.00662 0.00599
O2 0.00085 0.00197 -0.00703
O3 -0.00034 0.00091 -0.00221
O4 -0.00535 0.00393 0.00345
O5 -0.00323 0.00256 -0.00395
O6 -0.00454 -0.00039 -0.00086
O7 -0.00400 -0.00330 -0.00066
O8 -0.00072 -0.00186 -0.00007
O9 0.01040 -0.00591 0.00268
O10 0.00165 -0.00511 -0.00179
O11 -0.00062 0.00002 -0.00153
O12 0.00074 0.00190 0.00104
O13 0.04423 0.00808 -0.01155
O14 0.00042 0.00101 -0.00128
O15 -0.00059 -0.00071 -0.00199
O16 -0.17508 0.04489 0.05585
O17 0.00095 -0.00173 -0.00207
O18 0.00178 0.00250 -0.00140
F1 0.00056 -0.00069 0.00028
F2 -0.00026 0.00008 -0.00043
F3 -0.00005 0.00052 0.00165
F4 0.00017 0.00159 0.00096
F5 -0.00112 -0.00074 -0.00026
F6 0.00023 -0.00068 0.00133
Cd1 -0.00277 0.00291 -0.00150
Cd2 0.00921 0.00679 -0.00646
Cd3 0.00055 0.00036 -0.00269
Cd4 0.00010 0.00016 -0.00031
Cd5 -0.00034 0.00051 0.00137
Pb1 -0.00102 -0.00061 0.00089
Bi1 -0.00012 0.00211 0.00281
Bi2 0.00230 -0.00597 -0.00245
Bi3 0.01567 -0.00163 0.00421
Bi4 0.00258 0.00108 -0.00471
Bi5 0.09232 -0.06115 -0.03076
Bi6 0.00253 0.00001 0.00339

O16 moved by -0.01500 -0.00001 0.00000; energy -142766.886005
O1 -0.01288 -0.00655 -0.00281
O2 -0.00262 -0.00336 0.00393
O3 0.00013 -0.00043 -0.00187
O4 0.00656 -0.00441 -0.00145
O5 0.00418 -0.00301 0.00477
O6 0.00426 -0.00005 0.00231
O7 0.00659 0.00454 -0.00332
O8 -0.00102 -0.00204 0.00013
O9 -0.01233 0.00404 -0.00425
O10 -0.00045 0.00155 0.00081
O11 -0.00023 -0.00030 -0.00030
O12 0.00113 0.00212 0.00077
O13 -0.04332 -0.00923 0.01111
O14 0.00034 0.00099 -0.00030
O15 -0.00060 0.00051 0.00021
O16 0.18218 -0.05321 -0.05787
O17 0.00071 -0.00100 -0.00124
O18 -0.00026 0.00166 0.00347
F1 -0.00007 -0.00095 0.00050
F2 0.00016 0.00026 0.00029
F3 -0.00275 -0.00193 0.00013
F4 0.00004 -0.00100 -0.00147
F5 -0.00033 -0.00057 0.00018
F6 -0.00070 -0.00057 0.00033
Cd1 0.00205 -0.00384 0.00359
Cd2 -0.00819 -0.00259 0.00523
Cd3 -0.00366 -0.00024 0.00234
Cd4 -0.00012 0.00024 -0.00086
Cd5 0.00097 0.00073 -0.00090
Pb1 0.00278 -0.00098 -0.00131
Bi1 -0.00327 0.00123 0.00046
Bi2 -0.00148 0.00276 0.00106
Bi3 -0.01711 0.00620 0.00005
Bi4 -0.00314 0.00080 0.00075
Bi5 -0.09946 0.06878 0.03304
Bi6 0.00192 -0.00010 0.00243

O16 moved by -0.00074 0.01498 0.00000; energy -142766.886154
O1 0.00160 0.00299 0.01050
O2 0.01355 0.00670 -0.02189
O3 0.00093 0.00284 -0.00338
O4 -0.00815 0.02823 0.00077
O5 -0.00277 0.00201 -0.00852
O6 -0.00423 0.00218 0.01619
O7 0.00470 0.00801 -0.01502
O8 -0.00092 -0.00192 -0.00002
O9 -0.00470 0.00161 -0.00468
O10 -0.00028 0.00168 -0.00093
O11 -0.00077 0.00041 -0.00271
O12 0.00106 0.00205 0.00077
O13 0.00680 -0.01147 -0.00351
O14 0.00088 0.00155 -0.00040
O15 -0.00209 -0.00343 -0.00122
O16 0.06057 -0.15840 -0.01944
O17 0.00005 0.00428 -0.00239
O18 -0.00103 0.00087 0.00503
F1 0.00041 -0.00183 -0.00030
F2 -0.00018 -0.00094 -0.00093
F3 0.00217 0.00874 0.00586
F4 0.00102 0.00193 0.00455
F5 -0.00260 -0.00073 -0.00212
F6 -0.00127 -0.00009 -0.00185
Cd1 0.00077 0.01004 0.00520
Cd2 0.01625 0.02384 -0.01258
Cd3 -0.00225 0.00773 -0.00066
Cd4 0.00010 0.00166 0.00054
Cd5 -0.00013 0.00177 0.00322
Pb1 0.00507 -0.00250 -0.00496
Bi1 -0.00057 0.00042 0.01000
Bi2 -0.00634 -0.01581 -0.00579
Bi3 -0.01807 -0.00197 0.02061
Bi4 0.00613 -0.01086 0.00274
Bi5 -0.06760 0.09061 0.02180
Bi6 0.00192 -0.00215 0.00545

O16 moved by 0.00074 -0.01498 0.00000; energy -142766.886212
O1 -0.00156 -0.00322 -0.00738
O2 -0.01558 -0.00812 0.01919
O3 -0.00113 -0.00242 -0.00068
O4 0.00906 -0.02801 0.00117
O5 0.00374 -0.00251 0.00930
O6 0.00384 -0.00269 -0.01458
O7 -0.00209 -0.00686 0.01133
O8 -0.00082 -0.00197 0.00008
O9 0.00263 -0.00379 0.00329
O10 0.00150 -0.00526 -0.00002
O11 -0.00007 -0.00071 0.00088
O12 0.00082 0.00197 0.00104
O13 -0.00474 0.01112 0.00251
O14 -0.00012 0.00044 -0.00117
O15 0.00088 0.00323 -0.00063
O16 -0.05503 0.15252 0.01896
O17 0.00162 -0.00703 -0.00091
O18 0.00259 0.00334 -0.00303
F1 0.00007 0.00018 0.00110
F2 0.00007 0.00128 0.00079
F3 -0.00509 -0.01033 -0.00418
F4 -0.00083 -0.00134 -0.00511
F5 0.00118 -0.00057 0.00207
F6 0.00076 -0.00118 0.00349
Cd1 -0.00186 -0.01102 -0.00326
Cd2 -0.01432 -0.01896 0.01083
Cd3 -0.00082 -0.00765 0.00025
Cd4 -0.00013 -0.00128 -0.00170
Cd5 0.00076 -0.00052 -0.00276
Pb1 -0.00329 0.00095 0.00458
Bi1 -0.00282 0.00289 -0.00675
Bi2 0.00709 0.01277 0.00441
Bi3 0.01668 0.00526 -0.01671
Bi4 -0.00662 0.01295 -0.00655
Bi5 0.06113 -0.08552 -0.02029
Bi6 0.00252 0.00208 0.00036

O16 moved by -0.00293 -0.00094 0.01468; energy -142766.886536
O1 -0.00026 0.00187 -0.00656
O2 -0.00152 -0.00154 -0.00217
O3 -0.00132 0.00061 -0.00087
O4 0.00398 -0.00806 -0.00858
O5 0.00403 -0.00807 0.01105
O6 -0.01110 0.01482 0.01620
O7 -0.00466 -0.01439 0.00666
O8 -0.00136 -0.00236 0.00042
O9 0.00226 -0.00831 -0.00270
O10 -0.00185 0.00274 0.00171
O11 0.00030 -0.00093 0.00285
O12 0.00141 0.00234 0.00061
O13 -0.01333 -0.00435 -0.00664
O14 0.00122 0.00063 0.00327
O15 -0.00163 -0.00035 0.00125
O16 0.08807 -0.01839 -0.09735
O17 0.00192 -0.00035 0.00149
O18 -0.00007 0.00115 0.00335
F1 0.00073 -0.00132 0.00393
F2 0.00005 0.00040 0.00388
F3 -0.00187 -0.00386 -0.00374
F4 0.00200 0.00564 -0.00162
F5 0.00021 -0.00019 0.00219
F6 -0.00071 -0.00158 0.00387
Cd1 -0.00070 -0.00186 0.01018
Cd2 -0.01081 -0.00603 0.01578
Cd3 -0.00621 -0.00099 -0.01096
Cd4 -0.00023 0.00039 -0.00594
Cd5 0.00165 0.00129 -0.00692
Pb1 0.00621 -0.00185 -0.00982
Bi1 0.00131 0.00289 -0.00322
Bi2 -0.00226 0.00011 0.00446
Bi3 -0.00329 0.00806 0.02436
Bi4 -0.00325 0.00741 0.00080
Bi5 -0.04991 0.03347 0.05187
Bi6 0.00099 0.00101 -0.00318

O16 moved by 0.00293 0.00094 -0.01468; energy -142766.886529
O1 0.00018 -0.00199 0.00964
O2 -0.00028 0.00020 -0.00098
O3 0.00110 -0.00012 -0.00326
O4 -0.00285 0.00758 0.01066
O5 -0.00312 0.00781 -0.01037
O6 0.01048 -0.01478 -0.01428
O7 0.00728 0.01525 -0.01035
O8 -0.00039 -0.00154 -0.00035
O9 -0.00422 0.00629 0.00141
O10 0.00314 -0.00636 -0.00275
O11 -0.00115 0.00064 -0.00471
O12 0.00046 0.00168 0.00119
O13 0.01503 0.00372 0.00554
O14 -0.00044 0.00137 -0.00484
O15 0.00039 0.00011 -0.00311
O16 -0.08682 0.01379 0.09761
O17 -0.00026 -0.00233 -0.00479
O18 0.00160 0.00300 -0.00128
F1 -0.00025 -0.00032 -0.00315
F2 -0.00015 -0.00006 -0.00405
F3 -0.00096 0.00241 0.00554
F4 -0.00185 -0.00517 0.00110
F5 -0.00166 -0.00111 -0.00226
F6 0.00024 0.00033 -0.00218
Cd1 0.00015 0.00094 -0.00752
Cd2 0.01212 0.01036 -0.01681
Cd3 0.00325 0.00109 0.01071
Cd4 0.00020 0.00000 0.00479
Cd5 -0.00104 -0.00005 0.00740
Pb1 -0.00437 0.00028 0.00937
Bi1 -0.00461 0.00044 0.00652
Bi2 0.00299 -0.00328 -0.00575
Bi3 0.00229 -0.00323 -0.02026
Bi4 0.00277 -0.00547 -0.00488
Bi5 0.04731 -0.03034 -0.05264
Bi6 0.00344 -0.00109 0.00901

O17 moved by 0.01500 0.00001 0.00000; energy -142766.886487
O1 0.00291 -0.00444 0.00156
O2 0.00801 0.00076 0.00714
O3 0.05271 -0.00703 -0.00437
O4 -0.00033 -0.00129 0.00167
O5 0.00023 -0.00048 0.00105
O6 -0.00490 -0.00038 0.00235
O7 -0.00499 0.00476 0.00395
O8 -0.00079 -0.00200 0.00089
O9 -0.00105 -0.00162 0.00023
O10 0.00061 -0.00177 -0.00049
O11 0.01567 -0.00954 -0.00868
O12 0.00130 0.00172 -0.00024
O13 0.00088 -0.00236 0.00002
O14 -0.00124 -0.00811 0.00287
O15 0.00334 -0.01272 -0.00284
O16 0.00070 -0.00212 0.00140
O17 -0.11842 -0.00149 -0.02965
O18 0.00073 0.00208 0.00107
F1 0.00059 -0.00123 0.00111
F2 0.00012 -0.00025 -0.00050
F3 -0.00099 -0.00038 0.00110
F4 0.00019 0.00033 0.00089
F5 0.00071 0.01395 0.00337
F6 -0.00121 -0.00262 0.00547
Cd1 0.00040 0.00027 0.00002
Cd2 0.00044 0.00229 -0.00104
Cd3 -0.00176 0.00019 -0.00096
Cd4 -0.00207 0.00017 0.00098
Cd5 0.00151 0.00120 -0.00059
Pb1 0.03476 0.04313 0.00627
Bi1 0.03275 -0.03558 -0.00042
Bi2 -0.01314 -0.00057 0.00389
Bi3 -0.00015 0.00367 -0.00227
Bi4 -0.00119 0.00128 -0.00478
Bi5 -0.00276 0.00223 -0.00352
Bi6 -0.00354 0.01798 0.01301

O17 moved by -0.01500 -0.00001 0.00000; energy -142766.886464
O1 -0.00301 0.00428 0.00156
O2 -0.00984 -0.00198 -0.01010
O3 -0.05273 0.00710 0.00017
O4 0.00141 0.00079 0.00036
O5 0.00071 0.00004 -0.00025
O6 0.00442 0.00009 -0.00074
O7 0.00760 -0.00362 -0.00787
O8 -0.00095 -0.00189 -0.00082
O9 -0.00088 -0.00048 -0.00155
O10 0.00059 -0.00179 -0.00043
O11 -0.01647 0.00912 0.00685
O12 0.00058 0.00230 0.00204
O13 0.00105 0.00175 -0.00093
O14 0.00184 0.01008 -0.00447
O15 -0.00444 0.01222 0.00103
O16 0.00046 -0.00056 -0.00077
O17 0.11973 -0.00025 0.02556
O18 0.00077 0.00214 0.00103
F1 -0.00011 -0.00042 -0.00033
F2 -0.00022 0.00058 0.00034
F3 -0.00183 -0.00108 0.00065
F4 0.00001 0.00025 -0.00141
F5 -0.00209 -0.01502 -0.00332
F6 0.00069 0.00132 -0.00372
Cd1 -0.00146 -0.00117 0.00180
Cd2 0.00012 0.00103 0.00035
Cd3 -0.00128 -0.00009 0.00064
Cd4 0.00204 0.00020 -0.00211
Cd5 -0.00088 0.00006 0.00109
Pb1 -0.03356 -0.04672 -0.00675
Bi1 -0.03637 0.04048 0.00336
Bi2 0.01395 -0.00253 -0.00517
Bi3 -0.00073 0.00135 0.00619
Bi4 0.00067 0.00068 0.00080
Bi5 0.00122 -0.00013 0.00305
Bi6 0.00899 -0.01811 -0.00620

O17 moved by -0.00074 0.01498 0.00000; energy -142766.885514
O1 0.00337 -0.00282 0.00047
O2 -0.00862 -0.00872 -0.01366
O3 -0.00051 -0.00807 0.00547
O4 0.00020 -0.00179 0.00143
O5 0.00117 -0.00010 -0.00137
O6 -0.00320 0.01652 0.02655
O7 0.00845 0.00673 -0.02014
O8 -0.00148 -0.00201 0.00011
O9 -0.00082 -0.00052 -0.00237
O10 0.00057 -0.00169 -0.00045
O11 0.00383 0.00404 -0.00241
O12 0.00146 0.00215 0.00107
O13 0.00209 0.00362 -0.00143
O14 -0.01275 0.02756 -0.02123
O15 -0.01178 0.02079 -0.00120
O16 0.00022 0.00434 0.00151
O17 0.00977 -0.24588 0.00771
O18 0.00078 0.00210 0.00110
F1 -0.00081 0.00192 -0.00133
F2 0.00010 0.00264 0.00165
F3 -0.00147 -0.00203 -0.00083
F4 0.00004 0.00067 -0.00235
F5 0.01081 0.02026 0.01070
F6 -0.00099 -0.00133 -0.00258
Cd1 0.00179 -0.00853 0.00416
Cd2 0.00098 0.00158 0.00047
Cd3 -0.00124 -0.00110 0.00090
Cd4 0.00412 -0.01340 -0.00730
Cd5 -0.00183 -0.00249 0.00562
Pb1 0.02967 0.06456 -0.00908
Bi1 -0.03558 0.08446 0.01194
Bi2 0.00303 0.01746 -0.00597
Bi3 0.00099 -0.00109 0.01440
Bi4 -0.00074 0.00205 0.00158
Bi5 -0.00958 -0.00203 -0.00857
Bi6 0.00797 0.02021 0.00535

O17 moved by 0.00074 -0.01498 0.00000; energy -142766.885562
O1 -0.00356 0.00284 0.00268
O2 0.00658 0.00713 0.01047
O3 0.00011 0.00882 -0.00946
O4 0.00094 0.00136 0.00056
O5 -0.00022 -0.00031 0.00215
O6 0.00285 -0.01714 -0.02560
O7 -0.00577 -0.00540 0.01599
O8 -0.00028 -0.00189 -0.00005
O9 -0.00111 -0.00155 0.00103
O10 0.00063 -0.00187 -0.00047
O11 -0.00503 -0.00398 0.00076
O12 0.00042 0.00188 0.00074
O13 -0.00018 -0.00422 0.00049
O14 0.01389 -0.02623 0.02036
O15 0.01067 -0.02054 -0.00051
O16 0.00096 -0.00701 -0.00098
O17 -0.00095 0.24232 -0.01036
O18 0.00072 0.00212 0.00099
F1 0.00129 -0.00357 0.00216
F2 -0.00021 -0.00229 -0.00177
F3 -0.00139 0.00056 0.00260
F4 0.00016 -0.00010 0.00180
F5 -0.01184 -0.02089 -0.01045
F6 0.00054 0.00014 0.00416
Cd1 -0.00292 0.00758 -0.00232
Cd2 -0.00043 0.00170 -0.00115
Cd3 -0.00180 0.00120 -0.00122
Cd4 -0.00424 0.01370 0.00610
Cd5 0.00250 0.00369 -0.00516
Pb1 -0.03201 -0.07268 0.00855
Bi1 0.02832 -0.07390 -0.00963
Bi2 -0.00202 -0.02057 0.00443
Bi3 -0.00182 0.00617 -0.01035
Bi4 0.00025 -0.00011 -0.00547
Bi5 0.00819 0.00404 0.00823
Bi6 -0.00322 -0.02094 0.00061

O17 moved by -0.00293 -0.00094 0.01468; energy -142766.886947
O1 -0.00569 0.00720 0.00349
O2 -0.00285 -0.01149 -0.00355
O3 -0.00916 0.00526 -0.01875
O4 0.00198 -0.00035 0.00606
O5 -0.00077 0.00043 0.00499
O6 -0.00032 0.01213 0.00356
O7 0.00391 -0.00689 -0.00300
O8 -0.00061 -0.00228 0.00021
O9 -0.00105 -0.00161 0.00369
O10 0.00060 -0.00201 -0.00026
O11 0.00582 -0.01460 -0.00330
O12 0.00112 0.00263 0.00229
O13 0.00084 0.00060 0.00050
O14 0.00693 -0.01304 0.00185
O15 0.00026 -0.00249 -0.00674
O16 0.00018 -0.00228 0.00303
O17 -0.00366 0.02192 -0.05503
O18 0.00070 0.00238 0.00085
F1 0.00069 -0.00176 0.00313
F2 -0.00019 -0.00073 0.00110
F3 -0.00286 -0.00022 0.00412
F4 0.00014 -0.00003 0.00246
F5 -0.00190 0.00052 -0.00490
F6 0.00063 -0.00139 0.00709
Cd1 0.00132 -0.00041 0.00374
Cd2 -0.00006 0.00162 -0.00432
Cd3 -0.00150 -0.00011 -0.00468
Cd4 -0.00138 0.00619 0.00240
Cd5 -0.00005 0.00307 -0.00608
Pb1 -0.00732 -0.01721 0.02687
Bi1 -0.00461 0.00977 0.02299
Bi2 0.01787 -0.00754 0.00152
Bi3 0.00076 0.00460 -0.00539
Bi4 -0.00038 0.00147 -0.01186
Bi5 0.00035 0.00076 -0.00668
Bi6 0.00025 0.00595 0.02854

O17 moved by 0.00293 0.00094 -0.01468; energy -142766.886997
O1 0.00564 -0.00743 -0.00035
O2 0.00098 0.01032 0.00064
O3 0.00909 -0.00481 0.01468
O4 -0.00089 -0.00014 -0.00403
O5 0.00172 -0.00086 -0.00420
O6 -0.00011 -0.01269 -0.00196
O7 -0.00131 0.00824 -0.00086
O8 -0.00114 -0.00162 -0.00014
O9 -0.00089 -0.00048 -0.00503
O10 0.00060 -0.00155 -0.00067
O11 -0.00669 0.01414 0.00147
O12 0.00075 0.00143 -0.00040
O13 0.00109 -0.00123 -0.00142
O14 -0.00605 0.01480 -0.00344
O15 -0.00140 0.00210 0.00492
O16 0.00099 -0.00039 -0.00241
O17 0.00375 -0.02389 0.05160
O18 0.00080 0.00184 0.00124
F1 -0.00021 0.00012 -0.00235
F2 0.00008 0.00106 -0.00126
F3 0.00004 -0.00124 -0.00238
F4 0.00005 0.00061 -0.00298
F5 0.00046 -0.00185 0.00482
F6 -0.00112 0.00014 -0.00547
Cd1 -0.00238 -0.00049 -0.00194
Cd2 0.00062 0.00169 0.00364
Cd3 -0.00153 0.00021 0.00437
Cd4 0.00135 -0.00578 -0.00352
Cd5 0.00066 -0.00181 0.00656
Pb1 0.00944 0.01594 -0.02747
Bi1 0.00156 -0.00698 -0.01986
Bi2 -0.01717 0.00450 -0.00330
Bi3 -0.00166 0.00041 0.00933
Bi4 -0.00013 0.00050 0.00792
Bi5 -0.00190 0.00134 0.00621
Bi6 0.00490 -0.00612 -0.02207

O18 moved by 0.01500 0.00001 0.00000; energy -142766.887216
O1 -0.00008 -0.00016 0.00171
O2 -0.00061 -0.00046 -0.00205
O3 -0.00007 0.00029 -0.00211
O4 0.00041 -0.00063 0.00128
O5 0.00042 -0.00008 0.00043
O6 -0.00017 -0.00024 0.00068
O7 0.00108 0.00053 -0.00209
O8 -0.00071 -0.00188 0.00082
O9 -0.00082 -0.00127 -0.00046
O10 0.00469 0.02278 -0.01650
O11 -0.00046 -0.00009 -0.00101
O12 0.00078 0.00216 0.00134
O13 0.00179 -0.00013 -0.00007
O14 0.00038 0.00104 -0.00085
O15 -0.00060 -0.00013 -0.00097
O16 0.00158 -0.00307 -0.00043
O17 0.00081 -0.00133 -0.00170
O18 -0.02093 -0.01556 0.01462
F1 0.00044 -0.00074 -0.00014
F2 -0.00005 0.00025 -0.00010
F3 0.00110 -0.00582 0.00319
F4 0.00903 -0.00024 -0.00008
F5 -0.00077 -0.00068 -0.00008
F6 -0.00022 -0.00051 0.00087
Cd1 -0.00057 -0.00039 0.00098
Cd2 0.00017 0.00165 -0.00060
Cd3 0.00005 -0.00016 -0.00001
Cd4 0.00000 0.00019 -0.00043
Cd5 0.00031 0.00053 0.00042
Pb1 0.00087 -0.00081 -0.00010
Bi1 -0.00155 0.00172 0.00183
Bi2 0.00025 -0.00181 -0.00085
Bi3 0.00167 0.00266 0.00144
Bi4 0.00033 0.00079 -0.00175
Bi5 -0.00080 0.00174 -0.00027
Bi6 0.00226 -0.00012 0.00296

O18 moved by -0.01500 -0.00001 0.00000; energy -142766.887187
O1 -0.00003 0.00008 0.00141
O2 -0.00127 -0.00093 -0.00094
O3 -0.00014 0.00018 -0.00198
O4 0.00070 0.00018 0.00072
O5 0.00052 -0.00036 0.00037
O6 -0.00028 -0.00014 0.00081
O7 0.00153 0.00066 -0.00181
O8 -0.00101 -0.00202 -0.00078
O9 -0.00111 -0.00081 -0.00089
O10 -0.00469 -0.03727 0.02296
O11 -0.00039 -0.00021 -0.00082
O12 0.00108 0.00185 0.00048
O13 0.00016 -0.00047 -0.00080
O14 0.00038 0.00095 -0.00073
O15 -0.00060 -0.00007 -0.00084
O16 -0.00046 0.00047 0.00110
O17 0.00085 -0.00139 -0.00160
O18 0.02371 0.03080 -0.02005
F1 0.00003 -0.00091 0.00095
F2 -0.00006 0.00009 -0.00003
F3 -0.00395 0.00427 -0.00139
F4 -0.00882 0.00083 -0.00058
F5 -0.00067 -0.00063 0.00001
F6 -0.00026 -0.00075 0.00081
Cd1 -0.00050 -0.00051 0.00087
Cd2 0.00038 0.00160 -0.00008
Cd3 -0.00309 0.00024 -0.00030
Cd4 -0.00003 0.00021 -0.00074
Cd5 0.00032 0.00073 0.00005
Pb1 0.00093 -0.00076 -0.00033
Bi1 -0.00182 0.00160 0.00144
Bi2 0.00055 -0.00135 -0.00049
Bi3 -0.00261 0.00244 0.00263
Bi4 -0.00086 0.00112 -0.00223
Bi5 -0.00067 0.00031 -0.00009
Bi6 0.00218 0.00004 0.00285

O18 moved by -0.00074 0.01498 0.00000; energy -142766.881469
O1 -0.00022 -0.00046 0.00198
O2 -0.00059 -0.00033 -0.00130
O3 -0.00002 0.00018 -0.00156
O4 0.00034 -0.00100 0.00161
O5 -0.00068 0.00098 0.00043
O6 -0.00023 -0.00049 0.00047
O7 0.00118 0.00067 -0.00208
O8 -0.00085 -0.00180 0.00229
O9 -0.00027 -0.00171 -0.00025
O10 0.02790 0.78758 -0.53849
O11 -0.00053 0.00027 -0.00097
O12 0.00164 0.00260 0.00051
O13 0.00060 0.00066 -0.00153
O14 0.00040 0.00133 -0.00093
O15 -0.00056 -0.00011 -0.00099
O16 0.00095 -0.00244 -0.00060
O17 0.00080 -0.00137 -0.00139
O18 -0.02281 -0.80004 0.54350
F1 0.00138 -0.00053 -0.00079
F2 -0.00031 -0.00029 -0.00028
F3 -0.00377 0.00331 -0.00189
F4 -0.00056 0.00174 -0.00120
F5 -0.00073 -0.00080 0.00001
F6 -0.00025 -0.00025 0.00056
Cd1 -0.00054 -0.00031 0.00143
Cd2 0.00032 0.00555 -0.00129
Cd3 -0.00231 0.00617 -0.00361
Cd4 -0.00015 0.00021 -0.00024
Cd5 0.00041 -0.00014 0.00129
Pb1 0.00079 -0.00083 -0.00022
Bi1 -0.00186 0.00167 0.00124
Bi2 0.00059 -0.00140 -0.00189
Bi3 -0.00120 -0.00065 0.00445
Bi4 -0.00021 -0.00060 -0.00015
Bi5 -0.00104 0.00339 -0.00045
Bi6 0.00239 -0.00073 0.00228

O18 moved by 0.00074 -0.01498 0.00000; energy -142766.881684
O1 0.00009 0.00040 0.00111
O2 -0.00129 -0.00108 -0.00170
O3 -0.00019 0.00029 -0.00255
O4 0.00076 0.00054 0.00039
O5 0.00159 -0.00129 0.00039
O6 -0.00021 0.00010 0.00100
O7 0.00143 0.00052 -0.00183
O8 -0.00088 -0.00208 -0.00223
O9 -0.00166 -0.00034 -0.00102
O10 -0.02313 -0.73565 0.48517
O11 -0.00032 -0.00056 -0.00088
O12 0.00023 0.00141 0.00129
O13 0.00137 -0.00116 0.00066
O14 0.00036 0.00067 -0.00067
O15 -0.00064 -0.00009 -0.00083
O16 0.00021 -0.00019 0.00120
O17 0.00086 -0.00135 -0.00193
O18 0.02046 0.74862 -0.48876
F1 -0.00090 -0.00107 0.00153
F2 0.00019 0.00066 0.00007
F3 0.00094 -0.00483 0.00376
F4 0.00071 -0.00121 0.00072
F5 -0.00072 -0.00051 -0.00009
F6 -0.00022 -0.00100 0.00113
Cd1 -0.00052 -0.00061 0.00042
Cd2 0.00022 -0.00230 0.00054
Cd3 -0.00069 -0.00618 0.00326
Cd4 0.00013 0.00016 -0.00088
Cd5 0.00022 0.00133 -0.00080
Pb1 0.00100 -0.00075 -0.00017
Bi1 -0.00150 0.00165 0.00204
Bi2 0.00018 -0.00173 0.00059
Bi3 0.00049 0.00576 -0.00070
Bi4 -0.00015 0.00260 -0.00393
Bi5 -0.00045 -0.00136 0.00009
Bi6 0.00205 0.00066 0.00356

O18 moved by -0.00293 -0.00094 0.01468; energy -142766.884281
O1 0.00003 0.00036 0.00103
O2 -0.00156 -0.00115 -0.00131
O3 -0.00023 0.00026 -0.00249
O4 0.00067 0.00055 0.00033
O5 0.00103 -0.00081 0.00048
O6 -0.00024 0.00016 0.00115
O7 0.00164 0.00058 -0.00199
O8 0.00068 -0.00144 0.00185
O9 -0.00165 -0.00068 -0.00099
O10 -0.01928 -0.54203 0.37203
O11 -0.00032 -0.00045 -0.00086
O12 0.00009 0.00197 0.00151
O13 0.00140 0.00072 0.00130
O14 0.00035 0.00078 -0.00068
O15 -0.00065 -0.00009 -0.00087
O16 -0.00208 0.00296 0.00266
O17 0.00085 -0.00131 -0.00185
O18 0.02419 0.54334 -0.37993
F1 -0.00069 -0.00086 0.00148
F2 0.00017 0.00066 0.00013
F3 -0.00149 -0.00150 0.00047
F4 -0.00113 -0.00129 0.00037
F5 -0.00073 -0.00055 -0.00012
F6 -0.00008 -0.00098 0.00125
Cd1 -0.00051 -0.00061 0.00065
Cd2 -0.00003 -0.00036 0.00012
Cd3 -0.00130 -0.00471 0.00150
Cd4 0.00006 0.00013 -0.00076
Cd5 0.00032 0.00105 -0.00071
Pb1 0.00106 -0.00079 -0.00023
Bi1 -0.00163 0.00161 0.00189
Bi2 0.00034 -0.00160 0.00061
Bi3 -0.00139 0.00448 0.00104
Bi4 -0.00018 0.00239 -0.00332
Bi5 0.00023 -0.00124 0.00090
Bi6 0.00208 0.00049 0.00334

O18 moved by 0.00293 0.00094 -0.01468; energy -142766.884208
O1 -0.00014 -0.00044 0.00210
O2 -0.00032 -0.00024 -0.00168
O3 0.00002 0.00020 -0.00162
O4 0.00043 -0.00101 0.00171
O5 -0.00009 0.00042 0.00030
O6 -0.00021 -0.00053 0.00036
O7 0.00098 0.00060 -0.00192
O8 -0.00250 -0.00249 -0.00194
O9 -0.00027 -0.00138 -0.00030
O10 0.01846 0.57396 -0.38135
O11 -0.00053 0.00016 -0.00098
O12 0.00179 0.00204 0.00034
O13 0.00051 -0.00135 -0.00218
O14 0.00041 0.00121 -0.00090
O15 -0.00055 -0.00012 -0.00095
O16 0.00313 -0.00554 -0.00193
O17 0.00081 -0.00140 -0.00146
O18 -0.02056 -0.57468 0.39048
F1 0.00116 -0.00080 -0.00070
F2 -0.00027 -0.00032 -0.00031
F3 -0.00143 0.00014 0.00130
F4 0.00135 0.00186 -0.00088
F5 -0.00072 -0.00075 0.00004
F6 -0.00040 -0.00029 0.00040
Cd1 -0.00057 -0.00028 0.00120
Cd2 0.00057 0.00351 -0.00086
Cd3 -0.00165 0.00475 -0.00173
Cd4 -0.00008 0.00026 -0.00039
Cd5 0.00031 0.00020 0.00121
Pb1 0.00074 -0.00078 -0.00019
Bi1 -0.00174 0.00171 0.00138
Bi2 0.00044 -0.00158 -0.00194
Bi3 0.00051 0.00061 0.00285
Bi4 -0.00027 -0.00035 -0.00071
Bi5 -0.00166 0.00331 -0.00131
Bi6 0.00236 -0.00058 0.00251

F1 moved by 0.01500 0.00001 0.00000; energy -142766.886562
O1 -0.00022 0.00017 0.00198
O2 -0.00120 -0.00098 -0.00119
O3 -0.00069 0.00005 -0.00119
O4 0.00072 0.00013 0.00045
O5 0.01077 0.00112 -0.00324
O6 -0.00011 -0.00004 0.00135
O7 0.00130 0.00061 -0.00159
O8 -0.00074 -0.00206 -0.00016
O9 -0.00173 0.00170 0.00230
O10 0.00158 -0.00150 -0.00177
O11 0.00234 0.00285 -0.00141
O12 0.00102 0.00255 0.00118
O13 0.00086 -0.00037 -0.00029
O14 -0.00577 -0.00309 0.00703
O15 -0.00025 0.00023 -0.00077
O16 0.00089 -0.00116 0.00088
O17 0.00118 -0.00240 -0.00118
O18 0.00095 0.00326 0.00022
F1 -0.10801 0.02646 -0.02000
F2 0.03414 0.00267 -0.00359
F3 -0.00127 -0.00038 0.00059
F4 0.00102 -0.00511 0.00373
F5 -0.00284 -0.00322 -0.00170
F6 -0.00481 -0.00370 -0.00116
Cd1 -0.00050 -0.00062 0.00080
Cd2 0.00041 0.00179 0.00055
Cd3 0.03371 -0.00739 0.03446
Cd4 0.01534 0.00153 -0.01912
Cd5 0.02226 -0.01996 0.00277
Pb1 -0.00120 -0.00059 -0.00147
Bi1 -0.00138 0.00218 0.00128
Bi2 0.00046 -0.00140 -0.00114
Bi3 -0.00040 0.00295 0.00053
Bi4 -0.00073 0.00094 0.00020
Bi5 -0.00136 0.00064 -0.00178
Bi6 0.00424 0.00217 0.00238

F1 moved by -0.01500 -0.00001 0.00000; energy -142766.886559
O1 0.00010 -0.00025 0.00115
O2 -0.00068 -0.00041 -0.00179
O3 0.00048 0.00042 -0.00289
O4 0.00037 -0.00061 0.00158
O5 -0.00988 -0.00141 0.00420
O6 -0.00034 -0.00035 0.00015
O7 0.00131 0.00057 -0.00230
O8 -0.00100 -0.00183 0.00022
O9 -0.00023 -0.00380 -0.00365
O10 -0.00038 -0.00207 0.00087
O11 -0.00320 -0.00309 -0.00043
O12 0.00085 0.00146 0.00063
O13 0.00107 -0.00023 -0.00063
O14 0.00667 0.00504 -0.00861
O15 -0.00097 -0.00043 -0.00104
O16 0.00026 -0.00152 -0.00027
O17 0.00048 -0.00033 -0.00211
O18 0.00055 0.00095 0.00189
F1 0.10756 -0.02971 0.01952
F2 -0.03392 -0.00255 0.00320
F3 -0.00158 -0.00108 0.00119
F4 -0.00084 0.00566 -0.00423
F5 0.00140 0.00195 0.00168
F6 0.00438 0.00239 0.00283
Cd1 -0.00057 -0.00028 0.00104
Cd2 0.00013 0.00151 -0.00127
Cd3 -0.03459 0.00708 -0.03211
Cd4 -0.01495 -0.00097 0.01692
Cd5 -0.02369 0.02326 -0.00266
Pb1 0.00296 -0.00098 0.00104
Bi1 -0.00202 0.00115 0.00197
Bi2 0.00034 -0.00176 -0.00022
Bi3 -0.00047 0.00210 0.00342
Bi4 0.00030 0.00101 -0.00415
Bi5 -0.00011 0.00144 0.00139
Bi6 0.00023 -0.00225 0.00343

F1 moved by -0.00074 0.01498 0.00000; energy -142766.886952
O1 -0.00017 -0.00014 0.00138
O2 -0.00018 0.00005 -0.00154
O3 0.00016 0.00098 -0.00331
O4 0.00060 -0.00045 0.00198
O5 -0.00392 0.00026 0.00460
O6 -0.00036 -0.00037 -0.00038
O7 0.00106 0.00046 -0.00219
O8 -0.00030 -0.00183 -0.00048
O9 -0.00068 -0.00259 0.00051
O10 0.00212 -0.00131 -0.00235
O11 -0.00016 0.00157 -0.00191
O12 0.00112 0.00288 0.00155
O13 0.00097 -0.00099 -0.00094
O14 0.00031 0.00880 -0.01335
O15 -0.00116 -0.00133 -0.00126
O16 0.00069 -0.00234 -0.00028
O17 0.00040 0.00142 -0.00255
O18 0.00083 0.00233 0.00108
F1 0.03488 -0.05327 0.01909
F2 -0.00787 -0.00691 0.00289
F3 -0.00183 -0.00006 0.00111
F4 -0.00119 0.00491 -0.00477
F5 -0.00038 0.00082 0.00373
F6 0.00289 0.01140 0.00475
Cd1 -0.00048 0.00015 0.00144
Cd2 0.00002 0.00253 -0.00129
Cd3 -0.00341 0.00462 -0.00052
Cd4 0.00363 0.00775 -0.01028
Cd5 -0.02752 0.02996 -0.00234
Pb1 0.00351 -0.00119 0.00360
Bi1 -0.00280 0.00028 -0.00024
Bi2 0.00004 -0.00257 0.00001
Bi3 -0.00046 0.00227 0.00463
Bi4 -0.00095 -0.00296 -0.00689
Bi5 -0.00046 0.00246 0.00029
Bi6 0.00101 -0.00753 0.00416

F1 moved by 0.00074 -0.01498 0.00000; energy -142766.886986
O1 0.00005 0.00006 0.00174
O2 -0.00169 -0.00143 -0.00145
O3 -0.00036 -0.00052 -0.00079
O4 0.00050 -0.00004 0.00006
O5 0.00480 -0.00074 -0.00379
O6 -0.00009 -0.00001 0.00187
O7 0.00155 0.00072 -0.00171
O8 -0.00148 -0.00208 0.00057
O9 -0.00125 0.00046 -0.00187
O10 -0.00095 -0.00224 0.00145
O11 -0.00067 -0.00192 0.00009
O12 0.00075 0.00109 0.00021
O13 0.00096 0.00039 0.00002
O14 0.00047 -0.00679 0.01156
O15 -0.00005 0.00112 -0.00055
O16 0.00046 -0.00033 0.00087
O17 0.00125 -0.00413 -0.00076
O18 0.00068 0.00189 0.00100
F1 -0.03186 0.05004 -0.01784
F2 0.00770 0.00731 -0.00304
F3 -0.00101 -0.00140 0.00066
F4 0.00140 -0.00433 0.00427
F5 -0.00103 -0.00207 -0.00381
F6 -0.00333 -0.01230 -0.00297
Cd1 -0.00059 -0.00105 0.00040
Cd2 0.00053 0.00078 0.00061
Cd3 0.00010 -0.00441 -0.00003
Cd4 -0.00377 -0.00751 0.00925
Cd5 0.02608 -0.02743 0.00255
Pb1 -0.00170 -0.00037 -0.00404
Bi1 -0.00058 0.00303 0.00349
Bi2 0.00075 -0.00059 -0.00136
Bi3 -0.00041 0.00277 -0.00068
Bi4 0.00040 0.00497 0.00286
Bi5 -0.00101 -0.00037 -0.00066
Bi6 0.00341 0.00748 0.00172

F1 moved by -0.00293 -0.00094 0.01468; energy -142766.886759
O1 -0.00143 0.00097 0.00534
O2 -0.00103 -0.00069 0.00300
O3 0.00075 -0.00077 0.00139
O4 0.00190 0.00058 0.00421
O5 0.00082 0.00390 0.00124
O6 -0.00060 0.00014 0.00583
O7 0.00147 0.00058 0.00329
O8 -0.00029 -0.00132 -0.00035
O9 -0.00032 0.00362 0.01045
O10 -0.00206 -0.00295 0.00255
O11 -0.00303 -0.00500 -0.00129
O12 0.00048 0.00162 0.00122
O13 0.00048 -0.00054 0.00200
O14 0.00791 -0.01337 0.00747
O15 -0.00068 -0.00046 0.00185
O16 0.00040 -0.00200 0.00369
O17 0.00149 -0.00300 0.00108
O18 0.00017 0.00067 0.00214
F1 -0.00168 0.01382 -0.08232
F2 -0.00924 0.00229 -0.01317
F3 -0.00172 -0.00003 0.00296
F4 0.00185 -0.00529 0.00430
F5 0.00299 0.00730 0.00796
F6 -0.00026 0.00167 -0.00384
Cd1 -0.00070 -0.00012 -0.00333
Cd2 0.00172 0.00060 -0.00475
Cd3 0.02091 -0.00289 0.02869
Cd4 -0.01656 -0.00482 0.03265
Cd5 0.00153 0.00068 0.00977
Pb1 -0.00127 0.00047 -0.00799
Bi1 -0.00503 0.00081 -0.00538
Bi2 0.00053 -0.00288 -0.00675
Bi3 -0.00067 0.00390 -0.00631
Bi4 -0.00008 -0.00231 -0.00176
Bi5 -0.00237 0.00159 -0.01099
Bi6 0.00359 0.00328 0.00510

F1 moved by 0.00293 0.00094 -0.01468; energy -142766.886733
O1 0.00130 -0.00105 -0.00221
O2 -0.00085 -0.00070 -0.00600
O3 -0.00097 0.00123 -0.00546
O4 -0.00078 -0.00104 -0.00223
O5 0.00016 -0.00436 -0.00054
O6 0.00015 -0.00053 -0.00435
O7 0.00114 0.00061 -0.00721
O8 -0.00146 -0.00258 0.00042
O9 -0.00159 -0.00564 -0.01169
O10 0.00312 -0.00067 -0.00333
O11 0.00224 0.00478 -0.00051
O12 0.00140 0.00241 0.00059
O13 0.00145 -0.00007 -0.00293
O14 -0.00736 0.01564 -0.00913
O15 -0.00056 0.00026 -0.00361
O16 0.00076 -0.00067 -0.00310
O17 0.00017 0.00029 -0.00439
O18 0.00132 0.00349 0.00000
F1 -0.00166 -0.01577 0.08544
F2 0.00926 -0.00196 0.01323
F3 -0.00111 -0.00143 -0.00120
F4 -0.00165 0.00582 -0.00483
F5 -0.00450 -0.00882 -0.00818
F6 -0.00026 -0.00304 0.00546
Cd1 -0.00037 -0.00078 0.00519
Cd2 -0.00114 0.00268 0.00407
Cd3 -0.02239 0.00284 -0.02809
Cd4 0.01877 0.00588 -0.03725
Cd5 -0.00070 0.00043 -0.00934
Pb1 0.00308 -0.00203 0.00757
Bi1 0.00170 0.00252 0.00866
Bi2 0.00026 -0.00027 0.00541
Bi3 -0.00020 0.00115 0.01029
Bi4 -0.00044 0.00428 -0.00209
Bi5 0.00088 0.00049 0.01062
Bi6 0.00085 -0.00334 0.00065

F2 moved by 0.01500 0.00001 0.00000; energy -142766.886786
O1 -0.00005 -0.00022 0.00175
O2 -0.00109 -0.00073 -0.00190
O3 0.00030 0.00020 -0.00243
O4 0.00045 -0.00036 0.00166
O5 -0.00572 -0.00071 0.00469
O6 -0.00048 -0.00041 0.00112
O7 0.00185 0.00080 -0.00213
O8 0.00036 -0.00198 -0.00073
O9 -0.00129 -0.00150 -0.00057
O10 0.00085 -0.00169 -0.00023
O11 -0.00586 -0.00336 -0.00240
O12 0.00163 -0.00198 0.00191
O13 0.00094 -0.00019 -0.00027
O14 0.00343 0.00262 -0.00281
O15 -0.00273 -0.00119 0.00155
O16 0.00037 -0.00147 0.00035
O17 0.00100 -0.00119 -0.00175
O18 0.00075 0.00185 0.00126
F1 0.03410 -0.00686 -0.00253
F2 -0.07735 0.00755 -0.01183
F3 -0.00157 -0.00078 0.00121
F4 0.00014 0.00340 -0.00281
F5 0.00320 0.00285 0.00318
F6 0.00069 -0.00073 0.00103
Cd1 -0.00077 -0.00046 0.00024
Cd2 0.00004 0.00170 -0.00092
Cd3 0.01190 0.00006 -0.01588
Cd4 0.02609 -0.01100 0.02316
Cd5 0.00852 0.01339 0.00071
Pb1 0.00201 -0.00041 0.00096
Bi1 -0.00336 0.00169 0.00280
Bi2 0.00055 -0.00150 -0.00094
Bi3 -0.00046 0.00216 0.00253
Bi4 0.00078 0.00046 -0.00300
Bi5 -0.00059 0.00149 -0.00050
Bi6 0.00139 -0.00146 0.00345

F2 moved by -0.01500 -0.00001 0.00000; energy -142766.886780
O1 -0.00007 0.00014 0.00138
O2 -0.00079 -0.00066 -0.00110
O3 -0.00050 0.00026 -0.00166
O4 0.00066 -0.00011 0.00034
O5 0.00662 0.00019 -0.00394
O6 0.00003 0.00002 0.00035
O7 0.00076 0.00039 -0.00178
O8 -0.00215 -0.00193 0.00081
O9 -0.00063 -0.00059 -0.00075
O10 0.00035 -0.00187 -0.00069
O11 0.00505 0.00302 0.00059
O12 0.00031 0.00592 -0.00012
O13 0.00099 -0.00041 -0.00065
O14 -0.00264 -0.00057 0.00116
O15 0.00153 0.00099 -0.00336
O16 0.00079 -0.00120 0.00025
O17 0.00066 -0.00152 -0.00155
O18 0.00075 0.00236 0.00084
F1 -0.03397 0.00539 0.00355
F2 0.07875 -0.00918 0.01234
F3 -0.00127 -0.00068 0.00055
F4 0.00007 -0.00281 0.00228
F5 -0.00468 -0.00421 -0.00330
F6 -0.00118 -0.00051 0.00065
Cd1 -0.00031 -0.00044 0.00161
Cd2 0.00052 0.00159 0.00024
Cd3 -0.01521 0.00018 0.01640
Cd4 -0.02747 0.01238 -0.02610
Cd5 -0.00745 -0.01127 -0.00011
Pb1 -0.00019 -0.00116 -0.00138
Bi1 0.00002 0.00163 0.00048
Bi2 0.00025 -0.00165 -0.00040
Bi3 -0.00041 0.00288 0.00145
Bi4 -0.00132 0.00151 -0.00095
Bi5 -0.00088 0.00059 0.00013
Bi6 0.00301 0.00137 0.00235

F2 moved by -0.00074 0.01498 0.00000; energy -142766.886824
O1 -0.00016 0.00002 0.00160
O2 0.00019 0.00037 -0.00040
O3 -0.00095 0.00186 -0.00371
O4 -0.00003 0.00009 0.00212
O5 -0.00294 0.00595 0.01237
O6 -0.00022 -0.00017 0.00048
O7 0.00026 0.00021 -0.00080
O8 -0.00581 0.00039 0.00141
O9 -0.00124 -0.00147 -0.00013
O10 0.00020 -0.00134 -0.00124
O11 -0.00524 0.01371 -0.00788
O12 0.00175 0.00789 -0.00150
O13 0.00097 -0.00095 -0.00078
O14 0.00289 0.00376 -0.00313
O15 -0.00039 -0.00186 -0.00290
O16 0.00050 -0.00245 0.00044
O17 0.00041 0.00108 -0.00250
O18 0.00083 0.00166 0.00152
F1 0.00125 -0.00756 0.00279
F2 0.01133 -0.07258 0.00489
F3 -0.00184 0.00002 0.00146
F4 0.00074 0.00293 -0.00375
F5 0.00008 -0.00096 0.00124
F6 0.00061 0.00066 0.00123
Cd1 -0.00016 0.00026 0.00141
Cd2 -0.00070 0.00244 -0.00203
Cd3 -0.00772 0.00768 0.01174
Cd4 -0.01998 0.01547 -0.01974
Cd5 0.01968 0.03471 0.00260
Pb1 -0.00020 -0.00143 0.00410
Bi1 -0.00117 0.00027 -0.00270
Bi2 -0.00001 -0.00278 -0.00030
Bi3 -0.00051 0.00263 0.00317
Bi4 0.00290 -0.00414 -0.00297
Bi5 -0.00052 0.00220 -0.00052
Bi6 0.00519 -0.00853 0.00237

F2 moved by 0.00074 -0.01498 0.00000; energy -142766.886828
O1 0.00004 -0.00011 0.00152
O2 -0.00206 -0.00175 -0.00260
O3 0.00074 -0.00139 -0.00042
O4 0.00113 -0.00057 -0.00010
O5 0.00382 -0.00638 -0.01137
O6 -0.00024 -0.00022 0.00100
O7 0.00236 0.00098 -0.00312
O8 0.00418 -0.00453 -0.00130
O9 -0.00070 -0.00064 -0.00121
O10 0.00100 -0.00223 0.00032
O11 0.00429 -0.01377 0.00587
O12 0.00025 -0.00409 0.00334
O13 0.00095 0.00034 -0.00014
O14 -0.00211 -0.00180 0.00152
O15 -0.00082 0.00163 0.00112
O16 0.00066 -0.00023 0.00016
O17 0.00125 -0.00379 -0.00083
O18 0.00066 0.00257 0.00057
F1 -0.00063 0.00581 -0.00201
F2 -0.01308 0.07108 -0.00490
F3 -0.00100 -0.00148 0.00030
F4 -0.00054 -0.00228 0.00321
F5 -0.00151 -0.00029 -0.00129
F6 -0.00111 -0.00196 0.00044
Cd1 -0.00092 -0.00116 0.00044
Cd2 0.00125 0.00087 0.00135
Cd3 0.00478 -0.00773 -0.01212
Cd4 0.01950 -0.01519 0.01807
Cd5 -0.01730 -0.03114 -0.00181
Pb1 0.00198 -0.00009 -0.00449
Bi1 -0.00221 0.00301 0.00598
Bi2 0.00080 -0.00037 -0.00103
Bi3 -0.00035 0.00241 0.00082
Bi4 -0.00340 0.00612 -0.00100
Bi5 -0.00095 -0.00011 0.00016
Bi6 -0.00070 0.00851 0.00350

F2 moved by -0.00293 -0.00094 0.01468; energy -142766.886844
O1 -0.00104 0.00043 0.00509
O2 -0.00069 -0.00017 0.00380
O3 0.00137 -0.00104 0.00044
O4 0.00073 -0.00011 0.00531
O5 0.00469 0.01704 0.00733
O6 -0.00097 -0.00022 0.00542
O7 0.00082 0.00064 0.00401
O8 0.00030 -0.00264 -0.00045
O9 -0.00109 -0.00105 0.00303
O10 0.00166 -0.00210 0.00054
O11 0.00030 -0.00958 -0.00188
O12 -0.00017 0.00202 0.00094
O13 0.00016 -0.00020 0.00229
O14 -0.00069 -0.00068 -0.00134
O15 -0.00209 -0.00346 0.00773
O16 0.00028 -0.00209 0.00412
O17 0.00043 0.00009 -0.00036
O18 0.00071 0.00202 0.00118
F1 -0.00998 0.00356 -0.01295
F2 0.00453 0.00668 -0.07060
F3 -0.00250 -0.00015 0.00410
F4 -0.00128 -0.00761 0.00791
F5 0.00295 0.00247 0.00280
F6 -0.00055 -0.00012 -0.00307
Cd1 -0.00160 -0.00014 -0.00363
Cd2 -0.00075 0.00181 -0.00546
Cd3 -0.01748 0.00016 0.03439
Cd4 0.01627 -0.00834 0.02200
Cd5 0.00031 -0.00115 0.01055
Pb1 0.00283 0.00306 -0.00438
Bi1 -0.00090 -0.00186 -0.00631
Bi2 0.00009 -0.00282 -0.00598
Bi3 -0.00051 0.00357 -0.00792
Bi4 0.00438 -0.00085 -0.00451
Bi5 -0.00063 0.00153 -0.00945
Bi6 0.00013 0.00132 0.00522

F2 moved by 0.00293 0.00094 -0.01468; energy -142766.886863
O1 0.00092 -0.00050 -0.00195
O2 -0.00121 -0.00124 -0.00680
O3 -0.00158 0.00149 -0.00447
O4 0.00038 -0.00037 -0.00329
O5 -0.00357 -0.01718 -0.00656
O6 0.00052 -0.00015 -0.00392
O7 0.00181 0.00054 -0.00791
O8 -0.00209 -0.00127 0.00052
O9 -0.00082 -0.00108 -0.00439
O10 -0.00042 -0.00148 -0.00142
O11 -0.00113 0.00927 0.00015
O12 0.00206 0.00205 0.00085
O13 0.00177 -0.00041 -0.00321
O14 0.00148 0.00264 -0.00019
O15 0.00090 0.00330 -0.00962
O16 0.00088 -0.00057 -0.00352
O17 0.00125 -0.00285 -0.00291
O18 0.00079 0.00221 0.00092
F1 0.01032 -0.00518 0.01353
F2 -0.00132 -0.00738 0.06767
F3 -0.00035 -0.00131 -0.00233
F4 0.00144 0.00800 -0.00830
F5 -0.00439 -0.00380 -0.00285
F6 0.00004 -0.00115 0.00470
Cd1 0.00054 -0.00076 0.00547
Cd2 0.00130 0.00149 0.00477
Cd3 0.01242 0.00042 -0.03119
Cd4 -0.01750 0.00931 -0.02386
Cd5 0.00020 0.00229 -0.01003
Pb1 -0.00104 -0.00467 0.00387
Bi1 -0.00252 0.00524 0.00958
Bi2 0.00071 -0.00033 0.00460
Bi3 -0.00036 0.00149 0.01183
Bi4 -0.00487 0.00284 0.00059
Bi5 -0.00084 0.00053 0.00905
Bi6 0.00428 -0.00137 0.00055

F3 moved by 0.01500 0.00001 0.00000; energy -142766.886978
O1 -0.00219 0.00323 -0.00188
O2 -0.00294 -0.00148 -0.00284
O3 -0.00207 0.00123 -0.00597
O4 0.01978 -0.00035 0.00047
O5 0.01499 -0.01679 0.00060
O6 -0.00009 0.00074 0.00063
O7 0.00231 0.00025 0.00300
O8 -0.00100 -0.00187 -0.00017
O9 -0.00425 -0.00599 0.00078
O10 0.00060 -0.00507 0.00147
O11 -0.00074 0.00045 -0.00259
O12 0.00140 0.00226 0.00048
O13 -0.00110 0.00020 0.00002
O14 0.00039 0.00129 -0.00154
O15 -0.00056 0.00020 -0.00154
O16 0.00193 0.00237 0.00034
O17 0.00124 -0.00138 -0.00305
O18 0.00326 -0.00009 0.00137
F1 0.00040 -0.00123 0.00009
F2 -0.00021 -0.00026 -0.00123
F3 -0.05103 0.01219 0.01593
F4 -0.00015 0.00127 0.00022
F5 -0.00092 -0.00084 0.00000
F6 -0.00373 -0.00044 -0.00002
Cd1 -0.00118 -0.00160 0.00116
Cd2 -0.00164 -0.00522 -0.00359
Cd3 -0.00012 0.00167 -0.00002
Cd4 0.00003 -0.00001 0.00038
Cd5 -0.00062 0.00057 0.00276
Pb1 0.00165 -0.00185 0.00147
Bi1 -0.00010 0.00317 0.00192
Bi2 -0.00075 -0.00272 0.01246
Bi3 0.00479 0.00150 -0.00153
Bi4 0.01944 0.01498 -0.02152
Bi5 0.00128 0.00015 -0.00391
Bi6 0.00189 -0.00050 0.00576

F3 moved by -0.01500 -0.00001 0.00000; energy -142766.887030
O1 0.00210 -0.00320 0.00492
O2 0.00104 0.00006 -0.00029
O3 0.00189 -0.00078 0.00191
O4 -0.01863 -0.00037 0.00166
O5 -0.01394 0.01615 0.00019
O6 -0.00036 -0.00114 0.00088
O7 0.00030 0.00093 -0.00689
O8 -0.00075 -0.00202 0.00023
O9 0.00218 0.00399 -0.00211
O10 0.00061 0.00156 -0.00244
O11 -0.00012 -0.00075 0.00074
O12 0.00049 0.00177 0.00133
O13 0.00299 -0.00079 -0.00094
O14 0.00037 0.00071 -0.00004
O15 -0.00064 -0.00042 -0.00029
O16 -0.00077 -0.00505 0.00025
O17 0.00040 -0.00133 -0.00025
O18 -0.00179 0.00437 0.00072
F1 0.00008 -0.00042 0.00070
F2 0.00010 0.00059 0.00108
F3 0.04618 -0.01312 -0.01252
F4 0.00032 -0.00071 -0.00073
F5 -0.00054 -0.00047 -0.00008
F6 0.00317 -0.00082 0.00167
Cd1 0.00009 0.00070 0.00070
Cd2 0.00196 0.00825 0.00287
Cd3 -0.00289 -0.00153 -0.00033
Cd4 -0.00005 0.00041 -0.00154
Cd5 0.00124 0.00069 -0.00227
Pb1 0.00014 0.00029 -0.00189
Bi1 -0.00323 0.00014 0.00138
Bi2 0.00134 -0.00045 -0.01383
Bi3 -0.00528 0.00388 0.00567
Bi4 -0.01798 -0.01343 0.01587
Bi5 -0.00260 0.00195 0.00355
Bi6 0.00256 0.00041 0.00006

F3 moved by -0.00074 0.01498 0.00000; energy -142766.886973
O1 0.00125 0.00735 -0.01166
O2 -0.00042 -0.00095 0.00306
O3 0.00019 -0.00080 -0.00146
O4 -0.00003 -0.00124 -0.00244
O5 0.00081 0.00218 0.00395
O6 -0.00083 -0.00003 -0.00044
O7 0.00291 0.00153 0.00615
O8 -0.00072 -0.00189 0.00003
O9 -0.01603 0.02011 0.00578
O10 0.00066 0.00202 -0.00270
O11 -0.00016 -0.00060 0.00009
O12 0.00072 0.00187 0.00114
O13 -0.00003 0.00525 -0.00063
O14 0.00029 0.00079 -0.00037
O15 -0.00070 0.00108 -0.00126
O16 0.00175 0.00812 -0.00205
O17 0.00117 -0.00264 -0.00107
O18 -0.00456 0.00613 -0.00062
F1 0.00057 -0.00011 0.00123
F2 -0.00010 0.00094 0.00062
F3 0.01374 -0.05120 0.00595
F4 0.00308 0.00338 -0.00311
F5 0.00023 -0.00063 0.00113
F6 -0.00015 -0.00128 0.00185
Cd1 -0.00166 -0.00411 0.00146
Cd2 0.00014 0.00508 0.00219
Cd3 -0.00032 -0.00601 -0.00226
Cd4 -0.00020 -0.00041 -0.00141
Cd5 0.00077 0.00008 -0.00214
Pb1 0.00113 -0.00010 0.00053
Bi1 -0.00128 0.00245 -0.00139
Bi2 0.00047 0.00797 -0.00118
Bi3 -0.00629 -0.00922 -0.00836
Bi4 -0.00397 0.01334 -0.00136
Bi5 0.00551 -0.00938 0.00928
Bi6 0.00206 0.00095 0.00141

F3 moved by 0.00074 -0.01498 0.00000; energy -142766.886986
O1 -0.00137 -0.00751 0.01503
O2 -0.00146 -0.00048 -0.00603
O3 -0.00043 0.00128 -0.00262
O4 0.00109 0.00093 0.00441
O5 -0.00002 -0.00231 -0.00316
O6 0.00038 -0.00033 0.00193
O7 -0.00027 -0.00035 -0.00990
O8 -0.00102 -0.00201 0.00004
O9 0.01456 -0.02286 -0.00743
O10 0.00056 -0.00545 0.00170
O11 -0.00069 0.00031 -0.00191
O12 0.00115 0.00214 0.00067
O13 0.00197 -0.00584 -0.00027
O14 0.00047 0.00121 -0.00119
O15 -0.00049 -0.00128 -0.00053
O16 -0.00056 -0.01070 0.00264
O17 0.00051 -0.00009 -0.00222
O18 0.00578 -0.00174 0.00261
F1 -0.00011 -0.00152 -0.00046
F2 -0.00001 -0.00060 -0.00076
F3 -0.01634 0.05116 -0.00367
F4 -0.00280 -0.00276 0.00251
F5 -0.00167 -0.00068 -0.00119
F6 -0.00031 0.00004 -0.00014
Cd1 0.00058 0.00319 0.00037
Cd2 -0.00016 -0.00292 -0.00299
Cd3 -0.00277 0.00607 0.00201
Cd4 0.00018 0.00080 0.00023
Cd5 -0.00014 0.00114 0.00257
Pb1 0.00066 -0.00148 -0.00099
Bi1 -0.00206 0.00089 0.00462
Bi2 0.00029 -0.01111 -0.00003
Bi3 0.00539 0.01432 0.01216
Bi4 0.00374 -0.01172 -0.00275
Bi5 -0.00700 0.01130 -0.00970
Bi6 0.00238 -0.00102 0.00436

F3 moved by -0.00293 -0.00094 0.01468; energy -142766.887077
O1 0.00078 -0.01447 0.00988
O2 0.00390 0.00449 0.00881
O3 0.00204 -0.00165 0.00540
O4 -0.00036 -0.00203 -0.00772
O5 -0.01128 0.02057 0.00388
O6 -0.00089 -0.00122 0.00052
O7 0.00128 0.00207 -0.00095
O8 -0.00135 -0.00242 0.00060
O9 -0.00333 0.00666 -0.00931
O10 0.00041 -0.00203 -0.00019
O11 0.00020 -0.00134 0.00330
O12 0.00098 0.00223 0.00090
O13 0.00168 0.00052 -0.00266
O14 0.00059 0.00033 0.00181
O15 -0.00026 0.00028 0.00135
O16 0.00098 0.00228 -0.00375
O17 0.00094 -0.00295 0.00180
O18 0.00281 -0.00034 0.00095
F1 -0.00010 -0.00059 0.00245
F2 0.00030 0.00079 0.00344
F3 0.02027 0.00566 -0.03641
F4 -0.00097 -0.00231 -0.00272
F5 0.00119 -0.00032 0.00185
F6 -0.00011 -0.00079 0.00408
Cd1 0.00007 0.00052 0.00075
Cd2 0.00185 0.00438 0.01181
Cd3 -0.00383 -0.00211 -0.00091
Cd4 -0.00013 0.00007 -0.00454
Cd5 0.00122 0.00037 -0.00669
Pb1 -0.00030 0.00086 -0.00504
Bi1 -0.00506 0.00075 -0.00379
Bi2 0.00749 0.00220 -0.01839
Bi3 -0.00729 -0.00841 0.00889
Bi4 -0.01072 -0.01894 0.02512
Bi5 -0.00573 0.00528 0.01075
Bi6 0.00275 0.00166 -0.00535

F3 moved by 0.00293 0.00094 -0.01468; energy -142766.887036
O1 -0.00090 0.01403 -0.00662
O2 -0.00566 -0.00573 -0.01155
O3 -0.00217 0.00207 -0.00940
O4 0.00137 0.00158 0.00969
O5 0.01235 -0.02125 -0.00309
O6 0.00042 0.00080 0.00093
O7 0.00132 -0.00086 -0.00309
O8 -0.00041 -0.00148 -0.00054
O9 0.00129 -0.00867 0.00810
O10 0.00079 -0.00157 -0.00072
O11 -0.00104 0.00103 -0.00512
O12 0.00091 0.00180 0.00090
O13 0.00028 -0.00116 0.00170
O14 0.00018 0.00166 -0.00338
O15 -0.00094 -0.00049 -0.00317
O16 0.00018 -0.00498 0.00431
O17 0.00070 0.00022 -0.00507
O18 -0.00132 0.00459 0.00116
F1 0.00059 -0.00107 -0.00163
F2 -0.00041 -0.00046 -0.00357
F3 -0.02498 -0.00650 0.03888
F4 0.00118 0.00293 0.00218
F5 -0.00262 -0.00098 -0.00192
F6 -0.00031 -0.00047 -0.00238
Cd1 -0.00113 -0.00140 0.00113
Cd2 -0.00135 -0.00117 -0.01248
Cd3 0.00083 0.00221 0.00054
Cd4 0.00010 0.00033 0.00336
Cd5 -0.00060 0.00089 0.00713
Pb1 0.00206 -0.00240 0.00462
Bi1 0.00162 0.00253 0.00705
Bi2 -0.00666 -0.00526 0.01688
Bi3 0.00645 0.01356 -0.00465
Bi4 0.01195 0.02070 -0.03045
Bi5 0.00424 -0.00326 -0.01093
Bi6 0.00170 -0.00173 0.01113

F4 moved by 0.01500 0.00001 0.00000; energy -142766.887189
O1 0.00019 0.00001 0.00123
O2 -0.00242 -0.00164 0.00044
O3 -0.00025 0.00009 -0.00185
O4 0.00060 0.00035 0.00056
O5 0.00124 0.00216 0.00083
O6 -0.00041 -0.00019 0.00089
O7 0.00158 0.00053 -0.00270
O8 -0.00079 -0.00260 -0.00045
O9 -0.00167 -0.00473 -0.00017
O10 0.00774 -0.00132 -0.00062
O11 -0.00049 -0.00018 -0.00098
O12 0.00127 0.00208 0.00057
O13 0.00007 0.00000 -0.00210
O14 0.00046 0.00082 -0.00061
O15 -0.00066 -0.00009 -0.00108
O16 0.00063 -0.00040 0.00236
O17 0.00092 -0.00141 -0.00160
O18 0.00968 0.00198 0.00156
F1 0.00119 -0.00207 0.00229
F2 -0.00003 0.00081 -0.00141
F3 -0.00166 0.00217 -0.00005
F4 -0.02390 -0.00925 0.00027
F5 -0.00061 -0.00057 0.00005
F6 -0.00129 -0.00029 -0.00037
Cd1 -0.00085 -0.00037 0.00089
Cd2 -0.00042 0.00108 -0.00052
Cd3 -0.00033 0.01088 -0.00431
Cd4 0.00053 0.00025 -0.00091
Cd5 -0.00044 0.00090 0.00030
Pb1 0.00083 -0.00065 -0.00025
Bi1 -0.00234 0.00129 0.00149
Bi2 0.00080 -0.00101 -0.00002
Bi3 0.00418 0.00256 0.00762
Bi4 0.00399 -0.00208 -0.00398
Bi5 0.00030 0.00103 0.00003
Bi6 0.00237 -0.00010 0.00251

F4 moved by -0.01500 -0.00001 0.00000; energy -142766.887184
O1 -0.00031 -0.00009 0.00191
O2 0.00058 0.00027 -0.00345
O3 0.00004 0.00038 -0.00225
O4 0.00050 -0.00081 0.00144
O5 -0.00032 -0.00253 -0.00002
O6 -0.00004 -0.00019 0.00061
O7 0.00100 0.00062 -0.00128
O8 -0.00093 -0.00131 0.00048
O9 -0.00022 0.00262 -0.00120
O10 -0.00660 -0.00222 -0.00024
O11 -0.00036 -0.00012 -0.00086
O12 0.00060 0.00193 0.00124
O13 0.00186 -0.00058 0.00122
O14 0.00030 0.00118 -0.00097
O15 -0.00054 -0.00012 -0.00074
O16 0.00050 -0.00226 -0.00173
O17 0.00074 -0.00130 -0.00171
O18 -0.00817 0.00237 0.00056
F1 -0.00067 0.00042 -0.00149
F2 -0.00010 -0.00048 0.00129
F3 -0.00119 -0.00371 0.00186
F4 0.02451 0.01041 -0.00109
F5 -0.00083 -0.00073 -0.00012
F6 0.00082 -0.00098 0.00204
Cd1 -0.00021 -0.00051 0.00095
Cd2 0.00098 0.00221 -0.00018
Cd3 -0.00299 -0.01158 0.00428
Cd4 -0.00055 0.00015 -0.00026
Cd5 0.00107 0.00035 0.00018
Pb1 0.00096 -0.00092 -0.00017
Bi1 -0.00104 0.00201 0.00179
Bi2 -0.00001 -0.00217 -0.00135
Bi3 -0.00514 0.00253 -0.00374
Bi4 -0.00453 0.00414 0.00004
Bi5 -0.00177 0.00104 -0.00040
Bi6 0.00206 0.00002 0.00332

F4 moved by -0.00074 0.01498 0.00000; energy -142766.886405
O1 0.00008 0.00082 0.00155
O2 -0.00003 -0.00026 -0.00292
O3 -0.00052 0.00079 -0.00261
O4 0.00015 0.00179 -0.00338
O5 -0.00904 0.01532 0.00379
O6 -0.00031 0.00051 0.00069
O7 -0.00026 -0.00053 -0.00598
O8 -0.00069 -0.00158 -0.00001
O9 -0.00105 0.01959 -0.00032
O10 0.00036 -0.00276 0.00093
O11 -0.00060 0.00116 -0.00111
O12 0.00027 0.00210 0.00136
O13 0.00179 -0.00173 0.00115
O14 0.00041 0.00229 -0.00141
O15 -0.00052 -0.00005 -0.00152
O16 0.00189 0.00028 0.00611
O17 0.00086 -0.00096 -0.00195
O18 -0.00023 0.00351 -0.00056
F1 -0.00522 0.00360 -0.00621
F2 0.00306 0.00288 -0.00723
F3 -0.00046 0.00224 -0.00129
F4 -0.00896 -0.13064 0.04747
F5 -0.00129 -0.00127 -0.00108
F6 0.00271 0.00037 0.00493
Cd1 -0.00041 0.00003 0.00027
Cd2 0.00025 -0.00094 -0.00034
Cd3 0.01190 0.09690 -0.03946
Cd4 0.00022 -0.00099 0.00300
Cd5 0.00042 -0.00381 -0.00078
Pb1 0.00110 -0.00151 0.00059
Bi1 -0.00194 0.00186 0.00337
Bi2 0.00063 -0.00250 0.00047
Bi3 -0.00069 0.01008 -0.00010
Bi4 0.00359 -0.01299 0.00322
Bi5 0.00013 -0.00276 -0.00241
Bi6 0.00240 -0.00080 0.00172

F4 moved by 0.00074 -0.01498 0.00000; energy -142766.886435
O1 -0.00024 -0.00090 0.00163
O2 -0.00173 -0.00106 -0.00016
O3 0.00032 -0.00032 -0.00149
O4 0.00099 -0.00222 0.00554
O5 0.01022 -0.01597 -0.00316
O6 -0.00013 -0.00090 0.00082
O7 0.00281 0.00166 0.00193
O8 -0.00106 -0.00231 0.00007
O9 -0.00109 -0.02183 -0.00069
O10 0.00083 -0.00072 -0.00195
O11 -0.00027 -0.00143 -0.00076
O12 0.00162 0.00192 0.00044
O13 0.00013 0.00104 -0.00206
O14 0.00036 -0.00028 -0.00019
O15 -0.00068 -0.00017 -0.00030
O16 -0.00069 -0.00302 -0.00546
O17 0.00079 -0.00174 -0.00135
O18 0.00171 0.00059 0.00273
F1 0.00563 -0.00524 0.00690
F2 -0.00314 -0.00257 0.00698
F3 -0.00246 -0.00371 0.00317
F4 0.00818 0.12355 -0.04407
F5 -0.00016 -0.00004 0.00100
F6 -0.00325 -0.00159 -0.00337
Cd1 -0.00065 -0.00089 0.00157
Cd2 0.00032 0.00427 -0.00042
Cd3 -0.01379 -0.08834 0.03518
Cd4 -0.00024 0.00140 -0.00414
Cd5 0.00019 0.00507 0.00134
Pb1 0.00069 -0.00007 -0.00101
Bi1 -0.00144 0.00144 -0.00007
Bi2 0.00014 -0.00074 -0.00187
Bi3 -0.00023 -0.00498 0.00446
Bi4 -0.00410 0.01453 -0.00729
Bi5 -0.00164 0.00493 0.00187
Bi6 0.00205 0.00068 0.00413

F4 moved by -0.00293 -0.00094 0.01468; energy -142766.886989
O1 0.00068 0.00000 0.00085
O2 -0.00935 -0.00545 0.00740
O3 -0.00058 -0.00094 0.00242
O4 -0.00036 -0.00088 -0.00404
O5 0.00232 -0.00423 -0.00224
O6 -0.00081 0.00026 0.00204
O7 0.00654 0.00433 0.01533
O8 -0.00185 -0.00157 0.00075
O9 0.00040 -0.00241 -0.00727
O10 -0.00114 -0.00116 -0.00146
O11 -0.00037 -0.00096 0.00177
O12 0.00089 0.00230 0.00106
O13 -0.00029 0.00408 0.00009
O14 0.00097 0.00028 0.00199
O15 -0.00014 0.00092 0.00202
O16 0.00168 0.00319 -0.00133
O17 0.00194 -0.00336 0.00118
O18 -0.00074 0.00109 0.00168
F1 0.00428 -0.00508 0.00552
F2 -0.00273 -0.00365 0.00802
F3 -0.00098 -0.00427 -0.00134
F4 0.00596 0.05429 -0.04695
F5 0.00093 -0.00031 0.00339
F6 -0.00183 -0.00050 0.00012
Cd1 -0.00173 -0.00327 -0.00026
Cd2 0.00018 0.00147 0.00366
Cd3 -0.00784 -0.03786 0.01804
Cd4 -0.00043 0.00129 -0.00676
Cd5 -0.00008 0.00419 -0.00093
Pb1 0.00094 -0.00050 -0.00514
Bi1 -0.00109 0.00355 -0.00645
Bi2 0.00148 0.00342 -0.00183
Bi3 0.00387 -0.00287 0.00087
Bi4 -0.00211 -0.00136 0.00747
Bi5 -0.00084 -0.00370 0.00393
Bi6 0.00223 -0.00027 -0.00370

F4 moved by 0.00293 0.00094 -0.01468; energy -142766.887004
O1 -0.00078 -0.00009 0.00223
O2 0.00728 0.00396 -0.01028
O3 0.00036 0.00139 -0.00648
O4 0.00144 0.00038 0.00593
O5 -0.00148 0.00383 0.00308
O6 0.00036 -0.00065 -0.00058
O7 -0.00375 -0.00303 -0.01886
O8 0.00012 -0.00237 -0.00071
O9 -0.00228 0.00032 0.00576
O10 0.00235 -0.00234 0.00048
O11 -0.00048 0.00065 -0.00357
O12 0.00102 0.00174 0.00072
O13 0.00221 -0.00462 -0.00102
O14 -0.00020 0.00170 -0.00354
O15 -0.00105 -0.00110 -0.00382
O16 -0.00050 -0.00581 0.00184
O17 -0.00027 0.00061 -0.00447
O18 0.00219 0.00305 0.00044
F1 -0.00382 0.00344 -0.00470
F2 0.00265 0.00401 -0.00816
F3 -0.00189 0.00273 0.00306
F4 -0.00599 -0.05517 0.04507
F5 -0.00236 -0.00100 -0.00342
F6 0.00136 -0.00078 0.00161
Cd1 0.00064 0.00232 0.00214
Cd2 0.00035 0.00184 -0.00427
Cd3 0.00482 0.03976 -0.01835
Cd4 0.00041 -0.00091 0.00555
Cd5 0.00070 -0.00293 0.00132
Pb1 0.00085 -0.00107 0.00468
Bi1 -0.00224 -0.00019 0.00965
Bi2 -0.00068 -0.00648 0.00052
Bi3 -0.00453 0.00768 0.00410
Bi4 0.00163 0.00319 -0.01135
Bi5 -0.00063 0.00574 -0.00414
Bi6 0.00222 0.00023 0.00946

F5 moved by 0.01500 0.00001 0.00000; energy -142766.886967
O1 -0.00023 0.00115 0.00126
O2 0.00600 0.00705 0.02037
O3 0.00207 0.00160 -0.00533
O4 0.00068 -0.00008 0.00229
O5 0.00005 0.00078 0.00220
O6 0.00099 0.00136 -0.00080
O7 0.00089 -0.00028 0.00152
O8 -0.00054 -0.00168 -0.00046
O9 -0.00102 -0.00109 0.00082
O10 0.00062 -0.00179 -0.00042
O11 0.00105 0.00085 -0.00183
O12 0.00127 0.00242 0.00050
O13 0.00128 -0.00198 -0.00072
O14 -0.00310 0.00068 -0.00343
O15 0.00741 0.00267 -0.00897
O16 0.00019 -0.00323 0.00105
O17 0.00227 0.01000 -0.00184
O18 0.00070 0.00210 0.00103
F1 -0.00187 -0.00062 0.00375
F2 0.00389 0.00117 0.00454
F3 -0.00160 0.00021 0.00283
F4 0.00021 -0.00027 0.00140
F5 -0.05231 -0.04195 -0.02665
F6 0.00020 -0.00066 0.00280
Cd1 0.00101 -0.00017 0.00425
Cd2 0.00021 0.00167 -0.00155
Cd3 -0.00149 -0.00001 -0.00365
Cd4 0.00665 0.01746 0.00860
Cd5 0.00024 -0.00071 -0.00098
Pb1 -0.00114 -0.00782 0.00333
Bi1 0.02368 0.00256 -0.00666
Bi2 -0.00344 -0.00559 0.00309
Bi3 0.00173 0.00706 -0.00368
Bi4 0.00014 0.00035 -0.00508
Bi5 -0.00067 0.00160 -0.00030
Bi6 0.00403 0.00523 0.00664

F5 moved by -0.01500 -0.00001 0.00000; energy -142766.886974
O1 0.00011 -0.00126 0.00186
O2 -0.00800 -0.00861 -0.02384
O3 -0.00231 -0.00124 0.00130
O4 0.00042 -0.00040 -0.00030
O5 0.00090 -0.00122 -0.00143
O6 -0.00144 -0.00176 0.00231
O7 0.00187 0.00149 -0.00537
O8 -0.00120 -0.00222 0.00051
O9 -0.00091 -0.00100 -0.00218
O10 0.00058 -0.00177 -0.00050
O11 -0.00195 -0.00111 0.00002
O12 0.00057 0.00158 0.00135
O13 0.00065 0.00140 -0.00020
O14 0.00394 0.00122 0.00189
O15 -0.00862 -0.00274 0.00718
O16 0.00098 0.00058 -0.00046
O17 -0.00054 -0.01282 -0.00145
O18 0.00080 0.00212 0.00106
F1 0.00237 -0.00106 -0.00308
F2 -0.00399 -0.00081 -0.00466
F3 -0.00123 -0.00168 -0.00110
F4 -0.00002 0.00085 -0.00194
F5 0.05382 0.04058 0.02788
F6 -0.00070 -0.00060 -0.00116
Cd1 -0.00207 -0.00071 -0.00246
Cd2 0.00035 0.00163 0.00089
Cd3 -0.00152 0.00012 0.00339
Cd4 -0.00667 -0.01634 -0.00949
Cd5 0.00036 0.00198 0.00148
Pb1 0.00289 0.00629 -0.00387
Bi1 -0.03024 0.00042 0.00888
Bi2 0.00433 0.00250 -0.00448
Bi3 -0.00264 -0.00209 0.00772
Bi4 -0.00064 0.00161 0.00118
Bi5 -0.00081 0.00048 -0.00007
Bi6 0.00056 -0.00537 -0.00090

F5 moved by -0.00074 0.01498 0.00000; energy -142766.886696
O1 -0.00059 0.00119 0.00187
O2 -0.00190 -0.00094 -0.00135
O3 -0.00003 0.00264 -0.00049
O4 0.00079 0.00013 0.00137
O5 0.00043 0.00085 0.00091
O6 0.00001 0.00221 0.00147
O7 0.00009 -0.00244 -0.00262
O8 -0.00027 -0.00170 -0.00049
O9 -0.00092 -0.00062 -0.00005
O10 0.00058 -0.00164 -0.00050
O11 -0.00632 0.00610 -0.00058
O12 0.00068 0.00238 0.00111
O13 0.00125 -0.00028 -0.00078
O14 -0.00072 0.01721 0.00072
O15 0.01022 0.00611 -0.00871
O16 0.00051 -0.00135 0.00071
O17 0.01500 0.01909 0.00369
O18 0.00072 0.00196 0.00113
F1 -0.00226 0.00046 0.00807
F2 0.00330 -0.00006 0.00361
F3 -0.00160 -0.00075 0.00110
F4 0.00017 -0.00030 0.00000
F5 -0.04033 -0.09168 -0.02983
F6 0.00035 0.00125 -0.00175
Cd1 0.00011 -0.00121 0.00418
Cd2 0.00032 0.00145 -0.00081
Cd3 -0.00235 0.00020 -0.00271
Cd4 0.02387 0.05690 0.02479
Cd5 0.00125 -0.00303 0.00027
Pb1 -0.00047 -0.01227 -0.00070
Bi1 -0.00648 0.01310 -0.00143
Bi2 0.00092 -0.00338 -0.00592
Bi3 -0.00039 0.00281 0.00128
Bi4 0.00033 0.00033 -0.00147
Bi5 -0.00109 0.00035 -0.00054
Bi6 0.00484 -0.01502 0.00437

F5 moved by 0.00074 -0.01498 0.00000; energy -142766.886730
O1 0.00046 -0.00126 0.00125
O2 0.00011 -0.00032 -0.00138
O3 -0.00019 -0.00215 -0.00367
O4 0.00032 -0.00060 0.00066
O5 0.00050 -0.00128 -0.00008
O6 -0.00042 -0.00261 -0.00007
O7 0.00258 0.00358 -0.00109
O8 -0.00148 -0.00219 0.00055
O9 -0.00101 -0.00148 -0.00126
O10 0.00062 -0.00192 -0.00043
O11 0.00554 -0.00653 -0.00125
O12 0.00119 0.00163 0.00070
O13 0.00069 -0.00037 -0.00015
O14 0.00134 -0.01518 -0.00233
O15 -0.01129 -0.00639 0.00672
O16 0.00064 -0.00137 -0.00010
O17 -0.01379 -0.02236 -0.00726
O18 0.00077 0.00226 0.00096
F1 0.00270 -0.00215 -0.00718
F2 -0.00337 0.00036 -0.00372
F3 -0.00125 -0.00069 0.00069
F4 0.00002 0.00087 -0.00050
F5 0.03685 0.08711 0.02764
F6 -0.00083 -0.00252 0.00350
Cd1 -0.00117 0.00039 -0.00231
Cd2 0.00023 0.00186 0.00010
Cd3 -0.00069 -0.00007 0.00237
Cd4 -0.02160 -0.05223 -0.02376
Cd5 -0.00061 0.00431 0.00015
Pb1 0.00231 0.01071 0.00036
Bi1 0.00308 -0.00991 0.00439
Bi2 -0.00019 0.00009 0.00463
Bi3 -0.00047 0.00229 0.00256
Bi4 -0.00083 0.00161 -0.00254
Bi5 -0.00036 0.00176 0.00018
Bi6 -0.00043 0.01480 0.00159

F5 moved by -0.00293 -0.00094 0.01468; energy -142766.887139
O1 -0.00078 0.00024 0.00225
O2 -0.00105 0.00037 0.00022
O3 0.00054 0.00248 -0.00571
O4 0.00081 -0.00037 0.00292
O5 -0.00007 0.00091 0.00263
O6 -0.00033 -0.00059 0.00079
O7 0.01188 0.00061 0.01754
O8 -0.00178 -0.00242 0.00084
O9 -0.00101 -0.00122 0.00181
O10 0.00058 -0.00183 -0.00040
O11 0.00209 -0.00150 -0.00375
O12 0.00080 0.00156 0.00130
O13 0.00126 -0.00164 -0.00001
O14 -0.00298 0.00164 -0.00461
O15 -0.00318 -0.00489 -0.00457
O16 0.00045 -0.00301 0.00218
O17 0.00293 0.00564 -0.00546
O18 0.00071 0.00217 0.00096
F1 -0.00084 0.00271 0.00724
F2 0.00213 0.00139 0.00232
F3 -0.00134 0.00022 0.00245
F4 0.00016 -0.00057 0.00274
F5 -0.01434 -0.01631 -0.03530
F6 0.00051 -0.00051 0.00262
Cd1 0.00115 0.00366 -0.00104
Cd2 0.00027 0.00189 -0.00233
Cd3 -0.00258 -0.00028 -0.00489
Cd4 0.00482 0.01230 0.00811
Cd5 0.00152 -0.00216 -0.00072
Pb1 0.00204 -0.00171 0.00587
Bi1 -0.00137 -0.00108 0.00969
Bi2 0.00104 -0.00634 -0.00276
Bi3 -0.00327 0.00298 -0.00545
Bi4 0.00006 0.00068 -0.00624
Bi5 -0.00077 0.00268 -0.00268
Bi6 -0.00006 0.00233 0.01138

F5 moved by 0.00293 0.00094 -0.01468; energy -142766.887132
O1 0.00065 -0.00032 0.00090
O2 -0.00079 -0.00172 -0.00303
O3 -0.00072 -0.00202 0.00162
O4 0.00029 -0.00011 -0.00088
O5 0.00101 -0.00134 -0.00183
O6 -0.00013 0.00021 0.00073
O7 -0.00957 0.00059 -0.02205
O8 0.00000 -0.00149 -0.00076
O9 -0.00092 -0.00087 -0.00313
O10 0.00062 -0.00173 -0.00052
O11 -0.00293 0.00119 0.00189
O12 0.00104 0.00242 0.00057
O13 0.00066 0.00105 -0.00090
O14 0.00376 0.00032 0.00301
O15 0.00198 0.00467 0.00283
O16 0.00071 0.00035 -0.00158
O17 -0.00124 -0.00826 0.00220
O18 0.00078 0.00205 0.00113
F1 0.00131 -0.00427 -0.00639
F2 -0.00223 -0.00103 -0.00249
F3 -0.00151 -0.00169 -0.00067
F4 0.00004 0.00115 -0.00328
F5 0.01308 0.01500 0.03580
F6 -0.00099 -0.00074 -0.00097
Cd1 -0.00225 -0.00461 0.00289
Cd2 0.00028 0.00140 0.00164
Cd3 -0.00046 0.00037 0.00457
Cd4 -0.00483 -0.01203 -0.00955
Cd5 -0.00089 0.00339 0.00122
Pb1 -0.00024 0.00013 -0.00629
Bi1 -0.00194 0.00437 -0.00660
Bi2 -0.00029 0.00321 0.00140
Bi3 0.00248 0.00211 0.00942
Bi4 -0.00057 0.00129 0.00228
Bi5 -0.00071 -0.00062 0.00226
Bi6 0.00452 -0.00241 -0.00551

F6 moved by 0.01500 0.00001 0.00000; energy -142766.886923
O1 -0.00053 -0.00015 0.00251
O2 -0.00039 -0.00019 -0.00016
O3 0.00085 -0.00106 -0.00013
O4 0.00574 -0.01165 0.01872
O5 0.01521 -0.00197 -0.01130
O6 -0.00018 -0.00102 0.00494
O7 0.00117 0.00078 -0.00044
O8 -0.00326 -0.00376 0.00145
O9 -0.00127 -0.00259 -0.00366
O10 0.00056 -0.00157 -0.00055
O11 0.00532 -0.00109 -0.00166
O12 0.00406 0.00261 -0.00016
O13 0.00058 0.00012 -0.00003
O14 -0.00218 -0.00018 0.01018
O15 -0.00075 -0.00016 0.00069
O16 0.00104 -0.00234 -0.00015
O17 -0.00010 -0.00217 -0.00099
O18 0.00077 0.00210 0.00122
F1 -0.00433 0.00209 -0.00033
F2 0.00088 0.00109 -0.00013
F3 -0.00490 -0.00081 0.00032
F4 -0.00096 0.00322 -0.00193
F5 -0.00027 -0.00005 0.00086
F6 -0.05910 -0.02792 -0.03360
Cd1 -0.00082 -0.00016 -0.00042
Cd2 -0.00104 0.00202 0.00416
Cd3 -0.00215 -0.00048 0.00248
Cd4 0.00085 -0.00035 -0.00201
Cd5 0.01639 0.01273 0.00837
Pb1 -0.00116 0.00072 -0.00554
Bi1 -0.00211 0.00117 -0.00108
Bi2 -0.00140 -0.00249 -0.00404
Bi3 0.00020 0.00128 0.00048
Bi4 0.02274 0.02077 0.01570
Bi5 0.00249 0.00642 -0.00155
Bi6 0.00804 0.00510 -0.00230

F6 moved by -0.01500 -0.00001 0.00000; energy -142766.886927
O1 0.00040 0.00007 0.00064
O2 -0.00149 -0.00120 -0.00281
O3 -0.00113 0.00156 -0.00383
O4 -0.00457 0.01111 -0.01655
O5 -0.01443 0.00154 0.01234
O6 -0.00028 0.00063 -0.00341
O7 0.00144 0.00040 -0.00344
O8 0.00150 -0.00010 -0.00142
O9 -0.00071 0.00049 0.00227
O10 0.00064 -0.00199 -0.00038
O11 -0.00621 0.00082 -0.00034
O12 -0.00222 0.00142 0.00198
O13 0.00134 -0.00072 -0.00089
O14 0.00305 0.00219 -0.01175
O15 -0.00045 -0.00006 -0.00251
O16 0.00011 -0.00035 0.00076
O17 0.00180 -0.00055 -0.00229
O18 0.00073 0.00213 0.00088
F1 0.00486 -0.00369 0.00113
F2 -0.00099 -0.00074 -0.00002
F3 0.00199 -0.00063 0.00149
F4 0.00115 -0.00264 0.00138
F5 -0.00117 -0.00127 -0.00092
F6 0.05925 0.02787 0.03450
Cd1 -0.00026 -0.00074 0.00226
Cd2 0.00155 0.00129 -0.00488
Cd3 -0.00084 0.00060 -0.00277
Cd4 -0.00084 0.00074 0.00083
Cd5 -0.01719 -0.01295 -0.00868
Pb1 0.00294 -0.00232 0.00513
Bi1 -0.00127 0.00217 0.00432
Bi2 0.00216 -0.00066 0.00263
Bi3 -0.00106 0.00376 0.00346
Bi4 -0.02231 -0.01861 -0.01820
Bi5 -0.00394 -0.00432 0.00116
Bi6 -0.00356 -0.00522 0.00785

F6 moved by -0.00074 0.01498 0.00000; energy -142766.887072
O1 0.00049 -0.00099 0.00018
O2 -0.00054 0.00000 -0.00204
O3 0.00369 -0.00228 -0.00892
O4 0.00122 -0.00386 0.00527
O5 0.00645 -0.00480 -0.00843
O6 -0.00001 -0.00080 0.00123
O7 0.00151 0.00093 -0.00229
O8 0.00004 -0.00126 -0.00106
O9 -0.00336 -0.00123 -0.00880
O10 0.00067 -0.00235 -0.00026
O11 0.00066 -0.00380 0.00246
O12 -0.00144 0.00247 0.00107
O13 0.00097 0.00070 -0.00093
O14 -0.00063 -0.00261 0.00845
O15 -0.00066 0.00004 -0.00025
O16 0.00050 -0.00074 -0.00062
O17 -0.00110 -0.00215 -0.00292
O18 0.00086 0.00250 0.00073
F1 -0.00256 0.01055 0.00293
F2 -0.00020 0.00144 0.00052
F3 -0.00105 -0.00137 0.00074
F4 0.00051 0.00113 0.00013
F5 -0.00078 0.00119 0.00015
F6 -0.02449 -0.03999 -0.01080
Cd1 -0.00068 -0.00047 0.00106
Cd2 -0.00053 0.00224 0.00302
Cd3 0.00106 -0.00522 0.00271
Cd4 0.00153 -0.00119 -0.00488
Cd5 0.01564 0.01733 0.00640
Pb1 -0.00168 0.00228 -0.00329
Bi1 -0.00192 0.00010 0.00186
Bi2 0.00098 -0.00165 0.00118
Bi3 -0.00037 0.00124 0.00213
Bi4 0.00237 0.01745 0.00345
Bi5 0.00082 0.00236 0.00389
Bi6 0.00203 0.01287 0.00586

F6 moved by 0.00074 -0.01498 0.00000; energy -142766.887086
O1 -0.00062 0.00091 0.00294
O2 -0.00134 -0.00139 -0.00097
O3 -0.00389 0.00275 0.00479
O4 -0.00014 0.00353 -0.00344
O5 -0.00549 0.00445 0.00930
O6 -0.00044 0.00042 0.00022
O7 0.00110 0.00025 -0.00162
O8 -0.00179 -0.00262 0.00111
O9 0.00145 -0.00089 0.00761
O10 0.00053 -0.00122 -0.00066
O11 -0.00150 0.00350 -0.00427
O12 0.00325 0.00160 0.00072
O13 0.00096 -0.00131 0.00001
O14 0.00139 0.00462 -0.01007
O15 -0.00053 -0.00024 -0.00158
O16 0.00066 -0.00192 0.00123
O17 0.00276 -0.00057 -0.00039
O18 0.00063 0.00173 0.00136
F1 0.00309 -0.01257 -0.00223
F2 0.00011 -0.00108 -0.00067
F3 -0.00177 -0.00009 0.00103
F4 -0.00028 -0.00058 -0.00059
F5 -0.00067 -0.00251 -0.00023
F6 0.02534 0.03971 0.01331
Cd1 -0.00039 -0.00043 0.00080
Cd2 0.00111 0.00103 -0.00373
Cd3 -0.00415 0.00532 -0.00309
Cd4 -0.00157 0.00156 0.00378
Cd5 -0.01606 -0.01663 -0.00640
Pb1 0.00346 -0.00385 0.00288
Bi1 -0.00144 0.00323 0.00142
Bi2 -0.00017 -0.00149 -0.00250
Bi3 -0.00050 0.00383 0.00184
Bi4 -0.00313 -0.01573 -0.00760
Bi5 -0.00234 -0.00035 -0.00428
Bi6 0.00241 -0.01294 -0.00009

F6 moved by -0.00293 -0.00094 0.01468; energy -142766.887012
O1 -0.00232 0.00170 0.00778
O2 -0.00118 -0.00157 0.00407
O3 -0.00621 0.00254 0.01911
O4 0.00474 -0.01017 0.02263
O5 0.00005 -0.00941 -0.00730
O6 -0.00058 -0.00016 0.01003
O7 0.00108 0.00034 0.00366
O8 -0.00086 -0.00123 -0.00039
O9 0.00126 -0.00501 0.00850
O10 0.00073 -0.00155 -0.00080
O11 -0.00400 0.00255 0.00139
O12 0.00143 0.00124 0.00123
O13 -0.00002 -0.00073 0.00245
O14 0.00381 0.00503 0.01203
O15 0.00011 0.00114 0.00255
O16 0.00099 -0.00376 0.00339
O17 0.00560 -0.00422 0.00525
O18 0.00077 0.00181 0.00145
F1 -0.00065 0.00162 -0.00440
F2 -0.00004 0.00031 -0.00390
F3 -0.00154 0.00027 0.00413
F4 -0.00091 0.00365 -0.00070
F5 0.00112 -0.00333 0.00180
F6 -0.02109 -0.00631 -0.05406
Cd1 -0.00103 -0.00021 -0.00389
Cd2 0.00096 0.00482 -0.00478
Cd3 -0.00088 0.00213 0.00588
Cd4 0.00182 -0.00351 0.00058
Cd5 0.00207 0.00087 0.01104
Pb1 0.00143 -0.00367 -0.00949
Bi1 -0.00277 0.00494 -0.00454
Bi2 -0.00306 -0.00231 -0.01465
Bi3 -0.00027 0.00231 -0.00658
Bi4 0.01401 0.01785 0.01140
Bi5 0.00119 0.00683 -0.01407
Bi6 0.00421 -0.00474 -0.01087

F6 moved by 0.00293 0.00094 -0.01468; energy -142766.886984
O1 0.00220 -0.00180 -0.00470
O2 -0.00068 0.00020 -0.00709
O3 0.00618 -0.00218 -0.02355
O4 -0.00368 0.00974 -0.02069
O5 0.00094 0.00892 0.00790
O6 0.00014 -0.00023 -0.00859
O7 0.00153 0.00084 -0.00760
O8 -0.00092 -0.00269 0.00048
O9 -0.00310 0.00283 -0.00971
O10 0.00046 -0.00200 -0.00013
O11 0.00324 -0.00289 -0.00319
O12 0.00049 0.00281 0.00056
O13 0.00195 0.00011 -0.00338
O14 -0.00319 -0.00320 -0.01386
O15 -0.00133 -0.00136 -0.00437
O16 0.00018 0.00110 -0.00282
O17 -0.00401 0.00152 -0.00860
O18 0.00073 0.00241 0.00065
F1 0.00108 -0.00315 0.00524
F2 -0.00005 0.00004 0.00379
F3 -0.00121 -0.00172 -0.00237
F4 0.00109 -0.00309 0.00014
F5 -0.00258 0.00209 -0.00187
F6 0.01891 0.00454 0.05553
Cd1 -0.00004 -0.00069 0.00577
Cd2 -0.00036 -0.00152 0.00415
Cd3 -0.00213 -0.00207 -0.00614
Cd4 -0.00185 0.00391 -0.00186
Cd5 -0.00149 0.00037 -0.01061
Pb1 0.00035 0.00214 0.00904
Bi1 -0.00060 -0.00165 0.00781
Bi2 0.00390 -0.00086 0.01341
Bi3 -0.00060 0.00273 0.01063
Bi4 -0.01318 -0.01554 -0.01380
Bi5 -0.00271 -0.00480 0.01375
Bi6 0.00038 0.00518 0.01603

Cd1 moved by 0.01500 0.00001 0.00000; energy -142766.886276
O1 0.00856 0.00532 -0.00336
O2 -0.00485 0.00140 -0.00176
O3 0.00113 -0.00232 -0.00161
O4 0.00050 0.00297 -0.00156
O5 0.00029 0.00005 -0.00087
O6 -0.00170 -0.00459 0.00152
O7 0.02560 0.03174 -0.00724
O8 -0.00078 -0.00187 -0.00005
O9 -0.00259 -0.00208 0.00091
O10 0.00067 -0.00189 -0.00044
O11 0.00090 -0.00328 -0.00443
O12 0.00087 0.00191 0.00102
O13 0.01606 -0.00709 -0.01947
O14 -0.00002 0.00054 0.00039
O15 0.02198 -0.00273 0.02706
O16 -0.00196 -0.00011 -0.00074
O17 0.00176 0.00103 0.00058
O18 0.00071 0.00210 0.00107
F1 0.00028 -0.00077 0.00024
F2 -0.00028 0.00054 -0.00118
F3 -0.00206 -0.00188 0.00129
F4 -0.00022 0.00040 -0.00153
F5 0.00081 0.00006 0.00206
F6 -0.00052 -0.00078 0.00027
Cd1 -0.14524 -0.04656 -0.00489
Cd2 -0.00364 0.00026 -0.00058
Cd3 -0.00085 -0.00017 0.00098
Cd4 -0.00425 -0.00131 0.00232
Cd5 0.00095 0.00067 0.00124
Pb1 0.01824 0.00947 -0.00325
Bi1 0.01350 0.00207 -0.00426
Bi2 -0.01061 0.00152 0.00099
Bi3 0.02189 0.00334 0.01202
Bi4 0.00084 0.00163 -0.00075
Bi5 0.04436 0.00870 0.00230
Bi6 -0.00030 0.00173 0.00165

Cd1 moved by -0.01500 -0.00001 0.00000; energy -142766.886296
O1 -0.00860 -0.00504 0.00626
O2 0.00294 -0.00276 -0.00126
O3 -0.00134 0.00279 -0.00247
O4 0.00061 -0.00346 0.00360
O5 0.00066 -0.00048 0.00167
O6 0.00019 0.00514 0.00014
O7 -0.02412 -0.03288 0.00360
O8 -0.00097 -0.00203 0.00011
O9 0.00065 -0.00002 -0.00225
O10 0.00053 -0.00167 -0.00048
O11 -0.00176 0.00299 0.00260
O12 0.00101 0.00211 0.00079
O13 -0.01241 0.00583 0.01678
O14 0.00079 0.00146 -0.00197
O15 -0.02175 0.00261 -0.02670
O16 0.00285 -0.00251 0.00095
O17 -0.00010 -0.00377 -0.00388
O18 0.00078 0.00212 0.00103
F1 0.00020 -0.00088 0.00055
F2 0.00018 -0.00020 0.00105
F3 -0.00078 0.00043 0.00047
F4 0.00042 0.00018 0.00101
F5 -0.00227 -0.00137 -0.00212
F6 0.00004 -0.00047 0.00141
Cd1 0.14340 0.04689 0.00710
Cd2 0.00421 0.00304 -0.00007
Cd3 -0.00219 0.00028 -0.00130
Cd4 0.00422 0.00170 -0.00353
Cd5 -0.00033 0.00057 -0.00077
Pb1 -0.01649 -0.01092 0.00307
Bi1 -0.01684 0.00109 0.00759
Bi2 0.01146 -0.00467 -0.00235
Bi3 -0.02274 0.00143 -0.00824
Bi4 -0.00135 0.00032 -0.00321
Bi5 -0.04588 -0.00603 -0.00337
Bi6 0.00475 -0.00182 0.00417

Cd1 moved by -0.00074 0.01498 0.00000; energy -142766.886542
O1 0.00941 0.02160 -0.00446
O2 -0.00617 -0.01232 -0.00385
O3 -0.00081 -0.00487 -0.00457
O4 -0.00082 -0.00391 0.00474
O5 0.00052 0.00012 0.00114
O6 -0.00381 0.00745 0.00039
O7 0.02784 0.03863 -0.00476
O8 -0.00088 -0.00194 0.00001
O9 -0.00238 0.00073 0.00112
O10 0.00053 -0.00182 -0.00024
O11 -0.00066 0.00003 -0.00036
O12 0.00095 0.00194 0.00103
O13 -0.00287 0.01330 0.00450
O14 0.00044 0.00065 -0.00296
O15 0.00052 0.00984 -0.00269
O16 0.00403 0.00932 0.00025
O17 0.00151 -0.00950 -0.00210
O18 0.00081 0.00227 0.00089
F1 0.00007 -0.00023 0.00075
F2 -0.00005 0.00086 0.00034
F3 -0.00254 -0.00438 0.00138
F4 0.00018 0.00074 -0.00300
F5 -0.00053 -0.00149 0.00407
F6 0.00006 -0.00062 0.00116
Cd1 -0.03855 -0.11181 0.01249
Cd2 -0.00084 0.00118 -0.00904
Cd3 -0.00148 -0.00161 -0.00052
Cd4 -0.00066 -0.00392 -0.00101
Cd5 0.00005 -0.00012 0.00013
Pb1 0.00173 0.00275 0.01517
Bi1 0.00442 0.01122 -0.01226
Bi2 -0.00218 0.03803 0.00352
Bi3 0.00734 0.00666 0.02114
Bi4 -0.00121 0.00330 -0.00425
Bi5 0.00436 -0.01493 -0.02281
Bi6 0.00166 0.00288 0.00460

Cd1 moved by 0.00074 -0.01498 0.00000; energy -142766.886556
O1 -0.00855 -0.01969 0.00665
O2 0.00417 0.01095 0.00085
O3 0.00056 0.00533 0.00040
O4 0.00196 0.00347 -0.00270
O5 0.00042 -0.00053 -0.00034
O6 0.00249 -0.00724 0.00122
O7 -0.02794 -0.04016 0.00120
O8 -0.00086 -0.00196 0.00005
O9 0.00042 -0.00279 -0.00246
O10 0.00067 -0.00175 -0.00068
O11 -0.00020 -0.00027 -0.00147
O12 0.00092 0.00208 0.00078
O13 0.00472 -0.01379 -0.00533
O14 0.00035 0.00138 0.00139
O15 -0.00192 -0.01005 0.00057
O16 -0.00294 -0.01195 0.00031
O17 0.00015 0.00678 -0.00122
O18 0.00069 0.00196 0.00120
F1 0.00041 -0.00141 0.00004
F2 -0.00005 -0.00053 -0.00048
F3 -0.00031 0.00293 0.00041
F4 0.00001 -0.00018 0.00249
F5 -0.00092 0.00015 -0.00418
F6 -0.00054 -0.00063 0.00050
Cd1 0.04056 0.11081 -0.00955
Cd2 0.00137 0.00207 0.00828
Cd3 -0.00155 0.00172 0.00022
Cd4 0.00066 0.00433 -0.00023
Cd5 0.00057 0.00137 0.00033
Pb1 0.00008 -0.00447 -0.01552
Bi1 -0.00780 -0.00786 0.01561
Bi2 0.00295 -0.04093 -0.00489
Bi3 -0.00823 -0.00149 -0.01735
Bi4 0.00071 -0.00137 0.00027
Bi5 -0.00573 0.01676 0.02227
Bi6 0.00277 -0.00300 0.00128

Cd1 moved by -0.00293 -0.00094 0.01468; energy -142766.886652
O1 -0.00654 -0.00592 0.01546
O2 0.00018 -0.00083 0.00985
O3 0.00226 -0.00458 0.00378
O4 0.00093 0.00201 0.00270
O5 0.00100 -0.00002 -0.00514
O6 0.00074 -0.00004 0.02285
O7 -0.00684 -0.00863 0.01347
O8 -0.00041 -0.00153 -0.00043
O9 -0.00068 0.00325 -0.00708
O10 0.00049 -0.00213 -0.00010
O11 0.00054 -0.00321 -0.00594
O12 0.00056 0.00167 0.00119
O13 -0.01807 0.00261 0.02424
O14 0.00045 -0.00271 -0.00518
O15 0.01269 -0.00405 0.02308
O16 -0.00191 0.00180 0.00865
O17 -0.00026 0.00181 0.00082
O18 0.00080 0.00259 0.00083
F1 0.00012 -0.00037 -0.00386
F2 -0.00068 0.00049 -0.00453
F3 -0.00100 0.00028 0.00065
F4 0.00013 -0.00040 -0.00110
F5 0.00226 0.00262 -0.00180
F6 -0.00152 -0.00054 -0.00416
Cd1 0.02292 0.02599 -0.09208
Cd2 0.00089 -0.00738 0.01059
Cd3 -0.00148 0.00062 0.00760
Cd4 -0.00024 -0.00045 0.01528
Cd5 0.00028 0.00035 0.00761
Pb1 0.00587 0.01547 -0.00263
Bi1 -0.00512 -0.01059 -0.00527
Bi2 0.00603 -0.00834 -0.01630
Bi3 -0.00370 0.02408 -0.01199
Bi4 -0.00070 -0.00190 0.00504
Bi5 -0.01229 -0.02461 -0.01157
Bi6 0.00231 0.00262 0.00539

Cd1 moved by 0.00293 0.00094 -0.01468; energy -142766.886610
O1 0.00675 0.00651 -0.01250
O2 -0.00206 -0.00056 -0.01286
O3 -0.00248 0.00504 -0.00783
O4 0.00020 -0.00250 -0.00072
O5 -0.00004 -0.00041 0.00594
O6 -0.00117 -0.00040 -0.02137
O7 0.00949 0.00993 -0.01760
O8 -0.00134 -0.00237 0.00049
O9 -0.00127 -0.00537 0.00573
O10 0.00071 -0.00142 -0.00084
O11 -0.00140 0.00290 0.00412
O12 0.00132 0.00235 0.00061
O13 0.02198 -0.00383 -0.02645
O14 0.00036 0.00467 0.00360
O15 -0.01247 0.00394 -0.02379
O16 0.00255 -0.00443 -0.00890
O17 0.00194 -0.00453 -0.00408
O18 0.00069 0.00161 0.00128
F1 0.00036 -0.00128 0.00463
F2 0.00057 -0.00016 0.00438
F3 -0.00184 -0.00174 0.00109
F4 0.00007 0.00098 0.00055
F5 -0.00366 -0.00388 0.00174
F6 0.00103 -0.00073 0.00583
Cd1 -0.02757 -0.02745 0.09535
Cd2 -0.00035 0.01085 -0.01144
Cd3 -0.00155 -0.00052 -0.00791
Cd4 0.00025 0.00085 -0.01624
Cd5 0.00034 0.00090 -0.00714
Pb1 -0.00410 -0.01700 0.00211
Bi1 0.00168 0.01387 0.00840
Bi2 -0.00524 0.00517 0.01493
Bi3 0.00291 -0.01913 0.01608
Bi4 0.00019 0.00388 -0.00897
Bi5 0.01103 0.02693 0.01129
Bi6 0.00214 -0.00268 0.00040

Cd2 moved by 0.01500 0.00001 0.00000; energy -142766.885528
O1 0.00527 0.00008 0.00194
O2 -0.00188 -0.00076 -0.00141
O3 -0.00005 -0.00013 -0.00311
O4 0.01410 -0.01745 -0.01103
O5 0.01652 -0.00198 0.03741
O6 -0.00140 0.00004 0.00415
O7 0.00097 -0.00100 -0.00179
O8 -0.00093 -0.00198 0.00010
O9 0.08309 -0.01508 -0.02825
O10 0.00080 -0.00229 -0.00026
O11 -0.00099 0.00037 -0.00242
O12 0.00090 0.00199 0.00092
O13 -0.00425 0.00395 -0.00294
O14 0.00059 0.00107 -0.00058
O15 -0.00126 -0.00028 -0.00202
O16 0.00905 0.01389 -0.00835
O17 0.00099 -0.00065 -0.00192
O18 0.00064 0.00215 0.00073
F1 0.00038 -0.00107 0.00188
F2 -0.00030 -0.00082 -0.00123
F3 -0.00313 -0.00052 0.00218
F4 -0.00060 0.00021 -0.00050
F5 -0.00079 -0.00061 -0.00005
F6 -0.00151 -0.00151 0.00123
Cd1 -0.00446 -0.00173 0.00067
Cd2 -0.24678 0.01064 0.00082
Cd3 0.01067 0.00241 -0.00039
Cd4 0.00038 0.00041 -0.00032
Cd5 -0.00339 0.00122 0.00217
Pb1 0.00251 -0.00110 0.00046
Bi1 -0.00122 0.00152 0.00205
Bi2 -0.00716 0.00129 0.00080
Bi3 0.00789 0.00622 0.00121
Bi4 0.04601 -0.00009 -0.00260
Bi5 0.07695 0.00235 0.00735
Bi6 0.00238 -0.00071 0.00303

Cd2 moved by -0.01500 -0.00001 0.00000; energy -142766.885549
O1 -0.00528 -0.00012 0.00154
O2 -0.00001 -0.00061 -0.00158
O3 -0.00017 0.00061 -0.00097
O4 -0.01457 0.01837 0.01407
O5 -0.01615 0.00182 -0.03852
O6 0.00097 -0.00042 -0.00269
O7 0.00164 0.00218 -0.00211
O8 -0.00081 -0.00192 -0.00004
O9 -0.07689 0.01197 0.02456
O10 0.00040 -0.00125 -0.00068
O11 0.00013 -0.00065 0.00057
O12 0.00097 0.00202 0.00089
O13 0.00617 -0.00454 0.00198
O14 0.00018 0.00093 -0.00100
O15 0.00006 0.00007 0.00020
O16 -0.00833 -0.01758 0.00961
O17 0.00067 -0.00207 -0.00138
O18 0.00085 0.00206 0.00138
F1 0.00010 -0.00058 -0.00108
F2 0.00018 0.00115 0.00109
F3 0.00048 -0.00063 -0.00038
F4 0.00079 0.00036 -0.00004
F5 -0.00065 -0.00069 -0.00002
F6 0.00108 0.00026 0.00050
Cd1 0.00339 0.00086 0.00114
Cd2 0.24141 -0.00742 -0.00001
Cd3 -0.01365 -0.00238 -0.00007
Cd4 -0.00040 -0.00002 -0.00084
Cd5 0.00398 0.00003 -0.00164
Pb1 -0.00073 -0.00047 -0.00089
Bi1 -0.00215 0.00180 0.00121
Bi2 0.00800 -0.00450 -0.00219
Bi3 -0.00873 -0.00118 0.00276
Bi4 -0.04651 0.00260 -0.00187
Bi5 -0.07847 -0.00063 -0.00635
Bi6 0.00207 0.00062 0.00277

Cd2 moved by -0.00074 0.01498 0.00000; energy -142766.886947
O1 0.00192 0.00760 0.00025
O2 -0.00400 -0.00410 -0.00015
O3 -0.00179 0.00101 -0.00335
O4 -0.00848 0.02220 0.00516
O5 -0.00495 0.00974 -0.00745
O6 -0.00113 0.00394 0.00291
O7 0.00046 -0.00263 0.00004
O8 -0.00077 -0.00194 0.00008
O9 -0.01264 0.01116 0.00208
O10 -0.00040 -0.00283 0.00242
O11 -0.00043 0.00025 -0.00040
O12 0.00079 0.00203 0.00097
O13 0.00084 -0.00500 0.00390
O14 0.00054 0.00141 -0.00005
O15 -0.00045 0.00051 -0.00003
O16 0.00426 0.01881 -0.00484
O17 0.00145 -0.00142 -0.00155
O18 0.00077 0.00596 -0.00062
F1 0.00037 0.00006 -0.00066
F2 0.00001 0.00099 0.00020
F3 -0.00784 0.00347 0.00263
F4 -0.00044 -0.00234 -0.00072
F5 -0.00070 -0.00086 0.00020
F6 0.00019 0.00006 0.00418
Cd1 -0.00173 -0.00087 -0.00864
Cd2 0.02233 -0.05685 0.00953
Cd3 -0.00013 -0.00091 0.00613
Cd4 -0.00012 -0.00031 -0.00082
Cd5 0.00064 -0.00198 -0.00122
Pb1 0.00205 -0.00198 -0.00142
Bi1 -0.00110 0.00293 0.00046
Bi2 0.00156 0.00336 0.01484
Bi3 0.00522 0.02470 0.00115
Bi4 -0.00111 -0.00106 -0.01927
Bi5 0.00288 -0.03537 -0.00750
Bi6 0.00192 0.00028 0.00149

Cd2 moved by 0.00074 -0.01498 0.00000; energy -142766.886900
O1 -0.00199 -0.00767 0.00296
O2 0.00213 0.00273 -0.00286
O3 0.00155 -0.00052 -0.00074
O4 0.00857 -0.02213 -0.00261
O5 0.00601 -0.01027 0.00841
O6 0.00071 -0.00435 -0.00143
O7 0.00215 0.00382 -0.00397
O8 -0.00098 -0.00195 -0.00002
O9 0.01018 -0.01297 -0.00326
O10 0.00162 -0.00076 -0.00347
O11 -0.00044 -0.00052 -0.00147
O12 0.00109 0.00199 0.00083
O13 0.00105 0.00433 -0.00487
O14 0.00023 0.00059 -0.00153
O15 -0.00075 -0.00073 -0.00179
O16 -0.00425 -0.02290 0.00637
O17 0.00021 -0.00129 -0.00176
O18 0.00072 -0.00188 0.00277
F1 0.00011 -0.00173 0.00144
F2 -0.00012 -0.00068 -0.00036
F3 0.00542 -0.00386 -0.00069
F4 0.00062 0.00292 0.00021
F5 -0.00075 -0.00045 -0.00028
F6 -0.00066 -0.00127 -0.00249
Cd1 0.00067 0.00003 0.01057
Cd2 -0.01967 0.05995 -0.01202
Cd3 -0.00289 0.00116 -0.00647
Cd4 0.00010 0.00071 -0.00034
Cd5 -0.00005 0.00323 0.00179
Pb1 -0.00027 0.00040 0.00099
Bi1 -0.00227 0.00039 0.00282
Bi2 -0.00072 -0.00664 -0.01605
Bi3 -0.00604 -0.01966 0.00289
Bi4 0.00072 0.00267 0.01508
Bi5 -0.00452 0.03775 0.00694
Bi6 0.00252 -0.00038 0.00433

Cd2 moved by -0.00293 -0.00094 0.01468; energy -142766.886365
O1 -0.00131 0.00068 0.01363
O2 -0.00232 -0.00225 -0.00366
O3 0.00003 0.00052 -0.00986
O4 -0.00723 0.00728 0.02215
O5 0.01868 -0.00025 0.04351
O6 -0.00004 -0.00098 -0.00606
O7 0.00309 0.00137 -0.00314
O8 -0.00033 -0.00147 -0.00043
O9 -0.03655 0.00281 0.02562
O10 0.00052 0.00016 -0.00034
O11 -0.00170 0.00169 -0.00726
O12 0.00037 0.00156 0.00125
O13 0.00050 0.00399 0.00181
O14 -0.00014 0.00202 -0.00564
O15 -0.00092 0.00037 -0.00565
O16 -0.00754 -0.01814 0.01703
O17 0.00008 -0.00075 -0.00567
O18 0.00051 0.00095 0.00161
F1 0.00108 -0.00171 -0.00412
F2 -0.00058 -0.00137 -0.00519
F3 -0.00378 0.00140 0.01219
F4 0.00011 0.00050 0.00374
F5 -0.00190 -0.00115 -0.00230
F6 0.00437 0.00301 -0.00281
Cd1 0.00008 -0.00875 0.01207
Cd2 0.04906 0.01432 -0.12554
Cd3 0.00270 0.00984 0.00071
Cd4 -0.00015 -0.00005 0.00646
Cd5 -0.00071 0.00017 0.01797
Pb1 0.00040 -0.00056 0.01174
Bi1 -0.00048 0.00150 0.00711
Bi2 -0.00100 0.01370 0.01395
Bi3 -0.00400 -0.00535 -0.00383
Bi4 0.00250 -0.01834 -0.02319
Bi5 -0.01553 -0.00411 -0.01064
Bi6 0.00214 -0.00257 0.01268

Cd2 moved by 0.00293 0.00094 -0.01468; energy -142766.886383
O1 0.00177 -0.00061 -0.00922
O2 0.00041 0.00085 0.00073
O3 -0.00024 -0.00006 0.00578
O4 0.00760 -0.00720 -0.02001
O5 -0.01997 0.00011 -0.04520
O6 -0.00037 0.00059 0.00755
O7 -0.00046 -0.00020 -0.00071
O8 -0.00142 -0.00242 0.00050
O9 0.03558 -0.00508 -0.02651
O10 0.00068 -0.00374 -0.00061
O11 0.00085 -0.00198 0.00543
O12 0.00151 0.00246 0.00055
O13 0.00136 -0.00459 -0.00266
O14 0.00090 -0.00003 0.00407
O15 -0.00028 -0.00057 0.00384
O16 0.00787 0.01421 -0.01604
O17 0.00159 -0.00199 0.00237
O18 0.00098 0.00328 0.00051
F1 -0.00063 0.00008 0.00492
F2 0.00048 0.00172 0.00505
F3 0.00098 -0.00288 -0.01043
F4 0.00009 0.00008 -0.00428
F5 0.00046 -0.00015 0.00224
F6 -0.00494 -0.00431 0.00447
Cd1 -0.00114 0.00767 -0.01007
Cd2 -0.04586 -0.01051 0.12479
Cd3 -0.00574 -0.00977 -0.00094
Cd4 0.00013 0.00044 -0.00763
Cd5 0.00128 0.00108 -0.01771
Pb1 0.00138 -0.00101 -0.01218
Bi1 -0.00290 0.00183 -0.00389
Bi2 0.00181 -0.01661 -0.01516
Bi3 0.00316 0.01041 0.00768
Bi4 -0.00289 0.02032 0.01957
Bi5 0.01363 0.00613 0.01000
Bi6 0.00230 0.00250 -0.00688

Cd3 moved by 0.01500 0.00001 0.00000; energy -142766.886636
O1 -0.00162 0.00065 0.00321
O2 -0.00069 -0.00078 -0.00158
O3 0.00023 0.00001 -0.00168
O4 0.00409 0.00104 -0.00057
O5 0.02413 0.02038 -0.00095
O6 -0.00016 -0.00048 -0.00026
O7 0.00125 0.00096 -0.00206
O8 -0.00157 -0.00231 0.00065
O9 0.01066 -0.00575 -0.00614
O10 0.00264 -0.00200 -0.00087
O11 0.00108 -0.00114 0.00096
O12 0.00209 0.00233 0.00012
O13 0.00173 -0.00123 0.00117
O14 -0.00075 0.00327 -0.00263
O15 -0.00047 -0.00014 -0.00002
O16 0.00272 -0.00195 -0.00414
O17 0.00059 -0.00110 -0.00166
O18 0.00233 0.00136 0.00151
F1 0.03335 -0.00071 0.02804
F2 0.01363 -0.00549 -0.01345
F3 -0.00005 0.00058 -0.00114
F4 0.00160 0.01364 -0.00580
F5 -0.00071 -0.00148 -0.00116
F6 -0.00091 0.00193 0.00150
Cd1 0.00013 -0.00038 0.00109
Cd2 0.01245 0.00370 0.00660
Cd3 -0.09600 -0.03048 0.00097
Cd4 -0.00931 0.00002 0.00435
Cd5 0.02160 0.00362 -0.00849
Pb1 0.00171 -0.00069 -0.00029
Bi1 -0.00088 0.00155 0.00142
Bi2 0.00062 -0.00226 -0.00070
Bi3 -0.00278 0.00292 0.00219
Bi4 -0.01602 -0.00137 0.00419
Bi5 -0.00761 0.00211 -0.00749
Bi6 0.00092 -0.00031 0.00305

Cd3 moved by -0.01500 -0.00001 0.00000; energy -142766.886679
O1 0.00149 -0.00073 -0.00006
O2 -0.00119 -0.00061 -0.00140
O3 -0.00045 0.00045 -0.00240
O4 -0.00297 -0.00152 0.00258
O5 -0.02243 -0.01915 0.00189
O6 -0.00029 0.00009 0.00175
O7 0.00137 0.00022 -0.00182
O8 -0.00020 -0.00159 -0.00057
O9 -0.01279 0.00415 0.00539
O10 -0.00129 -0.00162 -0.00005
O11 -0.00192 0.00085 -0.00279
O12 -0.00019 0.00170 0.00167
O13 0.00018 0.00061 -0.00210
O14 0.00152 -0.00129 0.00107
O15 -0.00073 -0.00006 -0.00180
O16 -0.00149 -0.00073 0.00476
O17 0.00107 -0.00163 -0.00163
O18 -0.00082 0.00282 0.00062
F1 -0.03494 -0.00056 -0.02985
F2 -0.01350 0.00571 0.01237
F3 -0.00281 -0.00200 0.00291
F4 -0.00106 -0.01228 0.00499
F5 -0.00073 0.00018 0.00110
F6 0.00040 -0.00321 0.00016
Cd1 -0.00121 -0.00052 0.00075
Cd2 -0.01187 -0.00026 -0.00715
Cd3 0.09360 0.02722 0.00196
Cd4 0.00934 0.00036 -0.00550
Cd5 -0.02098 -0.00216 0.00875
Pb1 0.00007 -0.00088 -0.00015
Bi1 -0.00249 0.00177 0.00183
Bi2 0.00018 -0.00091 -0.00065
Bi3 0.00192 0.00215 0.00169
Bi4 0.01554 0.00324 -0.00816
Bi5 0.00613 -0.00003 0.00702
Bi6 0.00353 0.00024 0.00275

Cd3 moved by -0.00074 0.01498 0.00000; energy -142766.885788
O1 0.00159 -0.00055 -0.00208
O2 -0.00413 -0.00279 0.00017
O3 -0.00015 -0.00046 -0.00225
O4 -0.00032 -0.00320 -0.00313
O5 0.03735 0.04685 0.00369
O6 -0.00024 0.00024 0.00004
O7 0.00318 0.00158 0.00158
O8 -0.00003 -0.00172 -0.00021
O9 -0.01572 0.01560 0.01012
O10 -0.00022 -0.00573 0.00324
O11 0.00020 -0.00161 0.00245
O12 -0.00014 0.00171 0.00146
O13 0.00084 0.00441 0.00043
O14 -0.00002 0.00025 0.00009
O15 -0.00038 0.00114 -0.00101
O16 0.00078 0.00640 0.00003
O17 0.00098 -0.00252 -0.00185
O18 0.00047 0.00825 -0.00340
F1 -0.00851 0.00327 -0.00499
F2 -0.00081 0.00822 0.00096
F3 0.00012 -0.00674 -0.00129
F4 0.01076 0.08875 -0.02945
F5 -0.00079 -0.00049 -0.00033
F6 -0.00074 -0.00605 0.00250
Cd1 -0.00080 -0.00212 0.00134
Cd2 0.00210 0.00062 0.00976
Cd3 -0.02630 -0.21182 0.01853
Cd4 0.00148 -0.00383 -0.00267
Cd5 0.00584 -0.00064 -0.01255
Pb1 0.00123 -0.00071 -0.00093
Bi1 -0.00119 0.00241 0.00215
Bi2 0.00111 0.00204 0.00155
Bi3 -0.00051 0.00423 -0.01955
Bi4 -0.01069 0.05630 0.00794
Bi5 0.00209 -0.00592 0.01524
Bi6 0.00155 0.00467 0.00235

Cd3 moved by 0.00074 -0.01498 0.00000; energy -142766.885767
O1 -0.00173 0.00048 0.00523
O2 0.00226 0.00140 -0.00319
O3 -0.00007 0.00093 -0.00183
O4 0.00144 0.00278 0.00509
O5 -0.03361 -0.04395 -0.00247
O6 -0.00021 -0.00062 0.00144
O7 -0.00057 -0.00041 -0.00551
O8 -0.00174 -0.00218 0.00029
O9 0.01293 -0.01687 -0.01013
O10 0.00146 0.00227 -0.00423
O11 -0.00106 0.00136 -0.00425
O12 0.00203 0.00232 0.00034
O13 0.00109 -0.00504 -0.00135
O14 0.00079 0.00179 -0.00168
O15 -0.00081 -0.00133 -0.00082
O16 0.00040 -0.00907 0.00060
O17 0.00068 -0.00020 -0.00144
O18 0.00103 -0.00414 0.00558
F1 0.00930 -0.00505 0.00606
F2 0.00063 -0.00774 -0.00098
F3 -0.00294 0.00531 0.00303
F4 -0.01148 -0.09633 0.03296
F5 -0.00067 -0.00084 0.00024
F6 0.00027 0.00479 -0.00081
Cd1 -0.00028 0.00123 0.00051
Cd2 -0.00150 0.00265 -0.01041
Cd3 0.02187 0.21543 -0.02554
Cd4 -0.00149 0.00416 0.00166
Cd5 -0.00515 0.00173 0.01292
Pb1 0.00057 -0.00088 0.00051
Bi1 -0.00217 0.00093 0.00113
Bi2 -0.00032 -0.00521 -0.00289
Bi3 -0.00035 0.00082 0.02365
Bi4 0.01013 -0.05367 -0.01157
Bi5 -0.00359 0.00797 -0.01561
Bi6 0.00288 -0.00477 0.00340

Cd3 moved by -0.00293 -0.00094 0.01468; energy -142766.886333
O1 0.00183 -0.00275 -0.00442
O2 -0.00013 0.00011 -0.00916
O3 -0.00110 0.00198 -0.00963
O4 -0.00268 -0.00374 0.00079
O5 -0.01024 -0.00205 0.01605
O6 0.00068 -0.00161 -0.00734
O7 0.00191 0.00130 -0.01085
O8 -0.00003 -0.00163 -0.00022
O9 -0.01415 0.00943 0.01728
O10 0.00087 0.00075 -0.00205
O11 -0.00052 0.00590 -0.00556
O12 -0.00041 0.00210 0.00152
O13 0.00220 0.00104 -0.00658
O14 -0.00051 0.00514 -0.00631
O15 -0.00015 0.00054 -0.00822
O16 -0.00233 -0.00229 -0.01017
O17 0.00008 -0.00034 -0.00625
O18 0.00059 -0.00150 0.00267
F1 0.02577 0.00038 0.02948
F2 -0.01745 0.01138 0.03094
F3 -0.00165 -0.00269 0.00062
F4 -0.00501 -0.04562 0.01774
F5 -0.00416 -0.00315 -0.00537
F6 0.00249 0.00218 0.00728
Cd1 0.00047 -0.00066 0.00882
Cd2 -0.00242 0.00752 -0.00122
Cd3 0.01854 0.04099 -0.13433
Cd4 0.00487 -0.00722 0.02591
Cd5 -0.00740 -0.02183 -0.00111
Pb1 -0.00001 -0.00245 0.01213
Bi1 -0.00011 0.00263 0.01359
Bi2 0.00035 0.00022 0.00797
Bi3 -0.00008 -0.00762 0.02051
Bi4 0.00665 0.00581 -0.01805
Bi5 -0.00002 0.01034 0.02568
Bi6 0.00325 -0.00255 0.00779

Cd3 moved by 0.00293 0.00094 -0.01468; energy -142766.886311
O1 -0.00197 0.00266 0.00758
O2 -0.00174 -0.00149 0.00619
O3 0.00090 -0.00153 0.00556
O4 0.00379 0.00324 0.00129
O5 0.01102 0.00145 -0.01509
O6 -0.00113 0.00121 0.00883
O7 0.00071 -0.00010 0.00697
O8 -0.00174 -0.00228 0.00030
O9 0.01138 -0.01029 -0.01759
O10 0.00032 -0.00428 0.00110
O11 -0.00034 -0.00625 0.00374
O12 0.00230 0.00193 0.00028
O13 -0.00028 -0.00164 0.00562
O14 0.00128 -0.00316 0.00472
O15 -0.00106 -0.00076 0.00642
O16 0.00345 -0.00042 0.01076
O17 0.00158 -0.00238 0.00296
O18 0.00089 0.00570 -0.00057
F1 -0.02692 -0.00185 -0.02968
F2 0.01948 -0.01170 -0.03473
F3 -0.00121 0.00123 0.00121
F4 0.00527 0.04456 -0.01833
F5 0.00273 0.00186 0.00532
F6 -0.00297 -0.00342 -0.00567
Cd1 -0.00154 -0.00023 -0.00697
Cd2 0.00295 -0.00415 0.00040
Cd3 -0.02116 -0.04018 0.13781
Cd4 -0.00503 0.00772 -0.02740
Cd5 0.00824 0.02326 0.00168
Pb1 0.00182 0.00089 -0.01258
Bi1 -0.00327 0.00068 -0.01034
Bi2 0.00044 -0.00338 -0.00936
Bi3 -0.00078 0.01252 -0.01658
Bi4 -0.00707 -0.00385 0.01391
Bi5 -0.00151 -0.00803 -0.02587
Bi6 0.00117 0.00248 -0.00194

Cd4 moved by 0.01500 0.00001 0.00000; energy -142766.886365
O1 -0.00010 -0.00114 0.00265
O2 -0.00135 -0.00084 -0.00287
O3 0.00322 -0.00294 -0.00261
O4 0.00090 -0.00032 0.00103
O5 0.00036 -0.00204 -0.00181
O6 -0.00243 -0.00090 0.00000
O7 0.00040 0.00081 -0.00358
O8 -0.00149 -0.00237 0.00052
O9 -0.00079 -0.00071 0.00063
O10 0.00036 -0.00164 -0.00056
O11 0.01035 0.00658 0.00310
O12 0.00182 0.00232 0.00039
O13 0.00033 0.00012 0.00083
O14 0.01915 -0.01251 0.00037
O15 0.01478 0.00088 -0.02218
O16 0.00068 -0.00121 0.00011
O17 -0.00124 0.00273 -0.00320
O18 0.00076 0.00197 0.00112
F1 0.01522 0.00356 -0.01378
F2 0.02739 -0.01879 0.02227
F3 -0.00138 -0.00092 0.00076
F4 0.00064 0.00054 -0.00057
F5 0.00603 0.02214 0.00758
F6 0.00059 0.00096 0.00297
Cd1 -0.00477 -0.00132 -0.00020
Cd2 0.00067 0.00156 -0.00041
Cd3 -0.01087 0.00108 0.00308
Cd4 -0.13380 -0.01391 0.00249
Cd5 0.02830 0.00369 0.00049
Pb1 0.02828 0.01507 -0.00466
Bi1 0.01371 -0.00107 0.00614
Bi2 -0.00005 -0.00049 0.00025
Bi3 0.00001 0.00172 0.00266
Bi4 -0.00214 0.00135 -0.00280
Bi5 0.00010 0.00175 -0.00138
Bi6 -0.01363 -0.00566 0.00111

Cd4 moved by -0.01500 -0.00001 0.00000; energy -142766.886368
O1 -0.00002 0.00106 0.00047
O2 -0.00051 -0.00054 -0.00010
O3 -0.00346 0.00341 -0.00147
O4 0.00020 -0.00015 0.00098
O5 0.00061 0.00160 0.00257
O6 0.00200 0.00052 0.00148
O7 0.00219 0.00037 -0.00033
O8 -0.00027 -0.00153 -0.00045
O9 -0.00114 -0.00138 -0.00196
O10 0.00084 -0.00193 -0.00037
O11 -0.01093 -0.00601 -0.00479
O12 0.00007 0.00170 0.00141
O13 0.00160 -0.00073 -0.00176
O14 -0.02000 0.01627 -0.00222
O15 -0.01548 -0.00097 0.01906
O16 0.00047 -0.00146 0.00049
O17 0.00288 -0.00543 -0.00011
O18 0.00073 0.00225 0.00098
F1 -0.01508 -0.00535 0.01567
F2 -0.02618 0.01809 -0.02058
F3 -0.00146 -0.00054 0.00100
F4 -0.00044 0.00003 0.00004
F5 -0.00728 -0.02403 -0.00790
F6 -0.00110 -0.00223 -0.00131
Cd1 0.00371 0.00042 0.00212
Cd2 -0.00011 0.00173 -0.00026
Cd3 0.00779 -0.00097 -0.00342
Cd4 0.13331 0.01284 -0.00494
Cd5 -0.02768 -0.00220 0.00030
Pb1 -0.02648 -0.01633 0.00398
Bi1 -0.01699 0.00431 -0.00295
Bi2 0.00084 -0.00267 -0.00158
Bi3 -0.00087 0.00334 0.00132
Bi4 0.00162 0.00061 -0.00114
Bi5 -0.00157 0.00033 0.00102
Bi6 0.01820 0.00560 0.00469

Cd4 moved by -0.00074 0.01498 0.00000; energy -142766.886132
O1 0.00012 -0.00003 0.00251
O2 -0.00369 -0.00422 -0.00619
O3 0.00028 -0.00591 0.00496
O4 0.00074 -0.00007 0.00114
O5 0.00081 0.00288 -0.00079
O6 0.00089 -0.00019 0.00349
O7 0.00125 0.00104 -0.00784
O8 -0.00087 -0.00174 -0.00030
O9 -0.00098 -0.00026 -0.00012
O10 0.00065 -0.00177 -0.00035
O11 0.01402 0.02313 0.00646
O12 0.00066 0.00199 0.00104
O13 0.00069 0.00096 0.00027
O14 -0.02281 0.02256 -0.00176
O15 0.00291 0.01196 0.00144
O16 0.00054 0.00012 0.00060
O17 0.00094 -0.01510 0.00369
O18 0.00074 0.00214 0.00098
F1 0.00077 0.00673 -0.00364
F2 -0.01284 0.01590 -0.01131
F3 -0.00163 -0.00133 0.00068
F4 0.00013 -0.00093 0.00082
F5 0.01472 0.05152 0.01785
F6 -0.00082 -0.00209 -0.00328
Cd1 -0.00182 -0.00459 -0.00023
Cd2 0.00047 0.00115 -0.00059
Cd3 -0.00125 -0.00398 -0.00830
Cd4 -0.00560 -0.16571 -0.00092
Cd5 0.00095 -0.01171 0.01240
Pb1 0.00916 0.00729 -0.02819
Bi1 0.00916 0.01272 0.01884
Bi2 0.00109 0.00348 -0.00368
Bi3 0.00023 0.00164 0.00338
Bi4 0.00054 0.00180 0.00146
Bi5 -0.00130 -0.00040 -0.00265
Bi6 -0.00882 0.05109 -0.00194

Cd4 moved by 0.00074 -0.01498 0.00000; energy -142766.886129
O1 -0.00025 -0.00002 0.00062
O2 0.00182 0.00283 0.00325
O3 -0.00052 0.00637 -0.00894
O4 0.00037 -0.00039 0.00088
O5 0.00013 -0.00326 0.00160
O6 -0.00131 -0.00017 -0.00203
O7 0.00136 0.00013 0.00400
O8 -0.00089 -0.00217 0.00037
O9 -0.00095 -0.00181 -0.00118
O10 0.00055 -0.00180 -0.00058
O11 -0.01341 -0.02101 -0.00777
O12 0.00124 0.00204 0.00076
O13 0.00125 -0.00158 -0.00120
O14 0.02163 -0.01912 -0.00008
O15 -0.00420 -0.01216 -0.00301
O16 0.00062 -0.00281 0.00001
O17 0.00075 0.01239 -0.00694
O18 0.00076 0.00208 0.00112
F1 -0.00023 -0.00822 0.00434
F2 0.01316 -0.01542 0.01159
F3 -0.00121 -0.00012 0.00110
F4 0.00007 0.00148 -0.00132
F5 -0.01839 -0.05701 -0.02010
F6 0.00035 0.00086 0.00489
Cd1 0.00078 0.00371 0.00213
Cd2 0.00008 0.00214 -0.00011
Cd3 -0.00183 0.00413 0.00786
Cd4 0.00794 0.16556 0.00138
Cd5 -0.00031 0.01276 -0.01189
Pb1 -0.00718 -0.00898 0.02753
Bi1 -0.01260 -0.00934 -0.01570
Bi2 -0.00032 -0.00666 0.00225
Bi3 -0.00110 0.00344 0.00054
Bi4 -0.00102 0.00013 -0.00539
Bi5 -0.00017 0.00248 0.00226
Bi6 0.01303 -0.05041 0.00772

Cd4 moved by -0.00293 -0.00094 0.01468; energy -142766.886228
O1 0.00103 0.00104 -0.00399
O2 -0.00049 -0.00131 -0.00543
O3 -0.00273 0.00403 0.00080
O4 -0.00014 0.00051 -0.00569
O5 0.00109 -0.00643 -0.00654
O6 0.00243 0.00203 -0.00789
O7 -0.00075 -0.00194 -0.00757
O8 -0.00191 -0.00263 0.00069
O9 -0.00074 -0.00174 -0.00912
O10 0.00066 -0.00211 -0.00049
O11 -0.00192 -0.00146 0.01333
O12 0.00198 0.00227 0.00032
O13 0.00251 -0.00085 -0.00514
O14 0.00159 0.00036 0.01106
O15 -0.01885 0.00270 0.04053
O16 0.00083 -0.00034 -0.00493
O17 0.00274 -0.00777 0.00114
O18 0.00090 0.00245 0.00091
F1 -0.02161 -0.01298 0.03607
F2 0.02016 -0.01478 0.02339
F3 -0.00047 -0.00142 -0.00289
F4 -0.00034 0.00381 -0.00627
F5 0.00567 0.01553 0.00952
F6 -0.00176 -0.00518 0.00135
Cd1 0.00322 -0.00026 0.01743
Cd2 0.00044 0.00148 0.00678
Cd3 0.00522 -0.00181 0.02738
Cd4 0.02962 0.01295 -0.14818
Cd5 -0.00702 0.02085 -0.00312
Pb1 -0.01738 -0.02540 -0.00555
Bi1 -0.00557 0.01358 0.00292
Bi2 0.00038 -0.00167 0.00437
Bi3 -0.00014 0.00275 0.01320
Bi4 -0.00144 0.00373 0.00731
Bi5 -0.00038 -0.00109 0.01531
Bi6 0.00316 0.00113 -0.01107

Cd4 moved by 0.00293 0.00094 -0.01468; energy -142766.886248
O1 -0.00115 -0.00115 0.00711
O2 -0.00140 -0.00008 0.00238
O3 0.00250 -0.00359 -0.00496
O4 0.00124 -0.00099 0.00768
O5 -0.00016 0.00596 0.00733
O6 -0.00286 -0.00244 0.00934
O7 0.00341 0.00316 0.00361
O8 0.00014 -0.00128 -0.00061
O9 -0.00119 -0.00037 0.00775
O10 0.00054 -0.00144 -0.00044
O11 0.00104 0.00105 -0.01524
O12 -0.00008 0.00177 0.00147
O13 -0.00060 0.00025 0.00421
O14 -0.00062 0.00136 -0.01257
O15 0.02032 -0.00261 -0.04611
O16 0.00034 -0.00233 0.00551
O17 -0.00110 0.00512 -0.00451
O18 0.00060 0.00176 0.00120
F1 0.01977 0.01060 -0.03180
F2 -0.01906 0.01453 -0.02281
F3 -0.00237 -0.00005 0.00465
F4 0.00052 -0.00321 0.00573
F5 -0.00729 -0.01690 -0.00933
F6 0.00128 0.00388 0.00035
Cd1 -0.00436 -0.00065 -0.01582
Cd2 0.00011 0.00182 -0.00744
Cd3 -0.00810 0.00185 -0.02733
Cd4 -0.03161 -0.01125 0.14623
Cd5 0.00744 -0.01947 0.00344
Pb1 0.01949 0.02413 0.00527
Bi1 0.00238 -0.01032 0.00052
Bi2 0.00041 -0.00146 -0.00566
Bi3 -0.00073 0.00227 -0.00919
Bi4 0.00094 -0.00173 -0.01125
Bi5 -0.00108 0.00318 -0.01564
Bi6 0.00132 -0.00135 0.01689

Cd5 moved by 0.01500 0.00001 0.00000; energy -142766.886129
O1 0.00038 -0.00015 0.00134
O2 -0.00083 -0.00062 -0.00148
O3 -0.00416 0.00334 -0.00283
O4 -0.00156 0.00131 0.00049
O5 0.02129 0.00017 -0.03568
O6 0.00003 0.00001 0.00259
O7 0.00136 0.00052 -0.00183
O8 -0.00107 -0.00202 0.00008
O9 -0.00292 -0.00123 -0.00372
O10 0.00081 -0.00210 -0.00040
O11 0.01673 -0.00824 0.01273
O12 0.00082 0.00190 0.00091
O13 0.00097 -0.00016 -0.00076
O14 0.01528 -0.00003 -0.01299
O15 -0.00056 -0.00199 -0.00351
O16 -0.00008 -0.00182 0.00152
O17 0.00203 -0.00346 -0.00190
O18 0.00074 0.00220 0.00106
F1 0.02428 -0.02766 0.00467
F2 0.00770 0.01849 0.00269
F3 -0.00235 -0.00032 0.00166
F4 -0.00066 0.00037 -0.00081
F5 -0.00077 0.00028 0.00125
F6 0.01730 0.01689 0.00752
Cd1 0.00010 -0.00067 0.00100
Cd2 -0.00342 0.00182 -0.00212
Cd3 0.01979 0.00651 -0.00338
Cd4 0.02798 0.00208 -0.00243
Cd5 -0.16596 -0.01125 0.02724
Pb1 -0.01202 -0.00034 0.00652
Bi1 -0.00333 0.00194 0.00130
Bi2 0.00055 -0.00101 -0.00042
Bi3 -0.00027 0.00258 0.00228
Bi4 0.01873 -0.00492 0.00518
Bi5 -0.00049 0.00063 -0.00017
Bi6 0.02362 0.00701 -0.00770

Cd5 moved by -0.01500 -0.00001 0.00000; energy -142766.886129
O1 -0.00051 0.00006 0.00180
O2 -0.00104 -0.00076 -0.00151
O3 0.00395 -0.00286 -0.00124
O4 0.00265 -0.00177 0.00154
O5 -0.02071 -0.00044 0.03831
O6 -0.00048 -0.00040 -0.00111
O7 0.00125 0.00066 -0.00206
O8 -0.00067 -0.00187 -0.00003
O9 0.00095 -0.00088 0.00235
O10 0.00039 -0.00146 -0.00054
O11 -0.01902 0.00898 -0.01613
O12 0.00105 0.00210 0.00091
O13 0.00096 -0.00045 -0.00016
O14 -0.01408 0.00228 0.01031
O15 -0.00066 0.00179 0.00173
O16 0.00123 -0.00086 -0.00091
O17 -0.00036 0.00076 -0.00139
O18 0.00075 0.00202 0.00104
F1 -0.02168 0.02372 -0.00350
F2 -0.00827 -0.01933 -0.00303
F3 -0.00049 -0.00114 0.00012
F4 0.00085 0.00022 0.00028
F5 -0.00066 -0.00157 -0.00131
F6 -0.01627 -0.01654 -0.00498
Cd1 -0.00118 -0.00022 0.00084
Cd2 0.00394 0.00149 0.00137
Cd3 -0.02279 -0.00659 0.00328
Cd4 -0.02799 -0.00192 0.00089
Cd5 0.16460 0.01316 -0.02677
Pb1 0.01392 -0.00125 -0.00692
Bi1 -0.00005 0.00138 0.00195
Bi2 0.00024 -0.00215 -0.00095
Bi3 -0.00059 0.00247 0.00168
Bi4 -0.01909 0.00689 -0.00897
Bi5 -0.00096 0.00146 -0.00021
Bi6 -0.01919 -0.00695 0.01326

Cd5 moved by -0.00074 0.01498 0.00000; energy -142766.886571
O1 -0.00030 0.00063 0.00227
O2 -0.00233 -0.00219 -0.00202
O3 -0.00034 -0.00109 0.00302
O4 0.00038 0.00181 -0.00147
O5 -0.00101 0.01120 0.00727
O6 -0.00003 0.00030 0.00135
O7 0.00176 0.00059 -0.00228
O8 -0.00183 -0.00195 0.00096
O9 -0.00001 0.00217 0.00093
O10 0.00041 -0.00073 -0.00092
O11 -0.01083 0.01408 -0.00887
O12 0.00195 0.00435 0.00018
O13 0.00106 0.00018 0.00009
O14 0.00245 0.01096 -0.00338
O15 0.00015 0.00414 -0.00157
O16 0.00050 -0.00019 0.00098
O17 0.00134 -0.00429 0.00078
O18 0.00065 0.00136 0.00142
F1 -0.02144 0.02740 -0.00208
F2 0.01102 0.03160 0.00243
F3 -0.00144 -0.00127 0.00054
F4 0.00041 -0.00413 0.00315
F5 -0.00206 -0.00443 -0.00342
F6 0.01226 0.01644 0.00470
Cd1 -0.00052 -0.00118 0.00060
Cd2 0.00103 -0.00093 -0.00081
Cd3 0.00030 -0.00125 -0.02241
Cd4 0.00155 -0.01190 0.01984
Cd5 -0.00434 -0.10673 0.00879
Pb1 0.00143 -0.00476 -0.01205
Bi1 -0.00104 0.00630 0.00568
Bi2 0.00070 -0.00033 -0.00277
Bi3 -0.00040 0.00335 -0.00037
Bi4 0.00436 -0.00015 0.01260
Bi5 -0.00159 -0.00097 -0.00186
Bi6 0.00582 0.01164 -0.01138

Cd5 moved by 0.00074 -0.01498 0.00000; energy -142766.886537
O1 0.00017 -0.00071 0.00086
O2 0.00046 0.00082 -0.00095
O3 0.00012 0.00158 -0.00710
O4 0.00072 -0.00226 0.00351
O5 0.00212 -0.01171 -0.00686
O6 -0.00043 -0.00069 0.00013
O7 0.00084 0.00058 -0.00160
O8 0.00002 -0.00198 -0.00085
O9 -0.00193 -0.00427 -0.00223
O10 0.00080 -0.00282 -0.00002
O11 0.00952 -0.01433 0.00670
O12 0.00000 -0.00025 0.00158
O13 0.00087 -0.00080 -0.00102
O14 -0.00165 -0.00899 0.00178
O15 -0.00136 -0.00438 -0.00024
O16 0.00066 -0.00252 -0.00037
O17 0.00031 0.00163 -0.00407
O18 0.00085 0.00285 0.00068
F1 0.02401 -0.03039 0.00315
F2 -0.01283 -0.03360 -0.00299
F3 -0.00142 -0.00017 0.00124
F4 -0.00022 0.00472 -0.00371
F5 0.00062 0.00314 0.00339
F6 -0.01171 -0.01714 -0.00257
Cd1 -0.00056 0.00029 0.00125
Cd2 -0.00051 0.00424 0.00005
Cd3 -0.00337 0.00148 0.02226
Cd4 -0.00161 0.01247 -0.02110
Cd5 0.00374 0.11110 -0.00790
Pb1 0.00045 0.00309 0.01170
Bi1 -0.00233 -0.00299 -0.00248
Bi2 0.00008 -0.00285 0.00141
Bi3 -0.00046 0.00171 0.00434
Bi4 -0.00478 0.00197 -0.01654
Bi5 0.00013 0.00308 0.00146
Bi6 -0.00132 -0.01186 0.01704

Cd5 moved by -0.00293 -0.00094 0.01468; energy -142766.885972
O1 0.00171 -0.00137 -0.00547
O2 -0.00058 -0.00019 -0.00805
O3 -0.00138 0.00378 -0.01087
O4 0.00051 -0.00093 -0.00904
O5 -0.03612 0.00123 0.07596
O6 0.00020 -0.00060 -0.01003
O7 0.00138 0.00064 -0.00910
O8 -0.00124 -0.00282 0.00084
O9 -0.00037 0.00029 -0.01079
O10 0.00038 -0.00267 0.00038
O11 0.01033 -0.00573 0.01573
O12 0.00138 0.00274 0.00041
O13 0.00221 0.00012 -0.00453
O14 -0.01644 0.00104 0.02952
O15 -0.00211 -0.00202 -0.00774
O16 0.00183 0.00167 -0.00674
O17 -0.00027 0.00448 -0.00791
O18 0.00093 0.00317 0.00016
F1 -0.00037 0.00035 0.00966
F2 -0.00194 -0.00334 0.00969
F3 0.00123 -0.00297 -0.00581
F4 0.00029 -0.00049 -0.00154
F5 -0.00183 -0.00060 -0.00129
F6 0.00402 0.00166 0.01221
Cd1 0.00032 -0.00041 0.00850
Cd2 0.00284 0.00040 0.01827
Cd3 -0.01441 -0.01415 -0.00207
Cd4 -0.00550 0.01241 -0.00395
Cd5 0.06142 0.01813 -0.17740
Pb1 0.00999 -0.00918 0.03603
Bi1 -0.00033 0.00083 0.00929
Bi2 0.00050 -0.00044 0.01197
Bi3 -0.00049 0.00139 0.01324
Bi4 -0.01385 0.01600 0.00906
Bi5 -0.00028 -0.00124 0.01866
Bi6 -0.00396 -0.02115 0.00268

Cd5 moved by 0.00293 0.00094 -0.01468; energy -142766.885980
O1 -0.00184 0.00128 0.00859
O2 -0.00129 -0.00119 0.00505
O3 0.00117 -0.00330 0.00672
O4 0.00061 0.00044 0.01108
O5 0.03313 -0.00096 -0.06910
O6 -0.00065 0.00021 0.01154
O7 0.00124 0.00055 0.00518
O8 -0.00052 -0.00109 -0.00077
O9 -0.00162 -0.00240 0.00946
O10 0.00081 -0.00088 -0.00131
O11 -0.01203 0.00588 -0.01793
O12 0.00051 0.00128 0.00139
O13 -0.00028 -0.00073 0.00361
O14 0.01928 0.00163 -0.03427
O15 0.00093 0.00180 0.00592
O16 -0.00066 -0.00434 0.00732
O17 0.00192 -0.00721 0.00459
O18 0.00056 0.00105 0.00193
F1 0.00058 -0.00170 -0.00892
F2 0.00191 0.00389 -0.00986
F3 -0.00407 0.00150 0.00757
F4 -0.00009 0.00106 0.00104
F5 0.00038 -0.00070 0.00120
F6 -0.00448 -0.00296 -0.01070
Cd1 -0.00139 -0.00050 -0.00665
Cd2 -0.00227 0.00290 -0.01872
Cd3 0.01115 0.01407 0.00163
Cd4 0.00565 -0.01213 0.00296
Cd5 -0.05769 -0.01925 0.17588
Pb1 -0.00844 0.00782 -0.03703
Bi1 -0.00304 0.00248 -0.00600
Bi2 0.00029 -0.00270 -0.01330
Bi3 -0.00037 0.00364 -0.00928
Bi4 0.01321 -0.01394 -0.01308
Bi5 -0.00120 0.00332 -0.01903
Bi6 0.00860 0.02122 0.00322

Pb1 moved by 0.01500 0.00001 0.00000; energy -142766.885236
O1 0.00321 -0.00273 -0.00849
O2 0.00212 0.00142 -0.00506
O3 0.02262 -0.01616 0.00368
O4 -0.00208 -0.00524 0.00474
O5 0.00049 -0.00042 0.00348
O6 0.04077 -0.00825 -0.02994
O7 0.00049 0.00190 -0.00179
O8 -0.00167 -0.00232 0.00036
O9 -0.00047 -0.00140 -0.00191
O10 0.00062 -0.00162 -0.00055
O11 0.01536 0.00079 -0.01835
O12 0.00129 0.00255 0.00048
O13 0.00389 0.00165 -0.00174
O14 0.03791 -0.02005 0.02429
O15 0.04131 0.04806 0.00983
O16 -0.00131 0.00274 0.00558
O17 0.03525 0.03225 -0.00130
O18 0.00072 0.00201 0.00120
F1 -0.00185 0.00169 -0.00209
F2 0.00105 -0.00087 0.00207
F3 -0.00067 -0.00046 -0.00015
F4 0.00003 0.00049 -0.00022
F5 -0.00273 -0.00212 0.00065
F6 -0.00230 -0.00330 0.00080
Cd1 0.01684 0.00114 0.00954
Cd2 0.00189 0.00289 -0.00045
Cd3 -0.00069 0.00042 -0.00091
Cd4 0.02738 0.00956 -0.01322
Cd5 -0.01271 0.00048 0.00703
Pb1 -0.28541 -0.07188 0.01825
Bi1 -0.02267 0.01450 -0.00073
Bi2 0.02782 -0.00088 0.02075
Bi3 -0.00227 -0.00126 0.00376
Bi4 -0.00080 0.00033 -0.00418
Bi5 -0.02098 0.00056 -0.01667
Bi6 0.07755 0.01356 -0.00879

Pb1 moved by -0.01500 -0.00001 0.00000; energy -142766.885213
O1 -0.00337 0.00268 0.01172
O2 -0.00406 -0.00287 0.00208
O3 -0.02602 0.01927 -0.00825
O4 0.00321 0.00480 -0.00272
O5 0.00045 0.00000 -0.00268
O6 -0.03998 0.00740 0.02915
O7 0.00213 -0.00072 -0.00216
O8 -0.00010 -0.00160 -0.00029
O9 -0.00147 -0.00068 0.00059
O10 0.00058 -0.00195 -0.00038
O11 -0.01675 -0.00094 0.01791
O12 0.00062 0.00148 0.00131
O13 -0.00197 -0.00226 0.00081
O14 -0.03353 0.02104 -0.02277
O15 -0.04296 -0.05079 -0.01212
O16 0.00248 -0.00544 -0.00500
O17 -0.03307 -0.03285 -0.00197
O18 0.00078 0.00222 0.00090
F1 0.00231 -0.00332 0.00286
F2 -0.00115 0.00121 -0.00221
F3 -0.00218 -0.00101 0.00192
F4 0.00016 0.00008 -0.00031
F5 0.00131 0.00087 -0.00068
F6 0.00179 0.00204 0.00085
Cd1 -0.01791 -0.00221 -0.00782
Cd2 -0.00134 0.00041 -0.00025
Cd3 -0.00233 -0.00032 0.00060
Cd4 -0.02739 -0.00950 0.01230
Cd5 0.01323 0.00077 -0.00657
Pb1 0.28630 0.06877 -0.02087
Bi1 0.01932 -0.01117 0.00405
Bi2 -0.02720 -0.00197 -0.02247
Bi3 0.00141 0.00632 0.00021
Bi4 0.00031 0.00164 0.00022
Bi5 0.01952 0.00151 0.01639
Bi6 -0.07312 -0.01288 0.01557

Pb1 moved by -0.00074 0.01498 0.00000; energy -142766.884934
O1 -0.00430 0.01182 0.00276
O2 -0.00264 -0.00978 0.00245
O3 -0.02778 0.03389 -0.00645
O4 0.00312 0.00403 0.00083
O5 0.00015 0.00098 0.00067
O6 -0.00967 0.01655 0.00535
O7 -0.00413 -0.00932 0.00144
O8 -0.00109 -0.00176 0.00041
O9 -0.00081 0.00004 -0.00023
O10 0.00061 -0.00176 -0.00046
O11 -0.00602 0.02719 0.00140
O12 0.00125 0.00217 0.00061
O13 0.00307 -0.00288 -0.00537
O14 -0.00624 0.03332 -0.00482
O15 0.05240 0.10504 0.01848
O16 0.00086 -0.00329 -0.00113
O17 0.04612 0.07115 -0.00517
O18 0.00073 0.00208 0.00103
F1 0.00054 -0.00136 0.00181
F2 0.00027 -0.00045 0.00378
F3 -0.00253 -0.00010 0.00243
F4 0.00023 -0.00044 0.00002
F5 -0.00767 -0.01238 -0.00317
F6 0.00138 0.00266 -0.00162
Cd1 0.00874 0.00361 0.01930
Cd2 -0.00012 0.00039 -0.00025
Cd3 -0.00146 0.00013 -0.00180
Cd4 0.01421 0.00868 -0.02141
Cd5 0.00139 -0.00321 -0.00898
Pb1 -0.05341 -0.32694 -0.02274
Bi1 -0.01511 0.07385 -0.00452
Bi2 -0.00244 -0.00448 -0.03341
Bi3 0.00024 0.01045 -0.00160
Bi4 0.00097 -0.00012 -0.00144
Bi5 0.00378 -0.00534 0.01426
Bi6 0.00538 -0.02436 0.04749

Pb1 moved by 0.00074 -0.01498 0.00000; energy -142766.884962
O1 0.00411 -0.01188 0.00040
O2 0.00084 0.00834 -0.00531
O3 0.02524 -0.03213 0.00193
O4 -0.00199 -0.00446 0.00116
O5 0.00080 -0.00141 0.00015
O6 0.00903 -0.01663 -0.00364
O7 0.00669 0.01051 -0.00526
O8 -0.00069 -0.00216 -0.00032
O9 -0.00112 -0.00214 -0.00109
O10 0.00059 -0.00180 -0.00046
O11 0.00524 -0.02744 -0.00371
O12 0.00066 0.00186 0.00116
O13 -0.00117 0.00223 0.00449
O14 0.00705 -0.03116 0.00319
O15 -0.05899 -0.11335 -0.02210
O16 0.00031 0.00054 0.00170
O17 -0.04028 -0.06732 0.00173
O18 0.00077 0.00215 0.00107
F1 -0.00006 -0.00031 -0.00101
F2 -0.00037 0.00075 -0.00397
F3 -0.00032 -0.00134 -0.00065
F4 -0.00004 0.00102 -0.00053
F5 0.00622 0.01115 0.00311
F6 -0.00186 -0.00389 0.00329
Cd1 -0.00992 -0.00444 -0.01758
Cd2 0.00067 0.00292 -0.00044
Cd3 -0.00157 -0.00001 0.00150
Cd4 -0.01444 -0.00821 0.02048
Cd5 -0.00079 0.00459 0.00937
Pb1 0.05895 0.32488 0.02460
Bi1 0.01188 -0.07011 0.00770
Bi2 0.00309 0.00119 0.03189
Bi3 -0.00107 -0.00536 0.00543
Bi4 -0.00146 0.00206 -0.00254
Bi5 -0.00513 0.00754 -0.01449
Bi6 -0.00083 0.02388 -0.04135

Pb1 moved by -0.00293 -0.00094 0.01468; energy -142766.885301
O1 -0.00981 0.00356 -0.00794
O2 0.00212 0.00397 0.00491
O3 -0.00220 -0.00251 0.03352
O4 0.00241 0.00771 -0.01374
O5 0.00374 -0.00198 -0.01371
O6 -0.04067 0.00965 0.05639
O7 -0.00044 -0.00320 0.00365
O8 -0.00121 -0.00145 -0.00005
O9 0.00020 0.00033 -0.01039
O10 0.00059 -0.00189 -0.00056
O11 -0.01830 -0.00598 0.06673
O12 0.00138 0.00183 0.00096
O13 -0.00077 -0.00729 -0.00322
O14 0.02557 -0.01052 0.03761
O15 -0.00295 0.00274 0.02731
O16 0.00202 -0.00665 -0.01035
O17 -0.00235 -0.02065 0.02653
O18 0.00086 0.00211 0.00102
F1 -0.00061 0.00240 -0.00698
F2 0.00086 0.00470 -0.00436
F3 0.00014 -0.00001 -0.00346
F4 0.00006 0.00108 -0.00516
F5 0.00364 0.00005 0.00682
F6 -0.00518 -0.00359 -0.00949
Cd1 -0.00761 0.01379 -0.00390
Cd2 0.00065 0.00034 0.01168
Cd3 -0.00176 -0.00074 0.01239
Cd4 -0.01070 -0.02989 -0.00483
Cd5 0.00954 -0.01051 0.03685
Pb1 0.07919 0.01193 -0.26506
Bi1 -0.00329 -0.00044 -0.01579
Bi2 -0.00690 -0.02469 -0.01063
Bi3 -0.00126 0.00811 0.00639
Bi4 0.00050 0.00077 0.02086
Bi5 0.00749 0.00828 0.05923
Bi6 -0.02498 0.04867 -0.02328

Pb1 moved by 0.00293 0.00094 -0.01468; energy -142766.885317
O1 0.00988 -0.00366 0.01111
O2 -0.00402 -0.00543 -0.00802
O3 0.00237 0.00263 -0.03753
O4 -0.00132 -0.00819 0.01577
O5 -0.00276 0.00154 0.01447
O6 0.04456 -0.01120 -0.06020
O7 0.00306 0.00439 -0.00770
O8 -0.00062 -0.00251 0.00016
O9 -0.00213 -0.00242 0.00909
O10 0.00060 -0.00167 -0.00038
O11 0.01379 0.00597 -0.06218
O12 0.00058 0.00223 0.00080
O13 0.00271 0.00674 0.00229
O14 -0.02353 0.01222 -0.03869
O15 0.00212 -0.00206 -0.02889
O16 -0.00085 0.00399 0.01093
O17 0.00387 0.01758 -0.02959
O18 0.00063 0.00210 0.00108
F1 0.00107 -0.00403 0.00780
F2 -0.00094 -0.00431 0.00423
F3 -0.00298 -0.00147 0.00522
F4 0.00013 -0.00050 0.00463
F5 -0.00508 -0.00133 -0.00683
F6 0.00466 0.00232 0.01123
Cd1 0.00666 -0.01481 0.00594
Cd2 -0.00009 0.00296 -0.01239
Cd3 -0.00129 0.00082 -0.01271
Cd4 0.01041 0.02997 0.00350
Cd5 -0.00867 0.01155 -0.03583
Pb1 -0.07981 -0.01220 0.26291
Bi1 -0.00008 0.00370 0.01929
Bi2 0.00772 0.02178 0.00954
Bi3 0.00043 -0.00311 -0.00235
Bi4 -0.00103 0.00124 -0.02485
Bi5 -0.00891 -0.00643 -0.06054
Bi6 0.02886 -0.04835 0.02869

Bi1 moved by 0.01500 0.00001 0.00000; energy -142766.886024
O1 -0.00206 -0.00067 -0.00009
O2 0.01302 0.00026 -0.00148
O3 -0.00540 -0.00946 0.00431
O4 0.00033 -0.00098 -0.00099
O5 0.00079 -0.00073 -0.00058
O6 -0.00028 -0.00095 0.00465
O7 0.07443 0.01862 -0.05692
O8 -0.00033 -0.00156 -0.00077
O9 -0.00062 -0.00104 -0.00249
O10 0.00056 -0.00157 -0.00065
O11 -0.00167 0.00385 0.00309
O12 0.00032 0.00172 0.00163
O13 0.00308 0.00181 -0.00306
O14 -0.00141 0.00294 -0.00224
O15 -0.00898 0.01283 0.00306
O16 0.00215 -0.00011 0.00370
O17 0.03569 -0.03233 0.00029
O18 0.00089 0.00194 0.00112
F1 0.00057 -0.00193 -0.00308
F2 -0.00177 0.00061 0.00043
F3 0.00014 -0.00028 -0.00222
F4 -0.00055 0.00001 0.00018
F5 0.02792 -0.00400 0.00610
F6 -0.00067 -0.00089 -0.00039
Cd1 0.01460 0.00646 0.00080
Cd2 0.00075 0.00226 0.00103
Cd3 -0.00071 0.00058 0.00167
Cd4 0.01536 0.01201 -0.00071
Cd5 -0.00133 0.00119 0.00134
Pb1 -0.01994 -0.01517 -0.00699
Bi1 -0.17857 0.01967 0.04830
Bi2 0.04294 0.00582 -0.00290
Bi3 -0.02646 -0.01292 0.00166
Bi4 -0.00059 0.00055 0.00094
Bi5 -0.00443 0.00281 0.00013
Bi6 0.02225 -0.01134 0.00104

Bi1 moved by -0.01500 -0.00001 0.00000; energy -142766.886103
O1 0.00190 0.00057 0.00326
O2 -0.01572 -0.00211 -0.00289
O3 0.00524 0.01005 -0.00833
O4 0.00079 0.00052 0.00299
O5 0.00017 0.00029 0.00134
O6 -0.00021 0.00051 -0.00313
O7 -0.06926 -0.01631 0.04909
O8 -0.00142 -0.00234 0.00082
O9 -0.00131 -0.00105 0.00114
O10 0.00064 -0.00199 -0.00028
O11 0.00080 -0.00421 -0.00498
O12 0.00157 0.00229 0.00018
O13 -0.00116 -0.00236 0.00216
O14 0.00226 -0.00101 0.00073
O15 0.00760 -0.01336 -0.00487
O16 -0.00099 -0.00251 -0.00313
O17 -0.03343 0.02808 -0.00335
O18 0.00061 0.00229 0.00098
F1 -0.00008 0.00027 0.00380
F2 0.00161 -0.00026 -0.00061
F3 -0.00298 -0.00122 0.00392
F4 0.00075 0.00057 -0.00071
F5 -0.02601 0.00289 -0.00484
F6 0.00018 -0.00037 0.00202
Cd1 -0.01574 -0.00728 0.00081
Cd2 -0.00019 0.00104 -0.00171
Cd3 -0.00232 -0.00048 -0.00193
Cd4 -0.01532 -0.01128 -0.00022
Cd5 0.00195 0.00006 -0.00084
Pb1 0.02203 0.01385 0.00653
Bi1 0.16955 -0.01553 -0.04105
Bi2 -0.04215 -0.00914 0.00101
Bi3 0.02553 0.01785 0.00249
Bi4 0.00007 0.00142 -0.00484
Bi5 0.00299 -0.00076 -0.00053
Bi6 -0.01794 0.01103 0.00487

Bi1 moved by -0.00074 0.01498 0.00000; energy -142766.886118
O1 0.00134 -0.00615 0.00123
O2 0.01080 0.03039 0.02419
O3 -0.00708 -0.00977 -0.00422
O4 -0.00060 -0.00176 -0.00034
O5 0.00025 -0.00136 0.00072
O6 0.00016 -0.01285 -0.00263
O7 0.01369 0.02957 -0.00654
O8 -0.00064 -0.00206 -0.00009
O9 -0.00118 -0.00232 -0.00017
O10 0.00058 -0.00182 -0.00049
O11 0.00219 -0.01484 -0.00239
O12 0.00080 0.00201 0.00070
O13 0.00074 -0.00159 0.00314
O14 0.00276 -0.01649 0.00230
O15 0.00642 -0.02143 -0.00664
O16 0.00094 -0.00256 0.00138
O17 -0.03679 0.07350 0.00457
O18 0.00080 0.00213 0.00101
F1 0.00074 -0.00210 -0.00029
F2 0.00006 -0.00120 -0.00381
F3 0.00001 0.00008 0.00047
F4 -0.00023 0.00050 0.00154
F5 -0.00101 0.01110 -0.00210
F6 -0.00072 -0.00221 0.00403
Cd1 -0.00086 0.00869 -0.01096
Cd2 0.00011 0.00288 -0.00053
Cd3 -0.00167 0.00075 0.00079
Cd4 -0.00354 0.01041 0.01186
Cd5 0.00068 0.00524 -0.00027
Pb1 0.01478 0.07244 0.00526
Bi1 0.02240 -0.16621 -0.00940
Bi2 -0.00168 0.00175 0.02212
Bi3 -0.00979 -0.00957 -0.00792
Bi4 -0.00059 0.00123 -0.00388
Bi5 0.00055 0.00967 -0.00212
Bi6 -0.01444 0.01399 -0.02059

Bi1 moved by 0.00074 -0.01498 0.00000; energy -142766.886022
O1 -0.00145 0.00604 0.00196
O2 -0.01301 -0.03182 -0.02766
O3 0.00704 0.01004 0.00014
O4 0.00171 0.00127 0.00238
O5 0.00071 0.00093 0.00004
O6 -0.00067 0.01241 0.00428
O7 -0.01094 -0.02856 0.00233
O8 -0.00114 -0.00185 0.00017
O9 -0.00075 0.00023 -0.00116
O10 0.00061 -0.00175 -0.00043
O11 -0.00305 0.01455 0.00047
O12 0.00110 0.00201 0.00109
O13 0.00116 0.00111 -0.00399
O14 -0.00201 0.01834 -0.00389
O15 -0.00755 0.02133 0.00469
O16 0.00022 0.00000 -0.00081
O17 0.04275 -0.08410 -0.00699
O18 0.00069 0.00209 0.00109
F1 -0.00027 0.00049 0.00108
F2 -0.00017 0.00159 0.00364
F3 -0.00287 -0.00158 0.00127
F4 0.00042 0.00009 -0.00212
F5 -0.00048 -0.01237 0.00209
F6 0.00023 0.00095 -0.00242
Cd1 -0.00033 -0.00977 0.01258
Cd2 0.00044 0.00041 -0.00016
Cd3 -0.00137 -0.00067 -0.00108
Cd4 0.00336 -0.01024 -0.01287
Cd5 -0.00004 -0.00403 0.00083
Pb1 -0.01286 -0.07422 -0.00560
Bi1 -0.03015 0.17805 0.01240
Bi2 0.00259 -0.00454 -0.02375
Bi3 0.00903 0.01447 0.01225
Bi4 0.00007 0.00076 -0.00003
Bi5 -0.00203 -0.00765 0.00153
Bi6 0.01898 -0.01398 0.02660

Bi1 moved by -0.00293 -0.00094 0.01468; energy -142766.885354
O1 0.00234 -0.00333 0.00309
O2 0.01127 0.01585 0.07039
O3 0.00549 0.00267 0.01883
O4 0.00042 -0.00058 -0.00441
O5 0.00219 -0.00264 -0.00710
O6 -0.00613 0.00410 0.01504
O7 -0.07398 -0.02243 0.10124
O8 -0.00136 -0.00226 0.00096
O9 -0.00078 0.00076 -0.00782
O10 0.00057 -0.00144 -0.00078
O11 -0.00113 0.00184 -0.00023
O12 0.00181 0.00195 0.00111
O13 -0.00008 0.00889 -0.00378
O14 0.00244 0.00081 0.00092
O15 0.00438 -0.00947 0.01550
O16 0.00138 0.00673 -0.00457
O17 -0.00551 0.01043 0.01934
O18 0.00091 0.00176 0.00131
F1 -0.00020 -0.00238 -0.00606
F2 0.00144 -0.00406 -0.00792
F3 -0.00154 -0.00380 -0.00404
F4 0.00010 0.00200 -0.00840
F5 -0.01366 -0.00391 0.00555
F6 -0.00277 -0.00039 -0.00579
Cd1 -0.00928 -0.01628 -0.00717
Cd2 0.00061 0.00033 0.00490
Cd3 -0.00187 0.00041 0.01137
Cd4 0.00155 0.01436 0.00181
Cd5 0.00031 0.00423 0.00786
Pb1 0.00189 -0.00854 -0.01760
Bi1 0.07270 -0.00033 -0.25965
Bi2 0.00518 0.02978 -0.01795
Bi3 0.00140 -0.00479 0.06525
Bi4 -0.00157 0.00132 0.01200
Bi5 -0.00388 -0.00778 0.00075
Bi6 0.00539 -0.01378 0.00600

Bi1 moved by 0.00293 0.00094 -0.01468; energy -142766.885234
O1 -0.00249 0.00324 0.00000
O2 -0.01528 -0.01883 -0.07706
O3 -0.00576 -0.00222 -0.02299
O4 0.00069 0.00014 0.00643
O5 -0.00126 0.00221 0.00792
O6 0.00574 -0.00456 -0.01373
O7 0.08335 0.02620 -0.11276
O8 -0.00045 -0.00167 -0.00083
O9 -0.00115 -0.00286 0.00651
O10 0.00063 -0.00212 -0.00016
O11 0.00028 -0.00215 -0.00152
O12 0.00014 0.00209 0.00069
O13 0.00206 -0.00963 0.00288
O14 -0.00164 0.00114 -0.00240
O15 -0.00559 0.00920 -0.01731
O16 -0.00024 -0.00948 0.00515
O17 0.00695 -0.01270 -0.02266
O18 0.00059 0.00245 0.00080
F1 0.00067 0.00071 0.00690
F2 -0.00149 0.00434 0.00780
F3 -0.00128 0.00236 0.00580
F4 0.00009 -0.00144 0.00795
F5 0.01224 0.00264 -0.00538
F6 0.00229 -0.00086 0.00753
Cd1 0.00830 0.01549 0.00912
Cd2 -0.00005 0.00299 -0.00560
Cd3 -0.00118 -0.00027 -0.01171
Cd4 -0.00166 -0.01400 -0.00311
Cd5 0.00033 -0.00294 -0.00746
Pb1 -0.00004 0.00709 0.01720
Bi1 -0.08058 0.00229 0.27520
Bi2 -0.00441 -0.03315 0.01683
Bi3 -0.00226 0.00999 -0.06262
Bi4 0.00106 0.00062 -0.01601
Bi5 0.00245 0.00998 -0.00106
Bi6 -0.00104 0.01374 -0.00037

Bi2 moved by 0.01500 0.00001 0.00000; energy -142766.885895
O1 0.03630 -0.03110 -0.00911
O2 0.07768 0.04069 0.00163
O3 0.03809 -0.01323 0.03605
O4 -0.00928 -0.00471 -0.01105
O5 0.00035 -0.00060 -0.00104
O6 -0.01648 -0.01581 -0.00049
O7 -0.01363 0.00583 -0.00249
O8 -0.00066 -0.00180 -0.00014
O9 -0.00642 -0.00291 0.00047
O10 0.00066 -0.00209 -0.00038
O11 -0.00223 0.00005 -0.00346
O12 0.00104 0.00183 0.00106
O13 -0.00401 -0.00204 0.00176
O14 0.00364 0.00173 0.00207
O15 -0.00432 -0.00040 -0.00098
O16 0.00245 -0.00796 -0.00240
O17 -0.01269 0.00055 0.01348
O18 0.00060 0.00230 0.00098
F1 0.00030 -0.00118 0.00052
F2 0.00010 -0.00023 -0.00039
F3 -0.00236 -0.00069 0.00784
F4 0.00050 0.00055 0.00095
F5 -0.00464 -0.00028 -0.00011
F6 -0.00201 -0.00014 -0.00302
Cd1 -0.01151 -0.00350 0.00426
Cd2 -0.00726 0.00245 -0.00320
Cd3 -0.00130 0.00078 -0.00011
Cd4 -0.00045 0.00089 -0.00064
Cd5 0.00046 0.00095 0.00039
Pb1 0.02821 -0.00229 -0.00211
Bi1 0.04083 0.00183 0.01520
Bi2 -0.19831 0.01056 -0.05744
Bi3 0.03150 0.01433 -0.00759
Bi4 0.00884 -0.00164 0.00473
Bi5 0.03832 0.00796 0.00737
Bi6 -0.01230 -0.00066 0.00732

Bi2 moved by -0.01500 -0.00001 0.00000; energy -142766.885927
O1 -0.03484 0.02877 0.01127
O2 -0.07297 -0.03738 -0.00437
O3 -0.03771 0.01318 -0.03834
O4 0.01044 0.00435 0.01330
O5 0.00061 0.00017 0.00187
O6 0.01608 0.01572 0.00202
O7 0.01633 -0.00469 -0.00137
O8 -0.00109 -0.00210 0.00021
O9 0.00455 0.00084 -0.00187
O10 0.00054 -0.00147 -0.00055
O11 0.00140 -0.00039 0.00174
O12 0.00084 0.00220 0.00074
O13 0.00601 0.00115 -0.00270
O14 -0.00295 0.00027 -0.00370
O15 0.00317 0.00011 -0.00085
O16 -0.00133 0.00531 0.00305
O17 0.01439 -0.00321 -0.01714
O18 0.00090 0.00191 0.00112
F1 0.00018 -0.00047 0.00026
F2 -0.00020 0.00056 0.00024
F3 -0.00027 -0.00079 -0.00621
F4 -0.00031 0.00002 -0.00146
F5 0.00314 -0.00101 0.00004
F6 0.00155 -0.00111 0.00473
Cd1 0.01055 0.00267 -0.00245
Cd2 0.00790 0.00092 0.00260
Cd3 -0.00174 -0.00067 -0.00020
Cd4 0.00044 -0.00049 -0.00052
Cd5 0.00015 0.00031 0.00008
Pb1 -0.02680 0.00052 0.00203
Bi1 -0.04428 0.00192 -0.01163
Bi2 0.19046 -0.01607 0.05513
Bi3 -0.03237 -0.00892 0.01130
Bi4 -0.00947 0.00363 -0.00881
Bi5 -0.04033 -0.00630 -0.00797
Bi6 0.01704 0.00055 -0.00167

Bi2 moved by -0.00074 0.01498 0.00000; energy -142766.885911
O1 -0.02984 0.05713 0.01481
O2 0.03226 0.03443 0.00247
O3 -0.02274 0.03186 -0.03385
O4 0.00557 0.01092 -0.00267
O5 0.00041 -0.00005 -0.00169
O6 -0.00805 -0.00413 0.00577
O7 0.00871 -0.01217 0.00248
O8 -0.00080 -0.00194 -0.00004
O9 0.00269 -0.00163 -0.00846
O10 0.00068 -0.00208 -0.00041
O11 -0.00053 0.00081 -0.00207
O12 0.00075 0.00217 0.00076
O13 0.00376 -0.02751 -0.00174
O14 -0.00006 0.00111 0.00089
O15 -0.00212 -0.01193 0.00346
O16 -0.00384 -0.01551 0.00041
O17 0.00239 0.01765 -0.00704
O18 0.00052 0.00225 0.00101
F1 0.00042 -0.00179 -0.00097
F2 0.00001 -0.00102 -0.00139
F3 -0.00249 0.00875 0.00471
F4 0.00066 -0.00057 0.00481
F5 -0.00456 -0.00260 -0.00586
F6 -0.00107 -0.00079 0.00011
Cd1 0.00311 0.03922 -0.00296
Cd2 0.00353 0.00678 0.01608
Cd3 -0.00221 0.00362 0.00176
Cd4 0.00110 0.00531 -0.00011
Cd5 0.00087 0.00191 0.00157
Pb1 0.00005 -0.00336 -0.02375
Bi1 0.00365 0.00502 0.03495
Bi2 0.02014 -0.19133 0.00533
Bi3 -0.00130 0.03072 -0.03699
Bi4 0.00253 -0.00656 0.00282
Bi5 -0.02125 0.03050 0.02730
Bi6 0.00706 -0.00515 -0.00152

Bi2 moved by 0.00074 -0.01498 0.00000; energy -142766.885937
O1 0.03359 -0.06220 -0.01405
O2 -0.03158 -0.03452 -0.00544
O3 0.02277 -0.03107 0.03024
O4 -0.00455 -0.01142 0.00461
O5 0.00054 -0.00040 0.00250
O6 0.00766 0.00332 -0.00417
O7 -0.00575 0.01365 -0.00630
O8 -0.00095 -0.00197 0.00011
O9 -0.00466 -0.00049 0.00709
O10 0.00052 -0.00147 -0.00052
O11 -0.00029 -0.00120 0.00029
O12 0.00113 0.00185 0.00104
O13 -0.00188 0.02669 0.00086
O14 0.00080 0.00081 -0.00250
O15 0.00086 0.01168 -0.00540
O16 0.00505 0.01284 0.00027
O17 -0.00089 -0.02030 0.00392
O18 0.00097 0.00196 0.00109
F1 0.00006 0.00014 0.00175
F2 -0.00012 0.00134 0.00124
F3 -0.00031 -0.01021 -0.00298
F4 -0.00047 0.00115 -0.00530
F5 0.00314 0.00131 0.00573
F6 0.00058 -0.00049 0.00158
Cd1 -0.00412 -0.04034 0.00484
Cd2 -0.00299 -0.00342 -0.01695
Cd3 -0.00083 -0.00350 -0.00210
Cd4 -0.00113 -0.00487 -0.00099
Cd5 -0.00026 -0.00064 -0.00111
Pb1 0.00169 0.00212 0.02361
Bi1 -0.00713 -0.00201 -0.03141
Bi2 -0.02592 0.19223 -0.00468
Bi3 0.00030 -0.02582 0.04070
Bi4 -0.00304 0.00855 -0.00677
Bi5 0.01977 -0.02844 -0.02802
Bi6 -0.00256 0.00516 0.00713

Bi2 moved by -0.00293 -0.00094 0.01468; energy -142766.885991
O1 -0.01453 0.01747 0.02659
O2 -0.01584 -0.00937 0.03218
O3 0.04395 -0.02552 0.09821
O4 -0.00314 -0.00386 0.00245
O5 0.00333 -0.00478 -0.00930
O6 0.00309 0.00237 0.02799
O7 0.00304 0.00090 0.01693
O8 -0.00006 -0.00105 -0.00088
O9 0.00026 -0.00442 -0.00859
O10 0.00073 -0.00062 -0.00148
O11 -0.00279 0.00779 -0.01258
O12 0.00066 0.00112 0.00123
O13 0.00264 -0.00267 0.00256
O14 0.00373 0.00827 -0.00376
O15 0.00128 0.00387 0.00621
O16 -0.00122 -0.00417 0.00525
O17 0.00786 -0.00786 -0.00116
O18 0.00062 0.00084 0.00222
F1 -0.00024 -0.00004 -0.00568
F2 -0.00035 0.00066 -0.00524
F3 0.01161 -0.00126 -0.01572
F4 0.00063 0.00147 -0.00183
F5 0.00405 -0.00563 -0.00130
F6 -0.00311 0.00093 -0.01295
Cd1 0.00306 0.00184 -0.01455
Cd2 0.00302 0.01623 0.01496
Cd3 -0.00154 0.00185 0.00852
Cd4 0.00092 -0.00313 0.00441
Cd5 0.00050 -0.00156 0.01267
Pb1 0.01663 -0.03143 -0.00619
Bi1 -0.01254 0.02394 -0.01971
Bi2 -0.01972 0.01175 -0.19140
Bi3 -0.00873 -0.01013 -0.00893
Bi4 -0.00518 0.00326 0.02420
Bi5 -0.01691 0.02154 -0.01589
Bi6 -0.00569 -0.00856 0.05048

Bi2 moved by 0.00293 0.00094 -0.01468; energy -142766.886045
O1 0.01499 -0.01846 -0.02345
O2 0.01410 0.00801 -0.03484
O3 -0.04030 0.02389 -0.09570
O4 0.00409 0.00334 -0.00089
O5 -0.00239 0.00442 0.01010
O6 -0.00349 -0.00265 -0.02633
O7 -0.00045 0.00048 -0.02072
O8 -0.00172 -0.00286 0.00096
O9 -0.00223 0.00239 0.00717
O10 0.00047 -0.00295 0.00056
O11 0.00194 -0.00809 0.01082
O12 0.00124 0.00290 0.00056
O13 -0.00069 0.00203 -0.00355
O14 -0.00293 -0.00622 0.00217
O15 -0.00248 -0.00407 -0.00796
O16 0.00240 0.00159 -0.00470
O17 -0.00618 0.00502 -0.00172
O18 0.00088 0.00339 -0.00014
F1 0.00071 -0.00160 0.00646
F2 0.00025 -0.00032 0.00511
F3 -0.01467 -0.00018 0.01767
F4 -0.00045 -0.00090 0.00123
F5 -0.00540 0.00425 0.00126
F6 0.00262 -0.00217 0.01458
Cd1 -0.00412 -0.00280 0.01634
Cd2 -0.00250 -0.01324 -0.01575
Cd3 -0.00150 -0.00177 -0.00882
Cd4 -0.00092 0.00350 -0.00559
Cd5 0.00010 0.00279 -0.01221
Pb1 -0.01487 0.02958 0.00570
Bi1 0.00890 -0.02038 0.02246
Bi2 0.01632 -0.01136 0.18226
Bi3 0.00795 0.01516 0.01339
Bi4 0.00486 -0.00141 -0.02825
Bi5 0.01528 -0.01961 0.01568
Bi6 0.01021 0.00836 -0.04393

Bi3 moved by 0.01500 0.00001 0.00000; energy -142766.886084
O1 -0.01108 0.00650 0.00494
O2 0.03203 0.01292 -0.02287
O3 -0.00137 -0.00096 0.00070
O4 0.00182 -0.00341 0.00298
O5 0.00191 -0.00242 0.00199
O6 0.00373 -0.00192 -0.00113
O7 0.03305 0.01269 0.01892
O8 -0.00089 -0.00198 0.00006
O9 0.00312 0.00084 -0.00347
O10 0.00146 -0.00148 -0.00085
O11 -0.00024 -0.00009 -0.00048
O12 0.00100 0.00205 0.00082
O13 0.09062 -0.06120 -0.01918
O14 0.00012 0.00088 -0.00105
O15 -0.00142 -0.00017 0.00095
O16 0.01718 -0.01785 -0.00039
O17 0.00112 0.00005 -0.00026
O18 0.00292 0.00137 0.00044
F1 0.00027 -0.00085 0.00016
F2 -0.00007 0.00009 -0.00016
F3 0.00345 -0.00640 -0.00551
F4 0.00478 0.00030 0.00485
F5 0.00147 -0.00051 -0.00251
F6 0.00038 -0.00053 0.00114
Cd1 0.02179 0.00856 0.00270
Cd2 0.00858 0.00772 -0.00196
Cd3 -0.00387 -0.00019 -0.00026
Cd4 0.00042 0.00088 -0.00015
Cd5 0.00047 0.00066 0.00020
Pb1 -0.00094 -0.00022 -0.00140
Bi1 -0.02766 -0.00903 -0.00246
Bi2 0.03234 -0.00092 -0.00264
Bi3 -0.17027 0.07001 0.01852
Bi4 -0.01245 0.00263 -0.00169
Bi5 -0.03618 -0.01764 0.00656
Bi6 0.00244 -0.00033 0.00241

Bi3 moved by -0.01500 -0.00001 0.00000; energy -142766.886079
O1 0.01089 -0.00650 -0.00177
O2 -0.03487 -0.01517 0.02148
O3 0.00111 0.00140 -0.00480
O4 -0.00066 0.00286 -0.00100
O5 -0.00094 0.00199 -0.00120
O6 -0.00414 0.00152 0.00264
O7 -0.02980 -0.01121 -0.02130
O8 -0.00086 -0.00192 0.00000
O9 -0.00507 -0.00294 0.00214
O10 -0.00026 -0.00207 -0.00010
O11 -0.00061 -0.00020 -0.00136
O12 0.00088 0.00197 0.00099
O13 -0.09216 0.06548 0.01940
O14 0.00065 0.00112 -0.00053
O15 0.00022 -0.00004 -0.00278
O16 -0.01561 0.01535 0.00089
O17 0.00054 -0.00278 -0.00304
O18 -0.00137 0.00285 0.00162
F1 0.00020 -0.00080 0.00062
F2 -0.00002 0.00025 0.00001
F3 -0.00663 0.00480 0.00725
F4 -0.00454 0.00029 -0.00558
F5 -0.00290 -0.00080 0.00248
F6 -0.00088 -0.00073 0.00052
Cd1 -0.02283 -0.00922 -0.00063
Cd2 -0.00804 -0.00439 0.00127
Cd3 0.00083 0.00018 0.00000
Cd4 -0.00045 -0.00050 -0.00101
Cd5 0.00016 0.00059 0.00027
Pb1 0.00274 -0.00136 0.00098
Bi1 0.02433 0.01238 0.00561
Bi2 -0.03154 -0.00250 0.00155
Bi3 0.17294 -0.06941 -0.01896
Bi4 0.01197 -0.00051 -0.00219
Bi5 0.03472 0.01979 -0.00694
Bi6 0.00199 0.00025 0.00342

Bi3 moved by -0.00074 0.01498 0.00000; energy -142766.885684
O1 0.00513 -0.02069 -0.00344
O2 -0.00100 0.01639 0.00363
O3 0.00086 -0.00619 0.00466
O4 0.00241 -0.02237 -0.00261
O5 0.00281 -0.00774 0.00255
O6 -0.00291 -0.01251 -0.00975
O7 0.01100 0.02763 0.00845
O8 -0.00108 -0.00207 0.00015
O9 -0.00083 -0.01677 0.00758
O10 0.00105 0.00118 -0.00288
O11 0.00041 -0.00236 -0.00009
O12 0.00117 0.00211 0.00079
O13 -0.07614 0.09466 0.01718
O14 -0.00042 -0.00055 -0.00175
O15 -0.00102 0.00108 -0.00714
O16 -0.00367 -0.00331 0.00489
O17 0.00199 -0.00506 0.00042
O18 0.00075 -0.00107 0.00288
F1 0.00066 -0.00104 0.00189
F2 -0.00041 0.00028 0.00094
F3 -0.00288 -0.01234 -0.01097
F4 -0.00012 0.00779 -0.00544
F5 0.00376 -0.00017 0.00152
F6 -0.00149 -0.00199 0.00031
Cd1 -0.00065 0.00316 0.02345
Cd2 0.00359 0.02369 -0.00616
Cd3 -0.00102 0.00171 -0.01029
Cd4 -0.00085 -0.00079 -0.00060
Cd5 0.00036 0.00143 -0.00089
Pb1 -0.00283 0.00692 0.00535
Bi1 -0.01574 -0.01052 -0.00975
Bi2 0.01051 0.02738 -0.00913
Bi3 0.08088 -0.22496 -0.03290
Bi4 -0.00693 0.02444 0.02100
Bi5 -0.01027 0.11039 0.00651
Bi6 0.00293 0.00229 -0.00045

Bi3 moved by 0.00074 -0.01498 0.00000; energy -142766.885653
O1 -0.00525 0.02071 0.00650
O2 -0.00156 -0.01828 -0.00598
O3 -0.00114 0.00658 -0.00872
O4 -0.00139 0.02206 0.00471
O5 -0.00188 0.00737 -0.00166
O6 0.00247 0.01208 0.01110
O7 -0.00851 -0.02657 -0.01231
O8 -0.00067 -0.00183 -0.00008
O9 -0.00108 0.01468 -0.00887
O10 0.00014 -0.00469 0.00195
O11 -0.00125 0.00206 -0.00171
O12 0.00071 0.00191 0.00102
O13 0.07192 -0.08948 -0.01662
O14 0.00118 0.00254 0.00018
O15 -0.00014 -0.00122 0.00531
O16 0.00573 0.00268 -0.00462
O17 -0.00030 0.00223 -0.00373
O18 0.00074 0.00525 -0.00076
F1 -0.00019 -0.00058 -0.00108
F2 0.00031 0.00008 -0.00106
F3 0.00000 0.01077 0.01281
F4 0.00033 -0.00727 0.00487
F5 -0.00517 -0.00113 -0.00150
F6 0.00105 0.00073 0.00145
Cd1 -0.00037 -0.00421 -0.02141
Cd2 -0.00296 -0.02043 0.00542
Cd3 -0.00202 -0.00176 0.00989
Cd4 0.00081 0.00115 -0.00060
Cd5 0.00027 -0.00021 0.00128
Pb1 0.00457 -0.00846 -0.00569
Bi1 0.01244 0.01399 0.01274
Bi2 -0.00955 -0.03024 0.00814
Bi3 -0.07546 0.22127 0.03485
Bi4 0.00643 -0.02248 -0.02554
Bi5 0.00828 -0.10690 -0.00653
Bi6 0.00151 -0.00233 0.00619

Bi3 moved by -0.00293 -0.00094 0.01468; energy -142766.885600
O1 -0.00471 0.01140 0.01505
O2 -0.02709 -0.01516 0.06021
O3 0.00372 0.00544 -0.01116
O4 0.00193 0.00044 0.01469
O5 0.00386 -0.00077 -0.00471
O6 0.00185 0.00274 0.01486
O7 0.01788 0.01071 0.06492
O8 0.00044 -0.00103 -0.00091
O9 -0.00273 -0.00173 0.00789
O10 0.00022 -0.00405 0.00215
O11 -0.00153 0.00218 -0.00884
O12 -0.00013 0.00118 0.00141
O13 -0.03604 0.03046 0.03619
O14 -0.00001 0.00311 -0.00619
O15 -0.00097 -0.00740 -0.00402
O16 -0.00022 0.02068 0.02381
O17 -0.00346 0.01054 -0.00949
O18 -0.00025 0.00488 0.00022
F1 -0.00120 0.00171 -0.00805
F2 0.00049 0.00134 -0.00978
F3 -0.00586 -0.00915 0.00822
F4 0.00465 -0.00207 -0.00208
F5 -0.00703 -0.00162 -0.00821
F6 -0.00175 -0.00049 -0.00808
Cd1 0.00493 0.01691 -0.01172
Cd2 -0.00234 -0.00184 -0.00555
Cd3 -0.00082 -0.02093 0.01765
Cd4 0.00061 0.00155 0.01072
Cd5 0.00058 -0.00170 0.01148
Pb1 0.00324 -0.00475 0.00413
Bi1 0.00407 -0.00535 0.06698
Bi2 -0.01594 -0.04216 -0.01528
Bi3 0.04757 -0.02885 -0.23656
Bi4 -0.00452 0.03134 0.00938
Bi5 0.01774 -0.00298 -0.03903
Bi6 0.00282 -0.00452 0.01965

Bi3 moved by 0.00293 0.00094 -0.01468; energy -142766.885583
O1 0.00447 -0.01127 -0.01181
O2 0.02193 0.01131 -0.05878
O3 -0.00391 -0.00501 0.00720
O4 -0.00079 -0.00088 -0.01278
O5 -0.00296 0.00034 0.00542
O6 -0.00226 -0.00307 -0.01322
O7 -0.01293 -0.00879 -0.06459
O8 -0.00223 -0.00289 0.00101
O9 0.00083 -0.00033 -0.00947
O10 0.00099 0.00063 -0.00319
O11 0.00068 -0.00248 0.00703
O12 0.00205 0.00286 0.00036
O13 0.03797 -0.03084 -0.03748
O14 0.00078 -0.00112 0.00466
O15 -0.00019 0.00712 0.00225
O16 0.00164 -0.02308 -0.02363
O17 0.00510 -0.01319 0.00618
O18 0.00177 -0.00079 0.00195
F1 0.00170 -0.00339 0.00888
F2 -0.00061 -0.00104 0.00970
F3 0.00300 0.00762 -0.00663
F4 -0.00466 0.00279 0.00060
F5 0.00556 0.00031 0.00821
F6 0.00126 -0.00076 0.00975
Cd1 -0.00602 -0.01778 0.01338
Cd2 0.00289 0.00511 0.00501
Cd3 -0.00222 0.02150 -0.01815
Cd4 -0.00064 -0.00115 -0.01194
Cd5 0.00004 0.00299 -0.01102
Pb1 -0.00144 0.00315 -0.00466
Bi1 -0.00725 0.00862 -0.06247
Bi2 0.01646 0.03880 0.01375
Bi3 -0.04740 0.03550 0.23281
Bi4 0.00402 -0.02987 -0.01316
Bi5 -0.01924 0.00466 0.03866
Bi6 0.00165 0.00443 -0.01388

Bi4 moved by 0.01500 0.00001 0.00000; energy -142766.886177
O1 -0.00014 -0.00183 0.00439
O2 -0.00100 -0.00093 0.00132
O3 0.00153 -0.00078 -0.00461
O4 0.01978 0.00470 0.00194
O5 0.03307 -0.02531 -0.01078
O6 -0.00060 0.00129 -0.00474
O7 0.00191 0.00135 0.00064
O8 0.00030 -0.00051 -0.00208
O9 0.03470 0.02626 -0.00524
O10 0.00058 -0.00160 -0.00060
O11 0.00212 -0.00220 0.00262
O12 0.00072 0.00182 0.00153
O13 0.00169 -0.00284 0.00099
O14 -0.00053 -0.00027 -0.00356
O15 -0.00021 0.00047 -0.00020
O16 0.00347 0.00518 -0.00180
O17 -0.00010 -0.00190 -0.00199
O18 0.00135 0.00211 0.00122
F1 -0.00028 -0.00152 0.00042
F2 0.00100 0.00338 0.00507
F3 0.01633 -0.00341 -0.00643
F4 0.00434 0.00440 -0.00105
F5 -0.00033 -0.00005 0.00041
F6 0.02184 0.00314 0.01871
Cd1 0.00056 -0.00135 0.00062
Cd2 0.04657 0.00267 0.01196
Cd3 -0.01733 -0.01113 0.00304
Cd4 -0.00189 0.00088 -0.00214
Cd5 0.01921 0.00606 -0.00954
Pb1 0.00034 0.00040 0.00051
Bi1 -0.00201 0.00132 0.00018
Bi2 0.00950 0.00165 -0.00376
Bi3 -0.01260 -0.00476 -0.00534
Bi4 -0.15859 0.00472 0.00195
Bi5 -0.02330 -0.01060 -0.00925
Bi6 -0.00198 -0.00076 0.01549

Bi4 moved by -0.01500 -0.00001 0.00000; energy -142766.886184
O1 -0.00001 0.00179 -0.00127
O2 -0.00087 -0.00048 -0.00432
O3 -0.00174 0.00123 0.00056
O4 -0.01826 -0.00533 0.00070
O5 -0.02972 0.02229 0.01041
O6 0.00014 -0.00168 0.00627
O7 0.00070 -0.00016 -0.00452
O8 -0.00208 -0.00338 0.00213
O9 -0.03676 -0.02943 0.00430
O10 0.00062 -0.00196 -0.00034
O11 -0.00296 0.00190 -0.00443
O12 0.00120 0.00222 0.00025
O13 0.00023 0.00222 -0.00187
O14 0.00129 0.00226 0.00199
O15 -0.00099 -0.00068 -0.00161
O16 -0.00224 -0.00786 0.00237
O17 0.00176 -0.00082 -0.00129
O18 0.00016 0.00211 0.00089
F1 0.00075 -0.00012 0.00035
F2 -0.00110 -0.00303 -0.00521
F3 -0.02113 0.00247 0.00968
F4 -0.00417 -0.00370 0.00054
F5 -0.00111 -0.00125 -0.00047
F6 -0.02324 -0.00461 -0.01858
Cd1 -0.00163 0.00045 0.00122
Cd2 -0.04595 -0.00006 -0.01220
Cd3 0.01421 0.01121 -0.00326
Cd4 0.00187 -0.00050 0.00096
Cd5 -0.01858 -0.00494 0.00984
Pb1 0.00146 -0.00198 -0.00097
Bi1 -0.00135 0.00201 0.00306
Bi2 -0.00880 -0.00482 0.00244
Bi3 0.01182 0.00981 0.00918
Bi4 0.15822 0.00135 -0.00579
Bi5 0.02185 0.01277 0.00865
Bi6 0.00644 0.00070 -0.00973

Bi4 moved by -0.00074 0.01498 0.00000; energy -142766.885604
O1 -0.00462 0.00523 0.00912
O2 0.00205 0.00047 -0.00505
O3 -0.00104 0.00172 -0.00053
O4 0.00009 0.02906 -0.01181
O5 -0.03671 0.05945 0.01109
O6 0.00008 0.00065 0.00214
O7 -0.00137 -0.00131 -0.00732
O8 -0.00027 -0.00144 -0.00144
O9 0.02488 0.07047 -0.00402
O10 0.00053 -0.00052 -0.00192
O11 -0.00246 0.00335 -0.00454
O12 0.00072 0.00251 0.00144
O13 0.00231 -0.01334 0.00205
O14 0.00118 0.00287 -0.00025
O15 -0.00054 -0.00115 -0.00069
O16 0.00061 -0.01363 0.00620
O17 0.00117 -0.00023 -0.00100
O18 0.00055 0.00044 0.00235
F1 0.00027 -0.00479 -0.00318
F2 -0.00064 -0.00518 -0.00261
F3 0.01183 0.01277 -0.01525
F4 -0.00328 -0.01367 -0.00414
F5 -0.00137 -0.00134 -0.00054
F6 0.01831 0.01693 0.02198
Cd1 0.00006 0.00198 -0.00172
Cd2 -0.00327 -0.00024 -0.02100
Cd3 -0.00304 0.05535 0.00748
Cd4 0.00045 0.00105 0.00238
Cd5 -0.00647 -0.00091 0.01473
Pb1 0.00027 -0.00196 -0.00069
Bi1 -0.00212 0.00187 0.00199
Bi2 -0.00271 -0.00945 0.00078
Bi3 0.00171 0.02643 0.03573
Bi4 0.00899 -0.23460 0.02573
Bi5 -0.00984 0.01564 -0.05523
Bi6 0.00374 -0.00441 -0.00229

Bi4 moved by 0.00074 -0.01498 0.00000; energy -142766.885530
O1 0.00443 -0.00535 -0.00597
O2 -0.00380 -0.00177 0.00200
O3 0.00087 -0.00127 -0.00357
O4 0.00105 -0.02939 0.01383
O5 0.04107 -0.06290 -0.01173
O6 -0.00053 -0.00108 -0.00064
O7 0.00395 0.00248 0.00329
O8 -0.00151 -0.00248 0.00150
O9 -0.02973 -0.07921 0.00517
O10 0.00068 -0.00290 0.00091
O11 0.00162 -0.00367 0.00267
O12 0.00119 0.00154 0.00036
O13 -0.00037 0.01260 -0.00297
O14 -0.00041 -0.00090 -0.00136
O15 -0.00067 0.00092 -0.00113
O16 0.00059 0.01081 -0.00569
O17 0.00047 -0.00246 -0.00230
O18 0.00094 0.00365 -0.00017
F1 0.00029 0.00306 0.00407
F2 0.00050 0.00545 0.00253
F3 -0.01472 -0.01397 0.01707
F4 0.00333 0.01457 0.00345
F5 -0.00007 0.00005 0.00047
F6 -0.01879 -0.01781 -0.02036
Cd1 -0.00113 -0.00284 0.00359
Cd2 0.00396 0.00376 0.02042
Cd3 0.00007 -0.05549 -0.00819
Cd4 -0.00047 -0.00060 -0.00360
Cd5 0.00718 0.00233 -0.01424
Pb1 0.00152 0.00040 0.00027
Bi1 -0.00127 0.00141 0.00129
Bi2 0.00344 0.00623 -0.00224
Bi3 -0.00262 -0.02137 -0.03110
Bi4 -0.01012 0.24542 -0.03132
Bi5 0.00836 -0.01343 0.05536
Bi6 0.00068 0.00427 0.00828

Bi4 moved by -0.00293 -0.00094 0.01468; energy -142766.885756
O1 0.00399 0.00156 -0.00914
O2 -0.00389 -0.00353 -0.01139
O3 -0.00089 0.00317 -0.02361
O4 0.00911 -0.00408 0.04608
O5 -0.01185 0.00349 0.03847
O6 -0.00011 0.00128 -0.01399
O7 0.00232 -0.00001 -0.01126
O8 -0.00128 -0.00371 0.00191
O9 -0.01626 -0.02859 0.04422
O10 0.00093 -0.00399 0.00091
O11 0.00030 -0.00026 -0.01511
O12 -0.00026 0.00118 0.00091
O13 0.00326 -0.00220 -0.00294
O14 -0.00112 0.00022 -0.01244
O15 -0.00119 -0.00155 -0.00945
O16 -0.00266 0.00254 0.00297
O17 -0.00174 0.00199 -0.01184
O18 0.00087 0.00405 -0.00018
F1 0.00247 -0.00510 0.00087
F2 -0.00123 -0.00115 -0.00380
F3 -0.02518 -0.00096 0.02829
F4 -0.00251 0.00546 0.00949
F5 -0.00383 -0.00036 -0.00494
F6 0.01003 0.00360 0.01130
Cd1 0.00042 -0.00259 0.00825
Cd2 -0.00911 -0.01541 -0.02415
Cd3 0.00776 0.00867 -0.01535
Cd4 -0.00048 0.00330 0.00890
Cd5 0.00393 0.01418 0.01469
Pb1 -0.00108 -0.00053 0.02211
Bi1 0.00124 -0.00001 0.01636
Bi2 0.00538 0.00332 0.02774
Bi3 0.00212 0.02546 0.01406
Bi4 0.03491 0.04540 -0.20854
Bi5 -0.00527 -0.04752 0.03954
Bi6 0.00089 -0.00728 0.04098

Bi4 moved by 0.00293 0.00094 -0.01468; energy -142766.885835
O1 -0.00413 -0.00158 0.01226
O2 0.00199 0.00210 0.00840
O3 0.00068 -0.00272 0.01953
O4 -0.00629 0.00280 -0.04035
O5 0.01355 -0.00477 -0.03791
O6 -0.00034 -0.00166 0.01552
O7 0.00031 0.00119 0.00738
O8 -0.00045 -0.00010 -0.00191
O9 0.01392 0.02536 -0.04524
O10 0.00028 0.00046 -0.00188
O11 -0.00121 0.00001 0.01337
O12 0.00221 0.00286 0.00085
O13 -0.00133 0.00156 0.00207
O14 0.00189 0.00178 0.01084
O15 -0.00002 0.00135 0.00763
O16 0.00382 -0.00525 -0.00229
O17 0.00341 -0.00471 0.00855
O18 0.00062 0.00012 0.00232
F1 -0.00199 0.00347 -0.00016
F2 0.00112 0.00148 0.00355
F3 0.02049 -0.00004 -0.02518
F4 0.00271 -0.00481 -0.00998
F5 0.00238 -0.00095 0.00486
F6 -0.01188 -0.00517 -0.01128
Cd1 -0.00149 0.00167 -0.00642
Cd2 0.00952 0.01858 0.02312
Cd3 -0.01077 -0.00852 0.01517
Cd4 0.00045 -0.00296 -0.01001
Cd5 -0.00325 -0.01307 -0.01412
Pb1 0.00292 -0.00107 -0.02257
Bi1 -0.00460 0.00336 -0.01308
Bi2 -0.00464 -0.00644 -0.02904
Bi3 -0.00294 -0.02006 -0.01019
Bi4 -0.03419 -0.04016 0.20077
Bi5 0.00380 0.04867 -0.03945
Bi6 0.00346 0.00726 -0.03522

Bi5 moved by 0.01500 0.00001 0.00000; energy -142766.883974
O1 0.08117 -0.02344 -0.02910
O2 0.00350 0.00008 -0.00229
O3 -0.00018 0.00149 0.00511
O4 0.04342 0.04258 -0.00997
O5 0.00423 -0.00012 0.00430
O6 0.04858 0.00143 0.04787
O7 0.00109 0.01073 -0.00200
O8 -0.00088 -0.00195 0.00003
O9 0.02615 0.00440 0.00797
O10 0.00039 -0.00057 -0.00088
O11 -0.00096 -0.00025 0.00127
O12 0.00091 0.00207 0.00089
O13 0.05989 0.04263 -0.00837
O14 -0.00118 0.00004 -0.00459
O15 0.00586 0.00295 0.00524
O16 0.09949 -0.06401 -0.03543
O17 -0.00115 -0.01031 -0.00147
O18 0.00069 0.00180 0.00198
F1 -0.00039 -0.00058 -0.00138
F2 0.00009 0.00039 0.00008
F3 0.00050 0.00558 -0.00338
F4 0.00113 0.00122 -0.00011
F5 -0.00065 -0.00101 -0.00007
F6 0.00296 0.00112 0.00358
Cd1 0.04455 0.00655 -0.00120
Cd2 0.07802 0.00933 0.00015
Cd3 -0.00842 0.00256 -0.00060
Cd4 0.00081 -0.00033 -0.00010
Cd5 0.00056 -0.00022 0.00068
Pb1 -0.01928 0.00267 0.00430
Bi1 -0.00539 0.00276 -0.00227
Bi2 0.03956 -0.02000 -0.01032
Bi3 -0.03597 -0.00846 0.01311
Bi4 -0.02283 -0.00928 -0.01172
Bi5 -0.45140 -0.00368 0.02750
Bi6 0.00514 0.00187 0.00111

Bi5 moved by -0.01500 -0.00001 0.00000; energy -142766.883981
O1 -0.09067 0.02721 0.03624
O2 -0.00534 -0.00153 -0.00070
O3 -0.00002 -0.00103 -0.00924
O4 -0.04145 -0.04047 0.01096
O5 -0.00320 -0.00034 -0.00340
O6 -0.04850 -0.00163 -0.04398
O7 0.00156 -0.00948 -0.00193
O8 -0.00087 -0.00195 0.00003
O9 -0.02819 -0.00646 -0.00989
O10 0.00081 -0.00297 -0.00006
O11 0.00012 -0.00005 -0.00311
O12 0.00097 0.00195 0.00091
O13 -0.05854 -0.04562 0.00760
O14 0.00196 0.00196 0.00306
O15 -0.00714 -0.00318 -0.00713
O16 -0.09229 0.05544 0.03330
O17 0.00282 0.00766 -0.00182
O18 0.00082 0.00239 0.00011
F1 0.00087 -0.00107 0.00216
F2 -0.00020 -0.00005 -0.00022
F3 -0.00337 -0.00713 0.00522
F4 -0.00093 -0.00065 -0.00042
F5 -0.00079 -0.00029 0.00000
F6 -0.00347 -0.00237 -0.00193
Cd1 -0.04569 -0.00799 0.00369
Cd2 -0.07739 -0.00570 -0.00207
Cd3 0.00532 -0.00244 0.00031
Cd4 -0.00086 0.00073 -0.00106
Cd5 0.00009 0.00148 -0.00024
Pb1 0.02121 -0.00425 -0.00480
Bi1 0.00203 0.00054 0.00555
Bi2 -0.03911 0.01719 0.00920
Bi3 0.03493 0.01350 -0.00911
Bi4 0.02231 0.01112 0.00795
Bi5 0.45294 0.00748 -0.02996
Bi6 -0.00073 -0.00196 0.00470

Bi5 moved by -0.00074 0.01498 0.00000; energy -142766.884165
O1 -0.03101 0.03597 0.01357
O2 -0.00959 -0.02035 0.00533
O3 -0.00345 0.00048 -0.00807
O4 0.04744 0.09850 -0.02048
O5 -0.00163 0.00774 0.00411
O6 0.00417 0.02319 0.00951
O7 0.00092 -0.01057 0.01067
O8 -0.00075 -0.00197 0.00010
O9 -0.00182 0.02890 -0.00812
O10 0.00042 -0.00406 0.00102
O11 -0.00061 0.00133 0.00055
O12 0.00072 0.00193 0.00107
O13 0.05728 0.08979 -0.00504
O14 0.00037 0.00166 0.00012
O15 -0.00011 0.00521 0.00544
O16 -0.06656 0.08509 0.02606
O17 0.00211 -0.00383 -0.00192
O18 0.00147 0.00451 -0.00101
F1 -0.00013 0.00055 0.00104
F2 0.00039 0.00133 0.00060
F3 -0.00236 -0.01142 0.00469
F4 0.00004 -0.00361 -0.00530
F5 -0.00018 -0.00131 0.00171
F6 0.00498 0.00093 0.00782
Cd1 0.00459 -0.01613 -0.02469
Cd2 -0.00200 -0.03530 -0.00759
Cd3 -0.00013 -0.00691 0.00900
Cd4 0.00065 -0.00117 -0.00274
Cd5 -0.00010 -0.00138 -0.00234
Pb1 0.00148 -0.00748 0.00642
Bi1 0.00029 0.01032 -0.00621
Bi2 0.00553 0.02901 0.02420
Bi3 -0.01733 0.10990 0.00065
Bi4 -0.01082 0.01539 -0.05233
Bi5 0.01434 -0.42691 0.01040
Bi6 0.00140 0.00069 0.00168

Bi5 moved by 0.00074 -0.01498 0.00000; energy -142766.884098
O1 0.02959 -0.03607 -0.01001
O2 0.00786 0.01890 -0.00847
O3 0.00323 0.00005 0.00396
O4 -0.04161 -0.09224 0.01938
O5 0.00257 -0.00809 -0.00329
O6 -0.00505 -0.02386 -0.00877
O7 0.00163 0.01185 -0.01474
O8 -0.00101 -0.00192 -0.00004
O9 0.00014 -0.03114 0.00716
O10 0.00077 0.00053 -0.00198
O11 -0.00024 -0.00162 -0.00240
O12 0.00117 0.00209 0.00074
O13 -0.06078 -0.09876 0.00470
O14 0.00042 0.00035 -0.00164
O15 -0.00113 -0.00554 -0.00730
O16 0.07265 -0.09054 -0.02739
O17 -0.00045 0.00124 -0.00140
O18 0.00004 -0.00034 0.00314
F1 0.00061 -0.00221 -0.00027
F2 -0.00050 -0.00100 -0.00074
F3 -0.00039 0.00997 -0.00276
F4 0.00015 0.00418 0.00485
F5 -0.00129 0.00001 -0.00180
F6 -0.00543 -0.00215 -0.00613
Cd1 -0.00569 0.01555 0.02670
Cd2 0.00263 0.03841 0.00703
Cd3 -0.00295 0.00713 -0.00932
Cd4 -0.00069 0.00159 0.00157
Cd5 0.00074 0.00263 0.00280
Pb1 0.00043 0.00579 -0.00709
Bi1 -0.00363 -0.00705 0.00970
Bi2 -0.00482 -0.03245 -0.02542
Bi3 0.01668 -0.10662 0.00321
Bi4 0.01034 -0.01353 0.04777
Bi5 -0.01902 0.43572 -0.00596
Bi6 0.00302 -0.00080 0.00414

Bi5 moved by -0.00293 -0.00094 0.01468; energy -142766.884351
O1 -0.04869 0.01601 0.05060
O2 -0.00885 -0.00752 0.00736
O3 0.00451 -0.00583 -0.00568
O4 -0.02436 -0.04521 0.04935
O5 0.00375 0.00196 -0.01430
O6 0.04509 0.00454 0.11329
O7 0.00245 0.00198 0.00902
O8 0.00006 -0.00093 -0.00104
O9 0.01089 0.00533 0.05256
O10 0.00044 -0.00142 -0.00104
O11 -0.00161 0.00047 -0.01069
O12 0.00031 0.00132 0.00132
O13 -0.02290 -0.01476 0.02930
O14 -0.00259 0.00111 -0.01309
O15 0.00497 0.00686 -0.01404
O16 -0.04472 0.02358 0.05282
O17 -0.00207 -0.00780 -0.00927
O18 0.00063 0.00173 0.00207
F1 -0.00116 -0.00057 -0.01038
F2 -0.00042 -0.00029 -0.00947
F3 -0.00537 0.00777 0.01214
F4 0.00011 -0.00173 0.00393
F5 -0.00086 -0.00089 -0.00263
F6 -0.00255 0.00286 -0.01407
Cd1 -0.00715 -0.02293 -0.00938
Cd2 -0.00810 -0.00425 -0.00934
Cd3 -0.00734 0.01466 0.02451
Cd4 -0.00141 -0.00208 0.01455
Cd5 0.00033 -0.00070 0.01903
Pb1 -0.01128 0.01239 0.05633
Bi1 -0.00074 -0.00090 0.00371
Bi2 -0.00034 0.02764 -0.01299
Bi3 0.01425 0.00476 -0.03725
Bi4 -0.00384 -0.05202 0.03713
Bi5 0.11461 0.03607 -0.38579
Bi6 0.00395 -0.00116 0.02136

Bi5 moved by 0.00293 0.00094 -0.01468; energy -142766.884356
O1 0.04609 -0.01497 -0.04734
O2 0.00699 0.00610 -0.01023
O3 -0.00464 0.00622 0.00172
O4 0.02654 0.04690 -0.04753
O5 -0.00285 -0.00247 0.01518
O6 -0.04083 -0.00401 -0.10468
O7 0.00012 -0.00073 -0.01279
O8 -0.00184 -0.00298 0.00112
O9 -0.01508 -0.00691 -0.05976
O10 0.00077 -0.00211 0.00009
O11 0.00079 -0.00081 0.00887
O12 0.00160 0.00271 0.00047
O13 0.02500 0.01429 -0.03050
O14 0.00335 0.00085 0.01156
O15 -0.00610 -0.00704 0.01208
O16 0.04702 -0.02729 -0.05196
O17 0.00372 0.00509 0.00602
O18 0.00087 0.00246 0.00004
F1 0.00165 -0.00107 0.01118
F2 0.00031 0.00064 0.00934
F3 0.00258 -0.00930 -0.01049
F4 0.00009 0.00233 -0.00453
F5 -0.00055 -0.00040 0.00260
F6 0.00205 -0.00413 0.01574
Cd1 0.00585 0.02187 0.01099
Cd2 0.00907 0.00761 0.00901
Cd3 0.00432 -0.01476 -0.02512
Cd4 0.00134 0.00246 -0.01570
Cd5 0.00032 0.00195 -0.01861
Pb1 0.01309 -0.01368 -0.05602
Bi1 -0.00263 0.00417 -0.00055
Bi2 0.00096 -0.03082 0.01131
Bi3 -0.01515 0.00055 0.04119
Bi4 0.00331 0.05493 -0.04155
Bi5 -0.11861 -0.03874 0.38436
Bi6 0.00048 0.00113 -0.01558

Bi6 moved by 0.01500 0.00001 0.00000; energy -142766.886052
O1 -0.00097 0.00107 0.00449
O2 -0.00576 -0.00255 -0.00222
O3 0.03415 -0.00837 -0.03877
O4 0.00239 0.00077 0.00244
O5 0.00046 -0.00050 -0.00334
O6 0.00101 -0.00273 -0.00600
O7 0.00233 0.00108 -0.00453
O8 0.00099 -0.00131 0.00054
O9 -0.00072 -0.00091 0.00027
O10 0.00057 -0.00193 -0.00035
O11 0.02831 -0.02280 0.01029
O12 0.00517 -0.00023 -0.00018
O13 0.00055 -0.00044 -0.00024
O14 0.03067 0.04208 0.01043
O15 -0.00130 0.01097 0.00462
O16 0.00088 -0.00163 -0.00091
O17 -0.00597 0.00405 -0.00533
O18 0.00079 0.00228 0.00092
F1 0.00225 -0.00192 0.00212
F2 -0.00087 0.00308 -0.00218
F3 -0.00176 -0.00091 0.00135
F4 0.00025 0.00047 -0.00021
F5 0.00094 0.00212 -0.00189
F6 0.00554 -0.00055 0.00406
Cd1 -0.00306 -0.00112 0.00047
Cd2 0.00044 0.00136 -0.00042
Cd3 -0.00283 -0.00068 0.00060
Cd4 -0.01601 -0.01154 -0.00358
Cd5 0.02178 0.00518 -0.00155
Pb1 0.07626 0.00557 -0.01265
Bi1 0.01838 -0.01390 0.00786
Bi2 -0.01422 0.00249 -0.01147
Bi3 -0.00021 0.00325 0.00265
Bi4 -0.00452 0.00231 -0.00412
Bi5 0.00220 0.00038 0.00210
Bi6 -0.17810 -0.01447 0.04467

Bi6 moved by -0.01500 -0.00001 0.00000; energy -142766.885995
O1 0.00083 -0.00115 -0.00138
O2 0.00388 0.00119 -0.00080
O3 -0.03383 0.00864 0.03275
O4 -0.00127 -0.00125 -0.00039
O5 0.00049 0.00007 0.00411
O6 -0.00147 0.00236 0.00751
O7 0.00025 0.00008 0.00065
O8 -0.00287 -0.00267 -0.00033
O9 -0.00121 -0.00119 -0.00157
O10 0.00063 -0.00163 -0.00058
O11 -0.02546 0.01950 -0.01138
O12 -0.00319 0.00445 0.00196
O13 0.00138 -0.00017 -0.00067
O14 -0.03074 -0.04244 -0.01247
O15 0.00007 -0.01122 -0.00641
O16 0.00028 -0.00105 0.00151
O17 0.00655 -0.00655 0.00124
O18 0.00071 0.00194 0.00117
F1 -0.00176 0.00028 -0.00134
F2 0.00076 -0.00273 0.00202
F3 -0.00108 -0.00055 0.00043
F4 -0.00005 0.00011 -0.00031
F5 -0.00253 -0.00331 0.00174
F6 -0.00608 -0.00076 -0.00220
Cd1 0.00199 0.00023 0.00139
Cd2 0.00012 0.00195 -0.00027
Cd3 -0.00022 0.00078 -0.00091
Cd4 0.01583 0.01185 0.00239
Cd5 -0.02103 -0.00410 0.00215
Pb1 -0.07442 -0.00801 0.01132
Bi1 -0.02182 0.01756 -0.00472
Bi2 0.01513 -0.00569 0.01015
Bi3 -0.00066 0.00180 0.00128
Bi4 0.00391 -0.00033 0.00005
Bi5 -0.00368 0.00171 -0.00252
Bi6 0.18059 0.02035 -0.03568

Bi6 moved by -0.00074 0.01498 0.00000; energy -142766.885612
O1 -0.00217 0.00315 0.00419
O2 0.00134 0.00003 0.00317
O3 -0.01223 0.02572 0.01462
O4 0.00103 0.00025 0.00349
O5 -0.00132 -0.00008 0.00628
O6 -0.00311 0.00340 -0.00196
O7 -0.00031 -0.00161 0.00448
O8 0.00017 -0.00197 -0.00067
O9 -0.00113 -0.00120 0.00183
O10 0.00065 -0.00118 -0.00092
O11 -0.03852 0.05162 -0.00962
O12 -0.00131 0.00366 0.00287
O13 0.00117 -0.00171 -0.00084
O14 0.03812 0.10634 0.01208
O15 -0.00283 -0.01197 -0.01008
O16 0.00062 -0.00344 0.00131
O17 0.01924 0.02009 0.00972
O18 0.00067 0.00141 0.00154
F1 0.00236 -0.00817 0.00361
F2 -0.00145 -0.00859 0.00054
F3 -0.00185 0.00025 0.00256
F4 0.00003 -0.00045 -0.00059
F5 0.00458 -0.01546 0.00263
F6 0.00459 0.01250 -0.00237
Cd1 0.00136 0.00263 0.00417
Cd2 -0.00040 0.00197 -0.00304
Cd3 -0.00172 0.00480 -0.00246
Cd4 -0.00476 0.05099 0.00294
Cd5 0.00617 0.01252 -0.01908
Pb1 0.01039 -0.02444 0.05095
Bi1 -0.01403 0.01577 -0.01426
Bi2 0.00055 -0.00703 -0.00915
Bi3 -0.00074 0.00478 -0.00254
Bi4 -0.00081 -0.00344 -0.00976
Bi5 0.00103 0.00194 -0.00104
Bi6 -0.00536 -0.23300 -0.04467

Bi6 moved by 0.00074 -0.01498 0.00000; energy -142766.885569
O1 0.00206 -0.00328 -0.00111
O2 -0.00315 -0.00130 -0.00611
O3 0.01169 -0.02506 -0.01836
O4 0.00006 -0.00075 -0.00148
O5 0.00227 -0.00039 -0.00551
O6 0.00267 -0.00380 0.00345
O7 0.00294 0.00282 -0.00828
O8 -0.00194 -0.00201 0.00074
O9 -0.00080 -0.00092 -0.00318
O10 0.00055 -0.00239 -0.00001
O11 0.04074 -0.05402 0.00835
O12 0.00322 0.00041 -0.00107
O13 0.00076 0.00110 -0.00008
O14 -0.04198 -0.11185 -0.01512
O15 0.00146 0.01161 0.00833
O16 0.00054 0.00075 -0.00071
O17 -0.01740 -0.02231 -0.01286
O18 0.00083 0.00282 0.00056
F1 -0.00186 0.00651 -0.00291
F2 0.00129 0.00887 -0.00075
F3 -0.00098 -0.00170 -0.00080
F4 0.00016 0.00105 0.00005
F5 -0.00584 0.01411 -0.00261
F6 -0.00514 -0.01380 0.00430
Cd1 -0.00243 -0.00349 -0.00238
Cd2 0.00095 0.00135 0.00237
Cd3 -0.00130 -0.00468 0.00226
Cd4 0.00498 -0.05111 -0.00410
Cd5 -0.00566 -0.01121 0.01965
Pb1 -0.00867 0.02316 -0.05155
Bi1 0.01031 -0.01264 0.01719
Bi2 0.00032 0.00375 0.00799
Bi3 -0.00014 0.00025 0.00649
Bi4 0.00025 0.00544 0.00575
Bi5 -0.00251 0.00019 0.00066
Bi6 0.01173 0.24257 0.05082

Bi6 moved by -0.00293 -0.00094 0.01468; energy -142766.885700
O1 0.00450 -0.00616 -0.00879
O2 0.00527 0.00674 -0.01036
O3 -0.04721 0.00615 0.09892
O4 -0.00400 0.00221 -0.01588
O5 0.00263 0.00214 -0.00578
O6 0.00000 -0.00431 -0.00605
O7 0.00237 0.00326 -0.00888
O8 -0.00311 -0.00250 0.00194
O9 -0.00092 0.00225 -0.01240
O10 0.00052 -0.00115 -0.00081
O11 -0.01866 0.00907 0.03478
O12 0.00059 0.00543 0.00078
O13 0.00164 0.00005 -0.00380
O14 0.00277 0.00781 0.03373
O15 0.00137 0.00172 0.00690
O16 0.00099 0.00137 -0.00538
O17 0.00993 -0.00081 0.02525
O18 0.00080 0.00149 0.00143
F1 -0.00081 0.00104 0.00210
F2 0.00074 -0.00039 0.00276
F3 0.00146 -0.00207 -0.00710
F4 -0.00033 -0.00093 -0.00700
F5 0.00225 0.00133 0.00940
F6 -0.00680 0.00104 -0.01353
Cd1 -0.00138 0.00105 0.00320
Cd2 0.00042 0.00029 0.00959
Cd3 -0.00109 -0.00063 0.00466
Cd4 0.00167 -0.00541 -0.01488
Cd5 -0.01471 -0.01559 -0.00159
Pb1 -0.02637 0.04213 -0.02648
Bi1 -0.00673 -0.01926 0.00277
Bi2 0.00777 -0.00604 0.04953
Bi3 -0.00094 -0.00102 0.01863
Bi4 0.01311 -0.00359 0.03945
Bi5 -0.00319 -0.00020 0.01752
Bi6 0.07545 -0.02649 -0.21467

Bi6 moved by 0.00293 0.00094 -0.01468; energy -142766.885574
O1 -0.00464 0.00608 0.01182
O2 -0.00720 -0.00813 0.00728
O3 0.05231 -0.00636 -0.11275
O4 0.00510 -0.00258 0.01777
O5 -0.00168 -0.00249 0.00662
O6 -0.00038 0.00395 0.00742
O7 0.00023 -0.00210 0.00491
O8 0.00126 -0.00145 -0.00177
O9 -0.00101 -0.00429 0.01099
O10 0.00067 -0.00241 -0.00012
O11 0.01744 -0.00913 -0.03638
O12 0.00132 -0.00131 0.00094
O13 0.00030 -0.00066 0.00284
O14 -0.00173 -0.00537 -0.03523
O15 -0.00264 -0.00203 -0.00883
O16 0.00017 -0.00403 0.00594
O17 -0.00905 -0.00163 -0.02936
O18 0.00070 0.00272 0.00067
F1 0.00128 -0.00266 -0.00120
F2 -0.00084 0.00071 -0.00281
F3 -0.00430 0.00060 0.00883
F4 0.00052 0.00146 0.00645
F5 -0.00379 -0.00254 -0.00955
F6 0.00607 -0.00259 0.01584
Cd1 0.00032 -0.00196 -0.00127
Cd2 0.00013 0.00298 -0.01022
Cd3 -0.00194 0.00069 -0.00505
Cd4 -0.00176 0.00599 0.01365
Cd5 0.01504 0.01660 0.00173
Pb1 0.02864 -0.04401 0.02642
Bi1 0.00346 0.02268 0.00065
Bi2 -0.00687 0.00293 -0.05149
Bi3 0.00008 0.00608 -0.01458
Bi4 -0.01333 0.00550 -0.04290
Bi5 0.00171 0.00222 -0.01775
Bi6 -0.07559 0.02659 0.23044
```

The force constants are Φ(iα, jβ) = −ΔF(jβ)/Δu(iα), with the forces at rest taken off. In the first cell the force on O1 changes by -0.18255 eV/Å along its shift, so its spring that way is 0.18255/0.015 = 12.170 eV/Å² from this one sense. The two senses are averaged, and symmetry supplies the other atoms.

An exact Φ is symmetric, and each row sums to zero over the atoms, since moving the whole crystal costs nothing. The raw one is asymmetric by 0.0016 eV/Å² in root mean square and 0.039 at most, and its sums miss zero by up to 0.0024. Both faults were taken out. That repair, weighted by the masses and applied to a mode's eigenvector, measures the mode's noise, which is taken as no less than the root-mean-square asymmetry divided by the mode's mean mass, weighted by the squared displacements. For the lowest mode its size is 0.000116 eV/Å²/amu, which is worth 521.47 × √0.000116 = 5.6 cm⁻¹. A mode whose frequency is under its own noise can't be told from zero.

Each site's own block of Φ gives the springs that hold it when all other atoms stand still, and the frequencies at which it would rattle alone:

| Site | Atoms | Principal springs (eV/Å²) | Lone frequencies (cm⁻¹) |
| --- | --- | --- | --- |
| O1 | 1 | 4.04 7.34 18.28 | 262 353 557 |
| O2 | 1 | 2.38 11.05 17.35 | 201 433 543 |
| O3 | 1 | 2.60 11.79 20.13 | 210 448 585 |
| O4 | 1 | 5.30 9.02 13.19 | 300 391 473 |
| O5 | 1 | 7.69 8.74 14.96 | 362 385 504 |
| O6 | 1 | 3.63 8.01 16.86 | 248 369 535 |
| O7 | 1 | 3.23 11.80 16.55 | 234 448 530 |
| O8 | 1 | 0.42 0.69 74.30 | 84 109 1124 |
| O9 | 1 | 9.41 10.82 14.79 | 400 429 501 |
| O10 | 1 | 0.93 1.23 74.47 | 126 145 1125 |
| O11 | 1 | 5.31 9.24 12.66 | 300 396 464 |
| O12 | 1 | 0.23 1.18 74.08 | 63 142 1122 |
| O13 | 1 | 3.23 14.06 17.78 | 234 489 550 |
| O14 | 1 | 6.31 12.05 12.76 | 327 452 466 |
| O15 | 1 | 3.99 8.07 13.79 | 260 370 484 |
| O16 | 1 | 4.07 8.17 15.84 | 263 373 519 |
| O17 | 1 | 3.23 8.66 16.32 | 234 384 527 |
| O18 | 1 | 0.56 1.45 75.03 | 98 157 1129 |
| F1 | 1 | 2.48 5.08 8.89 | 188 270 357 |
| F2 | 1 | 4.16 4.53 6.13 | 244 255 296 |
| F3 | 1 | 1.43 3.28 4.25 | 143 217 247 |
| F4 | 1 | 1.35 1.80 9.91 | 139 160 377 |
| F5 | 1 | 1.35 2.18 9.03 | 139 177 359 |
| F6 | 1 | 1.19 2.53 7.23 | 130 190 322 |
| Cd1 | 1 | 4.89 6.85 11.88 | 109 129 170 |
| Cd2 | 1 | 3.73 8.58 16.30 | 95 144 199 |
| Cd3 | 1 | 5.84 8.88 15.13 | 119 147 191 |
| Cd4 | 1 | 8.54 10.03 11.41 | 144 156 166 |
| Cd5 | 1 | 7.12 9.52 13.32 | 131 152 180 |
| Pb1 | 1 | 14.47 18.93 25.45 | 138 158 183 |
| Bi1 | 1 | 9.87 11.82 19.01 | 113 124 157 |
| Bi2 | 1 | 9.36 12.73 17.10 | 110 129 149 |
| Bi3 | 1 | 8.12 14.21 19.66 | 103 136 160 |
| Bi4 | 1 | 10.52 12.71 17.11 | 117 129 149 |
| Bi5 | 1 | 25.03 28.72 31.01 | 180 193 201 |
| Bi6 | 1 | 9.27 14.82 18.61 | 110 139 156 |

#### The modes

Dividing Φ by the square roots of the two masses gives the dynamical matrix, whose eigenvalues are the squared frequencies. Three are the crystal's rigid translations, which leaves 105 optical modes. The matrix was first split by the point group's representations, so that each mode has a label however close two frequencies lie. By symmetry the optical modes are 105A, allowed in both Raman and infrared spectra.

For the highest mode the eigenvalue is 9.3064 eV/Å²/amu, and 521.47 × √9.3064 = 1590.8 cm⁻¹. These are transverse frequencies, without the field of a long polar wave. The number of atoms that take part is the inverse of the sum of the squares of their shares of the kinetic energy.

| Mode | cm⁻¹ | THz | Symmetry | Allowed in | Atoms taking part | Kinetic energy and motion |
| --- | --- | --- | --- | --- | --- | --- |
| 1 | 37.5 | 1.12 | A | Raman and infrared | 7.8 | Bi 67% |
| 2 | 40.1 | 1.20 | A | Raman and infrared | 15.2 | Bi 45%, Cd 26% |
| 3 | 44.4 | 1.33 | A | Raman and infrared | 13.9 | Bi 44%, O 23%, Cd 20% |
| 4 | 48.8 | 1.46 | A | Raman and infrared | 13.2 | Bi 37%, O 31%, Cd 17% |
| 5 | 51.2 | 1.53 | A | Raman and infrared | 13.3 | Bi 44%, O 29%, Cd 18% |
| 6 | 53.6 | 1.61 | A | Raman and infrared | 7.3 | Bi 53%, Cd 17% |
| 7 | 54.0 | 1.62 | A | Raman and infrared | 4.0 | O 59%, Bi 28% |
| 8 | 60.4 | 1.81 | A | Raman and infrared | 8.9 | Cd 42%, Bi 35% |
| 9 | 62.0 | 1.86 | A | Raman and infrared | 11.5 | O 34%, Bi 33%, Cd 27% |
| 10 | 62.6 | 1.88 | A | Raman and infrared | 10.0 | O 43%, Bi 29%, Cd 20% |
| 11 | 69.2 | 2.08 | A | Raman and infrared | 11.2 | O 47%, Cd 22%, Bi 17% |
| 12 | 73.4 | 2.20 | A | Raman and infrared | 11.2 | Bi 44%, Cd 24%, O 17% |
| 13 | 74.9 | 2.24 | A | Raman and infrared | 9.5 | O 56%, Bi 26% |
| 14 | 78.6 | 2.36 | A | Raman and infrared | 12.2 | Bi 47%, Cd 27%, O 18% |
| 15 | 80.9 | 2.42 | A | Raman and infrared | 13.0 | Bi 41%, Cd 27% |
| 16 | 82.6 | 2.48 | A | Raman and infrared | 11.7 | O 34%, Bi 24%, Cd 22% |
| 17 | 85.5 | 2.56 | A | Raman and infrared | 15.6 | Bi 37%, O 27%, Cd 23% |
| 18 | 86.0 | 2.58 | A | Raman and infrared | 13.1 | Cd 30%, Bi 23%, O 20% |
| 19 | 91.6 | 2.75 | A | Raman and infrared | 12.8 | Bi 45%, Cd 25%, O 21% |
| 20 | 93.1 | 2.79 | A | Raman and infrared | 12.8 | O 36%, Cd 26%, Bi 17% |
| 21 | 97.1 | 2.91 | A | Raman and infrared | 12.6 | Cd 47%, Bi 22%, F 15% |
| 22 | 98.3 | 2.95 | A | Raman and infrared | 16.1 | O 30%, Cd 30%, Bi 20% |
| 23 | 100.1 | 3.00 | A | Raman and infrared | 10.9 | Bi 54%, Cd 28% |
| 24 | 101.5 | 3.04 | A | Raman and infrared | 10.5 | Cd 40%, Bi 32%, O 19% |
| 25 | 104.8 | 3.14 | A | Raman and infrared | 13.4 | O 28%, Cd 27%, F 24% |
| 26 | 109.0 | 3.27 | A | Raman and infrared | 11.6 | Bi 41%, Cd 28%, O 15% |
| 27 | 111.4 | 3.34 | A | Raman and infrared | 11.0 | Cd 45%, Bi 24%, F 19% |
| 28 | 114.7 | 3.44 | A | Raman and infrared | 9.4 | Cd 50%, Bi 24% |
| 29 | 116.3 | 3.49 | A | Raman and infrared | 3.9 | O 81% |
| 30 | 121.1 | 3.63 | A | Raman and infrared | 9.8 | Cd 47%, Bi 24%, F 19% |
| 31 | 124.1 | 3.72 | A | Raman and infrared | 13.4 | Bi 35%, Cd 22%, O 19% |
| 32 | 125.0 | 3.75 | A | Raman and infrared | 8.5 | F 54%, Bi 20% |
| 33 | 129.3 | 3.88 | A | Raman and infrared | 16.0 | F 31%, Bi 28%, O 21% |
| 34 | 133.9 | 4.01 | A | Raman and infrared | 5.3 | O 69% |
| 35 | 134.7 | 4.04 | A | Raman and infrared | 11.4 | O 42%, Cd 22%, F 17% |
| 36 | 135.9 | 4.08 | A | Raman and infrared | 10.9 | F 33%, Cd 29% |
| 37 | 138.5 | 4.15 | A | Raman and infrared | 10.1 | Cd 39%, Bi 27%, F 19% |
| 38 | 144.6 | 4.33 | A | Raman and infrared | 8.8 | F 39%, Bi 27%, O 16% |
| 39 | 145.7 | 4.37 | A | Raman and infrared | 16.4 | Bi 37%, Cd 21%, F 17% |
| 40 | 149.5 | 4.48 | A | Raman and infrared | 4.7 | O 68% |
| 41 | 150.5 | 4.51 | A | Raman and infrared | 10.3 | Cd 40%, F 23%, O 21% |
| 42 | 157.9 | 4.73 | A | Raman and infrared | 12.6 | Bi 43%, O 29%, F 17% |
| 43 | 159.7 | 4.79 | A | Raman and infrared | 8.7 | O 56%, F 17% |
| 44 | 164.2 | 4.92 | A | Raman and infrared | 13.5 | Bi 36%, F 22%, Cd 16% |
| 45 | 165.9 | 4.97 | A | Raman and infrared | 10.4 | F 52%, O 25% |
| 46 | 169.6 | 5.08 | A | Raman and infrared | 13.6 | Bi 34%, O 25%, Cd 24% |
| 47 | 175.3 | 5.26 | A | Raman and infrared | 9.9 | F 47%, Bi 18%, O 17% |
| 48 | 177.5 | 5.32 | A | Raman and infrared | 9.0 | Cd 48%, Bi 18%, O 16% |
| 49 | 179.6 | 5.38 | A | Raman and infrared | 12.2 | O 41%, Bi 27%, Cd 15% |
| 50 | 183.4 | 5.50 | A | Raman and infrared | 8.3 | F 44%, Bi 20%, O 17% |
| 51 | 186.9 | 5.60 | A | Raman and infrared | 11.7 | O 32%, Cd 27%, F 25% |
| 52 | 193.0 | 5.78 | A | Raman and infrared | 12.1 | O 54%, F 23% |
| 53 | 203.3 | 6.10 | A | Raman and infrared | 15.6 | O 38%, F 23%, Bi 20% |
| 54 | 212.4 | 6.37 | A | Raman and infrared | 13.2 | O 41%, F 30%, Cd 18% |
| 55 | 216.6 | 6.49 | A | Raman and infrared | 11.3 | O 42%, F 33% |
| 56 | 222.3 | 6.67 | A | Raman and infrared | 8.6 | F 42%, O 36% |
| 57 | 227.5 | 6.82 | A | Raman and infrared | 9.9 | O 40%, F 37% |
| 58 | 232.8 | 6.98 | A | Raman and infrared | 6.0 | F 56%, O 31% |
| 59 | 235.1 | 7.05 | A | Raman and infrared | 8.4 | O 74%, F 16% |
| 60 | 237.6 | 7.12 | A | Raman and infrared | 9.3 | O 47%, F 39% |
| 61 | 240.1 | 7.20 | A | Raman and infrared | 9.4 | O 63%, F 25% |
| 62 | 252.2 | 7.56 | A | Raman and infrared | 12.6 | O 71%, F 18% |
| 63 | 254.3 | 7.62 | A | Raman and infrared | 6.7 | O 49%, F 42% |
| 64 | 262.9 | 7.88 | A | Raman and infrared | 13.9 | O 70%, F 17% |
| 65 | 269.4 | 8.08 | A | Raman and infrared | 6.8 | F 57%, O 30% |
| 66 | 281.5 | 8.44 | A | Raman and infrared | 9.4 | O 68%, F 19% |
| 67 | 283.1 | 8.49 | A | Raman and infrared | 9.1 | O 50%, F 43% |
| 68 | 295.3 | 8.85 | A | Raman and infrared | 10.3 | O 72%, F 21% |
| 69 | 312.4 | 9.36 | A | Raman and infrared | 7.3 | F 50%, O 40% |
| 70 | 327.7 | 9.83 | A | Raman and infrared | 7.7 | O 75%, F 17% |
| 71 | 335.7 | 10.07 | A | Raman and infrared | 9.8 | O 64%, F 30% |
| 72 | 341.4 | 10.23 | A | Raman and infrared | 11.3 | O 80%, F 17% |
| 73 | 349.3 | 10.47 | A | Raman and infrared | 6.3 | O 83% |
| 74 | 357.3 | 10.71 | A | Raman and infrared | 4.4 | F 48%, O 44% |
| 75 | 364.7 | 10.93 | A | Raman and infrared | 10.4 | O 77%, F 17% |
| 76 | 368.0 | 11.03 | A | Raman and infrared | 8.4 | O 72%, F 24% |
| 77 | 377.6 | 11.32 | A | Raman and infrared | 8.9 | O 63%, F 31% |
| 78 | 384.9 | 11.54 | A | Raman and infrared | 4.3 | F 51%, O 38% |
| 79 | 390.3 | 11.70 | A | Raman and infrared | 6.5 | O 91%; stretches Bi–O |
| 80 | 400.8 | 12.01 | A | Raman and infrared | 5.3 | O 92%; stretches Bi–O |
| 81 | 402.3 | 12.06 | A | Raman and infrared | 9.3 | O 79%, F 16%; stretches Bi–O |
| 82 | 409.9 | 12.29 | A | Raman and infrared | 7.2 | O 68%, F 30% |
| 83 | 415.8 | 12.46 | A | Raman and infrared | 6.3 | O 78%, F 17%; stretches Bi–O |
| 84 | 423.0 | 12.68 | A | Raman and infrared | 5.7 | O 90%; stretches Bi–O |
| 85 | 431.0 | 12.92 | A | Raman and infrared | 7.6 | O 93%; stretches Bi–O |
| 86 | 446.1 | 13.38 | A | Raman and infrared | 5.8 | O 92%; stretches Bi–O |
| 87 | 465.5 | 13.95 | A | Raman and infrared | 6.4 | O 91%; stretches Bi–O |
| 88 | 474.4 | 14.22 | A | Raman and infrared | 11.6 | O 92%; stretches Bi–O |
| 89 | 477.3 | 14.31 | A | Raman and infrared | 8.6 | O 88%; stretches Bi–O |
| 90 | 485.6 | 14.56 | A | Raman and infrared | 8.9 | O 95%; stretches Bi–O |
| 91 | 489.7 | 14.68 | A | Raman and infrared | 12.9 | O 93%; stretches Bi–O |
| 92 | 497.5 | 14.91 | A | Raman and infrared | 5.3 | O 94%; stretches Bi–O |
| 93 | 504.7 | 15.13 | A | Raman and infrared | 4.6 | O 94%; stretches Pb–O and Bi–O |
| 94 | 513.9 | 15.41 | A | Raman and infrared | 6.7 | O 94% |
| 95 | 521.6 | 15.64 | A | Raman and infrared | 9.7 | O 96%; stretches Bi–O |
| 96 | 530.1 | 15.89 | A | Raman and infrared | 7.0 | O 96%; stretches Bi–O |
| 97 | 554.3 | 16.62 | A | Raman and infrared | 3.5 | O 95%; stretches Bi–O |
| 98 | 562.4 | 16.86 | A | Raman and infrared | 5.2 | O 98%; stretches Bi–O |
| 99 | 569.8 | 17.08 | A | Raman and infrared | 8.3 | O 94%; stretches Bi–O |
| 100 | 575.7 | 17.26 | A | Raman and infrared | 6.8 | O 97%; stretches Bi–O |
| 101 | 600.4 | 18.00 | A | Raman and infrared | 5.8 | O 97%; stretches Bi–O |
| 102 | 620.1 | 18.59 | A | Raman and infrared | 3.9 | O 98%; stretches Bi–O |
| 103 | 636.3 | 19.08 | A | Raman and infrared | 3.0 | O 97%; stretches Bi–O |
| 104 | 1585.6 | 47.53 | A | Raman and infrared | 2.1 | O 100%; stretches O–O |
| 105 | 1590.8 | 47.69 | A | Raman and infrared | 2.1 | O 100%; stretches O–O |

The eigenvectors of the lowest and highest modes follow, weighted by mass and of unit length, with one partner of any degenerate set:

| Atom | 37 cm⁻¹ (A) | 40 cm⁻¹ (A) | 44 cm⁻¹ (A) | 1586 cm⁻¹ (A) | 1591 cm⁻¹ (A) |
| --- | --- | --- | --- | --- | --- |
| O1 | -0.015 0.045 -0.021 | 0.016 -0.034 0.022 | -0.028 -0.056 0.012 | 0.000 0.000 -0.001 | 0.000 0.000 0.000 |
| O2 | -0.137 0.071 0.016 | -0.054 -0.009 -0.052 | 0.020 -0.029 -0.033 | 0.000 0.000 -0.001 | 0.000 0.000 0.000 |
| O3 | 0.039 -0.030 0.012 | 0.008 0.074 0.010 | 0.088 0.011 -0.011 | 0.000 0.000 0.000 | 0.000 0.000 0.000 |
| O4 | -0.004 0.054 0.000 | 0.027 -0.052 0.012 | -0.075 -0.004 0.053 | 0.000 0.000 -0.001 | 0.000 0.001 0.000 |
| O5 | 0.054 0.018 -0.005 | 0.049 -0.058 0.015 | -0.052 0.108 0.025 | 0.000 0.000 0.000 | 0.000 0.000 0.000 |
| O6 | 0.015 0.010 -0.032 | 0.019 -0.009 0.024 | 0.005 -0.089 -0.005 | 0.000 0.000 -0.001 | 0.000 0.000 0.000 |
| O7 | -0.081 0.012 -0.021 | -0.040 -0.025 -0.028 | 0.026 -0.052 -0.065 | 0.000 0.000 0.000 | 0.000 0.000 0.000 |
| O8 | 0.134 -0.016 -0.003 | 0.029 0.076 0.074 | -0.006 0.059 0.027 | -0.544 -0.266 0.348 | 0.088 0.043 -0.056 |
| O9 | 0.018 0.050 -0.034 | 0.042 -0.063 0.003 | -0.072 0.037 0.011 | 0.000 0.000 0.000 | 0.000 0.001 0.000 |
| O10 | 0.016 0.028 0.013 | 0.060 -0.060 0.010 | -0.061 0.026 -0.085 | -0.003 -0.093 0.062 | -0.020 -0.578 0.389 |
| O11 | 0.052 -0.026 0.001 | 0.002 0.103 0.020 | 0.052 0.027 0.000 | 0.002 0.000 0.000 | 0.000 0.000 0.000 |
| O12 | 0.116 0.031 0.006 | -0.083 0.031 -0.135 | -0.161 -0.031 -0.286 | 0.544 0.266 -0.346 | -0.088 -0.043 0.056 |
| O13 | -0.064 0.057 -0.052 | 0.000 -0.029 0.003 | -0.030 -0.045 -0.010 | 0.000 0.000 0.000 | 0.000 0.000 0.001 |
| O14 | 0.048 -0.020 -0.012 | 0.000 0.111 0.027 | 0.052 0.029 0.018 | 0.000 0.000 0.000 | 0.000 0.000 0.000 |
| O15 | 0.024 -0.011 -0.033 | -0.003 0.066 0.023 | 0.020 -0.013 0.023 | 0.000 0.000 0.000 | 0.000 0.000 0.000 |
| O16 | -0.041 0.029 -0.036 | 0.014 -0.044 0.019 | -0.051 -0.010 -0.066 | 0.000 0.000 0.000 | -0.001 0.002 0.002 |
| O17 | 0.036 -0.009 -0.054 | 0.015 0.060 -0.040 | 0.093 -0.027 -0.082 | 0.000 0.000 0.000 | 0.000 0.000 0.000 |
| O18 | -0.012 0.053 0.049 | 0.043 -0.020 0.069 | -0.054 0.025 -0.088 | 0.003 0.093 -0.063 | 0.020 0.579 -0.391 |
| F1 | 0.084 -0.002 0.000 | 0.034 0.083 0.036 | -0.007 0.067 0.009 | 0.000 0.000 0.000 | 0.000 0.000 0.000 |
| F2 | 0.066 -0.014 -0.003 | 0.027 0.064 -0.059 | 0.008 0.084 0.079 | 0.001 -0.002 0.001 | 0.000 0.001 0.000 |
| F3 | 0.042 0.047 -0.098 | 0.021 -0.082 -0.043 | -0.116 0.051 0.112 | 0.000 0.000 0.000 | -0.001 0.000 0.000 |
| F4 | 0.010 -0.002 -0.046 | 0.047 -0.067 -0.055 | -0.092 0.051 -0.031 | 0.000 0.000 0.000 | 0.000 -0.001 0.001 |
| F5 | -0.004 0.013 -0.053 | -0.155 0.179 -0.001 | 0.042 0.022 -0.046 | 0.000 0.000 0.000 | 0.000 0.000 0.000 |
| F6 | 0.069 0.005 -0.046 | 0.020 0.098 -0.017 | -0.002 0.095 0.000 | -0.002 0.001 0.000 | 0.000 0.000 0.000 |
| Cd1 | -0.054 -0.050 -0.096 | 0.010 -0.137 0.039 | 0.018 -0.133 0.068 | 0.000 0.000 0.000 | 0.000 0.000 0.000 |
| Cd2 | 0.044 0.131 0.053 | 0.101 -0.239 0.043 | -0.171 0.109 0.088 | 0.000 0.000 0.000 | 0.000 -0.001 0.000 |
| Cd3 | 0.183 0.049 0.069 | 0.171 -0.148 -0.044 | -0.066 0.193 0.102 | 0.000 0.000 0.000 | 0.000 -0.002 0.001 |
| Cd4 | 0.148 -0.099 -0.027 | -0.035 0.280 0.045 | 0.078 0.023 0.062 | 0.000 0.000 0.000 | 0.000 0.000 0.000 |
| Cd5 | 0.173 -0.073 0.018 | 0.055 0.189 0.013 | 0.031 0.216 0.123 | 0.000 0.000 0.000 | 0.000 0.000 0.000 |
| Pb1 | 0.159 -0.079 -0.040 | 0.002 0.250 0.035 | 0.226 -0.112 0.026 | 0.000 0.000 0.000 | 0.000 0.000 0.000 |
| Bi1 | -0.154 -0.050 -0.006 | -0.255 0.067 -0.133 | 0.158 -0.201 -0.184 | 0.000 0.000 0.000 | 0.000 0.000 0.000 |
| Bi2 | -0.395 -0.097 0.309 | -0.156 -0.175 -0.038 | 0.058 -0.066 -0.011 | 0.000 0.000 0.000 | 0.000 0.000 0.000 |
| Bi3 | -0.449 -0.004 0.008 | -0.098 -0.195 -0.071 | -0.079 -0.111 -0.188 | 0.000 0.000 0.000 | 0.000 0.001 -0.001 |
| Bi4 | 0.179 0.151 -0.106 | 0.147 -0.232 0.029 | -0.286 0.154 0.208 | 0.000 0.000 0.000 | 0.000 0.000 0.000 |
| Bi5 | -0.064 0.141 -0.125 | 0.066 -0.158 0.073 | -0.136 -0.155 0.036 | 0.000 0.000 0.000 | 0.000 -0.001 0.000 |
| Bi6 | 0.228 -0.142 0.078 | 0.035 0.369 0.055 | 0.256 0.090 -0.094 | 0.000 0.000 0.000 | 0.000 0.000 0.000 |

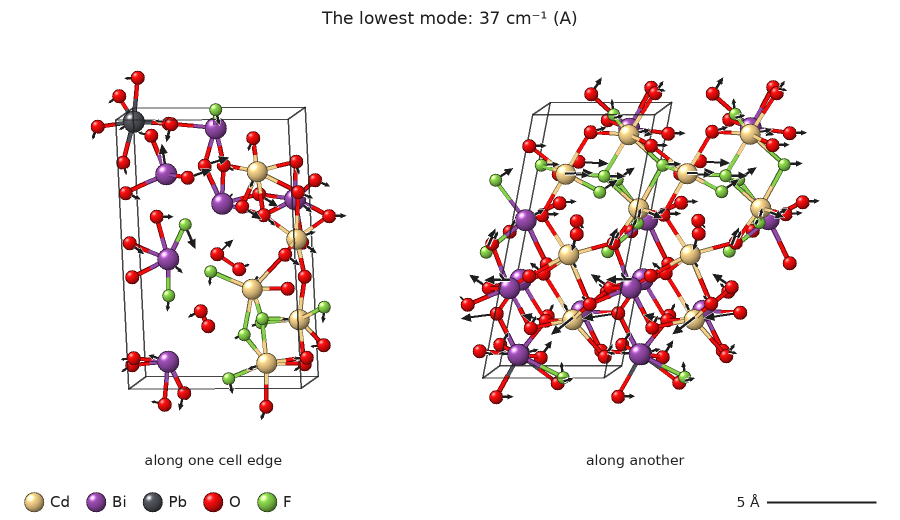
The lowest mode of ordering F1-1 (P1), at 37 cm⁻¹ (A). Its kinetic energy and motion: Bi 67%. The arrows give the atoms' displacements, much enlarged and seen along two edges of the cell. Those under 15% of the largest are left out.

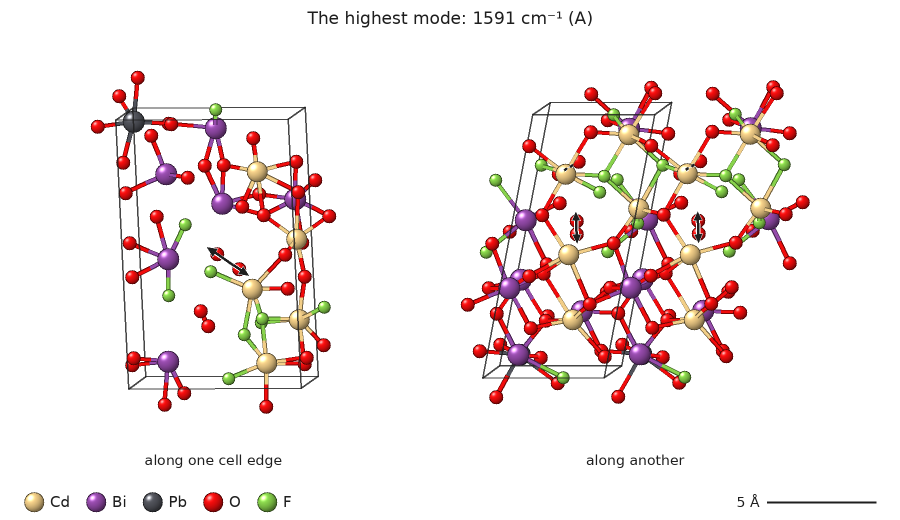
The highest mode of ordering F1-1 (P1), at 1591 cm⁻¹ (A). Its kinetic energy and motion: O 100%; stretches O–O. The arrows give the atoms' displacements, much enlarged and seen along two edges of the cell. Those under 15% of the largest are left out.

#### Convergence and error bars

To test the settings, a mode was frozen in, by 0.03 Å for the atom that moves most, in both senses. The table has its normal coordinate Q in Å √amu, and the returned forces projected on it, in eV/(Å √amu). The frequency is 521.47 times the root of (F₋ − F₊)/2Q.

| Mode | k-mesh | Cutoff (eV) | Q | F₊ | F₋ | cm⁻¹ |
| --- | --- | --- | --- | --- | --- | --- |
| 37 cm⁻¹ (A) | 5×4×3 | 500 | 0.77529 | -0.004037 | 0.004014 | 37.58 |
| 37 cm⁻¹ (A) | 8×6×4 | 500 | 0.77529 | -0.004037 | 0.004015 | 37.58 |
| 37 cm⁻¹ (A) | 5×4×3 | 650 | 0.77529 | -0.004088 | 0.003967 | 37.59 |
| 1591 cm⁻¹ (A) | 5×4×3 | 500 | 0.17156 | -1.969079 | 1.307343 | 1611.40 |
| 1591 cm⁻¹ (A) | 8×6×4 | 500 | 0.17156 | -1.969068 | 1.307344 | 1611.39 |
| 1591 cm⁻¹ (A) | 5×4×3 | 650 | 0.17156 | -1.951309 | 1.310597 | 1607.82 |

So the mode at 37 cm⁻¹ (A) moves by 0.00 for the finer mesh, 0.01 for the higher cutoff, 0.10 for freezing the mode in place of single atoms and 0.42 for the noise in the force constants, which add in quadrature to ±0.5 cm⁻¹.

So the mode at 1591 cm⁻¹ (A) moves by 0.00 for the finer mesh, 3.57 for the higher cutoff, 20.58 for freezing the mode in place of single atoms and 0.21 for the noise in the force constants, which add in quadrature to ±20.9 cm⁻¹.

A frozen mode moves its atoms further than the force constants' step does, so in a stiff bond the change from freezing it is largely that longer step's anharmonicity, and overstates the error.

The error bars are numerical, and rounded up. They leave out the functional's own error, which is usually the larger, and all effects of temperature.

#### Against the learned potential

The search for structures calculated the same modes in its learned interatomic potential, which is neither PET-MAD nor PET-OMat, and returned the frequencies in the last column.

| Place | DFT (cm⁻¹) | Potential (cm⁻¹) |
| --- | --- | --- |
| 1 | 37 | 36 |
| 2 | 40 | 42 |
| 3 | 44 | 45 |
| 4 | 49 | 49 |
| 5 | 51 | 52 |
| 6 | 54 | 54 |
| 7 | 54 | 57 |
| 8 | 60 | 63 |
| 9 | 62 | 64 |
| 10 | 63 | 66 |
| 11 | 69 | 71 |
| 12 | 73 | 74 |
| 13 | 75 | 76 |
| 14 | 79 | 80 |
| 15 | 81 | 81 |
| 16 | 83 | 84 |
| 17 | 86 | 88 |
| 18 | 86 | 89 |
| 19 | 92 | 93 |
| 20 | 93 | 96 |
| 21 | 97 | 98 |
| 22 | 98 | 99 |
| 23 | 100 | 101 |
| 24 | 102 | 103 |
| 25 | 105 | 110 |
| 26 | 109 | 111 |
| 27 | 111 | 113 |
| 28 | 115 | 115 |
| 29 | 116 | 116 |
| 30 | 121 | 123 |
| 31 | 124 | 126 |
| 32 | 125 | 127 |
| 33 | 129 | 130 |
| 34 | 134 | 133 |
| 35 | 135 | 136 |
| 36 | 136 | 139 |
| 37 | 138 | 141 |
| 38 | 145 | 143 |
| 39 | 146 | 148 |
| 40 | 150 | 149 |
| 41 | 151 | 152 |
| 42 | 158 | 159 |
| 43 | 160 | 160 |
| 44 | 164 | 161 |
| 45 | 166 | 167 |
| 46 | 170 | 172 |
| 47 | 175 | 173 |
| 48 | 178 | 178 |
| 49 | 180 | 183 |
| 50 | 183 | 184 |
| 51 | 187 | 191 |
| 52 | 193 | 196 |
| 53 | 203 | 204 |
| 54 | 212 | 217 |
| 55 | 217 | 221 |
| 56 | 222 | 223 |
| 57 | 228 | 227 |
| 58 | 233 | 230 |
| 59 | 235 | 236 |
| 60 | 238 | 239 |
| 61 | 240 | 249 |
| 62 | 252 | 260 |
| 63 | 254 | 263 |
| 64 | 263 | 269 |
| 65 | 269 | 273 |
| 66 | 281 | 286 |
| 67 | 283 | 290 |
| 68 | 295 | 303 |
| 69 | 312 | 317 |
| 70 | 328 | 340 |
| 71 | 336 | 343 |
| 72 | 341 | 351 |
| 73 | 349 | 355 |
| 74 | 357 | 361 |
| 75 | 365 | 377 |
| 76 | 368 | 383 |
| 77 | 378 | 389 |
| 78 | 385 | 399 |
| 79 | 390 | 401 |
| 80 | 401 | 415 |
| 81 | 402 | 420 |
| 82 | 410 | 428 |
| 83 | 416 | 432 |
| 84 | 423 | 437 |
| 85 | 431 | 448 |
| 86 | 446 | 461 |
| 87 | 465 | 478 |
| 88 | 474 | 487 |
| 89 | 477 | 490 |
| 90 | 486 | 496 |
| 91 | 490 | 500 |
| 92 | 497 | 520 |
| 93 | 505 | 523 |
| 94 | 514 | 532 |
| 95 | 522 | 541 |
| 96 | 530 | 547 |
| 97 | 554 | 571 |
| 98 | 562 | 575 |
| 99 | 570 | 587 |
| 100 | 576 | 596 |
| 101 | 600 | 629 |
| 102 | 620 | 644 |
| 103 | 636 | 658 |
| 104 | 1586 | 1590 |
| 105 | 1591 | 1592 |

Paired in order of frequency, the learned potential's 105 optical modes differ from DFT's by 9 cm⁻¹ in root mean square, and by 29 at most. Above 100 cm⁻¹ the potential is 2.1% higher at the median. Its lowest is 36 cm⁻¹ and its highest 1592. Each method is on its own relaxed cell.

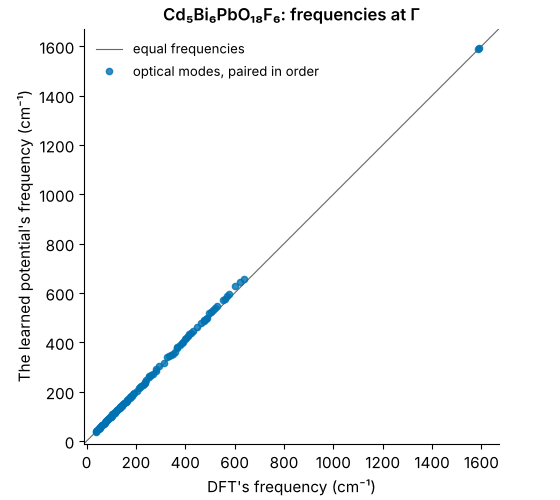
The optical frequencies at Γ of ordering F1-1 (P1), in the learned potential against DFT, paired in order of frequency and not by symmetry. An imaginary frequency is drawn as negative.

### Ordering F1-6 (P1)

#### The relaxed cell

A calculation with spin can converge on a state that isn't the lowest. No Hubbard U was used, and no other start of the spins was tried here. The relaxed cell has a net moment of 4.00 μB, with parallel moments on 4 O. An atom's moment is a sum in a sphere about it, so the atoms' needn't add up to the cell's.

Frequencies are curvatures of the energy at its minimum, and a low one moves a lot with a small error in the structure. So the cell and the atoms were relaxed again with the settings that give the forces: r²SCAN+rVV10 in our DFT code, with projector-augmented waves up to 500 eV and a mesh of 6×4×3 k-points through Γ. All the runs here are without spin–orbit coupling. Our DFT code's steps follow, between which the energy can also shift slightly as the basis follows the cell. The aim was forces under 0.004 eV/Å and stresses under 0.01 GPa.

| Step | Energy above the lowest (meV/atom) | Largest force component (eV/Å) | Pressure (GPa) |
| --- | --- | --- | --- |
| 1 | 0.118 | 0.1128 | -0.436 |
| 2 | 0.075 | 0.0935 | 0.085 |
| 3 | 0.015 | 0.0237 | 0.017 |
| 4 | 0.010 | 0.0297 | -0.018 |
| 5 | 0.007 | 0.0173 | -0.009 |
| 6 | 0.000 | 0.0040 | 0.000 |

The volume went from 15.069 to 15.002 Å³ per atom. The total energy at rest is -3965.7445 eV per atom, which compares only with runs of the same build and settings. The space group is P1 and the point group 1. The gap on this mesh is 1.44 eV. The primitive cell that it returned, averaged over that symmetry, has these vectors, as rows in Å. They fix the Cartesian axes x, y and z of every tensor below:

```
 5.5817   0.0070   0.0047
-0.1124   7.9753  -0.0154
-2.5812  -1.6730  12.1332
```

| Atom | Fractional coordinates in the primitive cell | Moment (μB) |
| --- | --- | --- |
| O1 | 0.75502 0.99229 0.72552 | 0.00 |
| O2 | 0.88345 0.41555 0.78155 | 0.00 |
| O3 | 0.87966 0.21728 0.94825 | 0.01 |
| O4 | 0.24595 0.15178 0.65061 | 0.00 |
| O5 | 0.22609 0.97759 0.38496 | 0.01 |
| O6 | 0.29625 0.91492 0.81515 | 0.00 |
| O7 | 0.36626 0.48917 0.80685 | 0.01 |
| O8 | 0.19356 0.37191 0.24392 | 0.56 |
| O9 | 0.85067 0.92322 0.49535 | 0.01 |
| O10 | 0.53155 0.60128 0.39943 | 0.52 |
| O11 | 0.01508 0.03920 0.11597 | 0.01 |
| O12 | 0.31671 0.40590 0.18031 | 0.56 |
| O13 | 0.89812 0.68420 0.66218 | 0.00 |
| O14 | 0.49373 0.98082 0.06718 | 0.00 |
| O15 | 0.91075 0.78689 0.92264 | 0.00 |
| O16 | 0.29454 0.78315 0.57351 | 0.00 |
| O17 | 0.36893 0.23903 0.94630 | 0.01 |
| O18 | 0.53485 0.49854 0.46237 | 0.60 |
| F1 | 0.71015 0.82048 0.26676 | 0.00 |
| F2 | 0.13256 0.71260 0.20096 | 0.00 |
| F3 | 0.73389 0.25416 0.55875 | 0.00 |
| F4 | 0.03007 0.42374 0.43471 | 0.01 |
| F5 | 0.60611 0.54264 0.03780 | 0.00 |
| F6 | 0.63553 0.17953 0.28569 | 0.00 |
| Cd1 | 0.50557 0.01576 0.54402 | 0.00 |
| Cd2 | 0.57960 0.23463 0.79871 | 0.00 |
| Cd3 | 0.94374 0.15866 0.41877 | 0.00 |
| Cd4 | 0.79152 0.78853 0.08903 | 0.00 |
| Cd5 | 0.35429 0.96504 0.22873 | 0.00 |
| Pb1 | 0.14388 0.01600 0.95726 | 0.00 |
| Bi1 | 0.63747 0.73136 0.77258 | 0.00 |
| Bi2 | 0.16665 0.46826 0.93482 | 0.00 |
| Bi3 | 0.03931 0.74442 0.39423 | 0.00 |
| Bi4 | 0.07622 0.43545 0.65349 | 0.00 |
| Bi5 | 0.06520 0.92388 0.66124 | 0.00 |
| Bi6 | 0.71223 0.22034 0.08997 | 0.00 |

The spins are collinear and parallel, with 4.0 μB in the cell: parallel moments on 4 O; the magnetic calculations found this polymorph's lowest order in another arrangement of its atoms, so it isn't used here.

#### Displaced cells and force constants

Each atom that symmetry doesn't relate to an earlier one was moved by 0.015 Å, in as many directions as its site's symmetry needs, and in both senses unless symmetry turns one into the other. That takes 216 cells, where there would be 216 without symmetry. Our DFT code returned these energies in eV (at zero smearing) and forces along x, y and z in eV/Å, with the shifts in Å:

```
at rest; energy -142766.803429
O1 0.00082 -0.00044 -0.00038
O2 -0.00019 -0.00004 -0.00271
O3 0.00072 -0.00039 0.00048
O4 -0.00147 0.00003 -0.00193
O5 -0.00033 0.00257 -0.00055
O6 0.00048 -0.00050 0.00068
O7 -0.00135 -0.00008 -0.00096
O8 -0.00038 -0.00017 0.00110
O9 -0.00271 0.00053 0.00089
O10 -0.00034 -0.00073 0.00056
O11 -0.00003 0.00075 0.00035
O12 -0.00057 0.00073 -0.00094
O13 -0.00062 -0.00107 0.00116
O14 -0.00085 0.00036 0.00110
O15 -0.00098 0.00166 -0.00036
O16 0.00094 -0.00039 -0.00048
O17 -0.00106 0.00133 -0.00140
O18 0.00025 0.00024 -0.00077
F1 0.00012 0.00033 0.00212
F2 0.00110 0.00034 0.00143
F3 0.00122 -0.00043 -0.00087
F4 -0.00137 -0.00003 0.00027
F5 -0.00047 -0.00068 0.00024
F6 -0.00059 0.00038 0.00173
Cd1 0.00141 0.00044 0.00029
Cd2 0.00022 0.00069 0.00256
Cd3 -0.00016 -0.00030 0.00171
Cd4 -0.00062 -0.00290 0.00075
Cd5 0.00062 -0.00060 -0.00105
Pb1 0.00012 0.00144 0.00068
Bi1 -0.00198 -0.00102 -0.00262
Bi2 0.00168 -0.00209 0.00285
Bi3 -0.00163 -0.00255 -0.00398
Bi4 0.00291 0.00334 0.00151
Bi5 0.00148 -0.00073 -0.00090
Bi6 0.00368 0.00002 -0.00246

O1 moved by 0.01500 0.00002 0.00001; energy -142766.802134
O1 -0.17510 0.04825 0.05586
O2 -0.00526 0.00022 0.00040
O3 -0.00372 -0.00040 -0.00399
O4 0.02268 -0.00226 0.00125
O5 0.00046 0.00253 -0.00095
O6 0.02337 -0.00209 0.00509
O7 0.00635 0.00696 -0.00110
O8 -0.00023 -0.00012 0.00099
O9 -0.00120 -0.00046 -0.00625
O10 -0.00021 -0.00063 0.00041
O11 0.00004 0.00139 -0.00078
O12 -0.00072 0.00068 -0.00084
O13 0.00206 -0.02622 -0.00335
O14 -0.00031 0.00100 0.00199
O15 -0.00526 -0.00233 -0.00095
O16 0.01269 0.00182 0.00299
O17 -0.00021 0.00332 -0.00210
O18 0.00027 0.00005 -0.00068
F1 0.00074 -0.00029 0.00098
F2 0.00097 0.00032 0.00097
F3 -0.00002 -0.00074 -0.00059
F4 -0.00139 0.00016 0.00047
F5 -0.00072 -0.00088 -0.00018
F6 -0.00073 0.00070 0.00101
Cd1 0.00642 0.00225 0.00118
Cd2 0.00719 -0.00637 -0.00276
Cd3 -0.00053 -0.00179 0.00262
Cd4 -0.00089 -0.00264 0.00127
Cd5 0.00110 -0.00078 -0.00031
Pb1 0.00336 -0.00024 -0.00889
Bi1 0.00979 -0.00634 0.00028
Bi2 0.00132 -0.00194 0.00456
Bi3 -0.00694 0.00107 -0.00437
Bi4 -0.00196 0.01042 -0.00468
Bi5 0.10413 -0.02362 -0.03880
Bi6 0.00251 -0.00092 -0.00065

O1 moved by -0.01500 -0.00002 -0.00001; energy -142766.802152
O1 0.16808 -0.04675 -0.05220
O2 0.00485 -0.00034 -0.00578
O3 0.00518 -0.00041 0.00481
O4 -0.02551 0.00269 -0.00529
O5 -0.00110 0.00261 -0.00016
O6 -0.02221 0.00082 -0.00330
O7 -0.00890 -0.00698 -0.00085
O8 -0.00052 -0.00022 0.00120
O9 -0.00438 0.00155 0.00786
O10 -0.00048 -0.00083 0.00070
O11 -0.00010 0.00013 0.00146
O12 -0.00042 0.00078 -0.00104
O13 -0.00353 0.02383 0.00562
O14 -0.00137 -0.00026 0.00024
O15 0.00323 0.00567 0.00016
O16 -0.01100 -0.00258 -0.00392
O17 -0.00193 -0.00059 -0.00066
O18 0.00022 0.00042 -0.00086
F1 -0.00050 0.00095 0.00325
F2 0.00124 0.00037 0.00187
F3 0.00244 -0.00016 -0.00112
F4 -0.00135 -0.00021 0.00007
F5 -0.00022 -0.00047 0.00065
F6 -0.00046 0.00007 0.00244
Cd1 -0.00372 -0.00128 -0.00090
Cd2 -0.00717 0.00843 0.00821
Cd3 0.00022 0.00117 0.00082
Cd4 -0.00037 -0.00316 0.00024
Cd5 0.00016 -0.00043 -0.00179
Pb1 -0.00290 0.00307 0.01013
Bi1 -0.01421 0.00381 -0.00527
Bi2 0.00203 -0.00226 0.00120
Bi3 0.00365 -0.00616 -0.00357
Bi4 0.00779 -0.00381 0.00760
Bi5 -0.09145 0.01966 0.03250
Bi6 0.00480 0.00094 -0.00425

O1 moved by -0.00021 0.01500 -0.00003; energy -142766.802410
O1 0.05163 -0.13445 -0.02526
O2 0.00357 0.01643 -0.00127
O3 0.00330 0.00096 0.01167
O4 -0.00611 0.00600 -0.00658
O5 -0.00064 0.00176 -0.00171
O6 -0.00123 -0.00607 0.00166
O7 0.01224 0.01334 -0.00468
O8 -0.00030 -0.00014 0.00103
O9 0.00063 -0.00605 -0.00215
O10 -0.00021 -0.00050 0.00027
O11 0.00020 -0.00116 -0.00030
O12 -0.00072 0.00071 -0.00087
O13 -0.01629 0.03399 0.00940
O14 -0.00126 -0.00088 -0.00019
O15 -0.00466 0.00132 -0.00790
O16 0.00184 -0.00377 0.00381
O17 -0.00192 0.00333 -0.00114
O18 0.00013 -0.00010 -0.00051
F1 0.00027 0.00013 0.00147
F2 0.00093 0.00032 0.00030
F3 0.00631 0.00864 -0.00551
F4 -0.00122 0.00048 0.00114
F5 0.00002 0.00017 -0.00014
F6 -0.00082 0.00024 0.00119
Cd1 0.00319 0.00739 0.00387
Cd2 -0.00898 0.01533 0.00598
Cd3 -0.00102 -0.00102 0.00419
Cd4 -0.00134 -0.00277 0.00335
Cd5 0.00061 -0.00042 0.00034
Pb1 -0.00055 0.01052 0.00052
Bi1 -0.00866 0.01978 0.00260
Bi2 -0.00201 -0.00678 0.00563
Bi3 -0.00232 -0.00026 -0.00418
Bi4 0.00314 -0.01831 -0.00211
Bi5 -0.03304 0.04020 0.01022
Bi6 0.00536 0.00170 -0.00407

O1 moved by 0.00021 -0.01500 0.00003; energy -142766.802412
O1 -0.04829 0.13578 0.02301
O2 -0.00385 -0.01638 -0.00410
O3 -0.00184 -0.00176 -0.01065
O4 0.00317 -0.00598 0.00263
O5 -0.00002 0.00337 0.00063
O6 0.00210 0.00511 -0.00030
O7 -0.01500 -0.01364 0.00281
O8 -0.00045 -0.00020 0.00117
O9 -0.00621 0.00717 0.00405
O10 -0.00048 -0.00096 0.00084
O11 -0.00025 0.00267 0.00102
O12 -0.00041 0.00075 -0.00101
O13 0.01553 -0.03724 -0.00744
O14 -0.00043 0.00160 0.00238
O15 0.00270 0.00198 0.00726
O16 0.00005 0.00307 -0.00480
O17 -0.00018 -0.00069 -0.00167
O18 0.00037 0.00057 -0.00103
F1 -0.00003 0.00053 0.00280
F2 0.00128 0.00037 0.00257
F3 -0.00384 -0.00942 0.00361
F4 -0.00152 -0.00052 -0.00062
F5 -0.00095 -0.00152 0.00064
F6 -0.00036 0.00051 0.00226
Cd1 -0.00039 -0.00649 -0.00324
Cd2 0.00824 -0.01251 -0.00004
Cd3 0.00069 0.00047 -0.00077
Cd4 0.00010 -0.00304 -0.00188
Cd5 0.00063 -0.00078 -0.00246
Pb1 0.00080 -0.00764 0.00093
Bi1 0.00375 -0.02493 -0.00700
Bi2 0.00533 0.00264 0.00004
Bi3 -0.00087 -0.00493 -0.00381
Bi4 0.00260 0.02505 0.00513
Bi5 0.03612 -0.04129 -0.01203
Bi6 0.00200 -0.00164 -0.00084

O1 moved by -0.00309 -0.00200 0.01454; energy -142766.802599
O1 0.08129 -0.01476 -0.09811
O2 0.00396 -0.00108 -0.00985
O3 0.00187 0.00575 0.01494
O4 -0.00536 -0.00407 -0.01155
O5 -0.00219 0.00194 0.00324
O6 0.00045 -0.00321 -0.00688
O7 -0.00917 -0.00849 -0.00426
O8 -0.00098 -0.00043 0.00160
O9 -0.01933 0.00759 0.01884
O10 -0.00065 -0.00097 0.00089
O11 0.00029 -0.00059 0.00488
O12 0.00001 0.00108 -0.00154
O13 0.00009 0.01581 -0.00641
O14 -0.00070 -0.00116 0.00333
O15 -0.00043 -0.00626 0.00681
O16 0.00509 0.00801 -0.00394
O17 -0.00068 0.00045 -0.00045
O18 0.00035 0.00049 -0.00116
F1 0.00089 -0.00003 0.00716
F2 0.00100 -0.00020 0.00627
F3 -0.00386 -0.01061 -0.00025
F4 -0.00135 0.00030 -0.00033
F5 -0.00069 -0.00054 0.00125
F6 -0.00037 -0.00093 0.00639
Cd1 0.00096 -0.00231 0.01410
Cd2 -0.00365 0.00590 0.01482
Cd3 0.00073 0.00389 -0.00299
Cd4 0.00032 -0.00205 -0.00522
Cd5 0.00020 0.00099 -0.00748
Pb1 -0.01123 0.00239 -0.01030
Bi1 -0.00339 0.00546 0.01612
Bi2 0.00020 -0.00327 0.00415
Bi3 0.00418 -0.00945 -0.01361
Bi4 0.00651 0.00528 0.01612
Bi5 -0.05130 0.00288 0.05347
Bi6 0.00702 0.00226 -0.00996

O1 moved by 0.00309 0.00200 -0.01454; energy -142766.802603
O1 -0.08160 0.01460 0.09913
O2 -0.00437 0.00096 0.00441
O3 -0.00039 -0.00632 -0.01380
O4 0.00254 0.00424 0.00779
O5 0.00160 0.00321 -0.00430
O6 0.00038 0.00217 0.00821
O7 0.00655 0.00837 0.00230
O8 0.00023 0.00009 0.00060
O9 0.01430 -0.00667 -0.01769
O10 -0.00004 -0.00049 0.00022
O11 -0.00034 0.00211 -0.00418
O12 -0.00114 0.00038 -0.00034
O13 -0.00143 -0.01789 0.00887
O14 -0.00100 0.00187 -0.00115
O15 -0.00152 0.00928 -0.00737
O16 -0.00327 -0.00876 0.00317
O17 -0.00144 0.00222 -0.00238
O18 0.00014 -0.00002 -0.00038
F1 -0.00065 0.00068 -0.00294
F2 0.00121 0.00089 -0.00344
F3 0.00637 0.00994 -0.00151
F4 -0.00140 -0.00036 0.00089
F5 -0.00026 -0.00082 -0.00078
F6 -0.00082 0.00170 -0.00295
Cd1 0.00125 0.00350 -0.01501
Cd2 0.00390 -0.00427 -0.00967
Cd3 -0.00108 -0.00454 0.00641
Cd4 -0.00154 -0.00376 0.00672
Cd5 0.00104 -0.00220 0.00539
Pb1 0.01131 0.00049 0.01167
Bi1 -0.00086 -0.00805 -0.02111
Bi2 0.00311 -0.00090 0.00170
Bi3 -0.00753 0.00444 0.00566
Bi4 -0.00068 0.00131 -0.01320
Bi5 0.05712 -0.00515 -0.05588
Bi6 0.00036 -0.00220 0.00506

O2 moved by 0.01500 0.00002 0.00001; energy -142766.802061
O1 -0.00418 0.00328 0.00331
O2 -0.18263 -0.06935 0.03263
O3 -0.00424 0.00638 -0.01091
O4 0.00248 -0.00218 -0.00054
O5 0.00012 0.00274 -0.00067
O6 0.00378 -0.00256 0.00008
O7 0.06028 0.00452 -0.00050
O8 -0.00038 -0.00019 0.00108
O9 -0.00336 0.00139 0.00245
O10 -0.00042 -0.00083 0.00072
O11 0.00021 0.00158 -0.00218
O12 -0.00045 0.00051 -0.00052
O13 -0.00609 0.00188 0.00219
O14 -0.00085 0.00050 0.00073
O15 -0.00300 0.00089 -0.00256
O16 0.00158 0.00148 0.00181
O17 0.00147 -0.00224 -0.00083
O18 0.00022 0.00041 -0.00106
F1 0.00004 0.00057 0.00193
F2 0.00081 0.00104 0.00172
F3 -0.00158 0.00103 0.00577
F4 -0.00211 -0.00017 -0.00917
F5 0.00318 -0.00047 0.00070
F6 -0.00087 0.00019 0.00085
Cd1 0.00003 -0.00037 -0.00196
Cd2 0.01981 0.02063 0.00334
Cd3 0.00137 0.00299 0.00205
Cd4 -0.00090 -0.00445 0.00181
Cd5 0.00079 -0.00107 -0.00022
Pb1 0.00344 0.00126 0.00245
Bi1 -0.01013 0.01325 -0.00323
Bi2 0.03226 0.00345 0.03592
Bi3 -0.00131 -0.00539 -0.00445
Bi4 0.08525 0.02007 -0.05780
Bi5 0.00501 -0.00170 -0.00510
Bi6 0.00046 0.00101 0.00026

O2 moved by -0.01500 -0.00002 -0.00001; energy -142766.802080
O1 0.00593 -0.00406 -0.00413
O2 0.17961 0.06996 -0.03622
O3 0.00585 -0.00713 0.01179
O4 -0.00545 0.00220 -0.00339
O5 -0.00077 0.00240 -0.00044
O6 -0.00288 0.00159 0.00133
O7 -0.06196 -0.00413 -0.00128
O8 -0.00037 -0.00015 0.00112
O9 -0.00207 -0.00035 -0.00069
O10 -0.00027 -0.00063 0.00039
O11 -0.00028 -0.00006 0.00288
O12 -0.00068 0.00096 -0.00136
O13 0.00477 -0.00422 0.00024
O14 -0.00082 0.00022 0.00148
O15 0.00109 0.00235 0.00187
O16 0.00027 -0.00228 -0.00278
O17 -0.00361 0.00497 -0.00189
O18 0.00027 0.00006 -0.00048
F1 0.00019 0.00009 0.00230
F2 0.00140 -0.00036 0.00110
F3 0.00404 -0.00190 -0.00747
F4 -0.00062 0.00012 0.00965
F5 -0.00426 -0.00090 -0.00023
F6 -0.00031 0.00058 0.00259
Cd1 0.00279 0.00126 0.00258
Cd2 -0.02137 -0.02123 0.00205
Cd3 -0.00169 -0.00359 0.00138
Cd4 -0.00034 -0.00134 -0.00031
Cd5 0.00045 -0.00013 -0.00186
Pb1 -0.00317 0.00160 -0.00114
Bi1 0.00586 -0.01554 -0.00198
Bi2 -0.02792 -0.00751 -0.02837
Bi3 -0.00194 0.00028 -0.00347
Bi4 -0.07651 -0.01242 0.05668
Bi5 -0.00201 0.00033 0.00332
Bi6 0.00688 -0.00098 -0.00516

O2 moved by -0.00021 0.01500 -0.00003; energy -142766.802847
O1 0.00113 0.01587 0.00082
O2 -0.06603 -0.07826 0.01990
O3 0.00322 0.01086 -0.01931
O4 -0.00301 0.00093 0.00268
O5 0.00011 0.00336 -0.00061
O6 -0.00431 0.00432 0.00292
O7 0.00858 -0.01036 0.00046
O8 -0.00044 -0.00015 0.00107
O9 -0.00289 0.00304 0.00003
O10 -0.00039 -0.00087 0.00066
O11 -0.00073 0.00391 -0.00063
O12 -0.00043 0.00059 -0.00085
O13 0.00630 0.01989 -0.01133
O14 -0.00038 0.00210 0.00178
O15 0.00069 0.00797 0.00567
O16 0.00181 0.00131 -0.00342
O17 -0.00096 -0.00289 -0.00532
O18 0.00030 0.00044 -0.00085
F1 -0.00021 0.00070 0.00169
F2 0.00125 0.00068 0.00136
F3 0.00042 -0.00050 0.00560
F4 -0.00172 -0.00005 -0.00150
F5 -0.00009 -0.00106 0.00044
F6 -0.00040 0.00090 0.00076
Cd1 0.00122 -0.00245 -0.00124
Cd2 0.01947 0.02087 0.00259
Cd3 0.00063 -0.00008 0.00146
Cd4 -0.00002 -0.00339 -0.00063
Cd5 0.00070 -0.00122 -0.00067
Pb1 0.00189 -0.00779 -0.00136
Bi1 0.00918 -0.02117 -0.00231
Bi2 0.00670 0.02108 0.01711
Bi3 -0.00152 -0.00358 -0.00205
Bi4 0.01840 0.03156 -0.01444
Bi5 0.00072 -0.01474 -0.00236
Bi6 0.00085 -0.00175 0.00198

O2 moved by 0.00021 -0.01500 0.00003; energy -142766.802842
O1 0.00049 -0.01684 -0.00163
O2 0.06809 0.07944 -0.02525
O3 -0.00185 -0.01176 0.02060
O4 0.00012 -0.00087 -0.00660
O5 -0.00077 0.00178 -0.00050
O6 0.00520 -0.00527 -0.00150
O7 -0.01149 0.00994 -0.00238
O8 -0.00031 -0.00018 0.00112
O9 -0.00252 -0.00195 0.00168
O10 -0.00030 -0.00060 0.00046
O11 0.00067 -0.00240 0.00136
O12 -0.00071 0.00088 -0.00103
O13 -0.00741 -0.02153 0.01323
O14 -0.00131 -0.00138 0.00043
O15 -0.00266 -0.00456 -0.00625
O16 0.00007 -0.00213 0.00240
O17 -0.00111 0.00561 0.00256
O18 0.00020 0.00003 -0.00069
F1 0.00044 -0.00004 0.00254
F2 0.00096 -0.00001 0.00147
F3 0.00201 -0.00032 -0.00739
F4 -0.00101 0.00001 0.00216
F5 -0.00096 -0.00030 0.00001
F6 -0.00078 -0.00014 0.00270
Cd1 0.00162 0.00331 0.00187
Cd2 -0.02068 -0.02046 0.00272
Cd3 -0.00096 -0.00058 0.00195
Cd4 -0.00121 -0.00236 0.00212
Cd5 0.00055 0.00003 -0.00144
Pb1 -0.00168 0.01065 0.00262
Bi1 -0.01298 0.01924 -0.00296
Bi2 -0.00354 -0.02550 -0.01176
Bi3 -0.00174 -0.00148 -0.00585
Bi4 -0.01300 -0.02523 0.01763
Bi5 0.00214 0.01328 0.00062
Bi6 0.00653 0.00176 -0.00691

O2 moved by -0.00309 -0.00200 0.01454; energy -142766.801775
O1 0.00476 -0.00195 -0.00756
O2 0.07558 0.04611 -0.20152
O3 -0.00335 -0.01954 0.01843
O4 -0.00121 0.00784 -0.00562
O5 -0.00139 0.00241 0.00417
O6 0.00238 -0.00258 -0.01044
O7 -0.00787 0.00525 -0.02899
O8 -0.00126 -0.00044 0.00196
O9 -0.00364 0.00127 0.00433
O10 -0.00043 -0.00145 0.00120
O11 0.00150 -0.00318 0.00515
O12 0.00031 0.00080 -0.00095
O13 -0.00002 -0.02284 0.00131
O14 -0.00229 -0.00146 0.00146
O15 -0.00419 0.00707 -0.00729
O16 -0.00137 -0.00355 0.00028
O17 0.00335 -0.01013 -0.00533
O18 0.00043 0.00092 -0.00163
F1 0.00140 -0.00045 0.00725
F2 0.00059 0.00103 0.00786
F3 -0.00080 0.00486 0.01159
F4 0.00006 -0.00077 0.01381
F5 0.01466 0.00204 0.00615
F6 0.00023 -0.00048 0.00785
Cd1 0.00049 -0.00270 -0.00072
Cd2 -0.01042 -0.00808 0.01853
Cd3 -0.00004 -0.00447 -0.00586
Cd4 -0.00160 -0.00706 -0.00297
Cd5 0.00001 -0.00038 -0.00778
Pb1 -0.00450 0.01050 0.00780
Bi1 -0.00502 -0.00286 0.01833
Bi2 0.00331 0.00916 0.07440
Bi3 -0.00141 0.00061 -0.01529
Bi4 -0.06761 -0.01374 0.09489
Bi5 0.00309 0.00226 0.00808
Bi6 0.00638 0.00607 -0.01276

O2 moved by 0.00309 0.00200 -0.01454; energy -142766.801828
O1 -0.00326 0.00114 0.00691
O2 -0.08474 -0.04791 0.19919
O3 0.00476 0.01831 -0.01722
O4 -0.00172 -0.00777 0.00186
O5 0.00074 0.00272 -0.00526
O6 -0.00133 0.00154 0.01180
O7 0.00502 -0.00561 0.02704
O8 0.00047 0.00009 0.00026
O9 -0.00178 -0.00021 -0.00253
O10 -0.00026 0.00000 -0.00009
O11 -0.00156 0.00468 -0.00444
O12 -0.00141 0.00068 -0.00097
O13 -0.00117 0.02107 0.00100
O14 0.00059 0.00218 0.00072
O15 0.00223 -0.00377 0.00651
O16 0.00329 0.00280 -0.00119
O17 -0.00550 0.01277 0.00249
O18 0.00007 -0.00046 0.00010
F1 -0.00116 0.00111 -0.00300
F2 0.00161 -0.00034 -0.00501
F3 0.00322 -0.00593 -0.01371
F4 -0.00283 0.00074 -0.01329
F5 -0.01549 -0.00337 -0.00559
F6 -0.00141 0.00123 -0.00441
Cd1 0.00236 0.00362 0.00126
Cd2 0.01054 0.00913 -0.01350
Cd3 -0.00030 0.00389 0.00930
Cd4 0.00035 0.00123 0.00449
Cd5 0.00124 -0.00083 0.00570
Pb1 0.00474 -0.00762 -0.00635
Bi1 0.00095 0.00115 -0.02363
Bi2 0.00261 -0.01279 -0.06504
Bi3 -0.00184 -0.00574 0.00732
Bi4 0.08013 0.02213 -0.09847
Bi5 -0.00008 -0.00381 -0.01003
Bi6 0.00097 -0.00602 0.00791

O3 moved by 0.01500 0.00002 0.00001; energy -142766.802281
O1 -0.00366 0.00211 0.00025
O2 -0.00532 0.00238 -0.00759
O3 -0.15389 0.05015 0.02078
O4 -0.00154 -0.00054 -0.00337
O5 -0.00012 0.00335 -0.00130
O6 0.00252 -0.00072 -0.00074
O7 0.00346 -0.00250 -0.00792
O8 -0.00017 0.00002 -0.00007
O9 -0.00274 0.00107 -0.00040
O10 -0.00029 -0.00055 0.00041
O11 -0.01019 -0.00518 0.01027
O12 0.00024 -0.00017 -0.00054
O13 0.00054 0.00083 -0.00002
O14 0.00371 0.00788 0.00450
O15 -0.00407 0.00125 -0.00033
O16 0.00090 -0.00019 -0.00254
O17 0.07120 0.00560 0.00010
O18 0.00020 0.00010 -0.00053
F1 -0.00085 0.00096 0.00209
F2 0.00170 0.00011 0.00233
F3 0.00083 -0.00118 -0.00238
F4 -0.00156 -0.00059 -0.00126
F5 0.00532 -0.00232 0.00285
F6 0.00278 0.00634 -0.00955
Cd1 0.00122 0.00003 0.00146
Cd2 0.01838 -0.00216 0.02554
Cd3 0.00166 -0.00125 0.00510
Cd4 0.00188 -0.00347 -0.00042
Cd5 -0.00298 -0.00316 -0.00165
Pb1 0.03684 -0.03666 -0.00299
Bi1 -0.00231 -0.00359 -0.00078
Bi2 -0.00381 -0.01159 0.00844
Bi3 -0.00122 -0.00247 -0.00215
Bi4 0.00250 0.00400 0.00528
Bi5 0.00271 -0.00176 0.00285
Bi6 0.03618 -0.00610 -0.04561

O3 moved by -0.01500 -0.00002 -0.00001; energy -142766.802263
O1 0.00526 -0.00294 -0.00092
O2 0.00478 -0.00252 0.00226
O3 0.15477 -0.04839 -0.02145
O4 -0.00140 0.00062 -0.00051
O5 -0.00053 0.00179 0.00018
O6 -0.00152 -0.00036 0.00200
O7 -0.00622 0.00239 0.00601
O8 -0.00058 -0.00037 0.00229
O9 -0.00269 0.00000 0.00219
O10 -0.00040 -0.00091 0.00071
O11 0.00996 0.00685 -0.00982
O12 -0.00134 0.00163 -0.00135
O13 -0.00180 -0.00298 0.00234
O14 -0.00549 -0.00719 -0.00221
O15 0.00209 0.00209 -0.00038
O16 0.00098 -0.00060 0.00158
O17 -0.07263 -0.00270 -0.00284
O18 0.00030 0.00037 -0.00101
F1 0.00110 -0.00031 0.00217
F2 0.00050 0.00060 0.00052
F3 0.00162 0.00032 0.00065
F4 -0.00118 0.00054 0.00181
F5 -0.00630 0.00104 -0.00233
F6 -0.00401 -0.00560 0.01305
Cd1 0.00160 0.00085 -0.00087
Cd2 -0.01867 0.00381 -0.02173
Cd3 -0.00199 0.00066 -0.00170
Cd4 -0.00317 -0.00235 0.00191
Cd5 0.00428 0.00195 -0.00045
Pb1 -0.03425 0.03649 0.00452
Bi1 -0.00172 0.00157 -0.00444
Bi2 0.00768 0.00751 -0.00277
Bi3 -0.00204 -0.00265 -0.00582
Bi4 0.00334 0.00265 -0.00229
Bi5 0.00032 0.00030 -0.00460
Bi6 -0.03058 0.00587 0.04342

O3 moved by -0.00021 0.01500 -0.00003; energy -142766.802617
O1 0.00087 0.00092 0.00598
O2 0.00670 0.01140 -0.01934
O3 0.04992 -0.10654 0.04514
O4 -0.00177 -0.00297 -0.00190
O5 0.00020 0.00327 -0.00315
O6 -0.00013 -0.00006 0.00336
O7 0.00637 0.00066 -0.01663
O8 -0.00164 -0.00057 0.00127
O9 -0.00282 0.00039 0.00044
O10 -0.00034 -0.00065 0.00052
O11 -0.00118 0.01391 -0.02925
O12 0.00026 0.00130 -0.00186
O13 -0.00150 0.00353 0.00169
O14 -0.00159 -0.00508 -0.00255
O15 0.00008 0.01676 0.00393
O16 0.00171 -0.00009 -0.00034
O17 -0.00477 -0.01637 0.00288
O18 0.00023 0.00017 -0.00071
F1 0.00010 0.00124 0.00147
F2 0.00092 0.00326 0.00141
F3 0.00020 -0.00251 -0.00266
F4 -0.00133 0.00026 -0.00138
F5 0.00358 0.00185 0.00609
F6 -0.00183 -0.00144 0.00326
Cd1 0.00161 0.00172 0.00071
Cd2 -0.00425 0.01034 -0.00474
Cd3 -0.00094 0.00118 0.00340
Cd4 -0.00466 -0.01193 0.00059
Cd5 0.00512 -0.00260 0.00254
Pb1 -0.02911 0.05605 -0.00529
Bi1 -0.00539 -0.01035 -0.00844
Bi2 -0.01831 0.00199 0.01490
Bi3 -0.00198 -0.00452 -0.00289
Bi4 0.00289 0.00253 0.01060
Bi5 0.00175 -0.00005 -0.00395
Bi6 0.00111 0.03305 -0.00499

O3 moved by 0.00021 -0.01500 0.00003; energy -142766.802615
O1 0.00073 -0.00172 -0.00677
O2 -0.00700 -0.01136 0.01360
O3 -0.05310 0.10853 -0.04444
O4 -0.00117 0.00302 -0.00196
O5 -0.00085 0.00188 0.00205
O6 0.00112 -0.00092 -0.00199
O7 -0.00896 -0.00089 0.01450
O8 0.00086 0.00022 0.00094
O9 -0.00261 0.00069 0.00131
O10 -0.00035 -0.00081 0.00060
O11 0.00118 -0.01253 0.03065
O12 -0.00135 0.00016 -0.00004
O13 0.00026 -0.00563 0.00063
O14 -0.00019 0.00591 0.00476
O15 -0.00209 -0.01369 -0.00468
O16 0.00016 -0.00069 -0.00065
O17 0.00278 0.01883 -0.00566
O18 0.00026 0.00029 -0.00083
F1 0.00012 -0.00057 0.00278
F2 0.00129 -0.00258 0.00146
F3 0.00223 0.00163 0.00089
F4 -0.00142 -0.00032 0.00188
F5 -0.00453 -0.00314 -0.00546
F6 0.00071 0.00232 -0.00001
Cd1 0.00122 -0.00084 -0.00011
Cd2 0.00485 -0.00905 0.00992
Cd3 0.00065 -0.00179 0.00008
Cd4 0.00344 0.00607 0.00084
Cd5 -0.00394 0.00135 -0.00465
Pb1 0.03301 -0.05646 0.00685
Bi1 0.00142 0.00827 0.00332
Bi2 0.02176 -0.00520 -0.00906
Bi3 -0.00126 -0.00058 -0.00504
Bi4 0.00295 0.00416 -0.00753
Bi5 0.00123 -0.00144 0.00216
Bi6 0.00664 -0.03306 -0.00023

O3 moved by -0.00309 -0.00200 0.01454; energy -142766.801943
O1 -0.00258 0.00956 0.01351
O2 -0.01102 -0.02128 0.01315
O3 0.05022 0.04732 -0.18869
O4 -0.00196 0.00108 0.00008
O5 -0.00138 0.00065 0.00517
O6 -0.00059 0.00177 -0.00180
O7 -0.00071 -0.00061 -0.00067
O8 -0.00006 -0.00009 0.00038
O9 -0.00419 0.00065 0.00817
O10 -0.00049 -0.00121 0.00102
O11 0.00694 -0.02306 0.01868
O12 -0.00255 0.00153 -0.00029
O13 -0.00183 -0.00175 0.00321
O14 -0.00769 -0.01106 -0.00999
O15 -0.00183 0.00043 -0.00848
O16 0.00106 0.00008 0.00431
O17 -0.01966 0.00575 -0.02468
O18 0.00036 0.00062 -0.00140
F1 0.00161 -0.00159 0.00532
F2 0.00055 -0.00190 0.00317
F3 0.00135 0.00045 0.00288
F4 -0.00117 0.00052 0.00459
F5 -0.00471 0.00046 -0.00483
F6 -0.00365 -0.00657 0.01752
Cd1 0.00044 0.00056 -0.00600
Cd2 0.01722 -0.00405 0.03401
Cd3 -0.00192 0.00077 -0.00701
Cd4 -0.00102 0.00308 0.00490
Cd5 0.00031 0.00471 -0.00578
Pb1 0.00693 -0.00922 0.03343
Bi1 -0.00337 -0.00163 0.00082
Bi2 0.01534 0.00719 0.01822
Bi3 -0.00110 -0.00205 -0.01360
Bi4 0.00644 0.00334 -0.00893
Bi5 0.00767 -0.00274 -0.00904
Bi6 -0.04288 -0.00168 0.09878

O3 moved by 0.00309 0.00200 -0.01454; energy -142766.801963
O1 0.00417 -0.01061 -0.01444
O2 0.01068 0.02173 -0.01890
O3 -0.04145 -0.04762 0.18487
O4 -0.00094 -0.00097 -0.00387
O5 0.00072 0.00447 -0.00624
O6 0.00159 -0.00278 0.00314
O7 -0.00204 0.00041 -0.00108
O8 -0.00072 -0.00027 0.00184
O9 -0.00124 0.00042 -0.00637
O10 -0.00020 -0.00026 0.00010
O11 -0.00677 0.02387 -0.01746
O12 0.00142 -0.00004 -0.00160
O13 0.00058 -0.00040 -0.00087
O14 0.00597 0.01161 0.01207
O15 -0.00014 0.00287 0.00776
O16 0.00082 -0.00087 -0.00523
O17 0.01743 -0.00318 0.02193
O18 0.00014 -0.00015 -0.00014
F1 -0.00136 0.00224 -0.00107
F2 0.00164 0.00256 -0.00032
F3 0.00111 -0.00129 -0.00459
F4 -0.00157 -0.00057 -0.00401
F5 0.00370 -0.00183 0.00526
F6 0.00245 0.00727 -0.01391
Cd1 0.00240 0.00031 0.00656
Cd2 -0.01847 0.00583 -0.03067
Cd3 0.00158 -0.00136 0.01036
Cd4 -0.00022 -0.00884 -0.00333
Cd5 0.00094 -0.00588 0.00367
Pb1 -0.00685 0.01226 -0.03204
Bi1 -0.00059 -0.00039 -0.00615
Bi2 -0.01189 -0.01124 -0.01274
Bi3 -0.00215 -0.00306 0.00559
Bi4 -0.00068 0.00333 0.01185
Bi5 -0.00473 0.00129 0.00720
Bi6 0.04474 0.00118 -0.09707

O4 moved by 0.01500 0.00002 0.00001; energy -142766.802627
O1 0.02491 -0.00491 0.00017
O2 0.00380 -0.00146 -0.00177
O3 0.00065 -0.00069 -0.00010
O4 -0.10554 -0.04183 -0.00121
O5 -0.00453 -0.00023 -0.00613
O6 -0.00244 -0.00100 -0.00061
O7 -0.00421 0.00735 -0.00058
O8 -0.00046 -0.00019 0.00118
O9 0.00057 0.00816 0.00913
O10 -0.00040 -0.00064 0.00059
O11 -0.00012 0.00046 0.00022
O12 -0.00048 0.00076 -0.00099
O13 0.00484 -0.00465 -0.00015
O14 -0.00086 -0.00011 0.00081
O15 -0.00137 0.00132 -0.00083
O16 -0.00630 -0.00968 -0.00019
O17 -0.00291 0.00066 0.00085
O18 0.00011 0.00014 -0.00071
F1 -0.00007 0.00034 0.00314
F2 0.00088 -0.00016 0.00180
F3 0.01688 0.00045 0.00055
F4 -0.00134 0.00015 0.00063
F5 -0.00034 -0.00051 0.00042
F6 -0.00018 0.00028 0.00207
Cd1 0.01349 -0.00269 -0.01015
Cd2 0.00876 0.00280 0.00960
Cd3 0.00148 0.00177 -0.00160
Cd4 -0.00054 -0.00300 0.00071
Cd5 -0.00020 -0.00045 -0.00053
Pb1 -0.00069 0.00296 0.00277
Bi1 -0.00195 -0.00377 -0.00152
Bi2 0.00245 -0.00148 0.00298
Bi3 0.00359 -0.00286 -0.00684
Bi4 0.00644 0.00479 0.00196
Bi5 0.04266 0.04739 -0.00214
Bi6 0.00350 0.00060 -0.00339

O4 moved by -0.01500 -0.00002 -0.00001; energy -142766.802676
O1 -0.02329 0.00368 -0.00072
O2 -0.00413 0.00154 -0.00358
O3 0.00078 -0.00008 0.00106
O4 0.10159 0.04469 -0.00244
O5 0.00384 0.00536 0.00502
O6 0.00346 0.00005 0.00193
O7 0.00147 -0.00750 -0.00134
O8 -0.00029 -0.00015 0.00102
O9 -0.00602 -0.00727 -0.00760
O10 -0.00029 -0.00081 0.00052
O11 0.00006 0.00104 0.00049
O12 -0.00065 0.00070 -0.00088
O13 -0.00590 0.00236 0.00241
O14 -0.00084 0.00083 0.00138
O15 -0.00059 0.00198 0.00012
O16 0.00815 0.00891 -0.00075
O17 0.00080 0.00199 -0.00366
O18 0.00038 0.00032 -0.00082
F1 0.00032 0.00031 0.00110
F2 0.00132 0.00086 0.00105
F3 -0.01450 -0.00105 -0.00248
F4 -0.00140 -0.00018 -0.00007
F5 -0.00059 -0.00084 0.00007
F6 -0.00100 0.00047 0.00137
Cd1 -0.00926 0.00286 0.00961
Cd2 -0.00763 -0.00122 -0.00358
Cd3 -0.00190 -0.00236 0.00503
Cd4 -0.00070 -0.00281 0.00080
Cd5 0.00145 -0.00075 -0.00156
Pb1 0.00089 -0.00004 -0.00142
Bi1 -0.00199 0.00181 -0.00367
Bi2 0.00086 -0.00269 0.00270
Bi3 -0.00692 -0.00220 -0.00116
Bi4 -0.00086 0.00208 0.00112
Bi5 -0.04041 -0.05129 0.00055
Bi6 0.00387 -0.00054 -0.00153

O4 moved by -0.00021 0.01500 -0.00003; energy -142766.802015
O1 -0.00217 0.00570 -0.00433
O2 -0.00246 0.00082 0.00501
O3 0.00014 -0.00339 0.00100
O4 -0.04019 -0.18800 -0.00555
O5 0.00035 0.00008 0.00360
O6 0.00296 0.01034 -0.01351
O7 -0.00085 0.00884 0.00947
O8 -0.00088 -0.00040 0.00144
O9 0.00117 0.00296 0.00548
O10 -0.00040 0.00001 0.00027
O11 0.00030 -0.00055 0.00136
O12 -0.00005 0.00090 -0.00130
O13 -0.01487 0.04007 0.00789
O14 -0.00136 -0.00116 0.00006
O15 0.00055 0.00403 -0.00059
O16 0.00386 0.02058 0.00538
O17 -0.00150 -0.00324 0.00104
O18 0.00000 -0.00052 -0.00018
F1 0.00110 -0.00037 0.00457
F2 0.00062 0.00052 0.00346
F3 0.00036 -0.00512 -0.00491
F4 -0.00052 0.00137 -0.00531
F5 0.00070 -0.00019 0.00185
F6 -0.00113 -0.00052 0.00152
Cd1 -0.00665 0.01687 0.00780
Cd2 0.00099 0.01140 0.00076
Cd3 0.00063 0.00639 0.00514
Cd4 -0.00063 -0.00393 -0.00042
Cd5 0.00056 0.00039 -0.00243
Pb1 -0.00433 0.00694 0.00722
Bi1 0.00584 -0.01572 -0.00348
Bi2 0.00230 0.00063 -0.00595
Bi3 -0.00241 -0.00655 -0.01358
Bi4 0.01767 -0.00312 -0.00468
Bi5 0.03666 0.09153 -0.00390
Bi6 0.00370 0.00246 -0.00411

O4 moved by 0.00021 -0.01500 0.00003; energy -142766.801977
O1 0.00348 -0.00632 0.00363
O2 0.00206 -0.00097 -0.01038
O3 0.00129 0.00261 -0.00006
O4 0.04303 0.19532 0.00116
O5 -0.00096 0.00517 -0.00459
O6 -0.00199 -0.01145 0.01534
O7 -0.00184 -0.00893 -0.01131
O8 0.00012 0.00006 0.00076
O9 -0.00671 -0.00176 -0.00391
O10 -0.00029 -0.00147 0.00084
O11 -0.00035 0.00207 -0.00065
O12 -0.00108 0.00056 -0.00058
O13 0.01350 -0.04165 -0.00554
O14 -0.00032 0.00190 0.00217
O15 -0.00252 -0.00073 -0.00011
O16 -0.00175 -0.02192 -0.00676
O17 -0.00058 0.00593 -0.00394
O18 0.00049 0.00099 -0.00136
F1 -0.00088 0.00104 -0.00035
F2 0.00160 0.00018 -0.00061
F3 0.00208 0.00412 0.00319
F4 -0.00224 -0.00149 0.00586
F5 -0.00163 -0.00117 -0.00136
F6 -0.00005 0.00127 0.00195
Cd1 0.00991 -0.01621 -0.00756
Cd2 -0.00049 -0.00994 0.00449
Cd3 -0.00100 -0.00696 -0.00184
Cd4 -0.00062 -0.00188 0.00190
Cd5 0.00070 -0.00160 0.00030
Pb1 0.00462 -0.00417 -0.00590
Bi1 -0.00993 0.01368 -0.00176
Bi2 0.00104 -0.00472 0.01169
Bi3 -0.00081 0.00132 0.00577
Bi4 -0.01228 0.01147 0.00767
Bi5 -0.03918 -0.10183 0.00274
Bi6 0.00367 -0.00243 -0.00078

O4 moved by -0.00309 -0.00200 0.01454; energy -142766.802812
O1 -0.00070 -0.00479 -0.00955
O2 0.00063 0.00469 -0.00673
O3 -0.00058 0.00010 0.00220
O4 0.02534 0.03173 -0.07341
O5 0.00091 0.00832 0.01068
O6 -0.00094 -0.01734 0.01015
O7 -0.00436 0.00776 -0.00446
O8 -0.00082 -0.00038 0.00154
O9 0.00319 0.00914 -0.00024
O10 -0.00032 -0.00101 0.00090
O11 0.00077 -0.00072 0.00363
O12 -0.00005 0.00102 -0.00137
O13 0.00375 -0.00809 -0.00408
O14 -0.00017 -0.00035 0.00477
O15 -0.00335 0.00090 0.00009
O16 0.00366 0.00932 -0.00860
O17 -0.00182 0.00179 0.00649
O18 0.00039 0.00065 -0.00113
F1 0.00036 0.00034 0.00476
F2 0.00145 0.00097 0.00493
F3 -0.00407 -0.00691 -0.00418
F4 -0.00136 -0.00259 -0.00130
F5 -0.00010 -0.00023 0.00129
F6 -0.00002 -0.00070 0.00589
Cd1 -0.01139 0.00284 0.01817
Cd2 0.00782 -0.00081 0.01860
Cd3 -0.00548 0.00306 -0.00664
Cd4 -0.00115 -0.00234 -0.00327
Cd5 0.00178 0.00042 -0.00778
Pb1 0.00521 0.00192 -0.00868
Bi1 -0.00737 0.00199 0.00421
Bi2 0.00308 -0.00467 -0.00008
Bi3 -0.00262 -0.00801 -0.00572
Bi4 0.00277 0.00009 0.02294
Bi5 -0.01675 -0.02979 0.03508
Bi6 0.00240 0.00176 -0.00900

O4 moved by 0.00309 0.00200 -0.01454; energy -142766.802857
O1 0.00221 0.00390 0.00877
O2 -0.00108 -0.00473 0.00136
O3 0.00202 -0.00086 -0.00126
O4 -0.03016 -0.03059 0.06977
O5 -0.00155 -0.00332 -0.01197
O6 0.00193 0.01596 -0.00862
O7 0.00172 -0.00791 0.00251
O8 0.00006 0.00004 0.00066
O9 -0.00878 -0.00818 0.00207
O10 -0.00037 -0.00045 0.00021
O11 -0.00083 0.00222 -0.00295
O12 -0.00108 0.00044 -0.00050
O13 -0.00490 0.00597 0.00638
O14 -0.00152 0.00107 -0.00257
O15 0.00136 0.00240 -0.00083
O16 -0.00178 -0.01012 0.00774
O17 -0.00029 0.00088 -0.00920
O18 0.00010 -0.00019 -0.00040
F1 -0.00010 0.00031 -0.00050
F2 0.00075 -0.00030 -0.00209
F3 0.00658 0.00611 0.00250
F4 -0.00139 0.00264 0.00186
F5 -0.00084 -0.00112 -0.00081
F6 -0.00117 0.00146 -0.00245
Cd1 0.01535 -0.00253 -0.01817
Cd2 -0.00656 0.00244 -0.01279
Cd3 0.00524 -0.00364 0.01010
Cd4 -0.00009 -0.00346 0.00478
Cd5 -0.00055 -0.00162 0.00571
Pb1 -0.00494 0.00100 0.01002
Bi1 0.00337 -0.00406 -0.00937
Bi2 0.00026 0.00044 0.00580
Bi3 -0.00061 0.00295 -0.00235
Bi4 0.00305 0.00641 -0.01999
Bi5 0.01968 0.02820 -0.03741
Bi6 0.00495 -0.00171 0.00411

O5 moved by 0.01500 0.00002 0.00001; energy -142766.802260
O1 0.00158 -0.00074 -0.00221
O2 0.00026 0.00041 -0.00365
O3 0.00093 0.00013 -0.00049
O4 -0.00564 0.00062 -0.00147
O5 -0.15512 -0.02492 0.02893
O6 0.00072 -0.00064 0.00006
O7 -0.00136 -0.00001 -0.00180
O8 -0.00010 0.00014 0.00087
O9 0.02797 0.01001 -0.01661
O10 0.00034 -0.00038 0.00028
O11 -0.00345 0.00217 -0.00228
O12 -0.00079 0.00050 -0.00072
O13 -0.00095 -0.00014 -0.00029
O14 -0.00132 0.00047 0.00101
O15 -0.00132 0.00130 -0.00146
O16 -0.00559 -0.00536 -0.00075
O17 -0.00123 0.00171 -0.00204
O18 0.00010 -0.00058 -0.00030
F1 0.01262 -0.00054 0.00532
F2 -0.00458 -0.00435 0.00090
F3 0.00646 0.00261 0.00030
F4 -0.00003 0.00520 -0.00331
F5 -0.00066 -0.00066 0.00004
F6 0.01378 0.00545 0.00544
Cd1 0.01433 0.00521 0.02009
Cd2 0.00021 0.00068 0.00278
Cd3 0.03203 -0.03571 -0.00655
Cd4 -0.00026 -0.00271 0.00048
Cd5 0.01921 0.00344 -0.03016
Pb1 0.00006 0.00142 0.00288
Bi1 -0.00256 -0.00122 -0.00140
Bi2 0.00170 -0.00242 0.00382
Bi3 0.04117 0.03890 -0.00539
Bi4 0.00242 0.00207 0.00460
Bi5 0.00533 -0.00051 0.00506
Bi6 0.00379 -0.00147 -0.00192

O5 moved by -0.01500 -0.00002 -0.00001; energy -142766.802257
O1 0.00002 -0.00013 0.00146
O2 -0.00064 -0.00048 -0.00177
O3 0.00052 -0.00092 0.00144
O4 0.00274 -0.00058 -0.00243
O5 0.15704 0.02945 -0.03107
O6 0.00024 -0.00036 0.00129
O7 -0.00135 -0.00016 -0.00012
O8 -0.00065 -0.00047 0.00132
O9 -0.03380 -0.00927 0.01889
O10 -0.00098 -0.00108 0.00083
O11 0.00344 -0.00069 0.00302
O12 -0.00035 0.00096 -0.00115
O13 -0.00029 -0.00202 0.00263
O14 -0.00039 0.00025 0.00117
O15 -0.00066 0.00202 0.00074
O16 0.00751 0.00465 -0.00028
O17 -0.00089 0.00095 -0.00076
O18 0.00038 0.00103 -0.00123
F1 -0.01241 0.00102 -0.00116
F2 0.00680 0.00510 0.00202
F3 -0.00396 -0.00339 -0.00202
F4 -0.00276 -0.00525 0.00384
F5 -0.00028 -0.00070 0.00044
F6 -0.01495 -0.00457 -0.00209
Cd1 -0.01112 -0.00431 -0.01819
Cd2 0.00024 0.00071 0.00235
Cd3 -0.03475 0.03770 0.01072
Cd4 -0.00101 -0.00309 0.00104
Cd5 -0.01760 -0.00447 0.02662
Pb1 0.00019 0.00147 -0.00154
Bi1 -0.00139 -0.00080 -0.00383
Bi2 0.00166 -0.00175 0.00189
Bi3 -0.04496 -0.04594 -0.00248
Bi4 0.00338 0.00460 -0.00158
Bi5 -0.00246 -0.00095 -0.00691
Bi6 0.00354 0.00153 -0.00296

O5 moved by -0.00021 0.01500 -0.00003; energy -142766.802260
O1 0.00077 -0.00124 -0.00114
O2 -0.00003 0.00075 -0.00272
O3 0.00150 0.00030 -0.00122
O4 -0.00417 -0.00259 0.00307
O5 -0.02154 -0.15776 0.00568
O6 0.00106 -0.00172 -0.00105
O7 -0.00102 0.00063 -0.00054
O8 -0.00063 -0.00011 0.00121
O9 0.00128 -0.01969 -0.00123
O10 0.00211 0.00019 0.00026
O11 -0.00178 -0.00024 -0.00555
O12 -0.00040 0.00052 -0.00112
O13 0.00055 0.00016 -0.00032
O14 -0.00071 -0.00093 0.00016
O15 -0.00234 0.00037 -0.00232
O16 0.00231 -0.00048 -0.01574
O17 -0.00156 0.00175 -0.00217
O18 -0.00042 -0.00036 -0.00059
F1 0.00348 -0.00734 0.00717
F2 0.00164 0.00273 0.01088
F3 0.00454 0.00211 0.00157
F4 -0.00374 0.03247 -0.00018
F5 -0.00005 0.00034 0.00087
F6 0.00034 0.00429 -0.00382
Cd1 -0.00078 0.00965 -0.00654
Cd2 -0.00016 0.00062 0.00237
Cd3 -0.02446 0.02764 0.00001
Cd4 -0.00147 0.00022 -0.00208
Cd5 0.00134 0.01148 0.00111
Pb1 -0.00091 0.00283 0.00380
Bi1 -0.00113 -0.00143 0.00073
Bi2 0.00155 -0.00345 0.00259
Bi3 0.03994 0.09653 0.00044
Bi4 0.00270 -0.00238 0.00018
Bi5 -0.00161 0.00684 0.00393
Bi6 0.00387 -0.00265 0.00240

O5 moved by 0.00021 -0.01500 0.00003; energy -142766.802154
O1 0.00087 0.00037 0.00037
O2 -0.00035 -0.00083 -0.00269
O3 -0.00006 -0.00110 0.00219
O4 0.00127 0.00260 -0.00698
O5 0.02827 0.16879 -0.00780
O6 -0.00011 0.00073 0.00242
O7 -0.00168 -0.00080 -0.00137
O8 -0.00012 -0.00022 0.00099
O9 -0.00672 0.02103 0.00296
O10 -0.00282 -0.00169 0.00085
O11 0.00178 0.00169 0.00635
O12 -0.00073 0.00094 -0.00075
O13 -0.00180 -0.00227 0.00267
O14 -0.00098 0.00164 0.00201
O15 0.00038 0.00296 0.00162
O16 -0.00042 -0.00023 0.01501
O17 -0.00055 0.00090 -0.00063
O18 0.00092 0.00082 -0.00095
F1 -0.00335 0.00815 -0.00300
F2 0.00059 -0.00201 -0.00823
F3 -0.00210 -0.00300 -0.00332
F4 0.00102 -0.03246 0.00072
F5 -0.00088 -0.00169 -0.00039
F6 -0.00159 -0.00361 0.00720
Cd1 0.00334 -0.00878 0.00682
Cd2 0.00061 0.00078 0.00277
Cd3 0.02186 -0.02689 0.00400
Cd4 0.00023 -0.00606 0.00357
Cd5 -0.00034 -0.01278 -0.00284
Pb1 0.00117 0.00006 -0.00248
Bi1 -0.00285 -0.00062 -0.00598
Bi2 0.00181 -0.00071 0.00312
Bi3 -0.04779 -0.10911 -0.00794
Bi4 0.00312 0.00908 0.00278
Bi5 0.00460 -0.00838 -0.00566
Bi6 0.00347 0.00275 -0.00729

O5 moved by -0.00309 -0.00200 0.01454; energy -142766.802012
O1 0.00027 -0.00140 0.00361
O2 -0.00042 -0.00028 0.00216
O3 -0.00015 -0.00310 0.00610
O4 -0.00570 0.00420 0.00808
O5 0.06209 0.03663 -0.17509
O6 -0.00008 -0.00065 0.00673
O7 -0.00240 -0.00048 0.00359
O8 -0.00113 -0.00057 0.00181
O9 -0.01638 -0.00919 0.00516
O10 -0.00063 -0.00065 0.00037
O11 0.00716 -0.00515 0.01624
O12 0.00026 0.00114 -0.00154
O13 -0.00364 -0.00260 0.00387
O14 0.00025 0.00001 0.00371
O15 0.00141 0.00352 0.00705
O16 -0.00539 -0.01786 0.01160
O17 -0.00012 -0.00003 0.00294
O18 0.00020 0.00033 -0.00047
F1 -0.00738 0.00885 -0.00266
F2 0.00833 0.01644 0.00855
F3 0.00394 0.00343 -0.00014
F4 -0.00182 -0.00263 -0.00111
F5 0.00070 -0.00048 0.00230
F6 -0.00998 -0.00694 -0.00028
Cd1 0.02784 -0.00006 0.04260
Cd2 -0.00097 -0.00029 -0.00311
Cd3 -0.01305 0.00973 0.01648
Cd4 -0.00284 -0.00452 -0.00568
Cd5 -0.03249 -0.00654 0.05656
Pb1 0.00289 0.00018 -0.01235
Bi1 -0.00317 0.00119 -0.01121
Bi2 0.00158 -0.00032 -0.00423
Bi3 -0.01926 -0.03081 0.03429
Bi4 0.00415 0.00132 -0.00268
Bi5 0.00513 0.00170 -0.01403
Bi6 0.00086 0.00590 -0.00909

O5 moved by 0.00309 0.00200 -0.01454; energy -142766.802014
O1 0.00136 0.00053 -0.00442
O2 0.00005 0.00021 -0.00760
O3 0.00159 0.00235 -0.00517
O4 0.00267 -0.00406 -0.01181
O5 -0.06793 -0.03147 0.17749
O6 0.00104 -0.00035 -0.00537
O7 -0.00031 0.00032 -0.00553
O8 0.00038 0.00023 0.00039
O9 0.01051 0.01015 -0.00337
O10 -0.00003 -0.00079 0.00074
O11 -0.00735 0.00675 -0.01576
O12 -0.00139 0.00032 -0.00034
O13 0.00239 0.00047 -0.00157
O14 -0.00200 0.00066 -0.00141
O15 -0.00338 -0.00022 -0.00777
O16 0.00725 0.01666 -0.01229
O17 -0.00198 0.00269 -0.00575
O18 0.00029 0.00013 -0.00107
F1 0.00772 -0.00828 0.00698
F2 -0.00621 -0.01606 -0.00586
F3 -0.00148 -0.00428 -0.00159
F4 -0.00092 0.00273 0.00158
F5 -0.00164 -0.00087 -0.00181
F6 0.00897 0.00780 0.00382
Cd1 -0.02310 0.00108 -0.03975
Cd2 0.00141 0.00167 0.00825
Cd3 0.01279 -0.01038 -0.01337
Cd4 0.00163 -0.00127 0.00719
Cd5 0.03732 0.00580 -0.06403
Pb1 -0.00268 0.00271 0.01372
Bi1 -0.00082 -0.00323 0.00599
Bi2 0.00177 -0.00386 0.00996
Bi3 0.01606 0.02560 -0.04262
Bi4 0.00169 0.00533 0.00578
Bi5 -0.00211 -0.00313 0.01226
Bi6 0.00654 -0.00587 0.00419

O6 moved by 0.01500 0.00002 0.00001; energy -142766.802649
O1 0.02357 -0.00173 0.00414
O2 0.00319 -0.00479 -0.00075
O3 0.00272 -0.00094 -0.00026
O4 -0.00444 0.00242 -0.00367
O5 -0.00008 0.00315 -0.00099
O6 -0.10437 0.02697 -0.01222
O7 -0.00463 -0.00203 0.00150
O8 -0.00040 -0.00016 0.00107
O9 -0.00146 0.00086 0.00299
O10 -0.00034 -0.00083 0.00060
O11 -0.00102 0.00115 0.00019
O12 -0.00054 0.00068 -0.00089
O13 0.02207 0.00912 -0.00441
O14 -0.00146 0.00137 0.00473
O15 0.01762 0.01408 0.00038
O16 0.00164 0.00062 -0.00713
O17 -0.00621 0.00055 -0.00121
O18 0.00028 0.00031 -0.00077
F1 -0.00029 0.00068 0.00105
F2 0.00106 0.00040 0.00050
F3 0.00070 -0.00100 -0.00076
F4 -0.00138 -0.00023 0.00004
F5 0.00026 -0.00049 -0.00003
F6 -0.00040 0.00081 0.00103
Cd1 0.00048 -0.00053 -0.00137
Cd2 -0.00240 -0.00289 0.00249
Cd3 -0.00009 -0.00055 0.00196
Cd4 -0.00176 -0.00226 0.00310
Cd5 0.00063 -0.00081 -0.00022
Pb1 0.03595 -0.01405 -0.02916
Bi1 -0.02791 -0.00994 -0.00347
Bi2 0.00140 -0.00093 -0.00081
Bi3 -0.00113 -0.00316 -0.00165
Bi4 0.00379 0.00422 0.00239
Bi5 0.04135 -0.01709 0.04218
Bi6 0.00368 -0.00293 -0.00049

O6 moved by -0.01500 -0.00002 -0.00001; energy -142766.802631
O1 -0.02201 0.00095 -0.00524
O2 -0.00346 0.00461 -0.00467
O3 -0.00132 0.00025 0.00129
O4 0.00147 -0.00243 -0.00009
O5 -0.00056 0.00198 -0.00010
O6 0.10607 -0.02837 0.01360
O7 0.00187 0.00189 -0.00341
O8 -0.00036 -0.00018 0.00113
O9 -0.00392 0.00019 -0.00118
O10 -0.00035 -0.00062 0.00052
O11 0.00097 0.00038 0.00049
O12 -0.00059 0.00078 -0.00099
O13 -0.02300 -0.01122 0.00649
O14 -0.00027 -0.00065 -0.00252
O15 -0.01971 -0.01094 -0.00090
O16 0.00020 -0.00142 0.00617
O17 0.00410 0.00194 -0.00171
O18 0.00022 0.00015 -0.00077
F1 0.00053 -0.00002 0.00320
F2 0.00115 0.00029 0.00236
F3 0.00176 0.00016 -0.00098
F4 -0.00137 0.00018 0.00050
F5 -0.00120 -0.00088 0.00052
F6 -0.00078 -0.00005 0.00242
Cd1 0.00238 0.00140 0.00199
Cd2 0.00297 0.00422 0.00264
Cd3 -0.00024 -0.00005 0.00145
Cd4 0.00054 -0.00355 -0.00164
Cd5 0.00061 -0.00039 -0.00188
Pb1 -0.03674 0.01768 0.03281
Bi1 0.02428 0.00744 -0.00171
Bi2 0.00184 -0.00321 0.00648
Bi3 -0.00216 -0.00193 -0.00634
Bi4 0.00199 0.00245 0.00067
Bi5 -0.03858 0.01607 -0.04604
Bi6 0.00377 0.00297 -0.00445

O6 moved by -0.00021 0.01500 -0.00003; energy -142766.802942
O1 -0.00098 -0.00606 -0.00429
O2 -0.00231 0.00477 -0.00464
O3 0.00050 0.00006 0.00287
O4 -0.00194 0.01095 -0.01787
O5 -0.00047 0.00133 -0.00091
O6 0.02944 -0.06386 -0.00268
O7 -0.00126 0.00734 -0.00193
O8 -0.00047 -0.00021 0.00125
O9 -0.00318 -0.00090 -0.00054
O10 -0.00035 -0.00071 0.00057
O11 0.00107 -0.00189 -0.00028
O12 -0.00047 0.00080 -0.00104
O13 -0.00761 0.00030 0.01638
O14 -0.00086 -0.00296 0.00002
O15 0.00237 -0.00147 -0.00943
O16 -0.00024 -0.00375 0.00504
O17 -0.00153 0.01969 0.01433
O18 0.00023 0.00016 -0.00074
F1 0.00057 -0.00013 0.00268
F2 0.00086 0.00035 0.00152
F3 0.00195 0.00076 -0.00093
F4 -0.00143 0.00058 0.00055
F5 0.00023 0.00154 0.00052
F6 -0.00097 -0.00005 0.00230
Cd1 0.00015 0.00324 0.00288
Cd2 -0.00626 -0.00761 0.00326
Cd3 0.00024 -0.00042 0.00271
Cd4 -0.00090 -0.00322 0.00239
Cd5 0.00081 -0.00024 -0.00115
Pb1 -0.01244 0.02218 0.01557
Bi1 0.00556 0.01291 -0.00434
Bi2 0.00409 -0.01340 0.00906
Bi3 -0.00233 -0.00118 -0.00620
Bi4 0.00660 -0.01058 -0.00167
Bi5 -0.00977 0.02734 -0.01709
Bi6 0.00116 0.00439 -0.00808

O6 moved by 0.00021 -0.01500 0.00003; energy -142766.802955
O1 0.00256 0.00514 0.00352
O2 0.00194 -0.00487 -0.00080
O3 0.00091 -0.00081 -0.00190
O4 -0.00098 -0.01075 0.01369
O5 -0.00019 0.00380 -0.00019
O6 -0.02905 0.06342 0.00354
O7 -0.00138 -0.00762 -0.00005
O8 -0.00029 -0.00014 0.00095
O9 -0.00222 0.00197 0.00242
O10 -0.00034 -0.00075 0.00055
O11 -0.00111 0.00339 0.00096
O12 -0.00066 0.00066 -0.00084
O13 0.00638 -0.00242 -0.01424
O14 -0.00080 0.00369 0.00221
O15 -0.00436 0.00481 0.00872
O16 0.00215 0.00297 -0.00604
O17 -0.00053 -0.01669 -0.01674
O18 0.00027 0.00030 -0.00080
F1 -0.00032 0.00078 0.00158
F2 0.00134 0.00034 0.00134
F3 0.00049 -0.00162 -0.00081
F4 -0.00131 -0.00063 -0.00001
F5 -0.00115 -0.00288 -0.00003
F6 -0.00022 0.00081 0.00117
Cd1 0.00268 -0.00234 -0.00233
Cd2 0.00670 0.00912 0.00190
Cd3 -0.00057 -0.00017 0.00070
Cd4 -0.00036 -0.00259 -0.00089
Cd5 0.00043 -0.00096 -0.00097
Pb1 0.01259 -0.01964 -0.01398
Bi1 -0.00935 -0.01525 -0.00090
Bi2 -0.00070 0.00924 -0.00337
Bi3 -0.00093 -0.00392 -0.00180
Bi4 -0.00074 0.01723 0.00478
Bi5 0.01298 -0.02927 0.01561
Bi6 0.00619 -0.00430 0.00316

O6 moved by -0.00309 -0.00200 0.01454; energy -142766.801837
O1 0.00039 0.00158 -0.00728
O2 -0.00121 0.00243 -0.01383
O3 -0.00101 0.00226 -0.00209
O4 -0.00200 -0.01563 0.00767
O5 -0.00096 0.00094 0.00528
O6 0.01003 -0.00314 -0.21763
O7 0.00238 0.00103 -0.01297
O8 -0.00062 -0.00037 0.00153
O9 -0.00092 0.00022 0.01070
O10 -0.00054 -0.00067 0.00083
O11 0.00305 -0.00016 0.00048
O12 -0.00019 0.00106 -0.00145
O13 0.00724 0.00399 0.00136
O14 0.00404 0.00327 0.01850
O15 -0.02875 -0.01700 -0.01403
O16 -0.00067 0.00317 0.01420
O17 0.00193 0.02381 0.00018
O18 0.00027 0.00017 -0.00090
F1 0.00342 -0.00268 0.00932
F2 0.00064 -0.00063 0.00675
F3 0.00048 -0.00165 -0.00050
F4 -0.00133 0.00055 0.00217
F5 -0.00147 -0.00024 0.00042
F6 0.00022 0.00009 0.00769
Cd1 0.00472 0.00218 -0.00507
Cd2 0.00086 0.00408 0.01771
Cd3 -0.00180 0.00093 -0.00476
Cd4 -0.00351 0.00061 -0.00712
Cd5 0.00297 0.00185 -0.01059
Pb1 -0.03189 0.01751 0.05839
Bi1 -0.00253 -0.00260 0.03524
Bi2 0.00640 -0.00671 0.01710
Bi3 -0.00548 -0.00031 -0.02075
Bi4 0.00183 0.00473 0.01169
Bi5 0.03631 -0.02062 0.10086
Bi6 -0.00224 -0.00396 -0.00898

O6 moved by 0.00309 0.00200 -0.01454; energy -142766.801810
O1 0.00127 -0.00246 0.00671
O2 0.00080 -0.00247 0.00838
O3 0.00244 -0.00302 0.00302
O4 -0.00091 0.01625 -0.01167
O5 0.00030 0.00421 -0.00638
O6 -0.00127 -0.00136 0.22189
O7 -0.00504 -0.00113 0.01098
O8 -0.00014 0.00003 0.00067
O9 -0.00448 0.00083 -0.00873
O10 -0.00015 -0.00080 0.00029
O11 -0.00303 0.00174 0.00005
O12 -0.00094 0.00041 -0.00043
O13 -0.00889 -0.00628 0.00123
O14 -0.00549 -0.00248 -0.01587
O15 0.02652 0.02006 0.01310
O16 0.00264 -0.00412 -0.01571
O17 -0.00395 -0.02094 -0.00316
O18 0.00023 0.00030 -0.00064
F1 -0.00319 0.00334 -0.00506
F2 0.00157 0.00131 -0.00389
F3 0.00198 0.00080 -0.00122
F4 -0.00142 -0.00061 -0.00162
F5 0.00052 -0.00112 0.00006
F6 -0.00139 0.00068 -0.00422
Cd1 -0.00195 -0.00132 0.00565
Cd2 -0.00037 -0.00261 -0.01260
Cd3 0.00149 -0.00152 0.00816
Cd4 0.00221 -0.00638 0.00862
Cd5 -0.00170 -0.00305 0.00846
Pb1 0.02828 -0.01270 -0.05216
Bi1 -0.00111 0.00049 -0.04047
Bi2 -0.00305 0.00257 -0.01130
Bi3 0.00231 -0.00483 0.01285
Bi4 0.00407 0.00176 -0.00877
Bi5 -0.03768 0.02058 -0.11024
Bi6 0.00959 0.00390 0.00413

O7 moved by 0.01500 0.00002 0.00001; energy -142766.802305
O1 0.00850 0.01339 -0.00504
O2 0.06042 0.01067 0.00500
O3 0.00558 0.00734 0.00329
O4 -0.00430 0.00055 -0.00559
O5 -0.00033 0.00290 -0.00158
O6 -0.00279 -0.00047 0.00383
O7 -0.14780 -0.01578 0.00990
O8 -0.00004 -0.00012 0.00100
O9 -0.00274 0.00027 -0.00241
O10 -0.00028 -0.00072 0.00048
O11 -0.00060 0.00195 0.00097
O12 -0.00111 0.00103 -0.00162
O13 0.00773 -0.00850 -0.00238
O14 -0.00009 0.00179 0.00174
O15 0.00402 -0.00123 0.00748
O16 -0.00062 -0.00072 -0.00420
O17 -0.00911 0.00575 0.00059
O18 0.00017 0.00024 -0.00065
F1 -0.00022 0.00051 0.00148
F2 0.00187 -0.00060 -0.00004
F3 0.00542 0.00445 0.00037
F4 -0.00191 -0.00057 0.00581
F5 -0.00080 -0.00136 0.00682
F6 -0.00043 0.00094 0.00163
Cd1 0.00135 -0.00106 0.00293
Cd2 0.00465 -0.00959 -0.00033
Cd3 -0.00016 -0.00337 0.00176
Cd4 -0.00143 -0.00252 -0.00078
Cd5 0.00070 -0.00066 -0.00072
Pb1 -0.00006 -0.00302 -0.00290
Bi1 -0.01712 -0.00688 -0.00012
Bi2 0.05991 -0.00031 -0.04919
Bi3 -0.00193 -0.00055 -0.00070
Bi4 0.03114 0.00465 0.02316
Bi5 -0.00097 0.00311 0.00109
Bi6 0.00348 -0.00146 -0.00097

O7 moved by -0.01500 -0.00002 -0.00001; energy -142766.802326
O1 -0.00675 -0.01409 0.00417
O2 -0.06179 -0.01115 -0.01066
O3 -0.00407 -0.00811 -0.00226
O4 0.00136 -0.00038 0.00174
O5 -0.00032 0.00225 0.00049
O6 0.00371 -0.00054 -0.00244
O7 0.14906 0.01749 -0.01334
O8 -0.00072 -0.00022 0.00119
O9 -0.00270 0.00080 0.00415
O10 -0.00040 -0.00074 0.00064
O11 0.00054 -0.00043 -0.00026
O12 -0.00001 0.00043 -0.00026
O13 -0.00904 0.00620 0.00467
O14 -0.00161 -0.00104 0.00046
O15 -0.00596 0.00450 -0.00818
O16 0.00247 -0.00004 0.00320
O17 0.00711 -0.00295 -0.00355
O18 0.00033 0.00023 -0.00089
F1 0.00045 0.00015 0.00277
F2 0.00034 0.00129 0.00291
F3 -0.00278 -0.00515 -0.00206
F4 -0.00085 0.00051 -0.00520
F5 -0.00015 0.00001 -0.00633
F6 -0.00075 -0.00018 0.00183
Cd1 0.00148 0.00191 -0.00231
Cd2 -0.00371 0.01025 0.00533
Cd3 -0.00016 0.00273 0.00162
Cd4 0.00020 -0.00329 0.00226
Cd5 0.00054 -0.00055 -0.00139
Pb1 0.00025 0.00585 0.00422
Bi1 0.01324 0.00479 -0.00512
Bi2 -0.05947 -0.00474 0.05863
Bi3 -0.00132 -0.00454 -0.00726
Bi4 -0.02624 0.00182 -0.02190
Bi5 0.00387 -0.00451 -0.00285
Bi6 0.00393 0.00151 -0.00394

O7 moved by -0.00021 0.01500 -0.00003; energy -142766.802855
O1 0.00767 0.01306 -0.00566
O2 0.00338 -0.01013 0.00239
O3 -0.00174 0.00035 -0.00049
O4 0.00595 0.00896 0.00889
O5 -0.00025 0.00328 -0.00086
O6 -0.00145 0.00701 0.00237
O7 -0.01698 -0.07643 0.01489
O8 -0.00041 -0.00020 0.00108
O9 -0.00180 0.00197 -0.00008
O10 -0.00034 -0.00076 0.00059
O11 -0.00052 0.00348 0.00069
O12 -0.00061 0.00074 -0.00117
O13 0.00916 -0.00794 -0.01007
O14 -0.00137 0.00412 0.00064
O15 0.00252 0.00049 0.00961
O16 -0.00028 0.00137 -0.00386
O17 0.00753 0.01832 -0.02213
O18 0.00024 0.00032 -0.00078
F1 -0.00029 0.00070 0.00139
F2 0.00146 0.00031 0.00101
F3 -0.00081 -0.00102 -0.00168
F4 -0.00148 0.00012 0.00153
F5 -0.00107 -0.00320 0.00082
F6 -0.00039 0.00075 0.00106
Cd1 0.00304 -0.00145 0.00095
Cd2 -0.00585 0.01392 0.00067
Cd3 -0.00054 -0.00080 0.00187
Cd4 -0.00008 -0.00312 -0.00140
Cd5 0.00052 -0.00104 -0.00043
Pb1 -0.00286 -0.01054 -0.00486
Bi1 -0.01477 0.00297 -0.00037
Bi2 0.00596 0.02298 -0.00063
Bi3 -0.00148 -0.00274 -0.00148
Bi4 0.00375 0.02744 0.00018
Bi5 -0.00288 -0.01057 0.00416
Bi6 0.00714 -0.00264 0.00128

O7 moved by 0.00021 -0.01500 0.00003; energy -142766.802851
O1 -0.00603 -0.01372 0.00488
O2 -0.00355 0.01034 -0.00776
O3 0.00325 -0.00097 0.00147
O4 -0.00894 -0.00901 -0.01303
O5 -0.00040 0.00187 -0.00026
O6 0.00241 -0.00790 -0.00103
O7 0.01192 0.07745 -0.01689
O8 -0.00034 -0.00014 0.00112
O9 -0.00364 -0.00089 0.00180
O10 -0.00035 -0.00070 0.00053
O11 0.00045 -0.00196 0.00002
O12 -0.00052 0.00072 -0.00072
O13 -0.01032 0.00567 0.01217
O14 -0.00029 -0.00341 0.00160
O15 -0.00448 0.00279 -0.01019
O16 0.00216 -0.00216 0.00284
O17 -0.00974 -0.01598 0.01985
O18 0.00025 0.00015 -0.00076
F1 0.00053 -0.00004 0.00285
F2 0.00075 0.00036 0.00182
F3 0.00340 0.00034 0.00000
F4 -0.00128 -0.00019 -0.00084
F5 0.00013 0.00182 -0.00038
F6 -0.00079 0.00002 0.00241
Cd1 -0.00024 0.00228 -0.00033
Cd2 0.00758 -0.01457 0.00434
Cd3 0.00022 0.00013 0.00152
Cd4 -0.00117 -0.00263 0.00288
Cd5 0.00072 -0.00016 -0.00168
Pb1 0.00317 0.01335 0.00616
Bi1 0.01097 -0.00445 -0.00493
Bi2 -0.00236 -0.02712 0.00605
Bi3 -0.00177 -0.00232 -0.00642
Bi4 0.00230 -0.02065 0.00310
Bi5 0.00590 0.00910 -0.00589
Bi6 0.00017 0.00265 -0.00618

O7 moved by -0.00309 -0.00200 0.01454; energy -142766.802105
O1 -0.00183 -0.00876 -0.00252
O2 -0.01289 0.00041 -0.03269
O3 -0.00670 -0.01729 -0.00335
O4 -0.00151 0.00884 -0.00460
O5 -0.00116 0.00280 0.00416
O6 0.00382 -0.00242 -0.01184
O7 0.04682 0.02990 -0.16830
O8 -0.00128 -0.00023 0.00160
O9 -0.00424 0.00268 0.00481
O10 -0.00048 -0.00138 0.00112
O11 0.00144 -0.00319 0.00273
O12 0.00054 0.00061 -0.00041
O13 0.00285 -0.01146 -0.00410
O14 -0.00190 -0.00389 0.00262
O15 -0.00838 0.00627 -0.01607
O16 0.00019 0.00132 0.00015
O17 -0.00138 -0.02265 0.00774
O18 0.00037 0.00088 -0.00156
F1 0.00141 -0.00034 0.00736
F2 0.00066 0.00154 0.00778
F3 0.01682 0.01573 0.00737
F4 -0.00415 -0.00194 0.01262
F5 0.00125 0.00088 0.01307
F6 0.00016 -0.00043 0.00748
Cd1 -0.00031 -0.00355 -0.00171
Cd2 -0.00216 0.00365 0.02028
Cd3 0.00058 -0.00416 -0.00693
Cd4 -0.00257 -0.00841 -0.00269
Cd5 0.00047 -0.00048 -0.00764
Pb1 0.00057 0.01511 0.00928
Bi1 -0.00233 -0.00566 0.01540
Bi2 -0.04574 -0.00331 0.09656
Bi3 -0.00088 -0.00049 -0.01460
Bi4 0.01360 0.00515 0.06565
Bi5 0.00542 -0.00328 0.00510
Bi6 0.00302 0.00761 -0.01379

O7 moved by 0.00309 0.00200 -0.01454; energy -142766.802151
O1 0.00340 0.00781 0.00176
O2 0.01266 -0.00045 0.02741
O3 0.00809 0.01648 0.00418
O4 -0.00141 -0.00871 0.00085
O5 0.00050 0.00233 -0.00523
O6 -0.00283 0.00138 0.01310
O7 -0.04162 -0.02808 0.16281
O8 0.00048 -0.00012 0.00061
O9 -0.00117 -0.00162 -0.00298
O10 -0.00021 -0.00008 -0.00001
O11 -0.00150 0.00470 -0.00202
O12 -0.00164 0.00087 -0.00150
O13 -0.00421 0.00936 0.00651
O14 0.00022 0.00459 -0.00040
O15 0.00649 -0.00295 0.01536
O16 0.00171 -0.00210 -0.00105
O17 -0.00071 0.02493 -0.01052
O18 0.00012 -0.00042 0.00003
F1 -0.00115 0.00099 -0.00307
F2 0.00155 -0.00084 -0.00488
F3 -0.01450 -0.01676 -0.00920
F4 0.00143 0.00190 -0.01201
F5 -0.00210 -0.00222 -0.01223
F6 -0.00133 0.00119 -0.00401
Cd1 0.00316 0.00446 0.00225
Cd2 0.00257 -0.00230 -0.01512
Cd3 -0.00093 0.00356 0.01032
Cd4 0.00132 0.00253 0.00417
Cd5 0.00077 -0.00073 0.00551
Pb1 -0.00031 -0.01224 -0.00782
Bi1 -0.00144 0.00392 -0.02069
Bi2 0.04316 -0.00219 -0.08475
Bi3 -0.00236 -0.00462 0.00655
Bi4 -0.01002 0.00117 -0.06582
Bi5 -0.00244 0.00180 -0.00694
Bi6 0.00434 -0.00752 0.00892

O8 moved by 0.01500 0.00002 0.00001; energy -142766.799299
O1 0.00096 -0.00037 -0.00095
O2 -0.00020 -0.00010 -0.00363
O3 0.00091 -0.00161 0.00068
O4 -0.00156 -0.00046 -0.00246
O5 -0.00006 0.00230 -0.00128
O6 0.00046 -0.00059 0.00043
O7 -0.00100 -0.00011 -0.00182
O8 -0.55481 -0.24400 0.50873
O9 -0.00247 0.00012 -0.00036
O10 0.00081 0.00028 0.00130
O11 0.00302 0.00250 0.00191
O12 0.54728 0.24392 -0.50459
O13 -0.00055 -0.00068 0.00065
O14 -0.00010 0.00185 0.00226
O15 -0.00129 0.00218 -0.00012
O16 0.00094 -0.00049 -0.00175
O17 0.00015 0.00008 -0.00037
O18 0.00034 0.00044 0.00045
F1 -0.00032 0.00029 0.00201
F2 0.00147 -0.00451 0.00240
F3 0.00087 -0.00064 -0.00155
F4 -0.00089 -0.00014 -0.00271
F5 0.00048 0.00038 0.00014
F6 -0.00184 0.00098 0.00149
Cd1 0.00135 0.00058 0.00117
Cd2 0.00028 0.00116 0.00277
Cd3 0.00072 0.00065 0.00256
Cd4 -0.00127 -0.00302 -0.00101
Cd5 0.00036 -0.00212 -0.00112
Pb1 -0.00050 0.00162 -0.00150
Bi1 -0.00216 -0.00172 -0.00186
Bi2 0.00174 -0.00042 0.00083
Bi3 -0.00219 -0.00228 -0.00121
Bi4 0.00325 0.00328 0.00309
Bi5 0.00137 -0.00064 0.00060
Bi6 0.00450 0.00131 -0.00511

O8 moved by -0.01500 -0.00002 -0.00001; energy -142766.799443
O1 0.00066 -0.00052 0.00022
O2 -0.00019 0.00002 -0.00182
O3 0.00050 0.00089 0.00026
O4 -0.00139 0.00055 -0.00137
O5 -0.00060 0.00280 0.00023
O6 0.00050 -0.00041 0.00096
O7 -0.00168 -0.00005 -0.00014
O8 0.52748 0.22380 -0.46580
O9 -0.00298 0.00098 0.00222
O10 -0.00146 -0.00175 -0.00011
O11 -0.00315 -0.00104 -0.00129
O12 -0.52214 -0.22269 0.46165
O13 -0.00071 -0.00148 0.00171
O14 -0.00160 -0.00114 -0.00007
O15 -0.00067 0.00113 -0.00059
O16 0.00093 -0.00030 0.00088
O17 -0.00222 0.00258 -0.00252
O18 0.00015 0.00009 -0.00204
F1 0.00057 0.00039 0.00223
F2 0.00071 0.00531 0.00046
F3 0.00160 -0.00020 -0.00014
F4 -0.00183 0.00010 0.00331
F5 -0.00141 -0.00177 0.00030
F6 0.00083 -0.00025 0.00185
Cd1 0.00148 0.00030 -0.00065
Cd2 0.00016 0.00021 0.00234
Cd3 -0.00098 -0.00125 0.00076
Cd4 0.00005 -0.00285 0.00260
Cd5 0.00084 0.00098 -0.00090
Pb1 0.00074 0.00127 0.00291
Bi1 -0.00181 -0.00030 -0.00342
Bi2 0.00163 -0.00383 0.00525
Bi3 -0.00099 -0.00293 -0.00693
Bi4 0.00255 0.00338 -0.00015
Bi5 0.00159 -0.00081 -0.00251
Bi6 0.00293 -0.00109 0.00042

O8 moved by -0.00021 0.01500 -0.00003; energy -142766.802622
O1 0.00086 -0.00042 -0.00062
O2 -0.00021 -0.00002 -0.00297
O3 0.00091 -0.00077 0.00055
O4 -0.00149 -0.00019 -0.00217
O5 -0.00003 0.00263 -0.00088
O6 0.00049 -0.00054 0.00048
O7 -0.00130 -0.00011 -0.00100
O8 -0.22777 -0.10906 0.20512
O9 -0.00273 0.00049 0.00044
O10 0.00166 0.00078 0.00214
O11 0.00214 0.00529 0.00343
O12 0.22524 0.09849 -0.20749
O13 -0.00060 -0.00089 0.00093
O14 -0.00053 0.00033 0.00132
O15 -0.00115 0.00177 -0.00024
O16 0.00099 -0.00044 -0.00100
O17 -0.00077 0.00113 -0.00091
O18 0.00002 0.00007 -0.00076
F1 -0.00016 0.00017 0.00205
F2 0.00142 0.00347 0.00043
F3 0.00107 -0.00050 -0.00114
F4 -0.00228 -0.00064 0.00105
F5 0.00014 -0.00041 0.00033
F6 -0.00443 0.00249 0.00114
Cd1 0.00141 0.00049 0.00073
Cd2 0.00028 0.00084 0.00268
Cd3 0.00052 0.00041 0.00197
Cd4 -0.00099 -0.00267 0.00003
Cd5 0.00043 -0.00076 -0.00161
Pb1 -0.00001 0.00178 0.00046
Bi1 -0.00203 -0.00124 -0.00227
Bi2 0.00185 -0.00158 0.00156
Bi3 -0.00225 -0.00187 -0.00208
Bi4 0.00308 0.00334 0.00198
Bi5 0.00143 -0.00070 -0.00021
Bi6 0.00482 -0.00107 -0.00339

O8 moved by 0.00021 -0.01500 0.00003; energy -142766.802590
O1 0.00077 -0.00047 -0.00013
O2 -0.00017 -0.00005 -0.00244
O3 0.00053 -0.00002 0.00039
O4 -0.00145 0.00026 -0.00168
O5 -0.00062 0.00251 -0.00022
O6 0.00046 -0.00047 0.00089
O7 -0.00140 -0.00005 -0.00092
O8 0.22600 0.11598 -0.20234
O9 -0.00271 0.00059 0.00139
O10 -0.00226 -0.00219 -0.00091
O11 -0.00231 -0.00395 -0.00279
O12 -0.22554 -0.10449 0.20491
O13 -0.00066 -0.00125 0.00141
O14 -0.00116 0.00037 0.00086
O15 -0.00081 0.00156 -0.00044
O16 0.00088 -0.00034 0.00009
O17 -0.00133 0.00153 -0.00192
O18 0.00046 0.00040 -0.00083
F1 0.00041 0.00049 0.00217
F2 0.00078 -0.00243 0.00231
F3 0.00139 -0.00035 -0.00057
F4 -0.00041 0.00059 -0.00055
F5 -0.00108 -0.00093 0.00014
F6 0.00342 -0.00185 0.00238
Cd1 0.00142 0.00039 -0.00016
Cd2 0.00016 0.00053 0.00245
Cd3 -0.00089 -0.00100 0.00142
Cd4 -0.00026 -0.00317 0.00151
Cd5 0.00087 -0.00040 -0.00045
Pb1 0.00030 0.00116 0.00087
Bi1 -0.00195 -0.00078 -0.00300
Bi2 0.00152 -0.00265 0.00424
Bi3 -0.00100 -0.00327 -0.00590
Bi4 0.00273 0.00332 0.00099
Bi5 0.00153 -0.00076 -0.00165
Bi6 0.00245 0.00127 -0.00139

O8 moved by -0.00309 -0.00200 0.01454; energy -142766.798151
O1 0.00067 -0.00053 0.00025
O2 -0.00021 -0.00005 -0.00165
O3 -0.00047 0.00010 -0.00056
O4 -0.00138 0.00052 -0.00127
O5 -0.00065 0.00270 0.00036
O6 0.00046 -0.00033 0.00120
O7 -0.00152 -0.00008 -0.00032
O8 0.58663 0.25495 -0.55897
O9 -0.00301 0.00096 0.00233
O10 0.00122 0.00027 0.00362
O11 -0.00288 0.00134 -0.00006
O12 -0.58915 -0.25990 0.54014
O13 -0.00074 -0.00144 0.00179
O14 -0.00017 0.00137 0.00018
O15 -0.00060 0.00118 -0.00048
O16 0.00095 -0.00032 0.00098
O17 -0.00085 0.00223 -0.00072
O18 0.00109 0.00156 -0.00052
F1 0.00052 0.00032 0.00217
F2 0.00039 0.00417 0.00069
F3 0.00156 -0.00021 -0.00010
F4 -0.00436 0.00012 0.00606
F5 -0.00193 -0.00171 0.00003
F6 0.00393 -0.00298 0.00266
Cd1 0.00149 0.00032 -0.00076
Cd2 0.00028 0.00025 0.00221
Cd3 -0.00145 -0.00133 0.00036
Cd4 0.00030 -0.00344 0.00281
Cd5 0.00080 0.00141 -0.00038
Pb1 0.00013 0.00175 0.00296
Bi1 -0.00180 -0.00038 -0.00354
Bi2 0.00068 -0.00329 0.00561
Bi3 -0.00090 -0.00279 -0.00711
Bi4 0.00264 0.00340 -0.00034
Bi5 0.00152 -0.00081 -0.00275
Bi6 0.00690 0.00076 0.00324

O8 moved by 0.00309 0.00200 -0.01454; energy -142766.797872
O1 0.00095 -0.00036 -0.00099
O2 -0.00017 -0.00003 -0.00378
O3 0.00196 -0.00080 0.00146
O4 -0.00157 -0.00042 -0.00257
O5 -0.00001 0.00241 -0.00140
O6 0.00051 -0.00067 0.00014
O7 -0.00118 -0.00007 -0.00162
O8 -0.64467 -0.27976 0.59609
O9 -0.00243 0.00012 -0.00047
O10 -0.00189 -0.00171 -0.00248
O11 0.00282 0.00004 0.00064
O12 0.64545 0.28588 -0.57747
O13 -0.00050 -0.00073 0.00054
O14 -0.00160 -0.00075 0.00195
O15 -0.00137 0.00210 -0.00028
O16 0.00093 -0.00046 -0.00187
O17 -0.00132 0.00048 -0.00222
O18 -0.00055 -0.00107 -0.00097
F1 -0.00025 0.00034 0.00211
F2 0.00183 -0.00348 0.00214
F3 0.00091 -0.00062 -0.00160
F4 0.00152 -0.00013 -0.00530
F5 0.00098 0.00035 0.00038
F6 -0.00506 0.00366 0.00082
Cd1 0.00133 0.00055 0.00130
Cd2 0.00015 0.00110 0.00293
Cd3 0.00110 0.00068 0.00293
Cd4 -0.00156 -0.00237 -0.00125
Cd5 0.00044 -0.00252 -0.00171
Pb1 0.00016 0.00110 -0.00151
Bi1 -0.00217 -0.00161 -0.00170
Bi2 0.00277 -0.00095 0.00031
Bi3 -0.00233 -0.00235 -0.00104
Bi4 0.00316 0.00326 0.00334
Bi5 0.00146 -0.00065 0.00090
Bi6 0.00030 -0.00048 -0.00763

O9 moved by 0.01500 0.00002 0.00001; energy -142766.802015
O1 0.00243 0.00296 -0.01680
O2 -0.00083 -0.00023 -0.00384
O3 0.00070 -0.00049 -0.00107
O4 0.00184 0.00406 0.00551
O5 0.03069 0.00704 -0.00755
O6 0.00170 -0.00095 0.00269
O7 -0.00137 0.00083 -0.00242
O8 -0.00012 -0.00018 0.00085
O9 -0.18554 0.05282 0.01783
O10 0.00216 -0.00049 0.00240
O11 -0.00058 0.00163 -0.00066
O12 -0.00085 0.00069 -0.00072
O13 -0.00226 0.00309 -0.00160
O14 -0.00075 0.00067 0.00068
O15 -0.00016 0.00270 -0.00082
O16 0.02922 -0.00912 0.01090
O17 -0.00120 0.00144 -0.00185
O18 0.00020 0.00097 -0.00179
F1 -0.00148 0.00208 0.00665
F2 0.00264 0.00267 -0.00605
F3 -0.00476 -0.01631 -0.00461
F4 -0.00281 -0.00511 0.00200
F5 -0.00083 -0.00086 -0.00031
F6 0.00052 0.00053 0.00328
Cd1 0.03817 -0.01390 -0.01308
Cd2 -0.00220 0.00220 0.00329
Cd3 0.00986 0.01366 -0.00552
Cd4 0.00066 -0.00359 0.00201
Cd5 -0.00215 -0.00196 -0.00093
Pb1 0.00069 0.00095 0.00337
Bi1 -0.00621 -0.00523 -0.00316
Bi2 0.00205 -0.00203 0.00437
Bi3 0.04336 -0.03609 -0.02584
Bi4 0.00777 0.00365 0.00360
Bi5 0.03569 -0.00777 0.03087
Bi6 0.00383 -0.00027 -0.00157

O9 moved by -0.01500 -0.00002 -0.00001; energy -142766.802084
O1 -0.00076 -0.00384 0.01622
O2 0.00045 0.00016 -0.00159
O3 0.00074 -0.00028 0.00201
O4 -0.00476 -0.00396 -0.00937
O5 -0.03107 -0.00176 0.00586
O6 -0.00075 -0.00003 -0.00139
O7 -0.00132 -0.00100 0.00049
O8 -0.00063 -0.00016 0.00134
O9 0.18257 -0.05127 -0.01651
O10 -0.00287 -0.00097 -0.00131
O11 0.00052 -0.00012 0.00134
O12 -0.00028 0.00077 -0.00115
O13 0.00102 -0.00519 0.00386
O14 -0.00095 0.00005 0.00152
O15 -0.00179 0.00061 0.00012
O16 -0.02694 0.00776 -0.01142
O17 -0.00091 0.00123 -0.00096
O18 0.00029 -0.00052 0.00027
F1 0.00175 -0.00142 -0.00240
F2 -0.00044 -0.00200 0.00892
F3 0.00739 0.01560 0.00289
F4 0.00006 0.00507 -0.00146
F5 -0.00011 -0.00049 0.00080
F6 -0.00166 0.00025 0.00019
Cd1 -0.03980 0.01646 0.01520
Cd2 0.00265 -0.00081 0.00186
Cd3 -0.01035 -0.01420 0.00881
Cd4 -0.00190 -0.00221 -0.00050
Cd5 0.00339 0.00076 -0.00110
Pb1 -0.00044 0.00193 -0.00201
Bi1 0.00217 0.00319 -0.00209
Bi2 0.00131 -0.00214 0.00135
Bi3 -0.04520 0.02918 0.01605
Bi4 -0.00193 0.00302 -0.00060
Bi5 -0.03288 0.00608 -0.03177
Bi6 0.00353 0.00031 -0.00333

O9 moved by -0.00021 0.01500 -0.00003; energy -142766.802473
O1 -0.00018 -0.00710 0.00599
O2 0.00068 0.00247 -0.00140
O3 0.00126 -0.00053 0.00068
O4 0.00622 0.00244 0.00892
O5 0.00895 -0.01775 -0.01110
O6 0.00078 -0.00191 0.00016
O7 -0.00160 0.00134 0.00141
O8 -0.00081 -0.00022 0.00143
O9 0.05083 -0.12764 -0.00538
O10 -0.00087 0.00319 0.00110
O11 0.00001 -0.00032 -0.00021
O12 -0.00014 0.00077 -0.00132
O13 -0.00042 0.00917 -0.01198
O14 -0.00085 -0.00046 0.00093
O15 -0.00201 0.00065 -0.00105
O16 -0.01285 -0.00173 -0.00861
O17 -0.00140 0.00111 -0.00067
O18 -0.00026 -0.00153 -0.00005
F1 0.00174 -0.00320 0.00273
F2 -0.00223 -0.00471 0.01184
F3 -0.00490 0.02471 0.01267
F4 0.00103 0.00663 -0.00198
F5 0.00003 -0.00006 0.00101
F6 -0.00346 0.00281 -0.00572
Cd1 -0.01076 0.01270 0.00397
Cd2 -0.00060 -0.00001 -0.00110
Cd3 0.00352 0.02938 -0.00448
Cd4 -0.00203 -0.00146 -0.00101
Cd5 0.00186 0.00349 0.00252
Pb1 0.00001 0.00286 -0.00002
Bi1 -0.00421 0.00154 0.00252
Bi2 0.00184 -0.00268 0.00106
Bi3 -0.02804 0.05016 0.01255
Bi4 0.00195 -0.01201 -0.00402
Bi5 -0.00598 0.02840 -0.01025
Bi6 0.00295 -0.00044 -0.00104

O9 moved by 0.00021 -0.01500 0.00003; energy -142766.802466
O1 0.00184 0.00621 -0.00687
O2 -0.00106 -0.00255 -0.00401
O3 0.00018 -0.00025 0.00024
O4 -0.00907 -0.00240 -0.01269
O5 -0.00960 0.02286 0.01013
O6 0.00014 0.00093 0.00112
O7 -0.00108 -0.00150 -0.00333
O8 0.00006 -0.00011 0.00076
O9 -0.05863 0.12665 0.00985
O10 0.00012 -0.00471 -0.00005
O11 -0.00006 0.00184 0.00089
O12 -0.00100 0.00068 -0.00055
O13 -0.00086 -0.01143 0.01457
O14 -0.00085 0.00119 0.00125
O15 0.00003 0.00267 0.00031
O16 0.01496 0.00109 0.00778
O17 -0.00072 0.00156 -0.00216
O18 0.00076 0.00197 -0.00147
F1 -0.00152 0.00386 0.00151
F2 0.00446 0.00543 -0.00911
F3 0.00707 -0.02494 -0.01405
F4 -0.00376 -0.00665 0.00248
F5 -0.00097 -0.00129 -0.00054
F6 0.00223 -0.00202 0.00907
Cd1 0.01346 -0.01195 -0.00339
Cd2 0.00104 0.00143 0.00625
Cd3 -0.00289 -0.02730 0.00657
Cd4 0.00079 -0.00435 0.00254
Cd5 -0.00060 -0.00471 -0.00462
Pb1 0.00025 0.00002 0.00141
Bi1 0.00023 -0.00366 -0.00771
Bi2 0.00152 -0.00149 0.00468
Bi3 0.02647 -0.05643 -0.02210
Bi4 0.00378 0.01865 0.00694
Bi5 0.00891 -0.02969 0.00822
Bi6 0.00441 0.00048 -0.00382

O9 moved by -0.00309 -0.00200 0.01454; energy -142766.802052
O1 -0.00642 -0.00332 0.01888
O2 0.00136 -0.00111 0.00099
O3 -0.00060 -0.00077 0.00773
O4 0.00496 0.00359 -0.00377
O5 -0.02493 0.00211 0.00257
O6 0.00216 -0.00159 0.01020
O7 -0.00450 -0.00142 0.00211
O8 -0.00163 -0.00064 0.00218
O9 0.04284 -0.00019 -0.18229
O10 -0.00236 0.00035 0.00054
O11 0.00062 -0.00152 0.00651
O12 0.00078 0.00123 -0.00206
O13 -0.00054 -0.01500 0.00920
O14 0.00021 -0.00141 0.00683
O15 0.00066 0.00171 0.00681
O16 0.00576 -0.00627 -0.01678
O17 0.00012 0.00000 0.00330
O18 0.00058 0.00087 -0.00075
F1 -0.00240 0.00514 0.01973
F2 0.00034 -0.00174 0.01223
F3 0.00452 0.00644 -0.00966
F4 0.00036 0.00664 -0.00638
F5 0.00092 0.00028 0.00346
F6 0.00090 -0.00405 0.01000
Cd1 -0.01973 0.00551 0.02423
Cd2 0.00138 -0.00336 -0.00322
Cd3 -0.00660 -0.01436 0.01809
Cd4 -0.00028 -0.00167 -0.00954
Cd5 -0.00135 0.00343 -0.01182
Pb1 -0.00152 0.00079 -0.01180
Bi1 0.00509 0.00791 -0.01207
Bi2 0.00048 -0.00086 -0.00564
Bi3 -0.01935 0.00993 0.04179
Bi4 0.00178 0.00758 0.00926
Bi5 0.01150 -0.00702 0.07205
Bi6 0.00496 0.00284 -0.01285

O9 moved by 0.00309 0.00200 -0.01454; energy -142766.802030
O1 0.00768 0.00245 -0.01904
O2 -0.00172 0.00103 -0.00641
O3 0.00205 0.00000 -0.00674
O4 -0.00782 -0.00342 -0.00021
O5 0.02479 0.00307 -0.00363
O6 -0.00127 0.00061 -0.00899
O7 0.00178 0.00124 -0.00404
O8 0.00086 0.00029 0.00003
O9 -0.05263 0.00253 0.17965
O10 0.00170 -0.00177 0.00057
O11 -0.00066 0.00302 -0.00579
O12 -0.00190 0.00023 0.00017
O13 -0.00071 0.01248 -0.00674
O14 -0.00191 0.00213 -0.00464
O15 -0.00264 0.00158 -0.00752
O16 -0.00392 0.00551 0.01554
O17 -0.00223 0.00266 -0.00610
O18 -0.00008 -0.00043 -0.00076
F1 0.00258 -0.00462 -0.01610
F2 0.00183 0.00239 -0.00925
F3 -0.00205 -0.00741 0.00776
F4 -0.00313 -0.00679 0.00689
F5 -0.00186 -0.00164 -0.00298
F6 -0.00211 0.00485 -0.00658
Cd1 0.02198 -0.00433 -0.02368
Cd2 -0.00090 0.00467 0.00833
Cd3 0.00666 0.01496 -0.01498
Cd4 -0.00100 -0.00413 0.01105
Cd5 0.00265 -0.00463 0.00970
Pb1 0.00172 0.00211 0.01312
Bi1 -0.00895 -0.00982 0.00683
Bi2 0.00287 -0.00332 0.01134
Bi3 0.01785 -0.01667 -0.05101
Bi4 0.00404 -0.00083 -0.00616
Bi5 -0.00587 0.00482 -0.06746
Bi6 0.00240 -0.00278 0.00793

O10 moved by 0.01500 0.00002 0.00001; energy -142766.803184
O1 0.00095 -0.00030 -0.00065
O2 -0.00026 -0.00008 -0.00283
O3 0.00078 -0.00038 0.00034
O4 -0.00153 -0.00002 -0.00193
O5 0.00036 0.00508 -0.00038
O6 0.00048 -0.00051 0.00048
O7 -0.00129 -0.00008 -0.00109
O8 0.00073 0.00177 0.00318
O9 -0.00024 0.00013 -0.00069
O10 -0.03298 -0.09788 0.07784
O11 -0.00004 0.00071 0.00022
O12 -0.00049 0.00065 -0.00119
O13 -0.00042 -0.00101 0.00133
O14 -0.00086 0.00026 0.00106
O15 -0.00098 0.00167 -0.00042
O16 0.00236 -0.00102 -0.00117
O17 -0.00108 0.00133 -0.00152
O18 0.01736 0.09616 -0.07964
F1 0.00224 0.00039 0.00289
F2 0.00143 0.00028 0.00083
F3 0.00076 -0.00018 -0.00113
F4 -0.00012 -0.00135 0.00097
F5 -0.00047 -0.00064 0.00022
F6 -0.00048 0.00014 0.00170
Cd1 0.00097 0.00016 -0.00005
Cd2 0.00021 0.00072 0.00274
Cd3 0.00049 0.00011 0.00124
Cd4 -0.00055 -0.00287 0.00070
Cd5 0.00038 -0.00048 -0.00077
Pb1 0.00006 0.00149 0.00090
Bi1 -0.00195 -0.00113 -0.00271
Bi2 0.00166 -0.00214 0.00304
Bi3 0.00423 -0.00392 -0.00290
Bi4 0.00328 0.00370 0.00175
Bi5 0.00146 -0.00086 -0.00018
Bi6 0.00364 0.00013 -0.00211

O10 moved by -0.01500 -0.00002 -0.00001; energy -142766.803215
O1 0.00068 -0.00057 -0.00011
O2 -0.00012 0.00001 -0.00260
O3 0.00067 -0.00039 0.00061
O4 -0.00142 0.00009 -0.00194
O5 -0.00095 0.00013 -0.00072
O6 0.00047 -0.00049 0.00088
O7 -0.00141 -0.00009 -0.00084
O8 -0.00153 -0.00219 -0.00107
O9 -0.00527 0.00105 0.00256
O10 0.02813 0.08718 -0.06943
O11 -0.00002 0.00079 0.00047
O12 -0.00063 0.00082 -0.00066
O13 -0.00084 -0.00115 0.00103
O14 -0.00083 0.00046 0.00113
O15 -0.00099 0.00164 -0.00030
O16 -0.00055 0.00028 0.00031
O17 -0.00103 0.00133 -0.00129
O18 -0.01269 -0.08650 0.07058
F1 -0.00205 0.00028 0.00131
F2 0.00079 0.00040 0.00202
F3 0.00165 -0.00059 -0.00064
F4 -0.00248 0.00114 -0.00038
F5 -0.00046 -0.00071 0.00027
F6 -0.00070 0.00060 0.00175
Cd1 0.00185 0.00070 0.00064
Cd2 0.00023 0.00066 0.00240
Cd3 -0.00081 -0.00070 0.00215
Cd4 -0.00070 -0.00293 0.00080
Cd5 0.00087 -0.00071 -0.00133
Pb1 0.00018 0.00140 0.00046
Bi1 -0.00201 -0.00089 -0.00252
Bi2 0.00170 -0.00204 0.00268
Bi3 -0.00748 -0.00127 -0.00498
Bi4 0.00256 0.00300 0.00129
Bi5 0.00151 -0.00062 -0.00165
Bi6 0.00372 -0.00007 -0.00279

O10 moved by -0.00021 0.01500 -0.00003; energy -142766.798661
O1 0.00092 -0.00020 -0.00058
O2 -0.00029 -0.00017 -0.00350
O3 0.00090 -0.00030 0.00003
O4 -0.00140 0.00077 -0.00211
O5 -0.00001 0.00355 -0.00026
O6 0.00037 -0.00048 0.00073
O7 -0.00134 -0.00011 -0.00165
O8 0.00062 0.00128 0.00245
O9 -0.00253 0.00457 0.00263
O10 -0.08802 -0.62892 0.50131
O11 0.00005 0.00054 0.00013
O12 -0.00011 0.00071 0.00018
O13 -0.00088 -0.00250 0.00198
O14 -0.00094 0.00021 0.00088
O15 -0.00110 0.00158 -0.00060
O16 -0.00215 0.00148 0.00274
O17 -0.00114 0.00149 -0.00177
O18 0.08696 0.62285 -0.50645
F1 0.00054 0.00237 0.00004
F2 0.00106 0.00058 0.00135
F3 -0.00140 0.00368 -0.00272
F4 0.00011 -0.00171 0.00191
F5 -0.00052 -0.00059 0.00007
F6 -0.00024 -0.00079 0.00150
Cd1 0.00094 -0.00175 -0.00008
Cd2 0.00011 0.00049 0.00308
Cd3 0.00002 0.00026 0.00020
Cd4 -0.00063 -0.00282 0.00088
Cd5 0.00067 0.00020 -0.00116
Pb1 0.00016 0.00157 0.00114
Bi1 -0.00197 -0.00075 -0.00251
Bi2 0.00178 -0.00238 0.00371
Bi3 -0.00008 -0.00805 -0.00258
Bi4 0.00377 0.00480 0.00221
Bi5 0.00235 -0.00162 -0.00160
Bi6 0.00348 0.00022 -0.00145

O10 moved by 0.00021 -0.01500 0.00003; energy -142766.798488
O1 0.00072 -0.00067 -0.00020
O2 -0.00009 0.00010 -0.00193
O3 0.00055 -0.00047 0.00091
O4 -0.00156 -0.00071 -0.00177
O5 -0.00069 0.00173 -0.00081
O6 0.00058 -0.00052 0.00063
O7 -0.00136 -0.00005 -0.00030
O8 -0.00137 -0.00165 -0.00037
O9 -0.00292 -0.00336 -0.00079
O10 0.09610 0.66645 -0.54919
O11 -0.00010 0.00096 0.00056
O12 -0.00110 0.00073 -0.00201
O13 -0.00031 0.00039 0.00036
O14 -0.00076 0.00051 0.00131
O15 -0.00087 0.00174 -0.00013
O16 0.00396 -0.00223 -0.00362
O17 -0.00097 0.00116 -0.00105
O18 -0.09518 -0.66135 0.55410
F1 -0.00027 -0.00161 0.00413
F2 0.00111 0.00014 0.00148
F3 0.00384 -0.00453 0.00094
F4 -0.00285 0.00168 -0.00136
F5 -0.00041 -0.00076 0.00040
F6 -0.00095 0.00155 0.00200
Cd1 0.00186 0.00261 0.00067
Cd2 0.00034 0.00090 0.00207
Cd3 -0.00032 -0.00090 0.00320
Cd4 -0.00061 -0.00300 0.00064
Cd5 0.00056 -0.00143 -0.00096
Pb1 0.00007 0.00132 0.00024
Bi1 -0.00201 -0.00131 -0.00275
Bi2 0.00157 -0.00180 0.00203
Bi3 -0.00305 0.00247 -0.00552
Bi4 0.00204 0.00192 0.00078
Bi5 0.00062 0.00014 -0.00012
Bi6 0.00389 -0.00014 -0.00344

O10 moved by -0.00309 -0.00200 0.01454; energy -142766.798836
O1 0.00063 -0.00079 -0.00003
O2 0.00000 0.00010 -0.00189
O3 0.00055 -0.00044 0.00098
O4 -0.00144 -0.00033 -0.00159
O5 -0.00078 0.00167 -0.00091
O6 0.00052 -0.00050 0.00098
O7 -0.00144 -0.00005 -0.00030
O8 -0.00008 0.00071 0.00386
O9 -0.00145 0.00075 0.00150
O10 0.09125 0.64007 -0.53050
O11 -0.00010 0.00104 0.00055
O12 0.00132 0.00245 0.00022
O13 -0.00094 -0.00021 0.00021
O14 -0.00072 0.00058 0.00132
O15 -0.00093 0.00167 -0.00010
O16 0.00050 -0.00061 -0.00013
O17 -0.00097 0.00122 -0.00095
O18 -0.08965 -0.64522 0.52413
F1 -0.00115 -0.00171 0.00363
F2 0.00137 -0.00009 0.00179
F3 0.00366 -0.00403 0.00079
F4 -0.00316 0.00261 -0.00131
F5 -0.00040 -0.00077 0.00042
F6 -0.00076 0.00132 0.00161
Cd1 0.00205 0.00231 0.00055
Cd2 0.00029 0.00081 0.00191
Cd3 -0.00064 -0.00140 0.00323
Cd4 -0.00067 -0.00292 0.00063
Cd5 0.00061 -0.00121 -0.00082
Pb1 0.00019 0.00124 0.00000
Bi1 -0.00199 -0.00111 -0.00230
Bi2 0.00157 -0.00179 0.00183
Bi3 -0.00428 0.00332 -0.00554
Bi4 0.00206 0.00146 0.00117
Bi5 0.00123 0.00034 -0.00126
Bi6 0.00382 -0.00046 -0.00359

O10 moved by 0.00309 0.00200 -0.01454; energy -142766.798977
O1 0.00100 -0.00011 -0.00072
O2 -0.00038 -0.00016 -0.00354
O3 0.00090 -0.00034 -0.00004
O4 -0.00151 0.00039 -0.00226
O5 0.00011 0.00353 -0.00019
O6 0.00042 -0.00051 0.00036
O7 -0.00126 -0.00011 -0.00164
O8 -0.00070 -0.00106 -0.00168
O9 -0.00395 0.00046 0.00039
O10 -0.08829 -0.58986 0.50599
O11 0.00005 0.00046 0.00013
O12 -0.00249 -0.00106 -0.00220
O13 -0.00034 -0.00198 0.00206
O14 -0.00098 0.00014 0.00086
O15 -0.00104 0.00163 -0.00063
O16 0.00133 -0.00018 -0.00071
O17 -0.00114 0.00144 -0.00187
O18 0.08649 0.59406 -0.49988
F1 0.00141 0.00247 0.00051
F2 0.00081 0.00079 0.00100
F3 -0.00122 0.00321 -0.00252
F4 0.00047 -0.00260 0.00188
F5 -0.00054 -0.00057 0.00006
F6 -0.00040 -0.00059 0.00181
Cd1 0.00080 -0.00147 -0.00004
Cd2 0.00016 0.00057 0.00323
Cd3 0.00029 0.00080 0.00016
Cd4 -0.00057 -0.00289 0.00089
Cd5 0.00064 0.00002 -0.00124
Pb1 0.00005 0.00166 0.00138
Bi1 -0.00202 -0.00092 -0.00289
Bi2 0.00178 -0.00240 0.00390
Bi3 0.00112 -0.00873 -0.00245
Bi4 0.00377 0.00517 0.00182
Bi5 0.00171 -0.00174 -0.00062
Bi6 0.00354 0.00052 -0.00127

O11 moved by 0.01500 0.00002 0.00001; energy -142766.802383
O1 0.00088 -0.00022 -0.00001
O2 0.00004 -0.00073 -0.00117
O3 -0.00923 -0.00181 0.00529
O4 -0.00156 0.00035 -0.00109
O5 -0.00376 0.00075 0.00592
O6 -0.00054 0.00058 0.00373
O7 -0.00192 -0.00056 0.00036
O8 0.00270 0.00209 -0.00087
O9 -0.00326 0.00056 0.00144
O10 -0.00035 -0.00066 0.00049
O11 -0.13945 0.03344 -0.01920
O12 -0.00211 -0.00047 0.00175
O13 -0.00049 -0.00139 0.00154
O14 0.06732 0.00239 -0.00024
O15 -0.00808 -0.00162 -0.00002
O16 0.00053 -0.00056 0.00001
O17 0.00936 0.00356 0.01041
O18 0.00025 0.00018 -0.00069
F1 0.00299 0.00150 -0.00132
F2 -0.00583 -0.00597 0.00037
F3 0.00146 -0.00006 -0.00054
F4 -0.00137 -0.00013 0.00028
F5 0.00005 -0.00964 0.00251
F6 0.00550 0.00336 0.00153
Cd1 0.00095 0.00023 -0.00092
Cd2 0.00052 0.00046 0.00153
Cd3 0.00044 -0.00099 0.00310
Cd4 0.01353 0.01931 0.00400
Cd5 0.02576 -0.01199 0.02051
Pb1 0.01743 -0.00235 -0.01423
Bi1 -0.00125 -0.00091 -0.00165
Bi2 0.00020 0.00062 0.00120
Bi3 0.00055 -0.00085 -0.00361
Bi4 0.00301 0.00352 0.00028
Bi5 0.00107 -0.00072 -0.00266
Bi6 0.02474 -0.03121 -0.01792

O11 moved by -0.01500 -0.00002 -0.00001; energy -142766.802383
O1 0.00074 -0.00067 -0.00075
O2 -0.00044 0.00065 -0.00424
O3 0.01092 0.00083 -0.00417
O4 -0.00138 -0.00029 -0.00279
O5 0.00313 0.00440 -0.00709
O6 0.00146 -0.00157 -0.00241
O7 -0.00078 0.00041 -0.00230
O8 -0.00348 -0.00247 0.00307
O9 -0.00216 0.00051 0.00034
O10 -0.00033 -0.00080 0.00063
O11 0.13955 -0.03238 0.02019
O12 0.00099 0.00197 -0.00364
O13 -0.00077 -0.00075 0.00079
O14 -0.06887 -0.00185 0.00205
O15 0.00611 0.00502 -0.00049
O16 0.00135 -0.00023 -0.00097
O17 -0.01143 -0.00081 -0.01332
O18 0.00025 0.00029 -0.00086
F1 -0.00277 -0.00087 0.00564
F2 0.00794 0.00673 0.00242
F3 0.00099 -0.00080 -0.00119
F4 -0.00137 0.00009 0.00026
F5 -0.00096 0.00843 -0.00205
F6 -0.00668 -0.00255 0.00201
Cd1 0.00189 0.00065 0.00152
Cd2 -0.00011 0.00093 0.00359
Cd3 -0.00082 0.00041 0.00028
Cd4 -0.01523 -0.02601 -0.00268
Cd5 -0.02269 0.00969 -0.02075
Pb1 -0.01631 0.00520 0.01407
Bi1 -0.00278 -0.00111 -0.00361
Bi2 0.00324 -0.00482 0.00456
Bi3 -0.00384 -0.00429 -0.00434
Bi4 0.00282 0.00315 0.00273
Bi5 0.00191 -0.00074 0.00089
Bi6 -0.02002 0.03372 0.01271

O11 moved by -0.00021 0.01500 -0.00003; energy -142766.802420
O1 0.00145 -0.00235 -0.00192
O2 0.00063 0.00314 -0.00618
O3 -0.00522 0.01283 -0.02358
O4 -0.00176 -0.00129 -0.00371
O5 0.00118 0.00167 -0.00664
O6 0.00089 -0.00315 -0.00063
O7 -0.00015 0.00265 -0.00442
O8 0.00137 0.00450 0.00287
O9 -0.00183 -0.00053 -0.00143
O10 -0.00038 -0.00094 0.00082
O11 0.03715 -0.13464 0.02898
O12 -0.00221 0.00128 0.00044
O13 -0.00103 -0.00014 0.00130
O14 -0.00423 -0.02121 0.00775
O15 -0.00111 0.00748 0.02551
O16 0.00134 -0.00091 -0.00187
O17 -0.01103 0.00199 -0.01585
O18 0.00028 0.00052 -0.00116
F1 0.00248 0.00171 -0.00384
F2 -0.00365 0.01699 -0.00982
F3 0.00085 -0.00122 -0.00155
F4 -0.00152 0.00085 0.00056
F5 0.00043 0.00769 -0.00081
F6 -0.00183 -0.00377 0.00444
Cd1 0.00195 0.00141 0.00228
Cd2 0.00119 0.00071 0.00882
Cd3 -0.00114 0.00247 0.00101
Cd4 0.01077 0.02814 0.00364
Cd5 -0.00972 0.01291 -0.00964
Pb1 0.00181 0.03036 -0.00726
Bi1 -0.00621 -0.00225 -0.00728
Bi2 0.00248 -0.01538 0.00598
Bi3 -0.00243 -0.00576 0.00369
Bi4 0.00295 0.00215 0.00459
Bi5 0.00065 0.00111 0.00182
Bi6 -0.01430 0.05103 0.00318

O11 moved by 0.00021 -0.01500 0.00003; energy -142766.802393
O1 0.00018 0.00147 0.00115
O2 -0.00101 -0.00320 0.00076
O3 0.00656 -0.01350 0.02398
O4 -0.00119 0.00135 -0.00015
O5 -0.00181 0.00350 0.00552
O6 0.00008 0.00215 0.00198
O7 -0.00254 -0.00282 0.00251
O8 -0.00206 -0.00472 -0.00056
O9 -0.00360 0.00161 0.00322
O10 -0.00031 -0.00052 0.00030
O11 -0.03290 0.13705 -0.02732
O12 0.00110 0.00025 -0.00229
O13 -0.00022 -0.00199 0.00102
O14 0.00247 0.02200 -0.00551
O15 -0.00084 -0.00412 -0.02648
O16 0.00055 0.00013 0.00093
O17 0.00887 0.00066 0.01292
O18 0.00022 -0.00005 -0.00039
F1 -0.00229 -0.00103 0.00815
F2 0.00596 -0.01667 0.01295
F3 0.00160 0.00037 -0.00019
F4 -0.00123 -0.00091 -0.00002
F5 -0.00133 -0.00895 0.00133
F6 0.00061 0.00448 -0.00101
Cd1 0.00089 -0.00053 -0.00169
Cd2 -0.00073 0.00067 -0.00370
Cd3 0.00082 -0.00306 0.00242
Cd4 -0.01388 -0.03691 -0.00268
Cd5 0.01127 -0.01408 0.00784
Pb1 -0.00172 -0.02756 0.00873
Bi1 0.00222 0.00022 0.00199
Bi2 0.00087 0.01121 -0.00025
Bi3 -0.00081 0.00061 -0.01171
Bi4 0.00287 0.00452 -0.00158
Bi5 0.00232 -0.00257 -0.00364
Bi6 0.01910 -0.04898 -0.00841

O11 moved by -0.00309 -0.00200 0.01454; energy -142766.802381
O1 -0.00037 -0.00088 0.00395
O2 -0.00279 -0.00130 0.00156
O3 0.01320 -0.03027 0.01854
O4 -0.00155 0.00111 0.00153
O5 -0.00236 -0.00274 0.01362
O6 0.00043 -0.00093 0.00042
O7 -0.00080 0.00000 0.00177
O8 0.00027 0.00176 0.00170
O9 -0.00369 0.00013 0.00695
O10 -0.00046 -0.00093 0.00069
O11 0.00302 0.03870 -0.13731
O12 -0.00052 0.00032 -0.00129
O13 -0.00310 -0.00184 0.00404
O14 -0.01380 0.00438 -0.01496
O15 0.00602 0.01677 0.01560
O16 0.00166 -0.00197 0.00722
O17 -0.00766 0.00112 -0.00849
O18 0.00028 0.00028 -0.00098
F1 -0.00156 -0.00256 0.00490
F2 0.00153 -0.00862 0.00203
F3 0.00183 0.00088 0.00197
F4 -0.00148 0.00027 0.00312
F5 -0.00127 0.00077 -0.00311
F6 0.00015 0.00358 0.00098
Cd1 0.00022 0.00048 -0.00600
Cd2 -0.00294 0.00080 -0.00327
Cd3 0.00236 -0.00222 -0.00677
Cd4 0.00070 -0.00398 0.01421
Cd5 0.01614 -0.00762 0.02020
Pb1 -0.01780 -0.00465 0.05802
Bi1 -0.00611 0.00090 -0.01276
Bi2 0.00862 0.00065 0.00384
Bi3 -0.00002 0.00325 -0.01356
Bi4 0.00298 0.00189 -0.00632
Bi5 0.00341 0.00017 -0.00957
Bi6 0.00554 -0.00761 0.03762

O11 moved by 0.00309 0.00200 -0.01454; energy -142766.802341
O1 0.00201 0.00000 -0.00472
O2 0.00244 0.00124 -0.00700
O3 -0.01209 0.03042 -0.01817
O4 -0.00140 -0.00106 -0.00538
O5 0.00174 0.00781 -0.01461
O6 0.00040 0.00002 0.00116
O7 -0.00191 -0.00016 -0.00369
O8 -0.00107 -0.00214 0.00053
O9 -0.00174 0.00093 -0.00518
O10 -0.00023 -0.00053 0.00042
O11 -0.00777 -0.03737 0.14369
O12 -0.00053 0.00115 -0.00066
O13 0.00185 -0.00029 -0.00171
O14 0.01249 -0.00374 0.01746
O15 -0.00823 -0.01390 -0.01652
O16 0.00021 0.00118 -0.00817
O17 0.00574 0.00158 0.00589
O18 0.00021 0.00019 -0.00056
F1 0.00173 0.00318 -0.00068
F2 0.00066 0.00927 0.00073
F3 0.00062 -0.00173 -0.00371
F4 -0.00126 -0.00031 -0.00259
F5 0.00036 -0.00221 0.00366
F6 -0.00144 -0.00277 0.00248
Cd1 0.00261 0.00040 0.00658
Cd2 0.00343 0.00059 0.00844
Cd3 -0.00266 0.00161 0.01010
Cd4 -0.00176 -0.00159 -0.01266
Cd5 -0.01385 0.00603 -0.02191
Pb1 0.02159 0.00766 -0.06248
Bi1 0.00220 -0.00297 0.00759
Bi2 -0.00539 -0.00481 0.00182
Bi3 -0.00323 -0.00832 0.00564
Bi4 0.00284 0.00478 0.00934
Bi5 -0.00048 -0.00161 0.00773
Bi6 0.00198 0.00754 -0.04277

O12 moved by 0.01500 0.00002 0.00001; energy -142766.799340
O1 0.00066 -0.00060 0.00018
O2 -0.00009 0.00010 -0.00178
O3 0.00149 0.00044 -0.00132
O4 -0.00139 0.00055 -0.00129
O5 -0.00054 0.00272 0.00029
O6 0.00050 -0.00040 0.00111
O7 -0.00188 -0.00013 0.00003
O8 0.52124 0.22211 -0.46907
O9 -0.00301 0.00097 0.00231
O10 -0.00028 -0.00024 0.00262
O11 -0.00161 -0.00091 -0.00020
O12 -0.54045 -0.21395 0.46519
O13 -0.00073 -0.00148 0.00178
O14 -0.00104 0.00030 0.00027
O15 -0.00061 0.00116 -0.00044
O16 0.00095 -0.00029 0.00098
O17 -0.00075 0.00213 -0.00191
O18 0.00038 0.00060 -0.00142
F1 0.00042 0.00032 0.00214
F2 0.00147 0.00096 0.00018
F3 0.00159 -0.00017 -0.00011
F4 0.00018 0.00008 -0.00160
F5 -0.00003 -0.00088 -0.00129
F6 0.00472 -0.00454 0.00410
Cd1 0.00149 0.00030 -0.00070
Cd2 0.00030 0.00014 0.00240
Cd3 -0.00094 -0.00115 0.00036
Cd4 0.00024 -0.00362 0.00275
Cd5 0.00061 0.00067 -0.00053
Pb1 0.00016 0.00140 0.00228
Bi1 -0.00177 -0.00026 -0.00352
Bi2 0.00142 -0.00364 0.00624
Bi3 -0.00050 -0.00375 -0.00782
Bi4 0.00252 0.00334 -0.00015
Bi5 0.00152 -0.00078 -0.00269
Bi6 0.01382 -0.00145 0.00067

O12 moved by -0.01500 -0.00002 -0.00001; energy -142766.799227
O1 0.00096 -0.00029 -0.00090
O2 -0.00032 -0.00019 -0.00364
O3 -0.00009 -0.00119 0.00221
O4 -0.00156 -0.00048 -0.00253
O5 -0.00010 0.00239 -0.00137
O6 0.00045 -0.00060 0.00030
O7 -0.00078 -0.00004 -0.00197
O8 -0.54819 -0.24245 0.51213
O9 -0.00243 0.00011 -0.00045
O10 -0.00042 -0.00125 -0.00148
O11 0.00149 0.00245 0.00092
O12 0.56534 0.23535 -0.50830
O13 -0.00054 -0.00067 0.00059
O14 -0.00060 0.00046 0.00192
O15 -0.00134 0.00218 -0.00022
O16 0.00093 -0.00049 -0.00184
O17 -0.00128 0.00050 -0.00091
O18 0.00012 -0.00010 -0.00016
F1 -0.00017 0.00036 0.00207
F2 0.00063 -0.00006 0.00270
F3 0.00087 -0.00068 -0.00157
F4 -0.00293 -0.00012 0.00220
F5 -0.00083 -0.00050 0.00174
F6 -0.00575 0.00515 -0.00068
Cd1 0.00135 0.00059 0.00122
Cd2 0.00014 0.00125 0.00268
Cd3 0.00065 0.00062 0.00296
Cd4 -0.00146 -0.00226 -0.00115
Cd5 0.00064 -0.00182 -0.00144
Pb1 0.00013 0.00151 -0.00096
Bi1 -0.00221 -0.00177 -0.00179
Bi2 0.00194 -0.00053 -0.00022
Bi3 -0.00270 -0.00146 -0.00026
Bi4 0.00329 0.00332 0.00306
Bi5 0.00144 -0.00067 0.00075
Bi6 -0.00658 0.00141 -0.00551

O12 moved by -0.00021 0.01500 -0.00003; energy -142766.802542
O1 0.00077 -0.00046 -0.00004
O2 -0.00042 -0.00018 -0.00272
O3 -0.00019 0.00016 0.00118
O4 -0.00145 0.00020 -0.00161
O5 -0.00055 0.00236 -0.00022
O6 0.00042 -0.00044 0.00101
O7 -0.00104 -0.00006 -0.00104
O8 0.22559 0.10510 -0.20962
O9 -0.00275 0.00058 0.00139
O10 -0.00042 -0.00075 0.00235
O11 -0.00126 0.00123 -0.00026
O12 -0.21769 -0.12285 0.20688
O13 -0.00069 -0.00117 0.00148
O14 -0.00069 0.00001 0.00058
O15 -0.00081 0.00176 0.00001
O16 0.00089 -0.00035 0.00014
O17 -0.00190 0.00162 -0.00095
O18 0.00048 0.00063 -0.00084
F1 0.00025 0.00017 0.00191
F2 -0.00345 0.01054 0.00170
F3 0.00141 -0.00039 -0.00050
F4 -0.00079 -0.00009 0.00006
F5 0.00020 0.00002 -0.00078
F6 -0.00078 0.00175 -0.00038
Cd1 0.00144 0.00048 -0.00021
Cd2 0.00025 0.00070 0.00220
Cd3 -0.00062 -0.00032 0.00112
Cd4 -0.00061 -0.00311 0.00125
Cd5 0.00062 0.00218 -0.00031
Pb1 0.00052 0.00117 0.00091
Bi1 -0.00200 -0.00093 -0.00320
Bi2 0.00143 -0.00203 0.00176
Bi3 -0.00168 -0.00284 -0.00422
Bi4 0.00267 0.00328 0.00077
Bi5 0.00150 -0.00075 -0.00179
Bi6 0.00140 0.00280 0.00208

O12 moved by 0.00021 -0.01500 0.00003; energy -142766.802560
O1 0.00086 -0.00043 -0.00072
O2 0.00004 0.00012 -0.00268
O3 0.00164 -0.00094 -0.00025
O4 -0.00150 -0.00013 -0.00225
O5 -0.00009 0.00278 -0.00089
O6 0.00053 -0.00057 0.00035
O7 -0.00167 -0.00009 -0.00087
O8 -0.22723 -0.09791 0.21243
O9 -0.00268 0.00050 0.00040
O10 -0.00025 -0.00072 -0.00117
O11 0.00114 0.00019 0.00096
O12 0.21728 0.11645 -0.20961
O13 -0.00056 -0.00097 0.00086
O14 -0.00101 0.00067 0.00160
O15 -0.00115 0.00154 -0.00071
O16 0.00099 -0.00043 -0.00107
O17 -0.00021 0.00106 -0.00188
O18 0.00001 -0.00015 -0.00072
F1 -0.00001 0.00049 0.00232
F2 0.00549 -0.00940 0.00112
F3 0.00104 -0.00046 -0.00122
F4 -0.00194 0.00004 0.00049
F5 -0.00113 -0.00132 0.00125
F6 -0.00025 -0.00114 0.00396
Cd1 0.00139 0.00040 0.00079
Cd2 0.00020 0.00067 0.00294
Cd3 0.00028 -0.00026 0.00226
Cd4 -0.00064 -0.00267 0.00025
Cd5 0.00066 -0.00334 -0.00178
Pb1 -0.00027 0.00177 0.00047
Bi1 -0.00197 -0.00109 -0.00205
Bi2 0.00193 -0.00225 0.00400
Bi3 -0.00157 -0.00234 -0.00373
Bi4 0.00315 0.00339 0.00221
Bi5 0.00146 -0.00071 -0.00004
Bi6 0.00613 -0.00268 -0.00692

O12 moved by -0.00309 -0.00200 0.01454; energy -142766.797931
O1 0.00094 -0.00035 -0.00108
O2 0.00020 0.00004 -0.00277
O3 0.00108 -0.00146 0.00130
O4 -0.00154 -0.00042 -0.00256
O5 -0.00003 0.00237 -0.00131
O6 0.00053 -0.00063 0.00005
O7 -0.00192 -0.00029 -0.00077
O8 -0.63969 -0.28055 0.57997
O9 -0.00245 0.00008 -0.00050
O10 -0.00062 0.00025 0.00124
O11 0.00303 0.00236 0.00092
O12 0.64490 0.28381 -0.58784
O13 -0.00048 -0.00074 0.00052
O14 -0.00098 -0.00021 0.00184
O15 -0.00138 0.00190 -0.00052
O16 0.00095 -0.00051 -0.00192
O17 -0.00208 0.00060 -0.00005
O18 0.00053 -0.00033 0.00089
F1 -0.00020 0.00030 0.00226
F2 0.00177 -0.00413 0.00179
F3 0.00082 -0.00060 -0.00160
F4 -0.00323 0.00006 0.00258
F5 -0.00052 -0.00022 0.00166
F6 -0.00336 0.00138 0.00228
Cd1 0.00130 0.00051 0.00128
Cd2 0.00031 0.00106 0.00294
Cd3 0.00102 0.00050 0.00288
Cd4 -0.00156 -0.00257 -0.00119
Cd5 0.00049 -0.00266 -0.00188
Pb1 -0.00025 0.00134 -0.00084
Bi1 -0.00206 -0.00143 -0.00155
Bi2 0.00303 -0.00235 0.00505
Bi3 -0.00283 -0.00124 -0.00066
Bi4 0.00330 0.00341 0.00288
Bi5 0.00146 -0.00074 0.00100
Bi6 -0.00045 0.00147 -0.00624

O12 moved by 0.00309 0.00200 -0.01454; energy -142766.798211
O1 0.00067 -0.00055 0.00039
O2 -0.00063 -0.00012 -0.00260
O3 0.00038 0.00078 -0.00048
O4 -0.00140 0.00054 -0.00123
O5 -0.00061 0.00274 0.00029
O6 0.00043 -0.00037 0.00134
O7 -0.00075 0.00015 -0.00113
O8 0.58068 0.25526 -0.54203
O9 -0.00301 0.00102 0.00244
O10 -0.00009 -0.00167 -0.00004
O11 -0.00315 -0.00092 -0.00032
O12 -0.58766 -0.25771 0.54950
O13 -0.00079 -0.00145 0.00186
O14 -0.00075 0.00088 0.00027
O15 -0.00055 0.00136 -0.00019
O16 0.00094 -0.00027 0.00113
O17 -0.00005 0.00215 -0.00297
O18 -0.00002 0.00079 -0.00244
F1 0.00047 0.00039 0.00199
F2 0.00035 0.00496 0.00106
F3 0.00165 -0.00022 -0.00004
F4 0.00048 -0.00010 -0.00188
F5 -0.00042 -0.00115 -0.00135
F6 0.00229 -0.00080 0.00116
Cd1 0.00153 0.00037 -0.00081
Cd2 0.00012 0.00027 0.00217
Cd3 -0.00131 -0.00100 0.00033
Cd4 0.00032 -0.00331 0.00288
Cd5 0.00077 0.00152 -0.00012
Pb1 0.00057 0.00155 0.00233
Bi1 -0.00191 -0.00053 -0.00378
Bi2 0.00037 -0.00196 0.00095
Bi3 -0.00040 -0.00403 -0.00762
Bi4 0.00251 0.00325 -0.00012
Bi5 0.00153 -0.00071 -0.00301
Bi6 0.00756 -0.00105 0.00217

O13 moved by 0.01500 0.00002 0.00001; energy -142766.802315
O1 0.00363 -0.01620 -0.00114
O2 -0.00556 0.00677 -0.00233
O3 0.00189 -0.00124 -0.00064
O4 0.00390 -0.01386 0.00172
O5 -0.00067 0.00375 -0.00358
O6 0.02301 -0.00708 0.01290
O7 0.00704 0.00972 0.00569
O8 -0.00030 -0.00014 0.00100
O9 -0.00437 0.00067 0.00067
O10 -0.00014 -0.00101 0.00025
O11 0.00011 0.00035 -0.00222
O12 -0.00066 0.00067 -0.00081
O13 -0.14745 -0.00334 0.05694
O14 -0.00154 0.00000 -0.00019
O15 -0.01342 -0.00034 -0.00757
O16 0.02699 0.00954 -0.01196
O17 -0.00219 0.00158 -0.00139
O18 0.00090 0.00084 0.00054
F1 -0.00086 0.00102 -0.00022
F2 0.00122 0.00056 -0.00095
F3 -0.00380 -0.00236 -0.00249
F4 -0.00141 0.00033 -0.00132
F5 -0.00030 -0.00031 -0.00019
F6 -0.00088 0.00079 -0.00026
Cd1 -0.00189 -0.00053 -0.00128
Cd2 -0.00231 0.00099 0.00016
Cd3 0.00039 -0.00026 0.00434
Cd4 -0.00117 -0.00348 0.00470
Cd5 0.00067 -0.00117 0.00215
Pb1 0.00433 0.00478 0.00123
Bi1 0.03983 -0.00406 -0.03784
Bi2 0.00281 -0.00209 0.00215
Bi3 0.00046 -0.00320 0.00584
Bi4 0.03023 -0.01963 -0.01116
Bi5 0.03861 0.03790 -0.01202
Bi6 0.00297 0.00011 -0.00061

O13 moved by -0.01500 -0.00002 -0.00001; energy -142766.802322
O1 -0.00194 0.01545 0.00044
O2 0.00530 -0.00681 -0.00302
O3 -0.00046 0.00048 0.00159
O4 -0.00685 0.01422 -0.00559
O5 -0.00001 0.00141 0.00247
O6 -0.02207 0.00619 -0.01152
O7 -0.00966 -0.00998 -0.00783
O8 -0.00046 -0.00020 0.00120
O9 -0.00110 0.00029 0.00116
O10 -0.00055 -0.00044 0.00085
O11 -0.00018 0.00116 0.00294
O12 -0.00047 0.00079 -0.00107
O13 0.14873 -0.00027 -0.05777
O14 -0.00013 0.00074 0.00241
O15 0.01169 0.00368 0.00692
O16 -0.02460 -0.00991 0.01060
O17 0.00008 0.00109 -0.00143
O18 -0.00041 -0.00040 -0.00210
F1 0.00110 -0.00036 0.00448
F2 0.00098 0.00012 0.00382
F3 0.00622 0.00145 0.00071
F4 -0.00131 -0.00040 0.00191
F5 -0.00063 -0.00104 0.00068
F6 -0.00030 -0.00003 0.00374
Cd1 0.00471 0.00136 0.00186
Cd2 0.00277 0.00041 0.00500
Cd3 -0.00072 -0.00034 -0.00096
Cd4 -0.00008 -0.00232 -0.00324
Cd5 0.00057 -0.00003 -0.00428
Pb1 -0.00412 -0.00192 0.00019
Bi1 -0.04763 0.00238 0.03596
Bi2 0.00051 -0.00210 0.00363
Bi3 -0.00362 -0.00192 -0.01381
Bi4 -0.02435 0.02480 0.01430
Bi5 -0.03536 -0.03741 0.01016
Bi6 0.00439 -0.00007 -0.00430

O13 moved by -0.00021 0.01500 -0.00003; energy -142766.801608
O1 -0.02470 0.03569 0.01686
O2 0.00293 0.02033 -0.02158
O3 0.00262 0.00420 0.00087
O4 -0.00518 0.04087 -0.00434
O5 0.00062 0.00377 -0.00174
O6 0.01054 0.00088 0.00829
O7 -0.00871 -0.00697 -0.01420
O8 0.00002 0.00001 0.00084
O9 0.00146 0.01095 -0.01116
O10 -0.00028 -0.00215 0.00127
O11 -0.00035 0.00166 -0.00038
O12 -0.00097 0.00062 -0.00067
O13 -0.00357 -0.24257 -0.00602
O14 -0.00045 0.00113 0.00199
O15 -0.00281 -0.00016 -0.00008
O16 0.00948 0.00139 -0.00614
O17 -0.00215 0.00526 -0.00176
O18 0.00128 0.00200 -0.00034
F1 -0.00038 0.00024 0.00004
F2 0.00152 0.00014 -0.00017
F3 0.00506 0.00577 0.00289
F4 -0.00074 -0.00238 0.00551
F5 -0.00205 -0.00103 -0.00153
F6 -0.00048 0.00143 0.00145
Cd1 0.00562 -0.00902 0.00247
Cd2 0.00297 -0.01202 0.00244
Cd3 -0.00121 -0.00773 -0.00068
Cd4 -0.00060 -0.00173 0.00169
Cd5 0.00094 -0.00115 0.00005
Pb1 0.00261 -0.00124 -0.00572
Bi1 -0.00390 0.03308 -0.00269
Bi2 0.00467 -0.00529 0.01334
Bi3 -0.00359 0.00402 0.00491
Bi4 -0.02171 0.03703 0.01527
Bi5 0.02798 0.08482 0.00085
Bi6 0.00361 -0.00183 -0.00172

O13 moved by 0.00021 -0.01500 0.00003; energy -142766.801662
O1 0.02554 -0.03531 -0.01702
O2 -0.00330 -0.02095 0.01672
O3 -0.00115 -0.00503 0.00016
O4 0.00208 -0.04111 0.00051
O5 -0.00126 0.00135 0.00062
O6 -0.00917 -0.00229 -0.00670
O7 0.00617 0.00712 0.01246
O8 -0.00077 -0.00035 0.00135
O9 -0.00686 -0.00977 0.01260
O10 -0.00040 0.00073 -0.00019
O11 0.00030 -0.00019 0.00105
O12 -0.00016 0.00084 -0.00120
O13 -0.00502 0.23591 0.00814
O14 -0.00125 -0.00043 0.00018
O15 0.00068 0.00339 -0.00082
O16 -0.00747 -0.00242 0.00515
O17 0.00003 -0.00263 -0.00106
O18 -0.00079 -0.00156 -0.00117
F1 0.00062 0.00041 0.00417
F2 0.00068 0.00055 0.00300
F3 -0.00254 -0.00660 -0.00463
F4 -0.00202 0.00235 -0.00496
F5 0.00115 -0.00031 0.00203
F6 -0.00071 -0.00067 0.00197
Cd1 -0.00273 0.00993 -0.00184
Cd2 -0.00241 0.01334 0.00258
Cd3 0.00087 0.00711 0.00416
Cd4 -0.00066 -0.00410 -0.00011
Cd5 0.00031 -0.00006 -0.00210
Pb1 -0.00238 0.00426 0.00713
Bi1 -0.00008 -0.03507 -0.00263
Bi2 -0.00140 0.00107 -0.00767
Bi3 0.00031 -0.00906 -0.01285
Bi4 0.03036 -0.03513 -0.01287
Bi5 -0.02026 -0.07717 -0.00288
Bi6 0.00376 0.00190 -0.00319

O13 moved by -0.00309 -0.00200 0.01454; energy -142766.802634
O1 -0.00079 0.00620 -0.00997
O2 0.00147 -0.01629 -0.00145
O3 -0.00093 -0.00031 0.00252
O4 -0.00339 0.00410 -0.00697
O5 -0.00178 0.00071 0.00246
O6 -0.01083 0.01549 -0.00190
O7 -0.00545 -0.01205 -0.00818
O8 -0.00096 -0.00044 0.00164
O9 -0.00556 -0.01363 0.00806
O10 -0.00026 0.00030 -0.00026
O11 0.00035 0.00088 0.00396
O12 0.00008 0.00107 -0.00150
O13 0.08775 0.02446 -0.08922
O14 -0.00032 0.00043 0.00419
O15 -0.00140 0.00242 0.00748
O16 -0.01735 -0.00925 -0.00087
O17 0.00023 0.00163 0.00045
O18 0.00089 -0.00051 0.00136
F1 0.00103 -0.00058 0.00616
F2 0.00111 -0.00021 0.00558
F3 0.00149 -0.00174 -0.00347
F4 -0.00186 0.00202 -0.00092
F5 -0.00037 -0.00088 0.00132
F6 -0.00019 -0.00029 0.00541
Cd1 0.00029 0.00593 0.00394
Cd2 0.00137 0.00200 0.00562
Cd3 0.00004 0.00200 -0.00041
Cd4 -0.00003 -0.00198 -0.00540
Cd5 0.00038 0.00062 -0.00652
Pb1 -0.00037 -0.00257 -0.00556
Bi1 -0.04348 0.00065 0.05127
Bi2 -0.00005 -0.00032 -0.00107
Bi3 0.00232 -0.00066 -0.01817
Bi4 0.00035 0.00100 0.02626
Bi5 -0.00780 -0.01047 0.03152
Bi6 0.00410 0.00035 -0.00727

O13 moved by 0.00309 0.00200 -0.01454; energy -142766.802608
O1 0.00237 -0.00708 0.00913
O2 -0.00188 0.01583 -0.00385
O3 0.00236 -0.00044 -0.00158
O4 0.00037 -0.00377 0.00311
O5 0.00115 0.00445 -0.00355
O6 0.01178 -0.01639 0.00324
O7 0.00284 0.01186 0.00612
O8 0.00021 0.00010 0.00056
O9 0.00014 0.01500 -0.00647
O10 -0.00045 -0.00178 0.00137
O11 -0.00041 0.00066 -0.00324
O12 -0.00121 0.00039 -0.00038
O13 -0.08501 -0.02749 0.08901
O14 -0.00138 0.00030 -0.00200
O15 -0.00069 0.00090 -0.00798
O16 0.01961 0.00863 -0.00010
O17 -0.00232 0.00105 -0.00328
O18 -0.00041 0.00099 -0.00294
F1 -0.00078 0.00123 -0.00192
F2 0.00110 0.00090 -0.00272
F3 0.00099 0.00093 0.00177
F4 -0.00085 -0.00215 0.00147
F5 -0.00058 -0.00049 -0.00084
F6 -0.00100 0.00106 -0.00197
Cd1 0.00256 -0.00508 -0.00340
Cd2 -0.00090 -0.00062 -0.00046
Cd3 -0.00037 -0.00263 0.00379
Cd4 -0.00119 -0.00381 0.00687
Cd5 0.00086 -0.00183 0.00442
Pb1 0.00054 0.00541 0.00696
Bi1 0.03592 -0.00221 -0.05436
Bi2 0.00334 -0.00385 0.00684
Bi3 -0.00566 -0.00451 0.01029
Bi4 0.00511 0.00598 -0.02312
Bi5 0.01062 0.00881 -0.03308
Bi6 0.00327 -0.00031 0.00238

O14 moved by 0.01500 0.00002 0.00001; energy -142766.802185
O1 0.00135 -0.00085 -0.00018
O2 -0.00020 0.00043 -0.00415
O3 0.00537 -0.00100 -0.00568
O4 -0.00148 -0.00049 -0.00131
O5 -0.00078 0.00269 0.00052
O6 -0.00008 -0.00055 0.00547
O7 -0.00059 -0.00062 -0.00197
O8 0.00036 0.00015 0.00204
O9 -0.00261 0.00054 0.00200
O10 -0.00036 -0.00082 0.00068
O11 0.06798 -0.00149 0.00119
O12 -0.00078 0.00089 -0.00108
O13 -0.00133 -0.00068 0.00161
O14 -0.16473 0.01393 -0.04377
O15 0.00745 0.00237 -0.00424
O16 0.00117 -0.00037 0.00121
O17 -0.00558 -0.00758 0.00234
O18 0.00026 0.00029 -0.00089
F1 -0.00337 -0.00030 0.00870
F2 0.00431 0.00332 0.00131
F3 0.00123 -0.00052 -0.00067
F4 -0.00143 -0.00007 0.00086
F5 -0.00401 -0.00147 -0.00376
F6 -0.00433 -0.00185 0.00316
Cd1 0.00165 0.00066 -0.00019
Cd2 0.00194 0.00077 0.00386
Cd3 -0.00051 0.00018 0.00089
Cd4 0.01963 -0.02932 0.00464
Cd5 0.01434 0.00360 -0.01371
Pb1 0.04381 -0.00680 0.03740
Bi1 -0.00053 -0.00124 -0.00097
Bi2 -0.00099 -0.00111 0.00623
Bi3 -0.00323 -0.00296 -0.00645
Bi4 0.00260 0.00284 0.00154
Bi5 -0.00034 -0.00001 -0.00469
Bi6 0.02391 0.02752 0.00818

O14 moved by -0.01500 -0.00002 -0.00001; energy -142766.802202
O1 0.00028 -0.00003 -0.00061
O2 -0.00017 -0.00050 -0.00128
O3 -0.00387 0.00031 0.00667
O4 -0.00146 0.00055 -0.00256
O5 0.00015 0.00244 -0.00163
O6 0.00111 -0.00048 -0.00413
O7 -0.00212 0.00044 0.00005
O8 -0.00114 -0.00050 0.00015
O9 -0.00281 0.00053 -0.00024
O10 -0.00033 -0.00064 0.00044
O11 -0.06822 0.00333 0.00001
O12 -0.00034 0.00058 -0.00080
O13 0.00009 -0.00146 0.00070
O14 0.16471 -0.01409 0.04767
O15 -0.00950 0.00083 0.00334
O16 0.00070 -0.00041 -0.00220
O17 0.00367 0.01011 -0.00510
O18 0.00024 0.00018 -0.00065
F1 0.00348 0.00100 -0.00449
F2 -0.00213 -0.00267 0.00155
F3 0.00122 -0.00033 -0.00107
F4 -0.00132 0.00001 -0.00033
F5 0.00310 0.00017 0.00426
F6 0.00307 0.00254 0.00021
Cd1 0.00118 0.00022 0.00080
Cd2 -0.00148 0.00060 0.00128
Cd3 0.00021 -0.00078 0.00254
Cd4 -0.01928 0.02171 -0.00279
Cd5 -0.01354 -0.00496 0.01241
Pb1 -0.04730 0.01088 -0.03944
Bi1 -0.00340 -0.00078 -0.00419
Bi2 0.00427 -0.00303 -0.00052
Bi3 0.00001 -0.00216 -0.00147
Bi4 0.00322 0.00384 0.00150
Bi5 0.00330 -0.00145 0.00292
Bi6 -0.01555 -0.02595 -0.01291

O14 moved by -0.00021 0.01500 -0.00003; energy -142766.802285
O1 0.00145 -0.00166 -0.00199
O2 -0.00006 0.00170 -0.00433
O3 0.00821 -0.00582 -0.01030
O4 -0.00194 -0.00151 -0.00299
O5 -0.00021 0.00130 -0.00106
O6 0.00151 -0.00380 0.00337
O7 0.00007 0.00373 -0.00453
O8 0.00111 -0.00017 0.00250
O9 -0.00240 -0.00029 -0.00100
O10 -0.00044 -0.00088 0.00074
O11 0.00131 -0.02091 0.00202
O12 -0.00063 0.00041 -0.00157
O13 -0.00098 -0.00029 0.00124
O14 0.01298 -0.15328 0.02375
O15 -0.00244 0.00172 0.00764
O16 0.00086 -0.00085 -0.00153
O17 -0.00965 0.02900 -0.01772
O18 0.00030 0.00045 -0.00106
F1 -0.00491 0.00458 -0.01035
F2 0.00380 0.00378 -0.00014
F3 0.00094 -0.00093 -0.00122
F4 -0.00127 0.00081 0.00067
F5 -0.00075 0.01960 0.00125
F6 -0.00193 -0.00351 0.00600
Cd1 0.00162 0.00127 0.00131
Cd2 -0.00053 0.00053 0.00761
Cd3 -0.00093 0.00180 0.00102
Cd4 -0.01693 0.02010 -0.00288
Cd5 -0.00014 0.00940 0.00027
Pb1 -0.02198 0.03591 -0.01705
Bi1 -0.00271 -0.00259 -0.00730
Bi2 0.00374 -0.01846 0.00307
Bi3 0.00054 -0.00492 0.00215
Bi4 0.00329 0.00243 0.00387
Bi5 0.00002 0.00083 0.00014
Bi6 0.02915 0.08064 0.01849

O14 moved by 0.00021 -0.01500 0.00003; energy -142766.802292
O1 0.00020 0.00078 0.00122
O2 -0.00033 -0.00176 -0.00114
O3 -0.00675 0.00496 0.01116
O4 -0.00101 0.00154 -0.00088
O5 -0.00044 0.00386 -0.00004
O6 -0.00052 0.00280 -0.00188
O7 -0.00274 -0.00385 0.00255
O8 -0.00186 -0.00017 -0.00029
O9 -0.00303 0.00136 0.00279
O10 -0.00025 -0.00058 0.00038
O11 -0.00107 0.02219 -0.00137
O12 -0.00048 0.00106 -0.00032
O13 -0.00027 -0.00182 0.00109
O14 -0.02010 0.15028 -0.02213
O15 0.00047 0.00165 -0.00838
O16 0.00102 0.00007 0.00060
O17 0.00737 -0.02575 0.01436
O18 0.00019 0.00002 -0.00048
F1 0.00516 -0.00389 0.01473
F2 -0.00164 -0.00306 0.00299
F3 0.00150 0.00007 -0.00052
F4 -0.00148 -0.00086 -0.00014
F5 -0.00020 -0.02109 -0.00078
F6 0.00070 0.00420 -0.00255
Cd1 0.00121 -0.00038 -0.00072
Cd2 0.00096 0.00089 -0.00245
Cd3 0.00061 -0.00239 0.00241
Cd4 0.01762 -0.02737 0.00477
Cd5 0.00149 -0.01064 -0.00243
Pb1 0.02215 -0.03323 0.01823
Bi1 -0.00127 0.00050 0.00206
Bi2 -0.00033 0.01429 0.00271
Bi3 -0.00381 -0.00021 -0.01014
Bi4 0.00254 0.00423 -0.00081
Bi5 0.00291 -0.00227 -0.00201
Bi6 -0.01845 -0.07536 -0.02244

O14 moved by -0.00309 -0.00200 0.01454; energy -142766.802593
O1 0.00146 -0.00142 0.00205
O2 -0.00057 0.00028 -0.00181
O3 0.00204 -0.00302 -0.00758
O4 -0.00169 -0.00066 0.00155
O5 -0.00029 0.00183 0.00166
O6 0.00393 -0.00103 0.01697
O7 -0.00108 -0.00094 0.00131
O8 0.00039 0.00000 0.00009
O9 -0.00318 0.00049 0.00655
O10 -0.00036 -0.00090 0.00070
O11 -0.01558 0.01054 -0.01566
O12 -0.00131 0.00024 -0.00028
O13 -0.00171 -0.00040 0.00400
O14 -0.01097 0.03910 -0.11370
O15 -0.00227 0.00197 -0.00187
O16 0.00116 0.00000 0.00734
O17 0.00505 -0.02325 0.00348
O18 0.00028 0.00025 -0.00093
F1 0.01122 -0.00992 0.01400
F2 -0.00293 -0.00404 0.00167
F3 0.00160 0.00035 0.00163
F4 -0.00110 0.00033 0.00275
F5 -0.00191 -0.00166 -0.00340
F6 0.00826 0.01168 0.01324
Cd1 0.00167 0.00067 -0.00443
Cd2 0.00234 0.00210 0.00035
Cd3 -0.00225 -0.00041 -0.00468
Cd4 -0.00030 -0.00280 0.01099
Cd5 -0.01289 -0.00670 0.02898
Pb1 0.02242 -0.00807 0.04239
Bi1 0.00089 -0.00336 -0.00778
Bi2 -0.00176 0.00326 0.00472
Bi3 -0.00434 0.00008 -0.01629
Bi4 0.00224 0.00206 -0.00383
Bi5 -0.00147 0.00112 -0.01403
Bi6 0.00307 -0.00775 0.02994

O14 moved by 0.00309 0.00200 -0.01454; energy -142766.802573
O1 0.00015 0.00054 -0.00279
O2 0.00019 -0.00036 -0.00359
O3 -0.00057 0.00231 0.00862
O4 -0.00125 0.00075 -0.00541
O5 -0.00030 0.00332 -0.00287
O6 -0.00306 0.00003 -0.01592
O7 -0.00162 0.00077 -0.00321
O8 -0.00117 -0.00034 0.00209
O9 -0.00224 0.00057 -0.00475
O10 -0.00033 -0.00056 0.00041
O11 0.01529 -0.00897 0.01616
O12 0.00018 0.00122 -0.00159
O13 0.00043 -0.00176 -0.00168
O14 0.01328 -0.03835 0.11358
O15 0.00030 0.00132 0.00122
O16 0.00073 -0.00079 -0.00830
O17 -0.00725 0.02632 -0.00633
O18 0.00022 0.00021 -0.00061
F1 -0.01076 0.01037 -0.00957
F2 0.00506 0.00466 0.00116
F3 0.00085 -0.00120 -0.00335
F4 -0.00164 -0.00038 -0.00221
F5 0.00102 0.00026 0.00392
F6 -0.00927 -0.01064 -0.00950
Cd1 0.00116 0.00021 0.00502
Cd2 -0.00191 -0.00074 0.00475
Cd3 0.00189 -0.00019 0.00807
Cd4 -0.00124 -0.00273 -0.00952
Cd5 0.01219 0.00482 -0.02807
Pb1 -0.02362 0.01119 -0.04153
Bi1 -0.00490 0.00137 0.00254
Bi2 0.00511 -0.00741 0.00095
Bi3 0.00106 -0.00518 0.00830
Bi4 0.00358 0.00461 0.00682
Bi5 0.00447 -0.00259 0.01224
Bi6 0.00401 0.00742 -0.03496

O15 moved by 0.01500 0.00002 0.00001; energy -142766.802666
O1 -0.00342 -0.00419 -0.00122
O2 -0.00224 0.00164 -0.00622
O3 -0.00238 0.00067 -0.00092
O4 -0.00186 0.00157 -0.00424
O5 -0.00066 0.00120 0.00167
O6 0.01934 0.00309 -0.02361
O7 0.00367 0.00352 -0.00713
O8 -0.00069 -0.00035 0.00140
O9 -0.00190 -0.00048 0.00263
O10 -0.00034 -0.00085 0.00060
O11 -0.00718 0.00050 0.00617
O12 -0.00020 0.00090 -0.00127
O13 -0.01315 -0.00301 -0.00213
O14 0.00768 -0.00091 0.00147
O15 -0.10063 -0.05499 -0.03394
O16 0.00717 -0.00642 0.00825
O17 0.00154 -0.00536 -0.00247
O18 0.00028 0.00025 -0.00097
F1 0.00113 -0.00079 0.00364
F2 -0.00029 -0.00029 0.00265
F3 0.00135 -0.00032 -0.00057
F4 -0.00139 0.00034 0.00088
F5 0.00403 0.00738 -0.00123
F6 -0.00059 0.00004 0.00348
Cd1 0.00135 0.00220 -0.00022
Cd2 -0.00053 -0.00104 0.00515
Cd3 -0.00022 0.00019 -0.00001
Cd4 0.01208 0.00344 -0.01316
Cd5 -0.00030 0.00073 -0.00444
Pb1 0.02873 0.03593 0.01067
Bi1 0.04390 0.01438 0.04181
Bi2 -0.00480 0.00423 0.00904
Bi3 -0.00231 -0.00210 -0.00924
Bi4 0.00164 0.00029 0.00264
Bi5 0.00486 0.00197 0.01238
Bi6 0.00639 -0.00335 -0.00142

O15 moved by -0.01500 -0.00002 -0.00001; energy -142766.802696
O1 0.00508 0.00330 0.00051
O2 0.00186 -0.00166 0.00082
O3 0.00379 -0.00145 0.00187
O4 -0.00108 -0.00148 0.00036
O5 0.00001 0.00394 -0.00277
O6 -0.01806 -0.00405 0.02453
O7 -0.00631 -0.00362 0.00512
O8 -0.00007 0.00000 0.00080
O9 -0.00353 0.00154 -0.00085
O10 -0.00035 -0.00062 0.00051
O11 0.00704 0.00090 -0.00552
O12 -0.00093 0.00056 -0.00061
O13 0.01197 0.00086 0.00446
O14 -0.00927 0.00175 0.00089
O15 0.09860 0.05644 0.03439
O16 -0.00527 0.00561 -0.00922
O17 -0.00371 0.00799 -0.00030
O18 0.00021 0.00022 -0.00057
F1 -0.00088 0.00144 0.00060
F2 0.00247 0.00098 0.00019
F3 0.00110 -0.00054 -0.00117
F4 -0.00135 -0.00039 -0.00034
F5 -0.00500 -0.00880 0.00175
F6 -0.00059 0.00072 -0.00002
Cd1 0.00148 -0.00131 0.00081
Cd2 0.00096 0.00241 -0.00002
Cd3 -0.00010 -0.00078 0.00343
Cd4 -0.01352 -0.00936 0.01544
Cd5 0.00158 -0.00194 0.00232
Pb1 -0.02748 -0.03074 -0.00877
Bi1 -0.04916 -0.01677 -0.04925
Bi2 0.00826 -0.00840 -0.00330
Bi3 -0.00094 -0.00301 0.00127
Bi4 0.00422 0.00636 0.00037
Bi5 -0.00183 -0.00340 -0.01412
Bi6 0.00089 0.00337 -0.00349

O15 moved by -0.00021 0.01500 -0.00003; energy -142766.802629
O1 -0.00311 -0.00075 -0.00940
O2 -0.00087 0.00614 0.00355
O3 0.00027 0.01496 0.00130
O4 -0.00180 0.00238 -0.00243
O5 -0.00068 0.00129 0.00110
O6 0.01284 -0.00363 -0.01595
O7 -0.00425 -0.00127 0.00302
O8 0.00014 -0.00006 0.00076
O9 -0.00167 -0.00046 0.00101
O10 -0.00033 -0.00081 0.00057
O11 -0.00331 0.00645 0.01628
O12 -0.00107 0.00084 -0.00076
O13 -0.00253 -0.00286 0.00133
O14 -0.00015 0.00037 0.00162
O15 -0.05724 -0.11000 -0.02334
O16 0.00399 -0.00356 0.00352
O17 -0.01004 0.01451 -0.00401
O18 0.00026 0.00025 -0.00086
F1 0.00063 -0.00077 0.00271
F2 0.00000 -0.00117 -0.00055
F3 0.00194 0.00087 0.00024
F4 -0.00136 0.00024 0.00123
F5 0.00217 0.00549 -0.00294
F6 -0.00037 0.00048 0.00322
Cd1 0.00176 0.00062 0.00090
Cd2 0.00132 -0.00468 0.00388
Cd3 -0.00012 -0.00064 0.00000
Cd4 0.00154 0.00709 0.00173
Cd5 -0.00128 0.00276 -0.00373
Pb1 0.03466 0.06943 0.01832
Bi1 0.00323 0.02519 -0.00038
Bi2 0.00874 -0.02104 -0.00017
Bi3 -0.00205 -0.00107 -0.00529
Bi4 0.00407 0.00237 -0.00414
Bi5 0.00150 0.00071 0.00813
Bi6 0.01323 -0.00961 -0.00036

O15 moved by 0.00021 -0.01500 0.00003; energy -142766.802601
O1 0.00476 -0.00008 0.00844
O2 0.00055 -0.00633 -0.00917
O3 0.00105 -0.01543 -0.00027
O4 -0.00115 -0.00233 -0.00145
O5 0.00003 0.00383 -0.00216
O6 -0.01169 0.00243 0.01704
O7 0.00166 0.00123 -0.00516
O8 -0.00092 -0.00029 0.00146
O9 -0.00374 0.00150 0.00079
O10 -0.00036 -0.00065 0.00055
O11 0.00318 -0.00502 -0.01528
O12 -0.00003 0.00063 -0.00114
O13 0.00110 0.00069 0.00104
O14 -0.00147 0.00028 0.00061
O15 0.05097 0.10874 0.02086
O16 -0.00204 0.00268 -0.00435
O17 0.00797 -0.01226 0.00124
O18 0.00023 0.00022 -0.00068
F1 -0.00038 0.00142 0.00155
F2 0.00219 0.00186 0.00340
F3 0.00051 -0.00172 -0.00199
F4 -0.00139 -0.00029 -0.00069
F5 -0.00310 -0.00679 0.00351
F6 -0.00082 0.00027 0.00026
Cd1 0.00108 0.00030 -0.00031
Cd2 -0.00083 0.00606 0.00133
Cd3 -0.00021 0.00005 0.00339
Cd4 -0.00270 -0.01283 -0.00037
Cd5 0.00252 -0.00394 0.00161
Pb1 -0.03052 -0.06177 -0.01565
Bi1 -0.00686 -0.02710 -0.00427
Bi2 -0.00562 0.01686 0.00603
Bi3 -0.00122 -0.00403 -0.00275
Bi4 0.00173 0.00418 0.00723
Bi5 0.00142 -0.00203 -0.00988
Bi6 -0.00582 0.00972 -0.00468

O15 moved by -0.00309 -0.00200 0.01454; energy -142766.802247
O1 0.00165 -0.00687 0.00686
O2 -0.00183 0.00450 -0.00938
O3 0.00145 0.00148 -0.00689
O4 -0.00181 -0.00085 -0.00105
O5 -0.00128 0.00112 0.00569
O6 -0.00432 -0.00962 -0.00668
O7 0.00560 0.00902 -0.01298
O8 -0.00017 -0.00005 0.00104
O9 -0.00348 0.00023 0.00748
O10 -0.00040 -0.00092 0.00077
O11 0.00209 0.02549 0.01672
O12 -0.00067 0.00104 -0.00104
O13 -0.00482 -0.00019 0.00798
O14 -0.00639 0.00837 -0.00030
O15 -0.00331 0.00623 -0.16232
O16 0.00572 -0.00422 0.01268
O17 -0.00174 -0.00107 -0.00868
O18 0.00031 0.00025 -0.00110
F1 0.00188 -0.00143 0.00828
F2 0.00347 -0.00205 0.01200
F3 0.00102 -0.00083 0.00058
F4 -0.00152 0.00020 0.00249
F5 -0.00940 -0.01195 -0.00293
F6 0.00043 0.00064 0.00504
Cd1 0.00100 0.00244 -0.00477
Cd2 0.00002 0.00200 0.00880
Cd3 -0.00011 0.00020 -0.00367
Cd4 -0.01624 -0.00584 0.03237
Cd5 -0.00194 -0.00012 -0.00959
Pb1 -0.00882 -0.00883 0.02926
Bi1 0.02908 -0.00018 0.07611
Bi2 0.00097 -0.00199 0.02184
Bi3 -0.00206 -0.00149 -0.02066
Bi4 0.00321 -0.00256 0.00025
Bi5 0.00426 0.00658 -0.00749
Bi6 0.00823 -0.00866 0.00341

O15 moved by 0.00309 0.00200 -0.01454; energy -142766.802263
O1 -0.00010 0.00617 -0.00781
O2 0.00143 -0.00461 0.00398
O3 0.00001 -0.00233 0.00782
O4 -0.00114 0.00089 -0.00280
O5 0.00063 0.00403 -0.00679
O6 0.00544 0.00869 0.00819
O7 -0.00829 -0.00918 0.01109
O8 -0.00060 -0.00030 0.00116
O9 -0.00194 0.00085 -0.00572
O10 -0.00029 -0.00054 0.00035
O11 -0.00209 -0.02355 -0.01578
O12 -0.00044 0.00044 -0.00085
O13 0.00352 -0.00201 -0.00590
O14 0.00467 -0.00759 0.00249
O15 0.00667 -0.00171 0.16171
O16 -0.00381 0.00343 -0.01362
O17 -0.00037 0.00380 0.00588
O18 0.00019 0.00021 -0.00044
F1 -0.00162 0.00209 -0.00410
F2 -0.00121 0.00271 -0.00901
F3 0.00143 -0.00002 -0.00232
F4 -0.00122 -0.00025 -0.00196
F5 0.00837 0.01046 0.00337
F6 -0.00162 0.00012 -0.00160
Cd1 0.00185 -0.00155 0.00538
Cd2 0.00043 -0.00062 -0.00372
Cd3 -0.00022 -0.00079 0.00709
Cd4 0.01297 -0.00046 -0.02730
Cd5 0.00317 -0.00111 0.00749
Pb1 0.00877 0.01121 -0.02784
Bi1 -0.03604 -0.00255 -0.08503
Bi2 0.00244 -0.00219 -0.01614
Bi3 -0.00119 -0.00364 0.01267
Bi4 0.00259 0.00929 0.00273
Bi5 -0.00144 -0.00808 0.00567
Bi6 -0.00089 0.00873 -0.00824

O16 moved by 0.01500 0.00002 0.00001; energy -142766.802217
O1 0.01276 0.00066 0.00665
O2 0.00049 0.00082 -0.00486
O3 0.00067 0.00039 0.00071
O4 -0.00865 0.00275 -0.00032
O5 -0.00690 0.00377 -0.00826
O6 0.00122 -0.00169 -0.00101
O7 -0.00290 -0.00134 -0.00224
O8 -0.00037 -0.00012 0.00112
O9 0.02515 -0.01273 0.00972
O10 0.00115 -0.00378 -0.00001
O11 -0.00044 0.00114 0.00108
O12 -0.00055 0.00068 -0.00094
O13 0.02494 0.00753 -0.01100
O14 -0.00061 0.00028 0.00138
O15 0.00525 0.00478 0.00635
O16 -0.16187 0.03391 0.04462
O17 -0.00108 0.00079 -0.00183
O18 0.00131 0.00137 -0.00321
F1 0.00273 -0.00109 0.00475
F2 -0.00070 -0.00104 0.00530
F3 0.00215 -0.00161 -0.00136
F4 -0.00166 0.00023 0.00075
F5 -0.00058 -0.00068 0.00038
F6 -0.00037 -0.00006 0.00217
Cd1 0.01091 0.01427 -0.00059
Cd2 0.00141 -0.00070 0.00229
Cd3 0.00180 0.00150 0.00015
Cd4 -0.00024 -0.00218 -0.00111
Cd5 -0.00047 0.00052 -0.00074
Pb1 -0.00294 -0.00036 0.00150
Bi1 -0.01408 0.00470 -0.01286
Bi2 0.00138 -0.00181 0.00354
Bi3 0.01956 -0.00204 0.00176
Bi4 0.00573 -0.00323 0.00299
Bi5 0.08159 -0.04532 -0.04443
Bi6 0.00429 -0.00025 -0.00234

O16 moved by -0.01500 -0.00002 -0.00001; energy -142766.802164
O1 -0.01093 -0.00149 -0.00733
O2 -0.00083 -0.00093 -0.00057
O3 0.00076 -0.00116 0.00027
O4 0.00582 -0.00273 -0.00362
O5 0.00621 0.00129 0.00725
O6 -0.00022 0.00069 0.00240
O7 0.00019 0.00115 0.00032
O8 -0.00038 -0.00022 0.00108
O9 -0.03102 0.01428 -0.00846
O10 -0.00177 0.00228 0.00106
O11 0.00038 0.00036 -0.00035
O12 -0.00058 0.00078 -0.00094
O13 -0.02666 -0.01010 0.01375
O14 -0.00108 0.00043 0.00085
O15 -0.00717 -0.00145 -0.00699
O16 0.16858 -0.03959 -0.04881
O17 -0.00103 0.00187 -0.00097
O18 -0.00078 -0.00095 0.00164
F1 -0.00235 0.00163 -0.00040
F2 0.00288 0.00172 -0.00240
F3 0.00028 0.00075 -0.00037
F4 -0.00107 -0.00024 -0.00023
F5 -0.00035 -0.00067 0.00012
F6 -0.00082 0.00081 0.00127
Cd1 -0.00753 -0.01221 0.00099
Cd2 -0.00094 0.00207 0.00284
Cd3 -0.00219 -0.00213 0.00330
Cd4 -0.00100 -0.00361 0.00255
Cd5 0.00172 -0.00169 -0.00139
Pb1 0.00316 0.00323 -0.00020
Bi1 0.01021 -0.00672 0.00739
Bi2 0.00196 -0.00236 0.00215
Bi3 -0.02311 -0.00288 -0.01034
Bi4 -0.00004 0.00997 0.00010
Bi5 -0.08331 0.04757 0.04674
Bi6 0.00308 0.00031 -0.00260

O16 moved by -0.00021 0.01500 -0.00003; energy -142766.802470
O1 0.00289 -0.00385 0.00818
O2 0.00165 0.00172 -0.00526
O3 0.00093 -0.00010 0.00105
O4 -0.01082 0.02143 0.00916
O5 -0.00522 0.00235 -0.01946
O6 0.00150 -0.00384 0.00422
O7 -0.00166 0.00172 0.00101
O8 -0.00047 -0.00022 0.00114
O9 -0.01164 -0.00083 -0.00735
O10 -0.00099 0.00115 0.00044
O11 -0.00019 0.00022 -0.00140
O12 -0.00047 0.00077 -0.00104
O13 0.00875 0.00090 -0.00553
O14 -0.00083 -0.00010 0.00144
O15 -0.00710 -0.00161 -0.00615
O16 0.04015 -0.12747 -0.02651
O17 -0.00138 0.00195 -0.00025
O18 -0.00106 -0.00012 0.00163
F1 0.00511 -0.00408 0.00519
F2 -0.00040 -0.00123 0.00253
F3 0.00331 0.00354 0.00023
F4 -0.00017 0.00399 0.00153
F5 -0.00036 -0.00029 0.00044
F6 -0.00043 0.00128 0.00095
Cd1 0.02413 0.03684 -0.00547
Cd2 -0.00230 -0.00189 -0.00174
Cd3 0.00101 -0.00632 0.00401
Cd4 -0.00092 -0.00245 0.00091
Cd5 -0.00116 0.00049 0.00221
Pb1 0.00204 0.00359 -0.00208
Bi1 0.00282 0.00668 0.00542
Bi2 0.00299 -0.00346 0.00247
Bi3 -0.00712 0.02659 -0.00705
Bi4 0.00248 -0.01681 0.00653
Bi5 -0.04850 0.05973 0.03150
Bi6 0.00349 -0.00016 -0.00280

O16 moved by 0.00021 -0.01500 0.00003; energy -142766.802498
O1 -0.00115 0.00295 -0.00894
O2 -0.00209 -0.00176 -0.00004
O3 0.00051 -0.00069 -0.00008
O4 0.00765 -0.02076 -0.01274
O5 0.00458 0.00278 0.01815
O6 -0.00054 0.00283 -0.00280
O7 -0.00103 -0.00185 -0.00289
O8 -0.00029 -0.00012 0.00105
O9 0.00605 0.00184 0.00901
O10 0.00035 -0.00262 0.00064
O11 0.00013 0.00127 0.00212
O12 -0.00066 0.00069 -0.00084
O13 -0.01002 -0.00293 0.00785
O14 -0.00086 0.00081 0.00078
O15 0.00513 0.00492 0.00544
O16 -0.03809 0.12358 0.02459
O17 -0.00073 0.00069 -0.00253
O18 0.00160 0.00054 -0.00321
F1 -0.00479 0.00466 -0.00087
F2 0.00257 0.00189 0.00039
F3 -0.00093 -0.00450 -0.00203
F4 -0.00261 -0.00411 -0.00108
F5 -0.00056 -0.00106 0.00007
F6 -0.00076 -0.00054 0.00250
Cd1 -0.01936 -0.03350 0.00559
Cd2 0.00272 0.00330 0.00683
Cd3 -0.00134 0.00577 -0.00055
Cd4 -0.00033 -0.00335 0.00055
Cd5 0.00239 -0.00166 -0.00433
Pb1 -0.00179 -0.00068 0.00341
Bi1 -0.00685 -0.00879 -0.01066
Bi2 0.00036 -0.00070 0.00317
Bi3 0.00389 -0.03174 -0.00091
Bi4 0.00357 0.02344 -0.00364
Bi5 0.04950 -0.06078 -0.03175
Bi6 0.00387 0.00023 -0.00214

O16 moved by -0.00309 -0.00200 0.01454; energy -142766.802459
O1 0.00146 0.00401 -0.00532
O2 0.00167 -0.00325 -0.00113
O3 -0.00129 -0.00045 0.00470
O4 0.00159 0.00248 -0.01111
O5 0.00145 -0.01237 0.01329
O6 -0.00633 0.00556 0.01506
O7 -0.00457 -0.00337 -0.00159
O8 -0.00164 -0.00072 0.00217
O9 0.00354 -0.00436 -0.01473
O10 -0.00124 0.00268 0.00121
O11 0.00055 -0.00059 0.00804
O12 0.00079 0.00134 -0.00208
O13 -0.01830 -0.00888 0.00109
O14 0.00075 -0.00055 0.00904
O15 0.00700 0.00541 0.01455
O16 0.07756 -0.01700 -0.11871
O17 0.00051 0.00230 0.00272
O18 -0.00067 -0.00091 0.00155
F1 0.01445 -0.01187 0.01813
F2 -0.00241 -0.00135 0.01353
F3 -0.00082 -0.00335 -0.00615
F4 -0.00084 0.00428 -0.00511
F5 0.00056 0.00002 0.00339
F6 -0.00136 -0.00165 0.00530
Cd1 -0.00761 -0.00917 0.01757
Cd2 -0.00069 0.00032 0.00250
Cd3 -0.00449 0.00371 0.00634
Cd4 -0.00010 -0.00062 -0.01211
Cd5 0.00108 0.00469 -0.01135
Pb1 0.00375 -0.00565 -0.01372
Bi1 -0.01167 -0.00169 -0.01035
Bi2 0.00062 -0.00037 -0.00339
Bi3 -0.01078 0.00884 0.00327
Bi4 0.00373 0.01358 0.01214
Bi5 -0.04983 0.02805 0.07259
Bi6 0.00364 0.00095 -0.01124

O16 moved by 0.00309 0.00200 -0.01454; energy -142766.802477
O1 0.00025 -0.00489 0.00440
O2 -0.00202 0.00315 -0.00436
O3 0.00274 -0.00031 -0.00378
O4 -0.00442 -0.00249 0.00710
O5 -0.00215 0.01787 -0.01465
O6 0.00718 -0.00644 -0.01333
O7 0.00186 0.00319 -0.00038
O8 0.00088 0.00038 0.00004
O9 -0.00882 0.00530 0.01673
O10 0.00063 -0.00423 -0.00016
O11 -0.00060 0.00211 -0.00735
O12 -0.00191 0.00012 0.00019
O13 0.01678 0.00657 0.00112
O14 -0.00243 0.00128 -0.00683
O15 -0.00894 -0.00209 -0.01520
O16 -0.07149 0.01351 0.11814
O17 -0.00261 0.00041 -0.00554
O18 0.00120 0.00136 -0.00313
F1 -0.01437 0.01267 -0.01402
F2 0.00464 0.00203 -0.01068
F3 0.00326 0.00245 0.00442
F4 -0.00190 -0.00432 0.00570
F5 -0.00150 -0.00138 -0.00292
F6 0.00019 0.00242 -0.00182
Cd1 0.01061 0.01049 -0.01693
Cd2 0.00115 0.00107 0.00270
Cd3 0.00421 -0.00427 -0.00303
Cd4 -0.00115 -0.00519 0.01364
Cd5 0.00017 -0.00590 0.00925
Pb1 -0.00345 0.00848 0.01509
Bi1 0.00762 -0.00043 0.00542
Bi2 0.00275 -0.00380 0.00917
Bi3 0.00669 -0.01418 -0.01357
Bi4 0.00204 -0.00686 -0.00904
Bi5 0.04929 -0.02710 -0.07264
Bi6 0.00372 -0.00091 0.00636

O17 moved by 0.01500 0.00002 0.00001; energy -142766.802313
O1 0.00169 -0.00132 0.00006
O2 0.00235 0.00014 0.00241
O3 0.07243 -0.00325 -0.00371
O4 -0.00333 -0.00046 -0.00317
O5 -0.00050 0.00206 0.00032
O6 -0.00467 -0.00097 0.00262
O7 -0.00951 0.00835 -0.00182
O8 0.00081 0.00013 0.00164
O9 -0.00286 0.00019 0.00204
O10 -0.00037 -0.00082 0.00063
O11 0.01038 -0.00911 -0.00569
O12 -0.00030 -0.00011 -0.00204
O13 -0.00177 -0.00217 0.00210
O14 -0.00558 -0.00816 0.00521
O15 0.00167 -0.00735 -0.00175
O16 0.00091 -0.00071 0.00110
O17 -0.14758 0.00743 -0.00487
O18 0.00027 0.00029 -0.00089
F1 0.00083 -0.00019 0.00307
F2 0.00122 -0.00057 0.00105
F3 0.00122 -0.00014 -0.00005
F4 -0.00123 0.00025 0.00137
F5 0.00121 0.00920 0.00331
F6 -0.00263 -0.00129 0.00527
Cd1 0.00134 0.00081 -0.00047
Cd2 0.00689 -0.00042 -0.00607
Cd3 -0.00073 0.00007 -0.00023
Cd4 -0.00259 -0.00223 0.00253
Cd5 0.00153 0.00039 -0.00216
Pb1 0.03602 0.03801 0.00439
Bi1 -0.00175 0.00015 -0.00399
Bi2 0.04201 -0.04471 -0.00059
Bi3 -0.00197 -0.00230 -0.00596
Bi4 0.00480 0.00368 -0.00203
Bi5 0.00092 0.00038 -0.00452
Bi6 -0.00106 0.01481 0.01101

O17 moved by -0.01500 -0.00002 -0.00001; energy -142766.802339
O1 -0.00004 0.00039 -0.00085
O2 -0.00271 -0.00009 -0.00779
O3 -0.07142 0.00232 0.00476
O4 0.00038 0.00053 -0.00068
O5 -0.00016 0.00307 -0.00140
O6 0.00564 0.00009 -0.00116
O7 0.00672 -0.00869 0.00001
O8 -0.00156 -0.00047 0.00056
O9 -0.00256 0.00087 -0.00024
O10 -0.00032 -0.00065 0.00049
O11 -0.01048 0.01054 0.00642
O12 -0.00083 0.00158 0.00017
O13 0.00050 0.00003 0.00025
O14 0.00367 0.00892 -0.00309
O15 -0.00359 0.01057 0.00104
O16 0.00096 -0.00007 -0.00203
O17 0.14657 -0.00462 0.00178
O18 0.00023 0.00018 -0.00065
F1 -0.00059 0.00084 0.00118
F2 0.00099 0.00125 0.00180
F3 0.00124 -0.00070 -0.00167
F4 -0.00151 -0.00029 -0.00081
F5 -0.00215 -0.01042 -0.00275
F6 0.00139 0.00200 -0.00173
Cd1 0.00149 0.00007 0.00105
Cd2 -0.00572 0.00187 0.01038
Cd3 0.00039 -0.00065 0.00360
Cd4 0.00135 -0.00358 -0.00101
Cd5 -0.00028 -0.00157 0.00006
Pb1 -0.03696 -0.03743 -0.00288
Bi1 -0.00216 -0.00215 -0.00126
Bi2 -0.03953 0.04279 0.00597
Bi3 -0.00129 -0.00281 -0.00203
Bi4 0.00099 0.00298 0.00500
Bi5 0.00199 -0.00181 0.00265
Bi6 0.00942 -0.01483 -0.01503

O17 moved by -0.00021 0.01500 -0.00003; energy -142766.801768
O1 0.00274 0.00163 -0.00059
O2 -0.00384 -0.00439 -0.01602
O3 0.00378 -0.01777 0.00362
O4 -0.00210 -0.00455 -0.00220
O5 0.00006 0.00301 -0.00184
O6 -0.00014 0.01755 0.02582
O7 0.00317 0.01717 -0.02244
O8 -0.00167 -0.00040 0.00170
O9 -0.00260 0.00032 -0.00052
O10 -0.00034 -0.00056 0.00047
O11 0.00186 0.00177 0.00082
O12 0.00026 0.00104 -0.00152
O13 -0.00038 0.00290 0.00203
O14 -0.00952 0.02738 -0.02229
O15 -0.00766 0.01523 -0.00237
O16 0.00041 0.00023 0.00041
O17 0.01106 -0.22298 0.01308
O18 0.00021 0.00012 -0.00062
F1 -0.00131 0.00242 -0.00007
F2 0.00149 0.00281 0.00321
F3 -0.00020 -0.00272 -0.00355
F4 -0.00130 0.00010 -0.00183
F5 0.00779 0.01466 0.01072
F6 -0.00092 -0.00031 -0.00128
Cd1 0.00200 0.00168 0.00118
Cd2 -0.00038 0.01272 -0.00013
Cd3 0.00003 0.00051 0.00450
Cd4 0.00378 -0.01525 -0.00353
Cd5 -0.00225 -0.00299 0.00423
Pb1 0.02158 0.05082 -0.01099
Bi1 0.00143 -0.01169 0.00212
Bi2 -0.03335 0.08767 0.01634
Bi3 -0.00146 -0.00376 -0.00283
Bi4 0.00498 0.00257 0.01372
Bi5 -0.00472 0.00293 -0.01066
Bi6 0.00758 0.02017 0.00140

O17 moved by 0.00021 -0.01500 0.00003; energy -142766.801736
O1 -0.00114 -0.00246 -0.00015
O2 0.00341 0.00424 0.01045
O3 -0.00252 0.01724 -0.00273
O4 -0.00081 0.00464 -0.00159
O5 -0.00071 0.00214 0.00072
O6 0.00119 -0.01887 -0.02499
O7 -0.00575 -0.01701 0.02006
O8 0.00087 0.00004 0.00050
O9 -0.00282 0.00076 0.00230
O10 -0.00034 -0.00090 0.00065
O11 -0.00217 0.00004 -0.00002
O12 -0.00137 0.00043 -0.00038
O13 -0.00089 -0.00504 0.00028
O14 0.00808 -0.02733 0.02526
O15 0.00580 -0.01161 0.00177
O16 0.00149 -0.00101 -0.00141
O17 -0.00570 0.22407 -0.01597
O18 0.00028 0.00035 -0.00092
F1 0.00156 -0.00177 0.00436
F2 0.00072 -0.00211 -0.00034
F3 0.00263 0.00183 0.00178
F4 -0.00144 -0.00016 0.00233
F5 -0.00847 -0.01557 -0.00993
F6 -0.00021 0.00114 0.00464
Cd1 0.00083 -0.00081 -0.00059
Cd2 0.00080 -0.01126 0.00518
Cd3 -0.00035 -0.00112 -0.00104
Cd4 -0.00510 0.00937 0.00500
Cd5 0.00355 0.00173 -0.00635
Pb1 -0.02494 -0.05261 0.01268
Bi1 -0.00550 0.00960 -0.00735
Bi2 0.03243 -0.08556 -0.01101
Bi3 -0.00180 -0.00135 -0.00512
Bi4 0.00086 0.00415 -0.01065
Bi5 0.00773 -0.00448 0.00890
Bi6 -0.00011 -0.02070 -0.00620

O17 moved by -0.00309 -0.00200 0.01454; energy -142766.802729
O1 -0.00031 -0.00029 0.00040
O2 0.00027 -0.00327 -0.00630
O3 -0.01313 0.00667 -0.02158
O4 0.00115 0.00319 0.00694
O5 -0.00096 0.00187 0.00355
O6 0.00187 0.01221 0.00074
O7 0.00179 -0.02419 0.00876
O8 0.00057 0.00030 0.00196
O9 -0.00314 0.00136 0.00555
O10 -0.00045 -0.00109 0.00095
O11 0.00905 -0.01118 -0.00509
O12 -0.00122 0.00135 0.00085
O13 -0.00042 -0.00171 0.00269
O14 0.00501 -0.01721 0.00700
O15 -0.00165 -0.00091 -0.00764
O16 0.00060 0.00069 0.00328
O17 0.02364 0.04422 -0.08347
O18 0.00033 0.00055 -0.00125
F1 0.00155 -0.00124 0.00591
F2 0.00062 -0.00085 0.00332
F3 0.00189 0.00034 0.00139
F4 -0.00164 -0.00012 0.00335
F5 -0.00103 0.00081 -0.00404
F6 -0.00150 -0.00109 0.00682
Cd1 0.00188 -0.00042 -0.00384
Cd2 -0.00478 -0.00147 0.01905
Cd3 -0.00079 0.00048 -0.00425
Cd4 -0.00275 0.00263 0.00318
Cd5 0.00117 0.00214 -0.00707
Pb1 -0.01498 -0.02171 0.02919
Bi1 0.00290 0.00155 -0.00058
Bi2 -0.00668 0.00430 0.02692
Bi3 -0.00162 -0.00262 -0.01201
Bi4 -0.00126 0.00487 -0.00744
Bi5 0.00070 -0.00522 -0.00705
Bi6 0.00342 0.00513 0.02992

O17 moved by 0.00309 0.00200 -0.01454; energy -142766.802760
O1 0.00196 -0.00060 -0.00116
O2 -0.00070 0.00327 0.00094
O3 0.01476 -0.00739 0.02236
O4 -0.00415 -0.00316 -0.01096
O5 0.00031 0.00326 -0.00465
O6 -0.00090 -0.01330 0.00071
O7 -0.00446 0.02453 -0.01081
O8 -0.00135 -0.00065 0.00026
O9 -0.00230 -0.00030 -0.00377
O10 -0.00024 -0.00038 0.00017
O11 -0.00911 0.01256 0.00578
O12 0.00008 0.00018 -0.00260
O13 -0.00085 -0.00043 -0.00034
O14 -0.00651 0.01752 -0.00469
O15 -0.00026 0.00410 0.00694
O16 0.00128 -0.00149 -0.00421
O17 -0.02901 -0.04062 0.08186
O18 0.00017 -0.00008 -0.00029
F1 -0.00130 0.00189 -0.00165
F2 0.00159 0.00154 -0.00048
F3 0.00056 -0.00119 -0.00312
F4 -0.00111 0.00007 -0.00280
F5 0.00008 -0.00223 0.00447
F6 0.00033 0.00187 -0.00341
Cd1 0.00094 0.00131 0.00442
Cd2 0.00682 0.00306 -0.01557
Cd3 0.00047 -0.00108 0.00766
Cd4 0.00149 -0.00838 -0.00163
Cd5 0.00007 -0.00333 0.00495
Pb1 0.01523 0.02429 -0.02810
Bi1 -0.00689 -0.00360 -0.00471
Bi2 0.01046 -0.00906 -0.02146
Bi3 -0.00163 -0.00249 0.00404
Bi4 0.00711 0.00176 0.01043
Bi5 0.00226 0.00386 0.00519
Bi6 0.00488 -0.00528 -0.03369

O18 moved by 0.01500 0.00002 0.00001; energy -142766.803205
O1 0.00084 -0.00056 -0.00029
O2 -0.00021 0.00002 -0.00253
O3 0.00068 -0.00040 0.00058
O4 -0.00161 -0.00021 -0.00185
O5 -0.00047 0.00189 -0.00072
O6 0.00051 -0.00052 0.00071
O7 -0.00143 -0.00009 -0.00085
O8 -0.00028 -0.00039 0.00191
O9 -0.00276 0.00004 0.00115
O10 0.01263 0.08625 -0.07125
O11 -0.00003 0.00078 0.00039
O12 -0.00044 0.00096 -0.00058
O13 0.00003 -0.00002 0.00215
O14 -0.00084 0.00041 0.00113
O15 -0.00095 0.00167 -0.00028
O16 0.00196 -0.00168 -0.00138
O17 -0.00103 0.00130 -0.00132
O18 -0.02943 -0.08125 0.06615
F1 0.00014 0.00097 0.00143
F2 0.00119 0.00030 0.00170
F3 0.00237 -0.00587 0.00206
F4 0.00707 0.00097 0.00030
F5 -0.00045 -0.00070 0.00029
F6 -0.00052 0.00053 0.00165
Cd1 0.00152 0.00094 0.00049
Cd2 0.00025 0.00072 0.00242
Cd3 0.00000 -0.00062 0.00207
Cd4 -0.00066 -0.00289 0.00077
Cd5 0.00065 -0.00063 -0.00115
Pb1 0.00010 0.00142 0.00058
Bi1 -0.00216 -0.00097 -0.00256
Bi2 0.00168 -0.00203 0.00269
Bi3 0.00259 -0.00264 -0.00399
Bi4 0.00380 0.00270 0.00154
Bi5 0.00159 -0.00032 -0.00058
Bi6 0.00376 -0.00005 -0.00274

O18 moved by -0.01500 -0.00002 -0.00001; energy -142766.803176
O1 0.00079 -0.00032 -0.00048
O2 -0.00016 -0.00009 -0.00291
O3 0.00077 -0.00037 0.00037
O4 -0.00133 0.00029 -0.00202
O5 -0.00018 0.00324 -0.00038
O6 0.00045 -0.00048 0.00065
O7 -0.00128 -0.00008 -0.00108
O8 -0.00047 0.00005 0.00023
O9 -0.00268 0.00105 0.00063
O10 -0.01742 -0.09639 0.07950
O11 -0.00002 0.00072 0.00031
O12 -0.00071 0.00049 -0.00128
O13 -0.00127 -0.00212 0.00024
O14 -0.00086 0.00030 0.00106
O15 -0.00102 0.00164 -0.00043
O16 -0.00014 0.00095 0.00047
O17 -0.00108 0.00137 -0.00149
O18 0.03407 0.09053 -0.07500
F1 0.00009 -0.00031 0.00282
F2 0.00101 0.00039 0.00116
F3 0.00002 0.00503 -0.00380
F4 -0.00982 -0.00122 0.00016
F5 -0.00048 -0.00065 0.00020
F6 -0.00065 0.00020 0.00180
Cd1 0.00132 -0.00010 0.00009
Cd2 0.00020 0.00066 0.00272
Cd3 -0.00034 -0.00001 0.00132
Cd4 -0.00058 -0.00291 0.00072
Cd5 0.00059 -0.00057 -0.00096
Pb1 0.00014 0.00146 0.00077
Bi1 -0.00180 -0.00105 -0.00267
Bi2 0.00168 -0.00215 0.00304
Bi3 -0.00579 -0.00244 -0.00395
Bi4 0.00202 0.00399 0.00158
Bi5 0.00137 -0.00117 -0.00123
Bi6 0.00360 0.00011 -0.00216

O18 moved by -0.00021 0.01500 -0.00003; energy -142766.798371
O1 0.00063 -0.00076 -0.00022
O2 -0.00002 0.00016 -0.00195
O3 0.00059 -0.00045 0.00083
O4 -0.00156 -0.00072 -0.00164
O5 -0.00114 0.00203 -0.00068
O6 0.00056 -0.00056 0.00062
O7 -0.00134 0.00000 -0.00030
O8 -0.00019 -0.00032 0.00245
O9 -0.00201 -0.00118 0.00149
O10 0.09512 0.66085 -0.55508
O11 -0.00008 0.00104 0.00042
O12 -0.00023 0.00111 -0.00139
O13 0.00003 0.00073 0.00080
O14 -0.00079 0.00058 0.00115
O15 -0.00097 0.00167 -0.00034
O16 0.00206 -0.00064 -0.00141
O17 -0.00101 0.00122 -0.00109
O18 -0.08957 -0.68141 0.56322
F1 0.00141 0.00089 0.00175
F2 0.00086 0.00021 0.00116
F3 -0.00110 0.00651 -0.00539
F4 -0.00260 0.00283 -0.00124
F5 -0.00045 -0.00079 0.00039
F6 -0.00094 0.00162 0.00187
Cd1 0.00177 0.00346 0.00038
Cd2 0.00032 0.00089 0.00205
Cd3 -0.00081 -0.00073 0.00299
Cd4 -0.00066 -0.00294 0.00095
Cd5 0.00069 -0.00133 -0.00066
Pb1 0.00012 0.00135 0.00039
Bi1 -0.00210 -0.00126 -0.00212
Bi2 0.00158 -0.00184 0.00206
Bi3 -0.00448 0.00594 -0.00794
Bi4 0.00149 0.00144 0.00014
Bi5 0.00108 0.00083 -0.00037
Bi6 0.00382 -0.00040 -0.00323

O18 moved by 0.00021 -0.01500 0.00003; energy -142766.798558
O1 0.00100 -0.00009 -0.00057
O2 -0.00037 -0.00025 -0.00350
O3 0.00086 -0.00032 0.00011
O4 -0.00138 0.00080 -0.00225
O5 0.00047 0.00322 -0.00038
O6 0.00040 -0.00042 0.00073
O7 -0.00136 -0.00017 -0.00166
O8 -0.00054 0.00000 -0.00027
O9 -0.00351 0.00229 0.00032
O10 -0.08705 -0.62335 0.50709
O11 0.00003 0.00046 0.00027
O12 -0.00093 0.00033 -0.00048
O13 -0.00119 -0.00282 0.00162
O14 -0.00090 0.00014 0.00103
O15 -0.00100 0.00164 -0.00039
O16 -0.00024 -0.00004 0.00050
O17 -0.00111 0.00145 -0.00173
O18 0.08117 0.64307 -0.51577
F1 -0.00115 -0.00019 0.00248
F2 0.00132 0.00050 0.00167
F3 0.00361 -0.00757 0.00380
F4 -0.00014 -0.00293 0.00180
F5 -0.00049 -0.00056 0.00008
F6 -0.00023 -0.00089 0.00160
Cd1 0.00100 -0.00265 0.00020
Cd2 0.00013 0.00049 0.00311
Cd3 0.00056 0.00012 0.00034
Cd4 -0.00058 -0.00288 0.00057
Cd5 0.00055 0.00008 -0.00144
Pb1 0.00012 0.00154 0.00098
Bi1 -0.00186 -0.00080 -0.00316
Bi2 0.00178 -0.00234 0.00369
Bi3 0.00123 -0.01131 -0.00020
Bi4 0.00439 0.00539 0.00290
Bi5 0.00191 -0.00237 -0.00137
Bi6 0.00355 0.00047 -0.00165

O18 moved by -0.00309 -0.00200 0.01454; energy -142766.798938
O1 0.00093 -0.00012 -0.00076
O2 -0.00049 -0.00015 -0.00380
O3 0.00099 -0.00032 -0.00018
O4 -0.00138 0.00076 -0.00226
O5 0.00024 0.00300 -0.00006
O6 0.00045 -0.00046 0.00055
O7 -0.00121 -0.00010 -0.00186
O8 0.00076 -0.00005 0.00121
O9 -0.00381 0.00160 0.00071
O10 -0.08634 -0.59354 0.49982
O11 0.00006 0.00034 0.00008
O12 -0.00124 0.00056 0.00058
O13 0.00044 -0.00112 0.00350
O14 -0.00098 0.00004 0.00084
O15 -0.00119 0.00156 -0.00078
O16 -0.00181 0.00225 0.00207
O17 -0.00118 0.00150 -0.00196
O18 0.08451 0.60344 -0.51005
F1 -0.00078 -0.00054 0.00270
F2 0.00120 0.00060 0.00174
F3 0.00188 -0.00376 0.00007
F4 -0.00133 -0.00278 0.00193
F5 -0.00052 -0.00051 -0.00005
F6 -0.00046 -0.00075 0.00206
Cd1 0.00086 -0.00165 -0.00004
Cd2 0.00010 0.00049 0.00331
Cd3 0.00030 0.00092 -0.00002
Cd4 -0.00059 -0.00288 0.00070
Cd5 0.00065 0.00023 -0.00131
Pb1 0.00013 0.00171 0.00140
Bi1 -0.00198 -0.00080 -0.00236
Bi2 0.00183 -0.00249 0.00408
Bi3 -0.00015 -0.01052 -0.00276
Bi4 0.00448 0.00486 0.00271
Bi5 0.00230 -0.00189 -0.00077
Bi6 0.00342 0.00060 -0.00097

O18 moved by 0.00309 0.00200 -0.01454; energy -142766.798799
O1 0.00071 -0.00076 -0.00001
O2 0.00010 0.00008 -0.00165
O3 0.00047 -0.00045 0.00111
O4 -0.00157 -0.00068 -0.00159
O5 -0.00093 0.00221 -0.00101
O6 0.00049 -0.00055 0.00079
O7 -0.00148 -0.00006 -0.00009
O8 -0.00157 -0.00028 0.00095
O9 -0.00163 -0.00041 0.00120
O10 0.08932 0.64417 -0.52451
O11 -0.00012 0.00117 0.00059
O12 0.00013 0.00089 -0.00245
O13 -0.00168 -0.00106 -0.00117
O14 -0.00072 0.00069 0.00132
O15 -0.00078 0.00175 0.00003
O16 0.00364 -0.00301 -0.00289
O17 -0.00093 0.00117 -0.00087
O18 -0.08781 -0.65509 0.53437
F1 0.00102 0.00122 0.00150
F2 0.00098 0.00010 0.00107
F3 0.00054 0.00295 -0.00183
F4 -0.00136 0.00274 -0.00135
F5 -0.00042 -0.00084 0.00052
F6 -0.00069 0.00146 0.00131
Cd1 0.00196 0.00245 0.00053
Cd2 0.00034 0.00089 0.00184
Cd3 -0.00062 -0.00145 0.00337
Cd4 -0.00065 -0.00292 0.00085
Cd5 0.00062 -0.00145 -0.00074
Pb1 0.00011 0.00119 0.00000
Bi1 -0.00203 -0.00123 -0.00283
Bi2 0.00153 -0.00170 0.00168
Bi3 -0.00296 0.00510 -0.00525
Bi4 0.00140 0.00181 0.00025
Bi5 0.00068 0.00047 -0.00110
Bi6 0.00393 -0.00056 -0.00387

F1 moved by 0.01500 0.00002 0.00001; energy -142766.802834
O1 0.00144 -0.00029 0.00057
O2 -0.00027 -0.00036 -0.00144
O3 -0.00025 -0.00041 0.00180
O4 -0.00167 0.00102 -0.00159
O5 0.01217 0.00615 -0.00505
O6 0.00006 -0.00005 0.00407
O7 -0.00169 -0.00050 0.00024
O8 -0.00082 -0.00046 0.00135
O9 -0.00435 0.00214 -0.00185
O10 0.00180 -0.00030 -0.00024
O11 0.00284 0.00317 -0.00040
O12 -0.00028 0.00086 -0.00120
O13 -0.00161 -0.00158 0.00182
O14 -0.00419 -0.00472 0.01098
O15 0.00001 0.00218 0.00174
O16 0.00348 0.00464 0.01568
O17 -0.00034 -0.00010 0.00003
O18 0.00028 0.00151 -0.00151
F1 -0.07940 0.03252 -0.00805
F2 0.02352 0.00070 -0.00034
F3 0.00117 -0.00011 -0.00093
F4 -0.00241 -0.00575 0.00037
F5 -0.00139 -0.00160 0.00068
F6 -0.00509 -0.00592 -0.00057
Cd1 0.00006 -0.00089 0.00177
Cd2 0.00022 0.00060 0.00136
Cd3 0.00202 -0.00003 0.00410
Cd4 0.00895 -0.00403 -0.01419
Cd5 0.01588 -0.01131 0.00457
Pb1 -0.00239 0.00125 -0.00327
Bi1 -0.00289 -0.00041 -0.00584
Bi2 0.00120 -0.00125 0.00091
Bi3 0.01909 -0.02018 0.00272
Bi4 0.00334 0.00405 -0.00009
Bi5 0.00526 -0.00331 -0.00385
Bi6 0.00635 0.00284 -0.00426

F1 moved by -0.01500 -0.00002 -0.00001; energy -142766.802829
O1 0.00021 -0.00060 -0.00133
O2 -0.00011 0.00029 -0.00397
O3 0.00170 -0.00037 -0.00084
O4 -0.00129 -0.00096 -0.00226
O5 -0.01286 -0.00100 0.00420
O6 0.00089 -0.00094 -0.00269
O7 -0.00101 0.00033 -0.00215
O8 0.00007 0.00012 0.00084
O9 -0.00113 -0.00106 0.00349
O10 -0.00250 -0.00118 0.00137
O11 -0.00291 -0.00166 0.00111
O12 -0.00086 0.00059 -0.00067
O13 0.00036 -0.00055 0.00051
O14 0.00266 0.00542 -0.00883
O15 -0.00199 0.00113 -0.00244
O16 -0.00157 -0.00540 -0.01650
O17 -0.00176 0.00275 -0.00282
O18 0.00023 -0.00105 -0.00002
F1 0.07993 -0.03236 0.01205
F2 -0.02106 -0.00030 0.00295
F3 0.00128 -0.00074 -0.00080
F4 -0.00034 0.00566 0.00017
F5 0.00049 0.00031 -0.00015
F6 0.00402 0.00668 0.00404
Cd1 0.00274 0.00177 -0.00123
Cd2 0.00022 0.00079 0.00376
Cd3 -0.00229 -0.00052 -0.00064
Cd4 -0.01010 -0.00177 0.01514
Cd5 -0.01680 0.01162 -0.00733
Pb1 0.00262 0.00163 0.00460
Bi1 -0.00109 -0.00162 0.00058
Bi2 0.00213 -0.00291 0.00478
Bi3 -0.02104 0.01429 -0.00930
Bi4 0.00249 0.00262 0.00309
Bi5 -0.00227 0.00184 0.00206
Bi6 0.00103 -0.00279 -0.00066

F1 moved by -0.00021 0.01500 -0.00003; energy -142766.803106
O1 0.00019 -0.00065 -0.00094
O2 0.00005 0.00034 -0.00343
O3 0.00138 0.00052 -0.00127
O4 -0.00146 -0.00070 -0.00202
O5 -0.00128 -0.00522 0.00711
O6 0.00084 -0.00096 -0.00248
O7 -0.00116 0.00030 -0.00158
O8 -0.00042 -0.00033 0.00105
O9 -0.00097 -0.00300 0.00577
O10 -0.00036 0.00122 -0.00126
O11 0.00113 0.00209 -0.00216
O12 -0.00059 0.00057 -0.00100
O13 0.00008 -0.00113 0.00035
O14 -0.00145 0.00465 -0.00914
O15 -0.00212 0.00053 -0.00260
O16 -0.00044 -0.00489 -0.01426
O17 -0.00158 0.00344 -0.00286
O18 0.00089 0.00075 -0.00145
F1 0.03414 -0.04295 0.02029
F2 -0.00413 -0.00387 0.00325
F3 0.00111 0.00008 -0.00046
F4 -0.00022 0.00442 0.00047
F5 -0.00017 0.00092 0.00260
F6 -0.00067 0.01432 0.00354
Cd1 0.00202 0.00216 -0.00156
Cd2 0.00025 0.00043 0.00361
Cd3 -0.00350 -0.00442 -0.00536
Cd4 -0.00150 0.00223 0.00012
Cd5 -0.01325 0.01337 -0.00457
Pb1 0.00174 0.00176 0.00605
Bi1 -0.00109 -0.00104 0.00050
Bi2 0.00118 -0.00369 0.00299
Bi3 -0.01158 0.02111 -0.00420
Bi4 0.00273 0.00233 0.00283
Bi5 -0.00214 0.00185 0.00102
Bi6 0.00243 -0.00651 0.00115

F1 moved by 0.00021 -0.01500 0.00003; energy -142766.803100
O1 0.00144 -0.00023 0.00016
O2 -0.00043 -0.00041 -0.00198
O3 0.00008 -0.00130 0.00221
O4 -0.00149 0.00075 -0.00184
O5 0.00064 0.01038 -0.00823
O6 0.00011 -0.00004 0.00384
O7 -0.00154 -0.00046 -0.00033
O8 -0.00033 -0.00001 0.00114
O9 -0.00449 0.00404 -0.00407
O10 -0.00041 -0.00275 0.00246
O11 -0.00117 -0.00063 0.00286
O12 -0.00054 0.00089 -0.00087
O13 -0.00133 -0.00100 0.00198
O14 -0.00023 -0.00396 0.01123
O15 0.00014 0.00278 0.00190
O16 0.00232 0.00410 0.01335
O17 -0.00053 -0.00078 0.00006
O18 -0.00040 -0.00031 -0.00008
F1 -0.03306 0.04288 -0.01628
F2 0.00632 0.00463 -0.00043
F3 0.00134 -0.00094 -0.00126
F4 -0.00251 -0.00441 0.00006
F5 -0.00074 -0.00222 -0.00212
F6 -0.00059 -0.01310 -0.00007
Cd1 0.00080 -0.00127 0.00215
Cd2 0.00019 0.00095 0.00152
Cd3 0.00313 0.00385 0.00870
Cd4 0.00017 -0.00804 0.00156
Cd5 0.01358 -0.01423 0.00225
Pb1 -0.00150 0.00113 -0.00471
Bi1 -0.00288 -0.00100 -0.00575
Bi2 0.00217 -0.00049 0.00270
Bi3 0.00870 -0.02633 -0.00341
Bi4 0.00309 0.00434 0.00017
Bi5 0.00511 -0.00332 -0.00279
Bi6 0.00491 0.00656 -0.00598

F1 moved by -0.00309 -0.00200 0.01454; energy -142766.802895
O1 -0.00035 -0.00110 0.00422
O2 -0.00039 -0.00042 0.00214
O3 0.00079 -0.00114 0.00354
O4 -0.00044 0.00233 0.00117
O5 0.00033 0.00785 -0.00415
O6 -0.00053 0.00000 0.00742
O7 -0.00194 -0.00075 0.00385
O8 -0.00039 -0.00015 0.00105
O9 0.00182 0.00140 0.02001
O10 -0.00006 -0.00311 0.00246
O11 -0.00410 -0.00572 0.00212
O12 -0.00058 0.00053 -0.00076
O13 -0.00279 -0.00298 0.00441
O14 0.00624 -0.01109 0.01181
O15 0.00041 0.00229 0.00611
O16 0.00308 0.00215 0.01498
O17 -0.00022 -0.00077 0.00217
O18 -0.00052 -0.00048 -0.00011
F1 0.00131 0.01699 -0.07244
F2 -0.00965 0.00476 -0.00725
F3 0.00176 0.00077 0.00069
F4 -0.00240 -0.00420 0.00098
F5 0.00308 0.00665 0.00638
F6 -0.00140 -0.00003 -0.00380
Cd1 0.00228 -0.00213 -0.00268
Cd2 0.00018 -0.00016 -0.00182
Cd3 0.00029 -0.00346 0.00438
Cd4 -0.00831 -0.00244 0.02342
Cd5 0.00230 0.00010 0.00842
Pb1 -0.00184 0.00125 -0.01046
Bi1 -0.00212 0.00106 -0.01159
Bi2 -0.00064 -0.00154 -0.00433
Bi3 0.00594 -0.01351 0.01017
Bi4 0.00274 0.00330 -0.00511
Bi5 0.00203 -0.00055 -0.01508
Bi6 0.00417 0.00438 -0.00224

F1 moved by 0.00309 0.00200 -0.01454; energy -142766.802825
O1 0.00195 0.00021 -0.00497
O2 0.00001 0.00035 -0.00758
O3 0.00064 0.00036 -0.00258
O4 -0.00248 -0.00226 -0.00505
O5 -0.00099 -0.00267 0.00291
O6 0.00149 -0.00100 -0.00609
O7 -0.00077 0.00059 -0.00579
O8 -0.00037 -0.00020 0.00115
O9 -0.00712 -0.00026 -0.01766
O10 -0.00070 0.00154 -0.00127
O11 0.00414 0.00736 -0.00139
O12 -0.00054 0.00094 -0.00112
O13 0.00155 0.00083 -0.00209
O14 -0.00815 0.01204 -0.00975
O15 -0.00241 0.00101 -0.00679
O16 -0.00120 -0.00298 -0.01604
O17 -0.00189 0.00345 -0.00499
O18 0.00100 0.00092 -0.00142
F1 -0.00354 -0.01586 0.07854
F2 0.01204 -0.00409 0.01027
F3 0.00069 -0.00162 -0.00245
F4 -0.00036 0.00417 -0.00048
F5 -0.00408 -0.00818 -0.00598
F6 0.00020 0.00065 0.00726
Cd1 0.00058 0.00301 0.00332
Cd2 0.00026 0.00155 0.00696
Cd3 -0.00060 0.00291 -0.00086
Cd4 0.00842 -0.00334 -0.02510
Cd5 -0.00098 -0.00134 -0.01057
Pb1 0.00210 0.00165 0.01185
Bi1 -0.00185 -0.00309 0.00638
Bi2 0.00403 -0.00263 0.01006
Bi3 -0.00816 0.00785 -0.01727
Bi4 0.00308 0.00338 0.00818
Bi5 0.00087 -0.00086 0.01327
Bi6 0.00321 -0.00433 -0.00275

F2 moved by 0.01500 0.00002 0.00001; energy -142766.802978
O1 0.00068 -0.00062 -0.00054
O2 -0.00048 0.00011 -0.00327
O3 0.00133 -0.00057 0.00002
O4 -0.00170 -0.00046 -0.00169
O5 -0.00604 0.00301 0.00579
O6 0.00043 -0.00074 0.00015
O7 -0.00059 0.00028 -0.00120
O8 -0.00004 0.00016 0.00051
O9 -0.00115 -0.00281 -0.00002
O10 -0.00002 -0.00075 0.00091
O11 -0.00688 -0.00417 -0.00133
O12 -0.00013 -0.00373 -0.00077
O13 -0.00050 -0.00065 0.00125
O14 0.00239 0.00314 -0.00200
O15 -0.00236 0.00055 0.00161
O16 -0.00085 -0.00191 -0.00469
O17 -0.00095 0.00172 -0.00183
O18 0.00034 0.00000 -0.00066
F1 0.02226 -0.00450 -0.00483
F2 -0.06097 0.00681 -0.01772
F3 0.00139 -0.00074 -0.00064
F4 -0.00155 0.00160 0.00081
F5 0.00537 0.00438 0.00349
F6 0.00042 0.00040 0.00177
Cd1 0.00090 0.00115 -0.00099
Cd2 0.00023 0.00078 0.00272
Cd3 0.00073 -0.00023 0.00068
Cd4 0.02513 -0.01284 0.02180
Cd5 0.00923 0.00980 0.00009
Pb1 0.00164 0.00162 0.00253
Bi1 -0.00215 -0.00151 -0.00287
Bi2 0.00066 -0.00192 0.00447
Bi3 0.00745 0.00191 -0.00302
Bi4 0.00268 0.00286 0.00132
Bi5 0.00082 0.00010 -0.00019
Bi6 0.00234 -0.00218 -0.00155

F2 moved by -0.01500 -0.00002 -0.00001; energy -142766.802935
O1 0.00095 -0.00026 -0.00023
O2 0.00010 -0.00018 -0.00216
O3 0.00013 -0.00022 0.00094
O4 -0.00125 0.00052 -0.00219
O5 0.00536 0.00207 -0.00697
O6 0.00052 -0.00026 0.00119
O7 -0.00212 -0.00045 -0.00073
O8 -0.00078 -0.00050 0.00174
O9 -0.00423 0.00382 0.00176
O10 -0.00065 -0.00071 0.00021
O11 0.00690 0.00562 0.00208
O12 -0.00097 0.00517 -0.00116
O13 -0.00074 -0.00148 0.00107
O14 -0.00406 -0.00238 0.00413
O15 0.00040 0.00277 -0.00234
O16 0.00272 0.00113 0.00374
O17 -0.00117 0.00094 -0.00098
O18 0.00016 0.00046 -0.00087
F1 -0.02235 0.00536 0.00942
F2 0.06500 -0.00800 0.02178
F3 0.00106 -0.00013 -0.00110
F4 -0.00119 -0.00164 -0.00028
F5 -0.00635 -0.00583 -0.00309
F6 -0.00161 0.00037 0.00168
Cd1 0.00193 -0.00027 0.00160
Cd2 0.00021 0.00060 0.00242
Cd3 -0.00107 -0.00036 0.00271
Cd4 -0.02808 0.00808 -0.02206
Cd5 -0.00763 -0.01019 -0.00203
Pb1 -0.00136 0.00126 -0.00117
Bi1 -0.00183 -0.00052 -0.00235
Bi2 0.00274 -0.00224 0.00126
Bi3 -0.01090 -0.00697 -0.00469
Bi4 0.00314 0.00382 0.00171
Bi5 0.00216 -0.00157 -0.00158
Bi6 0.00497 0.00224 -0.00337

F2 moved by -0.00021 0.01500 -0.00003; energy -142766.802829
O1 0.00079 -0.00046 -0.00096
O2 0.00052 0.00032 -0.00182
O3 0.00047 0.00254 -0.00150
O4 -0.00199 0.00019 -0.00138
O5 -0.00500 0.00489 0.01555
O6 0.00054 -0.00050 -0.00032
O7 -0.00230 -0.00012 0.00004
O8 -0.00525 0.00256 0.00441
O9 -0.00037 -0.00451 -0.00147
O10 -0.00040 -0.00052 0.00012
O11 -0.00638 0.01773 -0.00802
O12 0.00001 0.01056 -0.00414
O13 -0.00040 -0.00127 0.00060
O14 0.00211 0.00377 -0.00225
O15 -0.00161 0.00013 -0.00320
O16 -0.00043 -0.00197 -0.00274
O17 -0.00197 0.00378 -0.00251
O18 0.00020 0.00009 -0.00055
F1 0.00035 -0.00389 0.00631
F2 0.00867 -0.08056 0.00373
F3 0.00150 -0.00018 -0.00070
F4 -0.00126 0.00118 0.00007
F5 0.00010 -0.00084 0.00142
F6 -0.00008 0.00194 0.00226
Cd1 -0.00038 0.00099 -0.00186
Cd2 0.00019 0.00003 0.00318
Cd3 0.00148 -0.00255 0.00034
Cd4 -0.01774 0.01065 -0.01326
Cd5 0.02028 0.03341 0.00232
Pb1 -0.00105 0.00046 0.00654
Bi1 -0.00151 -0.00030 -0.00090
Bi2 0.00201 -0.00413 -0.00089
Bi3 -0.00290 0.01345 0.00175
Bi4 0.00308 0.00302 0.00166
Bi5 0.00199 -0.00038 0.00068
Bi6 0.00679 -0.00944 -0.00243

F2 moved by 0.00021 -0.01500 0.00003; energy -142766.802829
O1 0.00084 -0.00042 0.00018
O2 -0.00089 -0.00038 -0.00362
O3 0.00099 -0.00329 0.00240
O4 -0.00097 -0.00014 -0.00249
O5 0.00432 0.00027 -0.01639
O6 0.00041 -0.00051 0.00166
O7 -0.00039 -0.00004 -0.00198
O8 0.00459 -0.00321 -0.00221
O9 -0.00503 0.00551 0.00320
O10 -0.00027 -0.00095 0.00101
O11 0.00615 -0.01591 0.00848
O12 -0.00097 -0.00951 0.00227
O13 -0.00085 -0.00086 0.00172
O14 -0.00378 -0.00307 0.00440
O15 -0.00038 0.00315 0.00250
O16 0.00228 0.00116 0.00171
O17 -0.00015 -0.00110 -0.00033
O18 0.00029 0.00038 -0.00100
F1 -0.00003 0.00445 -0.00210
F2 -0.00813 0.07916 -0.00108
F3 0.00095 -0.00069 -0.00104
F4 -0.00149 -0.00118 0.00047
F5 -0.00101 -0.00042 -0.00092
F6 -0.00112 -0.00124 0.00120
Cd1 0.00319 -0.00009 0.00244
Cd2 0.00026 0.00135 0.00197
Cd3 -0.00179 0.00197 0.00305
Cd4 0.01611 -0.01656 0.01439
Cd5 -0.01719 -0.03195 -0.00394
Pb1 0.00128 0.00249 -0.00513
Bi1 -0.00247 -0.00175 -0.00432
Bi2 0.00133 -0.00009 0.00662
Bi3 -0.00033 -0.01856 -0.00956
Bi4 0.00274 0.00365 0.00138
Bi5 0.00097 -0.00107 -0.00243
Bi6 0.00063 0.00951 -0.00242

F2 moved by -0.00309 -0.00200 0.01454; energy -142766.803143
O1 0.00040 -0.00150 0.00436
O2 0.00007 -0.00016 0.00379
O3 0.00150 -0.00076 0.00279
O4 -0.00100 0.00211 0.00181
O5 0.00096 0.01153 0.00434
O6 -0.00043 -0.00036 0.00609
O7 -0.00282 -0.00056 0.00494
O8 0.00112 -0.00153 0.00015
O9 -0.01072 0.01212 0.01205
O10 -0.00098 -0.00083 0.00082
O11 0.00127 -0.01153 0.00079
O12 -0.00193 0.00062 -0.00043
O13 -0.00300 -0.00270 0.00468
O14 -0.00201 -0.00221 0.00224
O15 0.00057 0.00023 0.01011
O16 0.00527 0.00126 0.01384
O17 -0.00131 0.00263 0.00092
O18 0.00050 0.00005 -0.00045
F1 -0.00618 0.00368 -0.00590
F2 -0.00513 0.01119 -0.04023
F3 0.00201 0.00211 0.00156
F4 -0.00118 -0.00461 0.00115
F5 0.00328 0.00350 0.00324
F6 -0.00147 0.00088 -0.00217
Cd1 0.00179 -0.00121 -0.00354
Cd2 -0.00010 -0.00050 -0.00150
Cd3 0.00181 -0.00274 0.00412
Cd4 0.01268 -0.00812 0.01693
Cd5 0.00084 -0.00162 0.00947
Pb1 0.00187 0.00306 -0.00706
Bi1 -0.00315 0.00124 -0.01237
Bi2 0.00182 -0.00480 -0.00694
Bi3 -0.00195 -0.01515 -0.00740
Bi4 0.00280 0.00296 -0.00691
Bi5 0.00190 -0.00021 -0.01426
Bi6 0.00097 0.00198 -0.00089

F2 moved by 0.00309 0.00200 -0.01454; energy -142766.803117
O1 0.00122 0.00062 -0.00508
O2 -0.00045 0.00008 -0.00918
O3 -0.00007 -0.00004 -0.00177
O4 -0.00194 -0.00203 -0.00566
O5 -0.00153 -0.00620 -0.00547
O6 0.00138 -0.00063 -0.00467
O7 0.00012 0.00039 -0.00683
O8 -0.00192 0.00116 0.00208
O9 0.00510 -0.01075 -0.01011
O10 0.00029 -0.00064 0.00032
O11 -0.00131 0.01301 0.00005
O12 0.00082 0.00091 -0.00148
O13 0.00173 0.00055 -0.00232
O14 0.00034 0.00289 0.00003
O15 -0.00253 0.00312 -0.01082
O16 -0.00328 -0.00201 -0.01461
O17 -0.00077 0.00000 -0.00367
O18 0.00000 0.00041 -0.00107
F1 0.00632 -0.00298 0.00997
F2 0.00908 -0.01099 0.04199
F3 0.00044 -0.00293 -0.00328
F4 -0.00155 0.00448 -0.00065
F5 -0.00419 -0.00485 -0.00269
F6 0.00026 -0.00014 0.00557
Cd1 0.00107 0.00207 0.00415
Cd2 0.00055 0.00187 0.00658
Cd3 -0.00213 0.00213 -0.00062
Cd4 -0.01494 0.00276 -0.01598
Cd5 0.00034 0.00040 -0.01147
Pb1 -0.00162 -0.00023 0.00828
Bi1 -0.00082 -0.00325 0.00706
Bi2 0.00150 0.00069 0.01259
Bi3 -0.00186 0.00961 0.00077
Bi4 0.00302 0.00372 0.00988
Bi5 0.00105 -0.00125 0.01233
Bi6 0.00636 -0.00189 -0.00408

F3 moved by 0.01500 0.00002 0.00001; energy -142766.802937
O1 -0.00040 0.00464 -0.00524
O2 -0.00302 -0.00090 -0.00555
O3 0.00033 -0.00141 0.00039
O4 0.01422 -0.00067 -0.00409
O5 0.00486 0.00596 0.00379
O6 -0.00005 0.00022 -0.00010
O7 0.00277 -0.00212 0.01591
O8 -0.00074 -0.00034 0.00134
O9 -0.00887 -0.00544 0.00216
O10 -0.00079 -0.00335 0.00261
O11 0.00021 0.00038 0.00097
O12 -0.00021 0.00092 -0.00127
O13 -0.00569 0.00270 0.00086
O14 -0.00084 0.00008 0.00146
O15 -0.00086 0.00238 -0.00044
O16 0.00188 0.00176 -0.00212
O17 -0.00107 -0.00009 -0.00090
O18 0.00144 -0.00208 -0.00015
F1 0.00006 0.00022 0.00265
F2 0.00126 0.00062 0.00232
F3 -0.06705 -0.02686 -0.00091
F4 0.00264 0.00769 -0.00225
F5 -0.00016 -0.00054 0.00158
F6 -0.00267 0.00024 0.00113
Cd1 0.01367 0.01417 0.00404
Cd2 -0.00212 0.00256 0.00726
Cd3 0.01626 -0.00437 -0.01522
Cd4 -0.00088 -0.00326 -0.00017
Cd5 0.00106 -0.00026 -0.00301
Pb1 0.00031 0.00182 0.00117
Bi1 -0.00404 -0.00520 -0.00110
Bi2 0.00589 -0.00011 0.00034
Bi3 -0.00340 -0.00650 -0.00338
Bi4 0.03052 0.02094 0.00003
Bi5 0.00196 -0.00433 -0.00079
Bi6 0.00358 0.00060 -0.00317

F3 moved by -0.01500 -0.00002 -0.00001; energy -142766.802909
O1 0.00206 -0.00547 0.00446
O2 0.00258 0.00077 -0.00003
O3 0.00111 0.00064 0.00057
O4 -0.01716 0.00063 0.00041
O5 -0.00556 -0.00085 -0.00497
O6 0.00101 -0.00123 0.00148
O7 -0.00542 0.00191 -0.01765
O8 -0.00002 0.00000 0.00086
O9 0.00331 0.00661 -0.00036
O10 0.00010 0.00189 -0.00150
O11 -0.00026 0.00113 -0.00027
O12 -0.00092 0.00054 -0.00061
O13 0.00435 -0.00478 0.00145
O14 -0.00085 0.00064 0.00075
O15 -0.00111 0.00093 -0.00027
O16 0.00001 -0.00251 0.00112
O17 -0.00105 0.00275 -0.00189
O18 -0.00091 0.00257 -0.00139
F1 0.00017 0.00044 0.00160
F2 0.00094 0.00006 0.00054
F3 0.06782 0.02655 -0.00036
F4 -0.00534 -0.00761 0.00273
F5 -0.00078 -0.00081 -0.00108
F6 0.00149 0.00052 0.00236
Cd1 -0.01143 -0.01468 -0.00355
Cd2 0.00251 -0.00117 -0.00216
Cd3 -0.01565 0.00336 0.01741
Cd4 -0.00036 -0.00254 0.00166
Cd5 0.00017 -0.00095 0.00091
Pb1 -0.00006 0.00106 0.00017
Bi1 0.00003 0.00315 -0.00414
Bi2 -0.00247 -0.00406 0.00538
Bi3 0.00019 0.00139 -0.00460
Bi4 -0.02331 -0.01312 0.00377
Bi5 0.00111 0.00286 -0.00093
Bi6 0.00379 -0.00055 -0.00177

F3 moved by -0.00021 0.01500 -0.00003; energy -142766.802752
O1 0.00054 0.00847 -0.00966
O2 0.00130 -0.00012 0.00316
O3 -0.00002 -0.00245 0.00092
O4 -0.00098 -0.00454 -0.00909
O5 0.00257 0.00514 0.00433
O6 -0.00010 0.00068 -0.00053
O7 0.00339 -0.00063 0.01655
O8 -0.00059 -0.00024 0.00125
O9 -0.01841 0.02494 0.00788
O10 -0.00012 0.00347 -0.00265
O11 0.00034 -0.00002 0.00166
O12 -0.00031 0.00077 -0.00107
O13 -0.00243 0.00500 0.00024
O14 -0.00094 -0.00013 0.00181
O15 -0.00087 0.00294 -0.00057
O16 -0.00023 0.00360 -0.00314
O17 -0.00077 -0.00091 -0.00088
O18 -0.00538 0.00740 -0.00456
F1 0.00043 0.00085 0.00348
F2 0.00080 0.00060 0.00397
F3 -0.02359 -0.08974 -0.01121
F4 0.00133 0.00120 -0.00340
F5 0.00068 -0.00037 0.00212
F6 -0.00037 -0.00098 0.00350
Cd1 0.02646 0.03599 0.00658
Cd2 -0.00007 0.00642 0.00510
Cd3 -0.00502 0.00890 0.00566
Cd4 -0.00105 -0.00363 -0.00090
Cd5 0.00114 -0.00018 -0.00400
Pb1 0.00032 0.00236 0.00145
Bi1 -0.00458 -0.01046 -0.00133
Bi2 0.00387 0.00074 -0.00204
Bi3 0.00124 -0.01166 -0.00858
Bi4 0.01138 0.01659 -0.00991
Bi5 0.00647 -0.01141 0.00836
Bi6 0.00364 0.00147 -0.00437

F3 moved by 0.00021 -0.01500 0.00003; energy -142766.802751
O1 0.00109 -0.00942 0.00904
O2 -0.00168 -0.00001 -0.00859
O3 0.00146 0.00167 0.00004
O4 -0.00205 0.00467 0.00522
O5 -0.00327 0.00003 -0.00548
O6 0.00105 -0.00167 0.00189
O7 -0.00606 0.00047 -0.01833
O8 -0.00017 -0.00010 0.00094
O9 0.01338 -0.02441 -0.00639
O10 -0.00054 -0.00481 0.00366
O11 -0.00040 0.00154 -0.00095
O12 -0.00082 0.00069 -0.00081
O13 0.00125 -0.00719 0.00209
O14 -0.00075 0.00086 0.00040
O15 -0.00109 0.00037 -0.00013
O16 0.00216 -0.00433 0.00218
O17 -0.00133 0.00357 -0.00192
O18 0.00558 -0.00661 0.00279
F1 -0.00020 -0.00018 0.00076
F2 0.00141 0.00010 -0.00114
F3 0.02770 0.09168 0.01008
F4 -0.00404 -0.00136 0.00389
F5 -0.00162 -0.00098 -0.00163
F6 -0.00080 0.00174 0.00004
Cd1 -0.02613 -0.03818 -0.00637
Cd2 0.00050 -0.00505 0.00008
Cd3 0.00481 -0.00944 -0.00235
Cd4 -0.00018 -0.00218 0.00240
Cd5 0.00009 -0.00106 0.00189
Pb1 -0.00008 0.00051 -0.00011
Bi1 0.00060 0.00844 -0.00392
Bi2 -0.00050 -0.00490 0.00776
Bi3 -0.00451 0.00654 0.00067
Bi4 -0.00502 -0.00941 0.01317
Bi5 -0.00353 0.00987 -0.01019
Bi6 0.00373 -0.00142 -0.00057

F3 moved by -0.00309 -0.00200 0.01454; energy -142766.803065
O1 0.00136 -0.00717 0.00197
O2 0.00666 0.00667 0.01220
O3 -0.00056 -0.00163 0.00362
O4 -0.00333 -0.00314 -0.00410
O5 -0.00067 0.00392 -0.00080
O6 0.00077 -0.00086 0.00137
O7 -0.00168 -0.00036 0.00152
O8 -0.00096 -0.00041 0.00159
O9 -0.00303 0.01138 -0.00794
O10 -0.00051 -0.00251 0.00191
O11 0.00019 0.00028 0.00286
O12 0.00003 0.00104 -0.00143
O13 -0.00086 0.00093 -0.00111
O14 -0.00064 0.00015 0.00341
O15 -0.00074 0.00242 0.00134
O16 0.00043 -0.00029 -0.00502
O17 -0.00030 -0.00064 0.00048
O18 0.00353 -0.00457 0.00055
F1 0.00003 0.00066 0.00344
F2 0.00133 0.00043 0.00340
F3 0.01764 0.00678 -0.04408
F4 -0.00817 -0.01112 -0.00099
F5 0.00104 -0.00048 0.00191
F6 0.00126 0.00053 0.01081
Cd1 -0.00416 -0.00576 0.00451
Cd2 0.00366 0.00290 -0.00236
Cd3 -0.01272 0.00241 0.01909
Cd4 -0.00060 -0.00345 -0.00201
Cd5 -0.00050 -0.00202 -0.00487
Pb1 -0.00026 0.00178 -0.00298
Bi1 -0.00096 -0.00191 -0.00227
Bi2 -0.00184 0.00003 -0.00327
Bi3 -0.00038 -0.00121 -0.00308
Bi4 0.00119 -0.00089 0.01114
Bi5 -0.00082 0.00449 0.00828
Bi6 0.00466 0.00167 -0.00898

F3 moved by 0.00309 0.00200 -0.01454; energy -142766.803089
O1 0.00025 0.00615 -0.00270
O2 -0.00691 -0.00652 -0.01717
O3 0.00201 0.00086 -0.00267
O4 0.00039 0.00319 0.00018
O5 0.00003 0.00124 -0.00025
O6 0.00019 -0.00014 -0.00004
O7 -0.00106 0.00022 -0.00369
O8 0.00020 0.00007 0.00060
O9 -0.00251 -0.01031 0.00990
O10 -0.00017 0.00106 -0.00080
O11 -0.00024 0.00122 -0.00217
O12 -0.00116 0.00041 -0.00044
O13 -0.00033 -0.00312 0.00342
O14 -0.00106 0.00056 -0.00123
O15 -0.00123 0.00089 -0.00207
O16 0.00144 -0.00050 0.00407
O17 -0.00181 0.00330 -0.00331
O18 -0.00313 0.00516 -0.00207
F1 0.00022 -0.00002 0.00081
F2 0.00087 0.00026 -0.00053
F3 -0.01685 -0.00769 0.04348
F4 0.00561 0.01135 0.00150
F5 -0.00197 -0.00086 -0.00144
F6 -0.00250 0.00023 -0.00756
Cd1 0.00717 0.00686 -0.00405
Cd2 -0.00315 -0.00152 0.00747
Cd3 0.01388 -0.00360 -0.01707
Cd4 -0.00064 -0.00235 0.00352
Cd5 0.00177 0.00085 0.00278
Pb1 0.00050 0.00112 0.00436
Bi1 -0.00298 -0.00010 -0.00293
Bi2 0.00509 -0.00421 0.00900
Bi3 -0.00286 -0.00395 -0.00493
Bi4 0.00457 0.00755 -0.00795
Bi5 0.00376 -0.00597 -0.01005
Bi6 0.00269 -0.00163 0.00413

F4 moved by 0.01500 0.00002 0.00001; energy -142766.803223
O1 0.00080 -0.00029 -0.00034
O2 -0.00091 -0.00039 -0.00144
O3 0.00053 -0.00035 0.00065
O4 -0.00145 0.00090 -0.00180
O5 0.00100 0.00025 -0.00104
O6 0.00047 -0.00056 0.00072
O7 -0.00189 -0.00020 -0.00399
O8 0.00009 -0.00112 -0.00201
O9 -0.00415 0.00292 0.00272
O10 0.00081 0.00080 -0.00087
O11 -0.00003 0.00061 0.00022
O12 0.00100 0.00133 -0.00245
O13 -0.00067 -0.00043 0.00074
O14 -0.00090 0.00047 0.00138
O15 -0.00100 0.00167 -0.00051
O16 0.00063 0.00085 0.00019
O17 -0.00092 0.00140 -0.00164
O18 0.00874 -0.00082 0.00091
F1 -0.00092 0.00147 0.00100
F2 0.00092 0.00046 0.00160
F3 0.00520 0.00223 -0.00672
F4 -0.02606 -0.02521 0.00326
F5 -0.00041 -0.00070 -0.00007
F6 0.00332 0.00335 0.00691
Cd1 0.00042 -0.00039 -0.00026
Cd2 0.00038 0.00047 0.00279
Cd3 0.00344 0.01861 0.00365
Cd4 -0.00054 -0.00302 0.00104
Cd5 -0.00035 -0.00156 -0.00107
Pb1 0.00001 0.00154 0.00089
Bi1 -0.00192 -0.00072 -0.00274
Bi2 0.00062 -0.00249 0.00366
Bi3 0.00129 -0.00426 -0.00432
Bi4 0.00621 0.00360 0.00408
Bi5 0.00202 -0.00084 -0.00152
Bi6 0.00430 0.00046 -0.00352

F4 moved by -0.01500 -0.00002 -0.00001; energy -142766.803266
O1 0.00083 -0.00060 -0.00042
O2 0.00060 0.00033 -0.00403
O3 0.00092 -0.00043 0.00030
O4 -0.00151 -0.00081 -0.00206
O5 -0.00175 0.00490 -0.00005
O6 0.00048 -0.00044 0.00064
O7 -0.00084 0.00003 0.00200
O8 -0.00086 0.00075 0.00410
O9 -0.00126 -0.00185 -0.00093
O10 -0.00155 -0.00218 0.00197
O11 -0.00003 0.00090 0.00048
O12 -0.00210 0.00014 0.00056
O13 -0.00057 -0.00172 0.00162
O14 -0.00079 0.00025 0.00081
O15 -0.00096 0.00164 -0.00020
O16 0.00122 -0.00160 -0.00112
O17 -0.00120 0.00126 -0.00117
O18 -0.00816 0.00140 -0.00240
F1 0.00117 -0.00080 0.00325
F2 0.00128 0.00024 0.00126
F3 -0.00280 -0.00322 0.00507
F4 0.02302 0.02484 -0.00263
F5 -0.00053 -0.00065 0.00054
F6 -0.00447 -0.00265 -0.00348
Cd1 0.00243 0.00128 0.00086
Cd2 0.00006 0.00089 0.00234
Cd3 -0.00344 -0.01883 -0.00020
Cd4 -0.00070 -0.00278 0.00047
Cd5 0.00160 0.00036 -0.00104
Pb1 0.00023 0.00135 0.00046
Bi1 -0.00204 -0.00129 -0.00251
Bi2 0.00274 -0.00169 0.00209
Bi3 -0.00453 -0.00100 -0.00360
Bi4 -0.00044 0.00308 -0.00118
Bi5 0.00094 -0.00064 -0.00031
Bi6 0.00306 -0.00041 -0.00138

F4 moved by -0.00021 0.01500 -0.00003; energy -142766.802574
O1 0.00100 0.00005 0.00009
O2 -0.00023 -0.00005 -0.00364
O3 0.00016 -0.00008 0.00094
O4 -0.00131 0.00150 -0.00434
O5 0.00503 0.03531 0.00230
O6 0.00027 0.00010 0.00132
O7 -0.00194 0.00005 -0.00312
O8 -0.00049 -0.00076 0.00116
O9 -0.00784 0.00712 0.00769
O10 -0.00161 -0.00248 0.00277
O11 -0.00015 0.00166 0.00072
O12 -0.00050 0.00065 -0.00081
O13 -0.00026 -0.00349 0.00309
O14 -0.00089 0.00121 0.00155
O15 -0.00062 0.00192 -0.00002
O16 0.00118 0.00368 0.00464
O17 -0.00079 0.00148 -0.00143
O18 0.00122 0.00315 -0.00302
F1 -0.00564 0.00466 -0.00287
F2 0.00274 0.00153 -0.00283
F3 0.00878 0.00097 -0.01047
F4 -0.02490 -0.11298 -0.00245
F5 -0.00076 -0.00123 -0.00036
F6 0.00908 0.00301 0.01325
Cd1 0.00058 -0.00447 -0.00010
Cd2 0.00034 0.00024 0.00317
Cd3 0.01292 0.08598 0.00766
Cd4 -0.00030 -0.00387 0.00248
Cd5 -0.00057 -0.00487 -0.00154
Pb1 0.00024 0.00064 0.00029
Bi1 -0.00178 -0.00039 -0.00418
Bi2 0.00146 -0.00179 0.00403
Bi3 -0.00537 -0.02388 -0.00751
Bi4 0.00371 0.00990 0.00056
Bi5 0.00284 -0.00512 -0.00365
Bi6 0.00447 0.00070 -0.00528

F4 moved by 0.00021 -0.01500 0.00003; energy -142766.802533
O1 0.00063 -0.00095 -0.00081
O2 0.00000 0.00000 -0.00192
O3 0.00128 -0.00066 -0.00001
O4 -0.00163 -0.00135 0.00058
O5 -0.00530 -0.02986 -0.00338
O6 0.00068 -0.00110 0.00005
O7 -0.00086 -0.00024 0.00101
O8 -0.00025 0.00045 0.00106
O9 0.00233 -0.00598 -0.00579
O10 0.00091 0.00099 -0.00164
O11 0.00008 -0.00011 -0.00006
O12 -0.00067 0.00080 -0.00103
O13 -0.00100 0.00127 -0.00072
O14 -0.00080 -0.00046 0.00062
O15 -0.00135 0.00138 -0.00071
O16 0.00072 -0.00441 -0.00545
O17 -0.00132 0.00121 -0.00138
O18 -0.00073 -0.00267 0.00146
F1 0.00574 -0.00396 0.00697
F2 -0.00050 -0.00087 0.00554
F3 -0.00644 -0.00170 0.00889
F4 0.02423 0.12118 0.00399
F5 -0.00019 -0.00014 0.00082
F6 -0.01038 -0.00214 -0.00996
Cd1 0.00220 0.00532 0.00058
Cd2 0.00009 0.00108 0.00194
Cd3 -0.01512 -0.09588 -0.00506
Cd4 -0.00094 -0.00193 -0.00091
Cd5 0.00180 0.00362 -0.00046
Pb1 0.00000 0.00222 0.00108
Bi1 -0.00218 -0.00156 -0.00108
Bi2 0.00189 -0.00240 0.00174
Bi3 0.00209 0.01918 -0.00068
Bi4 0.00204 -0.00324 0.00274
Bi5 0.00015 0.00368 0.00171
Bi6 0.00289 -0.00072 0.00037

F4 moved by -0.00309 -0.00200 0.01454; energy -142766.803149
O1 0.00099 0.00033 -0.00092
O2 -0.00927 -0.00187 0.00858
O3 -0.00066 -0.00204 0.00415
O4 -0.00116 -0.00578 -0.00393
O5 -0.00479 -0.00175 -0.00298
O6 0.00028 -0.00029 0.00247
O7 0.00424 0.00119 0.01370
O8 -0.00333 0.00079 0.00675
O9 -0.00005 -0.00298 -0.00700
O10 0.00025 0.00079 -0.00069
O11 0.00000 0.00094 0.00324
O12 -0.00266 0.00042 0.00110
O13 -0.00223 0.00419 0.00013
O14 -0.00026 0.00062 0.00365
O15 -0.00044 0.00256 0.00212
O16 0.00146 0.00006 -0.00646
O17 -0.00006 -0.00071 0.00168
O18 -0.00159 -0.00141 0.00065
F1 0.00121 -0.00029 0.00382
F2 0.00144 -0.00002 0.00298
F3 -0.00306 -0.00479 -0.00063
F4 0.00981 0.01749 -0.03466
F5 0.00044 -0.00075 0.00277
F6 0.00198 0.00345 0.00442
Cd1 0.00183 0.00199 0.00495
Cd2 0.00052 0.00406 0.00097
Cd3 -0.00337 -0.01438 0.00535
Cd4 -0.00067 -0.00319 -0.00240
Cd5 0.00036 -0.00169 -0.00368
Pb1 0.00017 0.00106 -0.00396
Bi1 -0.00265 -0.00500 -0.00316
Bi2 0.00181 0.00080 -0.00535
Bi3 -0.00189 0.00483 0.00508
Bi4 0.00615 0.00211 0.00468
Bi5 0.00135 -0.00061 0.00332
Bi6 0.00395 -0.00009 -0.01061

F4 moved by 0.00309 0.00200 -0.01454; energy -142766.803137
O1 0.00064 -0.00119 0.00012
O2 0.00865 0.00174 -0.01381
O3 0.00209 0.00124 -0.00318
O4 -0.00180 0.00578 -0.00003
O5 0.00408 0.00695 0.00187
O6 0.00067 -0.00071 -0.00111
O7 -0.00677 -0.00132 -0.01534
O8 0.00268 -0.00125 -0.00483
O9 -0.00539 0.00407 0.00871
O10 -0.00091 -0.00223 0.00179
O11 -0.00004 0.00054 -0.00250
O12 0.00170 0.00111 -0.00312
O13 0.00099 -0.00628 0.00212
O14 -0.00144 0.00008 -0.00142
O15 -0.00153 0.00076 -0.00282
O16 0.00044 -0.00087 0.00541
O17 -0.00204 0.00334 -0.00447
O18 0.00205 0.00185 -0.00217
F1 -0.00094 0.00093 0.00048
F2 0.00075 0.00072 -0.00004
F3 0.00545 0.00384 -0.00117
F4 -0.01273 -0.01786 0.03423
F5 -0.00136 -0.00059 -0.00226
F6 -0.00310 -0.00271 -0.00081
Cd1 0.00101 -0.00113 -0.00426
Cd2 -0.00007 -0.00261 0.00418
Cd3 0.00308 0.01421 -0.00206
Cd4 -0.00058 -0.00262 0.00385
Cd5 0.00087 0.00048 0.00148
Pb1 0.00007 0.00184 0.00529
Bi1 -0.00135 0.00289 -0.00201
Bi2 0.00156 -0.00494 0.01101
Bi3 -0.00138 -0.00981 -0.01304
Bi4 -0.00031 0.00445 -0.00065
Bi5 0.00161 -0.00086 -0.00498
Bi6 0.00344 0.00021 0.00566

F5 moved by 0.01500 0.00002 0.00001; energy -142766.803159
O1 0.00057 0.00004 -0.00059
O2 0.00347 0.00047 0.01350
O3 0.00650 0.00365 -0.00204
O4 -0.00136 0.00119 -0.00137
O5 -0.00052 0.00299 0.00067
O6 0.00120 0.00020 -0.00008
O7 -0.00162 -0.00067 0.00064
O8 0.00056 0.00045 -0.00011
O9 -0.00307 0.00103 0.00230
O10 -0.00035 -0.00079 0.00062
O11 0.00043 0.00167 -0.00024
O12 -0.00020 0.00138 -0.00079
O13 -0.00046 -0.00266 0.00109
O14 -0.00436 0.00002 -0.00119
O15 0.00353 0.00438 -0.00819
O16 0.00082 -0.00029 0.00057
O17 0.00066 0.00947 -0.00048
O18 0.00026 0.00025 -0.00082
F1 -0.00083 0.00060 0.00562
F2 0.00697 0.00101 0.00664
F3 0.00153 0.00073 0.00089
F4 -0.00131 -0.00031 0.00116
F5 -0.03529 -0.04360 -0.01665
F6 -0.00063 0.00054 0.00273
Cd1 0.00123 -0.00021 -0.00061
Cd2 -0.00028 -0.00042 0.00361
Cd3 -0.00006 -0.00092 0.00042
Cd4 0.01218 0.02484 0.01118
Cd5 0.00032 -0.00157 -0.00168
Pb1 -0.00175 -0.00336 0.00326
Bi1 -0.00070 0.00097 0.00079
Bi2 -0.00034 -0.00530 -0.00940
Bi3 -0.00171 -0.00216 -0.00828
Bi4 0.00587 0.00478 -0.00286
Bi5 0.00189 -0.00132 -0.00148
Bi6 0.00690 0.00298 0.00127

F5 moved by -0.01500 -0.00002 -0.00001; energy -142766.803167
O1 0.00107 -0.00092 -0.00018
O2 -0.00394 -0.00056 -0.01934
O3 -0.00511 -0.00463 0.00303
O4 -0.00160 -0.00115 -0.00251
O5 -0.00013 0.00215 -0.00179
O6 -0.00025 -0.00121 0.00146
O7 -0.00098 0.00053 -0.00253
O8 -0.00133 -0.00080 0.00232
O9 -0.00235 0.00003 -0.00056
O10 -0.00034 -0.00067 0.00050
O11 -0.00056 -0.00012 0.00098
O12 -0.00099 0.00004 -0.00105
O13 -0.00079 0.00055 0.00123
O14 0.00276 0.00063 0.00344
O15 -0.00552 -0.00100 0.00751
O16 0.00106 -0.00049 -0.00155
O17 -0.00269 -0.00690 -0.00231
O18 0.00024 0.00021 -0.00073
F1 0.00106 0.00004 -0.00147
F2 -0.00476 -0.00029 -0.00376
F3 0.00092 -0.00160 -0.00266
F4 -0.00143 0.00026 -0.00064
F5 0.03547 0.04160 0.01735
F6 -0.00055 0.00022 0.00070
Cd1 0.00160 0.00110 0.00122
Cd2 0.00077 0.00182 0.00148
Cd3 -0.00026 0.00033 0.00302
Cd4 -0.01340 -0.02953 -0.00935
Cd5 0.00090 0.00036 -0.00039
Pb1 0.00193 0.00630 -0.00202
Bi1 -0.00325 -0.00303 -0.00607
Bi2 0.00253 0.00106 0.01496
Bi3 -0.00152 -0.00296 0.00040
Bi4 -0.00011 0.00186 0.00596
Bi5 0.00106 -0.00014 -0.00031
Bi6 0.00060 -0.00304 -0.00626

F5 moved by -0.00021 0.01500 -0.00003; energy -142766.802680
O1 0.00061 0.00040 -0.00017
O2 -0.00001 -0.00041 -0.00007
O3 -0.00102 0.00205 0.00166
O4 -0.00131 0.00052 -0.00138
O5 -0.00031 0.00357 -0.00021
O6 0.00067 0.00169 0.00145
O7 -0.00202 -0.00259 0.00018
O8 0.00068 0.00010 0.00033
O9 -0.00289 0.00114 0.00191
O10 -0.00031 -0.00065 0.00047
O11 -0.00902 0.00882 0.00110
O12 -0.00076 0.00138 -0.00041
O13 -0.00026 -0.00142 0.00099
O14 -0.00173 0.02071 0.00274
O15 0.00708 0.00784 -0.00931
O16 0.00093 -0.00001 0.00028
O17 0.00855 0.01627 0.00420
O18 0.00022 0.00012 -0.00062
F1 -0.00084 0.00187 0.00977
F2 0.00614 0.00017 0.00674
F3 0.00136 -0.00012 -0.00061
F4 -0.00140 -0.00057 0.00010
F5 -0.04382 -0.10064 -0.02833
F6 0.00066 0.00248 -0.00145
Cd1 0.00139 -0.00007 -0.00012
Cd2 0.00047 -0.00021 -0.00111
Cd3 0.00031 -0.00139 0.00229
Cd4 0.03037 0.06230 0.02317
Cd5 0.00176 -0.00503 -0.00095
Pb1 -0.00109 -0.00880 -0.00040
Bi1 -0.00074 -0.00064 0.00169
Bi2 -0.00178 0.00794 -0.00226
Bi3 -0.00275 -0.00155 -0.00818
Bi4 0.00326 0.00392 0.00039
Bi5 0.00149 -0.00159 -0.00189
Bi6 0.00619 -0.01755 -0.00190

F5 moved by 0.00021 -0.01500 0.00003; energy -142766.802721
O1 0.00101 -0.00128 -0.00060
O2 -0.00033 0.00035 -0.00515
O3 0.00252 -0.00275 -0.00076
O4 -0.00164 -0.00043 -0.00248
O5 -0.00035 0.00155 -0.00086
O6 0.00031 -0.00272 -0.00018
O7 -0.00065 0.00243 -0.00193
O8 -0.00145 -0.00044 0.00188
O9 -0.00253 -0.00007 -0.00011
O10 -0.00038 -0.00082 0.00064
O11 0.00910 -0.00754 -0.00041
O12 -0.00037 0.00006 -0.00146
O13 -0.00099 -0.00076 0.00133
O14 -0.00015 -0.01997 -0.00061
O15 -0.00898 -0.00457 0.00842
O16 0.00094 -0.00078 -0.00123
O17 -0.01097 -0.01399 -0.00729
O18 0.00027 0.00035 -0.00092
F1 0.00107 -0.00125 -0.00542
F2 -0.00389 0.00046 -0.00385
F3 0.00111 -0.00070 -0.00109
F4 -0.00135 0.00052 0.00046
F5 0.04008 0.09504 0.02684
F6 -0.00186 -0.00173 0.00498
Cd1 0.00144 0.00094 0.00070
Cd2 -0.00004 0.00152 0.00625
Cd3 -0.00065 0.00078 0.00108
Cd4 -0.02855 -0.06275 -0.01956
Cd5 -0.00050 0.00387 -0.00120
Pb1 0.00140 0.01169 0.00184
Bi1 -0.00322 -0.00130 -0.00692
Bi2 0.00498 -0.01233 0.00767
Bi3 -0.00050 -0.00353 0.00022
Bi4 0.00257 0.00277 0.00253
Bi5 0.00150 0.00012 0.00012
Bi6 0.00113 0.01732 -0.00282

F5 moved by -0.00309 -0.00200 0.01454; energy -142766.803271
O1 0.00049 -0.00104 0.00051
O2 -0.00052 0.00014 -0.00041
O3 0.00228 0.00407 -0.00289
O4 -0.00136 0.00128 -0.00083
O5 -0.00048 0.00296 0.00124
O6 0.00003 -0.00067 0.00090
O7 0.00508 0.00106 0.01247
O8 -0.00081 -0.00025 0.00128
O9 -0.00316 0.00110 0.00367
O10 -0.00037 -0.00089 0.00071
O11 0.00330 -0.00154 -0.00268
O12 -0.00212 -0.00053 0.00004
O13 -0.00113 -0.00241 0.00196
O14 -0.00388 -0.00140 -0.00301
O15 -0.00442 -0.00287 -0.00139
O16 0.00108 -0.00028 0.00241
O17 0.00023 0.00768 -0.00458
O18 0.00029 0.00040 -0.00103
F1 0.00085 0.00239 0.00695
F2 0.00238 0.00143 0.00342
F3 0.00242 0.00112 0.00093
F4 -0.00168 -0.00046 0.00247
F5 -0.00372 -0.00546 -0.02364
F6 -0.00054 0.00019 0.00295
Cd1 0.00128 -0.00005 -0.00158
Cd2 0.00048 -0.00256 0.00111
Cd3 -0.00012 -0.00062 -0.00067
Cd4 0.00114 0.00083 0.00574
Cd5 0.00146 -0.00261 -0.00184
Pb1 0.00185 0.00090 0.00703
Bi1 -0.00020 0.00319 -0.00672
Bi2 -0.00093 -0.00727 0.00732
Bi3 -0.00278 -0.00277 -0.01109
Bi4 0.00076 0.00304 -0.00436
Bi5 0.00191 -0.00066 -0.00382
Bi6 0.00098 0.00265 0.00752

F5 moved by 0.00309 0.00200 -0.01454; energy -142766.803257
O1 0.00114 0.00016 -0.00126
O2 0.00017 -0.00021 -0.00489
O3 -0.00080 -0.00482 0.00384
O4 -0.00159 -0.00123 -0.00303
O5 -0.00017 0.00218 -0.00235
O6 0.00092 -0.00032 0.00048
O7 -0.00796 -0.00126 -0.01479
O8 0.00003 -0.00010 0.00093
O9 -0.00227 -0.00003 -0.00189
O10 -0.00032 -0.00057 0.00041
O11 -0.00334 0.00304 0.00337
O12 0.00092 0.00193 -0.00186
O13 -0.00012 0.00029 0.00038
O14 0.00221 0.00206 0.00520
O15 0.00248 0.00621 0.00076
O16 0.00079 -0.00051 -0.00335
O17 -0.00232 -0.00497 0.00182
O18 0.00020 0.00007 -0.00051
F1 -0.00059 -0.00168 -0.00271
F2 -0.00021 -0.00072 -0.00062
F3 0.00001 -0.00199 -0.00267
F4 -0.00106 0.00041 -0.00195
F5 0.00319 0.00473 0.02463
F6 -0.00065 0.00058 0.00048
Cd1 0.00155 0.00094 0.00217
Cd2 -0.00005 0.00397 0.00401
Cd3 -0.00020 0.00003 0.00409
Cd4 -0.00261 -0.00718 -0.00450
Cd5 -0.00021 0.00139 -0.00024
Pb1 -0.00162 0.00197 -0.00570
Bi1 -0.00382 -0.00527 0.00150
Bi2 0.00426 0.00311 -0.00178
Bi3 -0.00049 -0.00236 0.00312
Bi4 0.00514 0.00365 0.00738
Bi5 0.00105 -0.00080 0.00200
Bi6 0.00640 -0.00262 -0.01238

F6 moved by 0.01500 0.00002 0.00001; energy -142766.802838
O1 0.00068 -0.00067 -0.00021
O2 -0.00047 0.00015 -0.00189
O3 0.00409 -0.00160 -0.00208
O4 -0.00106 -0.00051 -0.00132
O5 0.01405 0.00365 -0.00706
O6 0.00066 -0.00087 0.00151
O7 -0.00119 0.00012 -0.00013
O8 -0.00176 -0.00405 0.00487
O9 -0.00163 -0.00229 0.00229
O10 -0.00024 -0.00038 0.00044
O11 0.00604 -0.00037 0.00224
O12 0.00464 0.00056 -0.00277
O13 -0.00092 -0.00095 0.00154
O14 -0.00452 -0.00098 0.00922
O15 -0.00098 0.00188 0.00073
O16 0.00116 -0.00023 -0.00120
O17 -0.00307 0.00094 -0.00283
O18 0.00031 -0.00011 -0.00068
F1 -0.00445 0.00027 0.00031
F2 0.00212 0.00090 0.00082
F3 -0.00086 -0.00024 0.00066
F4 0.00251 0.00983 0.00511
F5 -0.00050 0.00058 0.00047
F6 -0.07819 -0.01079 -0.05760
Cd1 0.00184 0.00021 0.00210
Cd2 0.00035 0.00073 0.00253
Cd3 0.03712 -0.01156 0.04539
Cd4 -0.00052 -0.00363 0.00052
Cd5 0.01930 0.01778 0.00790
Pb1 -0.00175 0.00376 -0.00301
Bi1 -0.00188 -0.00115 -0.00347
Bi2 0.00158 -0.00327 0.00155
Bi3 -0.00285 -0.00525 -0.00094
Bi4 0.00308 0.00259 -0.00125
Bi5 0.00075 0.00006 -0.00216
Bi6 0.00662 0.00496 -0.00147

F6 moved by -0.01500 -0.00002 -0.00001; energy -142766.802858
O1 0.00095 -0.00020 -0.00055
O2 0.00009 -0.00023 -0.00353
O3 -0.00271 0.00086 0.00310
O4 -0.00189 0.00057 -0.00254
O5 -0.01471 0.00133 0.00607
O6 0.00029 -0.00013 -0.00014
O7 -0.00151 -0.00028 -0.00179
O8 0.00091 0.00382 -0.00274
O9 -0.00382 0.00337 -0.00051
O10 -0.00045 -0.00108 0.00067
O11 -0.00615 0.00190 -0.00169
O12 -0.00582 0.00095 0.00087
O13 -0.00033 -0.00118 0.00079
O14 0.00289 0.00172 -0.00696
O15 -0.00099 0.00142 -0.00146
O16 0.00071 -0.00056 0.00026
O17 0.00095 0.00172 0.00001
O18 0.00018 0.00058 -0.00085
F1 0.00467 0.00045 0.00394
F2 0.00009 -0.00018 0.00203
F3 0.00330 -0.00061 -0.00241
F4 -0.00526 -0.00979 -0.00451
F5 -0.00042 -0.00194 0.00002
F6 0.07660 0.01363 0.05902
Cd1 0.00097 0.00067 -0.00153
Cd2 0.00009 0.00066 0.00259
Cd3 -0.03589 0.01025 -0.03913
Cd4 -0.00070 -0.00217 0.00097
Cd5 -0.01909 -0.02064 -0.01071
Pb1 0.00196 -0.00089 0.00440
Bi1 -0.00209 -0.00088 -0.00176
Bi2 0.00178 -0.00089 0.00417
Bi3 -0.00034 0.00016 -0.00701
Bi4 0.00276 0.00409 0.00427
Bi5 0.00222 -0.00152 0.00035
Bi6 0.00084 -0.00491 -0.00361

F6 moved by -0.00021 0.01500 -0.00003; energy -142766.802981
O1 0.00113 -0.00057 -0.00170
O2 -0.00038 0.00048 -0.00359
O3 0.00667 -0.00217 -0.00562
O4 -0.00158 -0.00086 -0.00321
O5 0.00443 0.00660 -0.00641
O6 0.00091 -0.00092 0.00038
O7 -0.00079 0.00029 -0.00165
O8 0.00023 0.00208 -0.00197
O9 -0.00259 0.00301 -0.00337
O10 -0.00058 -0.00191 0.00134
O11 0.00285 -0.00332 0.00367
O12 -0.00555 0.00215 -0.00066
O13 -0.00021 -0.00002 0.00069
O14 -0.00299 -0.00348 0.01144
O15 -0.00133 0.00175 -0.00017
O16 0.00050 0.00051 -0.00253
O17 -0.00268 0.00059 -0.00337
O18 0.00041 0.00151 -0.00171
F1 -0.00605 0.01373 0.00234
F2 0.00111 0.00195 0.00219
F3 0.00112 -0.00180 -0.00099
F4 0.00158 0.00239 0.00439
F5 -0.00031 0.00140 0.00036
F6 -0.01044 -0.05995 0.00452
Cd1 0.00167 0.00111 0.00328
Cd2 0.00077 0.00100 0.00410
Cd3 -0.01528 0.00812 -0.01525
Cd4 0.00047 -0.00467 -0.00278
Cd5 0.02469 0.03008 0.00862
Pb1 -0.00263 0.00575 -0.00164
Bi1 -0.00204 -0.00192 -0.00194
Bi2 0.00109 -0.00433 0.00397
Bi3 -0.00014 -0.01184 -0.00052
Bi4 0.00282 0.00364 0.00133
Bi5 0.00146 -0.00092 0.00276
Bi6 0.00172 0.01058 0.00381

F6 moved by 0.00021 -0.01500 0.00003; energy -142766.802963
O1 0.00050 -0.00031 0.00094
O2 0.00000 -0.00055 -0.00184
O3 -0.00523 0.00141 0.00659
O4 -0.00138 0.00092 -0.00067
O5 -0.00517 -0.00141 0.00537
O6 0.00004 -0.00008 0.00097
O7 -0.00191 -0.00045 -0.00028
O8 -0.00104 -0.00238 0.00413
O9 -0.00284 -0.00191 0.00516
O10 -0.00012 0.00044 -0.00021
O11 -0.00289 0.00481 -0.00295
O12 0.00430 -0.00061 -0.00128
O13 -0.00104 -0.00212 0.00164
O14 0.00130 0.00423 -0.00931
O15 -0.00064 0.00156 -0.00054
O16 0.00138 -0.00129 0.00160
O17 0.00057 0.00207 0.00057
O18 0.00008 -0.00101 0.00016
F1 0.00645 -0.01350 0.00189
F2 0.00111 -0.00122 0.00066
F3 0.00134 0.00093 -0.00079
F4 -0.00429 -0.00253 -0.00380
F5 -0.00062 -0.00278 0.00012
F6 0.01144 0.06219 0.00016
Cd1 0.00116 -0.00025 -0.00268
Cd2 -0.00033 0.00039 0.00103
Cd3 0.01478 -0.00827 0.01850
Cd4 -0.00173 -0.00115 0.00432
Cd5 -0.02540 -0.03291 -0.01169
Pb1 0.00288 -0.00288 0.00300
Bi1 -0.00193 -0.00012 -0.00329
Bi2 0.00227 0.00017 0.00175
Bi3 -0.00316 0.00670 -0.00752
Bi4 0.00302 0.00305 0.00171
Bi5 0.00151 -0.00056 -0.00455
Bi6 0.00565 -0.01052 -0.00876

F6 moved by -0.00309 -0.00200 0.01454; energy -142766.802937
O1 0.00010 -0.00090 0.00419
O2 -0.00094 -0.00107 0.00304
O3 -0.01159 0.00153 0.01525
O4 -0.00121 0.00007 0.00231
O5 -0.00030 -0.00347 -0.00045
O6 -0.00029 0.00018 0.00641
O7 -0.00156 -0.00082 0.00458
O8 -0.00038 -0.00027 0.00154
O9 -0.00145 -0.00637 0.00878
O10 -0.00036 -0.00088 0.00034
O11 -0.00188 0.00414 -0.00089
O12 0.00134 -0.00144 0.00014
O13 -0.00255 -0.00151 0.00437
O14 0.00158 0.00526 0.01020
O15 0.00075 0.00305 0.00327
O16 0.00138 -0.00129 0.00346
O17 0.00295 -0.00129 0.00458
O18 0.00014 0.00027 -0.00027
F1 -0.00037 0.00031 -0.00329
F2 0.00095 0.00053 -0.00233
F3 0.00106 0.00141 0.00816
F4 0.00245 0.00895 0.00393
F5 0.00051 -0.00428 0.00120
F6 -0.04094 0.01223 -0.07646
Cd1 0.00324 0.00366 -0.00594
Cd2 -0.00054 0.00109 -0.00349
Cd3 0.03501 -0.01267 0.03949
Cd4 0.00091 -0.00523 0.00358
Cd5 0.00487 0.00246 0.00956
Pb1 0.00023 -0.00393 -0.00455
Bi1 -0.00115 -0.00023 -0.00887
Bi2 0.00198 0.00355 -0.00226
Bi3 -0.00198 0.00028 -0.00009
Bi4 0.00140 0.00060 -0.00966
Bi5 0.00007 0.00107 -0.01271
Bi6 0.00668 -0.00494 -0.00701

F6 moved by 0.00309 0.00200 -0.01454; energy -142766.802884
O1 0.00153 0.00001 -0.00499
O2 0.00058 0.00102 -0.00849
O3 0.01335 -0.00238 -0.01462
O4 -0.00173 -0.00001 -0.00621
O5 -0.00035 0.00866 -0.00075
O6 0.00126 -0.00119 -0.00510
O7 -0.00115 0.00066 -0.00653
O8 -0.00042 -0.00011 0.00071
O9 -0.00396 0.00737 -0.00703
O10 -0.00033 -0.00056 0.00077
O11 0.00189 -0.00269 0.00169
O12 -0.00245 0.00298 -0.00207
O13 0.00132 -0.00063 -0.00207
O14 -0.00336 -0.00471 -0.00815
O15 -0.00273 0.00024 -0.00399
O16 0.00050 0.00050 -0.00449
O17 -0.00511 0.00397 -0.00743
O18 0.00035 0.00020 -0.00124
F1 0.00053 0.00050 0.00754
F2 0.00128 0.00017 0.00521
F3 0.00138 -0.00225 -0.00981
F4 -0.00519 -0.00897 -0.00346
F5 -0.00145 0.00300 -0.00071
F6 0.03679 -0.01147 0.07935
Cd1 -0.00038 -0.00274 0.00657
Cd2 0.00100 0.00029 0.00867
Cd3 -0.03286 0.01150 -0.03421
Cd4 -0.00215 -0.00059 -0.00218
Cd5 -0.00354 -0.00355 -0.01161
Pb1 -0.00001 0.00690 0.00585
Bi1 -0.00282 -0.00181 0.00368
Bi2 0.00135 -0.00779 0.00798
Bi3 -0.00127 -0.00543 -0.00776
Bi4 0.00441 0.00606 0.01275
Bi5 0.00288 -0.00253 0.01099
Bi6 0.00094 0.00543 0.00127

Cd1 moved by 0.01500 0.00002 0.00001; energy -142766.801940
O1 0.00594 0.00140 0.00098
O2 -0.00157 -0.00026 -0.00401
O3 0.00053 -0.00019 -0.00055
O4 0.00921 -0.00766 -0.01377
O5 0.01220 0.00072 0.02746
O6 -0.00047 -0.00176 0.00373
O7 -0.00141 0.00154 -0.00254
O8 -0.00044 -0.00017 0.00117
O9 0.03862 -0.01192 -0.01475
O10 -0.00078 -0.00119 0.00105
O11 -0.00050 0.00128 -0.00092
O12 -0.00050 0.00076 -0.00103
O13 -0.00394 0.00305 -0.00015
O14 -0.00061 0.00057 0.00143
O15 -0.00104 0.00199 -0.00076
O16 0.00989 0.02085 -0.00474
O17 -0.00113 0.00192 -0.00086
O18 0.00035 0.00061 -0.00126
F1 -0.00122 0.00092 0.00281
F2 0.00059 -0.00146 0.00143
F3 0.01407 0.02688 -0.00032
F4 -0.00238 -0.00087 0.00037
F5 -0.00065 -0.00070 0.00006
F6 -0.00014 0.00065 0.00373
Cd1 -0.20048 -0.03814 -0.00805
Cd2 -0.00588 0.00022 0.00069
Cd3 0.02445 0.00096 -0.00435
Cd4 -0.00042 -0.00256 0.00105
Cd5 -0.00285 -0.00099 0.00088
Pb1 0.00189 0.00085 0.00126
Bi1 -0.00799 -0.00463 -0.00206
Bi2 0.00228 -0.00260 0.00346
Bi3 0.02175 0.00634 0.00019
Bi4 0.01528 0.00110 0.00625
Bi5 0.07368 0.00314 0.00488
Bi6 0.00376 -0.00059 -0.00265

Cd1 moved by -0.01500 -0.00002 -0.00001; energy -142766.801913
O1 -0.00420 -0.00236 -0.00140
O2 0.00120 0.00019 -0.00141
O3 0.00091 -0.00058 0.00151
O4 -0.01356 0.00859 0.01118
O5 -0.01325 0.00435 -0.03005
O6 0.00144 0.00078 -0.00239
O7 -0.00129 -0.00172 0.00063
O8 -0.00032 -0.00017 0.00103
O9 -0.03935 0.01128 0.01490
O10 0.00010 -0.00025 0.00006
O11 0.00044 0.00023 0.00161
O12 -0.00064 0.00070 -0.00084
O13 0.00267 -0.00518 0.00245
O14 -0.00108 0.00015 0.00076
O15 -0.00092 0.00132 0.00005
O16 -0.00854 -0.02294 0.00410
O17 -0.00098 0.00074 -0.00195
O18 0.00014 -0.00015 -0.00027
F1 0.00146 -0.00026 0.00147
F2 0.00161 0.00213 0.00142
F3 -0.01101 -0.02614 -0.00127
F4 -0.00037 0.00079 0.00016
F5 -0.00028 -0.00065 0.00043
F6 -0.00101 0.00011 -0.00026
Cd1 0.20012 0.04029 0.00914
Cd2 0.00637 0.00114 0.00441
Cd3 -0.02471 -0.00126 0.00743
Cd4 -0.00082 -0.00324 0.00044
Cd5 0.00406 -0.00021 -0.00293
Pb1 -0.00167 0.00204 0.00010
Bi1 0.00401 0.00264 -0.00321
Bi2 0.00107 -0.00157 0.00225
Bi3 -0.02492 -0.01163 -0.00842
Bi4 -0.00948 0.00563 -0.00324
Bi5 -0.07076 -0.00537 -0.00553
Bi6 0.00361 0.00063 -0.00227

Cd1 moved by -0.00021 0.01500 -0.00003; energy -142766.802620
O1 0.00252 0.00648 -0.00202
O2 -0.00097 -0.00293 -0.00655
O3 0.00031 0.00089 0.00072
O4 -0.00460 0.01667 0.00279
O5 0.00428 0.01190 0.00080
O6 -0.00046 0.00227 0.00263
O7 -0.00284 -0.00200 -0.00566
O8 -0.00023 -0.00012 0.00102
O9 -0.01830 0.01289 0.00453
O10 -0.00060 -0.00289 0.00214
O11 -0.00023 0.00171 0.00050
O12 -0.00071 0.00077 -0.00089
O13 -0.00152 -0.01063 0.00532
O14 -0.00063 0.00118 0.00150
O15 0.00076 0.00183 0.00210
O16 0.01307 0.03342 -0.00263
O17 -0.00068 0.00258 -0.00205
O18 0.00076 0.00326 -0.00234
F1 -0.00118 0.00199 -0.00058
F2 0.00182 0.00091 -0.00004
F3 0.01660 0.03796 0.00097
F4 -0.00218 -0.00493 0.00102
F5 -0.00112 -0.00119 -0.00047
F6 -0.00084 0.00107 0.00507
Cd1 -0.03506 -0.10894 -0.00606
Cd2 0.00054 -0.00083 0.01225
Cd3 0.00527 -0.00534 -0.00903
Cd4 -0.00039 -0.00280 0.00135
Cd5 0.00042 -0.00342 -0.00154
Pb1 -0.00005 -0.00087 -0.00095
Bi1 -0.00260 0.00711 -0.01495
Bi2 0.00179 -0.00224 0.00549
Bi3 0.00775 0.00366 0.01774
Bi4 0.00939 0.02459 0.01353
Bi5 0.00577 -0.02329 -0.02233
Bi6 0.00424 -0.00067 -0.00327

Cd1 moved by 0.00021 -0.01500 0.00003; energy -142766.802612
O1 -0.00085 -0.00737 0.00139
O2 0.00059 0.00286 0.00107
O3 0.00114 -0.00165 0.00024
O4 0.00127 -0.01655 -0.00639
O5 -0.00478 -0.00674 -0.00162
O6 0.00145 -0.00331 -0.00126
O7 0.00013 0.00184 0.00371
O8 -0.00052 -0.00022 0.00118
O9 0.01309 -0.01165 -0.00284
O10 -0.00008 0.00145 -0.00104
O11 0.00017 -0.00020 0.00018
O12 -0.00042 0.00069 -0.00099
O13 0.00025 0.00845 -0.00305
O14 -0.00106 -0.00046 0.00069
O15 -0.00275 0.00146 -0.00284
O16 -0.01309 -0.03669 0.00224
O17 -0.00143 0.00009 -0.00076
O18 -0.00027 -0.00284 0.00082
F1 0.00145 -0.00138 0.00483
F2 0.00038 -0.00024 0.00287
F3 -0.01182 -0.03585 -0.00237
F4 -0.00056 0.00486 -0.00047
F5 0.00018 -0.00017 0.00095
F6 -0.00035 -0.00028 -0.00160
Cd1 0.03754 0.10890 0.00516
Cd2 -0.00009 0.00211 -0.00711
Cd3 -0.00549 0.00454 0.01238
Cd4 -0.00085 -0.00300 0.00016
Cd5 0.00080 0.00220 -0.00047
Pb1 0.00028 0.00376 0.00228
Bi1 -0.00134 -0.00909 0.00988
Bi2 0.00157 -0.00195 0.00025
Bi3 -0.01115 -0.00855 -0.02586
Bi4 -0.00348 -0.01789 -0.01040
Bi5 -0.00294 0.02220 0.02052
Bi6 0.00313 0.00071 -0.00164

Cd1 moved by -0.00309 -0.00200 0.01454; energy -142766.802514
O1 0.00090 0.00156 0.01560
O2 -0.00201 -0.00115 -0.00357
O3 0.00194 -0.00020 -0.00533
O4 -0.01367 0.00721 0.01753
O5 0.01403 -0.00447 0.03642
O6 -0.00082 0.00190 -0.00558
O7 0.00141 0.00048 -0.00134
O8 0.00049 0.00026 0.00032
O9 -0.02211 0.00457 0.02508
O10 -0.00055 -0.00071 0.00041
O11 -0.00108 0.00241 -0.00569
O12 -0.00149 0.00022 -0.00015
O13 -0.00138 0.00143 0.00453
O14 -0.00140 0.00118 -0.00371
O15 -0.00169 0.00213 -0.00570
O16 -0.00366 -0.01521 0.01703
O17 -0.00182 0.00187 -0.00560
O18 0.00035 -0.00016 -0.00068
F1 0.00201 -0.00179 -0.00059
F2 -0.00013 -0.00146 -0.00280
F3 0.00036 -0.00463 0.00481
F4 -0.00160 0.00047 0.00458
F5 -0.00123 -0.00102 -0.00174
F6 0.00108 0.00313 -0.00461
Cd1 0.04094 0.01778 -0.11477
Cd2 -0.00038 0.01092 0.01866
Cd3 -0.00117 -0.01044 -0.00116
Cd4 -0.00057 -0.00304 0.00740
Cd5 -0.00046 -0.00141 0.01568
Pb1 -0.00004 0.00246 0.01284
Bi1 -0.00273 -0.01607 0.00559
Bi2 0.00242 -0.00249 0.00812
Bi3 0.00480 0.01914 -0.01348
Bi4 -0.00276 0.00682 -0.00878
Bi5 -0.01091 -0.01900 -0.01609
Bi6 0.00301 -0.00265 0.00683

Cd1 moved by 0.00309 0.00200 -0.01454; energy -142766.802521
O1 0.00145 -0.00278 -0.01484
O2 0.00161 0.00107 -0.00179
O3 -0.00051 -0.00058 0.00628
O4 0.00947 -0.00644 -0.02071
O5 -0.01655 0.00951 -0.03983
O6 0.00179 -0.00287 0.00694
O7 -0.00408 -0.00065 -0.00054
O8 -0.00126 -0.00060 0.00188
O9 0.01732 -0.00380 -0.02311
O10 -0.00013 -0.00075 0.00069
O11 0.00103 -0.00090 0.00639
O12 0.00036 0.00124 -0.00173
O13 0.00006 -0.00355 -0.00214
O14 -0.00029 -0.00046 0.00592
O15 -0.00027 0.00119 0.00499
O16 0.00521 0.01392 -0.01815
O17 -0.00029 0.00077 0.00279
O18 0.00014 0.00063 -0.00085
F1 -0.00183 0.00248 0.00484
F2 0.00235 0.00216 0.00562
F3 0.00202 0.00357 -0.00642
F4 -0.00114 -0.00052 -0.00407
F5 0.00030 -0.00033 0.00224
F6 -0.00231 -0.00239 0.00807
Cd1 -0.03552 -0.01602 0.11508
Cd2 0.00081 -0.00931 -0.01329
Cd3 0.00092 0.00990 0.00470
Cd4 -0.00067 -0.00278 -0.00591
Cd5 0.00167 0.00019 -0.01796
Pb1 0.00028 0.00042 -0.01149
Bi1 -0.00121 0.01384 -0.01076
Bi2 0.00094 -0.00166 -0.00244
Bi3 -0.00800 -0.02430 0.00576
Bi4 0.00854 -0.00022 0.01165
Bi5 0.01350 0.01738 0.01403
Bi6 0.00435 0.00272 -0.01175

Cd2 moved by 0.01500 0.00002 0.00001; energy -142766.802458
O1 0.00817 -0.00933 -0.00410
O2 0.02145 0.02142 -0.00649
O3 0.01964 -0.00480 0.02306
O4 0.00635 0.00074 0.00681
O5 -0.00034 0.00218 -0.00184
O6 -0.00223 -0.00700 -0.00014
O7 0.00261 -0.00627 -0.00335
O8 -0.00032 -0.00011 0.00118
O9 -0.00514 -0.00033 0.00141
O10 -0.00036 -0.00084 0.00061
O11 0.00028 0.00171 -0.00273
O12 -0.00048 0.00076 -0.00082
O13 -0.00316 0.00154 0.00215
O14 0.00086 -0.00035 0.00355
O15 -0.00173 0.00271 -0.00057
O16 0.00212 -0.00290 -0.00151
O17 0.00488 0.00078 -0.00559
O18 0.00027 0.00033 -0.00087
F1 0.00012 0.00036 0.00208
F2 0.00112 0.00031 0.00108
F3 -0.00108 -0.00073 0.00212
F4 -0.00121 0.00010 0.00063
F5 -0.00100 -0.00043 0.00044
F6 -0.00046 0.00093 0.00103
Cd1 -0.00472 0.00069 -0.00153
Cd2 -0.12982 0.00934 -0.02347
Cd3 0.00135 -0.00110 0.00292
Cd4 -0.00135 -0.00290 0.00104
Cd5 0.00092 -0.00087 -0.00088
Pb1 0.01836 0.00116 0.00020
Bi1 -0.01386 -0.00340 -0.00029
Bi2 0.03736 -0.00623 0.00520
Bi3 -0.00116 -0.00224 -0.00329
Bi4 0.02842 -0.00458 0.00232
Bi5 0.02319 0.00924 0.00103
Bi6 -0.00896 0.00016 -0.00129

Cd2 moved by -0.01500 -0.00002 -0.00001; energy -142766.802457
O1 -0.00619 0.00765 0.00295
O2 -0.01974 -0.01938 0.00077
O3 -0.01742 0.00369 -0.02050
O4 -0.01004 -0.00103 -0.01179
O5 -0.00031 0.00295 0.00074
O6 0.00313 0.00605 0.00150
O7 -0.00573 0.00700 0.00154
O8 -0.00044 -0.00024 0.00101
O9 -0.00029 0.00139 0.00035
O10 -0.00033 -0.00062 0.00051
O11 -0.00035 -0.00022 0.00345
O12 -0.00064 0.00071 -0.00107
O13 0.00192 -0.00374 0.00016
O14 -0.00256 0.00108 -0.00136
O15 -0.00024 0.00059 -0.00015
O16 -0.00024 0.00212 0.00057
O17 -0.00771 0.00178 0.00380
O18 0.00022 0.00014 -0.00067
F1 0.00012 0.00030 0.00217
F2 0.00109 0.00038 0.00177
F3 0.00355 -0.00012 -0.00383
F4 -0.00153 -0.00015 -0.00009
F5 0.00005 -0.00092 0.00006
F6 -0.00072 -0.00017 0.00242
Cd1 0.00754 0.00023 0.00219
Cd2 0.12911 -0.00987 0.02748
Cd3 -0.00167 0.00050 0.00050
Cd4 0.00010 -0.00291 0.00046
Cd5 0.00032 -0.00034 -0.00122
Pb1 -0.01817 0.00161 0.00134
Bi1 0.00986 0.00140 -0.00494
Bi2 -0.03400 0.00248 0.00086
Bi3 -0.00210 -0.00286 -0.00467
Bi4 -0.02259 0.01158 0.00050
Bi5 -0.02029 -0.01086 -0.00301
Bi6 0.01638 -0.00011 -0.00369

Cd2 moved by -0.00021 0.01500 -0.00003; energy -142766.802689
O1 -0.00611 0.01271 0.00481
O2 0.02131 0.02117 -0.00437
O3 -0.00260 0.00941 -0.00433
O4 0.00034 0.01071 -0.00190
O5 -0.00034 0.00249 -0.00155
O6 -0.00298 -0.00885 0.00219
O7 -0.01206 0.01518 0.00202
O8 0.00009 -0.00001 0.00079
O9 -0.00118 -0.00016 -0.00302
O10 -0.00031 -0.00093 0.00066
O11 -0.00026 0.00071 0.00048
O12 -0.00112 0.00074 -0.00066
O13 -0.00028 -0.01379 0.00081
O14 -0.00079 0.00016 0.00251
O15 -0.00271 -0.00375 -0.00015
O16 -0.00044 -0.00297 -0.00149
O17 -0.00225 0.01334 -0.00234
O18 0.00027 0.00044 -0.00094
F1 0.00003 0.00006 0.00120
F2 0.00119 -0.00032 0.00014
F3 0.00311 0.00536 0.00257
F4 -0.00159 -0.00044 0.00361
F5 -0.00157 -0.00155 -0.00350
F6 -0.00056 0.00067 0.00222
Cd1 0.00102 -0.00100 0.01039
Cd2 0.01113 -0.09957 -0.00120
Cd3 0.00036 -0.00300 0.00160
Cd4 -0.00014 0.00058 0.00135
Cd5 0.00074 -0.00022 -0.00090
Pb1 0.00025 0.00344 -0.01063
Bi1 0.00333 0.03739 -0.00637
Bi2 -0.00278 -0.00986 0.02685
Bi3 -0.00222 -0.00006 -0.00144
Bi4 -0.00357 0.00645 -0.02519
Bi5 -0.00261 0.00924 0.01382
Bi6 0.00536 -0.00369 -0.00794

Cd2 moved by 0.00021 -0.01500 0.00003; energy -142766.802677
O1 0.00893 -0.01517 -0.00641
O2 -0.01990 -0.02018 -0.00131
O3 0.00399 -0.01002 0.00522
O4 -0.00339 -0.01067 -0.00201
O5 -0.00031 0.00264 0.00045
O6 0.00404 0.00779 -0.00084
O7 0.00795 -0.01324 -0.00379
O8 -0.00085 -0.00033 0.00142
O9 -0.00427 0.00121 0.00480
O10 -0.00037 -0.00053 0.00046
O11 0.00021 0.00073 0.00024
O12 -0.00001 0.00072 -0.00123
O13 -0.00097 0.01164 0.00152
O14 -0.00090 0.00051 -0.00034
O15 0.00071 0.00707 -0.00062
O16 0.00234 0.00217 0.00057
O17 0.00021 -0.01064 -0.00056
O18 0.00022 0.00003 -0.00060
F1 0.00021 0.00059 0.00306
F2 0.00101 0.00101 0.00271
F3 -0.00064 -0.00618 -0.00430
F4 -0.00116 0.00040 -0.00306
F5 0.00064 0.00022 0.00395
F6 -0.00063 0.00008 0.00125
Cd1 0.00178 0.00196 -0.00986
Cd2 -0.01215 0.09915 0.00775
Cd3 -0.00068 0.00239 0.00182
Cd4 -0.00110 -0.00636 0.00019
Cd5 0.00050 -0.00097 -0.00121
Pb1 -0.00003 -0.00035 0.01216
Bi1 -0.00721 -0.03944 0.00107
Bi2 0.00603 0.00550 -0.02100
Bi3 -0.00103 -0.00503 -0.00654
Bi4 0.00931 0.00015 0.02809
Bi5 0.00558 -0.01062 -0.01585
Bi6 0.00202 0.00383 0.00290

Cd2 moved by -0.00309 -0.00200 0.01454; energy -142766.802576
O1 -0.00488 0.00214 0.01110
O2 -0.00655 -0.00700 0.01445
O3 0.02106 -0.00775 0.03378
O4 0.00255 -0.00337 0.01257
O5 -0.00010 0.00247 -0.00581
O6 0.00141 0.00267 0.01592
O7 -0.00364 -0.00242 0.01604
O8 -0.00026 -0.00010 0.00083
O9 -0.00172 -0.00275 -0.00484
O10 -0.00018 -0.00019 -0.00002
O11 -0.00108 0.00661 -0.00424
O12 -0.00063 0.00036 -0.00071
O13 -0.00248 -0.00004 0.00351
O14 0.00005 0.00544 -0.00086
O15 0.00189 0.00343 0.00664
O16 0.00063 -0.00368 -0.00086
O17 -0.01101 -0.00294 0.01582
O18 0.00009 -0.00032 -0.00009
F1 -0.00103 0.00135 -0.00225
F2 0.00123 0.00102 -0.00226
F3 0.00597 0.00135 -0.00553
F4 -0.00116 0.00060 -0.00173
F5 0.00083 -0.00419 -0.00102
F6 -0.00065 0.00170 -0.00408
Cd1 0.00091 0.00988 0.01610
Cd2 0.00130 0.00774 -0.11901
Cd3 -0.00047 -0.00118 0.00935
Cd4 0.00066 -0.00418 0.00274
Cd5 0.00067 -0.00251 0.00558
Pb1 0.00020 -0.02176 -0.00522
Bi1 0.00315 0.00014 -0.01553
Bi2 -0.00936 0.02312 -0.01452
Bi3 -0.00231 -0.00128 0.00469
Bi4 0.00316 -0.01298 -0.00084
Bi5 -0.00211 0.01681 -0.00847
Bi6 0.00392 -0.00814 0.02889

Cd2 moved by 0.00309 0.00200 -0.01454; energy -142766.802525
O1 0.00677 -0.00338 -0.01188
O2 0.00627 0.00703 -0.01975
O3 -0.01789 0.00652 -0.03099
O4 -0.00629 0.00321 -0.01719
O5 -0.00053 0.00268 0.00471
O6 -0.00047 -0.00365 -0.01449
O7 0.00094 0.00219 -0.01793
O8 -0.00052 -0.00025 0.00138
O9 -0.00372 0.00384 0.00658
O10 -0.00051 -0.00128 0.00114
O11 0.00099 -0.00509 0.00498
O12 -0.00047 0.00110 -0.00119
O13 0.00125 -0.00214 -0.00122
O14 -0.00171 -0.00469 0.00306
O15 -0.00387 -0.00013 -0.00732
O16 0.00126 0.00291 -0.00012
O17 0.00727 0.00537 -0.01686
O18 0.00041 0.00080 -0.00145
F1 0.00126 -0.00069 0.00649
F2 0.00097 -0.00033 0.00512
F3 -0.00362 -0.00221 0.00382
F4 -0.00159 -0.00065 0.00225
F5 -0.00176 0.00279 0.00150
F6 -0.00053 -0.00094 0.00753
Cd1 0.00192 -0.00920 -0.01573
Cd2 -0.00032 -0.00493 0.12058
Cd3 0.00018 0.00058 -0.00594
Cd4 -0.00188 -0.00162 -0.00125
Cd5 0.00057 0.00130 -0.00768
Pb1 -0.00008 0.02454 0.00654
Bi1 -0.00714 -0.00219 0.01031
Bi2 0.01255 -0.02710 0.02007
Bi3 -0.00095 -0.00384 -0.01263
Bi4 0.00276 0.01977 0.00407
Bi5 0.00503 -0.01829 0.00676
Bi6 0.00356 0.00805 -0.03319

Cd3 moved by 0.01500 0.00002 0.00001; energy -142766.802558
O1 0.00043 -0.00130 0.00035
O2 0.00134 0.00078 -0.00215
O3 0.00255 -0.00116 -0.00105
O4 0.00025 0.00088 -0.00699
O5 0.03427 -0.02135 -0.01026
O6 0.00055 -0.00009 -0.00095
O7 -0.00136 -0.00046 -0.00024
O8 0.00046 0.00054 0.00007
O9 0.00745 0.00376 -0.00323
O10 0.00031 -0.00056 0.00024
O11 0.00061 -0.00022 0.00293
O12 -0.00135 0.00027 0.00003
O13 -0.00007 -0.00212 0.00136
O14 -0.00121 -0.00042 -0.00122
O15 -0.00105 0.00170 -0.00031
O16 0.00295 0.00081 -0.00438
O17 -0.00162 0.00151 -0.00215
O18 0.00042 -0.00045 -0.00035
F1 0.00227 -0.00297 0.00258
F2 0.00200 0.00200 0.00388
F3 0.01676 -0.00495 -0.01123
F4 0.00188 0.01390 -0.00038
F5 -0.00037 -0.00020 0.00037
F6 0.03515 -0.01372 0.04111
Cd1 0.02600 0.00602 0.00536
Cd2 0.00173 0.00123 0.00263
Cd3 -0.11593 0.03110 -0.01568
Cd4 -0.00199 -0.00243 0.00002
Cd5 0.01623 0.00595 -0.00467
Pb1 0.00065 0.00224 0.00088
Bi1 -0.00118 -0.00126 -0.00230
Bi2 0.00157 -0.00246 0.00237
Bi3 -0.01580 -0.01409 -0.00020
Bi4 -0.00789 0.00031 0.00113
Bi5 -0.00515 -0.00164 -0.00298
Bi6 -0.00079 -0.00111 0.00551

Cd3 moved by -0.01500 -0.00002 -0.00001; energy -142766.802562
O1 0.00118 0.00043 -0.00112
O2 -0.00173 -0.00086 -0.00326
O3 -0.00110 0.00038 0.00201
O4 -0.00313 -0.00081 0.00313
O5 -0.03248 0.02402 0.00842
O6 0.00040 -0.00090 0.00230
O7 -0.00134 0.00030 -0.00167
O8 -0.00124 -0.00088 0.00214
O9 -0.01278 -0.00296 0.00522
O10 -0.00099 -0.00091 0.00088
O11 -0.00064 0.00171 -0.00222
O12 0.00024 0.00120 -0.00191
O13 -0.00119 -0.00003 0.00098
O14 -0.00049 0.00113 0.00342
O15 -0.00092 0.00161 -0.00040
O16 -0.00104 -0.00157 0.00340
O17 -0.00049 0.00115 -0.00065
O18 0.00008 0.00091 -0.00119
F1 -0.00205 0.00362 0.00165
F2 0.00021 -0.00130 -0.00102
F3 -0.01515 0.00446 0.01067
F4 -0.00501 -0.01440 0.00092
F5 -0.00057 -0.00115 0.00012
F6 -0.03787 0.01518 -0.04048
Cd1 -0.02313 -0.00542 -0.00448
Cd2 -0.00128 0.00015 0.00250
Cd3 0.11586 -0.02918 0.02129
Cd4 0.00074 -0.00338 0.00147
Cd5 -0.01496 -0.00724 0.00240
Pb1 -0.00041 0.00065 0.00047
Bi1 -0.00278 -0.00078 -0.00294
Bi2 0.00179 -0.00171 0.00333
Bi3 0.01238 0.00894 -0.00769
Bi4 0.01374 0.00634 0.00177
Bi5 0.00806 0.00020 0.00106
Bi6 0.00816 0.00116 -0.01039

Cd3 moved by -0.00021 0.01500 -0.00003; energy -142766.801775
O1 -0.00066 -0.00120 0.00354
O2 0.00310 0.00025 -0.00629
O3 -0.00026 0.00110 0.00160
O4 0.00055 0.00671 0.00300
O5 -0.03630 0.02891 0.00554
O6 0.00022 -0.00064 0.00190
O7 -0.00440 -0.00060 -0.00568
O8 0.00055 0.00054 0.00038
O9 0.01052 0.02762 -0.00655
O10 0.00006 -0.00011 -0.00043
O11 -0.00074 0.00351 -0.00144
O12 -0.00144 0.00070 -0.00037
O13 -0.00058 -0.00847 0.00253
O14 -0.00036 0.00247 0.00141
O15 -0.00050 0.00131 0.00021
O16 0.00272 -0.00644 0.00321
O17 -0.00069 0.00215 -0.00039
O18 -0.00007 -0.00022 0.00034
F1 0.00034 -0.00377 -0.00167
F2 0.00115 -0.00195 -0.00142
F3 -0.00290 0.00870 0.00286
F4 0.01827 0.09551 0.00249
F5 -0.00109 -0.00177 -0.00037
F6 -0.01202 0.00842 -0.01256
Cd1 0.00220 -0.00448 -0.01069
Cd2 -0.00060 -0.00203 0.00109
Cd3 0.02998 -0.22040 0.00813
Cd4 -0.00060 -0.00255 0.00451
Cd5 -0.00183 -0.00626 0.00698
Pb1 0.00000 -0.00024 -0.00017
Bi1 -0.00142 0.00316 -0.00490
Bi2 0.00156 -0.00202 0.00368
Bi3 -0.01043 0.06142 0.00082
Bi4 0.00303 0.00733 0.03114
Bi5 -0.00214 0.00620 -0.02381
Bi6 0.00484 -0.00279 -0.00853

Cd3 moved by 0.00021 -0.01500 0.00003; energy -142766.801801
O1 0.00229 0.00030 -0.00431
O2 -0.00344 -0.00030 0.00084
O3 0.00172 -0.00186 -0.00068
O4 -0.00351 -0.00669 -0.00681
O5 0.03808 -0.02525 -0.00718
O6 0.00073 -0.00037 -0.00056
O7 0.00168 0.00043 0.00371
O8 -0.00132 -0.00088 0.00182
O9 -0.01706 -0.02936 0.00988
O10 -0.00074 -0.00128 0.00150
O11 0.00068 -0.00202 0.00210
O12 0.00031 0.00077 -0.00151
O13 -0.00066 0.00632 -0.00022
O14 -0.00132 -0.00176 0.00076
O15 -0.00148 0.00199 -0.00094
O16 -0.00086 0.00564 -0.00423
O17 -0.00143 0.00052 -0.00243
O18 0.00055 0.00062 -0.00184
F1 -0.00009 0.00439 0.00596
F2 0.00104 0.00262 0.00428
F3 0.00524 -0.00966 -0.00444
F4 -0.01890 -0.08645 -0.00107
F5 0.00016 0.00043 0.00086
F6 0.01096 -0.00808 0.01610
Cd1 0.00062 0.00553 0.01129
Cd2 0.00104 0.00340 0.00402
Cd3 -0.03403 0.21637 -0.00718
Cd4 -0.00063 -0.00322 -0.00303
Cd5 0.00310 0.00518 -0.00902
Pb1 0.00024 0.00313 0.00155
Bi1 -0.00255 -0.00518 -0.00030
Bi2 0.00179 -0.00217 0.00204
Bi3 0.00752 -0.06739 -0.00892
Bi4 0.00275 -0.00080 -0.02791
Bi5 0.00512 -0.00765 0.02223
Bi6 0.00251 0.00278 0.00373

Cd3 moved by -0.00309 -0.00200 0.01454; energy -142766.802674
O1 0.00196 0.00226 -0.00524
O2 -0.00062 -0.00050 -0.00988
O3 0.00377 0.00121 -0.00711
O4 -0.00533 0.00228 -0.01011
O5 -0.01070 0.00168 0.01354
O6 0.00075 0.00041 -0.00542
O7 -0.00087 0.00022 -0.00908
O8 0.00019 -0.00013 0.00036
O9 -0.01380 -0.00999 0.01743
O10 -0.00097 -0.00230 0.00199
O11 0.00129 -0.00008 -0.00816
O12 -0.00154 0.00026 -0.00030
O13 0.00183 -0.00220 -0.00091
O14 -0.00163 -0.00045 -0.00511
O15 -0.00269 0.00002 -0.00640
O16 -0.00125 0.00238 0.00454
O17 -0.00284 0.00383 -0.00737
O18 0.00062 0.00171 -0.00244
F1 0.00194 -0.00522 0.00467
F2 -0.00008 -0.00102 0.00325
F3 -0.01822 0.00332 0.01693
F4 -0.00276 -0.00917 0.00519
F5 -0.00166 -0.00007 -0.00228
F6 0.03313 -0.01316 0.03771
Cd1 -0.00958 -0.01062 -0.00492
Cd2 0.00119 0.00087 0.01064
Cd3 0.00421 0.02980 -0.10091
Cd4 -0.00132 -0.00015 0.00546
Cd5 0.00384 0.00970 0.00516
Pb1 -0.00099 0.00316 0.01291
Bi1 -0.00278 -0.00240 0.00363
Bi2 0.00200 -0.00558 0.01186
Bi3 0.00662 -0.00138 -0.02614
Bi4 0.00851 0.02454 0.02262
Bi5 0.00543 -0.01764 0.01532
Bi6 0.00242 -0.00553 0.01867

Cd3 moved by 0.00309 0.00200 -0.01454; energy -142766.802633
O1 -0.00034 -0.00311 0.00449
O2 0.00022 0.00041 0.00449
O3 -0.00233 -0.00199 0.00807
O4 0.00234 -0.00222 0.00627
O5 0.01000 0.00354 -0.01438
O6 0.00020 -0.00139 0.00677
O7 -0.00183 -0.00039 0.00714
O8 -0.00095 -0.00020 0.00185
O9 0.00798 0.00984 -0.01513
O10 0.00028 0.00084 -0.00088
O11 -0.00139 0.00161 0.00891
O12 0.00042 0.00120 -0.00160
O13 -0.00308 0.00002 0.00328
O14 -0.00006 0.00118 0.00729
O15 0.00073 0.00330 0.00570
O16 0.00313 -0.00313 -0.00541
O17 0.00074 -0.00117 0.00457
O18 -0.00012 -0.00125 0.00091
F1 -0.00171 0.00588 -0.00050
F2 0.00228 0.00171 -0.00045
F3 0.01901 -0.00359 -0.01710
F4 -0.00008 0.00859 -0.00452
F5 0.00073 -0.00129 0.00275
F6 -0.03662 0.01443 -0.03592
Cd1 0.01224 0.01137 0.00537
Cd2 -0.00073 0.00052 -0.00549
Cd3 0.00019 -0.02984 0.10334
Cd4 0.00007 -0.00568 -0.00393
Cd5 -0.00255 -0.01096 -0.00717
Pb1 0.00125 -0.00029 -0.01157
Bi1 -0.00118 0.00036 -0.00890
Bi2 0.00135 0.00143 -0.00613
Bi3 -0.00990 -0.00365 0.01818
Bi4 -0.00262 -0.01749 -0.01947
Bi5 -0.00248 0.01584 -0.01707
Bi6 0.00489 0.00562 -0.02364

Cd4 moved by 0.01500 0.00002 0.00001; energy -142766.802457
O1 0.00055 -0.00116 0.00041
O2 -0.00046 0.00055 -0.00369
O3 0.00325 -0.00439 0.00006
O4 -0.00139 0.00003 -0.00247
O5 0.00006 0.00172 -0.00292
O6 -0.00066 -0.00079 -0.00256
O7 -0.00218 0.00044 -0.00308
O8 -0.00104 -0.00054 0.00187
O9 -0.00142 -0.00086 0.00133
O10 -0.00027 -0.00074 0.00052
O11 0.01456 0.01390 0.00652
O12 0.00029 0.00076 -0.00173
O13 -0.00117 -0.00105 0.00164
O14 0.01786 -0.01570 0.00323
O15 0.01191 0.00401 -0.01273
O16 0.00131 -0.00068 0.00009
O17 -0.00303 0.00572 -0.00340
O18 0.00020 0.00020 -0.00075
F1 0.00964 -0.00037 -0.00431
F2 0.02855 -0.01672 0.01997
F3 0.00097 -0.00087 -0.00097
F4 -0.00129 0.00030 0.00028
F5 0.01239 0.02854 0.00885
F6 -0.00052 0.00147 0.00347
Cd1 0.00162 0.00067 0.00043
Cd2 -0.00050 0.00117 0.00379
Cd3 -0.00153 -0.00030 0.00071
Cd4 -0.12910 -0.02537 -0.00988
Cd5 0.02748 0.00406 -0.00131
Pb1 0.02555 0.01300 -0.00199
Bi1 -0.00827 -0.00237 -0.00521
Bi2 0.01431 -0.00498 0.00565
Bi3 -0.01086 -0.00038 0.00041
Bi4 0.00324 0.00276 0.00216
Bi5 0.00245 -0.00015 -0.00008
Bi6 -0.01244 -0.00179 -0.00421

Cd4 moved by -0.01500 -0.00002 -0.00001; energy -142766.802481
O1 0.00108 0.00028 -0.00119
O2 0.00010 -0.00063 -0.00171
O3 -0.00182 0.00365 0.00090
O4 -0.00155 0.00003 -0.00140
O5 -0.00069 0.00342 0.00178
O6 0.00163 -0.00021 0.00392
O7 -0.00055 -0.00061 0.00115
O8 0.00028 0.00020 0.00034
O9 -0.00399 0.00192 0.00045
O10 -0.00042 -0.00072 0.00060
O11 -0.01422 -0.01123 -0.00563
O12 -0.00141 0.00070 -0.00016
O13 -0.00007 -0.00109 0.00067
O14 -0.02104 0.01824 -0.00136
O15 -0.01370 -0.00058 0.01123
O16 0.00056 -0.00010 -0.00106
O17 0.00091 -0.00305 0.00058
O18 0.00029 0.00027 -0.00079
F1 -0.00940 0.00104 0.00902
F2 -0.02468 0.01632 -0.01533
F3 0.00148 0.00001 -0.00077
F4 -0.00145 -0.00035 0.00025
F5 -0.01319 -0.03089 -0.00868
F6 -0.00069 -0.00073 -0.00003
Cd1 0.00122 0.00021 0.00017
Cd2 0.00095 0.00022 0.00135
Cd3 0.00120 -0.00030 0.00271
Cd4 0.12684 0.01805 0.01026
Cd5 -0.02620 -0.00501 -0.00046
Pb1 -0.02534 -0.00985 0.00314
Bi1 0.00432 0.00035 0.00007
Bi2 -0.01091 0.00073 -0.00001
Bi3 0.00753 -0.00472 -0.00836
Bi4 0.00259 0.00392 0.00087
Bi5 0.00050 -0.00132 -0.00171
Bi6 0.01991 0.00188 -0.00071

Cd4 moved by -0.00021 0.01500 -0.00003; energy -142766.801986
O1 0.00107 -0.00028 0.00058
O2 -0.00174 -0.00060 -0.00735
O3 0.00010 -0.00932 0.00530
O4 -0.00156 -0.00098 -0.00150
O5 -0.00014 0.00574 -0.00170
O6 0.00114 -0.00079 0.00443
O7 -0.00095 -0.00035 -0.00648
O8 -0.00046 0.00007 0.00055
O9 -0.00342 0.00200 0.00224
O10 -0.00032 -0.00064 0.00056
O11 0.02340 0.03493 0.00865
O12 -0.00125 0.00051 -0.00073
O13 -0.00120 0.00011 0.00215
O14 -0.02770 0.02475 -0.00138
O15 0.00524 0.01165 -0.00020
O16 0.00165 0.00008 0.00212
O17 -0.00032 -0.01101 0.00277
O18 0.00026 0.00021 -0.00075
F1 -0.00108 0.00547 0.00305
F2 -0.00959 0.01413 -0.00468
F3 0.00087 -0.00114 -0.00160
F4 -0.00149 -0.00101 -0.00018
F5 0.02497 0.05923 0.01765
F6 -0.00132 -0.00140 -0.00112
Cd1 0.00175 0.00053 0.00022
Cd2 0.00023 0.00414 0.00168
Cd3 0.00033 0.00002 0.00472
Cd4 -0.01905 -0.18987 -0.00424
Cd5 0.00130 -0.01127 0.01092
Pb1 0.00647 0.01071 -0.02529
Bi1 -0.00366 -0.00589 -0.00517
Bi2 0.00949 0.01043 0.01869
Bi3 -0.00143 -0.00639 -0.01481
Bi4 0.00317 0.00275 0.00374
Bi5 0.00075 -0.00019 -0.00436
Bi6 -0.00545 0.05372 -0.00837

Cd4 moved by 0.00021 -0.01500 0.00003; energy -142766.802074
O1 0.00055 -0.00058 -0.00134
O2 0.00136 0.00051 0.00198
O3 0.00128 0.00856 -0.00428
O4 -0.00138 0.00106 -0.00236
O5 -0.00051 -0.00057 0.00061
O6 -0.00017 -0.00019 -0.00309
O7 -0.00176 0.00016 0.00463
O8 -0.00032 -0.00043 0.00165
O9 -0.00200 -0.00092 -0.00042
O10 -0.00037 -0.00082 0.00056
O11 -0.02145 -0.03043 -0.00734
O12 0.00015 0.00097 -0.00116
O13 -0.00004 -0.00225 0.00017
O14 0.02395 -0.02248 0.00322
O15 -0.00723 -0.00837 -0.00038
O16 0.00023 -0.00085 -0.00306
O17 -0.00175 0.01368 -0.00554
O18 0.00024 0.00026 -0.00079
F1 0.00140 -0.00479 0.00109
F2 0.01217 -0.01328 0.00785
F3 0.00158 0.00030 -0.00013
F4 -0.00125 0.00094 0.00071
F5 -0.02888 -0.06573 -0.01925
F6 0.00014 0.00217 0.00452
Cd1 0.00108 0.00033 0.00035
Cd2 0.00020 -0.00277 0.00341
Cd3 -0.00065 -0.00065 -0.00129
Cd4 0.02038 0.18394 0.00751
Cd5 -0.00003 0.00987 -0.01296
Pb1 -0.00605 -0.00791 0.02643
Bi1 -0.00027 0.00389 0.00001
Bi2 -0.00615 -0.01456 -0.01309
Bi3 -0.00188 0.00134 0.00670
Bi4 0.00266 0.00393 -0.00076
Bi5 0.00222 -0.00129 0.00254
Bi6 0.01263 -0.05297 0.00341

Cd4 moved by -0.00309 -0.00200 0.01454; energy -142766.802520
O1 0.00133 0.00221 -0.00620
O2 0.00110 -0.00140 -0.00561
O3 -0.00087 0.00151 0.00375
O4 -0.00152 -0.00097 -0.00608
O5 -0.00070 -0.00045 -0.00678
O6 0.00293 0.00120 -0.00633
O7 -0.00270 -0.00225 -0.00385
O8 -0.00199 -0.00087 0.00258
O9 -0.00166 -0.00110 -0.00967
O10 -0.00041 -0.00062 0.00044
O11 -0.00281 -0.00315 0.01256
O12 0.00125 0.00127 -0.00237
O13 0.00341 -0.00031 -0.00427
O14 0.00222 -0.00302 0.01149
O15 -0.01739 0.00093 0.02737
O16 -0.00099 -0.00029 -0.01420
O17 0.00096 -0.00202 0.00062
O18 0.00028 0.00043 -0.00082
F1 -0.01666 -0.00108 0.02609
F2 0.01874 -0.01130 0.01802
F3 0.00044 -0.00186 -0.00393
F4 -0.00110 0.00169 -0.00252
F5 0.00324 0.00584 0.00618
F6 -0.00072 -0.00307 0.00412
Cd1 0.00162 0.00098 0.00709
Cd2 0.00065 0.00071 0.00459
Cd3 -0.00066 0.00333 0.00657
Cd4 0.01799 0.02041 -0.11975
Cd5 -0.00728 0.01714 -0.00580
Pb1 -0.01699 -0.01968 -0.00310
Bi1 0.00265 -0.00027 0.02336
Bi2 -0.00342 0.00646 0.00218
Bi3 0.00863 -0.00961 0.03358
Bi4 0.00338 0.00569 0.01036
Bi5 0.00083 -0.00338 0.01449
Bi6 0.00630 -0.00306 -0.01405

Cd4 moved by 0.00309 0.00200 -0.01454; energy -142766.802483
O1 0.00029 -0.00311 0.00541
O2 -0.00149 0.00135 0.00012
O3 0.00230 -0.00230 -0.00286
O4 -0.00143 0.00102 0.00219
O5 0.00002 0.00556 0.00567
O6 -0.00197 -0.00222 0.00764
O7 0.00002 0.00211 0.00185
O8 0.00122 0.00052 -0.00037
O9 -0.00377 0.00216 0.01141
O10 -0.00028 -0.00083 0.00068
O11 0.00271 0.00453 -0.01189
O12 -0.00236 0.00020 0.00048
O13 -0.00468 -0.00182 0.00657
O14 -0.00375 0.00349 -0.00920
O15 0.01742 0.00282 -0.03159
O16 0.00288 -0.00053 0.01319
O17 -0.00311 0.00473 -0.00350
O18 0.00022 0.00004 -0.00072
F1 0.01547 0.00171 -0.01865
F2 -0.01557 0.01162 -0.01466
F3 0.00201 0.00099 0.00218
F4 -0.00165 -0.00172 0.00305
F5 -0.00409 -0.00682 -0.00546
F6 -0.00045 0.00379 -0.00062
Cd1 0.00121 -0.00008 -0.00647
Cd2 -0.00021 0.00069 0.00060
Cd3 0.00033 -0.00388 -0.00314
Cd4 -0.02134 -0.02642 0.12073
Cd5 0.00830 -0.01822 0.00348
Pb1 0.01754 0.02288 0.00466
Bi1 -0.00662 -0.00179 -0.02886
Bi2 0.00694 -0.01070 0.00372
Bi3 -0.01170 0.00437 -0.04120
Bi4 0.00245 0.00097 -0.00729
Bi5 0.00213 0.00195 -0.01622
Bi6 0.00110 0.00303 0.00917

Cd5 moved by 0.01500 0.00002 0.00001; energy -142766.802227
O1 0.00129 -0.00044 -0.00072
O2 -0.00002 0.00004 -0.00330
O3 -0.00291 0.00409 0.00001
O4 -0.00230 -0.00005 -0.00092
O5 0.01790 0.00352 -0.03160
O6 0.00049 -0.00030 0.00310
O7 -0.00127 -0.00018 -0.00112
O8 -0.00062 -0.00039 0.00120
O9 -0.00550 0.00172 -0.00162
O10 -0.00059 -0.00068 0.00050
O11 0.02333 -0.00882 0.01864
O12 -0.00058 0.00071 -0.00109
O13 -0.00058 -0.00075 0.00096
O14 0.01329 -0.00014 -0.00944
O15 -0.00193 -0.00026 -0.00344
O16 -0.00016 -0.00219 -0.00049
O17 -0.00014 -0.00155 -0.00104
O18 0.00028 0.00031 -0.00074
F1 0.01760 -0.01369 0.00584
F2 0.00933 0.01870 0.00598
F3 0.00168 0.00010 -0.00188
F4 -0.00234 -0.00123 -0.00037
F5 -0.00075 0.00046 0.00120
F6 0.01916 0.02666 0.01407
Cd1 -0.00205 0.00020 -0.00159
Cd2 0.00052 0.00082 0.00270
Cd3 0.01545 -0.00248 0.00812
Cd4 0.02623 -0.00199 -0.00162
Cd5 -0.16116 -0.03364 0.00599
Pb1 -0.01336 0.00109 0.00752
Bi1 -0.00105 -0.00145 -0.00189
Bi2 -0.00008 -0.00160 0.00335
Bi3 0.02021 0.00542 -0.00494
Bi4 0.00330 0.00333 0.00246
Bi5 0.00177 -0.00043 -0.00092
Bi6 0.02565 0.00513 -0.01282

Cd5 moved by -0.01500 -0.00002 -0.00001; energy -142766.802216
O1 0.00035 -0.00044 -0.00004
O2 -0.00036 -0.00011 -0.00212
O3 0.00436 -0.00487 0.00096
O4 -0.00065 0.00011 -0.00294
O5 -0.01893 0.00141 0.03212
O6 0.00047 -0.00070 -0.00176
O7 -0.00143 0.00002 -0.00080
O8 -0.00013 0.00005 0.00098
O9 0.00004 -0.00066 0.00336
O10 -0.00010 -0.00078 0.00062
O11 -0.02512 0.01142 -0.01986
O12 -0.00056 0.00074 -0.00077
O13 -0.00067 -0.00138 0.00136
O14 -0.01459 0.00110 0.01059
O15 -0.00005 0.00357 0.00277
O16 0.00202 0.00139 -0.00047
O17 -0.00196 0.00422 -0.00176
O18 0.00022 0.00016 -0.00080
F1 -0.01509 0.01268 -0.00091
F2 -0.00750 -0.01908 -0.00334
F3 0.00078 -0.00096 0.00014
F4 -0.00040 0.00118 0.00091
F5 -0.00017 -0.00178 -0.00070
F6 -0.01922 -0.02412 -0.00980
Cd1 0.00485 0.00069 0.00212
Cd2 -0.00007 0.00056 0.00242
Cd3 -0.01574 0.00198 -0.00454
Cd4 -0.02746 -0.00406 0.00271
Cd5 0.16086 0.03242 -0.00785
Pb1 0.01370 0.00177 -0.00612
Bi1 -0.00293 -0.00058 -0.00335
Bi2 0.00343 -0.00257 0.00235
Bi3 -0.02333 -0.01067 -0.00277
Bi4 0.00253 0.00334 0.00056
Bi5 0.00121 -0.00103 -0.00087
Bi6 -0.01829 -0.00497 0.00771

Cd5 moved by -0.00021 0.01500 -0.00003; energy -142766.802585
O1 0.00063 -0.00026 0.00127
O2 -0.00066 -0.00067 -0.00263
O3 -0.00179 -0.00244 0.00515
O4 -0.00132 0.00104 -0.00070
O5 0.00346 0.01477 -0.00419
O6 0.00026 -0.00014 0.00318
O7 -0.00142 -0.00052 -0.00088
O8 -0.00197 -0.00038 0.00281
O9 -0.00405 0.00457 0.00537
O10 -0.00022 0.00009 0.00005
O11 -0.01142 0.01419 -0.00757
O12 0.00072 0.00355 -0.00249
O13 -0.00121 -0.00163 0.00224
O14 0.00329 0.01043 -0.00249
O15 0.00036 0.00505 0.00096
O16 0.00205 0.00071 0.00539
O17 -0.00009 -0.00095 0.00132
O18 0.00022 -0.00047 -0.00001
F1 -0.01109 0.01399 0.00237
F2 0.01008 0.03159 0.00666
F3 0.00157 0.00003 -0.00219
F4 -0.00231 -0.00427 -0.00164
F5 -0.00142 -0.00515 -0.00263
F6 0.01920 0.03258 0.01356
Cd1 0.00106 -0.00237 -0.00105
Cd2 -0.00005 0.00105 0.00057
Cd3 0.00626 -0.00594 0.01290
Cd4 0.00349 -0.01331 0.01851
Cd5 -0.03052 -0.11209 0.01708
Pb1 0.00068 -0.00258 -0.01251
Bi1 -0.00201 -0.00070 -0.00491
Bi2 0.00258 0.00316 0.00512
Bi3 0.00156 0.00255 -0.03452
Bi4 0.00309 0.00400 0.00145
Bi5 0.00189 -0.00121 -0.00590
Bi6 0.00918 0.01181 -0.01954

Cd5 moved by 0.00021 -0.01500 0.00003; energy -142766.802596
O1 0.00100 -0.00062 -0.00203
O2 0.00029 0.00060 -0.00277
O3 0.00321 0.00170 -0.00417
O4 -0.00164 -0.00097 -0.00315
O5 -0.00401 -0.00956 0.00281
O6 0.00069 -0.00086 -0.00185
O7 -0.00130 0.00036 -0.00102
O8 0.00113 0.00001 -0.00053
O9 -0.00138 -0.00356 -0.00359
O10 -0.00046 -0.00154 0.00105
O11 0.01103 -0.01278 0.00808
O12 -0.00176 -0.00199 0.00053
O13 -0.00005 -0.00052 0.00008
O14 -0.00491 -0.00973 0.00460
O15 -0.00234 -0.00176 -0.00168
O16 -0.00018 -0.00153 -0.00635
O17 -0.00203 0.00367 -0.00412
O18 0.00027 0.00093 -0.00153
F1 0.01232 -0.01367 0.00213
F2 -0.00961 -0.03354 -0.00438
F3 0.00089 -0.00086 0.00045
F4 -0.00043 0.00422 0.00215
F5 0.00048 0.00381 0.00316
F6 -0.01855 -0.03023 -0.00918
Cd1 0.00174 0.00325 0.00156
Cd2 0.00049 0.00032 0.00455
Cd3 -0.00650 0.00524 -0.00946
Cd4 -0.00482 0.00770 -0.01709
Cd5 0.03086 0.11225 -0.01927
Pb1 -0.00036 0.00535 0.01397
Bi1 -0.00197 -0.00132 -0.00031
Bi2 0.00077 -0.00735 0.00052
Bi3 -0.00490 -0.00747 0.02680
Bi4 0.00274 0.00267 0.00157
Bi5 0.00109 -0.00025 0.00410
Bi6 -0.00173 -0.01192 0.01445

Cd5 moved by -0.00309 -0.00200 0.01454; energy -142766.802088
O1 0.00146 0.00089 -0.00663
O2 0.00064 0.00041 -0.00912
O3 0.00124 0.00244 -0.00444
O4 -0.00081 -0.00142 -0.00913
O5 -0.03405 0.00214 0.06387
O6 0.00132 -0.00068 -0.00952
O7 -0.00103 0.00060 -0.00736
O8 -0.00022 -0.00066 0.00142
O9 -0.00191 0.00319 -0.00945
O10 -0.00004 -0.00094 0.00089
O11 0.01586 -0.00685 0.02133
O12 -0.00029 0.00107 -0.00139
O13 0.00256 0.00002 -0.00360
O14 -0.01600 0.00062 0.02811
O15 -0.00424 -0.00106 -0.00949
O16 0.00135 0.00299 -0.01104
O17 -0.00245 0.00733 -0.00738
O18 0.00015 0.00069 -0.00113
F1 0.00399 -0.00192 0.01164
F2 -0.00092 -0.00476 0.01082
F3 -0.00082 -0.00350 -0.00511
F4 -0.00105 0.00027 -0.00199
F5 -0.00091 -0.00020 -0.00050
F6 0.00184 0.00079 0.01149
Cd1 0.00402 0.00041 0.01810
Cd2 0.00036 0.00078 0.00949
Cd3 -0.00777 0.00867 0.00536
Cd4 -0.00709 0.00979 -0.00423
Cd5 0.04668 0.03823 -0.16849
Pb1 0.00947 -0.00544 0.03829
Bi1 -0.00241 -0.00239 0.00904
Bi2 0.00279 -0.00535 0.00984
Bi3 -0.01544 -0.02659 0.00210
Bi4 0.00343 0.00571 0.01292
Bi5 0.00201 -0.00344 0.01775
Bi6 -0.00163 -0.02176 -0.00235

Cd5 moved by 0.00309 0.00200 -0.01454; energy -142766.802128
O1 0.00016 -0.00177 0.00586
O2 -0.00102 -0.00048 0.00369
O3 0.00022 -0.00318 0.00535
O4 -0.00213 0.00147 0.00526
O5 0.02982 0.00257 -0.05962
O6 -0.00036 -0.00032 0.01089
O7 -0.00167 -0.00076 0.00543
O8 -0.00053 0.00032 0.00077
O9 -0.00359 -0.00211 0.01124
O10 -0.00064 -0.00052 0.00023
O11 -0.01701 0.00883 -0.02111
O12 -0.00084 0.00038 -0.00048
O13 -0.00381 -0.00215 0.00592
O14 0.01630 0.00071 -0.02898
O15 0.00226 0.00436 0.00877
O16 0.00056 -0.00376 0.01011
O17 0.00034 -0.00469 0.00456
O18 0.00034 -0.00022 -0.00041
F1 -0.00384 0.00269 -0.00748
F2 0.00317 0.00565 -0.00799
F3 0.00325 0.00262 0.00337
F4 -0.00169 -0.00030 0.00254
F5 -0.00003 -0.00115 0.00096
F6 -0.00312 -0.00024 -0.00826
Cd1 -0.00118 0.00047 -0.01731
Cd2 0.00010 0.00061 -0.00435
Cd3 0.00731 -0.00920 -0.00201
Cd4 0.00604 -0.01571 0.00589
Cd5 -0.04233 -0.04031 0.16528
Pb1 -0.00947 0.00854 -0.03755
Bi1 -0.00156 0.00034 -0.01427
Bi2 0.00056 0.00118 -0.00409
Bi3 0.01193 0.02126 -0.01017
Bi4 0.00240 0.00096 -0.00989
Bi5 0.00095 0.00198 -0.01955
Bi6 0.00918 0.02196 -0.00250

Pb1 moved by 0.01500 0.00002 0.00001; energy -142766.801239
O1 0.00390 -0.00107 -0.01138
O2 0.00312 0.00175 -0.00650
O3 0.03509 -0.02928 0.01088
O4 -0.00225 -0.00443 0.00252
O5 -0.00039 0.00154 0.00215
O6 0.03737 -0.01290 -0.02526
O7 -0.00151 -0.00311 -0.00094
O8 -0.00101 -0.00035 0.00094
O9 -0.00215 0.00042 -0.00067
O10 -0.00041 -0.00069 0.00062
O11 0.01653 0.00277 -0.01525
O12 -0.00053 0.00113 -0.00132
O13 0.00360 0.00148 0.00193
O14 0.04671 -0.02161 0.03342
O15 0.02663 0.03352 0.00083
O16 -0.00211 0.00148 0.00280
O17 0.03602 0.02625 -0.00601
O18 0.00023 0.00023 -0.00076
F1 -0.00241 0.00192 -0.00024
F2 0.00260 -0.00079 0.00338
F3 0.00141 -0.00023 -0.00119
F4 -0.00149 0.00009 0.00031
F5 -0.00230 -0.00193 0.00149
F6 -0.00245 -0.00240 0.00105
Cd1 0.00319 0.00029 0.00049
Cd2 0.01847 0.00119 0.00655
Cd3 0.00038 -0.00042 0.00066
Cd4 0.02484 0.00355 -0.01064
Cd5 -0.01295 -0.00027 0.00590
Pb1 -0.29247 -0.02179 0.01596
Bi1 0.02484 0.00098 0.01720
Bi2 -0.02747 0.00765 0.00243
Bi3 -0.00139 -0.00150 -0.00511
Bi4 0.00106 0.00372 0.00367
Bi5 -0.01751 0.00204 -0.01883
Bi6 0.08490 0.01080 -0.01094

Pb1 moved by -0.01500 -0.00002 -0.00001; energy -142766.801245
O1 -0.00236 0.00021 0.01074
O2 -0.00350 -0.00187 0.00109
O3 -0.03596 0.03167 -0.01009
O4 -0.00068 0.00451 -0.00637
O5 -0.00026 0.00360 -0.00325
O6 -0.03531 0.01114 0.02446
O7 -0.00119 0.00296 -0.00099
O8 0.00023 -0.00002 0.00127
O9 -0.00328 0.00065 0.00247
O10 -0.00028 -0.00078 0.00050
O11 -0.01720 -0.00124 0.01749
O12 -0.00057 0.00035 -0.00059
O13 -0.00485 -0.00361 0.00039
O14 -0.04444 0.02109 -0.02768
O15 -0.02959 -0.03260 -0.00212
O16 0.00400 -0.00227 -0.00380
O17 -0.03701 -0.02135 0.00307
O18 0.00026 0.00024 -0.00078
F1 0.00262 -0.00125 0.00448
F2 -0.00039 0.00149 -0.00054
F3 0.00104 -0.00064 -0.00054
F4 -0.00126 -0.00014 0.00023
F5 0.00137 0.00062 -0.00097
F6 0.00125 0.00316 0.00238
Cd1 -0.00037 0.00059 0.00008
Cd2 -0.01805 0.00039 -0.00156
Cd3 -0.00069 -0.00018 0.00275
Cd4 -0.02608 -0.00963 0.01239
Cd5 0.01411 -0.00092 -0.00801
Pb1 0.29066 0.02315 -0.01761
Bi1 -0.02889 -0.00325 -0.02261
Bi2 0.03085 -0.01181 0.00327
Bi3 -0.00185 -0.00362 -0.00283
Bi4 0.00477 0.00295 -0.00066
Bi5 0.02051 -0.00352 0.01713
Bi6 -0.07751 -0.01000 0.00693

Pb1 moved by -0.00021 0.01500 -0.00003; energy -142766.801213
O1 -0.00090 0.00865 0.00168
O2 -0.00039 -0.00930 0.00542
O3 -0.03828 0.05749 -0.01110
O4 0.00003 0.00570 -0.00041
O5 -0.00036 0.00396 -0.00168
O6 -0.01584 0.02055 0.01588
O7 -0.00579 -0.01202 0.01057
O8 -0.00021 0.00014 0.00154
O9 -0.00321 0.00195 0.00035
O10 -0.00030 -0.00061 0.00037
O11 -0.00402 0.02975 -0.00290
O12 -0.00060 0.00043 -0.00112
O13 0.00266 -0.00383 -0.00261
O14 -0.01045 0.03525 -0.00655
O15 0.02988 0.06472 0.00470
O16 -0.00081 0.00167 -0.00789
O17 0.03791 0.05558 -0.01015
O18 0.00023 0.00014 -0.00052
F1 -0.00002 0.00060 0.00198
F2 0.00127 -0.00067 0.00299
F3 0.00160 0.00051 -0.00030
F4 -0.00127 -0.00082 -0.00021
F5 -0.00527 -0.01095 -0.00279
F6 0.00177 0.00478 -0.00275
Cd1 0.00079 -0.00189 0.00088
Cd2 -0.00025 0.00254 -0.02121
Cd3 0.00063 -0.00198 0.00341
Cd4 0.01038 0.00652 -0.01719
Cd5 0.00046 -0.00451 -0.00910
Pb1 -0.01582 -0.29798 -0.01960
Bi1 0.00895 0.00826 0.02686
Bi2 -0.00357 0.07078 -0.01005
Bi3 -0.00073 -0.00221 -0.00079
Bi4 0.00273 0.00978 -0.00473
Bi5 0.00825 -0.01305 0.00965
Bi6 0.00064 -0.02988 0.04750

Pb1 moved by 0.00021 -0.01500 0.00003; energy -142766.801192
O1 0.00249 -0.00950 -0.00243
O2 0.00004 0.00917 -0.01074
O3 0.03600 -0.05484 0.01169
O4 -0.00296 -0.00556 -0.00344
O5 -0.00030 0.00117 0.00060
O6 0.01685 -0.02116 -0.01468
O7 0.00305 0.01185 -0.01242
O8 -0.00059 -0.00050 0.00070
O9 -0.00221 -0.00088 0.00144
O10 -0.00039 -0.00085 0.00075
O11 0.00401 -0.02802 0.00321
O12 -0.00048 0.00104 -0.00082
O13 -0.00393 0.00163 0.00494
O14 0.00870 -0.03428 0.00863
O15 -0.03584 -0.06644 -0.00683
O16 0.00270 -0.00248 0.00690
O17 -0.03644 -0.04826 0.00688
O18 0.00027 0.00033 -0.00102
F1 0.00027 0.00004 0.00228
F2 0.00095 0.00134 -0.00018
F3 0.00085 -0.00134 -0.00142
F4 -0.00147 0.00077 0.00076
F5 0.00431 0.00965 0.00327
F6 -0.00294 -0.00399 0.00619
Cd1 0.00203 0.00275 -0.00029
Cd2 0.00068 -0.00119 0.02622
Cd3 -0.00095 0.00136 -0.00002
Cd4 -0.01177 -0.01226 0.01889
Cd5 0.00075 0.00342 0.00691
Pb1 0.02034 0.29643 0.02360
Bi1 -0.01314 -0.01026 -0.03227
Bi2 0.00702 -0.07420 0.01564
Bi3 -0.00252 -0.00288 -0.00714
Bi4 0.00311 -0.00309 0.00761
Bi5 -0.00522 0.01159 -0.01127
Bi6 0.00681 0.02952 -0.05205

Pb1 moved by -0.00309 -0.00200 0.01454; energy -142766.801369
O1 -0.00874 -0.00183 -0.01133
O2 0.00089 -0.00109 0.00413
O3 -0.00514 -0.00771 0.03101
O4 0.00051 0.00658 -0.01107
O5 0.00186 0.00566 -0.01313
O6 -0.03306 0.01225 0.05214
O7 -0.00416 -0.00321 0.00451
O8 -0.00247 -0.00044 0.00287
O9 -0.00015 -0.00031 -0.01069
O10 -0.00012 -0.00032 -0.00002
O11 -0.01863 -0.01143 0.06348
O12 0.00107 0.00095 -0.00212
O13 -0.00140 -0.00744 -0.00551
O14 0.02889 -0.01651 0.04364
O15 -0.00171 0.00295 0.03149
O16 0.00264 -0.00372 -0.01481
O17 -0.00999 -0.02179 0.02866
O18 0.00016 -0.00004 -0.00016
F1 -0.00315 0.00510 -0.00861
F2 0.00257 0.00642 -0.00570
F3 0.00161 0.00015 -0.00434
F4 -0.00115 -0.00034 -0.00431
F5 0.00311 -0.00007 0.00718
F6 -0.00412 -0.00195 -0.00380
Cd1 0.00168 -0.00075 0.01223
Cd2 -0.00402 -0.01064 -0.00255
Cd3 -0.00019 -0.00085 0.01385
Cd4 -0.00999 -0.03077 -0.00236
Cd5 0.01017 -0.01291 0.03644
Pb1 0.07853 0.02583 -0.26393
Bi1 -0.01408 0.02150 -0.00820
Bi2 0.00483 -0.00799 -0.01402
Bi3 -0.00131 -0.00570 0.01931
Bi4 0.00313 0.00447 0.00510
Bi5 0.00521 0.00067 0.06042
Bi6 -0.02321 0.05535 -0.02972

Pb1 moved by 0.00309 0.00200 -0.01454; energy -142766.801365
O1 0.01053 0.00103 0.01060
O2 -0.00126 0.00097 -0.00966
O3 0.00706 0.00634 -0.02995
O4 -0.00348 -0.00654 0.00727
O5 -0.00248 -0.00050 0.01201
O6 0.03795 -0.01524 -0.05573
O7 0.00149 0.00309 -0.00657
O8 0.00160 0.00003 -0.00059
O9 -0.00528 0.00138 0.01250
O10 -0.00056 -0.00114 0.00113
O11 0.01491 0.01277 -0.05664
O12 -0.00208 0.00057 0.00012
O13 0.00020 0.00536 0.00783
O14 -0.02909 0.01686 -0.04087
O15 0.00001 0.00090 -0.03203
O16 -0.00077 0.00297 0.01378
O17 0.00809 0.02468 -0.03114
O18 0.00033 0.00050 -0.00137
F1 0.00338 -0.00444 0.01288
F2 -0.00034 -0.00566 0.00855
F3 0.00082 -0.00103 0.00260
F4 -0.00160 0.00029 0.00485
F5 -0.00404 -0.00127 -0.00665
F6 0.00289 0.00269 0.00729
Cd1 0.00115 0.00164 -0.01168
Cd2 0.00452 0.01215 0.00784
Cd3 -0.00014 0.00028 -0.01046
Cd4 0.00846 0.02471 0.00376
Cd5 -0.00869 0.01152 -0.03794
Pb1 -0.08086 -0.02033 0.26317
Bi1 0.01013 -0.02374 0.00329
Bi2 -0.00148 0.00374 0.01995
Bi3 -0.00194 0.00053 -0.02728
Bi4 0.00270 0.00223 -0.00201
Bi5 -0.00214 -0.00231 -0.06320
Bi6 0.03006 -0.05494 0.02448

Bi1 moved by 0.01500 0.00002 0.00001; energy -142766.802010
O1 0.01311 -0.00622 -0.00005
O2 -0.00799 0.01086 -0.00595
O3 0.00043 -0.00378 -0.00149
O4 -0.00144 0.00788 -0.00633
O5 -0.00091 0.00342 -0.00176
O6 -0.02581 0.00657 -0.00450
O7 -0.01661 -0.01314 -0.00639
O8 -0.00055 -0.00021 0.00124
O9 -0.00690 -0.00175 0.00690
O10 -0.00031 -0.00070 0.00058
O11 0.00072 -0.00343 -0.00431
O12 -0.00034 0.00072 -0.00097
O13 0.04553 -0.00258 -0.03237
O14 0.00059 -0.00032 0.00427
O15 0.04651 0.00777 0.04551
O16 -0.01118 0.00425 -0.01230
O17 -0.00085 0.00476 0.00412
O18 0.00007 0.00011 -0.00080
F1 -0.00078 0.00121 0.00191
F2 0.00094 0.00082 0.00027
F3 -0.00079 -0.00304 -0.00062
F4 -0.00131 0.00018 -0.00036
F5 0.00080 0.00058 0.00255
F6 -0.00049 0.00033 0.00260
Cd1 -0.00455 -0.00029 -0.00184
Cd2 -0.01156 0.00583 0.00603
Cd3 0.00063 0.00027 0.00113
Cd4 -0.00689 -0.00468 0.00393
Cd5 0.00155 -0.00061 -0.00130
Pb1 0.02679 0.01290 -0.00423
Bi1 -0.18825 -0.02882 -0.00858
Bi2 0.02838 -0.00607 0.00028
Bi3 0.00366 -0.00342 -0.00105
Bi4 0.04416 -0.01639 0.01317
Bi5 0.07399 0.02476 0.00570
Bi6 -0.00026 0.00229 -0.00488

Bi1 moved by -0.01500 -0.00002 -0.00001; energy -142766.802102
O1 -0.01091 0.00582 -0.00094
O2 0.00798 -0.01101 0.00056
O3 0.00101 0.00309 0.00244
O4 -0.00146 -0.00784 0.00255
O5 0.00026 0.00171 0.00069
O6 0.02640 -0.00759 0.00606
O7 0.01371 0.01304 0.00458
O8 -0.00021 -0.00013 0.00095
O9 0.00150 0.00278 -0.00518
O10 -0.00038 -0.00075 0.00053
O11 -0.00083 0.00501 0.00511
O12 -0.00079 0.00074 -0.00091
O13 -0.04193 0.00007 0.03123
O14 -0.00227 0.00107 -0.00211
O15 -0.04658 -0.00388 -0.04320
O16 0.01309 -0.00507 0.01150
O17 -0.00125 -0.00218 -0.00703
O18 0.00043 0.00036 -0.00073
F1 0.00103 -0.00056 0.00235
F2 0.00126 -0.00014 0.00261
F3 0.00328 0.00222 -0.00112
F4 -0.00144 -0.00023 0.00091
F5 -0.00175 -0.00195 -0.00208
F6 -0.00070 0.00043 0.00086
Cd1 0.00745 0.00114 0.00250
Cd2 0.01219 -0.00448 -0.00094
Cd3 -0.00097 -0.00088 0.00228
Cd4 0.00570 -0.00110 -0.00251
Cd5 -0.00033 -0.00059 -0.00083
Pb1 -0.02695 -0.01000 0.00611
Bi1 0.17779 0.02579 0.00428
Bi2 -0.02527 0.00171 0.00565
Bi3 -0.00697 -0.00166 -0.00699
Bi4 -0.03839 0.02257 -0.01055
Bi5 -0.07133 -0.02515 -0.00854
Bi6 0.00770 -0.00229 0.00003

Bi1 moved by -0.00021 0.01500 -0.00003; energy -142766.802578
O1 -0.00389 0.02375 0.00812
O2 0.01414 -0.02019 -0.00447
O3 -0.00187 -0.00962 -0.00204
O4 -0.00422 -0.01479 -0.00135
O5 -0.00053 0.00216 0.00167
O6 -0.00817 0.01360 -0.00072
O7 -0.00724 0.00326 -0.00648
O8 -0.00109 -0.00041 0.00155
O9 -0.00691 0.00316 0.00942
O10 -0.00046 -0.00045 0.00048
O11 0.00005 -0.00035 0.00230
O12 0.00019 0.00082 -0.00124
O13 -0.00445 0.03299 0.00701
O14 -0.00108 -0.00113 -0.00163
O15 0.01370 0.02784 0.00687
O16 0.00684 0.00739 0.00127
O17 0.00011 -0.00932 -0.00008
O18 0.00029 0.00001 -0.00057
F1 0.00074 0.00031 0.00442
F2 0.00062 0.00105 0.00378
F3 -0.00291 -0.00989 -0.00397
F4 -0.00108 0.00054 -0.00362
F5 0.00148 -0.00036 0.00502
F6 -0.00072 -0.00052 0.00239
Cd1 -0.00215 0.00848 -0.01488
Cd2 -0.00213 0.03898 0.00855
Cd3 -0.00041 0.00385 0.00078
Cd4 -0.00185 -0.00775 0.00041
Cd5 0.00017 -0.00030 -0.00254
Pb1 0.00178 0.01039 0.02586
Bi1 -0.02644 -0.11335 -0.01119
Bi2 0.00136 0.01000 -0.02630
Bi3 -0.00057 -0.00665 -0.01059
Bi4 0.00280 0.01111 0.04075
Bi5 0.03068 -0.00963 -0.03653
Bi6 0.00327 0.00508 -0.00236

Bi1 moved by 0.00021 -0.01500 0.00003; energy -142766.802622
O1 0.00664 -0.02102 -0.00967
O2 -0.01492 0.02012 -0.00096
O3 0.00327 0.00896 0.00287
O4 0.00133 0.01490 -0.00244
O5 -0.00012 0.00301 -0.00276
O6 0.00850 -0.01412 0.00232
O7 0.00401 -0.00434 0.00481
O8 0.00033 0.00007 0.00065
O9 0.00141 -0.00200 -0.00765
O10 -0.00023 -0.00101 0.00065
O11 -0.00012 0.00197 -0.00156
O12 -0.00132 0.00064 -0.00065
O13 0.00316 -0.03513 -0.00465
O14 -0.00058 0.00193 0.00385
O15 -0.01587 -0.02475 -0.00783
O16 -0.00493 -0.00808 -0.00238
O17 -0.00220 0.01205 -0.00278
O18 0.00021 0.00046 -0.00097
F1 -0.00051 0.00036 -0.00017
F2 0.00161 -0.00037 -0.00091
F3 0.00535 0.00907 0.00230
F4 -0.00166 -0.00062 0.00421
F5 -0.00247 -0.00104 -0.00460
F6 -0.00046 0.00129 0.00107
Cd1 0.00494 -0.00762 0.01526
Cd2 0.00245 -0.03768 -0.00335
Cd3 0.00010 -0.00447 0.00259
Cd4 0.00067 0.00201 0.00095
Cd5 0.00107 -0.00091 0.00041
Pb1 -0.00154 -0.00784 -0.02440
Bi1 0.02275 0.10844 0.00709
Bi2 0.00211 -0.01416 0.03246
Bi3 -0.00267 0.00150 0.00269
Bi4 0.00309 -0.00409 -0.03832
Bi5 -0.02741 0.00766 0.03440
Bi6 0.00408 -0.00513 -0.00243

Bi1 moved by -0.00309 -0.00200 0.01454; energy -142766.801951
O1 0.00176 0.00274 0.01804
O2 -0.00104 0.00067 0.01909
O3 0.00288 -0.00409 0.00432
O4 -0.00005 -0.00042 0.00577
O5 0.00100 0.00569 -0.00848
O6 0.00598 -0.00535 0.03950
O7 0.00485 0.00428 0.01989
O8 0.00050 0.00023 0.00031
O9 -0.00181 0.00555 -0.01036
O10 -0.00042 -0.00065 0.00084
O11 0.00075 -0.00271 -0.00947
O12 -0.00153 0.00016 -0.00004
O13 -0.04321 -0.00601 0.05100
O14 0.00051 -0.00384 -0.00463
O15 0.03316 -0.00004 0.08195
O16 -0.00708 0.00525 -0.00734
O17 -0.00257 0.00661 -0.00030
O18 0.00033 0.00078 -0.00046
F1 -0.00288 0.00311 -0.00736
F2 0.00095 0.00178 -0.00816
F3 0.00366 0.00265 0.00029
F4 -0.00153 -0.00164 0.00011
F5 0.00235 0.00327 -0.00373
F6 -0.00142 0.00114 -0.00489
Cd1 0.00368 -0.01239 0.00937
Cd2 0.00527 -0.00907 -0.01188
Cd3 0.00001 -0.00318 0.00797
Cd4 -0.00169 -0.00435 0.02545
Cd5 0.00118 -0.00283 0.01067
Pb1 0.01356 0.02680 0.00068
Bi1 0.02942 0.00965 -0.19369
Bi2 0.00028 -0.01850 -0.00127
Bi3 -0.00090 -0.00372 0.02171
Bi4 -0.01517 0.03298 -0.02534
Bi5 -0.03325 -0.03775 -0.02355
Bi6 0.00252 0.00324 0.00412

Bi1 moved by 0.00309 0.00200 -0.01454; energy -142766.802014
O1 0.00002 -0.00328 -0.01906
O2 0.00076 -0.00085 -0.02452
O3 -0.00149 0.00334 -0.00332
O4 -0.00286 0.00050 -0.00973
O5 -0.00166 -0.00057 0.00740
O6 -0.00534 0.00450 -0.03798
O7 -0.00777 -0.00472 -0.02163
O8 -0.00128 -0.00058 0.00191
O9 -0.00363 -0.00457 0.01218
O10 -0.00026 -0.00079 0.00025
O11 -0.00084 0.00423 0.01026
O12 0.00043 0.00131 -0.00186
O13 0.04556 0.00341 -0.05095
O14 -0.00210 0.00450 0.00686
O15 -0.03167 0.00401 -0.07824
O16 0.00908 -0.00602 0.00603
O17 0.00049 -0.00395 -0.00244
O18 0.00016 -0.00034 -0.00106
F1 0.00313 -0.00247 0.01163
F2 0.00124 -0.00110 0.01105
F3 -0.00123 -0.00353 -0.00208
F4 -0.00121 0.00160 0.00041
F5 -0.00324 -0.00455 0.00417
F6 0.00023 -0.00039 0.00837
Cd1 -0.00088 0.01350 -0.00883
Cd2 -0.00482 0.01049 0.01702
Cd3 -0.00034 0.00261 -0.00456
Cd4 0.00051 -0.00140 -0.02371
Cd5 0.00005 0.00165 -0.01282
Pb1 -0.01332 -0.02387 0.00055
Bi1 -0.04112 -0.01260 0.18603
Bi2 0.00304 0.01423 0.00681
Bi3 -0.00234 -0.00139 -0.02981
Bi4 0.02122 -0.02651 0.02869
Bi5 0.03667 0.03683 0.02215
Bi6 0.00486 -0.00317 -0.00907

Bi2 moved by 0.01500 0.00002 0.00001; energy -142766.802293
O1 0.00047 -0.00411 -0.00246
O2 0.02937 0.00551 0.00393
O3 -0.00522 -0.02048 0.01055
O4 -0.00068 0.00066 -0.00023
O5 -0.00031 0.00243 -0.00068
O6 0.00024 0.00189 0.00585
O7 0.05992 0.00528 -0.03526
O8 -0.00033 -0.00001 0.00006
O9 -0.00234 0.00069 -0.00026
O10 -0.00036 -0.00063 0.00046
O11 -0.00157 0.00155 0.00734
O12 -0.00082 0.00048 0.00034
O13 0.00052 0.00201 0.00008
O14 -0.00344 0.00231 -0.00268
O15 -0.00758 0.00866 -0.00146
O16 0.00066 0.00091 -0.00147
O17 0.04024 -0.03192 -0.00588
O18 0.00025 0.00013 -0.00063
F1 -0.00035 -0.00018 -0.00049
F2 0.00004 0.00068 0.00139
F3 0.00541 0.00179 -0.00328
F4 -0.00243 -0.00025 0.00015
F5 -0.00128 -0.00409 -0.00306
F6 -0.00069 -0.00021 0.00193
Cd1 0.00202 0.00057 0.00122
Cd2 0.03591 -0.00336 -0.00191
Cd3 -0.00028 -0.00041 0.00203
Cd4 0.01204 0.00529 -0.00072
Cd5 -0.00114 0.00029 -0.00013
Pb1 -0.02891 -0.00419 -0.00310
Bi1 0.02480 -0.00099 0.00150
Bi2 -0.15390 0.04861 0.03651
Bi3 -0.00077 -0.00253 -0.00148
Bi4 -0.03122 -0.00398 0.00001
Bi5 -0.00245 -0.00127 -0.00173
Bi6 0.03426 -0.01108 -0.00633

Bi2 moved by -0.01500 -0.00002 -0.00001; energy -142766.802262
O1 0.00116 0.00326 0.00172
O2 -0.03084 -0.00569 -0.01127
O3 0.00625 0.01968 -0.00961
O4 -0.00227 -0.00063 -0.00364
O5 -0.00034 0.00270 -0.00045
O6 0.00069 -0.00289 -0.00447
O7 -0.05942 -0.00468 0.02947
O8 -0.00044 -0.00034 0.00215
O9 -0.00308 0.00037 0.00201
O10 -0.00032 -0.00083 0.00066
O11 0.00147 -0.00002 -0.00670
O12 -0.00029 0.00099 -0.00223
O13 -0.00177 -0.00409 0.00224
O14 0.00181 -0.00163 0.00496
O15 0.00547 -0.00547 0.00085
O16 0.00123 -0.00170 0.00049
O17 -0.04128 0.03241 0.00327
O18 0.00025 0.00033 -0.00091
F1 0.00058 0.00083 0.00467
F2 0.00212 0.00003 0.00144
F3 -0.00295 -0.00268 0.00148
F4 -0.00031 0.00020 0.00041
F5 0.00161 0.00271 0.00384
F6 -0.00048 0.00097 0.00149
Cd1 0.00081 0.00033 -0.00061
Cd2 -0.03545 0.00444 0.00656
Cd3 -0.00005 -0.00019 0.00142
Cd4 -0.01316 -0.01076 0.00238
Cd5 0.00238 -0.00149 -0.00194
Pb1 0.02936 0.00707 0.00439
Bi1 -0.02883 -0.00099 -0.00701
Bi2 0.15330 -0.05077 -0.02529
Bi3 -0.00246 -0.00259 -0.00640
Bi4 0.03692 0.01062 0.00322
Bi5 0.00540 -0.00018 -0.00007
Bi6 -0.02699 0.01073 0.00159

Bi2 moved by -0.00021 0.01500 -0.00003; energy -142766.802038
O1 0.00100 -0.00509 -0.00216
O2 0.00482 0.02330 0.01281
O3 -0.00897 0.00284 0.00818
O4 -0.00089 0.00267 -0.00407
O5 -0.00066 0.00120 0.00102
O6 0.00162 -0.01188 -0.00545
O7 0.00008 0.02493 0.00265
O8 0.00125 0.00036 0.00039
O9 -0.00267 -0.00006 0.00212
O10 -0.00039 -0.00102 0.00083
O11 0.00272 -0.01251 0.00178
O12 -0.00205 0.00085 -0.00155
O13 -0.00065 -0.00425 0.00260
O14 0.00014 -0.01607 0.00460
O15 0.00554 -0.01733 -0.00149
O16 0.00123 -0.00179 0.00121
O17 -0.04314 0.08432 0.00818
O18 0.00031 0.00049 -0.00113
F1 0.00096 -0.00124 0.00269
F2 0.00128 -0.00165 -0.00164
F3 0.00312 0.00236 0.00214
F4 -0.00176 0.00029 0.00318
F5 -0.00359 0.00947 -0.00432
F6 -0.00177 -0.00187 0.00698
Cd1 0.00090 0.00030 -0.00029
Cd2 -0.00461 -0.00685 0.02646
Cd3 -0.00054 -0.00022 -0.00198
Cd4 -0.00374 0.00935 0.01080
Cd5 0.00114 0.00462 -0.00358
Pb1 0.01022 0.07390 0.00684
Bi1 -0.00636 0.01088 -0.01890
Bi2 0.05153 -0.18119 -0.01128
Bi3 -0.00182 -0.00177 -0.00520
Bi4 -0.00223 -0.00470 -0.01094
Bi5 0.00259 0.00475 0.00193
Bi6 -0.00451 0.01267 -0.03331

Bi2 moved by 0.00021 -0.01500 0.00003; energy -142766.802057
O1 0.00066 0.00424 0.00146
O2 -0.00507 -0.02328 -0.01805
O3 0.01000 -0.00463 -0.00737
O4 -0.00207 -0.00270 0.00024
O5 0.00002 0.00394 -0.00214
O6 -0.00072 0.01084 0.00695
O7 -0.00278 -0.02511 -0.00467
O8 -0.00216 -0.00076 0.00191
O9 -0.00276 0.00112 -0.00034
O10 -0.00029 -0.00044 0.00029
O11 -0.00279 0.01403 -0.00115
O12 0.00107 0.00067 -0.00046
O13 -0.00064 0.00222 -0.00022
O14 -0.00187 0.01669 -0.00241
O15 -0.00730 0.02058 0.00085
O16 0.00067 0.00100 -0.00212
O17 0.04581 -0.08857 -0.01066
O18 0.00019 -0.00002 -0.00041
F1 -0.00072 0.00192 0.00155
F2 0.00093 0.00239 0.00447
F3 -0.00071 -0.00330 -0.00395
F4 -0.00098 -0.00033 -0.00269
F5 0.00270 -0.01080 0.00487
F6 0.00060 0.00263 -0.00361
Cd1 0.00194 0.00062 0.00087
Cd2 0.00514 0.00851 -0.02154
Cd3 0.00021 -0.00035 0.00544
Cd4 0.00239 -0.01531 -0.00915
Cd5 0.00012 -0.00586 0.00156
Pb1 -0.00987 -0.07159 -0.00537
Bi1 0.00216 -0.01322 0.01330
Bi2 -0.05265 0.18580 0.01628
Bi3 -0.00143 -0.00338 -0.00275
Bi4 0.00808 0.01127 0.01440
Bi5 0.00033 -0.00617 -0.00393
Bi6 0.01188 -0.01260 0.02865

Bi2 moved by -0.00309 -0.00200 0.01454; energy -142766.801492
O1 0.00249 0.00369 0.00221
O2 0.02267 0.00999 0.07005
O3 0.00850 0.01498 0.01567
O4 -0.00157 -0.00895 -0.00607
O5 0.00065 0.00252 -0.00765
O6 -0.00315 0.00647 0.01461
O7 -0.06316 -0.00761 0.08105
O8 -0.00286 -0.00165 0.00351
O9 -0.00132 -0.00117 -0.00744
O10 -0.00016 0.00010 -0.00035
O11 -0.00170 0.00535 -0.00019
O12 0.00295 -0.00027 0.00145
O13 -0.00156 0.00883 -0.00150
O14 0.00285 0.00234 0.00409
O15 0.00543 -0.00016 0.01987
O16 0.00164 -0.00082 -0.00669
O17 -0.00698 0.01000 0.02365
O18 0.00007 -0.00057 0.00031
F1 -0.00176 0.00073 -0.00496
F2 0.00288 -0.00312 -0.00808
F3 -0.00230 -0.00604 -0.00808
F4 -0.00033 0.00108 -0.00792
F5 -0.01153 -0.00629 0.00304
F6 -0.00168 0.00185 -0.00424
Cd1 0.00194 0.00298 0.00593
Cd2 -0.00440 0.02562 -0.01330
Cd3 -0.00057 0.00051 0.01111
Cd4 -0.00015 0.00923 0.00162
Cd5 0.00140 0.00079 0.00644
Pb1 0.00450 -0.01950 -0.01814
Bi1 -0.00954 -0.03108 -0.00978
Bi2 0.05517 -0.00190 -0.25573
Bi3 -0.00262 -0.00255 0.01460
Bi4 0.00598 -0.00034 0.07314
Bi5 -0.00201 0.00132 -0.00032
Bi6 0.00032 -0.01630 0.00820

Bi2 moved by 0.00309 0.00200 -0.01454; energy -142766.801353
O1 -0.00086 -0.00457 -0.00304
O2 -0.02565 -0.01064 -0.07935
O3 -0.00723 -0.01584 -0.01456
O4 -0.00138 0.00914 0.00223
O5 -0.00131 0.00261 0.00658
O6 0.00418 -0.00756 -0.01344
O7 0.06676 0.00882 -0.08943
O8 0.00190 0.00122 -0.00115
O9 -0.00410 0.00224 0.00924
O10 -0.00053 -0.00156 0.00146
O11 0.00167 -0.00387 0.00098
O12 -0.00384 0.00173 -0.00331
O13 0.00037 -0.01110 0.00384
O14 -0.00451 -0.00167 -0.00178
O15 -0.00750 0.00348 -0.02064
O16 0.00023 0.00003 0.00571
O17 0.00457 -0.00687 -0.02640
O18 0.00043 0.00103 -0.00184
F1 0.00201 -0.00010 0.00926
F2 -0.00064 0.00375 0.01096
F3 0.00480 0.00523 0.00636
F4 -0.00241 -0.00114 0.00854
F5 0.01064 0.00495 -0.00232
F6 0.00049 -0.00109 0.00775
Cd1 0.00089 -0.00212 -0.00536
Cd2 0.00498 -0.02444 0.01864
Cd3 0.00024 -0.00114 -0.00776
Cd4 -0.00117 -0.01503 -0.00023
Cd5 -0.00014 -0.00195 -0.00862
Pb1 -0.00420 0.02254 0.01950
Bi1 0.00560 0.02920 0.00473
Bi2 -0.05529 -0.00331 0.27263
Bi3 -0.00064 -0.00253 -0.02260
Bi4 -0.00021 0.00706 -0.07174
Bi5 0.00500 -0.00278 -0.00140
Bi6 0.00694 0.01631 -0.01333

Bi3 moved by 0.01500 0.00002 0.00001; energy -142766.802285
O1 -0.00447 -0.00123 0.00442
O2 0.00012 0.00008 -0.00241
O3 0.00113 -0.00074 0.00106
O4 0.00379 -0.00068 -0.00197
O5 0.04304 0.04827 -0.00354
O6 0.00100 -0.00120 -0.00332
O7 -0.00165 0.00006 -0.00024
O8 -0.00098 -0.00081 0.00163
O9 0.04074 -0.02511 -0.01168
O10 0.00554 0.00084 -0.00081
O11 0.00217 -0.00002 0.00237
O12 0.00054 0.00070 -0.00197
O13 0.00140 -0.00297 0.00540
O14 -0.00246 0.00250 -0.00173
O15 -0.00166 0.00124 -0.00101
O16 0.02249 -0.00553 -0.00526
O17 -0.00139 0.00149 -0.00145
O18 0.00445 -0.00267 0.00126
F1 0.01959 -0.00910 0.01166
F2 0.01039 -0.00075 0.00298
F3 -0.00059 0.00243 0.00042
F4 0.00150 -0.00381 0.00015
F5 -0.00056 -0.00181 -0.00111
F6 -0.00186 0.00186 0.00131
Cd1 0.02473 0.01039 0.01337
Cd2 0.00070 0.00010 0.00189
Cd3 -0.01418 -0.00937 0.00597
Cd4 -0.00977 -0.00281 0.00928
Cd5 0.02234 0.00300 -0.01017
Pb1 0.00035 0.00233 0.00117
Bi1 0.00329 0.00012 -0.00058
Bi2 0.00252 -0.00227 0.00200
Bi3 -0.15064 -0.01494 0.00536
Bi4 0.00011 0.00345 0.00059
Bi5 -0.02391 0.00710 -0.02276
Bi6 0.00229 -0.00009 -0.00220

Bi3 moved by -0.01500 -0.00002 -0.00001; energy -142766.802328
O1 0.00611 0.00035 -0.00515
O2 -0.00050 -0.00016 -0.00300
O3 0.00031 -0.00003 -0.00009
O4 -0.00672 0.00079 -0.00191
O5 -0.04309 -0.04084 0.00230
O6 -0.00005 0.00020 0.00471
O7 -0.00105 -0.00023 -0.00167
O8 0.00020 0.00045 0.00059
O9 -0.04779 0.02805 0.01509
O10 -0.00616 -0.00228 0.00183
O11 -0.00223 0.00152 -0.00166
O12 -0.00165 0.00077 0.00007
O13 -0.00269 0.00082 -0.00316
O14 0.00078 -0.00180 0.00396
O15 -0.00029 0.00209 0.00033
O16 -0.02020 0.00482 0.00509
O17 -0.00071 0.00116 -0.00134
O18 -0.00393 0.00290 -0.00263
F1 -0.02052 0.01053 -0.00871
F2 -0.00798 0.00150 -0.00050
F3 0.00301 -0.00324 -0.00216
F4 -0.00432 0.00362 0.00042
F5 -0.00037 0.00046 0.00162
F6 0.00066 -0.00111 0.00214
Cd1 -0.02192 -0.00928 -0.01251
Cd2 -0.00025 0.00127 0.00324
Cd3 0.01401 0.00878 -0.00254
Cd4 0.00862 -0.00300 -0.00785
Cd5 -0.02122 -0.00400 0.00789
Pb1 -0.00011 0.00053 0.00014
Bi1 -0.00734 -0.00212 -0.00468
Bi2 0.00083 -0.00190 0.00369
Bi3 0.14870 0.00467 -0.01402
Bi4 0.00578 0.00323 0.00239
Bi5 0.02709 -0.00863 0.02095
Bi6 0.00509 0.00016 -0.00274

Bi3 moved by -0.00021 0.01500 -0.00003; energy -142766.801411
O1 0.00449 0.00195 -0.00647
O2 -0.00300 -0.00113 -0.00021
O3 0.00079 -0.00235 0.00076
O4 -0.00185 -0.00383 -0.00821
O5 0.04386 0.10963 -0.00663
O6 -0.00016 0.00089 0.00316
O7 0.00062 -0.00028 0.00153
O8 -0.00006 0.00053 0.00104
O9 -0.03704 0.05457 0.01602
O10 -0.00174 -0.00594 0.00572
O11 0.00165 -0.00237 0.00626
O12 -0.00171 0.00048 0.00021
O13 -0.00133 0.00542 0.00386
O14 -0.00122 -0.00200 0.00345
O15 -0.00050 0.00316 0.00110
O16 0.00100 0.02878 0.01554
O17 -0.00079 0.00013 -0.00156
O18 0.00008 0.00879 -0.00759
F1 -0.01776 0.02402 -0.00983
F2 0.00544 0.01638 -0.00831
F3 -0.00266 -0.00957 -0.00161
F4 -0.00301 -0.02166 0.00448
F5 -0.00007 0.00032 0.00027
F6 -0.00322 -0.00892 0.00288
Cd1 0.01010 0.00649 0.02537
Cd2 0.00052 0.00317 0.00430
Cd3 -0.01172 0.06428 0.00928
Cd4 0.00169 -0.00678 -0.00663
Cd5 0.00843 0.00439 -0.02326
Pb1 0.00119 0.00174 -0.00232
Bi1 -0.00296 -0.00508 -0.00467
Bi2 0.00169 -0.00127 0.00297
Bi3 -0.01023 -0.26844 -0.03137
Bi4 0.00444 0.01282 -0.01641
Bi5 0.01213 -0.01529 0.02922
Bi6 0.00294 0.00700 -0.00223

Bi3 moved by 0.00021 -0.01500 0.00003; energy -142766.801537
O1 -0.00289 -0.00282 0.00576
O2 0.00268 0.00105 -0.00529
O3 0.00063 0.00159 0.00021
O4 -0.00107 0.00401 0.00431
O5 -0.03963 -0.09593 0.00516
O6 0.00110 -0.00187 -0.00179
O7 -0.00337 0.00009 -0.00355
O8 -0.00071 -0.00087 0.00117
O9 0.02955 -0.05184 -0.01228
O10 0.00109 0.00465 -0.00474
O11 -0.00172 0.00394 -0.00552
O12 0.00059 0.00100 -0.00211
O13 0.00006 -0.00768 -0.00155
O14 -0.00047 0.00280 -0.00128
O15 -0.00144 0.00017 -0.00181
O16 0.00089 -0.02978 -0.01652
O17 -0.00132 0.00254 -0.00124
O18 0.00041 -0.00852 0.00625
F1 0.01733 -0.02316 0.01341
F2 -0.00316 -0.01573 0.01095
F3 0.00517 0.00880 -0.00020
F4 0.00028 0.02131 -0.00396
F5 -0.00089 -0.00172 0.00018
F6 0.00215 0.00975 0.00070
Cd1 -0.00713 -0.00570 -0.02464
Cd2 -0.00008 -0.00182 0.00084
Cd3 0.01109 -0.06446 -0.00580
Cd4 -0.00291 0.00088 0.00831
Cd5 -0.00707 -0.00580 0.02103
Pb1 -0.00094 0.00109 0.00366
Bi1 -0.00105 0.00310 -0.00061
Bi2 0.00167 -0.00288 0.00281
Bi3 0.00462 0.25336 0.02223
Bi4 0.00134 -0.00614 0.01986
Bi5 -0.00916 0.01363 -0.03106
Bi6 0.00443 -0.00698 -0.00278

Bi3 moved by -0.00309 -0.00200 0.01454; energy -142766.802099
O1 0.00104 -0.00082 -0.01026
O2 -0.00034 0.00191 -0.01423
O3 0.00242 0.00100 -0.00874
O4 -0.00524 -0.00871 -0.00462
O5 -0.01630 -0.01629 0.03962
O6 0.00274 -0.00268 -0.01540
O7 0.00163 0.00234 -0.01097
O8 0.00243 0.00174 -0.00115
O9 -0.02879 0.01659 0.04700
O10 -0.00037 0.00112 -0.00103
O11 -0.00036 0.00873 -0.00933
O12 -0.00427 0.00050 0.00174
O13 0.00860 0.00719 -0.01115
O14 -0.00287 0.00611 -0.01061
O15 -0.00598 0.00020 -0.01829
O16 0.00289 -0.00607 0.00903
O17 -0.00291 0.00253 -0.00964
O18 -0.00065 -0.00409 0.00047
F1 0.00363 -0.00076 0.01597
F2 -0.00029 0.00394 -0.00150
F3 0.00274 -0.00422 -0.00056
F4 -0.00211 0.00019 0.00829
F5 -0.00468 -0.00470 -0.00802
F6 0.00294 0.00476 0.00654
Cd1 -0.00040 0.01880 -0.01165
Cd2 0.00074 0.00297 0.01159
Cd3 0.00796 -0.00233 -0.02091
Cd4 0.00510 -0.01262 0.03665
Cd5 -0.00579 -0.03152 0.00565
Pb1 -0.00119 0.00433 0.02441
Bi1 -0.00014 -0.00704 0.02269
Bi2 0.00387 -0.00328 0.02193
Bi3 0.04073 0.00631 -0.17051
Bi4 0.00205 -0.00685 0.01367
Bi5 -0.01344 0.02443 0.06544
Bi6 0.00468 -0.00362 0.00797

Bi3 moved by 0.00309 0.00200 -0.01454; energy -142766.802206
O1 0.00057 -0.00010 0.00959
O2 -0.00004 -0.00197 0.00887
O3 -0.00096 -0.00177 0.00971
O4 0.00232 0.00879 0.00083
O5 0.01564 0.02140 -0.04059
O6 -0.00179 0.00167 0.01680
O7 -0.00433 -0.00249 0.00913
O8 -0.00326 -0.00211 0.00341
O9 0.02147 -0.01347 -0.04351
O10 -0.00032 -0.00253 0.00208
O11 0.00030 -0.00734 0.01007
O12 0.00321 0.00099 -0.00369
O13 -0.00978 -0.00930 0.01335
O14 0.00118 -0.00544 0.01282
O15 0.00401 0.00309 0.01767
O16 0.00004 0.00534 -0.00738
O17 0.00081 0.00015 0.00685
O18 0.00109 0.00456 -0.00202
F1 -0.00433 0.00201 -0.01274
F2 0.00309 -0.00322 0.00296
F3 -0.00025 0.00346 -0.00107
F4 -0.00064 -0.00050 -0.00770
F5 0.00378 0.00339 0.00856
F6 -0.00416 -0.00400 -0.00321
Cd1 0.00332 -0.01783 0.01204
Cd2 -0.00029 -0.00161 -0.00651
Cd3 -0.00823 0.00161 0.02434
Cd4 -0.00658 0.00698 -0.03552
Cd5 0.00737 0.03076 -0.00765
Pb1 0.00144 -0.00142 -0.02314
Bi1 -0.00391 0.00503 -0.02798
Bi2 -0.00052 -0.00091 -0.01629
Bi3 -0.04266 -0.01501 0.15998
Bi4 0.00377 0.01332 -0.01080
Bi5 0.01609 -0.02518 -0.06635
Bi6 0.00264 0.00371 -0.01282

Bi4 moved by 0.01500 0.00002 0.00001; energy -142766.802099
O1 -0.00410 -0.00022 0.00235
O2 0.07913 0.01626 -0.05713
O3 0.00031 -0.00042 0.00404
O4 0.00226 0.01518 0.00077
O5 -0.00079 0.00235 0.00058
O6 0.00140 0.00317 0.00023
O7 0.02778 0.00114 0.01847
O8 -0.00003 0.00000 0.00094
O9 0.00213 -0.00032 0.00065
O10 0.00002 0.00014 -0.00012
O11 0.00007 0.00080 0.00044
O12 -0.00094 0.00049 -0.00066
O13 0.02646 -0.02602 0.00107
O14 -0.00116 0.00073 0.00038
O15 -0.00229 0.00280 -0.00018
O16 0.00385 -0.00089 0.00095
O17 0.00085 0.00341 -0.00504
O18 0.00114 -0.00119 0.00080
F1 0.00054 0.00016 0.00201
F2 0.00088 0.00051 0.00127
F3 0.02737 0.00760 0.00386
F4 0.00199 0.00086 0.00433
F5 0.00251 -0.00029 -0.00132
F6 -0.00044 0.00028 0.00017
Cd1 0.01377 0.00703 -0.00202
Cd2 0.02573 -0.00550 0.00748
Cd3 -0.01095 -0.00018 0.00524
Cd4 -0.00030 -0.00264 0.00135
Cd5 0.00101 -0.00042 -0.00039
Pb1 -0.00173 0.00123 0.00049
Bi1 0.03927 -0.00037 -0.01241
Bi2 -0.03233 -0.00774 -0.00197
Bi3 -0.00447 -0.00110 -0.00525
Bi4 -0.17963 0.00879 0.03064
Bi5 -0.02357 -0.02515 -0.00055
Bi6 0.00437 -0.00041 -0.00136

Bi4 moved by -0.01500 -0.00002 -0.00001; energy -142766.801992
O1 0.00565 -0.00058 -0.00306
O2 -0.08264 -0.01727 0.05605
O3 0.00115 -0.00037 -0.00310
O4 -0.00501 -0.01488 -0.00466
O5 0.00017 0.00279 -0.00168
O6 -0.00040 -0.00415 0.00113
O7 -0.02961 -0.00125 -0.01854
O8 -0.00074 -0.00035 0.00127
O9 -0.00757 0.00142 0.00113
O10 -0.00070 -0.00161 0.00126
O11 -0.00012 0.00071 0.00025
O12 -0.00017 0.00098 -0.00124
O13 -0.02812 0.02512 0.00139
O14 -0.00054 -0.00001 0.00181
O15 0.00029 0.00051 -0.00057
O16 -0.00190 0.00015 -0.00192
O17 -0.00296 -0.00077 0.00222
O18 -0.00064 0.00168 -0.00237
F1 -0.00030 0.00050 0.00224
F2 0.00133 0.00018 0.00157
F3 -0.02647 -0.00960 -0.00651
F4 -0.00465 -0.00094 -0.00400
F5 -0.00346 -0.00106 0.00184
F6 -0.00076 0.00048 0.00326
Cd1 -0.01098 -0.00626 0.00255
Cd2 -0.02526 0.00667 -0.00206
Cd3 0.01070 -0.00024 -0.00174
Cd4 -0.00095 -0.00317 0.00016
Cd5 0.00024 -0.00078 -0.00170
Pb1 0.00198 0.00166 0.00089
Bi1 -0.04327 -0.00129 0.00742
Bi2 0.03581 0.00360 0.00759
Bi3 0.00120 -0.00411 -0.00269
Bi4 0.18931 -0.00170 -0.03331
Bi5 0.02645 0.02353 -0.00125
Bi6 0.00299 0.00047 -0.00352

Bi4 moved by -0.00021 0.01500 -0.00003; energy -142766.802253
O1 0.00803 -0.02188 0.00011
O2 0.01507 0.02850 -0.01323
O3 0.00138 -0.00128 0.00050
O4 0.00013 -0.00843 -0.00592
O5 -0.00158 -0.00318 -0.00364
O6 0.00138 -0.01447 0.00040
O7 -0.00046 0.02402 0.00437
O8 -0.00044 -0.00017 0.00117
O9 -0.00245 -0.01475 0.00320
O10 0.00000 0.00071 -0.00109
O11 0.00017 -0.00046 -0.00123
O12 -0.00053 0.00068 -0.00087
O13 -0.02480 0.03771 -0.00105
O14 -0.00134 -0.00057 -0.00043
O15 -0.00400 0.00071 -0.00728
O16 -0.00572 -0.02062 0.00587
O17 -0.00071 0.00042 0.00022
O18 -0.00040 -0.00174 0.00039
F1 0.00084 -0.00067 0.00214
F2 0.00062 0.00003 0.00094
F3 0.01740 0.01241 -0.00013
F4 -0.00118 0.00654 -0.00005
F5 0.00099 -0.00008 0.00040
F6 -0.00133 0.00064 -0.00115
Cd1 -0.00100 0.02153 0.00635
Cd2 -0.00811 0.00399 -0.01554
Cd3 -0.00305 0.00381 0.02311
Cd4 -0.00122 -0.00353 0.00293
Cd5 0.00061 0.00007 0.00142
Pb1 0.00049 0.00795 0.00287
Bi1 -0.02226 0.00610 0.02532
Bi2 -0.00510 -0.00998 -0.00393
Bi3 -0.00147 0.00688 -0.01319
Bi4 0.01270 -0.16061 -0.00439
Bi5 0.02454 0.09854 -0.00650
Bi6 0.00289 0.00121 -0.00198

Bi4 moved by 0.00021 -0.01500 0.00003; energy -142766.802171
O1 -0.00641 0.02127 -0.00095
O2 -0.01528 -0.02830 0.00768
O3 0.00004 0.00037 0.00049
O4 -0.00248 0.00653 0.00219
O5 0.00093 0.00832 0.00264
O6 -0.00039 0.01341 0.00081
O7 -0.00231 -0.02410 -0.00615
O8 -0.00033 -0.00018 0.00103
O9 -0.00297 0.01585 -0.00136
O10 -0.00069 -0.00214 0.00218
O11 -0.00021 0.00193 0.00197
O12 -0.00058 0.00079 -0.00102
O13 0.02051 -0.03449 0.00380
O14 -0.00036 0.00127 0.00262
O15 0.00203 0.00265 0.00649
O16 0.00753 0.01980 -0.00675
O17 -0.00138 0.00209 -0.00305
O18 0.00090 0.00218 -0.00189
F1 -0.00058 0.00132 0.00217
F2 0.00158 0.00068 0.00198
F3 -0.01586 -0.01386 -0.00215
F4 -0.00157 -0.00660 0.00057
F5 -0.00186 -0.00126 0.00018
F6 0.00015 0.00009 0.00463
Cd1 0.00396 -0.02067 -0.00588
Cd2 0.00875 -0.00229 0.02095
Cd3 0.00271 -0.00420 -0.01988
Cd4 -0.00004 -0.00232 -0.00147
Cd5 0.00064 -0.00126 -0.00359
Pb1 -0.00031 -0.00497 -0.00137
Bi1 0.01798 -0.00849 -0.03014
Bi2 0.00850 0.00601 0.00918
Bi3 -0.00178 -0.01208 0.00496
Bi4 -0.00341 0.16384 0.00736
Bi5 -0.02179 -0.09998 0.00486
Bi6 0.00449 -0.00110 -0.00299

Bi4 moved by -0.00309 -0.00200 0.01454; energy -142766.801286
O1 -0.00515 -0.00114 0.01193
O2 -0.07814 -0.02436 0.09677
O3 0.00440 0.00856 -0.00865
O4 -0.00200 -0.00800 0.01873
O5 0.00291 0.00215 -0.00417
O6 0.00102 -0.00250 0.01086
O7 0.01548 -0.00429 0.06648
O8 0.00109 0.00028 -0.00028
O9 -0.00171 -0.00253 0.00794
O10 -0.00024 -0.00037 0.00070
O11 -0.00126 0.00387 -0.00711
O12 -0.00201 0.00009 0.00001
O13 -0.01549 0.01273 0.02532
O14 -0.00069 0.00267 -0.00354
O15 0.00083 -0.00396 -0.00120
O16 0.00265 0.00730 0.00984
O17 -0.00493 0.01279 -0.00891
O18 0.00013 -0.00058 -0.00017
F1 -0.00159 0.00175 -0.00464
F2 0.00103 0.00047 -0.00688
F3 -0.00841 -0.01520 0.00538
F4 0.00047 -0.00200 0.00207
F5 -0.00556 -0.00195 -0.00636
F6 -0.00317 0.00014 -0.00935
Cd1 0.00378 0.00793 -0.00761
Cd2 -0.00307 -0.02434 -0.00188
Cd3 0.00203 0.02752 0.02298
Cd4 0.00000 -0.00067 0.00957
Cd5 0.00145 -0.00076 0.01006
Pb1 0.00256 -0.00537 0.00357
Bi1 0.00351 0.03638 -0.02363
Bi2 0.00808 -0.01203 0.07590
Bi3 -0.00192 -0.02151 0.00715
Bi4 0.07383 0.01909 -0.27880
Bi5 0.00735 -0.00609 -0.02692
Bi6 0.00282 -0.00602 0.01496

Bi4 moved by 0.00309 0.00200 -0.01454; energy -142766.801330
O1 0.00667 0.00032 -0.01260
O2 0.07072 0.02257 -0.09485
O3 -0.00293 -0.00931 0.00963
O4 -0.00092 0.00812 -0.02267
O5 -0.00363 0.00298 0.00299
O6 -0.00003 0.00150 -0.00935
O7 -0.01590 0.00456 -0.06488
O8 -0.00192 -0.00065 0.00255
O9 -0.00369 0.00356 -0.00639
O10 -0.00044 -0.00102 0.00035
O11 0.00120 -0.00235 0.00785
O12 0.00094 0.00141 -0.00197
O13 0.01459 -0.01530 -0.02323
O14 -0.00099 -0.00194 0.00578
O15 -0.00273 0.00725 0.00056
O16 -0.00069 -0.00825 -0.01102
O17 0.00279 -0.01006 0.00609
O18 0.00037 0.00098 -0.00130
F1 0.00184 -0.00110 0.00890
F2 0.00118 0.00021 0.00975
F3 0.01085 0.01428 -0.00743
F4 -0.00319 0.00217 -0.00240
F5 0.00460 0.00059 0.00688
F6 0.00203 0.00066 0.01285
Cd1 -0.00091 -0.00697 0.00833
Cd2 0.00346 0.02562 0.00688
Cd3 -0.00251 -0.02874 -0.01967
Cd4 -0.00125 -0.00513 -0.00811
Cd5 -0.00022 -0.00046 -0.01219
Pb1 -0.00231 0.00816 -0.00231
Bi1 -0.00762 -0.03838 0.01818
Bi2 -0.00472 0.00781 -0.06867
Bi3 -0.00134 0.01679 -0.01507
Bi4 -0.06335 -0.01049 0.27139
Bi5 -0.00442 0.00461 0.02516
Bi6 0.00456 0.00606 -0.01989

Bi5 moved by 0.01500 0.00002 0.00001; energy -142766.800207
O1 0.09344 -0.03237 -0.03773
O2 0.00330 -0.00073 -0.00038
O3 0.00191 -0.00010 0.00714
O4 0.04047 0.03998 -0.00671
O5 0.00360 -0.00046 0.00363
O6 0.04045 -0.01139 0.04681
O7 -0.00371 -0.00446 0.00198
O8 -0.00049 -0.00022 0.00110
O9 0.03160 -0.00634 0.01589
O10 -0.00036 0.00014 0.00041
O11 -0.00044 -0.00009 0.00214
O12 -0.00053 0.00075 -0.00096
O13 0.03626 0.02292 0.00294
O14 -0.00266 -0.00111 -0.00254
O15 0.00230 0.00173 0.00324
O16 0.08592 -0.05022 -0.04275
O17 -0.00157 -0.00487 -0.00317
O18 0.00036 -0.00019 0.00004
F1 0.00390 -0.00325 0.00301
F2 0.00043 0.00085 0.00179
F3 0.00161 0.00453 -0.00242
F4 -0.00083 0.00132 0.00044
F5 -0.00005 -0.00067 0.00077
F6 -0.00133 0.00035 0.00010
Cd1 0.07365 0.00611 0.00326
Cd2 0.02193 -0.00299 0.00307
Cd3 -0.00677 -0.00405 0.00389
Cd4 0.00034 -0.00362 0.00020
Cd5 0.00091 -0.00020 -0.00039
Pb1 -0.01882 0.00791 0.00131
Bi1 0.07052 0.02850 -0.01876
Bi2 -0.00224 -0.00102 -0.00144
Bi3 -0.02723 0.00772 -0.02312
Bi4 -0.02215 0.02625 0.00536
Bi5 -0.43024 -0.02266 0.03530
Bi6 0.00658 0.00203 -0.00336

Bi5 moved by -0.01500 -0.00002 -0.00001; energy -142766.800137
O1 -0.10219 0.03415 0.04171
O2 -0.00371 0.00062 -0.00498
O3 -0.00047 -0.00068 -0.00622
O4 -0.04264 -0.03713 0.00259
O5 -0.00420 0.00560 -0.00465
O6 -0.03947 0.01003 -0.04359
O7 0.00111 0.00439 -0.00389
O8 -0.00027 -0.00012 0.00110
O9 -0.03700 0.00747 -0.01476
O10 -0.00031 -0.00159 0.00068
O11 0.00040 0.00158 -0.00145
O12 -0.00060 0.00071 -0.00092
O13 -0.03773 -0.02646 -0.00063
O14 0.00098 0.00183 0.00479
O15 -0.00440 0.00152 -0.00410
O16 -0.07898 0.04549 0.03748
O17 -0.00053 0.00760 0.00039
O18 0.00014 0.00063 -0.00156
F1 -0.00363 0.00389 0.00122
F2 0.00176 -0.00016 0.00108
F3 0.00078 -0.00547 0.00071
F4 -0.00191 -0.00137 0.00010
F5 -0.00088 -0.00067 -0.00029
F6 0.00014 0.00042 0.00334
Cd1 -0.07080 -0.00456 -0.00368
Cd2 -0.02158 0.00454 0.00218
Cd3 0.00644 0.00341 -0.00042
Cd4 -0.00161 -0.00218 0.00131
Cd5 0.00035 -0.00100 -0.00173
Pb1 0.01925 -0.00501 -0.00007
Bi1 -0.07483 -0.03151 0.01432
Bi2 0.00561 -0.00317 0.00716
Bi3 0.02379 -0.01280 0.01519
Bi4 0.02800 -0.01965 -0.00238
Bi5 0.43829 0.02167 -0.03837
Bi6 0.00076 -0.00199 -0.00156

Bi5 moved by -0.00021 0.01500 -0.00003; energy -142766.800588
O1 -0.02216 0.04027 0.00517
O2 -0.00120 -0.01410 -0.00179
O3 -0.00033 0.00032 -0.00180
O4 0.05011 0.10151 -0.00832
O5 -0.00018 0.01025 0.00300
O6 -0.01683 0.02789 -0.02138
O7 0.00251 -0.00978 -0.00420
O8 -0.00029 -0.00014 0.00104
O9 -0.01009 0.02950 -0.00283
O10 -0.00046 -0.00161 0.00147
O11 -0.00001 0.00261 0.00151
O12 -0.00062 0.00071 -0.00097
O13 0.03407 0.07551 0.01030
O14 -0.00009 0.00195 0.00348
O15 0.00158 0.00299 0.00788
O16 -0.04564 0.05970 0.02601
O17 0.00005 0.00520 -0.00533
O18 0.00068 0.00183 -0.00167
F1 -0.00250 0.00292 0.00208
F2 0.00195 0.00069 0.00220
F3 -0.00232 -0.01121 0.00235
F4 -0.00148 -0.00445 -0.00021
F5 -0.00107 -0.00154 0.00006
F6 0.00021 0.00022 0.00377
Cd1 0.00474 -0.02251 -0.02072
Cd2 0.00999 0.01079 0.02426
Cd3 -0.00098 0.00664 -0.01495
Cd4 -0.00006 -0.00233 -0.00181
Cd5 0.00093 -0.00109 -0.00389
Pb1 0.00325 -0.01098 0.00088
Bi1 0.02175 -0.00953 -0.03644
Bi2 0.00118 0.00334 0.00575
Bi3 0.00661 -0.01694 0.02149
Bi4 -0.02114 0.10176 0.00437
Bi5 -0.01589 -0.37825 0.00102
Bi6 0.00380 -0.00207 -0.00169

Bi5 moved by 0.00021 -0.01500 0.00003; energy -142766.800605
O1 0.02377 -0.04153 -0.00596
O2 0.00088 0.01392 -0.00366
O3 0.00178 -0.00105 0.00276
O4 -0.04729 -0.09216 0.00377
O5 -0.00046 -0.00507 -0.00410
O6 0.01765 -0.02853 0.02214
O7 -0.00520 0.00969 0.00223
O8 -0.00046 -0.00020 0.00115
O9 0.00491 -0.02861 0.00507
O10 -0.00022 0.00017 -0.00039
O11 -0.00005 -0.00110 -0.00083
O12 -0.00052 0.00075 -0.00091
O13 -0.04015 -0.08689 -0.00806
O14 -0.00158 -0.00121 -0.00125
O15 -0.00363 0.00019 -0.00868
O16 0.04952 -0.06084 -0.02838
O17 -0.00216 -0.00244 0.00247
O18 -0.00017 -0.00139 0.00017
F1 0.00274 -0.00227 0.00212
F2 0.00026 0.00000 0.00063
F3 0.00485 0.01033 -0.00397
F4 -0.00128 0.00438 0.00080
F5 0.00012 0.00018 0.00041
F6 -0.00139 0.00056 -0.00031
Cd1 -0.00181 0.02301 0.02128
Cd2 -0.00943 -0.00948 -0.01901
Cd3 0.00065 -0.00730 0.01819
Cd4 -0.00120 -0.00347 0.00333
Cd5 0.00033 -0.00013 0.00180
Pb1 -0.00294 0.01380 0.00027
Bi1 -0.02616 0.00789 0.03159
Bi2 0.00217 -0.00754 0.00013
Bi3 -0.00993 0.01206 -0.02936
Bi4 0.02709 -0.09546 -0.00146
Bi5 0.01579 0.37772 -0.00067
Bi6 0.00356 0.00209 -0.00321

Bi5 moved by -0.00309 -0.00200 0.01454; energy -142766.800067
O1 -0.05261 0.01184 0.05615
O2 -0.00486 0.00048 0.00474
O3 0.00424 -0.00347 -0.00835
O4 -0.01788 -0.02395 0.03553
O5 0.00462 0.00687 -0.01310
O6 0.03948 -0.01782 0.11074
O7 0.00054 0.00708 0.00601
O8 0.00112 0.00055 -0.00028
O9 0.02008 -0.00988 0.06990
O10 0.00039 -0.00147 0.00017
O11 -0.00165 0.00327 -0.00882
O12 -0.00221 -0.00014 0.00058
O13 -0.02402 -0.01519 0.02968
O14 -0.00424 0.00142 -0.01220
O15 0.01088 0.01037 -0.00486
O16 -0.05244 0.03046 0.07078
O17 -0.00455 -0.00743 -0.00868
O18 0.00048 0.00057 -0.00049
F1 -0.00315 0.00249 -0.01259
F2 0.00180 0.00168 -0.01166
F3 0.00167 0.00895 0.00940
F4 -0.00205 -0.00230 0.00393
F5 -0.00103 -0.00155 -0.00300
F6 -0.00175 0.00391 -0.00983
Cd1 -0.00877 -0.01827 -0.01427
Cd2 -0.00368 0.01451 -0.00573
Cd3 -0.00064 -0.02261 0.01610
Cd4 -0.00013 -0.00613 0.01625
Cd5 0.00050 -0.00542 0.01713
Pb1 -0.01383 0.01180 0.06037
Bi1 -0.01355 -0.04055 -0.02093
Bi2 0.00174 -0.00019 0.00409
Bi3 -0.01860 0.02598 0.06140
Bi4 0.01174 -0.02014 -0.02644
Bi5 0.12863 0.05585 -0.42616
Bi6 0.00381 -0.00150 0.01454

Bi5 moved by 0.00309 0.00200 -0.01454; energy -142766.800098
O1 0.05106 -0.01187 -0.05639
O2 0.00448 -0.00056 -0.01001
O3 -0.00279 0.00268 0.00933
O4 0.01505 0.02423 -0.03907
O5 -0.00533 -0.00177 0.01209
O6 -0.03396 0.01535 -0.10136
O7 -0.00322 -0.00718 -0.00783
O8 -0.00192 -0.00090 0.00251
O9 -0.02834 0.01178 -0.07487
O10 -0.00108 0.00007 0.00090
O11 0.00161 -0.00179 0.00955
O12 0.00112 0.00161 -0.00249
O13 0.02281 0.01328 -0.02761
O14 0.00257 -0.00070 0.01448
O15 -0.01270 -0.00703 0.00412
O16 0.05770 -0.03372 -0.07336
O17 0.00244 0.01007 0.00588
O18 0.00001 -0.00015 -0.00100
F1 0.00342 -0.00186 0.01685
F2 0.00039 -0.00100 0.01459
F3 0.00079 -0.00987 -0.01125
F4 -0.00068 0.00229 -0.00346
F5 0.00012 0.00020 0.00351
F6 0.00058 -0.00316 0.01329
Cd1 0.01199 0.01933 0.01524
Cd2 0.00407 -0.01315 0.01066
Cd3 0.00027 0.02233 -0.01283
Cd4 -0.00114 0.00033 -0.01478
Cd5 0.00077 0.00425 -0.01930
Pb1 0.01406 -0.00882 -0.05818
Bi1 0.00916 0.03827 0.01532
Bi2 0.00160 -0.00395 0.00153
Bi3 0.01553 -0.03171 -0.07052
Bi4 -0.00588 0.02683 0.02939
Bi5 -0.12803 -0.05521 0.42462
Bi6 0.00354 0.00157 -0.01945

Bi6 moved by 0.01500 0.00002 0.00001; energy -142766.802083
O1 -0.00034 0.00124 0.00304
O2 -0.00340 -0.00290 -0.00100
O3 0.03493 -0.00258 -0.03925
O4 -0.00166 0.00005 -0.00328
O5 -0.00020 0.00277 -0.00343
O6 0.00045 -0.00303 -0.00580
O7 -0.00159 0.00338 -0.00120
O8 0.00033 0.00096 0.00500
O9 -0.00256 -0.00019 0.00214
O10 -0.00038 -0.00093 0.00066
O11 0.02370 -0.01684 0.00498
O12 0.00974 -0.00132 -0.00328
O13 -0.00133 -0.00116 0.00142
O14 0.01845 0.02363 0.00800
O15 0.00173 0.01123 0.00625
O16 0.00155 -0.00058 -0.00042
O17 -0.00681 0.00526 -0.00324
O18 0.00032 0.00037 -0.00100
F1 0.00279 -0.00088 0.00302
F2 -0.00022 0.00338 -0.00121
F3 0.00112 -0.00047 0.00012
F4 -0.00074 0.00078 0.00077
F5 0.00262 0.00198 -0.00156
F6 0.00221 -0.00155 0.00512
Cd1 0.00149 0.00100 -0.00031
Cd2 -0.01243 0.00217 0.00028
Cd3 -0.00466 0.00080 -0.00039
Cd4 -0.01686 -0.01216 -0.00130
Cd5 0.02263 0.00507 -0.00113
Pb1 0.08142 -0.00094 -0.01019
Bi1 -0.00597 -0.00147 -0.00472
Bi2 0.03228 -0.00973 0.00478
Bi3 -0.00304 -0.00331 -0.00333
Bi4 0.00360 0.00255 0.00064
Bi5 0.00439 -0.00057 -0.00011
Bi6 -0.18351 -0.00593 0.03998

Bi6 moved by -0.01500 -0.00002 -0.00001; energy -142766.801984
O1 0.00196 -0.00211 -0.00379
O2 0.00300 0.00285 -0.00442
O3 -0.03182 0.00207 0.03732
O4 -0.00128 0.00002 -0.00057
O5 -0.00045 0.00237 0.00232
O6 0.00053 0.00203 0.00713
O7 -0.00113 -0.00359 -0.00069
O8 -0.00124 -0.00143 -0.00249
O9 -0.00286 0.00126 -0.00035
O10 -0.00031 -0.00053 0.00045
O11 -0.02098 0.01579 -0.00375
O12 -0.01069 0.00311 0.00126
O13 0.00008 -0.00098 0.00091
O14 -0.02102 -0.02472 -0.00613
O15 -0.00372 -0.00791 -0.00694
O16 0.00033 -0.00021 -0.00053
O17 0.00360 -0.00233 -0.00065
O18 0.00017 0.00010 -0.00054
F1 -0.00254 0.00154 0.00122
F2 0.00241 -0.00270 0.00406
F3 0.00133 -0.00038 -0.00184
F4 -0.00198 -0.00082 -0.00023
F5 -0.00368 -0.00312 0.00196
F6 -0.00358 0.00224 -0.00150
Cd1 0.00134 -0.00011 0.00088
Cd2 0.01290 -0.00079 0.00486
Cd3 0.00428 -0.00138 0.00374
Cd4 0.01547 0.00627 0.00278
Cd5 -0.02129 -0.00645 -0.00086
Pb1 -0.08101 0.00297 0.01066
Bi1 0.00198 -0.00056 -0.00051
Bi2 -0.02895 0.00581 0.00075
Bi3 -0.00023 -0.00179 -0.00464
Bi4 0.00221 0.00412 0.00235
Bi5 -0.00142 -0.00089 -0.00170
Bi6 0.18868 0.01034 -0.04041

Bi6 moved by -0.00021 0.01500 -0.00003; energy -142766.801925
O1 -0.00011 0.00119 0.00190
O2 0.00085 -0.00170 0.00351
O3 -0.00586 0.03268 0.00281
O4 -0.00090 0.00249 0.00034
O5 -0.00183 -0.00017 0.00487
O6 -0.00246 0.00382 -0.00333
O7 -0.00282 -0.00277 0.00621
O8 0.00080 -0.00138 0.00180
O9 -0.00301 0.00007 0.00365
O10 -0.00024 -0.00055 0.00010
O11 -0.03137 0.04931 -0.00741
O12 -0.00213 0.00349 0.00045
O13 -0.00052 -0.00294 0.00126
O14 0.02375 0.07543 0.00903
O15 -0.00444 -0.00827 -0.01144
O16 0.00064 -0.00059 0.00039
O17 0.01384 0.02214 0.00997
O18 0.00017 -0.00020 -0.00025
F1 0.00290 -0.00614 0.00625
F2 -0.00111 -0.00923 0.00164
F3 0.00180 0.00104 0.00116
F4 -0.00095 0.00070 0.00032
F5 0.00256 -0.01805 0.00120
F6 0.00425 0.01101 -0.00111
Cd1 0.00081 -0.00027 -0.00270
Cd2 0.00056 -0.00314 -0.00623
Cd3 -0.00125 -0.00309 -0.00471
Cd4 -0.00217 0.05037 0.00462
Cd5 0.00533 0.01126 -0.02082
Pb1 0.00935 -0.02789 0.05580
Bi1 0.00035 0.00414 0.00186
Bi2 -0.00981 0.01037 -0.01477
Bi3 -0.00172 0.00443 -0.00678
Bi4 0.00246 0.00448 -0.00469
Bi5 0.00345 -0.00278 -0.00237
Bi6 -0.00109 -0.19921 -0.03245

Bi6 moved by 0.00021 -0.01500 0.00003; energy -142766.801885
O1 0.00174 -0.00210 -0.00270
O2 -0.00121 0.00170 -0.00890
O3 0.00697 -0.03335 -0.00151
O4 -0.00205 -0.00243 -0.00422
O5 0.00118 0.00528 -0.00599
O6 0.00346 -0.00486 0.00464
O7 0.00016 0.00265 -0.00808
O8 -0.00159 0.00094 0.00045
O9 -0.00241 0.00098 -0.00190
O10 -0.00044 -0.00091 0.00102
O11 0.03422 -0.05019 0.00867
O12 0.00104 -0.00199 -0.00238
O13 -0.00073 0.00079 0.00105
O14 -0.02898 -0.08060 -0.00792
O15 0.00231 0.01147 0.01081
O16 0.00123 -0.00020 -0.00139
O17 -0.01583 -0.01907 -0.01266
O18 0.00033 0.00067 -0.00130
F1 -0.00267 0.00681 -0.00212
F2 0.00325 0.00987 0.00114
F3 0.00066 -0.00189 -0.00289
F4 -0.00180 -0.00073 0.00023
F5 -0.00340 0.01681 -0.00073
F6 -0.00551 -0.01025 0.00464
Cd1 0.00202 0.00116 0.00331
Cd2 -0.00009 0.00442 0.01149
Cd3 0.00090 0.00254 0.00808
Cd4 0.00118 -0.05657 -0.00309
Cd5 -0.00419 -0.01243 0.01883
Pb1 -0.00918 0.03113 -0.05466
Bi1 -0.00433 -0.00616 -0.00717
Bi2 0.01285 -0.01487 0.02016
Bi3 -0.00150 -0.00956 -0.00102
Bi4 0.00336 0.00219 0.00769
Bi5 -0.00049 0.00134 0.00061
Bi6 0.00960 0.20746 0.02791

Bi6 moved by -0.00309 -0.00200 0.01454; energy -142766.801721
O1 0.00291 -0.00254 -0.00877
O2 0.00295 0.00512 -0.01310
O3 -0.04571 -0.00674 0.09284
O4 -0.00239 -0.00192 -0.00894
O5 0.00035 0.00763 -0.00655
O6 0.00285 -0.00598 -0.00441
O7 0.00034 0.00317 -0.01242
O8 -0.00345 -0.00129 0.00504
O9 -0.00185 0.00211 -0.00979
O10 -0.00002 0.00026 -0.00036
O11 -0.01531 0.00307 0.03841
O12 0.00056 0.00526 -0.00373
O13 0.00132 -0.00008 -0.00327
O14 0.00175 0.00503 0.03594
O15 -0.00016 0.00304 0.00600
O16 0.00098 -0.00066 -0.00945
O17 0.01008 0.00190 0.03170
O18 -0.00004 -0.00051 0.00050
F1 -0.00256 0.00491 0.00178
F2 0.00255 0.00099 0.00378
F3 0.00050 -0.00249 -0.00833
F4 -0.00261 -0.00309 -0.00861
F5 0.00209 0.00169 0.01124
F6 -0.00097 0.00536 -0.00125
Cd1 0.00128 -0.00037 0.00999
Cd2 0.00394 -0.00424 0.03452
Cd3 0.00871 -0.00600 0.02515
Cd4 0.00126 -0.01380 -0.01215
Cd5 -0.01467 -0.02016 -0.00287
Pb1 -0.02648 0.05371 -0.02667
Bi1 -0.00386 -0.00161 0.00336
Bi2 -0.00692 -0.03219 0.01061
Bi3 -0.00105 -0.00306 0.00673
Bi4 0.00386 0.00391 0.02027
Bi5 -0.00026 0.00025 0.01611
Bi6 0.08010 -0.00062 -0.21321

Bi6 moved by 0.00309 0.00200 -0.01454; energy -142766.801771
O1 -0.00132 0.00170 0.00798
O2 -0.00337 -0.00519 0.00761
O3 0.05299 0.00662 -0.09921
O4 -0.00053 0.00201 0.00504
O5 -0.00101 -0.00241 0.00547
O6 -0.00182 0.00499 0.00562
O7 -0.00304 -0.00334 0.01048
O8 0.00255 0.00089 -0.00267
O9 -0.00359 -0.00099 0.01152
O10 -0.00067 -0.00171 0.00147
O11 0.01501 -0.00140 -0.03747
O12 -0.00159 -0.00372 0.00162
O13 -0.00253 -0.00207 0.00555
O14 -0.00334 -0.00420 -0.03361
O15 -0.00191 0.00014 -0.00687
O16 0.00089 -0.00012 0.00844
O17 -0.01330 0.00112 -0.03586
O18 0.00053 0.00097 -0.00203
F1 0.00279 -0.00419 0.00256
F2 -0.00034 -0.00032 -0.00083
F3 0.00195 0.00162 0.00653
F4 -0.00018 0.00297 0.00908
F5 -0.00309 -0.00294 -0.01083
F6 -0.00051 -0.00478 0.00551
Cd1 0.00153 0.00122 -0.00935
Cd2 -0.00353 0.00572 -0.02993
Cd3 -0.00883 0.00529 -0.02140
Cd4 -0.00255 0.00815 0.01356
Cd5 0.01559 0.01865 0.00044
Pb1 0.02720 -0.05115 0.02836
Bi1 -0.00012 -0.00044 -0.00849
Bi2 0.01041 0.02808 -0.00483
Bi3 -0.00218 -0.00209 -0.01475
Bi4 0.00196 0.00281 -0.01718
Bi5 0.00326 -0.00175 -0.01778
Bi6 -0.07724 -0.00008 0.21635
```

The force constants are Φ(iα, jβ) = −ΔF(jβ)/Δu(iα), with the forces at rest taken off. In the first cell the force on O1 changes by -0.17580 eV/Å along its shift, so its spring that way is 0.17580/0.015 = 11.720 eV/Å² from this one sense. The two senses are averaged, and symmetry supplies the other atoms.

An exact Φ is symmetric, and each row sums to zero over the atoms, since moving the whole crystal costs nothing. The raw one is asymmetric by 0.0012 eV/Å² in root mean square and 0.027 at most, and its sums miss zero by up to 0.0031. Both faults were taken out. That repair, weighted by the masses and applied to a mode's eigenvector, measures the mode's noise, which is taken as no less than the root-mean-square asymmetry divided by the mode's mean mass, weighted by the squared displacements. For the lowest mode its size is 6.09e-05 eV/Å²/amu, which is worth 521.47 × √6.09e-05 = 4.1 cm⁻¹. A mode whose frequency is under its own noise can't be told from zero.

Each site's own block of Φ gives the springs that hold it when all other atoms stand still, and the frequencies at which it would rattle alone:

| Site | Atoms | Principal springs (eV/Å²) | Lone frequencies (cm⁻¹) |
| --- | --- | --- | --- |
| O1 | 1 | 4.39 6.98 15.28 | 273 344 510 |
| O2 | 1 | 2.95 10.94 16.58 | 224 431 531 |
| O3 | 1 | 3.76 12.25 13.53 | 253 456 480 |
| O4 | 1 | 4.92 5.76 13.99 | 289 313 488 |
| O5 | 1 | 8.29 10.78 13.89 | 375 428 486 |
| O6 | 1 | 3.27 7.88 15.42 | 236 366 512 |
| O7 | 1 | 4.78 9.55 11.78 | 285 403 447 |
| O8 | 1 | 0.64 1.19 72.83 | 104 142 1113 |
| O9 | 1 | 6.37 11.68 14.92 | 329 446 504 |
| O10 | 1 | 0.76 1.22 73.03 | 114 144 1114 |
| O11 | 1 | 6.84 8.27 12.90 | 341 375 468 |
| O12 | 1 | 0.59 1.86 72.81 | 100 178 1112 |
| O13 | 1 | 3.17 12.06 15.97 | 232 453 521 |
| O14 | 1 | 6.14 9.52 13.68 | 323 402 482 |
| O15 | 1 | 3.21 8.59 14.01 | 234 382 488 |
| O16 | 1 | 5.81 6.89 14.36 | 314 342 494 |
| O17 | 1 | 5.50 9.78 15.03 | 306 408 505 |
| O18 | 1 | 0.39 1.36 74.49 | 81 152 1125 |
| F1 | 1 | 1.43 4.62 7.26 | 143 257 322 |
| F2 | 1 | 2.21 4.69 5.70 | 178 259 286 |
| F3 | 1 | 2.78 3.59 7.31 | 199 227 324 |
| F4 | 1 | 1.17 2.40 8.25 | 129 185 344 |
| F5 | 1 | 0.88 1.49 8.71 | 112 146 353 |
| F6 | 1 | 1.57 4.22 9.62 | 150 246 371 |
| Cd1 | 1 | 6.31 8.03 14.39 | 124 139 187 |
| Cd2 | 1 | 6.06 7.49 10.34 | 121 135 158 |
| Cd3 | 1 | 6.10 8.21 15.17 | 122 141 192 |
| Cd4 | 1 | 7.70 8.75 13.03 | 137 145 178 |
| Cd5 | 1 | 6.24 10.63 12.58 | 123 160 174 |
| Pb1 | 1 | 16.29 19.89 21.19 | 146 162 167 |
| Bi1 | 1 | 6.78 12.40 13.68 | 94 127 133 |
| Bi2 | 1 | 7.62 13.77 18.90 | 100 134 157 |
| Bi3 | 1 | 9.51 11.41 17.93 | 111 122 153 |
| Bi4 | 1 | 10.72 11.69 19.22 | 118 123 158 |
| Bi5 | 1 | 24.53 26.87 31.50 | 179 187 202 |
| Bi6 | 1 | 9.84 13.67 16.94 | 113 133 148 |

#### The modes

Dividing Φ by the square roots of the two masses gives the dynamical matrix, whose eigenvalues are the squared frequencies. Three are the crystal's rigid translations, which leaves 105 optical modes. The matrix was first split by the point group's representations, so that each mode has a label however close two frequencies lie. By symmetry the optical modes are 105A, allowed in both Raman and infrared spectra.

For the highest mode the eigenvalue is 9.1708 eV/Å²/amu, and 521.47 × √9.1708 = 1579.2 cm⁻¹. These are transverse frequencies, without the field of a long polar wave. The number of atoms that take part is the inverse of the sum of the squares of their shares of the kinetic energy.

| Mode | cm⁻¹ | THz | Symmetry | Allowed in | Atoms taking part | Kinetic energy and motion |
| --- | --- | --- | --- | --- | --- | --- |
| 1 | 40.3 | 1.21 | A | Raman and infrared | 10.6 | Bi 51%, Cd 26% |
| 2 | 41.3 | 1.24 | A | Raman and infrared | 13.9 | Bi 44%, Cd 23%, O 16% |
| 3 | 44.5 | 1.33 | A | Raman and infrared | 9.7 | Bi 60% |
| 4 | 47.2 | 1.42 | A | Raman and infrared | 13.3 | Bi 48%, Cd 22% |
| 5 | 51.5 | 1.54 | A | Raman and infrared | 11.9 | Bi 48%, Cd 17% |
| 6 | 55.6 | 1.67 | A | Raman and infrared | 12.4 | Bi 48%, Cd 31%, O 16% |
| 7 | 62.0 | 1.86 | A | Raman and infrared | 10.7 | Bi 40%, O 32%, Cd 22% |
| 8 | 64.1 | 1.92 | A | Raman and infrared | 10.3 | Bi 50%, Cd 25% |
| 9 | 68.0 | 2.04 | A | Raman and infrared | 11.6 | Bi 56%, Cd 16%, O 15% |
| 10 | 70.6 | 2.12 | A | Raman and infrared | 7.3 | O 58%, Bi 27% |
| 11 | 73.1 | 2.19 | A | Raman and infrared | 9.8 | O 40%, Bi 37% |
| 12 | 79.1 | 2.37 | A | Raman and infrared | 11.1 | Bi 51%, Cd 21%, O 19% |
| 13 | 79.8 | 2.39 | A | Raman and infrared | 9.2 | O 39%, Bi 32% |
| 14 | 82.1 | 2.46 | A | Raman and infrared | 10.2 | Bi 40%, Cd 26%, O 18% |
| 15 | 82.8 | 2.48 | A | Raman and infrared | 6.3 | Bi 50%, Cd 27%, O 17% |
| 16 | 86.2 | 2.58 | A | Raman and infrared | 10.2 | Bi 53%, Cd 33% |
| 17 | 87.2 | 2.61 | A | Raman and infrared | 13.3 | Bi 41%, Cd 27%, O 24% |
| 18 | 90.1 | 2.70 | A | Raman and infrared | 11.6 | Bi 31%, Cd 27%, F 26% |
| 19 | 91.9 | 2.76 | A | Raman and infrared | 11.0 | Cd 37%, Bi 27%, F 21% |
| 20 | 96.3 | 2.89 | A | Raman and infrared | 12.7 | Cd 42%, O 23%, F 18% |
| 21 | 98.7 | 2.96 | A | Raman and infrared | 8.2 | O 61%, Bi 17% |
| 22 | 102.9 | 3.08 | A | Raman and infrared | 12.0 | Cd 27%, Bi 27%, Pb 19% |
| 23 | 104.6 | 3.14 | A | Raman and infrared | 12.8 | Bi 37%, Cd 32%, O 19% |
| 24 | 106.3 | 3.19 | A | Raman and infrared | 8.6 | O 44%, Cd 22%, Bi 22% |
| 25 | 107.2 | 3.21 | A | Raman and infrared | 11.4 | Bi 37%, Cd 35%, O 17% |
| 26 | 114.1 | 3.42 | A | Raman and infrared | 15.6 | O 36%, Cd 23%, Bi 20% |
| 27 | 115.7 | 3.47 | A | Raman and infrared | 13.3 | Cd 29%, O 28%, Bi 22% |
| 28 | 116.2 | 3.48 | A | Raman and infrared | 12.3 | Cd 38%, O 30%, Bi 17% |
| 29 | 117.8 | 3.53 | A | Raman and infrared | 15.7 | O 35%, Cd 25%, F 22% |
| 30 | 119.7 | 3.59 | A | Raman and infrared | 11.3 | O 36%, Cd 35%, Bi 17% |
| 31 | 125.4 | 3.76 | A | Raman and infrared | 10.9 | O 36%, Cd 24% |
| 32 | 126.4 | 3.79 | A | Raman and infrared | 9.4 | Cd 36%, F 26%, Bi 16% |
| 33 | 130.5 | 3.91 | A | Raman and infrared | 14.2 | O 30%, Cd 27%, F 26% |
| 34 | 132.1 | 3.96 | A | Raman and infrared | 12.2 | Cd 29%, F 29%, Bi 22% |
| 35 | 133.5 | 4.00 | A | Raman and infrared | 11.4 | O 44%, Bi 21%, F 16% |
| 36 | 140.2 | 4.20 | A | Raman and infrared | 10.0 | Cd 50%, F 19% |
| 37 | 142.9 | 4.28 | A | Raman and infrared | 10.0 | Cd 38%, F 30%, Bi 21% |
| 38 | 147.4 | 4.42 | A | Raman and infrared | 16.5 | F 32%, Cd 31%, O 18% |
| 39 | 148.1 | 4.44 | A | Raman and infrared | 13.4 | F 35%, Cd 24%, Bi 18% |
| 40 | 150.5 | 4.51 | A | Raman and infrared | 13.0 | Bi 40%, O 26%, Cd 19% |
| 41 | 157.1 | 4.71 | A | Raman and infrared | 8.7 | O 46%, Bi 18% |
| 42 | 157.8 | 4.73 | A | Raman and infrared | 11.4 | Bi 45%, O 21%, Cd 17% |
| 43 | 162.2 | 4.86 | A | Raman and infrared | 11.4 | O 37%, F 31%, Bi 17% |
| 44 | 164.5 | 4.93 | A | Raman and infrared | 13.6 | F 39%, Cd 23%, O 21% |
| 45 | 168.9 | 5.06 | A | Raman and infrared | 11.8 | F 41%, O 30% |
| 46 | 170.7 | 5.12 | A | Raman and infrared | 10.8 | O 39%, Cd 25%, Bi 16% |
| 47 | 179.0 | 5.37 | A | Raman and infrared | 9.3 | Cd 46%, Bi 23% |
| 48 | 182.8 | 5.48 | A | Raman and infrared | 9.4 | F 35%, Cd 26%, O 23% |
| 49 | 186.2 | 5.58 | A | Raman and infrared | 3.4 | O 59%, Cd 16% |
| 50 | 190.1 | 5.70 | A | Raman and infrared | 8.0 | F 41%, Bi 26%, O 20% |
| 51 | 196.6 | 5.89 | A | Raman and infrared | 15.7 | O 52%, Bi 20%, Cd 17% |
| 52 | 203.1 | 6.09 | A | Raman and infrared | 9.3 | O 39%, F 37%, Cd 16% |
| 53 | 207.6 | 6.22 | A | Raman and infrared | 5.8 | O 68% |
| 54 | 210.9 | 6.32 | A | Raman and infrared | 13.7 | O 57% |
| 55 | 219.7 | 6.59 | A | Raman and infrared | 2.6 | F 64%, O 22% |
| 56 | 224.6 | 6.73 | A | Raman and infrared | 3.4 | F 83%; stretches Cd–F |
| 57 | 226.3 | 6.78 | A | Raman and infrared | 11.6 | O 64%, F 16% |
| 58 | 235.4 | 7.06 | A | Raman and infrared | 8.2 | O 61%, F 30% |
| 59 | 243.2 | 7.29 | A | Raman and infrared | 9.5 | O 75%, F 20% |
| 60 | 248.9 | 7.46 | A | Raman and infrared | 10.1 | O 70%, F 19% |
| 61 | 254.2 | 7.62 | A | Raman and infrared | 9.9 | O 58%, F 35% |
| 62 | 260.4 | 7.81 | A | Raman and infrared | 10.3 | O 79% |
| 63 | 264.7 | 7.94 | A | Raman and infrared | 9.5 | O 70%, F 18% |
| 64 | 272.4 | 8.17 | A | Raman and infrared | 8.0 | F 47%, O 44% |
| 65 | 277.4 | 8.32 | A | Raman and infrared | 7.9 | F 48%, O 39%; stretches Cd–F |
| 66 | 285.2 | 8.55 | A | Raman and infrared | 11.4 | O 74%, F 17% |
| 67 | 295.5 | 8.86 | A | Raman and infrared | 4.6 | F 53%, O 40%; stretches Cd–F |
| 68 | 304.1 | 9.12 | A | Raman and infrared | 10.0 | O 71%, F 21% |
| 69 | 315.0 | 9.44 | A | Raman and infrared | 15.2 | O 77% |
| 70 | 318.6 | 9.55 | A | Raman and infrared | 7.8 | O 70%, F 25%; stretches Bi–O |
| 71 | 330.4 | 9.90 | A | Raman and infrared | 7.9 | F 58%, O 33%; stretches Cd–F |
| 72 | 336.0 | 10.07 | A | Raman and infrared | 10.0 | O 83% |
| 73 | 341.1 | 10.22 | A | Raman and infrared | 7.8 | O 79%, F 17% |
| 74 | 342.9 | 10.28 | A | Raman and infrared | 10.8 | O 65%, F 27% |
| 75 | 351.3 | 10.53 | A | Raman and infrared | 12.0 | O 66%, F 25% |
| 76 | 356.1 | 10.68 | A | Raman and infrared | 11.2 | O 71%, F 25% |
| 77 | 359.8 | 10.79 | A | Raman and infrared | 9.8 | O 72%, F 22% |
| 78 | 365.7 | 10.96 | A | Raman and infrared | 12.9 | O 64%, F 30% |
| 79 | 370.0 | 11.09 | A | Raman and infrared | 9.8 | O 62%, F 30% |
| 80 | 386.0 | 11.57 | A | Raman and infrared | 6.9 | O 89%; stretches Bi–O |
| 81 | 392.0 | 11.75 | A | Raman and infrared | 6.0 | F 50%, O 43%; stretches Cd–F |
| 82 | 406.8 | 12.20 | A | Raman and infrared | 9.9 | O 83% |
| 83 | 407.7 | 12.22 | A | Raman and infrared | 5.1 | O 91% |
| 84 | 417.2 | 12.51 | A | Raman and infrared | 10.6 | O 81%, F 16% |
| 85 | 420.1 | 12.59 | A | Raman and infrared | 4.6 | O 89%; stretches Bi–O |
| 86 | 437.1 | 13.10 | A | Raman and infrared | 4.6 | O 90%; stretches Bi–O |
| 87 | 444.7 | 13.33 | A | Raman and infrared | 9.7 | O 91%; stretches Bi–O |
| 88 | 448.5 | 13.45 | A | Raman and infrared | 9.6 | O 89%; stretches Bi–O |
| 89 | 464.9 | 13.94 | A | Raman and infrared | 6.0 | O 89%; stretches Bi–O |
| 90 | 467.2 | 14.01 | A | Raman and infrared | 7.4 | O 94%; stretches Bi–O |
| 91 | 485.9 | 14.57 | A | Raman and infrared | 9.8 | O 97%; stretches Bi–O |
| 92 | 493.9 | 14.81 | A | Raman and infrared | 8.4 | O 95%; stretches Bi–O |
| 93 | 500.7 | 15.01 | A | Raman and infrared | 8.2 | O 95%; stretches Bi–O |
| 94 | 506.2 | 15.18 | A | Raman and infrared | 8.9 | O 90%; stretches Bi–O |
| 95 | 512.8 | 15.37 | A | Raman and infrared | 8.8 | O 95%; stretches Bi–O |
| 96 | 524.8 | 15.73 | A | Raman and infrared | 4.8 | O 97% |
| 97 | 534.1 | 16.01 | A | Raman and infrared | 4.2 | O 94%; stretches Bi–O |
| 98 | 546.5 | 16.38 | A | Raman and infrared | 7.6 | O 96%; stretches Bi–O |
| 99 | 550.2 | 16.49 | A | Raman and infrared | 5.0 | O 94%; stretches Bi–O |
| 100 | 558.8 | 16.75 | A | Raman and infrared | 8.1 | O 96%; stretches Bi–O |
| 101 | 575.1 | 17.24 | A | Raman and infrared | 6.1 | O 98%; stretches Bi–O |
| 102 | 578.3 | 17.34 | A | Raman and infrared | 4.9 | O 96%; stretches Bi–O |
| 103 | 595.3 | 17.85 | A | Raman and infrared | 4.1 | O 98%; stretches Bi–O |
| 104 | 1569.4 | 47.05 | A | Raman and infrared | 2.0 | O 100%; stretches O–O |
| 105 | 1579.2 | 47.34 | A | Raman and infrared | 2.0 | O 100%; stretches O–O |

The eigenvectors of the lowest and highest modes follow, weighted by mass and of unit length, with one partner of any degenerate set:

| Atom | 40 cm⁻¹ (A) | 41 cm⁻¹ (A) | 44 cm⁻¹ (A) | 1569 cm⁻¹ (A) | 1579 cm⁻¹ (A) |
| --- | --- | --- | --- | --- | --- |
| O1 | -0.041 0.047 -0.035 | -0.029 0.001 -0.022 | -0.008 0.008 -0.011 | 0.000 0.000 0.001 | 0.000 0.000 0.000 |
| O2 | 0.055 -0.073 0.023 | -0.115 0.058 0.004 | 0.140 -0.183 -0.037 | 0.000 0.000 0.001 | 0.000 0.000 -0.001 |
| O3 | 0.006 -0.037 0.020 | 0.006 0.006 -0.036 | -0.026 0.027 0.059 | 0.000 0.001 -0.001 | 0.000 0.000 -0.001 |
| O4 | -0.020 0.051 -0.054 | -0.044 -0.011 -0.071 | 0.015 -0.026 -0.020 | 0.000 0.000 0.001 | 0.000 0.001 0.000 |
| O5 | -0.023 -0.007 -0.044 | 0.022 -0.066 -0.020 | -0.014 -0.082 0.008 | 0.000 0.000 0.001 | 0.000 0.001 0.000 |
| O6 | -0.007 0.080 -0.043 | 0.005 0.066 -0.018 | -0.003 0.056 0.031 | 0.000 0.000 0.000 | 0.000 0.000 0.000 |
| O7 | 0.018 0.013 0.039 | -0.093 -0.003 -0.063 | 0.087 -0.003 -0.055 | 0.000 0.000 0.001 | 0.000 0.000 -0.001 |
| O8 | 0.073 -0.120 0.071 | 0.163 -0.020 0.043 | 0.026 0.026 -0.046 | 0.494 0.216 -0.454 | 0.041 0.018 -0.038 |
| O9 | -0.034 0.015 -0.037 | -0.001 -0.059 -0.041 | -0.008 -0.087 0.016 | 0.000 0.000 0.001 | -0.001 0.002 0.000 |
| O10 | -0.041 -0.022 0.073 | 0.007 -0.022 0.088 | 0.003 -0.080 0.012 | 0.006 0.045 -0.037 | -0.077 -0.537 0.444 |
| O11 | 0.031 -0.076 0.000 | 0.067 0.057 0.017 | -0.040 0.023 0.057 | -0.003 -0.001 -0.001 | 0.000 0.000 0.000 |
| O12 | 0.052 -0.079 0.068 | 0.133 0.053 0.046 | 0.012 0.056 -0.046 | -0.497 -0.217 0.450 | -0.041 -0.018 0.037 |
| O13 | -0.015 0.042 0.035 | -0.063 0.011 0.013 | 0.031 -0.031 0.103 | 0.000 0.000 0.000 | 0.000 -0.001 0.001 |
| O14 | 0.031 -0.066 -0.029 | 0.068 0.062 0.000 | -0.033 0.033 0.036 | 0.000 0.000 -0.001 | 0.000 0.000 0.000 |
| O15 | -0.014 0.022 -0.048 | 0.073 0.034 0.019 | -0.036 0.075 0.010 | 0.000 0.000 0.000 | 0.000 0.000 0.000 |
| O16 | -0.020 0.051 0.001 | -0.040 -0.066 0.015 | 0.014 -0.041 0.027 | 0.000 0.000 0.001 | -0.002 0.001 0.002 |
| O17 | 0.011 -0.020 0.031 | 0.013 0.058 0.019 | -0.001 0.030 0.021 | 0.000 0.001 0.000 | 0.000 0.000 0.000 |
| O18 | -0.061 0.043 0.146 | -0.018 -0.012 0.095 | 0.002 -0.013 0.093 | -0.006 -0.045 0.037 | 0.074 0.544 -0.448 |
| F1 | -0.035 -0.179 -0.074 | -0.002 -0.127 -0.050 | -0.006 -0.014 0.043 | 0.000 0.000 0.000 | 0.000 0.001 -0.001 |
| F2 | -0.001 -0.093 0.007 | 0.037 -0.002 -0.044 | -0.046 -0.021 0.012 | -0.001 0.003 -0.001 | 0.000 0.000 0.000 |
| F3 | 0.020 0.023 0.013 | -0.065 -0.082 -0.033 | 0.052 -0.061 -0.053 | 0.000 0.000 0.001 | 0.000 -0.001 0.001 |
| F4 | -0.043 0.058 -0.005 | -0.007 -0.030 -0.031 | 0.032 -0.103 -0.080 | 0.000 0.000 0.001 | 0.001 -0.002 0.001 |
| F5 | 0.041 -0.093 0.031 | -0.025 0.132 -0.141 | 0.035 0.025 -0.015 | 0.000 -0.001 -0.001 | 0.000 0.000 0.000 |
| F6 | 0.059 -0.148 0.008 | 0.141 -0.080 -0.027 | -0.094 -0.004 0.030 | 0.003 -0.002 0.000 | 0.000 -0.001 0.000 |
| Cd1 | -0.073 0.153 -0.139 | -0.026 -0.264 -0.019 | -0.004 -0.058 -0.050 | 0.000 0.000 0.000 | 0.000 -0.001 0.000 |
| Cd2 | -0.024 0.061 0.055 | -0.162 -0.024 -0.069 | 0.059 -0.016 0.042 | 0.000 0.000 0.000 | 0.000 0.000 0.000 |
| Cd3 | 0.128 0.106 0.162 | 0.145 -0.121 0.164 | -0.061 -0.249 -0.160 | 0.000 0.000 0.000 | 0.000 0.000 -0.001 |
| Cd4 | 0.096 -0.199 -0.111 | 0.139 0.141 -0.008 | -0.064 0.091 0.032 | 0.000 0.000 0.001 | 0.000 0.000 0.000 |
| Cd5 | 0.091 -0.273 -0.058 | 0.155 -0.034 0.005 | -0.079 -0.091 0.026 | 0.000 0.001 0.000 | 0.000 0.000 0.000 |
| Pb1 | 0.069 -0.076 0.012 | 0.186 0.188 0.034 | -0.098 0.187 0.171 | 0.000 0.000 0.000 | 0.000 0.000 0.000 |
| Bi1 | -0.192 0.424 -0.125 | -0.043 -0.004 0.232 | -0.149 0.443 0.005 | 0.000 0.000 0.000 | 0.000 0.000 0.000 |
| Bi2 | 0.024 -0.133 0.095 | -0.129 0.138 -0.029 | 0.193 0.144 -0.238 | 0.000 0.000 0.000 | 0.000 0.000 0.000 |
| Bi3 | -0.103 -0.032 -0.094 | 0.027 -0.211 -0.110 | -0.031 -0.301 0.031 | 0.000 0.000 -0.001 | 0.001 -0.002 0.000 |
| Bi4 | 0.042 0.164 0.166 | -0.426 -0.001 -0.061 | 0.228 -0.182 -0.147 | 0.000 0.000 0.000 | 0.000 0.000 0.000 |
| Bi5 | -0.122 0.204 -0.140 | -0.102 -0.039 -0.070 | 0.021 -0.091 0.031 | 0.000 0.000 0.000 | 0.000 0.000 0.000 |
| Bi6 | 0.112 -0.272 0.101 | 0.238 0.170 0.025 | -0.091 0.151 0.176 | 0.001 0.000 0.001 | 0.000 0.000 0.000 |

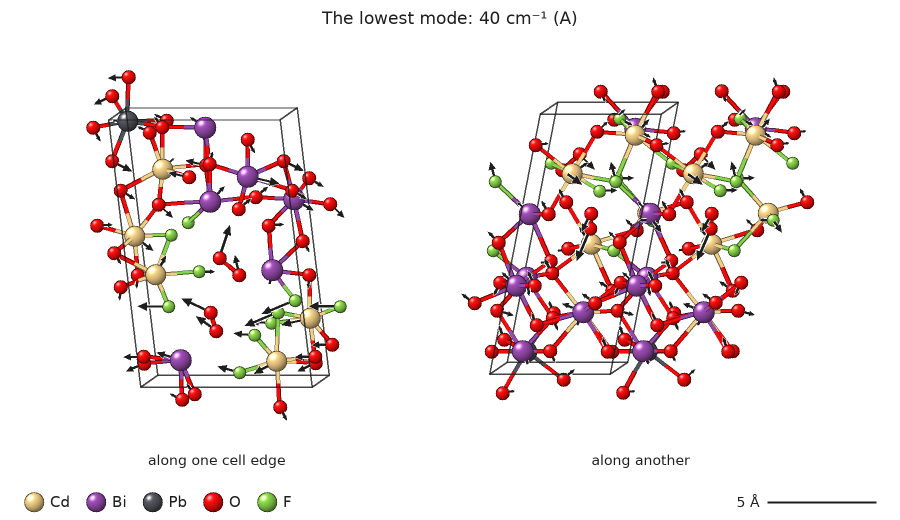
The lowest mode of ordering F1-6 (P1), at 40 cm⁻¹ (A). Its kinetic energy and motion: Bi 51%, Cd 26%. The arrows give the atoms' displacements, much enlarged and seen along two edges of the cell. Those under 15% of the largest are left out.

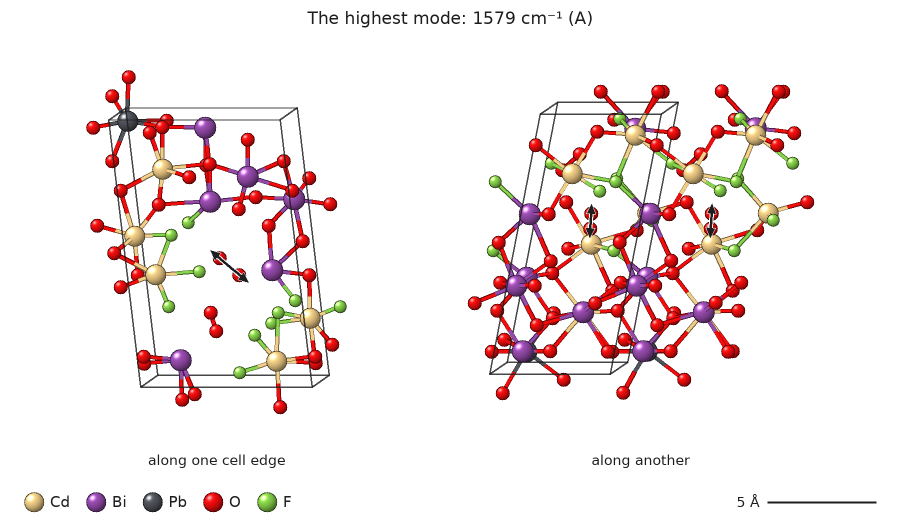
The highest mode of ordering F1-6 (P1), at 1579 cm⁻¹ (A). Its kinetic energy and motion: O 100%; stretches O–O. The arrows give the atoms' displacements, much enlarged and seen along two edges of the cell. Those under 15% of the largest are left out.

#### Convergence and error bars

To test the settings, a mode was frozen in, by 0.03 Å for the atom that moves most, in both senses. The table has its normal coordinate Q in Å √amu, and the returned forces projected on it, in eV/(Å √amu). The frequency is 521.47 times the root of (F₋ − F₊)/2Q.

| Mode | k-mesh | Cutoff (eV) | Q | F₊ | F₋ | cm⁻¹ |
| --- | --- | --- | --- | --- | --- | --- |
| 235 cm⁻¹ (A) | 6×4×3 | 500 | 0.25315 | -0.052385 | 0.050946 | 235.58 |
| 235 cm⁻¹ (A) | 8×6×4 | 500 | 0.25315 | -0.052385 | 0.050945 | 235.58 |
| 235 cm⁻¹ (A) | 6×4×3 | 650 | 0.25315 | -0.052185 | 0.051143 | 235.58 |
| 1579 cm⁻¹ (A) | 6×4×3 | 500 | 0.16944 | -1.920112 | 1.269227 | 1599.77 |
| 1579 cm⁻¹ (A) | 8×6×4 | 500 | 0.16944 | -1.920106 | 1.269231 | 1599.77 |
| 1579 cm⁻¹ (A) | 6×4×3 | 650 | 0.16944 | -1.903282 | 1.271989 | 1596.24 |

So the mode at 235 cm⁻¹ (A) moves by 0.00 for the finer mesh, 0.00 for the higher cutoff, 0.14 for freezing the mode in place of single atoms and 0.04 for the noise in the force constants, which add in quadrature to ±0.2 cm⁻¹.

So the mode at 1579 cm⁻¹ (A) moves by 0.00 for the finer mesh, 3.53 for the higher cutoff, 20.59 for freezing the mode in place of single atoms and 0.06 for the noise in the force constants, which add in quadrature to ±20.9 cm⁻¹.

A frozen mode moves its atoms further than the force constants' step does, so in a stiff bond the change from freezing it is largely that longer step's anharmonicity, and overstates the error.

The error bars are numerical, and rounded up. They leave out the functional's own error, which is usually the larger, and all effects of temperature.

#### Against the learned potential

The search kept no frequencies for this cell, so they can't be compared.


```
Our DFT code, r²SCAN+rVV10 with spin, a relaxation of the cell and the atoms: 36 atoms (P1 at rest), 5×4×3 k-points, 500 eV, 19 s on one NVIDIA H100 GPU
Our DFT code, r²SCAN+rVV10 with spin, the forces and stress at rest: 36 atoms (P1 at rest), 5×4×3 k-points, 500 eV, 6 s on one NVIDIA H100 GPU
Our DFT code, r²SCAN+rVV10 with spin, the forces of a displaced cell: 36 atoms (P1 at rest), 5×4×3 k-points, 500 eV, 6 s (median of 216 runs) on one NVIDIA H100 GPU
Our DFT code, r²SCAN+rVV10 with spin, the forces of a frozen mode: 36 atoms (P1 at rest), 5×4×3 k-points, 500 eV, 6 s (median of 4 runs) on one NVIDIA H100 GPU
Our DFT code, r²SCAN+rVV10 with spin, the forces of a frozen mode: 36 atoms (P1 at rest), 8×6×4 k-points, 500 eV, 13 s (median of 4 runs) on one NVIDIA H100 GPU
Our DFT code, r²SCAN+rVV10 with spin, the forces of a frozen mode: 36 atoms (P1 at rest), 5×4×3 k-points, 650 eV, 8 s (median of 4 runs) on one NVIDIA H100 GPU
Our DFT code, r²SCAN+rVV10 with spin, a relaxation of the cell and the atoms: 36 atoms (P1 at rest), 6×4×3 k-points, 500 eV, 24 s on one NVIDIA H100 GPU
Our DFT code, r²SCAN+rVV10 with spin, the forces and stress at rest: 36 atoms (P1 at rest), 6×4×3 k-points, 500 eV, 8 s on one NVIDIA H100 GPU
Our DFT code, r²SCAN+rVV10 with spin, the forces of a displaced cell: 36 atoms (P1 at rest), 6×4×3 k-points, 500 eV, 7 s (median of 216 runs) on one NVIDIA H100 GPU
Our DFT code, r²SCAN+rVV10 with spin, the forces of a frozen mode: 36 atoms (P1 at rest), 6×4×3 k-points, 500 eV, 7 s (median of 4 runs) on one NVIDIA H100 GPU
Our DFT code, r²SCAN+rVV10 with spin, the forces of a frozen mode: 36 atoms (P1 at rest), 8×6×4 k-points, 500 eV, 13 s (median of 4 runs) on one NVIDIA H100 GPU
Our DFT code, r²SCAN+rVV10 with spin, the forces of a frozen mode: 36 atoms (P1 at rest), 6×4×3 k-points, 650 eV, 9 s (median of 4 runs) on one NVIDIA H100 GPU
```

### Limits

Only Γ was calculated, so these modes say nothing of distortions that enlarge the cell. They are harmonic, at 0 K.

## Permittivity and Born charges: polymorph F1 of Cd5Bi6PbO18F6

Polymorph F1 of Cd5Bi6PbO18F6 has several orderings, and each that is calculated stands for those nearest to it. At 300 K, ordering F1-1 (P1) stands for 60% and ordering F1-6 (P1) stands for 40% of the polymorph.

### Ordering F1-1 (P1)

#### The electrons' response

A steady field polarises the electrons while the nuclei stay where they are. Density-functional perturbation theory gives that response, local fields included, here in HSE06 in our DFT code, starting from a mesh of 4×3×2 k-points. The cell is the one that was relaxed for the vibrations, in r²SCAN+rVV10, and the axes are its Cartesian ones. The gap in this run is 2.91 eV.

It printed the following, with the sites numbered from 0 in the order O1, O2, O3, O4, O5, O6, O7, O8, O9, O10, O11, O12, O13, O14, O15, O16, O17, O18, F1, F2, F3, F4, F5, F6, Cd1, Cd2, Cd3, Cd4, Cd5, Pb1, Bi1, Bi2, Bi3, Bi4, Bi5, Bi6.

```
  ε∞ (high-frequency dielectric tensor):
        3.950358    -0.020506    -0.042530
       -0.020506     3.949703    -0.103643
       -0.042530    -0.103642     3.698029
  Born effective charges Z* (e; rows j = field, columns β = displacement):
    site 0:
        -2.84135    0.83780    0.47942
         0.97890   -2.34578   -0.50835
         0.52791   -0.43616   -1.66508
    site 1:
        -2.76801   -1.25459   -0.25068
        -1.86669   -2.30129    0.57403
         0.07876    0.09236   -1.97085
    site 2:
        -2.42304    0.41817    0.27087
         0.31251   -1.49863    0.64860
        -0.09527    0.45374   -2.97824
    site 3:
        -1.94081   -0.04928   -0.62702
        -0.00185   -2.09843    0.09042
        -0.42705    0.38293   -2.71898
    site 4:
        -2.13670    0.52653    0.31069
         0.44562   -1.71237   -0.14703
         0.61014   -0.54304   -2.51399
    site 5:
        -2.26809   -0.25831    0.05614
        -0.17519   -1.74710   -0.27744
         0.16306   -0.14672   -2.28300
    site 6:
        -2.19753   -0.15333   -0.02994
        -0.46673   -2.13891    0.70434
         0.10391    0.06004   -2.19161
    site 7:
        -0.11973   -0.09425    0.04402
         0.04294    0.03591   -0.02971
         0.12972    0.13322   -0.15649
    site 8:
        -2.01988   -0.28998    0.15729
        -0.12700   -1.90947    0.41486
         0.13330    0.32019   -2.28108
    site 9:
        -0.09416   -0.00537   -0.00453
         0.01240   -0.10499    0.01313
        -0.01094    0.04221   -0.05463
    site 10:
        -2.92035    0.82634    0.18254
         0.54542   -1.68469    0.01685
        -0.28742    0.47882   -2.11761
    site 11:
        -0.00560    0.12500    0.03113
        -0.06962    0.00451    0.06733
        -0.05591   -0.11273    0.01367
    site 12:
        -2.02057    0.60919    0.43924
         0.61840   -3.13731   -0.18726
         0.27103    0.02029   -1.04580
    site 13:
        -2.80664   -0.51892   -0.51087
        -0.16316   -1.96692    0.12801
        -0.26209    0.28532   -1.80619
    site 14:
        -1.93050    0.07696    0.11555
         0.02404   -2.51514   -0.15459
        -0.06777   -0.15253   -1.61724
    site 15:
        -1.96072   -0.42545    0.04032
        -0.26915   -2.76950    0.31776
         0.16240    0.45847   -1.49018
    site 16:
        -2.63846    0.37307   -0.34491
         0.84021   -3.22670    0.51948
        -0.36838    0.50293   -1.59785
    site 17:
         0.02188   -0.00812    0.02776
        -0.02479    0.00537   -0.01939
         0.03097   -0.03964    0.04097
    site 18:
        -1.41264    0.21171   -0.14276
         0.20311   -0.99216    0.19065
        -0.14219    0.20211   -1.80796
    site 19:
        -1.07984   -0.01818    0.00627
        -0.02204   -1.24568    0.00583
        -0.06725   -0.00233   -1.86435
    site 20:
        -1.74014   -0.17627    0.44206
        -0.02395   -1.52220   -0.47913
         0.43886   -0.25989   -1.41174
    site 21:
        -0.66542    0.12147   -0.04540
         0.05699   -2.09881    0.26428
        -0.02290    0.31684   -1.64930
    site 22:
        -1.73138   -0.28021   -0.44258
        -0.42910   -1.79975   -0.20404
        -0.58456   -0.16205   -1.07354
    site 23:
        -1.44511   -0.38490   -0.58730
        -0.14253   -0.68087    0.17239
        -0.85772    0.11416   -3.02209
    site 24:
         3.05937    0.21757    0.19131
         0.30476    2.33874   -0.09689
         0.19625   -0.10460    1.70955
    site 25:
         3.06386    0.24993    0.21019
         0.16876    1.70439   -0.13257
         0.13068   -0.17589    2.15430
    site 26:
         1.90922    0.01317    0.02771
         0.07617    2.46282   -0.10425
        -0.02868    0.05289    3.00951
    site 27:
         2.29132    0.08952   -0.24850
         0.11478    2.49176    0.06012
        -0.06614   -0.11690    2.57499
    site 28:
         2.76693    0.11970   -0.15727
         0.01614    1.70278   -0.25880
        -0.00506   -0.22884    3.30734
    site 29:
         4.56690    0.16953   -0.33768
         0.47004    3.70907    0.34217
        -0.28275   -0.01057    3.65073
    site 30:
         3.63421   -0.44846    0.56052
        -0.65639    4.58143   -0.23105
         0.43810   -0.24558    2.89672
    site 31:
         5.01772    0.23878   -0.07382
         0.54484    4.31411    0.29458
         0.24965    0.40571    3.20607
    site 32:
         2.77589    0.20229    0.03437
         0.14176    5.12806   -1.08457
         0.02096   -0.35316    3.62869
    site 33:
         3.38636   -0.52489   -0.03332
        -0.83568    3.82946    0.05679
         0.08121   -0.09752    4.91950
    site 34:
         4.30259   -0.17875   -0.00272
        -0.12167    4.28160   -0.09436
        -0.00454   -0.48564    4.15138
    site 35:
         4.37042   -0.35752    0.21189
        -0.52224    2.90668   -0.87220
        -0.13027   -0.64843    4.05440
  Z* charge neutrality: 5.807e-5 e pre-enforcement
```

The principal values of the electronic permittivity ε∞ are 3.653, 3.957 and 3.988, with a mean of 3.866. Their square roots, 1.911, 1.989 and 1.997, are the refractive indices well below the gap and above the vibrations.

The log of the vibrations tells of the spins.

With spin, this code has no perturbation theory for an electric field in r²SCAN, so that is in the hybrid HSE06, without a U, on the same structure and in the same spin order.

#### Born charges

A Born charge Z*(αβ) is the dipole along α that appears for each Å that the atom moves along β, which is also the force along β in a field along α. The charges have to sum to zero over the cell. Our DFT code's raw ones missed that by 5.8e-05 e, which it took off itself. The printed tensors come to the following in e, for one atom of each site:

| Site | Atoms | Mean | Principal values of the symmetric part |
| --- | --- | --- | --- |
| O1 | 1 | -2.284 | -3.76 -1.67 -1.42 |
| O2 | 1 | -2.347 | -4.12 -2.05 -0.87 |
| O3 | 1 | -2.300 | -3.16 -2.54 -1.20 |
| O4 | 1 | -2.253 | -3.03 -2.09 -1.64 |
| O5 | 1 | -2.121 | -3.06 -1.91 -1.39 |
| O6 | 1 | -2.099 | -2.39 -2.32 -1.59 |
| O7 | 1 | -2.176 | -2.68 -2.16 -1.69 |
| O8 | 1 | -0.080 | -0.24 -0.05 0.05 |
| O9 | 1 | -2.070 | -2.60 -1.96 -1.65 |
| O10 | 1 | -0.085 | -0.12 -0.09 -0.04 |
| O11 | 1 | -2.241 | -3.25 -2.15 -1.33 |
| O12 | 1 | 0.004 | -0.03 -0.01 0.05 |
| O13 | 1 | -2.068 | -3.43 -1.85 -0.92 |
| O14 | 1 | -2.193 | -3.01 -2.11 -1.47 |
| O15 | 1 | -2.021 | -2.55 -1.93 -1.59 |
| O16 | 1 | -2.073 | -3.00 -1.84 -1.38 |
| O17 | 1 | -2.488 | -3.78 -2.26 -1.42 |
| O18 | 1 | 0.023 | -0.01 0.00 0.08 |
| F1 | 1 | -1.404 | -1.92 -1.40 -0.89 |
| F2 | 1 | -1.397 | -1.87 -1.25 -1.08 |
| F3 | 1 | -1.558 | -2.08 -1.70 -0.89 |
| F4 | 1 | -1.471 | -2.25 -1.51 -0.66 |
| F5 | 1 | -1.535 | -2.32 -1.49 -0.79 |
| F6 | 1 | -1.716 | -3.30 -1.31 -0.54 |
| Cd1 | 1 | 2.369 | 1.65 2.29 3.16 |
| Cd2 | 1 | 2.308 | 1.61 2.19 3.12 |
| Cd3 | 1 | 2.461 | 1.91 2.47 3.01 |
| Cd4 | 1 | 2.453 | 2.20 2.49 2.67 |
| Cd5 | 1 | 2.592 | 1.66 2.76 3.36 |
| Pb1 | 1 | 3.976 | 3.35 3.85 4.73 |
| Bi1 | 1 | 3.704 | 2.64 3.54 4.93 |
| Bi2 | 1 | 4.179 | 3.10 4.22 5.22 |
| Bi3 | 1 | 3.844 | 2.75 3.35 5.43 |
| Bi4 | 1 | 4.045 | 2.89 4.32 4.92 |
| Bi5 | 1 | 4.245 | 3.90 4.27 4.57 |
| Bi6 | 1 | 3.777 | 2.45 4.21 4.67 |

The mean Born charges are -1.72 on O (nominally -2), -1.51 on F (nominally -1), +2.44 on Cd (nominally +2), +3.98 on Pb (nominally +2) and +3.97 on Bi (nominally +5). A Born charge differs from the ion's own charge because electrons shift along the bonds as their lengths change. The nominal charges are only those assumed for the formula, and needn't be the ions' own.

#### The lattice's part

In a slow field the ions move too, along the modes that were calculated for the vibrations at Γ. A mode with the mass-weighted eigenvector e has the dipole p(α) = Σ Z*(αβ) e(β)/√m, summed over the atoms, and adds 4π(e²/4πε₀) p(α) p(β)/(V ω²) to the permittivity, where e²/4πε₀ = 14.400 eV Å.

For the mode that adds most, at 37 cm⁻¹ (A), |p|² is 0.06092 e²/amu, ω² is 0.00517 eV/Å²/amu and V is 544.94 Å³. So it adds 4π × 14.400 × 0.06092/(544.94 × 0.00517) = 3.916 to the trace, or 1.305 to the mean. All the real modes that carry a dipole follow.

| cm⁻¹ | Symmetry | Dipole p (e/√amu) | Δε xx | yy | zz | yz | xz | xy | Mean |
| --- | --- | --- | --- | --- | --- | --- | --- | --- | --- |
| 37.5 | A | -0.0986 -0.1364 0.1805 | 0.625 | 1.195 | 2.095 | -1.582 | -1.145 | 0.864 | 1.305 |
| 40.1 | A | -0.0327 -0.1383 0.0763 | 0.060 | 1.076 | 0.327 | -0.593 | -0.140 | 0.254 | 0.488 |
| 44.4 | A | 0.0356 -0.0933 0.0363 | 0.058 | 0.399 | 0.060 | -0.155 | 0.059 | -0.152 | 0.173 |
| 48.8 | A | 0.0404 0.1424 0.1596 | 0.062 | 0.770 | 0.967 | 0.863 | 0.245 | 0.218 | 0.600 |
| 51.2 | A | -0.1016 -0.0105 0.0023 | 0.356 | 0.004 | 0.000 | -0.001 | -0.008 | 0.037 | 0.120 |
| 53.6 | A | 0.0073 0.0255 0.0107 | 0.002 | 0.020 | 0.004 | 0.009 | 0.002 | 0.006 | 0.009 |
| 54.0 | A | -0.0148 0.0221 -0.0335 | 0.007 | 0.015 | 0.035 | -0.023 | 0.015 | -0.010 | 0.019 |
| 60.4 | A | 0.0570 -0.0206 0.0167 | 0.081 | 0.010 | 0.007 | -0.009 | 0.024 | -0.029 | 0.033 |
| 62.0 | A | -0.0621 -0.1886 -0.0452 | 0.091 | 0.836 | 0.048 | 0.200 | 0.066 | 0.275 | 0.325 |
| 62.6 | A | -0.0353 0.0988 -0.0742 | 0.029 | 0.225 | 0.127 | -0.169 | 0.060 | -0.080 | 0.127 |
| 69.2 | A | 0.0324 -0.0112 -0.0314 | 0.020 | 0.002 | 0.019 | 0.007 | -0.019 | -0.007 | 0.014 |
| 73.4 | A | -0.0435 -0.0245 0.0600 | 0.032 | 0.010 | 0.060 | -0.025 | -0.044 | 0.018 | 0.034 |
| 74.9 | A | 0.0145 0.0414 0.1411 | 0.003 | 0.028 | 0.320 | 0.094 | 0.033 | 0.010 | 0.117 |
| 78.6 | A | 0.0780 -0.0729 0.0741 | 0.089 | 0.078 | 0.080 | -0.079 | 0.085 | -0.083 | 0.082 |
| 80.9 | A | -0.0942 0.0924 0.0091 | 0.123 | 0.118 | 0.001 | 0.012 | -0.012 | -0.120 | 0.081 |
| 82.6 | A | 0.0619 -0.1137 0.0134 | 0.051 | 0.171 | 0.002 | -0.020 | 0.011 | -0.093 | 0.075 |
| 85.5 | A | 0.0298 0.1473 0.0672 | 0.011 | 0.268 | 0.056 | 0.122 | 0.025 | 0.054 | 0.111 |
| 86.0 | A | 0.0276 -0.1420 0.1124 | 0.009 | 0.246 | 0.154 | -0.195 | 0.038 | -0.048 | 0.137 |
| 91.6 | A | 0.1270 -0.1499 0.0384 | 0.174 | 0.242 | 0.016 | -0.062 | 0.053 | -0.205 | 0.144 |
| 93.1 | A | 0.0097 -0.0981 -0.1515 | 0.001 | 0.100 | 0.239 | 0.155 | -0.015 | -0.010 | 0.113 |
| 97.1 | A | 0.0694 -0.1635 -0.0238 | 0.046 | 0.256 | 0.005 | 0.037 | -0.016 | -0.109 | 0.102 |
| 98.3 | A | -0.0198 -0.0253 0.0838 | 0.004 | 0.006 | 0.066 | -0.020 | -0.015 | 0.005 | 0.025 |
| 100.1 | A | -0.2548 -0.0686 -0.0445 | 0.585 | 0.042 | 0.018 | 0.027 | 0.102 | 0.157 | 0.215 |
| 101.5 | A | 0.3617 0.1118 0.1121 | 1.146 | 0.110 | 0.110 | 0.110 | 0.355 | 0.354 | 0.455 |
| 104.8 | A | 0.1279 0.1391 0.1920 | 0.135 | 0.159 | 0.303 | 0.220 | 0.202 | 0.146 | 0.199 |
| 109.0 | A | 0.0158 -0.1188 -0.0272 | 0.002 | 0.107 | 0.006 | 0.025 | -0.003 | -0.014 | 0.038 |
| 111.4 | A | -0.0210 0.0482 -0.2044 | 0.003 | 0.017 | 0.304 | -0.072 | 0.031 | -0.007 | 0.108 |
| 114.7 | A | -0.0443 0.0707 0.0722 | 0.013 | 0.034 | 0.036 | 0.035 | -0.022 | -0.021 | 0.028 |
| 116.3 | A | 0.0379 -0.0083 0.0624 | 0.010 | 0.000 | 0.026 | -0.003 | 0.016 | -0.002 | 0.012 |
| 121.1 | A | -0.0103 0.0382 -0.0680 | 0.001 | 0.009 | 0.029 | -0.016 | 0.004 | -0.002 | 0.013 |
| 124.1 | A | 0.0932 0.0539 0.3204 | 0.051 | 0.017 | 0.602 | 0.101 | 0.175 | 0.029 | 0.223 |
| 125.0 | A | 0.1804 0.1235 -0.2415 | 0.188 | 0.088 | 0.337 | -0.172 | -0.252 | 0.129 | 0.204 |
| 129.3 | A | 0.0347 0.2003 0.1512 | 0.007 | 0.217 | 0.124 | 0.164 | 0.028 | 0.038 | 0.116 |
| 133.9 | A | -0.0850 0.0843 -0.0635 | 0.036 | 0.036 | 0.020 | -0.027 | 0.027 | -0.036 | 0.031 |
| 134.7 | A | 0.0189 -0.0542 0.2058 | 0.002 | 0.015 | 0.211 | -0.055 | 0.019 | -0.005 | 0.076 |
| 135.9 | A | 0.0422 0.0338 0.2044 | 0.009 | 0.006 | 0.204 | 0.034 | 0.042 | 0.007 | 0.073 |
| 138.5 | A | -0.0186 0.0406 0.0121 | 0.002 | 0.008 | 0.001 | 0.002 | -0.001 | -0.004 | 0.003 |
| 144.6 | A | 0.0012 0.2375 0.0808 | 0.000 | 0.244 | 0.028 | 0.083 | 0.000 | 0.001 | 0.091 |
| 145.7 | A | -0.1669 -0.1235 0.0689 | 0.119 | 0.065 | 0.020 | -0.036 | -0.049 | 0.088 | 0.068 |
| 149.5 | A | 0.0295 0.0556 -0.0595 | 0.004 | 0.012 | 0.014 | -0.013 | -0.007 | 0.007 | 0.010 |
| 150.5 | A | 0.2272 -0.2033 0.1915 | 0.206 | 0.165 | 0.146 | -0.155 | 0.173 | -0.184 | 0.172 |
| 157.9 | A | -0.0659 0.0575 -0.2052 | 0.016 | 0.012 | 0.153 | -0.043 | 0.049 | -0.014 | 0.060 |
| 159.7 | A | -0.0830 0.2154 -0.2650 | 0.024 | 0.164 | 0.249 | -0.202 | 0.078 | -0.063 | 0.146 |
| 164.2 | A | -0.1173 0.1150 -0.3311 | 0.046 | 0.044 | 0.367 | -0.128 | 0.130 | -0.045 | 0.153 |
| 165.9 | A | 0.1658 -0.0050 -0.3827 | 0.090 | 0.000 | 0.481 | 0.006 | -0.208 | -0.003 | 0.190 |
| 169.6 | A | -0.0153 -0.1177 0.2521 | 0.001 | 0.043 | 0.199 | -0.093 | -0.012 | 0.006 | 0.081 |
| 175.3 | A | 0.0921 -0.0576 0.3853 | 0.025 | 0.010 | 0.436 | -0.065 | 0.104 | -0.016 | 0.157 |
| 177.5 | A | 0.0991 -0.2104 0.1826 | 0.028 | 0.127 | 0.096 | -0.110 | 0.052 | -0.060 | 0.083 |
| 179.6 | A | -0.1279 -0.3825 -0.0537 | 0.046 | 0.410 | 0.008 | 0.057 | 0.019 | 0.137 | 0.155 |
| 183.4 | A | 0.0094 0.2038 -0.0790 | 0.000 | 0.112 | 0.017 | -0.043 | -0.002 | 0.005 | 0.043 |
| 186.9 | A | 0.0607 0.2063 -0.4018 | 0.010 | 0.110 | 0.417 | -0.214 | -0.063 | 0.032 | 0.179 |
| 193.0 | A | 0.4314 0.1983 -0.0750 | 0.451 | 0.095 | 0.014 | -0.036 | -0.078 | 0.207 | 0.187 |
| 203.3 | A | -0.0618 0.2908 -0.2424 | 0.008 | 0.185 | 0.128 | -0.154 | 0.033 | -0.039 | 0.107 |
| 212.4 | A | 0.1759 0.2768 -0.1059 | 0.062 | 0.153 | 0.022 | -0.059 | -0.037 | 0.097 | 0.079 |
| 216.6 | A | 0.0777 0.1468 -0.2441 | 0.012 | 0.041 | 0.115 | -0.069 | -0.037 | 0.022 | 0.056 |
| 222.3 | A | -0.1389 -0.2221 0.4847 | 0.035 | 0.090 | 0.429 | -0.197 | -0.123 | 0.056 | 0.185 |
| 227.5 | A | -0.0174 -0.0259 -0.1962 | 0.001 | 0.001 | 0.067 | 0.009 | 0.006 | 0.001 | 0.023 |
| 232.8 | A | 0.4814 -0.5265 -0.2903 | 0.386 | 0.462 | 0.140 | 0.255 | -0.233 | -0.422 | 0.329 |
| 235.1 | A | -0.2317 0.1801 -0.0189 | 0.088 | 0.053 | 0.001 | -0.006 | 0.007 | -0.068 | 0.047 |
| 237.6 | A | 0.1223 -0.1169 -0.1316 | 0.024 | 0.022 | 0.028 | 0.025 | -0.026 | -0.023 | 0.025 |
| 240.1 | A | -0.5852 0.5255 -0.2251 | 0.536 | 0.432 | 0.079 | -0.185 | 0.206 | -0.482 | 0.349 |
| 252.2 | A | 0.5167 -0.1773 -0.0528 | 0.379 | 0.045 | 0.004 | 0.013 | -0.039 | -0.130 | 0.143 |
| 254.3 | A | 0.1961 0.1802 -0.0770 | 0.054 | 0.045 | 0.008 | -0.019 | -0.021 | 0.049 | 0.036 |
| 262.9 | A | 0.2527 -0.0590 -0.1905 | 0.083 | 0.005 | 0.047 | 0.015 | -0.063 | -0.019 | 0.045 |
| 269.4 | A | 0.1468 0.3013 0.8927 | 0.027 | 0.113 | 0.991 | 0.335 | 0.163 | 0.055 | 0.377 |
| 281.5 | A | -0.0892 -0.0552 -0.1900 | 0.009 | 0.003 | 0.041 | 0.012 | 0.019 | 0.006 | 0.018 |
| 283.1 | A | 0.6756 -0.3359 0.1650 | 0.514 | 0.127 | 0.031 | -0.062 | 0.126 | -0.256 | 0.224 |
| 295.3 | A | -0.2750 -0.5798 -0.1661 | 0.078 | 0.348 | 0.029 | 0.100 | 0.047 | 0.165 | 0.152 |
| 312.4 | A | -0.7989 0.1107 -0.8250 | 0.591 | 0.011 | 0.630 | -0.085 | 0.610 | -0.082 | 0.411 |
| 327.7 | A | -0.9186 -0.3663 0.2974 | 0.709 | 0.113 | 0.074 | -0.092 | -0.230 | 0.283 | 0.299 |
| 335.7 | A | -0.1657 0.1496 -0.0864 | 0.022 | 0.018 | 0.006 | -0.010 | 0.011 | -0.020 | 0.015 |
| 341.4 | A | 0.1256 -0.1089 -0.2520 | 0.012 | 0.009 | 0.049 | 0.021 | -0.025 | -0.011 | 0.024 |
| 349.3 | A | 0.0966 0.7334 -0.6579 | 0.007 | 0.398 | 0.320 | -0.357 | -0.047 | 0.052 | 0.242 |
| 357.3 | A | -0.3556 0.3782 0.0033 | 0.089 | 0.101 | 0.000 | 0.001 | -0.001 | -0.095 | 0.064 |
| 364.7 | A | -0.0087 0.6164 0.1412 | 0.000 | 0.258 | 0.014 | 0.059 | -0.001 | -0.004 | 0.090 |
| 368.0 | A | -0.2492 -0.5018 -0.2337 | 0.041 | 0.168 | 0.036 | 0.078 | 0.039 | 0.083 | 0.082 |
| 377.6 | A | 0.3733 -0.0608 0.2583 | 0.088 | 0.002 | 0.042 | -0.010 | 0.061 | -0.014 | 0.044 |
| 384.9 | A | -0.0406 0.2997 0.0508 | 0.001 | 0.055 | 0.002 | 0.009 | -0.001 | -0.007 | 0.019 |
| 390.3 | A | -0.2972 0.4905 -0.2398 | 0.052 | 0.143 | 0.034 | -0.070 | 0.042 | -0.086 | 0.076 |
| 400.8 | A | -0.5534 0.1213 0.2404 | 0.172 | 0.008 | 0.032 | 0.016 | -0.075 | -0.038 | 0.071 |
| 402.3 | A | 0.6869 0.2545 0.1230 | 0.263 | 0.036 | 0.008 | 0.017 | 0.047 | 0.098 | 0.103 |
| 409.9 | A | -0.1826 -0.1355 0.0556 | 0.018 | 0.010 | 0.002 | -0.004 | -0.005 | 0.013 | 0.010 |
| 415.8 | A | 0.3507 0.2240 -0.5502 | 0.064 | 0.026 | 0.158 | -0.064 | -0.101 | 0.041 | 0.083 |
| 423.0 | A | -0.0993 -0.3488 -0.1423 | 0.005 | 0.061 | 0.010 | 0.025 | 0.007 | 0.017 | 0.026 |
| 431.0 | A | 0.1682 -0.1065 -0.1179 | 0.014 | 0.006 | 0.007 | 0.006 | -0.010 | -0.009 | 0.009 |
| 446.1 | A | -0.7354 -0.3322 -0.3143 | 0.245 | 0.050 | 0.045 | 0.047 | 0.105 | 0.111 | 0.113 |
| 465.5 | A | -0.1869 -0.5772 0.3042 | 0.015 | 0.139 | 0.039 | -0.073 | -0.024 | 0.045 | 0.064 |
| 474.4 | A | -0.2410 -0.3831 0.4851 | 0.023 | 0.059 | 0.094 | -0.075 | -0.047 | 0.037 | 0.059 |
| 477.3 | A | -0.2974 -0.0759 0.1807 | 0.035 | 0.002 | 0.013 | -0.005 | -0.021 | 0.009 | 0.017 |
| 485.6 | A | 0.1325 0.4900 -0.1816 | 0.007 | 0.092 | 0.013 | -0.034 | -0.009 | 0.025 | 0.037 |
| 489.7 | A | 0.2921 -0.9075 -0.3296 | 0.032 | 0.310 | 0.041 | 0.113 | -0.036 | -0.100 | 0.128 |
| 497.5 | A | 0.1968 -0.3182 0.0514 | 0.014 | 0.037 | 0.001 | -0.006 | 0.004 | -0.023 | 0.017 |
| 504.7 | A | -0.0652 -0.0912 0.0899 | 0.002 | 0.003 | 0.003 | -0.003 | -0.002 | 0.002 | 0.002 |
| 513.9 | A | -0.2112 0.0886 0.1297 | 0.015 | 0.003 | 0.006 | 0.004 | -0.009 | -0.006 | 0.008 |
| 521.6 | A | -0.4213 -0.1792 0.0302 | 0.059 | 0.011 | 0.000 | -0.002 | -0.004 | 0.025 | 0.023 |
| 530.1 | A | -0.2251 0.2209 0.0361 | 0.016 | 0.016 | 0.000 | 0.003 | -0.003 | -0.016 | 0.011 |
| 554.3 | A | -0.1361 0.3441 0.2442 | 0.005 | 0.035 | 0.018 | 0.025 | -0.010 | -0.014 | 0.019 |
| 562.4 | A | 0.1109 -0.1069 -0.0162 | 0.004 | 0.003 | 0.000 | 0.000 | -0.001 | -0.003 | 0.002 |
| 569.8 | A | 0.5472 -0.3430 -0.5169 | 0.083 | 0.033 | 0.074 | 0.049 | -0.079 | -0.052 | 0.063 |
| 575.7 | A | 0.0143 0.0152 -0.1722 | 0.000 | 0.000 | 0.008 | -0.001 | -0.001 | 0.000 | 0.003 |
| 600.4 | A | -0.1534 -0.2521 0.3170 | 0.006 | 0.016 | 0.025 | -0.020 | -0.012 | 0.010 | 0.016 |
| 620.1 | A | 0.0614 -0.0018 0.2262 | 0.001 | 0.000 | 0.012 | 0.000 | 0.003 | 0.000 | 0.004 |
| 636.3 | A | -0.3317 0.0850 -0.3587 | 0.025 | 0.002 | 0.029 | -0.007 | 0.027 | -0.006 | 0.018 |
| 1585.6 | A | 0.0297 -0.0220 -0.0574 | 0.000 | 0.000 | 0.000 | 0.000 | 0.000 | 0.000 | 0.000 |
| 1590.8 | A | -0.0073 0.0215 -0.0124 | 0.000 | 0.000 | 0.000 | 0.000 | 0.000 | 0.000 | 0.000 |

With ε∞, the static permittivity is:

```
14.167   0.919   0.403
 0.919  16.862  -2.590
 0.403  -2.590  17.369
```

Its principal values are 13.36, 15.30 and 19.74, with a mean of 16.13, of which the lattice gives 76%. It is the value at fixed cell shape, harmonic and at 0 K.

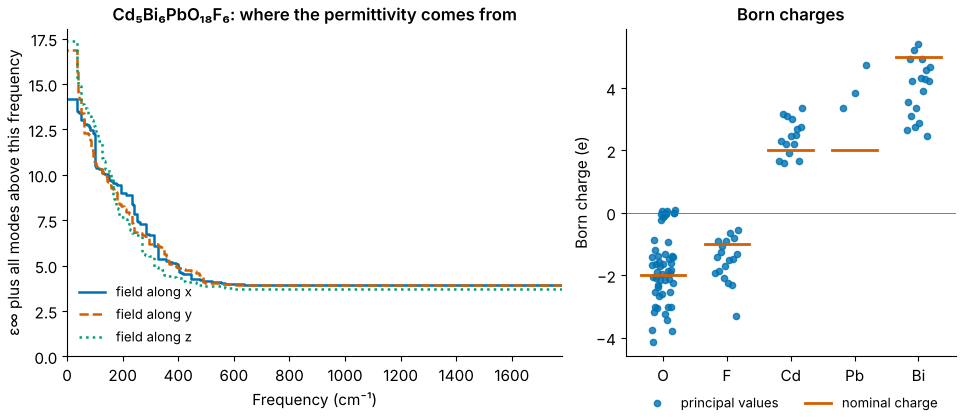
Left: the diagonal entries of the permittivity of ordering F1-1 (P1), as ε∞ plus what each real polar mode adds, summed from the highest mode down, so that they reach the static values at zero frequency. Right: the three principal values of the Born charge of each site, by element.

#### Longitudinal modes

A long longitudinal wave of polarisation carries its own field, which stiffens it. For a wave along the unit vector q, the dynamical matrix gains 4π(e²/4πε₀) (q·p)(q·p)′/(V q·ε∞·q) between any two polar modes. The table has the polar modes' frequencies in cm⁻¹, in order, without that field and for waves along each axis. A row needn't be one mode throughout, since the field mixes them.

| No field | q along x | q along y | q along z |
| --- | --- | --- | --- |
| 37.5 | 38.2 | 38.2 | 39.1 |
| 40.1 | 40.2 | 41.4 | 40.9 |
| 44.4 | 44.4 | 45.0 | 44.4 |
| 48.8 | 48.9 | 50.3 | 50.6 |
| 51.2 | 51.8 | 51.2 | 51.2 |
| 53.6 | 53.6 | 53.6 | 53.6 |
| 54.0 | 54.0 | 54.0 | 54.1 |
| 60.4 | 60.5 | 60.4 | 60.4 |
| 62.0 | 62.2 | 62.5 | 62.1 |
| 62.6 | 62.7 | 64.7 | 62.9 |
| 69.2 | 69.3 | 69.3 | 69.3 |
| 73.4 | 73.5 | 73.4 | 73.5 |
| 74.9 | 74.9 | 75.0 | 75.7 |
| 78.6 | 78.8 | 78.8 | 78.8 |
| 80.9 | 81.1 | 81.1 | 80.9 |
| 82.6 | 82.8 | 83.0 | 82.6 |
| 85.5 | 85.6 | 85.8 | 85.6 |
| 86.0 | 86.0 | 87.4 | 86.5 |
| 91.6 | 92.0 | 92.3 | 91.6 |
| 93.1 | 93.1 | 93.7 | 93.8 |
| 97.1 | 97.2 | 98.1 | 97.2 |
| 98.3 | 98.3 | 98.5 | 98.5 |
| 100.1 | 100.5 | 100.3 | 100.2 |
| 101.5 | 104.4 | 102.2 | 101.8 |
| 104.8 | 108.9 | 105.8 | 105.7 |
| 109.0 | 109.4 | 109.8 | 109.1 |
| 111.4 | 111.4 | 111.5 | 112.4 |
| 114.7 | 114.8 | 114.9 | 114.8 |
| 116.3 | 116.3 | 116.3 | 116.4 |
| 121.1 | 121.1 | 121.1 | 121.1 |
| 124.1 | 124.2 | 124.1 | 124.6 |
| 125.0 | 126.5 | 125.4 | 127.4 |
| 129.3 | 129.4 | 130.5 | 130.2 |
| 133.9 | 134.1 | 134.1 | 133.9 |
| 134.7 | 134.7 | 134.8 | 135.2 |
| 135.9 | 136.0 | 136.0 | 138.1 |
| 138.5 | 138.5 | 138.5 | 138.5 |
| 144.6 | 144.6 | 145.3 | 144.7 |
| 145.7 | 146.3 | 146.6 | 145.8 |
| 149.5 | 149.5 | 149.6 | 149.6 |
| 150.5 | 152.1 | 151.9 | 151.2 |
| 157.9 | 158.0 | 157.9 | 158.2 |
| 159.7 | 159.9 | 160.9 | 160.6 |
| 164.2 | 164.5 | 164.6 | 164.8 |
| 165.9 | 166.7 | 165.9 | 168.3 |
| 169.6 | 169.6 | 169.9 | 171.6 |
| 175.3 | 175.5 | 175.4 | 177.1 |
| 177.5 | 177.7 | 177.9 | 179.5 |
| 179.6 | 179.9 | 181.9 | 181.1 |
| 183.4 | 183.4 | 184.8 | 183.6 |
| 186.9 | 186.9 | 188.7 | 192.5 |
| 193.0 | 196.6 | 194.3 | 194.8 |
| 203.3 | 203.4 | 205.1 | 205.2 |
| 212.4 | 212.9 | 213.9 | 212.6 |
| 216.6 | 216.7 | 217.1 | 217.4 |
| 222.3 | 222.5 | 223.1 | 226.1 |
| 227.5 | 227.5 | 227.5 | 229.3 |
| 232.8 | 234.1 | 234.6 | 235.0 |
| 235.1 | 235.8 | 236.3 | 235.6 |
| 237.6 | 237.7 | 237.7 | 238.2 |
| 240.1 | 245.1 | 248.9 | 242.6 |
| 252.2 | 253.9 | 253.2 | 252.3 |
| 254.3 | 258.5 | 257.1 | 254.3 |
| 262.9 | 264.8 | 263.0 | 263.1 |
| 269.4 | 269.9 | 271.8 | 280.3 |
| 281.5 | 281.5 | 281.5 | 282.6 |
| 283.1 | 289.6 | 285.1 | 289.3 |
| 295.3 | 296.9 | 303.7 | 296.3 |
| 312.4 | 318.5 | 312.7 | 324.9 |
| 327.7 | 335.5 | 329.7 | 333.7 |
| 335.7 | 341.1 | 336.1 | 336.2 |
| 341.4 | 348.5 | 341.5 | 342.7 |
| 349.3 | 351.2 | 353.9 | 357.3 |
| 357.3 | 362.6 | 359.2 | 363.3 |
| 364.7 | 364.7 | 366.7 | 366.2 |
| 368.0 | 370.2 | 377.5 | 373.9 |
| 377.6 | 381.1 | 379.7 | 383.7 |
| 384.9 | 384.9 | 386.6 | 385.3 |
| 390.3 | 391.5 | 398.7 | 393.9 |
| 400.8 | 401.4 | 401.1 | 401.9 |
| 402.3 | 409.4 | 407.4 | 404.3 |
| 409.9 | 413.7 | 411.2 | 409.9 |
| 415.8 | 422.6 | 417.6 | 422.4 |
| 423.0 | 427.8 | 428.0 | 429.6 |
| 431.0 | 432.8 | 431.7 | 434.7 |
| 446.1 | 463.4 | 448.5 | 451.3 |
| 465.5 | 469.5 | 469.2 | 467.5 |
| 474.4 | 475.6 | 476.4 | 476.9 |
| 477.3 | 483.6 | 477.5 | 483.0 |
| 485.6 | 486.7 | 486.5 | 486.9 |
| 489.7 | 495.3 | 496.8 | 497.3 |
| 497.5 | 503.2 | 504.6 | 502.9 |
| 504.7 | 505.5 | 513.7 | 507.6 |
| 513.9 | 515.4 | 520.3 | 516.2 |
| 521.6 | 528.0 | 527.8 | 521.7 |
| 530.1 | 539.8 | 542.2 | 530.2 |
| 554.3 | 555.1 | 560.6 | 555.9 |
| 562.4 | 562.6 | 563.7 | 562.4 |
| 569.8 | 575.7 | 575.7 | 574.8 |
| 575.7 | 587.9 | 584.2 | 582.3 |
| 600.4 | 602.6 | 606.6 | 605.2 |
| 620.1 | 620.3 | 620.1 | 622.3 |
| 636.3 | 641.7 | 636.7 | 642.8 |
| 1585.6 | 1585.6 | 1585.6 | 1585.6 |
| 1590.8 | 1590.8 | 1590.8 | 1590.8 |

The Lyddane–Sachs–Teller relation checks the bookkeeping: the product of the squared frequencies with the field, over that without it, has to equal ε(0)/ε∞ along q. Along x the product is 3.586, and 14.167/3.950 = 3.586. Along y the product is 4.269, and 16.862/3.950 = 4.269. Along z the product is 4.697, and 17.369/3.698 = 4.697.

Over all directions the highest polar vibration reaches 1591 cm⁻¹, against 1591 without the field.

#### Error bars

The response was calculated again on the same structure on a mesh of 3×2×2, to see how much rests on the k-points. That run printed:

```
  ε∞ (high-frequency dielectric tensor):
        3.931184    -0.012830    -0.041708
       -0.012830     3.917849    -0.103293
       -0.041708    -0.103293     3.696440
  Born effective charges Z* (e; rows j = field, columns β = displacement):
    site 0:
        -2.84411    0.84085    0.48084
         0.98188   -2.35036   -0.51123
         0.52897   -0.43662   -1.66568
    site 1:
        -2.76851   -1.25545   -0.24874
        -1.86666   -2.30085    0.57060
         0.07807    0.09189   -1.97184
    site 2:
        -2.42250    0.41770    0.27051
         0.31124   -1.49711    0.64865
        -0.09507    0.45363   -2.97920
    site 3:
        -1.94059   -0.04759   -0.62741
         0.00014   -2.09933    0.08850
        -0.42721    0.38257   -2.71765
    site 4:
        -2.13702    0.52690    0.31122
         0.44658   -1.71256   -0.14708
         0.61033   -0.54293   -2.51352
    site 5:
        -2.26631   -0.25889    0.05859
        -0.17551   -1.74593   -0.27883
         0.16277   -0.14654   -2.28412
    site 6:
        -2.19708   -0.15370   -0.02881
        -0.47161   -2.13753    0.70403
         0.10407    0.05998   -2.19175
    site 7:
        -0.11820   -0.09327    0.04281
         0.04152    0.03484   -0.02910
         0.12919    0.13300   -0.15618
    site 8:
        -2.02001   -0.28931    0.15692
        -0.12656   -1.90914    0.41639
         0.13373    0.31949   -2.27975
    site 9:
        -0.09424   -0.00454   -0.00528
         0.01224   -0.10662    0.01420
        -0.01096    0.04203   -0.05459
    site 10:
        -2.92192    0.82704    0.18117
         0.54596   -1.68439    0.01879
        -0.28753    0.47908   -2.11767
    site 11:
        -0.00757    0.12428    0.03272
        -0.06808    0.00540    0.06636
        -0.05540   -0.11259    0.01321
    site 12:
        -2.02182    0.60694    0.43972
         0.62373   -3.13786   -0.18880
         0.27078    0.02095   -1.04597
    site 13:
        -2.80668   -0.51816   -0.51131
        -0.16459   -1.96560    0.12630
        -0.26222    0.28512   -1.80631
    site 14:
        -1.92984    0.07718    0.11473
         0.02891   -2.51579   -0.15345
        -0.06829   -0.15331   -1.61784
    site 15:
        -1.95983   -0.42641    0.04090
        -0.27320   -2.76827    0.31795
         0.16237    0.45875   -1.49082
    site 16:
        -2.63894    0.37476   -0.34516
         0.84448   -3.23063    0.52108
        -0.36801    0.50384   -1.59773
    site 17:
         0.02177   -0.00896    0.02861
        -0.02461    0.00660   -0.02018
         0.03105   -0.03940    0.04085
    site 18:
        -1.41239    0.21132   -0.14267
         0.20255   -0.99164    0.19016
        -0.14214    0.20210   -1.80781
    site 19:
        -1.07999   -0.01870    0.00591
        -0.02159   -1.24519    0.00610
        -0.06732   -0.00242   -1.86414
    site 20:
        -1.74024   -0.17638    0.44249
        -0.02424   -1.52185   -0.47914
         0.43876   -0.25971   -1.41142
    site 21:
        -0.66537    0.12146   -0.04516
         0.05703   -2.09934    0.26457
        -0.02299    0.31684   -1.64848
    site 22:
        -1.73138   -0.28036   -0.44287
        -0.42986   -1.80041   -0.20364
        -0.58479   -0.16175   -1.07365
    site 23:
        -1.44480   -0.38435   -0.58780
        -0.14254   -0.68113    0.17252
        -0.85777    0.11402   -3.02198
    site 24:
         3.06012    0.21716    0.19024
         0.30479    2.33850   -0.09444
         0.19618   -0.10452    1.70993
    site 25:
         3.06414    0.25019    0.20930
         0.16959    1.70500   -0.13192
         0.13025   -0.17584    2.15379
    site 26:
         1.90930    0.01358    0.02782
         0.07636    2.46234   -0.10440
        -0.02854    0.05283    3.00914
    site 27:
         2.29109    0.08992   -0.24736
         0.11554    2.49139    0.05848
        -0.06610   -0.11678    2.57501
    site 28:
         2.76694    0.11955   -0.15663
         0.01551    1.70299   -0.25896
        -0.00510   -0.22876    3.30730
    site 29:
         4.56772    0.16919   -0.33601
         0.46423    3.70640    0.34030
        -0.28293   -0.01025    3.65135
    site 30:
         3.63353   -0.44813    0.56019
        -0.65724    4.58462   -0.23397
         0.43850   -0.24547    2.89772
    site 31:
         5.01723    0.23871   -0.07406
         0.54516    4.31491    0.29519
         0.24992    0.40559    3.20675
    site 32:
         2.77560    0.20298    0.03116
         0.14236    5.12765   -1.07782
         0.02091   -0.35245    3.62921
    site 33:
         3.38682   -0.52623   -0.03310
        -0.83630    3.83017    0.05536
         0.08160   -0.09787    4.91758
    site 34:
         4.30298   -0.17924   -0.00543
        -0.12620    4.28226   -0.09115
        -0.00454   -0.48583    4.15152
    site 35:
         4.37212   -0.36002    0.21196
        -0.52103    2.90845   -0.87143
        -0.13054   -0.64869    4.05473
  Z* charge neutrality: 6.820e-5 e pre-enforcement
```

Its mean ε∞ is 3.8485, and its Born charges differ from the first run's by at most 0.007 e. Our DFT code warns that this run's mesh is coarse for a field.

The mean of ε∞ is 3.87 ± 0.02. Worked out again, it changes by 0.018 with the field's response from the other k-mesh.

The mean static permittivity is 16.13 ± 0.22. Worked out again, it changes by 0.211 with every frequency raised by 0.26%, as the tests moved the first frozen mode, with its noise added in quadrature; by 0.017 with the field's response from the other k-mesh. In quadrature those give 0.211.

The error bars are numerical, and rounded up. They leave out the functional's own error, which is usually the larger, and all effects of temperature.

### Ordering F1-6 (P1)

#### The electrons' response

A steady field polarises the electrons while the nuclei stay where they are. Density-functional perturbation theory gives that response, local fields included, here in HSE06 in our DFT code, starting from a mesh of 4×3×2 k-points. The cell is the one that was relaxed for the vibrations, in r²SCAN+rVV10, and the axes are its Cartesian ones. The gap in this run is 2.56 eV.

It printed the following, with the sites numbered from 0 in the order O1, O2, O3, O4, O5, O6, O7, O8, O9, O10, O11, O12, O13, O14, O15, O16, O17, O18, F1, F2, F3, F4, F5, F6, Cd1, Cd2, Cd3, Cd4, Cd5, Pb1, Bi1, Bi2, Bi3, Bi4, Bi5, Bi6.

```
  ε∞ (high-frequency dielectric tensor):
        4.127950     0.003527    -0.053045
        0.003528     3.978339    -0.111675
       -0.053045    -0.111676     3.794565
  Born effective charges Z* (e; rows j = field, columns β = displacement):
    site 0:
        -2.58740   -0.06599    0.27162
        -0.02360   -2.44345    0.24750
         0.23474    0.24605   -1.54688
    site 1:
        -2.33375   -0.15615   -0.07747
        -0.19007   -1.90178    0.46032
         0.18233    0.17763   -2.16806
    site 2:
        -2.79038   -0.09527    0.81419
        -0.14574   -2.02843    0.36108
         0.57883    0.36227   -1.90818
    site 3:
        -1.97234    0.15353   -0.11944
         0.00048   -3.18510   -0.14272
        -0.05220   -0.37181   -1.49299
    site 4:
        -1.86094   -0.50557    0.11765
        -0.36481   -2.02343    0.14035
         0.35395    0.39366   -2.31321
    site 5:
        -2.66014    0.64915    0.21969
         0.40939   -1.57047   -0.24771
         0.26291   -0.14272   -2.13575
    site 6:
        -2.67220   -0.63566    0.11589
        -0.90482   -2.06420    0.66790
         0.21326    0.22494   -2.12407
    site 7:
        -0.13303   -0.04495    0.00718
        -0.00191    0.01467   -0.05491
         0.16387    0.05597   -0.16227
    site 8:
        -2.16719    0.50670    0.55086
         0.27710   -1.53827    0.00389
         0.42785   -0.22147   -2.62068
    site 9:
        -0.32088    0.07779   -0.03026
         0.00395   -0.15913    0.06067
         0.03291    0.11568   -0.13576
    site 10:
        -2.75741    0.60326    0.13986
         0.54051   -1.79068    0.17479
        -0.23152    0.47811   -2.03890
    site 11:
        -0.04192    0.08957   -0.00320
        -0.02190    0.00288    0.05550
        -0.16223   -0.10867    0.08721
    site 12:
        -2.51457    0.32881    0.94700
         0.79861   -3.48485   -0.25768
         0.75355    0.26673   -1.24615
    site 13:
        -2.83836   -0.54058   -0.55165
        -0.20015   -2.02002    0.15249
        -0.30936    0.29259   -1.84055
    site 14:
        -2.05148   -0.37379   -0.59670
        -0.19345   -2.09141   -0.30918
        -0.65769   -0.37245   -2.30167
    site 15:
        -2.12172   -0.02961   -0.42957
         0.05976   -1.61465    0.14113
        -0.23199    0.05265   -3.06086
    site 16:
        -2.67004    0.41445   -0.58134
         0.63874   -2.84755    0.54133
        -0.40669    0.48360   -1.57290
    site 17:
         0.09095   -0.03714    0.03429
         0.03712    0.16425   -0.04800
        -0.02617   -0.09645    0.17894
    site 18:
        -1.57272    0.46805   -0.49295
         0.35311   -0.86749    0.35069
        -0.75223    0.64716   -2.34480
    site 19:
        -1.05322   -0.07362    0.12168
        -0.01677   -1.18393   -0.03712
         0.09490    0.20005   -2.36217
    site 20:
        -1.53400   -0.48864   -0.15226
        -0.58250   -1.63949   -0.31384
        -0.26876   -0.48880   -1.29476
    site 21:
        -0.67063   -0.19022    0.12267
        -0.16295   -2.25770    0.17952
         0.09899    0.02641   -1.60549
    site 22:
        -1.53052   -0.20738   -0.36653
        -0.36610   -1.99471   -0.17012
        -0.43586   -0.17039   -1.05358
    site 23:
        -1.26158   -0.27696   -0.09193
        -0.18808   -0.93039    0.14002
        -0.22242    0.33822   -2.24356
    site 24:
         3.08357    0.23322    0.20596
         0.02006    1.79121   -0.03081
         0.08835    0.01054    2.15122
    site 25:
         2.99405   -0.09369    0.11756
        -0.06143    2.49292    0.16237
         0.11409    0.14332    1.80288
    site 26:
         1.88861   -0.19863    0.02758
        -0.20063    2.70528    0.02017
         0.12360   -0.15524    2.75790
    site 27:
         2.16586    0.02044   -0.08240
         0.09287    2.62144    0.06839
        -0.00091   -0.22163    2.81442
    site 28:
         2.75938    0.23350   -0.07246
         0.16012    1.77714   -0.51405
         0.03651   -0.63020    3.22903
    site 29:
         4.57157    0.30812   -0.39035
         0.52528    3.71674    0.51327
        -0.20162    0.55076    3.72328
    site 30:
         5.64183    0.33256   -0.18952
         0.05856    3.99752   -0.26657
        -0.03904   -0.53940    2.90761
    site 31:
         3.91357   -0.15368    0.17706
        -0.20232    4.09542   -0.86576
         0.26775   -0.69963    2.99730
    site 32:
         3.05621   -0.03422    0.01021
         0.04166    3.60067   -0.08919
         0.07402   -0.21511    5.45755
    site 33:
         2.93383   -0.55345    0.44413
        -0.90217    5.30527    0.11049
         0.15292    0.33522    3.67085
    site 34:
         4.30541    0.38972   -0.14364
         1.12093    4.17519   -0.32874
        -0.03560   -0.31889    4.29472
    site 35:
         4.71158   -0.05368   -0.07343
        -0.40885    3.17653   -0.87549
        -0.22102   -0.64868    3.50032
  Z* charge neutrality: 9.536e-5 e pre-enforcement
```

The principal values of the electronic permittivity ε∞ are 3.736, 4.025 and 4.140, with a mean of 3.967. Their square roots, 1.933, 2.006 and 2.035, are the refractive indices well below the gap and above the vibrations.

The log of the vibrations tells of the spins.

With spin, this code has no perturbation theory for an electric field in r²SCAN, so that is in the hybrid HSE06, without a U, on the same structure and in the same spin order.

#### Born charges

A Born charge Z*(αβ) is the dipole along α that appears for each Å that the atom moves along β, which is also the force along β in a field along α. The charges have to sum to zero over the cell. Our DFT code's raw ones missed that by 9.5e-05 e, which it took off itself. The printed tensors come to the following in e, for one atom of each site:

| Site | Atoms | Mean | Principal values of the symmetric part |
| --- | --- | --- | --- |
| O1 | 1 | -2.193 | -2.69 -2.45 -1.44 |
| O2 | 1 | -2.135 | -2.51 -2.23 -1.67 |
| O3 | 1 | -2.242 | -3.24 -2.08 -1.41 |
| O4 | 1 | -2.217 | -3.23 -1.99 -1.44 |
| O5 | 1 | -2.066 | -2.71 -1.99 -1.50 |
| O6 | 1 | -2.122 | -2.98 -2.04 -1.34 |
| O7 | 1 | -2.287 | -3.33 -2.12 -1.42 |
| O8 | 1 | -0.094 | -0.24 -0.06 0.02 |
| O9 | 1 | -2.109 | -3.00 -1.99 -1.34 |
| O10 | 1 | -0.205 | -0.33 -0.23 -0.06 |
| O11 | 1 | -2.196 | -3.06 -2.13 -1.40 |
| O12 | 1 | 0.016 | -0.09 0.00 0.14 |
| O13 | 1 | -2.415 | -3.80 -2.65 -0.79 |
| O14 | 1 | -2.233 | -3.07 -2.17 -1.46 |
| O15 | 1 | -2.148 | -3.03 -1.88 -1.54 |
| O16 | 1 | -2.266 | -3.17 -2.02 -1.61 |
| O17 | 1 | -2.363 | -3.55 -2.23 -1.32 |
| O18 | 1 | 0.145 | 0.09 0.10 0.24 |
| F1 | 1 | -1.595 | -2.89 -1.25 -0.65 |
| F2 | 1 | -1.533 | -2.38 -1.19 -1.03 |
| F3 | 1 | -1.489 | -2.32 -1.18 -0.97 |
| F4 | 1 | -1.511 | -2.30 -1.60 -0.64 |
| F5 | 1 | -1.526 | -2.23 -1.52 -0.83 |
| F6 | 1 | -1.479 | -2.30 -1.38 -0.76 |
| Cd1 | 1 | 2.342 | 1.78 2.13 3.12 |
| Cd2 | 1 | 2.430 | 1.76 2.52 3.01 |
| Cd3 | 1 | 2.451 | 1.84 2.67 2.84 |
| Cd4 | 1 | 2.534 | 2.16 2.60 2.85 |
| Cd5 | 1 | 2.589 | 1.55 2.78 3.44 |
| Pb1 | 1 | 4.004 | 3.02 4.24 4.75 |
| Bi1 | 1 | 4.182 | 2.77 4.10 5.67 |
| Bi2 | 1 | 3.669 | 2.58 3.82 4.60 |
| Bi3 | 1 | 4.038 | 3.06 3.59 5.47 |
| Bi4 | 1 | 3.970 | 2.61 3.78 5.52 |
| Bi5 | 1 | 4.258 | 3.44 4.23 5.10 |
| Bi6 | 1 | 3.796 | 2.53 4.12 4.75 |

The mean Born charges are -1.73 on O (nominally -2), -1.52 on F (nominally -1), +2.47 on Cd (nominally +2), +4.00 on Pb (nominally +2) and +3.99 on Bi (nominally +5). A Born charge differs from the ion's own charge because electrons shift along the bonds as their lengths change. The nominal charges are only those assumed for the formula, and needn't be the ions' own.

#### The lattice's part

In a slow field the ions move too, along the modes that were calculated for the vibrations at Γ. A mode with the mass-weighted eigenvector e has the dipole p(α) = Σ Z*(αβ) e(β)/√m, summed over the atoms, and adds 4π(e²/4πε₀) p(α) p(β)/(V ω²) to the permittivity, where e²/4πε₀ = 14.400 eV Å.

For the mode that adds most, at 235 cm⁻¹ (A), |p|² is 1.16242 e²/amu, ω² is 0.20385 eV/Å²/amu and V is 540.08 Å³. So it adds 4π × 14.400 × 1.16242/(540.08 × 0.20385) = 1.911 to the trace, or 0.637 to the mean. All the real modes that carry a dipole follow.

| cm⁻¹ | Symmetry | Dipole p (e/√amu) | Δε xx | yy | zz | yz | xz | xy | Mean |
| --- | --- | --- | --- | --- | --- | --- | --- | --- | --- |
| 40.3 | A | -0.0090 0.1168 0.0079 | 0.005 | 0.765 | 0.004 | 0.052 | -0.004 | -0.059 | 0.258 |
| 41.3 | A | 0.0634 -0.0213 0.1500 | 0.214 | 0.024 | 1.200 | -0.170 | 0.507 | -0.072 | 0.479 |
| 44.5 | A | -0.0679 0.1392 -0.1045 | 0.212 | 0.892 | 0.503 | -0.670 | 0.327 | -0.435 | 0.536 |
| 47.2 | A | 0.0106 -0.0368 0.0330 | 0.005 | 0.055 | 0.045 | -0.050 | 0.014 | -0.016 | 0.035 |
| 51.5 | A | 0.1859 0.0226 0.0109 | 1.186 | 0.018 | 0.004 | 0.008 | 0.069 | 0.144 | 0.402 |
| 55.6 | A | -0.0968 0.0246 -0.1340 | 0.276 | 0.018 | 0.529 | -0.097 | 0.382 | -0.070 | 0.274 |
| 62.0 | A | -0.0148 0.1119 -0.0613 | 0.005 | 0.297 | 0.089 | -0.163 | 0.022 | -0.039 | 0.130 |
| 64.1 | A | 0.1221 -0.1301 -0.0119 | 0.331 | 0.376 | 0.003 | 0.035 | -0.032 | -0.353 | 0.237 |
| 68.0 | A | 0.0875 -0.0852 0.1228 | 0.151 | 0.143 | 0.298 | -0.206 | 0.212 | -0.147 | 0.197 |
| 70.6 | A | 0.0127 -0.0117 -0.0474 | 0.003 | 0.003 | 0.041 | 0.010 | -0.011 | -0.003 | 0.016 |
| 73.1 | A | 0.0261 0.0816 -0.0195 | 0.012 | 0.113 | 0.007 | -0.027 | -0.009 | 0.036 | 0.044 |
| 79.1 | A | -0.0819 -0.1446 0.1421 | 0.098 | 0.304 | 0.294 | -0.299 | -0.169 | 0.172 | 0.232 |
| 79.8 | A | 0.0084 -0.0546 0.1194 | 0.001 | 0.043 | 0.204 | -0.093 | 0.014 | -0.007 | 0.083 |
| 82.1 | A | -0.0275 0.0004 -0.0421 | 0.010 | 0.000 | 0.024 | 0.000 | 0.016 | 0.000 | 0.011 |
| 82.8 | A | -0.0298 0.0010 -0.1234 | 0.012 | 0.000 | 0.202 | -0.002 | 0.049 | 0.000 | 0.071 |
| 86.2 | A | -0.0014 0.0459 -0.0832 | 0.000 | 0.026 | 0.085 | -0.047 | 0.001 | -0.001 | 0.037 |
| 87.2 | A | 0.1472 -0.1646 0.0078 | 0.260 | 0.325 | 0.001 | -0.015 | 0.014 | -0.290 | 0.195 |
| 90.1 | A | 0.0542 -0.0923 0.0178 | 0.033 | 0.096 | 0.004 | -0.018 | 0.011 | -0.056 | 0.044 |
| 91.9 | A | -0.2932 0.1199 -0.2396 | 0.927 | 0.155 | 0.619 | -0.310 | 0.758 | -0.379 | 0.567 |
| 96.3 | A | -0.1271 0.1015 -0.1182 | 0.159 | 0.101 | 0.137 | -0.118 | 0.148 | -0.127 | 0.132 |
| 98.7 | A | -0.0023 0.0833 -0.3245 | 0.000 | 0.065 | 0.985 | -0.253 | 0.007 | -0.002 | 0.350 |
| 102.9 | A | -0.0782 -0.1958 0.0185 | 0.053 | 0.330 | 0.003 | -0.031 | -0.012 | 0.132 | 0.129 |
| 104.6 | A | 0.2919 -0.0103 0.0486 | 0.709 | 0.001 | 0.020 | -0.004 | 0.118 | -0.025 | 0.243 |
| 106.3 | A | -0.0137 0.1071 -0.0748 | 0.002 | 0.092 | 0.045 | -0.065 | 0.008 | -0.012 | 0.046 |
| 107.2 | A | 0.2171 -0.0617 0.1181 | 0.373 | 0.030 | 0.111 | -0.058 | 0.203 | -0.106 | 0.171 |
| 114.1 | A | 0.0809 -0.0044 0.1665 | 0.046 | 0.000 | 0.194 | -0.005 | 0.094 | -0.002 | 0.080 |
| 115.7 | A | -0.0590 -0.1025 0.2150 | 0.024 | 0.072 | 0.315 | -0.150 | -0.086 | 0.041 | 0.137 |
| 116.2 | A | -0.0079 -0.0855 0.0675 | 0.000 | 0.049 | 0.031 | -0.039 | -0.004 | 0.005 | 0.027 |
| 117.8 | A | -0.0593 0.1155 -0.2760 | 0.023 | 0.088 | 0.500 | -0.209 | 0.107 | -0.045 | 0.204 |
| 119.7 | A | 0.0375 0.0037 -0.0589 | 0.009 | 0.000 | 0.022 | -0.001 | -0.014 | 0.001 | 0.010 |
| 125.4 | A | 0.1371 -0.1806 -0.1646 | 0.109 | 0.189 | 0.157 | 0.172 | -0.131 | -0.144 | 0.152 |
| 126.4 | A | -0.0063 -0.0786 0.2946 | 0.000 | 0.035 | 0.495 | -0.132 | -0.011 | 0.003 | 0.177 |
| 130.5 | A | 0.0675 -0.0287 -0.0476 | 0.024 | 0.004 | 0.012 | 0.007 | -0.017 | -0.010 | 0.014 |
| 132.1 | A | 0.0735 0.0286 0.5637 | 0.028 | 0.004 | 1.658 | 0.084 | 0.216 | 0.011 | 0.563 |
| 133.5 | A | 0.0765 0.1621 0.1170 | 0.030 | 0.134 | 0.070 | 0.097 | 0.046 | 0.063 | 0.078 |
| 140.2 | A | -0.0028 -0.0692 -0.1963 | 0.000 | 0.022 | 0.179 | 0.063 | 0.003 | 0.001 | 0.067 |
| 142.9 | A | 0.0244 -0.1045 0.1809 | 0.003 | 0.049 | 0.146 | -0.084 | 0.020 | -0.011 | 0.066 |
| 147.4 | A | -0.3559 -0.1058 0.4832 | 0.531 | 0.047 | 0.979 | -0.214 | -0.721 | 0.158 | 0.519 |
| 148.1 | A | 0.0595 -0.1572 0.1623 | 0.015 | 0.103 | 0.109 | -0.106 | 0.040 | -0.039 | 0.076 |
| 150.5 | A | -0.0676 0.0833 -0.2202 | 0.018 | 0.028 | 0.195 | -0.074 | 0.060 | -0.023 | 0.080 |
| 157.1 | A | 0.1017 0.0444 -0.1507 | 0.038 | 0.007 | 0.084 | -0.025 | -0.057 | 0.017 | 0.043 |
| 157.8 | A | 0.1547 -0.1964 -0.1182 | 0.088 | 0.141 | 0.051 | 0.085 | -0.067 | -0.111 | 0.093 |
| 162.2 | A | 0.1048 -0.0187 -0.2284 | 0.038 | 0.001 | 0.181 | 0.015 | -0.083 | -0.007 | 0.073 |
| 164.5 | A | -0.1566 0.2203 0.0568 | 0.083 | 0.163 | 0.011 | 0.042 | -0.030 | -0.116 | 0.086 |
| 168.9 | A | 0.1317 0.0138 0.2272 | 0.055 | 0.001 | 0.165 | 0.010 | 0.096 | 0.006 | 0.074 |
| 170.7 | A | -0.0695 0.0223 0.0074 | 0.015 | 0.002 | 0.000 | 0.001 | -0.002 | -0.005 | 0.006 |
| 179.0 | A | 0.1436 -0.0617 -0.1832 | 0.059 | 0.011 | 0.095 | 0.032 | -0.075 | -0.025 | 0.055 |
| 182.8 | A | 0.0353 0.1793 -0.2849 | 0.003 | 0.088 | 0.221 | -0.139 | -0.027 | 0.017 | 0.104 |
| 186.2 | A | 0.0993 -0.1162 0.1760 | 0.026 | 0.035 | 0.081 | -0.054 | 0.046 | -0.030 | 0.048 |
| 190.1 | A | 0.0837 0.2511 0.1432 | 0.018 | 0.159 | 0.052 | 0.091 | 0.030 | 0.053 | 0.076 |
| 196.6 | A | -0.0693 -0.1364 0.0003 | 0.011 | 0.044 | 0.000 | 0.000 | 0.000 | 0.022 | 0.018 |
| 203.1 | A | 0.4413 0.2226 -0.0011 | 0.430 | 0.110 | 0.000 | -0.001 | -0.001 | 0.217 | 0.180 |
| 207.6 | A | 0.2945 -0.5613 0.0208 | 0.183 | 0.666 | 0.001 | -0.025 | 0.013 | -0.349 | 0.283 |
| 210.9 | A | 0.5160 0.1341 0.0706 | 0.546 | 0.037 | 0.010 | 0.019 | 0.075 | 0.142 | 0.198 |
| 219.7 | A | 0.2344 -0.1590 0.0607 | 0.104 | 0.048 | 0.007 | -0.018 | 0.027 | -0.070 | 0.053 |
| 224.6 | A | -0.0274 -0.0371 -0.2780 | 0.001 | 0.002 | 0.140 | 0.019 | 0.014 | 0.002 | 0.048 |
| 226.3 | A | 0.0400 -0.2198 -0.0111 | 0.003 | 0.086 | 0.000 | 0.004 | -0.001 | -0.016 | 0.030 |
| 235.4 | A | -0.1363 0.7098 -0.8000 | 0.031 | 0.828 | 1.052 | -0.933 | 0.179 | -0.159 | 0.637 |
| 243.2 | A | 0.1345 0.0377 0.2694 | 0.028 | 0.002 | 0.112 | 0.016 | 0.056 | 0.008 | 0.047 |
| 248.9 | A | -0.2586 0.2417 0.7801 | 0.098 | 0.086 | 0.895 | 0.277 | -0.297 | -0.092 | 0.360 |
| 254.2 | A | 0.2658 0.4694 0.1328 | 0.100 | 0.311 | 0.025 | 0.088 | 0.050 | 0.176 | 0.145 |
| 260.4 | A | -0.0847 0.0124 -0.2701 | 0.010 | 0.000 | 0.098 | -0.004 | 0.031 | -0.001 | 0.036 |
| 264.7 | A | -0.2702 -0.2724 0.1524 | 0.095 | 0.096 | 0.030 | -0.054 | -0.054 | 0.096 | 0.074 |
| 272.4 | A | -0.0496 0.3891 0.0529 | 0.003 | 0.186 | 0.003 | 0.025 | -0.003 | -0.024 | 0.064 |
| 277.4 | A | -0.0163 -0.4573 0.0830 | 0.000 | 0.248 | 0.008 | -0.045 | -0.002 | 0.009 | 0.085 |
| 285.2 | A | 0.7869 -0.3282 0.2392 | 0.694 | 0.121 | 0.064 | -0.088 | 0.211 | -0.289 | 0.293 |
| 295.5 | A | -0.0484 0.0455 -0.2253 | 0.002 | 0.002 | 0.053 | -0.011 | 0.011 | -0.002 | 0.019 |
| 304.1 | A | -0.8514 -0.7200 -0.0223 | 0.714 | 0.511 | 0.000 | 0.016 | 0.019 | 0.604 | 0.409 |
| 315.0 | A | 0.6427 0.2324 0.1584 | 0.379 | 0.050 | 0.023 | 0.034 | 0.094 | 0.137 | 0.151 |
| 318.6 | A | 0.1711 0.2353 -0.0453 | 0.026 | 0.050 | 0.002 | -0.010 | -0.007 | 0.036 | 0.026 |
| 330.4 | A | -0.0270 -0.3594 -0.8045 | 0.001 | 0.108 | 0.540 | 0.241 | 0.018 | 0.008 | 0.216 |
| 336.0 | A | -0.3632 -0.3380 0.0095 | 0.106 | 0.092 | 0.000 | -0.003 | -0.003 | 0.099 | 0.066 |
| 341.1 | A | -0.2259 0.1434 -0.4077 | 0.040 | 0.016 | 0.130 | -0.046 | 0.072 | -0.025 | 0.062 |
| 342.9 | A | -0.9118 -0.3441 0.1730 | 0.644 | 0.092 | 0.023 | -0.046 | -0.122 | 0.243 | 0.253 |
| 351.3 | A | -0.6143 -0.1525 -0.2439 | 0.279 | 0.017 | 0.044 | 0.027 | 0.111 | 0.069 | 0.113 |
| 356.1 | A | 0.0044 -0.1301 0.2096 | 0.000 | 0.012 | 0.032 | -0.020 | 0.001 | 0.000 | 0.015 |
| 359.8 | A | -0.3134 0.4072 -0.1773 | 0.069 | 0.117 | 0.022 | -0.051 | 0.039 | -0.090 | 0.069 |
| 365.7 | A | -0.2490 0.5493 -0.1542 | 0.042 | 0.206 | 0.016 | -0.058 | 0.026 | -0.093 | 0.088 |
| 370.0 | A | -0.8524 0.4092 0.3041 | 0.484 | 0.111 | 0.062 | 0.083 | -0.173 | -0.232 | 0.219 |
| 386.0 | A | -0.5991 0.3868 -0.1612 | 0.220 | 0.091 | 0.016 | -0.038 | 0.059 | -0.142 | 0.109 |
| 392.0 | A | -0.3793 0.4546 -0.3400 | 0.085 | 0.123 | 0.069 | -0.092 | 0.076 | -0.102 | 0.092 |
| 406.8 | A | -0.0360 -0.2922 -0.1138 | 0.001 | 0.047 | 0.007 | 0.018 | 0.002 | 0.006 | 0.018 |
| 407.7 | A | 0.1234 -0.3871 -0.3578 | 0.008 | 0.082 | 0.070 | 0.076 | -0.024 | -0.026 | 0.054 |
| 417.2 | A | 0.0270 0.4820 0.1449 | 0.000 | 0.122 | 0.011 | 0.037 | 0.002 | 0.007 | 0.044 |
| 420.1 | A | 0.0862 0.1075 -0.0013 | 0.004 | 0.006 | 0.000 | 0.000 | 0.000 | 0.005 | 0.003 |
| 437.1 | A | 0.2628 -0.2050 0.3632 | 0.033 | 0.020 | 0.063 | -0.036 | 0.046 | -0.026 | 0.039 |
| 444.7 | A | -0.0980 -0.0650 0.3774 | 0.004 | 0.002 | 0.066 | -0.011 | -0.017 | 0.003 | 0.024 |
| 448.5 | A | 0.5379 0.4973 -0.5326 | 0.131 | 0.112 | 0.128 | -0.120 | -0.130 | 0.121 | 0.124 |
| 464.9 | A | 0.0165 -0.5658 -0.0778 | 0.000 | 0.135 | 0.003 | 0.019 | -0.001 | -0.004 | 0.046 |
| 467.2 | A | -0.0277 0.6088 -0.0616 | 0.000 | 0.155 | 0.002 | -0.016 | 0.001 | -0.007 | 0.052 |
| 485.9 | A | 0.1262 -0.1987 -0.2274 | 0.006 | 0.015 | 0.020 | 0.017 | -0.011 | -0.010 | 0.014 |
| 493.9 | A | -0.1053 0.0927 0.3542 | 0.004 | 0.003 | 0.047 | 0.012 | -0.014 | -0.004 | 0.018 |
| 500.7 | A | -0.0483 0.2979 -0.0313 | 0.001 | 0.032 | 0.000 | -0.003 | 0.001 | -0.005 | 0.011 |
| 506.2 | A | -0.1762 0.2679 0.0668 | 0.011 | 0.026 | 0.002 | 0.006 | -0.004 | -0.017 | 0.013 |
| 512.8 | A | -0.5350 -0.1181 0.2073 | 0.099 | 0.005 | 0.015 | -0.008 | -0.038 | 0.022 | 0.040 |
| 524.8 | A | -0.3172 -0.0328 0.0897 | 0.033 | 0.000 | 0.003 | -0.001 | -0.009 | 0.003 | 0.012 |
| 534.1 | A | -0.0365 0.2759 0.2506 | 0.000 | 0.024 | 0.020 | 0.022 | -0.003 | -0.003 | 0.015 |
| 546.5 | A | -0.1991 0.2308 0.2641 | 0.012 | 0.016 | 0.021 | 0.019 | -0.016 | -0.014 | 0.017 |
| 550.2 | A | 0.0049 0.2340 0.0216 | 0.000 | 0.016 | 0.000 | 0.002 | 0.000 | 0.000 | 0.006 |
| 558.8 | A | -0.2398 -0.1642 -0.3649 | 0.017 | 0.008 | 0.039 | 0.017 | 0.026 | 0.011 | 0.021 |
| 575.1 | A | -0.1919 0.0978 -0.1827 | 0.010 | 0.003 | 0.009 | -0.005 | 0.010 | -0.005 | 0.007 |
| 578.3 | A | 0.1772 0.0257 -0.4932 | 0.009 | 0.000 | 0.066 | -0.003 | -0.024 | 0.001 | 0.025 |
| 595.3 | A | -0.1576 0.1917 0.1144 | 0.006 | 0.009 | 0.003 | 0.006 | -0.005 | -0.008 | 0.006 |
| 1569.4 | A | -0.0164 0.0093 0.0799 | 0.000 | 0.000 | 0.000 | 0.000 | 0.000 | 0.000 | 0.000 |
| 1579.2 | A | -0.0148 0.0570 -0.0586 | 0.000 | 0.000 | 0.000 | 0.000 | 0.000 | 0.000 | 0.000 |

With ε∞, the static permittivity is:

```
16.266  -1.673   2.331
-1.673  14.989  -3.881
 2.331  -3.881  19.325
```

Its principal values are 12.69, 15.05 and 22.84, with a mean of 16.86, of which the lattice gives 76%. It is the value at fixed cell shape, harmonic and at 0 K.

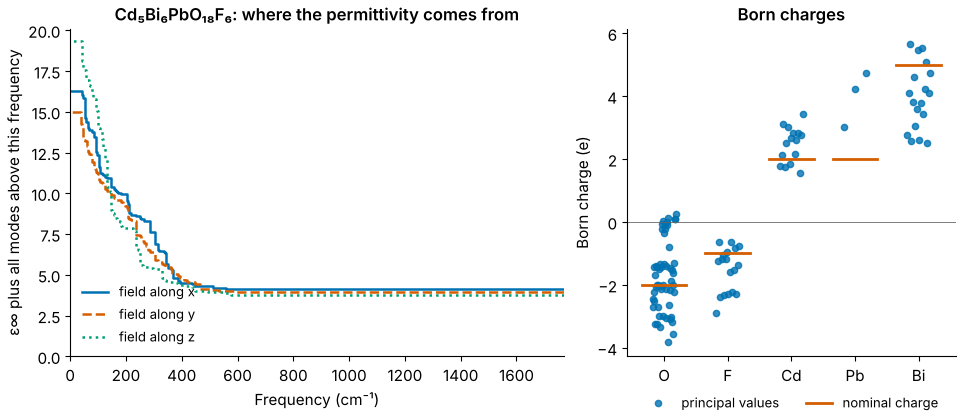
Left: the diagonal entries of the permittivity of ordering F1-6 (P1), as ε∞ plus what each real polar mode adds, summed from the highest mode down, so that they reach the static values at zero frequency. Right: the three principal values of the Born charge of each site, by element.

#### Longitudinal modes

A long longitudinal wave of polarisation carries its own field, which stiffens it. For a wave along the unit vector q, the dynamical matrix gains 4π(e²/4πε₀) (q·p)(q·p)′/(V q·ε∞·q) between any two polar modes. The table has the polar modes' frequencies in cm⁻¹, in order, without that field and for waves along each axis. A row needn't be one mode throughout, since the field mixes them.

| No field | q along x | q along y | q along z |
| --- | --- | --- | --- |
| 40.3 | 40.3 | 41.0 | 40.3 |
| 41.3 | 41.6 | 41.4 | 42.3 |
| 44.5 | 44.7 | 45.9 | 45.2 |
| 47.2 | 47.2 | 47.4 | 47.3 |
| 51.5 | 53.1 | 51.6 | 51.5 |
| 55.6 | 56.3 | 55.7 | 56.4 |
| 62.0 | 62.0 | 62.4 | 62.1 |
| 64.1 | 64.7 | 65.0 | 64.1 |
| 68.0 | 68.4 | 68.4 | 68.4 |
| 70.6 | 70.6 | 70.6 | 70.6 |
| 73.1 | 73.2 | 73.4 | 73.1 |
| 79.1 | 79.3 | 79.6 | 79.4 |
| 79.8 | 79.8 | 80.2 | 80.3 |
| 82.1 | 82.1 | 82.1 | 82.1 |
| 82.8 | 82.8 | 82.8 | 83.2 |
| 86.2 | 86.2 | 86.2 | 86.4 |
| 87.2 | 87.7 | 88.1 | 87.2 |
| 90.1 | 90.2 | 90.4 | 90.1 |
| 91.9 | 94.2 | 92.6 | 92.9 |
| 96.3 | 97.0 | 96.7 | 96.5 |
| 98.7 | 98.7 | 99.0 | 101.2 |
| 102.9 | 103.0 | 104.2 | 102.9 |
| 104.6 | 106.1 | 104.6 | 104.7 |
| 106.3 | 106.3 | 106.8 | 106.4 |
| 107.2 | 110.9 | 107.6 | 107.6 |
| 114.1 | 114.5 | 114.1 | 114.3 |
| 115.7 | 115.9 | 115.9 | 116.1 |
| 116.2 | 116.2 | 116.5 | 116.4 |
| 117.8 | 118.0 | 118.4 | 119.2 |
| 119.7 | 119.7 | 119.7 | 119.9 |
| 125.4 | 126.0 | 126.1 | 125.5 |
| 126.4 | 126.4 | 127.0 | 127.5 |
| 130.5 | 130.6 | 130.5 | 130.5 |
| 132.1 | 132.3 | 132.2 | 133.5 |
| 133.5 | 133.7 | 134.4 | 137.8 |
| 140.2 | 140.2 | 140.3 | 141.1 |
| 142.9 | 142.9 | 143.2 | 143.5 |
| 147.4 | 148.0 | 147.5 | 148.0 |
| 148.1 | 150.0 | 148.8 | 150.0 |
| 150.5 | 151.1 | 150.7 | 155.8 |
| 157.1 | 157.2 | 157.1 | 157.6 |
| 157.8 | 158.6 | 158.7 | 160.0 |
| 162.2 | 162.4 | 162.2 | 164.3 |
| 164.5 | 165.2 | 165.8 | 166.0 |
| 168.9 | 169.3 | 168.9 | 170.7 |
| 170.7 | 170.8 | 170.7 | 172.8 |
| 179.0 | 179.4 | 179.0 | 179.9 |
| 182.8 | 182.9 | 183.3 | 185.0 |
| 186.2 | 186.4 | 186.4 | 188.6 |
| 190.1 | 190.3 | 191.2 | 192.7 |
| 196.6 | 196.6 | 196.9 | 196.6 |
| 203.1 | 204.7 | 203.5 | 203.1 |
| 207.6 | 208.3 | 210.5 | 207.6 |
| 210.9 | 216.7 | 213.4 | 211.0 |
| 219.7 | 222.6 | 220.1 | 219.7 |
| 224.6 | 224.6 | 224.6 | 225.3 |
| 226.3 | 226.4 | 226.9 | 226.3 |
| 235.4 | 235.8 | 242.8 | 240.8 |
| 243.2 | 243.5 | 243.5 | 244.2 |
| 248.9 | 249.8 | 249.8 | 254.0 |
| 254.2 | 255.3 | 258.9 | 259.3 |
| 260.4 | 260.5 | 260.4 | 264.3 |
| 264.7 | 265.6 | 266.2 | 272.3 |
| 272.4 | 272.4 | 274.1 | 276.8 |
| 277.4 | 277.4 | 281.7 | 280.4 |
| 285.2 | 290.5 | 289.0 | 290.0 |
| 295.5 | 295.6 | 295.6 | 299.2 |
| 304.1 | 309.7 | 312.5 | 304.1 |
| 315.0 | 318.3 | 316.8 | 315.5 |
| 318.6 | 323.4 | 321.8 | 318.6 |
| 330.4 | 330.4 | 332.5 | 336.0 |
| 336.0 | 336.7 | 338.5 | 338.2 |
| 341.1 | 341.2 | 341.3 | 342.7 |
| 342.9 | 348.4 | 346.7 | 349.4 |
| 351.3 | 356.1 | 351.8 | 354.7 |
| 356.1 | 357.8 | 356.3 | 358.7 |
| 359.8 | 362.3 | 361.5 | 363.8 |
| 365.7 | 366.2 | 368.5 | 367.1 |
| 370.0 | 381.9 | 378.4 | 379.5 |
| 386.0 | 390.9 | 388.4 | 387.0 |
| 392.0 | 406.8 | 399.0 | 398.2 |
| 406.8 | 407.4 | 407.1 | 406.9 |
| 407.7 | 417.2 | 412.3 | 414.3 |
| 417.2 | 419.8 | 420.0 | 419.4 |
| 420.1 | 430.7 | 429.3 | 420.1 |
| 437.1 | 440.5 | 438.4 | 439.2 |
| 444.7 | 444.8 | 444.7 | 446.0 |
| 448.5 | 464.8 | 453.6 | 464.3 |
| 464.9 | 467.1 | 465.9 | 466.8 |
| 467.2 | 478.7 | 484.5 | 471.7 |
| 485.9 | 487.7 | 493.0 | 487.9 |
| 493.9 | 494.6 | 495.8 | 500.5 |
| 500.7 | 500.7 | 504.2 | 502.4 |
| 506.2 | 506.8 | 512.1 | 506.6 |
| 512.8 | 521.3 | 523.0 | 515.8 |
| 524.8 | 533.9 | 525.1 | 525.2 |
| 534.1 | 539.3 | 539.5 | 536.4 |
| 546.5 | 550.2 | 548.3 | 548.8 |
| 550.2 | 550.7 | 556.1 | 550.2 |
| 558.8 | 564.3 | 566.1 | 563.4 |
| 575.1 | 576.6 | 576.3 | 575.5 |
| 578.3 | 583.0 | 578.4 | 592.2 |
| 595.3 | 597.5 | 597.9 | 598.6 |
| 1569.4 | 1569.4 | 1569.4 | 1569.5 |
| 1579.2 | 1579.2 | 1579.2 | 1579.2 |

The Lyddane–Sachs–Teller relation checks the bookkeeping: the product of the squared frequencies with the field, over that without it, has to equal ε(0)/ε∞ along q. Along x the product is 3.940, and 16.266/4.128 = 3.940. Along y the product is 3.768, and 14.989/3.978 = 3.768. Along z the product is 5.093, and 19.325/3.795 = 5.093.

Over all directions the highest polar vibration reaches 1579 cm⁻¹, against 1579 without the field.

#### Error bars

The response was calculated again on the same structure on a mesh of 3×2×2, to see how much rests on the k-points. That run printed:

```
  ε∞ (high-frequency dielectric tensor):
        4.106921     0.007818    -0.051656
        0.007818     3.943410    -0.110087
       -0.051656    -0.110087     3.791911
  Born effective charges Z* (e; rows j = field, columns β = displacement):
    site 0:
        -2.58708   -0.06682    0.27233
        -0.02638   -2.43951    0.24814
         0.23548    0.24671   -1.54753
    site 1:
        -2.33438   -0.15620   -0.07597
        -0.19056   -1.90032    0.46240
         0.18198    0.17788   -2.16856
    site 2:
        -2.78970   -0.09681    0.81341
        -0.14560   -2.02671    0.36347
         0.57915    0.36332   -1.90849
    site 3:
        -1.96983    0.15201   -0.11863
         0.01008   -3.20070   -0.14427
        -0.05342   -0.37221   -1.49392
    site 4:
        -1.86127   -0.50510    0.11776
        -0.36500   -2.02294    0.14027
         0.35392    0.39345   -2.31244
    site 5:
        -2.66347    0.65181    0.21945
         0.41111   -1.56746   -0.25245
         0.26390   -0.14368   -2.13639
    site 6:
        -2.67595   -0.63487    0.11758
        -0.90629   -2.06691    0.66814
         0.21379    0.22527   -2.12413
    site 7:
        -0.13175   -0.04389    0.00525
        -0.00242    0.01423   -0.05467
         0.16313    0.05567   -0.16155
    site 8:
        -2.16772    0.50672    0.55087
         0.27983   -1.53810    0.00229
         0.42766   -0.22144   -2.61983
    site 9:
        -0.32112    0.07872   -0.03078
         0.00383   -0.15957    0.06141
         0.03282    0.11523   -0.13546
    site 10:
        -2.75778    0.60412    0.13850
         0.54028   -1.79084    0.17572
        -0.23110    0.47808   -2.03877
    site 11:
        -0.04402    0.08882   -0.00068
        -0.02126    0.00325    0.05514
        -0.16152   -0.10841    0.08637
    site 12:
        -2.51839    0.32866    0.94856
         0.80871   -3.48666   -0.25923
         0.75484    0.26740   -1.24696
    site 13:
        -2.83975   -0.53946   -0.55253
        -0.20085   -2.01860    0.15092
        -0.30970    0.29266   -1.84032
    site 14:
        -2.04874   -0.37052   -0.59607
        -0.19082   -2.09224   -0.30735
        -0.65900   -0.37381   -2.30287
    site 15:
        -2.12115   -0.02769   -0.43018
         0.05564   -1.60763    0.14634
        -0.23229    0.05245   -3.06058
    site 16:
        -2.67003    0.41350   -0.57995
         0.64030   -2.85033    0.54246
        -0.40673    0.48393   -1.57337
    site 17:
         0.09102   -0.03819    0.03495
         0.03718    0.16445   -0.04844
        -0.02612   -0.09597    0.17847
    site 18:
        -1.57281    0.46810   -0.49296
         0.35300   -0.86766    0.35036
        -0.75216    0.64714   -2.34428
    site 19:
        -1.05320   -0.07395    0.12133
        -0.01650   -1.18368   -0.03714
         0.09495    0.19998   -2.36179
    site 20:
        -1.53445   -0.48903   -0.15256
        -0.58388   -1.63976   -0.31570
        -0.26907   -0.48918   -1.29457
    site 21:
        -0.67022   -0.18998    0.12207
        -0.16294   -2.25849    0.17873
         0.09910    0.02661   -1.60508
    site 22:
        -1.53067   -0.20808   -0.36686
        -0.36605   -1.99507   -0.16959
        -0.43602   -0.17016   -1.05363
    site 23:
        -1.26143   -0.27622   -0.09272
        -0.18792   -0.93048    0.13971
        -0.22249    0.33793   -2.24331
    site 24:
         3.08319    0.23305    0.20589
         0.02211    1.79206   -0.02919
         0.08840    0.01096    2.15105
    site 25:
         2.99461   -0.09346    0.11714
        -0.05949    2.49185    0.16192
         0.11419    0.14375    1.80351
    site 26:
         1.88888   -0.19866    0.02841
        -0.20094    2.70524    0.02083
         0.12369   -0.15472    2.75717
    site 27:
         2.16588    0.02077   -0.08201
         0.09332    2.62093    0.06743
        -0.00103   -0.22163    2.81427
    site 28:
         2.75912    0.23321   -0.07230
         0.15963    1.77735   -0.51325
         0.03662   -0.63011    3.22851
    site 29:
         4.57196    0.30718   -0.38739
         0.52106    3.71610    0.51057
        -0.20153    0.55105    3.72403
    site 30:
         5.64449    0.33028   -0.19194
         0.06292    3.99940   -0.26833
        -0.03969   -0.53960    2.90890
    site 31:
         3.91433   -0.15326    0.17482
        -0.20405    4.09651   -0.86779
         0.26796   -0.70004    2.99794
    site 32:
         3.05696   -0.03461    0.01138
         0.03995    3.60219   -0.08909
         0.07416   -0.21570    5.45576
    site 33:
         2.93425   -0.55120    0.44297
        -0.90918    5.30893    0.11202
         0.15319    0.33474    3.67137
    site 34:
         4.30630    0.38744   -0.14533
         1.10902    4.17339   -0.32676
        -0.03578   -0.31863    4.29595
    site 35:
         4.71391   -0.05639   -0.07380
        -0.40783    3.17780   -0.87501
        -0.22129   -0.64887    3.50051
  Z* charge neutrality: 1.049e-4 e pre-enforcement
```

Its mean ε∞ is 3.9474, and its Born charges differ from the first run's by at most 0.016 e. Our DFT code warns that this run's mesh is coarse for a field.

The mean of ε∞ is 3.97 ± 0.02. Worked out again, it changes by 0.020 with the field's response from the other k-mesh.

The mean static permittivity is 16.86 ± 0.09. Worked out again, it changes by 0.079 with every frequency raised by 0.06%, as the tests moved the first frozen mode, with its noise added in quadrature; by 0.017 with the field's response from the other k-mesh. In quadrature those give 0.080.

The error bars are numerical, and rounded up. They leave out the functional's own error, which is usually the larger, and all effects of temperature.

Weighted over these orderings, which stand for 100% of the polymorph, the mean of ε∞ is 3.91 ± 0.02, with a spread among them of 0.05, and that of the static permittivity is 16.4 ± 0.2, with a spread among them of 0.4.


```
Our DFT code, HSE06 with spin, ε∞ and the Born charges: 36 atoms (P1 at rest), 3×2×2 k-points, 500 eV, 3.5 min on one NVIDIA H100 GPU
Our DFT code, HSE06 with spin, ε∞ and the Born charges on the finer mesh: 36 atoms (P1 at rest), 4×3×2 k-points, 500 eV, 6.2 min on one NVIDIA H100 GPU
Our DFT code, HSE06 with spin, ε∞ and the Born charges: 36 atoms (P1 at rest), 3×2×2 k-points, 500 eV, 7.4 min (median of 2 runs) on one NVIDIA H100 GPU
Our DFT code, HSE06 with spin, ε∞ and the Born charges on the finer mesh: 36 atoms (P1 at rest), 4×3×2 k-points, 500 eV, 5.3 min on one NVIDIA H100 GPU
```

### Limits

The static value is harmonic, at 0 K and fixed cell shape, and leaves out any conduction by ions or electrons.

## Piezoelectricity, polarisation and second harmonics: polymorph F1 of Cd5Bi6PbO18F6

Polymorph F1 of Cd5Bi6PbO18F6 has several orderings, and each that is calculated stands for those nearest to it. At 300 K, ordering F1-1 (P1) stands for 60% and ordering F1-6 (P1) stands for 40% of the polymorph.

### Ordering F1-1 (P1)

#### Strained cells

The point group 1 has no inversion centre, so a strain can polarise the crystal. The relaxed cell was strained in each of the six ways, in both senses, with the atoms held at their fractional places. Each cell gave its polarisation as a Berry phase, its stress and its forces, in r²SCAN+rVV10 in our DFT code, on a mesh of 6×4×3 k-points. Shears are engineering strains, and a positive stress is a tension. The phases are along the cell's three vectors, in cycles, and only their changes mean anything. For each cell our DFT code printed the axis, the mesh, and the electronic, ionic and total phases, and returned the stress in GPa, as xx, yy, zz, yz, xz and xy, and the forces in eV/Å:

```
strain xx +1%
b1 6×4×3 -0.21950553 172.95438730 172.73488177
b2 6×4×3 0.13395874 199.20422545 199.33818419
b3 6×4×3 -0.17783426 180.46022569 180.28239144
stress 1.9490 0.8161 0.8350 -0.0187 -0.1037 0.1014
O1 0.04878 -0.02237 -0.03408
O2 -0.01192 -0.00127 0.03188
O3 -0.03865 0.00973 0.00801
O4 -0.04242 -0.02765 -0.02574
O5 -0.04339 0.01444 0.04008
O6 -0.06613 -0.00111 -0.01606
O7 -0.08802 -0.01428 -0.00011
O8 0.41737 0.19770 -0.26548
O9 -0.03361 0.03958 0.02639
O10 0.00031 0.00747 -0.00196
O11 -0.02278 0.00326 -0.02169
O12 -0.41359 -0.20516 0.25924
O13 0.13913 0.01580 -0.00970
O14 -0.01345 0.02948 0.01052
O15 -0.01146 0.02993 -0.01087
O16 -0.12589 0.05576 0.03843
O17 -0.04148 -0.00708 0.00764
O18 -0.00324 -0.00649 0.00787
F1 0.04052 0.02510 0.01357
F2 -0.04288 0.04381 0.00369
F3 0.05624 -0.02324 -0.03460
F4 0.00769 -0.00687 0.00715
F5 -0.03404 0.01361 -0.00010
F6 0.00607 -0.01343 0.01069
Cd1 0.01784 -0.00041 -0.03258
Cd2 0.06872 0.01798 0.00398
Cd3 -0.00961 0.05942 -0.05214
Cd4 0.00361 0.02346 0.01747
Cd5 0.02834 -0.01667 -0.00683
Pb1 0.00814 0.02934 0.06260
Bi1 0.11309 -0.03976 -0.11190
Bi2 0.21499 -0.00550 0.03656
Bi3 -0.08218 0.06027 0.09800
Bi4 -0.03710 -0.11932 0.02266
Bi5 -0.02579 -0.03822 0.00374
Bi6 0.01684 -0.12730 -0.08637

strain xx -1%
b1 6×4×3 -0.21394427 172.95438730 172.74044303
b2 6×4×3 0.14195103 199.20422545 199.34617649
b3 6×4×3 -0.17823920 180.46022569 180.28198649
stress -2.0577 -0.8830 -0.9078 0.0234 0.1135 -0.0957
O1 -0.06309 0.02745 0.04249
O2 0.01674 0.00341 -0.03572
O3 0.03308 -0.00742 -0.01389
O4 0.04151 0.02956 0.02839
O5 0.04746 -0.01635 -0.04251
O6 0.06445 0.00091 0.01737
O7 0.09316 0.01577 -0.00448
O8 -0.43922 -0.21561 0.28392
O9 0.04699 -0.04386 -0.03152
O10 0.00131 -0.00713 -0.00134
O11 0.02449 -0.00459 0.02169
O12 0.43526 0.22353 -0.27507
O13 -0.13976 -0.01649 0.00852
O14 0.01743 -0.02762 -0.01084
O15 0.01153 -0.03209 0.01060
O16 0.13347 -0.06318 -0.04157
O17 0.04120 0.00810 -0.01149
O18 0.00469 0.00715 -0.00333
F1 -0.04070 -0.02924 -0.01410
F2 0.04485 -0.04644 -0.00368
F3 -0.06283 0.02370 0.03876
F4 -0.00736 0.00639 -0.00768
F5 0.03896 -0.01502 0.00277
F6 -0.00471 0.01491 -0.00959
Cd1 -0.02010 -0.00049 0.03691
Cd2 -0.08174 -0.01443 -0.00319
Cd3 0.00828 -0.06134 0.05542
Cd4 -0.00307 -0.02550 -0.02026
Cd5 -0.03109 0.01934 0.00807
Pb1 -0.00657 -0.03490 -0.06823
Bi1 -0.12396 0.04277 0.11674
Bi2 -0.22318 -0.00323 -0.03827
Bi3 0.08499 -0.05822 -0.09689
Bi4 0.03887 0.12608 -0.02778
Bi5 0.03407 0.04016 -0.00636
Bi6 -0.01538 0.13393 0.09609

strain yy +1%
b1 6×4×3 -0.21453773 172.95438730 172.73984957
b2 6×4×3 0.14268207 199.20422545 199.34690753
b3 6×4×3 -0.17746477 180.46022569 180.28276092
stress 0.8129 1.9718 0.7296 -0.1320 -0.0817 0.0154
O1 -0.02348 0.01687 0.01477
O2 -0.03910 -0.01343 -0.02180
O3 0.02296 -0.02588 -0.00498
O4 -0.03979 -0.13472 0.00979
O5 -0.06692 -0.01150 0.00253
O6 0.00145 0.00963 0.02769
O7 0.00457 0.01535 -0.00666
O8 0.09632 0.05155 -0.06833
O9 0.05046 0.10181 -0.03042
O10 -0.01905 -0.50159 0.33563
O11 -0.03627 -0.00749 -0.03720
O12 -0.09917 -0.04671 0.06713
O13 0.12025 0.04557 0.00804
O14 0.05996 0.11686 0.01640
O15 0.03476 0.10962 0.04936
O16 -0.03905 0.10315 0.02695
O17 -0.04724 0.02498 0.00283
O18 0.02416 0.50821 -0.33158
F1 -0.01511 0.04769 -0.01346
F2 0.00231 0.06372 0.01076
F3 0.03144 -0.03158 -0.03273
F4 0.02436 0.10023 -0.03515
F5 -0.00040 0.04388 0.02281
F6 -0.01200 -0.02032 -0.00189
Cd1 -0.01913 -0.00634 -0.03926
Cd2 -0.04047 -0.00051 0.03014
Cd3 0.01243 -0.02341 0.08611
Cd4 -0.01877 0.02655 -0.03830
Cd5 0.01219 -0.02099 -0.00664
Pb1 -0.03124 -0.00892 0.00810
Bi1 0.09832 -0.12179 -0.02507
Bi2 0.10839 -0.07799 -0.01671
Bi3 -0.12493 0.22439 0.05844
Bi4 -0.00677 -0.18716 0.09030
Bi5 0.02200 -0.15676 -0.08463
Bi6 -0.04739 -0.21296 -0.07302

strain yy -1%
b1 6×4×3 -0.21913340 172.95438730 172.73525390
b2 6×4×3 0.13325615 199.20422545 199.33748161
b3 6×4×3 -0.17867624 180.46022569 180.28154945
stress -0.8866 -2.1308 -0.7790 0.1460 0.0891 -0.0254
O1 0.02868 -0.01889 -0.01553
O2 0.04069 0.01293 0.02088
O3 -0.02671 0.02839 0.00069
O4 0.04515 0.14210 -0.01104
O5 0.07561 0.01373 -0.00251
O6 -0.00417 -0.01033 -0.02784
O7 -0.00728 -0.01725 0.00334
O8 -0.10192 -0.05707 0.07136
O9 -0.05766 -0.11549 0.03460
O10 0.02179 0.52605 -0.36266
O11 0.03977 0.01083 0.03614
O12 0.10521 0.05119 -0.06805
O13 -0.13099 -0.05396 -0.00882
O14 -0.06769 -0.12483 -0.01915
O15 -0.04540 -0.11936 -0.05441
O16 0.04437 -0.10658 -0.02721
O17 0.06126 -0.03160 -0.00495
O18 -0.02463 -0.53259 0.35935
F1 0.01774 -0.05189 0.01456
F2 -0.00539 -0.06729 -0.01118
F3 -0.03385 0.03302 0.03531
F4 -0.02697 -0.10932 0.04189
F5 -0.00465 -0.04984 -0.02732
F6 0.01300 0.02111 0.00491
Cd1 0.02182 0.00401 0.04274
Cd2 0.04241 0.00414 -0.03327
Cd3 -0.01683 0.02914 -0.09648
Cd4 0.02253 -0.02873 0.03999
Cd5 -0.01163 0.02719 0.00728
Pb1 0.03598 0.00594 -0.00593
Bi1 -0.10720 0.13853 0.02630
Bi2 -0.11374 0.08101 0.01892
Bi3 0.12979 -0.23441 -0.05554
Bi4 0.00911 0.20033 -0.09792
Bi5 -0.02532 0.17255 0.08990
Bi6 0.05714 0.22726 0.08164

strain zz +1%
b1 6×4×3 -0.21467761 172.95438730 172.73970968
b2 6×4×3 0.13907883 199.20422545 199.34330428
b3 6×4×3 -0.17754045 180.46022569 180.28268524
stress 0.8353 0.7318 1.8713 -0.1305 0.0303 0.0439
O1 0.00061 -0.00827 -0.02733
O2 0.03473 0.03022 0.01033
O3 -0.08865 0.03074 0.01357
O4 -0.00350 -0.01800 -0.07022
O5 0.03125 0.00551 0.00476
O6 -0.09012 -0.00699 -0.12039
O7 -0.06801 -0.03935 -0.01409
O8 0.17347 0.08162 -0.10674
O9 0.02637 -0.00108 0.07160
O10 -0.00962 -0.22250 0.14997
O11 0.01056 -0.00482 -0.08227
O12 -0.17396 -0.08380 0.11061
O13 -0.01635 -0.01119 0.01453
O14 -0.03108 0.02121 0.01938
O15 -0.04109 0.01631 0.03151
O16 -0.01060 0.00489 0.03665
O17 -0.00005 -0.00540 0.02713
O18 0.00623 0.22695 -0.15536
F1 0.05082 0.01750 -0.00335
F2 -0.04901 0.05147 0.01126
F3 0.02511 0.00100 -0.00690
F4 0.01767 0.01655 0.03864
F5 -0.02940 0.03026 -0.01002
F6 0.05092 0.01547 0.02093
Cd1 0.02895 0.02651 0.01278
Cd2 -0.03898 0.01877 -0.01215
Cd3 -0.03446 0.01923 -0.06077
Cd4 0.03444 -0.00937 0.03374
Cd5 -0.03697 0.01973 0.01370
Pb1 0.02395 -0.00737 -0.01186
Bi1 0.05923 -0.03217 -0.26551
Bi2 0.08962 -0.07914 0.16671
Bi3 -0.01227 0.00900 0.20430
Bi4 -0.06181 -0.12857 0.06190
Bi5 0.06019 0.10844 0.07404
Bi6 0.07187 -0.09334 -0.18112

strain zz -1%
b1 6×4×3 -0.21905885 172.95438730 172.73532845
b2 6×4×3 0.13695325 199.20422545 199.34117870
b3 6×4×3 -0.17858137 180.46022569 180.28164433
stress -0.9080 -0.7767 -2.0289 0.1438 -0.0365 -0.0451
O1 0.00038 0.00841 0.03390
O2 -0.04436 -0.03675 -0.01607
O3 0.10229 -0.03371 -0.01696
O4 0.00632 0.01542 0.08123
O5 -0.03960 -0.00482 -0.00186
O6 0.10222 0.00735 0.12978
O7 0.08099 0.04414 0.01297
O8 -0.18209 -0.08891 0.10811
O9 -0.03261 0.00172 -0.08488
O10 0.01138 0.22830 -0.15386
O11 -0.01777 0.00581 0.08807
O12 0.18287 0.09063 -0.11025
O13 0.02113 0.00983 -0.01747
O14 0.03708 -0.01852 -0.02348
O15 0.04687 -0.01746 -0.03444
O16 0.00941 -0.00868 -0.03861
O17 0.00059 0.00362 -0.03163
O18 -0.00483 -0.23221 0.16134
F1 -0.05658 -0.01998 0.00632
F2 0.05471 -0.05325 -0.01501
F3 -0.02893 -0.00219 0.00773
F4 -0.01878 -0.01597 -0.04679
F5 0.02976 -0.03299 0.01162
F6 -0.05827 -0.01968 -0.01897
Cd1 -0.03387 -0.02866 -0.01111
Cd2 0.04333 -0.01635 0.01309
Cd3 0.03247 -0.02053 0.06772
Cd4 -0.03733 0.01186 -0.03692
Cd5 0.04255 -0.02198 -0.01452
Pb1 -0.02536 0.00859 0.00860
Bi1 -0.06477 0.03635 0.28758
Bi2 -0.09529 0.08428 -0.18326
Bi3 0.01006 -0.00326 -0.21373
Bi4 0.06438 0.13649 -0.07249
Bi5 -0.06501 -0.11281 -0.07636
Bi6 -0.07332 0.09593 0.20059

strain yz +2%
b1 6×4×3 -0.21226277 172.95438730 172.74212453
b2 6×4×3 0.13794584 199.20422545 199.34217129
b3 6×4×3 -0.17207594 180.46022569 180.28814975
stress -0.0609 -0.3011 -0.2984 1.0739 0.0467 -0.0906
O1 0.00345 0.02517 0.03683
O2 -0.00612 -0.00752 0.05816
O3 -0.02231 -0.00600 -0.00910
O4 0.01785 0.04738 -0.10476
O5 -0.03963 0.00648 -0.01067
O6 -0.00948 0.00143 0.03020
O7 0.00627 -0.01602 -0.04425
O8 -0.26225 -0.12921 0.16318
O9 -0.00040 0.01663 0.01342
O10 0.02144 0.73293 -0.48626
O11 0.01431 -0.05340 -0.00776
O12 0.26896 0.12964 -0.16322
O13 0.00278 -0.00130 0.01144
O14 0.04520 0.00553 0.04909
O15 0.02489 0.07135 0.06828
O16 -0.04262 0.05222 0.05263
O17 0.02386 0.01014 -0.04092
O18 -0.03666 -0.72512 0.49626
F1 0.00233 -0.02216 0.02543
F2 0.02477 0.00054 0.05435
F3 0.04480 -0.02690 -0.03716
F4 -0.01079 -0.09049 0.04355
F5 -0.02615 0.03335 0.01747
F6 -0.02624 -0.01920 -0.03563
Cd1 0.00230 -0.02905 0.01320
Cd2 0.03421 0.03091 0.00718
Cd3 0.02353 0.20856 0.01097
Cd4 -0.05316 -0.05327 -0.05151
Cd5 0.00101 -0.00680 0.07459
Pb1 0.00509 -0.05391 -0.06783
Bi1 -0.02771 -0.03417 -0.03114
Bi2 0.02004 -0.05046 -0.13993
Bi3 0.02364 0.06726 -0.00030
Bi4 0.01282 0.08056 -0.11216
Bi5 -0.03955 -0.13419 0.14685
Bi6 -0.02045 -0.06090 -0.03053

strain yz -2%
b1 6×4×3 -0.22126461 172.95438730 172.73312268
b2 6×4×3 0.13786838 199.20422545 199.34209383
b3 6×4×3 -0.18399641 180.46022569 180.27622929
stress 0.0233 0.2551 0.2500 -1.0532 -0.0393 0.0828
O1 0.00038 -0.02928 -0.03756
O2 -0.00082 0.00045 -0.06416
O3 0.02047 0.00334 0.00843
O4 -0.01112 -0.04223 0.10665
O5 0.04218 -0.00625 0.00876
O6 0.00941 -0.00471 -0.02706
O7 -0.00169 0.01809 0.03933
O8 0.24736 0.12208 -0.15827
O9 -0.00684 -0.01879 -0.00923
O10 -0.01742 -0.67604 0.45316
O11 -0.01662 0.05486 0.01111
O12 -0.25377 -0.12233 0.15886
O13 -0.00136 0.00225 -0.00964
O14 -0.04328 -0.00633 -0.05276
O15 -0.02689 -0.07474 -0.07042
O16 0.04334 -0.05645 -0.05327
O17 -0.02523 -0.00862 0.03930
O18 0.03538 0.66926 -0.46102
F1 -0.00169 0.02026 -0.02276
F2 -0.02296 -0.00292 -0.05470
F3 -0.04810 0.02630 0.03622
F4 0.01012 0.07956 -0.04192
F5 0.02278 -0.03866 -0.02091
F6 0.02695 0.01819 0.03777
Cd1 -0.00523 0.02587 -0.00762
Cd2 -0.02954 -0.02633 -0.01338
Cd3 -0.02222 -0.20109 -0.01833
Cd4 0.05274 0.05993 0.04855
Cd5 -0.00073 0.00720 -0.07135
Pb1 -0.00131 0.05187 0.06640
Bi1 0.02547 0.03858 0.04056
Bi2 -0.02499 0.05354 0.13941
Bi3 -0.02088 -0.05680 0.00436
Bi4 -0.01373 -0.06827 0.09761
Bi5 0.03240 0.12659 -0.13847
Bi6 0.02749 0.06161 0.03632

strain xz +2%
b1 6×4×3 -0.21649665 172.95438730 172.73789065
b2 6×4×3 0.13907566 199.20422545 199.34330112
b3 6×4×3 -0.17786835 180.46022569 180.28235735
stress -0.2792 -0.1986 0.0024 0.0476 1.2672 -0.0906
O1 -0.04179 -0.02906 0.01210
O2 0.01202 0.01828 0.07797
O3 0.02765 -0.00639 -0.25938
O4 -0.04086 0.04079 -0.07827
O5 0.08617 -0.04231 0.11252
O6 -0.01893 -0.02335 -0.23161
O7 0.05949 0.02218 -0.22841
O8 -0.56670 -0.27770 0.35092
O9 0.04010 -0.01027 0.11082
O10 0.00902 0.01395 -0.02007
O11 -0.07396 0.05382 0.04129
O12 0.55231 0.28648 -0.34470
O13 -0.02859 -0.02077 -0.00901
O14 -0.02062 0.04127 -0.05873
O15 -0.01324 -0.00841 -0.11904
O16 0.07435 -0.01485 -0.04507
O17 0.01958 0.05469 -0.04119
O18 0.00109 -0.02962 0.00901
F1 0.03946 -0.01469 0.10171
F2 0.00025 0.01360 -0.05972
F3 -0.05692 0.02823 0.08833
F4 0.00400 -0.00807 0.04191
F5 -0.07740 -0.00109 -0.05438
F6 0.07089 0.00942 0.11426
Cd1 -0.03461 -0.00663 0.14513
Cd2 -0.00692 0.01976 -0.12785
Cd3 -0.08301 -0.00387 -0.08405
Cd4 -0.00501 -0.06026 0.05591
Cd5 0.03952 0.01836 -0.11736
Pb1 0.09132 0.00780 0.13449
Bi1 -0.09800 -0.07549 0.17971
Bi2 0.01098 0.00983 0.22184
Bi3 0.14650 -0.01900 0.00115
Bi4 0.00247 0.01545 -0.13246
Bi5 0.02249 0.03161 0.10152
Bi6 -0.14306 -0.03366 0.11070

strain xz -2%
b1 6×4×3 -0.21791354 172.95438730 172.73647376
b2 6×4×3 0.13695690 199.20422545 199.34118235
b3 6×4×3 -0.17841119 180.46022569 180.28181451
stress 0.1548 0.1427 -0.1310 -0.0384 -1.2690 0.0827
O1 0.03864 0.03126 -0.00328
O2 -0.02221 -0.02537 -0.08232
O3 -0.01116 0.00029 0.25302
O4 0.04370 -0.03952 0.08785
O5 -0.09154 0.04069 -0.11319
O6 0.03613 0.02427 0.23719
O7 -0.03766 -0.01428 0.22018
O8 0.52704 0.25135 -0.33341
O9 -0.04774 0.00792 -0.11727
O10 -0.00799 -0.01512 0.01690
O11 0.06396 -0.05196 -0.04154
O12 -0.51269 -0.25939 0.32921
O13 0.03643 0.01952 0.00092
O14 0.03587 -0.04075 0.06313
O15 0.02413 0.00703 0.11845
O16 -0.07414 0.00814 0.04854
O17 -0.01803 -0.05560 0.03090
O18 0.00128 0.03044 -0.00588
F1 -0.05311 0.01340 -0.10699
F2 0.00831 -0.01854 0.06051
F3 0.04610 -0.02817 -0.08001
F4 -0.00356 0.00696 -0.04204
F5 0.08195 -0.00214 0.05521
F6 -0.07889 -0.01211 -0.12087
Cd1 0.01898 0.00500 -0.14462
Cd2 0.01498 -0.01570 0.13259
Cd3 0.08849 -0.00114 0.09874
Cd4 -0.00346 0.06338 -0.06120
Cd5 -0.03268 -0.02107 0.11666
Pb1 -0.10786 -0.00726 -0.14357
Bi1 0.07542 0.07889 -0.15237
Bi2 -0.01968 -0.00390 -0.23590
Bi3 -0.14916 0.02593 -0.01725
Bi4 0.01083 -0.00372 0.12643
Bi5 -0.02750 -0.03637 -0.11236
Bi6 0.14683 0.03763 -0.08242

strain xy +2%
b1 6×4×3 -0.21377078 172.95438730 172.74061652
b2 6×4×3 0.14321367 199.20422545 199.34743912
b3 6×4×3 -0.17758142 180.46022569 180.28264428
stress 0.1355 -0.0230 0.0595 -0.0881 -0.0803 1.2985
O1 -0.02033 -0.04861 -0.00288
O2 -0.06278 -0.07211 -0.02684
O3 0.00444 0.00406 0.00426
O4 -0.10041 -0.14240 0.04245
O5 0.03215 -0.16602 -0.04877
O6 -0.03182 -0.00709 0.01169
O7 -0.02760 0.01570 -0.00245
O8 0.40112 0.19049 -0.25772
O9 0.09026 0.05459 0.01527
O10 -0.00884 -0.02876 0.01424
O11 0.04848 -0.07706 -0.00253
O12 -0.41126 -0.19774 0.26080
O13 -0.02333 0.27580 -0.00793
O14 0.05634 0.10864 0.03034
O15 0.04910 0.12757 0.01714
O16 0.14901 -0.10997 -0.04884
O17 0.01211 -0.18139 0.00257
O18 0.00806 0.04027 -0.02761
F1 0.02577 -0.05245 0.00609
F2 0.03232 0.04374 0.03274
F3 -0.04296 0.00763 0.04301
F4 0.01433 0.03107 -0.00355
F5 0.02039 0.02488 0.02033
F6 -0.03970 -0.04648 -0.03029
Cd1 -0.01896 -0.12621 0.03318
Cd2 0.01460 -0.03844 0.01540
Cd3 0.07796 0.03450 -0.00015
Cd4 0.05039 -0.08459 -0.08512
Cd5 -0.01275 0.04239 0.02069
Pb1 0.08884 -0.11392 -0.01660
Bi1 -0.06730 0.16920 -0.08046
Bi2 0.05716 0.31201 -0.02832
Bi3 0.08385 -0.22240 0.09779
Bi4 -0.19264 0.09863 0.00773
Bi5 -0.01444 0.11656 -0.05356
Bi6 -0.24148 0.01790 0.04786

strain xy -2%
b1 6×4×3 -0.21997066 172.95438730 172.73441664
b2 6×4×3 0.13278169 199.20422545 199.33700715
b3 6×4×3 -0.17857094 180.46022569 180.28165475
stress -0.2585 -0.1045 -0.1186 0.0853 0.0928 -1.3043
O1 0.02827 0.03997 0.00396
O2 0.07515 0.08304 0.02613
O3 -0.01143 0.00752 -0.00807
O4 0.10634 0.15477 -0.04216
O5 -0.01501 0.16604 0.04625
O6 0.02719 0.00825 -0.01236
O7 0.02592 -0.02367 -0.00052
O8 -0.42597 -0.19966 0.27493
O9 -0.09964 -0.06352 -0.01540
O10 0.00920 0.02547 -0.01587
O11 -0.03625 0.07166 0.00323
O12 0.43558 0.20607 -0.27585
O13 -0.00188 -0.27309 0.01013
O14 -0.07197 -0.11324 -0.03522
O15 -0.05672 -0.13666 -0.02156
O16 -0.13421 0.09157 0.04568
O17 0.00243 0.17551 -0.00572
O18 -0.00636 -0.03640 0.02990
F1 -0.01805 0.04266 -0.00328
F2 -0.03549 -0.04899 -0.03224
F3 0.03791 -0.00940 -0.03784
F4 -0.01368 -0.02999 0.00262
F5 -0.02297 -0.03054 -0.02112
F6 0.04685 0.04864 0.03486
Cd1 0.03005 0.13239 -0.03082
Cd2 -0.00596 0.03893 -0.01940
Cd3 -0.08756 -0.04725 -0.00154
Cd4 -0.04676 0.07753 0.08705
Cd5 0.00365 -0.03437 -0.02135
Pb1 -0.07345 0.10462 0.01624
Bi1 0.05732 -0.15618 0.08676
Bi2 -0.08696 -0.31257 0.03075
Bi3 -0.06504 0.20691 -0.10673
Bi4 0.18441 -0.07706 -0.01253
Bi5 0.00393 -0.09700 0.05953
Bi6 0.24117 0.00806 -0.03847
```

A change of one cycle is a polarisation of one electron's charge times that vector over the volume. For the strain yy the phases change by 0.00460, 0.00943, 0.00121 over 2%. Multiplying by the unstrained vectors, dividing by 544.94 Å³ and by the strain, and taking 1 e/Å² as 16.022 C/m² gives 0.028, 0.109, 0.022 C/m² along x, y and z. Here and below a 3×6 matrix has the polarisation along x, y and z as rows and the strains xx, yy, zz, yz, xz and xy as columns. With the atoms held, and averaged over the symmetry, the piezoelectric tensor e in C/m² is:

```
-0.043   0.028   0.031   0.016   0.004   0.021
-0.094   0.109   0.024  -0.006   0.012   0.061
 0.007   0.022   0.019   0.107   0.005   0.009
```

Real atoms don't stay put. The strain's forces on them, Λ, shift them by Φ⁻¹Λ, where Φ is the force constants, and the Born charges turn those shifts into a polarisation. The shifts, in Å for a strain of 1, are the following for one atom of each site, along x, y and z:

| Site | xx | yy | zz | yz | xz | xy |
| --- | --- | --- | --- | --- | --- | --- |
| O1 | 0.35 -0.30 -1.38 | 0.07 -1.35 -0.01 | -0.44 -0.46 -0.86 | 0.13 -0.03 0.11 | -0.21 -0.56 0.16 | -0.08 -0.01 0.21 |
| O2 | 3.85 -1.76 0.07 | 1.62 -1.89 -2.12 | 1.52 -2.35 -1.12 | 0.12 -0.33 -0.71 | 0.92 -0.43 0.47 | 0.50 0.68 0.37 |
| O3 | -1.34 -0.91 -0.60 | 0.25 -0.04 -0.83 | -0.29 -0.95 -0.81 | 0.12 -0.93 -0.93 | -0.48 -0.48 -0.44 | -0.47 0.38 -0.32 |
| O4 | -0.28 -0.34 -0.97 | -0.48 -2.64 0.44 | -0.18 -0.59 -0.44 | -0.06 0.85 -0.79 | 0.00 -0.05 -0.74 | -0.60 -0.57 -0.08 |
| O5 | -0.92 -0.17 0.37 | -1.07 -0.58 0.16 | 0.05 0.26 0.41 | -0.13 1.80 -0.06 | 0.72 -0.52 0.02 | -0.37 0.06 0.11 |
| O6 | -1.62 0.15 0.31 | -0.08 -0.72 0.59 | -1.00 0.17 -0.30 | 0.20 -0.39 -0.04 | -0.21 0.48 -0.64 | -0.19 -0.24 0.19 |
| O7 | 1.60 0.22 -0.51 | 0.90 -0.43 -0.76 | 0.88 -0.73 -0.51 | 0.12 -0.33 -0.06 | 0.09 0.45 0.04 | 0.06 0.47 0.64 |
| O8 | -0.21 0.15 -0.42 | -1.70 2.19 0.41 | 0.13 0.55 1.23 | 0.50 -0.66 -0.88 | -3.09 0.67 -1.27 | -2.17 -1.10 -0.65 |
| O9 | -0.78 -0.32 0.48 | -0.04 -1.15 0.52 | 0.14 -1.37 1.35 | -0.04 1.34 0.19 | 0.59 -0.31 0.39 | -0.11 0.25 0.18 |
| O10 | 0.14 0.05 0.45 | 1.40 0.39 0.50 | 0.36 0.86 -0.20 | -1.03 1.09 0.38 | 0.78 -0.68 -0.30 | 0.00 0.95 -1.39 |
| O11 | -0.96 -0.32 0.04 | -0.38 0.58 -0.26 | 0.46 0.17 -1.57 | 0.17 -1.42 -0.49 | -0.97 0.53 0.19 | -0.24 -0.81 -0.64 |
| O12 | -0.64 -0.32 0.02 | -1.12 0.42 0.30 | -1.78 -0.21 -1.75 | 1.49 0.20 0.89 | -0.60 0.24 1.36 | -1.57 -1.14 0.97 |
| O13 | 2.12 -0.18 1.47 | 1.16 -0.13 2.00 | 0.97 -0.42 2.43 | 0.25 0.41 0.33 | 0.69 -0.55 0.54 | 0.62 0.62 -0.51 |
| O14 | -1.30 -0.73 0.06 | -0.25 1.24 -0.20 | -0.36 -0.04 0.13 | 0.23 -1.10 0.05 | -0.48 0.01 -0.31 | 0.21 -0.24 -0.11 |
| O15 | -2.01 1.26 -0.27 | -0.96 1.94 0.71 | -1.41 0.28 0.52 | 0.10 -0.83 0.59 | 0.09 0.14 -0.10 | 0.85 -0.27 -0.48 |
| O16 | -0.04 0.71 0.48 | 0.51 -0.04 0.82 | 0.75 0.00 2.38 | 0.07 0.97 0.14 | 0.75 -0.02 -0.25 | 0.91 -0.72 0.40 |
| O17 | -1.66 -0.18 2.24 | -0.21 -0.12 -0.39 | 0.02 -0.53 -0.06 | 0.36 -0.93 -0.97 | -0.27 0.28 0.29 | -0.76 -0.20 0.87 |
| O18 | 0.29 -0.08 0.27 | 2.46 1.61 0.86 | 1.17 1.32 -0.13 | -1.05 0.37 0.32 | 0.70 -1.58 -1.61 | 1.07 0.27 -2.39 |
| F1 | -0.35 0.65 -0.15 | -0.03 2.82 0.11 | -0.41 1.68 -0.37 | -0.25 -0.78 0.80 | 0.14 0.39 0.97 | 0.86 -0.67 -0.45 |
| F2 | -1.38 0.81 0.10 | -0.14 2.56 -0.25 | -0.98 2.01 0.92 | -0.15 -0.12 2.10 | 0.24 0.40 -1.32 | 1.28 0.24 0.02 |
| F3 | 0.79 -0.07 1.01 | -2.41 -3.46 -1.50 | -0.98 -1.47 -1.07 | 0.10 0.45 -0.69 | 0.35 -0.04 1.54 | -0.92 0.81 2.42 |
| F4 | 0.66 0.80 0.78 | 1.85 1.32 -0.13 | 1.61 1.94 3.07 | -0.82 1.16 0.91 | 0.97 0.05 0.61 | 0.77 0.89 1.12 |
| F5 | -0.04 -0.17 0.23 | -2.57 2.21 0.65 | -1.90 1.42 -0.84 | -1.54 -0.20 0.64 | -1.79 0.96 -0.12 | 0.43 -0.29 0.23 |
| F6 | -1.19 -1.31 0.35 | -0.38 -0.27 0.15 | 2.04 -0.18 -0.84 | 0.41 -0.82 -0.65 | 0.15 -0.11 0.68 | -1.23 -0.57 0.30 |
| Cd1 | 0.11 1.13 -0.87 | -0.43 0.13 0.89 | 0.11 0.45 0.48 | 0.26 -0.44 0.46 | -0.09 0.33 0.95 | 0.37 -0.34 0.02 |
| Cd2 | 0.07 0.49 -0.39 | -0.35 -0.99 -0.30 | -0.53 -0.65 -0.15 | 0.05 1.42 -0.14 | 0.41 0.06 -0.59 | -0.24 -0.88 0.24 |
| Cd3 | -1.13 0.52 -0.63 | -0.03 -0.03 0.04 | -1.25 0.61 -1.05 | -0.36 2.09 1.28 | 0.10 -0.21 -0.40 | 0.84 0.33 -0.26 |
| Cd4 | -0.59 0.38 -0.25 | -0.69 1.16 -0.35 | -0.10 -0.04 0.37 | -0.04 -1.48 0.56 | -0.29 -0.02 0.25 | 0.84 -0.46 -0.53 |
| Cd5 | -0.79 -0.27 0.12 | -0.57 1.06 0.05 | -0.76 2.23 0.42 | 0.12 -0.53 0.39 | -0.10 0.46 -0.71 | 0.01 -0.01 -0.05 |
| Pb1 | -0.87 0.08 0.49 | -0.37 0.37 -0.20 | 0.38 -0.77 -0.16 | 0.21 -1.01 -0.25 | -0.13 0.24 0.06 | -0.01 -0.15 -0.03 |
| Bi1 | 3.13 0.37 -0.24 | 1.19 -2.19 -0.89 | 0.32 -1.00 -2.44 | -0.40 -1.29 -0.52 | -0.82 0.02 0.31 | -0.10 1.19 0.40 |
| Bi2 | 4.70 0.97 -1.95 | 2.34 -1.14 -2.16 | 0.80 -1.10 0.21 | 0.21 -0.22 -1.15 | 0.63 0.13 -0.06 | 1.30 1.61 -0.86 |
| Bi3 | 1.76 0.77 -0.13 | 1.12 1.68 -0.26 | 1.35 0.38 0.76 | 0.51 0.88 -0.28 | 1.68 0.14 0.16 | 0.98 -0.15 0.31 |
| Bi4 | -0.88 -1.03 -0.02 | -0.80 -2.19 1.30 | -1.14 -0.96 1.26 | -0.12 1.64 -0.73 | 0.43 -0.28 -0.07 | -1.64 -0.05 0.27 |
| Bi5 | 0.38 0.23 0.25 | 0.18 -1.26 0.61 | 0.07 0.06 0.52 | 0.05 0.50 0.12 | 0.17 -0.23 -0.03 | 0.30 0.05 0.22 |
| Bi6 | -0.98 -1.26 -0.80 | 0.01 -1.07 -0.51 | 0.39 -0.55 -1.82 | 0.23 -1.34 -0.91 | -1.05 0.10 -0.01 | -1.51 0.05 -0.73 |

They add this to e, in C/m²:

```
 1.071   0.606   0.173   0.068   0.092   0.030
 0.183  -0.532  -0.084   0.045   0.037   0.277
-0.303   0.087  -0.142  -0.144  -0.033  -0.277
```

So the whole tensor is:

```
 1.028   0.634   0.204   0.084   0.096   0.051
 0.089  -0.423  -0.060   0.038   0.049   0.337
-0.296   0.109  -0.123  -0.037  -0.028  -0.269
```

Its largest entry has a size of 1.03 ± 0.02 C/m². Worked out again, it changes by 0.013 with every frequency raised by 0.26%, as the tests moved the first frozen mode, with its noise added in quadrature.

The same shifts lower the elastic constants by ΛᵀΦ⁻¹Λ/V, from a mean of 200.2 GPa for C₁₁, C₂₂ and C₃₃ with the atoms held to 96.8. At zero field, in GPa, they are:

```
114.3   33.0   43.0   -4.7   -1.9    3.3
 33.0   81.9   34.8   -9.4    0.2    2.2
 43.0   34.8   94.2  -12.7    1.0    4.1
 -4.7   -9.4  -12.7   19.2    1.7   -0.2
 -1.9    0.2    1.0    1.7   25.7   -3.3
  3.3    2.2    4.1   -0.2   -3.3   22.0
```

The response to a stress is d = e C⁻¹, in pC/N:

```
  8.72    6.42   -3.35    7.11    4.22    1.66
  2.29   -6.59   -0.13   -1.03    4.28   16.30
 -2.94    2.97   -0.71   -1.51   -2.79  -12.35
```

Over all directions, the largest longitudinal coefficient, the charge on two faces for a force across them, is 13.1 ± 0.4 pC/N, along (0.50, -0.86, 0.05). Worked out again, it changes by 0.37 with every frequency raised by 0.26%, as the tests moved the first frozen mode, with its noise added in quadrature. The strained cells' mesh, cutoff and step weren't tested, and aren't in these error bars. In Kelvin's form, which doubles the shear constants, the lowest eigenvalue of the elastic constants is 30.6 GPa.

The log of the vibrations tells of the spins.

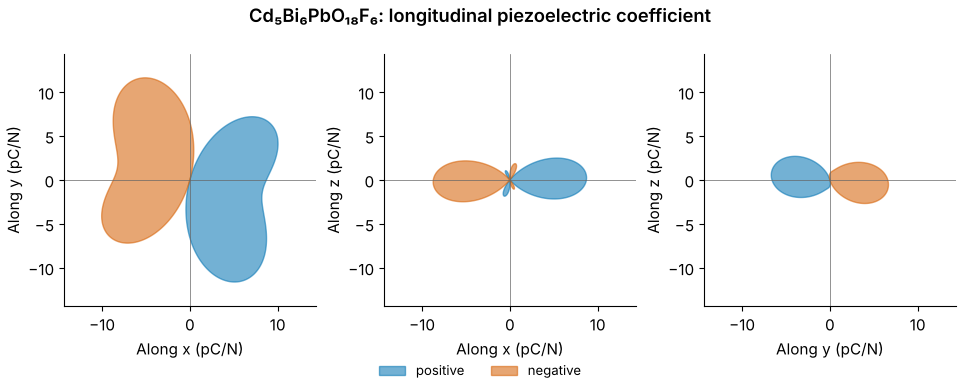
The longitudinal piezoelectric coefficient of ordering F1-1 (P1) in the three Cartesian planes. The distance from the centre is its size along that direction, and the colour its sign. A plane that looks empty has almost none.

#### Polarisation

The point group 1 is polar. A polarisation has a meaning only against a non-polar reference, and the nearest centrosymmetric arrangement that was found in this cell needs an atom to move by 2.60 Å, so none is given.

#### Second harmonics

The second-harmonic coefficients weren't calculated, since third-order perturbation theory was used only without spin.

### Ordering F1-6 (P1)

#### Strained cells

The point group 1 has no inversion centre, so a strain can polarise the crystal. The relaxed cell was strained in each of the six ways, in both senses, with the atoms held at their fractional places. Each cell gave its polarisation as a Berry phase, its stress and its forces, in r²SCAN+rVV10 in our DFT code, on a mesh of 6×4×3 k-points. Shears are engineering strains, and a positive stress is a tension. The phases are along the cell's three vectors, in cycles, and only their changes mean anything. For each cell our DFT code printed the axis, the mesh, and the electronic, ionic and total phases, and returned the stress in GPa, as xx, yy, zz, yz, xz and xy, and the forces in eV/Å:

```
strain xx +1%
b1 6×4×3 0.24957883 165.27012009 165.51969892
b2 6×4×3 -0.05822515 179.70016045 179.64193529
b3 6×4×3 0.06289962 181.16677709 181.22967671
stress 1.9311 0.8059 0.8877 -0.0461 -0.1269 0.0268
O1 0.08250 -0.03609 -0.05518
O2 0.11170 0.01387 0.01425
O3 -0.00345 -0.00177 0.02426
O4 -0.01101 -0.02702 -0.00862
O5 -0.05421 -0.00043 0.02527
O6 -0.05371 -0.01203 -0.01662
O7 -0.09799 -0.02039 -0.02865
O8 0.30766 0.13079 -0.27907
O9 0.04272 -0.00001 0.01106
O10 -0.00493 -0.00209 0.00823
O11 0.00073 -0.01198 -0.00937
O12 -0.30062 -0.14264 0.27149
O13 -0.02024 0.02718 0.05088
O14 -0.02585 0.01705 0.01588
O15 -0.02403 0.01510 -0.03520
O16 -0.11767 0.06219 0.01928
O17 -0.06384 0.00886 0.01465
O18 -0.00318 0.01061 -0.00829
F1 0.02312 0.00475 -0.00405
F2 -0.03865 0.03777 -0.00312
F3 0.04068 -0.02927 -0.01284
F4 -0.00207 -0.00526 0.00390
F5 -0.00400 0.01432 0.01377
F6 0.01896 -0.03238 0.01836
Cd1 0.03999 -0.02926 0.01717
Cd2 0.02643 0.02759 0.02847
Cd3 -0.02858 -0.05094 -0.01789
Cd4 0.00943 0.02986 0.02212
Cd5 0.01990 -0.00883 -0.01031
Pb1 0.01422 0.03422 0.06328
Bi1 0.16468 0.06738 -0.03760
Bi2 0.07728 -0.05998 -0.12011
Bi3 0.00209 0.09678 0.01358
Bi4 -0.10599 -0.00371 0.11393
Bi5 -0.05263 -0.03002 0.00036
Bi6 0.03059 -0.09421 -0.10330

strain xx -1%
b1 6×4×3 0.25201254 165.27012009 165.52213263
b2 6×4×3 -0.06021035 179.70016045 179.63995009
b3 6×4×3 0.06196651 181.16677709 181.22874360
stress -2.0301 -0.8671 -0.9614 0.0542 0.1375 -0.0193
O1 -0.09713 0.03791 0.06101
O2 -0.11387 -0.01396 -0.02009
O3 0.00159 0.00223 -0.02389
O4 0.00519 0.02914 0.00527
O5 0.05757 0.00354 -0.02857
O6 0.05270 0.01307 0.01778
O7 0.09964 0.02241 0.02679
O8 -0.31965 -0.13868 0.29783
O9 -0.04128 -0.00035 -0.01084
O10 0.00533 0.00423 -0.01068
O11 -0.00003 0.01346 0.01201
O12 0.30994 0.15292 -0.28893
O13 0.02513 -0.03110 -0.05388
O14 0.02804 -0.01695 -0.01227
O15 0.02109 -0.01423 0.03554
O16 0.12422 -0.06766 -0.02369
O17 0.06218 -0.00382 -0.01796
O18 0.00337 -0.01443 0.01050
F1 -0.02077 -0.00589 0.00892
F2 0.04348 -0.04028 0.00705
F3 -0.04067 0.02965 0.01117
F4 -0.00089 0.00523 -0.00333
F5 0.00630 -0.01655 -0.01210
F6 -0.01996 0.03602 -0.01679
Cd1 -0.04473 0.03396 -0.01694
Cd2 -0.02774 -0.02926 -0.02445
Cd3 0.02756 0.05318 0.02303
Cd4 -0.01110 -0.03797 -0.02283
Cd5 -0.02206 0.00920 0.00888
Pb1 -0.01716 -0.03393 -0.06774
Bi1 -0.17340 -0.07217 0.03787
Bi2 -0.07910 0.05764 0.13021
Bi3 -0.00287 -0.10449 -0.02121
Bi4 0.11665 0.01168 -0.11498
Bi5 0.06861 0.02705 -0.00520
Bi6 -0.02614 0.09924 0.10242

strain yy +1%
b1 6×4×3 0.25635250 165.27012009 165.52647259
b2 6×4×3 -0.05682841 179.70016045 179.64333204
b3 6×4×3 0.06244364 181.16677709 181.22922073
stress 0.8018 1.9545 0.7471 -0.1170 -0.0436 0.0649
O1 0.00602 -0.08576 -0.00767
O2 -0.01805 -0.01100 0.00528
O3 0.02407 -0.06719 0.02470
O4 -0.04038 -0.10213 0.00277
O5 -0.09164 -0.10572 0.00540
O6 -0.01563 0.02167 0.01269
O7 0.00699 -0.01523 -0.00562
O8 0.05083 0.02764 -0.05438
O9 0.02797 0.00520 -0.01781
O10 -0.05353 -0.38858 0.32236
O11 -0.04232 -0.00432 -0.03714
O12 -0.05448 -0.02040 0.05224
O13 0.06349 0.02971 0.04613
O14 0.04934 0.07647 0.01216
O15 0.01950 0.05455 0.01819
O16 -0.02421 0.10163 -0.00575
O17 -0.05290 0.03230 0.01566
O18 0.06001 0.38909 -0.31699
F1 -0.00237 0.01064 -0.00438
F2 -0.00192 0.05366 0.01288
F3 0.01158 -0.05189 -0.03289
F4 -0.02423 -0.10037 -0.00432
F5 0.02276 0.06040 0.02327
F6 -0.00992 -0.05032 -0.00158
Cd1 -0.00193 0.01610 0.03214
Cd2 0.01215 0.02156 -0.01319
Cd3 0.03890 0.02595 0.04703
Cd4 -0.02856 0.02656 -0.03221
Cd5 0.00909 -0.00058 -0.00579
Pb1 -0.03848 0.07741 0.00058
Bi1 0.06139 0.05748 -0.02354
Bi2 0.09634 -0.15728 -0.03059
Bi3 0.03152 0.21534 0.04589
Bi4 -0.08234 0.03088 0.03253
Bi5 0.00851 -0.01539 -0.02726
Bi6 -0.01753 -0.15802 -0.09082

strain yy -1%
b1 6×4×3 0.24510994 165.27012009 165.51523003
b2 6×4×3 -0.06158993 179.70016045 179.63857052
b3 6×4×3 0.06240846 181.16677709 181.22918555
stress -0.8719 -2.1188 -0.7909 0.1290 0.0446 -0.0811
O1 -0.00023 0.09251 0.00442
O2 0.02169 0.01042 -0.01070
O3 -0.02861 0.07051 -0.02406
O4 0.04699 0.10678 -0.00759
O5 0.10241 0.12273 -0.00758
O6 0.01615 -0.02319 -0.01315
O7 -0.01461 0.01604 0.00395
O8 -0.05432 -0.02961 0.05978
O9 -0.03506 -0.00925 0.02341
O10 0.05618 0.40505 -0.34306
O11 0.04756 0.00865 0.03878
O12 0.05688 0.02228 -0.05731
O13 -0.07900 -0.03394 -0.04426
O14 -0.05869 -0.08314 -0.01087
O15 -0.02859 -0.05646 -0.02186
O16 0.02407 -0.10767 0.00420
O17 0.06155 -0.03325 -0.01741
O18 -0.06364 -0.40616 0.33629
F1 0.00368 -0.01151 0.00825
F2 0.00121 -0.05666 -0.01028
F3 -0.00644 0.05631 0.03350
F4 0.02518 0.11234 0.00854
F5 -0.02885 -0.06672 -0.02722
F6 0.01085 0.05440 0.00627
Cd1 0.00404 -0.01621 -0.03378
Cd2 -0.01335 -0.02270 0.02022
Cd3 -0.04458 -0.03471 -0.04745
Cd4 0.03185 -0.03416 0.03656
Cd5 -0.00775 0.00218 0.00350
Pb1 0.04370 -0.08221 0.00447
Bi1 -0.06665 -0.06574 0.02000
Bi2 -0.09823 0.16715 0.03576
Bi3 -0.04077 -0.23275 -0.05678
Bi4 0.09364 -0.02759 -0.03008
Bi5 -0.00628 0.01664 0.02696
Bi6 0.02805 0.16964 0.08856

strain zz +1%
b1 6×4×3 0.24738600 165.27012009 165.51750609
b2 6×4×3 -0.06122104 179.70016045 179.63893941
b3 6×4×3 0.06385826 181.16677709 181.23063534
stress 0.8868 0.7486 1.9465 -0.1284 -0.0447 0.0401
O1 0.01351 0.00366 -0.04751
O2 0.09510 0.02058 -0.02137
O3 -0.07485 -0.00316 0.06820
O4 0.02594 -0.00663 0.00830
O5 0.04709 -0.02077 -0.00488
O6 -0.06032 0.03964 -0.11855
O7 -0.06702 -0.02503 -0.02320
O8 0.25435 0.11289 -0.23134
O9 0.05193 -0.02098 0.06022
O10 -0.04203 -0.26334 0.21756
O11 0.01553 0.00633 -0.06879
O12 -0.26026 -0.10941 0.22995
O13 -0.02891 -0.01478 0.03305
O14 -0.03619 0.03630 0.00680
O15 -0.06904 0.01823 -0.04504
O16 -0.04428 0.04489 0.00179
O17 0.03023 0.00506 0.01773
O18 0.04076 0.26250 -0.22192
F1 0.04044 -0.01696 0.01423
F2 -0.03135 0.04172 0.01003
F3 0.04079 0.02133 0.00848
F4 -0.00277 -0.01437 0.04326
F5 -0.01158 0.01745 -0.00737
F6 0.04506 -0.02331 0.00095
Cd1 -0.03817 -0.02869 -0.01241
Cd2 0.00360 -0.02374 0.05621
Cd3 -0.07597 0.00724 -0.01903
Cd4 0.03725 -0.00007 0.02590
Cd5 -0.03893 0.00835 0.00099
Pb1 0.04143 -0.05025 -0.00732
Bi1 0.06357 0.03139 0.11649
Bi2 0.03157 -0.03710 -0.25925
Bi3 -0.05398 0.14407 0.07688
Bi4 -0.06311 -0.04423 0.23315
Bi5 0.06279 -0.04112 0.00676
Bi6 0.05785 -0.07767 -0.14900

strain zz -1%
b1 6×4×3 0.25404850 165.27012009 165.52416859
b2 6×4×3 -0.05718740 179.70016045 179.64297305
b3 6×4×3 0.06096246 181.16677709 181.22773954
stress -0.9629 -0.7894 -2.1035 0.1433 0.0403 -0.0412
O1 -0.01084 -0.00685 0.05093
O2 -0.10704 -0.02174 0.01380
O3 0.08560 0.00425 -0.07000
O4 -0.03295 0.00688 -0.01361
O5 -0.05713 0.02458 0.00460
O6 0.07367 -0.04567 0.12753
O7 0.07417 0.02726 0.02418
O8 -0.26770 -0.11918 0.23988
O9 -0.06264 0.02549 -0.07014
O10 0.04332 0.27495 -0.22237
O11 -0.02207 -0.00398 0.07617
O12 0.27233 0.11599 -0.23788
O13 0.02976 0.01249 -0.03254
O14 0.03980 -0.03545 -0.00658
O15 0.07790 -0.01461 0.04974
O16 0.05023 -0.04607 0.00247
O17 -0.03666 -0.00204 -0.02104
O18 -0.04219 -0.27486 0.22681
F1 -0.04548 0.01885 -0.00744
F2 0.03786 -0.04188 -0.01051
F3 -0.04137 -0.02283 -0.00969
F4 0.00012 0.01569 -0.04858
F5 0.01188 -0.01953 0.00945
F6 -0.05254 0.02433 0.00332
Cd1 0.04499 0.02993 0.01435
Cd2 -0.00267 0.02891 -0.05683
Cd3 0.08251 -0.01010 0.02356
Cd4 -0.04113 -0.00527 -0.02636
Cd5 0.04500 -0.01142 -0.00296
Pb1 -0.04487 0.05806 0.00652
Bi1 -0.07583 -0.03615 -0.12960
Bi2 -0.02862 0.03251 0.28341
Bi3 0.05004 -0.15670 -0.09113
Bi4 0.06996 0.05297 -0.24424
Bi5 -0.06412 0.04276 -0.00802
Bi6 -0.05324 0.07846 0.15276

strain yz +2%
b1 6×4×3 0.25042470 165.27012009 165.52054479
b2 6×4×3 -0.05842374 179.70016045 179.64173671
b3 6×4×3 0.05986180 181.16677709 181.22663889
stress -0.1168 -0.2618 -0.2894 1.0634 0.0759 -0.0393
O1 0.01688 0.00398 -0.02031
O2 -0.02072 -0.01097 0.04019
O3 -0.00448 0.04641 -0.05562
O4 0.01967 0.03736 -0.06301
O5 0.00834 0.02364 -0.06891
O6 0.00465 -0.01032 0.11985
O7 -0.00301 0.00186 -0.09787
O8 -0.25035 -0.11352 0.22571
O9 -0.01569 0.01331 -0.05888
O10 0.09078 0.69244 -0.57314
O11 -0.00141 -0.07011 0.01710
O12 0.24286 0.10903 -0.21568
O13 -0.01645 0.06956 0.03211
O14 0.04447 -0.02770 0.07718
O15 0.03568 0.03483 0.07641
O16 -0.01327 0.00204 0.11677
O17 -0.00119 0.01012 -0.01014
O18 -0.10874 -0.68286 0.57357
F1 -0.00136 -0.00410 -0.00459
F2 0.01548 -0.01109 0.06966
F3 0.03319 -0.03657 0.02225
F4 -0.00068 -0.02327 -0.02179
F5 0.00561 0.02228 0.00335
F6 -0.03907 -0.01916 -0.03360
Cd1 0.00414 0.04108 -0.01529
Cd2 -0.00283 -0.04290 -0.06243
Cd3 0.04164 0.06324 0.06524
Cd4 -0.04834 -0.04340 -0.04411
Cd5 0.02135 0.00640 0.03700
Pb1 -0.03003 -0.05821 -0.09137
Bi1 -0.00023 0.00140 0.01871
Bi2 -0.03233 -0.02437 -0.03727
Bi3 -0.01267 0.07489 0.15926
Bi4 -0.00717 0.03642 -0.05903
Bi5 0.02650 -0.06202 -0.07452
Bi6 -0.00121 -0.04974 -0.04679

strain yz -2%
b1 6×4×3 0.25069280 165.27012009 165.52081289
b2 6×4×3 -0.05995422 179.70016045 179.64020623
b3 6×4×3 0.06495874 181.16677709 181.23173583
stress 0.0836 0.2303 0.2536 -1.0395 -0.0735 0.0329
O1 -0.01236 -0.00582 0.01503
O2 0.02025 0.00858 -0.04824
O3 0.00334 -0.04698 0.05729
O4 -0.02467 -0.03602 0.05767
O5 -0.00854 -0.01621 0.06779
O6 0.00061 0.00301 -0.11956
O7 0.00151 0.00239 0.09378
O8 0.23671 0.11156 -0.21411
O9 0.00382 -0.01145 0.06534
O10 -0.08096 -0.63491 0.53022
O11 -0.00007 0.07057 -0.00998
O12 -0.23156 -0.10581 0.20461
O13 0.01516 -0.07198 -0.02716
O14 -0.04409 0.02430 -0.07629
O15 -0.03906 -0.03242 -0.07836
O16 0.01922 -0.00639 -0.11652
O17 -0.00371 -0.00356 0.00856
O18 0.09812 0.62550 -0.53070
F1 0.00165 0.00624 0.00939
F2 -0.01187 0.00916 -0.06786
F3 -0.03299 0.03458 -0.02569
F4 -0.00162 0.02334 0.02066
F5 -0.00792 -0.02560 -0.00436
F6 0.03723 0.02020 0.03757
Cd1 -0.00005 -0.03832 0.01278
Cd2 0.00270 0.04700 0.06873
Cd3 -0.03831 -0.05766 -0.06669
Cd4 0.04600 0.04199 0.04311
Cd5 -0.02077 -0.00817 -0.03619
Pb1 0.03045 0.06154 0.09357
Bi1 -0.00721 -0.00756 -0.02199
Bi2 0.03626 0.01951 0.04115
Bi3 0.01555 -0.08219 -0.17137
Bi4 0.01546 -0.02863 0.06795
Bi5 -0.02883 0.06146 0.07933
Bi6 0.01059 0.04881 0.04048

strain xz +2%
b1 6×4×3 0.25600646 165.27012009 165.52612655
b2 6×4×3 -0.05928687 179.70016045 179.64087358
b3 6×4×3 0.06208096 181.16677709 181.22885805
stress -0.3325 -0.1139 -0.1537 0.0807 1.3557 -0.0865
O1 -0.11505 0.02048 0.03672
O2 -0.06086 -0.01809 0.16986
O3 0.07614 -0.00701 -0.18486
O4 -0.01439 0.00025 0.00747
O5 0.03918 -0.01334 0.09610
O6 -0.06075 0.01807 -0.23156
O7 0.02177 0.00664 -0.23070
O8 -0.58371 -0.26410 0.52513
O9 0.00526 -0.00356 0.15419
O10 0.01437 0.07632 -0.08071
O11 -0.03602 0.03344 0.06897
O12 0.57002 0.26121 -0.52415
O13 0.08379 -0.02644 -0.08799
O14 -0.01227 0.04186 -0.06510
O15 -0.07371 -0.01328 -0.17889
O16 0.07977 -0.04139 -0.09534
O17 0.00697 0.04256 0.01313
O18 -0.01648 -0.09729 0.07679
F1 0.04698 -0.03700 0.09240
F2 -0.01865 0.01580 -0.02254
F3 0.01708 0.04993 0.06831
F4 -0.01216 0.00053 0.01420
F5 -0.03258 0.00305 -0.03118
F6 0.06510 -0.03180 0.12309
Cd1 0.01315 -0.00285 -0.10742
Cd2 0.03516 -0.00334 0.04606
Cd3 -0.06349 0.06174 -0.15994
Cd4 -0.00468 -0.05449 0.04510
Cd5 0.03402 0.03586 -0.12264
Pb1 0.11485 -0.02696 0.13198
Bi1 -0.05443 -0.00222 0.33783
Bi2 -0.12355 -0.04041 0.12551
Bi3 -0.00238 -0.01029 -0.14797
Bi4 0.20171 -0.03657 -0.06698
Bi5 0.04300 0.09339 0.10722
Bi6 -0.18312 -0.03067 0.09781

strain xz -2%
b1 6×4×3 0.24509467 165.27012009 165.51521476
b2 6×4×3 -0.05903183 179.70016045 179.64112862
b3 6×4×3 0.06248455 181.16677709 181.22926163
stress 0.1962 0.0623 0.0166 -0.0686 -1.3513 0.0837
O1 0.11181 -0.02033 -0.03039
O2 0.03797 0.01324 -0.17234
O3 -0.05362 0.00556 0.17452
O4 0.00381 0.00097 -0.01212
O5 -0.04764 0.01629 -0.09737
O6 0.07610 -0.02249 0.23380
O7 -0.00421 -0.00309 0.22546
O8 0.53735 0.23846 -0.48400
O9 -0.02150 0.00902 -0.15611
O10 -0.01546 -0.07554 0.07990
O11 0.02382 -0.02852 -0.06851
O12 -0.52559 -0.23397 0.48181
O13 -0.07388 0.02101 0.07862
O14 0.02570 -0.04346 0.07469
O15 0.08368 0.01805 0.18911
O16 -0.06839 0.03485 0.09245
O17 -0.01689 -0.03856 -0.01939
O18 0.01792 0.09536 -0.07678
F1 -0.05632 0.04222 -0.09165
F2 0.02746 -0.01917 0.02978
F3 -0.02306 -0.05142 -0.06374
F4 0.00897 0.00038 -0.01113
F5 0.03593 -0.00558 0.03282
F6 -0.07545 0.03639 -0.12843
Cd1 -0.00282 0.00570 0.11187
Cd2 -0.03129 0.00728 -0.04814
Cd3 0.07942 -0.06415 0.17123
Cd4 -0.00532 0.05000 -0.04690
Cd5 -0.02490 -0.03932 0.12022
Pb1 -0.13143 0.03794 -0.14078
Bi1 0.02619 -0.00406 -0.34816
Bi2 0.11315 0.03376 -0.08937
Bi3 0.00974 -0.01136 0.13806
Bi4 -0.18263 0.05128 0.03833
Bi5 -0.04275 -0.08904 -0.10978
Bi6 0.18419 0.03229 -0.07758

strain xy +2%
b1 6×4×3 0.25495803 165.27012009 165.52507812
b2 6×4×3 -0.05457789 179.70016045 179.64558256
b3 6×4×3 0.06287436 181.16677709 181.22965144
stress -0.0088 0.0840 0.0542 -0.0370 -0.0835 1.1786
O1 -0.08795 0.03116 0.01423
O2 0.01453 0.00927 -0.00368
O3 -0.05175 0.03556 0.01992
O4 -0.09277 -0.22005 0.00888
O5 -0.00919 -0.16866 -0.01059
O6 -0.00867 -0.01913 0.03738
O7 -0.05448 0.02357 0.00534
O8 0.25092 0.11525 -0.24348
O9 -0.05944 0.04454 -0.00365
O10 0.00288 -0.10452 0.08218
O11 0.01045 -0.08829 -0.00094
O12 -0.28148 -0.11684 0.23221
O13 0.06078 0.20612 -0.01359
O14 0.01571 0.07655 0.03707
O15 0.04502 0.09549 0.00610
O16 0.13559 -0.06302 -0.00698
O17 0.03436 -0.16534 -0.02537
O18 0.02222 0.11863 -0.09890
F1 -0.00680 -0.02150 0.00694
F2 0.03524 0.04609 0.00721
F3 -0.00406 -0.03135 0.00695
F4 -0.01536 -0.00346 -0.00857
F5 0.01707 0.04653 0.01827
F6 -0.05470 -0.05121 -0.04320
Cd1 -0.07774 0.03848 -0.01523
Cd2 0.05953 0.07539 -0.01157
Cd3 -0.08480 0.14437 0.05616
Cd4 0.06851 -0.08761 -0.07773
Cd5 -0.01694 0.03067 0.04868
Pb1 0.04908 -0.10615 -0.01725
Bi1 0.09845 -0.08819 0.04811
Bi2 -0.04658 0.16850 -0.04133
Bi3 0.18771 0.00124 -0.03853
Bi4 0.01970 -0.10983 -0.00318
Bi5 -0.02220 0.09322 0.01408
Bi6 -0.15281 0.04452 0.01401

strain xy -2%
b1 6×4×3 0.24617844 165.27012009 165.51629853
b2 6×4×3 -0.06398887 179.70016045 179.63617158
b3 6×4×3 0.06203926 181.16677709 181.22881635
stress -0.1008 -0.2077 -0.1086 0.0351 0.0865 -1.1831
O1 0.09688 -0.02863 -0.01517
O2 -0.00705 0.00052 -0.00283
O3 0.04374 -0.02247 -0.01914
O4 0.09650 0.23018 -0.01251
O5 0.02699 0.17848 0.00601
O6 0.00818 0.02333 -0.03592
O7 0.04614 -0.02765 -0.00556
O8 -0.26369 -0.11661 0.25813
O9 0.04799 -0.04131 0.00755
O10 -0.00530 0.10429 -0.08296
O11 0.00229 0.08510 0.00295
O12 0.29024 0.11959 -0.24646
O13 -0.07415 -0.21120 0.01474
O14 -0.03207 -0.07824 -0.03855
O15 -0.05598 -0.10050 -0.01111
O16 -0.12906 0.05080 0.00067
O17 -0.01899 0.16163 0.02222
O18 -0.01982 -0.12083 0.09911
F1 0.00973 0.01925 -0.00145
F2 -0.03516 -0.05124 -0.00454
F3 0.00713 0.03680 -0.00830
F4 0.01362 0.00562 0.00941
F5 -0.01988 -0.05436 -0.01913
F6 0.06053 0.05842 0.04890
Cd1 0.07893 -0.04074 0.01409
Cd2 -0.06735 -0.08353 0.01794
Cd3 0.07612 -0.13760 -0.05009
Cd4 -0.06564 0.07411 0.08286
Cd5 0.00986 -0.03105 -0.05244
Pb1 -0.03481 0.09500 0.02102
Bi1 -0.09784 0.08106 -0.05221
Bi2 0.03896 -0.15502 0.05032
Bi3 -0.19366 -0.02821 0.02756
Bi4 -0.00481 0.11424 0.00216
Bi5 0.01608 -0.08855 -0.01147
Bi6 0.15538 -0.02066 -0.01586
```

A change of one cycle is a polarisation of one electron's charge times that vector over the volume. For the strain yy the phases change by 0.01124, 0.00476, 0.00004 over 2%. Multiplying by the unstrained vectors, dividing by 540.08 Å³ and by the strain, and taking 1 e/Å² as 16.022 C/m² gives 0.092, 0.056, 0.001 C/m² along x, y and z. Here and below a 3×6 matrix has the polarisation along x, y and z as rows and the strains xx, yy, zz, yz, xz and xy as columns. With the atoms held, and averaged over the symmetry, the piezoelectric tensor e in C/m² is:

```
-0.024   0.092  -0.066   0.009   0.046   0.034
 0.021   0.056  -0.055   0.015  -0.001   0.055
 0.017   0.001   0.052  -0.046  -0.004   0.007
```

Real atoms don't stay put. The strain's forces on them, Λ, shift them by Φ⁻¹Λ, where Φ is the force constants, and the Born charges turn those shifts into a polarisation. The shifts, in Å for a strain of 1, are the following for one atom of each site, along x, y and z:

| Site | xx | yy | zz | yz | xz | xy |
| --- | --- | --- | --- | --- | --- | --- |
| O1 | -0.32 0.40 -1.30 | -0.36 -1.42 -0.35 | -0.92 -0.38 -1.36 | -0.07 0.63 0.10 | -0.68 -0.30 0.05 | -0.08 -0.18 0.63 |
| O2 | 2.42 -2.15 0.35 | 0.24 -2.59 -0.03 | 2.09 -3.71 -0.32 | -0.79 0.58 -0.52 | 0.38 0.27 0.64 | -1.25 2.67 0.25 |
| O3 | -0.33 -1.20 -0.04 | -0.94 -2.25 -0.53 | -0.02 -2.21 -0.84 | 0.38 -0.35 -0.90 | 0.31 -0.12 -0.47 | 0.13 0.71 0.43 |
| O4 | 0.26 0.11 -0.05 | -0.82 -0.40 -0.60 | -0.06 -0.34 1.16 | -0.20 1.08 -1.56 | 0.23 -0.09 0.36 | -0.60 -0.91 1.39 |
| O5 | -0.90 0.18 0.23 | -1.22 -0.32 -0.68 | -0.35 1.79 0.47 | -0.05 0.71 -0.16 | 0.48 0.32 0.04 | 0.02 -0.10 0.50 |
| O6 | -1.50 0.22 0.11 | 0.93 2.45 0.08 | -0.74 0.33 -0.82 | 0.12 0.63 0.19 | -0.62 -0.10 -0.45 | -0.21 -1.96 0.53 |
| O7 | 0.67 -0.58 -1.51 | 0.21 -1.56 -1.01 | 1.24 -1.34 -0.53 | -0.71 -0.25 -1.60 | 0.20 -0.49 -0.61 | -0.75 0.05 -0.24 |
| O8 | 1.57 -0.04 -0.43 | 0.86 0.81 -0.39 | 0.01 0.75 0.01 | 1.20 -1.74 -0.03 | -1.62 0.11 -0.09 | -2.27 0.51 -0.36 |
| O9 | -0.37 -0.18 0.20 | -0.43 -0.20 0.14 | -0.56 0.81 1.22 | -0.13 1.07 -0.09 | 0.41 0.14 0.50 | 0.40 0.35 0.29 |
| O10 | -1.20 0.31 1.64 | -0.42 -0.40 2.27 | -0.66 0.90 -0.12 | -1.15 0.59 0.83 | 0.62 -1.50 -0.67 | 1.86 0.03 -2.37 |
| O11 | 0.31 -0.47 0.54 | -0.18 -0.47 -0.14 | 0.93 -0.73 -1.32 | 0.33 -1.30 -0.27 | -0.55 0.52 0.46 | -0.29 -0.31 -0.19 |
| O12 | 1.25 -0.09 0.15 | 2.19 2.01 1.81 | -1.01 0.19 -0.58 | 1.19 0.01 0.45 | -1.06 -0.12 -0.45 | -2.92 -1.53 -1.65 |
| O13 | 0.27 0.44 1.90 | 2.70 0.14 3.70 | 0.37 -0.73 2.90 | -0.71 1.31 0.33 | 0.39 -0.23 0.19 | 0.61 0.44 -1.33 |
| O14 | -0.16 -0.27 0.25 | 0.14 0.71 -0.55 | 0.23 -0.80 -0.21 | 0.51 -0.87 0.21 | 0.08 0.04 -0.29 | 0.09 0.33 0.52 |
| O15 | -0.79 1.63 -0.30 | 0.08 1.79 -0.43 | -1.54 0.39 -0.16 | 0.84 -0.62 0.62 | -0.11 0.00 0.36 | 1.12 -0.24 0.26 |
| O16 | -1.59 0.81 -0.03 | 0.35 2.18 -0.64 | -0.88 1.15 -0.61 | 0.05 0.47 1.99 | 0.05 0.09 -1.19 | 1.14 -0.36 0.38 |
| O17 | -0.04 -0.08 0.10 | -0.40 0.13 0.41 | 0.63 -1.07 -0.33 | 0.29 -0.49 -0.50 | 0.21 0.02 0.37 | 0.11 -0.34 -0.74 |
| O18 | -1.09 0.31 1.63 | -0.07 1.55 3.54 | 0.56 1.00 -0.54 | -1.36 0.94 2.14 | -0.20 -1.09 -0.20 | 1.58 -0.19 -2.81 |
| F1 | -0.22 -0.35 -0.24 | -0.98 -1.11 -0.87 | 0.09 1.80 0.79 | -0.65 -2.44 -0.28 | 0.40 1.03 1.18 | 1.23 0.55 0.25 |
| F2 | -1.17 0.37 0.18 | -0.67 1.45 -0.33 | -0.61 1.39 1.85 | -0.44 -0.66 2.66 | 0.63 0.50 -1.12 | 1.58 0.48 -0.02 |
| F3 | 0.74 -1.20 -0.26 | -0.96 -1.39 -1.06 | 0.12 0.73 0.03 | -0.11 0.24 0.09 | 0.74 0.00 1.36 | -1.34 -0.08 1.29 |
| F4 | -0.84 -0.11 -1.11 | -0.32 -1.21 -0.66 | 0.34 0.42 1.95 | -0.65 1.42 -1.35 | -0.44 -0.04 -0.02 | 0.07 -0.78 0.63 |
| F5 | -0.55 0.91 -0.87 | -1.66 2.52 -1.64 | 0.24 0.33 -1.22 | 0.59 -0.33 -1.68 | -0.14 0.37 -0.46 | -0.73 1.03 -0.31 |
| F6 | -0.08 -1.64 -0.16 | 0.76 -3.18 -0.17 | 1.22 0.23 -1.85 | 1.30 -1.59 -0.38 | -0.71 0.57 0.54 | -1.56 0.55 0.15 |
| Cd1 | -0.07 -0.48 -0.35 | -0.34 0.50 -0.62 | -1.00 1.12 0.09 | -0.05 0.50 -0.32 | 0.25 0.10 -0.53 | -0.30 -0.20 0.69 |
| Cd2 | 0.96 1.00 0.00 | -0.11 -0.54 -0.60 | 0.29 -1.56 0.38 | -0.36 -0.07 -1.05 | 0.52 -0.04 -0.20 | 0.90 0.74 0.06 |
| Cd3 | -0.50 -0.25 -0.30 | 0.56 0.27 1.45 | -1.96 1.14 -0.15 | 1.00 1.35 1.16 | -0.34 0.03 -1.26 | -1.68 -0.02 0.19 |
| Cd4 | 0.14 0.19 -0.11 | -0.37 0.54 -1.05 | 0.46 -0.73 1.03 | 0.30 -1.31 0.30 | -0.11 -0.15 0.87 | 0.90 -0.13 -0.08 |
| Cd5 | 0.02 -0.90 0.38 | -0.16 -0.47 -0.40 | -0.64 1.10 0.36 | 0.55 -0.61 0.27 | -0.02 0.49 -0.61 | -0.02 0.26 0.43 |
| Pb1 | 0.27 0.30 0.88 | -0.14 0.71 -0.38 | 0.88 -1.40 -0.05 | 0.30 -0.64 -0.04 | 0.20 -0.13 0.47 | 0.23 -0.09 0.08 |
| Bi1 | 0.95 2.85 -0.45 | 0.62 2.20 -0.21 | -0.18 1.38 0.90 | -0.18 0.37 0.76 | 0.29 -0.27 1.39 | 1.42 -1.44 0.18 |
| Bi2 | 2.58 0.22 -0.97 | 1.58 -1.27 -0.31 | 1.00 -1.36 -2.34 | -0.44 -0.87 -0.90 | -0.62 -0.34 0.03 | 0.04 0.90 0.19 |
| Bi3 | -0.70 0.49 0.21 | -0.56 1.60 -0.39 | -0.67 2.04 1.19 | -0.29 0.77 0.77 | 0.60 0.13 0.22 | 1.47 0.20 0.52 |
| Bi4 | -0.39 -0.32 0.06 | -0.89 -0.88 0.61 | 0.76 -1.24 0.94 | -0.93 1.49 -0.75 | 1.12 -0.23 -0.23 | -0.27 -0.68 -0.07 |
| Bi5 | -0.25 0.75 0.12 | 0.37 0.14 -0.07 | -0.45 -0.28 -0.01 | -0.15 1.03 0.12 | -0.07 0.06 0.05 | 0.25 -0.38 0.57 |
| Bi6 | 0.65 -1.17 -0.47 | 0.41 -2.02 0.11 | 0.79 -1.10 -1.89 | 0.47 -1.05 -0.63 | -0.82 0.44 -0.26 | -0.88 0.11 -0.25 |

They add this to e, in C/m²:

```
 0.803   0.587   0.091  -0.082  -0.014   0.233
 0.428   0.384   0.073   0.005  -0.122  -0.089
 0.029   0.185  -0.008  -0.051   0.030   0.008
```

So the whole tensor is:

```
 0.779   0.679   0.026  -0.074   0.032   0.267
 0.449   0.440   0.018   0.021  -0.122  -0.034
 0.046   0.186   0.044  -0.097   0.026   0.015
```

Its largest entry has a size of 0.78 ± 0.01 C/m². Worked out again, it changes by 0.005 with every frequency raised by 0.06%, as the tests moved the first frozen mode, with its noise added in quadrature.

The same shifts lower the elastic constants by ΛᵀΦ⁻¹Λ/V, from a mean of 201.4 GPa for C₁₁, C₂₂ and C₃₃ with the atoms held to 104.3. At zero field, in GPa, they are:

```
126.4   40.0   43.5   -4.9   -0.3    3.5
 40.0   91.9   36.0  -10.2    5.7    3.4
 43.5   36.0   94.6  -10.0   -3.6    5.4
 -4.9  -10.2  -10.0   15.8    4.7    1.2
 -0.3    5.7   -3.6    4.7   23.7   -4.0
  3.5    3.4    5.4    1.2   -4.0   20.4
```

The response to a stress is d = e C⁻¹, in pC/N:

```
 5.70   6.08  -5.79  -4.28   2.19  13.30
 2.96   6.21  -2.81   7.64  -9.36  -4.74
-0.14   1.44  -0.70  -6.46   2.20   1.52
```

Over all directions, the largest longitudinal coefficient, the charge on two faces for a force across them, is 11.0 ± 0.2 pC/N, along (0.83, 0.55, -0.03). Worked out again, it changes by 0.13 with every frequency raised by 0.06%, as the tests moved the first frozen mode, with its noise added in quadrature; by 0.01 with the field's response from the other k-mesh. In quadrature those give 0.13. The strained cells' mesh, cutoff and step weren't tested, and aren't in these error bars. In Kelvin's form, which doubles the shear constants, the lowest eigenvalue of the elastic constants is 20.5 GPa.

The log of the vibrations tells of the spins.

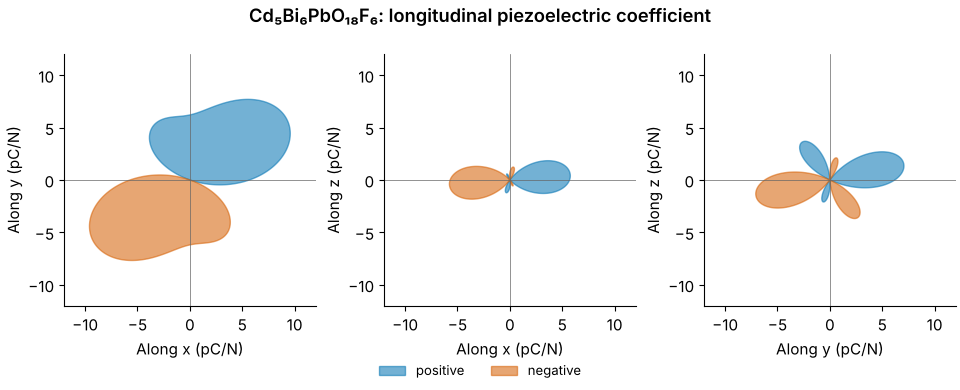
The longitudinal piezoelectric coefficient of ordering F1-6 (P1) in the three Cartesian planes. The distance from the centre is its size along that direction, and the colour its sign. A plane that looks empty has almost none.

#### Polarisation

The point group 1 is polar. A polarisation has a meaning only against a non-polar reference, and no centrosymmetric arrangement was found in this cell, so none is given.

#### Second harmonics

The second-harmonic coefficients weren't calculated, since third-order perturbation theory was used only without spin.

These values belong to single orderings and aren't averaged. A disordered crystal that holds each ordering and its inverse equally has no net piezoelectricity, polarisation or second harmonic.

The error bars are numerical, and rounded up. They leave out the functional's own error, which is usually the larger, and all effects of temperature.


These are this log's own runs. The modes and the unstrained crystal's tensors are from those of the earlier logs, whose wall times name their builds.

```
Our DFT code, r²SCAN+rVV10 with spin, the stress and forces of a strained cell: 36 atoms (P1 at rest), 6×4×3 k-points, 500 eV, 47 s (median of 12 runs) on one NVIDIA H100 GPU
Our DFT code, r²SCAN+rVV10 with spin, the stress and forces of a strained cell: 36 atoms (P1 at rest), 6×4×3 k-points, 500 eV, 49 s (median of 12 runs) on one NVIDIA H100 GPU
```

### Limits

All values are at 0 K, for a single domain.

## Infrared spectrum and reflectivity: polymorph F1 of Cd5Bi6PbO18F6

Polymorph F1 of Cd5Bi6PbO18F6 has several orderings, and each that is calculated stands for those nearest to it. At 300 K, ordering F1-1 (P1) stands for 60% and ordering F1-6 (P1) stands for 40% of the polymorph.

### Ordering F1-1 (P1)

#### The lines

A vibration absorbs infrared light if it moves charge. Its dipole p is the sum over the atoms of the Born charge times the mass-weighted eigenvector over the root of the mass. The modes are from r²SCAN+rVV10 and the Born charges from HSE06, both in our DFT code. A line's strength, averaged over directions, is 974.88 |p|² in km/mol of cells, with p in e/√amu. For the strongest, at 312 cm⁻¹ (A), that is 974.88 × 1.33120 = 1297.8 km/mol, and the cell holds one formula unit.

The log of the vibrations tells of the spins.

| cm⁻¹ | µm | Symmetry | Strength (km/mol per formula unit) | Share of all (%) | Share along x, y, z (%) | Kinetic energy and motion |
| --- | --- | --- | --- | --- | --- | --- |
| 37.5 | 266.8 | A | 59.4 | 0.3 | 16 31 54 | Bi 67% |
| 40.1 | 249.6 | A | 25.4 | 0.1 | 4 74 22 | Bi 45%, Cd 26% |
| 44.4 | 225.5 | A | 11.0 | 0.1 | 11 77 12 | Bi 44%, O 23%, Cd 20% |
| 48.8 | 205.0 | A | 46.2 | 0.2 | 3 43 54 | Bi 37%, O 31%, Cd 17% |
| 51.2 | 195.4 | A | 10.2 | 0.1 | 99 1 0 | Bi 44%, O 29%, Cd 18% |
| 53.6 | 186.6 | A | 0.799 | 0.0 | 7 79 14 | Bi 53%, Cd 17% |
| 54.0 | 185.3 | A | 1.79 | 0.0 | 12 27 61 | O 59%, Bi 28% |
| 60.4 | 165.6 | A | 3.86 | 0.0 | 82 11 7 | Cd 42%, Bi 35% |
| 62.0 | 161.3 | A | 40.4 | 0.2 | 9 86 5 | O 34%, Bi 33%, Cd 27% |
| 62.6 | 159.7 | A | 16.1 | 0.1 | 8 59 33 | O 43%, Bi 29%, Cd 20% |
| 69.2 | 144.4 | A | 2.11 | 0.0 | 48 6 46 | O 47%, Cd 22%, Bi 17% |
| 73.4 | 136.2 | A | 5.94 | 0.0 | 31 10 59 | Bi 44%, Cd 24%, O 17% |
| 74.9 | 133.5 | A | 21.3 | 0.1 | 1 8 91 | O 56%, Bi 26% |
| 78.6 | 127.2 | A | 16.5 | 0.1 | 36 31 32 | Bi 47%, Cd 27%, O 18% |
| 80.9 | 123.7 | A | 17.1 | 0.1 | 51 49 0 | Bi 41%, Cd 27% |
| 82.6 | 121.0 | A | 16.5 | 0.1 | 23 76 1 | O 34%, Bi 24%, Cd 22% |
| 85.5 | 116.9 | A | 26.4 | 0.1 | 3 80 17 | Bi 37%, O 27%, Cd 23% |
| 86.0 | 116.3 | A | 32.7 | 0.2 | 2 60 38 | Cd 30%, Bi 23%, O 20% |
| 91.6 | 109.2 | A | 39.1 | 0.2 | 40 56 4 | Bi 45%, Cd 25%, O 21% |
| 93.1 | 107.4 | A | 31.9 | 0.2 | 0 29 70 | O 36%, Cd 26%, Bi 17% |
| 97.1 | 102.9 | A | 31.3 | 0.2 | 15 83 2 | Cd 47%, Bi 22%, F 15% |
| 98.3 | 101.7 | A | 7.86 | 0.0 | 5 8 87 | O 30%, Cd 30%, Bi 20% |
| 100.1 | 99.9 | A | 69.8 | 0.4 | 91 7 3 | Bi 54%, Cd 28% |
| 101.5 | 98.5 | A | 152 | 0.8 | 84 8 8 | Cd 40%, Bi 32%, O 19% |
| 104.8 | 95.4 | A | 70.8 | 0.4 | 23 27 51 | O 28%, Cd 27%, F 24% |
| 109.0 | 91.7 | A | 14.7 | 0.1 | 2 93 5 | Bi 41%, Cd 28%, O 15% |
| 111.4 | 89.8 | A | 43.4 | 0.2 | 1 5 94 | Cd 45%, Bi 24%, F 19% |
| 114.7 | 87.2 | A | 11.9 | 0.1 | 16 41 43 | Cd 50%, Bi 24% |
| 116.3 | 86.0 | A | 5.26 | 0.0 | 27 1 72 | O 81% |
| 121.1 | 82.6 | A | 6.04 | 0.0 | 2 24 75 | Cd 47%, Bi 24%, F 19% |
| 124.1 | 80.6 | A | 111 | 0.6 | 8 3 90 | Bi 35%, Cd 22%, O 19% |
| 125.0 | 80.0 | A | 103 | 0.5 | 31 14 55 | F 54%, Bi 20% |
| 129.3 | 77.3 | A | 62.6 | 0.3 | 2 62 36 | F 31%, Bi 28%, O 21% |
| 133.9 | 74.7 | A | 17.9 | 0.1 | 39 39 22 | O 69% |
| 134.7 | 74.2 | A | 44.5 | 0.2 | 1 6 93 | O 42%, Cd 22%, F 17% |
| 135.9 | 73.6 | A | 43.6 | 0.2 | 4 3 93 | F 33%, Cd 29% |
| 138.5 | 72.2 | A | 2.09 | 0.0 | 16 77 7 | Cd 39%, Bi 27%, F 19% |
| 144.6 | 69.2 | A | 61.3 | 0.3 | 0 90 10 | F 39%, Bi 27%, O 16% |
| 145.7 | 68.7 | A | 46.6 | 0.2 | 58 32 10 | Bi 37%, Cd 21%, F 17% |
| 149.5 | 66.9 | A | 7.31 | 0.0 | 12 41 47 | O 68% |
| 150.5 | 66.4 | A | 126 | 0.7 | 40 32 28 | Cd 40%, F 23%, O 21% |
| 157.9 | 63.3 | A | 48.5 | 0.3 | 9 7 85 | Bi 43%, O 29%, F 17% |
| 159.7 | 62.6 | A | 120 | 0.6 | 6 38 57 | O 56%, F 17% |
| 164.2 | 60.9 | A | 133 | 0.7 | 10 10 80 | Bi 36%, F 22%, Cd 16% |
| 165.9 | 60.3 | A | 170 | 0.9 | 16 0 84 | F 52%, O 25% |
| 169.6 | 59.0 | A | 75.7 | 0.4 | 0 18 82 | Bi 34%, O 25%, Cd 24% |
| 175.3 | 57.0 | A | 156 | 0.8 | 5 2 93 | F 47%, Bi 18%, O 17% |
| 177.5 | 56.3 | A | 85.2 | 0.4 | 11 51 38 | Cd 48%, Bi 18%, O 16% |
| 179.6 | 55.7 | A | 161 | 0.8 | 10 88 2 | O 41%, Bi 27%, Cd 15% |
| 183.4 | 54.5 | A | 46.7 | 0.2 | 0 87 13 | F 44%, Bi 20%, O 17% |
| 186.9 | 53.5 | A | 202 | 1.1 | 2 20 78 | O 32%, Cd 27%, F 25% |
| 193.0 | 51.8 | A | 225 | 1.2 | 81 17 2 | O 54%, F 23% |
| 203.3 | 49.2 | A | 143 | 0.8 | 3 57 40 | O 38%, F 23%, Bi 20% |
| 212.4 | 47.1 | A | 116 | 0.6 | 26 65 9 | O 41%, F 30%, Cd 18% |
| 216.6 | 46.2 | A | 85.0 | 0.4 | 7 25 68 | O 42%, F 33% |
| 222.3 | 45.0 | A | 296 | 1.6 | 6 16 77 | F 42%, O 36% |
| 227.5 | 44.0 | A | 38.5 | 0.2 | 1 2 98 | O 40%, F 37% |
| 232.8 | 42.9 | A | 578 | 3.0 | 39 47 14 | F 56%, O 31% |
| 235.1 | 42.5 | A | 84.3 | 0.4 | 62 38 0 | O 74%, F 16% |
| 237.6 | 42.1 | A | 44.8 | 0.2 | 33 30 38 | O 47%, F 39% |
| 240.1 | 41.6 | A | 652 | 3.4 | 51 41 8 | O 63%, F 25% |
| 252.2 | 39.6 | A | 294 | 1.5 | 89 10 1 | O 71%, F 18% |
| 254.3 | 39.3 | A | 74.9 | 0.4 | 50 42 8 | O 49%, F 42% |
| 262.9 | 38.0 | A | 101 | 0.5 | 62 3 35 | O 70%, F 17% |
| 269.4 | 37.1 | A | 886 | 4.7 | 2 10 88 | F 57%, O 30% |
| 281.5 | 35.5 | A | 45.9 | 0.2 | 17 6 77 | O 68%, F 19% |
| 283.1 | 35.3 | A | 581 | 3.1 | 77 19 5 | O 50%, F 43% |
| 295.3 | 33.9 | A | 428 | 2.3 | 17 77 6 | O 72%, F 21% |
| 312.4 | 32.0 | A | 1298 | 6.8 | 48 1 51 | F 50%, O 40% |
| 327.7 | 30.5 | A | 1040 | 5.5 | 79 13 8 | O 75%, F 17% |
| 335.7 | 29.8 | A | 55.9 | 0.3 | 48 39 13 | O 64%, F 30% |
| 341.4 | 29.3 | A | 88.9 | 0.5 | 17 13 70 | O 80%, F 17% |
| 349.3 | 28.6 | A | 955 | 5.0 | 1 55 44 | O 83% |
| 357.3 | 28.0 | A | 263 | 1.4 | 47 53 0 | F 48%, O 44% |
| 364.7 | 27.4 | A | 390 | 2.1 | 0 95 5 | O 77%, F 17% |
| 368.0 | 27.2 | A | 359 | 1.9 | 17 68 15 | O 72%, F 24% |
| 377.6 | 26.5 | A | 205 | 1.1 | 66 2 32 | O 63%, F 31% |
| 384.9 | 26.0 | A | 91.7 | 0.5 | 2 95 3 | F 51%, O 38% |
| 390.3 | 25.6 | A | 377 | 2.0 | 23 62 15 | O 91%; stretches Bi–O |
| 400.8 | 25.0 | A | 369 | 1.9 | 81 4 15 | O 92%; stretches Bi–O |
| 402.3 | 24.9 | A | 538 | 2.8 | 86 12 3 | O 79%, F 16%; stretches Bi–O |
| 409.9 | 24.4 | A | 53.4 | 0.3 | 61 33 6 | O 68%, F 30% |
| 415.8 | 24.1 | A | 464 | 2.4 | 26 11 64 | O 78%, F 17%; stretches Bi–O |
| 423.0 | 23.6 | A | 148 | 0.8 | 6 80 13 | O 90%; stretches Bi–O |
| 431.0 | 23.2 | A | 52.2 | 0.3 | 53 21 26 | O 93%; stretches Bi–O |
| 446.1 | 22.4 | A | 731 | 3.8 | 72 15 13 | O 92%; stretches Bi–O |
| 465.5 | 21.5 | A | 449 | 2.4 | 8 72 20 | O 91%; stretches Bi–O |
| 474.4 | 21.1 | A | 429 | 2.3 | 13 33 53 | O 92%; stretches Bi–O |
| 477.3 | 21.0 | A | 124 | 0.7 | 70 5 26 | O 88%; stretches Bi–O |
| 485.6 | 20.6 | A | 283 | 1.5 | 6 83 11 | O 95%; stretches Bi–O |
| 489.7 | 20.4 | A | 992 | 5.2 | 8 81 11 | O 93%; stretches Bi–O |
| 497.5 | 20.1 | A | 139 | 0.7 | 27 71 2 | O 94%; stretches Bi–O |
| 504.7 | 19.8 | A | 20.1 | 0.1 | 21 40 39 | O 94%; stretches Pb–O and Bi–O |
| 513.9 | 19.5 | A | 67.5 | 0.4 | 64 11 24 | O 94% |
| 521.6 | 19.2 | A | 205 | 1.1 | 84 15 0 | O 96%; stretches Bi–O |
| 530.1 | 18.9 | A | 98.3 | 0.5 | 50 48 1 | O 96%; stretches Bi–O |
| 554.3 | 18.0 | A | 192 | 1.0 | 9 60 30 | O 95%; stretches Bi–O |
| 562.4 | 17.8 | A | 23.4 | 0.1 | 51 48 1 | O 98%; stretches Bi–O |
| 569.8 | 17.5 | A | 667 | 3.5 | 44 17 39 | O 94%; stretches Bi–O |
| 575.7 | 17.4 | A | 29.3 | 0.2 | 1 1 99 | O 97%; stretches Bi–O |
| 600.4 | 16.7 | A | 183 | 1.0 | 13 34 54 | O 97%; stretches Bi–O |
| 620.1 | 16.1 | A | 53.6 | 0.3 | 7 0 93 | O 98%; stretches Bi–O |
| 636.3 | 15.7 | A | 240 | 1.3 | 45 3 52 | O 97%; stretches Bi–O |
| 1585.6 | 6.3 | A | 4.54 | 0.0 | 19 10 71 | O 100%; stretches O–O |
| 1590.8 | 6.3 | A | 0.654 | 0.0 | 8 69 23 | O 100%; stretches O–O |

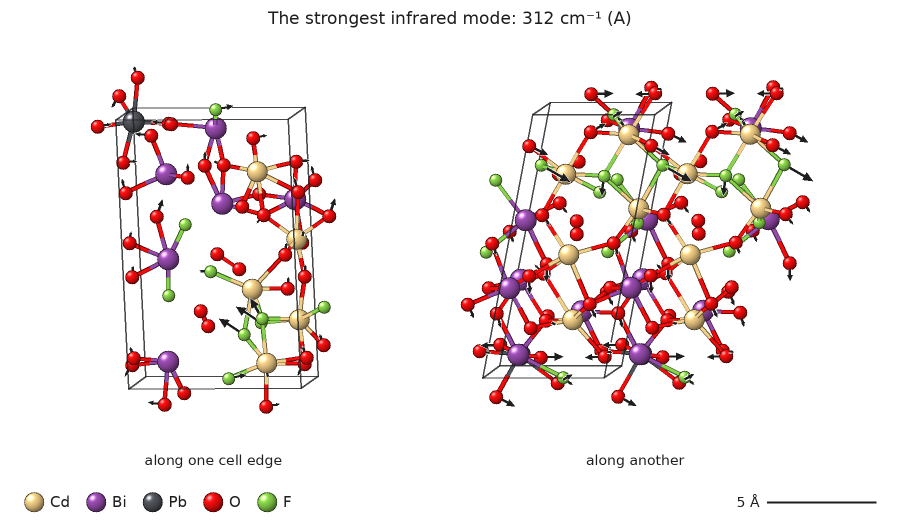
The strongest infrared mode of ordering F1-1 (P1), at 312 cm⁻¹ (A). Its kinetic energy and motion: F 50%, O 40%. The arrows give the atoms' displacements, much enlarged and seen along two edges of the cell. Those under 15% of the largest are left out.

#### The spectrum

A line's oscillator tensor is S(αβ) = 4π(e²/4πε₀) p(α) p(β)/V, with e²/4πε₀ = 14.400 eV Å and V = 544.94 Å³, times 521.47² to put it in cm⁻². With ε∞, from the permittivity's run, in the last row:

| cm⁻¹ | S xx | yy | zz | yz | xz | xy |
| --- | --- | --- | --- | --- | --- | --- |
| 37.5 | 878 | 1679 | 2943 | -2223 | -1608 | 1214 |
| 40.1 | 96 | 1728 | 525 | -953 | -225 | 408 |
| 44.4 | 114 | 786 | 119 | -306 | 117 | -300 |
| 48.8 | 147 | 1831 | 2301 | 2053 | 582 | 519 |
| 51.2 | 932 | 10 | 0 | -2 | -21 | 96 |
| 53.6 | 5 | 59 | 10 | 25 | 7 | 17 |
| 54.0 | 20 | 44 | 102 | -67 | 45 | -30 |
| 60.4 | 294 | 38 | 25 | -31 | 86 | -106 |
| 62.0 | 348 | 3212 | 184 | 770 | 253 | 1057 |
| 62.6 | 113 | 882 | 497 | -662 | 237 | -315 |
| 69.2 | 95 | 11 | 89 | 32 | -92 | -33 |
| 73.4 | 171 | 54 | 325 | -133 | -236 | 96 |
| 74.9 | 19 | 154 | 1797 | 527 | 184 | 54 |
| 78.6 | 550 | 480 | 496 | -488 | 522 | -514 |
| 80.9 | 802 | 771 | 7 | 76 | -77 | -786 |
| 82.6 | 346 | 1167 | 16 | -137 | 75 | -635 |
| 85.5 | 80 | 1959 | 408 | 894 | 181 | 396 |
| 86.0 | 69 | 1820 | 1142 | -1441 | 280 | -353 |
| 91.6 | 1457 | 2029 | 133 | -520 | 441 | -1720 |
| 93.1 | 9 | 869 | 2073 | 1342 | -133 | -86 |
| 97.1 | 434 | 2414 | 51 | 351 | -149 | -1024 |
| 98.3 | 35 | 58 | 635 | -192 | -150 | 45 |
| 100.1 | 5863 | 425 | 179 | 276 | 1023 | 1579 |
| 101.5 | 11814 | 1129 | 1134 | 1132 | 3660 | 3653 |
| 104.8 | 1478 | 1748 | 3328 | 2412 | 2218 | 1607 |
| 109.0 | 22 | 1275 | 67 | 292 | -39 | -169 |
| 111.4 | 40 | 210 | 3774 | -890 | 389 | -92 |
| 114.7 | 177 | 451 | 470 | 461 | -289 | -283 |
| 116.3 | 130 | 6 | 351 | -47 | 214 | -28 |
| 121.1 | 10 | 132 | 418 | -235 | 64 | -36 |
| 124.1 | 784 | 263 | 9270 | 1560 | 2696 | 454 |
| 125.0 | 2939 | 1376 | 5267 | -2693 | -3935 | 2011 |
| 129.3 | 109 | 3622 | 2065 | 2735 | 474 | 628 |
| 133.9 | 653 | 641 | 365 | -483 | 488 | -647 |
| 134.7 | 32 | 265 | 3825 | -1007 | 351 | -92 |
| 135.9 | 161 | 103 | 3771 | 624 | 779 | 129 |
| 138.5 | 31 | 149 | 13 | 44 | -20 | -68 |
| 144.6 | 0 | 5092 | 589 | 1732 | 9 | 25 |
| 145.7 | 2515 | 1377 | 429 | -768 | -1038 | 1861 |
| 149.5 | 78 | 279 | 319 | -299 | -158 | 148 |
| 150.5 | 4661 | 3732 | 3312 | -3516 | 3929 | -4171 |
| 157.9 | 393 | 298 | 3804 | -1065 | 1222 | -342 |
| 159.7 | 622 | 4188 | 6340 | -5153 | 1985 | -1614 |
| 164.2 | 1243 | 1195 | 9899 | -3439 | 3508 | -1219 |
| 165.9 | 2483 | 2 | 13226 | 173 | -5731 | -75 |
| 169.6 | 21 | 1251 | 5737 | -2680 | -347 | 162 |
| 175.3 | 766 | 300 | 13402 | -2005 | 3204 | -479 |
| 177.5 | 887 | 3996 | 3012 | -3469 | 1635 | -1883 |
| 179.6 | 1478 | 13212 | 260 | 1854 | 620 | 4419 |
| 183.4 | 8 | 3752 | 564 | -1455 | -67 | 172 |
| 186.9 | 333 | 3843 | 14576 | -7485 | -2204 | 1131 |
| 193.0 | 16803 | 3549 | 508 | -1343 | -2922 | 7722 |
| 203.3 | 345 | 7638 | 5307 | -6367 | 1352 | -1622 |
| 212.4 | 2795 | 6920 | 1013 | -2648 | -1683 | 4398 |
| 216.6 | 546 | 1945 | 5380 | -3235 | -1713 | 1030 |
| 222.3 | 1741 | 4454 | 21212 | -9720 | -6077 | 2785 |
| 227.5 | 27 | 61 | 3475 | 459 | 309 | 41 |
| 232.8 | 20929 | 25035 | 7609 | 13802 | -12619 | -22890 |
| 235.1 | 4846 | 2930 | 32 | -307 | 395 | -3768 |
| 237.6 | 1352 | 1235 | 1564 | 1390 | -1454 | -1292 |
| 240.1 | 30918 | 24934 | 4575 | -10681 | 11894 | -27765 |
| 252.2 | 24110 | 2840 | 252 | 845 | -2463 | -8274 |
| 254.3 | 3472 | 2932 | 536 | -1253 | -1364 | 3191 |
| 262.9 | 5767 | 314 | 3278 | 1015 | -4348 | -1347 |
| 269.4 | 1947 | 8200 | 71962 | 24291 | 11836 | 3995 |
| 281.5 | 719 | 275 | 3261 | 947 | 1531 | 445 |
| 283.1 | 41214 | 10188 | 2457 | -5003 | 10063 | -20491 |
| 295.3 | 6831 | 30352 | 2492 | 8697 | 4126 | 14399 |
| 312.4 | 57631 | 1108 | 61465 | -8251 | 59517 | -7989 |
| 327.7 | 76193 | 12113 | 7986 | -9835 | -24667 | 30380 |
| 335.7 | 2478 | 2022 | 674 | -1168 | 1293 | -2239 |
| 341.4 | 1425 | 1070 | 5735 | 2477 | -2859 | -1235 |
| 349.3 | 843 | 48566 | 39083 | -43567 | -5739 | 6398 |
| 357.3 | 11416 | 12913 | 1 | 112 | -105 | -12141 |
| 364.7 | 7 | 34308 | 1800 | 7858 | -111 | -483 |
| 368.0 | 5610 | 22734 | 4931 | 10587 | 5259 | 11293 |
| 377.6 | 12583 | 334 | 6027 | -1419 | 8708 | -2050 |
| 384.9 | 149 | 8109 | 233 | 1376 | -187 | -1099 |
| 390.3 | 7977 | 21728 | 5191 | -10620 | 6435 | -13165 |
| 400.8 | 27657 | 1328 | 5218 | 2632 | -12013 | -6059 |
| 402.3 | 42609 | 5849 | 1367 | 2827 | 7631 | 15787 |
| 409.9 | 3010 | 1657 | 279 | -680 | -917 | 2233 |
| 415.8 | 11107 | 4531 | 27331 | -11128 | -17423 | 7094 |
| 423.0 | 890 | 10987 | 1828 | 4481 | 1275 | 3126 |
| 431.0 | 2554 | 1024 | 1255 | 1134 | -1790 | -1618 |
| 446.1 | 48832 | 9965 | 8919 | 9427 | 20869 | 22059 |
| 465.5 | 3155 | 30088 | 8357 | -15858 | -5135 | 9743 |
| 474.4 | 5245 | 13251 | 21249 | -16780 | -10557 | 8337 |
| 477.3 | 7987 | 520 | 2948 | -1238 | -4853 | 2037 |
| 485.6 | 1585 | 21682 | 2979 | -8036 | -2173 | 5863 |
| 489.7 | 7707 | 74370 | 9809 | 27009 | -8695 | -23940 |
| 497.5 | 3496 | 9144 | 239 | -1478 | 914 | -5654 |
| 504.7 | 384 | 750 | 729 | -740 | -529 | 537 |
| 513.9 | 4026 | 708 | 1518 | 1037 | -2472 | -1689 |
| 521.6 | 16031 | 2899 | 82 | -488 | -1148 | 6817 |
| 530.1 | 4576 | 4407 | 118 | 721 | -735 | -4491 |
| 554.3 | 1672 | 10689 | 5384 | 7587 | -3000 | -4227 |
| 562.4 | 1111 | 1032 | 24 | 157 | -163 | -1070 |
| 569.8 | 27039 | 10626 | 24123 | 16010 | -25539 | -16950 |
| 575.7 | 18 | 21 | 2678 | -236 | -222 | 20 |
| 600.4 | 2125 | 5740 | 9076 | -7218 | -4392 | 3493 |
| 620.1 | 340 | 0 | 4620 | -38 | 1253 | -10 |
| 636.3 | 9935 | 652 | 11615 | -2752 | 10742 | -2545 |
| 1585.6 | 80 | 44 | 298 | 114 | -154 | -59 |
| 1590.8 | 5 | 42 | 14 | -24 | 8 | -14 |
| ε∞ | 3.950 | 3.950 | 3.698 | -0.104 | -0.043 | -0.021 |

Each line is a damped oscillator, which adds S/(ω₀² − ω² − iγω) to ε∞. A harmonic calculation gives no γ, so for drawing and tabulating the curves it is set to 3 cm⁻¹ plus 2% of ω₀, which is a setting and not a result. The peaks' heights rest on that, and their areas don't. With the complex index N = √ε, the reflectivity at normal incidence is |(N − 1)/(N + 1)|² and the absorption coefficient is 4πω Im N, with ω in cm⁻¹. Where a line is strong enough for its longitudinal frequency to lie well above it compared with the damping, the real part of the permittivity along its polarisation is negative over much of the range between the two, so light of that polarisation is strongly reflected there (a reststrahlen band), with a peak reflectivity that depends on the assumed damping. The permittivity has off-diagonal entries, which mix the polarisations, so these curves from its diagonal are approximate.

| cm⁻¹ | ε xx (real, imaginary) | ε yy (real, imaginary) | ε zz (real, imaginary) | Reflectivity along x, y, z (%) | Mean absorption (cm⁻¹) |
| --- | --- | --- | --- | --- | --- |
| 20 | 14.70, 0.14 | 18.22, 0.35 | 18.72, 0.36 | 34.4 38.5 39.0 | 8.48 |
| 40 | 12.40, 3.24 | 13.99, 17.00 | 8.70, 11.60 | 32.1 46.1 38.9 | 698 |
| 60 | 14.45, 2.63 | 18.84, 9.01 | 14.05, 2.23 | 34.5 42.1 33.9 | 415 |
| 80 | 16.69, 4.38 | 16.59, 6.48 | 13.96, 3.23 | 37.8 38.8 34.2 | 584 |
| 100 | 22.16, 30.35 | 8.00, 6.86 | 17.70, 5.97 | 55.8 30.9 39.5 | 1928 |
| 120 | 9.30, 2.54 | 11.23, 2.22 | 21.79, 8.84 | 26.7 29.8 44.1 | 840 |
| 140 | 11.11, 1.94 | 13.18, 3.82 | 7.84, 5.38 | 29.4 33.5 28.2 | 1011 |
| 160 | 10.50, 3.01 | 9.95, 6.51 | 18.43, 17.53 | 29.1 32.2 47.7 | 2223 |
| 180 | 12.09, 3.47 | 8.70, 16.33 | -0.48, 10.40 | 31.8 45.1 43.8 | 3800 |
| 200 | 7.88, 3.50 | 9.83, 5.10 | 5.36, 4.31 | 25.2 30.3 22.9 | 1901 |
| 220 | 15.97, 3.78 | 10.60, 5.89 | 10.58, 12.99 | 36.8 32.1 41.2 | 2858 |
| 240 | 7.54, 22.59 | -0.02, 18.42 | 2.89, 5.90 | 51.6 52.4 27.0 | 7285 |
| 260 | 3.05, 6.96 | 3.30, 2.91 | 15.32, 7.27 | 30.1 15.8 38.2 | 3435 |
| 280 | 14.39, 13.31 | 7.91, 4.91 | -4.49, 7.13 | 42.8 27.5 54.1 | 5856 |
| 300 | 8.59, 5.87 | -0.47, 6.41 | 5.86, 4.20 | 29.8 36.5 23.2 | 4562 |
| 320 | 4.90, 12.87 | 7.56, 2.55 | -5.75, 7.26 | 41.5 23.4 59.0 | 7108 |
| 340 | -6.36, 5.40 | 11.45, 5.54 | 2.69, 5.50 | 64.9 32.7 25.8 | 6863 |
| 360 | 0.05, 4.51 | 4.76, 12.67 | -3.23, 3.44 | 29.2 41.2 53.6 | 8417 |
| 380 | 2.68, 5.00 | -0.34, 5.07 | -0.67, 2.63 | 24.0 32.8 29.5 | 6642 |
| 400 | 4.96, 15.94 | -0.79, 3.99 | 1.51, 2.90 | 45.8 32.9 16.0 | 8240 |
| 420 | -3.04, 4.07 | 1.71, 3.55 | -1.85, 4.63 | 50.2 19.0 41.0 | 8655 |
| 440 | 3.17, 5.45 | 3.69, 2.21 | 1.16, 1.67 | 25.3 14.0 9.1 | 4544 |
| 460 | -2.13, 2.51 | 6.75, 4.66 | 2.39, 2.06 | 47.6 25.5 11.0 | 6008 |
| 480 | -0.83, 2.88 | 5.67, 8.17 | -0.65, 3.61 | 31.5 32.4 31.0 | 8672 |
| 500 | -0.27, 1.68 | -6.65, 5.70 | -0.46, 1.11 | 23.0 65.2 28.9 | 9806 |
| 520 | 0.74, 3.09 | -1.88, 1.67 | 0.82, 0.52 | 19.8 51.4 2.1 | 6240 |
| 540 | 0.23, 0.93 | -0.34, 1.01 | 2.01, 0.50 | 11.9 26.4 3.6 | 3664 |
| 560 | 1.98, 1.66 | 0.01, 1.69 | 2.74, 1.66 | 8.5 18.6 9.9 | 4569 |
| 580 | -0.52, 1.31 | -0.18, 0.79 | 0.38, 1.49 | 28.7 23.4 12.9 | 5945 |
| 600 | 0.74, 0.57 | 0.62, 0.86 | 1.35, 1.37 | 2.7 5.9 6.7 | 3309 |
| 620 | 1.43, 0.40 | 0.92, 0.23 | 1.54, 0.95 | 1.4 0.4 4.1 | 1688 |
| 640 | 1.06, 0.92 | 1.33, 0.17 | 0.93, 1.12 | 4.0 0.6 5.9 | 2689 |
| 660 | 1.44, 0.17 | 1.65, 0.09 | 1.38, 0.20 | 0.9 1.6 0.8 | 533 |
| 680 | 1.79, 0.09 | 1.90, 0.06 | 1.76, 0.10 | 2.1 2.5 2.0 | 265 |
| 700 | 2.02, 0.06 | 2.10, 0.05 | 1.99, 0.06 | 3.0 3.4 2.9 | 180 |
| 720 | 2.20, 0.05 | 2.26, 0.04 | 2.16, 0.05 | 3.8 4.0 3.6 | 138 |
| 740 | 2.35, 0.04 | 2.40, 0.04 | 2.30, 0.04 | 4.4 4.6 4.2 | 112 |
| 760 | 2.48, 0.03 | 2.52, 0.03 | 2.41, 0.03 | 5.0 5.1 4.7 | 94.1 |
| 780 | 2.58, 0.03 | 2.62, 0.03 | 2.51, 0.02 | 5.4 5.6 5.1 | 81.1 |
| 800 | 2.68, 0.02 | 2.71, 0.02 | 2.59, 0.02 | 5.8 6.0 5.5 | 71.0 |
| 820 | 2.76, 0.02 | 2.79, 0.02 | 2.67, 0.02 | 6.2 6.3 5.8 | 63.1 |
| 840 | 2.83, 0.02 | 2.86, 0.02 | 2.73, 0.02 | 6.5 6.6 6.1 | 56.6 |
| 860 | 2.90, 0.02 | 2.93, 0.02 | 2.79, 0.01 | 6.8 6.9 6.3 | 51.2 |
| 880 | 2.96, 0.02 | 2.99, 0.02 | 2.84, 0.01 | 7.0 7.1 6.5 | 46.7 |
| 900 | 3.01, 0.01 | 3.04, 0.01 | 2.89, 0.01 | 7.2 7.3 6.7 | 42.8 |
| 920 | 3.06, 0.01 | 3.09, 0.01 | 2.93, 0.01 | 7.4 7.5 6.9 | 39.5 |
| 940 | 3.11, 0.01 | 3.13, 0.01 | 2.97, 0.01 | 7.6 7.7 7.1 | 36.6 |
| 960 | 3.15, 0.01 | 3.17, 0.01 | 3.01, 0.01 | 7.8 7.9 7.2 | 34.0 |
| 980 | 3.19, 0.01 | 3.21, 0.01 | 3.04, 0.01 | 8.0 8.0 7.3 | 31.8 |
| 1000 | 3.23, 0.01 | 3.25, 0.01 | 3.07, 0.01 | 8.1 8.2 7.5 | 29.7 |
| 1020 | 3.26, 0.01 | 3.28, 0.01 | 3.10, 0.01 | 8.2 8.3 7.6 | 27.9 |
| 1040 | 3.29, 0.01 | 3.31, 0.01 | 3.13, 0.01 | 8.4 8.4 7.7 | 26.3 |
| 1060 | 3.32, 0.01 | 3.34, 0.01 | 3.15, 0.01 | 8.5 8.6 7.8 | 24.8 |
| 1080 | 3.34, 0.01 | 3.36, 0.01 | 3.17, 0.01 | 8.6 8.7 7.9 | 23.4 |
| 1100 | 3.37, 0.01 | 3.39, 0.01 | 3.19, 0.01 | 8.7 8.8 8.0 | 22.2 |
| 1120 | 3.39, 0.01 | 3.41, 0.01 | 3.21, 0.00 | 8.8 8.8 8.1 | 21.1 |
| 1140 | 3.42, 0.01 | 3.43, 0.01 | 3.23, 0.00 | 8.9 8.9 8.1 | 20.1 |
| 1160 | 3.44, 0.01 | 3.45, 0.01 | 3.25, 0.00 | 8.9 9.0 8.2 | 19.1 |
| 1180 | 3.45, 0.00 | 3.47, 0.00 | 3.27, 0.00 | 9.0 9.1 8.3 | 18.2 |
| 1200 | 3.47, 0.00 | 3.49, 0.00 | 3.28, 0.00 | 9.1 9.2 8.3 | 17.4 |
| 1220 | 3.49, 0.00 | 3.50, 0.00 | 3.30, 0.00 | 9.2 9.2 8.4 | 16.7 |
| 1240 | 3.51, 0.00 | 3.52, 0.00 | 3.31, 0.00 | 9.2 9.3 8.5 | 15.9 |
| 1260 | 3.52, 0.00 | 3.54, 0.00 | 3.33, 0.00 | 9.3 9.3 8.5 | 15.3 |
| 1280 | 3.54, 0.00 | 3.55, 0.00 | 3.34, 0.00 | 9.3 9.4 8.6 | 14.7 |
| 1300 | 3.55, 0.00 | 3.56, 0.00 | 3.35, 0.00 | 9.4 9.4 8.6 | 14.1 |
| 1320 | 3.56, 0.00 | 3.58, 0.00 | 3.36, 0.00 | 9.5 9.5 8.7 | 13.6 |
| 1340 | 3.58, 0.00 | 3.59, 0.00 | 3.37, 0.00 | 9.5 9.5 8.7 | 13.1 |
| 1360 | 3.59, 0.00 | 3.60, 0.00 | 3.38, 0.00 | 9.5 9.6 8.7 | 12.6 |
| 1380 | 3.60, 0.00 | 3.61, 0.00 | 3.39, 0.00 | 9.6 9.6 8.8 | 12.2 |
| 1400 | 3.61, 0.00 | 3.62, 0.00 | 3.40, 0.00 | 9.6 9.7 8.8 | 11.8 |
| 1420 | 3.62, 0.00 | 3.63, 0.00 | 3.41, 0.00 | 9.7 9.7 8.8 | 11.4 |
| 1440 | 3.63, 0.00 | 3.64, 0.00 | 3.42, 0.00 | 9.7 9.7 8.9 | 11.1 |
| 1460 | 3.64, 0.00 | 3.65, 0.00 | 3.43, 0.00 | 9.7 9.8 8.9 | 10.8 |
| 1480 | 3.65, 0.00 | 3.66, 0.00 | 3.44, 0.00 | 9.8 9.8 8.9 | 10.5 |
| 1500 | 3.66, 0.00 | 3.67, 0.00 | 3.44, 0.00 | 9.8 9.8 9.0 | 10.4 |
| 1520 | 3.67, 0.00 | 3.67, 0.00 | 3.45, 0.00 | 9.8 9.9 9.0 | 10.5 |
| 1540 | 3.67, 0.00 | 3.68, 0.00 | 3.46, 0.00 | 9.9 9.9 9.0 | 11.1 |
| 1560 | 3.68, 0.00 | 3.69, 0.00 | 3.47, 0.00 | 9.9 9.9 9.1 | 13.6 |
| 1580 | 3.69, 0.00 | 3.70, 0.00 | 3.47, 0.01 | 9.9 10.0 9.1 | 22.3 |
| 1600 | 3.69, 0.00 | 3.70, 0.00 | 3.47, 0.00 | 10.0 10.0 9.1 | 18.0 |
| 1620 | 3.70, 0.00 | 3.71, 0.00 | 3.48, 0.00 | 10.0 10.0 9.1 | 11.5 |
| 1640 | 3.71, 0.00 | 3.71, 0.00 | 3.48, 0.00 | 10.0 10.0 9.1 | 9.47 |
| 1660 | 3.71, 0.00 | 3.72, 0.00 | 3.49, 0.00 | 10.0 10.1 9.2 | 8.59 |
| 1680 | 3.72, 0.00 | 3.73, 0.00 | 3.50, 0.00 | 10.1 10.1 9.2 | 8.08 |
| 1700 | 3.72, 0.00 | 3.73, 0.00 | 3.50, 0.00 | 10.1 10.1 9.2 | 7.71 |
| 1720 | 3.73, 0.00 | 3.74, 0.00 | 3.51, 0.00 | 10.1 10.1 9.2 | 7.42 |
| 1740 | 3.74, 0.00 | 3.74, 0.00 | 3.51, 0.00 | 10.1 10.1 9.2 | 7.16 |
| 1760 | 3.74, 0.00 | 3.75, 0.00 | 3.51, 0.00 | 10.1 10.2 9.3 | 6.94 |
| 1780 | 3.75, 0.00 | 3.75, 0.00 | 3.52, 0.00 | 10.2 10.2 9.3 | 6.74 |
| 1800 | 3.75, 0.00 | 3.76, 0.00 | 3.52, 0.00 | 10.2 10.2 9.3 | 6.55 |
| 1820 | 3.75, 0.00 | 3.76, 0.00 | 3.53, 0.00 | 10.2 10.2 9.3 | 6.37 |
| 1840 | 3.76, 0.00 | 3.77, 0.00 | 3.53, 0.00 | 10.2 10.2 9.3 | 6.21 |

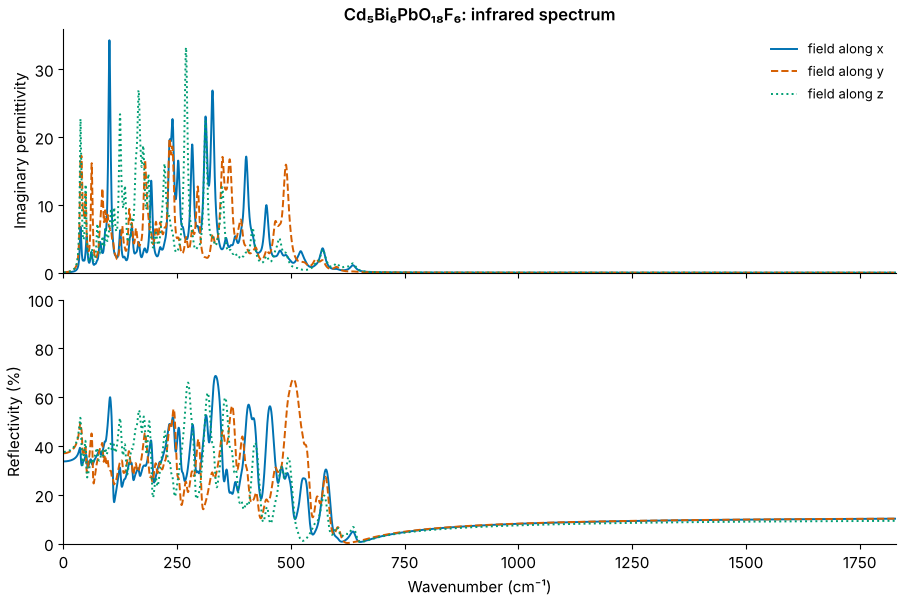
The imaginary permittivity (top) and the reflectivity at normal incidence (bottom) of ordering F1-1 (P1), for light polarised along each Cartesian axis. Each line has an assumed width of 3 cm⁻¹ plus 2% of its frequency.

Without damping, the widest bands of negative permittivity are 570–588 cm⁻¹ along x; 498–513 cm⁻¹ along y; 350–363 cm⁻¹ along z.

#### Error bars

The whole strength is 19018 ± 6 km/mol per formula unit. Worked out again, it changes by 5.5 with the field's response from the other k-mesh.

The error bars are numerical, and rounded up. They leave out the functional's own error, which is usually the larger, and all effects of temperature.

### Ordering F1-6 (P1)

#### The lines

A vibration absorbs infrared light if it moves charge. Its dipole p is the sum over the atoms of the Born charge times the mass-weighted eigenvector over the root of the mass. The modes are from r²SCAN+rVV10 and the Born charges from HSE06, both in our DFT code. A line's strength, averaged over directions, is 974.88 |p|² in km/mol of cells, with p in e/√amu. For the strongest, at 304 cm⁻¹ (A), that is 974.88 × 1.24385 = 1212.6 km/mol, and the cell holds one formula unit.

The log of the vibrations tells of the spins.

| cm⁻¹ | µm | Symmetry | Strength (km/mol per formula unit) | Share of all (%) | Share along x, y, z (%) | Kinetic energy and motion |
| --- | --- | --- | --- | --- | --- | --- |
| 40.3 | 248.0 | A | 13.4 | 0.1 | 1 99 0 | Bi 51%, Cd 26% |
| 41.3 | 241.8 | A | 26.3 | 0.1 | 15 2 83 | Bi 44%, Cd 23%, O 16% |
| 44.5 | 224.8 | A | 34.0 | 0.2 | 13 56 31 | Bi 60% |
| 47.2 | 211.8 | A | 2.49 | 0.0 | 4 53 43 | Bi 48%, Cd 22% |
| 51.5 | 194.1 | A | 34.3 | 0.2 | 98 1 0 | Bi 48%, Cd 17% |
| 55.6 | 179.8 | A | 27.2 | 0.1 | 34 2 64 | Bi 48%, Cd 31%, O 16% |
| 62.0 | 161.3 | A | 16.1 | 0.1 | 1 76 23 | Bi 40%, O 32%, Cd 22% |
| 64.1 | 156.1 | A | 31.2 | 0.2 | 47 53 0 | Bi 50%, Cd 25% |
| 68.0 | 147.1 | A | 29.2 | 0.2 | 26 24 50 | Bi 56%, Cd 16%, O 15% |
| 70.6 | 141.7 | A | 2.48 | 0.0 | 6 5 88 | O 58%, Bi 27% |
| 73.1 | 136.7 | A | 7.53 | 0.0 | 9 86 5 | O 40%, Bi 37% |
| 79.1 | 126.4 | A | 46.6 | 0.2 | 14 44 42 | Bi 51%, Cd 21%, O 19% |
| 79.8 | 125.4 | A | 16.9 | 0.1 | 0 17 82 | O 39%, Bi 32% |
| 82.1 | 121.8 | A | 2.47 | 0.0 | 30 0 70 | Bi 40%, Cd 26%, O 18% |
| 82.8 | 120.8 | A | 15.7 | 0.1 | 6 0 94 | Bi 50%, Cd 27%, O 17% |
| 86.2 | 116.0 | A | 8.81 | 0.0 | 0 23 77 | Bi 53%, Cd 33% |
| 87.2 | 114.7 | A | 47.6 | 0.2 | 44 55 0 | Bi 41%, Cd 27%, O 24% |
| 90.1 | 111.0 | A | 11.5 | 0.1 | 25 72 3 | Bi 31%, Cd 27%, F 26% |
| 91.9 | 108.8 | A | 154 | 0.8 | 54 9 36 | Cd 37%, Bi 27%, F 21% |
| 96.3 | 103.9 | A | 39.4 | 0.2 | 40 25 35 | Cd 42%, O 23%, F 18% |
| 98.7 | 101.3 | A | 109 | 0.6 | 0 6 94 | O 61%, Bi 17% |
| 102.9 | 97.2 | A | 43.7 | 0.2 | 14 86 1 | Cd 27%, Bi 27%, Pb 19% |
| 104.6 | 95.6 | A | 85.5 | 0.4 | 97 0 3 | Bi 37%, Cd 32%, O 19% |
| 106.3 | 94.1 | A | 16.8 | 0.1 | 1 66 32 | O 44%, Cd 22%, Bi 22% |
| 107.2 | 93.3 | A | 63.2 | 0.3 | 73 6 21 | Bi 37%, Cd 35%, O 17% |
| 114.1 | 87.7 | A | 33.4 | 0.2 | 19 0 81 | O 36%, Cd 23%, Bi 20% |
| 115.7 | 86.5 | A | 58.7 | 0.3 | 6 17 77 | Cd 29%, O 28%, Bi 22% |
| 116.2 | 86.0 | A | 11.6 | 0.1 | 1 61 38 | Cd 38%, O 30%, Bi 17% |
| 117.8 | 84.9 | A | 90.7 | 0.5 | 4 14 82 | O 35%, Cd 25%, F 22% |
| 119.7 | 83.6 | A | 4.77 | 0.0 | 29 0 71 | O 36%, Cd 35%, Bi 17% |
| 125.4 | 79.8 | A | 76.5 | 0.4 | 24 42 35 | O 36%, Cd 24% |
| 126.4 | 79.1 | A | 90.7 | 0.5 | 0 7 93 | Cd 36%, F 26%, Bi 16% |
| 130.5 | 76.7 | A | 7.44 | 0.0 | 60 11 30 | O 30%, Cd 27%, F 26% |
| 132.1 | 75.7 | A | 316 | 1.7 | 2 0 98 | Cd 29%, F 29%, Bi 22% |
| 133.5 | 74.9 | A | 44.7 | 0.2 | 13 57 30 | O 44%, Bi 21%, F 16% |
| 140.2 | 71.3 | A | 42.2 | 0.2 | 0 11 89 | Cd 50%, F 19% |
| 142.9 | 70.0 | A | 43.1 | 0.2 | 1 25 74 | Cd 38%, F 30%, Bi 21% |
| 147.4 | 67.8 | A | 362 | 1.9 | 34 3 63 | F 32%, Cd 31%, O 18% |
| 148.1 | 67.5 | A | 53.2 | 0.3 | 6 45 48 | F 35%, Cd 24%, Bi 18% |
| 150.5 | 66.5 | A | 58.5 | 0.3 | 8 12 81 | Bi 40%, O 26%, Cd 19% |
| 157.1 | 63.7 | A | 34.2 | 0.2 | 30 6 65 | O 46%, Bi 18% |
| 157.8 | 63.4 | A | 74.6 | 0.4 | 31 50 18 | Bi 45%, O 21%, Cd 17% |
| 162.2 | 61.7 | A | 61.9 | 0.3 | 17 1 82 | O 37%, F 31%, Bi 17% |
| 164.5 | 60.8 | A | 74.4 | 0.4 | 32 64 4 | F 39%, Cd 23%, O 21% |
| 168.9 | 59.2 | A | 67.4 | 0.4 | 25 0 75 | F 41%, O 30% |
| 170.7 | 58.6 | A | 5.24 | 0.0 | 90 9 1 | O 39%, Cd 25%, Bi 16% |
| 179.0 | 55.9 | A | 56.5 | 0.3 | 36 7 58 | Cd 46%, Bi 23% |
| 182.8 | 54.7 | A | 112 | 0.6 | 1 28 71 | F 35%, Cd 26%, O 23% |
| 186.2 | 53.7 | A | 53.0 | 0.3 | 18 25 57 | O 59%, Cd 16% |
| 190.1 | 52.6 | A | 88.3 | 0.5 | 8 70 23 | F 41%, Bi 26%, O 20% |
| 196.6 | 50.9 | A | 22.8 | 0.1 | 20 80 0 | O 52%, Bi 20%, Cd 17% |
| 203.1 | 49.2 | A | 238 | 1.2 | 80 20 0 | O 39%, F 37%, Cd 16% |
| 207.6 | 48.2 | A | 392 | 2.1 | 22 78 0 | O 68% |
| 210.9 | 47.4 | A | 282 | 1.5 | 92 6 2 | O 57% |
| 219.7 | 45.5 | A | 81.8 | 0.4 | 65 30 4 | F 64%, O 22% |
| 224.6 | 44.5 | A | 77.4 | 0.4 | 1 2 97 | F 83%; stretches Cd–F |
| 226.3 | 44.2 | A | 48.8 | 0.3 | 3 97 0 | O 64%, F 16% |
| 235.4 | 42.5 | A | 1133 | 5.9 | 2 43 55 | O 61%, F 30% |
| 243.2 | 41.1 | A | 89.8 | 0.5 | 20 2 79 | O 75%, F 20% |
| 248.9 | 40.2 | A | 715 | 3.7 | 9 8 83 | O 70%, F 19% |
| 254.2 | 39.3 | A | 301 | 1.6 | 23 71 6 | O 58%, F 35% |
| 260.4 | 38.4 | A | 78.3 | 0.4 | 9 0 91 | O 79% |
| 264.7 | 37.8 | A | 166 | 0.9 | 43 44 14 | O 70%, F 18% |
| 272.4 | 36.7 | A | 153 | 0.8 | 2 97 2 | F 47%, O 44% |
| 277.4 | 36.0 | A | 211 | 1.1 | 0 97 3 | F 48%, O 39%; stretches Cd–F |
| 285.2 | 35.1 | A | 764 | 4.0 | 79 14 7 | O 74%, F 17% |
| 295.5 | 33.8 | A | 53.8 | 0.3 | 4 4 92 | F 53%, O 40%; stretches Cd–F |
| 304.1 | 32.9 | A | 1213 | 6.4 | 58 42 0 | O 71%, F 21% |
| 315.0 | 31.8 | A | 480 | 2.5 | 84 11 5 | O 77% |
| 318.6 | 31.4 | A | 84.5 | 0.4 | 34 64 2 | O 70%, F 25%; stretches Bi–O |
| 330.4 | 30.3 | A | 758 | 4.0 | 0 17 83 | F 58%, O 33%; stretches Cd–F |
| 336.0 | 29.8 | A | 240 | 1.3 | 54 46 0 | O 83% |
| 341.1 | 29.3 | A | 232 | 1.2 | 21 9 70 | O 79%, F 17% |
| 342.9 | 29.2 | A | 955 | 5.0 | 85 12 3 | O 65%, F 27% |
| 351.3 | 28.5 | A | 449 | 2.4 | 82 5 13 | O 66%, F 25% |
| 356.1 | 28.1 | A | 59.3 | 0.3 | 0 28 72 | O 71%, F 25% |
| 359.8 | 27.8 | A | 288 | 1.5 | 33 56 11 | O 72%, F 22% |
| 365.7 | 27.3 | A | 378 | 2.0 | 16 78 6 | O 64%, F 30% |
| 370.0 | 27.0 | A | 962 | 5.0 | 74 17 9 | O 62%, F 30% |
| 386.0 | 25.9 | A | 521 | 2.7 | 67 28 5 | O 89%; stretches Bi–O |
| 392.0 | 25.5 | A | 454 | 2.4 | 31 44 25 | F 50%, O 43%; stretches Cd–F |
| 406.8 | 24.6 | A | 97.1 | 0.5 | 1 86 13 | O 83% |
| 407.7 | 24.5 | A | 286 | 1.5 | 5 51 44 | O 91% |
| 417.2 | 24.0 | A | 248 | 1.3 | 0 91 8 | O 81%, F 16% |
| 420.1 | 23.8 | A | 18.5 | 0.1 | 39 61 0 | O 89%; stretches Bi–O |
| 437.1 | 22.9 | A | 237 | 1.2 | 28 17 54 | O 90%; stretches Bi–O |
| 444.7 | 22.5 | A | 152 | 0.8 | 6 3 91 | O 91%; stretches Bi–O |
| 448.5 | 22.3 | A | 800 | 4.2 | 35 30 35 | O 89%; stretches Bi–O |
| 464.9 | 21.5 | A | 318 | 1.7 | 0 98 2 | O 89%; stretches Bi–O |
| 467.2 | 21.4 | A | 366 | 1.9 | 0 99 1 | O 94%; stretches Bi–O |
| 485.9 | 20.6 | A | 104 | 0.5 | 15 37 48 | O 97%; stretches Bi–O |
| 493.9 | 20.2 | A | 141 | 0.7 | 8 6 86 | O 95%; stretches Bi–O |
| 500.7 | 20.0 | A | 89.7 | 0.5 | 3 96 1 | O 95%; stretches Bi–O |
| 506.2 | 19.8 | A | 105 | 0.5 | 29 67 4 | O 90%; stretches Bi–O |
| 512.8 | 19.5 | A | 335 | 1.8 | 83 4 13 | O 95%; stretches Bi–O |
| 524.8 | 19.1 | A | 107 | 0.6 | 92 1 7 | O 97% |
| 534.1 | 18.7 | A | 137 | 0.7 | 1 54 45 | O 94%; stretches Bi–O |
| 546.5 | 18.3 | A | 159 | 0.8 | 24 33 43 | O 96%; stretches Bi–O |
| 550.2 | 18.2 | A | 53.8 | 0.3 | 0 99 1 | O 94%; stretches Bi–O |
| 558.8 | 17.9 | A | 212 | 1.1 | 26 12 61 | O 96%; stretches Bi–O |
| 575.1 | 17.4 | A | 77.8 | 0.4 | 46 12 42 | O 98%; stretches Bi–O |
| 578.3 | 17.3 | A | 268 | 1.4 | 11 0 88 | O 96%; stretches Bi–O |
| 595.3 | 16.8 | A | 72.8 | 0.4 | 33 49 18 | O 98%; stretches Bi–O |
| 1569.4 | 6.4 | A | 6.58 | 0.0 | 4 1 95 | O 100%; stretches O–O |
| 1579.2 | 6.3 | A | 6.72 | 0.0 | 3 47 50 | O 100%; stretches O–O |

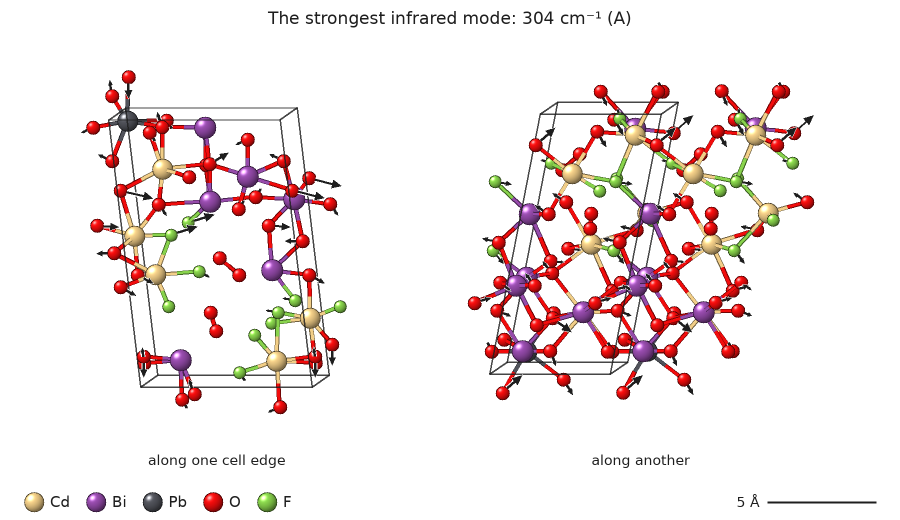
The strongest infrared mode of ordering F1-6 (P1), at 304 cm⁻¹ (A). Its kinetic energy and motion: O 71%, F 21%. The arrows give the atoms' displacements, much enlarged and seen along two edges of the cell. Those under 15% of the largest are left out.

#### The spectrum

A line's oscillator tensor is S(αβ) = 4π(e²/4πε₀) p(α) p(β)/V, with e²/4πε₀ = 14.400 eV Å and V = 540.08 Å³, times 521.47² to put it in cm⁻². With ε∞, from the permittivity's run, in the last row:

| cm⁻¹ | S xx | yy | zz | yz | xz | xy |
| --- | --- | --- | --- | --- | --- | --- |
| 40.3 | 7 | 1243 | 6 | 84 | -6 | -96 |
| 41.3 | 366 | 41 | 2051 | -291 | 867 | -123 |
| 44.5 | 420 | 1764 | 995 | -1325 | 646 | -861 |
| 47.2 | 10 | 124 | 99 | -111 | 32 | -35 |
| 51.5 | 3148 | 47 | 11 | 22 | 184 | 383 |
| 55.6 | 853 | 55 | 1637 | -300 | 1182 | -217 |
| 62.0 | 20 | 1141 | 342 | -625 | 83 | -151 |
| 64.1 | 1359 | 1543 | 13 | 142 | -133 | -1448 |
| 68.0 | 697 | 661 | 1374 | -953 | 979 | -679 |
| 70.6 | 15 | 13 | 204 | 51 | -55 | -14 |
| 73.1 | 62 | 607 | 35 | -145 | -47 | 194 |
| 79.1 | 611 | 1906 | 1841 | -1873 | -1061 | 1079 |
| 79.8 | 6 | 272 | 1299 | -594 | 92 | -42 |
| 82.1 | 69 | 0 | 161 | -2 | 106 | -1 |
| 82.8 | 81 | 0 | 1386 | -11 | 335 | -3 |
| 86.2 | 0 | 192 | 631 | -348 | 11 | -6 |
| 87.2 | 1975 | 2469 | 6 | -117 | 105 | -2208 |
| 90.1 | 267 | 777 | 29 | -149 | 88 | -456 |
| 91.9 | 7831 | 1311 | 5230 | -2618 | 6400 | -3204 |
| 96.3 | 1471 | 939 | 1273 | -1093 | 1369 | -1175 |
| 98.7 | 0 | 633 | 9593 | -2464 | 68 | -17 |
| 102.9 | 558 | 3493 | 31 | -330 | -132 | 1396 |
| 104.6 | 7762 | 10 | 215 | -46 | 1293 | -273 |
| 106.3 | 17 | 1045 | 510 | -730 | 94 | -134 |
| 107.2 | 4293 | 347 | 1270 | -664 | 2335 | -1221 |
| 114.1 | 596 | 2 | 2525 | -67 | 1227 | -32 |
| 115.7 | 317 | 957 | 4211 | -2008 | -1156 | 551 |
| 116.2 | 6 | 666 | 415 | -525 | -49 | 62 |
| 117.8 | 320 | 1216 | 6939 | -2905 | 1491 | -624 |
| 119.7 | 128 | 1 | 316 | -20 | -201 | 13 |
| 125.4 | 1712 | 2970 | 2469 | 2708 | -2056 | -2255 |
| 126.4 | 4 | 563 | 7908 | -2109 | -168 | 45 |
| 130.5 | 415 | 75 | 206 | 124 | -292 | -176 |
| 132.1 | 492 | 75 | 28946 | 1470 | 3775 | 192 |
| 133.5 | 533 | 2394 | 1246 | 1727 | 815 | 1130 |
| 140.2 | 1 | 436 | 3510 | 1237 | 50 | 18 |
| 142.9 | 54 | 995 | 2982 | -1722 | 401 | -232 |
| 147.4 | 11542 | 1019 | 21274 | -4656 | -15670 | 3430 |
| 148.1 | 322 | 2251 | 2400 | -2324 | 880 | -852 |
| 150.5 | 416 | 632 | 4418 | -1671 | 1356 | -513 |
| 157.1 | 943 | 180 | 2070 | -610 | -1397 | 412 |
| 157.8 | 2180 | 3516 | 1272 | 2115 | -1666 | -2768 |
| 162.2 | 1001 | 32 | 4752 | 390 | -2181 | -179 |
| 164.5 | 2235 | 4420 | 294 | 1140 | -811 | -3143 |
| 168.9 | 1580 | 17 | 4702 | 285 | 2725 | 165 |
| 170.7 | 440 | 45 | 5 | 15 | -47 | -141 |
| 179.0 | 1878 | 347 | 3057 | 1030 | -2396 | -807 |
| 182.8 | 113 | 2928 | 7394 | -4653 | -916 | 576 |
| 186.2 | 899 | 1230 | 2823 | -1863 | 1593 | -1052 |
| 190.1 | 639 | 5745 | 1870 | 3277 | 1093 | 1916 |
| 196.6 | 437 | 1696 | 0 | -3 | -2 | 861 |
| 203.1 | 17746 | 4515 | 0 | -21 | -42 | 8951 |
| 207.6 | 7900 | 28700 | 40 | -1066 | 559 | -15057 |
| 210.9 | 24260 | 1639 | 454 | 863 | 3318 | 6307 |
| 219.7 | 5006 | 2302 | 336 | -879 | 1297 | -3395 |
| 224.6 | 69 | 126 | 7043 | 941 | 695 | 93 |
| 226.3 | 146 | 4402 | 11 | 223 | -41 | -801 |
| 235.4 | 1692 | 45901 | 58314 | -51737 | 9933 | -8813 |
| 243.2 | 1648 | 130 | 6611 | 926 | 3301 | 462 |
| 248.9 | 6091 | 5320 | 55446 | 17175 | -18377 | -5693 |
| 254.2 | 6438 | 20079 | 1606 | 5678 | 3215 | 11370 |
| 260.4 | 654 | 14 | 6647 | -305 | 2085 | -96 |
| 264.7 | 6653 | 6760 | 2117 | -3783 | -3753 | 6706 |
| 272.4 | 224 | 13791 | 255 | 1875 | -239 | -1757 |
| 277.4 | 24 | 19053 | 628 | -3459 | -123 | 677 |
| 285.2 | 56422 | 9814 | 5211 | -7151 | 17147 | -23532 |
| 295.5 | 213 | 189 | 4626 | -934 | 993 | -200 |
| 304.1 | 66049 | 47232 | 45 | 1463 | 1730 | 55854 |
| 315.0 | 37640 | 4919 | 2286 | 3353 | 9276 | 13607 |
| 318.6 | 2667 | 5046 | 187 | -971 | -706 | 3668 |
| 330.4 | 66 | 11770 | 58974 | 26347 | 1978 | 883 |
| 336.0 | 12017 | 10406 | 8 | -292 | -313 | 11183 |
| 341.1 | 4648 | 1875 | 15143 | -5328 | 8389 | -2952 |
| 342.9 | 75744 | 10789 | 2726 | -5423 | -14370 | 28586 |
| 351.3 | 34382 | 2118 | 5421 | 3389 | 13652 | 8534 |
| 356.1 | 2 | 1542 | 4001 | -2483 | 84 | -52 |
| 359.8 | 8947 | 15108 | 2865 | -6579 | 5063 | -11627 |
| 365.7 | 5648 | 27493 | 2165 | -7716 | 3497 | -12461 |
| 370.0 | 66200 | 15252 | 8426 | 11336 | -23617 | -31776 |
| 386.0 | 32705 | 13628 | 2369 | -5681 | 8801 | -21111 |
| 392.0 | 13109 | 18827 | 10535 | -14083 | 11752 | -15710 |
| 406.8 | 118 | 7778 | 1179 | 3029 | 373 | 959 |
| 407.7 | 1388 | 13656 | 11663 | 12620 | -4023 | -4353 |
| 417.2 | 66 | 21163 | 1913 | 6363 | 356 | 1184 |
| 420.1 | 676 | 1053 | 0 | -13 | -10 | 844 |
| 437.1 | 6292 | 3828 | 12018 | -6783 | 8696 | -4908 |
| 444.7 | 874 | 385 | 12979 | -2235 | -3369 | 580 |
| 448.5 | 26360 | 22536 | 25840 | -24132 | -26099 | 24373 |
| 464.9 | 25 | 29171 | 551 | 4011 | -117 | -849 |
| 467.2 | 70 | 33763 | 345 | -3414 | 155 | -1534 |
| 485.9 | 1450 | 3597 | 4712 | 4117 | -2614 | -2284 |
| 493.9 | 1010 | 784 | 11428 | 2993 | -3397 | -889 |
| 500.7 | 213 | 8083 | 89 | -849 | 138 | -1311 |
| 506.2 | 2829 | 6539 | 407 | 1632 | -1073 | -4301 |
| 512.8 | 26079 | 1271 | 3914 | -2231 | -10104 | 5758 |
| 524.8 | 9165 | 98 | 733 | -268 | -2591 | 949 |
| 534.1 | 121 | 6933 | 5724 | 6299 | -834 | -918 |
| 546.5 | 3613 | 4851 | 6354 | 5552 | -4791 | -4186 |
| 550.2 | 2 | 4987 | 43 | 461 | 10 | 105 |
| 558.8 | 5238 | 2456 | 12134 | 5459 | 7972 | 3586 |
| 575.1 | 3356 | 871 | 3040 | -1628 | 3194 | -1710 |
| 578.3 | 2861 | 60 | 22161 | -1156 | -7962 | 415 |
| 595.3 | 2264 | 3347 | 1193 | 1999 | -1644 | -2753 |
| 1569.4 | 25 | 8 | 582 | 68 | -120 | -14 |
| 1579.2 | 20 | 296 | 313 | -304 | 79 | -77 |
| ε∞ | 4.128 | 3.978 | 3.795 | -0.112 | -0.053 | 0.004 |

Each line is a damped oscillator, which adds S/(ω₀² − ω² − iγω) to ε∞. A harmonic calculation gives no γ, so for drawing and tabulating the curves it is set to 3 cm⁻¹ plus 2% of ω₀, which is a setting and not a result. The peaks' heights rest on that, and their areas don't. With the complex index N = √ε, the reflectivity at normal incidence is |(N − 1)/(N + 1)|² and the absorption coefficient is 4πω Im N, with ω in cm⁻¹. Where a line is strong enough for its longitudinal frequency to lie well above it compared with the damping, the real part of the permittivity along its polarisation is negative over much of the range between the two, so light of that polarisation is strongly reflected there (a reststrahlen band), with a peak reflectivity that depends on the assumed damping. The permittivity has off-diagonal entries, which mix the polarisations, so these curves from its diagonal are approximate.

| cm⁻¹ | ε xx (real, imaginary) | ε yy (real, imaginary) | ε zz (real, imaginary) | Reflectivity along x, y, z (%) | Mean absorption (cm⁻¹) |
| --- | --- | --- | --- | --- | --- |
| 20 | 16.86, 0.15 | 15.72, 0.19 | 20.24, 0.24 | 37.0 35.7 40.5 | 5.75 |
| 40 | 21.03, 2.71 | 20.12, 10.02 | 28.44, 10.22 | 41.5 43.6 48.5 | 389 |
| 60 | 14.07, 3.15 | 17.86, 4.38 | 18.22, 3.12 | 34.3 39.0 38.9 | 326 |
| 80 | 18.18, 3.58 | 12.11, 6.90 | 22.06, 11.45 | 39.0 34.8 45.5 | 857 |
| 100 | 14.74, 7.71 | 12.24, 5.91 | 9.25, 19.05 | 38.0 34.0 48.0 | 1775 |
| 120 | 8.13, 2.69 | 10.02, 3.73 | 15.59, 15.59 | 24.7 29.0 45.3 | 1429 |
| 140 | 14.32, 2.88 | 11.17, 2.94 | 5.09, 16.38 | 34.5 30.1 46.3 | 1917 |
| 160 | 8.97, 4.85 | 10.69, 4.81 | -1.77, 8.96 | 28.8 31.0 45.1 | 2571 |
| 180 | 11.75, 3.02 | 14.88, 3.45 | 5.02, 8.03 | 31.0 35.4 32.1 | 1789 |
| 200 | 22.41, 10.52 | 18.65, 7.45 | 5.54, 1.72 | 45.2 41.1 17.6 | 1919 |
| 220 | 2.05, 6.77 | 10.40, 5.95 | 16.15, 4.88 | 30.8 32.0 37.5 | 2833 |
| 240 | 10.57, 2.85 | -2.08, 12.78 | -0.10, 20.84 | 29.1 49.9 54.5 | 6445 |
| 260 | 12.18, 4.51 | 3.58, 7.15 | -9.40, 8.28 | 32.7 30.3 68.8 | 5916 |
| 280 | 23.38, 11.42 | 0.98, 10.56 | -0.70, 2.53 | 46.2 41.4 29.7 | 5432 |
| 300 | 18.78, 17.24 | 10.82, 11.26 | 1.44, 2.16 | 47.6 39.1 11.7 | 5201 |
| 320 | -1.64, 10.86 | 0.94, 5.37 | 8.51, 4.46 | 47.0 28.7 27.6 | 6374 |
| 340 | 13.66, 23.67 | 2.65, 7.09 | -3.38, 9.41 | 51.6 30.9 50.3 | 9641 |
| 360 | -1.72, 12.03 | 5.93, 9.85 | -1.78, 3.72 | 48.4 35.8 40.6 | 9078 |
| 380 | -6.76, 9.10 | 1.05, 4.90 | 0.10, 1.92 | 60.6 26.6 18.4 | 8543 |
| 400 | -8.13, 3.24 | 0.85, 4.71 | 0.93, 2.39 | 79.5 26.5 14.8 | 8730 |
| 420 | -2.75, 1.37 | -2.09, 5.54 | 1.13, 1.71 | 67.0 42.8 9.5 | 7712 |
| 440 | 0.10, 3.19 | 2.68, 3.32 | 3.07, 5.33 | 24.1 17.1 25.0 | 6223 |
| 460 | -2.59, 1.52 | 3.76, 7.02 | -1.69, 1.86 | 63.0 29.9 46.5 | 8813 |
| 480 | 0.05, 0.76 | -3.24, 2.69 | 1.16, 1.21 | 16.0 57.8 5.8 | 6099 |
| 500 | 1.88, 1.53 | -0.63, 2.56 | 0.22, 1.54 | 7.7 29.0 15.1 | 5481 |
| 520 | -0.83, 2.92 | -0.42, 0.96 | 1.28, 0.89 | 31.5 29.1 3.6 | 5707 |
| 540 | 0.00, 0.94 | 0.33, 1.39 | 1.92, 1.37 | 17.3 12.9 6.9 | 4295 |
| 560 | 0.41, 1.09 | -0.05, 0.90 | 1.54, 2.25 | 9.9 18.7 12.1 | 4870 |
| 580 | 0.50, 0.86 | 0.74, 0.37 | 0.13, 3.04 | 7.1 1.6 23.2 | 4647 |
| 600 | 0.86, 0.37 | 0.97, 0.40 | 0.44, 0.51 | 1.1 1.0 5.7 | 1843 |
| 620 | 1.35, 0.13 | 1.40, 0.12 | 1.17, 0.17 | 0.6 0.8 0.3 | 481 |
| 640 | 1.68, 0.08 | 1.72, 0.08 | 1.58, 0.10 | 1.7 1.8 1.3 | 270 |
| 660 | 1.93, 0.06 | 1.96, 0.06 | 1.85, 0.07 | 2.7 2.8 2.3 | 188 |
| 680 | 2.13, 0.05 | 2.15, 0.05 | 2.05, 0.05 | 3.5 3.6 3.2 | 145 |
| 700 | 2.30, 0.04 | 2.30, 0.04 | 2.21, 0.04 | 4.2 4.2 3.8 | 117 |
| 720 | 2.44, 0.03 | 2.44, 0.03 | 2.35, 0.03 | 4.8 4.8 4.4 | 98.5 |
| 740 | 2.57, 0.03 | 2.55, 0.03 | 2.46, 0.03 | 5.4 5.3 4.9 | 84.5 |
| 760 | 2.68, 0.03 | 2.66, 0.03 | 2.56, 0.02 | 5.8 5.7 5.3 | 73.9 |
| 780 | 2.77, 0.02 | 2.75, 0.02 | 2.64, 0.02 | 6.2 6.1 5.7 | 65.4 |
| 800 | 2.86, 0.02 | 2.83, 0.02 | 2.72, 0.02 | 6.6 6.5 6.0 | 58.5 |
| 820 | 2.94, 0.02 | 2.90, 0.02 | 2.78, 0.02 | 6.9 6.7 6.3 | 52.9 |
| 840 | 3.01, 0.02 | 2.96, 0.02 | 2.84, 0.01 | 7.2 7.0 6.5 | 48.1 |
| 860 | 3.07, 0.02 | 3.02, 0.01 | 2.90, 0.01 | 7.5 7.3 6.8 | 44.0 |
| 880 | 3.13, 0.01 | 3.07, 0.01 | 2.95, 0.01 | 7.7 7.5 7.0 | 40.5 |
| 900 | 3.18, 0.01 | 3.12, 0.01 | 2.99, 0.01 | 7.9 7.7 7.2 | 37.5 |
| 920 | 3.23, 0.01 | 3.16, 0.01 | 3.03, 0.01 | 8.1 7.9 7.3 | 34.8 |
| 940 | 3.27, 0.01 | 3.21, 0.01 | 3.07, 0.01 | 8.3 8.0 7.5 | 32.4 |
| 960 | 3.31, 0.01 | 3.24, 0.01 | 3.11, 0.01 | 8.5 8.2 7.6 | 30.3 |
| 980 | 3.35, 0.01 | 3.28, 0.01 | 3.14, 0.01 | 8.6 8.3 7.8 | 28.4 |
| 1000 | 3.39, 0.01 | 3.31, 0.01 | 3.17, 0.01 | 8.8 8.4 7.9 | 26.7 |
| 1020 | 3.42, 0.01 | 3.34, 0.01 | 3.20, 0.01 | 8.9 8.6 8.0 | 25.2 |
| 1040 | 3.45, 0.01 | 3.37, 0.01 | 3.22, 0.01 | 9.0 8.7 8.1 | 23.8 |
| 1060 | 3.48, 0.01 | 3.39, 0.01 | 3.25, 0.01 | 9.1 8.8 8.2 | 22.5 |
| 1080 | 3.51, 0.01 | 3.42, 0.01 | 3.27, 0.01 | 9.2 8.9 8.3 | 21.4 |
| 1100 | 3.53, 0.01 | 3.44, 0.01 | 3.29, 0.00 | 9.3 9.0 8.4 | 20.3 |
| 1120 | 3.55, 0.01 | 3.46, 0.01 | 3.31, 0.00 | 9.4 9.1 8.4 | 19.3 |
| 1140 | 3.58, 0.01 | 3.48, 0.00 | 3.33, 0.00 | 9.5 9.1 8.5 | 18.4 |
| 1160 | 3.60, 0.00 | 3.50, 0.00 | 3.35, 0.00 | 9.6 9.2 8.6 | 17.6 |
| 1180 | 3.62, 0.00 | 3.52, 0.00 | 3.36, 0.00 | 9.7 9.3 8.7 | 16.8 |
| 1200 | 3.64, 0.00 | 3.54, 0.00 | 3.38, 0.00 | 9.7 9.3 8.7 | 16.1 |
| 1220 | 3.65, 0.00 | 3.55, 0.00 | 3.39, 0.00 | 9.8 9.4 8.8 | 15.4 |
| 1240 | 3.67, 0.00 | 3.57, 0.00 | 3.41, 0.00 | 9.9 9.5 8.8 | 14.8 |
| 1260 | 3.68, 0.00 | 3.58, 0.00 | 3.42, 0.00 | 9.9 9.5 8.9 | 14.2 |
| 1280 | 3.70, 0.00 | 3.59, 0.00 | 3.43, 0.00 | 10.0 9.6 8.9 | 13.7 |
| 1300 | 3.71, 0.00 | 3.61, 0.00 | 3.45, 0.00 | 10.0 9.6 9.0 | 13.2 |
| 1320 | 3.73, 0.00 | 3.62, 0.00 | 3.46, 0.00 | 10.1 9.7 9.0 | 12.7 |
| 1340 | 3.74, 0.00 | 3.63, 0.00 | 3.47, 0.00 | 10.1 9.7 9.1 | 12.3 |
| 1360 | 3.75, 0.00 | 3.64, 0.00 | 3.48, 0.00 | 10.2 9.8 9.1 | 11.9 |
| 1380 | 3.76, 0.00 | 3.65, 0.00 | 3.49, 0.00 | 10.2 9.8 9.2 | 11.5 |
| 1400 | 3.77, 0.00 | 3.66, 0.00 | 3.50, 0.00 | 10.3 9.8 9.2 | 11.2 |
| 1420 | 3.79, 0.00 | 3.67, 0.00 | 3.51, 0.00 | 10.3 9.9 9.2 | 11.0 |
| 1440 | 3.80, 0.00 | 3.68, 0.00 | 3.52, 0.00 | 10.3 9.9 9.3 | 10.8 |
| 1460 | 3.80, 0.00 | 3.69, 0.00 | 3.52, 0.00 | 10.4 9.9 9.3 | 10.7 |
| 1480 | 3.81, 0.00 | 3.70, 0.00 | 3.53, 0.00 | 10.4 10.0 9.3 | 10.7 |
| 1500 | 3.82, 0.00 | 3.71, 0.00 | 3.54, 0.00 | 10.4 10.0 9.4 | 11.2 |
| 1520 | 3.83, 0.00 | 3.71, 0.00 | 3.55, 0.00 | 10.5 10.0 9.4 | 12.5 |
| 1540 | 3.84, 0.00 | 3.72, 0.00 | 3.56, 0.01 | 10.5 10.1 9.4 | 16.8 |
| 1560 | 3.85, 0.00 | 3.73, 0.00 | 3.56, 0.01 | 10.5 10.1 9.5 | 32.5 |
| 1580 | 3.85, 0.00 | 3.73, 0.01 | 3.56, 0.01 | 10.6 10.1 9.4 | 42.5 |
| 1600 | 3.86, 0.00 | 3.74, 0.00 | 3.56, 0.01 | 10.6 10.1 9.4 | 21.0 |
| 1620 | 3.87, 0.00 | 3.74, 0.00 | 3.57, 0.00 | 10.6 10.1 9.5 | 12.9 |
| 1640 | 3.87, 0.00 | 3.75, 0.00 | 3.58, 0.00 | 10.6 10.2 9.5 | 10.2 |
| 1660 | 3.88, 0.00 | 3.76, 0.00 | 3.58, 0.00 | 10.7 10.2 9.5 | 8.93 |
| 1680 | 3.89, 0.00 | 3.76, 0.00 | 3.59, 0.00 | 10.7 10.2 9.5 | 8.20 |
| 1700 | 3.89, 0.00 | 3.77, 0.00 | 3.59, 0.00 | 10.7 10.2 9.6 | 7.70 |
| 1720 | 3.90, 0.00 | 3.77, 0.00 | 3.60, 0.00 | 10.7 10.3 9.6 | 7.32 |
| 1740 | 3.90, 0.00 | 3.78, 0.00 | 3.60, 0.00 | 10.8 10.3 9.6 | 7.02 |
| 1760 | 3.91, 0.00 | 3.78, 0.00 | 3.61, 0.00 | 10.8 10.3 9.6 | 6.76 |
| 1780 | 3.91, 0.00 | 3.79, 0.00 | 3.61, 0.00 | 10.8 10.3 9.6 | 6.54 |
| 1800 | 3.92, 0.00 | 3.79, 0.00 | 3.62, 0.00 | 10.8 10.3 9.7 | 6.33 |
| 1820 | 3.92, 0.00 | 3.80, 0.00 | 3.62, 0.00 | 10.8 10.3 9.7 | 6.15 |
| 1840 | 3.93, 0.00 | 3.80, 0.00 | 3.63, 0.00 | 10.8 10.4 9.7 | 5.97 |

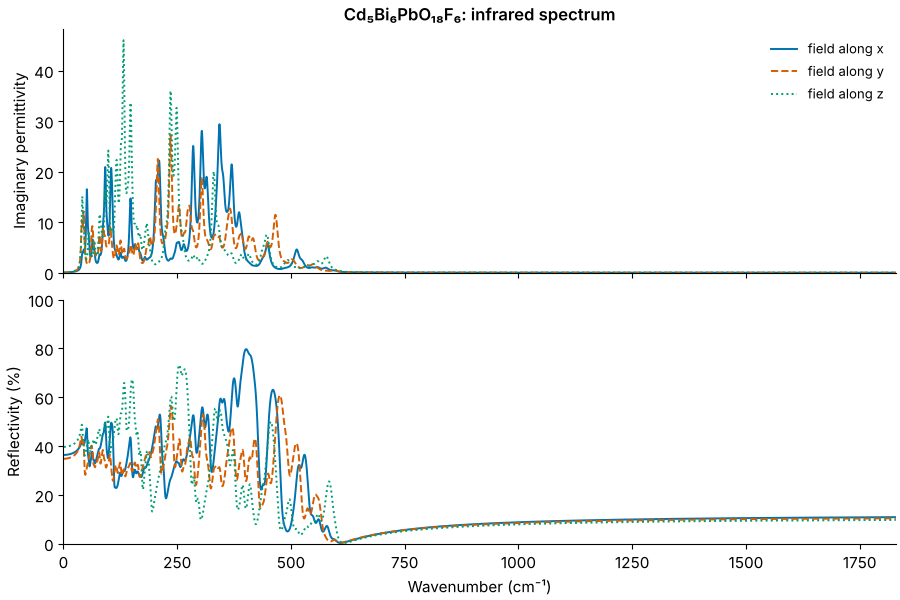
The imaginary permittivity (top) and the reflectivity at normal incidence (bottom) of ordering F1-6 (P1), for light polarised along each Cartesian axis. Each line has an assumed width of 3 cm⁻¹ plus 2% of its frequency.

Without damping, the widest bands of negative permittivity are 392–430 cm⁻¹ along x; 467–484 cm⁻¹ along y; 261–277 cm⁻¹ along z.

#### Error bars

The whole strength is 19084 ± 11 km/mol per formula unit. Worked out again, it changes by 10.6 with the field's response from the other k-mesh.

The error bars are numerical, and rounded up. They leave out the functional's own error, which is usually the larger, and all effects of temperature.

### The polymorph's average

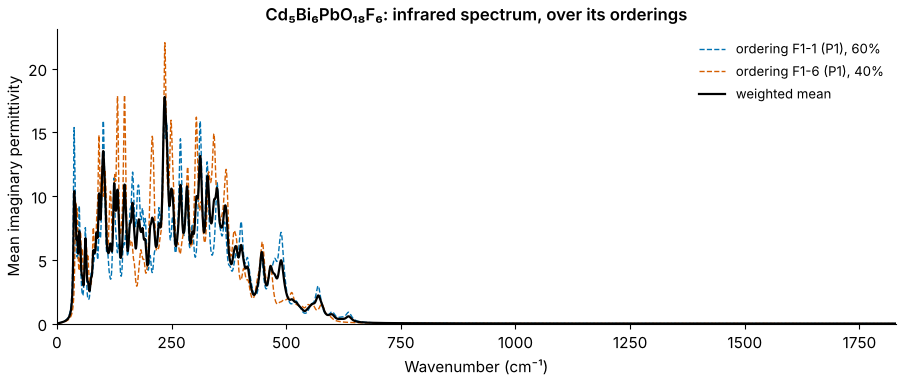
The infrared spectrum of each ordering that was calculated, with the share of the polymorph that it stands for at 300 K, and their mean, weighted by those shares alone. Real disorder would also widen the lines.

### Limits

Widths are assumed. Overtones, combinations, free carriers and the shifts that a powder's grains cause are left out.

## Raman spectrum: polymorph F1 of Cd5Bi6PbO18F6

Polymorph F1 of Cd5Bi6PbO18F6 has several orderings, and each that is calculated stands for those nearest to it. At 300 K, ordering F1-1 (P1) stands for 60% and ordering F1-6 (P1) stands for 40% of the polymorph.

### Ordering F1-1 (P1)

#### The Raman tensors

A vibration scatters light if it changes the polarisability. The modes are from r²SCAN+rVV10. Each allowed mode was frozen in, by 0.03 Å for the atom that moves most and in both senses, and ε∞ was calculated for both in HSE06, in our DFT code, on a mesh of 3×2×2 k-points. The slope of the polarisability is V/4π times that of ε∞, and was averaged over the symmetry. This took the place of third-order perturbation theory, which was used only without spin.

The log of the vibrations tells of the spins.

Our DFT code returned these values of ε∞, as xx, yy, zz, yz, xz and xy, with the normal coordinate Q in Å √amu:

| cm⁻¹ | Symmetry | Q | At +Q | At −Q |
| --- | --- | --- | --- | --- |
| 37.5 | A | 0.7753 | 3.939633 3.921695 3.699023 -0.102219 -0.044374 -0.012447 | 3.923029 3.913919 3.694191 -0.104343 -0.039329 -0.013360 |
| 40.1 | A | 0.5522 | 3.933586 3.917467 3.699833 -0.102591 -0.043610 -0.012067 | 3.929107 3.918599 3.693520 -0.103967 -0.039902 -0.013614 |
| 44.4 | A | 0.3638 | 3.930001 3.917050 3.697599 -0.102820 -0.043106 -0.013530 | 3.932604 3.918865 3.695721 -0.103749 -0.040405 -0.012138 |
| 48.8 | A | 0.3201 | 3.929637 3.916269 3.698547 -0.105382 -0.043622 -0.013411 | 3.933142 3.919738 3.694974 -0.101173 -0.039884 -0.012288 |
| 51.2 | A | 0.2902 | 3.932394 3.916811 3.699253 -0.102955 -0.043590 -0.013016 | 3.930161 3.919027 3.693922 -0.103621 -0.039904 -0.012649 |
| 53.6 | A | 0.5699 | 3.931340 3.916362 3.699434 -0.107307 -0.043026 -0.012212 | 3.931433 3.919815 3.693890 -0.099230 -0.040459 -0.013313 |
| 54.0 | A | 0.1768 | 3.931820 3.918414 3.694310 -0.102353 -0.040762 -0.011468 | 3.930696 3.917411 3.698880 -0.104228 -0.042732 -0.014188 |
| 60.4 | A | 0.6612 | 3.929008 3.919576 3.697104 -0.102529 -0.040357 -0.015512 | 3.933754 3.916649 3.696277 -0.104084 -0.043045 -0.010137 |
| 62.0 | A | 0.2920 | 3.930248 3.918225 3.698459 -0.103232 -0.042461 -0.013914 | 3.932428 3.917701 3.694897 -0.103363 -0.040974 -0.011782 |
| 62.6 | A | 0.2601 | 3.929053 3.916645 3.698790 -0.104156 -0.042553 -0.013897 | 3.933717 3.919364 3.694699 -0.102436 -0.040926 -0.011805 |
| 69.2 | A | 0.2734 | 3.933065 3.921291 3.696729 -0.103998 -0.041575 -0.011520 | 3.929409 3.914550 3.696301 -0.102576 -0.041868 -0.014107 |
| 73.4 | A | 0.4973 | 3.932749 3.914549 3.695486 -0.105030 -0.042399 -0.012729 | 3.929904 3.921483 3.697702 -0.101528 -0.041104 -0.013001 |
| 74.9 | A | 0.2781 | 3.930835 3.920941 3.696115 -0.102899 -0.041410 -0.012842 | 3.931687 3.914942 3.696939 -0.103708 -0.042052 -0.012817 |
| 78.6 | A | 0.5203 | 3.928979 3.916409 3.700611 -0.103309 -0.040079 -0.009678 | 3.933665 3.919583 3.692609 -0.103300 -0.043372 -0.015999 |
| 80.9 | A | 0.5983 | 3.932425 3.919676 3.693883 -0.103238 -0.039257 -0.012464 | 3.930343 3.916456 3.699366 -0.103368 -0.044238 -0.013229 |
| 82.6 | A | 0.3320 | 3.930628 3.915904 3.697134 -0.103666 -0.043350 -0.011863 | 3.931857 3.919940 3.695899 -0.102923 -0.040107 -0.013765 |
| 85.5 | A | 0.4111 | 3.931055 3.917827 3.694640 -0.103516 -0.042485 -0.013836 | 3.931541 3.918084 3.698440 -0.103049 -0.041019 -0.011816 |
| 86.0 | A | 0.4849 | 3.930962 3.918367 3.694652 -0.103002 -0.042056 -0.011290 | 3.931552 3.917686 3.698542 -0.103608 -0.041454 -0.014326 |
| 91.6 | A | 0.3664 | 3.928054 3.912338 3.692965 -0.103028 -0.040497 -0.011193 | 3.934388 3.923485 3.700053 -0.103572 -0.042940 -0.014463 |
| 93.1 | A | 0.3194 | 3.931181 3.919853 3.695611 -0.101943 -0.040998 -0.013018 | 3.931354 3.915987 3.697410 -0.104664 -0.042461 -0.012655 |
| 97.1 | A | 0.4940 | 3.929533 3.914520 3.693467 -0.103320 -0.038355 -0.011722 | 3.933070 3.921480 3.699669 -0.103270 -0.045078 -0.014045 |
| 98.3 | A | 0.3506 | 3.933472 3.915218 3.696247 -0.103672 -0.042443 -0.014188 | 3.928992 3.920672 3.696747 -0.102897 -0.040960 -0.011493 |
| 100.1 | A | 0.8124 | 3.941660 3.922923 3.688692 -0.101412 -0.040941 -0.014868 | 3.921281 3.913263 3.704849 -0.105045 -0.042518 -0.011175 |
| 101.5 | A | 0.6827 | 3.927403 3.921010 3.701769 -0.103517 -0.039706 -0.013224 | 3.935364 3.915558 3.691981 -0.103045 -0.043882 -0.012343 |
| 104.8 | A | 0.3617 | 3.929549 3.915678 3.693603 -0.103175 -0.040399 -0.009391 | 3.933019 3.920318 3.699525 -0.103354 -0.043025 -0.016283 |
| 109.0 | A | 0.5082 | 3.933746 3.917275 3.697957 -0.104845 -0.038925 -0.008991 | 3.928920 3.918818 3.695220 -0.101714 -0.044484 -0.016655 |
| 111.4 | A | 0.4285 | 3.932580 3.920061 3.696491 -0.102415 -0.042807 -0.013386 | 3.929926 3.915885 3.696654 -0.104161 -0.040654 -0.012344 |
| 114.7 | A | 0.6257 | 3.933038 3.917916 3.692923 -0.102180 -0.040516 -0.015503 | 3.929932 3.918433 3.700592 -0.104356 -0.042978 -0.010278 |
| 116.3 | A | 0.1973 | 3.932582 3.919591 3.697904 -0.103750 -0.040331 -0.012343 | 3.930103 3.916533 3.695528 -0.102719 -0.043124 -0.013348 |
| 121.1 | A | 0.5106 | 3.942372 3.925821 3.699796 -0.100582 -0.042901 -0.017400 | 3.920354 3.910182 3.693387 -0.105975 -0.040553 -0.008451 |
| 124.1 | A | 0.4987 | 3.933690 3.921860 3.701028 -0.104719 -0.044136 -0.013700 | 3.929291 3.914555 3.692315 -0.101848 -0.039348 -0.011971 |
| 125.0 | A | 0.2502 | 3.930717 3.915061 3.696085 -0.103831 -0.040876 -0.012314 | 3.931771 3.920784 3.696935 -0.102760 -0.042583 -0.013353 |
| 129.3 | A | 0.3405 | 3.932640 3.925225 3.697604 -0.102869 -0.042697 -0.016399 | 3.930052 3.910886 3.695541 -0.103700 -0.040705 -0.009321 |
| 133.9 | A | 0.2009 | 3.931919 3.914638 3.697662 -0.102972 -0.042019 -0.013209 | 3.930686 3.921521 3.695658 -0.103584 -0.041500 -0.012510 |
| 134.7 | A | 0.2495 | 3.930713 3.916727 3.699050 -0.103844 -0.041911 -0.013915 | 3.931873 3.919286 3.694082 -0.102703 -0.041527 -0.011760 |
| 135.9 | A | 0.3481 | 3.930434 3.920283 3.698728 -0.103569 -0.043283 -0.013536 | 3.932161 3.915736 3.694458 -0.103076 -0.040142 -0.012150 |
| 138.5 | A | 0.3632 | 3.928993 3.917064 3.692238 -0.103497 -0.044568 -0.013638 | 3.933680 3.918892 3.700933 -0.103124 -0.038870 -0.012034 |
| 144.6 | A | 0.2425 | 3.933093 3.921173 3.697411 -0.102781 -0.040908 -0.012868 | 3.929409 3.914678 3.695606 -0.103808 -0.042530 -0.012794 |
| 145.7 | A | 0.4474 | 3.932764 3.911654 3.694417 -0.102908 -0.041717 -0.007797 | 3.930123 3.924660 3.698867 -0.103611 -0.041712 -0.017997 |
| 149.5 | A | 0.1844 | 3.929933 3.918006 3.695517 -0.104101 -0.039835 -0.012090 | 3.932689 3.917969 3.697580 -0.102513 -0.043623 -0.013600 |
| 150.5 | A | 0.3436 | 3.928637 3.909554 3.692847 -0.103661 -0.042948 -0.010502 | 3.933990 3.926569 3.700310 -0.102939 -0.040495 -0.015269 |
| 157.9 | A | 0.4305 | 3.935422 3.928348 3.698769 -0.102092 -0.040039 -0.005747 | 3.927792 3.908310 3.694645 -0.104498 -0.043535 -0.019846 |
| 159.7 | A | 0.2367 | 3.935770 3.921591 3.697794 -0.102060 -0.041986 -0.015533 | 3.927138 3.914508 3.695387 -0.104498 -0.041551 -0.010237 |
| 164.2 | A | 0.4166 | 3.934100 3.919420 3.695304 -0.103820 -0.042664 -0.012859 | 3.928782 3.916718 3.697848 -0.102736 -0.040969 -0.012906 |
| 165.9 | A | 0.3074 | 3.931552 3.916382 3.692873 -0.103201 -0.042756 -0.010093 | 3.930933 3.919433 3.700097 -0.103414 -0.040674 -0.015562 |
| 169.6 | A | 0.3649 | 3.932560 3.916440 3.692362 -0.102409 -0.043459 -0.014294 | 3.930443 3.919766 3.700896 -0.104199 -0.040008 -0.011444 |
| 175.3 | A | 0.2661 | 3.935401 3.923174 3.703331 -0.104425 -0.043991 -0.012803 | 3.927114 3.912650 3.689681 -0.102147 -0.039472 -0.012910 |
| 177.5 | A | 0.5060 | 3.929301 3.916108 3.695128 -0.103616 -0.043641 -0.011052 | 3.933857 3.920107 3.698351 -0.102961 -0.039802 -0.014743 |
| 179.6 | A | 0.2639 | 3.931966 3.923123 3.698366 -0.103728 -0.041907 -0.012445 | 3.930734 3.912944 3.694752 -0.102894 -0.041499 -0.013164 |
| 183.4 | A | 0.2418 | 3.926899 3.917670 3.694089 -0.103500 -0.041228 -0.014559 | 3.935588 3.918250 3.698911 -0.103108 -0.042283 -0.011151 |
| 186.9 | A | 0.3605 | 3.931897 3.921309 3.698053 -0.104787 -0.041909 -0.011434 | 3.931008 3.914924 3.695180 -0.101819 -0.041589 -0.014299 |
| 193.0 | A | 0.3087 | 3.931116 3.918078 3.697290 -0.102217 -0.044799 -0.013649 | 3.932141 3.918379 3.696068 -0.104367 -0.038695 -0.011930 |
| 203.3 | A | 0.3846 | 3.937356 3.922078 3.700010 -0.103726 -0.046069 -0.012272 | 3.925507 3.914141 3.693269 -0.102882 -0.037259 -0.013468 |
| 212.4 | A | 0.3120 | 3.925402 3.916085 3.692274 -0.103685 -0.040034 -0.013574 | 3.937650 3.920343 3.701135 -0.102958 -0.043492 -0.012064 |
| 216.6 | A | 0.2785 | 3.929073 3.913294 3.696357 -0.102181 -0.041145 -0.014514 | 3.933748 3.923056 3.696858 -0.104426 -0.042354 -0.011063 |
| 222.3 | A | 0.2565 | 3.931617 3.918743 3.694866 -0.104033 -0.042334 -0.009709 | 3.931225 3.917337 3.698118 -0.102489 -0.041129 -0.016000 |
| 227.5 | A | 0.2830 | 3.934129 3.919058 3.697243 -0.103336 -0.041343 -0.013978 | 3.928836 3.917180 3.695963 -0.103222 -0.042167 -0.011957 |
| 232.8 | A | 0.2129 | 3.930149 3.917003 3.695481 -0.103345 -0.041285 -0.011059 | 3.932322 3.918858 3.697476 -0.103331 -0.042051 -0.014609 |
| 235.1 | A | 0.2369 | 3.934603 3.921478 3.696013 -0.102721 -0.041281 -0.016468 | 3.928342 3.915103 3.697206 -0.103894 -0.042113 -0.009198 |
| 237.6 | A | 0.2965 | 3.931005 3.910315 3.700480 -0.104054 -0.042713 -0.011210 | 3.931811 3.926153 3.692688 -0.102552 -0.040719 -0.014577 |
| 240.1 | A | 0.2714 | 3.935754 3.928103 3.696987 -0.102743 -0.043678 -0.015856 | 3.927118 3.908388 3.696171 -0.103831 -0.039759 -0.010004 |
| 252.2 | A | 0.3048 | 3.924358 3.910875 3.694823 -0.103494 -0.041038 -0.007004 | 3.938725 3.925874 3.698580 -0.103067 -0.042495 -0.018942 |
| 254.3 | A | 0.2225 | 3.931594 3.917900 3.699063 -0.103053 -0.040777 -0.011429 | 3.931012 3.918005 3.693986 -0.103574 -0.042620 -0.014194 |
| 262.9 | A | 0.3466 | 3.932344 3.908203 3.696781 -0.103942 -0.045537 -0.010618 | 3.931025 3.929241 3.696947 -0.102662 -0.037924 -0.015223 |
| 269.4 | A | 0.2328 | 3.933823 3.920796 3.696423 -0.102701 -0.041493 -0.013860 | 3.928739 3.915248 3.696386 -0.103870 -0.042016 -0.011891 |
| 281.5 | A | 0.2669 | 3.925562 3.919098 3.698327 -0.104802 -0.041785 -0.013609 | 3.937309 3.917510 3.694956 -0.101689 -0.041679 -0.012225 |
| 283.1 | A | 0.2840 | 3.929179 3.914989 3.694576 -0.103381 -0.039832 -0.010591 | 3.933386 3.921192 3.698085 -0.103139 -0.043771 -0.015187 |
| 295.3 | A | 0.2865 | 3.936337 3.920529 3.698823 -0.102457 -0.043466 -0.008312 | 3.926967 3.916356 3.694410 -0.104101 -0.040110 -0.017335 |
| 312.4 | A | 0.2317 | 3.936568 3.917933 3.700363 -0.102783 -0.039175 -0.013125 | 3.925908 3.918022 3.692664 -0.103811 -0.044275 -0.012616 |
| 327.7 | A | 0.2207 | 3.935313 3.915942 3.699065 -0.101710 -0.041335 -0.015212 | 3.927329 3.920120 3.693994 -0.104874 -0.042162 -0.010446 |
| 335.7 | A | 0.2823 | 3.932008 3.922268 3.697403 -0.103384 -0.044907 -0.012840 | 3.930944 3.913864 3.695810 -0.103173 -0.038494 -0.012832 |
| 341.4 | A | 0.2736 | 3.930371 3.924590 3.694900 -0.102472 -0.041023 -0.010433 | 3.932197 3.911746 3.698316 -0.104182 -0.042385 -0.015393 |
| 349.3 | A | 0.2099 | 3.936023 3.923534 3.698516 -0.104150 -0.038018 -0.014246 | 3.926460 3.912460 3.694736 -0.102433 -0.045387 -0.011449 |
| 357.3 | A | 0.1943 | 3.938617 3.919234 3.699509 -0.102829 -0.040708 -0.013528 | 3.923846 3.916568 3.693489 -0.103816 -0.042758 -0.012167 |
| 364.7 | A | 0.2533 | 3.925925 3.918145 3.696872 -0.104702 -0.043281 -0.012326 | 3.937107 3.918052 3.696592 -0.101918 -0.040055 -0.013362 |
| 368.0 | A | 0.2385 | 3.937442 3.919091 3.699771 -0.101948 -0.037768 -0.014702 | 3.925013 3.916735 3.693552 -0.104687 -0.045516 -0.010994 |
| 377.6 | A | 0.2702 | 3.933996 3.921050 3.695139 -0.104199 -0.043348 -0.015482 | 3.929027 3.915098 3.698522 -0.102390 -0.039980 -0.010083 |
| 384.9 | A | 0.1952 | 3.931547 3.919741 3.699407 -0.103897 -0.042099 -0.014618 | 3.931007 3.916182 3.693613 -0.102647 -0.041295 -0.011013 |
| 390.3 | A | 0.2326 | 3.939367 3.919092 3.700336 -0.103411 -0.039228 -0.011197 | 3.923831 3.916775 3.692864 -0.103168 -0.044166 -0.014503 |
| 400.8 | A | 0.2005 | 3.938680 3.919228 3.695682 -0.104553 -0.042459 -0.011053 | 3.924071 3.916583 3.697460 -0.102043 -0.040932 -0.014486 |
| 402.3 | A | 0.2772 | 3.932584 3.917360 3.696023 -0.104888 -0.041155 -0.014927 | 3.930280 3.918755 3.697996 -0.101727 -0.042103 -0.010700 |
| 409.9 | A | 0.2276 | 3.931109 3.916659 3.695733 -0.104240 -0.043665 -0.012811 | 3.932075 3.919627 3.697974 -0.102328 -0.039797 -0.012772 |
| 415.8 | A | 0.2140 | 3.930137 3.921173 3.694444 -0.101580 -0.041142 -0.010210 | 3.932670 3.915023 3.699022 -0.105064 -0.042172 -0.015407 |
| 423.0 | A | 0.2139 | 3.926558 3.916338 3.696207 -0.105101 -0.042611 -0.011881 | 3.935993 3.919599 3.696905 -0.101512 -0.040795 -0.013720 |
| 431.0 | A | 0.2329 | 3.931376 3.916001 3.697546 -0.102966 -0.043178 -0.015055 | 3.931296 3.920051 3.696145 -0.103644 -0.040216 -0.010579 |
| 446.1 | A | 0.2037 | 3.929423 3.913907 3.695062 -0.103443 -0.040378 -0.011412 | 3.933200 3.922184 3.698238 -0.103114 -0.042947 -0.014217 |
| 465.5 | A | 0.2137 | 3.924797 3.916129 3.695181 -0.106458 -0.041398 -0.011410 | 3.937887 3.920274 3.698538 -0.100372 -0.041952 -0.014044 |
| 474.4 | A | 0.3004 | 3.932134 3.916461 3.696232 -0.102702 -0.040858 -0.014771 | 3.931251 3.920227 3.697576 -0.103919 -0.042599 -0.010683 |
| 477.3 | A | 0.2593 | 3.929627 3.918099 3.697851 -0.102388 -0.042044 -0.011085 | 3.933519 3.919082 3.696081 -0.104388 -0.041523 -0.014573 |
| 485.6 | A | 0.2500 | 3.929003 3.915371 3.693592 -0.102779 -0.042265 -0.012951 | 3.934038 3.921047 3.699708 -0.103841 -0.041102 -0.012641 |
| 489.7 | A | 0.3415 | 3.935941 3.920705 3.697874 -0.103650 -0.044308 -0.016826 | 3.927635 3.915961 3.695803 -0.102914 -0.039053 -0.008842 |
| 497.5 | A | 0.1944 | 3.938931 3.927744 3.703162 -0.103452 -0.040303 -0.012999 | 3.924105 3.908722 3.690347 -0.103118 -0.043113 -0.012634 |
| 504.7 | A | 0.1827 | 3.924286 3.910647 3.691871 -0.103900 -0.041469 -0.011805 | 3.938694 3.925740 3.701290 -0.102678 -0.041874 -0.013720 |
| 513.9 | A | 0.2450 | 3.938323 3.925330 3.701861 -0.102324 -0.044428 -0.013069 | 3.925750 3.911296 3.693368 -0.104289 -0.039021 -0.012618 |
| 521.6 | A | 0.3251 | 3.931488 3.919091 3.701653 -0.106864 -0.041293 -0.011688 | 3.931776 3.918874 3.692601 -0.100242 -0.041980 -0.013775 |
| 530.1 | A | 0.2508 | 3.932699 3.916622 3.697360 -0.105862 -0.041311 -0.014546 | 3.932385 3.920739 3.696542 -0.100644 -0.041996 -0.011207 |
| 554.3 | A | 0.1895 | 3.932257 3.918248 3.698457 -0.101914 -0.040409 -0.012610 | 3.931081 3.918255 3.695758 -0.104824 -0.043247 -0.013084 |
| 562.4 | A | 0.2033 | 3.949607 3.939033 3.707218 -0.102080 -0.043776 -0.014101 | 3.914803 3.898247 3.686302 -0.104342 -0.039743 -0.011775 |
| 569.8 | A | 0.2695 | 3.932181 3.914296 3.697113 -0.100921 -0.042967 -0.014484 | 3.932084 3.924515 3.698089 -0.106164 -0.040658 -0.011514 |
| 575.7 | A | 0.2248 | 3.934359 3.921250 3.703280 -0.104435 -0.041100 -0.014825 | 3.929843 3.915838 3.691582 -0.101864 -0.042328 -0.010726 |
| 600.4 | A | 0.2298 | 3.931134 3.915958 3.696139 -0.104396 -0.041810 -0.009275 | 3.933399 3.923220 3.698711 -0.102057 -0.041487 -0.016403 |
| 620.1 | A | 0.1863 | 3.927520 3.916795 3.693573 -0.103905 -0.041088 -0.010385 | 3.936677 3.923012 3.700638 -0.102318 -0.042857 -0.016597 |
| 636.3 | A | 0.1639 | 3.930442 3.915099 3.693743 -0.102777 -0.041014 -0.012542 | 3.933586 3.921918 3.700540 -0.103810 -0.042441 -0.013461 |
| 1585.6 | A | 0.1718 | 3.948861 3.926501 3.716830 -0.101845 -0.050591 -0.011539 | 3.919799 3.912815 3.683241 -0.104212 -0.035524 -0.014236 |
| 1590.8 | A | 0.1716 | 3.924198 3.905527 3.687942 -0.099549 -0.040127 -0.012122 | 3.940827 3.934117 3.707381 -0.107954 -0.043747 -0.013776 |

The mean of a mode's two senses misses the relaxed cell's ε∞ by up to 0.032, mostly because these runs sample the k-points differently. What the two senses share cancels in their difference.

So the Raman tensors, in Å²/√amu, are as follows, with one for each partner of a degenerate mode.

| cm⁻¹ | Symmetry | xx | yy | zz | yz | xz | xy |
| --- | --- | --- | --- | --- | --- | --- | --- |
| 37.5 | A | 0.464 | 0.217 | 0.135 | 0.059 | -0.141 | 0.026 |
| 40.1 | A | 0.176 | -0.044 | 0.248 | 0.054 | -0.146 | 0.061 |
| 44.4 | A | -0.155 | -0.108 | 0.112 | 0.055 | -0.161 | -0.083 |
| 48.8 | A | -0.237 | -0.235 | 0.242 | -0.285 | -0.253 | -0.076 |
| 51.2 | A | 0.167 | -0.166 | 0.398 | 0.050 | -0.275 | -0.027 |
| 53.6 | A | -0.004 | -0.131 | 0.211 | -0.307 | -0.098 | 0.042 |
| 54.0 | A | 0.138 | 0.123 | -0.561 | 0.230 | 0.242 | 0.334 |
| 60.4 | A | -0.156 | 0.096 | 0.027 | 0.051 | 0.088 | -0.176 |
| 62.0 | A | -0.162 | 0.039 | 0.264 | 0.010 | -0.110 | -0.158 |
| 62.6 | A | -0.389 | -0.227 | 0.341 | -0.143 | -0.136 | -0.174 |
| 69.2 | A | 0.290 | 0.535 | 0.034 | -0.113 | 0.023 | 0.205 |
| 73.4 | A | 0.124 | -0.302 | -0.097 | -0.153 | -0.056 | 0.012 |
| 74.9 | A | -0.066 | 0.468 | -0.064 | 0.063 | 0.050 | -0.002 |
| 78.6 | A | -0.195 | -0.132 | 0.333 | 0.000 | 0.137 | 0.263 |
| 80.9 | A | 0.075 | 0.117 | -0.199 | 0.005 | 0.181 | 0.028 |
| 82.6 | A | -0.080 | -0.264 | 0.081 | -0.049 | -0.212 | 0.124 |
| 85.5 | A | -0.026 | -0.014 | -0.200 | -0.025 | -0.077 | -0.107 |
| 86.0 | A | -0.026 | 0.030 | -0.174 | 0.027 | -0.027 | 0.136 |
| 91.6 | A | -0.375 | -0.660 | -0.419 | 0.032 | 0.145 | 0.194 |
| 93.1 | A | -0.012 | 0.262 | -0.122 | 0.185 | 0.099 | -0.025 |
| 97.1 | A | -0.155 | -0.305 | -0.272 | -0.002 | 0.295 | 0.102 |
| 98.3 | A | 0.277 | -0.337 | -0.031 | -0.048 | -0.092 | -0.167 |
| 100.1 | A | 0.544 | 0.258 | -0.431 | 0.097 | 0.042 | -0.099 |
| 101.5 | A | -0.253 | 0.173 | 0.311 | -0.015 | 0.133 | -0.028 |
| 104.8 | A | -0.208 | -0.278 | -0.355 | 0.011 | 0.157 | 0.413 |
| 109.0 | A | 0.206 | -0.066 | 0.117 | -0.134 | 0.237 | 0.327 |
| 111.4 | A | 0.134 | 0.211 | -0.008 | 0.088 | -0.109 | -0.053 |
| 114.7 | A | 0.108 | -0.018 | -0.266 | 0.075 | 0.085 | -0.181 |
| 116.3 | A | 0.272 | 0.336 | 0.261 | -0.113 | 0.307 | 0.110 |
| 121.1 | A | 0.935 | 0.664 | 0.272 | 0.229 | -0.100 | -0.380 |
| 124.1 | A | 0.191 | 0.318 | 0.379 | -0.125 | -0.208 | -0.075 |
| 125.0 | A | -0.091 | -0.496 | -0.074 | -0.093 | 0.148 | 0.090 |
| 129.3 | A | 0.165 | 0.913 | 0.131 | 0.053 | -0.127 | -0.451 |
| 133.9 | A | 0.133 | -0.743 | 0.216 | 0.066 | -0.056 | -0.075 |
| 134.7 | A | -0.101 | -0.222 | 0.432 | -0.099 | -0.033 | -0.187 |
| 135.9 | A | -0.108 | 0.283 | 0.266 | -0.031 | -0.196 | -0.086 |
| 138.5 | A | -0.280 | -0.109 | -0.519 | -0.022 | -0.340 | -0.096 |
| 144.6 | A | 0.329 | 0.581 | 0.161 | 0.092 | 0.145 | -0.007 |
| 145.7 | A | 0.128 | -0.630 | -0.216 | 0.034 | 0.000 | 0.494 |
| 149.5 | A | -0.324 | 0.004 | -0.243 | -0.187 | 0.445 | 0.178 |
| 150.5 | A | -0.338 | -1.074 | -0.471 | -0.046 | -0.155 | 0.301 |
| 157.9 | A | 0.384 | 1.009 | 0.208 | 0.121 | 0.176 | 0.710 |
| 159.7 | A | 0.791 | 0.649 | 0.220 | 0.223 | -0.040 | -0.485 |
| 164.2 | A | 0.277 | 0.141 | -0.132 | -0.056 | -0.088 | 0.002 |
| 165.9 | A | 0.044 | -0.215 | -0.510 | 0.015 | -0.147 | 0.386 |
| 169.6 | A | 0.126 | -0.198 | -0.507 | 0.106 | -0.205 | -0.169 |
| 175.3 | A | 0.675 | 0.858 | 1.112 | -0.186 | -0.368 | 0.009 |
| 177.5 | A | -0.195 | -0.171 | -0.138 | -0.028 | -0.165 | 0.158 |
| 179.6 | A | 0.101 | 0.836 | 0.297 | -0.069 | -0.034 | 0.059 |
| 183.4 | A | -0.779 | -0.052 | -0.432 | -0.035 | 0.095 | -0.306 |
| 186.9 | A | 0.053 | 0.384 | 0.173 | -0.179 | -0.019 | 0.172 |
| 193.0 | A | -0.072 | -0.021 | 0.086 | 0.151 | -0.429 | -0.121 |
| 203.3 | A | 0.668 | 0.447 | 0.380 | -0.048 | -0.497 | 0.067 |
| 212.4 | A | -0.851 | -0.296 | -0.616 | -0.051 | 0.240 | -0.105 |
| 216.6 | A | -0.364 | -0.760 | -0.039 | 0.175 | 0.094 | -0.269 |
| 222.3 | A | 0.033 | 0.119 | -0.275 | -0.131 | -0.102 | 0.532 |
| 227.5 | A | 0.405 | 0.144 | 0.098 | -0.009 | 0.063 | -0.155 |
| 232.8 | A | -0.221 | -0.189 | -0.203 | -0.001 | 0.078 | 0.362 |
| 235.1 | A | 0.573 | 0.583 | -0.109 | 0.107 | 0.076 | -0.665 |
| 237.6 | A | -0.059 | -1.158 | 0.570 | -0.110 | -0.146 | 0.246 |
| 240.1 | A | 0.690 | 1.575 | 0.065 | 0.087 | -0.313 | -0.468 |
| 252.2 | A | -1.022 | -1.067 | -0.267 | -0.030 | 0.104 | 0.849 |
| 254.3 | A | 0.057 | -0.010 | 0.495 | 0.051 | 0.180 | 0.269 |
| 262.9 | A | 0.083 | -1.316 | -0.010 | -0.080 | -0.476 | 0.288 |
| 269.4 | A | 0.473 | 0.517 | 0.003 | 0.109 | 0.049 | -0.183 |
| 281.5 | A | -0.954 | 0.129 | 0.274 | -0.253 | -0.009 | -0.112 |
| 283.1 | A | -0.321 | -0.474 | -0.268 | -0.018 | 0.301 | 0.351 |
| 295.3 | A | 0.709 | 0.316 | 0.334 | 0.124 | -0.254 | 0.683 |
| 312.4 | A | 0.998 | -0.008 | 0.721 | 0.096 | 0.477 | -0.048 |
| 327.7 | A | 0.784 | -0.410 | 0.498 | 0.311 | 0.081 | -0.468 |
| 335.7 | A | 0.082 | 0.645 | 0.122 | -0.016 | -0.493 | -0.001 |
| 341.4 | A | -0.145 | 1.018 | -0.271 | 0.135 | 0.108 | 0.393 |
| 349.3 | A | 0.988 | 1.144 | 0.391 | -0.177 | 0.761 | -0.289 |
| 357.3 | A | 1.649 | 0.298 | 0.672 | 0.110 | 0.229 | -0.152 |
| 364.7 | A | -0.957 | 0.008 | 0.024 | -0.238 | -0.276 | 0.089 |
| 368.0 | A | 1.130 | 0.214 | 0.565 | 0.249 | 0.704 | -0.337 |
| 377.6 | A | 0.399 | 0.478 | -0.271 | -0.145 | -0.270 | -0.433 |
| 384.9 | A | 0.060 | 0.395 | 0.644 | -0.139 | -0.089 | -0.400 |
| 390.3 | A | 1.448 | 0.216 | 0.696 | -0.023 | 0.460 | 0.308 |
| 400.8 | A | 1.580 | 0.286 | -0.192 | -0.271 | -0.165 | 0.371 |
| 402.3 | A | 0.180 | -0.109 | -0.154 | -0.247 | 0.074 | -0.331 |
| 409.9 | A | -0.092 | -0.283 | -0.214 | -0.182 | -0.369 | -0.004 |
| 415.8 | A | -0.257 | 0.623 | -0.464 | 0.353 | 0.104 | 0.526 |
| 423.0 | A | -0.956 | -0.331 | -0.071 | -0.364 | -0.184 | 0.186 |
| 431.0 | A | 0.007 | -0.377 | 0.130 | 0.063 | -0.276 | -0.417 |
| 446.1 | A | -0.402 | -0.881 | -0.338 | -0.035 | 0.273 | 0.299 |
| 465.5 | A | -1.328 | -0.421 | -0.341 | -0.617 | 0.056 | 0.267 |
| 474.4 | A | 0.064 | -0.272 | -0.097 | 0.088 | 0.126 | -0.295 |
| 477.3 | A | -0.325 | -0.082 | 0.148 | 0.167 | -0.044 | 0.292 |
| 485.6 | A | -0.437 | -0.492 | -0.530 | 0.092 | -0.101 | -0.027 |
| 489.7 | A | 0.527 | 0.301 | 0.131 | -0.047 | -0.334 | -0.507 |
| 497.5 | A | 1.653 | 2.121 | 1.429 | -0.037 | 0.313 | -0.041 |
| 504.7 | A | -1.710 | -1.791 | -1.118 | -0.145 | 0.048 | 0.227 |
| 513.9 | A | 1.113 | 1.242 | 0.752 | 0.174 | -0.479 | -0.040 |
| 521.6 | A | -0.019 | 0.014 | 0.604 | -0.442 | 0.046 | 0.139 |
| 530.1 | A | 0.027 | -0.356 | 0.071 | -0.451 | 0.059 | -0.289 |
| 554.3 | A | 0.135 | -0.001 | 0.309 | 0.333 | 0.325 | 0.054 |
| 562.4 | A | 3.712 | 4.350 | 2.231 | 0.241 | -0.430 | -0.248 |
| 569.8 | A | 0.008 | -0.822 | -0.079 | 0.422 | -0.186 | -0.239 |
| 575.7 | A | 0.436 | 0.522 | 1.128 | -0.248 | 0.118 | -0.395 |
| 600.4 | A | -0.214 | -0.685 | -0.243 | -0.221 | -0.030 | 0.673 |
| 620.1 | A | -1.066 | -0.724 | -0.822 | -0.185 | 0.206 | 0.723 |
| 636.3 | A | -0.416 | -0.902 | -0.899 | 0.137 | 0.189 | 0.122 |
| 1585.6 | A | 3.669 | 1.728 | 4.240 | 0.299 | -1.902 | 0.340 |
| 1590.8 | A | -2.102 | -3.613 | -2.457 | 1.062 | 0.457 | 0.209 |

#### The lines of a powder

A powder sees only a tensor's mean a and its anisotropy γ, summed in squares over any partners. The activity, here for each primitive cell, is 45a² + 7γ², and the depolarisation ratio is 3γ²/(45a² + 4γ²), which is 0.75 unless the mode keeps the whole symmetry. For the strongest line, at 562 cm⁻¹ (A), a² = 11.7717 and γ² = 4.4606 Å⁴/amu, so 45a² + 7γ² = 560.95. A line's area is the activity times (ν₀ − ν)⁴ (n + 1)/ν, where ν₀ is the laser's 18,797 cm⁻¹ and n is the mode's occupation, here 0.072 at 300 K. These modes include polar ones. Light that is sent straight back makes a wave along its own path, whose field mixes those modes and moves some of their scattering to other frequencies. So the waves were found for 300 directions, and each one's scattering was shared among the modes that it is made of, with a weight of 1/(1 + (Δ/15 cm⁻¹)⁴) for its distance Δ from each. That usually lowers a polar line's activity, and mixing can raise it. The depolarisation ratios are those of the plain tensors. For this line the activity that is seen becomes 511.76. As the share of the light that is sent straight back, this line's is 116 × 10⁻⁹ per cm and steradian.

| cm⁻¹ | Symmetry | a² | γ² | Activity (Å⁴/amu) | Activity seen | Depolarisation | Area (strongest = 100) | Kinetic energy and motion |
| --- | --- | --- | --- | --- | --- | --- | --- | --- |
| 37.5 | A | 0.0742 | 0.160 | 4.46 | 3.40 | 0.12 | 63.3 | Bi 67% |
| 40.1 | A | 0.0160 | 0.153 | 1.79 | 2.90 | 0.34 | 47.5 | Bi 45%, Cd 26% |
| 44.4 | A | 0.0025 | 0.169 | 1.29 | 1.87 | 0.64 | 25.3 | Bi 44%, O 23%, Cd 20% |
| 48.8 | A | 0.0059 | 0.682 | 5.04 | 4.63 | 0.68 | 52.1 | Bi 37%, O 31%, Cd 17% |
| 51.2 | A | 0.0177 | 0.478 | 4.15 | 3.85 | 0.53 | 39.6 | Bi 44%, O 29%, Cd 18% |
| 53.6 | A | 0.0006 | 0.407 | 2.88 | 3.12 | 0.74 | 29.4 | Bi 53%, Cd 17% |
| 54.0 | A | 0.0100 | 1.15 | 8.47 | 8.39 | 0.68 | 78.0 | O 59%, Bi 28% |
| 60.4 | A | 0.0001 | 0.175 | 1.23 | 1.27 | 0.74 | 9.6 | Cd 42%, Bi 35% |
| 62.0 | A | 0.0022 | 0.249 | 1.84 | 2.67 | 0.68 | 19.2 | O 34%, Bi 33%, Cd 27% |
| 62.6 | A | 0.0084 | 0.649 | 4.92 | 4.49 | 0.65 | 31.6 | O 43%, Bi 29%, Cd 20% |
| 69.2 | A | 0.0819 | 0.354 | 6.16 | 6.27 | 0.21 | 36.5 | O 47%, Cd 22%, Bi 17% |
| 73.4 | A | 0.0084 | 0.216 | 1.89 | 2.22 | 0.52 | 11.6 | Bi 44%, Cd 24%, O 17% |
| 74.9 | A | 0.0126 | 0.304 | 2.69 | 2.57 | 0.51 | 13.0 | O 56%, Bi 26% |
| 78.6 | A | 0 | 0.515 | 3.61 | 3.38 | 0.75 | 15.6 | Bi 47%, Cd 27%, O 18% |
| 80.9 | A | 0 | 0.188 | 1.32 | 1.20 | 0.75 | 5.3 | Bi 41%, Cd 27% |
| 82.6 | A | 0.0077 | 0.277 | 2.28 | 2.45 | 0.57 | 10.3 | O 34%, Bi 24%, Cd 22% |
| 85.5 | A | 0.0064 | 0.0866 | 0.894 | 1.20 | 0.41 | 4.7 | Bi 37%, O 27%, Cd 23% |
| 86.0 | A | 0.0032 | 0.0931 | 0.796 | 1.14 | 0.54 | 4.5 | Cd 30%, Bi 23%, O 20% |
| 91.6 | A | 0.235 | 0.249 | 12.3 | 9.91 | 0.06 | 34.5 | Bi 45%, Cd 25%, O 21% |
| 93.1 | A | 0.0018 | 0.251 | 1.84 | 2.11 | 0.69 | 7.1 | O 36%, Cd 26%, Bi 17% |
| 97.1 | A | 0.0597 | 0.311 | 4.86 | 5.31 | 0.24 | 16.6 | Cd 47%, Bi 22%, F 15% |
| 98.3 | A | 0.0009 | 0.399 | 2.83 | 3.07 | 0.73 | 9.4 | O 30%, Cd 30%, Bi 20% |
| 100.1 | A | 0.0153 | 0.816 | 6.40 | 4.64 | 0.62 | 13.8 | Bi 54%, Cd 28% |
| 101.5 | A | 0.0059 | 0.315 | 2.47 | 3.80 | 0.62 | 11.0 | Cd 40%, Bi 32%, O 19% |
| 104.8 | A | 0.0786 | 0.603 | 7.76 | 6.87 | 0.30 | 18.8 | O 28%, Cd 27%, F 24% |
| 109.0 | A | 0.0073 | 0.601 | 4.53 | 5.09 | 0.66 | 12.9 | Bi 41%, Cd 28%, O 15% |
| 111.4 | A | 0.0126 | 0.105 | 1.30 | 2.46 | 0.32 | 6.0 | Cd 45%, Bi 24%, F 19% |
| 114.7 | A | 0.0034 | 0.246 | 1.87 | 2.11 | 0.65 | 4.9 | Cd 50%, Bi 24% |
| 116.3 | A | 0.0840 | 0.363 | 6.32 | 6.22 | 0.21 | 14.1 | O 81% |
| 121.1 | A | 0.389 | 0.953 | 24.2 | 25.0 | 0.13 | 52.8 | Cd 47%, Bi 24%, F 19% |
| 124.1 | A | 0.0876 | 0.221 | 5.49 | 4.37 | 0.14 | 8.8 | Bi 35%, Cd 22%, O 19% |
| 125.0 | A | 0.0485 | 0.287 | 4.19 | 4.77 | 0.26 | 9.5 | F 54%, Bi 20% |
| 129.3 | A | 0.163 | 1.25 | 16.1 | 12.3 | 0.30 | 23.3 | F 31%, Bi 28%, O 21% |
| 133.9 | A | 0.0172 | 0.886 | 6.98 | 7.86 | 0.62 | 13.9 | O 69% |
| 134.7 | A | 0.0013 | 0.501 | 3.57 | 3.62 | 0.73 | 6.4 | O 42%, Cd 22%, F 17% |
| 135.9 | A | 0.0217 | 0.286 | 2.98 | 4.95 | 0.41 | 8.5 | F 33%, Cd 29% |
| 138.5 | A | 0.0916 | 0.503 | 7.65 | 8.27 | 0.25 | 13.8 | Cd 39%, Bi 27%, F 19% |
| 144.6 | A | 0.128 | 0.222 | 7.30 | 7.62 | 0.10 | 11.8 | F 39%, Bi 27%, O 16% |
| 145.7 | A | 0.0573 | 1.17 | 10.8 | 12.5 | 0.48 | 19.1 | Bi 37%, Cd 21%, F 17% |
| 149.5 | A | 0.0351 | 0.882 | 7.76 | 8.61 | 0.52 | 12.6 | O 68% |
| 150.5 | A | 0.394 | 0.811 | 23.4 | 15.0 | 0.12 | 21.7 | Cd 40%, F 23%, O 21% |
| 157.9 | A | 0.285 | 2.18 | 28.1 | 24.3 | 0.30 | 32.4 | Bi 43%, O 29%, F 17% |
| 159.7 | A | 0.306 | 1.12 | 21.7 | 23.1 | 0.18 | 30.3 | O 56%, F 17% |
| 164.2 | A | 0.0090 | 0.163 | 1.55 | 5.37 | 0.46 | 6.7 | Bi 36%, F 22%, Cd 16% |
| 165.9 | A | 0.0515 | 0.742 | 7.51 | 7.22 | 0.42 | 8.9 | F 52%, O 25% |
| 169.6 | A | 0.0372 | 0.547 | 5.50 | 8.33 | 0.42 | 9.8 | Bi 34%, O 25%, Cd 24% |
| 175.3 | A | 0.777 | 0.655 | 39.6 | 30.6 | 0.05 | 34.2 | F 47%, Bi 18%, O 17% |
| 177.5 | A | 0.0283 | 0.161 | 2.40 | 8.18 | 0.25 | 9.0 | Cd 48%, Bi 18%, O 16% |
| 179.6 | A | 0.169 | 0.463 | 10.9 | 9.80 | 0.15 | 10.5 | O 41%, Bi 27%, Cd 15% |
| 183.4 | A | 0.177 | 0.708 | 12.9 | 12.1 | 0.20 | 12.6 | F 44%, Bi 20%, O 17% |
| 186.9 | A | 0.0414 | 0.270 | 3.75 | 5.67 | 0.28 | 5.7 | O 32%, Cd 27%, F 25% |
| 193.0 | A | 0 | 0.683 | 4.78 | 5.97 | 0.75 | 5.7 | O 54%, F 23% |
| 203.3 | A | 0.248 | 0.829 | 17.0 | 16.0 | 0.17 | 14.0 | O 38%, F 23%, Bi 20% |
| 212.4 | A | 0.345 | 0.447 | 18.7 | 15.0 | 0.08 | 12.2 | O 41%, F 30%, Cd 18% |
| 216.6 | A | 0.150 | 0.726 | 11.8 | 12.0 | 0.23 | 9.5 | O 42%, F 33% |
| 222.3 | A | 0.0017 | 1.06 | 7.49 | 8.50 | 0.74 | 6.4 | F 42%, O 36% |
| 227.5 | A | 0.0466 | 0.167 | 3.26 | 4.78 | 0.18 | 3.5 | O 40%, F 37% |
| 232.8 | A | 0.0418 | 0.411 | 4.76 | 7.70 | 0.35 | 5.4 | F 56%, O 31% |
| 235.1 | A | 0.122 | 1.85 | 18.5 | 14.2 | 0.43 | 9.8 | O 74%, F 16% |
| 237.6 | A | 0.0466 | 2.58 | 20.1 | 18.3 | 0.62 | 12.5 | O 47%, F 39% |
| 240.1 | A | 0.603 | 2.70 | 46.0 | 25.6 | 0.21 | 17.1 | O 63%, F 25% |
| 252.2 | A | 0.617 | 2.80 | 47.4 | 36.3 | 0.22 | 22.5 | O 71%, F 18% |
| 254.3 | A | 0.0326 | 0.548 | 5.30 | 13.9 | 0.45 | 8.5 | O 49%, F 42% |
| 262.9 | A | 0.172 | 2.78 | 27.2 | 27.1 | 0.44 | 15.7 | O 70%, F 17% |
| 269.4 | A | 0.110 | 0.387 | 7.64 | 8.91 | 0.18 | 5.0 | F 57%, O 30% |
| 281.5 | A | 0.0338 | 1.58 | 12.6 | 13.3 | 0.60 | 7.0 | O 68%, F 19% |
| 283.1 | A | 0.125 | 0.676 | 10.4 | 15.2 | 0.24 | 7.9 | O 50%, F 43% |
| 295.3 | A | 0.205 | 1.79 | 21.7 | 20.9 | 0.33 | 10.2 | O 72%, F 21% |
| 312.4 | A | 0.325 | 1.53 | 25.3 | 16.6 | 0.22 | 7.4 | F 50%, O 40% |
| 327.7 | A | 0.0845 | 2.14 | 18.8 | 16.5 | 0.52 | 6.9 | O 75%, F 17% |
| 335.7 | A | 0.0802 | 1.03 | 10.8 | 12.1 | 0.40 | 4.8 | O 64%, F 30% |
| 341.4 | A | 0.0403 | 2.07 | 16.3 | 17.4 | 0.62 | 6.8 | O 80%, F 17% |
| 349.3 | A | 0.707 | 2.56 | 49.7 | 25.7 | 0.18 | 9.7 | O 83% |
| 357.3 | A | 0.762 | 1.72 | 46.3 | 44.6 | 0.13 | 16.3 | F 48%, O 44% |
| 364.7 | A | 0.0951 | 1.37 | 13.9 | 22.2 | 0.42 | 7.9 | O 77%, F 17% |
| 368.0 | A | 0.405 | 2.66 | 36.8 | 22.0 | 0.28 | 7.7 | O 72%, F 24% |
| 377.6 | A | 0.0407 | 1.35 | 11.3 | 20.5 | 0.56 | 6.9 | O 63%, F 31% |
| 384.9 | A | 0.134 | 0.820 | 11.8 | 16.2 | 0.26 | 5.3 | F 51%, O 38% |
| 390.3 | A | 0.619 | 2.08 | 42.4 | 25.3 | 0.17 | 8.2 | O 91%; stretches Bi–O |
| 400.8 | A | 0.311 | 3.24 | 36.7 | 23.5 | 0.36 | 7.3 | O 92%; stretches Bi–O |
| 402.3 | A | 0.0008 | 0.627 | 4.42 | 10.6 | 0.74 | 3.3 | O 79%, F 16%; stretches Bi–O |
| 409.9 | A | 0.0385 | 0.535 | 5.48 | 7.95 | 0.41 | 2.4 | O 68%, F 30% |
| 415.8 | A | 0.0011 | 2.24 | 15.7 | 13.2 | 0.75 | 3.9 | O 78%, F 17%; stretches Bi–O |
| 423.0 | A | 0.205 | 1.22 | 17.8 | 16.8 | 0.26 | 4.8 | O 90%; stretches Bi–O |
| 431.0 | A | 0.0064 | 0.971 | 7.08 | 16.9 | 0.70 | 4.7 | O 93%; stretches Bi–O |
| 446.1 | A | 0.292 | 0.760 | 18.5 | 10.3 | 0.14 | 2.7 | O 92%; stretches Bi–O |
| 465.5 | A | 0.485 | 2.27 | 37.7 | 29.0 | 0.22 | 7.3 | O 91%; stretches Bi–O |
| 474.4 | A | 0.0103 | 0.416 | 3.38 | 14.1 | 0.59 | 3.5 | O 92%; stretches Bi–O |
| 477.3 | A | 0.0075 | 0.513 | 3.93 | 7.23 | 0.64 | 1.8 | O 88%; stretches Bi–O |
| 485.6 | A | 0.237 | 0.0648 | 11.1 | 13.9 | 0.02 | 3.3 | O 95%; stretches Bi–O |
| 489.7 | A | 0.102 | 1.23 | 13.2 | 19.4 | 0.39 | 4.6 | O 93%; stretches Bi–O |
| 497.5 | A | 3.01 | 0.678 | 140 | 110 | 0.01 | 25.2 | O 94%; stretches Bi–O |
| 504.7 | A | 2.37 | 0.630 | 111 | 101 | 0.02 | 22.7 | O 94%; stretches Pb–O and Bi–O |
| 513.9 | A | 1.07 | 0.976 | 55.1 | 46.8 | 0.06 | 10.3 | O 94% |
| 521.6 | A | 0.0399 | 1.02 | 8.92 | 11.0 | 0.52 | 2.4 | O 96%; stretches Bi–O |
| 530.1 | A | 0.0074 | 1.04 | 7.59 | 8.04 | 0.69 | 1.7 | O 96%; stretches Bi–O |
| 554.3 | A | 0.0218 | 0.730 | 6.09 | 26.8 | 0.56 | 5.3 | O 95%; stretches Bi–O |
| 562.4 | A | 11.8 | 4.46 | 561 | 512 | 0.02 | 100.0 | O 98%; stretches Bi–O |
| 569.8 | A | 0.0886 | 1.43 | 14.0 | 25.5 | 0.44 | 4.9 | O 94%; stretches Bi–O |
| 575.7 | A | 0.483 | 1.12 | 29.6 | 28.4 | 0.13 | 5.4 | O 97%; stretches Bi–O |
| 600.4 | A | 0.145 | 1.72 | 18.5 | 13.6 | 0.38 | 2.4 | O 97%; stretches Bi–O |
| 620.1 | A | 0.758 | 1.89 | 47.4 | 53.9 | 0.14 | 9.3 | O 98%; stretches Bi–O |
| 636.3 | A | 0.546 | 0.442 | 27.7 | 19.7 | 0.05 | 3.3 | O 97%; stretches Bi–O |
| 1585.6 | A | 10.3 | 16.7 | 581 | 581 | 0.09 | 29.8 | O 100%; stretches O–O |
| 1590.8 | A | 7.42 | 6.02 | 376 | 376 | 0.05 | 19.2 | O 100%; stretches O–O |

The Raman tensors are static ones, which hold for a laser well below the crystal's electronic transitions. On its k-mesh, r²SCAN+rVV10 gives a gap of 1.70 eV and a smallest direct gap of 1.72 eV. The HSE06 run for the field gives a gap of 2.91 eV on its own mesh. The laser's 2.33 eV lies within the range of these gaps, so the light may be absorbed, and the scattering may be resonant or nearly so.

These gaps are only a guide to where absorption starts, since semilocal functionals tend to make gaps too small, a k-mesh can miss the band edges, and excitons are left out. The modes' frequencies and symmetries don't depend on the laser, but the strengths are those of scattering far from resonance, and a spectrum measured with this laser may have different ones.

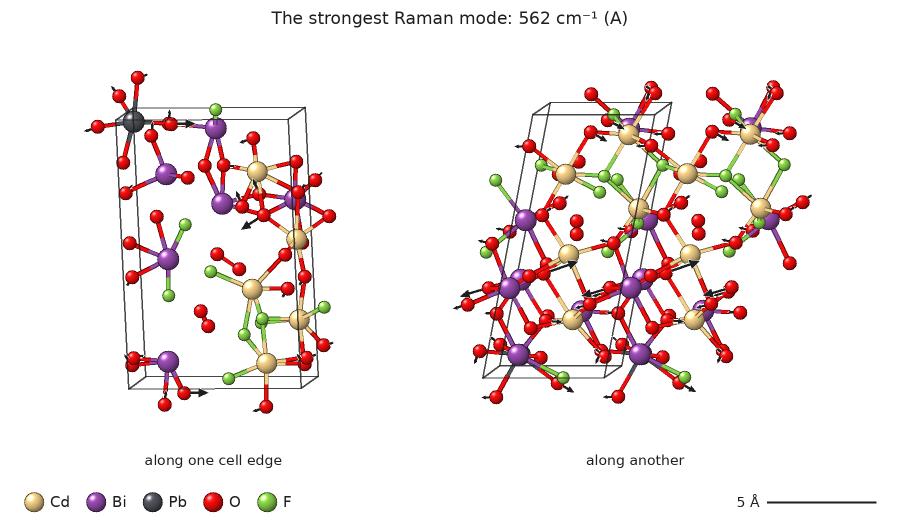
The strongest Raman mode of ordering F1-1 (P1), at 562 cm⁻¹ (A). Its kinetic energy and motion: O 98%; stretches Bi–O. The arrows give the atoms' displacements, much enlarged and seen along two edges of the cell. Those under 15% of the largest are left out.

With each line a Lorentzian of 6 cm⁻¹, an assumed width, the spectrum's peaks are as follows, in % of the tallest.

| cm⁻¹ | Height |
| --- | --- |
| 39 | 69.0 |
| 53 | 100.0 |
| 62 | 53.5 |
| 69 | 39.9 |
| 78 | 28.0 |
| 92 | 36.6 |
| 98 | 35.6 |
| 108 | 24.5 |
| 121 | 47.0 |
| 129 | 30.5 |
| 134 | 30.2 |
| 146 | 32.1 |
| 150 | 34.1 |
| 159 | 43.6 |
| 170 | 20.2 |
| 176 | 33.2 |
| 192 | 8.4 |
| 203 | 11.8 |
| 213 | 12.5 |
| 222 | 8.8 |
| 238 | 20.6 |
| 252 | 20.3 |
| 263 | 12.9 |
| 282 | 10.0 |
| 295 | 7.5 |
| 312 | 5.6 |
| 328 | 5.6 |
| 336 | 5.5 |
| 342 | 6.7 |
| 350 | 8.7 |
| 357 | 12.5 |
| 366 | 9.5 |
| 378 | 6.4 |
| 385 | 6.1 |
| 390 | 7.1 |
| 401 | 7.4 |
| 410 | 3.4 |
| 416 | 4.0 |
| 423 | 4.3 |
| 431 | 3.9 |
| 446 | 2.4 |
| 466 | 5.4 |
| 475 | 4.1 |
| 498 | 18.7 |
| 504 | 17.5 |
| 514 | 8.9 |
| 530 | 2.5 |
| 562 | 62.7 |
| 600 | 2.2 |
| 620 | 6.1 |
| 636 | 2.4 |
| 1586 | 21.4 |
| 1590 | 16.8 |

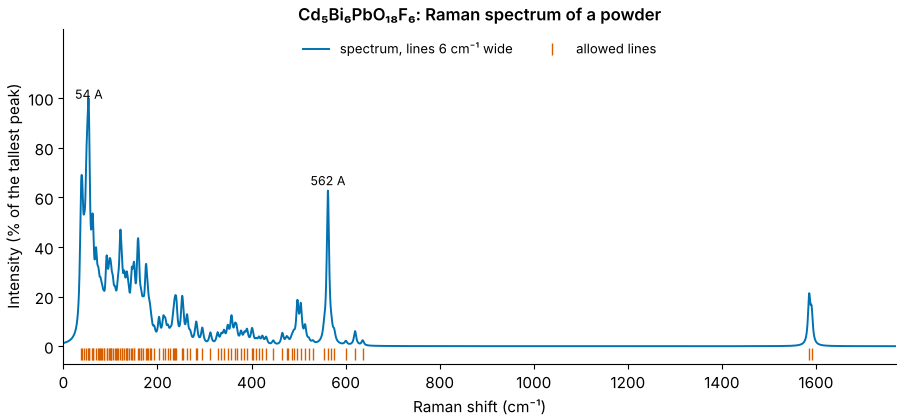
The Stokes Raman spectrum of a powder of ordering F1-1 (P1), for a laser at 532 nm and 300 K, with resonance left out, with an assumed width of 6 cm⁻¹. The ticks mark every real line that symmetry allows.

#### Error bars

Strong modes were repeated from a mesh of 4×3×2, which returned:

| cm⁻¹ | Symmetry | Q | At +Q | At −Q |
| --- | --- | --- | --- | --- |
| 562.4 | A | 0.2033 | 3.969339 3.971742 3.708849 -0.102396 -0.044641 -0.022048 | 3.933521 3.929376 3.687857 -0.104720 -0.040526 -0.019217 |
| 53.6 | A | 0.5699 | 3.950477 3.948219 3.701040 -0.107685 -0.043864 -0.019846 | 3.950660 3.951687 3.695466 -0.099551 -0.041267 -0.021033 |

For the mode at 562 cm⁻¹ (A), the tensor above, which is averaged over the symmetry, has a summed square of 38.29 Å⁴/amu. Times (8πQ/V)², with V = 544.94 Å³, that is 0.003366 for the change in ε∞. The repeat gives 0.003579, which differs by 7%, rounded up. For the mode at 54 cm⁻¹ (A), the tensor above, which is averaged over the symmetry, has a summed square of 0.2732 Å⁴/amu. Times (8πQ/V)², with V = 544.94 Å³, that is 0.0001887 for the change in ε∞. The repeat gives 0.0001918, which differs by 2%, rounded up. The areas are uncertain by about as much.

The error bars are numerical, and rounded up. They leave out the functional's own error, which is usually the larger, and all effects of temperature.

### Ordering F1-6 (P1)

#### The Raman tensors

A vibration scatters light if it changes the polarisability. The modes are from r²SCAN+rVV10. Each allowed mode was frozen in, by 0.03 Å for the atom that moves most and in both senses, and ε∞ was calculated for both in HSE06, in our DFT code, on a mesh of 3×2×2 k-points. The slope of the polarisability is V/4π times that of ε∞, and was averaged over the symmetry. This took the place of third-order perturbation theory, which was used only without spin.

The log of the vibrations tells of the spins.

Our DFT code returned these values of ε∞, as xx, yy, zz, yz, xz and xy, with the normal coordinate Q in Å √amu:

| cm⁻¹ | Symmetry | Q | At +Q | At −Q |
| --- | --- | --- | --- | --- |
| 40.3 | A | 0.6634 | 4.107232 3.939724 3.792105 -0.111459 -0.051672 0.009957 | 4.106769 3.947458 3.791976 -0.108609 -0.051630 0.005556 |
| 41.3 | A | 0.6724 | 4.104341 3.943358 3.790898 -0.109029 -0.051399 0.005912 | 4.109802 3.943864 3.793236 -0.111116 -0.051921 0.009791 |
| 44.5 | A | 0.5141 | 4.110053 3.941195 3.794548 -0.108980 -0.050721 0.009457 | 4.103818 3.945785 3.789366 -0.111125 -0.052617 0.006025 |
| 47.2 | A | 0.7106 | 4.108072 3.944567 3.786598 -0.110212 -0.050657 0.010584 | 4.106028 3.942555 3.797576 -0.109931 -0.052677 0.005026 |
| 51.5 | A | 0.5434 | 4.104472 3.943421 3.790668 -0.108146 -0.052616 0.006362 | 4.109352 3.943457 3.793321 -0.111987 -0.050729 0.009253 |
| 55.6 | A | 0.5281 | 4.107943 3.942688 3.794595 -0.109827 -0.052366 0.009752 | 4.106020 3.944269 3.789355 -0.110234 -0.051013 0.005841 |
| 62.0 | A | 0.2698 | 4.109484 3.943522 3.793201 -0.109262 -0.051778 0.008065 | 4.104478 3.943426 3.790742 -0.110882 -0.051549 0.007548 |
| 64.1 | A | 0.7702 | 4.100821 3.941257 3.792361 -0.104901 -0.050772 0.006250 | 4.113551 3.946052 3.791987 -0.115221 -0.052662 0.009490 |
| 68.0 | A | 0.6170 | 4.109583 3.941112 3.791263 -0.107899 -0.050226 0.006096 | 4.104333 3.946051 3.792987 -0.112108 -0.053179 0.009541 |
| 70.6 | A | 0.2166 | 4.105774 3.941544 3.793963 -0.110333 -0.052564 0.007169 | 4.108286 3.945487 3.790114 -0.109769 -0.050810 0.008412 |
| 73.1 | A | 0.2450 | 4.104393 3.942000 3.792501 -0.110820 -0.052250 0.007128 | 4.109601 3.944939 3.791555 -0.109297 -0.051096 0.008487 |
| 79.1 | A | 0.3999 | 4.111266 3.951465 3.794783 -0.109650 -0.052816 0.009997 | 4.102842 3.935655 3.789363 -0.110424 -0.050506 0.005601 |
| 79.8 | A | 0.2466 | 4.106422 3.943047 3.794431 -0.110532 -0.052966 0.007802 | 4.107580 3.943926 3.789630 -0.109627 -0.050340 0.007780 |
| 82.1 | A | 0.4111 | 4.107274 3.946192 3.791322 -0.109955 -0.052872 0.008666 | 4.106660 3.940712 3.792717 -0.110212 -0.050443 0.006929 |
| 82.8 | A | 0.5952 | 4.109323 3.942323 3.798215 -0.111951 -0.047695 0.008093 | 4.105262 3.945258 3.786403 -0.108139 -0.055664 0.007465 |
| 86.2 | A | 0.9051 | 4.104001 3.949387 3.786626 -0.108938 -0.048121 0.003453 | 4.110635 3.938292 3.798026 -0.111073 -0.055312 0.012108 |
| 87.2 | A | 0.3759 | 4.108957 3.944381 3.798665 -0.109366 -0.051806 0.009900 | 4.105220 3.942722 3.785604 -0.110747 -0.051553 0.005741 |
| 90.1 | A | 0.2907 | 4.109684 3.943781 3.792049 -0.109906 -0.051078 0.009386 | 4.104251 3.943163 3.791876 -0.110253 -0.052266 0.006265 |
| 91.9 | A | 0.3260 | 4.112097 3.947287 3.792174 -0.110366 -0.052627 0.007402 | 4.101857 3.939715 3.791859 -0.109769 -0.050727 0.008223 |
| 96.3 | A | 0.3506 | 4.105294 3.946562 3.796327 -0.111322 -0.053067 0.005711 | 4.108835 3.940514 3.787798 -0.108810 -0.050342 0.009870 |
| 98.7 | A | 0.2413 | 4.106157 3.945311 3.791853 -0.110288 -0.052326 0.006460 | 4.108024 3.941854 3.792350 -0.109823 -0.051068 0.009160 |
| 102.9 | A | 0.4044 | 4.102992 3.945700 3.789817 -0.109715 -0.052673 0.008943 | 4.110998 3.941280 3.794222 -0.110410 -0.050686 0.006662 |
| 104.6 | A | 0.4404 | 4.102324 3.940628 3.793677 -0.108640 -0.051802 0.005657 | 4.111893 3.946563 3.790693 -0.111458 -0.051529 0.010000 |
| 106.3 | A | 0.2367 | 4.107171 3.943852 3.789419 -0.108748 -0.050681 0.007265 | 4.106909 3.943236 3.794753 -0.111335 -0.052701 0.008334 |
| 107.2 | A | 0.5158 | 4.095000 3.939583 3.791235 -0.109462 -0.052791 0.006204 | 4.119103 3.947439 3.793062 -0.110612 -0.050563 0.009619 |
| 114.1 | A | 0.3182 | 4.108314 3.947224 3.796697 -0.110008 -0.053448 0.006123 | 4.106222 3.940040 3.788105 -0.110034 -0.049912 0.009498 |
| 115.7 | A | 0.3541 | 4.102236 3.939112 3.791628 -0.110318 -0.052931 0.005970 | 4.112403 3.948264 3.793332 -0.109618 -0.050494 0.009666 |
| 116.2 | A | 0.3517 | 4.115426 3.951108 3.796442 -0.109939 -0.050771 0.007497 | 4.098793 3.935972 3.787687 -0.110230 -0.052524 0.008105 |
| 117.8 | A | 0.3675 | 4.110019 3.943532 3.795287 -0.110598 -0.052540 0.006557 | 4.104311 3.943797 3.789196 -0.109436 -0.050842 0.009082 |
| 119.7 | A | 0.2864 | 4.105503 3.943207 3.789172 -0.110222 -0.048380 0.008864 | 4.108860 3.944020 3.795529 -0.109846 -0.055035 0.006756 |
| 125.4 | A | 0.2827 | 4.107552 3.945411 3.792647 -0.110943 -0.051336 0.006273 | 4.106593 3.941630 3.791303 -0.109260 -0.051991 0.009336 |
| 126.4 | A | 0.2911 | 4.111613 3.946768 3.792041 -0.109002 -0.051345 0.008556 | 4.102296 3.940214 3.791944 -0.111174 -0.052001 0.007083 |
| 130.5 | A | 0.3347 | 4.110055 3.943980 3.792523 -0.110331 -0.049612 0.007684 | 4.104216 3.943181 3.791707 -0.109771 -0.053791 0.007917 |
| 132.1 | A | 0.2902 | 4.103431 3.938052 3.792296 -0.110702 -0.050208 0.009113 | 4.110559 3.948908 3.791694 -0.109488 -0.053137 0.006502 |
| 133.5 | A | 0.2493 | 4.108132 3.943367 3.790019 -0.110373 -0.050871 0.005632 | 4.106046 3.943736 3.793937 -0.109782 -0.052466 0.009982 |
| 140.2 | A | 0.4848 | 4.105455 3.946308 3.793141 -0.111893 -0.055724 0.007055 | 4.108928 3.941011 3.791313 -0.108261 -0.047623 0.008625 |
| 142.9 | A | 0.3111 | 4.102427 3.938922 3.786981 -0.109359 -0.051411 0.006958 | 4.111544 3.948063 3.797057 -0.110823 -0.051937 0.008672 |
| 147.4 | A | 0.4287 | 4.110842 3.946996 3.791191 -0.110830 -0.055052 0.011836 | 4.103408 3.940322 3.793050 -0.109400 -0.048307 0.003733 |
| 148.1 | A | 0.3082 | 4.107410 3.943970 3.788986 -0.107618 -0.051445 0.008727 | 4.106721 3.943128 3.795101 -0.112535 -0.051914 0.006857 |
| 150.5 | A | 0.4253 | 4.105095 3.938772 3.790975 -0.109666 -0.049209 0.010823 | 4.109332 3.948712 3.793476 -0.110420 -0.054104 0.004874 |
| 157.1 | A | 0.2334 | 4.102525 3.936682 3.791053 -0.109763 -0.051386 0.004720 | 4.111860 3.950551 3.793142 -0.110389 -0.051890 0.010965 |
| 157.8 | A | 0.3465 | 4.107626 3.943834 3.790816 -0.108575 -0.052629 0.008038 | 4.106729 3.943393 3.793406 -0.111670 -0.050708 0.007664 |
| 162.2 | A | 0.2554 | 4.106101 3.940905 3.791571 -0.110814 -0.052383 0.011979 | 4.108326 3.946295 3.792559 -0.109390 -0.050958 0.003604 |
| 164.5 | A | 0.3825 | 4.108682 3.947304 3.792943 -0.109116 -0.052942 0.005604 | 4.105610 3.939898 3.791253 -0.111062 -0.050421 0.009979 |
| 168.9 | A | 0.3181 | 4.109169 3.942745 3.783428 -0.108657 -0.052292 0.011234 | 4.105159 3.944593 3.800948 -0.111438 -0.051023 0.004429 |
| 170.7 | A | 0.2534 | 4.106873 3.944549 3.793023 -0.111212 -0.051259 0.009927 | 4.107318 3.942865 3.791327 -0.108926 -0.052041 0.005743 |
| 179.0 | A | 0.6739 | 4.098647 3.945882 3.789747 -0.113022 -0.046944 0.010134 | 4.116644 3.942453 3.795554 -0.107264 -0.056534 0.005488 |
| 182.8 | A | 0.2540 | 4.106404 3.939668 3.790733 -0.110568 -0.051104 0.009230 | 4.107737 3.947364 3.793420 -0.109614 -0.052248 0.006455 |
| 186.2 | A | 0.1652 | 4.103631 3.944792 3.791402 -0.110724 -0.051006 0.008481 | 4.110382 3.942314 3.792687 -0.109453 -0.052324 0.007128 |
| 190.1 | A | 0.2344 | 4.101183 3.936386 3.785771 -0.109739 -0.051226 0.008435 | 4.112928 3.950715 3.798430 -0.110449 -0.052148 0.007188 |
| 196.6 | A | 0.3405 | 4.100950 3.945069 3.786201 -0.111646 -0.048835 0.003218 | 4.113786 3.942937 3.798161 -0.108545 -0.054622 0.012603 |
| 203.1 | A | 0.2518 | 4.104796 3.938932 3.791561 -0.110347 -0.051984 0.007820 | 4.109192 3.948103 3.792394 -0.109868 -0.051342 0.007831 |
| 207.6 | A | 0.2009 | 4.105845 3.944229 3.792210 -0.109702 -0.052302 0.004658 | 4.108292 3.943134 3.791784 -0.110526 -0.051054 0.010807 |
| 210.9 | A | 0.3205 | 4.094090 3.932194 3.791380 -0.110036 -0.048529 0.007403 | 4.120201 3.955352 3.792765 -0.110233 -0.054817 0.008235 |
| 219.7 | A | 0.1680 | 4.106292 3.946614 3.790714 -0.111207 -0.050907 0.007549 | 4.107631 3.940295 3.793157 -0.108990 -0.052406 0.008061 |
| 224.6 | A | 0.2091 | 4.105863 3.941922 3.792251 -0.109777 -0.053049 0.009415 | 4.108021 3.944945 3.791520 -0.110401 -0.050270 0.006203 |
| 226.3 | A | 0.2604 | 4.105642 3.945973 3.791088 -0.110440 -0.049017 0.002732 | 4.108621 3.941358 3.793021 -0.109796 -0.054314 0.012951 |
| 235.4 | A | 0.2531 | 4.105408 3.938048 3.790309 -0.109841 -0.050003 0.004736 | 4.108737 3.949121 3.793484 -0.110182 -0.053438 0.010981 |
| 243.2 | A | 0.2470 | 4.108316 3.941661 3.792779 -0.107394 -0.051914 0.007538 | 4.105688 3.945373 3.791267 -0.112769 -0.051249 0.008098 |
| 248.9 | A | 0.2927 | 4.106771 3.947247 3.790631 -0.109410 -0.053067 0.006077 | 4.107471 3.940317 3.793235 -0.110667 -0.050270 0.009631 |
| 254.2 | A | 0.2821 | 4.103935 3.941754 3.791764 -0.110589 -0.053195 0.003140 | 4.110398 3.945581 3.792642 -0.109636 -0.050180 0.012603 |
| 260.4 | A | 0.2822 | 4.104437 3.937265 3.789550 -0.108446 -0.052475 0.010881 | 4.109997 3.950365 3.794740 -0.111747 -0.050781 0.004882 |
| 264.7 | A | 0.2423 | 4.103836 3.936081 3.792994 -0.109252 -0.051603 0.011340 | 4.110537 3.951821 3.791301 -0.110948 -0.051753 0.004130 |
| 272.4 | A | 0.2888 | 4.105584 3.951983 3.791747 -0.111694 -0.052378 0.008982 | 4.108429 3.935489 3.792184 -0.108608 -0.051043 0.006639 |
| 277.4 | A | 0.2572 | 4.107144 3.949707 3.791068 -0.109324 -0.051644 0.008861 | 4.106900 3.937769 3.792865 -0.110833 -0.051682 0.006751 |
| 285.2 | A | 0.2763 | 4.106759 3.952348 3.787714 -0.106616 -0.051383 0.007196 | 4.107299 3.935600 3.796418 -0.113598 -0.051862 0.008519 |
| 295.5 | A | 0.2041 | 4.103767 3.943530 3.792019 -0.109969 -0.049771 0.006402 | 4.110243 3.943482 3.791916 -0.110162 -0.053534 0.009229 |
| 304.1 | A | 0.2652 | 4.111461 3.948130 3.792479 -0.109179 -0.055303 0.007628 | 4.102466 3.939011 3.791408 -0.111156 -0.048201 0.008154 |
| 315.0 | A | 0.3528 | 4.097359 3.933489 3.794293 -0.110687 -0.054096 0.007399 | 4.116852 3.954511 3.789875 -0.109786 -0.049272 0.008665 |
| 318.6 | A | 0.2287 | 4.103546 3.946166 3.792864 -0.112162 -0.053687 0.010277 | 4.110449 3.941156 3.791084 -0.107954 -0.049623 0.005455 |
| 330.4 | A | 0.2596 | 4.109039 3.952958 3.797615 -0.111453 -0.051383 0.009201 | 4.104960 3.934019 3.786194 -0.108705 -0.051966 0.006409 |
| 336.0 | A | 0.2667 | 4.105244 3.947404 3.791425 -0.109275 -0.051543 0.005174 | 4.109135 3.940183 3.792876 -0.110903 -0.051772 0.010562 |
| 341.1 | A | 0.2282 | 4.112689 3.942581 3.793421 -0.109925 -0.044593 0.003093 | 4.101073 3.944222 3.790693 -0.110359 -0.058640 0.012540 |
| 342.9 | A | 0.2720 | 4.108472 3.938981 3.789779 -0.111702 -0.050976 0.008621 | 4.105858 3.948158 3.794611 -0.108524 -0.052239 0.007094 |
| 351.3 | A | 0.3221 | 4.109417 3.946361 3.793739 -0.108281 -0.054576 0.006757 | 4.104978 3.941117 3.790687 -0.111863 -0.048674 0.008860 |
| 356.1 | A | 0.3140 | 4.108503 3.946431 3.792301 -0.113157 -0.050774 0.010088 | 4.106226 3.941226 3.791921 -0.106987 -0.052381 0.005518 |
| 359.8 | A | 0.2425 | 4.118396 3.948721 3.791318 -0.108542 -0.050818 0.003623 | 4.096311 3.938844 3.792726 -0.111651 -0.052408 0.011834 |
| 365.7 | A | 0.3452 | 4.106129 3.938500 3.792769 -0.108316 -0.053028 0.006549 | 4.108540 3.949552 3.792042 -0.111870 -0.050298 0.009309 |
| 370.0 | A | 0.2600 | 4.120566 3.950949 3.795404 -0.109505 -0.050392 -0.001357 | 4.094149 3.936544 3.788906 -0.110627 -0.052954 0.016849 |
| 386.0 | A | 0.2234 | 4.111719 3.952949 3.794482 -0.112197 -0.050773 0.013698 | 4.103041 3.935026 3.789846 -0.108154 -0.052591 0.002299 |
| 392.0 | A | 0.2146 | 4.104292 3.936421 3.790332 -0.109745 -0.050065 0.007735 | 4.109776 3.950782 3.793660 -0.110420 -0.053247 0.007867 |
| 406.8 | A | 0.2785 | 4.115243 3.948216 3.792255 -0.107881 -0.054537 0.006321 | 4.100342 3.940103 3.792793 -0.112199 -0.048940 0.009074 |
| 407.7 | A | 0.1935 | 4.106143 3.945488 3.792379 -0.110942 -0.049582 0.010194 | 4.108084 3.941662 3.791975 -0.109310 -0.053661 0.005480 |
| 417.2 | A | 0.2798 | 4.113172 3.949779 3.798351 -0.111128 -0.053521 0.002291 | 4.101641 3.937888 3.786352 -0.109153 -0.049790 0.013449 |
| 420.1 | A | 0.1979 | 4.110212 3.945561 3.792661 -0.109719 -0.051109 0.005014 | 4.103971 3.941845 3.791467 -0.110348 -0.052188 0.010569 |
| 437.1 | A | 0.1933 | 4.108910 3.943514 3.787879 -0.110828 -0.053655 0.009001 | 4.105286 3.943452 3.796459 -0.109401 -0.049565 0.006699 |
| 444.7 | A | 0.2919 | 4.103464 3.942850 3.792502 -0.111422 -0.052436 0.006308 | 4.110630 3.943924 3.791723 -0.108848 -0.050731 0.009398 |
| 448.5 | A | 0.2634 | 4.109385 3.945570 3.790245 -0.107974 -0.053230 0.002351 | 4.105073 3.941755 3.794008 -0.112190 -0.050278 0.013405 |
| 464.9 | A | 0.2286 | 4.115050 3.949871 3.793941 -0.110040 -0.053543 0.009809 | 4.099619 3.937706 3.790796 -0.110211 -0.049842 0.006086 |
| 467.2 | A | 0.2383 | 4.097931 3.936585 3.787305 -0.108791 -0.050874 0.007432 | 4.116809 3.950328 3.796929 -0.111307 -0.052487 0.008378 |
| 485.9 | A | 0.2794 | 4.113299 3.940693 3.789146 -0.110045 -0.055912 0.006973 | 4.102718 3.947361 3.795745 -0.110173 -0.047695 0.008583 |
| 493.9 | A | 0.2777 | 4.102147 3.944041 3.791044 -0.110175 -0.050053 0.007641 | 4.113590 3.944124 3.794669 -0.110055 -0.053372 0.008090 |
| 500.7 | A | 0.2508 | 4.103449 3.935713 3.791082 -0.113496 -0.047314 0.009181 | 4.112559 3.953516 3.794290 -0.106773 -0.056178 0.006468 |
| 506.2 | A | 0.2555 | 4.120920 3.940615 3.797015 -0.110223 -0.054399 0.012193 | 4.095890 3.948532 3.788940 -0.110383 -0.049162 0.003524 |
| 512.8 | A | 0.2932 | 4.112396 3.965521 3.795349 -0.112059 -0.049308 0.010739 | 4.104051 3.924483 3.789741 -0.107949 -0.053924 0.004571 |
| 524.8 | A | 0.2053 | 4.111760 3.950861 3.796110 -0.110337 -0.051177 0.008125 | 4.103777 3.936897 3.788938 -0.110033 -0.052147 0.007379 |
| 534.1 | A | 0.1807 | 4.115358 3.949223 3.798754 -0.109869 -0.053216 0.010624 | 4.100840 3.938909 3.785956 -0.110325 -0.050867 0.005369 |
| 546.5 | A | 0.2622 | 4.089889 3.931486 3.782013 -0.112647 -0.049620 0.008231 | 4.129113 3.957367 3.803983 -0.107153 -0.054328 0.006884 |
| 550.2 | A | 0.1954 | 4.109274 3.941946 3.786796 -0.107463 -0.052409 0.008655 | 4.106282 3.946012 3.798325 -0.112688 -0.051164 0.006904 |
| 558.8 | A | 0.2782 | 4.093562 3.935223 3.786368 -0.110023 -0.051234 0.004474 | 4.124724 3.954462 3.801085 -0.109901 -0.051484 0.011760 |
| 575.1 | A | 0.2137 | 4.088571 3.929331 3.780780 -0.111155 -0.050374 0.009861 | 4.128374 3.961111 3.805354 -0.108990 -0.052576 0.005182 |
| 578.3 | A | 0.2013 | 4.116221 3.958730 3.799379 -0.113476 -0.053690 0.008610 | 4.100274 3.929882 3.787142 -0.106405 -0.049501 0.007105 |
| 595.3 | A | 0.1833 | 4.114568 3.966567 3.795782 -0.109126 -0.052646 0.003334 | 4.100813 3.926875 3.789078 -0.111098 -0.050834 0.011077 |
| 1569.4 | A | 0.1703 | 4.090292 3.936846 3.770035 -0.110594 -0.044398 0.007880 | 4.133508 3.954194 3.825023 -0.109327 -0.062056 0.007297 |
| 1579.2 | A | 0.1694 | 4.098449 3.933798 3.784166 -0.107383 -0.051015 0.007225 | 4.119699 3.956311 3.801641 -0.113317 -0.052304 0.008612 |

The mean of a mode's two senses misses the relaxed cell's ε∞ by up to 0.035, mostly because these runs sample the k-points differently. What the two senses share cancels in their difference.

So the Raman tensors, in Å²/√amu, are as follows, with one for each partner of a degenerate mode.

| cm⁻¹ | Symmetry | xx | yy | zz | yz | xz | xy |
| --- | --- | --- | --- | --- | --- | --- | --- |
| 40.3 | A | 0.015 | -0.251 | 0.004 | -0.092 | -0.001 | 0.143 |
| 41.3 | A | -0.175 | -0.016 | -0.075 | 0.067 | 0.017 | -0.124 |
| 44.5 | A | 0.261 | -0.192 | 0.217 | 0.090 | 0.079 | 0.143 |
| 47.2 | A | 0.062 | 0.061 | -0.332 | -0.008 | 0.061 | 0.168 |
| 51.5 | A | -0.193 | -0.001 | -0.105 | 0.152 | -0.075 | -0.114 |
| 55.6 | A | 0.078 | -0.064 | 0.213 | 0.017 | -0.055 | 0.159 |
| 62.0 | A | 0.399 | 0.008 | 0.196 | 0.129 | -0.018 | 0.041 |
| 64.1 | A | -0.355 | -0.134 | 0.010 | 0.288 | 0.053 | -0.090 |
| 68.0 | A | 0.183 | -0.172 | -0.060 | 0.147 | 0.103 | -0.120 |
| 70.6 | A | -0.249 | -0.391 | 0.382 | -0.056 | -0.174 | -0.123 |
| 73.1 | A | -0.457 | -0.258 | 0.083 | -0.134 | -0.101 | -0.119 |
| 79.1 | A | 0.453 | 0.850 | 0.291 | 0.042 | -0.124 | 0.236 |
| 79.8 | A | -0.101 | -0.077 | 0.418 | -0.079 | -0.229 | 0.002 |
| 82.1 | A | 0.032 | 0.286 | -0.073 | 0.013 | -0.127 | 0.091 |
| 82.8 | A | 0.147 | -0.106 | 0.426 | -0.138 | 0.288 | 0.023 |
| 86.2 | A | -0.158 | 0.263 | -0.271 | 0.051 | 0.171 | -0.205 |
| 87.2 | A | 0.214 | 0.095 | 0.747 | 0.079 | -0.014 | 0.238 |
| 90.1 | A | 0.402 | 0.046 | 0.013 | 0.026 | 0.088 | 0.231 |
| 91.9 | A | 0.675 | 0.499 | 0.021 | -0.039 | -0.125 | -0.054 |
| 96.3 | A | -0.217 | 0.371 | 0.523 | -0.154 | -0.167 | -0.255 |
| 98.7 | A | -0.166 | 0.308 | -0.044 | -0.041 | -0.112 | -0.240 |
| 102.9 | A | -0.425 | 0.235 | -0.234 | 0.037 | -0.106 | 0.121 |
| 104.6 | A | -0.467 | -0.290 | 0.146 | 0.137 | -0.013 | -0.212 |
| 106.3 | A | 0.024 | 0.056 | -0.484 | 0.235 | 0.183 | -0.097 |
| 107.2 | A | -1.004 | -0.327 | -0.076 | 0.048 | -0.093 | -0.142 |
| 114.1 | A | 0.141 | 0.485 | 0.580 | 0.002 | -0.239 | -0.228 |
| 115.7 | A | -0.617 | -0.555 | -0.103 | -0.042 | -0.148 | -0.224 |
| 116.2 | A | 1.016 | 0.925 | 0.535 | 0.018 | 0.107 | -0.037 |
| 117.8 | A | 0.334 | -0.015 | 0.356 | -0.068 | -0.099 | -0.148 |
| 119.7 | A | -0.252 | -0.061 | -0.477 | -0.028 | 0.499 | 0.158 |
| 125.4 | A | 0.073 | 0.287 | 0.102 | -0.128 | 0.050 | -0.233 |
| 126.4 | A | 0.688 | 0.484 | 0.007 | 0.160 | 0.048 | 0.109 |
| 130.5 | A | 0.375 | 0.051 | 0.052 | -0.036 | 0.268 | -0.015 |
| 132.1 | A | -0.528 | -0.804 | 0.045 | -0.090 | 0.217 | 0.193 |
| 133.5 | A | 0.180 | -0.032 | -0.338 | -0.051 | 0.137 | -0.375 |
| 140.2 | A | -0.154 | 0.235 | 0.081 | -0.161 | -0.359 | -0.070 |
| 142.9 | A | -0.630 | -0.631 | -0.696 | 0.101 | 0.036 | -0.118 |
| 147.4 | A | 0.373 | 0.335 | -0.093 | -0.072 | -0.338 | 0.406 |
| 148.1 | A | 0.048 | 0.059 | -0.426 | 0.343 | 0.033 | 0.130 |
| 150.5 | A | -0.214 | -0.502 | -0.126 | 0.038 | 0.247 | 0.301 |
| 157.1 | A | -0.859 | -1.277 | -0.192 | 0.058 | 0.046 | -0.575 |
| 157.8 | A | 0.056 | 0.027 | -0.161 | 0.192 | -0.119 | 0.023 |
| 162.2 | A | -0.187 | -0.454 | -0.083 | -0.120 | -0.120 | 0.705 |
| 164.5 | A | 0.173 | 0.416 | 0.095 | 0.109 | -0.142 | -0.246 |
| 168.9 | A | 0.271 | -0.125 | -1.184 | 0.188 | -0.086 | 0.460 |
| 170.7 | A | -0.038 | 0.143 | 0.144 | -0.194 | 0.066 | 0.355 |
| 179.0 | A | -0.574 | 0.109 | -0.185 | -0.184 | 0.306 | 0.148 |
| 182.8 | A | -0.113 | -0.651 | -0.227 | -0.081 | 0.097 | 0.235 |
| 186.2 | A | -0.878 | 0.322 | -0.167 | -0.165 | 0.171 | 0.176 |
| 190.1 | A | -1.077 | -1.314 | -1.160 | 0.065 | 0.085 | 0.114 |
| 196.6 | A | -0.810 | 0.135 | -0.755 | -0.196 | 0.365 | -0.592 |
| 203.1 | A | -0.375 | -0.783 | -0.071 | -0.041 | -0.055 | -0.001 |
| 207.6 | A | -0.262 | 0.117 | 0.046 | 0.088 | -0.133 | -0.658 |
| 210.9 | A | -1.750 | -1.553 | -0.093 | 0.013 | 0.422 | -0.056 |
| 219.7 | A | -0.171 | 0.808 | -0.312 | -0.284 | 0.192 | -0.065 |
| 224.6 | A | -0.222 | -0.311 | 0.075 | 0.064 | -0.286 | 0.330 |
| 226.3 | A | -0.246 | 0.381 | -0.160 | -0.053 | 0.437 | -0.843 |
| 235.4 | A | -0.283 | -0.940 | -0.270 | 0.029 | 0.292 | -0.530 |
| 243.2 | A | 0.229 | -0.323 | 0.132 | 0.468 | -0.058 | -0.049 |
| 248.9 | A | -0.051 | 0.509 | -0.191 | 0.092 | -0.205 | -0.261 |
| 254.2 | A | -0.492 | -0.292 | -0.067 | -0.073 | -0.230 | -0.721 |
| 260.4 | A | -0.423 | -0.998 | -0.395 | 0.251 | -0.129 | 0.457 |
| 264.7 | A | -0.594 | -1.396 | 0.150 | 0.150 | 0.013 | 0.640 |
| 272.4 | A | -0.212 | 1.227 | -0.033 | -0.230 | -0.099 | 0.174 |
| 277.4 | A | 0.020 | 0.997 | -0.150 | 0.126 | 0.003 | 0.176 |
| 285.2 | A | -0.042 | 1.303 | -0.677 | 0.543 | 0.037 | -0.103 |
| 295.5 | A | -0.682 | 0.005 | 0.011 | 0.020 | 0.396 | -0.298 |
| 304.1 | A | 0.729 | 0.739 | 0.087 | 0.160 | -0.575 | -0.043 |
| 315.0 | A | -1.187 | -1.281 | 0.269 | -0.055 | -0.294 | -0.077 |
| 318.6 | A | -0.649 | 0.471 | 0.167 | -0.395 | -0.382 | 0.453 |
| 330.4 | A | 0.338 | 1.568 | 0.946 | -0.228 | 0.048 | 0.231 |
| 336.0 | A | -0.313 | 0.582 | -0.117 | 0.131 | 0.018 | -0.434 |
| 341.1 | A | 1.094 | -0.155 | 0.257 | 0.041 | 1.323 | -0.890 |
| 342.9 | A | 0.207 | -0.725 | -0.382 | -0.251 | 0.100 | 0.121 |
| 351.3 | A | 0.296 | 0.350 | 0.204 | 0.239 | -0.394 | -0.140 |
| 356.1 | A | 0.156 | 0.356 | 0.026 | -0.422 | 0.110 | 0.313 |
| 359.8 | A | 1.957 | 0.875 | -0.125 | 0.276 | 0.141 | -0.727 |
| 365.7 | A | -0.150 | -0.688 | 0.045 | 0.221 | -0.170 | -0.172 |
| 370.0 | A | 2.184 | 1.191 | 0.537 | 0.093 | 0.212 | -1.505 |
| 386.0 | A | 0.835 | 1.724 | 0.446 | -0.389 | 0.175 | 1.097 |
| 392.0 | A | -0.549 | -1.438 | -0.333 | 0.068 | 0.319 | -0.013 |
| 406.8 | A | 1.150 | 0.626 | -0.042 | 0.333 | -0.432 | -0.212 |
| 407.7 | A | -0.216 | 0.425 | 0.045 | -0.181 | 0.453 | 0.524 |
| 417.2 | A | 0.885 | 0.913 | 0.921 | -0.152 | -0.287 | -0.857 |
| 420.1 | A | 0.678 | 0.403 | 0.130 | 0.068 | 0.117 | -0.603 |
| 437.1 | A | 0.403 | 0.007 | -0.954 | -0.159 | -0.455 | 0.256 |
| 444.7 | A | -0.528 | -0.079 | 0.057 | -0.189 | -0.126 | -0.227 |
| 448.5 | A | 0.352 | 0.311 | -0.307 | 0.344 | -0.241 | -0.902 |
| 464.9 | A | 1.451 | 1.144 | 0.296 | 0.016 | -0.348 | 0.350 |
| 467.2 | A | -1.702 | -1.239 | -0.868 | 0.227 | 0.145 | -0.085 |
| 485.9 | A | 0.814 | -0.513 | -0.508 | 0.010 | -0.632 | -0.124 |
| 493.9 | A | -0.886 | -0.006 | -0.281 | -0.009 | 0.257 | -0.035 |
| 500.7 | A | -0.781 | -1.526 | -0.275 | -0.576 | 0.760 | 0.232 |
| 506.2 | A | 2.105 | -0.666 | 0.679 | 0.013 | -0.440 | 0.729 |
| 512.8 | A | 0.612 | 3.008 | 0.411 | -0.301 | 0.338 | 0.452 |
| 524.8 | A | 0.835 | 1.461 | 0.751 | -0.032 | 0.102 | 0.078 |
| 534.1 | A | 1.727 | 1.227 | 1.522 | 0.054 | -0.279 | 0.625 |
| 546.5 | A | -3.215 | -2.121 | -1.801 | -0.450 | 0.386 | 0.110 |
| 550.2 | A | 0.329 | -0.447 | -1.268 | 0.575 | -0.137 | 0.193 |
| 558.8 | A | -2.407 | -1.486 | -1.137 | -0.009 | 0.019 | -0.563 |
| 575.1 | A | -4.003 | -3.196 | -2.472 | -0.218 | 0.221 | 0.471 |
| 578.3 | A | 1.702 | 3.079 | 1.306 | -0.755 | -0.447 | 0.161 |
| 595.3 | A | 1.612 | 4.653 | 0.786 | 0.231 | -0.212 | -0.908 |
| 1569.4 | A | -5.454 | -2.189 | -6.940 | -0.160 | 2.228 | 0.074 |
| 1579.2 | A | -2.695 | -2.855 | -2.216 | 0.753 | 0.164 | -0.176 |

#### The lines of a powder

A powder sees only a tensor's mean a and its anisotropy γ, summed in squares over any partners. The activity, here for each primitive cell, is 45a² + 7γ², and the depolarisation ratio is 3γ²/(45a² + 4γ²), which is 0.75 unless the mode keeps the whole symmetry. For the strongest line, at 575 cm⁻¹ (A), a² = 10.3927 and γ² = 2.7150 Å⁴/amu, so 45a² + 7γ² = 486.68. A line's area is the activity times (ν₀ − ν)⁴ (n + 1)/ν, where ν₀ is the laser's 18,797 cm⁻¹ and n is the mode's occupation, here 0.068 at 300 K. These modes include polar ones. Light that is sent straight back makes a wave along its own path, whose field mixes those modes and moves some of their scattering to other frequencies. So the waves were found for 300 directions, and each one's scattering was shared among the modes that it is made of, with a weight of 1/(1 + (Δ/15 cm⁻¹)⁴) for its distance Δ from each. That usually lowers a polar line's activity, and mixing can raise it. The depolarisation ratios are those of the plain tensors. For this line the activity that is seen becomes 439.41. As the share of the light that is sent straight back, this line's is 97.2 × 10⁻⁹ per cm and steradian.

| cm⁻¹ | Symmetry | a² | γ² | Activity (Å⁴/amu) | Activity seen | Depolarisation | Area (strongest = 100) | Kinetic energy and motion |
| --- | --- | --- | --- | --- | --- | --- | --- | --- |
| 40.3 | A | 0.0059 | 0.154 | 1.35 | 1.36 | 0.52 | 26.4 | Bi 51%, Cd 26% |
| 41.3 | A | 0.0078 | 0.0795 | 0.909 | 0.613 | 0.36 | 11.3 | Bi 44%, Cd 23%, O 16% |
| 44.5 | A | 0.0090 | 0.291 | 2.45 | 2.46 | 0.56 | 39.6 | Bi 60% |
| 47.2 | A | 0.0049 | 0.251 | 1.98 | 1.98 | 0.62 | 28.4 | Bi 48%, Cd 22% |
| 51.5 | A | 0.0100 | 0.153 | 1.52 | 1.30 | 0.43 | 15.8 | Bi 48%, Cd 17% |
| 55.6 | A | 0.0057 | 0.144 | 1.26 | 1.47 | 0.52 | 15.5 | Bi 48%, Cd 31%, O 16% |
| 62.0 | A | 0.0403 | 0.171 | 3.01 | 3.10 | 0.21 | 26.7 | Bi 40%, O 32%, Cd 22% |
| 64.1 | A | 0.0254 | 0.383 | 3.83 | 4.02 | 0.43 | 32.5 | Bi 50%, Cd 25% |
| 68.0 | A | 0.0003 | 0.238 | 1.68 | 2.07 | 0.74 | 15.0 | Bi 56%, Cd 16%, O 15% |
| 70.6 | A | 0.0074 | 0.654 | 4.91 | 4.78 | 0.67 | 32.2 | O 58%, Bi 27% |
| 73.1 | A | 0.0443 | 0.350 | 4.45 | 3.97 | 0.31 | 25.1 | O 40%, Bi 37% |
| 79.1 | A | 0.282 | 0.466 | 16.0 | 12.8 | 0.10 | 69.8 | Bi 51%, Cd 21%, O 19% |
| 79.8 | A | 0.0064 | 0.434 | 3.32 | 5.86 | 0.64 | 31.6 | O 39%, Bi 32% |
| 82.1 | A | 0.0067 | 0.176 | 1.53 | 1.45 | 0.53 | 7.4 | Bi 40%, Cd 26%, O 18% |
| 82.8 | A | 0.0242 | 0.520 | 4.73 | 4.79 | 0.49 | 24.1 | Bi 50%, Cd 27%, O 17% |
| 86.2 | A | 0.0030 | 0.459 | 3.35 | 3.16 | 0.70 | 14.7 | Bi 53%, Cd 33% |
| 87.2 | A | 0.124 | 0.550 | 9.42 | 9.89 | 0.21 | 45.2 | Bi 41%, Cd 27%, O 24% |
| 90.1 | A | 0.0235 | 0.324 | 3.33 | 4.85 | 0.41 | 20.9 | Bi 31%, Cd 27%, F 26% |
| 91.9 | A | 0.159 | 0.404 | 9.97 | 6.65 | 0.14 | 27.6 | Cd 37%, Bi 27%, F 21% |
| 96.3 | A | 0.0508 | 0.808 | 7.94 | 6.49 | 0.44 | 24.8 | Cd 42%, O 23%, F 18% |
| 98.7 | A | 0.0011 | 0.398 | 2.83 | 4.14 | 0.73 | 15.1 | O 61%, Bi 17% |
| 102.9 | A | 0.0200 | 0.428 | 3.90 | 4.24 | 0.49 | 14.4 | Cd 27%, Bi 27%, Pb 19% |
| 104.6 | A | 0.0415 | 0.490 | 5.30 | 4.35 | 0.38 | 14.3 | Bi 37%, Cd 32%, O 19% |
| 106.3 | A | 0.0182 | 0.570 | 4.81 | 5.71 | 0.55 | 18.3 | O 44%, Cd 22%, Bi 22% |
| 107.2 | A | 0.220 | 0.785 | 15.4 | 13.3 | 0.18 | 42.0 | Bi 37%, Cd 35%, O 17% |
| 114.1 | A | 0.162 | 0.487 | 10.7 | 11.1 | 0.16 | 31.3 | O 36%, Cd 23%, Bi 20% |
| 115.7 | A | 0.181 | 0.458 | 11.3 | 18.5 | 0.14 | 50.8 | Cd 29%, O 28%, Bi 22% |
| 116.2 | A | 0.681 | 0.236 | 32.3 | 24.3 | 0.02 | 66.4 | Cd 38%, O 30%, Bi 17% |
| 117.8 | A | 0.0505 | 0.239 | 3.95 | 5.37 | 0.22 | 14.3 | O 35%, Cd 25%, F 22% |
| 119.7 | A | 0.0693 | 0.955 | 9.81 | 9.16 | 0.41 | 23.7 | O 36%, Cd 35%, Bi 17% |
| 125.4 | A | 0.0238 | 0.260 | 2.89 | 4.68 | 0.37 | 11.2 | O 36%, Cd 24% |
| 126.4 | A | 0.154 | 0.486 | 10.3 | 9.38 | 0.16 | 22.1 | Cd 36%, F 26%, Bi 16% |
| 130.5 | A | 0.0254 | 0.325 | 3.42 | 3.39 | 0.40 | 7.5 | O 30%, Cd 27%, F 26% |
| 132.1 | A | 0.184 | 0.839 | 14.2 | 9.32 | 0.22 | 20.3 | Cd 29%, F 29%, Bi 22% |
| 133.5 | A | 0.0040 | 0.689 | 5.00 | 6.36 | 0.70 | 13.6 | O 44%, Bi 21%, F 16% |
| 140.2 | A | 0.0029 | 0.594 | 4.29 | 5.48 | 0.71 | 10.8 | Cd 50%, F 19% |
| 142.9 | A | 0.426 | 0.0810 | 19.7 | 21.8 | 0.01 | 41.3 | Cd 38%, F 30%, Bi 21% |
| 147.4 | A | 0.0419 | 1.05 | 9.26 | 9.50 | 0.52 | 17.1 | F 32%, Cd 31%, O 18% |
| 148.1 | A | 0.0113 | 0.637 | 4.97 | 6.38 | 0.62 | 11.4 | F 35%, Cd 24%, Bi 18% |
| 150.5 | A | 0.0789 | 0.575 | 7.58 | 8.06 | 0.29 | 14.0 | Bi 40%, O 26%, Cd 19% |
| 157.1 | A | 0.603 | 1.91 | 40.5 | 29.0 | 0.16 | 46.9 | O 46%, Bi 18% |
| 157.8 | A | 0.0007 | 0.196 | 1.40 | 8.04 | 0.72 | 12.9 | Bi 45%, O 21%, Cd 17% |
| 162.2 | A | 0.0582 | 1.69 | 14.4 | 11.4 | 0.54 | 17.4 | O 37%, F 31%, Bi 17% |
| 164.5 | A | 0.0519 | 0.361 | 4.87 | 6.55 | 0.29 | 9.8 | F 39%, Cd 23%, O 21% |
| 168.9 | A | 0.120 | 2.46 | 22.6 | 19.3 | 0.48 | 27.6 | F 41%, O 30% |
| 170.7 | A | 0.0069 | 0.536 | 4.06 | 5.08 | 0.66 | 7.1 | O 39%, Cd 25%, Bi 16% |
| 179.0 | A | 0.0469 | 0.800 | 7.71 | 8.88 | 0.45 | 11.5 | Cd 46%, Bi 23% |
| 182.8 | A | 0.109 | 0.454 | 8.09 | 9.38 | 0.20 | 11.7 | F 35%, Cd 26%, O 23% |
| 186.2 | A | 0.0581 | 1.36 | 12.1 | 13.1 | 0.51 | 15.8 | O 59%, Cd 16% |
| 190.1 | A | 1.40 | 0.117 | 63.9 | 54.0 | 0.01 | 63.3 | F 41%, Bi 26%, O 20% |
| 196.6 | A | 0.227 | 2.41 | 27.1 | 25.7 | 0.36 | 28.5 | O 52%, Bi 20%, Cd 17% |
| 203.1 | A | 0.168 | 0.396 | 10.3 | 7.81 | 0.13 | 8.2 | O 39%, F 37%, Cd 16% |
| 207.6 | A | 0.0011 | 1.50 | 10.5 | 21.1 | 0.74 | 21.4 | O 68% |
| 210.9 | A | 1.28 | 3.00 | 78.7 | 63.7 | 0.13 | 63.0 | O 57% |
| 219.7 | A | 0.0117 | 1.48 | 10.9 | 13.7 | 0.69 | 12.6 | F 64%, O 22% |
| 224.6 | A | 0.0232 | 0.707 | 5.99 | 9.17 | 0.55 | 8.2 | F 83%; stretches Cd–F |
| 226.3 | A | 0.0001 | 3.06 | 21.4 | 22.6 | 0.75 | 19.9 | O 64%, F 16% |
| 235.4 | A | 0.247 | 1.54 | 21.9 | 12.8 | 0.27 | 10.6 | O 61%, F 30% |
| 243.2 | A | 0.0002 | 0.933 | 6.54 | 7.34 | 0.75 | 5.8 | O 75%, F 20% |
| 248.9 | A | 0.0079 | 0.768 | 5.73 | 7.84 | 0.67 | 5.9 | O 70%, F 19% |
| 254.2 | A | 0.0804 | 1.87 | 16.7 | 16.2 | 0.51 | 11.9 | O 58%, F 35% |
| 260.4 | A | 0.366 | 1.21 | 25.0 | 20.5 | 0.17 | 14.5 | O 79% |
| 264.7 | A | 0.376 | 3.09 | 38.6 | 33.7 | 0.32 | 23.2 | O 70%, F 18% |
| 272.4 | A | 0.107 | 2.12 | 19.7 | 21.9 | 0.48 | 14.4 | F 47%, O 44% |
| 277.4 | A | 0.0836 | 1.29 | 12.8 | 12.2 | 0.43 | 7.8 | F 48%, O 39%; stretches Cd–F |
| 285.2 | A | 0.0378 | 3.99 | 29.6 | 27.4 | 0.68 | 16.8 | O 74%, F 17% |
| 295.5 | A | 0.0493 | 1.21 | 10.7 | 17.3 | 0.51 | 10.1 | F 53%, O 40%; stretches Cd–F |
| 304.1 | A | 0.268 | 1.49 | 22.5 | 16.5 | 0.25 | 9.2 | O 71%, F 21% |
| 315.0 | A | 0.537 | 2.55 | 42.0 | 26.7 | 0.22 | 14.1 | O 77% |
| 318.6 | A | 0 | 2.53 | 17.7 | 23.1 | 0.75 | 12.0 | O 70%, F 25%; stretches Bi–O |
| 330.4 | A | 0.903 | 1.46 | 50.9 | 32.1 | 0.09 | 15.8 | F 58%, O 33%; stretches Cd–F |
| 336.0 | A | 0.0025 | 1.28 | 9.09 | 16.5 | 0.73 | 7.9 | O 83% |
| 341.1 | A | 0.159 | 8.85 | 69.1 | 55.5 | 0.62 | 26.1 | O 79%, F 17% |
| 342.9 | A | 0.0900 | 0.928 | 10.6 | 21.0 | 0.36 | 9.8 | O 65%, F 27% |
| 351.3 | A | 0.0802 | 0.712 | 8.59 | 16.3 | 0.33 | 7.3 | O 66%, F 25% |
| 356.1 | A | 0.0322 | 0.947 | 8.08 | 17.4 | 0.54 | 7.7 | O 71%, F 25% |
| 359.8 | A | 0.814 | 5.13 | 72.5 | 47.2 | 0.27 | 20.5 | O 72%, F 22% |
| 365.7 | A | 0.0698 | 0.755 | 8.42 | 33.6 | 0.37 | 14.3 | O 64%, F 30% |
| 370.0 | A | 1.70 | 9.02 | 140 | 79.4 | 0.24 | 33.1 | O 62%, F 30% |
| 386.0 | A | 1.00 | 5.44 | 83.2 | 54.9 | 0.24 | 21.6 | O 89%; stretches Bi–O |
| 392.0 | A | 0.598 | 1.35 | 36.4 | 59.3 | 0.13 | 22.8 | F 50%, O 43%; stretches Cd–F |
| 406.8 | A | 0.334 | 2.10 | 29.7 | 30.7 | 0.27 | 11.2 | O 83% |
| 407.7 | A | 0.0072 | 1.85 | 13.3 | 28.9 | 0.72 | 10.5 | O 91% |
| 417.2 | A | 0.822 | 2.52 | 54.6 | 39.1 | 0.16 | 13.7 | O 81%, F 16% |
| 420.1 | A | 0.163 | 1.37 | 16.9 | 13.0 | 0.32 | 4.5 | O 89%; stretches Bi–O |
| 437.1 | A | 0.0329 | 2.35 | 17.9 | 19.5 | 0.65 | 6.4 | O 90%; stretches Bi–O |
| 444.7 | A | 0.0335 | 0.591 | 5.65 | 10.6 | 0.46 | 3.4 | O 91%; stretches Bi–O |
| 448.5 | A | 0.0141 | 3.38 | 24.3 | 24.5 | 0.72 | 7.8 | O 89%; stretches Bi–O |
| 464.9 | A | 0.928 | 1.81 | 54.4 | 38.6 | 0.11 | 11.7 | O 89%; stretches Bi–O |
| 467.2 | A | 1.61 | 0.764 | 77.9 | 35.9 | 0.03 | 10.8 | O 94%; stretches Bi–O |
| 485.9 | A | 0.0047 | 3.00 | 21.2 | 20.6 | 0.74 | 5.9 | O 97%; stretches Bi–O |
| 493.9 | A | 0.153 | 0.809 | 12.5 | 27.8 | 0.24 | 7.7 | O 95%; stretches Bi–O |
| 500.7 | A | 0.740 | 4.08 | 61.9 | 76.3 | 0.25 | 20.9 | O 95%; stretches Bi–O |
| 506.2 | A | 0.499 | 7.94 | 78.0 | 74.9 | 0.44 | 20.2 | O 90%; stretches Bi–O |
| 512.8 | A | 1.81 | 7.49 | 134 | 56.2 | 0.20 | 14.9 | O 95%; stretches Bi–O |
| 524.8 | A | 1.03 | 0.504 | 50.0 | 61.1 | 0.03 | 15.7 | O 97% |
| 534.1 | A | 2.23 | 1.60 | 111 | 148 | 0.05 | 37.2 | O 94%; stretches Bi–O |
| 546.5 | A | 5.66 | 2.74 | 274 | 211 | 0.03 | 51.4 | O 96%; stretches Bi–O |
| 550.2 | A | 0.214 | 3.07 | 31.1 | 75.3 | 0.42 | 18.2 | O 94%; stretches Bi–O |
| 558.8 | A | 2.81 | 2.24 | 142 | 94.2 | 0.05 | 22.3 | O 96%; stretches Bi–O |
| 575.1 | A | 10.4 | 2.72 | 487 | 439 | 0.02 | 100.0 | O 98%; stretches Bi–O |
| 578.3 | A | 4.12 | 4.98 | 220 | 241 | 0.07 | 54.4 | O 96%; stretches Bi–O |
| 595.3 | A | 5.52 | 15.2 | 355 | 261 | 0.15 | 56.9 | O 98%; stretches Bi–O |
| 1569.4 | A | 23.6 | 32.7 | 1292 | 1293 | 0.08 | 80.7 | O 100%; stretches O–O |
| 1579.2 | A | 6.70 | 2.20 | 317 | 316 | 0.02 | 19.6 | O 100%; stretches O–O |

The Raman tensors are static ones, which hold for a laser well below the crystal's electronic transitions. On its k-mesh, r²SCAN+rVV10 gives a gap of 1.44 eV and a smallest direct gap of 1.45 eV. The HSE06 run for the field gives a gap of 2.56 eV on its own mesh. The laser's 2.33 eV lies within the range of these gaps, so the light may be absorbed, and the scattering may be resonant or nearly so.

These gaps are only a guide to where absorption starts, since semilocal functionals tend to make gaps too small, a k-mesh can miss the band edges, and excitons are left out. The modes' frequencies and symmetries don't depend on the laser, but the strengths are those of scattering far from resonance, and a spectrum measured with this laser may have different ones.

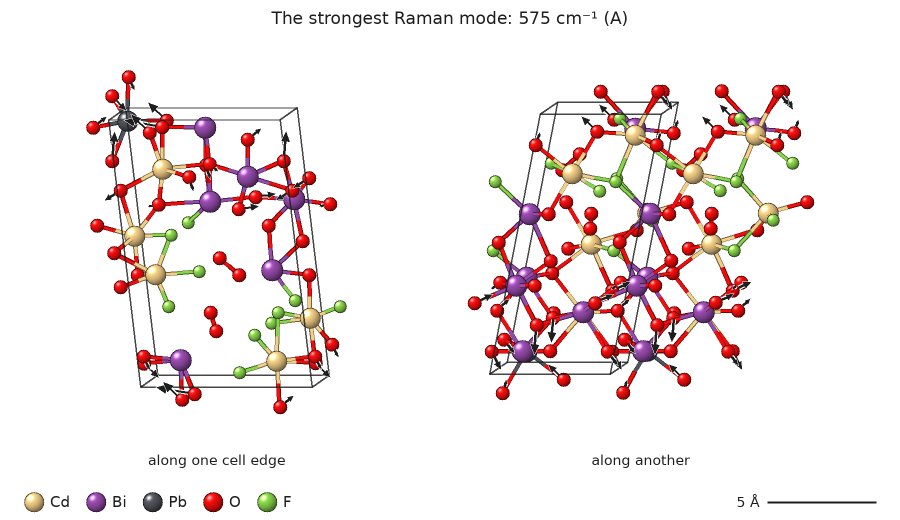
The strongest Raman mode of ordering F1-6 (P1), at 575 cm⁻¹ (A). Its kinetic energy and motion: O 98%; stretches Bi–O. The arrows give the atoms' displacements, much enlarged and seen along two edges of the cell. Those under 15% of the largest are left out.

With each line a Lorentzian of 6 cm⁻¹, an assumed width, the spectrum's peaks are as follows, in % of the tallest.

| cm⁻¹ | Height |
| --- | --- |
| 45 | 44.4 |
| 55 | 25.0 |
| 64 | 44.2 |
| 72 | 48.4 |
| 80 | 81.2 |
| 87 | 64.0 |
| 96 | 41.6 |
| 107 | 59.1 |
| 116 | 100.0 |
| 126 | 37.6 |
| 132 | 34.7 |
| 143 | 39.7 |
| 148 | 35.4 |
| 157 | 44.9 |
| 169 | 28.6 |
| 190 | 46.9 |
| 196 | 29.0 |
| 210 | 46.2 |
| 220 | 16.9 |
| 226 | 20.3 |
| 235 | 10.4 |
| 243 | 7.7 |
| 254 | 12.1 |
| 264 | 19.2 |
| 272 | 13.3 |
| 285 | 12.4 |
| 296 | 8.5 |
| 304 | 8.0 |
| 316 | 13.1 |
| 330 | 13.2 |
| 341 | 22.6 |
| 352 | 10.4 |
| 360 | 18.4 |
| 370 | 24.3 |
| 386 | 16.7 |
| 392 | 17.1 |
| 407 | 14.2 |
| 417 | 11.1 |
| 437 | 5.2 |
| 448 | 6.5 |
| 466 | 12.1 |
| 486 | 5.6 |
| 495 | 8.7 |
| 501 | 16.8 |
| 506 | 17.1 |
| 512 | 13.1 |
| 525 | 13.3 |
| 534 | 25.2 |
| 547 | 36.9 |
| 559 | 18.8 |
| 576 | 74.5 |
| 595 | 34.9 |
| 1570 | 46.8 |
| 1579 | 15.2 |

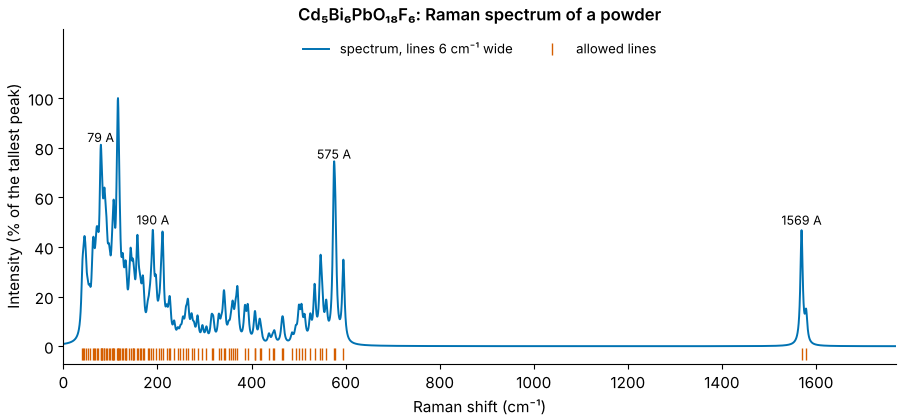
The Stokes Raman spectrum of a powder of ordering F1-6 (P1), for a laser at 532 nm and 300 K, with resonance left out, with an assumed width of 6 cm⁻¹. The ticks mark every real line that symmetry allows.

#### Error bars

Strong modes were repeated from a mesh of 4×3×2, which returned:

| cm⁻¹ | Symmetry | Q | At +Q | At −Q |
| --- | --- | --- | --- | --- |
| 1569.4 | A | 0.1703 | 4.110582 3.971540 3.772597 -0.112193 -0.045674 0.003667 | 4.155911 3.989607 3.827865 -0.110896 -0.063667 0.002859 |
| 226.3 | A | 0.2604 | 4.126510 3.981112 3.793708 -0.112075 -0.050333 -0.001651 | 4.129825 3.976105 3.795712 -0.111342 -0.055780 0.008753 |

For the mode at 1569 cm⁻¹ (A), the tensor above, which is averaged over the symmetry, has a summed square of 92.69 Å⁴/amu. Times (8πQ/V)², with V = 540.08 Å³, that is 0.00582 for the change in ε∞. The repeat gives 0.006088, which differs by 5%, rounded up. For the mode at 226 cm⁻¹ (A), the tensor above, which is averaged over the symmetry, has a summed square of 2.041 Å⁴/amu. Times (8πQ/V)², with V = 540.08 Å³, that is 0.0002997 for the change in ε∞. The repeat gives 0.000317, which differs by 6%, rounded up. The areas are uncertain by about as much.

The error bars are numerical, and rounded up. They leave out the functional's own error, which is usually the larger, and all effects of temperature.

### The polymorph's average

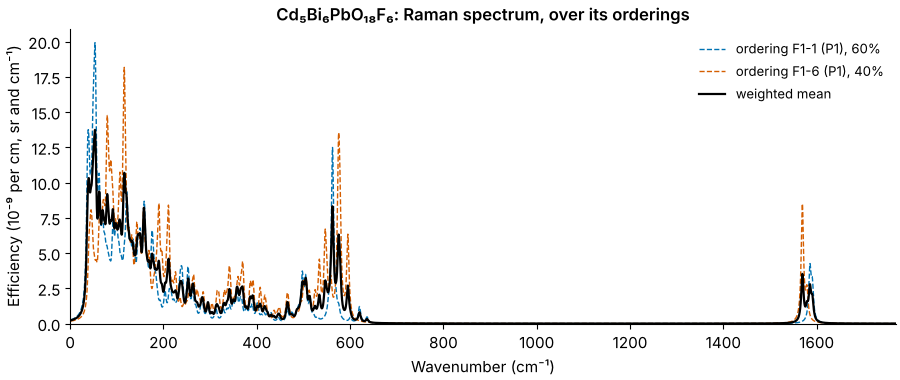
The Raman spectrum of each ordering that was calculated, with the share of the polymorph that it stands for at 300 K, and their mean, weighted by those shares alone. Real disorder would also widen the lines.


```
Our DFT code, HSE06 with spin, ε∞ of a frozen mode: 36 atoms (P1 at rest), 3×2×2 k-points, 500 eV, 3.4 min (median of 348 runs) on one NVIDIA H100 GPU
Our DFT code, HSE06 with spin, ε∞ of a frozen mode, from a finer mesh: 36 atoms (P1 at rest), 4×3×2 k-points, 500 eV, 5.4 min (median of 4 runs) on one NVIDIA H100 GPU
Our DFT code, HSE06 with spin, ε∞ of a frozen mode: 36 atoms (P1 at rest), 3×2×2 k-points, 500 eV, 172 s (median of 210 runs) on one NVIDIA H100 GPU
Our DFT code, HSE06 with spin, ε∞ of a frozen mode, from a finer mesh: 36 atoms (P1 at rest), 4×3×2 k-points, 500 eV, 5.3 min (median of 4 runs) on one NVIDIA H100 GPU
```

### Limits

The polarisability is the static one. Widths are assumed, and overtones and longitudinal lines are left out.

## The vibrations under pressure: polymorph F1 of Cd5Bi6PbO18F6

### Ordering F1-1 (P1)

It stands for 60% of the polymorph at 300 K. Its modes are its own, so what follows isn't averaged with other orderings.

The modes are from r²SCAN+rVV10, in our DFT code. The log of the vibrations tells of the spins.

Pressure shortens bonds and usually raises their frequencies, and a mode that falls instead may point to a coming distortion. The elastic constants and the atoms' shifts under strain, from strained cells, gave the cell and the atoms for a small pressure of each sign. Each of those cells then had its force constants calculated as the relaxed one had, by displacements of 0.015 Å in r²SCAN+rVV10, in our DFT code.

### The squeezed cell

Its vectors, as rows in Å, are:

```
 5.5929   0.0076   0.0004
-0.3843   7.9288  -0.0263
-2.4274  -0.8159  12.1433
```

It returned this stress in GPa, positive in tension:

```
-0.6276   0.0039   0.0000
 0.0039  -0.6321  -0.0020
 0.0000  -0.0020  -0.6207
```

So its pressure is +0.6254 GPa from the relaxed cell's 0.0014, at a volume -1.20% from it. The largest force left on an atom is 10.8 meV/Å. Its displaced cells returned these forces in eV/Å, with the shifts in Å:

```
at rest
O1 0.00244 -0.00055 0.00104
O2 0.00060 0.00030 -0.00435
O3 0.00118 -0.00116 -0.00284
O4 -0.00012 -0.00098 0.00020
O5 0.00069 -0.00095 0.00064
O6 -0.00148 -0.00044 0.00102
O7 0.00337 0.00111 0.00086
O8 0.00133 -0.00097 -0.00117
O9 -0.00143 -0.00005 -0.00146
O10 0.00091 -0.00412 0.00132
O11 0.00049 -0.00170 -0.00066
O12 -0.00167 0.00071 0.00224
O13 0.00267 -0.00126 -0.00197
O14 -0.00018 0.00001 -0.00174
O15 -0.00300 0.00333 -0.00067
O16 0.00070 0.00067 -0.00064
O17 0.00285 -0.00459 -0.00034
O18 0.00114 0.00401 -0.00017
F1 0.00082 -0.00161 0.00009
F2 -0.00133 0.00135 -0.00043
F3 -0.00480 -0.00151 0.00078
F4 -0.00149 0.00505 -0.00160
F5 0.00268 0.00087 0.00018
F6 -0.00120 -0.00082 0.00216
Cd1 -0.00080 -0.00230 0.00067
Cd2 -0.00107 -0.00058 0.00000
Cd3 -0.00157 0.00033 0.00071
Cd4 -0.00158 0.00104 0.00034
Cd5 0.00084 0.00083 -0.00014
Pb1 -0.00033 0.00020 -0.00038
Bi1 -0.00521 0.00312 -0.00133
Bi2 0.00076 0.00013 0.00238
Bi3 -0.00204 0.00736 0.00763
Bi4 0.00358 -0.00555 -0.00532
Bi5 -0.00140 -0.00216 0.00151
Bi6 0.00364 0.00084 0.00138

O1 moved by 0.01500 0.00002 0.00000
O1 -0.18162 0.07163 0.06781
O2 -0.00863 0.00121 0.00082
O3 -0.00282 0.00067 -0.00792
O4 0.01731 -0.00111 -0.00162
O5 0.00162 -0.00142 -0.00073
O6 0.02855 -0.00377 0.00529
O7 0.01041 -0.01071 0.00279
O8 0.00152 -0.00081 -0.00134
O9 -0.00247 0.00055 -0.00860
O10 0.00091 -0.00388 0.00113
O11 0.00014 -0.00031 -0.00238
O12 -0.00178 0.00058 0.00231
O13 0.00722 -0.02112 -0.00468
O14 0.00019 0.00123 -0.00125
O15 -0.00519 0.00207 -0.00016
O16 0.01325 0.00301 0.00185
O17 0.00612 -0.00081 -0.00572
O18 0.00110 0.00385 -0.00010
F1 0.00066 -0.00173 -0.00136
F2 -0.00131 0.00124 -0.00145
F3 -0.00681 -0.00022 0.00121
F4 -0.00124 0.00528 -0.00083
F5 0.00255 0.00033 -0.00063
F6 -0.00170 -0.00027 -0.00024
Cd1 0.00781 0.00707 -0.00387
Cd2 0.00429 0.00169 -0.00014
Cd3 -0.00314 0.00192 0.00244
Cd4 -0.00161 0.00124 0.00148
Cd5 0.00129 0.00062 0.00176
Pb1 0.00285 -0.00384 -0.01022
Bi1 -0.00740 0.00443 0.00079
Bi2 0.03415 -0.02781 -0.00677
Bi3 -0.01318 0.01186 0.00074
Bi4 0.00348 -0.01008 -0.00141
Bi5 0.09068 -0.03125 -0.03478
Bi6 0.00282 -0.00135 0.00576

O1 moved by -0.01500 -0.00002 0.00000
O1 0.17924 -0.07007 -0.06241
O2 0.00991 -0.00070 -0.00953
O3 0.00527 -0.00307 0.00207
O4 -0.01741 -0.00058 0.00174
O5 -0.00024 -0.00049 0.00200
O6 -0.03133 0.00274 -0.00273
O7 -0.00368 0.01289 -0.00104
O8 0.00113 -0.00114 -0.00101
O9 -0.00057 -0.00064 0.00551
O10 0.00092 -0.00435 0.00150
O11 0.00084 -0.00307 0.00105
O12 -0.00155 0.00084 0.00218
O13 -0.00214 0.01833 0.00078
O14 -0.00053 -0.00119 -0.00219
O15 -0.00090 0.00459 -0.00125
O16 -0.01203 -0.00158 -0.00311
O17 -0.00037 -0.00831 0.00499
O18 0.00117 0.00418 -0.00025
F1 0.00098 -0.00150 0.00153
F2 -0.00134 0.00146 0.00058
F3 -0.00285 -0.00290 0.00046
F4 -0.00174 0.00483 -0.00236
F5 0.00280 0.00142 0.00100
F6 -0.00074 -0.00135 0.00450
Cd1 -0.00951 -0.01203 0.00539
Cd2 -0.00655 -0.00284 -0.00019
Cd3 -0.00001 -0.00124 -0.00100
Cd4 -0.00155 0.00084 -0.00078
Cd5 0.00040 0.00104 -0.00202
Pb1 -0.00333 0.00418 0.00934
Bi1 -0.00300 0.00181 -0.00343
Bi2 -0.03389 0.02995 0.01234
Bi3 0.00909 0.00286 0.01446
Bi4 0.00376 -0.00104 -0.00911
Bi5 -0.08469 0.02313 0.03392
Bi6 0.00443 0.00299 -0.00294

O1 moved by -0.00073 0.01498 -0.00005
O1 0.08317 -0.17412 -0.03975
O2 0.00983 0.01549 -0.00603
O3 0.00296 -0.00320 0.00869
O4 -0.00227 -0.00484 -0.00335
O5 0.00034 -0.00267 0.00180
O6 -0.00359 -0.00874 -0.00434
O7 -0.00225 0.01308 -0.00361
O8 0.00114 -0.00112 -0.00103
O9 -0.00422 -0.00515 0.00437
O10 0.00101 -0.00380 0.00104
O11 0.00132 -0.00476 0.00048
O12 -0.00156 0.00086 0.00220
O13 -0.02199 0.04376 0.01006
O14 -0.00072 -0.00233 -0.00246
O15 -0.00820 0.00619 -0.01135
O16 0.00642 0.00390 0.00262
O17 -0.00206 -0.00792 0.00674
O18 0.00101 0.00356 0.00018
F1 0.00103 -0.00168 0.00122
F2 -0.00151 0.00143 0.00008
F3 -0.00135 0.00653 -0.01270
F4 -0.00145 0.00593 -0.00151
F5 0.00376 0.00217 0.00081
F6 -0.00129 -0.00180 0.00396
Cd1 0.00353 0.01749 -0.00271
Cd2 -0.00113 0.00685 0.00141
Cd3 -0.00082 -0.00023 -0.00204
Cd4 -0.00264 0.00096 0.00119
Cd5 0.00071 0.00149 -0.00156
Pb1 -0.00309 0.01210 0.00414
Bi1 -0.00538 -0.00321 -0.00524
Bi2 -0.03077 0.05902 0.01916
Bi3 0.00496 -0.01335 0.01956
Bi4 0.00183 -0.00022 -0.00397
Bi5 -0.03146 0.03416 0.01645
Bi6 0.00472 0.00416 -0.00455

O1 moved by 0.00073 -0.01498 0.00005
O1 -0.07580 0.17188 0.03943
O2 -0.00855 -0.01463 -0.00254
O3 -0.00057 0.00085 -0.01417
O4 0.00202 0.00280 0.00373
O5 0.00102 0.00075 -0.00049
O6 0.00059 0.00788 0.00635
O7 0.00905 -0.01069 0.00535
O8 0.00151 -0.00083 -0.00130
O9 0.00124 0.00509 -0.00720
O10 0.00082 -0.00443 0.00160
O11 -0.00033 0.00133 -0.00176
O12 -0.00177 0.00056 0.00228
O13 0.02791 -0.04755 -0.01444
O14 0.00035 0.00232 -0.00103
O15 0.00223 0.00049 0.01006
O16 -0.00505 -0.00235 -0.00393
O17 0.00770 -0.00132 -0.00734
O18 0.00127 0.00446 -0.00053
F1 0.00061 -0.00153 -0.00102
F2 -0.00114 0.00128 -0.00093
F3 -0.00819 -0.00948 0.01392
F4 -0.00152 0.00418 -0.00171
F5 0.00161 -0.00041 -0.00043
F6 -0.00110 0.00016 0.00040
Cd1 -0.00619 -0.02416 0.00501
Cd2 -0.00104 -0.00800 -0.00138
Cd3 -0.00230 0.00084 0.00342
Cd4 -0.00051 0.00111 -0.00052
Cd5 0.00097 0.00017 0.00123
Pb1 0.00242 -0.01162 -0.00477
Bi1 -0.00510 0.00941 0.00252
Bi2 0.02922 -0.05484 -0.01232
Bi3 -0.00914 0.02804 -0.00424
Bi4 0.00529 -0.01072 -0.00672
Bi5 0.02987 -0.03861 -0.01383
Bi6 0.00260 -0.00245 0.00725

O1 moved by -0.00293 -0.00099 0.01468
O1 0.09630 -0.03895 -0.10303
O2 0.00739 0.00468 -0.01190
O3 -0.00450 0.00921 0.01490
O4 -0.00231 -0.00607 -0.00364
O5 -0.00188 -0.00055 0.00533
O6 -0.00839 -0.00090 -0.00722
O7 -0.00063 0.00826 -0.00535
O8 0.00073 -0.00152 -0.00062
O9 -0.01542 0.00191 0.01393
O10 0.00087 -0.00466 0.00178
O11 0.00110 -0.00284 0.00428
O12 -0.00134 0.00118 0.00195
O13 0.00087 0.01186 -0.00834
O14 0.00018 -0.00159 0.00058
O15 0.00156 -0.00134 0.00770
O16 0.00208 0.00891 -0.00796
O17 0.00255 -0.00632 0.00217
O18 0.00131 0.00453 -0.00070
F1 0.00126 -0.00174 0.00417
F2 -0.00115 0.00143 0.00330
F3 -0.00804 -0.01552 0.00803
F4 -0.00185 0.00483 -0.00242
F5 0.00232 0.00124 0.00095
F6 -0.00016 -0.00221 0.00889
Cd1 -0.00762 -0.01143 0.01456
Cd2 -0.00169 -0.00282 0.01156
Cd3 0.00028 -0.00344 -0.00536
Cd4 -0.00046 0.00199 -0.00517
Cd5 0.00054 0.00153 -0.00745
Pb1 -0.01082 0.00104 -0.01039
Bi1 -0.00645 0.00300 -0.00023
Bi2 -0.01371 0.01533 0.02690
Bi3 0.00322 0.00346 0.02232
Bi4 0.00632 0.00268 -0.01591
Bi5 -0.04911 0.01096 0.05119
Bi6 0.00664 0.00383 -0.00880

O1 moved by 0.00293 0.00099 -0.01468
O1 -0.09239 0.03851 0.10645
O2 -0.00618 -0.00417 0.00315
O3 0.00676 -0.01118 -0.02011
O4 0.00221 0.00420 0.00414
O5 0.00332 -0.00135 -0.00402
O6 0.00525 0.00002 0.00926
O7 0.00740 -0.00603 0.00708
O8 0.00191 -0.00043 -0.00171
O9 0.01293 -0.00212 -0.01742
O10 0.00096 -0.00357 0.00085
O11 -0.00011 -0.00056 -0.00559
O12 -0.00200 0.00024 0.00253
O13 0.00435 -0.01441 0.00456
O14 -0.00053 0.00159 -0.00408
O15 -0.00750 0.00789 -0.00898
O16 -0.00076 -0.00748 0.00681
O17 0.00318 -0.00285 -0.00293
O18 0.00097 0.00348 0.00036
F1 0.00039 -0.00148 -0.00401
F2 -0.00151 0.00127 -0.00417
F3 -0.00154 0.01281 -0.00662
F4 -0.00112 0.00527 -0.00076
F5 0.00302 0.00051 -0.00060
F6 -0.00224 0.00059 -0.00457
Cd1 0.00576 0.00622 -0.01313
Cd2 -0.00100 0.00148 -0.01289
Cd3 -0.00346 0.00416 0.00681
Cd4 -0.00269 0.00009 0.00588
Cd5 0.00115 0.00013 0.00720
Pb1 0.01004 -0.00065 0.00967
Bi1 -0.00399 0.00325 -0.00234
Bi2 0.01465 -0.01432 -0.02209
Bi3 -0.00726 0.01118 -0.00714
Bi4 0.00077 -0.01388 0.00527
Bi5 0.04855 -0.01633 -0.04848
Bi6 0.00069 -0.00213 0.01158

O2 moved by 0.01500 0.00002 0.00000
O1 -0.00672 0.00817 0.00666
O2 -0.17319 -0.10728 -0.00293
O3 -0.00128 0.00702 -0.01832
O4 0.00527 0.00105 0.01061
O5 0.00066 0.00008 0.00076
O6 0.00762 0.01324 -0.00054
O7 0.04720 0.02348 0.00294
O8 0.00137 -0.00089 -0.00123
O9 -0.00157 0.00132 0.00068
O10 0.00078 -0.00426 0.00159
O11 -0.00001 -0.00058 -0.00290
O12 -0.00163 0.00051 0.00246
O13 -0.00313 0.00346 0.00110
O14 0.00025 0.00073 -0.00226
O15 -0.00254 0.00794 -0.00195
O16 0.00230 0.01489 -0.00005
O17 0.01202 -0.01147 -0.00159
O18 0.00146 0.00438 -0.00070
F1 0.00057 -0.00088 -0.00002
F2 -0.00154 0.00250 -0.00003
F3 -0.00687 -0.00116 0.00538
F4 -0.00293 0.00573 -0.01025
F5 0.00939 -0.00005 0.00116
F6 -0.00065 -0.00040 0.00203
Cd1 -0.00477 -0.00736 0.00070
Cd2 -0.00193 -0.00360 -0.00178
Cd3 -0.00133 -0.00278 0.00136
Cd4 -0.00193 -0.00167 0.00059
Cd5 0.00094 -0.00059 0.00017
Pb1 0.00256 -0.00148 0.00328
Bi1 0.01156 0.01667 0.01876
Bi2 0.06994 0.03300 0.00441
Bi3 0.03306 0.01027 -0.01258
Bi4 0.00342 -0.00241 -0.00807
Bi5 0.00257 -0.01044 -0.00629
Bi6 -0.00095 0.00282 0.00683

O2 moved by -0.01500 -0.00002 0.00000
O1 0.01185 -0.00941 -0.00470
O2 0.17698 0.11025 -0.00571
O3 0.00385 -0.00942 0.01283
O4 -0.00552 -0.00298 -0.01034
O5 0.00072 -0.00199 0.00052
O6 -0.01073 -0.01429 0.00265
O7 -0.03938 -0.02038 -0.00108
O8 0.00128 -0.00106 -0.00111
O9 -0.00130 -0.00145 -0.00363
O10 0.00104 -0.00397 0.00104
O11 0.00099 -0.00284 0.00163
O12 -0.00171 0.00091 0.00202
O13 0.00846 -0.00626 -0.00493
O14 -0.00060 -0.00072 -0.00121
O15 -0.00342 -0.00137 0.00065
O16 -0.00095 -0.01372 -0.00126
O17 -0.00636 0.00241 0.00107
O18 0.00081 0.00364 0.00036
F1 0.00108 -0.00235 0.00020
F2 -0.00111 0.00019 -0.00084
F3 -0.00269 -0.00188 -0.00384
F4 -0.00003 0.00437 0.00706
F5 -0.00430 0.00179 -0.00083
F6 -0.00176 -0.00124 0.00229
Cd1 0.00310 0.00272 0.00067
Cd2 -0.00021 0.00247 0.00179
Cd3 -0.00182 0.00346 0.00007
Cd4 -0.00121 0.00380 0.00010
Cd5 0.00074 0.00226 -0.00045
Pb1 -0.00322 0.00187 -0.00408
Bi1 -0.02120 -0.00996 -0.02011
Bi2 -0.07384 -0.03690 0.00023
Bi3 -0.03620 0.00563 0.02614
Bi4 0.00375 -0.00870 -0.00255
Bi5 -0.00540 0.00626 0.00943
Bi6 0.00828 -0.00118 -0.00409

O2 moved by -0.00073 0.01498 -0.00005
O1 0.00372 0.01402 0.00647
O2 -0.09848 -0.11534 0.00916
O3 0.00938 0.00925 -0.02145
O4 0.00126 0.00085 0.00858
O5 0.00085 0.00012 0.00097
O6 0.00233 0.00855 0.00004
O7 0.02351 0.00478 0.00209
O8 0.00139 -0.00086 -0.00128
O9 -0.00137 0.00307 -0.00184
O10 0.00081 -0.00433 0.00154
O11 -0.00093 0.00100 -0.00183
O12 -0.00165 0.00050 0.00246
O13 0.00635 0.02278 -0.01319
O14 0.00037 0.00223 -0.00219
O15 -0.00085 0.00986 0.00124
O16 0.00310 0.00681 -0.00060
O17 0.00392 -0.01170 -0.01194
O18 0.00134 0.00438 -0.00052
F1 0.00056 -0.00096 0.00011
F2 -0.00139 0.00234 0.00025
F3 -0.00556 -0.00190 0.00563
F4 -0.00229 0.00526 -0.00586
F5 0.00964 0.00062 0.00255
F6 -0.00073 -0.00012 0.00142
Cd1 0.00187 -0.01371 0.00033
Cd2 -0.00102 -0.00376 -0.00169
Cd3 -0.00167 -0.00148 0.00130
Cd4 -0.00160 -0.00223 -0.00062
Cd5 0.00089 -0.00059 0.00023
Pb1 0.00143 -0.00899 0.00401
Bi1 -0.00404 0.03364 0.01765
Bi2 0.03420 0.03422 0.00356
Bi3 0.01037 0.02576 -0.00100
Bi4 0.00331 -0.00454 -0.00792
Bi5 -0.00120 -0.02090 -0.00607
Bi6 0.00215 0.00130 0.00837

O2 moved by 0.00073 -0.01498 0.00005
O1 0.00098 -0.01538 -0.00446
O2 0.10145 0.11710 -0.01744
O3 -0.00725 -0.01174 0.01617
O4 -0.00145 -0.00281 -0.00817
O5 0.00053 -0.00203 0.00031
O6 -0.00524 -0.00943 0.00202
O7 -0.01650 -0.00263 -0.00029
O8 0.00125 -0.00109 -0.00106
O9 -0.00148 -0.00316 -0.00114
O10 0.00102 -0.00390 0.00109
O11 0.00191 -0.00441 0.00055
O12 -0.00169 0.00093 0.00202
O13 -0.00098 -0.02487 0.00889
O14 -0.00072 -0.00223 -0.00129
O15 -0.00511 -0.00319 -0.00250
O16 -0.00172 -0.00563 -0.00068
O17 0.00181 0.00253 0.01129
O18 0.00093 0.00364 0.00018
F1 0.00108 -0.00227 0.00007
F2 -0.00126 0.00035 -0.00112
F3 -0.00406 -0.00112 -0.00413
F4 -0.00068 0.00484 0.00271
F5 -0.00441 0.00114 -0.00222
F6 -0.00168 -0.00152 0.00291
Cd1 -0.00340 0.00912 0.00100
Cd2 -0.00110 0.00260 0.00171
Cd3 -0.00147 0.00216 0.00013
Cd4 -0.00154 0.00436 0.00131
Cd5 0.00079 0.00227 -0.00051
Pb1 -0.00213 0.00942 -0.00481
Bi1 -0.00615 -0.02762 -0.02018
Bi2 -0.03499 -0.03495 0.00111
Bi3 -0.01398 -0.01094 0.01571
Bi4 0.00383 -0.00658 -0.00271
Bi5 -0.00175 0.01664 0.00911
Bi6 0.00517 0.00035 -0.00562

O2 moved by -0.00293 -0.00099 0.01468
O1 0.00922 -0.00467 -0.00699
O2 0.04048 0.04022 -0.17235
O3 -0.01426 -0.02063 0.01006
O4 -0.00340 -0.00184 -0.00392
O5 -0.00070 0.00033 0.00596
O6 -0.00078 -0.00348 -0.00973
O7 -0.00007 -0.00128 -0.02174
O8 0.00064 -0.00151 -0.00061
O9 -0.00191 -0.00158 0.00118
O10 0.00108 -0.00446 0.00147
O11 0.00227 -0.00354 0.00322
O12 -0.00115 0.00109 0.00215
O13 0.00409 -0.01874 -0.00329
O14 -0.00144 -0.00138 -0.00031
O15 -0.00570 0.00874 -0.00617
O16 -0.00512 -0.02251 -0.00351
O17 0.00949 -0.01378 -0.00120
O18 0.00054 0.00407 0.00003
F1 0.00120 -0.00182 0.00470
F2 -0.00179 0.00221 0.00495
F3 -0.00589 0.00277 0.01008
F4 0.00066 0.00363 0.00963
F5 0.02189 0.00150 0.00538
F6 0.00000 -0.00141 0.00809
Cd1 -0.00044 -0.00274 0.01208
Cd2 -0.00087 0.00159 -0.00164
Cd3 -0.00168 0.00268 -0.00718
Cd4 -0.00277 -0.00292 -0.00411
Cd5 0.00081 0.00057 -0.00688
Pb1 -0.00476 0.00431 0.00474
Bi1 -0.00395 0.02595 0.07380
Bi2 -0.01315 -0.00491 0.03624
Bi3 -0.03048 0.01070 0.06645
Bi4 0.00643 -0.00976 -0.01432
Bi5 -0.00275 0.00763 0.01264
Bi6 0.00422 0.00491 -0.00892

O2 moved by 0.00293 0.00099 -0.01468
O1 -0.00442 0.00373 0.00921
O2 -0.04494 -0.04333 0.16450
O3 0.01641 0.01765 -0.01542
O4 0.00324 -0.00008 0.00454
O5 0.00209 -0.00224 -0.00467
O6 -0.00202 0.00283 0.01177
O7 0.00670 0.00334 0.02348
O8 0.00200 -0.00044 -0.00172
O9 -0.00095 0.00148 -0.00408
O10 0.00074 -0.00376 0.00116
O11 -0.00128 0.00015 -0.00453
O12 -0.00218 0.00033 0.00232
O13 0.00120 0.01649 -0.00057
O14 0.00107 0.00140 -0.00319
O15 -0.00028 -0.00209 0.00479
O16 0.00660 0.02416 0.00229
O17 -0.00371 0.00458 0.00038
O18 0.00175 0.00394 -0.00037
F1 0.00044 -0.00139 -0.00453
F2 -0.00087 0.00050 -0.00581
F3 -0.00372 -0.00595 -0.00882
F4 -0.00367 0.00646 -0.01290
F5 -0.01637 0.00024 -0.00493
F6 -0.00240 -0.00022 -0.00378
Cd1 -0.00116 -0.00187 -0.01076
Cd2 -0.00126 -0.00277 0.00159
Cd3 -0.00146 -0.00205 0.00862
Cd4 -0.00040 0.00496 0.00481
Cd5 0.00087 0.00108 0.00661
Pb1 0.00404 -0.00397 -0.00536
Bi1 -0.00428 -0.01795 -0.07304
Bi2 0.01477 0.00510 -0.03171
Bi3 0.02971 0.00624 -0.05543
Bi4 0.00066 -0.00125 0.00366
Bi5 -0.00003 -0.01209 -0.00985
Bi6 0.00309 -0.00325 0.01173

O3 moved by 0.01500 0.00002 0.00000
O1 -0.00163 0.00099 -0.00539
O2 -0.00202 0.00849 -0.01999
O3 -0.15783 0.05861 -0.00666
O4 0.00508 0.00383 0.00449
O5 0.00038 0.00014 0.00259
O6 0.00264 0.00006 -0.00122
O7 0.00581 -0.00098 -0.00521
O8 0.00120 -0.00100 -0.00150
O9 -0.00061 0.00133 -0.00130
O10 0.00090 -0.00416 0.00140
O11 -0.00167 -0.01052 0.01751
O12 -0.00123 0.00030 0.00198
O13 0.00310 -0.00034 -0.00333
O14 0.00629 0.00550 -0.00260
O15 -0.00496 -0.00367 -0.00185
O16 0.00045 0.00165 -0.00187
O17 0.05696 -0.00209 0.00100
O18 0.00117 0.00410 -0.00029
F1 0.00024 -0.00141 0.00090
F2 -0.00093 0.00050 0.00113
F3 -0.00674 -0.00140 0.00237
F4 -0.00163 0.00460 -0.00213
F5 0.00514 0.00096 0.00121
F6 -0.00017 0.00319 -0.00385
Cd1 0.00046 -0.00290 0.00328
Cd2 -0.00095 -0.00225 0.00004
Cd3 -0.00122 0.00035 -0.00027
Cd4 0.00180 0.00171 -0.00156
Cd5 -0.00326 0.00040 -0.00235
Pb1 0.02707 -0.02798 0.00104
Bi1 -0.01081 -0.00422 0.00306
Bi2 0.03869 -0.02083 0.05171
Bi3 -0.00339 0.00853 0.01142
Bi4 0.00515 -0.00637 -0.00596
Bi5 -0.00165 -0.00563 0.00609
Bi6 0.03815 -0.00950 -0.04391

O3 moved by -0.01500 -0.00002 0.00000
O1 0.00646 -0.00211 0.00749
O2 0.00311 -0.00783 0.01132
O3 0.15796 -0.05879 -0.00041
O4 -0.00522 -0.00570 -0.00399
O5 0.00100 -0.00203 -0.00129
O6 -0.00556 -0.00101 0.00311
O7 0.00098 0.00314 0.00685
O8 0.00145 -0.00095 -0.00084
O9 -0.00224 -0.00141 -0.00162
O10 0.00093 -0.00407 0.00124
O11 0.00245 0.00703 -0.01867
O12 -0.00209 0.00111 0.00250
O13 0.00225 -0.00220 -0.00062
O14 -0.00674 -0.00546 -0.00081
O15 -0.00111 0.01022 0.00049
O16 0.00095 -0.00031 0.00057
O17 -0.05121 -0.00660 -0.00150
O18 0.00111 0.00393 -0.00006
F1 0.00140 -0.00181 -0.00070
F2 -0.00172 0.00220 -0.00197
F3 -0.00286 -0.00163 -0.00083
F4 -0.00134 0.00550 -0.00107
F5 0.00024 0.00082 -0.00081
F6 -0.00224 -0.00479 0.00813
Cd1 -0.00207 -0.00170 -0.00190
Cd2 -0.00119 0.00107 -0.00004
Cd3 -0.00192 0.00031 0.00168
Cd4 -0.00494 0.00036 0.00223
Cd5 0.00492 0.00124 0.00205
Pb1 -0.02474 0.02567 -0.00134
Bi1 0.00045 0.01030 -0.00560
Bi2 -0.03733 0.02144 -0.04853
Bi3 -0.00069 0.00624 0.00383
Bi4 0.00200 -0.00471 -0.00470
Bi5 -0.00113 0.00125 -0.00294
Bi6 -0.03134 0.01124 0.04874

O3 moved by -0.00073 0.01498 -0.00005
O1 0.00456 -0.00258 0.01188
O2 0.00903 0.01085 -0.02100
O3 0.06610 -0.08303 0.05477
O4 -0.00487 -0.00516 -0.00439
O5 0.00142 -0.00182 -0.00249
O6 -0.00071 -0.00138 0.00727
O7 0.00631 0.00274 -0.00205
O8 0.00121 -0.00101 -0.00123
O9 -0.00242 -0.00071 -0.00213
O10 0.00089 -0.00405 0.00127
O11 -0.00354 0.00380 -0.02480
O12 -0.00185 0.00093 0.00225
O13 0.00203 0.00186 -0.00085
O14 0.00050 -0.00424 -0.00997
O15 -0.00594 0.01881 0.00040
O16 0.00139 0.00324 0.00005
O17 -0.00709 -0.01360 0.00283
O18 0.00119 0.00396 -0.00012
F1 0.00065 -0.00084 -0.00095
F2 -0.00138 0.00305 -0.00163
F3 -0.00374 -0.00250 -0.00102
F4 -0.00162 0.00561 -0.00276
F5 0.00340 0.00361 0.00306
F6 -0.00260 -0.00363 0.00440
Cd1 -0.00335 -0.00748 -0.00505
Cd2 -0.00147 0.00023 0.00027
Cd3 -0.00181 -0.00039 0.00246
Cd4 -0.00487 -0.00555 0.00308
Cd5 0.00416 -0.00042 0.00416
Pb1 -0.01986 0.03386 -0.00477
Bi1 -0.01433 -0.00733 -0.00137
Bi2 -0.01447 0.03174 -0.02625
Bi3 -0.00321 0.00100 0.01229
Bi4 0.00254 -0.00405 -0.00223
Bi5 -0.00006 -0.00170 -0.00455
Bi6 -0.00620 0.02616 0.00914

O3 moved by 0.00073 -0.01498 0.00005
O1 0.00039 0.00144 -0.00993
O2 -0.00772 -0.01016 0.01189
O3 -0.06665 0.08259 -0.05988
O4 0.00468 0.00326 0.00481
O5 -0.00004 -0.00007 0.00378
O6 -0.00225 0.00050 -0.00524
O7 0.00048 -0.00058 0.00365
O8 0.00143 -0.00095 -0.00111
O9 -0.00043 0.00062 -0.00081
O10 0.00094 -0.00418 0.00137
O11 0.00459 -0.00720 0.02392
O12 -0.00147 0.00048 0.00222
O13 0.00333 -0.00439 -0.00310
O14 -0.00094 0.00431 0.00651
O15 0.00004 -0.01247 -0.00172
O16 0.00001 -0.00186 -0.00134
O17 0.01282 0.00423 -0.00350
O18 0.00108 0.00407 -0.00022
F1 0.00099 -0.00238 0.00114
F2 -0.00127 -0.00035 0.00079
F3 -0.00587 -0.00053 0.00258
F4 -0.00136 0.00449 -0.00045
F5 0.00191 -0.00179 -0.00262
F6 0.00020 0.00205 -0.00017
Cd1 0.00178 0.00290 0.00646
Cd2 -0.00067 -0.00141 -0.00027
Cd3 -0.00133 0.00105 -0.00104
Cd4 0.00174 0.00759 -0.00248
Cd5 -0.00250 0.00206 -0.00444
Pb1 0.02147 -0.03469 0.00426
Bi1 0.00370 0.01379 -0.00118
Bi2 0.01598 -0.03184 0.03083
Bi3 -0.00086 0.01372 0.00300
Bi4 0.00463 -0.00704 -0.00837
Bi5 -0.00278 -0.00266 0.00761
Bi6 0.01392 -0.02464 -0.00698

O3 moved by -0.00293 -0.00099 0.01468
O1 -0.00179 0.01017 0.01863
O2 -0.01458 -0.02088 0.00808
O3 0.02956 0.04654 -0.28900
O4 0.00823 0.00374 0.01555
O5 -0.00190 0.00007 0.00956
O6 -0.00018 0.00144 -0.00621
O7 0.00684 -0.00492 -0.00748
O8 0.00050 -0.00182 -0.00019
O9 -0.00166 -0.00033 0.00772
O10 0.00096 -0.00458 0.00167
O11 0.01379 -0.02297 0.02365
O12 -0.00279 0.00242 0.00225
O13 0.00232 -0.00217 -0.00135
O14 -0.01001 -0.01295 -0.01053
O15 -0.00415 0.00200 -0.01026
O16 0.00054 -0.00089 0.00077
O17 -0.00958 0.00246 -0.01783
O18 0.00107 0.00450 -0.00059
F1 0.00177 -0.00285 0.00346
F2 -0.00174 -0.00018 0.00148
F3 -0.00817 -0.00115 0.00704
F4 -0.00127 0.00461 0.00302
F5 -0.00102 0.00221 -0.00446
F6 0.00058 -0.00830 0.02463
Cd1 -0.00046 -0.00417 0.00604
Cd2 -0.00205 -0.00162 -0.00816
Cd3 -0.00128 0.00008 -0.00671
Cd4 -0.00259 0.00807 0.00390
Cd5 0.00065 0.00594 -0.00841
Pb1 0.00195 -0.00072 0.03592
Bi1 0.00250 0.00360 0.01969
Bi2 0.02910 -0.02600 0.09274
Bi3 0.00080 0.01389 -0.00183
Bi4 0.00054 -0.00394 -0.02751
Bi5 0.00535 -0.00711 -0.00187
Bi6 -0.04186 0.01579 0.11655

O3 moved by 0.00293 0.00099 -0.01468
O1 0.00667 -0.01151 -0.01703
O2 0.01592 0.02200 -0.01714
O3 -0.01832 -0.05115 0.28051
O4 -0.00842 -0.00568 -0.01509
O5 0.00328 -0.00198 -0.00826
O6 -0.00277 -0.00232 0.00836
O7 -0.00012 0.00719 0.00937
O8 0.00211 -0.00015 -0.00213
O9 -0.00118 0.00022 -0.01065
O10 0.00087 -0.00365 0.00097
O11 -0.01245 0.01900 -0.02436
O12 -0.00053 -0.00096 0.00221
O13 0.00302 -0.00035 -0.00256
O14 0.00957 0.01278 0.00690
O15 -0.00186 0.00477 0.00890
O16 0.00086 0.00224 -0.00200
O17 0.01496 -0.01177 0.01710
O18 0.00121 0.00352 0.00024
F1 -0.00012 -0.00038 -0.00329
F2 -0.00092 0.00286 -0.00237
F3 -0.00143 -0.00187 -0.00547
F4 -0.00171 0.00550 -0.00621
F5 0.00634 -0.00051 0.00477
F6 -0.00298 0.00659 -0.02014
Cd1 -0.00115 -0.00044 -0.00479
Cd2 -0.00007 0.00045 0.00814
Cd3 -0.00187 0.00058 0.00813
Cd4 -0.00059 -0.00597 -0.00310
Cd5 0.00104 -0.00424 0.00813
Pb1 -0.00253 0.00108 -0.03649
Bi1 -0.01282 0.00284 -0.02251
Bi2 -0.03122 0.02828 -0.09408
Bi3 -0.00489 0.00079 0.01703
Bi4 0.00658 -0.00711 0.01678
Bi5 -0.00827 0.00280 0.00477
Bi6 0.04377 -0.01349 -0.10469

O4 moved by 0.01500 0.00002 0.00000
O1 0.01979 -0.00191 0.00222
O2 0.00602 0.00193 -0.00658
O3 0.00638 -0.00570 0.00650
O4 -0.11863 -0.04509 -0.00733
O5 -0.00716 -0.00142 -0.01124
O6 -0.00307 -0.00111 0.00136
O7 0.00307 0.00262 -0.00045
O8 0.00113 -0.00117 -0.00092
O9 0.01158 0.01308 0.01540
O10 0.00098 -0.00384 0.00136
O11 0.00052 -0.00247 0.00068
O12 -0.00171 0.00073 0.00230
O13 0.00461 0.00017 -0.00248
O14 -0.00026 -0.00057 -0.00128
O15 -0.00331 0.00321 -0.00114
O16 -0.00537 -0.00806 0.00101
O17 0.00181 -0.00505 0.00109
O18 0.00099 0.00378 -0.00008
F1 0.00100 -0.00156 0.00152
F2 -0.00143 0.00077 -0.00029
F3 0.01444 -0.00142 0.00381
F4 -0.00139 0.00453 -0.00250
F5 0.00279 0.00113 0.00049
F6 0.00404 0.00008 0.00753
Cd1 -0.00083 -0.00368 0.00102
Cd2 0.01480 -0.00936 -0.00604
Cd3 0.00193 -0.00035 -0.00193
Cd4 -0.00122 0.00124 -0.00028
Cd5 -0.00125 0.00055 -0.00067
Pb1 -0.00307 0.00275 0.00122
Bi1 -0.00542 0.00188 -0.00150
Bi2 -0.00894 0.00486 -0.00296
Bi3 -0.00089 0.00936 0.00952
Bi4 0.02206 -0.00491 0.00592
Bi5 0.04051 0.04355 -0.01235
Bi6 0.00549 0.00144 -0.00299

O4 moved by -0.01500 -0.00002 0.00000
O1 -0.01493 0.00071 0.00010
O2 -0.00477 -0.00130 -0.00216
O3 -0.00394 0.00332 -0.01199
O4 0.11806 0.04677 0.00862
O5 0.00844 -0.00046 0.01250
O6 0.00014 0.00026 0.00067
O7 0.00365 -0.00036 0.00216
O8 0.00152 -0.00078 -0.00141
O9 -0.01462 -0.01363 -0.01887
O10 0.00084 -0.00437 0.00126
O11 0.00046 -0.00094 -0.00194
O12 -0.00163 0.00069 0.00218
O13 0.00083 -0.00266 -0.00147
O14 -0.00009 0.00058 -0.00218
O15 -0.00268 0.00345 -0.00019
O16 0.00675 0.00944 -0.00234
O17 0.00387 -0.00415 -0.00173
O18 0.00129 0.00423 -0.00025
F1 0.00063 -0.00166 -0.00135
F2 -0.00122 0.00194 -0.00056
F3 -0.02416 -0.00132 -0.00246
F4 -0.00159 0.00553 -0.00071
F5 0.00257 0.00062 -0.00012
F6 -0.00627 -0.00165 -0.00298
Cd1 -0.00075 -0.00089 0.00033
Cd2 -0.01537 0.00704 0.00522
Cd3 -0.00511 0.00103 0.00337
Cd4 -0.00193 0.00083 0.00095
Cd5 0.00291 0.00108 0.00035
Pb1 0.00236 -0.00231 -0.00199
Bi1 -0.00502 0.00435 -0.00117
Bi2 0.01042 -0.00460 0.00757
Bi3 -0.00326 0.00530 0.00580
Bi4 -0.01518 -0.00612 -0.01720
Bi5 -0.04405 -0.05025 0.01633
Bi6 0.00182 0.00027 0.00565

O4 moved by -0.00073 0.01498 -0.00005
O1 0.00131 -0.00428 -0.00455
O2 0.00226 0.00208 -0.00456
O3 0.00567 -0.00488 0.00217
O4 -0.03821 -0.15863 0.02662
O5 0.00638 -0.00875 0.01316
O6 0.00068 -0.00011 -0.01080
O7 0.00575 0.00283 0.00135
O8 0.00131 -0.00084 -0.00144
O9 0.01465 0.00084 0.01502
O10 0.00115 -0.00328 0.00093
O11 0.00106 -0.00314 -0.00042
O12 -0.00145 0.00070 0.00216
O13 -0.00008 0.01454 0.00104
O14 -0.00088 -0.00114 -0.00458
O15 -0.00220 0.00460 -0.00190
O16 0.00533 0.02917 -0.00601
O17 0.00177 -0.00624 -0.00077
O18 0.00071 0.00321 0.00051
F1 0.00117 -0.00176 0.00094
F2 -0.00144 0.00173 -0.00027
F3 -0.00568 -0.00231 -0.00131
F4 -0.00084 0.00712 -0.00201
F5 0.00282 0.00125 0.00012
F6 -0.01304 -0.00503 -0.01066
Cd1 0.00248 -0.00592 0.00326
Cd2 -0.01972 0.02090 0.00547
Cd3 -0.00050 -0.00269 -0.00264
Cd4 -0.00167 0.00118 0.00108
Cd5 0.00244 0.00295 -0.00046
Pb1 -0.00530 0.00409 0.00702
Bi1 -0.00588 0.00158 -0.00195
Bi2 -0.00315 0.01119 -0.00100
Bi3 -0.00485 -0.01500 0.00581
Bi4 0.00768 0.02355 -0.00723
Bi5 0.03569 0.08913 -0.02839
Bi6 0.00458 0.00135 0.00424

O4 moved by 0.00073 -0.01498 0.00005
O1 0.00350 0.00328 0.00663
O2 -0.00117 -0.00156 -0.00406
O3 -0.00334 0.00258 -0.00782
O4 0.04170 0.16387 -0.02877
O5 -0.00496 0.00693 -0.01180
O6 -0.00366 -0.00077 0.01308
O7 0.00099 -0.00067 0.00047
O8 0.00133 -0.00111 -0.00090
O9 -0.01776 -0.00085 -0.01818
O10 0.00067 -0.00495 0.00171
O11 -0.00007 -0.00026 -0.00087
O12 -0.00188 0.00072 0.00232
O13 0.00527 -0.01666 -0.00491
O14 0.00054 0.00115 0.00113
O15 -0.00380 0.00207 0.00059
O16 -0.00382 -0.02850 0.00477
O17 0.00394 -0.00293 0.00012
O18 0.00157 0.00481 -0.00086
F1 0.00047 -0.00145 -0.00075
F2 -0.00121 0.00099 -0.00057
F3 -0.00396 -0.00081 0.00281
F4 -0.00213 0.00289 -0.00125
F5 0.00255 0.00050 0.00026
F6 0.01071 0.00347 0.01506
Cd1 -0.00409 0.00130 -0.00199
Cd2 0.01859 -0.02263 -0.00592
Cd3 -0.00265 0.00331 0.00409
Cd4 -0.00148 0.00089 -0.00043
Cd5 -0.00075 -0.00131 0.00012
Pb1 0.00468 -0.00372 -0.00784
Bi1 -0.00454 0.00469 -0.00075
Bi2 0.00471 -0.01090 0.00577
Bi3 0.00107 0.02972 0.00929
Bi4 -0.00070 -0.03459 -0.00352
Bi5 -0.04304 -0.09988 0.03445
Bi6 0.00270 0.00035 -0.00153

O4 moved by -0.00293 -0.00099 0.01468
O1 -0.00269 -0.00360 -0.00330
O2 0.00968 0.00859 -0.00552
O3 0.00399 -0.00426 0.01082
O4 0.01918 0.04607 -0.12785
O5 -0.00017 0.00838 0.01480
O6 -0.00331 -0.01074 0.01973
O7 0.00178 0.00213 -0.00187
O8 0.00071 -0.00167 -0.00031
O9 0.00953 0.01184 -0.01291
O10 0.00075 -0.00453 0.00178
O11 0.00159 -0.00342 0.00677
O12 -0.00148 0.00111 0.00209
O13 0.00142 -0.00365 -0.00548
O14 0.00074 -0.00008 0.00561
O15 -0.00437 0.00219 0.00280
O16 0.00409 0.00071 -0.00991
O17 0.00362 -0.00393 0.00482
O18 0.00148 0.00473 -0.00083
F1 0.00023 -0.00072 0.00295
F2 -0.00068 0.00257 0.00407
F3 -0.00916 -0.00506 -0.00866
F4 -0.00195 0.00017 -0.00678
F5 0.00387 0.00120 0.00231
F6 0.01625 0.00431 0.02735
Cd1 -0.00352 0.00170 0.00199
Cd2 -0.01511 0.00288 0.01947
Cd3 -0.00382 -0.00339 0.00056
Cd4 -0.00160 0.00110 -0.00623
Cd5 0.00066 -0.00172 -0.01033
Pb1 0.00410 -0.00034 -0.01519
Bi1 -0.00700 0.00201 -0.00721
Bi2 -0.00893 -0.00556 0.00293
Bi3 -0.00003 0.00499 0.02160
Bi4 -0.00131 -0.01885 0.03304
Bi5 -0.02319 -0.03847 0.05145
Bi6 0.00468 0.00328 -0.01461

O4 moved by 0.00293 0.00099 -0.01468
O1 0.00734 0.00250 0.00530
O2 -0.00842 -0.00791 -0.00323
O3 -0.00167 0.00196 -0.01657
O4 -0.01740 -0.04592 0.13117
O5 0.00157 -0.01044 -0.01384
O6 0.00040 0.00951 -0.01717
O7 0.00496 0.00011 0.00355
O8 0.00192 -0.00028 -0.00203
O9 -0.01239 -0.01192 0.01018
O10 0.00108 -0.00369 0.00085
O11 -0.00061 0.00003 -0.00811
O12 -0.00184 0.00031 0.00238
O13 0.00403 0.00118 0.00153
O14 -0.00108 0.00009 -0.00908
O15 -0.00165 0.00444 -0.00416
O16 -0.00258 0.00076 0.00853
O17 0.00210 -0.00522 -0.00553
O18 0.00079 0.00329 0.00048
F1 0.00143 -0.00251 -0.00275
F2 -0.00198 0.00012 -0.00494
F3 -0.00031 0.00200 0.01030
F4 -0.00102 0.00995 0.00362
F5 0.00148 0.00055 -0.00196
F6 -0.01884 -0.00600 -0.02330
Cd1 0.00190 -0.00628 -0.00056
Cd2 0.01350 -0.00442 -0.01965
Cd3 0.00073 0.00404 0.00078
Cd4 -0.00155 0.00098 0.00692
Cd5 0.00103 0.00340 0.01006
Pb1 -0.00468 0.00069 0.01440
Bi1 -0.00343 0.00424 0.00458
Bi2 0.01056 0.00582 0.00213
Bi3 -0.00411 0.00965 -0.00624
Bi4 0.00701 0.00861 -0.04704
Bi5 0.01914 0.03194 -0.04812
Bi6 0.00258 -0.00162 0.01747

O5 moved by 0.01500 0.00002 0.00000
O1 0.00335 -0.00085 -0.00145
O2 0.00057 0.00045 -0.00577
O3 0.00088 -0.00046 -0.00549
O4 -0.00787 0.00427 -0.00190
O5 -0.15482 0.01350 0.03923
O6 -0.00134 -0.00014 -0.00029
O7 0.00318 0.00056 -0.00078
O8 0.00167 -0.00070 -0.00130
O9 0.03823 -0.00071 -0.02023
O10 0.00107 -0.00450 0.00106
O11 -0.00366 0.00008 -0.00365
O12 -0.00219 0.00034 0.00255
O13 0.00238 -0.00108 -0.00285
O14 -0.00082 0.00002 -0.00250
O15 -0.00311 0.00301 -0.00185
O16 -0.00309 -0.00288 0.00198
O17 0.00262 -0.00391 -0.00164
O18 0.00107 0.00284 0.00031
F1 0.01135 -0.00564 0.00224
F2 -0.00747 -0.00234 0.00241
F3 0.00916 -0.00071 -0.00844
F4 -0.00064 -0.00535 0.00005
F5 0.00226 0.00084 -0.00047
F6 0.01364 0.00626 0.00504
Cd1 -0.00098 -0.00224 0.00116
Cd2 0.01576 -0.00526 0.02466
Cd3 0.02187 0.03750 -0.00320
Cd4 -0.00174 0.00138 0.00096
Cd5 0.02291 0.00025 -0.03442
Pb1 -0.00028 -0.00014 0.00290
Bi1 -0.00493 0.00292 0.00049
Bi2 0.00058 0.00001 0.00524
Bi3 -0.00056 0.00991 0.01171
Bi4 0.03511 -0.04225 -0.01468
Bi5 0.00223 -0.00403 0.00535
Bi6 0.00358 -0.00099 0.00353

O5 moved by -0.01500 -0.00002 0.00000
O1 0.00149 -0.00024 0.00353
O2 0.00063 0.00014 -0.00293
O3 0.00149 -0.00187 -0.00017
O4 0.00775 -0.00628 0.00227
O5 0.15838 -0.01611 -0.03968
O6 -0.00162 -0.00074 0.00234
O7 0.00356 0.00166 0.00252
O8 0.00098 -0.00125 -0.00104
O9 -0.04161 0.00046 0.01791
O10 0.00076 -0.00373 0.00155
O11 0.00471 -0.00352 0.00241
O12 -0.00114 0.00108 0.00193
O13 0.00298 -0.00147 -0.00106
O14 0.00045 -0.00002 -0.00098
O15 -0.00289 0.00366 0.00052
O16 0.00450 0.00426 -0.00330
O17 0.00307 -0.00528 0.00097
O18 0.00120 0.00516 -0.00063
F1 -0.00968 0.00235 -0.00212
F2 0.00483 0.00510 -0.00320
F3 -0.01872 -0.00230 0.00996
F4 -0.00233 0.01557 -0.00332
F5 0.00310 0.00091 0.00083
F6 -0.01595 -0.00773 -0.00072
Cd1 -0.00062 -0.00236 0.00018
Cd2 -0.01735 0.00390 -0.02290
Cd3 -0.02567 -0.03854 0.00459
Cd4 -0.00144 0.00070 -0.00028
Cd5 -0.02088 0.00134 0.03250
Pb1 -0.00036 0.00054 -0.00369
Bi1 -0.00550 0.00332 -0.00315
Bi2 0.00093 0.00024 -0.00049
Bi3 -0.00353 0.00480 0.00353
Bi4 -0.03007 0.03382 0.00518
Bi5 -0.00513 -0.00029 -0.00240
Bi6 0.00366 0.00268 -0.00074

O5 moved by -0.00073 0.01498 -0.00005
O1 0.00194 -0.00228 0.00133
O2 0.00163 0.00142 -0.00270
O3 0.00228 -0.00201 -0.00152
O4 -0.00014 -0.00916 0.00925
O5 0.02622 -0.12720 -0.02700
O6 -0.00138 -0.00178 0.00245
O7 0.00364 0.00208 0.00244
O8 0.00069 -0.00093 -0.00123
O9 0.00387 -0.01808 -0.01059
O10 -0.00063 -0.00308 0.00104
O11 0.00148 -0.00528 -0.00126
O12 -0.00102 0.00048 0.00193
O13 0.00260 0.00006 -0.00200
O14 0.00011 -0.00187 -0.00156
O15 -0.00331 0.00260 0.00071
O16 0.00377 0.00348 -0.00846
O17 0.00257 -0.00452 0.00035
O18 0.00130 0.00522 -0.00069
F1 0.00152 -0.00077 0.00449
F2 -0.00153 0.00769 0.01719
F3 -0.02176 0.00030 0.01961
F4 0.00076 0.02197 -0.00430
F5 0.00366 0.00201 0.00162
F6 -0.00366 -0.00592 -0.00833
Cd1 -0.00051 -0.00200 0.00098
Cd2 -0.00409 0.00923 -0.00148
Cd3 0.01661 0.04455 0.00584
Cd4 -0.00336 0.00404 -0.00614
Cd5 0.00004 0.01188 0.00349
Pb1 -0.00056 0.00139 -0.00223
Bi1 -0.00566 0.00196 -0.00416
Bi2 0.00041 0.00033 -0.00244
Bi3 -0.00449 -0.00086 0.00549
Bi4 -0.02478 0.05824 -0.00011
Bi5 -0.00156 0.00583 0.00429
Bi6 0.00333 0.00094 0.00368

O5 moved by 0.00073 -0.01498 0.00005
O1 0.00294 0.00116 0.00073
O2 -0.00044 -0.00083 -0.00599
O3 0.00009 -0.00032 -0.00413
O4 -0.00003 0.00710 -0.00884
O5 -0.01857 0.12626 0.02716
O6 -0.00158 0.00090 -0.00039
O7 0.00310 0.00015 -0.00070
O8 0.00196 -0.00099 -0.00112
O9 -0.00665 0.01792 0.00756
O10 0.00252 -0.00518 0.00157
O11 -0.00042 0.00182 0.00005
O12 -0.00232 0.00094 0.00255
O13 0.00274 -0.00256 -0.00193
O14 -0.00046 0.00189 -0.00192
O15 -0.00268 0.00408 -0.00204
O16 -0.00234 -0.00207 0.00720
O17 0.00313 -0.00468 -0.00101
O18 0.00096 0.00274 0.00039
F1 0.00008 -0.00242 -0.00433
F2 -0.00110 -0.00501 -0.01829
F3 0.01193 -0.00332 -0.01781
F4 -0.00378 -0.01197 0.00111
F5 0.00170 -0.00026 -0.00126
F6 0.00113 0.00418 0.01253
Cd1 -0.00110 -0.00260 0.00037
Cd2 0.00166 -0.01022 0.00117
Cd3 -0.02237 -0.04725 -0.00468
Cd4 0.00021 -0.00200 0.00682
Cd5 0.00134 -0.01019 -0.00329
Pb1 -0.00007 -0.00100 0.00143
Bi1 -0.00477 0.00429 0.00151
Bi2 0.00110 -0.00005 0.00717
Bi3 0.00040 0.01553 0.00971
Bi4 0.02898 -0.06668 -0.00922
Bi5 -0.00125 -0.01017 -0.00119
Bi6 0.00392 0.00079 -0.00092

O5 moved by -0.00293 -0.00099 0.01468
O1 0.00095 0.00069 0.00596
O2 0.00066 0.00054 0.00117
O3 0.00306 -0.00418 0.00668
O4 -0.01028 0.01036 0.01299
O5 0.06622 -0.02088 -0.19743
O6 -0.00182 -0.00004 0.00816
O7 0.00268 0.00037 0.00662
O8 0.00107 -0.00115 -0.00108
O9 -0.01806 -0.00118 0.00492
O10 0.00086 -0.00460 0.00125
O11 0.00916 -0.00898 0.01697
O12 -0.00099 0.00100 0.00196
O13 0.00106 -0.00223 0.00058
O14 0.00094 -0.00044 0.00071
O15 -0.00278 0.00470 0.00479
O16 -0.00313 -0.00791 0.00881
O17 0.00346 -0.00636 0.00458
O18 0.00117 0.00417 -0.00013
F1 -0.00505 0.00314 -0.00023
F2 0.00405 0.01348 0.00643
F3 -0.00610 0.00165 0.00486
F4 -0.00141 0.00964 -0.00409
F5 0.00442 0.00133 0.00283
F6 -0.01585 -0.01120 -0.00836
Cd1 -0.00203 -0.00167 -0.00520
Cd2 0.03506 -0.00646 0.04953
Cd3 -0.00878 -0.00699 0.01634
Cd4 -0.00356 -0.00053 -0.00680
Cd5 -0.03989 0.00523 0.07235
Pb1 0.00270 0.00061 -0.01442
Bi1 -0.00608 0.00344 -0.00922
Bi2 -0.00066 -0.00202 -0.00807
Bi3 -0.00054 0.00939 0.00221
Bi4 -0.01223 0.00888 0.03319
Bi5 0.00168 0.00135 -0.01322
Bi6 0.00001 0.00682 -0.00564

O5 moved by 0.00293 0.00099 -0.01468
O1 0.00393 -0.00180 -0.00395
O2 0.00055 0.00006 -0.00990
O3 -0.00072 0.00188 -0.01239
O4 0.00987 -0.01202 -0.01221
O5 -0.07041 0.01896 0.20233
O6 -0.00114 -0.00084 -0.00612
O7 0.00405 0.00185 -0.00492
O8 0.00157 -0.00079 -0.00125
O9 0.01470 0.00097 -0.00783
O10 0.00095 -0.00362 0.00138
O11 -0.00834 0.00568 -0.01851
O12 -0.00234 0.00042 0.00252
O13 0.00428 -0.00029 -0.00453
O14 -0.00135 0.00038 -0.00409
O15 -0.00323 0.00195 -0.00616
O16 0.00448 0.00911 -0.00998
O17 0.00224 -0.00281 -0.00527
O18 0.00110 0.00385 -0.00022
F1 0.00682 -0.00643 0.00046
F2 -0.00682 -0.01103 -0.00730
F3 -0.00332 -0.00468 -0.00346
F4 -0.00154 0.00039 0.00090
F5 0.00093 0.00042 -0.00247
F6 0.01354 0.00966 0.01278
Cd1 0.00043 -0.00294 0.00657
Cd2 -0.03483 0.00501 -0.04699
Cd3 0.00587 0.00809 -0.01514
Cd4 0.00043 0.00262 0.00749
Cd5 0.04571 -0.00415 -0.07893
Pb1 -0.00337 -0.00020 0.01370
Bi1 -0.00435 0.00280 0.00659
Bi2 0.00213 0.00228 0.01288
Bi3 -0.00350 0.00535 0.01314
Bi4 0.01878 -0.01936 -0.04384
Bi5 -0.00442 -0.00564 0.01625
Bi6 0.00730 -0.00516 0.00843

O6 moved by 0.01500 0.00002 0.00000
O1 0.03235 -0.00112 -0.00019
O2 0.00986 0.00458 -0.00159
O3 0.00529 -0.00013 -0.00057
O4 -0.00171 0.00111 -0.00184
O5 0.00083 -0.00085 0.00034
O6 -0.12191 0.01085 -0.00849
O7 -0.00091 -0.00404 0.00229
O8 0.00140 -0.00089 -0.00125
O9 -0.00024 -0.00055 0.00143
O10 0.00093 -0.00417 0.00132
O11 0.00032 -0.00223 -0.00185
O12 -0.00175 0.00065 0.00234
O13 0.00301 0.00281 0.00104
O14 -0.00097 0.00060 0.00261
O15 0.01265 0.01313 -0.00491
O16 -0.00390 -0.00342 -0.01269
O17 -0.00209 -0.00798 -0.00172
O18 0.00120 0.00399 -0.00016
F1 0.00094 -0.00174 -0.00028
F2 -0.00158 0.00136 -0.00121
F3 -0.00466 -0.00212 0.00004
F4 -0.00168 0.00495 -0.00226
F5 0.00378 0.00107 0.00029
F6 -0.00114 -0.00058 0.00184
Cd1 -0.00001 -0.00692 0.00115
Cd2 -0.00223 -0.00150 -0.00010
Cd3 -0.00151 0.00032 0.00164
Cd4 -0.00377 0.00202 0.00260
Cd5 0.00109 0.00104 0.00035
Pb1 0.04008 -0.00710 -0.03621
Bi1 -0.00511 0.00334 -0.00754
Bi2 -0.01547 -0.00883 0.00170
Bi3 0.00176 0.00473 0.01062
Bi4 0.00316 -0.00525 -0.00526
Bi5 0.04700 0.00488 0.05486
Bi6 0.00499 -0.00204 0.00166

O6 moved by -0.01500 -0.00002 0.00000
O1 -0.02752 0.00020 0.00187
O2 -0.00852 -0.00393 -0.00710
O3 -0.00291 -0.00208 -0.00500
O4 0.00150 -0.00307 0.00233
O5 0.00056 -0.00105 0.00096
O6 0.11971 -0.01082 0.01089
O7 0.00756 0.00631 -0.00055
O8 0.00125 -0.00105 -0.00109
O9 -0.00259 0.00043 -0.00431
O10 0.00090 -0.00406 0.00132
O11 0.00068 -0.00115 0.00049
O12 -0.00159 0.00077 0.00215
O13 0.00235 -0.00543 -0.00503
O14 0.00057 -0.00060 -0.00608
O15 -0.01863 -0.00670 0.00380
O16 0.00518 0.00479 0.01146
O17 0.00781 -0.00139 0.00094
O18 0.00108 0.00403 -0.00018
F1 0.00071 -0.00148 0.00046
F2 -0.00107 0.00134 0.00037
F3 -0.00493 -0.00089 0.00148
F4 -0.00130 0.00516 -0.00095
F5 0.00156 0.00066 0.00008
F6 -0.00126 -0.00105 0.00250
Cd1 -0.00050 0.00141 0.00007
Cd2 0.00012 0.00036 0.00014
Cd3 -0.00164 0.00034 -0.00023
Cd4 0.00063 0.00005 -0.00195
Cd5 0.00058 0.00062 -0.00064
Pb1 -0.04191 0.00797 0.03791
Bi1 -0.00541 0.00295 0.00485
Bi2 0.01699 0.00889 0.00305
Bi3 -0.00590 0.00992 0.00469
Bi4 0.00396 -0.00585 -0.00539
Bi5 -0.05042 -0.00933 -0.05439
Bi6 0.00236 0.00371 0.00103

O6 moved by -0.00073 0.01498 -0.00005
O1 -0.00225 -0.00902 -0.00057
O2 0.01397 0.00980 -0.00427
O3 0.00151 -0.00213 -0.00095
O4 -0.00069 -0.00076 -0.01026
O5 0.00099 -0.00228 0.00102
O6 0.01430 -0.06513 -0.03126
O7 0.00654 0.01808 -0.00040
O8 0.00117 -0.00108 -0.00106
O9 -0.00091 -0.00182 0.00095
O10 0.00089 -0.00371 0.00114
O11 0.00144 -0.00408 -0.00086
O12 -0.00150 0.00078 0.00216
O13 0.00399 0.00258 0.00190
O14 0.00008 -0.00310 -0.00274
O15 -0.00004 0.00485 -0.00902
O16 0.00084 0.00327 0.01523
O17 0.00288 0.01277 0.01406
O18 0.00108 0.00371 0.00016
F1 0.00097 -0.00176 0.00046
F2 -0.00154 0.00138 -0.00047
F3 -0.00382 -0.00123 0.00000
F4 -0.00147 0.00582 -0.00107
F5 0.00422 0.00341 0.00023
F6 -0.00208 -0.00149 0.00196
Cd1 -0.00632 0.00535 0.00030
Cd2 -0.00081 0.00365 -0.00049
Cd3 -0.00188 0.00073 -0.00084
Cd4 -0.00220 0.00091 0.00243
Cd5 0.00101 0.00131 -0.00046
Pb1 -0.01016 0.01655 0.01166
Bi1 -0.00580 -0.00963 0.00233
Bi2 -0.01439 -0.00359 0.00121
Bi3 -0.00403 -0.00496 0.00944
Bi4 0.00512 -0.00462 -0.00343
Bi5 -0.00220 0.02089 0.00463
Bi6 0.00105 0.00453 -0.00314

O6 moved by 0.00073 -0.01498 0.00005
O1 0.00715 0.00783 0.00266
O2 -0.01262 -0.00910 -0.00443
O3 0.00082 -0.00018 -0.00471
O4 0.00052 -0.00116 0.01056
O5 0.00039 0.00039 0.00027
O6 -0.01926 0.06441 0.03282
O7 0.00023 -0.01607 0.00209
O8 0.00147 -0.00087 -0.00128
O9 -0.00193 0.00169 -0.00379
O10 0.00094 -0.00452 0.00150
O11 -0.00045 0.00067 -0.00048
O12 -0.00183 0.00064 0.00232
O13 0.00127 -0.00511 -0.00589
O14 -0.00042 0.00310 -0.00071
O15 -0.00599 0.00186 0.00770
O16 0.00061 -0.00195 -0.01674
O17 0.00286 -0.02168 -0.01437
O18 0.00120 0.00431 -0.00050
F1 0.00068 -0.00146 -0.00027
F2 -0.00112 0.00132 -0.00039
F3 -0.00578 -0.00181 0.00155
F4 -0.00150 0.00429 -0.00213
F5 0.00115 -0.00165 0.00013
F6 -0.00032 -0.00014 0.00237
Cd1 0.00561 -0.01050 0.00090
Cd2 -0.00134 -0.00482 0.00045
Cd3 -0.00127 -0.00007 0.00226
Cd4 -0.00097 0.00117 -0.00172
Cd5 0.00067 0.00035 0.00018
Pb1 0.00976 -0.01643 -0.01260
Bi1 -0.00462 0.01588 -0.00503
Bi2 0.01594 0.00422 0.00349
Bi3 -0.00004 0.01965 0.00591
Bi4 0.00202 -0.00646 -0.00723
Bi5 -0.00006 -0.02502 -0.00081
Bi6 0.00623 -0.00283 0.00591

O6 moved by -0.00293 -0.00099 0.01468
O1 0.00073 -0.00492 -0.00635
O2 -0.00373 -0.00230 -0.01605
O3 -0.00180 0.00473 -0.01072
O4 0.00059 -0.01281 0.01879
O5 -0.00065 0.00047 0.00765
O6 0.01622 -0.03124 -0.23752
O7 0.00515 -0.00065 -0.01286
O8 0.00073 -0.00163 -0.00048
O9 0.00072 -0.00136 0.00696
O10 0.00082 -0.00357 0.00124
O11 0.00241 -0.00123 0.00240
O12 -0.00116 0.00116 0.00179
O13 0.00592 0.00305 -0.00701
O14 0.00357 0.00274 0.01355
O15 -0.02010 -0.01028 0.00014
O16 0.00020 0.01604 0.01673
O17 0.00563 0.02124 0.00390
O18 0.00106 0.00377 0.00018
F1 0.00139 -0.00266 0.00528
F2 -0.00089 0.00111 0.00442
F3 -0.00500 -0.00258 0.00070
F4 -0.00132 0.00497 -0.00016
F5 0.00104 0.00154 0.00000
F6 0.00299 -0.00016 0.01240
Cd1 0.00010 -0.00231 0.02258
Cd2 0.00250 0.00168 -0.00597
Cd3 -0.00258 -0.00044 -0.00779
Cd4 -0.00188 0.00352 -0.00870
Cd5 0.00262 0.00150 -0.01057
Pb1 -0.04008 0.00463 0.06282
Bi1 -0.00161 0.00100 0.01442
Bi2 0.00348 0.00688 0.03038
Bi3 -0.00462 -0.00130 0.01999
Bi4 -0.00183 -0.00444 -0.02114
Bi5 0.03237 0.00560 0.10580
Bi6 -0.00303 -0.00178 -0.00682

O6 moved by 0.00293 0.00099 -0.01468
O1 0.00415 0.00386 0.00861
O2 0.00478 0.00280 0.00731
O3 0.00413 -0.00701 0.00502
O4 -0.00083 0.01128 -0.01888
O5 0.00202 -0.00237 -0.00637
O6 -0.01074 0.02992 0.24136
O7 0.00163 0.00296 0.01455
O8 0.00190 -0.00033 -0.00186
O9 -0.00354 0.00122 -0.00975
O10 0.00101 -0.00467 0.00140
O11 -0.00131 -0.00215 -0.00392
O12 -0.00217 0.00026 0.00269
O13 -0.00061 -0.00562 0.00313
O14 -0.00376 -0.00270 -0.01666
O15 0.01374 0.01660 -0.00162
O16 0.00134 -0.01519 -0.01841
O17 0.00014 -0.02993 -0.00459
O18 0.00122 0.00425 -0.00053
F1 0.00026 -0.00057 -0.00508
F2 -0.00176 0.00159 -0.00528
F3 -0.00461 -0.00045 0.00088
F4 -0.00166 0.00512 -0.00302
F5 0.00431 0.00021 0.00036
F6 -0.00540 -0.00147 -0.00809
Cd1 -0.00157 -0.00243 -0.02119
Cd2 -0.00469 -0.00286 0.00596
Cd3 -0.00056 0.00110 0.00921
Cd4 -0.00131 -0.00143 0.00937
Cd5 -0.00091 0.00017 0.01028
Pb1 0.03508 -0.00303 -0.05831
Bi1 -0.00881 0.00524 -0.01691
Bi2 -0.00175 -0.00643 -0.02556
Bi3 0.00061 0.01606 -0.00492
Bi4 0.00906 -0.00662 0.01056
Bi5 -0.03967 -0.01081 -0.10938
Bi6 0.01027 0.00341 0.00961

O7 moved by 0.01500 0.00002 0.00000
O1 0.00949 -0.00591 -0.00201
O2 0.04336 0.02203 0.00224
O3 0.00359 0.00189 0.00143
O4 -0.00041 0.00139 -0.00135
O5 0.00050 -0.00068 -0.00008
O6 -0.00574 0.00250 0.00217
O7 -0.16539 -0.08806 0.02248
O8 0.00122 -0.00109 -0.00097
O9 -0.00164 0.00072 -0.00342
O10 0.00093 -0.00405 0.00125
O11 0.00001 -0.00078 0.00019
O12 -0.00167 0.00093 0.00175
O13 0.01299 -0.00558 -0.00233
O14 0.00030 0.00131 -0.00114
O15 0.00678 0.00458 0.00513
O16 -0.00451 0.00371 -0.00758
O17 -0.00309 0.00184 0.00141
O18 0.00092 0.00388 0.00011
F1 0.00082 -0.00186 0.00024
F2 -0.00071 0.00026 -0.00103
F3 -0.00363 0.00036 0.00115
F4 -0.00123 0.00361 0.00350
F5 0.00273 -0.00048 0.01130
F6 -0.00134 -0.00062 0.00195
Cd1 0.02627 0.02995 -0.00165
Cd2 -0.00140 -0.00147 0.00173
Cd3 -0.00165 0.00218 0.00150
Cd4 -0.00259 0.00093 -0.00199
Cd5 0.00093 0.00134 -0.00003
Pb1 -0.00095 -0.00496 -0.00277
Bi1 0.06444 0.01838 -0.06442
Bi2 -0.01443 0.00671 0.00153
Bi3 0.02806 0.01849 0.02884
Bi4 0.00424 -0.00834 -0.00439
Bi5 -0.00176 -0.00253 0.00274
Bi6 0.00458 -0.00061 0.00247

O7 moved by -0.01500 -0.00002 0.00000
O1 -0.00459 0.00471 0.00407
O2 -0.04322 -0.02229 -0.01111
O3 -0.00122 -0.00421 -0.00704
O4 0.00017 -0.00334 0.00170
O5 0.00088 -0.00121 0.00137
O6 0.00276 -0.00345 -0.00012
O7 0.17460 0.09019 -0.02235
O8 0.00143 -0.00086 -0.00137
O9 -0.00122 -0.00081 0.00046
O10 0.00090 -0.00418 0.00139
O11 0.00096 -0.00261 -0.00148
O12 -0.00166 0.00049 0.00273
O13 -0.00755 0.00300 -0.00180
O14 -0.00065 -0.00129 -0.00233
O15 -0.01271 0.00210 -0.00638
O16 0.00587 -0.00241 0.00635
O17 0.00881 -0.01100 -0.00213
O18 0.00136 0.00414 -0.00045
F1 0.00083 -0.00137 -0.00005
F2 -0.00195 0.00244 0.00018
F3 -0.00592 -0.00333 0.00041
F4 -0.00175 0.00647 -0.00662
F5 0.00261 0.00222 -0.01090
F6 -0.00106 -0.00101 0.00238
Cd1 -0.02676 -0.03226 0.00271
Cd2 -0.00074 0.00031 -0.00173
Cd3 -0.00150 -0.00149 -0.00010
Cd4 -0.00055 0.00116 0.00265
Cd5 0.00075 0.00032 -0.00027
Pb1 0.00026 0.00534 0.00202
Bi1 -0.07698 -0.01332 0.06539
Bi2 0.01600 -0.00617 0.00324
Bi3 -0.03275 -0.00404 -0.01520
Bi4 0.00293 -0.00279 -0.00626
Bi5 -0.00109 -0.00175 0.00029
Bi6 0.00273 0.00228 0.00029

O7 moved by -0.00073 0.01498 -0.00005
O1 -0.00961 0.01093 0.00685
O2 0.02032 0.00411 -0.00226
O3 -0.00097 0.00027 -0.00944
O4 0.00138 0.00076 0.00170
O5 0.00015 -0.00003 -0.00014
O6 -0.00652 0.01635 -0.00073
O7 -0.07887 -0.11037 0.02347
O8 0.00127 -0.00101 -0.00111
O9 -0.00194 0.00151 -0.00146
O10 0.00091 -0.00423 0.00135
O11 -0.00010 0.00045 -0.00051
O12 -0.00161 0.00073 0.00211
O13 0.00322 -0.00285 -0.00978
O14 0.00001 0.00257 -0.00082
O15 0.00175 0.00497 0.00588
O16 -0.00283 0.00753 -0.01562
O17 0.00722 0.00128 -0.00684
O18 0.00108 0.00409 -0.00020
F1 0.00085 -0.00174 0.00009
F2 -0.00113 0.00100 -0.00035
F3 -0.00514 -0.00060 0.00223
F4 -0.00155 0.00401 0.00188
F5 0.00183 -0.00211 -0.00094
F6 -0.00098 -0.00047 0.00202
Cd1 0.03331 0.03939 -0.00045
Cd2 -0.00263 -0.00383 0.00016
Cd3 -0.00119 0.00126 0.00152
Cd4 -0.00135 0.00156 -0.00219
Cd5 0.00078 0.00083 -0.00018
Pb1 0.00114 -0.00952 -0.00458
Bi1 0.00892 0.03268 -0.01830
Bi2 0.00662 -0.01261 0.00299
Bi3 0.00851 0.03451 0.02124
Bi4 0.00431 -0.00735 -0.00602
Bi5 0.00878 -0.01283 0.00442
Bi6 0.00404 -0.00127 0.00399

O7 moved by 0.00073 -0.01498 0.00005
O1 0.01469 -0.01228 -0.00488
O2 -0.01926 -0.00328 -0.00644
O3 0.00335 -0.00253 0.00388
O4 -0.00162 -0.00266 -0.00136
O5 0.00122 -0.00186 0.00142
O6 0.00346 -0.01701 0.00279
O7 0.08256 0.10936 -0.02145
O8 0.00138 -0.00094 -0.00123
O9 -0.00092 -0.00160 -0.00151
O10 0.00092 -0.00400 0.00129
O11 0.00107 -0.00385 -0.00078
O12 -0.00173 0.00069 0.00236
O13 0.00211 0.00020 0.00579
O14 -0.00034 -0.00256 -0.00263
O15 -0.00775 0.00168 -0.00717
O16 0.00423 -0.00611 0.01411
O17 -0.00162 -0.01054 0.00638
O18 0.00119 0.00393 -0.00014
F1 0.00080 -0.00149 0.00010
F2 -0.00152 0.00168 -0.00051
F3 -0.00441 -0.00235 -0.00066
F4 -0.00143 0.00606 -0.00495
F5 0.00353 0.00386 0.00127
F6 -0.00143 -0.00116 0.00230
Cd1 -0.03205 -0.04130 0.00142
Cd2 0.00048 0.00265 -0.00013
Cd3 -0.00196 -0.00055 -0.00010
Cd4 -0.00181 0.00055 0.00286
Cd5 0.00091 0.00084 -0.00011
Pb1 -0.00175 0.00988 0.00377
Bi1 -0.01914 -0.02614 0.01547
Bi2 -0.00526 0.01268 0.00173
Bi3 -0.01243 -0.01953 -0.00579
Bi4 0.00287 -0.00382 -0.00461
Bi5 -0.01160 0.00854 -0.00128
Bi6 0.00323 0.00291 -0.00124

O7 moved by -0.00293 -0.00099 0.01468
O1 0.00364 -0.00450 -0.00483
O2 -0.00725 -0.00310 -0.02800
O3 -0.00506 -0.00501 -0.01311
O4 -0.00143 -0.00119 -0.00250
O5 -0.00085 0.00042 0.00639
O6 0.00114 -0.00339 -0.01260
O7 0.06858 0.05001 -0.19584
O8 0.00086 -0.00128 -0.00099
O9 -0.00131 -0.00155 0.00129
O10 0.00088 -0.00408 0.00120
O11 0.00114 -0.00310 0.00208
O12 -0.00121 0.00083 0.00261
O13 0.00484 -0.01568 -0.00864
O14 -0.00050 -0.00178 0.00008
O15 -0.00421 0.01108 -0.00569
O16 0.00325 -0.01276 0.00964
O17 0.00947 -0.02327 -0.00142
O18 0.00104 0.00395 -0.00034
F1 0.00115 -0.00175 0.00538
F2 -0.00168 0.00289 0.00588
F3 0.00061 0.00723 0.00363
F4 -0.00217 0.00175 0.01347
F5 0.00646 0.00031 0.01886
F6 0.00033 -0.00114 0.00817
Cd1 -0.01401 -0.01486 0.01533
Cd2 -0.00082 0.00163 -0.00142
Cd3 -0.00166 0.00317 -0.00830
Cd4 -0.00282 -0.00502 -0.00532
Cd5 0.00093 0.00028 -0.00733
Pb1 -0.00019 0.00480 0.00633
Bi1 -0.07530 -0.01080 0.11334
Bi2 0.00278 0.00418 0.02189
Bi3 0.00819 0.01345 0.06909
Bi4 0.00611 -0.01023 -0.01490
Bi5 -0.00199 0.01091 0.01262
Bi6 0.00102 0.00756 -0.00605

O7 moved by 0.00293 0.00099 -0.01468
O1 0.00110 0.00354 0.00699
O2 0.00862 0.00382 0.01919
O3 0.00740 0.00261 0.00732
O4 0.00121 -0.00075 0.00298
O5 0.00223 -0.00231 -0.00509
O6 -0.00398 0.00238 0.01463
O7 -0.05344 -0.04472 0.19361
O8 0.00178 -0.00067 -0.00134
O9 -0.00156 0.00144 -0.00418
O10 0.00094 -0.00414 0.00144
O11 -0.00016 -0.00032 -0.00342
O12 -0.00212 0.00059 0.00186
O13 0.00049 0.01332 0.00484
O14 0.00013 0.00176 -0.00357
O15 -0.00191 -0.00445 0.00418
O16 -0.00186 0.01439 -0.01110
O17 -0.00376 0.01393 0.00075
O18 0.00123 0.00406 0.00000
F1 0.00049 -0.00146 -0.00518
F2 -0.00098 -0.00017 -0.00672
F3 -0.01027 -0.01035 -0.00209
F4 -0.00078 0.00835 -0.01665
F5 -0.00089 0.00139 -0.01793
F6 -0.00272 -0.00049 -0.00384
Cd1 0.01246 0.01041 -0.01379
Cd2 -0.00133 -0.00280 0.00138
Cd3 -0.00148 -0.00250 0.00968
Cd4 -0.00035 0.00700 0.00602
Cd5 0.00075 0.00136 0.00704
Pb1 -0.00047 -0.00430 -0.00695
Bi1 0.05856 0.01449 -0.10885
Bi2 -0.00118 -0.00407 -0.01711
Bi3 -0.01468 0.00046 -0.05743
Bi4 0.00102 -0.00082 0.00424
Bi5 -0.00078 -0.01520 -0.00979
Bi6 0.00626 -0.00579 0.00883

O8 moved by 0.01500 0.00002 0.00000
O1 0.00263 -0.00073 0.00047
O2 0.00063 0.00035 -0.00504
O3 0.00106 -0.00128 -0.00369
O4 -0.00031 -0.00098 -0.00045
O5 0.00101 -0.00158 0.00045
O6 -0.00141 -0.00059 0.00045
O7 0.00327 0.00106 0.00035
O8 -0.69637 -0.35119 0.44311
O9 -0.00146 0.00018 -0.00200
O10 0.00097 -0.00371 0.00079
O11 0.00316 -0.00106 -0.00019
O12 0.69131 0.35179 -0.43917
O13 0.00271 -0.00138 -0.00241
O14 0.00005 0.00069 -0.00110
O15 -0.00309 0.00335 -0.00085
O16 0.00086 0.00062 -0.00115
O17 0.00295 -0.00519 -0.00007
O18 0.00129 0.00405 0.00168
F1 0.00097 -0.00099 0.00080
F2 -0.00005 -0.00398 0.00092
F3 -0.00492 -0.00138 0.00023
F4 -0.00135 0.00522 -0.00274
F5 0.00297 0.00148 -0.00054
F6 -0.00370 0.00003 0.00177
Cd1 -0.00068 -0.00230 0.00123
Cd2 -0.00113 -0.00047 0.00059
Cd3 -0.00231 0.00126 0.00150
Cd4 -0.00214 0.00110 -0.00088
Cd5 0.00059 -0.00010 -0.00070
Pb1 -0.00124 -0.00011 -0.00077
Bi1 -0.00475 0.00343 -0.00175
Bi2 0.00099 0.00021 0.00338
Bi3 -0.00205 0.00716 0.00912
Bi4 0.00483 -0.00492 -0.00547
Bi5 -0.00141 -0.00201 0.00260
Bi6 0.00612 0.00198 -0.00050

O8 moved by -0.01500 -0.00002 0.00000
O1 0.00224 -0.00037 0.00163
O2 0.00054 0.00021 -0.00368
O3 0.00131 -0.00104 -0.00198
O4 0.00008 -0.00094 0.00087
O5 0.00032 -0.00034 0.00089
O6 -0.00156 -0.00029 0.00163
O7 0.00349 0.00118 0.00135
O8 0.65592 0.31695 -0.40522
O9 -0.00141 -0.00030 -0.00088
O10 0.00086 -0.00457 0.00185
O11 -0.00223 -0.00235 -0.00113
O12 -0.65160 -0.31835 0.40322
O13 0.00263 -0.00114 -0.00150
O14 -0.00042 -0.00070 -0.00239
O15 -0.00291 0.00333 -0.00047
O16 0.00053 0.00074 -0.00008
O17 0.00278 -0.00401 -0.00065
O18 0.00097 0.00403 -0.00202
F1 0.00069 -0.00217 -0.00063
F2 -0.00264 0.00680 -0.00180
F3 -0.00466 -0.00165 0.00134
F4 -0.00166 0.00486 -0.00038
F5 0.00241 0.00026 0.00088
F6 0.00138 -0.00163 0.00251
Cd1 -0.00093 -0.00232 0.00009
Cd2 -0.00101 -0.00070 -0.00065
Cd3 -0.00079 -0.00066 -0.00014
Cd4 -0.00102 0.00088 0.00165
Cd5 0.00107 0.00179 0.00050
Pb1 0.00064 0.00053 -0.00002
Bi1 -0.00566 0.00281 -0.00068
Bi2 0.00051 0.00007 0.00134
Bi3 -0.00202 0.00757 0.00608
Bi4 0.00252 -0.00607 -0.00539
Bi5 -0.00141 -0.00233 0.00034
Bi6 0.00105 -0.00008 0.00346

O8 moved by -0.00073 0.01498 -0.00005
O1 0.00260 -0.00068 0.00054
O2 0.00068 0.00040 -0.00483
O3 0.00117 -0.00120 -0.00366
O4 -0.00029 -0.00086 -0.00049
O5 0.00094 -0.00088 0.00052
O6 -0.00141 -0.00054 0.00041
O7 0.00326 0.00108 0.00056
O8 -0.30299 -0.15707 0.18947
O9 -0.00135 0.00024 -0.00202
O10 0.00193 -0.00310 0.00262
O11 0.00268 0.00118 0.00156
O12 0.29994 0.14757 -0.18799
O13 0.00272 -0.00132 -0.00231
O14 -0.00007 -0.00036 -0.00165
O15 -0.00309 0.00325 -0.00089
O16 0.00079 0.00070 -0.00105
O17 0.00277 -0.00460 -0.00073
O18 0.00122 0.00414 0.00036
F1 0.00070 -0.00154 0.00074
F2 -0.00150 0.00448 -0.00114
F3 -0.00471 -0.00147 0.00029
F4 -0.00219 0.00538 -0.00122
F5 0.00291 0.00111 -0.00015
F6 -0.00307 -0.00018 0.00264
Cd1 -0.00071 -0.00227 0.00115
Cd2 -0.00110 -0.00058 0.00049
Cd3 -0.00194 0.00057 0.00096
Cd4 -0.00194 0.00132 -0.00040
Cd5 0.00072 0.00096 -0.00112
Pb1 -0.00072 0.00037 0.00025
Bi1 -0.00488 0.00304 -0.00165
Bi2 0.00092 0.00013 0.00339
Bi3 -0.00206 0.00726 0.00859
Bi4 0.00502 -0.00502 -0.00690
Bi5 -0.00141 -0.00218 0.00261
Bi6 0.00450 0.00065 0.00100

O8 moved by 0.00073 -0.01498 0.00005
O1 0.00228 -0.00043 0.00155
O2 0.00051 0.00018 -0.00385
O3 0.00121 -0.00114 -0.00201
O4 0.00007 -0.00110 0.00093
O5 0.00043 -0.00103 0.00076
O6 -0.00156 -0.00035 0.00167
O7 0.00348 0.00115 0.00119
O8 0.30025 0.16162 -0.18887
O9 -0.00151 -0.00036 -0.00089
O10 -0.00004 -0.00508 0.00014
O11 -0.00176 -0.00467 -0.00287
O12 -0.29785 -0.15300 0.18936
O13 0.00262 -0.00119 -0.00161
O14 -0.00028 0.00035 -0.00185
O15 -0.00291 0.00344 -0.00041
O16 0.00060 0.00066 -0.00020
O17 0.00294 -0.00459 0.00002
O18 0.00104 0.00390 -0.00076
F1 0.00093 -0.00168 -0.00058
F2 -0.00118 -0.00145 0.00015
F3 -0.00489 -0.00157 0.00128
F4 -0.00080 0.00473 -0.00192
F5 0.00246 0.00065 0.00050
F6 0.00079 -0.00155 0.00171
Cd1 -0.00091 -0.00233 0.00017
Cd2 -0.00103 -0.00059 -0.00051
Cd3 -0.00119 0.00002 0.00047
Cd4 -0.00123 0.00071 0.00111
Cd5 0.00103 0.00074 0.00088
Pb1 0.00014 0.00009 -0.00108
Bi1 -0.00553 0.00316 -0.00095
Bi2 0.00059 0.00012 0.00135
Bi3 -0.00201 0.00746 0.00660
Bi4 0.00209 -0.00595 -0.00381
Bi5 -0.00141 -0.00213 0.00036
Bi6 0.00262 0.00121 0.00193

O8 moved by -0.00293 -0.00099 0.01468
O1 0.00223 -0.00038 0.00171
O2 0.00053 0.00017 -0.00364
O3 0.00089 -0.00120 -0.00173
O4 0.00018 -0.00123 0.00129
O5 0.00047 -0.00090 0.00077
O6 -0.00158 -0.00029 0.00187
O7 0.00358 0.00120 0.00121
O8 0.55057 0.27051 -0.36631
O9 -0.00146 -0.00059 -0.00076
O10 0.00154 -0.00394 0.00384
O11 -0.00129 0.00061 0.00038
O12 -0.54966 -0.27397 0.35219
O13 0.00263 -0.00118 -0.00148
O14 0.00047 0.00082 -0.00201
O15 -0.00290 0.00338 -0.00030
O16 0.00056 0.00063 -0.00009
O17 0.00369 -0.00433 0.00001
O18 0.00204 0.00654 0.00203
F1 0.00061 -0.00224 -0.00058
F2 -0.00230 0.00354 -0.00130
F3 -0.00499 -0.00153 0.00152
F4 -0.00202 0.00497 -0.00060
F5 0.00214 0.00020 0.00095
F6 0.00097 -0.00213 0.00195
Cd1 -0.00092 -0.00233 0.00000
Cd2 -0.00098 -0.00056 -0.00066
Cd3 -0.00076 -0.00016 0.00035
Cd4 -0.00101 0.00062 0.00144
Cd5 0.00097 0.00196 0.00101
Pb1 0.00027 0.00067 -0.00037
Bi1 -0.00605 0.00287 -0.00035
Bi2 0.00051 0.00002 0.00105
Bi3 -0.00201 0.00752 0.00618
Bi4 0.00104 -0.00730 -0.00378
Bi5 -0.00140 -0.00211 0.00000
Bi6 0.00345 0.00013 0.00416

O8 moved by 0.00293 0.00099 -0.01468
O1 0.00265 -0.00072 0.00037
O2 0.00067 0.00043 -0.00505
O3 0.00149 -0.00111 -0.00397
O4 -0.00040 -0.00072 -0.00085
O5 0.00089 -0.00101 0.00055
O6 -0.00138 -0.00058 0.00019
O7 0.00314 0.00103 0.00054
O8 -0.58659 -0.29238 0.37245
O9 -0.00140 0.00046 -0.00214
O10 0.00030 -0.00425 -0.00114
O11 0.00220 -0.00414 -0.00178
O12 0.58509 0.29535 -0.35665
O13 0.00272 -0.00135 -0.00245
O14 -0.00088 -0.00086 -0.00151
O15 -0.00309 0.00324 -0.00106
O16 0.00083 0.00071 -0.00116
O17 0.00197 -0.00481 -0.00068
O18 0.00029 0.00154 -0.00226
F1 0.00105 -0.00095 0.00076
F2 -0.00032 -0.00082 0.00043
F3 -0.00462 -0.00149 0.00007
F4 -0.00096 0.00513 -0.00253
F5 0.00320 0.00153 -0.00062
F6 -0.00333 0.00044 0.00240
Cd1 -0.00068 -0.00226 0.00134
Cd2 -0.00116 -0.00060 0.00063
Cd3 -0.00238 0.00080 0.00101
Cd4 -0.00216 0.00145 -0.00070
Cd5 0.00072 -0.00026 -0.00127
Pb1 -0.00091 -0.00030 -0.00033
Bi1 -0.00436 0.00339 -0.00229
Bi2 0.00100 0.00022 0.00370
Bi3 -0.00206 0.00721 0.00904
Bi4 0.00605 -0.00383 -0.00694
Bi5 -0.00141 -0.00219 0.00297
Bi6 0.00382 0.00168 -0.00111

O9 moved by 0.01500 0.00002 0.00000
O1 0.00150 -0.00336 -0.01374
O2 0.00047 0.00035 -0.00487
O3 0.00199 -0.00212 -0.00298
O4 0.01309 0.01611 0.01531
O5 0.04078 0.00632 -0.00799
O6 -0.00032 0.00013 0.00345
O7 0.00315 0.00059 0.00091
O8 0.00130 -0.00090 -0.00120
O9 -0.21028 -0.01846 0.02359
O10 0.00178 -0.00317 0.00245
O11 0.00005 -0.00164 -0.00122
O12 -0.00151 0.00074 0.00206
O13 0.00062 0.00345 -0.00516
O14 -0.00017 -0.00004 -0.00185
O15 -0.00326 0.00346 -0.00145
O16 0.01206 -0.00269 0.00509
O17 0.00274 -0.00444 -0.00043
O18 0.00129 0.00474 -0.00079
F1 0.00006 -0.00134 0.00062
F2 -0.00166 0.00107 -0.00067
F3 -0.00804 -0.01660 -0.00325
F4 -0.00232 0.00539 -0.00039
F5 0.00262 0.00092 0.00012
F6 -0.00149 -0.00330 0.00427
Cd1 -0.00246 -0.00379 0.00056
Cd2 0.07786 -0.00760 -0.02169
Cd3 0.01047 -0.01436 -0.01145
Cd4 -0.00140 0.00103 0.00061
Cd5 -0.00110 0.00168 0.00012
Pb1 0.00019 0.00039 0.00096
Bi1 -0.00487 0.00290 -0.00105
Bi2 -0.00481 0.00355 0.00267
Bi3 0.00230 0.00769 0.00670
Bi4 0.03959 0.02471 -0.01232
Bi5 0.02585 -0.00215 0.02150
Bi6 0.00390 0.00069 0.00147

O9 moved by -0.01500 -0.00002 0.00000
O1 0.00340 0.00230 0.01597
O2 0.00073 0.00025 -0.00384
O3 0.00036 -0.00019 -0.00268
O4 -0.01309 -0.01772 -0.01463
O5 -0.03903 -0.00797 0.00858
O6 -0.00266 -0.00102 -0.00145
O7 0.00358 0.00162 0.00081
O8 0.00135 -0.00105 -0.00114
O9 0.21477 0.01645 -0.02851
O10 0.00003 -0.00508 0.00016
O11 0.00092 -0.00175 -0.00010
O12 -0.00183 0.00068 0.00243
O13 0.00472 -0.00602 0.00122
O14 -0.00018 0.00005 -0.00163
O15 -0.00274 0.00319 0.00010
O16 -0.01066 0.00388 -0.00617
O17 0.00296 -0.00474 -0.00025
O18 0.00098 0.00326 0.00046
F1 0.00163 -0.00190 -0.00042
F2 -0.00101 0.00161 -0.00018
F3 -0.00145 0.01366 0.00484
F4 -0.00064 0.00467 -0.00283
F5 0.00273 0.00082 0.00024
F6 -0.00088 0.00169 0.00003
Cd1 0.00085 -0.00081 0.00077
Cd2 -0.08794 0.00743 0.02409
Cd3 -0.01352 0.01458 0.01232
Cd4 -0.00175 0.00105 0.00007
Cd5 0.00278 -0.00001 -0.00036
Pb1 -0.00084 0.00000 -0.00173
Bi1 -0.00556 0.00334 -0.00160
Bi2 0.00630 -0.00329 0.00209
Bi3 -0.00634 0.00703 0.00858
Bi4 -0.03252 -0.03479 0.00128
Bi5 -0.02883 -0.00225 -0.01783
Bi6 0.00339 0.00097 0.00128

O9 moved by -0.00073 0.01498 -0.00005
O1 0.00313 -0.00556 0.00344
O2 0.00197 0.00346 -0.00541
O3 0.00251 -0.00171 -0.00293
O4 0.01260 -0.00035 0.01449
O5 -0.00175 -0.01936 -0.00130
O6 -0.00206 -0.00227 -0.00069
O7 0.00416 0.00272 -0.00041
O8 0.00157 -0.00066 -0.00164
O9 -0.01055 -0.16071 -0.00382
O10 0.00287 -0.00187 0.00161
O11 0.00061 -0.00250 -0.00166
O12 -0.00125 0.00076 0.00179
O13 0.00081 0.01074 -0.01506
O14 -0.00033 -0.00081 -0.00243
O15 -0.00338 0.00257 -0.00213
O16 -0.00486 0.00356 -0.00936
O17 0.00227 -0.00414 -0.00103
O18 0.00093 0.00331 0.00014
F1 0.00363 -0.00297 0.00531
F2 -0.00177 0.00096 -0.00051
F3 -0.00925 0.02081 0.00946
F4 -0.00532 0.02623 -0.00243
F5 0.00263 0.00132 0.00002
F6 -0.00268 -0.00078 -0.00234
Cd1 -0.00175 -0.00060 0.00508
Cd2 -0.01803 0.01059 0.00304
Cd3 -0.00727 0.01710 0.01130
Cd4 -0.00125 0.00185 -0.00023
Cd5 0.00077 0.00402 0.00134
Pb1 -0.00072 0.00129 0.00106
Bi1 -0.00520 0.00190 0.00044
Bi2 -0.00085 -0.00056 -0.00134
Bi3 -0.00057 -0.00874 0.00597
Bi4 0.03222 0.07177 -0.02387
Bi5 0.00241 0.02793 0.00920
Bi6 0.00376 0.00067 0.00487

O9 moved by 0.00073 -0.01498 0.00005
O1 0.00179 0.00437 -0.00157
O2 -0.00079 -0.00289 -0.00329
O3 -0.00015 -0.00061 -0.00279
O4 -0.01268 -0.00168 -0.01390
O5 0.00311 0.01734 0.00276
O6 -0.00094 0.00137 0.00267
O7 0.00260 -0.00051 0.00215
O8 0.00108 -0.00128 -0.00071
O9 0.00358 0.15569 0.00407
O10 -0.00108 -0.00638 0.00099
O11 0.00037 -0.00091 0.00034
O12 -0.00208 0.00066 0.00269
O13 0.00449 -0.01336 0.01141
O14 -0.00002 0.00082 -0.00107
O15 -0.00263 0.00410 0.00077
O16 0.00643 -0.00216 0.00814
O17 0.00343 -0.00504 0.00033
O18 0.00135 0.00470 -0.00047
F1 -0.00200 -0.00023 -0.00515
F2 -0.00090 0.00175 -0.00033
F3 -0.00065 -0.02317 -0.00756
F4 0.00234 -0.01624 -0.00072
F5 0.00272 0.00042 0.00033
F6 0.00027 -0.00082 0.00657
Cd1 0.00015 -0.00405 -0.00370
Cd2 0.01642 -0.01197 -0.00324
Cd3 0.00497 -0.01715 -0.01104
Cd4 -0.00190 0.00023 0.00093
Cd5 0.00094 -0.00235 -0.00163
Pb1 0.00008 -0.00089 -0.00177
Bi1 -0.00523 0.00434 -0.00307
Bi2 0.00233 0.00093 0.00612
Bi3 -0.00355 0.02340 0.00916
Bi4 -0.02223 -0.07721 0.01092
Bi5 -0.00517 -0.03227 -0.00636
Bi6 0.00352 0.00100 -0.00203

O9 moved by -0.00293 -0.00099 0.01468
O1 -0.00450 0.00582 0.01875
O2 0.00265 -0.00016 -0.00114
O3 0.00108 -0.00153 0.00638
O4 0.01321 0.01269 -0.01089
O5 -0.02543 -0.01088 0.00445
O6 0.00110 0.00205 0.00967
O7 0.00145 0.00106 0.00328
O8 0.00076 -0.00159 -0.00058
O9 0.06523 0.01086 -0.16666
O10 0.00089 -0.00430 0.00122
O11 0.00116 -0.00319 0.00514
O12 -0.00143 0.00098 0.00222
O13 0.00553 -0.01368 0.00525
O14 0.00062 -0.00145 0.00329
O15 -0.00228 0.00356 0.00477
O16 0.00231 -0.00267 -0.00295
O17 0.00370 -0.00626 0.00432
O18 0.00133 0.00425 -0.00032
F1 0.00372 -0.00021 0.01147
F2 -0.00117 0.00198 0.00344
F3 -0.00257 0.00646 -0.00688
F4 -0.00035 0.00330 -0.00800
F5 0.00411 0.00146 0.00301
F6 -0.00402 -0.00862 0.01011
Cd1 0.00115 -0.00025 -0.00560
Cd2 -0.04411 0.00162 0.02533
Cd3 -0.00907 0.01170 0.01899
Cd4 -0.00034 0.00158 -0.00782
Cd5 -0.00178 0.00186 -0.01094
Pb1 -0.00165 0.00047 -0.01084
Bi1 -0.00698 0.00362 -0.00903
Bi2 0.00328 -0.00814 -0.00583
Bi3 -0.00565 0.01638 0.01639
Bi4 -0.01012 -0.02020 0.04021
Bi5 0.00366 -0.01199 0.06010
Bi6 0.00450 0.00340 -0.01035

O9 moved by 0.00293 0.00099 -0.01468
O1 0.00904 -0.00672 -0.01614
O2 -0.00144 0.00073 -0.00756
O3 0.00127 -0.00077 -0.01203
O4 -0.01340 -0.01459 0.01103
O5 0.02739 0.00912 -0.00309
O6 -0.00412 -0.00293 -0.00773
O7 0.00527 0.00118 -0.00156
O8 0.00187 -0.00036 -0.00175
O9 -0.07103 -0.01048 0.15960
O10 0.00095 -0.00390 0.00142
O11 -0.00017 -0.00021 -0.00642
O12 -0.00190 0.00045 0.00226
O13 -0.00016 0.01079 -0.00900
O14 -0.00097 0.00146 -0.00678
O15 -0.00371 0.00309 -0.00609
O16 -0.00088 0.00397 0.00156
O17 0.00199 -0.00294 -0.00498
O18 0.00095 0.00376 -0.00001
F1 -0.00212 -0.00307 -0.01140
F2 -0.00148 0.00070 -0.00425
F3 -0.00703 -0.00959 0.00830
F4 -0.00262 0.00680 0.00474
F5 0.00125 0.00028 -0.00265
F6 0.00158 0.00717 -0.00598
Cd1 -0.00270 -0.00432 0.00692
Cd2 0.04103 -0.00263 -0.02563
Cd3 0.00684 -0.01229 -0.01857
Cd4 -0.00282 0.00050 0.00850
Cd5 0.00353 -0.00020 0.01063
Pb1 0.00096 -0.00007 0.01006
Bi1 -0.00346 0.00263 0.00636
Bi2 -0.00169 0.00825 0.01059
Bi3 0.00153 -0.00157 -0.00104
Bi4 0.01781 0.01033 -0.05096
Bi5 -0.00435 0.00709 -0.05149
Bi6 0.00277 -0.00172 0.01312

O10 moved by 0.01500 0.00002 0.00000
O1 0.00244 -0.00046 0.00099
O2 0.00047 0.00019 -0.00422
O3 0.00116 -0.00118 -0.00280
O4 -0.00004 -0.00073 0.00006
O5 0.00086 -0.00252 0.00053
O6 -0.00147 -0.00046 0.00093
O7 0.00338 0.00111 0.00083
O8 0.00138 0.00000 -0.00047
O9 -0.00056 0.00199 -0.00118
O10 -0.01917 -0.04264 0.02982
O11 0.00054 -0.00176 -0.00057
O12 -0.00169 0.00042 0.00166
O13 0.00304 -0.00120 -0.00161
O14 -0.00023 0.00007 -0.00177
O15 -0.00299 0.00336 -0.00060
O16 0.00181 -0.00020 -0.00319
O17 0.00286 -0.00462 -0.00034
O18 0.00702 0.04252 -0.02534
F1 0.00184 0.00002 -0.00233
F2 -0.00107 0.00096 0.00073
F3 -0.00486 -0.00143 0.00056
F4 0.00587 0.00497 -0.00195
F5 0.00270 0.00085 0.00017
F6 -0.00124 -0.00075 0.00231
Cd1 -0.00073 -0.00238 0.00055
Cd2 -0.00089 -0.00169 -0.00011
Cd3 0.00067 -0.00057 0.00147
Cd4 -0.00182 0.00108 0.00034
Cd5 0.00105 0.00066 -0.00035
Pb1 -0.00031 0.00021 -0.00039
Bi1 -0.00525 0.00311 -0.00137
Bi2 0.00080 0.00021 0.00255
Bi3 -0.00117 0.00795 0.00746
Bi4 0.00357 -0.00556 -0.00503
Bi5 -0.00162 -0.00242 0.00130
Bi6 0.00361 0.00090 0.00131

O10 moved by -0.01500 -0.00002 0.00000
O1 0.00245 -0.00065 0.00107
O2 0.00073 0.00040 -0.00450
O3 0.00119 -0.00113 -0.00288
O4 -0.00018 -0.00122 0.00034
O5 0.00055 0.00062 0.00077
O6 -0.00150 -0.00042 0.00112
O7 0.00335 0.00112 0.00089
O8 0.00128 -0.00198 -0.00190
O9 -0.00230 -0.00205 -0.00174
O10 0.01968 0.02334 -0.01968
O11 0.00044 -0.00164 -0.00074
O12 -0.00166 0.00100 0.00284
O13 0.00233 -0.00133 -0.00229
O14 -0.00013 -0.00006 -0.00171
O15 -0.00300 0.00331 -0.00075
O16 -0.00043 0.00161 0.00199
O17 0.00284 -0.00456 -0.00034
O18 -0.00335 -0.02331 0.01745
F1 -0.00020 -0.00323 0.00249
F2 -0.00158 0.00176 -0.00160
F3 -0.00478 -0.00154 0.00099
F4 -0.00878 0.00486 -0.00118
F5 0.00266 0.00090 0.00019
F6 -0.00117 -0.00089 0.00201
Cd1 -0.00087 -0.00223 0.00079
Cd2 -0.00125 0.00050 0.00010
Cd3 -0.00398 0.00124 -0.00007
Cd4 -0.00133 0.00100 0.00034
Cd5 0.00064 0.00101 0.00006
Pb1 -0.00034 0.00019 -0.00037
Bi1 -0.00517 0.00314 -0.00127
Bi2 0.00070 0.00004 0.00223
Bi3 -0.00291 0.00680 0.00779
Bi4 0.00359 -0.00550 -0.00564
Bi5 -0.00120 -0.00192 0.00173
Bi6 0.00367 0.00078 0.00147

O10 moved by -0.00073 0.01498 -0.00005
O1 0.00267 -0.00023 0.00054
O2 0.00045 0.00007 -0.00475
O3 0.00113 -0.00110 -0.00332
O4 0.00014 -0.00014 -0.00012
O5 0.00028 0.00022 0.00013
O6 -0.00154 -0.00004 0.00161
O7 0.00343 0.00101 0.00090
O8 0.00177 -0.00003 -0.00092
O9 -0.00048 0.00219 -0.00132
O10 -0.02812 -0.75074 0.48214
O11 0.00063 -0.00211 -0.00067
O12 -0.00188 0.00087 0.00395
O13 0.00316 -0.00221 -0.00057
O14 -0.00021 -0.00034 -0.00158
O15 -0.00309 0.00329 -0.00061
O16 -0.00281 0.00421 0.00389
O17 0.00286 -0.00449 -0.00059
O18 0.03452 0.74176 -0.48683
F1 0.00111 -0.00117 -0.00095
F2 -0.00128 0.00187 -0.00082
F3 -0.00832 0.00209 -0.00006
F4 -0.00134 0.00392 -0.00093
F5 0.00267 0.00102 0.00013
F6 -0.00095 -0.00139 0.00244
Cd1 -0.00090 -0.00235 0.00028
Cd2 -0.00162 -0.00155 0.00194
Cd3 -0.00188 -0.00385 0.00294
Cd4 -0.00141 0.00106 0.00005
Cd5 0.00051 0.00185 -0.00109
Pb1 -0.00016 0.00024 -0.00044
Bi1 -0.00502 0.00308 -0.00092
Bi2 0.00043 -0.00017 0.00351
Bi3 -0.00175 0.01034 0.00545
Bi4 0.00372 -0.00420 -0.00759
Bi5 -0.00021 -0.00449 0.00207
Bi6 0.00348 0.00147 0.00208

O10 moved by 0.00073 -0.01498 0.00005
O1 0.00221 -0.00087 0.00152
O2 0.00074 0.00050 -0.00393
O3 0.00122 -0.00122 -0.00235
O4 -0.00038 -0.00181 0.00051
O5 0.00107 -0.00199 0.00113
O6 -0.00142 -0.00085 0.00045
O7 0.00330 0.00122 0.00082
O8 0.00091 -0.00195 -0.00146
O9 -0.00229 -0.00221 -0.00158
O10 0.03426 0.79887 -0.53222
O11 0.00036 -0.00129 -0.00064
O12 -0.00151 0.00053 0.00051
O13 0.00219 -0.00026 -0.00334
O14 -0.00014 0.00035 -0.00190
O15 -0.00291 0.00337 -0.00074
O16 0.00417 -0.00282 -0.00510
O17 0.00284 -0.00470 -0.00009
O18 -0.03673 -0.79006 0.53929
F1 0.00054 -0.00202 0.00109
F2 -0.00140 0.00088 -0.00011
F3 -0.00131 -0.00510 0.00158
F4 -0.00163 0.00605 -0.00220
F5 0.00269 0.00073 0.00023
F6 -0.00146 -0.00024 0.00189
Cd1 -0.00070 -0.00227 0.00105
Cd2 -0.00053 0.00032 -0.00190
Cd3 -0.00118 0.00432 -0.00149
Cd4 -0.00173 0.00100 0.00066
Cd5 0.00117 -0.00024 0.00078
Pb1 -0.00049 0.00017 -0.00031
Bi1 -0.00541 0.00317 -0.00172
Bi2 0.00108 0.00045 0.00125
Bi3 -0.00221 0.00437 0.00965
Bi4 0.00348 -0.00681 -0.00303
Bi5 -0.00261 0.00014 0.00097
Bi6 0.00380 0.00023 0.00069

O10 moved by -0.00293 -0.00099 0.01468
O1 0.00225 -0.00087 0.00149
O2 0.00090 0.00057 -0.00413
O3 0.00127 -0.00120 -0.00245
O4 -0.00011 -0.00146 0.00071
O5 0.00045 -0.00099 0.00056
O6 -0.00148 -0.00063 0.00092
O7 0.00329 0.00114 0.00074
O8 0.00076 -0.00006 0.00110
O9 -0.00054 -0.00023 -0.00138
O10 0.02953 0.56709 -0.38909
O11 0.00036 -0.00147 -0.00073
O12 -0.00037 0.00275 0.00409
O13 0.00204 -0.00115 -0.00280
O14 -0.00010 0.00013 -0.00178
O15 -0.00298 0.00328 -0.00067
O16 -0.00084 0.00023 0.00185
O17 0.00281 -0.00459 -0.00011
O18 -0.02420 -0.56977 0.37823
F1 -0.00073 -0.00389 0.00321
F2 -0.00113 0.00062 0.00039
F3 -0.00256 -0.00379 0.00149
F4 -0.00319 0.00660 -0.00246
F5 0.00271 0.00084 0.00026
F6 -0.00131 -0.00061 0.00174
Cd1 -0.00079 -0.00206 0.00112
Cd2 -0.00086 0.00271 0.00030
Cd3 -0.00241 0.00440 -0.00100
Cd4 -0.00163 0.00114 0.00031
Cd5 0.00089 0.00038 0.00081
Pb1 -0.00042 0.00019 -0.00049
Bi1 -0.00539 0.00310 -0.00170
Bi2 0.00086 0.00018 0.00127
Bi3 -0.00256 0.00462 0.01017
Bi4 0.00347 -0.00706 -0.00391
Bi5 -0.00183 -0.00050 0.00094
Bi6 0.00377 0.00033 0.00100

O10 moved by 0.00293 0.00099 -0.01468
O1 0.00264 -0.00023 0.00059
O2 0.00030 0.00002 -0.00457
O3 0.00109 -0.00112 -0.00322
O4 -0.00014 -0.00049 -0.00029
O5 0.00095 -0.00092 0.00071
O6 -0.00148 -0.00024 0.00115
O7 0.00344 0.00107 0.00099
O8 0.00187 -0.00193 -0.00351
O9 -0.00231 0.00014 -0.00154
O10 -0.02934 -0.53994 0.38329
O11 0.00062 -0.00194 -0.00058
O12 -0.00299 -0.00142 0.00029
O13 0.00326 -0.00143 -0.00113
O14 -0.00025 -0.00014 -0.00169
O15 -0.00301 0.00338 -0.00067
O16 0.00207 0.00117 -0.00289
O17 0.00289 -0.00459 -0.00057
O18 0.02805 0.54248 -0.37011
F1 0.00243 0.00074 -0.00316
F2 -0.00152 0.00209 -0.00130
F3 -0.00706 0.00080 0.00007
F4 0.00024 0.00348 -0.00069
F5 0.00265 0.00091 0.00011
F6 -0.00109 -0.00104 0.00256
Cd1 -0.00082 -0.00253 0.00022
Cd2 -0.00128 -0.00394 -0.00032
Cd3 -0.00064 -0.00381 0.00253
Cd4 -0.00151 0.00095 0.00035
Cd5 0.00078 0.00133 -0.00109
Pb1 -0.00023 0.00022 -0.00028
Bi1 -0.00504 0.00314 -0.00095
Bi2 0.00064 0.00007 0.00348
Bi3 -0.00149 0.01009 0.00507
Bi4 0.00369 -0.00395 -0.00672
Bi5 -0.00096 -0.00382 0.00205
Bi6 0.00351 0.00136 0.00178

O11 moved by 0.01500 0.00002 0.00000
O1 0.00208 0.00025 0.00164
O2 0.00010 -0.00114 -0.00274
O3 -0.00075 -0.00532 0.00988
O4 -0.00008 -0.00041 0.00137
O5 -0.00349 -0.00018 0.00875
O6 -0.00169 0.00050 0.00296
O7 0.00290 0.00051 0.00138
O8 0.00401 0.00137 -0.00226
O9 -0.00186 0.00005 -0.00086
O10 0.00096 -0.00398 0.00121
O11 -0.14118 0.04262 -0.01449
O12 -0.00293 -0.00134 0.00350
O13 0.00295 -0.00158 -0.00218
O14 0.06268 0.00289 -0.00417
O15 -0.01020 -0.00218 -0.00204
O16 0.00051 0.00032 0.00003
O17 0.01865 0.00059 0.00948
O18 0.00111 0.00390 -0.00008
F1 0.00360 -0.00121 -0.00202
F2 -0.00679 -0.00360 -0.00123
F3 -0.00509 -0.00126 0.00133
F4 -0.00156 0.00491 -0.00162
F5 0.00423 -0.00531 0.00289
F6 0.00457 0.00056 -0.00021
Cd1 0.00049 -0.00245 0.00184
Cd2 -0.00163 -0.00061 -0.00139
Cd3 -0.00009 0.00107 0.00103
Cd4 0.00918 0.01606 0.00201
Cd5 0.02024 -0.00979 0.01551
Pb1 0.01638 -0.00454 -0.01531
Bi1 -0.00660 0.00577 -0.00213
Bi2 -0.00109 -0.00005 -0.00034
Bi3 -0.00187 0.00814 0.00663
Bi4 0.00611 -0.00749 -0.00400
Bi5 -0.00193 -0.00236 0.00023
Bi6 0.02809 -0.03475 -0.01462

O11 moved by -0.01500 -0.00002 0.00000
O1 0.00279 -0.00136 0.00043
O2 0.00109 0.00174 -0.00598
O3 0.00338 0.00292 -0.01550
O4 -0.00013 -0.00154 -0.00095
O5 0.00488 -0.00172 -0.00754
O6 -0.00132 -0.00138 -0.00090
O7 0.00384 0.00172 0.00033
O8 -0.00137 -0.00334 -0.00009
O9 -0.00099 -0.00015 -0.00206
O10 0.00086 -0.00425 0.00143
O11 0.14347 -0.04718 0.01403
O12 -0.00041 0.00279 0.00098
O13 0.00239 -0.00094 -0.00175
O14 -0.06289 -0.00310 0.00030
O15 0.00412 0.00893 0.00085
O16 0.00089 0.00103 -0.00131
O17 -0.01296 -0.00966 -0.01028
O18 0.00117 0.00413 -0.00027
F1 -0.00196 -0.00203 0.00226
F2 0.00407 0.00635 0.00032
F3 -0.00452 -0.00177 0.00023
F4 -0.00141 0.00520 -0.00157
F5 0.00112 0.00718 -0.00257
F6 -0.00700 -0.00215 0.00468
Cd1 -0.00212 -0.00215 -0.00051
Cd2 -0.00050 -0.00056 0.00140
Cd3 -0.00309 -0.00042 0.00040
Cd4 -0.01268 -0.01462 -0.00147
Cd5 -0.01700 0.01041 -0.01431
Pb1 -0.01624 0.00483 0.01304
Bi1 -0.00376 0.00043 -0.00048
Bi2 0.00260 0.00029 0.00508
Bi3 -0.00220 0.00658 0.00863
Bi4 0.00098 -0.00356 -0.00668
Bi5 -0.00086 -0.00194 0.00281
Bi6 -0.02422 0.03930 0.01699

O11 moved by -0.00073 0.01498 -0.00005
O1 0.00385 -0.00358 -0.00010
O2 0.00176 0.00313 -0.00592
O3 -0.00759 0.00407 -0.02652
O4 -0.00088 -0.00249 -0.00189
O5 0.00271 -0.00445 -0.00718
O6 -0.00201 -0.00289 0.00113
O7 0.00431 0.00333 -0.00026
O8 0.00184 0.00191 0.00168
O9 -0.00135 -0.00085 -0.00307
O10 0.00085 -0.00454 0.00153
O11 0.05427 -0.12018 0.02036
O12 -0.00275 0.00129 0.00257
O13 0.00204 -0.00068 -0.00081
O14 -0.00579 -0.02216 0.00408
O15 -0.00758 0.01208 0.02226
O16 0.00087 0.00125 -0.00142
O17 -0.00711 -0.00135 -0.01724
O18 0.00121 0.00446 -0.00046
F1 0.00366 0.00045 -0.00410
F2 -0.00436 0.01517 -0.00949
F3 -0.00420 -0.00195 -0.00035
F4 -0.00151 0.00633 -0.00226
F5 0.00351 0.00781 -0.00093
F6 -0.00245 -0.00468 0.00455
Cd1 -0.00393 -0.00228 -0.00304
Cd2 -0.00051 -0.00018 0.00213
Cd3 -0.00262 -0.00140 0.00654
Cd4 0.00459 0.02317 0.00188
Cd5 -0.00918 0.01532 -0.00781
Pb1 -0.00045 0.02769 -0.00428
Bi1 -0.00072 -0.01183 0.00058
Bi2 0.00113 0.00103 0.01087
Bi3 -0.00198 0.00518 0.00984
Bi4 0.00139 -0.00186 -0.00569
Bi5 -0.00150 -0.00065 0.00234
Bi6 -0.01952 0.05428 0.01049

O11 moved by 0.00073 -0.01498 0.00005
O1 0.00104 0.00247 0.00217
O2 -0.00056 -0.00254 -0.00279
O3 0.00987 -0.00647 0.02056
O4 0.00066 0.00053 0.00230
O5 -0.00132 0.00258 0.00843
O6 -0.00096 0.00201 0.00093
O7 0.00243 -0.00111 0.00199
O8 0.00083 -0.00379 -0.00391
O9 -0.00150 0.00075 0.00015
O10 0.00098 -0.00370 0.00111
O11 -0.04956 0.11778 -0.02111
O12 -0.00056 0.00017 0.00191
O13 0.00331 -0.00184 -0.00312
O14 0.00542 0.02220 -0.00755
O15 0.00163 -0.00542 -0.02392
O16 0.00052 0.00010 0.00016
O17 0.01274 -0.00787 0.01642
O18 0.00107 0.00356 0.00011
F1 -0.00205 -0.00367 0.00432
F2 0.00177 -0.01276 0.00884
F3 -0.00540 -0.00108 0.00192
F4 -0.00147 0.00377 -0.00092
F5 0.00188 -0.00601 0.00132
F6 0.00002 0.00301 -0.00024
Cd1 0.00232 -0.00233 0.00437
Cd2 -0.00162 -0.00099 -0.00213
Cd3 -0.00052 0.00203 -0.00517
Cd4 -0.00918 -0.02354 -0.00165
Cd5 0.01137 -0.01376 0.00797
Pb1 -0.00033 -0.02731 0.00372
Bi1 -0.00973 0.01808 -0.00320
Bi2 0.00038 -0.00079 -0.00617
Bi3 -0.00209 0.00954 0.00540
Bi4 0.00576 -0.00919 -0.00494
Bi5 -0.00131 -0.00366 0.00066
Bi6 0.02415 -0.05082 -0.00795

O11 moved by -0.00293 -0.00099 0.01468
O1 0.00074 0.00051 0.00565
O2 -0.00158 -0.00087 -0.00123
O3 0.01965 -0.02329 0.02184
O4 0.00121 -0.00069 0.00783
O5 -0.00155 -0.00163 0.01669
O6 -0.00262 -0.00068 0.00366
O7 0.00421 0.00127 0.00376
O8 0.00119 0.00056 0.00020
O9 -0.00190 -0.00101 0.00412
O10 0.00099 -0.00412 0.00127
O11 0.00924 0.01648 -0.14534
O12 -0.00093 0.00070 0.00163
O13 0.00148 -0.00124 0.00114
O14 -0.01127 0.00213 -0.01660
O15 -0.00066 0.01936 0.00977
O16 0.00011 -0.00104 0.00288
O17 -0.00718 -0.00766 -0.00513
O18 0.00104 0.00396 -0.00015
F1 -0.00040 -0.00281 0.00019
F2 -0.00149 -0.00515 -0.00164
F3 -0.00635 -0.00058 0.00470
F4 -0.00154 0.00492 0.00103
F5 0.00141 0.00195 -0.00332
F6 -0.00302 0.00251 0.00487
Cd1 -0.00424 -0.00191 -0.00494
Cd2 -0.00247 -0.00017 -0.00650
Cd3 0.00002 0.00368 -0.00369
Cd4 -0.00009 0.00408 0.01526
Cd5 0.01287 -0.00574 0.01684
Pb1 -0.02001 0.00053 0.06135
Bi1 -0.00105 0.00204 0.00016
Bi2 -0.00167 -0.00115 -0.01005
Bi3 -0.00166 0.00801 -0.00023
Bi4 0.00666 -0.00885 -0.01960
Bi5 0.00082 -0.00071 -0.00764
Bi6 0.01005 -0.00344 0.04117

O11 moved by 0.00293 0.00099 -0.01468
O1 0.00415 -0.00163 -0.00359
O2 0.00280 0.00146 -0.00748
O3 -0.01778 0.02160 -0.02820
O4 -0.00145 -0.00128 -0.00742
O5 0.00298 -0.00033 -0.01528
O6 -0.00047 -0.00015 -0.00139
O7 0.00251 0.00095 -0.00202
O8 0.00142 -0.00252 -0.00252
O9 -0.00096 0.00090 -0.00706
O10 0.00083 -0.00411 0.00136
O11 -0.01270 -0.01956 0.15026
O12 -0.00233 0.00072 0.00280
O13 0.00387 -0.00128 -0.00509
O14 0.01125 -0.00215 0.01336
O15 -0.00550 -0.01319 -0.01125
O16 0.00129 0.00239 -0.00413
O17 0.01314 -0.00137 0.00464
O18 0.00123 0.00406 -0.00020
F1 0.00202 -0.00041 -0.00005
F2 -0.00118 0.00782 0.00071
F3 -0.00325 -0.00244 -0.00314
F4 -0.00143 0.00519 -0.00424
F5 0.00399 -0.00025 0.00376
F6 0.00044 -0.00409 -0.00048
Cd1 0.00269 -0.00272 0.00631
Cd2 0.00032 -0.00100 0.00649
Cd3 -0.00316 -0.00297 0.00514
Cd4 -0.00291 -0.00185 -0.01453
Cd5 -0.01042 0.00705 -0.01688
Pb1 0.02300 -0.00039 -0.06826
Bi1 -0.00946 0.00426 -0.00287
Bi2 0.00321 0.00145 0.01488
Bi3 -0.00241 0.00669 0.01550
Bi4 0.00051 -0.00226 0.00889
Bi5 -0.00367 -0.00360 0.01060
Bi6 -0.00260 0.00496 -0.03866

O12 moved by 0.01500 0.00002 0.00000
O1 0.00232 -0.00045 0.00138
O2 0.00062 0.00030 -0.00382
O3 0.00162 -0.00134 -0.00390
O4 -0.00015 -0.00076 0.00042
O5 0.00016 -0.00034 0.00127
O6 -0.00157 -0.00028 0.00156
O7 0.00339 0.00118 0.00132
O8 0.65124 0.31398 -0.40513
O9 -0.00128 0.00036 -0.00114
O10 0.00090 -0.00432 0.00263
O11 -0.00078 -0.00284 -0.00024
O12 -0.66189 -0.31011 0.40579
O13 0.00265 -0.00112 -0.00158
O14 -0.00032 -0.00007 -0.00220
O15 -0.00292 0.00328 -0.00049
O16 0.00048 0.00081 -0.00010
O17 0.00330 -0.00410 -0.00001
O18 0.00098 0.00481 -0.00109
F1 0.00096 -0.00125 -0.00040
F2 -0.00053 0.00206 -0.00151
F3 -0.00434 -0.00172 0.00095
F4 -0.00116 0.00435 -0.00155
F5 0.00307 0.00055 0.00013
F6 0.00224 -0.00325 0.00314
Cd1 -0.00091 -0.00232 0.00017
Cd2 -0.00111 -0.00075 -0.00070
Cd3 -0.00031 -0.00087 -0.00059
Cd4 -0.00074 0.00060 0.00169
Cd5 0.00076 0.00179 0.00054
Pb1 0.00016 0.00064 -0.00006
Bi1 -0.00580 0.00291 -0.00025
Bi2 0.00088 -0.00004 0.00197
Bi3 -0.00197 0.00760 0.00638
Bi4 0.00348 -0.00557 -0.00702
Bi5 -0.00144 -0.00242 0.00064
Bi6 0.00803 -0.00135 0.00174

O12 moved by -0.01500 -0.00002 0.00000
O1 0.00255 -0.00065 0.00074
O2 0.00054 0.00025 -0.00490
O3 0.00076 -0.00099 -0.00175
O4 -0.00007 -0.00119 0.00003
O5 0.00120 -0.00159 0.00003
O6 -0.00141 -0.00060 0.00054
O7 0.00340 0.00106 0.00039
O8 -0.69168 -0.34821 0.44301
O9 -0.00159 -0.00048 -0.00174
O10 0.00092 -0.00396 -0.00002
O11 0.00174 -0.00052 -0.00102
O12 0.70174 0.34353 -0.44170
O13 0.00269 -0.00139 -0.00232
O14 -0.00002 0.00010 -0.00127
O15 -0.00308 0.00344 -0.00079
O16 0.00090 0.00055 -0.00113
O17 0.00247 -0.00514 -0.00068
O18 0.00130 0.00324 0.00075
F1 0.00071 -0.00191 0.00054
F2 -0.00230 0.00083 0.00065
F3 -0.00526 -0.00131 0.00064
F4 -0.00183 0.00575 -0.00159
F5 0.00235 0.00118 0.00024
F6 -0.00455 0.00153 0.00114
Cd1 -0.00071 -0.00230 0.00112
Cd2 -0.00103 -0.00042 0.00064
Cd3 -0.00282 0.00147 0.00201
Cd4 -0.00243 0.00138 -0.00093
Cd5 0.00095 -0.00011 -0.00069
Pb1 -0.00072 -0.00019 -0.00082
Bi1 -0.00463 0.00333 -0.00220
Bi2 0.00062 0.00032 0.00269
Bi3 -0.00210 0.00712 0.00880
Bi4 0.00378 -0.00536 -0.00385
Bi5 -0.00138 -0.00191 0.00227
Bi6 -0.00102 0.00309 0.00117

O12 moved by -0.00073 0.01498 -0.00005
O1 0.00231 -0.00042 0.00149
O2 0.00040 0.00007 -0.00404
O3 0.00076 -0.00095 -0.00114
O4 -0.00009 -0.00099 0.00061
O5 0.00035 -0.00123 0.00081
O6 -0.00154 -0.00038 0.00146
O7 0.00359 0.00115 0.00102
O8 0.30157 0.15299 -0.19252
O9 -0.00141 -0.00002 -0.00120
O10 0.00063 -0.00395 0.00337
O11 -0.00151 -0.00121 -0.00105
O12 -0.29322 -0.16853 0.18793
O13 0.00263 -0.00115 -0.00168
O14 0.00005 -0.00023 -0.00207
O15 -0.00299 0.00352 -0.00034
O16 0.00059 0.00072 -0.00030
O17 0.00252 -0.00450 0.00019
O18 0.00131 0.00467 -0.00009
F1 0.00146 -0.00051 -0.00014
F2 -0.00594 0.00807 -0.00101
F3 -0.00457 -0.00163 0.00106
F4 -0.00144 0.00520 -0.00122
F5 0.00310 0.00129 -0.00014
F6 -0.00069 -0.00027 0.00142
Cd1 -0.00092 -0.00238 0.00027
Cd2 -0.00108 -0.00057 -0.00047
Cd3 -0.00127 0.00000 0.00095
Cd4 -0.00133 0.00101 0.00062
Cd5 0.00079 0.00326 0.00080
Pb1 0.00030 0.00046 -0.00054
Bi1 -0.00541 0.00303 -0.00149
Bi2 0.00052 0.00030 0.00137
Bi3 -0.00200 0.00745 0.00672
Bi4 0.00341 -0.00489 -0.00630
Bi5 -0.00134 -0.00223 0.00075
Bi6 0.00047 0.00281 0.00489

O12 moved by 0.00073 -0.01498 0.00005
O1 0.00257 -0.00069 0.00058
O2 0.00080 0.00052 -0.00465
O3 0.00161 -0.00138 -0.00456
O4 -0.00014 -0.00096 -0.00020
O5 0.00104 -0.00067 0.00046
O6 -0.00143 -0.00050 0.00059
O7 0.00314 0.00108 0.00072
O8 -0.30414 -0.14795 0.19308
O9 -0.00145 -0.00009 -0.00173
O10 0.00120 -0.00428 -0.00065
O11 0.00249 -0.00223 -0.00023
O12 0.29500 0.16264 -0.18635
O13 0.00272 -0.00138 -0.00225
O14 -0.00040 0.00020 -0.00141
O15 -0.00300 0.00313 -0.00098
O16 0.00081 0.00063 -0.00097
O17 0.00319 -0.00467 -0.00090
O18 0.00096 0.00338 -0.00027
F1 0.00020 -0.00268 0.00032
F2 0.00313 -0.00509 0.00010
F3 -0.00503 -0.00140 0.00050
F4 -0.00154 0.00492 -0.00196
F5 0.00226 0.00049 0.00051
F6 -0.00162 -0.00148 0.00297
Cd1 -0.00069 -0.00222 0.00106
Cd2 -0.00106 -0.00060 0.00046
Cd3 -0.00185 0.00062 0.00050
Cd4 -0.00181 0.00109 0.00004
Cd5 0.00091 -0.00155 -0.00108
Pb1 -0.00093 -0.00001 -0.00022
Bi1 -0.00501 0.00316 -0.00116
Bi2 0.00098 -0.00006 0.00341
Bi3 -0.00207 0.00727 0.00851
Bi4 0.00374 -0.00614 -0.00440
Bi5 -0.00148 -0.00208 0.00225
Bi6 0.00690 -0.00107 -0.00210

O12 moved by -0.00293 -0.00099 0.01468
O1 0.00253 -0.00061 0.00068
O2 0.00081 0.00052 -0.00449
O3 0.00088 -0.00114 -0.00277
O4 -0.00004 -0.00110 0.00004
O5 0.00112 -0.00135 0.00029
O6 -0.00137 -0.00055 0.00049
O7 0.00288 0.00096 0.00104
O8 -0.58307 -0.29083 0.35863
O9 -0.00165 -0.00060 -0.00159
O10 0.00034 -0.00238 0.00289
O11 0.00206 -0.00114 -0.00104
O12 0.58673 0.28918 -0.36205
O13 0.00270 -0.00144 -0.00229
O14 -0.00025 -0.00039 -0.00153
O15 -0.00305 0.00319 -0.00092
O16 0.00088 0.00052 -0.00106
O17 0.00159 -0.00458 0.00078
O18 0.00162 0.00342 0.00069
F1 0.00105 -0.00105 0.00062
F2 -0.00013 -0.00175 -0.00008
F3 -0.00532 -0.00126 0.00064
F4 -0.00188 0.00563 -0.00151
F5 0.00224 0.00119 0.00041
F6 -0.00296 -0.00031 0.00221
Cd1 -0.00065 -0.00216 0.00115
Cd2 -0.00105 -0.00048 0.00054
Cd3 -0.00266 0.00116 0.00145
Cd4 -0.00225 0.00126 -0.00062
Cd5 0.00087 -0.00021 -0.00093
Pb1 -0.00091 -0.00022 -0.00039
Bi1 -0.00443 0.00301 -0.00112
Bi2 0.00093 0.00002 0.00291
Bi3 -0.00213 0.00719 0.00848
Bi4 0.00423 -0.00503 -0.00472
Bi5 -0.00142 -0.00193 0.00221
Bi6 0.00176 0.00319 0.00096

O12 moved by 0.00293 0.00099 -0.01468
O1 0.00234 -0.00049 0.00144
O2 0.00038 0.00006 -0.00418
O3 0.00151 -0.00118 -0.00292
O4 -0.00017 -0.00087 0.00045
O5 0.00026 -0.00056 0.00103
O6 -0.00160 -0.00032 0.00162
O7 0.00387 0.00128 0.00071
O8 0.54659 0.26857 -0.35190
O9 -0.00122 0.00047 -0.00127
O10 0.00146 -0.00576 -0.00012
O11 -0.00116 -0.00229 -0.00031
O12 -0.55087 -0.26769 0.35725
O13 0.00264 -0.00109 -0.00162
O14 -0.00014 0.00039 -0.00200
O15 -0.00293 0.00344 -0.00041
O16 0.00051 0.00082 -0.00017
O17 0.00413 -0.00457 -0.00152
O18 0.00066 0.00458 -0.00108
F1 0.00062 -0.00210 -0.00047
F2 -0.00255 0.00453 -0.00080
F3 -0.00429 -0.00176 0.00096
F4 -0.00107 0.00447 -0.00159
F5 0.00314 0.00055 -0.00013
F6 0.00062 -0.00140 0.00211
Cd1 -0.00097 -0.00244 0.00016
Cd2 -0.00109 -0.00069 -0.00061
Cd3 -0.00050 -0.00057 -0.00012
Cd4 -0.00092 0.00074 0.00144
Cd5 0.00085 0.00187 0.00073
Pb1 0.00031 0.00062 -0.00036
Bi1 -0.00600 0.00326 -0.00147
Bi2 0.00058 0.00022 0.00177
Bi3 -0.00194 0.00754 0.00665
Bi4 0.00296 -0.00592 -0.00617
Bi5 -0.00139 -0.00237 0.00068
Bi6 0.00543 -0.00135 0.00224

O13 moved by 0.01500 0.00002 0.00000
O1 0.00721 -0.02520 -0.00144
O2 -0.00518 0.00376 -0.00382
O3 0.00161 -0.00178 -0.00315
O4 0.00178 -0.00352 -0.00093
O5 0.00038 -0.00103 -0.00108
O6 -0.00115 0.00096 0.00456
O7 0.01360 0.00208 0.00519
O8 0.00137 -0.00092 -0.00120
O9 -0.00348 -0.00204 0.00092
O10 0.00127 -0.00362 0.00079
O11 0.00077 -0.00233 -0.00186
O12 -0.00169 0.00067 0.00226
O13 -0.20784 0.02320 0.05384
O14 -0.00037 -0.00029 -0.00206
O15 -0.00824 0.00122 -0.00737
O16 0.04539 0.00848 -0.00569
O17 0.00273 -0.00341 -0.00043
O18 0.00196 0.00360 0.00049
F1 0.00072 -0.00162 -0.00042
F2 -0.00135 0.00135 -0.00125
F3 -0.00714 -0.00266 0.00091
F4 -0.00233 0.00576 -0.00291
F5 0.00297 0.00115 0.00054
F6 -0.00161 -0.00082 0.00105
Cd1 0.01411 -0.00528 -0.01796
Cd2 -0.00638 -0.00077 -0.00160
Cd3 -0.00080 0.00031 0.00217
Cd4 -0.00218 0.00075 0.00178
Cd5 0.00084 0.00094 0.00115
Pb1 0.00252 0.00244 -0.00136
Bi1 -0.00311 0.00289 -0.00191
Bi2 -0.00447 0.00255 0.00312
Bi3 0.09163 -0.06587 -0.01499
Bi4 0.00432 -0.00419 -0.00259
Bi5 0.05888 0.06225 -0.00680
Bi6 0.00326 0.00099 0.00203

O13 moved by -0.01500 -0.00002 0.00000
O1 -0.00216 0.02418 0.00353
O2 0.00641 -0.00308 -0.00487
O3 0.00075 -0.00053 -0.00252
O4 -0.00201 0.00161 0.00133
O5 0.00098 -0.00085 0.00235
O6 -0.00181 -0.00183 -0.00245
O7 -0.00693 -0.00005 -0.00345
O8 0.00128 -0.00103 -0.00114
O9 0.00060 0.00180 -0.00379
O10 0.00055 -0.00461 0.00183
O11 0.00021 -0.00107 0.00055
O12 -0.00165 0.00075 0.00222
O13 0.21007 -0.02465 -0.05831
O14 0.00002 0.00030 -0.00141
O15 0.00231 0.00545 0.00601
O16 -0.04307 -0.00667 0.00393
O17 0.00297 -0.00578 -0.00024
O18 0.00031 0.00440 -0.00085
F1 0.00093 -0.00161 0.00061
F2 -0.00130 0.00135 0.00039
F3 -0.00247 -0.00040 0.00063
F4 -0.00065 0.00435 -0.00026
F5 0.00239 0.00060 -0.00017
F6 -0.00080 -0.00082 0.00327
Cd1 -0.01741 0.00126 0.02107
Cd2 0.00419 -0.00052 0.00165
Cd3 -0.00232 0.00036 -0.00076
Cd4 -0.00097 0.00133 -0.00110
Cd5 0.00084 0.00072 -0.00143
Pb1 -0.00315 -0.00203 0.00061
Bi1 -0.00729 0.00334 -0.00073
Bi2 0.00594 -0.00222 0.00165
Bi3 -0.09271 0.07578 0.02952
Bi4 0.00287 -0.00686 -0.00802
Bi5 -0.06096 -0.06369 0.00962
Bi6 0.00402 0.00068 0.00073

O13 moved by -0.00073 0.01498 -0.00005
O1 -0.01789 0.04595 0.01386
O2 0.00575 0.02396 -0.01957
O3 0.00209 0.00202 -0.00330
O4 0.00113 0.01470 -0.00082
O5 0.00092 0.00036 -0.00014
O6 0.00263 0.00352 0.00645
O7 -0.00137 -0.00060 -0.01506
O8 0.00121 -0.00105 -0.00111
O9 0.00341 0.01236 -0.01245
O10 0.00096 -0.00508 0.00142
O11 0.00016 -0.00112 -0.00062
O12 -0.00153 0.00083 0.00210
O13 0.03153 -0.25717 -0.01383
O14 0.00032 0.00040 -0.00082
O15 -0.00289 -0.00056 0.00318
O16 0.00718 -0.01052 -0.00342
O17 0.00078 -0.00107 0.00058
O18 0.00132 0.00494 0.00098
F1 0.00075 -0.00229 -0.00021
F2 -0.00120 0.00072 -0.00036
F3 -0.00412 0.00427 0.00220
F4 -0.00130 0.00387 0.00274
F5 0.00103 0.00093 -0.00148
F6 -0.00074 0.00024 0.00195
Cd1 -0.00848 0.01089 0.00486
Cd2 0.00360 -0.00516 0.00514
Cd3 -0.00254 0.00496 0.00219
Cd4 -0.00117 0.00232 -0.00005
Cd5 0.00100 0.00132 0.00032
Pb1 0.00145 -0.00208 -0.00720
Bi1 -0.00326 0.00218 0.00836
Bi2 0.00005 -0.02731 -0.00215
Bi3 -0.06828 0.09797 0.03113
Bi4 0.00106 -0.01903 -0.00891
Bi5 0.04297 0.09480 0.00248
Bi6 0.00349 -0.00052 0.00154

O13 moved by 0.00073 -0.01498 0.00005
O1 0.02208 -0.04585 -0.01136
O2 -0.00443 -0.02381 0.01128
O3 0.00028 -0.00436 -0.00227
O4 -0.00147 -0.01686 0.00131
O5 0.00049 -0.00228 0.00144
O6 -0.00554 -0.00445 -0.00429
O7 0.00818 0.00302 0.01686
O8 0.00145 -0.00090 -0.00123
O9 -0.00624 -0.01240 0.00926
O10 0.00087 -0.00309 0.00119
O11 0.00083 -0.00231 -0.00070
O12 -0.00181 0.00059 0.00238
O13 -0.03675 0.25134 0.01096
O14 -0.00068 -0.00041 -0.00267
O15 -0.00316 0.00714 -0.00470
O16 -0.00585 0.01154 0.00226
O17 0.00492 -0.00811 -0.00123
O18 0.00095 0.00303 -0.00131
F1 0.00090 -0.00093 0.00039
F2 -0.00145 0.00198 -0.00051
F3 -0.00545 -0.00732 -0.00068
F4 -0.00167 0.00625 -0.00594
F5 0.00435 0.00083 0.00185
F6 -0.00168 -0.00187 0.00236
Cd1 0.00673 -0.01550 -0.00335
Cd2 -0.00568 0.00412 -0.00515
Cd3 -0.00060 -0.00428 -0.00080
Cd4 -0.00200 -0.00025 0.00076
Cd5 0.00069 0.00035 -0.00059
Pb1 -0.00209 0.00258 0.00642
Bi1 -0.00720 0.00396 -0.01098
Bi2 0.00156 0.02747 0.00679
Bi3 0.07000 -0.08867 -0.01724
Bi4 0.00604 0.00795 -0.00169
Bi5 -0.04036 -0.09076 -0.00005
Bi6 0.00380 0.00222 0.00120

O13 moved by -0.00293 -0.00099 0.01468
O1 0.00011 0.01323 -0.00552
O2 0.00438 -0.01271 -0.00492
O3 -0.00030 -0.00020 -0.00234
O4 -0.00108 0.00139 -0.00289
O5 -0.00013 -0.00109 0.00342
O6 0.00120 0.00297 -0.00424
O7 0.00137 -0.00666 -0.00627
O8 0.00088 -0.00134 -0.00080
O9 -0.00443 -0.01343 0.00430
O10 0.00117 -0.00278 0.00073
O11 0.00024 -0.00047 0.00274
O12 -0.00131 0.00101 0.00200
O13 0.09813 0.00057 -0.08185
O14 0.00027 0.00043 0.00038
O15 0.00004 0.00764 0.01408
O16 -0.01938 -0.00354 -0.00811
O17 0.00351 -0.00603 0.00066
O18 0.00134 0.00291 0.00143
F1 0.00102 -0.00203 0.00270
F2 -0.00116 0.00110 0.00251
F3 -0.00397 -0.00186 -0.00148
F4 -0.00301 0.00656 -0.00124
F5 0.00250 0.00049 0.00063
F6 -0.00074 -0.00134 0.00538
Cd1 -0.02406 0.00204 0.02869
Cd2 -0.00281 0.00403 0.00208
Cd3 0.00000 0.00098 -0.00546
Cd4 -0.00021 0.00178 -0.00428
Cd5 0.00054 0.00130 -0.00454
Pb1 -0.00227 -0.00498 -0.00303
Bi1 -0.00840 0.00656 -0.00555
Bi2 0.00424 0.00044 0.00593
Bi3 -0.03320 0.02968 0.04371
Bi4 0.00499 -0.00237 -0.00769
Bi5 -0.02341 -0.02485 0.03095
Bi6 0.00394 0.00056 -0.00215

O13 moved by 0.00293 0.00099 -0.01468
O1 0.00472 -0.01425 0.00752
O2 -0.00319 0.01313 -0.00376
O3 0.00265 -0.00211 -0.00336
O4 0.00083 -0.00332 0.00334
O5 0.00152 -0.00081 -0.00212
O6 -0.00407 -0.00384 0.00628
O7 0.00533 0.00884 0.00795
O8 0.00177 -0.00061 -0.00154
O9 0.00159 0.01362 -0.00744
O10 0.00064 -0.00546 0.00189
O11 0.00073 -0.00290 -0.00403
O12 -0.00203 0.00041 0.00248
O13 -0.09017 -0.00383 0.07558
O14 -0.00062 -0.00041 -0.00386
O15 -0.00599 -0.00090 -0.01514
O16 0.02103 0.00490 0.00699
O17 0.00219 -0.00316 -0.00135
O18 0.00092 0.00511 -0.00179
F1 0.00062 -0.00119 -0.00252
F2 -0.00149 0.00160 -0.00337
F3 -0.00562 -0.00114 0.00306
F4 0.00010 0.00348 -0.00200
F5 0.00285 0.00125 -0.00028
F6 -0.00167 -0.00029 -0.00107
Cd1 0.02038 -0.00599 -0.02606
Cd2 0.00069 -0.00518 -0.00212
Cd3 -0.00318 -0.00033 0.00692
Cd4 -0.00292 0.00030 0.00496
Cd5 0.00115 0.00036 0.00425
Pb1 0.00159 0.00532 0.00230
Bi1 -0.00206 -0.00028 0.00292
Bi2 -0.00274 -0.00017 -0.00114
Bi3 0.02866 -0.01478 -0.02797
Bi4 0.00215 -0.00875 -0.00299
Bi5 0.02027 0.02023 -0.02750
Bi6 0.00335 0.00110 0.00494

O14 moved by 0.01500 0.00002 0.00000
O1 0.00280 -0.00107 0.00142
O2 0.00103 0.00086 -0.00552
O3 0.00776 -0.00011 -0.01150
O4 -0.00021 -0.00169 0.00106
O5 0.00007 -0.00070 0.00170
O6 -0.00222 -0.00022 0.00464
O7 0.00384 0.00131 0.00065
O8 0.00155 -0.00086 -0.00042
O9 -0.00142 -0.00021 -0.00067
O10 0.00086 -0.00415 0.00139
O11 0.06319 -0.00409 0.00044
O12 -0.00181 0.00093 0.00217
O13 0.00248 -0.00077 -0.00153
O14 -0.17031 -0.00479 -0.04024
O15 0.00916 0.00478 -0.00234
O16 0.00074 0.00117 0.00025
O17 0.00122 -0.01795 0.00514
O18 0.00114 0.00403 -0.00021
F1 -0.00551 -0.00191 0.00654
F2 0.00171 0.00406 -0.00078
F3 -0.00479 -0.00160 0.00100
F4 -0.00140 0.00508 -0.00097
F5 -0.00083 -0.00028 -0.00420
F6 -0.00388 -0.00200 0.00508
Cd1 -0.00122 -0.00228 0.00072
Cd2 -0.00088 -0.00043 -0.00049
Cd3 -0.00269 -0.00015 -0.00047
Cd4 0.02001 -0.02254 0.00429
Cd5 0.01604 0.00394 -0.01628
Pb1 0.03490 -0.00475 0.03114
Bi1 -0.00700 0.00527 0.00053
Bi2 0.00420 -0.00015 0.00635
Bi3 -0.00228 0.00658 0.00713
Bi4 0.00267 -0.00478 -0.00697
Bi5 -0.00294 -0.00227 -0.00183
Bi6 0.03403 0.04170 0.01276

O14 moved by -0.01500 -0.00002 0.00000
O1 0.00208 -0.00003 0.00062
O2 0.00018 -0.00027 -0.00320
O3 -0.00528 -0.00211 0.00581
O4 -0.00003 -0.00026 -0.00067
O5 0.00134 -0.00121 -0.00041
O6 -0.00068 -0.00066 -0.00259
O7 0.00288 0.00091 0.00108
O8 0.00108 -0.00109 -0.00192
O9 -0.00143 0.00010 -0.00228
O10 0.00096 -0.00408 0.00125
O11 -0.06239 0.00110 -0.00130
O12 -0.00151 0.00050 0.00231
O13 0.00288 -0.00176 -0.00242
O14 0.17125 0.00357 0.03816
O15 -0.01523 0.00172 0.00083
O16 0.00065 0.00018 -0.00153
O17 0.00467 0.00870 -0.00581
O18 0.00114 0.00399 -0.00014
F1 0.00704 -0.00124 -0.00641
F2 -0.00439 -0.00140 -0.00007
F3 -0.00481 -0.00143 0.00055
F4 -0.00157 0.00503 -0.00223
F5 0.00620 0.00204 0.00458
F6 0.00138 0.00032 -0.00083
Cd1 -0.00034 -0.00232 0.00067
Cd2 -0.00127 -0.00074 0.00050
Cd3 -0.00043 0.00082 0.00191
Cd4 -0.02144 0.02282 -0.00329
Cd5 -0.01479 -0.00245 0.01687
Pb1 -0.03899 0.00613 -0.03497
Bi1 -0.00349 0.00103 -0.00319
Bi2 -0.00267 0.00040 -0.00157
Bi3 -0.00179 0.00814 0.00815
Bi4 0.00450 -0.00632 -0.00363
Bi5 0.00011 -0.00205 0.00488
Bi6 -0.02583 -0.03813 -0.00970

O14 moved by -0.00073 0.01498 -0.00005
O1 0.00365 -0.00281 -0.00053
O2 0.00129 0.00253 -0.00545
O3 0.00637 -0.00528 -0.01475
O4 -0.00069 -0.00211 -0.00014
O5 0.00075 -0.00284 0.00004
O6 -0.00083 -0.00351 0.00354
O7 0.00465 0.00374 -0.00053
O8 0.00201 -0.00130 -0.00023
O9 -0.00147 -0.00086 -0.00308
O10 0.00098 -0.00445 0.00144
O11 0.00061 -0.02376 0.00065
O12 -0.00174 0.00048 0.00181
O13 0.00239 -0.00089 -0.00160
O14 0.00110 -0.17897 0.01914
O15 -0.00476 0.00472 0.00615
O16 0.00071 0.00117 -0.00104
O17 -0.00643 0.02326 -0.01552
O18 0.00119 0.00435 -0.00036
F1 -0.00304 0.00625 -0.01514
F2 0.00018 0.00434 -0.00156
F3 -0.00451 -0.00169 0.00014
F4 -0.00166 0.00634 -0.00225
F5 0.00227 0.01766 0.00166
F6 -0.00235 -0.00457 0.00566
Cd1 -0.00123 -0.00264 -0.00317
Cd2 -0.00101 -0.00017 0.00114
Cd3 0.00075 -0.00039 0.00540
Cd4 -0.01737 0.02244 -0.00200
Cd5 -0.00049 0.01051 -0.00010
Pb1 -0.02306 0.03152 -0.01622
Bi1 -0.00267 -0.01486 -0.00230
Bi2 0.00118 0.00024 0.00981
Bi3 -0.00213 0.00592 0.00961
Bi4 0.00237 -0.00371 -0.00612
Bi5 -0.00227 -0.00150 0.00174
Bi6 0.04527 0.11081 0.02414

O14 moved by 0.00073 -0.01498 0.00005
O1 0.00126 0.00168 0.00259
O2 -0.00012 -0.00194 -0.00331
O3 -0.00397 0.00286 0.00897
O4 0.00045 0.00015 0.00054
O5 0.00064 0.00096 0.00124
O6 -0.00209 0.00263 -0.00139
O7 0.00211 -0.00149 0.00220
O8 0.00065 -0.00065 -0.00210
O9 -0.00139 0.00076 0.00014
O10 0.00084 -0.00378 0.00119
O11 0.00062 0.02009 -0.00197
O12 -0.00159 0.00094 0.00266
O13 0.00296 -0.00162 -0.00233
O14 -0.00771 0.17384 -0.02349
O15 -0.00124 0.00203 -0.00752
O16 0.00069 0.00021 -0.00023
O17 0.01190 -0.03186 0.01437
O18 0.00108 0.00367 0.00001
F1 0.00468 -0.00950 0.01556
F2 -0.00286 -0.00161 0.00069
F3 -0.00509 -0.00134 0.00141
F4 -0.00131 0.00377 -0.00094
F5 0.00308 -0.01603 -0.00133
F6 -0.00011 0.00286 -0.00139
Cd1 -0.00038 -0.00199 0.00452
Cd2 -0.00112 -0.00099 -0.00114
Cd3 -0.00391 0.00103 -0.00399
Cd4 0.01617 -0.02177 0.00301
Cd5 0.00228 -0.00888 -0.00028
Pb1 0.02226 -0.03130 0.01526
Bi1 -0.00770 0.02111 -0.00026
Bi2 0.00034 0.00008 -0.00501
Bi3 -0.00194 0.00878 0.00569
Bi4 0.00479 -0.00737 -0.00448
Bi5 -0.00058 -0.00282 0.00122
Bi6 -0.03371 -0.10253 -0.02013

O14 moved by -0.00293 -0.00099 0.01468
O1 0.00273 -0.00096 0.00345
O2 -0.00005 -0.00043 -0.00273
O3 -0.00124 -0.00918 -0.00975
O4 0.00039 -0.00350 0.00730
O5 0.00010 -0.00075 0.00268
O6 0.00283 -0.00101 0.01591
O7 0.00377 0.00182 0.00301
O8 0.00186 -0.00085 -0.00151
O9 -0.00153 -0.00062 0.00346
O10 0.00089 -0.00393 0.00126
O11 -0.01430 0.00582 -0.01604
O12 -0.00209 0.00033 0.00241
O13 0.00241 -0.00050 0.00004
O14 -0.00284 0.03138 -0.11798
O15 -0.00257 0.00316 -0.00171
O16 0.00022 0.00091 0.00324
O17 0.00735 -0.02392 0.00171
O18 0.00107 0.00386 -0.00007
F1 0.01009 -0.01398 0.00871
F2 -0.00401 -0.00182 -0.00146
F3 -0.00551 -0.00105 0.00330
F4 -0.00132 0.00441 0.00106
F5 0.00077 0.00156 -0.00342
F6 0.01041 0.00961 0.01753
Cd1 0.00047 -0.00438 -0.00341
Cd2 -0.00092 0.00008 -0.00479
Cd3 -0.00330 0.00123 -0.00517
Cd4 -0.00327 0.00318 0.01157
Cd5 -0.01601 -0.00449 0.03628
Pb1 0.01703 -0.00378 0.03693
Bi1 -0.00654 0.00674 0.00003
Bi2 0.00301 0.00206 -0.00127
Bi3 -0.00227 0.00656 0.00200
Bi4 0.00099 -0.00538 -0.01716
Bi5 -0.00477 -0.00151 -0.01092
Bi6 0.00612 -0.00069 0.03549

O14 moved by 0.00293 0.00099 -0.01468
O1 0.00211 -0.00012 -0.00135
O2 0.00125 0.00102 -0.00595
O3 0.00375 0.00697 0.00412
O4 -0.00061 0.00157 -0.00690
O5 0.00133 -0.00119 -0.00151
O6 -0.00589 0.00014 -0.01414
O7 0.00296 0.00039 -0.00126
O8 0.00078 -0.00110 -0.00085
O9 -0.00132 0.00052 -0.00637
O10 0.00093 -0.00430 0.00138
O11 0.01505 -0.00916 0.01457
O12 -0.00125 0.00108 0.00208
O13 0.00293 -0.00204 -0.00396
O14 0.00648 -0.03068 0.11173
O15 -0.00347 0.00346 0.00042
O16 0.00119 0.00041 -0.00452
O17 -0.00170 0.01496 -0.00234
O18 0.00120 0.00416 -0.00027
F1 -0.00826 0.01049 -0.00840
F2 0.00130 0.00447 0.00059
F3 -0.00410 -0.00196 -0.00173
F4 -0.00165 0.00570 -0.00425
F5 0.00463 0.00016 0.00383
F6 -0.01258 -0.01100 -0.01283
Cd1 -0.00210 -0.00019 0.00476
Cd2 -0.00123 -0.00125 0.00478
Cd3 0.00014 -0.00056 0.00660
Cd4 -0.00018 -0.00086 -0.01086
Cd5 0.01558 0.00547 -0.03331
Pb1 -0.01889 0.00436 -0.03810
Bi1 -0.00391 -0.00046 -0.00273
Bi2 -0.00152 -0.00184 0.00597
Bi3 -0.00180 0.00817 0.01322
Bi4 0.00612 -0.00570 0.00649
Bi5 0.00200 -0.00278 0.01395
Bi6 0.00071 0.00167 -0.03287

O15 moved by 0.01500 0.00002 0.00000
O1 0.00032 -0.00587 0.00488
O2 0.00104 0.00245 -0.00691
O3 -0.00074 -0.00423 -0.00459
O4 -0.00043 -0.00019 -0.00122
O5 0.00058 -0.00127 0.00082
O6 0.01421 0.00335 -0.01303
O7 0.01308 0.00626 0.00197
O8 0.00124 -0.00107 -0.00110
O9 -0.00169 -0.00044 -0.00081
O10 0.00092 -0.00421 0.00133
O11 -0.00666 -0.00671 0.00003
O12 -0.00159 0.00072 0.00220
O13 -0.00261 -0.00137 0.00008
O14 0.01207 -0.00107 0.00117
O15 -0.10532 -0.05993 -0.01288
O16 0.00074 -0.00075 -0.00172
O17 0.00741 -0.01642 0.00066
O18 0.00114 0.00406 -0.00023
F1 0.00123 -0.00212 0.00001
F2 -0.00350 0.00157 -0.00242
F3 -0.00475 -0.00163 0.00110
F4 -0.00155 0.00516 -0.00117
F5 0.01051 0.01226 -0.00028
F6 -0.00135 -0.00090 0.00285
Cd1 0.02042 -0.00039 0.01704
Cd2 -0.00174 -0.00046 -0.00046
Cd3 -0.00144 0.00052 0.00124
Cd4 0.01313 0.00502 -0.01571
Cd5 0.00096 0.00158 -0.00160
Pb1 0.04152 0.05960 0.00934
Bi1 -0.01298 0.00945 0.00309
Bi2 -0.00321 -0.00159 0.00351
Bi3 -0.00276 0.00671 0.00730
Bi4 0.00395 -0.00544 -0.00581
Bi5 0.00515 -0.00129 0.00843
Bi6 0.00272 -0.00139 0.00284

O15 moved by -0.01500 -0.00002 0.00000
O1 0.00460 0.00474 -0.00279
O2 0.00015 -0.00186 -0.00185
O3 0.00312 0.00191 -0.00106
O4 0.00020 -0.00175 0.00159
O5 0.00080 -0.00063 0.00045
O6 -0.01708 -0.00404 0.01484
O7 -0.00640 -0.00420 -0.00030
O8 0.00141 -0.00088 -0.00124
O9 -0.00117 0.00033 -0.00212
O10 0.00091 -0.00402 0.00131
O11 0.00766 0.00317 -0.00142
O12 -0.00175 0.00070 0.00229
O13 0.00794 -0.00114 -0.00397
O14 -0.01233 0.00125 -0.00448
O15 0.10056 0.06474 0.01208
O16 0.00068 0.00209 0.00046
O17 -0.00173 0.00727 -0.00129
O18 0.00114 0.00396 -0.00012
F1 0.00044 -0.00110 0.00016
F2 0.00083 0.00114 0.00154
F3 -0.00486 -0.00140 0.00045
F4 -0.00143 0.00495 -0.00203
F5 -0.00527 -0.01064 0.00068
F6 -0.00105 -0.00073 0.00147
Cd1 -0.02338 -0.00429 -0.01766
Cd2 -0.00040 -0.00071 0.00046
Cd3 -0.00171 0.00014 0.00019
Cd4 -0.01678 -0.00307 0.01760
Cd5 0.00077 0.00007 0.00131
Pb1 -0.04176 -0.05697 -0.00976
Bi1 0.00272 -0.00332 -0.00574
Bi2 0.00467 0.00187 0.00124
Bi3 -0.00128 0.00797 0.00801
Bi4 0.00320 -0.00564 -0.00480
Bi5 -0.00790 -0.00298 -0.00538
Bi6 0.00446 0.00306 -0.00012

O15 moved by -0.00073 0.01498 -0.00005
O1 0.00127 0.00246 -0.00397
O2 0.00523 0.00693 0.00266
O3 -0.00580 0.01444 -0.00449
O4 -0.00023 0.00024 -0.00084
O5 0.00038 -0.00170 0.00190
O6 0.00778 0.00127 -0.01001
O7 0.00415 0.00263 0.00907
O8 0.00133 -0.00107 -0.00110
O9 -0.00128 -0.00079 -0.00129
O10 0.00094 -0.00415 0.00127
O11 -0.00478 0.00694 0.01551
O12 -0.00174 0.00090 0.00210
O13 0.00081 -0.00519 0.00161
O14 0.00084 0.00139 -0.00159
O15 -0.06292 -0.15581 -0.02419
O16 0.00009 -0.00264 -0.00118
O17 -0.01071 0.01726 -0.00379
O18 0.00111 0.00400 -0.00017
F1 0.00113 -0.00280 -0.00030
F2 -0.00227 -0.00045 -0.00416
F3 -0.00447 -0.00020 0.00139
F4 -0.00146 0.00514 -0.00058
F5 0.00442 0.00694 -0.00395
F6 -0.00124 -0.00064 0.00339
Cd1 -0.00460 0.00741 -0.00403
Cd2 -0.00122 0.00001 0.00055
Cd3 -0.00162 0.00155 0.00144
Cd4 -0.00115 0.01292 0.00446
Cd5 -0.00105 0.00500 -0.00211
Pb1 0.04897 0.11352 0.01973
Bi1 0.00888 -0.01776 -0.01021
Bi2 0.00078 -0.01220 0.00526
Bi3 -0.00202 0.00859 -0.00006
Bi4 0.00417 -0.00665 -0.00679
Bi5 0.00138 0.00326 0.00948
Bi6 0.01488 -0.01079 0.00496

O15 moved by 0.00073 -0.01498 0.00005
O1 0.00359 -0.00366 0.00600
O2 -0.00401 -0.00639 -0.01144
O3 0.00792 -0.01644 -0.00117
O4 -0.00002 -0.00220 0.00123
O5 0.00100 -0.00021 -0.00062
O6 -0.01053 -0.00230 0.01186
O7 0.00266 -0.00029 -0.00742
O8 0.00130 -0.00089 -0.00123
O9 -0.00158 0.00068 -0.00163
O10 0.00089 -0.00408 0.00137
O11 0.00564 -0.01045 -0.01649
O12 -0.00157 0.00053 0.00236
O13 0.00447 0.00271 -0.00545
O14 -0.00104 -0.00151 -0.00182
O15 0.05124 0.15509 0.02086
O16 0.00130 0.00398 -0.00009
O17 0.01642 -0.02704 0.00320
O18 0.00117 0.00402 -0.00018
F1 0.00052 -0.00042 0.00048
F2 -0.00041 0.00318 0.00324
F3 -0.00513 -0.00282 0.00016
F4 -0.00151 0.00498 -0.00262
F5 0.00098 -0.00509 0.00445
F6 -0.00118 -0.00100 0.00095
Cd1 0.00321 -0.01204 0.00548
Cd2 -0.00092 -0.00116 -0.00056
Cd3 -0.00153 -0.00089 -0.00001
Cd4 -0.00189 -0.01086 -0.00393
Cd5 0.00273 -0.00331 0.00186
Pb1 -0.04435 -0.10499 -0.01885
Bi1 -0.01935 0.02370 0.00767
Bi2 0.00077 0.01251 -0.00037
Bi3 -0.00204 0.00605 0.01535
Bi4 0.00298 -0.00443 -0.00385
Bi5 -0.00414 -0.00750 -0.00651
Bi6 -0.00758 0.01254 -0.00229

O15 moved by -0.00293 -0.00099 0.01468
O1 0.00346 -0.01008 0.00831
O2 -0.00107 0.00117 -0.00993
O3 0.00089 -0.00065 -0.01212
O4 -0.00051 -0.00244 0.00386
O5 -0.00043 0.00048 0.00586
O6 -0.00936 -0.00963 0.00402
O7 0.00702 0.00663 -0.00328
O8 0.00115 -0.00120 -0.00086
O9 -0.00214 -0.00137 0.00358
O10 0.00098 -0.00403 0.00134
O11 0.00082 0.02152 0.00999
O12 -0.00153 0.00102 0.00205
O13 -0.00270 0.00257 0.01082
O14 -0.00426 0.00679 -0.00325
O15 0.01136 0.00331 -0.12417
O16 -0.00031 0.00083 0.00163
O17 0.00123 -0.00461 -0.00655
O18 0.00107 0.00392 -0.00015
F1 0.00087 -0.00179 0.00287
F2 0.00164 -0.00055 0.00916
F3 -0.00541 -0.00191 0.00280
F4 -0.00165 0.00446 0.00108
F5 -0.00676 -0.00987 -0.00512
F6 0.00042 -0.00010 0.00577
Cd1 0.02054 -0.00384 0.02496
Cd2 -0.00202 0.00018 -0.00487
Cd3 -0.00074 0.00014 -0.00658
Cd4 -0.02629 0.00074 0.04424
Cd5 -0.00159 -0.00034 -0.00712
Pb1 -0.00097 0.00236 0.02767
Bi1 -0.00067 -0.00263 0.01586
Bi2 0.00141 0.00548 0.00953
Bi3 -0.00007 0.00122 0.00493
Bi4 0.00412 -0.00524 -0.01356
Bi5 0.00316 0.00398 -0.01185
Bi6 0.00831 -0.00656 0.00907

O15 moved by 0.00293 0.00099 -0.01468
O1 0.00137 0.00908 -0.00631
O2 0.00226 -0.00060 0.00123
O3 0.00151 -0.00175 0.00644
O4 0.00028 0.00049 -0.00344
O5 0.00181 -0.00237 -0.00456
O6 0.00655 0.00887 -0.00188
O7 -0.00025 -0.00440 0.00498
O8 0.00149 -0.00076 -0.00148
O9 -0.00072 0.00127 -0.00651
O10 0.00084 -0.00420 0.00130
O11 0.00019 -0.02448 -0.01110
O12 -0.00179 0.00041 0.00242
O13 0.00807 -0.00517 -0.01499
O14 0.00383 -0.00671 -0.00025
O15 -0.01276 0.00426 0.12033
O16 0.00173 0.00053 -0.00286
O17 0.00445 -0.00443 0.00586
O18 0.00120 0.00410 -0.00019
F1 0.00081 -0.00141 -0.00277
F2 -0.00422 0.00322 -0.00986
F3 -0.00419 -0.00111 -0.00124
F4 -0.00133 0.00564 -0.00427
F5 0.01203 0.01148 0.00544
F6 -0.00282 -0.00153 -0.00147
Cd1 -0.02366 -0.00089 -0.02465
Cd2 -0.00012 -0.00134 0.00487
Cd3 -0.00239 0.00051 0.00798
Cd4 0.02047 0.00105 -0.03988
Cd5 0.00325 0.00197 0.00683
Pb1 -0.00018 -0.00300 -0.02855
Bi1 -0.00973 0.00890 -0.01852
Bi2 0.00009 -0.00521 -0.00484
Bi3 -0.00402 0.01352 0.01031
Bi4 0.00304 -0.00585 0.00293
Bi5 -0.00607 -0.00836 0.01489
Bi6 -0.00103 0.00825 -0.00623

O16 moved by 0.01500 0.00002 0.00000
O1 0.01518 0.00589 0.00548
O2 0.00229 0.00277 -0.00994
O3 0.00093 -0.00047 -0.00300
O4 -0.00614 0.00335 0.00268
O5 -0.00311 0.00190 -0.00381
O6 -0.00594 -0.00057 -0.00047
O7 -0.00182 -0.00263 0.00213
O8 0.00149 -0.00087 -0.00127
O9 0.00993 -0.00503 0.00197
O10 0.00204 -0.00755 -0.00021
O11 0.00030 -0.00153 -0.00128
O12 -0.00188 0.00059 0.00238
O13 0.04640 0.00709 -0.01297
O14 -0.00013 0.00002 -0.00222
O15 -0.00297 0.00272 -0.00173
O16 -0.17689 0.04857 0.05585
O17 0.00299 -0.00494 -0.00077
O18 0.00225 0.00429 -0.00272
F1 0.00115 -0.00148 -0.00001
F2 -0.00154 0.00126 -0.00079
F3 -0.00330 -0.00009 0.00171
F4 -0.00138 0.00644 -0.00037
F5 0.00228 0.00080 -0.00005
F6 -0.00073 -0.00089 0.00266
Cd1 -0.00303 0.00103 -0.00152
Cd2 0.00843 0.00541 -0.00652
Cd3 0.00061 0.00063 -0.00189
Cd4 -0.00147 0.00102 0.00061
Cd5 0.00019 0.00072 0.00099
Pb1 -0.00222 0.00037 0.00069
Bi1 -0.00370 0.00357 -0.00013
Bi2 0.00271 -0.00412 0.00067
Bi3 0.01337 0.00259 0.00991
Bi4 0.00654 -0.00545 -0.00809
Bi5 0.09321 -0.06630 -0.02985
Bi6 0.00394 0.00089 0.00187

O16 moved by -0.01500 -0.00002 0.00000
O1 -0.01009 -0.00685 -0.00335
O2 -0.00099 -0.00219 0.00112
O3 0.00143 -0.00183 -0.00266
O4 0.00601 -0.00531 -0.00229
O5 0.00449 -0.00382 0.00512
O6 0.00315 -0.00037 0.00248
O7 0.00853 0.00491 -0.00048
O8 0.00116 -0.00107 -0.00107
O9 -0.01279 0.00514 -0.00514
O10 -0.00021 -0.00067 0.00278
O11 0.00068 -0.00186 -0.00002
O12 -0.00146 0.00083 0.00210
O13 -0.04206 -0.01015 0.00951
O14 -0.00022 0.00000 -0.00126
O15 -0.00302 0.00395 0.00042
O16 0.18420 -0.05300 -0.05974
O17 0.00271 -0.00425 0.00009
O18 0.00004 0.00366 0.00235
F1 0.00050 -0.00174 0.00019
F2 -0.00112 0.00144 -0.00007
F3 -0.00626 -0.00289 -0.00014
F4 -0.00157 0.00367 -0.00282
F5 0.00306 0.00094 0.00040
F6 -0.00167 -0.00074 0.00165
Cd1 0.00178 -0.00567 0.00310
Cd2 -0.01009 -0.00563 0.00595
Cd3 -0.00383 0.00006 0.00327
Cd4 -0.00168 0.00107 0.00008
Cd5 0.00151 0.00094 -0.00127
Pb1 0.00154 0.00001 -0.00144
Bi1 -0.00675 0.00269 -0.00251
Bi2 -0.00117 0.00432 0.00406
Bi3 -0.01801 0.01167 0.00564
Bi4 0.00055 -0.00572 -0.00255
Bi5 -0.10170 0.06762 0.03557
Bi6 0.00335 0.00079 0.00091

O16 moved by -0.00073 0.01498 -0.00005
O1 0.00419 0.00232 0.00988
O2 0.01472 0.00701 -0.02444
O3 0.00217 0.00138 -0.00405
O4 -0.00870 0.02759 0.00020
O5 -0.00270 0.00147 -0.00841
O6 -0.00530 0.00191 0.01639
O7 0.00669 0.00825 -0.01191
O8 0.00126 -0.00096 -0.00122
O9 -0.00536 0.00287 -0.00553
O10 -0.00003 -0.00050 0.00095
O11 0.00014 -0.00116 -0.00242
O12 -0.00153 0.00076 0.00211
O13 0.00819 -0.01221 -0.00494
O14 0.00031 0.00051 -0.00134
O15 -0.00442 -0.00001 -0.00099
O16 0.06233 -0.15817 -0.02127
O17 0.00211 0.00085 -0.00102
O18 -0.00081 0.00279 0.00399
F1 0.00099 -0.00261 -0.00059
F2 -0.00144 0.00024 -0.00130
F3 -0.00059 0.00869 0.00622
F4 -0.00057 0.00701 0.00306
F5 0.00092 0.00090 -0.00181
F6 -0.00220 -0.00023 -0.00042
Cd1 0.00055 0.00799 0.00495
Cd2 0.01599 0.02253 -0.01274
Cd3 -0.00233 0.00803 0.00014
Cd4 -0.00149 0.00249 0.00146
Cd5 0.00039 0.00197 0.00280
Pb1 0.00381 -0.00134 -0.00506
Bi1 -0.00413 0.00202 0.00683
Bi2 -0.00589 -0.01393 -0.00256
Bi3 -0.02007 0.00159 0.02536
Bi4 0.01004 -0.01780 -0.00088
Bi5 -0.07062 0.08898 0.02473
Bi6 0.00335 -0.00126 0.00380

O16 moved by 0.00073 -0.01498 0.00005
O1 0.00085 -0.00357 -0.00782
O2 -0.01367 -0.00644 0.01603
O3 0.00019 -0.00373 -0.00160
O4 0.00828 -0.02885 0.00013
O5 0.00410 -0.00344 0.00968
O6 0.00239 -0.00292 -0.01422
O7 0.00004 -0.00606 0.01384
O8 0.00139 -0.00098 -0.00112
O9 0.00235 -0.00306 0.00254
O10 0.00188 -0.00775 0.00167
O11 0.00084 -0.00225 0.00111
O12 -0.00181 0.00066 0.00237
O13 -0.00272 0.00995 0.00093
O14 -0.00066 -0.00050 -0.00214
O15 -0.00159 0.00668 -0.00038
O16 -0.05658 0.15614 0.01891
O17 0.00359 -0.01007 0.00034
O18 0.00315 0.00521 -0.00444
F1 0.00067 -0.00061 0.00078
F2 -0.00122 0.00247 0.00045
F3 -0.00910 -0.01185 -0.00476
F4 -0.00242 0.00311 -0.00629
F5 0.00446 0.00085 0.00219
F6 -0.00024 -0.00141 0.00471
Cd1 -0.00216 -0.01268 -0.00351
Cd2 -0.01671 -0.02207 0.01166
Cd3 -0.00085 -0.00739 0.00119
Cd4 -0.00167 -0.00042 -0.00078
Cd5 0.00130 -0.00030 -0.00309
Pb1 -0.00447 0.00176 0.00435
Bi1 -0.00632 0.00422 -0.00948
Bi2 0.00736 0.01431 0.00729
Bi3 0.01554 0.01146 -0.01016
Bi4 -0.00289 0.00685 -0.00960
Bi5 0.06273 -0.09024 -0.01977
Bi6 0.00394 0.00295 -0.00104

O16 moved by -0.00293 -0.00099 0.01468
O1 0.00227 0.00127 -0.00712
O2 -0.00003 -0.00056 -0.00478
O3 -0.00003 -0.00082 -0.00155
O4 0.00331 -0.00892 -0.00951
O5 0.00425 -0.00911 0.01147
O6 -0.01225 0.01478 0.01675
O7 -0.00262 -0.01363 0.00957
O8 0.00078 -0.00144 -0.00074
O9 0.00206 -0.00751 -0.00360
O10 -0.00174 0.00059 0.00373
O11 0.00121 -0.00249 0.00316
O12 -0.00113 0.00108 0.00190
O13 -0.01128 -0.00530 -0.00832
O14 0.00065 -0.00037 0.00236
O15 -0.00400 0.00308 0.00153
O16 0.08925 -0.01731 -0.09871
O17 0.00396 -0.00351 0.00288
O18 0.00022 0.00314 0.00224
F1 0.00134 -0.00212 0.00366
F2 -0.00125 0.00161 0.00359
F3 -0.00549 -0.00495 -0.00410
F4 0.00045 0.01050 -0.00293
F5 0.00363 0.00131 0.00242
F6 -0.00171 -0.00178 0.00520
Cd1 -0.00106 -0.00367 0.00984
Cd2 -0.01269 -0.00888 0.01634
Cd3 -0.00639 -0.00075 -0.01029
Cd4 -0.00178 0.00123 -0.00504
Cd5 0.00220 0.00151 -0.00732
Pb1 0.00504 -0.00086 -0.01007
Bi1 -0.00228 0.00428 -0.00627
Bi2 -0.00205 0.00180 0.00746
Bi3 -0.00442 0.01361 0.02950
Bi4 0.00048 0.00099 -0.00236
Bi5 -0.05133 0.03127 0.05390
Bi6 0.00244 0.00191 -0.00482

O16 moved by 0.00293 0.00099 -0.01468
O1 0.00266 -0.00242 0.00914
O2 0.00130 0.00119 -0.00408
O3 0.00238 -0.00147 -0.00416
O4 -0.00351 0.00696 0.00997
O5 -0.00290 0.00738 -0.01031
O6 0.00912 -0.01523 -0.01426
O7 0.00935 0.01554 -0.00762
O8 0.00187 -0.00051 -0.00160
O9 -0.00496 0.00748 0.00071
O10 0.00367 -0.00888 -0.00122
O11 -0.00023 -0.00090 -0.00449
O12 -0.00221 0.00034 0.00258
O13 0.01641 0.00275 0.00421
O14 -0.00100 0.00038 -0.00583
O15 -0.00204 0.00355 -0.00292
O16 -0.08778 0.01671 0.09711
O17 0.00174 -0.00563 -0.00355
O18 0.00210 0.00479 -0.00261
F1 0.00031 -0.00110 -0.00349
F2 -0.00140 0.00110 -0.00447
F3 -0.00410 0.00194 0.00569
F4 -0.00346 -0.00051 -0.00025
F5 0.00172 0.00044 -0.00205
F6 -0.00067 0.00016 -0.00086
Cd1 -0.00003 -0.00095 -0.00769
Cd2 0.01132 0.00875 -0.01666
Cd3 0.00332 0.00140 0.01177
Cd4 -0.00137 0.00085 0.00574
Cd5 -0.00053 0.00014 0.00706
Pb1 -0.00564 0.00127 0.00929
Bi1 -0.00808 0.00197 0.00367
Bi2 0.00350 -0.00156 -0.00264
Bi3 0.00022 0.00088 -0.01410
Bi4 0.00670 -0.01209 -0.00840
Bi5 0.04738 -0.03451 -0.05130
Bi6 0.00484 -0.00024 0.00760

O17 moved by 0.01500 0.00002 0.00000
O1 0.00571 -0.00533 0.00104
O2 0.00979 0.00190 0.00433
O3 0.05538 -0.00872 -0.00510
O4 -0.00116 -0.00213 0.00070
O5 0.00047 -0.00124 0.00121
O6 -0.00646 -0.00059 0.00293
O7 -0.00258 0.00525 0.00668
O8 0.00141 -0.00105 -0.00028
O9 -0.00154 -0.00064 -0.00065
O10 0.00092 -0.00410 0.00128
O11 0.01634 -0.01095 -0.00849
O12 -0.00125 0.00039 0.00100
O13 0.00256 -0.00333 -0.00146
O14 -0.00199 -0.00921 0.00188
O15 0.00162 -0.01015 -0.00229
O16 0.00084 -0.00005 0.00050
O17 -0.11770 -0.00913 -0.02751
O18 0.00112 0.00398 -0.00015
F1 0.00116 -0.00199 0.00077
F2 -0.00109 0.00095 -0.00097
F3 -0.00428 -0.00113 0.00094
F4 -0.00140 0.00512 -0.00048
F5 0.00500 0.01648 0.00408
F6 -0.00221 -0.00287 0.00670
Cd1 0.00009 -0.00167 -0.00042
Cd2 -0.00090 0.00008 -0.00065
Cd3 -0.00183 0.00044 -0.00001
Cd4 -0.00371 0.00086 0.00195
Cd5 0.00206 0.00140 -0.00082
Pb1 0.03461 0.04661 0.00587
Bi1 0.02636 -0.03150 -0.00428
Bi2 -0.01301 0.00143 0.00667
Bi3 -0.00180 0.00832 0.00340
Bi4 0.00261 -0.00523 -0.00796
Bi5 -0.00355 -0.00097 -0.00195
Bi6 -0.00162 0.01875 0.01153

O17 moved by -0.01500 -0.00002 0.00000
O1 -0.00080 0.00414 0.00102
O2 -0.00856 -0.00114 -0.01301
O3 -0.05282 0.00600 -0.00068
O4 0.00090 0.00015 -0.00029
O5 0.00091 -0.00067 0.00008
O6 0.00346 -0.00019 -0.00075
O7 0.00932 -0.00307 -0.00497
O8 0.00124 -0.00090 -0.00206
O9 -0.00132 0.00052 -0.00227
O10 0.00090 -0.00413 0.00135
O11 -0.01532 0.00743 0.00719
O12 -0.00208 0.00103 0.00347
O13 0.00279 0.00081 -0.00247
O14 0.00147 0.00920 -0.00538
O15 -0.00751 0.01651 0.00097
O16 0.00056 0.00140 -0.00174
O17 0.12306 0.00103 0.02602
O18 0.00116 0.00404 -0.00019
F1 0.00049 -0.00123 -0.00059
F2 -0.00156 0.00175 0.00009
F3 -0.00530 -0.00190 0.00060
F4 -0.00158 0.00499 -0.00271
F5 0.00043 -0.01447 -0.00358
F6 -0.00023 0.00119 -0.00231
Cd1 -0.00168 -0.00293 0.00174
Cd2 -0.00124 -0.00123 0.00064
Cd3 -0.00132 0.00022 0.00144
Cd4 0.00055 0.00120 -0.00124
Cd5 -0.00037 0.00027 0.00057
Pb1 -0.03587 -0.04831 -0.00668
Bi1 -0.03706 0.03929 0.00132
Bi2 0.01455 -0.00111 -0.00186
Bi3 -0.00229 0.00637 0.01182
Bi4 0.00452 -0.00585 -0.00270
Bi5 0.00067 -0.00332 0.00488
Bi6 0.00994 -0.01713 -0.00775

O17 moved by -0.00073 0.01498 -0.00005
O1 0.00602 -0.00342 -0.00019
O2 -0.00685 -0.00733 -0.01613
O3 0.00072 -0.00944 0.00450
O4 -0.00050 -0.00257 0.00061
O5 0.00139 -0.00082 -0.00108
O6 -0.00450 0.01655 0.02725
O7 0.01009 0.00716 -0.01683
O8 0.00072 -0.00100 -0.00109
O9 -0.00127 0.00044 -0.00315
O10 0.00088 -0.00401 0.00132
O11 0.00463 0.00248 -0.00212
O12 -0.00117 0.00084 0.00240
O13 0.00385 0.00242 -0.00299
O14 -0.01328 0.02701 -0.02229
O15 -0.01505 0.02579 -0.00154
O16 0.00035 0.00616 0.00065
O17 0.00760 -0.25099 0.00749
O18 0.00117 0.00399 -0.00010
F1 -0.00023 0.00113 -0.00157
F2 -0.00123 0.00386 0.00153
F3 -0.00487 -0.00285 -0.00098
F4 -0.00155 0.00538 -0.00359
F5 0.01493 0.02260 0.01120
F6 -0.00196 -0.00152 -0.00124
Cd1 0.00171 -0.01012 0.00409
Cd2 -0.00035 -0.00061 0.00080
Cd3 -0.00129 -0.00076 0.00167
Cd4 0.00283 -0.01252 -0.00643
Cd5 -0.00135 -0.00239 0.00514
Pb1 0.03037 0.06898 -0.00953
Bi1 -0.03601 0.08021 0.00993
Bi2 0.00296 0.01954 -0.00284
Bi3 -0.00070 0.00405 0.01970
Bi4 0.00312 -0.00446 -0.00175
Bi5 -0.01037 -0.00503 -0.00674
Bi6 0.00916 0.02123 0.00387

O17 moved by 0.00073 -0.01498 0.00005
O1 -0.00120 0.00242 0.00228
O2 0.00787 0.00771 0.00721
O3 0.00143 0.00742 -0.01008
O4 0.00030 0.00067 -0.00022
O5 -0.00001 -0.00106 0.00234
O6 0.00165 -0.01768 -0.02576
O7 -0.00329 -0.00480 0.01831
O8 0.00191 -0.00095 -0.00125
O9 -0.00158 -0.00052 0.00022
O10 0.00094 -0.00422 0.00131
O11 -0.00400 -0.00552 0.00100
O12 -0.00217 0.00059 0.00207
O13 0.00148 -0.00493 -0.00095
O14 0.01330 -0.02767 0.01952
O15 0.00913 -0.01866 0.00029
O16 0.00107 -0.00481 -0.00198
O17 0.00524 0.24141 -0.00762
O18 0.00111 0.00403 -0.00024
F1 0.00188 -0.00436 0.00181
F2 -0.00142 -0.00114 -0.00237
F3 -0.00476 -0.00018 0.00253
F4 -0.00143 0.00472 0.00037
F5 -0.00911 -0.02016 -0.01050
F6 -0.00041 -0.00004 0.00547
Cd1 -0.00337 0.00547 -0.00274
Cd2 -0.00180 -0.00058 -0.00079
Cd3 -0.00186 0.00143 -0.00025
Cd4 -0.00608 0.01451 0.00708
Cd5 0.00309 0.00399 -0.00544
Pb1 -0.03531 -0.07530 0.00869
Bi1 0.02184 -0.06707 -0.01343
Bi2 -0.00123 -0.01923 0.00741
Bi3 -0.00333 0.01070 -0.00436
Bi4 0.00405 -0.00664 -0.00882
Bi5 0.00764 0.00065 0.00980
Bi6 -0.00158 -0.02020 -0.00094

O17 moved by -0.00293 -0.00099 0.01468
O1 -0.00365 0.00714 0.00306
O2 -0.00202 -0.01084 -0.00709
O3 -0.00825 0.00396 -0.01987
O4 0.00149 -0.00100 0.00551
O5 -0.00058 -0.00028 0.00535
O6 -0.00161 0.01226 0.00389
O7 0.00585 -0.00642 -0.00029
O8 0.00162 -0.00131 -0.00097
O9 -0.00150 -0.00063 0.00306
O10 0.00091 -0.00437 0.00154
O11 0.00674 -0.01624 -0.00302
O12 -0.00146 0.00134 0.00377
O13 0.00253 -0.00022 -0.00095
O14 0.00647 -0.01445 0.00103
O15 -0.00212 0.00102 -0.00653
O16 0.00028 -0.00021 0.00216
O17 -0.00030 0.01885 -0.05436
O18 0.00109 0.00431 -0.00039
F1 0.00129 -0.00257 0.00289
F2 -0.00144 0.00046 0.00070
F3 -0.00630 -0.00099 0.00415
F4 -0.00145 0.00474 0.00117
F5 0.00159 0.00200 -0.00492
F6 -0.00028 -0.00164 0.00860
Cd1 0.00103 -0.00228 0.00359
Cd2 -0.00143 -0.00066 -0.00412
Cd3 -0.00156 0.00011 -0.00394
Cd4 -0.00301 0.00717 0.00335
Cd5 0.00052 0.00334 -0.00656
Pb1 -0.00908 -0.01716 0.02692
Bi1 -0.00827 0.01177 0.01995
Bi2 0.01892 -0.00593 0.00555
Bi3 -0.00082 0.00932 0.00017
Bi4 0.00339 -0.00499 -0.01557
Bi5 -0.00019 -0.00253 -0.00510
Bi6 0.00157 0.00691 0.02727

O17 moved by 0.00293 0.00099 -0.01468
O1 0.00862 -0.00841 -0.00098
O2 0.00324 0.01166 -0.00153
O3 0.01076 -0.00629 0.01422
O4 -0.00173 -0.00096 -0.00509
O5 0.00197 -0.00162 -0.00407
O6 -0.00133 -0.01332 -0.00172
O7 0.00088 0.00881 0.00205
O8 0.00102 -0.00064 -0.00136
O9 -0.00136 0.00052 -0.00601
O10 0.00091 -0.00387 0.00110
O11 -0.00577 0.01268 0.00171
O12 -0.00188 0.00012 0.00080
O13 0.00282 -0.00233 -0.00298
O14 -0.00671 0.01421 -0.00453
O15 -0.00380 0.00543 0.00519
O16 0.00112 0.00157 -0.00340
O17 0.00436 -0.02727 0.05364
O18 0.00118 0.00371 0.00004
F1 0.00035 -0.00065 -0.00271
F2 -0.00122 0.00225 -0.00157
F3 -0.00327 -0.00204 -0.00262
F4 -0.00153 0.00537 -0.00436
F5 0.00376 -0.00029 0.00527
F6 -0.00213 0.00001 -0.00434
Cd1 -0.00262 -0.00233 -0.00229
Cd2 -0.00071 -0.00049 0.00412
Cd3 -0.00159 0.00055 0.00537
Cd4 -0.00015 -0.00509 -0.00262
Cd5 0.00116 -0.00167 0.00629
Pb1 0.00876 0.01786 -0.02785
Bi1 -0.00187 -0.00603 -0.02275
Bi2 -0.01748 0.00631 -0.00128
Bi3 -0.00328 0.00536 0.01507
Bi4 0.00376 -0.00608 0.00495
Bi5 -0.00270 -0.00177 0.00802
Bi6 0.00643 -0.00532 -0.02380

O18 moved by 0.01500 0.00002 0.00000
O1 0.00241 -0.00068 0.00119
O2 0.00092 0.00051 -0.00489
O3 0.00121 -0.00110 -0.00290
O4 -0.00026 -0.00140 0.00049
O5 0.00062 -0.00079 0.00068
O6 -0.00142 -0.00049 0.00095
O7 0.00315 0.00104 0.00071
O8 0.00150 -0.00088 -0.00025
O9 -0.00127 -0.00025 -0.00126
O10 0.00536 0.02718 -0.01902
O11 0.00046 -0.00163 -0.00075
O12 -0.00184 0.00087 0.00271
O13 0.00351 -0.00103 -0.00155
O14 -0.00018 0.00006 -0.00180
O15 -0.00300 0.00330 -0.00074
O16 0.00178 -0.00122 -0.00147
O17 0.00283 -0.00456 -0.00039
O18 -0.02181 -0.01985 0.01717
F1 0.00104 -0.00152 -0.00047
F2 -0.00133 0.00143 -0.00047
F3 -0.00192 -0.00703 0.00343
F4 0.00765 0.00454 -0.00140
F5 0.00263 0.00085 0.00013
F6 -0.00118 -0.00069 0.00221
Cd1 -0.00084 -0.00224 0.00073
Cd2 -0.00118 -0.00055 -0.00027
Cd3 0.00008 0.00007 0.00090
Cd4 -0.00156 0.00103 0.00051
Cd5 0.00084 0.00072 0.00005
Pb1 -0.00036 0.00018 -0.00027
Bi1 -0.00508 0.00318 -0.00113
Bi2 0.00062 -0.00010 0.00220
Bi3 0.00013 0.00744 0.00711
Bi4 0.00428 -0.00573 -0.00503
Bi5 -0.00148 -0.00141 0.00142
Bi6 0.00368 0.00075 0.00143

O18 moved by -0.01500 -0.00002 0.00000
O1 0.00248 -0.00042 0.00087
O2 0.00027 0.00008 -0.00382
O3 0.00115 -0.00121 -0.00278
O4 0.00003 -0.00053 -0.00010
O5 0.00075 -0.00113 0.00061
O6 -0.00154 -0.00038 0.00111
O7 0.00359 0.00118 0.00101
O8 0.00118 -0.00107 -0.00212
O9 -0.00159 0.00015 -0.00169
O10 -0.00500 -0.04630 0.02895
O11 0.00052 -0.00177 -0.00056
O12 -0.00152 0.00054 0.00178
O13 0.00186 -0.00149 -0.00233
O14 -0.00017 -0.00005 -0.00167
O15 -0.00300 0.00336 -0.00060
O16 -0.00043 0.00265 0.00026
O17 0.00287 -0.00462 -0.00029
O18 0.02560 0.03891 -0.02492
F1 0.00061 -0.00171 0.00068
F2 -0.00133 0.00128 -0.00038
F3 -0.00768 0.00390 -0.00183
F4 -0.01061 0.00558 -0.00194
F5 0.00273 0.00090 0.00023
F6 -0.00122 -0.00094 0.00212
Cd1 -0.00076 -0.00236 0.00061
Cd2 -0.00096 -0.00067 0.00027
Cd3 -0.00323 0.00057 0.00053
Cd4 -0.00159 0.00105 0.00017
Cd5 0.00085 0.00095 -0.00035
Pb1 -0.00029 0.00022 -0.00049
Bi1 -0.00535 0.00306 -0.00151
Bi2 0.00089 0.00036 0.00257
Bi3 -0.00428 0.00733 0.00826
Bi4 0.00285 -0.00542 -0.00563
Bi5 -0.00133 -0.00294 0.00161
Bi6 0.00360 0.00094 0.00135

O18 moved by -0.00073 0.01498 -0.00005
O1 0.00227 -0.00099 0.00149
O2 0.00094 0.00066 -0.00416
O3 0.00126 -0.00121 -0.00233
O4 -0.00033 -0.00176 0.00082
O5 -0.00049 0.00029 0.00066
O6 -0.00150 -0.00075 0.00075
O7 0.00325 0.00119 0.00079
O8 0.00133 -0.00084 0.00134
O9 -0.00070 -0.00068 -0.00109
O10 0.03481 0.78979 -0.53539
O11 0.00037 -0.00126 -0.00070
O12 -0.00088 0.00138 0.00182
O13 0.00225 -0.00029 -0.00311
O14 -0.00015 0.00035 -0.00187
O15 -0.00295 0.00332 -0.00075
O16 0.00097 -0.00041 -0.00146
O17 0.00282 -0.00461 -0.00004
O18 -0.02847 -0.80320 0.54101
F1 0.00198 -0.00132 -0.00110
F2 -0.00158 0.00087 -0.00064
F3 -0.00735 0.00273 -0.00223
F4 -0.00227 0.00661 -0.00253
F5 0.00267 0.00072 0.00023
F6 -0.00122 -0.00043 0.00187
Cd1 -0.00082 -0.00216 0.00119
Cd2 -0.00102 0.00342 -0.00094
Cd3 -0.00256 0.00664 -0.00281
Cd4 -0.00172 0.00105 0.00067
Cd5 0.00093 0.00006 0.00094
Pb1 -0.00043 0.00015 -0.00041
Bi1 -0.00538 0.00316 -0.00173
Bi2 0.00096 0.00030 0.00112
Bi3 -0.00285 0.00407 0.01003
Bi4 0.00368 -0.00723 -0.00334
Bi5 -0.00168 0.00026 0.00121
Bi6 0.00382 0.00012 0.00070

O18 moved by 0.00073 -0.01498 0.00005
O1 0.00260 -0.00009 0.00055
O2 0.00024 -0.00010 -0.00455
O3 0.00109 -0.00110 -0.00337
O4 0.00009 -0.00018 -0.00043
O5 0.00183 -0.00207 0.00065
O6 -0.00145 -0.00014 0.00128
O7 0.00349 0.00104 0.00093
O8 0.00134 -0.00108 -0.00368
O9 -0.00216 0.00062 -0.00178
O10 -0.02878 -0.74167 0.48552
O11 0.00061 -0.00214 -0.00062
O12 -0.00247 0.00003 0.00265
O13 0.00314 -0.00212 -0.00077
O14 -0.00020 -0.00033 -0.00163
O15 -0.00305 0.00334 -0.00060
O16 0.00043 0.00181 0.00019
O17 0.00288 -0.00457 -0.00065
O18 0.02629 0.75474 -0.48861
F1 -0.00033 -0.00186 0.00124
F2 -0.00109 0.00187 -0.00029
F3 -0.00225 -0.00581 0.00390
F4 -0.00075 0.00344 -0.00062
F5 0.00268 0.00102 0.00012
F6 -0.00117 -0.00120 0.00247
Cd1 -0.00077 -0.00246 0.00015
Cd2 -0.00114 -0.00465 0.00087
Cd3 -0.00055 -0.00610 0.00420
Cd4 -0.00143 0.00102 0.00005
Cd5 0.00077 0.00154 -0.00121
Pb1 -0.00023 0.00025 -0.00031
Bi1 -0.00504 0.00309 -0.00089
Bi2 0.00053 -0.00002 0.00369
Bi3 -0.00106 0.01071 0.00502
Bi4 0.00361 -0.00380 -0.00743
Bi5 -0.00114 -0.00462 0.00182
Bi6 0.00346 0.00157 0.00210

O18 moved by -0.00293 -0.00099 0.01468
O1 0.00254 -0.00014 0.00048
O2 -0.00001 -0.00014 -0.00419
O3 0.00105 -0.00112 -0.00330
O4 0.00001 -0.00015 -0.00048
O5 0.00123 -0.00155 0.00073
O6 -0.00149 -0.00008 0.00145
O7 0.00370 0.00110 0.00078
O8 0.00306 -0.00037 0.00095
O9 -0.00211 0.00032 -0.00177
O10 -0.02329 -0.54559 0.37164
O11 0.00060 -0.00202 -0.00061
O12 -0.00258 0.00068 0.00290
O13 0.00318 -0.00022 -0.00013
O14 -0.00021 -0.00021 -0.00164
O15 -0.00305 0.00333 -0.00065
O16 -0.00208 0.00520 0.00186
O17 0.00287 -0.00452 -0.00056
O18 0.02842 0.54653 -0.37963
F1 -0.00011 -0.00164 0.00116
F2 -0.00112 0.00186 -0.00024
F3 -0.00471 -0.00261 0.00041
F4 -0.00267 0.00336 -0.00094
F5 0.00267 0.00097 0.00009
F6 -0.00101 -0.00117 0.00261
Cd1 -0.00077 -0.00245 0.00041
Cd2 -0.00138 -0.00267 0.00042
Cd3 -0.00122 -0.00456 0.00238
Cd4 -0.00150 0.00098 0.00018
Cd5 0.00085 0.00124 -0.00110
Pb1 -0.00016 0.00019 -0.00037
Bi1 -0.00516 0.00306 -0.00104
Bi2 0.00068 0.00010 0.00370
Bi3 -0.00296 0.00939 0.00680
Bi4 0.00364 -0.00402 -0.00674
Bi5 -0.00043 -0.00446 0.00263
Bi6 0.00350 0.00139 0.00185

O18 moved by 0.00293 0.00099 -0.01468
O1 0.00235 -0.00096 0.00159
O2 0.00120 0.00073 -0.00452
O3 0.00130 -0.00119 -0.00239
O4 -0.00025 -0.00178 0.00090
O5 0.00014 -0.00031 0.00054
O6 -0.00148 -0.00079 0.00062
O7 0.00304 0.00112 0.00094
O8 -0.00049 -0.00162 -0.00345
O9 -0.00073 -0.00039 -0.00112
O10 0.02339 0.57302 -0.37737
O11 0.00038 -0.00138 -0.00071
O12 -0.00075 0.00074 0.00162
O13 0.00214 -0.00233 -0.00376
O14 -0.00014 0.00022 -0.00184
O15 -0.00295 0.00332 -0.00070
O16 0.00337 -0.00375 -0.00299
O17 0.00282 -0.00465 -0.00012
O18 -0.02431 -0.57419 0.38775
F1 0.00174 -0.00160 -0.00099
F2 -0.00153 0.00085 -0.00065
F3 -0.00497 -0.00031 0.00115
F4 -0.00027 0.00673 -0.00224
F5 0.00269 0.00078 0.00027
F6 -0.00138 -0.00047 0.00170
Cd1 -0.00084 -0.00214 0.00093
Cd2 -0.00077 0.00134 -0.00049
Cd3 -0.00184 0.00516 -0.00087
Cd4 -0.00165 0.00110 0.00051
Cd5 0.00083 0.00042 0.00084
Pb1 -0.00048 0.00020 -0.00038
Bi1 -0.00526 0.00319 -0.00159
Bi2 0.00082 0.00014 0.00109
Bi3 -0.00112 0.00537 0.00838
Bi4 0.00357 -0.00698 -0.00397
Bi5 -0.00234 0.00013 0.00036
Bi6 0.00378 0.00029 0.00095

F1 moved by 0.01500 0.00002 0.00000
O1 0.00228 -0.00035 0.00146
O2 0.00035 0.00003 -0.00403
O3 0.00060 -0.00135 -0.00199
O4 0.00006 -0.00062 -0.00034
O5 0.01117 0.00034 -0.00315
O6 -0.00136 -0.00029 0.00164
O7 0.00336 0.00113 0.00120
O8 0.00147 -0.00108 -0.00137
O9 -0.00223 0.00273 0.00154
O10 0.00193 -0.00379 -0.00005
O11 0.00326 0.00132 -0.00114
O12 -0.00155 0.00134 0.00253
O13 0.00257 -0.00134 -0.00179
O14 -0.00638 -0.00415 0.00609
O15 -0.00261 0.00365 -0.00054
O16 0.00102 0.00085 -0.00003
O17 0.00319 -0.00563 0.00014
O18 0.00135 0.00516 -0.00099
F1 -0.10935 0.02611 -0.02019
F2 0.03288 0.00388 -0.00399
F3 -0.00466 -0.00118 0.00049
F4 -0.00060 -0.00054 0.00243
F5 0.00058 -0.00180 -0.00152
F6 -0.00567 -0.00387 0.00017
Cd1 -0.00076 -0.00247 0.00054
Cd2 -0.00093 -0.00044 0.00091
Cd3 0.03427 -0.00710 0.03587
Cd4 0.01399 0.00284 -0.01888
Cd5 0.02366 -0.02065 0.00268
Pb1 -0.00243 0.00040 -0.00166
Bi1 -0.00496 0.00362 -0.00173
Bi2 0.00081 0.00032 0.00192
Bi3 -0.00199 0.00780 0.00621
Bi4 0.00305 -0.00549 -0.00319
Bi5 -0.00202 -0.00255 -0.00011
Bi6 0.00565 0.00314 0.00086

F1 moved by -0.01500 -0.00002 0.00000
O1 0.00260 -0.00076 0.00061
O2 0.00085 0.00057 -0.00467
O3 0.00175 -0.00096 -0.00368
O4 -0.00030 -0.00133 0.00076
O5 -0.00984 -0.00210 0.00460
O6 -0.00160 -0.00059 0.00042
O7 0.00338 0.00109 0.00053
O8 0.00119 -0.00086 -0.00097
O9 -0.00066 -0.00284 -0.00449
O10 -0.00012 -0.00445 0.00273
O11 -0.00229 -0.00467 -0.00018
O12 -0.00180 0.00006 0.00195
O13 0.00278 -0.00118 -0.00214
O14 0.00616 0.00411 -0.00957
O15 -0.00340 0.00301 -0.00080
O16 0.00037 0.00050 -0.00123
O17 0.00252 -0.00356 -0.00081
O18 0.00092 0.00283 0.00065
F1 0.11008 -0.03100 0.01910
F2 -0.03522 -0.00140 0.00287
F3 -0.00495 -0.00185 0.00108
F4 -0.00239 0.01062 -0.00559
F5 0.00478 0.00358 0.00193
F6 0.00331 0.00219 0.00414
Cd1 -0.00084 -0.00213 0.00080
Cd2 -0.00123 -0.00072 -0.00094
Cd3 -0.03522 0.00734 -0.03176
Cd4 -0.01673 -0.00058 0.01852
Cd5 -0.02405 0.02441 -0.00334
Pb1 0.00175 0.00000 0.00090
Bi1 -0.00550 0.00263 -0.00092
Bi2 0.00070 -0.00006 0.00284
Bi3 -0.00208 0.00691 0.00904
Bi4 0.00417 -0.00561 -0.00744
Bi5 -0.00078 -0.00176 0.00312
Bi6 0.00167 -0.00147 0.00191

F1 moved by -0.00073 0.01498 -0.00005
O1 0.00234 -0.00065 0.00084
O2 0.00135 0.00100 -0.00441
O3 0.00141 -0.00037 -0.00406
O4 -0.00008 -0.00115 0.00114
O5 -0.00385 -0.00041 0.00497
O6 -0.00162 -0.00061 -0.00013
O7 0.00313 0.00097 0.00063
O8 0.00189 -0.00088 -0.00168
O9 -0.00111 -0.00158 -0.00024
O10 0.00248 -0.00362 -0.00062
O11 0.00077 0.00022 -0.00163
O12 -0.00135 0.00175 0.00288
O13 0.00268 -0.00194 -0.00246
O14 -0.00023 0.00809 -0.01429
O15 -0.00353 0.00210 -0.00106
O16 0.00081 -0.00032 -0.00124
O17 0.00245 -0.00181 -0.00125
O18 0.00123 0.00423 -0.00012
F1 0.03608 -0.05480 0.01975
F2 -0.00897 -0.00575 0.00268
F3 -0.00521 -0.00084 0.00098
F4 -0.00278 0.00988 -0.00614
F5 0.00286 0.00228 0.00395
F6 0.00189 0.01084 0.00598
Cd1 -0.00075 -0.00170 0.00122
Cd2 -0.00133 0.00029 -0.00093
Cd3 -0.00354 0.00471 0.00026
Cd4 0.00250 0.00866 -0.01001
Cd5 -0.02817 0.03098 -0.00303
Pb1 0.00233 -0.00027 0.00351
Bi1 -0.00628 0.00187 -0.00317
Bi2 0.00039 -0.00088 0.00307
Bi3 -0.00205 0.00709 0.01024
Bi4 0.00292 -0.00971 -0.01013
Bi5 -0.00113 -0.00075 0.00202
Bi6 0.00248 -0.00695 0.00246

F1 moved by 0.00073 -0.01498 0.00005
O1 0.00255 -0.00046 0.00123
O2 -0.00015 -0.00041 -0.00430
O3 0.00096 -0.00195 -0.00162
O4 -0.00015 -0.00081 -0.00072
O5 0.00517 -0.00155 -0.00366
O6 -0.00135 -0.00027 0.00218
O7 0.00361 0.00125 0.00110
O8 0.00072 -0.00108 -0.00063
O9 -0.00175 0.00143 -0.00272
O10 -0.00068 -0.00460 0.00328
O11 0.00022 -0.00367 0.00033
O12 -0.00200 -0.00039 0.00155
O13 0.00267 -0.00058 -0.00147
O14 -0.00011 -0.00805 0.01059
O15 -0.00247 0.00456 -0.00027
O16 0.00058 0.00167 -0.00004
O17 0.00325 -0.00737 0.00056
O18 0.00106 0.00378 -0.00023
F1 -0.03183 0.04999 -0.01906
F2 0.00626 0.00852 -0.00355
F3 -0.00439 -0.00220 0.00058
F4 -0.00018 0.00024 0.00298
F5 0.00253 -0.00047 -0.00360
F6 -0.00425 -0.01213 -0.00156
Cd1 -0.00085 -0.00290 0.00013
Cd2 -0.00081 -0.00145 0.00094
Cd3 0.00013 -0.00394 0.00093
Cd4 -0.00575 -0.00675 0.01082
Cd5 0.02774 -0.02800 0.00247
Pb1 -0.00296 0.00068 -0.00427
Bi1 -0.00415 0.00436 0.00051
Bi2 0.00112 0.00113 0.00169
Bi3 -0.00202 0.00763 0.00500
Bi4 0.00419 -0.00133 -0.00058
Bi5 -0.00167 -0.00356 0.00101
Bi6 0.00478 0.00866 0.00037

F1 moved by -0.00293 -0.00099 0.01468
O1 0.00106 0.00045 0.00484
O2 0.00049 0.00033 0.00017
O3 0.00206 -0.00215 0.00055
O4 0.00125 -0.00012 0.00343
O5 0.00104 0.00318 0.00146
O6 -0.00186 -0.00010 0.00610
O7 0.00352 0.00114 0.00611
O8 0.00196 -0.00028 -0.00158
O9 -0.00078 0.00471 0.00978
O10 -0.00182 -0.00535 0.00443
O11 -0.00214 -0.00661 -0.00106
O12 -0.00217 0.00027 0.00258
O13 0.00219 -0.00151 0.00051
O14 0.00733 -0.01426 0.00632
O15 -0.00313 0.00297 0.00214
O16 0.00053 0.00004 0.00278
O17 0.00347 -0.00618 0.00245
O18 0.00053 0.00256 0.00090
F1 -0.00074 0.01377 -0.08389
F2 -0.01046 0.00359 -0.01340
F3 -0.00505 -0.00078 0.00289
F4 0.00024 -0.00067 0.00296
F5 0.00616 0.00904 0.00830
F6 -0.00128 0.00136 -0.00251
Cd1 -0.00097 -0.00196 -0.00360
Cd2 0.00039 -0.00165 -0.00443
Cd3 0.02136 -0.00255 0.02956
Cd4 -0.01891 -0.00475 0.03456
Cd5 0.00231 0.00069 0.00915
Pb1 -0.00247 0.00147 -0.00815
Bi1 -0.00847 0.00228 -0.00829
Bi2 0.00093 -0.00123 -0.00380
Bi3 -0.00229 0.00863 -0.00068
Bi4 0.00374 -0.00878 -0.00500
Bi5 -0.00302 -0.00162 -0.00933
Bi6 0.00498 0.00404 0.00370

F1 moved by 0.00293 0.00099 -0.01468
O1 0.00382 -0.00156 -0.00277
O2 0.00071 0.00026 -0.00889
O3 0.00029 -0.00017 -0.00621
O4 -0.00147 -0.00181 -0.00305
O5 0.00038 -0.00511 -0.00027
O6 -0.00110 -0.00078 -0.00406
O7 0.00320 0.00109 -0.00441
O8 0.00069 -0.00167 -0.00076
O9 -0.00205 -0.00475 -0.01262
O10 0.00351 -0.00295 -0.00165
O11 0.00318 0.00329 -0.00022
O12 -0.00115 0.00116 0.00191
O13 0.00316 -0.00101 -0.00445
O14 -0.00789 0.01455 -0.00987
O15 -0.00290 0.00369 -0.00342
O16 0.00087 0.00132 -0.00407
O17 0.00222 -0.00300 -0.00313
O18 0.00174 0.00539 -0.00120
F1 -0.00150 -0.01735 0.08645
F2 0.00794 -0.00090 0.01274
F3 -0.00455 -0.00226 -0.00135
F4 -0.00320 0.01073 -0.00617
F5 -0.00086 -0.00751 -0.00809
F6 -0.00117 -0.00309 0.00679
Cd1 -0.00064 -0.00265 0.00495
Cd2 -0.00250 0.00046 0.00444
Cd3 -0.02293 0.00307 -0.02724
Cd4 0.01803 0.00756 -0.03736
Cd5 -0.00040 0.00082 -0.00947
Pb1 0.00183 -0.00106 0.00740
Bi1 -0.00193 0.00397 0.00566
Bi2 0.00058 0.00150 0.00857
Bi3 -0.00178 0.00609 0.01596
Bi4 0.00340 -0.00229 -0.00553
Bi5 0.00020 -0.00269 0.01235
Bi6 0.00230 -0.00234 -0.00100

F2 moved by 0.01500 0.00002 0.00000
O1 0.00246 -0.00074 0.00121
O2 0.00038 0.00022 -0.00488
O3 0.00157 -0.00119 -0.00318
O4 -0.00022 -0.00109 0.00083
O5 -0.00549 -0.00148 0.00493
O6 -0.00174 -0.00066 0.00140
O7 0.00398 0.00134 0.00064
O8 0.00258 -0.00108 -0.00191
O9 -0.00175 -0.00051 -0.00139
O10 0.00117 -0.00404 0.00158
O11 -0.00493 -0.00504 -0.00211
O12 -0.00074 -0.00381 0.00334
O13 0.00265 -0.00114 -0.00179
O14 0.00289 0.00170 -0.00377
O15 -0.00517 0.00230 0.00182
O16 0.00049 0.00056 -0.00061
O17 0.00308 -0.00448 -0.00040
O18 0.00114 0.00376 0.00003
F1 0.03472 -0.00752 -0.00278
F2 -0.07939 0.00957 -0.01304
F3 -0.00493 -0.00156 0.00108
F4 -0.00142 0.00821 -0.00413
F5 0.00668 0.00457 0.00353
F6 -0.00025 -0.00089 0.00235
Cd1 -0.00104 -0.00232 -0.00002
Cd2 -0.00130 -0.00053 -0.00056
Cd3 0.01161 0.00038 -0.01478
Cd4 0.02500 -0.01094 0.02438
Cd5 0.00910 0.01393 0.00035
Pb1 0.00080 0.00060 0.00074
Bi1 -0.00691 0.00319 0.00001
Bi2 0.00093 0.00023 0.00209
Bi3 -0.00208 0.00696 0.00819
Bi4 0.00460 -0.00609 -0.00631
Bi5 -0.00126 -0.00171 0.00123
Bi6 0.00278 -0.00072 0.00190

F2 moved by -0.01500 -0.00002 0.00000
O1 0.00243 -0.00037 0.00086
O2 0.00082 0.00037 -0.00384
O3 0.00079 -0.00113 -0.00249
O4 -0.00001 -0.00086 -0.00044
O5 0.00682 -0.00050 -0.00369
O6 -0.00123 -0.00022 0.00064
O7 0.00275 0.00089 0.00108
O8 0.00001 -0.00089 -0.00040
O9 -0.00110 0.00040 -0.00152
O10 0.00066 -0.00419 0.00107
O11 0.00594 0.00160 0.00083
O12 -0.00252 0.00515 0.00112
O13 0.00270 -0.00139 -0.00214
O14 -0.00322 -0.00164 0.00022
O15 -0.00083 0.00436 -0.00316
O16 0.00091 0.00079 -0.00067
O17 0.00261 -0.00470 -0.00028
O18 0.00114 0.00425 -0.00037
F1 -0.03341 0.00447 0.00321
F2 0.07825 -0.00886 0.01285
F3 -0.00466 -0.00147 0.00047
F4 -0.00154 0.00191 0.00093
F5 -0.00135 -0.00288 -0.00323
F6 -0.00217 -0.00073 0.00198
Cd1 -0.00057 -0.00228 0.00137
Cd2 -0.00083 -0.00064 0.00056
Cd3 -0.01502 0.00041 0.01702
Cd4 -0.02953 0.01405 -0.02547
Cd5 -0.00697 -0.01139 -0.00049
Pb1 -0.00142 -0.00020 -0.00149
Bi1 -0.00348 0.00305 -0.00264
Bi2 0.00058 0.00003 0.00268
Bi3 -0.00199 0.00775 0.00708
Bi4 0.00252 -0.00498 -0.00433
Bi5 -0.00155 -0.00260 0.00179
Bi6 0.00446 0.00239 0.00086

F2 moved by -0.00073 0.01498 -0.00005
O1 0.00233 -0.00048 0.00107
O2 0.00176 0.00135 -0.00318
O3 0.00030 0.00051 -0.00446
O4 -0.00070 -0.00063 0.00131
O5 -0.00278 0.00522 0.01269
O6 -0.00146 -0.00040 0.00075
O7 0.00225 0.00071 0.00216
O8 -0.00407 0.00160 0.00022
O9 -0.00168 -0.00045 -0.00092
O10 0.00050 -0.00365 0.00051
O11 -0.00429 0.01231 -0.00736
O12 -0.00103 0.00741 -0.00044
O13 0.00268 -0.00190 -0.00228
O14 0.00241 0.00301 -0.00411
O15 -0.00268 0.00156 -0.00281
O16 0.00062 -0.00043 -0.00049
O17 0.00243 -0.00212 -0.00118
O18 0.00122 0.00354 0.00031
F1 0.00190 -0.00838 0.00263
F2 0.01100 -0.07307 0.00522
F3 -0.00521 -0.00075 0.00135
F4 -0.00084 0.00779 -0.00500
F5 0.00343 0.00044 0.00135
F6 -0.00031 0.00053 0.00256
Cd1 -0.00040 -0.00158 0.00118
Cd2 -0.00204 0.00019 -0.00170
Cd3 -0.00767 0.00783 0.01237
Cd4 -0.02239 0.01674 -0.01930
Cd5 0.02046 0.03519 0.00227
Pb1 -0.00139 -0.00058 0.00396
Bi1 -0.00465 0.00193 -0.00578
Bi2 0.00035 -0.00112 0.00273
Bi3 -0.00212 0.00745 0.00868
Bi4 0.00672 -0.01080 -0.00628
Bi5 -0.00119 -0.00101 0.00117
Bi6 0.00652 -0.00799 0.00076

F2 moved by 0.00073 -0.01498 0.00005
O1 0.00255 -0.00064 0.00099
O2 -0.00056 -0.00076 -0.00554
O3 0.00205 -0.00281 -0.00126
O4 0.00046 -0.00133 -0.00091
O5 0.00410 -0.00713 -0.01120
O6 -0.00151 -0.00049 0.00130
O7 0.00449 0.00152 -0.00045
O8 0.00685 -0.00382 -0.00251
O9 -0.00118 0.00032 -0.00203
O10 0.00133 -0.00458 0.00213
O11 0.00516 -0.01547 0.00588
O12 -0.00216 -0.00624 0.00495
O13 0.00267 -0.00062 -0.00165
O14 -0.00275 -0.00303 0.00060
O15 -0.00334 0.00507 0.00150
O16 0.00078 0.00178 -0.00079
O17 0.00326 -0.00705 0.00048
O18 0.00106 0.00449 -0.00066
F1 -0.00012 0.00505 -0.00245
F2 -0.01528 0.07395 -0.00593
F3 -0.00439 -0.00228 0.00020
F4 -0.00213 0.00238 0.00179
F5 0.00194 0.00137 -0.00097
F6 -0.00211 -0.00220 0.00177
Cd1 -0.00121 -0.00303 0.00017
Cd2 -0.00011 -0.00135 0.00170
Cd3 0.00462 -0.00732 -0.01102
Cd4 0.01873 -0.01475 0.01942
Cd5 -0.01700 -0.03118 -0.00222
Pb1 0.00074 0.00104 -0.00468
Bi1 -0.00579 0.00427 0.00315
Bi2 0.00116 0.00138 0.00205
Bi3 -0.00195 0.00726 0.00660
Bi4 0.00044 -0.00026 -0.00437
Bi5 -0.00162 -0.00329 0.00187
Bi6 0.00081 0.00973 0.00207

F2 moved by -0.00293 -0.00099 0.01468
O1 0.00145 -0.00006 0.00456
O2 0.00095 0.00094 0.00117
O3 0.00267 -0.00237 -0.00048
O4 0.00007 -0.00081 0.00454
O5 0.00494 0.01642 0.00758
O6 -0.00220 -0.00046 0.00567
O7 0.00274 0.00116 0.00700
O8 0.00274 -0.00170 -0.00174
O9 -0.00157 -0.00004 0.00227
O10 0.00205 -0.00446 0.00239
O11 0.00115 -0.01098 -0.00180
O12 -0.00293 0.00059 0.00230
O13 0.00187 -0.00120 0.00080
O14 -0.00128 -0.00166 -0.00233
O15 -0.00452 -0.00001 0.00781
O16 0.00040 -0.00008 0.00325
O17 0.00232 -0.00291 0.00091
O18 0.00109 0.00392 -0.00006
F1 -0.00944 0.00288 -0.01313
F2 0.00249 0.00843 -0.07050
F3 -0.00582 -0.00087 0.00406
F4 -0.00291 -0.00287 0.00646
F5 0.00633 0.00409 0.00296
F6 -0.00151 -0.00032 -0.00177
Cd1 -0.00183 -0.00192 -0.00385
Cd2 -0.00210 -0.00044 -0.00515
Cd3 -0.01733 0.00035 0.03484
Cd4 0.01527 -0.00813 0.02300
Cd5 0.00076 -0.00110 0.01000
Pb1 0.00154 0.00397 -0.00441
Bi1 -0.00420 -0.00054 -0.00940
Bi2 0.00044 -0.00126 -0.00295
Bi3 -0.00214 0.00831 -0.00235
Bi4 0.00819 -0.00735 -0.00784
Bi5 -0.00128 -0.00168 -0.00778
Bi6 0.00161 0.00213 0.00394

F2 moved by 0.00293 0.00099 -0.01468
O1 0.00343 -0.00104 -0.00249
O2 0.00023 -0.00037 -0.00989
O3 -0.00032 0.00004 -0.00513
O4 -0.00030 -0.00114 -0.00414
O5 -0.00339 -0.01803 -0.00631
O6 -0.00076 -0.00042 -0.00360
O7 0.00402 0.00107 -0.00528
O8 -0.00013 -0.00025 -0.00059
O9 -0.00126 -0.00010 -0.00522
O10 -0.00018 -0.00379 0.00029
O11 -0.00014 0.00756 0.00060
O12 -0.00039 0.00089 0.00216
O13 0.00347 -0.00132 -0.00473
O14 0.00096 0.00164 -0.00109
O15 -0.00147 0.00672 -0.00923
O16 0.00100 0.00144 -0.00451
O17 0.00340 -0.00632 -0.00154
O18 0.00119 0.00410 -0.00029
F1 0.01094 -0.00608 0.01310
F2 -0.00185 -0.00676 0.06686
F3 -0.00378 -0.00216 -0.00250
F4 -0.00010 0.01278 -0.00952
F5 -0.00098 -0.00236 -0.00258
F6 -0.00093 -0.00133 0.00604
Cd1 0.00024 -0.00268 0.00518
Cd2 -0.00004 -0.00073 0.00514
Cd3 0.01218 0.00079 -0.02992
Cd4 -0.01962 0.01079 -0.02298
Cd5 0.00081 0.00265 -0.01022
Pb1 -0.00219 -0.00361 0.00357
Bi1 -0.00627 0.00684 0.00676
Bi2 0.00108 0.00153 0.00768
Bi3 -0.00193 0.00641 0.01756
Bi4 -0.00103 -0.00370 -0.00276
Bi5 -0.00153 -0.00265 0.01077
Bi6 0.00565 -0.00042 -0.00121

F3 moved by 0.01500 0.00002 0.00000
O1 0.00047 0.00283 -0.00252
O2 -0.00150 -0.00058 -0.00600
O3 -0.00074 -0.00021 -0.00659
O4 0.01922 -0.00103 -0.00041
O5 0.01471 -0.01723 0.00093
O6 -0.00135 0.00054 0.00093
O7 0.00452 0.00082 0.00665
O8 0.00119 -0.00089 -0.00138
O9 -0.00480 -0.00442 -0.00014
O10 0.00088 -0.00758 0.00335
O11 0.00020 -0.00112 -0.00226
O12 -0.00120 0.00096 0.00182
O13 0.00031 -0.00069 -0.00156
O14 -0.00017 0.00029 -0.00244
O15 -0.00294 0.00366 -0.00126
O16 0.00218 0.00502 -0.00076
O17 0.00335 -0.00462 -0.00179
O18 0.00400 0.00163 0.00036
F1 0.00097 -0.00202 -0.00016
F2 -0.00146 0.00093 -0.00153
F3 -0.05536 0.01063 0.01481
F4 -0.00175 0.00607 -0.00119
F5 0.00251 0.00068 0.00030
F6 -0.00467 -0.00059 0.00149
Cd1 -0.00154 -0.00353 0.00090
Cd2 -0.00342 -0.00797 -0.00314
Cd3 -0.00019 0.00191 0.00082
Cd4 -0.00154 0.00083 0.00122
Cd5 -0.00012 0.00079 0.00226
Pb1 0.00041 -0.00088 0.00125
Bi1 -0.00346 0.00474 -0.00116
Bi2 -0.00093 -0.00096 0.01552
Bi3 0.00490 0.00707 0.00437
Bi4 0.02308 0.00777 -0.02484
Bi5 0.00088 -0.00328 -0.00200
Bi6 0.00335 0.00041 0.00410

F3 moved by -0.01500 -0.00002 0.00000
O1 0.00445 -0.00383 0.00451
O2 0.00268 0.00113 -0.00284
O3 0.00313 -0.00212 0.00094
O4 -0.01938 -0.00117 0.00092
O5 -0.01322 0.01513 0.00035
O6 -0.00161 -0.00143 0.00114
O7 0.00222 0.00139 -0.00491
O8 0.00146 -0.00105 -0.00096
O9 0.00181 0.00443 -0.00280
O10 0.00096 -0.00058 -0.00076
O11 0.00078 -0.00228 0.00094
O12 -0.00213 0.00046 0.00266
O13 0.00499 -0.00182 -0.00238
O14 -0.00018 -0.00028 -0.00104
O15 -0.00306 0.00299 -0.00009
O16 -0.00078 -0.00367 -0.00051
O17 0.00233 -0.00455 0.00111
O18 -0.00175 0.00646 -0.00072
F1 0.00068 -0.00121 0.00035
F2 -0.00119 0.00177 0.00066
F3 0.04374 -0.01326 -0.01168
F4 -0.00125 0.00402 -0.00199
F5 0.00283 0.00107 0.00006
F6 0.00218 -0.00104 0.00281
Cd1 -0.00008 -0.00107 0.00045
Cd2 0.00105 0.00657 0.00311
Cd3 -0.00293 -0.00122 0.00058
Cd4 -0.00161 0.00126 -0.00052
Cd5 0.00179 0.00088 -0.00253
Pb1 -0.00106 0.00128 -0.00200
Bi1 -0.00693 0.00150 -0.00146
Bi2 0.00224 0.00121 -0.01079
Bi3 -0.00853 0.00805 0.01110
Bi4 -0.01403 -0.01927 0.01254
Bi5 -0.00353 -0.00102 0.00505
Bi6 0.00394 0.00125 -0.00132

F3 moved by -0.00073 0.01498 -0.00005
O1 0.00386 0.00731 -0.01234
O2 0.00105 -0.00006 0.00019
O3 0.00137 -0.00217 -0.00235
O4 -0.00113 -0.00166 -0.00343
O5 0.00076 0.00179 0.00413
O6 -0.00210 -0.00022 -0.00016
O7 0.00516 0.00212 0.01006
O8 0.00147 -0.00092 -0.00115
O9 -0.01618 0.02108 0.00493
O10 0.00097 -0.00029 -0.00091
O11 0.00076 -0.00214 0.00039
O12 -0.00190 0.00057 0.00247
O13 0.00165 0.00446 -0.00218
O14 -0.00026 -0.00018 -0.00127
O15 -0.00311 0.00462 -0.00098
O16 0.00203 0.01082 -0.00317
O17 0.00321 -0.00590 0.00025
O18 -0.00462 0.00822 -0.00226
F1 0.00115 -0.00089 0.00096
F2 -0.00137 0.00214 0.00032
F3 0.00963 -0.05147 0.00673
F4 0.00171 0.00810 -0.00468
F5 0.00366 0.00083 0.00144
F6 -0.00109 -0.00145 0.00328
Cd1 -0.00201 -0.00616 0.00117
Cd2 -0.00195 0.00118 0.00245
Cd3 -0.00035 -0.00576 -0.00133
Cd4 -0.00176 0.00039 -0.00057
Cd5 0.00129 0.00025 -0.00260
Pb1 -0.00004 0.00079 0.00033
Bi1 -0.00458 0.00403 -0.00453
Bi2 0.00064 0.00971 0.00251
Bi3 -0.00742 -0.00393 -0.00311
Bi4 0.00095 0.00622 -0.00547
Bi5 0.00508 -0.01334 0.01104
Bi6 0.00346 0.00188 -0.00021

F3 moved by 0.00073 -0.01498 0.00005
O1 0.00101 -0.00850 0.01467
O2 0.00015 0.00060 -0.00888
O3 0.00096 -0.00013 -0.00332
O4 0.00086 -0.00014 0.00379
O5 0.00046 -0.00338 -0.00285
O6 -0.00086 -0.00064 0.00221
O7 0.00160 0.00011 -0.00817
O8 0.00118 -0.00103 -0.00118
O9 0.01377 -0.02185 -0.00818
O10 0.00087 -0.00782 0.00348
O11 0.00023 -0.00125 -0.00169
O12 -0.00145 0.00085 0.00201
O13 0.00371 -0.00696 -0.00174
O14 -0.00009 0.00020 -0.00219
O15 -0.00288 0.00205 -0.00034
O16 -0.00060 -0.00938 0.00188
O17 0.00250 -0.00329 -0.00092
O18 0.00661 -0.00003 0.00179
F1 0.00049 -0.00232 -0.00079
F2 -0.00128 0.00057 -0.00117
F3 -0.01906 0.04974 -0.00468
F4 -0.00460 0.00206 0.00139
F5 0.00171 0.00091 -0.00106
F6 -0.00129 -0.00017 0.00108
Cd1 0.00041 0.00154 0.00016
Cd2 -0.00069 -0.00338 -0.00256
Cd3 -0.00284 0.00639 0.00281
Cd4 -0.00139 0.00168 0.00124
Cd5 0.00040 0.00138 0.00228
Pb1 -0.00061 -0.00040 -0.00112
Bi1 -0.00583 0.00224 0.00185
Bi2 0.00083 -0.00944 0.00240
Bi3 0.00335 0.01875 0.01823
Bi4 0.00647 -0.01765 -0.00531
Bi5 -0.00792 0.00887 -0.00807
Bi6 0.00382 -0.00019 0.00293

F3 moved by -0.00293 -0.00099 0.01468
O1 0.00312 -0.01491 0.00921
O2 0.00555 0.00560 0.00649
O3 0.00315 -0.00297 0.00437
O4 -0.00086 -0.00283 -0.00845
O5 -0.01106 0.01986 0.00391
O6 -0.00218 -0.00146 0.00082
O7 0.00338 0.00256 0.00206
O8 0.00079 -0.00150 -0.00055
O9 -0.00381 0.00757 -0.00993
O10 0.00071 -0.00450 0.00168
O11 0.00107 -0.00287 0.00356
O12 -0.00159 0.00095 0.00219
O13 0.00336 -0.00036 -0.00420
O14 0.00005 -0.00064 0.00089
O15 -0.00269 0.00380 0.00159
O16 0.00121 0.00453 -0.00482
O17 0.00288 -0.00620 0.00323
O18 0.00350 0.00136 -0.00018
F1 0.00049 -0.00140 0.00217
F2 -0.00100 0.00197 0.00312
F3 0.01615 0.00582 -0.03724
F4 -0.00278 0.00217 -0.00387
F5 0.00459 0.00115 0.00207
F6 -0.00105 -0.00100 0.00536
Cd1 -0.00020 -0.00143 0.00051
Cd2 0.00041 0.00190 0.01209
Cd3 -0.00386 -0.00171 -0.00006
Cd4 -0.00169 0.00088 -0.00362
Cd5 0.00177 0.00057 -0.00703
Pb1 -0.00144 0.00179 -0.00526
Bi1 -0.00858 0.00226 -0.00685
Bi2 0.00813 0.00398 -0.01471
Bi3 -0.00928 -0.00403 0.01462
Bi4 -0.00613 -0.02547 0.02121
Bi5 -0.00626 0.00194 0.01248
Bi6 0.00412 0.00257 -0.00690

F3 moved by 0.00293 0.00099 -0.01468
O1 0.00176 0.01344 -0.00701
O2 -0.00423 -0.00486 -0.01492
O3 -0.00073 0.00062 -0.00996
O4 0.00053 0.00090 0.00880
O5 0.01257 -0.02202 -0.00263
O6 -0.00080 0.00055 0.00119
O7 0.00335 -0.00031 -0.00049
O8 0.00184 -0.00045 -0.00179
O9 0.00085 -0.00760 0.00713
O10 0.00112 -0.00377 0.00098
O11 -0.00009 -0.00055 -0.00485
O12 -0.00173 0.00047 0.00228
O13 0.00202 -0.00221 0.00022
O14 -0.00040 0.00065 -0.00436
O15 -0.00331 0.00286 -0.00294
O16 0.00018 -0.00323 0.00351
O17 0.00280 -0.00299 -0.00388
O18 -0.00124 0.00670 -0.00014
F1 0.00117 -0.00183 -0.00196
F2 -0.00165 0.00072 -0.00397
F3 -0.02757 -0.00826 0.03948
F4 -0.00018 0.00799 0.00065
F5 0.00079 0.00061 -0.00171
F6 -0.00129 -0.00064 -0.00102
Cd1 -0.00138 -0.00315 0.00087
Cd2 -0.00261 -0.00316 -0.01209
Cd3 0.00075 0.00237 0.00143
Cd4 -0.00146 0.00121 0.00429
Cd5 -0.00009 0.00110 0.00673
Pb1 0.00076 -0.00135 0.00451
Bi1 -0.00192 0.00394 0.00421
Bi2 -0.00657 -0.00364 0.01933
Bi3 0.00523 0.01886 0.00092
Bi4 0.01495 0.01420 -0.03321
Bi5 0.00343 -0.00631 -0.00927
Bi6 0.00318 -0.00088 0.00964

F4 moved by 0.01500 0.00002 0.00000
O1 0.00269 -0.00050 0.00072
O2 -0.00082 -0.00056 -0.00250
O3 0.00104 -0.00129 -0.00265
O4 -0.00002 -0.00032 -0.00022
O5 0.00150 0.00142 0.00105
O6 -0.00167 -0.00043 0.00116
O7 0.00361 0.00105 0.00015
O8 0.00150 -0.00167 -0.00174
O9 -0.00224 -0.00391 -0.00075
O10 0.00820 -0.00361 0.00110
O11 0.00042 -0.00173 -0.00073
O12 -0.00134 0.00077 0.00190
O13 0.00183 -0.00111 -0.00369
O14 -0.00009 -0.00016 -0.00157
O15 -0.00306 0.00335 -0.00085
O16 0.00078 0.00163 0.00147
O17 0.00294 -0.00464 -0.00029
O18 0.01027 0.00376 0.00041
F1 0.00173 -0.00286 0.00195
F2 -0.00127 0.00200 -0.00181
F3 -0.00506 0.00159 -0.00037
F4 -0.02597 -0.00556 -0.00024
F5 0.00277 0.00095 0.00026
F6 -0.00238 -0.00038 0.00084
Cd1 -0.00113 -0.00223 0.00065
Cd2 -0.00172 -0.00117 -0.00020
Cd3 -0.00037 0.01297 -0.00397
Cd4 -0.00104 0.00109 0.00004
Cd5 0.00008 0.00109 -0.00007
Pb1 -0.00039 0.00032 -0.00040
Bi1 -0.00584 0.00278 -0.00144
Bi2 0.00111 0.00068 0.00304
Bi3 0.00262 0.00744 0.01359
Bi4 0.00787 -0.00939 -0.00740
Bi5 -0.00038 -0.00216 0.00158
Bi6 0.00381 0.00075 0.00095

F4 moved by -0.01500 -0.00002 0.00000
O1 0.00219 -0.00060 0.00136
O2 0.00206 0.00117 -0.00623
O3 0.00132 -0.00102 -0.00303
O4 -0.00022 -0.00162 0.00061
O5 -0.00015 -0.00326 0.00026
O6 -0.00129 -0.00044 0.00089
O7 0.00310 0.00115 0.00149
O8 0.00118 -0.00029 -0.00063
O9 -0.00058 0.00378 -0.00222
O10 -0.00645 -0.00460 0.00160
O11 0.00056 -0.00168 -0.00058
O12 -0.00200 0.00064 0.00259
O13 0.00352 -0.00139 -0.00020
O14 -0.00026 0.00017 -0.00192
O15 -0.00294 0.00331 -0.00050
O16 0.00059 -0.00026 -0.00271
O17 0.00276 -0.00453 -0.00040
O18 -0.00798 0.00439 -0.00073
F1 -0.00004 -0.00036 -0.00174
F2 -0.00141 0.00070 0.00097
F3 -0.00456 -0.00470 0.00198
F4 0.02346 0.01622 -0.00325
F5 0.00258 0.00080 0.00009
F6 -0.00002 -0.00127 0.00347
Cd1 -0.00046 -0.00236 0.00069
Cd2 -0.00041 -0.00002 0.00019
Cd3 -0.00310 -0.01311 0.00568
Cd4 -0.00212 0.00099 0.00065
Cd5 0.00161 0.00057 -0.00021
Pb1 -0.00026 0.00008 -0.00035
Bi1 -0.00460 0.00345 -0.00119
Bi2 0.00040 -0.00044 0.00171
Bi3 -0.00678 0.00731 0.00159
Bi4 -0.00077 -0.00158 -0.00322
Bi5 -0.00243 -0.00217 0.00144
Bi6 0.00347 0.00093 0.00183

F4 moved by -0.00073 0.01498 -0.00005
O1 0.00263 0.00034 0.00096
O2 0.00144 0.00062 -0.00582
O3 0.00074 -0.00060 -0.00338
O4 -0.00060 0.00109 -0.00464
O5 -0.00970 0.01530 0.00428
O6 -0.00157 0.00031 0.00097
O7 0.00188 -0.00003 -0.00296
O8 0.00149 -0.00061 -0.00117
O9 -0.00117 0.02131 -0.00161
O10 0.00061 -0.00515 0.00282
O11 0.00034 -0.00041 -0.00076
O12 -0.00238 0.00081 0.00271
O13 0.00342 -0.00247 -0.00024
O14 -0.00016 0.00131 -0.00233
O15 -0.00290 0.00340 -0.00125
O16 0.00209 0.00262 0.00533
O17 0.00290 -0.00424 -0.00064
O18 0.00017 0.00552 -0.00188
F1 -0.00485 0.00299 -0.00670
F2 0.00183 0.00415 -0.00760
F3 -0.00381 0.00140 -0.00167
F4 -0.01159 -0.13136 0.04698
F5 0.00213 0.00025 -0.00085
F6 0.00185 0.00008 0.00637
Cd1 -0.00068 -0.00187 -0.00003
Cd2 -0.00108 -0.00326 0.00020
Cd3 0.01353 0.09905 -0.03885
Cd4 -0.00138 -0.00023 0.00392
Cd5 0.00104 -0.00370 -0.00136
Pb1 -0.00009 -0.00053 0.00039
Bi1 -0.00545 0.00339 0.00044
Bi2 0.00100 -0.00073 0.00360
Bi3 -0.00221 0.01495 0.00495
Bi4 0.00715 -0.01765 0.00024
Bi5 -0.00047 -0.00626 -0.00050
Bi6 0.00380 0.00019 0.00007

F4 moved by 0.00073 -0.01498 0.00005
O1 0.00222 -0.00144 0.00116
O2 -0.00012 0.00003 -0.00299
O3 0.00162 -0.00170 -0.00230
O4 0.00041 -0.00299 0.00519
O5 0.01133 -0.01745 -0.00318
O6 -0.00139 -0.00120 0.00110
O7 0.00479 0.00220 0.00454
O8 0.00115 -0.00134 -0.00118
O9 -0.00191 -0.02158 -0.00099
O10 0.00121 -0.00299 -0.00027
O11 0.00062 -0.00296 -0.00059
O12 -0.00095 0.00061 0.00176
O13 0.00192 -0.00013 -0.00368
O14 -0.00019 -0.00128 -0.00116
O15 -0.00310 0.00324 -0.00010
O16 -0.00066 -0.00134 -0.00655
O17 0.00278 -0.00492 -0.00004
O18 0.00209 0.00237 0.00162
F1 0.00643 -0.00622 0.00678
F2 -0.00446 -0.00148 0.00664
F3 -0.00587 -0.00444 0.00333
F4 0.00746 0.13381 -0.04627
F5 0.00322 0.00150 0.00120
F6 -0.00432 -0.00167 -0.00215
Cd1 -0.00091 -0.00269 0.00137
Cd2 -0.00105 0.00212 -0.00028
Cd3 -0.01537 -0.08974 0.03629
Cd4 -0.00177 0.00232 -0.00320
Cd5 0.00063 0.00537 0.00116
Pb1 -0.00056 0.00092 -0.00114
Bi1 -0.00499 0.00284 -0.00305
Bi2 0.00048 0.00090 0.00112
Bi3 -0.00191 -0.00018 0.01072
Bi4 0.00003 0.00599 -0.01098
Bi5 -0.00238 0.00205 0.00336
Bi6 0.00348 0.00144 0.00272

F4 moved by -0.00293 -0.00099 0.01468
O1 0.00314 -0.00050 0.00041
O2 -0.00772 -0.00418 0.00469
O3 0.00072 -0.00231 0.00161
O4 -0.00099 -0.00169 -0.00486
O5 0.00281 -0.00505 -0.00199
O6 -0.00208 0.00000 0.00232
O7 0.00844 0.00489 0.01772
O8 0.00014 -0.00060 -0.00032
O9 -0.00007 -0.00149 -0.00786
O10 -0.00089 -0.00351 0.00032
O11 0.00050 -0.00243 0.00197
O12 -0.00165 0.00107 0.00234
O13 0.00149 0.00301 -0.00134
O14 0.00042 -0.00065 0.00102
O15 -0.00257 0.00436 0.00223
O16 0.00179 0.00501 -0.00227
O17 0.00393 -0.00650 0.00253
O18 -0.00038 0.00301 0.00048
F1 0.00493 -0.00592 0.00525
F2 -0.00401 -0.00237 0.00758
F3 -0.00444 -0.00534 -0.00122
F4 0.00534 0.06070 -0.04778
F5 0.00428 0.00116 0.00352
F6 -0.00290 -0.00059 0.00133
Cd1 -0.00195 -0.00505 -0.00049
Cd2 -0.00115 -0.00071 0.00387
Cd3 -0.00847 -0.03911 0.01890
Cd4 -0.00194 0.00210 -0.00570
Cd5 0.00040 0.00433 -0.00117
Pb1 -0.00029 0.00042 -0.00529
Bi1 -0.00465 0.00489 -0.00936
Bi2 0.00185 0.00511 0.00104
Bi3 0.00215 0.00220 0.00639
Bi4 0.00173 -0.00801 0.00391
Bi5 -0.00159 -0.00677 0.00548
Bi6 0.00367 0.00048 -0.00529

F4 moved by 0.00293 0.00099 -0.01468
O1 0.00177 -0.00062 0.00161
O2 0.00873 0.00467 -0.01328
O3 0.00163 -0.00001 -0.00725
O4 0.00073 -0.00029 0.00514
O5 -0.00154 0.00318 0.00333
O6 -0.00089 -0.00088 -0.00030
O7 -0.00154 -0.00255 -0.01562
O8 0.00253 -0.00140 -0.00205
O9 -0.00273 0.00139 0.00476
O10 0.00274 -0.00466 0.00226
O11 0.00049 -0.00098 -0.00324
O12 -0.00165 0.00037 0.00212
O13 0.00385 -0.00547 -0.00261
O14 -0.00077 0.00065 -0.00447
O15 -0.00342 0.00232 -0.00356
O16 -0.00038 -0.00361 0.00091
O17 0.00179 -0.00272 -0.00319
O18 0.00260 0.00493 -0.00080
F1 -0.00331 0.00271 -0.00503
F2 0.00138 0.00510 -0.00843
F3 -0.00519 0.00222 0.00275
F4 -0.00854 -0.05208 0.04326
F5 0.00110 0.00059 -0.00312
F6 0.00050 -0.00106 0.00305
Cd1 0.00033 0.00040 0.00187
Cd2 -0.00101 -0.00045 -0.00379
Cd3 0.00536 0.04158 -0.01745
Cd4 -0.00121 -0.00004 0.00633
Cd5 0.00129 -0.00266 0.00080
Pb1 -0.00037 -0.00002 0.00451
Bi1 -0.00575 0.00139 0.00665
Bi2 -0.00033 -0.00475 0.00376
Bi3 -0.00602 0.01229 0.00983
Bi4 0.00545 -0.00320 -0.01447
Bi5 -0.00122 0.00242 -0.00229
Bi6 0.00361 0.00124 0.00800

F5 moved by 0.01500 0.00002 0.00000
O1 0.00232 0.00051 0.00072
O2 0.00737 0.00765 0.01682
O3 0.00361 -0.00035 -0.00602
O4 -0.00001 -0.00083 0.00144
O5 0.00027 0.00002 0.00240
O6 -0.00037 0.00114 -0.00031
O7 0.00350 0.00029 0.00459
O8 0.00161 -0.00074 -0.00164
O9 -0.00148 -0.00010 -0.00004
O10 0.00093 -0.00413 0.00136
O11 0.00201 -0.00079 -0.00158
O12 -0.00133 0.00113 0.00190
O13 0.00297 -0.00290 -0.00220
O14 -0.00366 -0.00060 -0.00443
O15 0.00490 0.00549 -0.00855
O16 0.00031 -0.00110 0.00013
O17 0.00517 0.00752 -0.00017
O18 0.00109 0.00400 -0.00019
F1 -0.00126 -0.00155 0.00321
F2 0.00269 0.00232 0.00419
F3 -0.00496 -0.00054 0.00274
F4 -0.00139 0.00452 0.00000
F5 -0.04630 -0.04147 -0.02555
F6 -0.00078 -0.00092 0.00418
Cd1 0.00073 -0.00202 0.00382
Cd2 -0.00114 -0.00056 -0.00117
Cd3 -0.00150 0.00027 -0.00268
Cd4 0.00487 0.01967 0.00979
Cd5 0.00074 -0.00043 -0.00132
Pb1 -0.00238 -0.00663 0.00315
Bi1 0.01592 0.00447 -0.01087
Bi2 -0.00272 -0.00350 0.00630
Bi3 0.00006 0.01157 0.00208
Bi4 0.00394 -0.00618 -0.00837
Bi5 -0.00139 -0.00161 0.00135
Bi6 0.00568 0.00634 0.00491

F5 moved by -0.01500 -0.00002 0.00000
O1 0.00257 -0.00163 0.00134
O2 -0.00629 -0.00723 -0.02602
O3 -0.00129 -0.00207 0.00041
O4 -0.00023 -0.00112 -0.00106
O5 0.00112 -0.00193 -0.00114
O6 -0.00259 -0.00204 0.00237
O7 0.00339 0.00197 -0.00283
O8 0.00104 -0.00121 -0.00070
O9 -0.00138 -0.00001 -0.00293
O10 0.00089 -0.00410 0.00128
O11 -0.00108 -0.00258 0.00031
O12 -0.00204 0.00026 0.00262
O13 0.00238 0.00040 -0.00174
O14 0.00338 0.00052 0.00100
O15 -0.01091 0.00132 0.00724
O16 0.00109 0.00248 -0.00142
O17 0.00058 -0.01683 -0.00050
O18 0.00119 0.00402 -0.00015
F1 0.00294 -0.00171 -0.00315
F2 -0.00535 0.00041 -0.00502
F3 -0.00464 -0.00249 -0.00121
F4 -0.00159 0.00559 -0.00322
F5 0.05452 0.04311 0.02709
F6 -0.00164 -0.00072 0.00011
Cd1 -0.00232 -0.00257 -0.00253
Cd2 -0.00100 -0.00061 0.00119
Cd3 -0.00161 0.00040 0.00415
Cd4 -0.00806 -0.01689 -0.00886
Cd5 0.00091 0.00211 0.00107
Pb1 0.00169 0.00708 -0.00402
Bi1 -0.02940 0.00152 0.00736
Bi2 0.00434 0.00382 -0.00158
Bi3 -0.00417 0.00307 0.01326
Bi4 0.00322 -0.00491 -0.00221
Bi5 -0.00142 -0.00271 0.00168
Bi6 0.00175 -0.00475 -0.00222

F5 moved by -0.00073 0.01498 -0.00005
O1 0.00190 0.00066 0.00139
O2 -0.00061 -0.00031 -0.00484
O3 0.00112 0.00151 -0.00112
O4 0.00013 -0.00059 0.00055
O5 0.00067 0.00013 0.00110
O6 -0.00132 0.00201 0.00193
O7 0.00202 -0.00192 -0.00031
O8 0.00192 -0.00073 -0.00169
O9 -0.00138 0.00040 -0.00089
O10 0.00089 -0.00397 0.00129
O11 -0.00581 0.00480 -0.00028
O12 -0.00200 0.00107 0.00255
O13 0.00294 -0.00113 -0.00229
O14 -0.00125 0.01684 -0.00001
O15 0.00812 0.00974 -0.00853
O16 0.00064 0.00077 -0.00025
O17 0.01791 0.01665 0.00526
O18 0.00111 0.00386 -0.00009
F1 -0.00178 -0.00038 0.00796
F2 0.00221 0.00101 0.00338
F3 -0.00499 -0.00160 0.00092
F4 -0.00141 0.00446 -0.00141
F5 -0.03795 -0.09548 -0.03048
F6 -0.00060 0.00119 -0.00075
Cd1 -0.00014 -0.00322 0.00388
Cd2 -0.00103 -0.00080 -0.00044
Cd3 -0.00241 0.00047 -0.00182
Cd4 0.02301 0.06115 0.02679
Cd5 0.00178 -0.00294 -0.00004
Pb1 -0.00160 -0.01131 -0.00102
Bi1 -0.01011 0.01497 -0.00374
Bi2 0.00140 -0.00151 -0.00333
Bi3 -0.00199 0.00756 0.00724
Bi4 0.00418 -0.00617 -0.00463
Bi5 -0.00180 -0.00295 0.00111
Bi6 0.00618 -0.01425 0.00257

F5 moved by 0.00073 -0.01498 0.00005
O1 0.00297 -0.00176 0.00067
O2 0.00189 0.00103 -0.00361
O3 0.00123 -0.00381 -0.00463
O4 -0.00036 -0.00135 -0.00013
O5 0.00070 -0.00203 0.00022
O6 -0.00161 -0.00292 0.00002
O7 0.00478 0.00410 0.00224
O8 0.00072 -0.00122 -0.00065
O9 -0.00148 -0.00051 -0.00201
O10 0.00094 -0.00426 0.00135
O11 0.00686 -0.00834 -0.00103
O12 -0.00134 0.00034 0.00193
O13 0.00242 -0.00143 -0.00165
O14 0.00075 -0.01680 -0.00351
O15 -0.01398 -0.00317 0.00702
O16 0.00075 0.00053 -0.00102
O17 -0.01269 -0.02640 -0.00622
O18 0.00116 0.00416 -0.00026
F1 0.00339 -0.00289 -0.00767
F2 -0.00483 0.00165 -0.00420
F3 -0.00461 -0.00140 0.00066
F4 -0.00156 0.00564 -0.00176
F5 0.04127 0.09382 0.02863
F6 -0.00181 -0.00284 0.00516
Cd1 -0.00145 -0.00130 -0.00252
Cd2 -0.00112 -0.00036 0.00042
Cd3 -0.00073 0.00021 0.00322
Cd4 -0.02383 -0.05454 -0.02381
Cd5 -0.00008 0.00463 -0.00030
Pb1 0.00100 0.01172 0.00035
Bi1 -0.00038 -0.00885 0.00078
Bi2 0.00006 0.00163 0.00815
Bi3 -0.00208 0.00721 0.00790
Bi4 0.00297 -0.00493 -0.00607
Bi5 -0.00099 -0.00133 0.00193
Bi6 0.00109 0.01576 0.00037

F5 moved by -0.00293 -0.00099 0.01468
O1 0.00171 -0.00028 0.00174
O2 0.00031 0.00128 -0.00297
O3 0.00170 0.00131 -0.00654
O4 0.00015 -0.00108 0.00213
O5 0.00014 0.00018 0.00288
O6 -0.00162 -0.00086 0.00109
O7 0.01415 0.00101 0.02043
O8 0.00052 -0.00139 -0.00041
O9 -0.00148 -0.00022 0.00102
O10 0.00090 -0.00417 0.00138
O11 0.00328 -0.00330 -0.00357
O12 -0.00179 0.00026 0.00256
O13 0.00294 -0.00255 -0.00148
O14 -0.00370 0.00024 -0.00573
O15 -0.00576 -0.00167 -0.00420
O16 0.00056 -0.00093 0.00124
O17 0.00514 0.00243 -0.00435
O18 0.00110 0.00408 -0.00027
F1 -0.00028 0.00198 0.00708
F2 0.00095 0.00250 0.00191
F3 -0.00465 -0.00047 0.00238
F4 -0.00143 0.00421 0.00133
F5 -0.01032 -0.01483 -0.03480
F6 -0.00047 -0.00078 0.00412
Cd1 0.00084 0.00179 -0.00136
Cd2 -0.00108 -0.00036 -0.00200
Cd3 -0.00266 0.00000 -0.00400
Cd4 0.00349 0.01431 0.00907
Cd5 0.00208 -0.00189 -0.00112
Pb1 0.00094 -0.00058 0.00586
Bi1 -0.00587 0.00035 0.00663
Bi2 0.00146 -0.00495 0.00004
Bi3 -0.00495 0.00755 0.00023
Bi4 0.00385 -0.00587 -0.00963
Bi5 -0.00141 -0.00055 -0.00102
Bi6 0.00124 0.00321 0.01028

F5 moved by 0.00293 0.00099 -0.01468
O1 0.00318 -0.00083 0.00035
O2 0.00093 -0.00066 -0.00556
O3 0.00069 -0.00363 0.00087
O4 -0.00038 -0.00087 -0.00171
O5 0.00124 -0.00207 -0.00160
O6 -0.00136 -0.00001 0.00099
O7 -0.00773 0.00125 -0.01931
O8 0.00210 -0.00057 -0.00191
O9 -0.00138 0.00011 -0.00394
O10 0.00093 -0.00406 0.00126
O11 -0.00228 -0.00012 0.00224
O12 -0.00158 0.00112 0.00198
O13 0.00239 0.00004 -0.00245
O14 0.00336 -0.00027 0.00222
O15 -0.00024 0.00831 0.00294
O16 0.00083 0.00230 -0.00252
O17 0.00060 -0.01150 0.00372
O18 0.00117 0.00395 -0.00008
F1 0.00192 -0.00511 -0.00683
F2 -0.00360 0.00022 -0.00279
F3 -0.00497 -0.00256 -0.00081
F4 -0.00155 0.00590 -0.00454
F5 0.01584 0.01657 0.03575
F6 -0.00194 -0.00085 0.00018
Cd1 -0.00246 -0.00644 0.00270
Cd2 -0.00106 -0.00081 0.00199
Cd3 -0.00050 0.00065 0.00541
Cd4 -0.00663 -0.01237 -0.00868
Cd5 -0.00039 0.00353 0.00087
Pb1 -0.00159 0.00097 -0.00662
Bi1 -0.00449 0.00587 -0.00946
Bi2 0.00001 0.00524 0.00471
Bi3 0.00096 0.00720 0.01504
Bi4 0.00331 -0.00521 -0.00100
Bi5 -0.00140 -0.00378 0.00400
Bi6 0.00606 -0.00155 -0.00745

F6 moved by 0.01500 0.00002 0.00000
O1 0.00196 -0.00067 0.00200
O2 0.00115 0.00080 -0.00297
O3 0.00218 -0.00248 -0.00084
O4 0.00510 -0.01259 0.01848
O5 0.01542 -0.00268 -0.01142
O6 -0.00142 -0.00131 0.00529
O7 0.00322 0.00133 0.00242
O8 -0.00122 -0.00300 0.00036
O9 -0.00176 -0.00156 -0.00453
O10 0.00088 -0.00386 0.00121
O11 0.00626 -0.00265 -0.00141
O12 0.00170 0.00135 0.00114
O13 0.00227 -0.00080 -0.00154
O14 -0.00276 -0.00120 0.00942
O15 -0.00315 0.00330 0.00095
O16 0.00117 -0.00029 -0.00114
O17 0.00187 -0.00542 0.00036
O18 0.00116 0.00399 0.00002
F1 -0.00365 0.00128 -0.00066
F2 -0.00037 0.00231 -0.00047
F3 -0.00826 -0.00157 0.00023
F4 -0.00267 0.00808 -0.00338
F5 0.00312 0.00150 0.00107
F6 -0.06251 -0.02932 -0.03432
Cd1 -0.00109 -0.00201 -0.00068
Cd2 -0.00243 -0.00019 0.00460
Cd3 -0.00223 -0.00029 0.00339
Cd4 -0.00071 0.00045 -0.00111
Cd5 0.01718 0.01371 0.00838
Pb1 -0.00239 0.00174 -0.00581
Bi1 -0.00560 0.00261 -0.00410
Bi2 -0.00111 -0.00081 -0.00116
Bi3 -0.00133 0.00597 0.00605
Bi4 0.02863 0.01471 0.01449
Bi5 0.00188 0.00335 0.00020
Bi6 0.00949 0.00621 -0.00456

F6 moved by -0.01500 -0.00002 0.00000
O1 0.00292 -0.00043 0.00009
O2 0.00004 -0.00022 -0.00572
O3 0.00010 0.00021 -0.00470
O4 -0.00525 0.01057 -0.01791
O5 -0.01420 0.00077 0.01295
O6 -0.00154 0.00043 -0.00320
O7 0.00351 0.00089 -0.00067
O8 0.00385 0.00110 -0.00273
O9 -0.00115 0.00145 0.00154
O10 0.00095 -0.00436 0.00142
O11 -0.00532 -0.00073 -0.00006
O12 -0.00508 0.00008 0.00336
O13 0.00308 -0.00171 -0.00239
O14 0.00251 0.00123 -0.01289
O15 -0.00285 0.00336 -0.00230
O16 0.00022 0.00163 -0.00013
O17 0.00386 -0.00377 -0.00101
O18 0.00112 0.00403 -0.00036
F1 0.00534 -0.00447 0.00086
F2 -0.00228 0.00041 -0.00040
F3 -0.00141 -0.00144 0.00137
F4 -0.00031 0.00203 0.00016
F5 0.00225 0.00023 -0.00070
F6 0.06065 0.02889 0.03776
Cd1 -0.00052 -0.00259 0.00202
Cd2 0.00025 -0.00097 -0.00462
Cd3 -0.00087 0.00097 -0.00195
Cd4 -0.00242 0.00163 0.00178
Cd5 -0.01690 -0.01353 -0.00945
Pb1 0.00173 -0.00137 0.00507
Bi1 -0.00483 0.00365 0.00143
Bi2 0.00259 0.00107 0.00586
Bi3 -0.00273 0.00873 0.00918
Bi4 -0.02045 -0.02558 -0.02355
Bi5 -0.00467 -0.00765 0.00280
Bi6 -0.00218 -0.00457 0.00705

F6 moved by -0.00073 0.01498 -0.00005
O1 0.00301 -0.00151 -0.00042
O2 0.00099 0.00099 -0.00492
O3 0.00515 -0.00376 -0.01000
O4 0.00047 -0.00449 0.00429
O5 0.00696 -0.00553 -0.00826
O6 -0.00125 -0.00106 0.00144
O7 0.00357 0.00145 0.00049
O8 0.00227 -0.00014 -0.00235
O9 -0.00390 -0.00012 -0.00984
O10 0.00098 -0.00470 0.00152
O11 0.00158 -0.00543 0.00276
O12 -0.00427 0.00120 0.00240
O13 0.00270 -0.00024 -0.00246
O14 -0.00122 -0.00367 0.00769
O15 -0.00307 0.00351 -0.00005
O16 0.00060 0.00132 -0.00158
O17 0.00086 -0.00538 -0.00170
O18 0.00126 0.00441 -0.00049
F1 -0.00197 0.00940 0.00253
F2 -0.00145 0.00268 0.00017
F3 -0.00439 -0.00214 0.00062
F4 -0.00096 0.00578 -0.00109
F5 0.00255 0.00286 0.00028
F6 -0.02641 -0.04087 -0.00895
Cd1 -0.00093 -0.00233 0.00085
Cd2 -0.00190 -0.00004 0.00338
Cd3 0.00092 -0.00496 0.00345
Cd4 -0.00004 -0.00038 -0.00393
Cd5 0.01694 0.01825 0.00652
Pb1 -0.00298 0.00336 -0.00345
Bi1 -0.00539 0.00148 -0.00106
Bi2 0.00140 0.00006 0.00435
Bi3 -0.00198 0.00608 0.00778
Bi4 0.00628 0.01083 0.00017
Bi5 0.00013 -0.00090 0.00575
Bi6 0.00351 0.01396 0.00411

F6 moved by 0.00073 -0.01498 0.00005
O1 0.00187 0.00040 0.00249
O2 0.00020 -0.00041 -0.00380
O3 -0.00277 0.00146 0.00428
O4 -0.00073 0.00269 -0.00408
O5 -0.00557 0.00371 0.00963
O6 -0.00171 0.00018 0.00057
O7 0.00317 0.00077 0.00122
O8 0.00037 -0.00178 -0.00001
O9 0.00106 -0.00002 0.00705
O10 0.00084 -0.00353 0.00112
O11 -0.00059 0.00202 -0.00406
O12 0.00085 0.00028 0.00206
O13 0.00266 -0.00230 -0.00147
O14 0.00086 0.00371 -0.01120
O15 -0.00292 0.00316 -0.00131
O16 0.00080 0.00005 0.00032
O17 0.00484 -0.00380 0.00102
O18 0.00102 0.00362 0.00014
F1 0.00367 -0.01299 -0.00243
F2 -0.00119 0.00005 -0.00104
F3 -0.00519 -0.00088 0.00094
F4 -0.00197 0.00430 -0.00205
F5 0.00281 -0.00112 0.00007
F6 0.02540 0.04022 0.01416
Cd1 -0.00066 -0.00228 0.00051
Cd2 -0.00022 -0.00115 -0.00341
Cd3 -0.00413 0.00562 -0.00210
Cd4 -0.00313 0.00243 0.00468
Cd5 -0.01634 -0.01718 -0.00730
Pb1 0.00232 -0.00296 0.00272
Bi1 -0.00503 0.00476 -0.00156
Bi2 0.00014 0.00021 0.00045
Bi3 -0.00210 0.00866 0.00748
Bi4 0.00060 -0.02217 -0.01101
Bi5 -0.00299 -0.00349 -0.00274
Bi6 0.00377 -0.01226 -0.00139

F6 moved by -0.00293 -0.00099 0.01468
O1 0.00018 0.00118 0.00729
O2 0.00034 -0.00056 0.00125
O3 -0.00506 0.00125 0.01842
O4 0.00395 -0.01067 0.02179
O5 0.00019 -0.01045 -0.00713
O6 -0.00183 -0.00041 0.01029
O7 0.00317 0.00092 0.00651
O8 0.00138 -0.00019 -0.00165
O9 0.00092 -0.00403 0.00793
O10 0.00106 -0.00385 0.00096
O11 -0.00308 0.00095 0.00162
O12 -0.00117 -0.00014 0.00264
O13 0.00167 -0.00167 0.00096
O14 0.00323 0.00405 0.01130
O15 -0.00229 0.00456 0.00280
O16 0.00112 -0.00165 0.00247
O17 0.00755 -0.00742 0.00673
O18 0.00117 0.00369 0.00026
F1 -0.00007 0.00073 -0.00469
F2 -0.00132 0.00146 -0.00428
F3 -0.00475 -0.00040 0.00402
F4 -0.00259 0.00850 -0.00214
F5 0.00458 -0.00213 0.00218
F6 -0.02338 -0.00588 -0.05524
Cd1 -0.00129 -0.00207 -0.00416
Cd2 -0.00041 0.00256 -0.00452
Cd3 -0.00092 0.00240 0.00673
Cd4 0.00029 -0.00262 0.00155
Cd5 0.00291 0.00141 0.01061
Pb1 0.00022 -0.00268 -0.00960
Bi1 -0.00633 0.00635 -0.00749
Bi2 -0.00272 -0.00059 -0.01168
Bi3 -0.00189 0.00688 -0.00109
Bi4 0.01931 0.01123 0.00912
Bi5 0.00046 0.00352 -0.01239
Bi6 0.00538 -0.00424 -0.01142

F6 moved by 0.00293 0.00099 -0.01468
O1 0.00470 -0.00230 -0.00527
O2 0.00087 0.00117 -0.00999
O3 0.00760 -0.00367 -0.02445
O4 -0.00423 0.00877 -0.02148
O5 0.00123 0.00848 0.00822
O6 -0.00112 -0.00048 -0.00829
O7 0.00356 0.00131 -0.00482
O8 0.00122 -0.00178 -0.00066
O9 -0.00368 0.00383 -0.01073
O10 0.00076 -0.00437 0.00167
O11 0.00415 -0.00440 -0.00290
O12 -0.00212 0.00159 0.00182
O13 0.00368 -0.00087 -0.00491
O14 -0.00373 -0.00421 -0.01503
O15 -0.00372 0.00209 -0.00415
O16 0.00030 0.00301 -0.00378
O17 -0.00193 -0.00174 -0.00746
O18 0.00111 0.00432 -0.00060
F1 0.00167 -0.00383 0.00493
F2 -0.00132 0.00125 0.00346
F3 -0.00476 -0.00262 -0.00248
F4 -0.00040 0.00159 -0.00110
F5 0.00075 0.00395 -0.00182
F6 0.01921 0.00372 0.05942
Cd1 -0.00031 -0.00253 0.00553
Cd2 -0.00169 -0.00373 0.00457
Cd3 -0.00220 -0.00178 -0.00526
Cd4 -0.00344 0.00470 -0.00098
Cd5 -0.00125 0.00025 -0.01092
Pb1 -0.00088 0.00312 0.00882
Bi1 -0.00410 -0.00015 0.00486
Bi2 0.00427 0.00084 0.01655
Bi3 -0.00219 0.00783 0.01643
Bi4 -0.01078 -0.02197 -0.01820
Bi5 -0.00332 -0.00788 0.01546
Bi6 0.00207 0.00646 0.01350

Cd1 moved by 0.01500 0.00002 0.00000
O1 0.01115 0.00492 -0.00383
O2 -0.00336 0.00274 -0.00463
O3 0.00245 -0.00366 -0.00240
O4 -0.00016 0.00229 -0.00234
O5 0.00051 -0.00067 -0.00063
O6 -0.00179 -0.00589 0.00162
O7 0.02927 0.03392 -0.00495
O8 0.00145 -0.00087 -0.00126
O9 -0.00309 -0.00108 0.00010
O10 0.00098 -0.00421 0.00134
O11 0.00180 -0.00478 -0.00414
O12 -0.00177 0.00059 0.00238
O13 0.01932 -0.00850 -0.02292
O14 -0.00061 -0.00044 -0.00055
O15 0.01964 0.00062 0.02721
O16 -0.00183 0.00196 -0.00175
O17 0.00373 -0.00202 0.00188
O18 0.00110 0.00399 -0.00014
F1 0.00086 -0.00156 -0.00006
F2 -0.00156 0.00174 -0.00150
F3 -0.00553 -0.00276 0.00115
F4 -0.00182 0.00515 -0.00283
F5 0.00420 0.00161 0.00223
F6 -0.00149 -0.00097 0.00159
Cd1 -0.15082 -0.04866 -0.00245
Cd2 -0.00506 -0.00195 -0.00028
Cd3 -0.00088 0.00012 0.00186
Cd4 -0.00581 -0.00046 0.00332
Cd5 0.00148 0.00088 0.00086
Pb1 0.01712 0.01053 -0.00330
Bi1 0.01051 0.00297 -0.00716
Bi2 -0.01073 0.00310 0.00403
Bi3 0.02076 0.00810 0.01748
Bi4 0.00465 -0.00489 -0.00409
Bi5 0.04413 0.00553 0.00398
Bi6 0.00118 0.00258 0.00016

Cd1 moved by -0.01500 -0.00002 0.00000
O1 -0.00619 -0.00566 0.00568
O2 0.00453 -0.00212 -0.00411
O3 -0.00009 0.00136 -0.00327
O4 -0.00006 -0.00425 0.00276
O5 0.00087 -0.00123 0.00192
O6 -0.00229 0.00601 0.00062
O7 -0.02375 -0.03413 0.00698
O8 0.00120 -0.00108 -0.00108
O9 0.00023 0.00097 -0.00304
O10 0.00084 -0.00401 0.00130
O11 -0.00083 0.00138 0.00283
O12 -0.00157 0.00083 0.00210
O13 -0.01221 0.00531 0.01711
O14 0.00027 0.00045 -0.00293
O15 -0.02417 0.00611 -0.02637
O16 0.00297 -0.00054 0.00010
O17 0.00196 -0.00719 -0.00256
O18 0.00117 0.00403 -0.00020
F1 0.00079 -0.00167 0.00025
F2 -0.00109 0.00096 0.00065
F3 -0.00407 -0.00025 0.00040
F4 -0.00115 0.00495 -0.00036
F5 0.00114 0.00014 -0.00186
F6 -0.00092 -0.00066 0.00273
Cd1 0.14850 0.04536 0.00419
Cd2 0.00293 0.00078 0.00032
Cd3 -0.00227 0.00055 -0.00045
Cd4 0.00265 0.00253 -0.00268
Cd5 0.00021 0.00078 -0.00115
Pb1 -0.01781 -0.01000 0.00279
Bi1 -0.02091 0.00311 0.00459
Bi2 0.01230 -0.00283 0.00072
Bi3 -0.02482 0.00633 -0.00241
Bi4 0.00250 -0.00620 -0.00655
Bi5 -0.04700 -0.00925 -0.00166
Bi6 0.00611 -0.00090 0.00261

Cd1 moved by -0.00073 0.01498 -0.00005
O1 0.01206 0.02149 -0.00494
O2 -0.00429 -0.01148 -0.00662
O3 0.00049 -0.00625 -0.00529
O4 -0.00148 -0.00479 0.00389
O5 0.00076 -0.00065 0.00141
O6 -0.00613 0.00789 0.00074
O7 0.03173 0.03996 -0.00261
O8 0.00133 -0.00095 -0.00119
O9 -0.00285 0.00166 0.00037
O10 0.00084 -0.00415 0.00154
O11 0.00027 -0.00149 -0.00008
O12 -0.00167 0.00064 0.00237
O13 -0.00136 0.01218 0.00329
O14 -0.00013 -0.00027 -0.00394
O15 -0.00228 0.01330 -0.00268
O16 0.00412 0.01112 -0.00065
O17 0.00346 -0.01250 -0.00084
O18 0.00120 0.00416 -0.00031
F1 0.00065 -0.00103 0.00047
F2 -0.00133 0.00205 0.00007
F3 -0.00599 -0.00536 0.00114
F4 -0.00141 0.00544 -0.00427
F5 0.00286 -0.00012 0.00426
F6 -0.00090 -0.00082 0.00249
Cd1 -0.03878 -0.11560 0.01322
Cd2 -0.00216 -0.00093 -0.00897
Cd3 -0.00153 -0.00130 0.00028
Cd4 -0.00213 -0.00310 -0.00024
Cd5 0.00058 0.00006 -0.00027
Pb1 0.00038 0.00346 0.01509
Bi1 0.00072 0.01214 -0.01544
Bi2 -0.00188 0.04054 0.00660
Bi3 0.00553 0.01175 0.02687
Bi4 0.00257 -0.00308 -0.00754
Bi5 0.00362 -0.01778 -0.02134
Bi6 0.00313 0.00379 0.00308

Cd1 moved by 0.00073 -0.01498 0.00005
O1 -0.00619 -0.02057 0.00607
O2 0.00536 0.01208 -0.00210
O3 0.00182 0.00393 -0.00047
O4 0.00129 0.00287 -0.00345
O5 0.00062 -0.00123 -0.00012
O6 0.00224 -0.00814 0.00144
O7 -0.02778 -0.04043 0.00472
O8 0.00132 -0.00099 -0.00115
O9 -0.00003 -0.00173 -0.00331
O10 0.00099 -0.00408 0.00110
O11 0.00070 -0.00186 -0.00122
O12 -0.00167 0.00078 0.00211
O13 0.00660 -0.01457 -0.00711
O14 -0.00021 0.00032 0.00047
O15 -0.00392 -0.00663 0.00103
O16 -0.00280 -0.00972 -0.00066
O17 0.00225 0.00331 0.00014
O18 0.00108 0.00386 -0.00004
F1 0.00099 -0.00220 -0.00029
F2 -0.00132 0.00064 -0.00092
F3 -0.00362 0.00235 0.00043
F4 -0.00157 0.00465 0.00109
F5 0.00248 0.00184 -0.00394
F6 -0.00151 -0.00081 0.00182
Cd1 0.04039 0.11080 -0.01087
Cd2 -0.00001 -0.00030 0.00888
Cd3 -0.00161 0.00196 0.00115
Cd4 -0.00099 0.00520 0.00085
Cd5 0.00110 0.00160 -0.00001
Pb1 -0.00102 -0.00321 -0.01577
Bi1 -0.01116 -0.00585 0.01289
Bi2 0.00336 -0.04004 -0.00186
Bi3 -0.00962 0.00309 -0.01177
Bi4 0.00459 -0.00803 -0.00312
Bi5 -0.00633 0.01322 0.02419
Bi6 0.00414 -0.00215 -0.00024

Cd1 moved by -0.00293 -0.00099 0.01468
O1 -0.00424 -0.00659 0.01493
O2 0.00171 0.00030 0.00724
O3 0.00351 -0.00582 0.00281
O4 0.00033 0.00122 0.00197
O5 0.00120 -0.00073 -0.00492
O6 -0.00071 -0.00001 0.02292
O7 -0.00597 -0.00921 0.01623
O8 0.00185 -0.00049 -0.00167
O9 -0.00113 0.00430 -0.00790
O10 0.00079 -0.00447 0.00169
O11 0.00139 -0.00470 -0.00563
O12 -0.00211 0.00033 0.00258
O13 -0.01824 0.00209 0.02473
O14 -0.00004 -0.00369 -0.00616
O15 0.01026 -0.00047 0.02259
O16 -0.00157 0.00383 0.00771
O17 0.00158 -0.00129 0.00222
O18 0.00120 0.00451 -0.00038
F1 0.00070 -0.00115 -0.00417
F2 -0.00196 0.00168 -0.00487
F3 -0.00436 -0.00050 0.00056
F4 -0.00144 0.00432 -0.00242
F5 0.00548 0.00409 -0.00168
F6 -0.00249 -0.00070 -0.00285
Cd1 0.02644 0.02553 -0.09401
Cd2 -0.00043 -0.00982 0.01115
Cd3 -0.00152 0.00093 0.00854
Cd4 -0.00177 0.00039 0.01626
Cd5 0.00078 0.00054 0.00723
Pb1 0.00444 0.01636 -0.00278
Bi1 -0.00826 -0.00961 -0.00772
Bi2 0.00654 -0.00692 -0.01340
Bi3 -0.00571 0.02888 -0.00684
Bi4 0.00317 -0.00847 0.00173
Bi5 -0.01318 -0.02806 -0.00973
Bi6 0.00375 0.00339 0.00402

Cd1 moved by 0.00293 0.00099 -0.01468
O1 0.00945 0.00616 -0.01302
O2 -0.00051 0.00029 -0.01596
O3 -0.00116 0.00350 -0.00844
O4 -0.00054 -0.00318 -0.00160
O5 0.00019 -0.00118 0.00621
O6 -0.00222 -0.00093 -0.02088
O7 0.01272 0.01152 -0.01475
O8 0.00079 -0.00146 -0.00066
O9 -0.00176 -0.00443 0.00495
O10 0.00104 -0.00375 0.00093
O11 -0.00042 0.00129 0.00433
O12 -0.00122 0.00109 0.00190
O13 0.02570 -0.00526 -0.03007
O14 -0.00027 0.00366 0.00268
O15 -0.01487 0.00722 -0.02289
O16 0.00245 -0.00244 -0.00983
O17 0.00414 -0.00790 -0.00285
O18 0.00108 0.00350 0.00004
F1 0.00094 -0.00208 0.00434
F2 -0.00070 0.00103 0.00401
F3 -0.00525 -0.00252 0.00097
F4 -0.00153 0.00579 -0.00080
F5 -0.00009 -0.00230 0.00205
F6 0.00008 -0.00094 0.00717
Cd1 -0.03172 -0.03060 0.09698
Cd2 -0.00172 0.00883 -0.01132
Cd3 -0.00162 -0.00027 -0.00711
Cd4 -0.00135 0.00170 -0.01537
Cd5 0.00090 0.00112 -0.00751
Pb1 -0.00511 -0.01592 0.00192
Bi1 -0.00223 0.01582 0.00495
Bi2 -0.00503 0.00716 0.01814
Bi3 0.00171 -0.01425 0.02223
Bi4 0.00398 -0.00259 -0.01234
Bi5 0.01059 0.02399 0.01285
Bi6 0.00354 -0.00168 -0.00128

Cd2 moved by 0.01500 0.00002 0.00000
O1 0.00792 -0.00030 0.00196
O2 -0.00027 0.00029 -0.00432
O3 0.00129 -0.00155 -0.00385
O4 0.01419 -0.01873 -0.01212
O5 0.01696 -0.00275 0.03855
O6 -0.00265 -0.00021 0.00447
O7 0.00304 -0.00047 0.00096
O8 0.00127 -0.00101 -0.00109
O9 0.08563 -0.01387 -0.03058
O10 0.00109 -0.00464 0.00153
O11 -0.00008 -0.00117 -0.00217
O12 -0.00171 0.00069 0.00226
O13 -0.00262 0.00312 -0.00453
O14 0.00002 0.00007 -0.00154
O15 -0.00366 0.00314 -0.00179
O16 0.00971 0.01695 -0.00960
O17 0.00302 -0.00386 -0.00062
O18 0.00102 0.00406 -0.00050
F1 0.00098 -0.00186 0.00159
F2 -0.00157 0.00036 -0.00160
F3 -0.00695 -0.00211 0.00184
F4 -0.00214 0.00500 -0.00181
F5 0.00261 0.00092 0.00016
F6 -0.00252 -0.00172 0.00252
Cd1 -0.00479 -0.00355 0.00042
Cd2 -0.25416 0.00867 0.00140
Cd3 0.01077 0.00276 0.00066
Cd4 -0.00118 0.00126 0.00061
Cd5 -0.00286 0.00141 0.00177
Pb1 0.00129 -0.00010 0.00033
Bi1 -0.00476 0.00297 -0.00088
Bi2 -0.00695 0.00286 0.00359
Bi3 0.00656 0.01095 0.00699
Bi4 0.04933 -0.00682 -0.00560
Bi5 0.07834 -0.00097 0.00946
Bi6 0.00382 0.00017 0.00150

Cd2 moved by -0.01500 -0.00002 0.00000
O1 -0.00293 -0.00076 0.00049
O2 0.00146 0.00030 -0.00438
O3 0.00106 -0.00075 -0.00182
O4 -0.01601 0.01821 0.01357
O5 -0.01613 0.00112 -0.03919
O6 -0.00029 -0.00067 -0.00244
O7 0.00369 0.00269 0.00077
O8 0.00139 -0.00094 -0.00125
O9 -0.08019 0.01278 0.02517
O10 0.00073 -0.00357 0.00110
O11 0.00105 -0.00222 0.00084
O12 -0.00163 0.00072 0.00223
O13 0.00796 -0.00562 0.00056
O14 -0.00037 -0.00006 -0.00194
O15 -0.00233 0.00352 0.00045
O16 -0.00878 -0.01667 0.00900
O17 0.00268 -0.00533 -0.00006
O18 0.00125 0.00395 0.00017
F1 0.00068 -0.00137 -0.00139
F2 -0.00110 0.00233 0.00073
F3 -0.00246 -0.00063 -0.00026
F4 -0.00083 0.00510 -0.00140
F5 0.00275 0.00083 0.00020
F6 0.00016 0.00009 0.00186
Cd1 0.00319 -0.00101 0.00089
Cd2 0.24595 -0.00990 0.00015
Cd3 -0.01386 -0.00217 0.00060
Cd4 -0.00197 0.00082 0.00007
Cd5 0.00451 0.00025 -0.00198
Pb1 -0.00196 0.00050 -0.00109
Bi1 -0.00567 0.00328 -0.00176
Bi2 0.00850 -0.00265 0.00113
Bi3 -0.01060 0.00376 0.00827
Bi4 -0.04217 -0.00373 -0.00556
Bi5 -0.08120 -0.00372 -0.00502
Bi6 0.00347 0.00151 0.00125

Cd2 moved by -0.00073 0.01498 -0.00005
O1 0.00446 0.00696 -0.00024
O2 -0.00238 -0.00301 -0.00296
O3 -0.00049 -0.00039 -0.00410
O4 -0.00956 0.02156 0.00456
O5 -0.00472 0.00858 -0.00746
O6 -0.00235 0.00374 0.00329
O7 0.00249 -0.00209 0.00271
O8 0.00144 -0.00096 -0.00112
O9 -0.01316 0.01165 0.00129
O10 -0.00017 -0.00509 0.00435
O11 0.00049 -0.00132 -0.00013
O12 -0.00183 0.00073 0.00231
O13 0.00280 -0.00616 0.00249
O14 -0.00002 0.00042 -0.00100
O15 -0.00284 0.00392 0.00024
O16 0.00515 0.02171 -0.00615
O17 0.00350 -0.00461 -0.00027
O18 0.00120 0.00797 -0.00190
F1 0.00095 -0.00073 -0.00096
F2 -0.00126 0.00217 -0.00015
F3 -0.01176 0.00093 0.00203
F4 -0.00203 0.00234 -0.00203
F5 0.00271 0.00065 0.00041
F6 -0.00075 -0.00018 0.00550
Cd1 -0.00196 -0.00259 -0.00913
Cd2 0.02148 -0.05828 0.01047
Cd3 -0.00005 -0.00059 0.00711
Cd4 -0.00167 0.00053 0.00010
Cd5 0.00118 -0.00178 -0.00163
Pb1 0.00084 -0.00102 -0.00162
Bi1 -0.00469 0.00435 -0.00248
Bi2 0.00181 0.00507 0.01776
Bi3 0.00375 0.03017 0.00711
Bi4 0.00195 -0.00687 -0.02245
Bi5 0.00212 -0.03901 -0.00592
Bi6 0.00336 0.00119 -0.00005

Cd2 moved by 0.00073 -0.01498 0.00005
O1 0.00048 -0.00806 0.00240
O2 0.00358 0.00362 -0.00577
O3 0.00283 -0.00190 -0.00158
O4 0.00829 -0.02295 -0.00361
O5 0.00622 -0.01058 0.00892
O6 -0.00059 -0.00464 -0.00124
O7 0.00424 0.00432 -0.00102
O8 0.00121 -0.00099 -0.00121
O9 0.00971 -0.01147 -0.00406
O10 0.00203 -0.00317 -0.00184
O11 0.00047 -0.00206 -0.00121
O12 -0.00150 0.00070 0.00217
O13 0.00251 0.00357 -0.00647
O14 -0.00032 -0.00040 -0.00249
O15 -0.00315 0.00272 -0.00158
O16 -0.00497 -0.02184 0.00583
O17 0.00220 -0.00457 -0.00041
O18 0.00108 -0.00009 0.00161
F1 0.00069 -0.00252 0.00113
F2 -0.00140 0.00051 -0.00072
F3 0.00252 -0.00299 -0.00031
F4 -0.00096 0.00777 -0.00116
F5 0.00264 0.00109 -0.00005
F6 -0.00163 -0.00141 -0.00116
Cd1 0.00038 -0.00194 0.01056
Cd2 -0.02134 0.05705 -0.01230
Cd3 -0.00308 0.00140 -0.00572
Cd4 -0.00147 0.00155 0.00060
Cd5 0.00047 0.00344 0.00144
Pb1 -0.00150 0.00141 0.00085
Bi1 -0.00574 0.00190 -0.00015
Bi2 -0.00026 -0.00494 -0.01286
Bi3 -0.00777 -0.01545 0.00822
Bi4 0.00531 -0.00457 0.01158
Bi5 -0.00510 0.03500 0.00876
Bi6 0.00393 0.00047 0.00282

Cd2 moved by -0.00293 -0.00099 0.01468
O1 0.00157 0.00041 0.01396
O2 -0.00079 -0.00126 -0.00651
O3 0.00130 -0.00089 -0.01067
O4 -0.00841 0.00689 0.02135
O5 0.01989 -0.00105 0.04507
O6 -0.00128 -0.00125 -0.00583
O7 0.00519 0.00185 -0.00029
O8 0.00193 -0.00046 -0.00167
O9 -0.03899 0.00380 0.02526
O10 0.00084 -0.00208 0.00148
O11 -0.00076 0.00017 -0.00702
O12 -0.00230 0.00023 0.00264
O13 0.00209 0.00317 0.00040
O14 -0.00071 0.00104 -0.00663
O15 -0.00333 0.00384 -0.00543
O16 -0.00798 -0.01692 0.01626
O17 0.00215 -0.00401 -0.00448
O18 0.00089 0.00283 0.00036
F1 0.00167 -0.00250 -0.00444
F2 -0.00183 -0.00021 -0.00558
F3 -0.00692 0.00084 0.01212
F4 -0.00151 0.00547 0.00227
F5 0.00154 0.00040 -0.00208
F6 0.00349 0.00284 -0.00153
Cd1 -0.00020 -0.01084 0.01204
Cd2 0.04905 0.01236 -0.12853
Cd3 0.00265 0.01017 0.00157
Cd4 -0.00173 0.00079 0.00738
Cd5 -0.00015 0.00034 0.01768
Pb1 -0.00083 0.00040 0.01173
Bi1 -0.00405 0.00296 0.00419
Bi2 -0.00081 0.01550 0.01728
Bi3 -0.00566 -0.00061 0.00175
Bi4 0.00658 -0.02522 -0.02612
Bi5 -0.01615 -0.00731 -0.00924
Bi6 0.00354 -0.00172 0.01124

Cd2 moved by 0.00293 0.00099 -0.01468
O1 0.00393 -0.00134 -0.01056
O2 0.00196 0.00182 -0.00214
O3 0.00105 -0.00143 0.00501
O4 0.00744 -0.00828 -0.02084
O5 -0.02079 -0.00056 -0.04634
O6 -0.00164 0.00037 0.00788
O7 0.00156 0.00036 0.00208
O8 0.00071 -0.00150 -0.00066
O9 0.03716 -0.00410 -0.02774
O10 0.00098 -0.00617 0.00114
O11 0.00175 -0.00357 0.00572
O12 -0.00103 0.00120 0.00184
O13 0.00319 -0.00568 -0.00426
O14 0.00036 -0.00104 0.00316
O15 -0.00267 0.00283 0.00409
O16 0.00853 0.01699 -0.01715
O17 0.00356 -0.00519 0.00381
O18 0.00138 0.00519 -0.00068
F1 -0.00006 -0.00070 0.00464
F2 -0.00082 0.00292 0.00473
F3 -0.00263 -0.00388 -0.01057
F4 -0.00146 0.00463 -0.00548
F5 0.00382 0.00135 0.00245
F6 -0.00599 -0.00451 0.00584
Cd1 -0.00138 0.00606 -0.01054
Cd2 -0.04858 -0.01302 0.12851
Cd3 -0.00579 -0.00953 -0.00006
Cd4 -0.00141 0.00128 -0.00671
Cd5 0.00179 0.00132 -0.01818
Pb1 0.00017 0.00000 -0.01249
Bi1 -0.00638 0.00329 -0.00687
Bi2 0.00234 -0.01500 -0.01237
Bi3 0.00161 0.01534 0.01339
Bi4 0.00069 0.01416 0.01582
Bi5 0.01290 0.00293 0.01199
Bi6 0.00374 0.00341 -0.00849

Cd3 moved by 0.01500 0.00002 0.00000
O1 0.00087 0.00012 0.00268
O2 0.00084 0.00020 -0.00441
O3 0.00152 -0.00138 -0.00247
O4 0.00341 0.00026 -0.00134
O5 0.02487 0.02061 -0.00064
O6 -0.00142 -0.00075 -0.00002
O7 0.00330 0.00150 0.00079
O8 0.00055 -0.00139 -0.00052
O9 0.01045 -0.00534 -0.00725
O10 0.00332 -0.00439 0.00087
O11 0.00200 -0.00267 0.00122
O12 -0.00041 0.00106 0.00140
O13 0.00343 -0.00219 -0.00026
O14 -0.00131 0.00227 -0.00356
O15 -0.00286 0.00330 0.00020
O16 0.00296 0.00003 -0.00519
O17 0.00259 -0.00432 -0.00035
O18 0.00281 0.00307 0.00043
F1 0.03451 -0.00147 0.02836
F2 0.01211 -0.00425 -0.01365
F3 -0.00344 -0.00020 -0.00122
F4 0.00007 0.02005 -0.00760
F5 0.00273 0.00003 -0.00096
F6 -0.00190 0.00166 0.00284
Cd1 -0.00011 -0.00223 0.00087
Cd2 0.01126 0.00163 0.00701
Cd3 -0.09784 -0.03235 0.00198
Cd4 -0.01080 0.00076 0.00536
Cd5 0.02210 0.00388 -0.00891
Pb1 0.00047 0.00029 -0.00045
Bi1 -0.00438 0.00299 -0.00159
Bi2 0.00100 -0.00054 0.00236
Bi3 -0.00441 0.00780 0.00767
Bi4 -0.01223 -0.00763 0.00073
Bi5 -0.00839 -0.00105 -0.00592
Bi6 0.00234 0.00063 0.00155

Cd3 moved by -0.01500 -0.00002 0.00000
O1 0.00400 -0.00122 -0.00060
O2 0.00035 0.00038 -0.00429
O3 0.00083 -0.00093 -0.00319
O4 -0.00363 -0.00221 0.00174
O5 -0.02272 -0.02080 0.00206
O6 -0.00155 -0.00014 0.00207
O7 0.00344 0.00073 0.00095
O8 0.00207 -0.00057 -0.00181
O9 -0.01352 0.00574 0.00492
O10 -0.00131 -0.00390 0.00178
O11 -0.00101 -0.00072 -0.00252
O12 -0.00291 0.00037 0.00306
O13 0.00190 -0.00035 -0.00368
O14 0.00096 -0.00227 0.00010
O15 -0.00313 0.00337 -0.00154
O16 -0.00149 0.00131 0.00394
O17 0.00311 -0.00487 -0.00031
O18 -0.00051 0.00490 -0.00073
F1 -0.03496 -0.00137 -0.03081
F2 -0.01454 0.00684 0.01188
F3 -0.00618 -0.00279 0.00278
F4 -0.00266 -0.00919 0.00414
F5 0.00262 0.00172 0.00133
F6 -0.00053 -0.00332 0.00147
Cd1 -0.00150 -0.00237 0.00048
Cd2 -0.01338 -0.00265 -0.00686
Cd3 0.09529 0.02961 0.00267
Cd4 0.00771 0.00131 -0.00466
Cd5 -0.02042 -0.00200 0.00842
Pb1 -0.00112 0.00011 -0.00033
Bi1 -0.00605 0.00326 -0.00107
Bi2 0.00051 0.00079 0.00240
Bi3 0.00034 0.00694 0.00751
Bi4 0.01941 -0.00354 -0.01138
Bi5 0.00558 -0.00326 0.00885
Bi6 0.00495 0.00106 0.00121

Cd3 moved by -0.00073 0.01498 -0.00005
O1 0.00408 -0.00104 -0.00261
O2 -0.00252 -0.00167 -0.00268
O3 0.00118 -0.00186 -0.00312
O4 -0.00095 -0.00405 -0.00388
O5 0.03892 0.04748 0.00396
O6 -0.00150 -0.00002 0.00034
O7 0.00520 0.00209 0.00421
O8 0.00230 -0.00064 -0.00147
O9 -0.01690 0.01707 0.00990
O10 -0.00007 -0.00817 0.00505
O11 0.00116 -0.00332 0.00272
O12 -0.00288 0.00034 0.00290
O13 0.00260 0.00339 -0.00106
O14 -0.00060 -0.00083 -0.00087
O15 -0.00282 0.00456 -0.00077
O16 0.00088 0.00843 -0.00088
O17 0.00298 -0.00570 -0.00060
O18 0.00081 0.01035 -0.00474
F1 -0.00802 0.00228 -0.00536
F2 -0.00198 0.00923 0.00042
F3 -0.00328 -0.00757 -0.00130
F4 0.01085 0.09522 -0.03162
F5 0.00261 0.00104 -0.00009
F6 -0.00180 -0.00626 0.00376
Cd1 -0.00105 -0.00394 0.00110
Cd2 0.00082 -0.00157 0.01017
Cd3 -0.02823 -0.21675 0.01981
Cd4 -0.00014 -0.00289 -0.00203
Cd5 0.00650 -0.00016 -0.01297
Pb1 0.00001 0.00030 -0.00109
Bi1 -0.00477 0.00375 -0.00077
Bi2 0.00144 0.00371 0.00462
Bi3 -0.00209 0.00925 -0.01334
Bi4 -0.00708 0.05127 0.00408
Bi5 0.00140 -0.00906 0.01711
Bi6 0.00297 0.00571 0.00108

Cd3 moved by 0.00073 -0.01498 0.00005
O1 0.00079 -0.00005 0.00470
O2 0.00373 0.00226 -0.00605
O3 0.00117 -0.00044 -0.00254
O4 0.00074 0.00214 0.00423
O5 -0.03467 -0.04598 -0.00225
O6 -0.00147 -0.00085 0.00170
O7 0.00153 0.00012 -0.00251
O8 0.00032 -0.00131 -0.00085
O9 0.01314 -0.01632 -0.01149
O10 0.00195 0.00005 -0.00247
O11 -0.00019 -0.00004 -0.00399
O12 -0.00044 0.00110 0.00158
O13 0.00275 -0.00594 -0.00288
O14 0.00025 0.00088 -0.00262
O15 -0.00317 0.00211 -0.00059
O16 0.00053 -0.00708 -0.00035
O17 0.00273 -0.00349 -0.00007
O18 0.00148 -0.00244 0.00449
F1 0.00998 -0.00564 0.00582
F2 -0.00075 -0.00638 -0.00115
F3 -0.00630 0.00456 0.00283
F4 -0.01489 -0.09345 0.03248
F5 0.00273 0.00069 0.00043
F6 -0.00060 0.00462 0.00057
Cd1 -0.00055 -0.00066 0.00025
Cd2 -0.00292 0.00037 -0.01013
Cd3 0.02380 0.22100 -0.02514
Cd4 -0.00300 0.00489 0.00287
Cd5 -0.00474 0.00166 0.01259
Pb1 -0.00065 0.00008 0.00033
Bi1 -0.00566 0.00251 -0.00185
Bi2 0.00007 -0.00346 0.00016
Bi3 -0.00198 0.00548 0.02874
Bi4 0.01418 -0.06168 -0.01440
Bi5 -0.00423 0.00471 -0.01409
Bi6 0.00431 -0.00405 0.00163

Cd3 moved by -0.00293 -0.00099 0.01468
O1 0.00432 -0.00327 -0.00496
O2 0.00139 0.00102 -0.01218
O3 0.00016 0.00057 -0.01038
O4 -0.00335 -0.00446 -0.00005
O5 -0.01035 -0.00319 0.01610
O6 -0.00058 -0.00192 -0.00714
O7 0.00405 0.00178 -0.00811
O8 0.00220 -0.00064 -0.00142
O9 -0.01489 0.01100 0.01669
O10 0.00126 -0.00158 -0.00031
O11 0.00044 0.00431 -0.00521
O12 -0.00310 0.00083 0.00290
O13 0.00396 0.00014 -0.00819
O14 -0.00109 0.00413 -0.00725
O15 -0.00253 0.00396 -0.00796
O16 -0.00229 -0.00040 -0.01129
O17 0.00218 -0.00368 -0.00505
O18 0.00101 0.00034 0.00145
F1 0.02676 -0.00039 0.02919
F2 -0.01848 0.01242 0.03023
F3 -0.00506 -0.00339 0.00049
F4 -0.00724 -0.04178 0.01638
F5 -0.00066 -0.00161 -0.00512
F6 0.00158 0.00192 0.00860
Cd1 0.00021 -0.00255 0.00864
Cd2 -0.00363 0.00537 -0.00087
Cd3 0.01923 0.04269 -0.13322
Cd4 0.00325 -0.00658 0.02675
Cd5 -0.00693 -0.02160 -0.00139
Pb1 -0.00124 -0.00143 0.01201
Bi1 -0.00381 0.00418 0.01080
Bi2 0.00069 0.00200 0.01117
Bi3 -0.00178 -0.00284 0.02614
Bi4 0.01055 -0.00142 -0.02133
Bi5 -0.00093 0.00751 0.02766
Bi6 0.00468 -0.00146 0.00620

Cd3 moved by 0.00293 0.00099 -0.01468
O1 0.00054 0.00215 0.00706
O2 -0.00018 -0.00042 0.00349
O3 0.00221 -0.00289 0.00472
O4 0.00312 0.00249 0.00052
O5 0.01157 0.00112 -0.01464
O6 -0.00239 0.00102 0.00919
O7 0.00269 0.00046 0.00986
O8 0.00042 -0.00131 -0.00091
O9 0.01120 -0.00988 -0.01863
O10 0.00055 -0.00662 0.00293
O11 0.00053 -0.00776 0.00391
O12 -0.00022 0.00060 0.00157
O13 0.00139 -0.00265 0.00421
O14 0.00074 -0.00413 0.00376
O15 -0.00348 0.00269 0.00663
O16 0.00365 0.00171 0.01002
O17 0.00352 -0.00549 0.00438
O18 0.00125 0.00766 -0.00180
F1 -0.02674 -0.00266 -0.02998
F2 0.01794 -0.01037 -0.03471
F3 -0.00456 0.00037 0.00113
F4 0.00432 0.05024 -0.01966
F5 0.00604 0.00337 0.00550
F6 -0.00399 -0.00354 -0.00434
Cd1 -0.00181 -0.00205 -0.00728
Cd2 0.00146 -0.00648 0.00074
Cd3 -0.02192 -0.04130 0.13842
Cd4 -0.00654 0.00876 -0.02639
Cd5 0.00884 0.02345 0.00121
Pb1 0.00059 0.00185 -0.01279
Bi1 -0.00663 0.00206 -0.01346
Bi2 0.00081 -0.00175 -0.00646
Bi3 -0.00229 0.01740 -0.01091
Bi4 -0.00331 -0.00967 0.01052
Bi5 -0.00193 -0.01159 -0.02445
Bi6 0.00258 0.00315 -0.00339

Cd4 moved by 0.01500 0.00002 0.00000
O1 0.00241 -0.00162 0.00210
O2 0.00024 0.00025 -0.00564
O3 0.00454 -0.00430 -0.00338
O4 0.00024 -0.00105 0.00023
O5 0.00055 -0.00275 -0.00157
O6 -0.00367 -0.00116 0.00024
O7 0.00234 0.00129 -0.00060
O8 0.00076 -0.00136 -0.00072
O9 -0.00125 0.00029 -0.00014
O10 0.00067 -0.00396 0.00122
O11 0.01157 0.00620 0.00355
O12 -0.00081 0.00099 0.00175
O13 0.00207 -0.00087 -0.00068
O14 0.01970 -0.01483 -0.00037
O15 0.01221 0.00443 -0.02213
O16 0.00080 0.00077 -0.00082
O17 0.00071 -0.00025 -0.00194
O18 0.00115 0.00387 -0.00010
F1 0.01601 0.00314 -0.01481
F2 0.02661 -0.01837 0.02249
F3 -0.00476 -0.00170 0.00066
F4 -0.00095 0.00527 -0.00185
F5 0.00925 0.02444 0.00815
F6 -0.00036 0.00077 0.00433
Cd1 -0.00502 -0.00309 -0.00041
Cd2 -0.00067 -0.00067 -0.00008
Cd3 -0.01085 0.00133 0.00391
Cd4 -0.13859 -0.01306 0.00365
Cd5 0.02959 0.00385 0.00006
Pb1 0.02713 0.01626 -0.00496
Bi1 0.01075 -0.00051 0.00254
Bi2 0.00025 0.00119 0.00338
Bi3 -0.00161 0.00658 0.00821
Bi4 0.00166 -0.00518 -0.00615
Bi5 -0.00058 -0.00142 0.00031
Bi6 -0.01207 -0.00479 -0.00045

Cd4 moved by -0.01500 -0.00002 0.00000
O1 0.00247 0.00051 -0.00003
O2 0.00097 0.00035 -0.00304
O3 -0.00221 0.00200 -0.00228
O4 -0.00047 -0.00090 0.00016
O5 0.00085 0.00084 0.00282
O6 0.00073 0.00028 0.00180
O7 0.00437 0.00093 0.00232
O8 0.00188 -0.00060 -0.00162
O9 -0.00160 -0.00039 -0.00279
O10 0.00116 -0.00427 0.00142
O11 -0.01032 -0.00871 -0.00471
O12 -0.00251 0.00043 0.00273
O13 0.00328 -0.00165 -0.00326
O14 -0.02172 0.01668 -0.00339
O15 -0.01770 0.00234 0.01948
O16 0.00059 0.00058 -0.00046
O17 0.00498 -0.00891 0.00125
O18 0.00112 0.00415 -0.00024
F1 -0.01470 -0.00653 0.01612
F2 -0.02794 0.01999 -0.02149
F3 -0.00484 -0.00133 0.00090
F4 -0.00203 0.00483 -0.00135
F5 -0.00366 -0.02324 -0.00802
F6 -0.00207 -0.00241 -0.00003
Cd1 0.00344 -0.00152 0.00183
Cd2 -0.00147 -0.00050 0.00009
Cd3 0.00766 -0.00065 -0.00251
Cd4 0.13498 0.01360 -0.00430
Cd5 -0.02791 -0.00194 0.00000
Pb1 -0.02777 -0.01555 0.00395
Bi1 -0.02109 0.00666 -0.00528
Bi2 0.00125 -0.00094 0.00140
Bi3 -0.00246 0.00815 0.00706
Bi4 0.00548 -0.00591 -0.00447
Bi5 -0.00223 -0.00290 0.00272
Bi6 0.01948 0.00650 0.00321

Cd4 moved by -0.00073 0.01498 -0.00005
O1 0.00263 -0.00055 0.00201
O2 -0.00211 -0.00314 -0.00905
O3 0.00169 -0.00753 0.00409
O4 0.00008 -0.00081 0.00034
O5 0.00103 0.00222 -0.00055
O6 -0.00038 -0.00047 0.00379
O7 0.00331 0.00158 -0.00515
O8 0.00145 -0.00065 -0.00158
O9 -0.00145 0.00075 -0.00088
O10 0.00096 -0.00409 0.00143
O11 0.01602 0.02331 0.00708
O12 -0.00209 0.00064 0.00244
O13 0.00241 -0.00001 -0.00124
O14 -0.02489 0.02251 -0.00305
O15 0.00031 0.01536 0.00179
O16 0.00066 0.00212 -0.00032
O17 0.00281 -0.01828 0.00507
O18 0.00112 0.00403 -0.00024
F1 0.00187 0.00605 -0.00471
F2 -0.01498 0.01750 -0.01248
F3 -0.00502 -0.00215 0.00055
F4 -0.00146 0.00375 -0.00054
F5 0.01941 0.05622 0.01984
F6 -0.00182 -0.00231 -0.00193
Cd1 -0.00207 -0.00648 -0.00054
Cd2 -0.00087 -0.00108 -0.00027
Cd3 -0.00143 -0.00362 -0.00775
Cd4 -0.00691 -0.17183 0.00008
Cd5 0.00150 -0.01186 0.01212
Pb1 0.00822 0.00866 -0.02857
Bi1 0.00501 0.01354 0.01589
Bi2 0.00141 0.00541 -0.00049
Bi3 -0.00136 0.00654 0.00908
Bi4 0.00438 -0.00470 -0.00176
Bi5 -0.00198 -0.00359 -0.00100
Bi6 -0.00747 0.05293 -0.00353

Cd4 moved by 0.00073 -0.01498 0.00005
O1 0.00224 -0.00053 0.00007
O2 0.00331 0.00373 0.00039
O3 0.00064 0.00521 -0.00967
O4 -0.00030 -0.00113 0.00007
O5 0.00035 -0.00407 0.00185
O6 -0.00255 -0.00038 -0.00177
O7 0.00342 0.00062 0.00693
O8 0.00118 -0.00131 -0.00076
O9 -0.00141 -0.00084 -0.00202
O10 0.00086 -0.00414 0.00121
O11 -0.01352 -0.02420 -0.00783
O12 -0.00122 0.00079 0.00203
O13 0.00294 -0.00252 -0.00270
O14 0.02251 -0.02103 -0.00070
O15 -0.00640 -0.00870 -0.00289
O16 0.00073 -0.00078 -0.00094
O17 0.00292 0.00910 -0.00570
O18 0.00115 0.00399 -0.00011
F1 -0.00017 -0.00910 0.00483
F2 0.01281 -0.01468 0.01210
F3 -0.00458 -0.00086 0.00102
F4 -0.00152 0.00633 -0.00264
F5 -0.01632 -0.05890 -0.02176
F6 -0.00058 0.00070 0.00619
Cd1 0.00051 0.00189 0.00195
Cd2 -0.00127 -0.00009 0.00025
Cd3 -0.00175 0.00432 0.00904
Cd4 0.00613 0.17347 0.00224
Cd5 0.00020 0.01331 -0.01236
Pb1 -0.00867 -0.00838 0.02758
Bi1 -0.01551 -0.00723 -0.01866
Bi2 0.00008 -0.00519 0.00516
Bi3 -0.00271 0.00820 0.00613
Bi4 0.00280 -0.00642 -0.00884
Bi5 -0.00083 -0.00073 0.00401
Bi6 0.01452 -0.05050 0.00628

Cd4 moved by -0.00293 -0.00099 0.01468
O1 0.00354 0.00052 -0.00449
O2 0.00109 -0.00042 -0.00829
O3 -0.00140 0.00252 0.00009
O4 -0.00080 -0.00028 -0.00648
O5 0.00130 -0.00716 -0.00630
O6 0.00112 0.00181 -0.00747
O7 0.00133 -0.00154 -0.00478
O8 0.00018 -0.00173 -0.00046
O9 -0.00120 -0.00077 -0.00993
O10 0.00096 -0.00444 0.00129
O11 -0.00097 -0.00294 0.01336
O12 -0.00051 0.00101 0.00157
O13 0.00422 -0.00176 -0.00664
O14 0.00108 -0.00067 0.00987
O15 -0.02119 0.00592 0.04048
O16 0.00094 0.00165 -0.00589
O17 0.00484 -0.01105 0.00245
O18 0.00130 0.00434 -0.00029
F1 -0.02178 -0.01446 0.03680
F2 0.01915 -0.01388 0.02302
F3 -0.00394 -0.00229 -0.00303
F4 -0.00190 0.00856 -0.00747
F5 0.00923 0.01757 0.00973
F6 -0.00274 -0.00534 0.00270
Cd1 0.00303 -0.00221 0.01723
Cd2 -0.00090 -0.00074 0.00712
Cd3 0.00523 -0.00171 0.02821
Cd4 0.02905 0.01441 -0.14758
Cd5 -0.00672 0.02106 -0.00339
Pb1 -0.01864 -0.02462 -0.00556
Bi1 -0.00984 0.01575 -0.00035
Bi2 0.00073 0.00015 0.00739
Bi3 -0.00169 0.00775 0.01886
Bi4 0.00243 -0.00271 0.00394
Bi5 -0.00110 -0.00430 0.01694
Bi6 0.00456 0.00198 -0.01269

Cd4 moved by 0.00293 0.00099 -0.01468
O1 0.00135 -0.00166 0.00655
O2 0.00011 0.00101 -0.00048
O3 0.00373 -0.00486 -0.00583
O4 0.00056 -0.00167 0.00686
O5 0.00006 0.00522 0.00757
O6 -0.00406 -0.00271 0.00948
O7 0.00545 0.00380 0.00645
O8 0.00244 -0.00024 -0.00187
O9 -0.00167 0.00064 0.00696
O10 0.00087 -0.00378 0.00134
O11 0.00192 -0.00058 -0.01474
O12 -0.00280 0.00043 0.00289
O13 0.00112 -0.00076 0.00270
O14 -0.00121 0.00039 -0.01329
O15 0.01785 0.00102 -0.04554
O16 0.00046 -0.00030 0.00460
O17 0.00084 0.00194 -0.00320
O18 0.00098 0.00367 -0.00005
F1 0.02107 0.01044 -0.03309
F2 -0.02062 0.01600 -0.02319
F3 -0.00566 -0.00074 0.00457
F4 -0.00108 0.00157 0.00425
F5 -0.00404 -0.01587 -0.00909
F6 0.00034 0.00366 0.00165
Cd1 -0.00469 -0.00240 -0.01612
Cd2 -0.00124 -0.00042 -0.00711
Cd3 -0.00822 0.00231 -0.02643
Cd4 -0.03411 -0.01092 0.14742
Cd5 0.00818 -0.01926 0.00294
Pb1 0.01830 0.02533 0.00495
Bi1 -0.00040 -0.00958 -0.00212
Bi2 0.00076 0.00014 -0.00257
Bi3 -0.00239 0.00694 -0.00356
Bi4 0.00473 -0.00833 -0.01455
Bi5 -0.00170 -0.00001 -0.01387
Bi6 0.00276 -0.00043 0.01547

Cd5 moved by 0.01500 0.00002 0.00000
O1 0.00289 -0.00066 0.00081
O2 0.00070 0.00035 -0.00436
O3 -0.00291 0.00198 -0.00362
O4 -0.00221 0.00053 -0.00030
O5 0.02241 -0.00058 -0.03770
O6 -0.00123 -0.00025 0.00289
O7 0.00345 0.00105 0.00097
O8 0.00108 -0.00114 -0.00110
O9 -0.00339 -0.00024 -0.00460
O10 0.00112 -0.00443 0.00139
O11 0.01837 -0.01049 0.01355
O12 -0.00176 0.00064 0.00223
O13 0.00267 -0.00111 -0.00227
O14 0.01546 -0.00052 -0.01541
O15 -0.00291 0.00144 -0.00324
O16 0.00003 0.00018 0.00060
O17 0.00407 -0.00675 -0.00056
O18 0.00113 0.00409 -0.00015
F1 0.02575 -0.02957 0.00465
F2 0.00647 0.01995 0.00234
F3 -0.00576 -0.00111 0.00157
F4 -0.00225 0.00522 -0.00219
F5 0.00260 0.00181 0.00149
F6 0.01657 0.01754 0.00932
Cd1 -0.00017 -0.00253 0.00072
Cd2 -0.00477 -0.00041 -0.00175
Cd3 0.01970 0.00688 -0.00257
Cd4 0.02718 0.00294 -0.00155
Cd5 -0.16968 -0.01094 0.02942
Pb1 -0.01327 0.00057 0.00647
Bi1 -0.00696 0.00348 -0.00161
Bi2 0.00094 0.00070 0.00264
Bi3 -0.00188 0.00740 0.00793
Bi4 0.02277 -0.01155 0.00166
Bi5 -0.00114 -0.00257 0.00154
Bi6 0.02488 0.00807 -0.00924

Cd5 moved by -0.01500 -0.00002 0.00000
O1 0.00200 -0.00045 0.00127
O2 0.00050 0.00025 -0.00435
O3 0.00527 -0.00428 -0.00202
O4 0.00196 -0.00246 0.00072
O5 -0.02138 -0.00116 0.04088
O6 -0.00174 -0.00064 -0.00084
O7 0.00328 0.00117 0.00076
O8 0.00157 -0.00080 -0.00125
O9 0.00049 0.00012 0.00163
O10 0.00071 -0.00379 0.00124
O11 -0.01887 0.00816 -0.01645
O12 -0.00158 0.00076 0.00226
O13 0.00267 -0.00141 -0.00166
O14 -0.01538 0.00081 0.01077
O15 -0.00311 0.00522 0.00193
O16 0.00135 0.00115 -0.00186
O17 0.00164 -0.00242 -0.00010
O18 0.00115 0.00393 -0.00019
F1 -0.02197 0.02400 -0.00407
F2 -0.00958 -0.01842 -0.00340
F3 -0.00385 -0.00191 0.00000
F4 -0.00073 0.00490 -0.00101
F5 0.00277 -0.00004 -0.00111
F6 -0.01750 -0.01755 -0.00412
Cd1 -0.00144 -0.00207 0.00062
Cd2 0.00259 -0.00075 0.00168
Cd3 -0.02281 -0.00640 0.00422
Cd4 -0.03032 -0.00110 0.00185
Cd5 0.16941 0.01322 -0.02971
Pb1 0.01272 -0.00019 -0.00720
Bi1 -0.00348 0.00276 -0.00105
Bi2 0.00056 -0.00045 0.00211
Bi3 -0.00219 0.00732 0.00732
Bi4 -0.01548 0.00048 -0.01213
Bi5 -0.00165 -0.00173 0.00147
Bi6 -0.01762 -0.00625 0.01175

Cd5 moved by -0.00073 0.01498 -0.00005
O1 0.00220 0.00011 0.00179
O2 -0.00082 -0.00120 -0.00497
O3 0.00096 -0.00255 0.00226
O4 -0.00029 0.00107 -0.00226
O5 -0.00073 0.01002 0.00751
O6 -0.00129 0.00005 0.00171
O7 0.00387 0.00113 0.00044
O8 0.00036 -0.00091 -0.00020
O9 -0.00050 0.00317 0.00017
O10 0.00073 -0.00305 0.00085
O11 -0.01080 0.01283 -0.00923
O12 -0.00068 0.00320 0.00151
O13 0.00277 -0.00078 -0.00140
O14 0.00233 0.00986 -0.00500
O15 -0.00226 0.00760 -0.00126
O16 0.00061 0.00181 0.00009
O17 0.00336 -0.00763 0.00215
O18 0.00102 0.00325 0.00018
F1 -0.02181 0.02740 -0.00267
F2 0.01004 0.03304 0.00206
F3 -0.00481 -0.00208 0.00045
F4 -0.00119 0.00055 0.00174
F5 0.00142 -0.00302 -0.00314
F6 0.01206 0.01700 0.00658
Cd1 -0.00079 -0.00305 0.00031
Cd2 -0.00033 -0.00317 -0.00057
Cd3 0.00035 -0.00072 -0.02150
Cd4 -0.00007 -0.01139 0.02072
Cd5 -0.00363 -0.10881 0.00970
Pb1 0.00004 -0.00358 -0.01280
Bi1 -0.00470 0.00776 0.00300
Bi2 0.00107 0.00145 0.00024
Bi3 -0.00201 0.00821 0.00540
Bi4 0.00829 -0.00669 0.00942
Bi5 -0.00226 -0.00417 -0.00026
Bi6 0.00750 0.01326 -0.01306

Cd5 moved by 0.00073 -0.01498 0.00005
O1 0.00268 -0.00121 0.00029
O2 0.00203 0.00180 -0.00372
O3 0.00139 0.00027 -0.00792
O4 0.00004 -0.00300 0.00268
O5 0.00229 -0.01200 -0.00664
O6 -0.00168 -0.00093 0.00032
O7 0.00285 0.00109 0.00130
O8 0.00222 -0.00107 -0.00208
O9 -0.00237 -0.00329 -0.00308
O10 0.00110 -0.00516 0.00177
O11 0.01129 -0.01617 0.00756
O12 -0.00258 -0.00170 0.00292
O13 0.00257 -0.00175 -0.00253
O14 -0.00264 -0.00988 0.00150
O15 -0.00375 -0.00097 -0.00007
O16 0.00078 -0.00049 -0.00135
O17 0.00233 -0.00150 -0.00282
O18 0.00125 0.00475 -0.00052
F1 0.02560 -0.03199 0.00315
F2 -0.01441 -0.03269 -0.00334
F3 -0.00481 -0.00093 0.00111
F4 -0.00179 0.00958 -0.00497
F5 0.00393 0.00478 0.00353
F6 -0.01338 -0.01803 -0.00177
Cd1 -0.00082 -0.00154 0.00104
Cd2 -0.00184 0.00201 0.00049
Cd3 -0.00352 0.00151 0.02308
Cd4 -0.00311 0.01364 -0.02012
Cd5 0.00401 0.11360 -0.00952
Pb1 -0.00060 0.00388 0.01211
Bi1 -0.00574 -0.00153 -0.00571
Bi2 0.00043 -0.00121 0.00451
Bi3 -0.00205 0.00652 0.00987
Bi4 -0.00105 -0.00455 -0.02003
Bi5 -0.00053 -0.00012 0.00326
Bi6 -0.00014 -0.01172 0.01567

Cd5 moved by -0.00293 -0.00099 0.01468
O1 0.00422 -0.00188 -0.00601
O2 0.00098 0.00074 -0.01098
O3 -0.00015 0.00240 -0.01147
O4 -0.00018 -0.00175 -0.00984
O5 -0.03839 0.00060 0.08034
O6 -0.00106 -0.00084 -0.00973
O7 0.00344 0.00107 -0.00630
O8 0.00084 -0.00195 -0.00029
O9 -0.00090 0.00119 -0.01159
O10 0.00068 -0.00504 0.00218
O11 0.01168 -0.00753 0.01605
O12 -0.00111 0.00151 0.00164
O13 0.00393 -0.00083 -0.00605
O14 -0.01855 -0.00074 0.03093
O15 -0.00448 0.00138 -0.00751
O16 0.00195 0.00362 -0.00771
O17 0.00189 0.00117 -0.00668
O18 0.00134 0.00510 -0.00106
F1 0.00044 -0.00060 0.00912
F2 -0.00328 -0.00226 0.00915
F3 -0.00226 -0.00386 -0.00593
F4 -0.00128 0.00408 -0.00274
F5 0.00160 0.00101 -0.00110
F6 0.00329 0.00176 0.01345
Cd1 0.00006 -0.00226 0.00825
Cd2 0.00146 -0.00181 0.01870
Cd3 -0.01450 -0.01394 -0.00108
Cd4 -0.00728 0.01338 -0.00293
Cd5 0.06538 0.01952 -0.18431
Pb1 0.00899 -0.00856 0.03619
Bi1 -0.00394 0.00257 0.00636
Bi2 0.00080 0.00127 0.01506
Bi3 -0.00206 0.00648 0.01900
Bi4 -0.01004 0.00987 0.00553
Bi5 -0.00096 -0.00436 0.02034
Bi6 -0.00254 -0.02051 0.00099

Cd5 moved by 0.00293 0.00099 -0.01468
O1 0.00066 0.00077 0.00808
O2 0.00022 -0.00015 0.00226
O3 0.00251 -0.00470 0.00574
O4 -0.00003 -0.00021 0.01027
O5 0.03568 -0.00179 -0.07277
O6 -0.00191 -0.00005 0.01180
O7 0.00330 0.00116 0.00802
O8 0.00179 -0.00001 -0.00204
O9 -0.00202 -0.00132 0.00866
O10 0.00114 -0.00318 0.00045
O11 -0.01154 0.00458 -0.01770
O12 -0.00222 -0.00009 0.00283
O13 0.00142 -0.00169 0.00212
O14 0.02038 0.00150 -0.03772
O15 -0.00150 0.00527 0.00617
O16 -0.00054 -0.00226 0.00642
O17 0.00381 -0.01036 0.00599
O18 0.00093 0.00292 0.00071
F1 0.00093 -0.00232 -0.00898
F2 0.00070 0.00518 -0.01003
F3 -0.00734 0.00082 0.00747
F4 -0.00169 0.00602 -0.00043
F5 0.00374 0.00074 0.00144
F6 -0.00568 -0.00344 -0.00930
Cd1 -0.00166 -0.00234 -0.00690
Cd2 -0.00358 0.00063 -0.01846
Cd3 0.01112 0.01443 0.00237
Cd4 0.00431 -0.01141 0.00378
Cd5 -0.06054 -0.02034 0.18195
Pb1 -0.00989 0.00919 -0.03752
Bi1 -0.00648 0.00366 -0.00898
Bi2 0.00071 -0.00100 -0.01028
Bi3 -0.00201 0.00822 -0.00375
Bi4 0.01706 -0.02086 -0.01623
Bi5 -0.00185 0.00005 -0.01732
Bi6 0.01002 0.02235 0.00187

Pb1 moved by 0.01500 0.00002 0.00000
O1 0.00551 -0.00317 -0.00913
O2 0.00345 0.00216 -0.00813
O3 0.02544 -0.01917 0.00309
O4 -0.00281 -0.00607 0.00380
O5 0.00073 -0.00118 0.00374
O6 0.04015 -0.00874 -0.03084
O7 0.00276 0.00252 0.00096
O8 0.00037 -0.00146 -0.00078
O9 -0.00092 -0.00043 -0.00271
O10 0.00093 -0.00395 0.00124
O11 0.01653 -0.00092 -0.01857
O12 -0.00121 0.00135 0.00174
O13 0.00550 0.00064 -0.00326
O14 0.03863 -0.02130 0.02421
O15 0.03847 0.05098 0.01032
O16 -0.00118 0.00473 0.00470
O17 0.03838 0.03115 -0.00009
O18 0.00111 0.00391 -0.00002
F1 -0.00128 0.00093 -0.00236
F2 -0.00022 0.00035 0.00164
F3 -0.00407 -0.00120 -0.00017
F4 -0.00155 0.00528 -0.00156
F5 0.00065 -0.00051 0.00099
F6 -0.00327 -0.00357 0.00211
Cd1 0.01668 -0.00081 0.00911
Cd2 0.00055 0.00066 -0.00011
Cd3 -0.00077 0.00070 -0.00004
Cd4 0.02590 0.01062 -0.01230
Cd5 -0.01220 0.00054 0.00687
Pb1 -0.29108 -0.07156 0.01909
Bi1 -0.02711 0.01662 -0.00351
Bi2 0.02963 0.00127 0.02338
Bi3 -0.00393 0.00363 0.00949
Bi4 0.00309 -0.00620 -0.00755
Bi5 -0.02179 -0.00255 -0.01501
Bi6 0.07894 0.01470 -0.01035

Pb1 moved by -0.01500 -0.00002 0.00000
O1 -0.00067 0.00209 0.01131
O2 -0.00231 -0.00163 -0.00056
O3 -0.02635 0.01960 -0.00924
O4 0.00260 0.00415 -0.00340
O5 0.00065 -0.00072 -0.00245
O6 -0.04185 0.00739 0.03056
O7 0.00399 -0.00030 0.00072
O8 0.00224 -0.00052 -0.00155
O9 -0.00195 0.00033 -0.00020
O10 0.00090 -0.00428 0.00140
O11 -0.01608 -0.00234 0.01868
O12 -0.00209 0.00008 0.00272
O13 -0.00017 -0.00317 -0.00069
O14 -0.03530 0.02027 -0.02454
O15 -0.04484 -0.04676 -0.01212
O16 0.00259 -0.00340 -0.00600
O17 -0.03214 -0.03813 -0.00056
O18 0.00117 0.00411 -0.00033
F1 0.00290 -0.00414 0.00253
F2 -0.00244 0.00236 -0.00249
F3 -0.00553 -0.00183 0.00173
F4 -0.00142 0.00483 -0.00164
F5 0.00474 0.00232 -0.00059
F6 0.00084 0.00193 0.00218
Cd1 -0.01828 -0.00397 -0.00790
Cd2 -0.00270 -0.00184 0.00009
Cd3 -0.00236 -0.00003 0.00147
Cd4 -0.02902 -0.00888 0.01323
Cd5 0.01379 0.00112 -0.00717
Pb1 0.28944 0.07018 -0.02206
Bi1 0.01670 -0.01036 0.00091
Bi2 -0.02830 -0.00070 -0.01898
Bi3 -0.00013 0.01111 0.00578
Bi4 0.00408 -0.00488 -0.00309
Bi5 0.01899 -0.00177 0.01813
Bi6 -0.07168 -0.01226 0.01408

Pb1 moved by -0.00073 0.01498 -0.00005
O1 -0.00173 0.01125 0.00242
O2 -0.00118 -0.00911 -0.00086
O3 -0.02811 0.03342 -0.00754
O4 0.00254 0.00330 0.00031
O5 0.00034 0.00024 0.00098
O6 -0.01099 0.01621 0.00591
O7 -0.00175 -0.00888 0.00383
O8 0.00103 -0.00084 -0.00073
O9 -0.00127 0.00106 -0.00097
O10 0.00092 -0.00409 0.00131
O11 -0.00493 0.02559 0.00115
O12 -0.00125 0.00094 0.00191
O13 0.00476 -0.00360 -0.00683
O14 -0.00750 0.03228 -0.00624
O15 0.05039 0.10891 0.01964
O16 0.00096 -0.00109 -0.00203
O17 0.05065 0.07155 -0.00395
O18 0.00112 0.00397 -0.00020
F1 0.00113 -0.00222 0.00154
F2 -0.00098 0.00059 0.00335
F3 -0.00592 -0.00097 0.00227
F4 -0.00136 0.00432 -0.00137
F5 -0.00407 -0.01088 -0.00283
F6 0.00046 0.00256 -0.00024
Cd1 0.00856 0.00150 0.01899
Cd2 -0.00146 -0.00187 0.00002
Cd3 -0.00152 0.00043 -0.00094
Cd4 0.01288 0.00992 -0.02059
Cd5 0.00182 -0.00280 -0.00988
Pb1 -0.05499 -0.33301 -0.02160
Bi1 -0.02008 0.07738 -0.00744
Bi2 -0.00171 -0.00215 -0.03084
Bi3 -0.00134 0.01514 0.00437
Bi4 0.00474 -0.00663 -0.00490
Bi5 0.00299 -0.00890 0.01560
Bi6 0.00687 -0.02358 0.04633

Pb1 moved by 0.00073 -0.01498 0.00005
O1 0.00655 -0.01232 -0.00033
O2 0.00244 0.00965 -0.00772
O3 0.02806 -0.03441 0.00144
O4 -0.00275 -0.00520 0.00007
O5 0.00104 -0.00215 0.00033
O6 0.00782 -0.01678 -0.00362
O7 0.00844 0.01111 -0.00202
O8 0.00157 -0.00113 -0.00158
O9 -0.00159 -0.00117 -0.00194
O10 0.00091 -0.00414 0.00132
O11 0.00599 -0.02894 -0.00294
O12 -0.00204 0.00049 0.00252
O13 0.00056 0.00102 0.00294
O14 0.00721 -0.03209 0.00271
O15 -0.06177 -0.11053 -0.02285
O16 0.00043 0.00236 0.00073
O17 -0.04061 -0.07401 0.00313
O18 0.00116 0.00405 -0.00015
F1 0.00052 -0.00103 -0.00135
F2 -0.00167 0.00208 -0.00426
F3 -0.00368 -0.00203 -0.00070
F4 -0.00161 0.00579 -0.00181
F5 0.00942 0.01269 0.00320
F6 -0.00287 -0.00417 0.00456
Cd1 -0.01026 -0.00603 -0.01777
Cd2 -0.00069 0.00070 -0.00003
Cd3 -0.00162 0.00025 0.00237
Cd4 -0.01625 -0.00777 0.02152
Cd5 -0.00016 0.00459 0.00952
Pb1 0.05799 0.33286 0.02318
Bi1 0.00979 -0.07073 0.00472
Bi2 0.00308 0.00227 0.03543
Bi3 -0.00270 -0.00038 0.01075
Bi4 0.00244 -0.00448 -0.00576
Bi5 -0.00568 0.00470 -0.01242
Bi6 0.00053 0.02485 -0.04323

Pb1 moved by -0.00293 -0.00099 0.01468
O1 -0.00738 0.00305 -0.00869
O2 0.00373 0.00501 0.00218
O3 -0.00076 -0.00396 0.03242
O4 0.00180 0.00706 -0.01451
O5 0.00395 -0.00267 -0.01354
O6 -0.04311 0.00982 0.05813
O7 0.00149 -0.00269 0.00646
O8 0.00111 -0.00029 -0.00130
O9 -0.00023 0.00137 -0.01133
O10 0.00090 -0.00421 0.00122
O11 -0.01815 -0.00788 0.06787
O12 -0.00136 0.00045 0.00238
O13 0.00102 -0.00819 -0.00470
O14 0.02593 -0.01184 0.03701
O15 -0.00545 0.00631 0.02710
O16 0.00211 -0.00460 -0.01139
O17 -0.00107 -0.02495 0.02801
O18 0.00126 0.00398 -0.00018
F1 -0.00004 0.00166 -0.00727
F2 -0.00048 0.00590 -0.00457
F3 -0.00328 -0.00085 -0.00365
F4 -0.00151 0.00579 -0.00648
F5 0.00704 0.00146 0.00715
F6 -0.00624 -0.00382 -0.00814
Cd1 -0.00783 0.01204 -0.00407
Cd2 -0.00067 -0.00188 0.01218
Cd3 -0.00180 -0.00042 0.01331
Cd4 -0.01244 -0.02937 -0.00381
Cd5 0.01019 -0.01073 0.03677
Pb1 0.08011 0.01495 -0.26828
Bi1 -0.00654 0.00071 -0.01897
Bi2 -0.00720 -0.02362 -0.00783
Bi3 -0.00272 0.01298 0.01208
Bi4 0.00435 -0.00580 0.01772
Bi5 0.00673 0.00510 0.06150
Bi6 -0.02346 0.05010 -0.02482

Pb1 moved by 0.00293 0.00099 -0.01468
O1 0.01245 -0.00417 0.01080
O2 -0.00255 -0.00449 -0.01102
O3 0.00352 0.00128 -0.03802
O4 -0.00205 -0.00903 0.01492
O5 -0.00253 0.00076 0.01479
O6 0.04457 -0.01186 -0.06144
O7 0.00525 0.00493 -0.00488
O8 0.00144 -0.00173 -0.00099
O9 -0.00263 -0.00148 0.00842
O10 0.00093 -0.00402 0.00141
O11 0.01544 0.00474 -0.06272
O12 -0.00188 0.00102 0.00204
O13 0.00434 0.00572 0.00076
O14 -0.02500 0.01154 -0.04000
O15 -0.00017 0.00124 -0.02820
O16 -0.00070 0.00597 0.01010
O17 0.00663 0.01541 -0.02843
O18 0.00102 0.00403 -0.00017
F1 0.00168 -0.00486 0.00749
F2 -0.00215 -0.00314 0.00373
F3 -0.00632 -0.00220 0.00519
F4 -0.00147 0.00432 0.00328
F5 -0.00167 0.00032 -0.00674
F6 0.00380 0.00216 0.01252
Cd1 0.00635 -0.01676 0.00561
Cd2 -0.00147 0.00071 -0.01221
Cd3 -0.00135 0.00105 -0.01190
Cd4 0.00902 0.03113 0.00432
Cd5 -0.00825 0.01217 -0.03650
Pb1 -0.08324 -0.01319 0.26579
Bi1 -0.00390 0.00547 0.01655
Bi2 0.00874 0.02414 0.01286
Bi3 -0.00132 0.00168 0.00326
Bi4 0.00277 -0.00523 -0.02840
Bi5 -0.00949 -0.00965 -0.05942
Bi6 0.03019 -0.04802 0.02718

Bi1 moved by 0.01500 0.00002 0.00000
O1 0.00022 -0.00082 -0.00065
O2 0.01657 0.00196 -0.00151
O3 -0.00443 -0.01039 0.00328
O4 -0.00031 -0.00166 -0.00172
O5 0.00098 -0.00140 -0.00023
O6 -0.00135 -0.00106 0.00471
O7 0.07535 0.01900 -0.05417
O8 0.00178 -0.00063 -0.00193
O9 -0.00109 -0.00003 -0.00321
O10 0.00087 -0.00392 0.00114
O11 -0.00095 0.00271 0.00363
O12 -0.00225 0.00048 0.00291
O13 0.00475 0.00083 -0.00464
O14 -0.00189 0.00238 -0.00323
O15 -0.01096 0.01692 0.00331
O16 0.00222 0.00189 0.00270
O17 0.03485 -0.03258 0.00102
O18 0.00127 0.00385 -0.00011
F1 0.00111 -0.00269 -0.00330
F2 -0.00307 0.00184 0.00029
F3 -0.00306 -0.00083 -0.00226
F4 -0.00210 0.00480 -0.00118
F5 0.02695 -0.00282 0.00433
F6 -0.00159 -0.00102 0.00091
Cd1 0.01486 0.00446 0.00104
Cd2 -0.00062 -0.00003 0.00132
Cd3 -0.00073 0.00082 0.00238
Cd4 0.01436 0.01228 -0.00042
Cd5 -0.00090 0.00128 0.00085
Pb1 -0.02205 -0.01561 -0.00719
Bi1 -0.17713 0.01909 0.04540
Bi2 0.04435 0.00647 -0.00054
Bi3 -0.02840 -0.00806 0.00748
Bi4 0.00333 -0.00601 -0.00255
Bi5 -0.00504 -0.00046 0.00192
Bi6 0.02408 -0.01108 0.00016

Bi1 moved by -0.01500 -0.00002 0.00000
O1 0.00462 -0.00030 0.00277
O2 -0.01623 -0.00187 -0.00870
O3 0.00683 0.00819 -0.00888
O4 0.00010 -0.00028 0.00211
O5 0.00041 -0.00052 0.00148
O6 -0.00165 0.00012 -0.00263
O7 -0.06607 -0.01569 0.05196
O8 0.00087 -0.00132 -0.00042
O9 -0.00177 -0.00008 0.00025
O10 0.00095 -0.00431 0.00149
O11 0.00190 -0.00616 -0.00499
O12 -0.00108 0.00094 0.00158
O13 0.00058 -0.00329 0.00072
O14 0.00162 -0.00243 -0.00018
O15 0.00476 -0.01056 -0.00464
O16 -0.00083 -0.00048 -0.00400
O17 -0.02855 0.02197 -0.00147
O18 0.00101 0.00417 -0.00024
F1 0.00056 -0.00056 0.00342
F2 0.00036 0.00087 -0.00118
F3 -0.00654 -0.00223 0.00375
F4 -0.00087 0.00531 -0.00202
F5 -0.01839 0.00466 -0.00283
F6 -0.00082 -0.00061 0.00336
Cd1 -0.01654 -0.00898 0.00006
Cd2 -0.00152 -0.00114 -0.00131
Cd3 -0.00240 -0.00016 -0.00090
Cd4 -0.01744 -0.00984 0.00135
Cd5 0.00258 0.00039 -0.00111
Pb1 0.02167 0.01625 0.00640
Bi1 0.16129 -0.01197 -0.04373
Bi2 -0.04283 -0.00638 0.00476
Bi3 0.02426 0.02266 0.00798
Bi4 0.00381 -0.00507 -0.00802
Bi5 0.00225 -0.00388 0.00107
Bi6 -0.01691 0.01251 0.00271

Bi1 moved by -0.00073 0.01498 -0.00005
O1 0.00386 -0.00679 0.00086
O2 0.01283 0.03149 0.02212
O3 -0.00571 -0.01171 -0.00499
O4 -0.00133 -0.00257 -0.00117
O5 0.00048 -0.00209 0.00090
O6 -0.00129 -0.01321 -0.00210
O7 0.01600 0.03040 -0.00474
O8 0.00159 -0.00104 -0.00133
O9 -0.00167 -0.00129 -0.00098
O10 0.00090 -0.00417 0.00131
O11 0.00325 -0.01676 -0.00250
O12 -0.00184 0.00065 0.00202
O13 0.00234 -0.00222 0.00160
O14 0.00203 -0.01805 0.00122
O15 0.00378 -0.01763 -0.00698
O16 0.00106 -0.00043 0.00040
O17 -0.03212 0.06489 0.00673
O18 0.00119 0.00406 -0.00023
F1 0.00130 -0.00276 -0.00057
F2 -0.00118 0.00020 -0.00428
F3 -0.00328 -0.00059 0.00046
F4 -0.00179 0.00533 0.00012
F5 0.00307 0.01305 -0.00170
F6 -0.00170 -0.00246 0.00531
Cd1 -0.00169 0.00628 -0.01183
Cd2 -0.00125 0.00061 -0.00020
Cd3 -0.00175 0.00091 0.00170
Cd4 -0.00603 0.01058 0.01336
Cd5 0.00129 0.00544 -0.00034
Pb1 0.01418 0.07563 0.00532
Bi1 0.01656 -0.16093 -0.01336
Bi2 -0.00197 0.00354 0.02599
Bi3 -0.01122 -0.00478 -0.00156
Bi4 0.00324 -0.00525 -0.00723
Bi5 -0.00012 0.00627 -0.00079
Bi6 -0.01303 0.01537 -0.02256

Bi1 moved by 0.00073 -0.01498 0.00005
O1 0.00103 0.00566 0.00127
O2 -0.01196 -0.03092 -0.03129
O3 0.00825 0.00921 -0.00067
O4 0.00111 0.00061 0.00160
O5 0.00091 0.00019 0.00035
O6 -0.00174 0.01227 0.00431
O7 -0.00914 -0.02836 0.00616
O8 0.00102 -0.00092 -0.00099
O9 -0.00120 0.00119 -0.00196
O10 0.00093 -0.00406 0.00133
O11 -0.00228 0.01335 0.00111
O12 -0.00147 0.00077 0.00244
O13 0.00299 -0.00018 -0.00546
O14 -0.00241 0.01792 -0.00472
O15 -0.00977 0.02451 0.00548
O16 0.00033 0.00189 -0.00169
O17 0.04194 -0.08158 -0.00662
O18 0.00108 0.00396 -0.00012
F1 0.00034 -0.00043 0.00075
F2 -0.00148 0.00256 0.00340
F3 -0.00634 -0.00249 0.00106
F4 -0.00118 0.00478 -0.00337
F5 0.00229 -0.01128 0.00213
F6 -0.00071 0.00083 -0.00105
Cd1 -0.00004 -0.01107 0.01294
Cd2 -0.00089 -0.00178 0.00020
Cd3 -0.00139 -0.00027 -0.00025
Cd4 0.00272 -0.00874 -0.01251
Cd5 0.00041 -0.00382 0.00015
Pb1 -0.01470 -0.07541 -0.00599
Bi1 -0.03114 0.17517 0.01056
Bi2 0.00361 -0.00291 -0.02153
Bi3 0.00725 0.01936 0.01719
Bi4 0.00390 -0.00580 -0.00335
Bi5 -0.00270 -0.01064 0.00359
Bi6 0.02041 -0.01360 0.02553

Bi1 moved by -0.00293 -0.00099 0.01468
O1 0.00484 -0.00379 0.00259
O2 0.01440 0.01678 0.06982
O3 0.00695 0.00155 0.01802
O4 -0.00015 -0.00133 -0.00529
O5 0.00243 -0.00351 -0.00692
O6 -0.00756 0.00384 0.01509
O7 -0.07163 -0.02231 0.10498
O8 0.00066 -0.00143 -0.00013
O9 -0.00122 0.00172 -0.00867
O10 0.00087 -0.00376 0.00099
O11 -0.00022 0.00022 0.00013
O12 -0.00055 0.00066 0.00248
O13 0.00172 0.00777 -0.00537
O14 0.00186 -0.00022 0.00011
O15 0.00245 -0.00654 0.01643
O16 0.00151 0.00851 -0.00558
O17 -0.00390 0.00766 0.02053
O18 0.00129 0.00363 0.00011
F1 0.00034 -0.00319 -0.00635
F2 0.00033 -0.00304 -0.00842
F3 -0.00508 -0.00484 -0.00432
F4 -0.00147 0.00676 -0.00967
F5 -0.01077 -0.00179 0.00580
F6 -0.00379 -0.00057 -0.00449
Cd1 -0.00955 -0.01833 -0.00700
Cd2 -0.00072 -0.00187 0.00529
Cd3 -0.00199 0.00077 0.01242
Cd4 -0.00070 0.01531 0.00239
Cd5 0.00089 0.00474 0.00754
Pb1 0.00095 -0.00765 -0.01798
Bi1 0.06831 -0.00005 -0.26654
Bi2 0.00506 0.03216 -0.01532
Bi3 0.00015 0.00123 0.07105
Bi4 0.00226 -0.00510 0.00877
Bi5 -0.00447 -0.01090 0.00280
Bi6 0.00648 -0.01311 0.00469

Bi1 moved by 0.00293 0.00099 -0.01468
O1 0.00002 0.00268 -0.00056
O2 -0.01545 -0.01782 -0.08230
O3 -0.00467 -0.00388 -0.02376
O4 -0.00007 -0.00058 0.00569
O5 -0.00106 0.00161 0.00823
O6 0.00466 -0.00479 -0.01322
O7 0.08518 0.02709 -0.11101
O8 0.00192 -0.00057 -0.00214
O9 -0.00164 -0.00184 0.00575
O10 0.00096 -0.00446 0.00164
O11 0.00119 -0.00363 -0.00135
O12 -0.00271 0.00078 0.00199
O13 0.00368 -0.01042 0.00146
O14 -0.00218 0.00019 -0.00348
O15 -0.00845 0.01313 -0.01776
O16 -0.00013 -0.00723 0.00429
O17 0.00937 -0.01638 -0.02121
O18 0.00098 0.00437 -0.00045
F1 0.00130 -0.00006 0.00658
F2 -0.00294 0.00568 0.00759
F3 -0.00449 0.00184 0.00586
F4 -0.00150 0.00334 0.00654
F5 0.01613 0.00357 -0.00520
F6 0.00139 -0.00106 0.00886
Cd1 0.00804 0.01384 0.00844
Cd2 -0.00143 0.00071 -0.00530
Cd3 -0.00117 -0.00007 -0.01103
Cd4 -0.00255 -0.01325 -0.00185
Cd5 0.00081 -0.00303 -0.00789
Pb1 -0.00154 0.00815 0.01725
Bi1 -0.08319 0.00503 0.27637
Bi2 -0.00355 -0.03211 0.02031
Bi3 -0.00422 0.01361 -0.05712
Bi4 0.00489 -0.00600 -0.01946
Bi5 0.00170 0.00670 0.00028
Bi6 0.00071 0.01483 -0.00210

Bi2 moved by 0.01500 0.00002 0.00000
O1 0.03727 -0.02997 -0.00902
O2 0.07568 0.04080 -0.00158
O3 0.03951 -0.01466 0.03556
O4 -0.00976 -0.00535 -0.01189
O5 0.00052 -0.00131 -0.00083
O6 -0.01769 -0.01628 -0.00059
O7 -0.01181 0.00629 0.00022
O8 0.00156 -0.00080 -0.00136
O9 -0.00695 -0.00190 -0.00021
O10 0.00097 -0.00444 0.00141
O11 -0.00135 -0.00144 -0.00345
O12 -0.00154 0.00049 0.00242
O13 -0.00249 -0.00244 0.00048
O14 0.00323 0.00061 0.00128
O15 -0.00692 0.00308 -0.00080
O16 0.00263 -0.00588 -0.00349
O17 -0.01092 -0.00305 0.01543
O18 0.00100 0.00422 -0.00026
F1 0.00088 -0.00197 0.00025
F2 -0.00115 0.00095 -0.00075
F3 -0.00628 -0.00165 0.00791
F4 -0.00113 0.00533 -0.00038
F5 -0.00088 0.00138 0.00024
F6 -0.00305 -0.00029 -0.00173
Cd1 -0.01225 -0.00538 0.00405
Cd2 -0.00875 0.00011 -0.00304
Cd3 -0.00134 0.00104 0.00075
Cd4 -0.00207 0.00169 0.00027
Cd5 0.00103 0.00116 -0.00003
Pb1 0.02845 -0.00091 -0.00266
Bi1 0.03835 0.00271 0.01195
Bi2 -0.19554 0.01214 -0.05541
Bi3 0.03106 0.01849 -0.00172
Bi4 0.01280 -0.00829 0.00144
Bi5 0.03879 0.00512 0.00942
Bi6 -0.01183 0.00037 0.00606

Bi2 moved by -0.01500 -0.00002 0.00000
O1 -0.03077 0.02664 0.01013
O2 -0.06810 -0.03563 -0.00689
O3 -0.03650 0.01181 -0.03936
O4 0.00957 0.00350 0.01251
O5 0.00087 -0.00059 0.00215
O6 0.01475 0.01568 0.00268
O7 0.01862 -0.00410 0.00154
O8 0.00108 -0.00115 -0.00098
O9 0.00414 0.00182 -0.00279
O10 0.00086 -0.00379 0.00122
O11 0.00235 -0.00201 0.00225
O12 -0.00179 0.00094 0.00205
O13 0.00791 -0.00037 -0.00444
O14 -0.00365 -0.00059 -0.00481
O15 0.00097 0.00349 -0.00055
O16 -0.00126 0.00725 0.00227
O17 0.01663 -0.00607 -0.01645
O18 0.00128 0.00379 -0.00008
F1 0.00076 -0.00125 -0.00008
F2 -0.00150 0.00174 -0.00011
F3 -0.00311 -0.00139 -0.00647
F4 -0.00184 0.00477 -0.00280
F5 0.00619 0.00038 0.00012
F6 0.00066 -0.00134 0.00608
Cd1 0.01076 0.00085 -0.00274
Cd2 0.00669 -0.00121 0.00313
Cd3 -0.00181 -0.00036 0.00068
Cd4 -0.00107 0.00040 0.00042
Cd5 0.00064 0.00050 -0.00025
Pb1 -0.02948 0.00111 0.00226
Bi1 -0.04885 0.00398 -0.01428
Bi2 0.18860 -0.01409 0.05912
Bi3 -0.03514 -0.00340 0.01671
Bi4 -0.00576 -0.00277 -0.01219
Bi5 -0.04212 -0.00984 -0.00662
Bi6 0.01941 0.00129 -0.00345

Bi2 moved by -0.00073 0.01498 -0.00005
O1 -0.02624 0.05397 0.01339
O2 0.03321 0.03538 -0.00030
O3 -0.02185 0.03040 -0.03459
O4 0.00504 0.01050 -0.00336
O5 0.00058 -0.00075 -0.00145
O6 -0.00951 -0.00421 0.00580
O7 0.01072 -0.01130 0.00555
O8 0.00137 -0.00098 -0.00124
O9 0.00223 -0.00057 -0.00924
O10 0.00099 -0.00441 0.00137
O11 0.00043 -0.00090 -0.00175
O12 -0.00185 0.00090 0.00210
O13 0.00532 -0.02858 -0.00312
O14 -0.00064 -0.00001 0.00004
O15 -0.00456 -0.00911 0.00353
O16 -0.00357 -0.01331 -0.00056
O17 0.00466 0.01481 -0.00573
O18 0.00091 0.00414 -0.00023
F1 0.00101 -0.00260 -0.00132
F2 -0.00124 0.00011 -0.00189
F3 -0.00584 0.00803 0.00477
F4 -0.00095 0.00427 0.00345
F5 -0.00080 -0.00089 -0.00590
F6 -0.00205 -0.00098 0.00148
Cd1 0.00269 0.03815 -0.00332
Cd2 0.00204 0.00456 0.01647
Cd3 -0.00225 0.00386 0.00269
Cd4 -0.00050 0.00639 0.00094
Cd5 0.00140 0.00220 0.00117
Pb1 -0.00084 -0.00172 -0.02442
Bi1 -0.00096 0.00657 0.03257
Bi2 0.02046 -0.18802 0.00990
Bi3 -0.00350 0.03468 -0.03247
Bi4 0.00645 -0.01330 -0.00063
Bi5 -0.02097 0.02722 0.02982
Bi6 0.00858 -0.00452 -0.00357

Bi2 moved by 0.00073 -0.01498 0.00005
O1 0.03490 -0.05982 -0.01360
O2 -0.02948 -0.03348 -0.00838
O3 0.02447 -0.03238 0.02941
O4 -0.00536 -0.01247 0.00368
O5 0.00081 -0.00117 0.00276
O6 0.00660 0.00287 -0.00364
O7 -0.00365 0.01385 -0.00373
O8 0.00127 -0.00097 -0.00109
O9 -0.00513 0.00044 0.00627
O10 0.00083 -0.00382 0.00127
O11 0.00058 -0.00261 0.00049
O12 -0.00148 0.00053 0.00238
O13 -0.00002 0.02584 -0.00077
O14 0.00027 -0.00005 -0.00356
O15 -0.00151 0.01573 -0.00499
O16 0.00501 0.01466 -0.00063
O17 0.00087 -0.02393 0.00524
O18 0.00136 0.00387 -0.00011
F1 0.00064 -0.00063 0.00150
F2 -0.00142 0.00258 0.00102
F3 -0.00371 -0.01105 -0.00325
F4 -0.00203 0.00585 -0.00662
F5 0.00619 0.00266 0.00620
F6 -0.00037 -0.00067 0.00286
Cd1 -0.00422 -0.04296 0.00469
Cd2 -0.00419 -0.00566 -0.01666
Cd3 -0.00089 -0.00318 -0.00129
Cd4 -0.00266 -0.00427 -0.00019
Cd5 0.00028 -0.00051 -0.00147
Pb1 0.00013 0.00246 0.02395
Bi1 -0.00959 -0.00064 -0.03493
Bi2 -0.02537 0.19207 -0.00326
Bi3 -0.00072 -0.02012 0.04746
Bi4 0.00069 0.00224 -0.01000
Bi5 0.01813 -0.03155 -0.02715
Bi6 -0.00124 0.00629 0.00613

Bi2 moved by -0.00293 -0.00099 0.01468
O1 -0.01139 0.01591 0.02568
O2 -0.01360 -0.00811 0.02949
O3 0.04619 -0.02687 0.09653
O4 -0.00376 -0.00444 0.00175
O5 0.00354 -0.00546 -0.00914
O6 0.00163 0.00197 0.02889
O7 0.00506 0.00164 0.02012
O8 0.00225 0.00003 -0.00217
O9 -0.00029 -0.00328 -0.00966
O10 0.00105 -0.00292 0.00030
O11 -0.00180 0.00636 -0.01243
O12 -0.00201 -0.00027 0.00263
O13 0.00427 -0.00362 0.00097
O14 0.00305 0.00735 -0.00482
O15 -0.00100 0.00702 0.00671
O16 -0.00105 -0.00194 0.00429
O17 0.00963 -0.01103 0.00102
O18 0.00100 0.00270 0.00103
F1 0.00035 -0.00084 -0.00608
F2 -0.00166 0.00181 -0.00562
F3 0.00834 -0.00148 -0.01523
F4 -0.00095 0.00629 -0.00335
F5 0.00752 -0.00459 -0.00136
F6 -0.00422 0.00079 -0.01172
Cd1 0.00288 -0.00021 -0.01493
Cd2 0.00143 0.01391 0.01554
Cd3 -0.00161 0.00216 0.00954
Cd4 -0.00057 -0.00215 0.00530
Cd5 0.00102 -0.00136 0.01233
Pb1 0.01469 -0.03109 -0.00664
Bi1 -0.01693 0.02623 -0.02319
Bi2 -0.02073 0.01483 -0.18955
Bi3 -0.01034 -0.00637 -0.00317
Bi4 -0.00077 -0.00364 0.02118
Bi5 -0.01744 0.01852 -0.01417
Bi6 -0.00380 -0.00786 0.04987

Bi2 moved by 0.00293 0.00099 -0.01468
O1 0.01686 -0.01791 -0.02361
O2 0.01497 0.00875 -0.03787
O3 -0.03995 0.02250 -0.09579
O4 0.00337 0.00244 -0.00182
O5 -0.00216 0.00362 0.01043
O6 -0.00455 -0.00274 -0.02666
O7 0.00164 0.00078 -0.01828
O8 0.00036 -0.00199 -0.00015
O9 -0.00260 0.00324 0.00664
O10 0.00077 -0.00532 0.00235
O11 0.00278 -0.00976 0.01119
O12 -0.00129 0.00170 0.00183
O13 0.00110 0.00106 -0.00498
O14 -0.00337 -0.00729 0.00132
O15 -0.00499 -0.00036 -0.00798
O16 0.00247 0.00338 -0.00562
O17 -0.00396 0.00172 -0.00121
O18 0.00128 0.00533 -0.00138
F1 0.00129 -0.00238 0.00626
F2 -0.00100 0.00089 0.00477
F3 -0.01817 -0.00154 0.01696
F4 -0.00204 0.00381 0.00009
F5 -0.00207 0.00626 0.00173
F6 0.00181 -0.00241 0.01600
Cd1 -0.00447 -0.00447 0.01622
Cd2 -0.00360 -0.01538 -0.01566
Cd3 -0.00155 -0.00152 -0.00810
Cd4 -0.00256 0.00421 -0.00463
Cd5 0.00065 0.00301 -0.01261
Pb1 -0.01539 0.03119 0.00582
Bi1 0.00621 -0.01973 0.02002
Bi2 0.01806 -0.01109 0.18667
Bi3 0.00636 0.02109 0.01895
Bi4 0.00809 -0.00756 -0.03191
Bi5 0.01447 -0.02299 0.01735
Bi6 0.01117 0.00941 -0.04634

Bi3 moved by 0.01500 0.00002 0.00000
O1 -0.00873 0.00599 0.00462
O2 0.03471 0.01368 -0.02639
O3 -0.00019 -0.00242 -0.00028
O4 0.00111 -0.00394 0.00231
O5 0.00219 -0.00334 0.00229
O6 0.00236 -0.00228 -0.00101
O7 0.03410 0.01333 0.02018
O8 0.00131 -0.00100 -0.00114
O9 0.00288 0.00161 -0.00415
O10 0.00179 -0.00383 0.00096
O11 0.00066 -0.00163 -0.00024
O12 -0.00160 0.00075 0.00215
O13 0.09312 -0.06347 -0.01897
O14 -0.00042 -0.00010 -0.00204
O15 -0.00374 0.00331 0.00119
O16 0.01661 -0.01632 -0.00106
O17 0.00310 -0.00327 0.00106
O18 0.00337 0.00321 -0.00074
F1 0.00086 -0.00162 -0.00016
F2 -0.00137 0.00126 -0.00056
F3 0.00173 -0.00671 -0.00568
F4 0.00324 0.00517 0.00341
F5 0.00481 0.00101 -0.00239
F6 -0.00051 -0.00072 0.00245
Cd1 0.02200 0.00652 0.00216
Cd2 0.00750 0.00564 -0.00160
Cd3 -0.00395 0.00011 0.00049
Cd4 -0.00115 0.00173 0.00083
Cd5 0.00100 0.00086 -0.00013
Pb1 -0.00223 0.00079 -0.00142
Bi1 -0.03153 -0.00742 -0.00513
Bi2 0.03387 0.00024 0.00060
Bi3 -0.17392 0.07634 0.02431
Bi4 -0.00961 -0.00361 -0.00496
Bi5 -0.03718 -0.02041 0.00802
Bi6 0.00384 0.00052 0.00097

Bi3 moved by -0.01500 -0.00002 0.00000
O1 0.01354 -0.00701 -0.00250
O2 -0.03452 -0.01395 0.01936
O3 0.00250 0.00007 -0.00540
O4 -0.00128 0.00191 -0.00194
O5 -0.00079 0.00143 -0.00101
O6 -0.00529 0.00139 0.00307
O7 -0.02672 -0.01079 -0.01697
O8 0.00134 -0.00095 -0.00119
O9 -0.00576 -0.00173 0.00122
O10 0.00004 -0.00439 0.00167
O11 0.00033 -0.00176 -0.00108
O12 -0.00173 0.00068 0.00232
O13 -0.09122 0.06587 0.01606
O14 0.00007 0.00012 -0.00145
O15 -0.00226 0.00335 -0.00254
O16 -0.01481 0.01784 -0.00032
O17 0.00260 -0.00593 -0.00174
O18 -0.00104 0.00480 0.00036
F1 0.00077 -0.00160 0.00034
F2 -0.00128 0.00144 -0.00031
F3 -0.01172 0.00349 0.00718
F4 -0.00616 0.00495 -0.00681
F5 0.00057 0.00073 0.00279
F6 -0.00191 -0.00091 0.00186
Cd1 -0.02356 -0.01087 -0.00059
Cd2 -0.00965 -0.00678 0.00159
Cd3 0.00080 0.00045 0.00097
Cd4 -0.00200 0.00034 -0.00015
Cd5 0.00068 0.00080 -0.00015
Pb1 0.00158 -0.00040 0.00067
Bi1 0.02114 0.01369 0.00237
Bi2 -0.03235 -0.00025 0.00444
Bi3 0.17348 -0.06606 -0.01338
Bi4 0.01679 -0.00730 -0.00560
Bi5 0.03437 0.01615 -0.00499
Bi6 0.00344 0.00115 0.00181

Bi3 moved by -0.00073 0.01498 -0.00005
O1 0.00753 -0.02134 -0.00363
O2 0.00096 0.01790 0.00087
O3 0.00235 -0.00744 0.00358
O4 0.00184 -0.02303 -0.00337
O5 0.00316 -0.00887 0.00266
O6 -0.00425 -0.01285 -0.00921
O7 0.01298 0.02803 0.01050
O8 0.00111 -0.00109 -0.00106
O9 -0.00127 -0.01615 0.00681
O10 0.00144 -0.00109 -0.00115
O11 0.00127 -0.00386 0.00006
O12 -0.00143 0.00081 0.00212
O13 -0.07574 0.09471 0.01404
O14 -0.00095 -0.00147 -0.00278
O15 -0.00357 0.00461 -0.00708
O16 -0.00416 -0.00272 0.00438
O17 0.00385 -0.00802 0.00162
O18 0.00109 0.00071 0.00171
F1 0.00127 -0.00185 0.00152
F2 -0.00172 0.00144 0.00052
F3 -0.00563 -0.01272 -0.01145
F4 -0.00167 0.01258 -0.00650
F5 0.00686 0.00125 0.00143
F6 -0.00259 -0.00218 0.00137
Cd1 -0.00103 0.00158 0.02323
Cd2 0.00212 0.02206 -0.00581
Cd3 -0.00103 0.00221 -0.00950
Cd4 -0.00239 0.00011 0.00046
Cd5 0.00087 0.00167 -0.00105
Pb1 -0.00401 0.00779 0.00523
Bi1 -0.01923 -0.00911 -0.01175
Bi2 0.01017 0.02831 -0.00725
Bi3 0.08096 -0.22275 -0.02594
Bi4 -0.00373 0.01880 0.01978
Bi5 -0.00980 0.10890 0.00726
Bi6 0.00436 0.00304 -0.00165

Bi3 moved by 0.00073 -0.01498 0.00005
O1 -0.00264 0.02035 0.00563
O2 -0.00040 -0.01777 -0.00898
O3 -0.00006 0.00504 -0.00922
O4 -0.00216 0.02123 0.00386
O5 -0.00180 0.00702 -0.00128
O6 0.00129 0.01192 0.01111
O7 -0.00635 -0.02590 -0.00868
O8 0.00153 -0.00086 -0.00128
O9 -0.00156 0.01605 -0.00971
O10 0.00038 -0.00709 0.00379
O11 -0.00028 0.00045 -0.00133
O12 -0.00191 0.00061 0.00236
O13 0.07483 -0.09128 -0.01662
O14 0.00059 0.00147 -0.00069
O15 -0.00239 0.00212 0.00572
O16 0.00641 0.00602 -0.00598
O17 0.00189 -0.00127 -0.00229
O18 0.00118 0.00727 -0.00203
F1 0.00038 -0.00135 -0.00130
F2 -0.00093 0.00129 -0.00134
F3 -0.00405 0.00952 0.01306
F4 -0.00128 -0.00253 0.00325
F5 -0.00146 0.00049 -0.00098
F6 0.00022 0.00054 0.00304
Cd1 -0.00052 -0.00634 -0.02169
Cd2 -0.00417 -0.02327 0.00576
Cd3 -0.00212 -0.00169 0.01083
Cd4 -0.00077 0.00192 0.00018
Cd5 0.00082 -0.00003 0.00068
Pb1 0.00331 -0.00736 -0.00590
Bi1 0.00887 0.01550 0.00881
Bi2 -0.00849 -0.02773 0.01239
Bi3 -0.07862 0.22867 0.03937
Bi4 0.01089 -0.02989 -0.03103
Bi5 0.00647 -0.11182 -0.00388
Bi6 0.00292 -0.00131 0.00434

Bi3 moved by -0.00293 -0.00099 0.01468
O1 -0.00247 0.01100 0.01484
O2 -0.02700 -0.01378 0.05875
O3 0.00508 0.00418 -0.01207
O4 0.00136 -0.00049 0.01414
O5 0.00421 -0.00185 -0.00465
O6 0.00086 0.00267 0.01533
O7 0.01937 0.01185 0.06714
O8 0.00280 0.00007 -0.00223
O9 -0.00320 -0.00089 0.00682
O10 0.00055 -0.00635 0.00388
O11 -0.00057 0.00053 -0.00868
O12 -0.00286 -0.00023 0.00286
O13 -0.03245 0.02826 0.03332
O14 -0.00057 0.00200 -0.00717
O15 -0.00313 -0.00436 -0.00387
O16 0.00012 0.02207 0.02228
O17 -0.00141 0.00696 -0.00825
O18 0.00015 0.00674 -0.00089
F1 -0.00059 0.00086 -0.00836
F2 -0.00075 0.00236 -0.01021
F3 -0.00938 -0.01041 0.00824
F4 0.00336 0.00207 -0.00347
F5 -0.00349 0.00020 -0.00789
F6 -0.00278 -0.00069 -0.00690
Cd1 0.00438 0.01508 -0.01246
Cd2 -0.00361 -0.00391 -0.00522
Cd3 -0.00103 -0.02008 0.01850
Cd4 -0.00105 0.00247 0.01163
Cd5 0.00111 -0.00135 0.01120
Pb1 0.00211 -0.00345 0.00399
Bi1 0.00080 -0.00298 0.06414
Bi2 -0.01554 -0.04149 -0.01220
Bi3 0.04632 -0.02296 -0.23070
Bi4 -0.00133 0.02658 0.00728
Bi5 0.01650 -0.00708 -0.03751
Bi6 0.00413 -0.00364 0.01837

Bi3 moved by 0.00293 0.00099 -0.01468
O1 0.00722 -0.01190 -0.01265
O2 0.02477 0.01194 -0.06279
O3 -0.00271 -0.00654 0.00653
O4 -0.00155 -0.00142 -0.01383
O5 -0.00288 -0.00006 0.00585
O6 -0.00377 -0.00350 -0.01313
O7 -0.01035 -0.00885 -0.06128
O8 -0.00020 -0.00204 -0.00008
O9 0.00037 0.00082 -0.01001
O10 0.00129 -0.00174 -0.00135
O11 0.00156 -0.00393 0.00741
O12 -0.00044 0.00167 0.00158
O13 0.03791 -0.03069 -0.03763
O14 0.00023 -0.00199 0.00374
O15 -0.00283 0.01095 0.00256
O16 0.00154 -0.02045 -0.02397
O17 0.00709 -0.01607 0.00756
O18 0.00215 0.00115 0.00062
F1 0.00226 -0.00412 0.00858
F2 -0.00191 0.00031 0.00941
F3 -0.00025 0.00729 -0.00688
F4 -0.00655 0.00820 -0.00065
F5 0.00883 0.00154 0.00832
F6 0.00037 -0.00093 0.01122
Cd1 -0.00600 -0.01965 0.01361
Cd2 0.00146 0.00272 0.00536
Cd3 -0.00212 0.02120 -0.01725
Cd4 -0.00211 -0.00038 -0.01100
Cd5 0.00057 0.00305 -0.01149
Pb1 -0.00276 0.00382 -0.00484
Bi1 -0.01105 0.00918 -0.06554
Bi2 0.01677 0.04154 0.01677
Bi3 -0.04925 0.03938 0.23810
Bi4 0.00849 -0.03820 -0.01775
Bi5 -0.01934 0.00237 0.04053
Bi6 0.00317 0.00531 -0.01565

Bi4 moved by 0.01500 0.00002 0.00000
O1 0.00228 -0.00225 0.00373
O2 0.00044 0.00003 -0.00146
O3 0.00275 -0.00214 -0.00565
O4 0.01871 0.00408 0.00029
O5 0.03446 -0.02755 -0.01096
O6 -0.00188 0.00107 -0.00450
O7 0.00402 0.00187 0.00365
O8 0.00246 0.00055 -0.00341
O9 0.03456 0.02844 -0.00639
O10 0.00090 -0.00399 0.00120
O11 0.00306 -0.00375 0.00287
O12 -0.00180 0.00055 0.00284
O13 0.00340 -0.00374 -0.00051
O14 -0.00109 -0.00126 -0.00462
O15 -0.00263 0.00395 0.00000
O16 0.00372 0.00726 -0.00277
O17 0.00190 -0.00510 -0.00074
O18 0.00186 0.00408 0.00001
F1 0.00027 -0.00228 0.00010
F2 -0.00029 0.00456 0.00470
F3 0.01284 -0.00315 -0.00573
F4 0.00281 0.00888 -0.00238
F5 0.00304 0.00150 0.00057
F6 0.02286 0.00320 0.02192
Cd1 0.00028 -0.00326 0.00040
Cd2 0.04471 -0.00035 0.01239
Cd3 -0.01742 -0.01100 0.00392
Cd4 -0.00349 0.00173 -0.00117
Cd5 0.01995 0.00633 -0.00986
Pb1 -0.00082 0.00133 0.00039
Bi1 -0.00546 0.00278 -0.00275
Bi2 0.00998 0.00344 -0.00005
Bi3 -0.01518 -0.00059 -0.00058
Bi4 -0.15660 -0.00139 -0.00232
Bi5 -0.02388 -0.01375 -0.00771
Bi6 -0.00071 -0.00010 0.01455

Bi4 moved by -0.01500 -0.00002 0.00000
O1 0.00257 0.00119 -0.00167
O2 0.00076 0.00055 -0.00725
O3 -0.00039 -0.00019 0.00003
O4 -0.01853 -0.00619 0.00073
O5 -0.03068 0.02302 0.01108
O6 -0.00108 -0.00196 0.00658
O7 0.00272 0.00036 -0.00190
O8 0.00015 -0.00249 0.00105
O9 -0.03756 -0.02968 0.00387
O10 0.00092 -0.00423 0.00142
O11 -0.00207 0.00034 -0.00415
O12 -0.00149 0.00089 0.00162
O13 0.00194 0.00120 -0.00338
O14 0.00074 0.00126 0.00116
O15 -0.00337 0.00272 -0.00133
O16 -0.00226 -0.00592 0.00148
O17 0.00381 -0.00408 0.00009
O18 0.00043 0.00394 -0.00035
F1 0.00138 -0.00094 0.00007
F2 -0.00236 -0.00184 -0.00556
F3 -0.02431 0.00061 0.00870
F4 -0.00581 0.00136 -0.00080
F5 0.00232 0.00025 -0.00020
F6 -0.02627 -0.00505 -0.01926
Cd1 -0.00188 -0.00134 0.00094
Cd2 -0.04678 -0.00149 -0.01194
Cd3 0.01419 0.01164 -0.00241
Cd4 0.00034 0.00034 0.00184
Cd5 -0.01827 -0.00481 0.00941
Pb1 0.00018 -0.00093 -0.00119
Bi1 -0.00497 0.00347 0.00008
Bi2 -0.00856 -0.00320 0.00484
Bi3 0.01120 0.01531 0.01571
Bi4 0.16388 -0.00546 -0.00800
Bi5 0.02109 0.00953 0.01050
Bi6 0.00802 0.00180 -0.01184

Bi4 moved by -0.00073 0.01498 -0.00005
O1 -0.00212 0.00457 0.00883
O2 0.00382 0.00151 -0.00813
O3 0.00029 0.00034 -0.00108
O4 -0.00047 0.02790 -0.01186
O5 -0.03719 0.05935 0.01122
O6 -0.00117 0.00039 0.00258
O7 0.00055 -0.00084 -0.00479
O8 0.00182 -0.00057 -0.00270
O9 0.02503 0.07120 -0.00471
O10 0.00089 -0.00274 -0.00023
O11 -0.00160 0.00194 -0.00431
O12 -0.00175 0.00135 0.00267
O13 0.00398 -0.01461 0.00059
O14 0.00064 0.00193 -0.00114
O15 -0.00292 0.00218 -0.00042
O16 0.00073 -0.01203 0.00529
O17 0.00320 -0.00345 0.00041
O18 0.00095 0.00221 0.00123
F1 0.00096 -0.00580 -0.00344
F2 -0.00194 -0.00414 -0.00296
F3 0.00782 0.01125 -0.01564
F4 -0.00567 -0.00694 -0.00572
F5 0.00204 0.00020 -0.00033
F6 0.01765 0.01670 0.02322
Cd1 -0.00020 0.00027 -0.00203
Cd2 -0.00476 -0.00174 -0.02096
Cd3 -0.00291 0.05714 0.00798
Cd4 -0.00111 0.00191 0.00336
Cd5 -0.00607 -0.00071 0.01469
Pb1 -0.00095 -0.00096 -0.00098
Bi1 -0.00569 0.00338 -0.00091
Bi2 -0.00249 -0.00798 0.00327
Bi3 0.00039 0.03221 0.04340
Bi4 0.01332 -0.24500 0.02193
Bi5 -0.01026 0.01322 -0.05412
Bi6 0.00520 -0.00364 -0.00425

Bi4 moved by 0.00073 -0.01498 0.00005
O1 0.00694 -0.00571 -0.00674
O2 -0.00249 -0.00084 -0.00064
O3 0.00211 -0.00266 -0.00461
O4 0.00028 -0.02972 0.01229
O5 0.04207 -0.06438 -0.01139
O6 -0.00180 -0.00132 -0.00053
O7 0.00615 0.00306 0.00639
O8 0.00079 -0.00141 0.00035
O9 -0.03083 -0.07795 0.00426
O10 0.00095 -0.00534 0.00277
O11 0.00259 -0.00537 0.00297
O12 -0.00155 0.00009 0.00179
O13 0.00137 0.01196 -0.00453
O14 -0.00099 -0.00194 -0.00237
O15 -0.00309 0.00445 -0.00093
O16 0.00070 0.01323 -0.00666
O17 0.00248 -0.00570 -0.00109
O18 0.00132 0.00566 -0.00149
F1 0.00078 0.00249 0.00372
F2 -0.00075 0.00678 0.00217
F3 -0.01748 -0.01401 0.01725
F4 0.00251 0.01751 0.00235
F5 0.00332 0.00157 0.00069
F6 -0.02003 -0.01796 -0.01894
Cd1 -0.00139 -0.00483 0.00340
Cd2 0.00275 0.00078 0.02106
Cd3 -0.00016 -0.05670 -0.00696
Cd4 -0.00204 0.00023 -0.00273
Cd5 0.00784 0.00255 -0.01494
Pb1 0.00030 0.00137 0.00024
Bi1 -0.00476 0.00282 -0.00172
Bi2 0.00394 0.00817 0.00138
Bi3 -0.00450 -0.01749 -0.02745
Bi4 -0.00682 0.24274 -0.03424
Bi5 0.00745 -0.01740 0.05765
Bi6 0.00207 0.00525 0.00720

Bi4 moved by -0.00293 -0.00099 0.01468
O1 0.00652 0.00098 -0.00975
O2 -0.00228 -0.00247 -0.01439
O3 0.00031 0.00184 -0.02445
O4 0.00839 -0.00543 0.04511
O5 -0.01253 0.00369 0.03884
O6 -0.00137 0.00102 -0.01366
O7 0.00434 0.00041 -0.00874
O8 0.00103 -0.00277 0.00081
O9 -0.01727 -0.02849 0.04310
O10 0.00122 -0.00642 0.00274
O11 0.00140 -0.00186 -0.01507
O12 -0.00314 -0.00029 0.00242
O13 0.00511 -0.00333 -0.00444
O14 -0.00168 -0.00079 -0.01343
O15 -0.00357 0.00180 -0.00926
O16 -0.00261 0.00432 0.00219
O17 0.00044 -0.00126 -0.01085
O18 0.00130 0.00609 -0.00147
F1 0.00302 -0.00577 0.00066
F2 -0.00246 0.00008 -0.00413
F3 -0.02851 -0.00262 0.02745
F4 -0.00412 0.01057 0.00799
F5 -0.00037 0.00133 -0.00475
F6 0.01057 0.00351 0.01366
Cd1 0.00015 -0.00437 0.00803
Cd2 -0.00999 -0.01742 -0.02331
Cd3 0.00759 0.00816 -0.01446
Cd4 -0.00206 0.00428 0.00978
Cd5 0.00425 0.01455 0.01407
Pb1 -0.00235 0.00043 0.02214
Bi1 -0.00245 0.00146 0.01347
Bi2 0.00576 0.00502 0.03104
Bi3 0.00073 0.03245 0.02113
Bi4 0.03813 0.03863 -0.21381
Bi5 -0.00590 -0.05063 0.04134
Bi6 0.00237 -0.00674 0.03999

Bi4 moved by 0.00293 0.00099 -0.01468
O1 -0.00166 -0.00202 0.01181
O2 0.00346 0.00301 0.00569
O3 0.00205 -0.00417 0.01878
O4 -0.00693 0.00267 -0.04101
O5 0.01465 -0.00645 -0.03775
O6 -0.00160 -0.00189 0.01576
O7 0.00240 0.00181 0.01049
O8 0.00164 0.00092 -0.00322
O9 0.01398 0.02721 -0.04572
O10 0.00061 -0.00177 -0.00014
O11 -0.00048 -0.00149 0.01386
O12 -0.00012 0.00174 0.00201
O13 0.00024 0.00077 0.00056
O14 0.00133 0.00081 0.00993
O15 -0.00243 0.00487 0.00792
O16 0.00401 -0.00300 -0.00338
O17 0.00527 -0.00792 0.01019
O18 0.00097 0.00187 0.00117
F1 -0.00137 0.00256 -0.00055
F2 -0.00020 0.00261 0.00317
F3 0.01709 0.00004 -0.02455
F4 0.00116 -0.00039 -0.01114
F5 0.00572 0.00040 0.00510
F6 -0.01440 -0.00545 -0.01100
Cd1 -0.00176 -0.00025 -0.00670
Cd2 0.00770 0.01612 0.02295
Cd3 -0.01070 -0.00745 0.01601
Cd4 -0.00110 -0.00225 -0.00904
Cd5 -0.00251 -0.01303 -0.01424
Pb1 0.00174 -0.00005 -0.02292
Bi1 -0.00797 0.00481 -0.01610
Bi2 -0.00430 -0.00473 -0.02622
Bi3 -0.00475 -0.01734 -0.00595
Bi4 -0.02968 -0.04644 0.19933
Bi5 0.00309 0.04538 -0.03785
Bi6 0.00481 0.00847 -0.03726

Bi5 moved by 0.01500 0.00002 0.00000
O1 0.08539 -0.02516 -0.03111
O2 0.00459 0.00071 -0.00490
O3 0.00092 0.00021 0.00413
O4 0.04261 0.04186 -0.01075
O5 0.00441 -0.00092 0.00456
O6 0.04752 0.00113 0.04888
O7 0.00303 0.01131 0.00086
O8 0.00132 -0.00097 -0.00117
O9 0.02586 0.00516 0.00810
O10 0.00070 -0.00292 0.00090
O11 -0.00004 -0.00182 0.00152
O12 -0.00170 0.00078 0.00223
O13 0.06230 0.04216 -0.00927
O14 -0.00169 -0.00092 -0.00554
O15 0.00348 0.00642 0.00553
O16 0.10118 -0.06436 -0.03714
O17 0.00076 -0.01368 -0.00009
O18 0.00107 0.00373 0.00077
F1 0.00020 -0.00138 -0.00167
F2 -0.00118 0.00158 -0.00025
F3 -0.00262 0.00503 -0.00325
F4 -0.00046 0.00605 -0.00152
F5 0.00270 0.00047 0.00016
F6 0.00207 0.00092 0.00486
Cd1 0.04473 0.00458 -0.00160
Cd2 0.07873 0.00702 0.00096
Cd3 -0.00859 0.00281 0.00002
Cd4 -0.00076 0.00051 0.00078
Cd5 0.00111 -0.00002 0.00029
Pb1 -0.02066 0.00355 0.00403
Bi1 -0.00886 0.00422 -0.00514
Bi2 0.04107 -0.01730 -0.00687
Bi3 -0.03791 -0.00234 0.01815
Bi4 -0.01892 -0.01557 -0.01505
Bi5 -0.45886 -0.00560 0.02890
Bi6 0.00649 0.00275 -0.00036

Bi5 moved by -0.01500 -0.00002 0.00000
O1 -0.08998 0.02798 0.03730
O2 -0.00335 -0.00018 -0.00380
O3 0.00146 -0.00253 -0.00984
O4 -0.04196 -0.04118 0.01013
O5 -0.00295 -0.00101 -0.00317
O6 -0.04993 -0.00182 -0.04438
O7 0.00374 -0.00902 0.00083
O8 0.00133 -0.00097 -0.00117
O9 -0.02882 -0.00522 -0.01163
O10 0.00112 -0.00529 0.00172
O11 0.00103 -0.00159 -0.00284
O12 -0.00164 0.00064 0.00225
O13 -0.05760 -0.04717 0.00547
O14 0.00136 0.00094 0.00211
O15 -0.00956 0.00021 -0.00695
O16 -0.09373 0.05974 0.03309
O17 0.00495 0.00456 -0.00057
O18 0.00121 0.00426 -0.00111
F1 0.00145 -0.00185 0.00184
F2 -0.00147 0.00113 -0.00060
F3 -0.00701 -0.00815 0.00488
F4 -0.00251 0.00405 -0.00168
F5 0.00266 0.00128 0.00021
F6 -0.00449 -0.00254 -0.00057
Cd1 -0.04640 -0.00973 0.00359
Cd2 -0.08079 -0.00785 -0.00223
Cd3 0.00538 -0.00213 0.00143
Cd4 -0.00241 0.00158 -0.00009
Cd5 0.00060 0.00169 -0.00060
Pb1 0.02014 -0.00316 -0.00486
Bi1 -0.00157 0.00200 0.00251
Bi2 -0.03991 0.01790 0.01186
Bi3 0.03367 0.01705 -0.00286
Bi4 0.02606 0.00437 0.00460
Bi5 0.45915 0.00309 -0.02804
Bi6 0.00076 -0.00109 0.00313

Bi5 moved by -0.00073 0.01498 -0.00005
O1 -0.02949 0.03578 0.01361
O2 -0.00781 -0.01888 0.00268
O3 -0.00227 -0.00088 -0.00890
O4 0.04703 0.09722 -0.02112
O5 -0.00139 0.00700 0.00424
O6 0.00282 0.02266 0.00933
O7 0.00297 -0.01000 0.01328
O8 0.00147 -0.00100 -0.00109
O9 -0.00268 0.02967 -0.00967
O10 0.00067 -0.00647 0.00281
O11 0.00031 -0.00019 0.00080
O12 -0.00191 0.00062 0.00241
O13 0.05990 0.08826 -0.00551
O14 -0.00019 0.00072 -0.00081
O15 -0.00252 0.00853 0.00588
O16 -0.06839 0.08866 0.02593
O17 0.00414 -0.00685 -0.00067
O18 0.00191 0.00647 -0.00223
F1 0.00046 -0.00024 0.00077
F2 -0.00089 0.00250 0.00026
F3 -0.00596 -0.01301 0.00426
F4 -0.00153 0.00083 -0.00655
F5 0.00322 0.00011 0.00188
F6 0.00415 0.00069 0.00911
Cd1 0.00437 -0.01764 -0.02519
Cd2 -0.00349 -0.03798 -0.00740
Cd3 -0.00011 -0.00658 0.01017
Cd4 -0.00087 -0.00032 -0.00187
Cd5 0.00042 -0.00117 -0.00270
Pb1 0.00039 -0.00686 0.00608
Bi1 -0.00333 0.01156 -0.00911
Bi2 0.00616 0.03057 0.02762
Bi3 -0.01863 0.11640 0.00606
Bi4 -0.00693 0.00965 -0.05561
Bi5 0.01516 -0.43144 0.01104
Bi6 0.00284 0.00159 0.00018

Bi5 moved by 0.00073 -0.01498 0.00005
O1 0.03308 -0.03692 -0.01111
O2 0.00915 0.01941 -0.01154
O3 0.00461 -0.00137 0.00320
O4 -0.04250 -0.09240 0.01845
O5 0.00276 -0.00882 -0.00293
O6 -0.00622 -0.02382 -0.00803
O7 0.00370 0.01232 -0.01172
O8 0.00117 -0.00095 -0.00125
O9 0.00007 -0.02993 0.00712
O10 0.00115 -0.00171 -0.00021
O11 0.00067 -0.00320 -0.00212
O12 -0.00142 0.00080 0.00207
O13 -0.06002 -0.09906 0.00205
O14 -0.00014 -0.00069 -0.00261
O15 -0.00352 -0.00200 -0.00726
O16 0.07480 -0.09013 -0.02919
O17 0.00156 -0.00221 -0.00002
O18 0.00038 0.00149 0.00192
F1 0.00119 -0.00299 -0.00060
F2 -0.00176 0.00020 -0.00112
F3 -0.00355 0.00999 -0.00253
F4 -0.00145 0.00926 0.00342
F5 0.00211 0.00163 -0.00154
F6 -0.00652 -0.00228 -0.00477
Cd1 -0.00600 0.01336 0.02669
Cd2 0.00143 0.03662 0.00754
Cd3 -0.00307 0.00737 -0.00875
Cd4 -0.00229 0.00242 0.00255
Cd5 0.00128 0.00283 0.00241
Pb1 -0.00093 0.00714 -0.00708
Bi1 -0.00708 -0.00537 0.00668
Bi2 -0.00472 -0.03060 -0.02272
Bi3 0.01477 -0.10344 0.00911
Bi4 0.01412 -0.02084 0.04436
Bi5 -0.02125 0.43381 -0.00309
Bi6 0.00443 0.00006 0.00259

Bi5 moved by -0.00293 -0.00099 0.01468
O1 -0.04778 0.01627 0.05110
O2 -0.00731 -0.00633 0.00453
O3 0.00592 -0.00723 -0.00658
O4 -0.02491 -0.04565 0.04836
O5 0.00386 0.00130 -0.01410
O6 0.04437 0.00385 0.11335
O7 0.00464 0.00274 0.01174
O8 0.00240 0.00017 -0.00235
O9 0.01132 0.00597 0.05433
O10 0.00076 -0.00365 0.00073
O11 -0.00064 -0.00107 -0.01050
O12 -0.00242 -0.00006 0.00277
O13 -0.02111 -0.01523 0.02728
O14 -0.00315 0.00018 -0.01410
O15 0.00245 0.01050 -0.01389
O16 -0.04541 0.02699 0.05224
O17 -0.00015 -0.01091 -0.00812
O18 0.00101 0.00358 0.00088
F1 -0.00060 -0.00137 -0.01072
F2 -0.00166 0.00085 -0.00985
F3 -0.00859 0.00712 0.01210
F4 -0.00161 0.00326 0.00245
F5 0.00250 0.00059 -0.00248
F6 -0.00349 0.00279 -0.01274
Cd1 -0.00752 -0.02499 -0.00946
Cd2 -0.00946 -0.00646 -0.00930
Cd3 -0.00751 0.01521 0.02569
Cd4 -0.00298 -0.00123 0.01541
Cd5 0.00087 -0.00053 0.01864
Pb1 -0.01254 0.01326 0.05677
Bi1 -0.00419 0.00019 0.00111
Bi2 0.00007 0.02984 -0.00988
Bi3 0.01252 0.00786 -0.03174
Bi4 -0.00011 -0.05914 0.03380
Bi5 0.11511 0.03165 -0.38755
Bi6 0.00533 -0.00034 0.02006

Bi5 moved by 0.00293 0.00099 -0.01468
O1 0.05011 -0.01622 -0.04888
O2 0.00852 0.00689 -0.01312
O3 -0.00349 0.00485 0.00104
O4 0.02574 0.04584 -0.04813
O5 -0.00252 -0.00328 0.01548
O6 -0.04260 -0.00383 -0.10425
O7 0.00205 -0.00045 -0.00988
O8 0.00021 -0.00213 0.00004
O9 -0.01651 -0.00553 -0.06328
O10 0.00106 -0.00454 0.00189
O11 0.00165 -0.00238 0.00920
O12 -0.00088 0.00149 0.00169
O13 0.02664 0.01288 -0.03149
O14 0.00280 -0.00020 0.01066
O15 -0.00838 -0.00381 0.01240
O16 0.04795 -0.02670 -0.05323
O17 0.00584 0.00174 0.00750
O18 0.00127 0.00441 -0.00121
F1 0.00226 -0.00185 0.01092
F2 -0.00100 0.00186 0.00901
F3 -0.00096 -0.01022 -0.01067
F4 -0.00136 0.00686 -0.00572
F5 0.00289 0.00117 0.00287
F6 0.00107 -0.00443 0.01705
Cd1 0.00569 0.02023 0.01056
Cd2 0.00774 0.00535 0.00967
Cd3 0.00439 -0.01476 -0.02457
Cd4 -0.00021 0.00329 -0.01471
Cd5 0.00084 0.00219 -0.01897
Pb1 0.01190 -0.01258 -0.05677
Bi1 -0.00623 0.00599 -0.00385
Bi2 0.00126 -0.02962 0.01430
Bi3 -0.01662 0.00713 0.04696
Bi4 0.00724 0.04901 -0.04490
Bi5 -0.12033 -0.04074 0.38969
Bi6 0.00194 0.00207 -0.01733

Bi6 moved by 0.01500 0.00002 0.00000
O1 0.00163 0.00048 0.00398
O2 -0.00401 -0.00143 -0.00483
O3 0.03619 -0.00973 -0.04112
O4 0.00173 0.00006 0.00173
O5 0.00065 -0.00126 -0.00311
O6 -0.00017 -0.00298 -0.00568
O7 0.00428 0.00154 -0.00158
O8 0.00378 0.00004 -0.00070
O9 -0.00117 0.00008 -0.00051
O10 0.00089 -0.00427 0.00144
O11 0.02843 -0.02368 0.01001
O12 0.00292 -0.00217 0.00105
O13 0.00229 -0.00144 -0.00175
O14 0.02936 0.04000 0.00955
O15 -0.00390 0.01451 0.00468
O16 0.00100 0.00038 -0.00182
O17 -0.00346 0.00063 -0.00401
O18 0.00118 0.00419 -0.00030
F1 0.00282 -0.00267 0.00179
F2 -0.00218 0.00415 -0.00248
F3 -0.00510 -0.00170 0.00120
F4 -0.00132 0.00522 -0.00152
F5 0.00457 0.00356 -0.00175
F6 0.00461 -0.00066 0.00512
Cd1 -0.00327 -0.00292 0.00026
Cd2 -0.00090 -0.00086 -0.00009
Cd3 -0.00288 -0.00040 0.00147
Cd4 -0.01742 -0.01071 -0.00269
Cd5 0.02216 0.00561 -0.00195
Pb1 0.07502 0.00652 -0.01267
Bi1 0.01525 -0.01242 0.00459
Bi2 -0.01481 0.00423 -0.00810
Bi3 -0.00184 0.00809 0.00819
Bi4 -0.00084 -0.00420 -0.00741
Bi5 0.00146 -0.00280 0.00375
Bi6 -0.17696 -0.01302 0.04523

Bi6 moved by -0.01500 -0.00002 0.00000
O1 0.00324 -0.00159 -0.00193
O2 0.00521 0.00205 -0.00391
O3 -0.03329 0.00723 0.03346
O4 -0.00194 -0.00202 -0.00129
O5 0.00073 -0.00064 0.00437
O6 -0.00280 0.00212 0.00775
O7 0.00243 0.00067 0.00333
O8 -0.00129 -0.00209 -0.00148
O9 -0.00168 -0.00019 -0.00240
O10 0.00094 -0.00395 0.00120
O11 -0.02384 0.01733 -0.01060
O12 -0.00615 0.00382 0.00340
O13 0.00305 -0.00108 -0.00218
O14 -0.03050 -0.04226 -0.01348
O15 -0.00212 -0.00789 -0.00600
O16 0.00040 0.00096 0.00055
O17 0.00805 -0.00959 0.00253
O18 0.00110 0.00383 -0.00005
F1 -0.00117 -0.00055 -0.00161
F2 -0.00048 -0.00144 0.00161
F3 -0.00451 -0.00132 0.00037
F4 -0.00165 0.00489 -0.00167
F5 0.00064 -0.00168 0.00203
F6 -0.00707 -0.00103 -0.00061
Cd1 0.00166 -0.00168 0.00110
Cd2 -0.00124 -0.00031 0.00008
Cd3 -0.00028 0.00106 -0.00005
Cd4 0.01411 0.01270 0.00335
Cd5 -0.02035 -0.00412 0.00179
Pb1 -0.07562 -0.00699 0.01100
Bi1 -0.02575 0.01900 -0.00736
Bi2 0.01644 -0.00401 0.01290
Bi3 -0.00224 0.00662 0.00704
Bi4 0.00789 -0.00688 -0.00334
Bi5 -0.00428 -0.00150 -0.00077
Bi6 0.18234 0.02050 -0.03918

Bi6 moved by -0.00073 0.01498 -0.00005
O1 0.00030 0.00260 0.00373
O2 0.00284 0.00100 0.00033
O3 -0.01091 0.02427 0.01334
O4 0.00039 -0.00051 0.00283
O5 -0.00114 -0.00096 0.00658
O6 -0.00442 0.00322 -0.00161
O7 0.00189 -0.00104 0.00744
O8 0.00222 -0.00130 -0.00179
O9 -0.00158 -0.00024 0.00109
O10 0.00097 -0.00349 0.00084
O11 -0.03625 0.04894 -0.00928
O12 -0.00409 0.00271 0.00429
O13 0.00284 -0.00262 -0.00230
O14 0.03585 0.10287 0.01088
O15 -0.00525 -0.00911 -0.00972
O16 0.00074 -0.00143 0.00041
O17 0.02107 0.01702 0.01107
O18 0.00104 0.00328 0.00032
F1 0.00305 -0.00925 0.00316
F2 -0.00286 -0.00775 0.00002
F3 -0.00521 -0.00047 0.00253
F4 -0.00158 0.00443 -0.00204
F5 0.00822 -0.01399 0.00282
F6 0.00386 0.01250 -0.00128
Cd1 0.00106 0.00081 0.00380
Cd2 -0.00175 -0.00024 -0.00275
Cd3 -0.00172 0.00524 -0.00136
Cd4 -0.00639 0.05283 0.00408
Cd5 0.00692 0.01344 -0.01958
Pb1 0.00953 -0.02352 0.05139
Bi1 -0.01819 0.01773 -0.01747
Bi2 0.00108 -0.00558 -0.00645
Bi3 -0.00237 0.00947 0.00305
Bi4 0.00278 -0.01009 -0.01365
Bi5 0.00037 -0.00124 0.00055
Bi6 -0.00333 -0.22952 -0.04530

Bi6 moved by 0.00073 -0.01498 0.00005
O1 0.00459 -0.00375 -0.00170
O2 -0.00157 -0.00029 -0.00899
O3 0.01293 -0.02640 -0.01864
O4 -0.00063 -0.00147 -0.00244
O5 0.00253 -0.00099 -0.00533
O6 0.00147 -0.00412 0.00366
O7 0.00487 0.00329 -0.00561
O8 0.00039 -0.00074 -0.00054
O9 -0.00128 0.00011 -0.00404
O10 0.00086 -0.00474 0.00179
O11 0.04026 -0.05445 0.00853
O12 0.00079 -0.00123 0.00017
O13 0.00250 0.00009 -0.00163
O14 -0.04071 -0.11032 -0.01585
O15 -0.00092 0.01561 0.00844
O16 0.00066 0.00276 -0.00168
O17 -0.01520 -0.02571 -0.01160
O18 0.00123 0.00474 -0.00067
F1 -0.00138 0.00601 -0.00307
F2 0.00015 0.01039 -0.00094
F3 -0.00438 -0.00254 -0.00097
F4 -0.00140 0.00570 -0.00118
F5 -0.00268 0.01573 -0.00240
F6 -0.00634 -0.01418 0.00587
Cd1 -0.00266 -0.00537 -0.00251
Cd2 -0.00039 -0.00091 0.00277
Cd3 -0.00140 -0.00456 0.00289
Cd4 0.00349 -0.05125 -0.00340
Cd5 -0.00536 -0.01172 0.01940
Pb1 -0.01025 0.02422 -0.05233
Bi1 0.00740 -0.01168 0.01449
Bi2 0.00050 0.00571 0.01141
Bi3 -0.00172 0.00523 0.01220
Bi4 0.00432 -0.00096 0.00295
Bi5 -0.00319 -0.00302 0.00247
Bi6 0.01251 0.24080 0.04844

Bi6 moved by -0.00293 -0.00099 0.01468
O1 0.00699 -0.00658 -0.00949
O2 0.00668 0.00767 -0.01339
O3 -0.04763 0.00457 0.10054
O4 -0.00474 0.00141 -0.01705
O5 0.00291 0.00148 -0.00545
O6 -0.00120 -0.00461 -0.00598
O7 0.00434 0.00374 -0.00616
O8 -0.00124 -0.00174 0.00106
O9 -0.00138 0.00330 -0.01335
O10 0.00083 -0.00345 0.00096
O11 -0.01785 0.00749 0.03537
O12 -0.00212 0.00466 0.00193
O13 0.00338 -0.00095 -0.00541
O14 0.00246 0.00738 0.03300
O15 -0.00127 0.00551 0.00698
O16 0.00111 0.00325 -0.00645
O17 0.01182 -0.00396 0.02675
O18 0.00118 0.00334 0.00023
F1 -0.00024 0.00012 0.00192
F2 -0.00055 0.00077 0.00263
F3 -0.00206 -0.00298 -0.00727
F4 -0.00195 0.00370 -0.00841
F5 0.00537 0.00267 0.00999
F6 -0.00852 0.00048 -0.01127
Cd1 -0.00163 -0.00081 0.00311
Cd2 -0.00094 -0.00194 0.01002
Cd3 -0.00113 -0.00011 0.00547
Cd4 0.00006 -0.00489 -0.01411
Cd5 -0.01418 -0.01566 -0.00213
Pb1 -0.02772 0.04346 -0.02673
Bi1 -0.00962 -0.01827 0.00018
Bi2 0.00854 -0.00466 0.05347
Bi3 -0.00246 0.00418 0.02459
Bi4 0.01756 -0.01038 0.03676
Bi5 -0.00380 -0.00332 0.01947
Bi6 0.07898 -0.02493 -0.22182

Bi6 moved by 0.00293 0.00099 -0.01468
O1 -0.00213 0.00547 0.01147
O2 -0.00554 -0.00709 0.00459
O3 0.05542 -0.00756 -0.11608
O4 0.00451 -0.00326 0.01733
O5 -0.00152 -0.00330 0.00677
O6 -0.00169 0.00375 0.00790
O7 0.00239 -0.00154 0.00782
O8 0.00376 -0.00027 -0.00328
O9 -0.00148 -0.00336 0.01034
O10 0.00099 -0.00478 0.00168
O11 0.01848 -0.01068 -0.03644
O12 -0.00118 -0.00313 0.00245
O13 0.00198 -0.00157 0.00144
O14 -0.00254 -0.00695 -0.03639
O15 -0.00479 0.00104 -0.00845
O16 0.00029 -0.00189 0.00513
O17 -0.00692 -0.00494 -0.02827
O18 0.00110 0.00467 -0.00058
F1 0.00188 -0.00331 -0.00162
F2 -0.00210 0.00191 -0.00339
F3 -0.00754 -0.00005 0.00879
F4 -0.00104 0.00636 0.00520
F5 -0.00010 -0.00080 -0.00972
F6 0.00584 -0.00244 0.01627
Cd1 0.00004 -0.00381 -0.00168
Cd2 -0.00121 0.00073 -0.00997
Cd3 -0.00200 0.00073 -0.00413
Cd4 -0.00328 0.00715 0.01472
Cd5 0.01557 0.01708 0.00151
Pb1 0.02754 -0.04338 0.02635
Bi1 -0.00071 0.02462 -0.00267
Bi2 -0.00694 0.00497 -0.04934
Bi3 -0.00161 0.01055 -0.00925
Bi4 -0.01011 -0.00076 -0.04689
Bi5 0.00098 -0.00106 -0.01630
Bi6 -0.07636 0.02684 0.23468
```

### The stretched cell

Its vectors, as rows in Å, are:

```
 5.6203  -0.0021  -0.0032
-0.4000   8.0146   0.0222
-2.4457  -0.7462  12.2430
```

It returned this stress in GPa, positive in tension:

```
 0.5806   0.0035   0.0001
 0.0035   0.5765  -0.0014
 0.0001  -0.0014   0.5874
```

So its pressure is -0.5829 GPa from the relaxed cell's 0.0014, at a volume +1.20% from it. The largest force left on an atom is 10.2 meV/Å. Its displaced cells returned these forces in eV/Å, with the shifts in Å:

```
at rest
O1 0.00240 -0.00043 0.00114
O2 0.00037 0.00054 -0.00392
O3 0.00120 -0.00097 -0.00282
O4 -0.00005 -0.00100 0.00032
O5 0.00063 -0.00093 0.00069
O6 -0.00137 -0.00037 0.00100
O7 0.00307 0.00112 0.00062
O8 0.00132 -0.00112 -0.00149
O9 -0.00142 -0.00010 -0.00150
O10 0.00081 -0.00449 0.00151
O11 0.00049 -0.00162 -0.00068
O12 -0.00162 0.00087 0.00257
O13 0.00259 -0.00122 -0.00217
O14 -0.00018 0.00011 -0.00176
O15 -0.00251 0.00258 -0.00079
O16 0.00068 0.00047 -0.00065
O17 0.00303 -0.00459 -0.00040
O18 0.00113 0.00441 -0.00052
F1 0.00077 -0.00167 0.00016
F2 -0.00119 0.00121 -0.00051
F3 -0.00395 -0.00084 0.00109
F4 -0.00133 0.00467 -0.00149
F5 0.00236 0.00072 0.00013
F6 -0.00133 -0.00079 0.00216
Cd1 -0.00067 -0.00225 0.00075
Cd2 -0.00119 -0.00059 0.00002
Cd3 -0.00152 0.00037 0.00050
Cd4 -0.00138 0.00094 0.00025
Cd5 0.00085 0.00076 -0.00011
Pb1 -0.00025 0.00007 -0.00034
Bi1 -0.00526 0.00368 -0.00124
Bi2 0.00057 0.00004 0.00246
Bi3 -0.00260 0.00654 0.00733
Bi4 0.00344 -0.00511 -0.00524
Bi5 -0.00135 -0.00202 0.00144
Bi6 0.00340 0.00097 0.00146

O1 moved by 0.01500 -0.00001 -0.00001
O1 -0.17862 0.07098 0.06552
O2 -0.00973 0.00119 0.00101
O3 -0.00296 0.00123 -0.00842
O4 0.01681 -0.00107 -0.00166
O5 0.00162 -0.00137 -0.00067
O6 0.02724 -0.00376 0.00538
O7 0.00961 -0.00985 0.00237
O8 0.00148 -0.00099 -0.00163
O9 -0.00232 0.00046 -0.00872
O10 0.00080 -0.00428 0.00134
O11 0.00012 -0.00026 -0.00245
O12 -0.00171 0.00076 0.00261
O13 0.00784 -0.02042 -0.00508
O14 0.00024 0.00136 -0.00125
O15 -0.00491 0.00144 -0.00043
O16 0.01380 0.00265 0.00188
O17 0.00573 -0.00108 -0.00502
O18 0.00111 0.00426 -0.00045
F1 0.00061 -0.00179 -0.00126
F2 -0.00118 0.00112 -0.00151
F3 -0.00626 0.00020 0.00177
F4 -0.00108 0.00480 -0.00065
F5 0.00214 0.00019 -0.00066
F6 -0.00179 -0.00026 -0.00023
Cd1 0.00776 0.00682 -0.00350
Cd2 0.00388 0.00161 -0.00091
Cd3 -0.00307 0.00198 0.00226
Cd4 -0.00144 0.00111 0.00138
Cd5 0.00131 0.00054 0.00180
Pb1 0.00333 -0.00403 -0.00994
Bi1 -0.00702 0.00497 0.00096
Bi2 0.03703 -0.03001 -0.00733
Bi3 -0.01346 0.01132 0.00101
Bi4 0.00349 -0.00966 -0.00133
Bi5 0.08714 -0.02900 -0.03205
Bi6 0.00240 -0.00121 0.00583

O1 moved by -0.01500 0.00001 0.00001
O1 0.17616 -0.06926 -0.06010
O2 0.01055 -0.00019 -0.00885
O3 0.00544 -0.00325 0.00259
O4 -0.01678 -0.00068 0.00203
O5 -0.00036 -0.00050 0.00204
O6 -0.02978 0.00290 -0.00288
O7 -0.00347 0.01204 -0.00110
O8 0.00117 -0.00126 -0.00136
O9 -0.00069 -0.00065 0.00555
O10 0.00082 -0.00470 0.00169
O11 0.00087 -0.00298 0.00106
O12 -0.00153 0.00098 0.00253
O13 -0.00290 0.01770 0.00077
O14 -0.00058 -0.00112 -0.00225
O15 -0.00021 0.00370 -0.00123
O16 -0.01260 -0.00165 -0.00316
O17 0.00038 -0.00804 0.00416
O18 0.00114 0.00456 -0.00058
F1 0.00093 -0.00156 0.00157
F2 -0.00119 0.00129 0.00048
F3 -0.00169 -0.00197 0.00054
F4 -0.00158 0.00454 -0.00234
F5 0.00258 0.00126 0.00092
F6 -0.00089 -0.00131 0.00451
Cd1 -0.00920 -0.01169 0.00517
Cd2 -0.00638 -0.00276 0.00065
Cd3 0.00001 -0.00123 -0.00123
Cd4 -0.00134 0.00077 -0.00085
Cd5 0.00041 0.00098 -0.00200
Pb1 -0.00364 0.00412 0.00913
Bi1 -0.00348 0.00238 -0.00343
Bi2 -0.03705 0.03197 0.01303
Bi3 0.00823 0.00177 0.01359
Bi4 0.00347 -0.00058 -0.00904
Bi5 -0.08122 0.02128 0.03124
Bi6 0.00438 0.00310 -0.00286

O1 moved by -0.00075 0.01498 0.00004
O1 0.08266 -0.17639 -0.03888
O2 0.01094 0.01654 -0.00560
O3 0.00350 -0.00358 0.00931
O4 -0.00229 -0.00536 -0.00309
O5 0.00022 -0.00271 0.00183
O6 -0.00392 -0.00843 -0.00442
O7 -0.00227 0.01287 -0.00396
O8 0.00116 -0.00125 -0.00137
O9 -0.00443 -0.00528 0.00487
O10 0.00088 -0.00421 0.00126
O11 0.00141 -0.00478 0.00049
O12 -0.00153 0.00099 0.00254
O13 -0.02193 0.04237 0.00909
O14 -0.00082 -0.00230 -0.00249
O15 -0.00741 0.00483 -0.01156
O16 0.00682 0.00408 0.00284
O17 -0.00111 -0.00777 0.00589
O18 0.00101 0.00400 -0.00017
F1 0.00099 -0.00176 0.00132
F2 -0.00137 0.00125 -0.00002
F3 -0.00072 0.00626 -0.01260
F4 -0.00130 0.00550 -0.00147
F5 0.00371 0.00207 0.00083
F6 -0.00141 -0.00179 0.00403
Cd1 0.00345 0.01678 -0.00245
Cd2 -0.00149 0.00705 0.00100
Cd3 -0.00073 -0.00024 -0.00226
Cd4 -0.00251 0.00088 0.00107
Cd5 0.00073 0.00145 -0.00159
Pb1 -0.00322 0.01207 0.00402
Bi1 -0.00617 -0.00243 -0.00535
Bi2 -0.03446 0.06467 0.02098
Bi3 0.00437 -0.01403 0.01919
Bi4 0.00154 0.00054 -0.00387
Bi5 -0.02900 0.03363 0.01528
Bi6 0.00466 0.00443 -0.00472

O1 moved by 0.00075 -0.01498 -0.00004
O1 -0.07519 0.17387 0.03854
O2 -0.01010 -0.01518 -0.00211
O3 -0.00106 0.00160 -0.01476
O4 0.00217 0.00327 0.00372
O5 0.00102 0.00083 -0.00041
O6 0.00114 0.00772 0.00639
O7 0.00846 -0.01047 0.00522
O8 0.00148 -0.00100 -0.00161
O9 0.00147 0.00514 -0.00777
O10 0.00074 -0.00477 0.00177
O11 -0.00041 0.00150 -0.00181
O12 -0.00171 0.00074 0.00259
O13 0.02768 -0.04601 -0.01383
O14 0.00045 0.00250 -0.00104
O15 0.00240 0.00034 0.01002
O16 -0.00548 -0.00293 -0.00417
O17 0.00714 -0.00147 -0.00663
O18 0.00124 0.00481 -0.00086
F1 0.00055 -0.00158 -0.00098
F2 -0.00101 0.00117 -0.00098
F3 -0.00711 -0.00788 0.01446
F4 -0.00136 0.00385 -0.00155
F5 0.00103 -0.00061 -0.00055
F6 -0.00124 0.00019 0.00034
Cd1 -0.00583 -0.02331 0.00490
Cd2 -0.00092 -0.00821 -0.00094
Cd3 -0.00229 0.00092 0.00323
Cd4 -0.00026 0.00100 -0.00057
Cd5 0.00098 0.00006 0.00132
Pb1 0.00271 -0.01184 -0.00457
Bi1 -0.00440 0.00973 0.00280
Bi2 0.03232 -0.06018 -0.01381
Bi3 -0.00968 0.02706 -0.00445
Bi4 0.00529 -0.01061 -0.00668
Bi5 0.02754 -0.03785 -0.01279
Bi6 0.00218 -0.00245 0.00756

O1 moved by -0.00293 -0.00089 0.01468
O1 0.09380 -0.03818 -0.10025
O2 0.00770 0.00528 -0.01118
O3 -0.00425 0.00890 0.01416
O4 -0.00245 -0.00569 -0.00329
O5 -0.00194 -0.00047 0.00537
O6 -0.00741 -0.00090 -0.00718
O7 -0.00061 0.00793 -0.00531
O8 0.00087 -0.00155 -0.00105
O9 -0.01519 0.00202 0.01396
O10 0.00078 -0.00496 0.00195
O11 0.00112 -0.00266 0.00419
O12 -0.00139 0.00124 0.00237
O13 0.00061 0.01112 -0.00823
O14 0.00010 -0.00143 0.00048
O15 0.00192 -0.00182 0.00778
O16 0.00195 0.00894 -0.00795
O17 0.00275 -0.00605 0.00185
O18 0.00127 0.00486 -0.00101
F1 0.00119 -0.00180 0.00418
F2 -0.00099 0.00125 0.00321
F3 -0.00689 -0.01441 0.00865
F4 -0.00172 0.00460 -0.00249
F5 0.00203 0.00098 0.00086
F6 -0.00034 -0.00209 0.00882
Cd1 -0.00751 -0.01135 0.01455
Cd2 -0.00274 -0.00295 0.00998
Cd3 0.00031 -0.00338 -0.00555
Cd4 -0.00021 0.00188 -0.00530
Cd5 0.00055 0.00141 -0.00741
Pb1 -0.01061 0.00068 -0.00992
Bi1 -0.00646 0.00320 -0.00024
Bi2 -0.01562 0.01728 0.02761
Bi3 0.00225 0.00173 0.02124
Bi4 0.00640 0.00275 -0.01569
Bi5 -0.04574 0.00970 0.04922
Bi6 0.00641 0.00390 -0.00842

O1 moved by 0.00293 0.00089 -0.01468
O1 -0.08990 0.03791 0.10378
O2 -0.00695 -0.00427 0.00330
O3 0.00655 -0.01051 -0.01937
O4 0.00248 0.00376 0.00403
O5 0.00326 -0.00139 -0.00396
O6 0.00452 0.00018 0.00918
O7 0.00678 -0.00567 0.00654
O8 0.00176 -0.00070 -0.00193
O9 0.01272 -0.00232 -0.01753
O10 0.00084 -0.00401 0.00107
O11 -0.00013 -0.00059 -0.00555
O12 -0.00185 0.00050 0.00276
O13 0.00445 -0.01359 0.00403
O14 -0.00045 0.00165 -0.00403
O15 -0.00690 0.00687 -0.00931
O16 -0.00065 -0.00793 0.00677
O17 0.00334 -0.00312 -0.00273
O18 0.00098 0.00395 -0.00002
F1 0.00035 -0.00155 -0.00388
F2 -0.00139 0.00115 -0.00424
F3 -0.00098 0.01305 -0.00662
F4 -0.00093 0.00473 -0.00047
F5 0.00267 0.00046 -0.00061
F6 -0.00231 0.00052 -0.00450
Cd1 0.00590 0.00622 -0.01297
Cd2 -0.00014 0.00163 -0.01117
Cd3 -0.00339 0.00416 0.00659
Cd4 -0.00255 0.00000 0.00583
Cd5 0.00117 0.00010 0.00721
Pb1 0.00999 -0.00054 0.00928
Bi1 -0.00407 0.00416 -0.00216
Bi2 0.01619 -0.01643 -0.02266
Bi3 -0.00742 0.01129 -0.00665
Bi4 0.00041 -0.01307 0.00520
Bi5 0.04515 -0.01474 -0.04661
Bi6 0.00045 -0.00194 0.01135

O2 moved by 0.01500 -0.00001 -0.00001
O1 -0.00760 0.00950 0.00715
O2 -0.17049 -0.10608 -0.00134
O3 -0.00141 0.00718 -0.01932
O4 0.00546 0.00113 0.01005
O5 0.00053 0.00017 0.00082
O6 0.00718 0.01214 -0.00068
O7 0.04376 0.02309 0.00308
O8 0.00131 -0.00109 -0.00152
O9 -0.00158 0.00142 0.00068
O10 0.00069 -0.00465 0.00181
O11 -0.00005 -0.00054 -0.00288
O12 -0.00153 0.00071 0.00274
O13 -0.00320 0.00390 0.00098
O14 0.00037 0.00077 -0.00219
O15 -0.00180 0.00738 -0.00191
O16 0.00250 0.01541 0.00004
O17 0.01167 -0.01192 -0.00031
O18 0.00146 0.00477 -0.00108
F1 0.00050 -0.00093 0.00007
F2 -0.00128 0.00229 -0.00029
F3 -0.00583 -0.00036 0.00549
F4 -0.00287 0.00552 -0.01031
F5 0.00938 0.00032 0.00155
F6 -0.00080 -0.00035 0.00206
Cd1 -0.00455 -0.00795 0.00077
Cd2 -0.00220 -0.00376 -0.00174
Cd3 -0.00126 -0.00287 0.00120
Cd4 -0.00185 -0.00185 0.00043
Cd5 0.00096 -0.00060 0.00018
Pb1 0.00303 -0.00145 0.00326
Bi1 0.00757 0.01584 0.01436
Bi2 0.07651 0.03436 0.00439
Bi3 0.02998 0.00854 -0.01037
Bi4 0.00347 -0.00240 -0.00811
Bi5 0.00351 -0.01065 -0.00615
Bi6 -0.00159 0.00296 0.00706

O2 moved by -0.01500 0.00001 0.00001
O1 0.01267 -0.01051 -0.00499
O2 0.17443 0.10984 -0.00637
O3 0.00400 -0.00920 0.01388
O4 -0.00557 -0.00313 -0.00953
O5 0.00073 -0.00205 0.00056
O6 -0.01004 -0.01302 0.00274
O7 -0.03662 -0.02000 -0.00170
O8 0.00133 -0.00116 -0.00146
O9 -0.00127 -0.00164 -0.00371
O10 0.00093 -0.00433 0.00121
O11 0.00105 -0.00272 0.00155
O12 -0.00171 0.00103 0.00239
O13 0.00837 -0.00660 -0.00523
O14 -0.00072 -0.00056 -0.00133
O15 -0.00320 -0.00230 0.00037
O16 -0.00117 -0.01466 -0.00137
O17 -0.00565 0.00287 -0.00036
O18 0.00079 0.00404 0.00004
F1 0.00104 -0.00243 0.00024
F2 -0.00109 0.00011 -0.00074
F3 -0.00203 -0.00132 -0.00334
F4 0.00023 0.00382 0.00733
F5 -0.00493 0.00110 -0.00134
F6 -0.00187 -0.00123 0.00227
Cd1 0.00314 0.00341 0.00074
Cd2 -0.00018 0.00262 0.00181
Cd3 -0.00178 0.00362 -0.00018
Cd4 -0.00091 0.00379 0.00009
Cd5 0.00074 0.00213 -0.00040
Pb1 -0.00354 0.00158 -0.00398
Bi1 -0.01735 -0.00808 -0.01573
Bi2 -0.08116 -0.03868 0.00038
Bi3 -0.03433 0.00575 0.02350
Bi4 0.00342 -0.00782 -0.00235
Bi5 -0.00623 0.00674 0.00915
Bi6 0.00844 -0.00106 -0.00417

O2 moved by -0.00075 0.01498 0.00004
O1 0.00352 0.01483 0.00677
O2 -0.09801 -0.11541 0.00922
O3 0.00919 0.00880 -0.02156
O4 0.00121 0.00122 0.00864
O5 0.00077 0.00022 0.00103
O6 0.00218 0.00832 0.00019
O7 0.02253 0.00562 0.00216
O8 0.00134 -0.00105 -0.00158
O9 -0.00142 0.00312 -0.00184
O10 0.00071 -0.00468 0.00175
O11 -0.00090 0.00090 -0.00202
O12 -0.00155 0.00069 0.00277
O13 0.00598 0.02306 -0.01213
O14 0.00039 0.00221 -0.00221
O15 -0.00063 0.00824 0.00030
O16 0.00341 0.00783 -0.00049
O17 0.00384 -0.01247 -0.01145
O18 0.00135 0.00477 -0.00090
F1 0.00049 -0.00097 0.00014
F2 -0.00117 0.00222 -0.00002
F3 -0.00455 -0.00103 0.00582
F4 -0.00230 0.00508 -0.00628
F5 0.01017 0.00122 0.00288
F6 -0.00086 -0.00010 0.00140
Cd1 0.00129 -0.01337 0.00016
Cd2 -0.00127 -0.00393 -0.00172
Cd3 -0.00162 -0.00169 0.00119
Cd4 -0.00159 -0.00252 -0.00056
Cd5 0.00093 -0.00067 0.00035
Pb1 0.00193 -0.00848 0.00417
Bi1 -0.00523 0.03398 0.01794
Bi2 0.03529 0.03426 0.00349
Bi3 0.01011 0.02406 -0.00178
Bi4 0.00325 -0.00420 -0.00805
Bi5 -0.00049 -0.02155 -0.00627
Bi6 0.00168 0.00142 0.00843

O2 moved by 0.00075 -0.01498 -0.00004
O1 0.00108 -0.01592 -0.00455
O2 0.10041 0.11749 -0.01655
O3 -0.00702 -0.01089 0.01628
O4 -0.00126 -0.00323 -0.00799
O5 0.00049 -0.00209 0.00035
O6 -0.00486 -0.00905 0.00184
O7 -0.01611 -0.00342 -0.00084
O8 0.00130 -0.00120 -0.00140
O9 -0.00142 -0.00330 -0.00122
O10 0.00090 -0.00430 0.00127
O11 0.00190 -0.00416 0.00068
O12 -0.00168 0.00105 0.00237
O13 -0.00077 -0.02505 0.00745
O14 -0.00075 -0.00200 -0.00132
O15 -0.00437 -0.00311 -0.00183
O16 -0.00206 -0.00707 -0.00081
O17 0.00225 0.00330 0.01065
O18 0.00090 0.00405 -0.00014
F1 0.00105 -0.00239 0.00017
F2 -0.00120 0.00019 -0.00101
F3 -0.00335 -0.00063 -0.00369
F4 -0.00035 0.00425 0.00334
F5 -0.00558 0.00024 -0.00266
F6 -0.00180 -0.00149 0.00293
Cd1 -0.00257 0.00888 0.00131
Cd2 -0.00108 0.00276 0.00178
Cd3 -0.00144 0.00244 -0.00018
Cd4 -0.00116 0.00445 0.00109
Cd5 0.00077 0.00220 -0.00057
Pb1 -0.00246 0.00866 -0.00490
Bi1 -0.00501 -0.02681 -0.02022
Bi2 -0.03648 -0.03516 0.00134
Bi3 -0.01474 -0.01076 0.01577
Bi4 0.00361 -0.00603 -0.00242
Bi5 -0.00235 0.01756 0.00916
Bi6 0.00517 0.00050 -0.00552

O2 moved by -0.00293 -0.00089 0.01468
O1 0.00912 -0.00469 -0.00670
O2 0.04032 0.04029 -0.16276
O3 -0.01449 -0.01931 0.00956
O4 -0.00324 -0.00206 -0.00316
O5 -0.00066 0.00019 0.00587
O6 -0.00056 -0.00327 -0.00977
O7 0.00072 -0.00049 -0.02188
O8 0.00073 -0.00157 -0.00102
O9 -0.00187 -0.00156 0.00099
O10 0.00096 -0.00484 0.00165
O11 0.00234 -0.00361 0.00298
O12 -0.00115 0.00117 0.00255
O13 0.00437 -0.01713 -0.00452
O14 -0.00148 -0.00152 -0.00033
O15 -0.00480 0.00739 -0.00603
O16 -0.00511 -0.02345 -0.00394
O17 0.00968 -0.01441 -0.00030
O18 0.00050 0.00448 -0.00028
F1 0.00112 -0.00190 0.00469
F2 -0.00147 0.00190 0.00450
F3 -0.00451 0.00337 0.00955
F4 0.00101 0.00323 0.00950
F5 0.02276 0.00254 0.00628
F6 -0.00020 -0.00137 0.00798
Cd1 -0.00026 -0.00289 0.01168
Cd2 -0.00085 0.00152 -0.00166
Cd3 -0.00169 0.00276 -0.00711
Cd4 -0.00273 -0.00299 -0.00419
Cd5 0.00085 0.00067 -0.00670
Pb1 -0.00434 0.00488 0.00466
Bi1 -0.00860 0.02462 0.06869
Bi2 -0.01383 -0.00543 0.03611
Bi3 -0.02902 0.00986 0.06331
Bi4 0.00610 -0.00875 -0.01392
Bi5 -0.00334 0.00726 0.01227
Bi6 0.00358 0.00503 -0.00860

O2 moved by 0.00293 0.00089 -0.01468
O1 -0.00440 0.00402 0.00912
O2 -0.04477 -0.04286 0.15537
O3 0.01666 0.01675 -0.01491
O4 0.00322 0.00008 0.00400
O5 0.00192 -0.00206 -0.00448
O6 -0.00201 0.00276 0.01177
O7 0.00534 0.00258 0.02314
O8 0.00190 -0.00068 -0.00196
O9 -0.00096 0.00136 -0.00397
O10 0.00065 -0.00413 0.00137
O11 -0.00135 0.00037 -0.00434
O12 -0.00208 0.00058 0.00258
O13 0.00075 0.01492 0.00026
O14 0.00110 0.00175 -0.00322
O15 -0.00022 -0.00223 0.00440
O16 0.00656 0.02470 0.00269
O17 -0.00353 0.00520 -0.00063
O18 0.00177 0.00432 -0.00076
F1 0.00042 -0.00144 -0.00437
F2 -0.00091 0.00052 -0.00552
F3 -0.00340 -0.00519 -0.00764
F4 -0.00369 0.00609 -0.01255
F5 -0.01785 -0.00109 -0.00593
F6 -0.00245 -0.00021 -0.00366
Cd1 -0.00108 -0.00164 -0.01020
Cd2 -0.00152 -0.00271 0.00165
Cd3 -0.00135 -0.00205 0.00813
Cd4 -0.00005 0.00483 0.00471
Cd5 0.00086 0.00083 0.00649
Pb1 0.00379 -0.00480 -0.00521
Bi1 0.00009 -0.01557 -0.06790
Bi2 0.01512 0.00546 -0.03143
Bi3 0.02680 0.00545 -0.05242
Bi4 0.00071 -0.00139 0.00341
Bi5 0.00069 -0.01145 -0.00960
Bi6 0.00325 -0.00311 0.01156

O3 moved by 0.01500 -0.00001 -0.00001
O1 -0.00183 0.00166 -0.00509
O2 -0.00238 0.00861 -0.01987
O3 -0.14894 0.05389 -0.00713
O4 0.00456 0.00338 0.00374
O5 0.00030 0.00016 0.00249
O6 0.00274 0.00014 -0.00110
O7 0.00514 -0.00058 -0.00494
O8 0.00126 -0.00110 -0.00180
O9 -0.00071 0.00124 -0.00140
O10 0.00079 -0.00454 0.00160
O11 -0.00168 -0.00967 0.01670
O12 -0.00133 0.00052 0.00241
O13 0.00295 -0.00025 -0.00346
O14 0.00634 0.00565 -0.00252
O15 -0.00470 -0.00405 -0.00174
O16 0.00047 0.00152 -0.00188
O17 0.05442 -0.00205 0.00113
O18 0.00116 0.00450 -0.00064
F1 0.00018 -0.00141 0.00092
F2 -0.00078 0.00040 0.00101
F3 -0.00595 -0.00053 0.00301
F4 -0.00148 0.00427 -0.00204
F5 0.00432 0.00100 0.00130
F6 -0.00039 0.00292 -0.00365
Cd1 0.00052 -0.00289 0.00341
Cd2 -0.00118 -0.00228 0.00007
Cd3 -0.00119 0.00031 -0.00043
Cd4 0.00193 0.00139 -0.00178
Cd5 -0.00317 0.00030 -0.00219
Pb1 0.02394 -0.02508 0.00047
Bi1 -0.01026 -0.00380 0.00290
Bi2 0.03830 -0.02040 0.04991
Bi3 -0.00374 0.00730 0.01094
Bi4 0.00513 -0.00602 -0.00567
Bi5 -0.00123 -0.00530 0.00587
Bi6 0.03641 -0.00925 -0.04059

O3 moved by -0.01500 0.00001 0.00001
O1 0.00658 -0.00251 0.00739
O2 0.00303 -0.00745 0.01205
O3 0.14909 -0.05378 -0.00001
O4 -0.00456 -0.00530 -0.00299
O5 0.00095 -0.00201 -0.00108
O6 -0.00544 -0.00094 0.00295
O7 0.00104 0.00277 0.00609
O8 0.00138 -0.00115 -0.00118
O9 -0.00212 -0.00142 -0.00160
O10 0.00082 -0.00444 0.00143
O11 0.00249 0.00632 -0.01793
O12 -0.00190 0.00121 0.00272
O13 0.00223 -0.00221 -0.00090
O14 -0.00678 -0.00540 -0.00094
O15 -0.00042 0.00909 0.00014
O16 0.00090 -0.00059 0.00056
O17 -0.04829 -0.00665 -0.00177
O18 0.00109 0.00432 -0.00040
F1 0.00135 -0.00194 -0.00058
F2 -0.00159 0.00201 -0.00202
F3 -0.00194 -0.00115 -0.00084
F4 -0.00118 0.00507 -0.00095
F5 0.00042 0.00047 -0.00101
F6 -0.00228 -0.00447 0.00795
Cd1 -0.00187 -0.00161 -0.00189
Cd2 -0.00120 0.00108 -0.00003
Cd3 -0.00186 0.00042 0.00142
Cd4 -0.00469 0.00048 0.00228
Cd5 0.00486 0.00120 0.00194
Pb1 -0.02162 0.02270 -0.00070
Bi1 -0.00020 0.01099 -0.00526
Bi2 -0.03718 0.02073 -0.04634
Bi3 -0.00147 0.00584 0.00371
Bi4 0.00174 -0.00418 -0.00484
Bi5 -0.00143 0.00120 -0.00286
Bi6 -0.03004 0.01124 0.04545

O3 moved by -0.00075 0.01498 0.00004
O1 0.00487 -0.00302 0.01163
O2 0.00869 0.01042 -0.01942
O3 0.06099 -0.07977 0.05170
O4 -0.00446 -0.00489 -0.00358
O5 0.00135 -0.00181 -0.00228
O6 -0.00060 -0.00116 0.00724
O7 0.00599 0.00282 -0.00239
O8 0.00117 -0.00121 -0.00151
O9 -0.00235 -0.00075 -0.00212
O10 0.00079 -0.00442 0.00146
O11 -0.00319 0.00301 -0.02378
O12 -0.00171 0.00108 0.00255
O13 0.00194 0.00175 -0.00090
O14 0.00014 -0.00461 -0.00998
O15 -0.00518 0.01768 0.00005
O16 0.00135 0.00315 0.00012
O17 -0.00628 -0.01359 0.00265
O18 0.00118 0.00435 -0.00048
F1 0.00063 -0.00099 -0.00089
F2 -0.00124 0.00282 -0.00183
F3 -0.00281 -0.00185 -0.00080
F4 -0.00148 0.00524 -0.00267
F5 0.00415 0.00304 0.00275
F6 -0.00265 -0.00345 0.00437
Cd1 -0.00330 -0.00745 -0.00523
Cd2 -0.00154 0.00025 0.00030
Cd3 -0.00176 -0.00032 0.00226
Cd4 -0.00474 -0.00516 0.00333
Cd5 0.00411 -0.00033 0.00411
Pb1 -0.01636 0.03201 -0.00399
Bi1 -0.01526 -0.00573 -0.00174
Bi2 -0.01432 0.03172 -0.02557
Bi3 -0.00364 -0.00005 0.01172
Bi4 0.00232 -0.00362 -0.00244
Bi5 -0.00020 -0.00165 -0.00464
Bi6 -0.00663 0.02643 0.00996

O3 moved by 0.00075 -0.01498 -0.00004
O1 0.00000 0.00213 -0.00947
O2 -0.00784 -0.00926 0.01122
O3 -0.06136 0.07967 -0.05688
O4 0.00440 0.00294 0.00425
O5 -0.00009 -0.00004 0.00367
O6 -0.00211 0.00043 -0.00526
O7 0.00020 -0.00063 0.00350
O8 0.00146 -0.00104 -0.00147
O9 -0.00049 0.00056 -0.00091
O10 0.00083 -0.00456 0.00156
O11 0.00424 -0.00625 0.02280
O12 -0.00152 0.00066 0.00258
O13 0.00326 -0.00419 -0.00346
O14 -0.00056 0.00489 0.00646
O15 0.00025 -0.01285 -0.00162
O16 0.00002 -0.00219 -0.00142
O17 0.01236 0.00422 -0.00345
O18 0.00107 0.00447 -0.00056
F1 0.00090 -0.00236 0.00122
F2 -0.00113 -0.00041 0.00083
F3 -0.00509 0.00018 0.00298
F4 -0.00118 0.00410 -0.00033
F5 0.00055 -0.00155 -0.00241
F6 -0.00001 0.00192 -0.00012
Cd1 0.00199 0.00296 0.00679
Cd2 -0.00084 -0.00144 -0.00024
Cd3 -0.00129 0.00105 -0.00125
Cd4 0.00199 0.00701 -0.00290
Cd5 -0.00242 0.00183 -0.00433
Pb1 0.01797 -0.03304 0.00356
Bi1 0.00455 0.01329 -0.00065
Bi2 0.01548 -0.03200 0.03036
Bi3 -0.00155 0.01313 0.00297
Bi4 0.00457 -0.00659 -0.00801
Bi5 -0.00251 -0.00244 0.00757
Bi6 0.01385 -0.02465 -0.00761

O3 moved by -0.00293 -0.00089 0.01468
O1 -0.00229 0.01069 0.01792
O2 -0.01576 -0.02077 0.00780
O3 0.02777 0.04577 -0.28393
O4 0.00806 0.00343 0.01477
O5 -0.00199 0.00017 0.00965
O6 -0.00012 0.00150 -0.00658
O7 0.00628 -0.00438 -0.00772
O8 0.00069 -0.00181 -0.00062
O9 -0.00166 -0.00031 0.00759
O10 0.00085 -0.00493 0.00185
O11 0.01387 -0.02233 0.02333
O12 -0.00251 0.00225 0.00252
O13 0.00225 -0.00213 -0.00180
O14 -0.01034 -0.01326 -0.01054
O15 -0.00382 0.00113 -0.01056
O16 0.00052 -0.00135 0.00053
O17 -0.00906 0.00283 -0.01731
O18 0.00104 0.00485 -0.00090
F1 0.00174 -0.00301 0.00363
F2 -0.00168 -0.00043 0.00165
F3 -0.00762 -0.00038 0.00768
F4 -0.00108 0.00415 0.00315
F5 -0.00149 0.00175 -0.00450
F6 0.00030 -0.00781 0.02443
Cd1 -0.00034 -0.00432 0.00643
Cd2 -0.00227 -0.00166 -0.00810
Cd3 -0.00123 0.00033 -0.00698
Cd4 -0.00242 0.00806 0.00363
Cd5 0.00068 0.00584 -0.00879
Pb1 0.00197 -0.00081 0.03659
Bi1 0.00280 0.00392 0.02000
Bi2 0.02832 -0.02658 0.09425
Bi3 0.00054 0.01377 -0.00173
Bi4 0.00086 -0.00379 -0.02725
Bi5 0.00571 -0.00688 -0.00161
Bi6 -0.03865 0.01645 0.11146

O3 moved by 0.00293 0.00089 -0.01468
O1 0.00709 -0.01176 -0.01608
O2 0.01666 0.02236 -0.01598
O3 -0.01687 -0.05004 0.27606
O4 -0.00813 -0.00543 -0.01407
O5 0.00325 -0.00204 -0.00824
O6 -0.00260 -0.00223 0.00869
O7 -0.00015 0.00666 0.00912
O8 0.00192 -0.00045 -0.00234
O9 -0.00117 0.00010 -0.01059
O10 0.00077 -0.00404 0.00117
O11 -0.01253 0.01855 -0.02411
O12 -0.00072 -0.00048 0.00260
O13 0.00294 -0.00030 -0.00251
O14 0.00990 0.01330 0.00687
O15 -0.00123 0.00414 0.00895
O16 0.00084 0.00229 -0.00179
O17 0.01482 -0.01215 0.01643
O18 0.00121 0.00396 -0.00014
F1 -0.00019 -0.00034 -0.00332
F2 -0.00071 0.00282 -0.00269
F3 -0.00026 -0.00128 -0.00550
F4 -0.00158 0.00519 -0.00613
F5 0.00618 -0.00035 0.00471
F6 -0.00296 0.00616 -0.01994
Cd1 -0.00101 -0.00020 -0.00505
Cd2 -0.00010 0.00049 0.00814
Cd3 -0.00182 0.00040 0.00799
Cd4 -0.00038 -0.00616 -0.00300
Cd5 0.00104 -0.00429 0.00857
Pb1 -0.00235 0.00088 -0.03709
Bi1 -0.01321 0.00363 -0.02265
Bi2 -0.03073 0.02875 -0.09581
Bi3 -0.00575 -0.00074 0.01633
Bi4 0.00597 -0.00639 0.01668
Bi5 -0.00852 0.00285 0.00438
Bi6 0.04032 -0.01393 -0.09969

O4 moved by 0.01500 -0.00001 -0.00001
O1 0.01919 -0.00186 0.00201
O2 0.00591 0.00207 -0.00604
O3 0.00580 -0.00523 0.00618
O4 -0.11714 -0.04618 -0.00685
O5 -0.00717 -0.00143 -0.01105
O6 -0.00295 -0.00096 0.00157
O7 0.00281 0.00245 -0.00039
O8 0.00118 -0.00126 -0.00130
O9 0.01181 0.01341 0.01537
O10 0.00090 -0.00422 0.00155
O11 0.00056 -0.00235 0.00056
O12 -0.00168 0.00086 0.00266
O13 0.00413 0.00047 -0.00263
O14 -0.00027 -0.00044 -0.00128
O15 -0.00281 0.00243 -0.00121
O16 -0.00518 -0.00856 0.00112
O17 0.00230 -0.00498 0.00075
O18 0.00099 0.00420 -0.00044
F1 0.00093 -0.00160 0.00154
F2 -0.00129 0.00062 -0.00040
F3 0.01509 0.00008 0.00378
F4 -0.00132 0.00431 -0.00248
F5 0.00251 0.00095 0.00045
F6 0.00387 0.00024 0.00778
Cd1 -0.00072 -0.00365 0.00095
Cd2 0.01316 -0.00860 -0.00520
Cd3 0.00200 -0.00035 -0.00213
Cd4 -0.00103 0.00113 -0.00037
Cd5 -0.00128 0.00046 -0.00059
Pb1 -0.00286 0.00242 0.00112
Bi1 -0.00552 0.00257 -0.00159
Bi2 -0.00947 0.00447 -0.00307
Bi3 -0.00135 0.00839 0.00901
Bi4 0.02273 -0.00473 0.00620
Bi5 0.04089 0.04325 -0.01288
Bi6 0.00523 0.00155 -0.00275

O4 moved by -0.01500 0.00001 0.00001
O1 -0.01441 0.00092 0.00050
O2 -0.00511 -0.00095 -0.00183
O3 -0.00333 0.00323 -0.01165
O4 0.11667 0.04770 0.00843
O5 0.00833 -0.00041 0.01242
O6 0.00024 0.00026 0.00042
O7 0.00331 -0.00017 0.00162
O8 0.00146 -0.00099 -0.00168
O9 -0.01483 -0.01406 -0.01892
O10 0.00072 -0.00474 0.00146
O11 0.00043 -0.00091 -0.00188
O12 -0.00156 0.00087 0.00248
O13 0.00114 -0.00286 -0.00173
O14 -0.00008 0.00066 -0.00222
O15 -0.00221 0.00272 -0.00037
O16 0.00653 0.00952 -0.00246
O17 0.00376 -0.00422 -0.00153
O18 0.00126 0.00461 -0.00058
F1 0.00059 -0.00174 -0.00123
F2 -0.00108 0.00179 -0.00061
F3 -0.02307 -0.00149 -0.00182
F4 -0.00133 0.00498 -0.00053
F5 0.00222 0.00050 -0.00017
F6 -0.00637 -0.00176 -0.00322
Cd1 -0.00060 -0.00083 0.00055
Cd2 -0.01400 0.00631 0.00446
Cd3 -0.00509 0.00109 0.00315
Cd4 -0.00173 0.00075 0.00087
Cd5 0.00297 0.00102 0.00033
Pb1 0.00230 -0.00224 -0.00182
Bi1 -0.00502 0.00477 -0.00091
Bi2 0.01056 -0.00439 0.00784
Bi3 -0.00392 0.00464 0.00570
Bi4 -0.01615 -0.00541 -0.01739
Bi5 -0.04428 -0.04963 0.01673
Bi6 0.00161 0.00042 0.00556

O4 moved by -0.00075 0.01498 0.00004
O1 0.00132 -0.00462 -0.00403
O2 0.00220 0.00279 -0.00430
O3 0.00531 -0.00447 0.00195
O4 -0.03938 -0.15703 0.02714
O5 0.00621 -0.00883 0.01266
O6 0.00085 -0.00032 -0.01007
O7 0.00525 0.00308 0.00085
O8 0.00131 -0.00103 -0.00171
O9 0.01495 0.00070 0.01512
O10 0.00102 -0.00370 0.00115
O11 0.00103 -0.00298 -0.00051
O12 -0.00142 0.00087 0.00248
O13 0.00081 0.01268 0.00054
O14 -0.00090 -0.00104 -0.00456
O15 -0.00172 0.00365 -0.00203
O16 0.00505 0.02880 -0.00606
O17 0.00213 -0.00615 -0.00091
O18 0.00076 0.00365 0.00011
F1 0.00114 -0.00190 0.00096
F2 -0.00131 0.00154 -0.00040
F3 -0.00495 -0.00234 -0.00096
F4 -0.00082 0.00663 -0.00184
F5 0.00254 0.00108 0.00004
F6 -0.01267 -0.00511 -0.01087
Cd1 0.00247 -0.00558 0.00348
Cd2 -0.01873 0.02071 0.00498
Cd3 -0.00039 -0.00244 -0.00284
Cd4 -0.00149 0.00108 0.00107
Cd5 0.00254 0.00286 -0.00031
Pb1 -0.00501 0.00391 0.00679
Bi1 -0.00606 0.00225 -0.00187
Bi2 -0.00355 0.01046 -0.00135
Bi3 -0.00588 -0.01596 0.00603
Bi4 0.00728 0.02472 -0.00588
Bi5 0.03576 0.09043 -0.02920
Bi6 0.00429 0.00152 0.00434

O4 moved by 0.00075 -0.01498 -0.00004
O1 0.00341 0.00387 0.00631
O2 -0.00156 -0.00178 -0.00346
O3 -0.00293 0.00255 -0.00757
O4 0.04295 0.16213 -0.02915
O5 -0.00492 0.00704 -0.01120
O6 -0.00359 -0.00040 0.01229
O7 0.00089 -0.00090 0.00048
O8 0.00132 -0.00122 -0.00127
O9 -0.01804 -0.00080 -0.01837
O10 0.00059 -0.00528 0.00187
O11 -0.00004 -0.00027 -0.00082
O12 -0.00182 0.00087 0.00266
O13 0.00425 -0.01475 -0.00481
O14 0.00055 0.00126 0.00107
O15 -0.00331 0.00151 0.00047
O16 -0.00355 -0.02854 0.00482
O17 0.00396 -0.00303 0.00012
O18 0.00150 0.00517 -0.00115
F1 0.00039 -0.00144 -0.00063
F2 -0.00106 0.00088 -0.00059
F3 -0.00298 0.00057 0.00308
F4 -0.00183 0.00263 -0.00122
F5 0.00219 0.00037 0.00025
F6 0.01008 0.00359 0.01529
Cd1 -0.00383 0.00105 -0.00206
Cd2 0.01732 -0.02242 -0.00535
Cd3 -0.00267 0.00313 0.00387
Cd4 -0.00128 0.00079 -0.00059
Cd5 -0.00082 -0.00137 0.00003
Pb1 0.00455 -0.00379 -0.00754
Bi1 -0.00445 0.00512 -0.00066
Bi2 0.00472 -0.01033 0.00628
Bi3 0.00095 0.02901 0.00847
Bi4 -0.00057 -0.03489 -0.00470
Bi5 -0.04292 -0.10081 0.03521
Bi6 0.00251 0.00043 -0.00148

O4 moved by -0.00293 -0.00089 0.01468
O1 -0.00280 -0.00331 -0.00296
O2 0.00878 0.00878 -0.00464
O3 0.00333 -0.00362 0.00993
O4 0.01910 0.04646 -0.12758
O5 -0.00034 0.00831 0.01503
O6 -0.00329 -0.01035 0.01956
O7 0.00167 0.00210 -0.00191
O8 0.00084 -0.00167 -0.00080
O9 0.00966 0.01202 -0.01308
O10 0.00068 -0.00487 0.00197
O11 0.00165 -0.00322 0.00649
O12 -0.00151 0.00118 0.00253
O13 0.00147 -0.00349 -0.00555
O14 0.00076 0.00010 0.00549
O15 -0.00388 0.00145 0.00270
O16 0.00401 0.00033 -0.00979
O17 0.00402 -0.00394 0.00439
O18 0.00143 0.00509 -0.00116
F1 0.00016 -0.00075 0.00299
F2 -0.00050 0.00240 0.00392
F3 -0.00814 -0.00412 -0.00838
F4 -0.00181 0.00066 -0.00657
F5 0.00362 0.00108 0.00224
F6 0.01499 0.00443 0.02705
Cd1 -0.00340 0.00179 0.00193
Cd2 -0.01452 0.00237 0.01942
Cd3 -0.00384 -0.00348 0.00041
Cd4 -0.00144 0.00104 -0.00635
Cd5 0.00064 -0.00176 -0.01033
Pb1 0.00436 -0.00085 -0.01513
Bi1 -0.00717 0.00257 -0.00696
Bi2 -0.00899 -0.00574 0.00284
Bi3 -0.00084 0.00392 0.02072
Bi4 0.00004 -0.01982 0.03363
Bi5 -0.02303 -0.03836 0.05183
Bi6 0.00425 0.00323 -0.01392

O4 moved by 0.00293 0.00089 -0.01468
O1 0.00737 0.00246 0.00518
O2 -0.00798 -0.00761 -0.00324
O3 -0.00097 0.00170 -0.01566
O4 -0.01710 -0.04636 0.13117
O5 0.00162 -0.01033 -0.01398
O6 0.00060 0.00928 -0.01705
O7 0.00448 0.00015 0.00310
O8 0.00178 -0.00059 -0.00218
O9 -0.01251 -0.01218 0.01028
O10 0.00094 -0.00410 0.00105
O11 -0.00067 -0.00001 -0.00789
O12 -0.00171 0.00056 0.00260
O13 0.00381 0.00112 0.00119
O14 -0.00110 0.00012 -0.00901
O15 -0.00118 0.00368 -0.00430
O16 -0.00252 0.00073 0.00839
O17 0.00206 -0.00521 -0.00522
O18 0.00082 0.00373 0.00013
F1 0.00139 -0.00262 -0.00265
F2 -0.00188 0.00000 -0.00495
F3 0.00038 0.00241 0.01065
F4 -0.00084 0.00869 0.00361
F5 0.00110 0.00036 -0.00199
F6 -0.01781 -0.00606 -0.02297
Cd1 0.00204 -0.00628 -0.00036
Cd2 0.01267 -0.00392 -0.01955
Cd3 0.00085 0.00420 0.00051
Cd4 -0.00133 0.00085 0.00687
Cd5 0.00106 0.00330 0.01011
Pb1 -0.00477 0.00094 0.01442
Bi1 -0.00335 0.00479 0.00451
Bi2 0.01023 0.00581 0.00233
Bi3 -0.00443 0.00910 -0.00597
Bi4 0.00530 0.01047 -0.04749
Bi5 0.01907 0.03205 -0.04858
Bi6 0.00253 -0.00129 0.01692

O5 moved by 0.01500 -0.00001 -0.00001
O1 0.00337 -0.00076 -0.00133
O2 0.00028 0.00068 -0.00525
O3 0.00087 -0.00026 -0.00552
O4 -0.00773 0.00416 -0.00193
O5 -0.14893 0.01237 0.03545
O6 -0.00126 -0.00006 -0.00034
O7 0.00289 0.00060 -0.00094
O8 0.00163 -0.00087 -0.00163
O9 0.03674 -0.00029 -0.02009
O10 0.00100 -0.00477 0.00123
O11 -0.00349 0.00006 -0.00381
O12 -0.00211 0.00052 0.00288
O13 0.00226 -0.00095 -0.00306
O14 -0.00073 0.00016 -0.00255
O15 -0.00264 0.00227 -0.00200
O16 -0.00292 -0.00282 0.00206
O17 0.00278 -0.00390 -0.00164
O18 0.00108 0.00328 -0.00001
F1 0.01093 -0.00543 0.00225
F2 -0.00737 -0.00242 0.00224
F3 0.01102 0.00062 -0.00791
F4 -0.00059 -0.00405 -0.00022
F5 0.00193 0.00065 -0.00050
F6 0.01355 0.00571 0.00515
Cd1 -0.00086 -0.00224 0.00126
Cd2 0.01521 -0.00545 0.02250
Cd3 0.02093 0.03489 -0.00334
Cd4 -0.00150 0.00128 0.00091
Cd5 0.02117 0.00020 -0.02987
Pb1 -0.00024 -0.00024 0.00295
Bi1 -0.00493 0.00345 0.00056
Bi2 0.00048 0.00001 0.00537
Bi3 -0.00123 0.00882 0.01110
Bi4 0.03259 -0.04046 -0.01301
Bi5 0.00235 -0.00399 0.00553
Bi6 0.00340 -0.00079 0.00351

O5 moved by -0.01500 0.00001 0.00001
O1 0.00139 -0.00008 0.00363
O2 0.00047 0.00040 -0.00258
O3 0.00153 -0.00168 -0.00012
O4 0.00775 -0.00622 0.00255
O5 0.15228 -0.01488 -0.03583
O6 -0.00147 -0.00067 0.00236
O7 0.00325 0.00164 0.00219
O8 0.00101 -0.00138 -0.00135
O9 -0.04007 -0.00006 0.01768
O10 0.00062 -0.00421 0.00177
O11 0.00455 -0.00335 0.00251
O12 -0.00113 0.00122 0.00225
O13 0.00293 -0.00152 -0.00126
O14 0.00035 0.00006 -0.00098
O15 -0.00239 0.00289 0.00042
O16 0.00431 0.00379 -0.00339
O17 0.00329 -0.00528 0.00084
O18 0.00117 0.00551 -0.00101
F1 -0.00937 0.00203 -0.00200
F2 0.00501 0.00489 -0.00318
F3 -0.01887 -0.00228 0.01005
F4 -0.00206 0.01351 -0.00283
F5 0.00279 0.00080 0.00077
F6 -0.01614 -0.00713 -0.00082
Cd1 -0.00048 -0.00227 0.00023
Cd2 -0.01701 0.00408 -0.02071
Cd3 -0.02464 -0.03579 0.00431
Cd4 -0.00130 0.00061 -0.00040
Cd5 -0.01910 0.00123 0.02812
Pb1 -0.00024 0.00038 -0.00367
Bi1 -0.00559 0.00391 -0.00305
Bi2 0.00065 0.00006 -0.00046
Bi3 -0.00398 0.00425 0.00355
Bi4 -0.02781 0.03283 0.00366
Bi5 -0.00513 -0.00006 -0.00271
Bi6 0.00337 0.00274 -0.00057

O5 moved by -0.00075 0.01498 0.00004
O1 0.00191 -0.00221 0.00154
O2 0.00149 0.00174 -0.00239
O3 0.00231 -0.00186 -0.00136
O4 -0.00017 -0.00927 0.00939
O5 0.02473 -0.12277 -0.02731
O6 -0.00126 -0.00167 0.00260
O7 0.00329 0.00202 0.00191
O8 0.00069 -0.00106 -0.00151
O9 0.00372 -0.01779 -0.01065
O10 -0.00051 -0.00369 0.00134
O11 0.00154 -0.00522 -0.00095
O12 -0.00098 0.00068 0.00222
O13 0.00259 -0.00009 -0.00219
O14 0.00005 -0.00179 -0.00144
O15 -0.00282 0.00182 0.00066
O16 0.00358 0.00286 -0.00788
O17 0.00282 -0.00456 0.00027
O18 0.00125 0.00555 -0.00106
F1 0.00154 -0.00098 0.00454
F2 -0.00126 0.00749 0.01689
F3 -0.02150 0.00014 0.01967
F4 0.00095 0.02017 -0.00424
F5 0.00341 0.00182 0.00159
F6 -0.00396 -0.00588 -0.00776
Cd1 -0.00041 -0.00189 0.00095
Cd2 -0.00388 0.01006 -0.00090
Cd3 0.01495 0.04203 0.00572
Cd4 -0.00322 0.00382 -0.00630
Cd5 -0.00005 0.01270 0.00350
Pb1 -0.00042 0.00127 -0.00237
Bi1 -0.00586 0.00252 -0.00389
Bi2 0.00016 0.00017 -0.00255
Bi3 -0.00472 -0.00087 0.00600
Bi4 -0.02178 0.05730 -0.00160
Bi5 -0.00134 0.00600 0.00394
Bi6 0.00312 0.00136 0.00359

O5 moved by 0.00075 -0.01498 -0.00004
O1 0.00288 0.00134 0.00072
O2 -0.00074 -0.00066 -0.00543
O3 0.00010 -0.00010 -0.00426
O4 0.00014 0.00715 -0.00873
O5 -0.01753 0.12187 0.02766
O6 -0.00147 0.00093 -0.00058
O7 0.00285 0.00023 -0.00066
O8 0.00195 -0.00117 -0.00148
O9 -0.00648 0.01754 0.00754
O10 0.00218 -0.00531 0.00167
O11 -0.00047 0.00192 -0.00032
O12 -0.00226 0.00106 0.00291
O13 0.00260 -0.00232 -0.00215
O14 -0.00040 0.00201 -0.00208
O15 -0.00221 0.00334 -0.00225
O16 -0.00218 -0.00186 0.00660
O17 0.00326 -0.00464 -0.00106
O18 0.00100 0.00322 0.00006
F1 -0.00004 -0.00235 -0.00424
F2 -0.00110 -0.00510 -0.01816
F3 0.01338 -0.00182 -0.01725
F4 -0.00365 -0.01094 0.00126
F5 0.00132 -0.00038 -0.00132
F6 0.00118 0.00419 0.01198
Cd1 -0.00093 -0.00263 0.00054
Cd2 0.00122 -0.01105 0.00067
Cd3 -0.02050 -0.04450 -0.00498
Cd4 0.00045 -0.00197 0.00681
Cd5 0.00149 -0.01116 -0.00331
Pb1 -0.00006 -0.00113 0.00164
Bi1 -0.00466 0.00484 0.00140
Bi2 0.00098 -0.00007 0.00743
Bi3 -0.00050 0.01391 0.00859
Bi4 0.02585 -0.06502 -0.00761
Bi5 -0.00135 -0.01006 -0.00097
Bi6 0.00366 0.00063 -0.00068

O5 moved by -0.00293 -0.00089 0.01468
O1 0.00091 0.00076 0.00604
O2 0.00046 0.00077 0.00147
O3 0.00294 -0.00390 0.00673
O4 -0.01007 0.00969 0.01330
O5 0.06149 -0.02104 -0.18794
O6 -0.00172 -0.00004 0.00817
O7 0.00240 0.00030 0.00623
O8 0.00106 -0.00138 -0.00137
O9 -0.01808 -0.00178 0.00493
O10 0.00075 -0.00495 0.00143
O11 0.00883 -0.00840 0.01655
O12 -0.00097 0.00118 0.00229
O13 0.00102 -0.00220 0.00035
O14 0.00080 -0.00042 0.00086
O15 -0.00224 0.00387 0.00469
O16 -0.00295 -0.00792 0.00846
O17 0.00382 -0.00648 0.00431
O18 0.00116 0.00460 -0.00049
F1 -0.00473 0.00281 -0.00006
F2 0.00423 0.01318 0.00641
F3 -0.00566 0.00236 0.00563
F4 -0.00116 0.00867 -0.00397
F5 0.00420 0.00130 0.00280
F6 -0.01529 -0.01086 -0.00811
Cd1 -0.00190 -0.00163 -0.00509
Cd2 0.03322 -0.00626 0.04692
Cd3 -0.00845 -0.00615 0.01648
Cd4 -0.00339 -0.00055 -0.00692
Cd5 -0.03523 0.00488 0.06467
Pb1 0.00275 0.00044 -0.01424
Bi1 -0.00633 0.00415 -0.00906
Bi2 -0.00081 -0.00205 -0.00783
Bi3 -0.00123 0.00882 0.00227
Bi4 -0.01138 0.00948 0.03299
Bi5 0.00168 0.00186 -0.01322
Bi6 -0.00020 0.00684 -0.00573

O5 moved by 0.00293 0.00089 -0.01468
O1 0.00389 -0.00162 -0.00382
O2 0.00029 0.00032 -0.00933
O3 -0.00056 0.00198 -0.01242
O4 0.00980 -0.01140 -0.01228
O5 -0.06536 0.01910 0.19256
O6 -0.00100 -0.00069 -0.00616
O7 0.00373 0.00194 -0.00502
O8 0.00157 -0.00087 -0.00160
O9 0.01475 0.00148 -0.00792
O10 0.00085 -0.00402 0.00159
O11 -0.00800 0.00525 -0.01814
O12 -0.00226 0.00055 0.00284
O13 0.00416 -0.00023 -0.00471
O14 -0.00121 0.00059 -0.00430
O15 -0.00279 0.00126 -0.00630
O16 0.00428 0.00872 -0.00966
O17 0.00225 -0.00270 -0.00514
O18 0.00110 0.00422 -0.00054
F1 0.00639 -0.00623 0.00041
F2 -0.00672 -0.01102 -0.00745
F3 -0.00205 -0.00403 -0.00360
F4 -0.00148 0.00062 0.00098
F5 0.00051 0.00015 -0.00254
F6 0.01273 0.00936 0.01254
Cd1 0.00056 -0.00289 0.00660
Cd2 -0.03332 0.00480 -0.04446
Cd3 0.00562 0.00729 -0.01568
Cd4 0.00064 0.00244 0.00744
Cd5 0.04077 -0.00394 -0.07074
Pb1 -0.00326 -0.00029 0.01359
Bi1 -0.00419 0.00320 0.00660
Bi2 0.00191 0.00214 0.01279
Bi3 -0.00394 0.00428 0.01247
Bi4 0.01757 -0.01903 -0.04343
Bi5 -0.00431 -0.00588 0.01612
Bi6 0.00704 -0.00491 0.00867

O6 moved by 0.01500 -0.00001 -0.00001
O1 0.03088 -0.00145 0.00048
O2 0.00906 0.00452 -0.00120
O3 0.00531 0.00003 -0.00063
O4 -0.00163 0.00115 -0.00182
O5 0.00074 -0.00082 0.00036
O6 -0.11724 0.00923 -0.01033
O7 -0.00068 -0.00396 0.00180
O8 0.00138 -0.00106 -0.00156
O9 -0.00025 -0.00057 0.00133
O10 0.00082 -0.00458 0.00152
O11 0.00029 -0.00222 -0.00190
O12 -0.00168 0.00082 0.00264
O13 0.00282 0.00305 0.00124
O14 -0.00078 0.00070 0.00250
O15 0.01318 0.01157 -0.00495
O16 -0.00363 -0.00394 -0.01289
O17 -0.00133 -0.00789 -0.00160
O18 0.00118 0.00442 -0.00053
F1 0.00089 -0.00180 -0.00021
F2 -0.00144 0.00119 -0.00134
F3 -0.00380 -0.00142 0.00044
F4 -0.00151 0.00457 -0.00212
F5 0.00367 0.00106 0.00034
F6 -0.00129 -0.00058 0.00182
Cd1 -0.00226 -0.00493 0.00129
Cd2 -0.00237 -0.00159 -0.00010
Cd3 -0.00146 0.00036 0.00145
Cd4 -0.00360 0.00194 0.00261
Cd5 0.00110 0.00097 0.00039
Pb1 0.03895 -0.00693 -0.03395
Bi1 -0.00550 0.00430 -0.00717
Bi2 -0.01572 -0.00850 0.00220
Bi3 0.00142 0.00411 0.00984
Bi4 0.00309 -0.00483 -0.00518
Bi5 0.04675 0.00485 0.05354
Bi6 0.00461 -0.00182 0.00164

O6 moved by -0.01500 0.00001 0.00001
O1 -0.02614 0.00077 0.00141
O2 -0.00817 -0.00337 -0.00662
O3 -0.00288 -0.00187 -0.00492
O4 0.00156 -0.00316 0.00255
O5 0.00052 -0.00104 0.00104
O6 0.11527 -0.00913 0.01265
O7 0.00674 0.00623 -0.00056
O8 0.00126 -0.00119 -0.00142
O9 -0.00257 0.00035 -0.00429
O10 0.00079 -0.00440 0.00150
O11 0.00072 -0.00102 0.00049
O12 -0.00156 0.00092 0.00250
O13 0.00238 -0.00558 -0.00564
O14 0.00038 -0.00049 -0.00602
O15 -0.01819 -0.00662 0.00359
O16 0.00488 0.00489 0.01163
O17 0.00742 -0.00147 0.00070
O18 0.00107 0.00440 -0.00050
F1 0.00065 -0.00154 0.00053
F2 -0.00093 0.00122 0.00033
F3 -0.00408 -0.00025 0.00171
F4 -0.00114 0.00477 -0.00087
F5 0.00105 0.00037 -0.00007
F6 -0.00136 -0.00100 0.00253
Cd1 0.00191 -0.00036 0.00009
Cd2 0.00002 0.00044 0.00018
Cd3 -0.00160 0.00038 -0.00045
Cd4 0.00084 -0.00006 -0.00214
Cd5 0.00060 0.00054 -0.00061
Pb1 -0.04056 0.00754 0.03563
Bi1 -0.00510 0.00309 0.00464
Bi2 0.01683 0.00837 0.00271
Bi3 -0.00668 0.00889 0.00487
Bi4 0.00375 -0.00538 -0.00532
Bi5 -0.04998 -0.00903 -0.05310
Bi6 0.00226 0.00375 0.00120

O6 moved by -0.00075 0.01498 0.00004
O1 -0.00234 -0.00866 -0.00057
O2 0.01256 0.00971 -0.00408
O3 0.00152 -0.00177 -0.00098
O4 -0.00055 -0.00110 -0.00969
O5 0.00092 -0.00221 0.00105
O6 0.01261 -0.06127 -0.03226
O7 0.00621 0.01659 -0.00074
O8 0.00119 -0.00123 -0.00139
O9 -0.00093 -0.00186 0.00089
O10 0.00078 -0.00412 0.00134
O11 0.00151 -0.00399 -0.00095
O12 -0.00147 0.00094 0.00249
O13 0.00420 0.00279 0.00215
O14 0.00010 -0.00288 -0.00249
O15 -0.00001 0.00317 -0.00875
O16 0.00070 0.00311 0.01488
O17 0.00303 0.01227 0.01307
O18 0.00108 0.00412 -0.00020
F1 0.00092 -0.00185 0.00055
F2 -0.00138 0.00120 -0.00055
F3 -0.00305 -0.00068 0.00027
F4 -0.00132 0.00533 -0.00094
F5 0.00383 0.00315 0.00020
F6 -0.00210 -0.00144 0.00207
Cd1 -0.00399 0.00414 0.00026
Cd2 -0.00089 0.00358 -0.00048
Cd3 -0.00180 0.00081 -0.00099
Cd4 -0.00198 0.00089 0.00223
Cd5 0.00106 0.00126 -0.00051
Pb1 -0.00976 0.01657 0.01114
Bi1 -0.00608 -0.00894 0.00256
Bi2 -0.01409 -0.00400 0.00185
Bi3 -0.00441 -0.00566 0.00899
Bi4 0.00488 -0.00417 -0.00345
Bi5 -0.00178 0.02162 0.00605
Bi6 0.00079 0.00453 -0.00304

O6 moved by 0.00075 -0.01498 -0.00004
O1 0.00715 0.00773 0.00287
O2 -0.01170 -0.00853 -0.00375
O3 0.00085 -0.00015 -0.00465
O4 0.00052 -0.00089 0.01026
O5 0.00033 0.00036 0.00034
O6 -0.01715 0.06070 0.03376
O7 -0.00003 -0.01454 0.00195
O8 0.00145 -0.00102 -0.00159
O9 -0.00189 0.00165 -0.00381
O10 0.00084 -0.00486 0.00169
O11 -0.00050 0.00073 -0.00045
O12 -0.00177 0.00080 0.00264
O13 0.00090 -0.00524 -0.00655
O14 -0.00044 0.00309 -0.00100
O15 -0.00504 0.00203 0.00718
O16 0.00072 -0.00221 -0.01641
O17 0.00308 -0.02119 -0.01354
O18 0.00117 0.00470 -0.00083
F1 0.00062 -0.00149 -0.00023
F2 -0.00099 0.00121 -0.00047
F3 -0.00483 -0.00101 0.00190
F4 -0.00134 0.00401 -0.00206
F5 0.00091 -0.00169 0.00007
F6 -0.00056 -0.00015 0.00228
Cd1 0.00344 -0.00914 0.00110
Cd2 -0.00150 -0.00476 0.00049
Cd3 -0.00125 -0.00007 0.00199
Cd4 -0.00081 0.00100 -0.00170
Cd5 0.00064 0.00026 0.00028
Pb1 0.00949 -0.01669 -0.01196
Bi1 -0.00443 0.01630 -0.00509
Bi2 0.01524 0.00439 0.00303
Bi3 -0.00079 0.01871 0.00576
Bi4 0.00199 -0.00603 -0.00706
Bi5 -0.00039 -0.02547 -0.00240
Bi6 0.00601 -0.00256 0.00596

O6 moved by -0.00293 -0.00089 0.01468
O1 0.00106 -0.00477 -0.00626
O2 -0.00381 -0.00169 -0.01562
O3 -0.00163 0.00495 -0.01104
O4 0.00087 -0.01221 0.01887
O5 -0.00073 0.00060 0.00773
O6 0.01356 -0.03101 -0.23281
O7 0.00469 0.00003 -0.01306
O8 0.00088 -0.00164 -0.00092
O9 0.00079 -0.00124 0.00692
O10 0.00071 -0.00397 0.00143
O11 0.00250 -0.00116 0.00233
O12 -0.00126 0.00123 0.00224
O13 0.00595 0.00333 -0.00712
O14 0.00359 0.00307 0.01311
O15 -0.01971 -0.01013 0.00004
O16 -0.00004 0.01597 0.01623
O17 0.00518 0.02050 0.00351
O18 0.00107 0.00416 -0.00019
F1 0.00132 -0.00270 0.00536
F2 -0.00074 0.00098 0.00442
F3 -0.00418 -0.00190 0.00095
F4 -0.00116 0.00457 -0.00006
F5 0.00029 0.00099 -0.00022
F6 0.00272 -0.00006 0.01241
Cd1 0.00090 -0.00276 0.02311
Cd2 0.00231 0.00158 -0.00588
Cd3 -0.00247 -0.00039 -0.00784
Cd4 -0.00163 0.00342 -0.00907
Cd5 0.00260 0.00132 -0.01060
Pb1 -0.03746 0.00372 0.05985
Bi1 -0.00115 0.00084 0.01498
Bi2 0.00392 0.00704 0.02925
Bi3 -0.00495 -0.00281 0.01948
Bi4 -0.00190 -0.00422 -0.02113
Bi5 0.03123 0.00604 0.10589
Bi6 -0.00336 -0.00174 -0.00635

O6 moved by 0.00293 0.00089 -0.01468
O1 0.00373 0.00397 0.00872
O2 0.00442 0.00268 0.00775
O3 0.00400 -0.00686 0.00535
O4 -0.00097 0.01060 -0.01869
O5 0.00198 -0.00246 -0.00635
O6 -0.00802 0.02992 0.23686
O7 0.00149 0.00230 0.01427
O8 0.00176 -0.00062 -0.00206
O9 -0.00360 0.00100 -0.00979
O10 0.00091 -0.00501 0.00159
O11 -0.00139 -0.00207 -0.00390
O12 -0.00198 0.00051 0.00289
O13 -0.00080 -0.00581 0.00284
O14 -0.00378 -0.00282 -0.01629
O15 0.01432 0.01496 -0.00177
O16 0.00156 -0.01553 -0.01792
O17 0.00095 -0.02921 -0.00432
O18 0.00119 0.00466 -0.00085
F1 0.00022 -0.00066 -0.00503
F2 -0.00163 0.00144 -0.00544
F3 -0.00373 0.00022 0.00125
F4 -0.00150 0.00476 -0.00291
F5 0.00442 0.00046 0.00048
F6 -0.00539 -0.00152 -0.00808
Cd1 -0.00209 -0.00190 -0.02158
Cd2 -0.00475 -0.00277 0.00591
Cd3 -0.00057 0.00112 0.00884
Cd4 -0.00117 -0.00153 0.00956
Cd5 -0.00086 0.00020 0.01036
Pb1 0.03278 -0.00238 -0.05539
Bi1 -0.00936 0.00650 -0.01730
Bi2 -0.00258 -0.00677 -0.02429
Bi3 -0.00019 0.01594 -0.00500
Bi4 0.00885 -0.00597 0.01071
Bi5 -0.03840 -0.01101 -0.10976
Bi6 0.01012 0.00363 0.00929

O7 moved by 0.01500 -0.00001 -0.00001
O1 0.00895 -0.00551 -0.00164
O2 0.04009 0.02148 0.00298
O3 0.00326 0.00201 0.00109
O4 -0.00030 0.00117 -0.00105
O5 0.00045 -0.00071 0.00000
O6 -0.00507 0.00254 0.00208
O7 -0.16101 -0.08449 0.01859
O8 0.00125 -0.00120 -0.00131
O9 -0.00164 0.00057 -0.00336
O10 0.00083 -0.00441 0.00142
O11 -0.00006 -0.00047 0.00025
O12 -0.00168 0.00106 0.00212
O13 0.01324 -0.00559 -0.00209
O14 0.00033 0.00155 -0.00123
O15 0.00651 0.00457 0.00514
O16 -0.00474 0.00365 -0.00758
O17 -0.00359 0.00262 0.00147
O18 0.00090 0.00427 -0.00022
F1 0.00077 -0.00192 0.00032
F2 -0.00070 0.00025 -0.00084
F3 -0.00304 0.00065 0.00129
F4 -0.00101 0.00305 0.00392
F5 0.00136 -0.00048 0.01057
F6 -0.00146 -0.00059 0.00190
Cd1 0.02304 0.02592 -0.00028
Cd2 -0.00153 -0.00143 0.00168
Cd3 -0.00158 0.00230 0.00114
Cd4 -0.00216 0.00086 -0.00205
Cd5 0.00088 0.00118 -0.00001
Pb1 -0.00127 -0.00567 -0.00256
Bi1 0.06658 0.01896 -0.06445
Bi2 -0.01413 0.00672 0.00173
Bi3 0.02943 0.01776 0.02994
Bi4 0.00400 -0.00763 -0.00422
Bi5 -0.00150 -0.00237 0.00246
Bi6 0.00456 -0.00073 0.00275

O7 moved by -0.01500 0.00001 0.00001
O1 -0.00413 0.00457 0.00390
O2 -0.04030 -0.02119 -0.01099
O3 -0.00085 -0.00396 -0.00668
O4 0.00019 -0.00318 0.00166
O5 0.00080 -0.00115 0.00140
O6 0.00233 -0.00333 -0.00008
O7 0.16972 0.08684 -0.01889
O8 0.00139 -0.00105 -0.00167
O9 -0.00120 -0.00076 0.00033
O10 0.00079 -0.00457 0.00160
O11 0.00104 -0.00277 -0.00160
O12 -0.00156 0.00068 0.00302
O13 -0.00798 0.00310 -0.00245
O14 -0.00068 -0.00132 -0.00229
O15 -0.01148 0.00060 -0.00665
O16 0.00607 -0.00276 0.00634
O17 0.00968 -0.01179 -0.00233
O18 0.00135 0.00455 -0.00081
F1 0.00077 -0.00143 0.00001
F2 -0.00167 0.00216 -0.00017
F3 -0.00482 -0.00228 0.00088
F4 -0.00165 0.00627 -0.00682
F5 0.00335 0.00194 -0.01028
F6 -0.00120 -0.00099 0.00244
Cd1 -0.02343 -0.02836 0.00156
Cd2 -0.00084 0.00026 -0.00163
Cd3 -0.00147 -0.00154 -0.00015
Cd4 -0.00060 0.00102 0.00254
Cd5 0.00083 0.00033 -0.00023
Pb1 0.00075 0.00580 0.00188
Bi1 -0.07923 -0.01286 0.06557
Bi2 0.01531 -0.00637 0.00320
Bi3 -0.03523 -0.00492 -0.01696
Bi4 0.00289 -0.00262 -0.00627
Bi5 -0.00124 -0.00164 0.00043
Bi6 0.00227 0.00266 0.00015

O7 moved by -0.00075 0.01498 0.00004
O1 -0.00876 0.01081 0.00665
O2 0.01981 0.00517 -0.00126
O3 -0.00059 0.00056 -0.00886
O4 0.00127 0.00097 0.00174
O5 0.00011 -0.00006 -0.00014
O6 -0.00631 0.01490 -0.00032
O7 -0.07565 -0.10787 0.02163
O8 0.00129 -0.00114 -0.00144
O9 -0.00192 0.00146 -0.00161
O10 0.00081 -0.00461 0.00154
O11 -0.00011 0.00050 -0.00055
O12 -0.00160 0.00089 0.00245
O13 0.00272 -0.00285 -0.01018
O14 0.00004 0.00259 -0.00093
O15 0.00253 0.00450 0.00521
O16 -0.00312 0.00785 -0.01610
O17 0.00753 0.00135 -0.00682
O18 0.00107 0.00449 -0.00055
F1 0.00079 -0.00179 0.00011
F2 -0.00103 0.00090 -0.00041
F3 -0.00434 0.00000 0.00258
F4 -0.00138 0.00365 0.00198
F5 0.00148 -0.00227 -0.00058
F6 -0.00116 -0.00046 0.00194
Cd1 0.03003 0.03771 0.00083
Cd2 -0.00277 -0.00387 0.00026
Cd3 -0.00116 0.00132 0.00132
Cd4 -0.00109 0.00140 -0.00207
Cd5 0.00077 0.00073 -0.00003
Pb1 0.00103 -0.00944 -0.00446
Bi1 0.00863 0.03269 -0.01690
Bi2 0.00652 -0.01328 0.00279
Bi3 0.00775 0.03387 0.01985
Bi4 0.00418 -0.00683 -0.00578
Bi5 0.00867 -0.01271 0.00396
Bi6 0.00390 -0.00119 0.00412

O7 moved by 0.00075 -0.01498 -0.00004
O1 0.01373 -0.01189 -0.00446
O2 -0.01922 -0.00388 -0.00658
O3 0.00300 -0.00245 0.00331
O4 -0.00137 -0.00292 -0.00115
O5 0.00114 -0.00179 0.00153
O6 0.00349 -0.01543 0.00234
O7 0.07892 0.10682 -0.02023
O8 0.00135 -0.00111 -0.00154
O9 -0.00093 -0.00165 -0.00144
O10 0.00080 -0.00437 0.00148
O11 0.00110 -0.00374 -0.00079
O12 -0.00165 0.00085 0.00268
O13 0.00245 0.00029 0.00576
O14 -0.00037 -0.00237 -0.00256
O15 -0.00756 0.00064 -0.00675
O16 0.00449 -0.00683 0.01456
O17 -0.00156 -0.01060 0.00622
O18 0.00118 0.00432 -0.00048
F1 0.00075 -0.00157 0.00022
F2 -0.00135 0.00150 -0.00060
F3 -0.00351 -0.00161 -0.00039
F4 -0.00128 0.00564 -0.00483
F5 0.00324 0.00372 0.00082
F6 -0.00151 -0.00112 0.00240
Cd1 -0.02866 -0.03952 0.00037
Cd2 0.00039 0.00269 -0.00019
Cd3 -0.00188 -0.00054 -0.00032
Cd4 -0.00168 0.00051 0.00255
Cd5 0.00094 0.00080 -0.00020
Pb1 -0.00149 0.00955 0.00372
Bi1 -0.01895 -0.02506 0.01427
Bi2 -0.00555 0.01322 0.00209
Bi3 -0.01275 -0.02051 -0.00496
Bi4 0.00272 -0.00345 -0.00469
Bi5 -0.01137 0.00869 -0.00097
Bi6 0.00290 0.00310 -0.00122

O7 moved by -0.00293 -0.00089 0.01468
O1 0.00340 -0.00443 -0.00446
O2 -0.00635 -0.00225 -0.02745
O3 -0.00452 -0.00482 -0.01297
O4 -0.00105 -0.00140 -0.00216
O5 -0.00083 0.00015 0.00628
O6 0.00087 -0.00314 -0.01265
O7 0.06300 0.04807 -0.19508
O8 0.00089 -0.00140 -0.00135
O9 -0.00122 -0.00177 0.00116
O10 0.00076 -0.00438 0.00133
O11 0.00114 -0.00325 0.00204
O12 -0.00117 0.00097 0.00295
O13 0.00518 -0.01580 -0.00952
O14 -0.00042 -0.00185 0.00013
O15 -0.00302 0.00955 -0.00559
O16 0.00331 -0.01360 0.00941
O17 0.00996 -0.02435 -0.00130
O18 0.00104 0.00425 -0.00059
F1 0.00114 -0.00186 0.00544
F2 -0.00143 0.00240 0.00540
F3 0.00001 0.00588 0.00307
F4 -0.00210 0.00089 0.01437
F5 0.00582 0.00096 0.01864
F6 0.00012 -0.00110 0.00809
Cd1 -0.01185 -0.01248 0.01548
Cd2 -0.00081 0.00188 -0.00141
Cd3 -0.00168 0.00360 -0.00834
Cd4 -0.00301 -0.00487 -0.00541
Cd5 0.00097 0.00044 -0.00726
Pb1 0.00012 0.00550 0.00636
Bi1 -0.07543 -0.00876 0.11129
Bi2 0.00272 0.00346 0.02120
Bi3 0.01025 0.01395 0.07030
Bi4 0.00561 -0.00928 -0.01427
Bi5 -0.00197 0.01130 0.01274
Bi6 0.00049 0.00749 -0.00593

O7 moved by 0.00293 0.00089 -0.01468
O1 0.00127 0.00372 0.00681
O2 0.00728 0.00346 0.01952
O3 0.00690 0.00280 0.00723
O4 0.00097 -0.00059 0.00287
O5 0.00208 -0.00200 -0.00488
O6 -0.00348 0.00228 0.01464
O7 -0.04844 -0.04272 0.19275
O8 0.00174 -0.00085 -0.00163
O9 -0.00162 0.00157 -0.00414
O10 0.00086 -0.00459 0.00169
O11 -0.00014 -0.00002 -0.00343
O12 -0.00207 0.00077 0.00218
O13 -0.00002 0.01352 0.00533
O14 0.00005 0.00204 -0.00367
O15 -0.00213 -0.00444 0.00384
O16 -0.00195 0.01483 -0.01088
O17 -0.00386 0.01500 0.00048
O18 0.00120 0.00456 -0.00044
F1 0.00040 -0.00148 -0.00510
F2 -0.00095 0.00003 -0.00640
F3 -0.00795 -0.00763 -0.00091
F4 -0.00053 0.00844 -0.01734
F5 -0.00089 0.00046 -0.01780
F6 -0.00277 -0.00048 -0.00375
Cd1 0.01051 0.00805 -0.01385
Cd2 -0.00158 -0.00306 0.00142
Cd3 -0.00136 -0.00287 0.00932
Cd4 0.00021 0.00666 0.00593
Cd5 0.00074 0.00106 0.00702
Pb1 -0.00061 -0.00526 -0.00692
Bi1 0.05870 0.01351 -0.10688
Bi2 -0.00150 -0.00352 -0.01627
Bi3 -0.01798 -0.00164 -0.05940
Bi4 0.00125 -0.00089 0.00377
Bi5 -0.00069 -0.01531 -0.01004
Bi6 0.00632 -0.00546 0.00886

O8 moved by 0.01500 -0.00001 -0.00001
O1 0.00255 -0.00057 0.00071
O2 0.00035 0.00055 -0.00452
O3 0.00114 -0.00112 -0.00347
O4 -0.00019 -0.00100 -0.00018
O5 0.00091 -0.00156 0.00048
O6 -0.00131 -0.00049 0.00057
O7 0.00301 0.00109 0.00016
O8 -0.69757 -0.34124 0.45539
O9 -0.00148 0.00006 -0.00191
O10 0.00087 -0.00418 0.00108
O11 0.00282 -0.00105 -0.00011
O12 0.69338 0.34123 -0.45184
O13 0.00262 -0.00130 -0.00251
O14 0.00003 0.00069 -0.00118
O15 -0.00258 0.00266 -0.00083
O16 0.00081 0.00044 -0.00104
O17 0.00313 -0.00520 -0.00020
O18 0.00126 0.00446 0.00097
F1 0.00089 -0.00106 0.00076
F2 0.00001 -0.00327 0.00047
F3 -0.00406 -0.00069 0.00065
F4 -0.00134 0.00486 -0.00227
F5 0.00274 0.00135 -0.00077
F6 -0.00355 0.00000 0.00173
Cd1 -0.00061 -0.00228 0.00116
Cd2 -0.00125 -0.00050 0.00049
Cd3 -0.00212 0.00106 0.00124
Cd4 -0.00204 0.00077 -0.00080
Cd5 0.00067 -0.00016 -0.00044
Pb1 -0.00087 -0.00009 -0.00091
Bi1 -0.00462 0.00394 -0.00129
Bi2 0.00076 0.00014 0.00323
Bi3 -0.00262 0.00634 0.00851
Bi4 0.00473 -0.00431 -0.00556
Bi5 -0.00135 -0.00192 0.00227
Bi6 0.00477 0.00227 -0.00008

O8 moved by -0.01500 0.00001 0.00001
O1 0.00224 -0.00027 0.00158
O2 0.00038 0.00051 -0.00333
O3 0.00127 -0.00082 -0.00217
O4 0.00010 -0.00098 0.00084
O5 0.00030 -0.00033 0.00096
O6 -0.00143 -0.00023 0.00146
O7 0.00315 0.00116 0.00106
O8 0.65747 0.30786 -0.41729
O9 -0.00137 -0.00027 -0.00107
O10 0.00075 -0.00484 0.00195
O11 -0.00187 -0.00221 -0.00127
O12 -0.65405 -0.30868 0.41575
O13 0.00256 -0.00113 -0.00182
O14 -0.00040 -0.00048 -0.00235
O15 -0.00245 0.00251 -0.00075
O16 0.00055 0.00050 -0.00022
O17 0.00297 -0.00401 -0.00064
O18 0.00099 0.00441 -0.00200
F1 0.00066 -0.00225 -0.00045
F2 -0.00242 0.00577 -0.00149
F3 -0.00382 -0.00098 0.00154
F4 -0.00134 0.00446 -0.00067
F5 0.00199 0.00009 0.00101
F6 0.00094 -0.00155 0.00257
Cd1 -0.00075 -0.00224 0.00031
Cd2 -0.00114 -0.00068 -0.00049
Cd3 -0.00089 -0.00036 -0.00028
Cd4 -0.00073 0.00104 0.00138
Cd5 0.00101 0.00170 0.00028
Pb1 0.00042 0.00025 0.00020
Bi1 -0.00588 0.00342 -0.00099
Bi2 0.00037 -0.00005 0.00165
Bi3 -0.00258 0.00675 0.00611
Bi4 0.00232 -0.00583 -0.00510
Bi5 -0.00135 -0.00214 0.00056
Bi6 0.00196 -0.00016 0.00314

O8 moved by -0.00075 0.01498 0.00004
O1 0.00252 -0.00054 0.00075
O2 0.00041 0.00062 -0.00432
O3 0.00123 -0.00105 -0.00348
O4 -0.00017 -0.00091 -0.00021
O5 0.00086 -0.00084 0.00051
O6 -0.00131 -0.00046 0.00053
O7 0.00300 0.00111 0.00035
O8 -0.28921 -0.14445 0.18538
O9 -0.00137 0.00011 -0.00195
O10 0.00166 -0.00364 0.00265
O11 0.00224 0.00059 0.00120
O12 0.28653 0.13639 -0.18394
O13 0.00263 -0.00125 -0.00243
O14 -0.00008 -0.00021 -0.00167
O15 -0.00259 0.00256 -0.00088
O16 0.00076 0.00051 -0.00097
O17 0.00300 -0.00466 -0.00077
O18 0.00116 0.00458 -0.00014
F1 0.00064 -0.00158 0.00068
F2 -0.00123 0.00381 -0.00113
F3 -0.00386 -0.00078 0.00071
F4 -0.00193 0.00500 -0.00112
F5 0.00264 0.00096 -0.00028
F6 -0.00280 -0.00040 0.00259
Cd1 -0.00062 -0.00225 0.00110
Cd2 -0.00121 -0.00060 0.00043
Cd3 -0.00180 0.00042 0.00073
Cd4 -0.00181 0.00103 -0.00038
Cd5 0.00089 0.00079 -0.00086
Pb1 -0.00045 0.00032 0.00000
Bi1 -0.00486 0.00354 -0.00131
Bi2 0.00069 0.00007 0.00326
Bi3 -0.00263 0.00642 0.00807
Bi4 0.00470 -0.00443 -0.00673
Bi5 -0.00135 -0.00206 0.00231
Bi6 0.00363 0.00124 0.00132

O8 moved by 0.00075 -0.01498 -0.00004
O1 0.00227 -0.00031 0.00154
O2 0.00033 0.00046 -0.00350
O3 0.00118 -0.00090 -0.00216
O4 0.00008 -0.00110 0.00088
O5 0.00038 -0.00103 0.00088
O6 -0.00143 -0.00028 0.00150
O7 0.00314 0.00114 0.00090
O8 0.28801 0.14919 -0.18625
O9 -0.00147 -0.00032 -0.00105
O10 0.00001 -0.00530 0.00048
O11 -0.00131 -0.00391 -0.00258
O12 -0.28595 -0.14197 0.18686
O13 0.00255 -0.00117 -0.00190
O14 -0.00027 0.00041 -0.00187
O15 -0.00244 0.00260 -0.00068
O16 0.00061 0.00043 -0.00030
O17 0.00307 -0.00453 -0.00006
O18 0.00108 0.00426 -0.00094
F1 0.00089 -0.00177 -0.00038
F2 -0.00117 -0.00112 0.00001
F3 -0.00402 -0.00090 0.00148
F4 -0.00074 0.00436 -0.00182
F5 0.00208 0.00049 0.00054
F6 0.00023 -0.00126 0.00177
Cd1 -0.00073 -0.00226 0.00037
Cd2 -0.00117 -0.00058 -0.00040
Cd3 -0.00123 0.00026 0.00028
Cd4 -0.00097 0.00082 0.00091
Cd5 0.00087 0.00077 0.00067
Pb1 0.00001 -0.00014 -0.00073
Bi1 -0.00565 0.00378 -0.00113
Bi2 0.00044 0.00001 0.00164
Bi3 -0.00257 0.00666 0.00654
Bi4 0.00213 -0.00569 -0.00380
Bi5 -0.00135 -0.00199 0.00054
Bi6 0.00305 0.00083 0.00171

O8 moved by -0.00293 -0.00089 0.01468
O1 0.00223 -0.00028 0.00168
O2 0.00035 0.00045 -0.00331
O3 0.00091 -0.00097 -0.00188
O4 0.00018 -0.00122 0.00119
O5 0.00040 -0.00084 0.00086
O6 -0.00145 -0.00024 0.00169
O7 0.00326 0.00118 0.00091
O8 0.55987 0.26646 -0.37914
O9 -0.00141 -0.00050 -0.00095
O10 0.00135 -0.00434 0.00361
O11 -0.00117 0.00005 -0.00002
O12 -0.55887 -0.26889 0.36795
O13 0.00256 -0.00116 -0.00179
O14 0.00041 0.00084 -0.00203
O15 -0.00244 0.00260 -0.00057
O16 0.00056 0.00042 -0.00021
O17 0.00380 -0.00434 -0.00011
O18 0.00178 0.00644 0.00108
F1 0.00059 -0.00230 -0.00042
F2 -0.00218 0.00323 -0.00115
F3 -0.00411 -0.00090 0.00169
F4 -0.00167 0.00451 -0.00080
F5 0.00178 0.00004 0.00104
F6 0.00054 -0.00191 0.00206
Cd1 -0.00075 -0.00227 0.00020
Cd2 -0.00111 -0.00055 -0.00053
Cd3 -0.00082 0.00004 0.00015
Cd4 -0.00073 0.00072 0.00122
Cd5 0.00093 0.00182 0.00080
Pb1 0.00016 0.00040 -0.00022
Bi1 -0.00622 0.00350 -0.00058
Bi2 0.00036 -0.00007 0.00137
Bi3 -0.00256 0.00672 0.00618
Bi4 0.00115 -0.00680 -0.00381
Bi5 -0.00135 -0.00197 0.00022
Bi6 0.00357 0.00004 0.00353

O8 moved by 0.00293 0.00089 -0.01468
O1 0.00256 -0.00057 0.00061
O2 0.00041 0.00065 -0.00451
O3 0.00150 -0.00096 -0.00381
O4 -0.00027 -0.00079 -0.00051
O5 0.00084 -0.00103 0.00057
O6 -0.00128 -0.00049 0.00032
O7 0.00286 0.00106 0.00035
O8 -0.59726 -0.28869 0.38597
O9 -0.00143 0.00029 -0.00204
O10 0.00027 -0.00460 -0.00054
O11 0.00211 -0.00340 -0.00143
O12 0.59565 0.29060 -0.37293
O13 0.00262 -0.00128 -0.00255
O14 -0.00081 -0.00066 -0.00154
O15 -0.00259 0.00251 -0.00105
O16 0.00080 0.00051 -0.00107
O17 0.00223 -0.00480 -0.00070
O18 0.00052 0.00243 -0.00203
F1 0.00096 -0.00102 0.00074
F2 -0.00017 -0.00081 0.00011
F3 -0.00379 -0.00078 0.00051
F4 -0.00099 0.00482 -0.00213
F5 0.00293 0.00140 -0.00081
F6 -0.00316 0.00028 0.00230
Cd1 -0.00059 -0.00224 0.00128
Cd2 -0.00127 -0.00063 0.00055
Cd3 -0.00223 0.00067 0.00080
Cd4 -0.00205 0.00115 -0.00066
Cd5 0.00078 -0.00027 -0.00102
Pb1 -0.00065 -0.00029 -0.00042
Bi1 -0.00428 0.00387 -0.00189
Bi2 0.00077 0.00013 0.00354
Bi3 -0.00264 0.00637 0.00845
Bi4 0.00567 -0.00345 -0.00673
Bi5 -0.00134 -0.00206 0.00263
Bi6 0.00325 0.00201 -0.00036

O9 moved by 0.01500 -0.00001 -0.00001
O1 0.00159 -0.00336 -0.01339
O2 0.00022 0.00054 -0.00441
O3 0.00190 -0.00186 -0.00299
O4 0.01339 0.01630 0.01549
O5 0.03921 0.00625 -0.00831
O6 -0.00021 0.00016 0.00349
O7 0.00285 0.00061 0.00075
O8 0.00127 -0.00108 -0.00149
O9 -0.20222 -0.01777 0.02133
O10 0.00168 -0.00351 0.00266
O11 0.00006 -0.00156 -0.00127
O12 -0.00146 0.00091 0.00239
O13 0.00071 0.00299 -0.00507
O14 -0.00016 0.00007 -0.00186
O15 -0.00276 0.00269 -0.00154
O16 0.01205 -0.00254 0.00459
O17 0.00296 -0.00445 -0.00050
O18 0.00126 0.00507 -0.00114
F1 0.00007 -0.00147 0.00067
F2 -0.00153 0.00090 -0.00072
F3 -0.00702 -0.01656 -0.00282
F4 -0.00195 0.00431 -0.00028
F5 0.00231 0.00077 0.00008
F6 -0.00156 -0.00312 0.00407
Cd1 -0.00226 -0.00372 0.00062
Cd2 0.07208 -0.00755 -0.01885
Cd3 0.00998 -0.01290 -0.01101
Cd4 -0.00121 0.00094 0.00051
Cd5 -0.00108 0.00165 0.00029
Pb1 0.00024 0.00024 0.00091
Bi1 -0.00492 0.00350 -0.00101
Bi2 -0.00485 0.00344 0.00296
Bi3 0.00130 0.00685 0.00631
Bi4 0.03882 0.02380 -0.01152
Bi5 0.02558 -0.00138 0.01946
Bi6 0.00364 0.00080 0.00154

O9 moved by -0.01500 0.00001 0.00001
O1 0.00322 0.00256 0.01582
O2 0.00053 0.00055 -0.00342
O3 0.00050 -0.00007 -0.00265
O4 -0.01325 -0.01795 -0.01457
O5 -0.03762 -0.00786 0.00903
O6 -0.00253 -0.00090 -0.00152
O7 0.00329 0.00162 0.00049
O8 0.00137 -0.00117 -0.00149
O9 0.20641 0.01561 -0.02618
O10 -0.00008 -0.00548 0.00034
O11 0.00092 -0.00168 -0.00011
O12 -0.00178 0.00083 0.00275
O13 0.00446 -0.00547 0.00072
O14 -0.00019 0.00015 -0.00166
O15 -0.00227 0.00245 -0.00006
O16 -0.01068 0.00332 -0.00569
O17 0.00311 -0.00473 -0.00031
O18 0.00099 0.00373 0.00012
F1 0.00150 -0.00190 -0.00034
F2 -0.00086 0.00150 -0.00030
F3 -0.00076 0.01500 0.00503
F4 -0.00070 0.00499 -0.00273
F5 0.00241 0.00068 0.00019
F6 -0.00106 0.00157 0.00025
Cd1 0.00090 -0.00079 0.00086
Cd2 -0.08205 0.00742 0.02107
Cd3 -0.01295 0.01322 0.01149
Cd4 -0.00155 0.00095 -0.00001
Cd5 0.00279 -0.00013 -0.00047
Pb1 -0.00073 -0.00010 -0.00161
Bi1 -0.00560 0.00385 -0.00147
Bi2 0.00596 -0.00336 0.00196
Bi3 -0.00646 0.00624 0.00836
Bi4 -0.03204 -0.03307 0.00066
Bi5 -0.02841 -0.00275 -0.01593
Bi6 0.00317 0.00113 0.00137

O9 moved by -0.00075 0.01498 0.00004
O1 0.00300 -0.00550 0.00381
O2 0.00191 0.00382 -0.00486
O3 0.00250 -0.00152 -0.00280
O4 0.01314 -0.00045 0.01482
O5 -0.00147 -0.01903 -0.00155
O6 -0.00189 -0.00217 -0.00047
O7 0.00375 0.00274 -0.00085
O8 0.00149 -0.00090 -0.00185
O9 -0.00990 -0.15942 -0.00623
O10 0.00276 -0.00223 0.00183
O11 0.00059 -0.00240 -0.00164
O12 -0.00121 0.00095 0.00211
O13 0.00061 0.00996 -0.01462
O14 -0.00033 -0.00069 -0.00241
O15 -0.00286 0.00177 -0.00217
O16 -0.00466 0.00285 -0.00897
O17 0.00247 -0.00408 -0.00105
O18 0.00087 0.00364 -0.00022
F1 0.00351 -0.00309 0.00523
F2 -0.00163 0.00076 -0.00060
F3 -0.00946 0.02148 0.00950
F4 -0.00482 0.02444 -0.00236
F5 0.00233 0.00112 -0.00003
F6 -0.00290 -0.00103 -0.00227
Cd1 -0.00161 -0.00044 0.00499
Cd2 -0.01851 0.01156 0.00299
Cd3 -0.00607 0.01625 0.01007
Cd4 -0.00106 0.00171 -0.00034
Cd5 0.00079 0.00391 0.00145
Pb1 -0.00061 0.00111 0.00095
Bi1 -0.00530 0.00237 0.00053
Bi2 -0.00106 -0.00082 -0.00161
Bi3 -0.00073 -0.00872 0.00626
Bi4 0.02974 0.07272 -0.02265
Bi5 0.00303 0.02839 0.01023
Bi6 0.00354 0.00088 0.00476

O9 moved by 0.00075 -0.01498 -0.00004
O1 0.00184 0.00456 -0.00173
O2 -0.00118 -0.00275 -0.00297
O3 -0.00009 -0.00043 -0.00290
O4 -0.01308 -0.00163 -0.01398
O5 0.00271 0.01705 0.00310
O6 -0.00087 0.00141 0.00242
O7 0.00241 -0.00050 0.00210
O8 0.00115 -0.00134 -0.00114
O9 0.00316 0.15425 0.00634
O10 -0.00118 -0.00677 0.00116
O11 0.00040 -0.00086 0.00027
O12 -0.00202 0.00079 0.00302
O13 0.00453 -0.01248 0.01054
O14 -0.00003 0.00091 -0.00113
O15 -0.00217 0.00339 0.00056
O16 0.00619 -0.00186 0.00772
O17 0.00359 -0.00510 0.00022
O18 0.00138 0.00516 -0.00080
F1 -0.00199 -0.00024 -0.00493
F2 -0.00076 0.00166 -0.00040
F3 0.00124 -0.02249 -0.00699
F4 0.00217 -0.01521 -0.00058
F5 0.00239 0.00033 0.00029
F6 0.00023 -0.00053 0.00653
Cd1 0.00027 -0.00411 -0.00347
Cd2 0.01658 -0.01294 -0.00311
Cd3 0.00380 -0.01618 -0.01017
Cd4 -0.00172 0.00017 0.00087
Cd5 0.00095 -0.00239 -0.00168
Pb1 0.00013 -0.00097 -0.00159
Bi1 -0.00522 0.00499 -0.00299
Bi2 0.00217 0.00101 0.00655
Bi3 -0.00452 0.02175 0.00826
Bi4 -0.02010 -0.07728 0.00986
Bi5 -0.00567 -0.03249 -0.00751
Bi6 0.00326 0.00107 -0.00177

O9 moved by -0.00293 -0.00089 0.01468
O1 -0.00462 0.00638 0.01885
O2 0.00247 0.00014 -0.00086
O3 0.00108 -0.00136 0.00629
O4 0.01333 0.01286 -0.01094
O5 -0.02508 -0.01103 0.00472
O6 0.00117 0.00205 0.00960
O7 0.00126 0.00095 0.00296
O8 0.00090 -0.00162 -0.00103
O9 0.06118 0.00823 -0.15967
O10 0.00087 -0.00462 0.00141
O11 0.00124 -0.00310 0.00506
O12 -0.00148 0.00107 0.00265
O13 0.00561 -0.01310 0.00457
O14 0.00058 -0.00134 0.00319
O15 -0.00180 0.00283 0.00460
O16 0.00207 -0.00280 -0.00275
O17 0.00403 -0.00630 0.00395
O18 0.00133 0.00475 -0.00070
F1 0.00360 -0.00041 0.01129
F2 -0.00098 0.00179 0.00329
F3 -0.00149 0.00751 -0.00686
F4 -0.00070 0.00423 -0.00831
F5 0.00389 0.00139 0.00296
F6 -0.00403 -0.00820 0.00979
Cd1 0.00128 -0.00026 -0.00545
Cd2 -0.04024 0.00156 0.02453
Cd3 -0.00836 0.01040 0.01827
Cd4 -0.00020 0.00146 -0.00791
Cd5 -0.00163 0.00178 -0.01090
Pb1 -0.00157 0.00031 -0.01052
Bi1 -0.00719 0.00421 -0.00888
Bi2 0.00280 -0.00821 -0.00527
Bi3 -0.00635 0.01529 0.01649
Bi4 -0.00915 -0.01957 0.04074
Bi5 0.00191 -0.01081 0.05480
Bi6 0.00421 0.00349 -0.00997

O9 moved by 0.00293 0.00089 -0.01468
O1 0.00908 -0.00701 -0.01603
O2 -0.00171 0.00093 -0.00697
O3 0.00131 -0.00056 -0.01192
O4 -0.01339 -0.01481 0.01131
O5 0.02691 0.00931 -0.00326
O6 -0.00395 -0.00278 -0.00770
O7 0.00486 0.00131 -0.00172
O8 0.00173 -0.00064 -0.00194
O9 -0.06692 -0.00797 0.15288
O10 0.00076 -0.00432 0.00162
O11 -0.00024 -0.00015 -0.00640
O12 -0.00175 0.00067 0.00249
O13 -0.00039 0.01032 -0.00874
O14 -0.00094 0.00156 -0.00672
O15 -0.00323 0.00232 -0.00616
O16 -0.00067 0.00369 0.00134
O17 0.00204 -0.00289 -0.00474
O18 0.00093 0.00407 -0.00032
F1 -0.00211 -0.00299 -0.01108
F2 -0.00140 0.00060 -0.00427
F3 -0.00639 -0.00930 0.00890
F4 -0.00196 0.00511 0.00527
F5 0.00084 0.00005 -0.00269
F6 0.00134 0.00679 -0.00564
Cd1 -0.00258 -0.00422 0.00692
Cd2 0.03703 -0.00259 -0.02475
Cd3 0.00622 -0.01091 -0.01832
Cd4 -0.00258 0.00042 0.00841
Cd5 0.00340 -0.00026 0.01066
Pb1 0.00104 -0.00017 0.00981
Bi1 -0.00334 0.00315 0.00637
Bi2 -0.00159 0.00815 0.01019
Bi3 0.00110 -0.00213 -0.00174
Bi4 0.01653 0.01053 -0.05135
Bi5 -0.00261 0.00624 -0.04661
Bi6 0.00259 -0.00154 0.01288

O10 moved by 0.01500 -0.00001 -0.00001
O1 0.00239 -0.00035 0.00110
O2 0.00025 0.00044 -0.00379
O3 0.00118 -0.00099 -0.00279
O4 0.00004 -0.00078 0.00022
O5 0.00083 -0.00227 0.00061
O6 -0.00135 -0.00039 0.00091
O7 0.00309 0.00113 0.00057
O8 0.00138 -0.00031 -0.00089
O9 -0.00055 0.00193 -0.00114
O10 -0.01699 -0.03025 0.02128
O11 0.00054 -0.00167 -0.00061
O12 -0.00160 0.00064 0.00209
O13 0.00285 -0.00119 -0.00198
O14 -0.00023 0.00019 -0.00181
O15 -0.00251 0.00260 -0.00074
O16 0.00166 -0.00028 -0.00282
O17 0.00304 -0.00462 -0.00041
O18 0.00593 0.02953 -0.01711
F1 0.00170 -0.00012 -0.00213
F2 -0.00093 0.00084 0.00050
F3 -0.00395 -0.00077 0.00091
F4 0.00571 0.00472 -0.00177
F5 0.00238 0.00070 0.00011
F6 -0.00137 -0.00073 0.00229
Cd1 -0.00061 -0.00231 0.00066
Cd2 -0.00097 -0.00151 -0.00008
Cd3 0.00007 -0.00024 0.00100
Cd4 -0.00162 0.00097 0.00029
Cd5 0.00106 0.00057 -0.00029
Pb1 -0.00023 0.00008 -0.00033
Bi1 -0.00530 0.00366 -0.00127
Bi2 0.00063 0.00012 0.00261
Bi3 -0.00175 0.00699 0.00711
Bi4 0.00340 -0.00520 -0.00492
Bi5 -0.00155 -0.00215 0.00122
Bi6 0.00338 0.00101 0.00139

O10 moved by -0.01500 0.00001 0.00001
O1 0.00241 -0.00049 0.00116
O2 0.00050 0.00064 -0.00405
O3 0.00121 -0.00094 -0.00286
O4 -0.00013 -0.00122 0.00043
O5 0.00045 0.00040 0.00079
O6 -0.00138 -0.00033 0.00111
O7 0.00305 0.00112 0.00067
O8 0.00126 -0.00196 -0.00212
O9 -0.00230 -0.00209 -0.00186
O10 0.01791 0.01010 -0.01058
O11 0.00045 -0.00158 -0.00076
O12 -0.00165 0.00110 0.00306
O13 0.00235 -0.00125 -0.00233
O14 -0.00013 0.00003 -0.00172
O15 -0.00252 0.00256 -0.00085
O16 -0.00030 0.00127 0.00159
O17 0.00303 -0.00457 -0.00041
O18 -0.00281 -0.00946 0.00836
F1 -0.00017 -0.00321 0.00244
F2 -0.00144 0.00158 -0.00153
F3 -0.00398 -0.00085 0.00126
F4 -0.00833 0.00437 -0.00115
F5 0.00235 0.00075 0.00015
F6 -0.00129 -0.00086 0.00204
Cd1 -0.00073 -0.00220 0.00083
Cd2 -0.00140 0.00032 0.00012
Cd3 -0.00325 0.00097 -0.00001
Cd4 -0.00114 0.00091 0.00022
Cd5 0.00065 0.00095 0.00006
Pb1 -0.00026 0.00006 -0.00035
Bi1 -0.00522 0.00369 -0.00120
Bi2 0.00050 -0.00004 0.00232
Bi3 -0.00346 0.00613 0.00753
Bi4 0.00347 -0.00498 -0.00559
Bi5 -0.00114 -0.00191 0.00167
Bi6 0.00343 0.00094 0.00154

O10 moved by -0.00075 0.01498 0.00004
O1 0.00261 -0.00013 0.00071
O2 0.00022 0.00034 -0.00432
O3 0.00115 -0.00090 -0.00328
O4 0.00020 -0.00021 0.00003
O5 0.00032 -0.00001 0.00021
O6 -0.00145 0.00000 0.00154
O7 0.00314 0.00101 0.00074
O8 0.00166 -0.00033 -0.00128
O9 -0.00043 0.00216 -0.00132
O10 -0.01695 -0.74219 0.48559
O11 0.00061 -0.00199 -0.00068
O12 -0.00177 0.00098 0.00387
O13 0.00292 -0.00222 -0.00100
O14 -0.00020 -0.00021 -0.00160
O15 -0.00260 0.00254 -0.00073
O16 -0.00260 0.00368 0.00352
O17 0.00304 -0.00451 -0.00062
O18 0.02262 0.73434 -0.48985
F1 0.00096 -0.00129 -0.00076
F2 -0.00110 0.00168 -0.00083
F3 -0.00707 0.00268 0.00057
F4 -0.00128 0.00365 -0.00080
F5 0.00235 0.00086 0.00008
F6 -0.00116 -0.00134 0.00236
Cd1 -0.00080 -0.00230 0.00036
Cd2 -0.00170 -0.00169 0.00177
Cd3 -0.00172 -0.00360 0.00279
Cd4 -0.00123 0.00095 -0.00005
Cd5 0.00052 0.00176 -0.00099
Pb1 -0.00008 0.00010 -0.00043
Bi1 -0.00504 0.00367 -0.00085
Bi2 0.00027 -0.00029 0.00353
Bi3 -0.00226 0.00941 0.00509
Bi4 0.00368 -0.00395 -0.00730
Bi5 -0.00013 -0.00418 0.00183
Bi6 0.00326 0.00155 0.00208

O10 moved by 0.00075 -0.01498 -0.00004
O1 0.00219 -0.00071 0.00155
O2 0.00052 0.00072 -0.00350
O3 0.00125 -0.00104 -0.00237
O4 -0.00031 -0.00179 0.00060
O5 0.00090 -0.00174 0.00116
O6 -0.00127 -0.00073 0.00047
O7 0.00299 0.00124 0.00050
O8 0.00101 -0.00194 -0.00173
O9 -0.00233 -0.00228 -0.00166
O10 0.02166 0.78791 -0.53504
O11 0.00038 -0.00126 -0.00068
O12 -0.00152 0.00075 0.00127
O13 0.00227 -0.00015 -0.00332
O14 -0.00015 0.00043 -0.00193
O15 -0.00243 0.00262 -0.00086
O16 0.00393 -0.00270 -0.00475
O17 0.00303 -0.00468 -0.00020
O18 -0.02357 -0.78010 0.54134
F1 0.00057 -0.00203 0.00105
F2 -0.00129 0.00078 -0.00026
F3 -0.00085 -0.00433 0.00158
F4 -0.00137 0.00556 -0.00212
F5 0.00237 0.00059 0.00017
F6 -0.00151 -0.00024 0.00198
Cd1 -0.00054 -0.00222 0.00112
Cd2 -0.00069 0.00046 -0.00169
Cd3 -0.00127 0.00414 -0.00175
Cd4 -0.00153 0.00092 0.00058
Cd5 0.00118 -0.00030 0.00075
Pb1 -0.00041 0.00005 -0.00025
Bi1 -0.00548 0.00368 -0.00162
Bi2 0.00086 0.00039 0.00139
Bi3 -0.00283 0.00367 0.00942
Bi4 0.00323 -0.00619 -0.00317
Bi5 -0.00257 0.00009 0.00108
Bi6 0.00355 0.00041 0.00084

O10 moved by -0.00293 -0.00089 0.01468
O1 0.00222 -0.00072 0.00156
O2 0.00070 0.00082 -0.00371
O3 0.00129 -0.00101 -0.00245
O4 -0.00004 -0.00145 0.00082
O5 0.00035 -0.00090 0.00059
O6 -0.00135 -0.00055 0.00091
O7 0.00297 0.00115 0.00043
O8 0.00086 -0.00032 0.00040
O9 -0.00050 -0.00024 -0.00144
O10 0.01989 0.56423 -0.39109
O11 0.00038 -0.00142 -0.00075
O12 -0.00055 0.00239 0.00383
O13 0.00199 -0.00106 -0.00302
O14 -0.00010 0.00022 -0.00180
O15 -0.00251 0.00252 -0.00079
O16 -0.00048 -0.00014 0.00140
O17 0.00301 -0.00458 -0.00021
O18 -0.01504 -0.56604 0.38207
F1 -0.00063 -0.00385 0.00309
F2 -0.00105 0.00053 0.00019
F3 -0.00196 -0.00309 0.00158
F4 -0.00284 0.00600 -0.00238
F5 0.00240 0.00069 0.00021
F6 -0.00141 -0.00058 0.00181
Cd1 -0.00066 -0.00202 0.00116
Cd2 -0.00100 0.00239 0.00024
Cd3 -0.00215 0.00430 -0.00107
Cd4 -0.00143 0.00105 0.00022
Cd5 0.00089 0.00032 0.00079
Pb1 -0.00035 0.00007 -0.00044
Bi1 -0.00545 0.00362 -0.00160
Bi2 0.00064 0.00011 0.00137
Bi3 -0.00317 0.00393 0.00999
Bi4 0.00329 -0.00644 -0.00394
Bi5 -0.00177 -0.00044 0.00091
Bi6 0.00352 0.00051 0.00111

O10 moved by 0.00293 0.00089 -0.01468
O1 0.00258 -0.00013 0.00072
O2 0.00005 0.00026 -0.00413
O3 0.00111 -0.00092 -0.00320
O4 -0.00007 -0.00056 -0.00016
O5 0.00093 -0.00098 0.00078
O6 -0.00138 -0.00018 0.00111
O7 0.00316 0.00109 0.00082
O8 0.00177 -0.00196 -0.00344
O9 -0.00232 0.00006 -0.00157
O10 -0.02042 -0.53813 0.38559
O11 0.00061 -0.00183 -0.00061
O12 -0.00271 -0.00072 0.00124
O13 0.00315 -0.00142 -0.00133
O14 -0.00025 -0.00001 -0.00172
O15 -0.00253 0.00263 -0.00079
O16 0.00171 0.00111 -0.00248
O17 0.00306 -0.00461 -0.00060
O18 0.01946 0.53988 -0.37456
F1 0.00221 0.00056 -0.00289
F2 -0.00133 0.00189 -0.00126
F3 -0.00594 0.00144 0.00061
F4 0.00021 0.00332 -0.00057
F5 0.00233 0.00076 0.00006
F6 -0.00125 -0.00101 0.00251
Cd1 -0.00070 -0.00249 0.00033
Cd2 -0.00138 -0.00362 -0.00021
Cd3 -0.00081 -0.00364 0.00219
Cd4 -0.00133 0.00084 0.00026
Cd5 0.00081 0.00124 -0.00101
Pb1 -0.00015 0.00008 -0.00025
Bi1 -0.00507 0.00373 -0.00089
Bi2 0.00049 -0.00003 0.00354
Bi3 -0.00201 0.00914 0.00464
Bi4 0.00359 -0.00370 -0.00654
Bi5 -0.00090 -0.00360 0.00193
Bi6 0.00328 0.00144 0.00182

O11 moved by 0.01500 -0.00001 -0.00001
O1 0.00202 0.00046 0.00175
O2 -0.00018 -0.00089 -0.00224
O3 -0.00075 -0.00486 0.01002
O4 0.00003 -0.00047 0.00156
O5 -0.00338 -0.00015 0.00849
O6 -0.00160 0.00063 0.00301
O7 0.00252 0.00049 0.00112
O8 0.00366 0.00076 -0.00258
O9 -0.00185 -0.00003 -0.00083
O10 0.00085 -0.00437 0.00141
O11 -0.13907 0.04470 -0.01428
O12 -0.00284 -0.00088 0.00374
O13 0.00290 -0.00153 -0.00238
O14 0.06169 0.00331 -0.00420
O15 -0.01004 -0.00259 -0.00223
O16 0.00049 0.00010 0.00003
O17 0.01933 0.00079 0.00950
O18 0.00110 0.00431 -0.00043
F1 0.00353 -0.00131 -0.00190
F2 -0.00670 -0.00384 -0.00112
F3 -0.00428 -0.00058 0.00171
F4 -0.00139 0.00448 -0.00141
F5 0.00378 -0.00472 0.00238
F6 0.00440 0.00059 -0.00022
Cd1 0.00066 -0.00243 0.00205
Cd2 -0.00175 -0.00062 -0.00141
Cd3 -0.00005 0.00103 0.00071
Cd4 0.00878 0.01384 0.00150
Cd5 0.01872 -0.00825 0.01447
Pb1 0.01596 -0.00497 -0.01385
Bi1 -0.00627 0.00610 -0.00200
Bi2 -0.00121 -0.00022 -0.00041
Bi3 -0.00240 0.00743 0.00627
Bi4 0.00593 -0.00696 -0.00427
Bi5 -0.00189 -0.00223 0.00004
Bi6 0.02928 -0.03718 -0.01401

O11 moved by -0.01500 0.00001 0.00001
O1 0.00277 -0.00132 0.00052
O2 0.00092 0.00198 -0.00561
O3 0.00342 0.00283 -0.01563
O4 -0.00010 -0.00154 -0.00090
O5 0.00464 -0.00172 -0.00718
O6 -0.00118 -0.00136 -0.00099
O7 0.00362 0.00176 0.00010
O8 -0.00103 -0.00304 -0.00040
O9 -0.00099 -0.00017 -0.00217
O10 0.00076 -0.00461 0.00162
O11 0.14155 -0.04935 0.01381
O12 -0.00039 0.00264 0.00140
O13 0.00228 -0.00090 -0.00195
O14 -0.06189 -0.00330 0.00031
O15 0.00493 0.00784 0.00080
O16 0.00088 0.00083 -0.00133
O17 -0.01328 -0.00986 -0.01044
O18 0.00116 0.00451 -0.00061
F1 -0.00200 -0.00206 0.00227
F2 0.00426 0.00631 0.00006
F3 -0.00361 -0.00109 0.00048
F4 -0.00126 0.00486 -0.00157
F5 0.00093 0.00627 -0.00215
F6 -0.00708 -0.00213 0.00470
Cd1 -0.00204 -0.00208 -0.00057
Cd2 -0.00062 -0.00056 0.00146
Cd3 -0.00303 -0.00031 0.00030
Cd4 -0.01191 -0.01255 -0.00113
Cd5 -0.01552 0.00880 -0.01324
Pb1 -0.01565 0.00499 0.01167
Bi1 -0.00419 0.00121 -0.00044
Bi2 0.00235 0.00028 0.00531
Bi3 -0.00280 0.00565 0.00839
Bi4 0.00088 -0.00321 -0.00625
Bi5 -0.00079 -0.00180 0.00285
Bi6 -0.02603 0.04212 0.01648

O11 moved by -0.00075 0.01498 0.00004
O1 0.00377 -0.00354 0.00015
O2 0.00148 0.00320 -0.00565
O3 -0.00668 0.00342 -0.02571
O4 -0.00077 -0.00242 -0.00158
O5 0.00253 -0.00443 -0.00651
O6 -0.00196 -0.00280 0.00111
O7 0.00424 0.00333 -0.00068
O8 0.00180 0.00109 0.00062
O9 -0.00134 -0.00087 -0.00306
O10 0.00076 -0.00487 0.00170
O11 0.05621 -0.11660 0.01886
O12 -0.00266 0.00125 0.00288
O13 0.00188 -0.00057 -0.00095
O14 -0.00655 -0.02186 0.00355
O15 -0.00642 0.01107 0.02274
O16 0.00085 0.00106 -0.00139
O17 -0.00727 -0.00129 -0.01720
O18 0.00118 0.00481 -0.00079
F1 0.00355 0.00002 -0.00396
F2 -0.00395 0.01476 -0.00993
F3 -0.00332 -0.00129 -0.00007
F4 -0.00136 0.00598 -0.00231
F5 0.00338 0.00715 -0.00053
F6 -0.00258 -0.00450 0.00469
Cd1 -0.00394 -0.00227 -0.00317
Cd2 -0.00067 -0.00017 0.00204
Cd3 -0.00260 -0.00108 0.00640
Cd4 0.00264 0.01988 0.00098
Cd5 -0.00763 0.01466 -0.00695
Pb1 -0.00011 0.02774 -0.00335
Bi1 -0.00159 -0.01061 0.00078
Bi2 0.00082 0.00117 0.01061
Bi3 -0.00256 0.00423 0.00969
Bi4 0.00127 -0.00173 -0.00563
Bi5 -0.00139 -0.00057 0.00219
Bi6 -0.02106 0.05662 0.01036

O11 moved by 0.00075 -0.01498 -0.00004
O1 0.00103 0.00269 0.00212
O2 -0.00074 -0.00212 -0.00218
O3 0.00901 -0.00544 0.01979
O4 0.00068 0.00041 0.00224
O5 -0.00125 0.00259 0.00786
O6 -0.00077 0.00207 0.00090
O7 0.00190 -0.00109 0.00193
O8 0.00087 -0.00328 -0.00352
O9 -0.00150 0.00067 0.00005
O10 0.00085 -0.00412 0.00133
O11 -0.05150 0.11421 -0.01965
O12 -0.00057 0.00052 0.00225
O13 0.00331 -0.00187 -0.00340
O14 0.00617 0.02210 -0.00707
O15 0.00143 -0.00592 -0.02466
O16 0.00052 -0.00012 0.00011
O17 0.01328 -0.00793 0.01626
O18 0.00107 0.00401 -0.00025
F1 -0.00205 -0.00336 0.00432
F2 0.00163 -0.01264 0.00913
F3 -0.00457 -0.00039 0.00225
F4 -0.00129 0.00335 -0.00066
F5 0.00137 -0.00565 0.00081
F6 -0.00010 0.00288 -0.00037
Cd1 0.00258 -0.00224 0.00464
Cd2 -0.00171 -0.00100 -0.00199
Cd3 -0.00044 0.00178 -0.00544
Cd4 -0.00673 -0.02024 -0.00087
Cd5 0.00978 -0.01323 0.00713
Pb1 -0.00050 -0.02761 0.00284
Bi1 -0.00896 0.01798 -0.00324
Bi2 0.00031 -0.00110 -0.00575
Bi3 -0.00264 0.00885 0.00495
Bi4 0.00560 -0.00845 -0.00485
Bi5 -0.00130 -0.00347 0.00068
Bi6 0.02517 -0.05291 -0.00770

O11 moved by -0.00293 -0.00089 0.01468
O1 0.00068 0.00061 0.00566
O2 -0.00174 -0.00077 -0.00101
O3 0.01882 -0.02222 0.02141
O4 0.00118 -0.00084 0.00764
O5 -0.00175 -0.00141 0.01632
O6 -0.00252 -0.00070 0.00358
O7 0.00401 0.00127 0.00353
O8 0.00138 0.00024 -0.00046
O9 -0.00191 -0.00105 0.00401
O10 0.00088 -0.00449 0.00146
O11 0.00916 0.01478 -0.14373
O12 -0.00127 0.00070 0.00215
O13 0.00136 -0.00120 0.00093
O14 -0.01107 0.00190 -0.01634
O15 0.00029 0.01827 0.00994
O16 0.00012 -0.00132 0.00277
O17 -0.00697 -0.00772 -0.00530
O18 0.00104 0.00435 -0.00047
F1 -0.00044 -0.00287 0.00028
F2 -0.00143 -0.00567 -0.00142
F3 -0.00560 -0.00001 0.00496
F4 -0.00136 0.00437 0.00124
F5 0.00116 0.00166 -0.00315
F6 -0.00311 0.00240 0.00492
Cd1 -0.00419 -0.00187 -0.00502
Cd2 -0.00258 -0.00015 -0.00639
Cd3 0.00010 0.00372 -0.00404
Cd4 0.00005 0.00399 0.01563
Cd5 0.01191 -0.00498 0.01677
Pb1 -0.01888 0.00121 0.05964
Bi1 -0.00164 0.00321 0.00002
Bi2 -0.00141 -0.00125 -0.00957
Bi3 -0.00220 0.00745 -0.00028
Bi4 0.00653 -0.00823 -0.01898
Bi5 0.00089 -0.00047 -0.00754
Bi6 0.01050 -0.00295 0.04078

O11 moved by 0.00293 0.00089 -0.01468
O1 0.00413 -0.00147 -0.00339
O2 0.00252 0.00186 -0.00682
O3 -0.01688 0.02089 -0.02774
O4 -0.00128 -0.00118 -0.00698
O5 0.00305 -0.00050 -0.01482
O6 -0.00034 0.00002 -0.00134
O7 0.00212 0.00097 -0.00228
O8 0.00123 -0.00250 -0.00251
O9 -0.00094 0.00084 -0.00703
O10 0.00074 -0.00449 0.00156
O11 -0.01256 -0.01755 0.14840
O12 -0.00191 0.00104 0.00295
O13 0.00384 -0.00124 -0.00528
O14 0.01105 -0.00170 0.01305
O15 -0.00549 -0.01361 -0.01167
O16 0.00125 0.00226 -0.00404
O17 0.01331 -0.00131 0.00469
O18 0.00122 0.00447 -0.00056
F1 0.00196 -0.00047 0.00000
F2 -0.00096 0.00805 0.00033
F3 -0.00230 -0.00166 -0.00278
F4 -0.00129 0.00498 -0.00424
F5 0.00359 -0.00026 0.00348
F6 0.00029 -0.00393 -0.00052
Cd1 0.00289 -0.00267 0.00654
Cd2 0.00019 -0.00102 0.00643
Cd3 -0.00314 -0.00295 0.00507
Cd4 -0.00269 -0.00198 -0.01508
Cd5 -0.00941 0.00613 -0.01671
Pb1 0.02194 -0.00138 -0.06633
Bi1 -0.00896 0.00420 -0.00257
Bi2 0.00256 0.00136 0.01455
Bi3 -0.00300 0.00562 0.01495
Bi4 0.00036 -0.00200 0.00843
Bi5 -0.00363 -0.00357 0.01036
Bi6 -0.00351 0.00470 -0.03812

O12 moved by 0.01500 -0.00001 -0.00001
O1 0.00231 -0.00034 0.00138
O2 0.00045 0.00059 -0.00342
O3 0.00150 -0.00105 -0.00367
O4 -0.00010 -0.00081 0.00045
O5 0.00013 -0.00033 0.00130
O6 -0.00143 -0.00022 0.00139
O7 0.00303 0.00115 0.00106
O8 0.65374 0.30536 -0.41689
O9 -0.00127 0.00030 -0.00129
O10 0.00083 -0.00464 0.00260
O11 -0.00074 -0.00271 -0.00065
O12 -0.66196 -0.30252 0.41789
O13 0.00258 -0.00111 -0.00188
O14 -0.00032 0.00002 -0.00220
O15 -0.00246 0.00247 -0.00079
O16 0.00051 0.00057 -0.00023
O17 0.00338 -0.00406 -0.00015
O18 0.00099 0.00504 -0.00131
F1 0.00083 -0.00158 -0.00027
F2 -0.00080 0.00220 -0.00135
F3 -0.00350 -0.00103 0.00119
F4 -0.00100 0.00405 -0.00156
F5 0.00272 0.00054 0.00006
F6 0.00162 -0.00283 0.00309
Cd1 -0.00072 -0.00224 0.00039
Cd2 -0.00122 -0.00072 -0.00054
Cd3 -0.00049 -0.00056 -0.00065
Cd4 -0.00050 0.00079 0.00141
Cd5 0.00073 0.00175 0.00031
Pb1 0.00004 0.00032 0.00019
Bi1 -0.00593 0.00351 -0.00068
Bi2 0.00065 -0.00013 0.00220
Bi3 -0.00254 0.00677 0.00632
Bi4 0.00317 -0.00540 -0.00644
Bi5 -0.00138 -0.00223 0.00083
Bi6 0.00716 -0.00092 0.00189

O12 moved by -0.01500 0.00001 0.00001
O1 0.00248 -0.00051 0.00093
O2 0.00027 0.00046 -0.00442
O3 0.00092 -0.00089 -0.00195
O4 0.00002 -0.00120 0.00024
O5 0.00111 -0.00157 0.00010
O6 -0.00131 -0.00051 0.00066
O7 0.00315 0.00110 0.00016
O8 -0.69368 -0.33863 0.45493
O9 -0.00158 -0.00052 -0.00168
O10 0.00078 -0.00438 0.00040
O11 0.00171 -0.00050 -0.00067
O12 0.70148 0.33513 -0.45395
O13 0.00260 -0.00131 -0.00244
O14 -0.00001 0.00023 -0.00131
O15 -0.00258 0.00273 -0.00075
O16 0.00086 0.00037 -0.00103
O17 0.00276 -0.00518 -0.00067
O18 0.00127 0.00380 0.00028
F1 0.00072 -0.00173 0.00056
F2 -0.00171 0.00034 0.00035
F3 -0.00439 -0.00065 0.00102
F4 -0.00166 0.00530 -0.00139
F5 0.00205 0.00090 0.00020
F6 -0.00421 0.00118 0.00122
Cd1 -0.00064 -0.00229 0.00106
Cd2 -0.00116 -0.00045 0.00054
Cd3 -0.00255 0.00126 0.00166
Cd4 -0.00229 0.00102 -0.00084
Cd5 0.00100 -0.00022 -0.00043
Pb1 -0.00046 -0.00013 -0.00098
Bi1 -0.00461 0.00385 -0.00162
Bi2 0.00048 0.00024 0.00265
Bi3 -0.00265 0.00631 0.00828
Bi4 0.00380 -0.00467 -0.00423
Bi5 -0.00132 -0.00182 0.00197
Bi6 -0.00057 0.00290 0.00112

O12 moved by -0.00075 0.01498 0.00004
O1 0.00230 -0.00031 0.00149
O2 0.00022 0.00035 -0.00368
O3 0.00084 -0.00078 -0.00146
O4 -0.00005 -0.00101 0.00064
O5 0.00030 -0.00117 0.00089
O6 -0.00141 -0.00031 0.00135
O7 0.00326 0.00115 0.00074
O8 0.28869 0.14193 -0.18891
O9 -0.00139 -0.00005 -0.00130
O10 0.00058 -0.00438 0.00304
O11 -0.00120 -0.00131 -0.00118
O12 -0.28251 -0.15408 0.18568
O13 0.00256 -0.00113 -0.00195
O14 0.00000 -0.00008 -0.00206
O15 -0.00250 0.00269 -0.00057
O16 0.00060 0.00049 -0.00038
O17 0.00275 -0.00448 0.00012
O18 0.00127 0.00492 -0.00046
F1 0.00124 -0.00090 -0.00004
F2 -0.00475 0.00634 -0.00078
F3 -0.00373 -0.00095 0.00132
F4 -0.00126 0.00478 -0.00123
F5 0.00276 0.00115 -0.00019
F6 -0.00088 -0.00030 0.00156
Cd1 -0.00075 -0.00232 0.00044
Cd2 -0.00120 -0.00055 -0.00037
Cd3 -0.00128 0.00017 0.00068
Cd4 -0.00109 0.00100 0.00047
Cd5 0.00074 0.00287 0.00065
Pb1 0.00019 0.00019 -0.00041
Bi1 -0.00556 0.00369 -0.00141
Bi2 0.00041 0.00018 0.00163
Bi3 -0.00257 0.00663 0.00662
Bi4 0.00322 -0.00471 -0.00593
Bi5 -0.00129 -0.00207 0.00084
Bi6 0.00147 0.00232 0.00413

O12 moved by 0.00075 -0.01498 -0.00004
O1 0.00250 -0.00054 0.00078
O2 0.00054 0.00074 -0.00414
O3 0.00157 -0.00117 -0.00421
O4 -0.00005 -0.00099 0.00002
O5 0.00096 -0.00069 0.00048
O6 -0.00132 -0.00043 0.00066
O7 0.00288 0.00110 0.00051
O8 -0.28971 -0.13675 0.18798
O9 -0.00145 -0.00016 -0.00171
O10 0.00105 -0.00460 0.00006
O11 0.00218 -0.00197 -0.00016
O12 0.28285 0.14818 -0.18262
O13 0.00263 -0.00131 -0.00239
O14 -0.00035 0.00027 -0.00147
O15 -0.00253 0.00245 -0.00101
O16 0.00077 0.00045 -0.00091
O17 0.00332 -0.00469 -0.00096
O18 0.00098 0.00392 -0.00059
F1 0.00031 -0.00243 0.00035
F2 0.00224 -0.00370 -0.00028
F3 -0.00416 -0.00073 0.00086
F4 -0.00140 0.00456 -0.00174
F5 0.00196 0.00032 0.00046
F6 -0.00170 -0.00139 0.00283
Cd1 -0.00059 -0.00219 0.00105
Cd2 -0.00117 -0.00062 0.00042
Cd3 -0.00174 0.00053 0.00035
Cd4 -0.00166 0.00091 0.00002
Cd5 0.00098 -0.00132 -0.00088
Pb1 -0.00067 -0.00001 -0.00027
Bi1 -0.00497 0.00362 -0.00108
Bi2 0.00072 -0.00011 0.00330
Bi3 -0.00263 0.00645 0.00801
Bi4 0.00364 -0.00545 -0.00460
Bi5 -0.00140 -0.00197 0.00203
Bi6 0.00540 -0.00034 -0.00120

O12 moved by -0.00293 -0.00089 0.01468
O1 0.00245 -0.00047 0.00090
O2 0.00054 0.00074 -0.00398
O3 0.00103 -0.00099 -0.00282
O4 0.00006 -0.00113 0.00030
O5 0.00105 -0.00137 0.00035
O6 -0.00128 -0.00046 0.00062
O7 0.00263 0.00099 0.00082
O8 -0.59422 -0.28734 0.37467
O9 -0.00164 -0.00065 -0.00151
O10 0.00034 -0.00318 0.00254
O11 0.00195 -0.00107 -0.00082
O12 0.59723 0.28596 -0.37761
O13 0.00260 -0.00137 -0.00240
O14 -0.00026 -0.00022 -0.00158
O15 -0.00257 0.00248 -0.00092
O16 0.00085 0.00032 -0.00095
O17 0.00196 -0.00458 0.00050
O18 0.00154 0.00390 0.00021
F1 0.00099 -0.00104 0.00062
F2 -0.00016 -0.00134 -0.00025
F3 -0.00448 -0.00058 0.00104
F4 -0.00171 0.00521 -0.00127
F5 0.00180 0.00082 0.00047
F6 -0.00292 -0.00034 0.00210
Cd1 -0.00057 -0.00214 0.00109
Cd2 -0.00117 -0.00049 0.00044
Cd3 -0.00246 0.00095 0.00115
Cd4 -0.00211 0.00099 -0.00052
Cd5 0.00092 -0.00025 -0.00064
Pb1 -0.00064 -0.00026 -0.00053
Bi1 -0.00435 0.00359 -0.00099
Bi2 0.00069 -0.00007 0.00283
Bi3 -0.00269 0.00640 0.00792
Bi4 0.00418 -0.00436 -0.00505
Bi5 -0.00135 -0.00181 0.00187
Bi6 0.00176 0.00312 0.00138

O12 moved by 0.00293 0.00089 -0.01468
O1 0.00233 -0.00038 0.00141
O2 0.00020 0.00034 -0.00382
O3 0.00140 -0.00095 -0.00285
O4 -0.00014 -0.00088 0.00042
O5 0.00020 -0.00050 0.00108
O6 -0.00145 -0.00026 0.00144
O7 0.00351 0.00127 0.00044
O8 0.55651 0.26482 -0.36741
O9 -0.00121 0.00043 -0.00144
O10 0.00126 -0.00572 0.00059
O11 -0.00102 -0.00221 -0.00058
O12 -0.56003 -0.26410 0.37232
O13 0.00258 -0.00107 -0.00192
O14 -0.00013 0.00043 -0.00200
O15 -0.00244 0.00265 -0.00067
O16 0.00052 0.00061 -0.00030
O17 0.00412 -0.00457 -0.00136
O18 0.00072 0.00490 -0.00128
F1 0.00057 -0.00225 -0.00033
F2 -0.00223 0.00382 -0.00079
F3 -0.00343 -0.00109 0.00118
F4 -0.00093 0.00413 -0.00164
F5 0.00294 0.00062 -0.00029
F6 0.00031 -0.00132 0.00224
Cd1 -0.00079 -0.00237 0.00037
Cd2 -0.00121 -0.00068 -0.00044
Cd3 -0.00061 -0.00028 -0.00022
Cd4 -0.00068 0.00083 0.00114
Cd5 0.00082 0.00176 0.00048
Pb1 0.00019 0.00038 -0.00014
Bi1 -0.00618 0.00380 -0.00145
Bi2 0.00044 0.00013 0.00204
Bi3 -0.00250 0.00670 0.00664
Bi4 0.00272 -0.00574 -0.00565
Bi5 -0.00134 -0.00222 0.00090
Bi6 0.00499 -0.00106 0.00190

O13 moved by 0.01500 -0.00001 -0.00001
O1 0.00785 -0.02496 -0.00124
O2 -0.00541 0.00366 -0.00302
O3 0.00156 -0.00161 -0.00314
O4 0.00144 -0.00263 -0.00067
O5 0.00028 -0.00094 -0.00099
O6 -0.00115 0.00129 0.00462
O7 0.01366 0.00168 0.00546
O8 0.00135 -0.00109 -0.00151
O9 -0.00330 -0.00223 0.00110
O10 0.00106 -0.00415 0.00098
O11 0.00080 -0.00232 -0.00193
O12 -0.00163 0.00083 0.00258
O13 -0.20271 0.02101 0.05458
O14 -0.00036 -0.00019 -0.00205
O15 -0.00752 0.00029 -0.00764
O16 0.04446 0.00895 -0.00655
O17 0.00298 -0.00352 -0.00046
O18 0.00193 0.00411 0.00000
F1 0.00067 -0.00166 -0.00035
F2 -0.00122 0.00123 -0.00135
F3 -0.00574 -0.00190 0.00140
F4 -0.00227 0.00555 -0.00297
F5 0.00269 0.00104 0.00056
F6 -0.00169 -0.00082 0.00112
Cd1 0.01121 -0.00491 -0.01464
Cd2 -0.00635 -0.00125 -0.00134
Cd3 -0.00072 0.00023 0.00186
Cd4 -0.00205 0.00061 0.00170
Cd5 0.00087 0.00084 0.00116
Pb1 0.00278 0.00237 -0.00143
Bi1 -0.00309 0.00368 -0.00198
Bi2 -0.00425 0.00282 0.00344
Bi3 0.08929 -0.06382 -0.01875
Bi4 0.00419 -0.00368 -0.00279
Bi5 0.05740 0.06027 -0.00780
Bi6 0.00295 0.00118 0.00203

O13 moved by -0.01500 0.00001 0.00001
O1 -0.00289 0.02421 0.00353
O2 0.00617 -0.00251 -0.00479
O3 0.00084 -0.00032 -0.00250
O4 -0.00155 0.00066 0.00132
O5 0.00095 -0.00090 0.00236
O6 -0.00159 -0.00202 -0.00257
O7 -0.00758 0.00036 -0.00420
O8 0.00129 -0.00116 -0.00147
O9 0.00045 0.00189 -0.00404
O10 0.00055 -0.00483 0.00202
O11 0.00019 -0.00092 0.00057
O12 -0.00161 0.00090 0.00256
O13 0.20475 -0.02226 -0.05905
O14 0.00001 0.00042 -0.00147
O15 0.00257 0.00487 0.00604
O16 -0.04216 -0.00755 0.00476
O17 0.00309 -0.00567 -0.00035
O18 0.00033 0.00469 -0.00104
F1 0.00088 -0.00169 0.00068
F2 -0.00116 0.00119 0.00033
F3 -0.00216 0.00020 0.00076
F4 -0.00038 0.00379 0.00000
F5 0.00203 0.00041 -0.00028
F6 -0.00097 -0.00077 0.00322
Cd1 -0.01417 0.00094 0.01771
Cd2 0.00392 -0.00005 0.00144
Cd3 -0.00230 0.00051 -0.00088
Cd4 -0.00072 0.00127 -0.00119
Cd5 0.00084 0.00067 -0.00138
Pb1 -0.00326 -0.00222 0.00077
Bi1 -0.00740 0.00365 -0.00049
Bi2 0.00535 -0.00266 0.00148
Bi3 -0.09145 0.07217 0.03247
Bi4 0.00272 -0.00648 -0.00767
Bi5 -0.05948 -0.06161 0.01046
Bi6 0.00385 0.00076 0.00088

O13 moved by -0.00075 0.01498 0.00004
O1 -0.01723 0.04462 0.01288
O2 0.00598 0.02449 -0.01760
O3 0.00216 0.00207 -0.00331
O4 0.00149 0.01278 -0.00076
O5 0.00094 0.00019 -0.00009
O6 0.00298 0.00376 0.00666
O7 -0.00177 -0.00058 -0.01554
O8 0.00124 -0.00117 -0.00144
O9 0.00289 0.01145 -0.01215
O10 0.00083 -0.00551 0.00165
O11 0.00017 -0.00097 -0.00062
O12 -0.00152 0.00097 0.00244
O13 0.02926 -0.25184 -0.01499
O14 0.00032 0.00061 -0.00080
O15 -0.00262 -0.00110 0.00336
O16 0.00713 -0.01117 -0.00342
O17 0.00100 -0.00059 0.00024
O18 0.00120 0.00531 0.00059
F1 0.00072 -0.00238 -0.00009
F2 -0.00109 0.00056 -0.00033
F3 -0.00342 0.00460 0.00224
F4 -0.00084 0.00305 0.00313
F5 0.00063 0.00057 -0.00164
F6 -0.00093 0.00021 0.00191
Cd1 -0.00742 0.01131 0.00414
Cd2 0.00320 -0.00477 0.00490
Cd3 -0.00248 0.00512 0.00182
Cd4 -0.00091 0.00227 -0.00026
Cd5 0.00099 0.00127 0.00031
Pb1 0.00161 -0.00268 -0.00730
Bi1 -0.00328 0.00202 0.00873
Bi2 -0.00128 -0.02719 -0.00212
Bi3 -0.06598 0.09505 0.03324
Bi4 0.00080 -0.01794 -0.00840
Bi5 0.04187 0.09606 0.00091
Bi6 0.00334 -0.00048 0.00170

O13 moved by 0.00075 -0.01498 -0.00004
O1 0.02135 -0.04431 -0.01022
O2 -0.00511 -0.02385 0.01014
O3 0.00025 -0.00404 -0.00224
O4 -0.00169 -0.01500 0.00151
O5 0.00034 -0.00207 0.00149
O6 -0.00564 -0.00453 -0.00453
O7 0.00799 0.00301 0.01686
O8 0.00140 -0.00108 -0.00154
O9 -0.00572 -0.01160 0.00888
O10 0.00079 -0.00342 0.00135
O11 0.00083 -0.00231 -0.00076
O12 -0.00172 0.00077 0.00270
O13 -0.03431 0.24574 0.01211
O14 -0.00068 -0.00040 -0.00273
O15 -0.00247 0.00617 -0.00511
O16 -0.00584 0.01179 0.00224
O17 0.00507 -0.00859 -0.00103
O18 0.00105 0.00346 -0.00160
F1 0.00082 -0.00097 0.00040
F2 -0.00129 0.00185 -0.00069
F3 -0.00445 -0.00628 -0.00010
F4 -0.00182 0.00631 -0.00611
F5 0.00411 0.00089 0.00192
F6 -0.00174 -0.00179 0.00241
Cd1 0.00589 -0.01580 -0.00246
Cd2 -0.00553 0.00371 -0.00486
Cd3 -0.00057 -0.00437 -0.00084
Cd4 -0.00188 -0.00039 0.00080
Cd5 0.00073 0.00025 -0.00052
Pb1 -0.00208 0.00292 0.00658
Bi1 -0.00727 0.00523 -0.01118
Bi2 0.00250 0.02717 0.00692
Bi3 0.06637 -0.08711 -0.02016
Bi4 0.00603 0.00775 -0.00205
Bi5 -0.03925 -0.09162 0.00121
Bi6 0.00348 0.00245 0.00119

O13 moved by -0.00293 -0.00089 0.01468
O1 -0.00040 0.01294 -0.00513
O2 0.00422 -0.01102 -0.00562
O3 -0.00019 0.00018 -0.00257
O4 -0.00089 0.00110 -0.00268
O5 -0.00020 -0.00106 0.00343
O6 0.00174 0.00351 -0.00408
O7 0.00141 -0.00670 -0.00726
O8 0.00098 -0.00140 -0.00119
O9 -0.00414 -0.01274 0.00385
O10 0.00092 -0.00335 0.00086
O11 0.00024 -0.00033 0.00271
O12 -0.00135 0.00110 0.00240
O13 0.09776 -0.00123 -0.07982
O14 0.00025 0.00055 0.00032
O15 0.00000 0.00711 0.01362
O16 -0.01935 -0.00404 -0.00765
O17 0.00360 -0.00592 0.00051
O18 0.00129 0.00343 0.00098
F1 0.00096 -0.00210 0.00273
F2 -0.00099 0.00093 0.00240
F3 -0.00310 -0.00106 -0.00108
F4 -0.00267 0.00594 -0.00124
F5 0.00212 0.00034 0.00048
F6 -0.00086 -0.00126 0.00534
Cd1 -0.01963 0.00148 0.02473
Cd2 -0.00275 0.00389 0.00193
Cd3 -0.00012 0.00105 -0.00546
Cd4 -0.00001 0.00174 -0.00438
Cd5 0.00054 0.00124 -0.00447
Pb1 -0.00221 -0.00516 -0.00302
Bi1 -0.00833 0.00721 -0.00521
Bi2 0.00359 -0.00016 0.00598
Bi3 -0.03716 0.03139 0.04622
Bi4 0.00484 -0.00213 -0.00762
Bi5 -0.02387 -0.02611 0.03185
Bi6 0.00370 0.00062 -0.00187

O13 moved by 0.00293 0.00089 -0.01468
O1 0.00515 -0.01371 0.00734
O2 -0.00348 0.01197 -0.00221
O3 0.00258 -0.00210 -0.00311
O4 0.00077 -0.00311 0.00338
O5 0.00147 -0.00079 -0.00203
O6 -0.00438 -0.00422 0.00609
O7 0.00470 0.00891 0.00846
O8 0.00165 -0.00085 -0.00179
O9 0.00131 0.01280 -0.00705
O10 0.00068 -0.00564 0.00215
O11 0.00074 -0.00289 -0.00405
O12 -0.00189 0.00064 0.00273
O13 -0.09045 -0.00174 0.07332
O14 -0.00060 -0.00032 -0.00385
O15 -0.00500 -0.00188 -0.01494
O16 0.02098 0.00499 0.00651
O17 0.00247 -0.00328 -0.00133
O18 0.00095 0.00539 -0.00202
F1 0.00058 -0.00125 -0.00241
F2 -0.00138 0.00148 -0.00341
F3 -0.00479 -0.00059 0.00328
F4 0.00008 0.00333 -0.00178
F5 0.00259 0.00110 -0.00023
F6 -0.00180 -0.00031 -0.00101
Cd1 0.01647 -0.00540 -0.02217
Cd2 0.00039 -0.00504 -0.00192
Cd3 -0.00296 -0.00033 0.00651
Cd4 -0.00275 0.00015 0.00488
Cd5 0.00116 0.00027 0.00425
Pb1 0.00169 0.00525 0.00237
Bi1 -0.00223 0.00018 0.00275
Bi2 -0.00247 0.00025 -0.00104
Bi3 0.03169 -0.01835 -0.03108
Bi4 0.00202 -0.00810 -0.00290
Bi5 0.02090 0.02184 -0.02853
Bi6 0.00311 0.00131 0.00481

O14 moved by 0.01500 -0.00001 -0.00001
O1 0.00280 -0.00104 0.00145
O2 0.00093 0.00114 -0.00509
O3 0.00781 -0.00021 -0.01181
O4 -0.00015 -0.00173 0.00120
O5 0.00010 -0.00074 0.00163
O6 -0.00191 -0.00013 0.00465
O7 0.00357 0.00134 0.00050
O8 0.00153 -0.00102 -0.00082
O9 -0.00140 -0.00025 -0.00074
O10 0.00076 -0.00452 0.00158
O11 0.06219 -0.00470 0.00038
O12 -0.00177 0.00104 0.00248
O13 0.00241 -0.00073 -0.00176
O14 -0.16515 -0.00984 -0.04027
O15 0.00954 0.00379 -0.00255
O16 0.00072 0.00098 0.00024
O17 0.00176 -0.01807 0.00504
O18 0.00113 0.00442 -0.00054
F1 -0.00546 -0.00205 0.00670
F2 0.00182 0.00376 -0.00082
F3 -0.00393 -0.00094 0.00127
F4 -0.00125 0.00470 -0.00090
F5 -0.00114 -0.00051 -0.00393
F6 -0.00397 -0.00194 0.00513
Cd1 -0.00103 -0.00222 0.00068
Cd2 -0.00098 -0.00041 -0.00043
Cd3 -0.00264 -0.00007 -0.00063
Cd4 0.01790 -0.01980 0.00397
Cd5 0.01460 0.00308 -0.01342
Pb1 0.03257 -0.00383 0.02894
Bi1 -0.00721 0.00615 0.00062
Bi2 0.00373 -0.00022 0.00660
Bi3 -0.00288 0.00570 0.00684
Bi4 0.00254 -0.00438 -0.00689
Bi5 -0.00297 -0.00211 -0.00190
Bi6 0.03541 0.04531 0.01258

O14 moved by -0.01500 0.00001 0.00001
O1 0.00199 0.00019 0.00080
O2 -0.00017 -0.00005 -0.00275
O3 -0.00529 -0.00163 0.00614
O4 0.00005 -0.00027 -0.00057
O5 0.00118 -0.00113 -0.00024
O6 -0.00075 -0.00060 -0.00265
O7 0.00256 0.00089 0.00074
O8 0.00110 -0.00123 -0.00216
O9 -0.00144 0.00005 -0.00228
O10 0.00086 -0.00446 0.00145
O11 -0.06139 0.00187 -0.00132
O12 -0.00146 0.00070 0.00266
O13 0.00278 -0.00171 -0.00260
O14 0.16603 0.00859 0.03816
O15 -0.01465 0.00122 0.00080
O16 0.00065 -0.00004 -0.00154
O17 0.00449 0.00882 -0.00585
O18 0.00113 0.00440 -0.00049
F1 0.00688 -0.00122 -0.00643
F2 -0.00422 -0.00139 -0.00019
F3 -0.00396 -0.00074 0.00090
F4 -0.00140 0.00464 -0.00210
F5 0.00587 0.00197 0.00421
F6 0.00122 0.00031 -0.00086
Cd1 -0.00028 -0.00229 0.00085
Cd2 -0.00140 -0.00077 0.00049
Cd3 -0.00038 0.00081 0.00165
Cd4 -0.01906 0.02003 -0.00318
Cd5 -0.01332 -0.00171 0.01400
Pb1 -0.03639 0.00488 -0.03261
Bi1 -0.00336 0.00126 -0.00311
Bi2 -0.00257 0.00030 -0.00166
Bi3 -0.00232 0.00739 0.00784
Bi4 0.00435 -0.00584 -0.00356
Bi5 0.00025 -0.00194 0.00480
Bi6 -0.02758 -0.04133 -0.00936

O14 moved by -0.00075 0.01498 0.00004
O1 0.00363 -0.00274 -0.00034
O2 0.00099 0.00265 -0.00529
O3 0.00640 -0.00552 -0.01518
O4 -0.00060 -0.00216 0.00011
O5 0.00071 -0.00283 0.00003
O6 -0.00071 -0.00334 0.00386
O7 0.00449 0.00368 -0.00093
O8 0.00190 -0.00141 -0.00066
O9 -0.00146 -0.00089 -0.00307
O10 0.00089 -0.00480 0.00162
O11 0.00083 -0.02340 0.00039
O12 -0.00172 0.00068 0.00220
O13 0.00230 -0.00074 -0.00177
O14 -0.00451 -0.17954 0.01675
O15 -0.00423 0.00335 0.00616
O16 0.00069 0.00105 -0.00100
O17 -0.00596 0.02233 -0.01492
O18 0.00117 0.00473 -0.00071
F1 -0.00290 0.00567 -0.01527
F2 0.00017 0.00371 -0.00174
F3 -0.00365 -0.00104 0.00044
F4 -0.00152 0.00593 -0.00226
F5 0.00255 0.01633 0.00231
F6 -0.00235 -0.00435 0.00577
Cd1 -0.00114 -0.00273 -0.00317
Cd2 -0.00112 -0.00018 0.00111
Cd3 0.00080 -0.00020 0.00521
Cd4 -0.01444 0.02054 -0.00164
Cd5 -0.00142 0.01061 0.00136
Pb1 -0.02222 0.03150 -0.01527
Bi1 -0.00360 -0.01322 -0.00214
Bi2 0.00127 0.00038 0.00977
Bi3 -0.00270 0.00495 0.00949
Bi4 0.00221 -0.00336 -0.00610
Bi5 -0.00229 -0.00146 0.00145
Bi6 0.04753 0.11576 0.02338

O14 moved by 0.00075 -0.01498 -0.00004
O1 0.00119 0.00187 0.00261
O2 -0.00027 -0.00157 -0.00261
O3 -0.00396 0.00348 0.00941
O4 0.00050 0.00014 0.00054
O5 0.00056 0.00098 0.00135
O6 -0.00198 0.00261 -0.00176
O7 0.00166 -0.00142 0.00212
O8 0.00075 -0.00084 -0.00231
O9 -0.00138 0.00070 0.00006
O10 0.00073 -0.00418 0.00140
O11 0.00042 0.01988 -0.00176
O12 -0.00152 0.00106 0.00292
O13 0.00289 -0.00168 -0.00257
O14 -0.00217 0.17457 -0.02108
O15 -0.00079 0.00187 -0.00778
O16 0.00068 -0.00009 -0.00028
O17 0.01181 -0.03096 0.01366
O18 0.00109 0.00409 -0.00033
F1 0.00444 -0.00904 0.01582
F2 -0.00256 -0.00127 0.00070
F3 -0.00424 -0.00064 0.00173
F4 -0.00113 0.00341 -0.00072
F5 0.00217 -0.01499 -0.00208
F6 -0.00036 0.00270 -0.00148
Cd1 -0.00022 -0.00182 0.00466
Cd2 -0.00125 -0.00100 -0.00106
Cd3 -0.00386 0.00092 -0.00422
Cd4 0.01349 -0.02000 0.00245
Cd5 0.00323 -0.00915 -0.00168
Pb1 0.02160 -0.03153 0.01439
Bi1 -0.00687 0.02057 -0.00026
Bi2 -0.00013 -0.00025 -0.00482
Bi3 -0.00250 0.00811 0.00520
Bi4 0.00467 -0.00684 -0.00435
Bi5 -0.00044 -0.00260 0.00138
Bi6 -0.03626 -0.10716 -0.01928

O14 moved by -0.00293 -0.00089 0.01468
O1 0.00272 -0.00085 0.00348
O2 -0.00019 -0.00016 -0.00226
O3 -0.00112 -0.00886 -0.00964
O4 0.00047 -0.00354 0.00733
O5 -0.00001 -0.00061 0.00294
O6 0.00284 -0.00079 0.01548
O7 0.00341 0.00174 0.00281
O8 0.00181 -0.00100 -0.00180
O9 -0.00152 -0.00067 0.00334
O10 0.00077 -0.00431 0.00145
O11 -0.01411 0.00549 -0.01582
O12 -0.00202 0.00053 0.00271
O13 0.00236 -0.00043 -0.00020
O14 -0.00376 0.02982 -0.11261
O15 -0.00239 0.00228 -0.00189
O16 0.00020 0.00065 0.00313
O17 0.00743 -0.02350 0.00141
O18 0.00107 0.00425 -0.00040
F1 0.00996 -0.01403 0.00916
F2 -0.00382 -0.00182 -0.00144
F3 -0.00475 -0.00049 0.00353
F4 -0.00114 0.00396 0.00123
F5 0.00053 0.00119 -0.00327
F6 0.00991 0.00914 0.01694
Cd1 0.00056 -0.00426 -0.00325
Cd2 -0.00103 0.00010 -0.00468
Cd3 -0.00329 0.00130 -0.00539
Cd4 -0.00328 0.00330 0.01191
Cd5 -0.01278 -0.00310 0.03138
Pb1 0.01583 -0.00336 0.03630
Bi1 -0.00640 0.00728 -0.00014
Bi2 0.00256 0.00175 -0.00105
Bi3 -0.00277 0.00594 0.00180
Bi4 0.00105 -0.00496 -0.01696
Bi5 -0.00470 -0.00134 -0.01087
Bi6 0.00556 -0.00070 0.03529

O14 moved by 0.00293 0.00089 -0.01468
O1 0.00205 0.00002 -0.00118
O2 0.00094 0.00125 -0.00555
O3 0.00366 0.00702 0.00403
O4 -0.00055 0.00155 -0.00668
O5 0.00131 -0.00129 -0.00166
O6 -0.00567 0.00007 -0.01374
O7 0.00273 0.00049 -0.00153
O8 0.00082 -0.00125 -0.00119
O9 -0.00132 0.00047 -0.00633
O10 0.00085 -0.00467 0.00157
O11 0.01487 -0.00868 0.01430
O12 -0.00122 0.00120 0.00243
O13 0.00281 -0.00202 -0.00414
O14 0.00717 -0.02894 0.10658
O15 -0.00267 0.00283 0.00036
O16 0.00118 0.00026 -0.00444
O17 -0.00141 0.01454 -0.00217
O18 0.00119 0.00457 -0.00063
F1 -0.00823 0.01041 -0.00872
F2 0.00139 0.00418 0.00041
F3 -0.00315 -0.00118 -0.00134
F4 -0.00151 0.00537 -0.00421
F5 0.00423 0.00023 0.00357
F6 -0.01235 -0.01049 -0.01225
Cd1 -0.00194 -0.00022 0.00474
Cd2 -0.00135 -0.00127 0.00472
Cd3 0.00022 -0.00056 0.00640
Cd4 0.00024 -0.00120 -0.01137
Cd5 0.01258 0.00406 -0.02863
Pb1 -0.01750 0.00368 -0.03741
Bi1 -0.00414 0.00010 -0.00239
Bi2 -0.00145 -0.00172 0.00591
Bi3 -0.00243 0.00716 0.01283
Bi4 0.00579 -0.00524 0.00644
Bi5 0.00205 -0.00269 0.01376
Bi6 0.00077 0.00191 -0.03249

O15 moved by 0.01500 -0.00001 -0.00001
O1 0.00007 -0.00547 0.00488
O2 0.00107 0.00245 -0.00602
O3 -0.00093 -0.00380 -0.00472
O4 -0.00034 -0.00021 -0.00108
O5 0.00051 -0.00125 0.00092
O6 0.01437 0.00307 -0.01317
O7 0.01203 0.00654 0.00227
O8 0.00126 -0.00121 -0.00143
O9 -0.00167 -0.00046 -0.00085
O10 0.00081 -0.00457 0.00152
O11 -0.00699 -0.00602 0.00046
O12 -0.00156 0.00089 0.00252
O13 -0.00246 -0.00154 -0.00063
O14 0.01197 -0.00094 0.00081
O15 -0.10375 -0.06289 -0.01255
O16 0.00069 -0.00110 -0.00180
O17 0.00629 -0.01484 0.00046
O18 0.00112 0.00445 -0.00056
F1 0.00111 -0.00224 0.00017
F2 -0.00329 0.00123 -0.00244
F3 -0.00392 -0.00093 0.00145
F4 -0.00138 0.00472 -0.00102
F5 0.01043 0.01155 -0.00002
F6 -0.00148 -0.00085 0.00287
Cd1 0.02046 0.00035 0.01711
Cd2 -0.00185 -0.00048 -0.00042
Cd3 -0.00141 0.00062 0.00100
Cd4 0.01366 0.00542 -0.01587
Cd5 0.00088 0.00151 -0.00164
Pb1 0.04260 0.05859 0.00933
Bi1 -0.01372 0.01016 0.00211
Bi2 -0.00302 -0.00159 0.00345
Bi3 -0.00348 0.00620 0.00652
Bi4 0.00384 -0.00504 -0.00575
Bi5 0.00516 -0.00118 0.00858
Bi6 0.00287 -0.00118 0.00350

O15 moved by -0.01500 0.00001 0.00001
O1 0.00476 0.00459 -0.00257
O2 -0.00033 -0.00137 -0.00186
O3 0.00335 0.00185 -0.00090
O4 0.00025 -0.00178 0.00170
O5 0.00075 -0.00062 0.00045
O6 -0.01699 -0.00363 0.01492
O7 -0.00595 -0.00444 -0.00108
O8 0.00139 -0.00104 -0.00155
O9 -0.00118 0.00026 -0.00216
O10 0.00080 -0.00441 0.00151
O11 0.00798 0.00263 -0.00190
O12 -0.00168 0.00085 0.00262
O13 0.00762 -0.00088 -0.00366
O14 -0.01222 0.00132 -0.00417
O15 0.09976 0.06603 0.01144
O16 0.00071 0.00203 0.00052
O17 -0.00025 0.00567 -0.00123
O18 0.00113 0.00437 -0.00047
F1 0.00045 -0.00111 0.00013
F2 0.00089 0.00120 0.00140
F3 -0.00398 -0.00074 0.00072
F4 -0.00127 0.00462 -0.00198
F5 -0.00581 -0.01023 0.00031
F6 -0.00118 -0.00072 0.00146
Cd1 -0.02310 -0.00496 -0.01756
Cd2 -0.00054 -0.00070 0.00047
Cd3 -0.00164 0.00011 0.00002
Cd4 -0.01692 -0.00368 0.01759
Cd5 0.00087 -0.00001 0.00140
Pb1 -0.04254 -0.05606 -0.00966
Bi1 0.00335 -0.00284 -0.00459
Bi2 0.00410 0.00169 0.00145
Bi3 -0.00169 0.00685 0.00818
Bi4 0.00304 -0.00517 -0.00471
Bi5 -0.00779 -0.00282 -0.00566
Bi6 0.00382 0.00311 -0.00062

O15 moved by -0.00075 0.01498 0.00004
O1 0.00138 0.00195 -0.00356
O2 0.00519 0.00634 0.00237
O3 -0.00537 0.01428 -0.00469
O4 -0.00018 0.00002 -0.00070
O5 0.00032 -0.00170 0.00192
O6 0.00702 0.00043 -0.00932
O7 0.00466 0.00292 0.00815
O8 0.00139 -0.00114 -0.00143
O9 -0.00129 -0.00090 -0.00128
O10 0.00083 -0.00452 0.00146
O11 -0.00440 0.00680 0.01518
O12 -0.00175 0.00099 0.00246
O13 0.00051 -0.00492 0.00173
O14 0.00058 0.00092 -0.00183
O15 -0.06475 -0.15053 -0.02489
O16 0.00007 -0.00279 -0.00115
O17 -0.00875 0.01423 -0.00402
O18 0.00110 0.00439 -0.00051
F1 0.00109 -0.00286 -0.00021
F2 -0.00224 -0.00058 -0.00422
F3 -0.00366 0.00026 0.00151
F4 -0.00131 0.00471 -0.00048
F5 0.00526 0.00647 -0.00342
F6 -0.00139 -0.00070 0.00343
Cd1 -0.00415 0.00740 -0.00412
Cd2 -0.00133 0.00005 0.00048
Cd3 -0.00158 0.00160 0.00121
Cd4 -0.00133 0.01284 0.00493
Cd5 -0.00103 0.00488 -0.00209
Pb1 0.05025 0.11210 0.01909
Bi1 0.00727 -0.01742 -0.00922
Bi2 0.00045 -0.01108 0.00607
Bi3 -0.00266 0.00758 0.00040
Bi4 0.00396 -0.00602 -0.00659
Bi5 0.00140 0.00359 0.00887
Bi6 0.01441 -0.00962 0.00441

O15 moved by 0.00075 -0.01498 -0.00004
O1 0.00340 -0.00290 0.00581
O2 -0.00442 -0.00528 -0.01027
O3 0.00754 -0.01589 -0.00096
O4 0.00007 -0.00203 0.00134
O5 0.00093 -0.00018 -0.00053
O6 -0.00955 -0.00130 0.01113
O7 0.00154 -0.00058 -0.00698
O8 0.00123 -0.00112 -0.00154
O9 -0.00155 0.00069 -0.00172
O10 0.00079 -0.00446 0.00156
O11 0.00527 -0.01015 -0.01621
O12 -0.00148 0.00076 0.00266
O13 0.00462 0.00254 -0.00599
O14 -0.00077 -0.00083 -0.00163
O15 0.05416 0.14839 0.02144
O16 0.00130 0.00373 -0.00015
O17 0.01482 -0.02396 0.00329
O18 0.00115 0.00443 -0.00053
F1 0.00045 -0.00049 0.00053
F2 -0.00017 0.00302 0.00314
F3 -0.00424 -0.00193 0.00066
F4 -0.00135 0.00464 -0.00251
F5 -0.00050 -0.00492 0.00381
F6 -0.00128 -0.00090 0.00091
Cd1 0.00302 -0.01194 0.00572
Cd2 -0.00105 -0.00121 -0.00044
Cd3 -0.00147 -0.00086 -0.00018
Cd4 -0.00133 -0.01097 -0.00458
Cd5 0.00274 -0.00334 0.00189
Pb1 -0.04545 -0.10417 -0.01824
Bi1 -0.01794 0.02464 0.00680
Bi2 0.00071 0.01121 -0.00102
Bi3 -0.00253 0.00543 0.01429
Bi4 0.00292 -0.00418 -0.00390
Bi5 -0.00405 -0.00757 -0.00603
Bi6 -0.00759 0.01163 -0.00159

O15 moved by -0.00293 -0.00089 0.01468
O1 0.00329 -0.01009 0.00862
O2 -0.00117 0.00081 -0.00925
O3 0.00111 -0.00055 -0.01222
O4 -0.00039 -0.00248 0.00402
O5 -0.00051 0.00053 0.00592
O6 -0.00908 -0.00904 0.00403
O7 0.00698 0.00609 -0.00336
O8 0.00129 -0.00121 -0.00128
O9 -0.00210 -0.00136 0.00350
O10 0.00086 -0.00441 0.00153
O11 0.00082 0.02207 0.01016
O12 -0.00164 0.00107 0.00247
O13 -0.00295 0.00282 0.01036
O14 -0.00429 0.00707 -0.00330
O15 0.01178 0.00187 -0.12644
O16 -0.00036 0.00065 0.00154
O17 0.00094 -0.00359 -0.00659
O18 0.00107 0.00432 -0.00048
F1 0.00085 -0.00180 0.00283
F2 0.00170 -0.00043 0.00935
F3 -0.00462 -0.00132 0.00309
F4 -0.00147 0.00401 0.00123
F5 -0.00750 -0.00974 -0.00556
F6 0.00024 -0.00004 0.00574
Cd1 0.02079 -0.00358 0.02639
Cd2 -0.00213 0.00015 -0.00481
Cd3 -0.00065 0.00020 -0.00680
Cd4 -0.02579 0.00012 0.04488
Cd5 -0.00165 -0.00048 -0.00708
Pb1 -0.00126 0.00115 0.02841
Bi1 -0.00043 -0.00125 0.01482
Bi2 0.00126 0.00550 0.00914
Bi3 -0.00061 0.00073 0.00485
Bi4 0.00404 -0.00482 -0.01339
Bi5 0.00314 0.00381 -0.01180
Bi6 0.00839 -0.00681 0.00947

O15 moved by 0.00293 0.00089 -0.01468
O1 0.00145 0.00936 -0.00642
O2 0.00192 0.00026 0.00143
O3 0.00134 -0.00147 0.00658
O4 0.00030 0.00047 -0.00335
O5 0.00177 -0.00239 -0.00452
O6 0.00650 0.00843 -0.00193
O7 -0.00081 -0.00384 0.00458
O8 0.00135 -0.00105 -0.00170
O9 -0.00074 0.00117 -0.00652
O10 0.00076 -0.00457 0.00150
O11 0.00020 -0.02488 -0.01133
O12 -0.00159 0.00067 0.00266
O13 0.00817 -0.00533 -0.01493
O14 0.00386 -0.00678 -0.00024
O15 -0.01215 0.00423 0.12233
O16 0.00175 0.00030 -0.00279
O17 0.00512 -0.00546 0.00577
O18 0.00119 0.00450 -0.00055
F1 0.00072 -0.00153 -0.00258
F2 -0.00401 0.00281 -0.01020
F3 -0.00328 -0.00035 -0.00092
F4 -0.00119 0.00532 -0.00421
F5 0.01214 0.01106 0.00578
F6 -0.00290 -0.00154 -0.00142
Cd1 -0.02371 -0.00108 -0.02602
Cd2 -0.00025 -0.00132 0.00485
Cd3 -0.00238 0.00053 0.00779
Cd4 0.02032 0.00143 -0.04060
Cd5 0.00333 0.00196 0.00684
Pb1 0.00027 -0.00200 -0.02920
Bi1 -0.01006 0.00862 -0.01731
Bi2 -0.00014 -0.00541 -0.00429
Bi3 -0.00461 0.01238 0.00979
Bi4 0.00283 -0.00539 0.00290
Bi5 -0.00593 -0.00792 0.01471
Bi6 -0.00158 0.00877 -0.00649

O16 moved by 0.01500 -0.00001 -0.00001
O1 0.01571 0.00646 0.00555
O2 0.00225 0.00338 -0.00939
O3 0.00098 -0.00031 -0.00299
O4 -0.00584 0.00300 0.00273
O5 -0.00299 0.00178 -0.00354
O6 -0.00553 -0.00062 -0.00071
O7 -0.00235 -0.00292 0.00194
O8 0.00146 -0.00104 -0.00158
O9 0.00994 -0.00487 0.00175
O10 0.00179 -0.00770 0.00037
O11 0.00030 -0.00146 -0.00129
O12 -0.00180 0.00077 0.00270
O13 0.04539 0.00720 -0.01335
O14 -0.00014 0.00012 -0.00226
O15 -0.00252 0.00197 -0.00189
O16 -0.17309 0.04502 0.05394
O17 0.00313 -0.00497 -0.00081
O18 0.00208 0.00490 -0.00287
F1 0.00107 -0.00155 0.00004
F2 -0.00139 0.00112 -0.00087
F3 -0.00269 0.00025 0.00171
F4 -0.00127 0.00588 -0.00030
F5 0.00196 0.00063 -0.00009
F6 -0.00087 -0.00083 0.00266
Cd1 -0.00290 0.00113 -0.00190
Cd2 0.00718 0.00373 -0.00569
Cd3 0.00043 0.00069 -0.00196
Cd4 -0.00128 0.00090 0.00054
Cd5 0.00021 0.00064 0.00103
Pb1 -0.00218 0.00025 0.00079
Bi1 -0.00365 0.00412 -0.00008
Bi2 0.00241 -0.00449 0.00063
Bi3 0.01418 0.00304 0.00948
Bi4 0.00613 -0.00500 -0.00794
Bi5 0.09013 -0.06228 -0.02835
Bi6 0.00372 0.00103 0.00195

O16 moved by -0.01500 0.00001 0.00001
O1 -0.01070 -0.00715 -0.00321
O2 -0.00140 -0.00230 0.00144
O3 0.00142 -0.00161 -0.00266
O4 0.00585 -0.00500 -0.00210
O5 0.00425 -0.00365 0.00496
O6 0.00297 -0.00017 0.00268
O7 0.00846 0.00523 -0.00078
O8 0.00119 -0.00120 -0.00140
O9 -0.01278 0.00487 -0.00500
O10 -0.00017 -0.00127 0.00260
O11 0.00069 -0.00177 -0.00007
O12 -0.00145 0.00096 0.00244
O13 -0.04123 -0.01017 0.00949
O14 -0.00021 0.00011 -0.00127
O15 -0.00250 0.00319 0.00034
O16 0.18039 -0.04960 -0.05786
O17 0.00293 -0.00422 0.00000
O18 0.00019 0.00386 0.00181
F1 0.00047 -0.00180 0.00027
F2 -0.00098 0.00130 -0.00015
F3 -0.00517 -0.00188 0.00048
F4 -0.00136 0.00347 -0.00268
F5 0.00275 0.00082 0.00034
F6 -0.00179 -0.00075 0.00167
Cd1 0.00191 -0.00568 0.00363
Cd2 -0.00912 -0.00404 0.00521
Cd3 -0.00355 0.00007 0.00294
Cd4 -0.00149 0.00099 -0.00003
Cd5 0.00151 0.00087 -0.00125
Pb1 0.00165 -0.00013 -0.00147
Bi1 -0.00689 0.00325 -0.00239
Bi2 -0.00125 0.00451 0.00425
Bi3 -0.01995 0.00954 0.00548
Bi4 0.00068 -0.00529 -0.00255
Bi5 -0.09848 0.06372 0.03384
Bi6 0.00310 0.00090 0.00098

O16 moved by -0.00075 0.01498 0.00004
O1 0.00398 0.00276 0.01015
O2 0.01522 0.00864 -0.02457
O3 0.00227 0.00171 -0.00428
O4 -0.00887 0.02735 -0.00015
O5 -0.00247 0.00110 -0.00809
O6 -0.00556 0.00202 0.01652
O7 0.00652 0.00880 -0.01272
O8 0.00128 -0.00109 -0.00154
O9 -0.00497 0.00230 -0.00547
O10 -0.00001 -0.00118 0.00096
O11 0.00014 -0.00106 -0.00250
O12 -0.00151 0.00090 0.00243
O13 0.00871 -0.01259 -0.00530
O14 0.00033 0.00070 -0.00139
O15 -0.00408 -0.00073 -0.00109
O16 0.05900 -0.15493 -0.01952
O17 0.00220 0.00124 -0.00121
O18 -0.00050 0.00314 0.00329
F1 0.00095 -0.00269 -0.00054
F2 -0.00133 0.00010 -0.00135
F3 -0.00090 0.00794 0.00565
F4 -0.00041 0.00600 0.00347
F5 0.00039 0.00054 -0.00204
F6 -0.00239 -0.00030 -0.00062
Cd1 0.00059 0.00841 0.00501
Cd2 0.01371 0.02069 -0.01169
Cd3 -0.00222 0.00803 0.00007
Cd4 -0.00124 0.00242 0.00137
Cd5 0.00042 0.00191 0.00291
Pb1 0.00396 -0.00182 -0.00515
Bi1 -0.00413 0.00231 0.00734
Bi2 -0.00625 -0.01434 -0.00283
Bi3 -0.01979 0.00336 0.02672
Bi4 0.00972 -0.01652 -0.00023
Bi5 -0.06590 0.08597 0.02222
Bi6 0.00310 -0.00115 0.00411

O16 moved by 0.00075 -0.01498 -0.00004
O1 0.00097 -0.00376 -0.00789
O2 -0.01462 -0.00760 0.01702
O3 0.00014 -0.00368 -0.00134
O4 0.00858 -0.02866 0.00072
O5 0.00376 -0.00303 0.00947
O6 0.00288 -0.00288 -0.01440
O7 -0.00038 -0.00660 0.01419
O8 0.00136 -0.00116 -0.00144
O9 0.00199 -0.00259 0.00240
O10 0.00165 -0.00782 0.00205
O11 0.00085 -0.00220 0.00114
O12 -0.00173 0.00083 0.00270
O13 -0.00339 0.01041 0.00088
O14 -0.00069 -0.00049 -0.00213
O15 -0.00095 0.00589 -0.00053
O16 -0.05324 0.15285 0.01716
O17 0.00387 -0.01046 0.00040
O18 0.00282 0.00565 -0.00442
F1 0.00060 -0.00066 0.00087
F2 -0.00104 0.00232 0.00034
F3 -0.00707 -0.00973 -0.00354
F4 -0.00225 0.00336 -0.00649
F5 0.00436 0.00091 0.00232
F6 -0.00030 -0.00130 0.00492
Cd1 -0.00195 -0.01301 -0.00343
Cd2 -0.01478 -0.02034 0.01070
Cd3 -0.00085 -0.00732 0.00085
Cd4 -0.00153 -0.00054 -0.00086
Cd5 0.00130 -0.00040 -0.00315
Pb1 -0.00447 0.00199 0.00452
Bi1 -0.00641 0.00504 -0.00983
Bi2 0.00735 0.01454 0.00772
Bi3 0.01401 0.00787 -0.01214
Bi4 -0.00284 0.00645 -0.01010
Bi5 0.05828 -0.08705 -0.01751
Bi6 0.00370 0.00310 -0.00120

O16 moved by -0.00293 -0.00089 0.01468
O1 0.00218 0.00158 -0.00694
O2 -0.00015 -0.00028 -0.00485
O3 -0.00001 -0.00055 -0.00176
O4 0.00340 -0.00869 -0.00915
O5 0.00418 -0.00850 0.01117
O6 -0.01235 0.01444 0.01620
O7 -0.00288 -0.01408 0.00911
O8 0.00089 -0.00149 -0.00114
O9 0.00155 -0.00717 -0.00345
O10 -0.00145 -0.00014 0.00346
O11 0.00122 -0.00239 0.00303
O12 -0.00120 0.00116 0.00232
O13 -0.01202 -0.00529 -0.00817
O14 0.00066 -0.00024 0.00226
O15 -0.00358 0.00233 0.00133
O16 0.08710 -0.01567 -0.09784
O17 0.00410 -0.00365 0.00266
O18 0.00040 0.00336 0.00168
F1 0.00124 -0.00216 0.00366
F2 -0.00107 0.00141 0.00338
F3 -0.00420 -0.00370 -0.00330
F4 0.00055 0.00992 -0.00287
F5 0.00327 0.00120 0.00235
F6 -0.00175 -0.00172 0.00519
Cd1 -0.00075 -0.00370 0.01008
Cd2 -0.01174 -0.00764 0.01593
Cd3 -0.00609 -0.00065 -0.01010
Cd4 -0.00161 0.00114 -0.00508
Cd5 0.00218 0.00140 -0.00723
Pb1 0.00502 -0.00100 -0.00987
Bi1 -0.00222 0.00497 -0.00597
Bi2 -0.00195 0.00173 0.00763
Bi3 -0.00590 0.01136 0.03023
Bi4 0.00054 0.00123 -0.00263
Bi5 -0.04975 0.02942 0.05314
Bi6 0.00214 0.00199 -0.00451

O16 moved by 0.00293 0.00089 -0.01468
O1 0.00267 -0.00247 0.00917
O2 0.00098 0.00141 -0.00316
O3 0.00241 -0.00136 -0.00393
O4 -0.00347 0.00669 0.00987
O5 -0.00297 0.00680 -0.00990
O6 0.00944 -0.01475 -0.01377
O7 0.00902 0.01600 -0.00766
O8 0.00175 -0.00076 -0.00184
O9 -0.00442 0.00704 0.00047
O10 0.00316 -0.00890 -0.00055
O11 -0.00023 -0.00085 -0.00442
O12 -0.00204 0.00057 0.00281
O13 0.01698 0.00283 0.00366
O14 -0.00101 0.00047 -0.00578
O15 -0.00150 0.00279 -0.00296
O16 -0.08563 0.01470 0.09620
O17 0.00197 -0.00549 -0.00346
O18 0.00189 0.00539 -0.00274
F1 0.00030 -0.00118 -0.00335
F2 -0.00131 0.00100 -0.00442
F3 -0.00369 0.00204 0.00551
F4 -0.00325 -0.00069 -0.00011
F5 0.00145 0.00024 -0.00208
F6 -0.00089 0.00015 -0.00084
Cd1 -0.00007 -0.00083 -0.00777
Cd2 0.01011 0.00748 -0.01623
Cd3 0.00313 0.00137 0.01117
Cd4 -0.00116 0.00074 0.00560
Cd5 -0.00049 0.00010 0.00702
Pb1 -0.00547 0.00115 0.00916
Bi1 -0.00824 0.00238 0.00354
Bi2 0.00301 -0.00167 -0.00266
Bi3 0.00057 0.00151 -0.01543
Bi4 0.00636 -0.01145 -0.00798
Bi5 0.04593 -0.03243 -0.05065
Bi6 0.00465 -0.00006 0.00744

O17 moved by 0.01500 -0.00001 -0.00001
O1 0.00509 -0.00446 0.00112
O2 0.00907 0.00184 0.00465
O3 0.05264 -0.00793 -0.00523
O4 -0.00079 -0.00197 0.00113
O5 0.00037 -0.00117 0.00143
O6 -0.00575 -0.00058 0.00232
O7 -0.00357 0.00530 0.00662
O8 0.00140 -0.00116 -0.00067
O9 -0.00149 -0.00067 -0.00053
O10 0.00081 -0.00448 0.00149
O11 0.01681 -0.01113 -0.00835
O12 -0.00131 0.00060 0.00150
O13 0.00253 -0.00326 -0.00173
O14 -0.00162 -0.00888 0.00193
O15 0.00079 -0.00920 -0.00298
O16 0.00079 -0.00037 0.00043
O17 -0.11504 -0.00032 -0.02913
O18 0.00111 0.00438 -0.00050
F1 0.00113 -0.00211 0.00091
F2 -0.00108 0.00078 -0.00083
F3 -0.00360 -0.00051 0.00136
F4 -0.00124 0.00468 -0.00031
F5 0.00297 0.01437 0.00306
F6 -0.00226 -0.00273 0.00687
Cd1 0.00031 -0.00145 0.00003
Cd2 -0.00103 0.00003 -0.00073
Cd3 -0.00175 0.00054 -0.00037
Cd4 -0.00336 0.00108 0.00176
Cd5 0.00203 0.00134 -0.00108
Pb1 0.03254 0.04158 0.00635
Bi1 0.03197 -0.03627 -0.00237
Bi2 -0.01266 0.00077 0.00719
Bi3 -0.00229 0.00786 0.00306
Bi4 0.00253 -0.00481 -0.00819
Bi5 -0.00326 -0.00081 -0.00177
Bi6 -0.00284 0.01908 0.01152

O17 moved by -0.01500 0.00001 0.00001
O1 -0.00026 0.00353 0.00114
O2 -0.00827 -0.00059 -0.01247
O3 -0.05006 0.00560 -0.00054
O4 0.00067 -0.00006 -0.00047
O5 0.00088 -0.00070 -0.00004
O6 0.00299 -0.00005 -0.00020
O7 0.00970 -0.00310 -0.00539
O8 0.00124 -0.00109 -0.00230
O9 -0.00135 0.00046 -0.00247
O10 0.00080 -0.00449 0.00154
O11 -0.01576 0.00776 0.00699
O12 -0.00193 0.00113 0.00362
O13 0.00265 0.00083 -0.00261
O14 0.00111 0.00907 -0.00547
O15 -0.00573 0.01407 0.00139
O16 0.00059 0.00130 -0.00168
O17 0.12074 -0.00797 0.02756
O18 0.00115 0.00443 -0.00053
F1 0.00041 -0.00124 -0.00060
F2 -0.00129 0.00163 -0.00020
F3 -0.00428 -0.00116 0.00080
F4 -0.00141 0.00466 -0.00267
F5 0.00180 -0.01272 -0.00268
F6 -0.00044 0.00111 -0.00246
Cd1 -0.00163 -0.00306 0.00144
Cd2 -0.00134 -0.00119 0.00077
Cd3 -0.00130 0.00020 0.00138
Cd4 0.00059 0.00079 -0.00122
Cd5 -0.00031 0.00018 0.00088
Pb1 -0.03360 -0.04338 -0.00709
Bi1 -0.04271 0.04523 -0.00043
Bi2 0.01379 -0.00064 -0.00219
Bi3 -0.00293 0.00520 0.01155
Bi4 0.00433 -0.00539 -0.00233
Bi5 0.00049 -0.00320 0.00456
Bi6 0.01064 -0.01719 -0.00761

O17 moved by -0.00075 0.01498 0.00004
O1 0.00570 -0.00313 0.00017
O2 -0.00754 -0.00787 -0.01643
O3 0.00086 -0.00929 0.00486
O4 -0.00038 -0.00251 0.00077
O5 0.00133 -0.00083 -0.00113
O6 -0.00429 0.01607 0.02643
O7 0.01063 0.00735 -0.01806
O8 0.00071 -0.00122 -0.00142
O9 -0.00128 0.00046 -0.00322
O10 0.00078 -0.00440 0.00153
O11 0.00486 0.00257 -0.00221
O12 -0.00107 0.00102 0.00274
O13 0.00366 0.00295 -0.00308
O14 -0.01335 0.02623 -0.02210
O15 -0.01286 0.02194 -0.00061
O16 0.00032 0.00634 0.00050
O17 0.01617 -0.24763 0.01055
O18 0.00116 0.00441 -0.00048
F1 -0.00028 0.00107 -0.00162
F2 -0.00099 0.00365 0.00099
F3 -0.00398 -0.00210 -0.00057
F4 -0.00139 0.00511 -0.00367
F5 0.01325 0.02082 0.01060
F6 -0.00207 -0.00149 -0.00127
Cd1 0.00147 -0.01060 0.00380
Cd2 -0.00051 -0.00071 0.00085
Cd3 -0.00126 -0.00084 0.00166
Cd4 0.00248 -0.01269 -0.00640
Cd5 -0.00123 -0.00227 0.00538
Pb1 0.02670 0.06207 -0.00894
Bi1 -0.04240 0.09241 0.00811
Bi2 0.00359 0.01873 -0.00292
Bi3 -0.00108 0.00263 0.02007
Bi4 0.00293 -0.00405 -0.00170
Bi5 -0.01007 -0.00530 -0.00708
Bi6 0.00938 0.02106 0.00387

O17 moved by 0.00075 -0.01498 -0.00004
O1 -0.00096 0.00238 0.00213
O2 0.00812 0.00875 0.00839
O3 0.00137 0.00763 -0.01041
O4 0.00031 0.00055 -0.00014
O5 -0.00007 -0.00102 0.00250
O6 0.00166 -0.01703 -0.02493
O7 -0.00441 -0.00497 0.01904
O8 0.00191 -0.00103 -0.00156
O9 -0.00156 -0.00064 0.00021
O10 0.00083 -0.00457 0.00150
O11 -0.00422 -0.00546 0.00103
O12 -0.00216 0.00072 0.00240
O13 0.00151 -0.00537 -0.00127
O14 0.01336 -0.02666 0.01927
O15 0.00794 -0.01636 -0.00088
O16 0.00107 -0.00539 -0.00185
O17 -0.00291 0.23712 -0.01059
O18 0.00109 0.00441 -0.00056
F1 0.00182 -0.00443 0.00199
F2 -0.00138 -0.00123 -0.00199
F3 -0.00393 0.00041 0.00276
F4 -0.00127 0.00423 0.00066
F5 -0.00815 -0.01873 -0.01002
F6 -0.00056 -0.00003 0.00551
Cd1 -0.00287 0.00603 -0.00231
Cd2 -0.00187 -0.00049 -0.00079
Cd3 -0.00180 0.00157 -0.00066
Cd4 -0.00535 0.01448 0.00687
Cd5 0.00299 0.00372 -0.00560
Pb1 -0.03117 -0.06831 0.00814
Bi1 0.02782 -0.07747 -0.01163
Bi2 -0.00226 -0.01860 0.00764
Bi3 -0.00408 0.01048 -0.00533
Bi4 0.00397 -0.00617 -0.00872
Bi5 0.00745 0.00118 0.00999
Bi6 -0.00227 -0.01977 -0.00081

O17 moved by -0.00293 -0.00089 0.01468
O1 -0.00279 0.00637 0.00296
O2 -0.00086 -0.00992 -0.00534
O3 -0.00750 0.00398 -0.01920
O4 0.00123 -0.00119 0.00514
O5 -0.00058 -0.00031 0.00517
O6 -0.00143 0.01159 0.00375
O7 0.00578 -0.00629 -0.00034
O8 0.00155 -0.00145 -0.00133
O9 -0.00150 -0.00067 0.00269
O10 0.00081 -0.00470 0.00170
O11 0.00674 -0.01597 -0.00308
O12 -0.00146 0.00147 0.00382
O13 0.00249 -0.00045 -0.00126
O14 0.00628 -0.01355 0.00075
O15 -0.00169 0.00013 -0.00660
O16 0.00030 -0.00053 0.00202
O17 -0.00265 0.01862 -0.05317
O18 0.00107 0.00465 -0.00069
F1 0.00120 -0.00260 0.00283
F2 -0.00135 0.00031 0.00069
F3 -0.00532 -0.00035 0.00420
F4 -0.00128 0.00434 0.00119
F5 0.00108 0.00192 -0.00452
F6 -0.00051 -0.00150 0.00823
Cd1 0.00121 -0.00219 0.00347
Cd2 -0.00151 -0.00057 -0.00382
Cd3 -0.00151 0.00027 -0.00390
Cd4 -0.00269 0.00679 0.00321
Cd5 0.00047 0.00314 -0.00632
Pb1 -0.00795 -0.01546 0.02652
Bi1 -0.00798 0.01116 0.02017
Bi2 0.01726 -0.00583 0.00386
Bi3 -0.00143 0.00873 0.00006
Bi4 0.00336 -0.00466 -0.01477
Bi5 -0.00039 -0.00221 -0.00493
Bi6 0.00149 0.00688 0.02681

O17 moved by 0.00293 0.00089 -0.01468
O1 0.00766 -0.00737 -0.00068
O2 0.00161 0.01122 -0.00243
O3 0.01003 -0.00593 0.01358
O4 -0.00133 -0.00083 -0.00448
O5 0.00184 -0.00155 -0.00379
O6 -0.00127 -0.01248 -0.00164
O7 0.00034 0.00870 0.00163
O8 0.00108 -0.00081 -0.00164
O9 -0.00134 0.00046 -0.00571
O10 0.00081 -0.00428 0.00132
O11 -0.00576 0.01257 0.00172
O12 -0.00178 0.00030 0.00139
O13 0.00270 -0.00201 -0.00308
O14 -0.00651 0.01353 -0.00429
O15 -0.00329 0.00485 0.00500
O16 0.00108 0.00147 -0.00329
O17 0.00721 -0.02707 0.05221
O18 0.00118 0.00417 -0.00034
F1 0.00033 -0.00074 -0.00252
F2 -0.00103 0.00210 -0.00173
F3 -0.00255 -0.00133 -0.00204
F4 -0.00138 0.00500 -0.00417
F5 0.00365 -0.00049 0.00477
F6 -0.00216 -0.00007 -0.00395
Cd1 -0.00254 -0.00232 -0.00202
Cd2 -0.00087 -0.00060 0.00387
Cd3 -0.00154 0.00046 0.00491
Cd4 -0.00008 -0.00490 -0.00266
Cd5 0.00123 -0.00162 0.00611
Pb1 0.00778 0.01590 -0.02736
Bi1 -0.00220 -0.00436 -0.02275
Bi2 -0.01625 0.00601 0.00069
Bi3 -0.00381 0.00432 0.01458
Bi4 0.00351 -0.00554 0.00431
Bi5 -0.00238 -0.00180 0.00773
Bi6 0.00600 -0.00503 -0.02327

O18 moved by 0.01500 -0.00001 -0.00001
O1 0.00239 -0.00054 0.00127
O2 0.00071 0.00078 -0.00448
O3 0.00123 -0.00091 -0.00290
O4 -0.00019 -0.00137 0.00058
O5 0.00058 -0.00082 0.00072
O6 -0.00131 -0.00040 0.00095
O7 0.00284 0.00106 0.00049
O8 0.00147 -0.00108 -0.00083
O9 -0.00129 -0.00034 -0.00130
O10 0.00472 0.01335 -0.01014
O11 0.00047 -0.00157 -0.00077
O12 -0.00176 0.00100 0.00297
O13 0.00340 -0.00110 -0.00181
O14 -0.00018 0.00015 -0.00182
O15 -0.00252 0.00255 -0.00086
O16 0.00160 -0.00111 -0.00129
O17 0.00301 -0.00456 -0.00046
O18 -0.01950 -0.00703 0.00923
F1 0.00096 -0.00160 -0.00035
F2 -0.00119 0.00130 -0.00053
F3 -0.00176 -0.00548 0.00309
F4 0.00740 0.00414 -0.00133
F5 0.00231 0.00070 0.00008
F6 -0.00131 -0.00069 0.00220
Cd1 -0.00070 -0.00220 0.00079
Cd2 -0.00129 -0.00062 -0.00022
Cd3 -0.00003 0.00019 0.00061
Cd4 -0.00137 0.00093 0.00040
Cd5 0.00085 0.00067 0.00006
Pb1 -0.00027 0.00005 -0.00024
Bi1 -0.00512 0.00374 -0.00104
Bi2 0.00040 -0.00019 0.00230
Bi3 -0.00055 0.00673 0.00676
Bi4 0.00393 -0.00530 -0.00507
Bi5 -0.00140 -0.00137 0.00137
Bi6 0.00344 0.00090 0.00153

O18 moved by -0.01500 0.00001 0.00001
O1 0.00242 -0.00031 0.00100
O2 0.00004 0.00030 -0.00335
O3 0.00116 -0.00102 -0.00275
O4 0.00009 -0.00062 0.00006
O5 0.00067 -0.00106 0.00067
O6 -0.00142 -0.00032 0.00106
O7 0.00329 0.00118 0.00075
O8 0.00120 -0.00117 -0.00218
O9 -0.00156 0.00015 -0.00173
O10 -0.00402 -0.03329 0.02064
O11 0.00052 -0.00168 -0.00059
O12 -0.00149 0.00073 0.00217
O13 0.00180 -0.00133 -0.00249
O14 -0.00017 0.00007 -0.00170
O15 -0.00251 0.00260 -0.00073
O16 -0.00028 0.00212 0.00005
O17 0.00306 -0.00463 -0.00035
O18 0.02284 0.02689 -0.01782
F1 0.00058 -0.00176 0.00069
F2 -0.00119 0.00112 -0.00048
F3 -0.00614 0.00374 -0.00088
F4 -0.01005 0.00521 -0.00180
F5 0.00241 0.00075 0.00018
F6 -0.00135 -0.00090 0.00214
Cd1 -0.00064 -0.00231 0.00069
Cd2 -0.00109 -0.00060 0.00027
Cd3 -0.00302 0.00052 0.00040
Cd4 -0.00140 0.00095 0.00010
Cd5 0.00086 0.00084 -0.00029
Pb1 -0.00022 0.00010 -0.00045
Bi1 -0.00541 0.00361 -0.00144
Bi2 0.00073 0.00027 0.00263
Bi3 -0.00472 0.00641 0.00800
Bi4 0.00292 -0.00496 -0.00543
Bi5 -0.00129 -0.00270 0.00153
Bi6 0.00337 0.00104 0.00139

O18 moved by -0.00075 0.01498 0.00004
O1 0.00224 -0.00082 0.00152
O2 0.00071 0.00090 -0.00371
O3 0.00128 -0.00102 -0.00237
O4 -0.00025 -0.00174 0.00091
O5 -0.00050 0.00023 0.00074
O6 -0.00135 -0.00065 0.00073
O7 0.00294 0.00120 0.00045
O8 0.00135 -0.00096 0.00054
O9 -0.00077 -0.00080 -0.00105
O10 0.02156 0.77983 -0.53744
O11 0.00040 -0.00123 -0.00074
O12 -0.00100 0.00139 0.00219
O13 0.00229 -0.00026 -0.00316
O14 -0.00016 0.00043 -0.00191
O15 -0.00248 0.00256 -0.00088
O16 0.00114 -0.00064 -0.00162
O17 0.00301 -0.00459 -0.00017
O18 -0.01636 -0.79211 0.54279
F1 0.00190 -0.00138 -0.00101
F2 -0.00146 0.00077 -0.00072
F3 -0.00609 0.00299 -0.00145
F4 -0.00186 0.00603 -0.00244
F5 0.00235 0.00058 0.00017
F6 -0.00134 -0.00042 0.00191
Cd1 -0.00066 -0.00212 0.00124
Cd2 -0.00116 0.00319 -0.00092
Cd3 -0.00214 0.00629 -0.00288
Cd4 -0.00152 0.00097 0.00060
Cd5 0.00096 -0.00001 0.00091
Pb1 -0.00035 0.00004 -0.00033
Bi1 -0.00545 0.00366 -0.00161
Bi2 0.00074 0.00022 0.00130
Bi3 -0.00333 0.00347 0.00986
Bi4 0.00343 -0.00659 -0.00356
Bi5 -0.00167 0.00025 0.00121
Bi6 0.00356 0.00031 0.00088

O18 moved by 0.00075 -0.01498 -0.00004
O1 0.00255 -0.00001 0.00072
O2 0.00002 0.00016 -0.00412
O3 0.00111 -0.00091 -0.00331
O4 0.00015 -0.00025 -0.00027
O5 0.00172 -0.00198 0.00067
O6 -0.00136 -0.00008 0.00126
O7 0.00320 0.00104 0.00079
O8 0.00130 -0.00127 -0.00352
O9 -0.00209 0.00064 -0.00190
O10 -0.01699 -0.73421 0.48822
O11 0.00059 -0.00201 -0.00063
O12 -0.00225 0.00033 0.00293
O13 0.00295 -0.00207 -0.00113
O14 -0.00019 -0.00020 -0.00163
O15 -0.00255 0.00259 -0.00072
O16 0.00022 0.00163 0.00032
O17 0.00306 -0.00459 -0.00066
O18 0.01546 0.74622 -0.49134
F1 -0.00036 -0.00193 0.00129
F2 -0.00093 0.00168 -0.00036
F3 -0.00180 -0.00472 0.00373
F4 -0.00083 0.00327 -0.00051
F5 0.00237 0.00086 0.00008
F6 -0.00132 -0.00116 0.00243
Cd1 -0.00067 -0.00242 0.00025
Cd2 -0.00124 -0.00442 0.00091
Cd3 -0.00087 -0.00567 0.00386
Cd4 -0.00125 0.00090 -0.00005
Cd5 0.00076 0.00146 -0.00112
Pb1 -0.00014 0.00010 -0.00033
Bi1 -0.00506 0.00370 -0.00085
Bi2 0.00037 -0.00012 0.00368
Bi3 -0.00172 0.00966 0.00459
Bi4 0.00358 -0.00359 -0.00704
Bi5 -0.00104 -0.00435 0.00169
Bi6 0.00324 0.00164 0.00207

O18 moved by -0.00293 -0.00089 0.01468
O1 0.00248 -0.00003 0.00062
O2 -0.00026 0.00007 -0.00371
O3 0.00107 -0.00094 -0.00325
O4 0.00006 -0.00025 -0.00035
O5 0.00119 -0.00153 0.00077
O6 -0.00140 -0.00003 0.00139
O7 0.00341 0.00110 0.00063
O8 0.00271 -0.00070 0.00007
O9 -0.00210 0.00026 -0.00185
O10 -0.01476 -0.54312 0.37597
O11 0.00059 -0.00191 -0.00062
O12 -0.00240 0.00083 0.00312
O13 0.00295 -0.00021 -0.00049
O14 -0.00020 -0.00010 -0.00165
O15 -0.00256 0.00259 -0.00075
O16 -0.00187 0.00456 0.00159
O17 0.00306 -0.00455 -0.00058
O18 0.02065 0.54400 -0.38284
F1 -0.00017 -0.00173 0.00126
F2 -0.00096 0.00168 -0.00029
F3 -0.00415 -0.00131 0.00065
F4 -0.00259 0.00319 -0.00088
F5 0.00236 0.00082 0.00006
F6 -0.00119 -0.00114 0.00255
Cd1 -0.00065 -0.00243 0.00045
Cd2 -0.00149 -0.00252 0.00052
Cd3 -0.00143 -0.00427 0.00215
Cd4 -0.00131 0.00087 0.00005
Cd5 0.00085 0.00120 -0.00105
Pb1 -0.00009 0.00006 -0.00038
Bi1 -0.00520 0.00364 -0.00100
Bi2 0.00054 0.00003 0.00371
Bi3 -0.00358 0.00843 0.00627
Bi4 0.00351 -0.00378 -0.00649
Bi5 -0.00039 -0.00428 0.00250
Bi6 0.00327 0.00149 0.00185

O18 moved by 0.00293 0.00089 -0.01468
O1 0.00233 -0.00081 0.00165
O2 0.00100 0.00101 -0.00412
O3 0.00133 -0.00099 -0.00242
O4 -0.00016 -0.00174 0.00102
O5 0.00006 -0.00030 0.00061
O6 -0.00134 -0.00069 0.00064
O7 0.00273 0.00113 0.00060
O8 -0.00014 -0.00158 -0.00318
O9 -0.00073 -0.00043 -0.00112
O10 0.01408 0.56946 -0.38138
O11 0.00039 -0.00133 -0.00076
O12 -0.00083 0.00091 0.00205
O13 0.00221 -0.00225 -0.00382
O14 -0.00015 0.00032 -0.00188
O15 -0.00247 0.00256 -0.00084
O16 0.00313 -0.00353 -0.00275
O17 0.00301 -0.00462 -0.00023
O18 -0.01596 -0.57055 0.39032
F1 0.00169 -0.00164 -0.00094
F2 -0.00141 0.00073 -0.00076
F3 -0.00382 -0.00026 0.00154
F4 -0.00003 0.00614 -0.00210
F5 0.00236 0.00063 0.00020
F6 -0.00147 -0.00045 0.00176
Cd1 -0.00070 -0.00207 0.00103
Cd2 -0.00090 0.00120 -0.00053
Cd3 -0.00154 0.00495 -0.00106
Cd4 -0.00145 0.00101 0.00046
Cd5 0.00086 0.00031 0.00085
Pb1 -0.00040 0.00008 -0.00030
Bi1 -0.00532 0.00371 -0.00147
Bi2 0.00058 0.00003 0.00122
Bi3 -0.00163 0.00470 0.00831
Bi4 0.00341 -0.00634 -0.00405
Bi5 -0.00227 0.00023 0.00035
Bi6 0.00354 0.00045 0.00109

F1 moved by 0.01500 -0.00001 -0.00001
O1 0.00224 -0.00021 0.00155
O2 0.00010 0.00025 -0.00363
O3 0.00061 -0.00113 -0.00197
O4 0.00012 -0.00062 -0.00024
O5 0.01075 0.00044 -0.00280
O6 -0.00125 -0.00021 0.00160
O7 0.00307 0.00114 0.00100
O8 0.00143 -0.00124 -0.00166
O9 -0.00215 0.00260 0.00142
O10 0.00174 -0.00425 0.00028
O11 0.00326 0.00135 -0.00118
O12 -0.00157 0.00133 0.00282
O13 0.00249 -0.00128 -0.00200
O14 -0.00628 -0.00391 0.00605
O15 -0.00219 0.00292 -0.00064
O16 0.00099 0.00065 -0.00009
O17 0.00340 -0.00563 0.00005
O18 0.00132 0.00555 -0.00135
F1 -0.10554 0.02515 -0.02040
F2 0.03298 0.00368 -0.00400
F3 -0.00378 -0.00048 0.00080
F4 -0.00037 -0.00053 0.00247
F5 0.00023 -0.00175 -0.00150
F6 -0.00600 -0.00387 0.00016
Cd1 -0.00063 -0.00242 0.00062
Cd2 -0.00107 -0.00045 0.00091
Cd3 0.03309 -0.00708 0.03457
Cd4 0.01373 0.00182 -0.01755
Cd5 0.02194 -0.01894 0.00216
Pb1 -0.00233 0.00026 -0.00158
Bi1 -0.00491 0.00422 -0.00154
Bi2 0.00063 0.00021 0.00200
Bi3 -0.00258 0.00695 0.00586
Bi4 0.00300 -0.00524 -0.00302
Bi5 -0.00198 -0.00242 -0.00012
Bi6 0.00544 0.00309 0.00093

F1 moved by -0.01500 0.00001 0.00001
O1 0.00256 -0.00064 0.00073
O2 0.00064 0.00084 -0.00420
O3 0.00178 -0.00079 -0.00368
O4 -0.00022 -0.00139 0.00091
O5 -0.00955 -0.00217 0.00434
O6 -0.00148 -0.00052 0.00042
O7 0.00307 0.00110 0.00025
O8 0.00121 -0.00100 -0.00132
O9 -0.00072 -0.00282 -0.00445
O10 -0.00013 -0.00474 0.00277
O11 -0.00228 -0.00455 -0.00019
O12 -0.00168 0.00039 0.00232
O13 0.00270 -0.00116 -0.00234
O14 0.00606 0.00408 -0.00957
O15 -0.00285 0.00223 -0.00094
O16 0.00038 0.00028 -0.00119
O17 0.00268 -0.00357 -0.00085
O18 0.00094 0.00325 0.00033
F1 0.10615 -0.03004 0.01944
F2 -0.03503 -0.00149 0.00274
F3 -0.00412 -0.00120 0.00140
F4 -0.00230 0.00984 -0.00543
F5 0.00450 0.00323 0.00181
F6 0.00339 0.00224 0.00416
Cd1 -0.00071 -0.00209 0.00086
Cd2 -0.00133 -0.00072 -0.00089
Cd3 -0.03402 0.00741 -0.03093
Cd4 -0.01609 0.00021 0.01704
Cd5 -0.02226 0.02246 -0.00273
Pb1 0.00181 -0.00012 0.00089
Bi1 -0.00564 0.00313 -0.00096
Bi2 0.00051 -0.00014 0.00291
Bi3 -0.00262 0.00613 0.00879
Bi4 0.00395 -0.00498 -0.00746
Bi5 -0.00071 -0.00162 0.00299
Bi6 0.00140 -0.00115 0.00198

F1 moved by -0.00075 0.01498 0.00004
O1 0.00229 -0.00053 0.00097
O2 0.00114 0.00131 -0.00395
O3 0.00150 -0.00026 -0.00413
O4 0.00002 -0.00125 0.00132
O5 -0.00363 -0.00052 0.00477
O6 -0.00150 -0.00056 -0.00009
O7 0.00283 0.00100 0.00037
O8 0.00189 -0.00100 -0.00200
O9 -0.00117 -0.00166 -0.00036
O10 0.00229 -0.00405 -0.00032
O11 0.00073 -0.00010 -0.00170
O12 -0.00155 0.00159 0.00322
O13 0.00261 -0.00192 -0.00264
O14 -0.00026 0.00764 -0.01434
O15 -0.00310 0.00135 -0.00111
O16 0.00080 -0.00055 -0.00120
O17 0.00259 -0.00181 -0.00129
O18 0.00120 0.00462 -0.00049
F1 0.03478 -0.05344 0.01793
F2 -0.00917 -0.00585 0.00229
F3 -0.00436 -0.00018 0.00134
F4 -0.00261 0.00910 -0.00596
F5 0.00285 0.00226 0.00390
F6 0.00184 0.01162 0.00617
Cd1 -0.00062 -0.00165 0.00124
Cd2 -0.00144 0.00029 -0.00093
Cd3 -0.00334 0.00513 0.00022
Cd4 0.00186 0.00845 -0.00882
Cd5 -0.02582 0.02929 -0.00238
Pb1 0.00234 -0.00028 0.00339
Bi1 -0.00642 0.00218 -0.00312
Bi2 0.00021 -0.00094 0.00314
Bi3 -0.00264 0.00631 0.01001
Bi4 0.00271 -0.00882 -0.01025
Bi5 -0.00106 -0.00060 0.00189
Bi6 0.00216 -0.00623 0.00288

F1 moved by 0.00075 -0.01498 -0.00004
O1 0.00251 -0.00033 0.00130
O2 -0.00039 -0.00022 -0.00388
O3 0.00091 -0.00168 -0.00153
O4 -0.00011 -0.00077 -0.00066
O5 0.00482 -0.00139 -0.00337
O6 -0.00123 -0.00018 0.00210
O7 0.00331 0.00125 0.00087
O8 0.00071 -0.00127 -0.00096
O9 -0.00167 0.00142 -0.00268
O10 -0.00069 -0.00492 0.00337
O11 0.00027 -0.00320 0.00035
O12 -0.00169 0.00010 0.00188
O13 0.00258 -0.00052 -0.00170
O14 -0.00008 -0.00740 0.01059
O15 -0.00194 0.00380 -0.00047
O16 0.00057 0.00148 -0.00009
O17 0.00348 -0.00736 0.00047
O18 0.00106 0.00419 -0.00055
F1 -0.03075 0.04852 -0.01717
F2 0.00674 0.00833 -0.00332
F3 -0.00353 -0.00150 0.00085
F4 -0.00004 0.00025 0.00299
F5 0.00189 -0.00076 -0.00364
F6 -0.00445 -0.01283 -0.00173
Cd1 -0.00073 -0.00286 0.00025
Cd2 -0.00095 -0.00146 0.00099
Cd3 0.00002 -0.00429 0.00055
Cd4 -0.00474 -0.00671 0.00947
Cd5 0.02552 -0.02653 0.00192
Pb1 -0.00281 0.00043 -0.00409
Bi1 -0.00411 0.00516 0.00064
Bi2 0.00092 0.00102 0.00178
Bi3 -0.00256 0.00676 0.00464
Bi4 0.00412 -0.00134 -0.00030
Bi5 -0.00163 -0.00344 0.00100
Bi6 0.00463 0.00819 0.00010

F1 moved by -0.00293 -0.00089 0.01468
O1 0.00105 0.00059 0.00488
O2 0.00030 0.00052 0.00053
O3 0.00203 -0.00199 0.00065
O4 0.00128 -0.00022 0.00351
O5 0.00097 0.00317 0.00156
O6 -0.00173 -0.00004 0.00609
O7 0.00323 0.00106 0.00584
O8 0.00186 -0.00056 -0.00185
O9 -0.00078 0.00446 0.00948
O10 -0.00177 -0.00560 0.00442
O11 -0.00208 -0.00642 -0.00102
O12 -0.00203 0.00052 0.00286
O13 0.00211 -0.00144 0.00028
O14 0.00738 -0.01434 0.00670
O15 -0.00254 0.00221 0.00192
O16 0.00050 -0.00021 0.00271
O17 0.00373 -0.00629 0.00227
O18 0.00057 0.00298 0.00060
F1 -0.00156 0.01224 -0.08121
F2 -0.01041 0.00320 -0.01373
F3 -0.00430 -0.00017 0.00312
F4 0.00046 -0.00075 0.00307
F5 0.00628 0.00848 0.00801
F6 -0.00129 0.00164 -0.00251
Cd1 -0.00084 -0.00194 -0.00350
Cd2 0.00024 -0.00162 -0.00436
Cd3 0.02041 -0.00262 0.02934
Cd4 -0.01711 -0.00333 0.03242
Cd5 0.00185 0.00100 0.00965
Pb1 -0.00244 0.00131 -0.00813
Bi1 -0.00867 0.00281 -0.00829
Bi2 0.00066 -0.00120 -0.00351
Bi3 -0.00282 0.00801 -0.00094
Bi4 0.00362 -0.00844 -0.00512
Bi5 -0.00299 -0.00147 -0.00933
Bi6 0.00480 0.00440 0.00353

F1 moved by 0.00293 0.00089 -0.01468
O1 0.00374 -0.00144 -0.00261
O2 0.00044 0.00056 -0.00838
O3 0.00036 0.00005 -0.00629
O4 -0.00136 -0.00177 -0.00289
O5 0.00032 -0.00506 -0.00026
O6 -0.00099 -0.00069 -0.00410
O7 0.00290 0.00118 -0.00462
O8 0.00078 -0.00169 -0.00113
O9 -0.00204 -0.00459 -0.01240
O10 0.00325 -0.00344 -0.00126
O11 0.00313 0.00325 -0.00030
O12 -0.00120 0.00123 0.00228
O13 0.00307 -0.00100 -0.00462
O14 -0.00794 0.01485 -0.01031
O15 -0.00252 0.00294 -0.00344
O16 0.00087 0.00116 -0.00401
O17 0.00234 -0.00289 -0.00309
O18 0.00167 0.00577 -0.00159
F1 -0.00066 -0.01585 0.08381
F2 0.00817 -0.00080 0.01292
F3 -0.00359 -0.00150 -0.00095
F4 -0.00310 0.01005 -0.00607
F5 -0.00162 -0.00724 -0.00789
F6 -0.00141 -0.00334 0.00679
Cd1 -0.00051 -0.00258 0.00500
Cd2 -0.00260 0.00043 0.00442
Cd3 -0.02190 0.00320 -0.02741
Cd4 0.01653 0.00581 -0.03529
Cd5 0.00005 0.00039 -0.00992
Pb1 0.00196 -0.00116 0.00745
Bi1 -0.00181 0.00455 0.00584
Bi2 0.00047 0.00129 0.00844
Bi3 -0.00238 0.00507 0.01562
Bi4 0.00324 -0.00175 -0.00525
Bi5 0.00028 -0.00258 0.01221
Bi6 0.00200 -0.00244 -0.00068

F2 moved by 0.01500 -0.00001 -0.00001
O1 0.00241 -0.00061 0.00133
O2 0.00028 0.00055 -0.00423
O3 0.00160 -0.00100 -0.00324
O4 -0.00015 -0.00113 0.00100
O5 -0.00558 -0.00139 0.00499
O6 -0.00162 -0.00057 0.00139
O7 0.00355 0.00131 0.00047
O8 0.00252 -0.00110 -0.00226
O9 -0.00175 -0.00056 -0.00139
O10 0.00106 -0.00438 0.00172
O11 -0.00497 -0.00471 -0.00218
O12 -0.00113 -0.00264 0.00350
O13 0.00256 -0.00112 -0.00198
O14 0.00286 0.00166 -0.00376
O15 -0.00460 0.00143 0.00163
O16 0.00048 0.00032 -0.00058
O17 0.00314 -0.00439 -0.00054
O18 0.00113 0.00414 -0.00030
F1 0.03459 -0.00784 -0.00280
F2 -0.07769 0.00780 -0.01135
F3 -0.00411 -0.00090 0.00143
F4 -0.00131 0.00774 -0.00406
F5 0.00620 0.00404 0.00321
F6 -0.00042 -0.00092 0.00236
Cd1 -0.00090 -0.00226 0.00007
Cd2 -0.00143 -0.00054 -0.00058
Cd3 0.01213 0.00034 -0.01544
Cd4 0.02418 -0.00945 0.02363
Cd5 0.00902 0.01320 0.00036
Pb1 0.00086 0.00042 0.00088
Bi1 -0.00690 0.00366 -0.00023
Bi2 0.00069 0.00010 0.00222
Bi3 -0.00261 0.00621 0.00787
Bi4 0.00448 -0.00559 -0.00629
Bi5 -0.00120 -0.00156 0.00110
Bi6 0.00260 -0.00032 0.00203

F2 moved by -0.01500 0.00001 0.00001
O1 0.00239 -0.00025 0.00094
O2 0.00047 0.00053 -0.00362
O3 0.00080 -0.00094 -0.00241
O4 0.00006 -0.00087 -0.00036
O5 0.00679 -0.00056 -0.00365
O6 -0.00111 -0.00016 0.00061
O7 0.00258 0.00094 0.00076
O8 0.00008 -0.00117 -0.00070
O9 -0.00108 0.00036 -0.00161
O10 0.00056 -0.00459 0.00131
O11 0.00599 0.00142 0.00085
O12 -0.00205 0.00432 0.00162
O13 0.00263 -0.00132 -0.00237
O14 -0.00319 -0.00138 0.00017
O15 -0.00043 0.00372 -0.00322
O16 0.00089 0.00062 -0.00072
O17 0.00292 -0.00479 -0.00027
O18 0.00113 0.00467 -0.00073
F1 -0.03341 0.00467 0.00335
F2 0.07681 -0.00732 0.01097
F3 -0.00378 -0.00078 0.00074
F4 -0.00133 0.00161 0.00106
F5 -0.00151 -0.00265 -0.00300
F6 -0.00224 -0.00065 0.00198
Cd1 -0.00044 -0.00225 0.00143
Cd2 -0.00094 -0.00065 0.00063
Cd3 -0.01546 0.00053 0.01730
Cd4 -0.02829 0.01228 -0.02488
Cd5 -0.00685 -0.01082 -0.00045
Pb1 -0.00132 -0.00028 -0.00155
Bi1 -0.00360 0.00370 -0.00222
Bi2 0.00044 -0.00002 0.00271
Bi3 -0.00259 0.00687 0.00681
Bi4 0.00235 -0.00461 -0.00418
Bi5 -0.00150 -0.00248 0.00179
Bi6 0.00416 0.00225 0.00088

F2 moved by -0.00075 0.01498 0.00004
O1 0.00231 -0.00039 0.00117
O2 0.00147 0.00161 -0.00291
O3 0.00038 0.00062 -0.00454
O4 -0.00063 -0.00070 0.00143
O5 -0.00272 0.00522 0.01259
O6 -0.00137 -0.00037 0.00076
O7 0.00209 0.00076 0.00163
O8 -0.00320 0.00099 -0.00014
O9 -0.00171 -0.00055 -0.00099
O10 0.00043 -0.00407 0.00076
O11 -0.00436 0.01209 -0.00790
O12 -0.00066 0.00601 0.00039
O13 0.00261 -0.00186 -0.00249
O14 0.00225 0.00264 -0.00407
O15 -0.00241 0.00081 -0.00263
O16 0.00060 -0.00064 -0.00052
O17 0.00260 -0.00217 -0.00126
O18 0.00121 0.00397 -0.00006
F1 0.00172 -0.00838 0.00240
F2 0.00931 -0.06997 0.00375
F3 -0.00437 -0.00010 0.00167
F4 -0.00070 0.00721 -0.00506
F5 0.00321 0.00054 0.00151
F6 -0.00051 0.00044 0.00256
Cd1 -0.00031 -0.00156 0.00121
Cd2 -0.00217 0.00021 -0.00166
Cd3 -0.00783 0.00812 0.01263
Cd4 -0.02051 0.01580 -0.01840
Cd5 0.01998 0.03455 0.00222
Pb1 -0.00136 -0.00043 0.00395
Bi1 -0.00481 0.00210 -0.00543
Bi2 0.00016 -0.00112 0.00285
Bi3 -0.00268 0.00666 0.00865
Bi4 0.00661 -0.01008 -0.00626
Bi5 -0.00113 -0.00085 0.00111
Bi6 0.00645 -0.00718 0.00102

F2 moved by 0.00075 -0.01498 -0.00004
O1 0.00249 -0.00048 0.00110
O2 -0.00072 -0.00052 -0.00494
O3 0.00202 -0.00254 -0.00115
O4 0.00053 -0.00131 -0.00078
O5 0.00392 -0.00709 -0.01100
O6 -0.00136 -0.00037 0.00125
O7 0.00405 0.00149 -0.00041
O8 0.00595 -0.00347 -0.00281
O9 -0.00114 0.00034 -0.00203
O10 0.00119 -0.00491 0.00226
O11 0.00524 -0.01509 0.00635
O12 -0.00247 -0.00447 0.00476
O13 0.00258 -0.00057 -0.00185
O14 -0.00259 -0.00245 0.00052
O15 -0.00263 0.00431 0.00108
O16 0.00076 0.00158 -0.00078
O17 0.00346 -0.00700 0.00042
O18 0.00104 0.00485 -0.00099
F1 -0.00004 0.00492 -0.00209
F2 -0.01333 0.07055 -0.00465
F3 -0.00352 -0.00158 0.00050
F4 -0.00196 0.00220 0.00205
F5 0.00153 0.00097 -0.00123
F6 -0.00216 -0.00206 0.00178
Cd1 -0.00104 -0.00295 0.00028
Cd2 -0.00021 -0.00138 0.00171
Cd3 0.00488 -0.00755 -0.01169
Cd4 0.01732 -0.01405 0.01843
Cd5 -0.01652 -0.03074 -0.00213
Pb1 0.00086 0.00063 -0.00460
Bi1 -0.00572 0.00522 0.00298
Bi2 0.00097 0.00120 0.00209
Bi3 -0.00252 0.00641 0.00603
Bi4 0.00027 -0.00010 -0.00423
Bi5 -0.00156 -0.00319 0.00178
Bi6 0.00040 0.00917 0.00195

F2 moved by -0.00293 -0.00089 0.01468
O1 0.00143 0.00002 0.00466
O2 0.00054 0.00095 0.00117
O3 0.00265 -0.00230 -0.00022
O4 0.00011 -0.00091 0.00458
O5 0.00480 0.01621 0.00764
O6 -0.00213 -0.00041 0.00571
O7 0.00272 0.00117 0.00643
O8 0.00229 -0.00178 -0.00188
O9 -0.00153 -0.00012 0.00216
O10 0.00179 -0.00478 0.00245
O11 0.00130 -0.01120 -0.00146
O12 -0.00259 0.00098 0.00259
O13 0.00178 -0.00107 0.00056
O14 -0.00122 -0.00157 -0.00227
O15 -0.00398 -0.00079 0.00797
O16 0.00038 -0.00028 0.00312
O17 0.00274 -0.00335 0.00093
O18 0.00110 0.00431 -0.00037
F1 -0.00940 0.00260 -0.01329
F2 0.00420 0.00716 -0.07146
F3 -0.00508 -0.00031 0.00424
F4 -0.00266 -0.00321 0.00679
F5 0.00602 0.00377 0.00302
F6 -0.00164 -0.00027 -0.00172
Cd1 -0.00177 -0.00202 -0.00384
Cd2 -0.00222 -0.00042 -0.00506
Cd3 -0.01769 0.00057 0.03546
Cd4 0.01430 -0.00696 0.02271
Cd5 0.00093 -0.00087 0.01037
Pb1 0.00176 0.00398 -0.00463
Bi1 -0.00469 0.00032 -0.00903
Bi2 0.00026 -0.00107 -0.00282
Bi3 -0.00266 0.00766 -0.00250
Bi4 0.00809 -0.00696 -0.00779
Bi5 -0.00126 -0.00152 -0.00779
Bi6 0.00126 0.00240 0.00355

F2 moved by 0.00293 0.00089 -0.01468
O1 0.00336 -0.00087 -0.00238
O2 0.00019 0.00011 -0.00900
O3 -0.00025 0.00035 -0.00538
O4 -0.00020 -0.00109 -0.00394
O5 -0.00338 -0.01779 -0.00626
O6 -0.00060 -0.00031 -0.00368
O7 0.00344 0.00108 -0.00518
O8 0.00031 -0.00048 -0.00109
O9 -0.00129 -0.00011 -0.00520
O10 -0.00014 -0.00422 0.00062
O11 -0.00029 0.00794 0.00020
O12 -0.00063 0.00080 0.00253
O13 0.00341 -0.00136 -0.00490
O14 0.00089 0.00176 -0.00120
O15 -0.00104 0.00600 -0.00964
O16 0.00099 0.00123 -0.00440
O17 0.00334 -0.00587 -0.00170
O18 0.00116 0.00450 -0.00066
F1 0.01081 -0.00593 0.01341
F2 -0.00324 -0.00577 0.06766
F3 -0.00282 -0.00137 -0.00206
F4 -0.00004 0.01236 -0.00964
F5 -0.00130 -0.00234 -0.00274
F6 -0.00105 -0.00132 0.00600
Cd1 0.00043 -0.00250 0.00532
Cd2 -0.00017 -0.00076 0.00511
Cd3 0.01260 0.00065 -0.03092
Cd4 -0.01828 0.00940 -0.02293
Cd5 0.00067 0.00228 -0.01055
Pb1 -0.00226 -0.00389 0.00387
Bi1 -0.00588 0.00709 0.00656
Bi2 0.00087 0.00116 0.00771
Bi3 -0.00254 0.00542 0.01711
Bi4 -0.00120 -0.00322 -0.00266
Bi5 -0.00144 -0.00253 0.01065
Bi6 0.00552 -0.00043 -0.00068

F3 moved by 0.01500 -0.00001 -0.00001
O1 0.00013 0.00273 -0.00219
O2 -0.00154 -0.00017 -0.00498
O3 -0.00079 0.00008 -0.00692
O4 0.01905 -0.00116 -0.00016
O5 0.01563 -0.01777 0.00081
O6 -0.00123 0.00053 0.00087
O7 0.00395 0.00073 0.00484
O8 0.00120 -0.00105 -0.00167
O9 -0.00462 -0.00558 0.00004
O10 0.00083 -0.00759 0.00334
O11 0.00016 -0.00101 -0.00241
O12 -0.00117 0.00111 0.00214
O13 0.00079 -0.00079 -0.00164
O14 -0.00016 0.00041 -0.00256
O15 -0.00249 0.00287 -0.00146
O16 0.00193 0.00361 -0.00046
O17 0.00337 -0.00459 -0.00175
O18 0.00331 0.00240 -0.00038
F1 0.00095 -0.00208 -0.00019
F2 -0.00136 0.00077 -0.00173
F3 -0.05314 0.01243 0.01705
F4 -0.00157 0.00561 -0.00093
F5 0.00215 0.00054 0.00009
F6 -0.00484 -0.00064 0.00114
Cd1 -0.00123 -0.00333 0.00099
Cd2 -0.00266 -0.00686 -0.00330
Cd3 -0.00011 0.00201 0.00068
Cd4 -0.00134 0.00074 0.00130
Cd5 -0.00006 0.00068 0.00252
Pb1 0.00054 -0.00098 0.00139
Bi1 -0.00384 0.00509 -0.00084
Bi2 -0.00006 -0.00113 0.01556
Bi3 0.00128 0.00509 0.00372
Bi4 0.02346 0.00950 -0.02488
Bi5 0.00043 -0.00273 -0.00246
Bi6 0.00303 0.00049 0.00442

F3 moved by -0.01500 0.00001 0.00001
O1 0.00470 -0.00347 0.00438
O2 0.00226 0.00122 -0.00298
O3 0.00322 -0.00202 0.00129
O4 -0.01911 -0.00109 0.00092
O5 -0.01426 0.01568 0.00058
O6 -0.00150 -0.00127 0.00116
O7 0.00218 0.00150 -0.00359
O8 0.00144 -0.00120 -0.00131
O9 0.00163 0.00547 -0.00305
O10 0.00080 -0.00135 -0.00035
O11 0.00083 -0.00224 0.00103
O12 -0.00206 0.00063 0.00300
O13 0.00437 -0.00163 -0.00270
O14 -0.00019 -0.00019 -0.00097
O15 -0.00255 0.00228 -0.00014
O16 -0.00055 -0.00268 -0.00083
O17 0.00269 -0.00458 0.00094
O18 -0.00107 0.00648 -0.00066
F1 0.00060 -0.00127 0.00052
F2 -0.00102 0.00164 0.00070
F3 0.04324 -0.01346 -0.01317
F4 -0.00111 0.00371 -0.00204
F5 0.00256 0.00090 0.00017
F6 0.00209 -0.00094 0.00318
Cd1 -0.00013 -0.00118 0.00051
Cd2 0.00004 0.00538 0.00332
Cd3 -0.00291 -0.00125 0.00030
Cd4 -0.00143 0.00115 -0.00079
Cd5 0.00175 0.00083 -0.00273
Pb1 -0.00102 0.00113 -0.00206
Bi1 -0.00665 0.00226 -0.00160
Bi2 0.00099 0.00120 -0.01065
Bi3 -0.00616 0.00827 0.01108
Bi4 -0.01454 -0.02012 0.01268
Bi5 -0.00297 -0.00129 0.00536
Bi6 0.00379 0.00145 -0.00150

F3 moved by -0.00075 0.01498 0.00004
O1 0.00360 0.00651 -0.01192
O2 0.00096 0.00038 0.00062
O3 0.00161 -0.00202 -0.00214
O4 -0.00022 -0.00233 -0.00296
O5 0.00123 0.00114 0.00431
O6 -0.00196 -0.00027 -0.00018
O7 0.00450 0.00200 0.00773
O8 0.00147 -0.00107 -0.00151
O9 -0.01679 0.02104 0.00497
O10 0.00086 -0.00076 -0.00071
O11 0.00077 -0.00209 0.00029
O12 -0.00183 0.00074 0.00281
O13 0.00164 0.00416 -0.00232
O14 -0.00027 -0.00011 -0.00139
O15 -0.00261 0.00366 -0.00119
O16 0.00171 0.00927 -0.00285
O17 0.00335 -0.00584 0.00016
O18 -0.00371 0.00822 -0.00180
F1 0.00111 -0.00097 0.00097
F2 -0.00123 0.00197 0.00014
F3 0.01155 -0.05216 0.00515
F4 0.00145 0.00780 -0.00413
F5 0.00329 0.00080 0.00122
F6 -0.00126 -0.00146 0.00308
Cd1 -0.00171 -0.00572 0.00133
Cd2 -0.00048 0.00467 0.00264
Cd3 -0.00035 -0.00564 -0.00166
Cd4 -0.00158 0.00037 -0.00050
Cd5 0.00133 0.00025 -0.00240
Pb1 -0.00006 0.00084 0.00043
Bi1 -0.00507 0.00435 -0.00409
Bi2 0.00079 0.00955 0.00133
Bi3 -0.00865 -0.00536 -0.00250
Bi4 -0.00136 0.00781 -0.00388
Bi5 0.00465 -0.01170 0.01085
Bi6 0.00326 0.00192 0.00005

F3 moved by 0.00075 -0.01498 -0.00004
O1 0.00120 -0.00743 0.01443
O2 -0.00021 0.00066 -0.00843
O3 0.00077 0.00010 -0.00351
O4 0.00009 0.00048 0.00356
O5 -0.00013 -0.00270 -0.00292
O6 -0.00077 -0.00045 0.00219
O7 0.00166 0.00023 -0.00634
O8 0.00117 -0.00118 -0.00147
O9 0.01442 -0.02191 -0.00829
O10 0.00077 -0.00810 0.00365
O11 0.00022 -0.00115 -0.00164
O12 -0.00141 0.00100 0.00233
O13 0.00355 -0.00658 -0.00201
O14 -0.00008 0.00034 -0.00212
O15 -0.00242 0.00150 -0.00038
O16 -0.00031 -0.00823 0.00154
O17 0.00273 -0.00336 -0.00097
O18 0.00571 0.00077 0.00068
F1 0.00041 -0.00236 -0.00066
F2 -0.00113 0.00046 -0.00115
F3 -0.01914 0.05203 -0.00244
F4 -0.00402 0.00159 0.00106
F5 0.00143 0.00064 -0.00094
F6 -0.00138 -0.00011 0.00129
Cd1 0.00036 0.00120 0.00015
Cd2 -0.00253 -0.00709 -0.00272
Cd3 -0.00275 0.00633 0.00273
Cd4 -0.00119 0.00150 0.00100
Cd5 0.00039 0.00124 0.00214
Pb1 -0.00043 -0.00071 -0.00115
Bi1 -0.00543 0.00303 0.00157
Bi2 0.00031 -0.00944 0.00373
Bi3 0.00339 0.01846 0.01699
Bi4 0.00851 -0.01834 -0.00675
Bi5 -0.00737 0.00750 -0.00801
Bi6 0.00355 0.00003 0.00283

F3 moved by -0.00293 -0.00089 0.01468
O1 0.00339 -0.01489 0.00959
O2 0.00511 0.00561 0.00588
O3 0.00350 -0.00291 0.00486
O4 -0.00113 -0.00272 -0.00848
O5 -0.01110 0.01980 0.00439
O6 -0.00199 -0.00139 0.00076
O7 0.00301 0.00262 0.00142
O8 0.00090 -0.00155 -0.00097
O9 -0.00377 0.00766 -0.01031
O10 0.00064 -0.00461 0.00171
O11 0.00115 -0.00284 0.00354
O12 -0.00161 0.00106 0.00260
O13 0.00333 -0.00047 -0.00434
O14 0.00001 -0.00057 0.00081
O15 -0.00215 0.00288 0.00146
O16 0.00098 0.00386 -0.00458
O17 0.00322 -0.00615 0.00292
O18 0.00291 0.00216 -0.00067
F1 0.00042 -0.00142 0.00219
F2 -0.00081 0.00182 0.00295
F3 0.01851 0.00458 -0.03556
F4 -0.00220 0.00235 -0.00410
F5 0.00426 0.00112 0.00201
F6 -0.00121 -0.00094 0.00544
Cd1 -0.00005 -0.00120 0.00056
Cd2 0.00047 0.00237 0.01220
Cd3 -0.00386 -0.00190 -0.00023
Cd4 -0.00150 0.00085 -0.00369
Cd5 0.00174 0.00050 -0.00706
Pb1 -0.00152 0.00177 -0.00511
Bi1 -0.00864 0.00271 -0.00655
Bi2 0.00733 0.00372 -0.01582
Bi3 -0.00903 -0.00390 0.01416
Bi4 -0.00785 -0.02498 0.02242
Bi5 -0.00647 0.00234 0.01233
Bi6 0.00399 0.00264 -0.00676

F3 moved by 0.00293 0.00089 -0.01468
O1 0.00142 0.01368 -0.00718
O2 -0.00424 -0.00439 -0.01348
O3 -0.00102 0.00094 -0.01041
O4 0.00094 0.00073 0.00907
O5 0.01248 -0.02190 -0.00301
O6 -0.00076 0.00063 0.00121
O7 0.00312 -0.00035 -0.00030
O8 0.00173 -0.00070 -0.00201
O9 0.00081 -0.00777 0.00743
O10 0.00098 -0.00440 0.00133
O11 -0.00016 -0.00042 -0.00488
O12 -0.00162 0.00068 0.00253
O13 0.00189 -0.00200 -0.00005
O14 -0.00036 0.00078 -0.00432
O15 -0.00288 0.00227 -0.00305
O16 0.00039 -0.00294 0.00324
O17 0.00283 -0.00304 -0.00370
O18 -0.00066 0.00668 -0.00035
F1 0.00112 -0.00194 -0.00184
F2 -0.00156 0.00058 -0.00396
F3 -0.02832 -0.00561 0.03845
F4 -0.00045 0.00703 0.00110
F5 0.00048 0.00033 -0.00174
F6 -0.00139 -0.00064 -0.00108
Cd1 -0.00128 -0.00329 0.00097
Cd2 -0.00291 -0.00363 -0.01213
Cd3 0.00084 0.00263 0.00118
Cd4 -0.00126 0.00104 0.00418
Cd5 -0.00004 0.00102 0.00681
Pb1 0.00100 -0.00159 0.00443
Bi1 -0.00195 0.00460 0.00407
Bi2 -0.00617 -0.00355 0.02056
Bi3 0.00385 0.01707 0.00076
Bi4 0.01652 0.01455 -0.03427
Bi5 0.00375 -0.00645 -0.00923
Bi6 0.00282 -0.00069 0.00963

F4 moved by 0.01500 -0.00001 -0.00001
O1 0.00265 -0.00038 0.00079
O2 -0.00115 -0.00050 -0.00191
O3 0.00105 -0.00112 -0.00262
O4 -0.00005 -0.00049 -0.00013
O5 0.00135 0.00143 0.00116
O6 -0.00155 -0.00037 0.00115
O7 0.00337 0.00107 -0.00017
O8 0.00133 -0.00173 -0.00189
O9 -0.00203 -0.00364 -0.00121
O10 0.00780 -0.00409 0.00142
O11 0.00043 -0.00166 -0.00073
O12 -0.00129 0.00095 0.00224
O13 0.00165 -0.00076 -0.00372
O14 -0.00010 -0.00008 -0.00157
O15 -0.00257 0.00259 -0.00095
O16 0.00071 0.00139 0.00137
O17 0.00312 -0.00464 -0.00034
O18 0.00986 0.00439 -0.00008
F1 0.00176 -0.00292 0.00210
F2 -0.00119 0.00184 -0.00180
F3 -0.00418 0.00185 0.00034
F4 -0.02491 -0.00371 -0.00176
F5 0.00249 0.00081 0.00021
F6 -0.00226 -0.00053 0.00107
Cd1 -0.00097 -0.00217 0.00070
Cd2 -0.00192 -0.00115 -0.00013
Cd3 -0.00030 0.00948 -0.00312
Cd4 -0.00084 0.00100 -0.00009
Cd5 0.00011 0.00105 -0.00006
Pb1 -0.00031 0.00021 -0.00040
Bi1 -0.00595 0.00328 -0.00140
Bi2 0.00102 0.00063 0.00312
Bi3 0.00197 0.00653 0.01267
Bi4 0.00761 -0.00750 -0.00716
Bi5 -0.00031 -0.00204 0.00179
Bi6 0.00355 0.00094 0.00109

F4 moved by -0.01500 0.00001 0.00001
O1 0.00215 -0.00047 0.00150
O2 0.00194 0.00160 -0.00595
O3 0.00135 -0.00081 -0.00304
O4 -0.00005 -0.00151 0.00078
O5 -0.00012 -0.00325 0.00025
O6 -0.00118 -0.00036 0.00087
O7 0.00273 0.00114 0.00132
O8 0.00133 -0.00053 -0.00112
O9 -0.00077 0.00342 -0.00183
O10 -0.00623 -0.00487 0.00167
O11 0.00056 -0.00159 -0.00063
O12 -0.00195 0.00078 0.00290
O13 0.00354 -0.00165 -0.00058
O14 -0.00025 0.00030 -0.00195
O15 -0.00246 0.00256 -0.00064
O16 0.00063 -0.00044 -0.00263
O17 0.00295 -0.00453 -0.00047
O18 -0.00759 0.00455 -0.00094
F1 -0.00017 -0.00043 -0.00176
F2 -0.00121 0.00057 0.00080
F3 -0.00372 -0.00360 0.00188
F4 0.02260 0.01364 -0.00152
F5 0.00224 0.00064 0.00004
F6 -0.00039 -0.00106 0.00326
Cd1 -0.00036 -0.00232 0.00078
Cd2 -0.00046 -0.00004 0.00016
Cd3 -0.00300 -0.00954 0.00442
Cd4 -0.00193 0.00089 0.00060
Cd5 0.00160 0.00047 -0.00016
Pb1 -0.00018 -0.00007 -0.00029
Bi1 -0.00459 0.00405 -0.00106
Bi2 0.00012 -0.00057 0.00179
Bi3 -0.00726 0.00659 0.00190
Bi4 -0.00077 -0.00261 -0.00331
Bi5 -0.00239 -0.00201 0.00109
Bi6 0.00326 0.00100 0.00185

F4 moved by -0.00075 0.01498 0.00004
O1 0.00250 0.00041 0.00119
O2 0.00133 0.00107 -0.00530
O3 0.00081 -0.00041 -0.00341
O4 -0.00037 0.00099 -0.00364
O5 -0.00806 0.01396 0.00387
O6 -0.00145 0.00028 0.00093
O7 0.00143 0.00004 -0.00361
O8 0.00152 -0.00076 -0.00157
O9 -0.00181 0.01981 -0.00069
O10 0.00063 -0.00541 0.00281
O11 0.00030 -0.00031 -0.00096
O12 -0.00225 0.00095 0.00301
O13 0.00351 -0.00286 -0.00068
O14 -0.00015 0.00139 -0.00241
O15 -0.00246 0.00261 -0.00144
O16 0.00191 0.00176 0.00501
O17 0.00304 -0.00414 -0.00071
O18 0.00015 0.00571 -0.00203
F1 -0.00448 0.00256 -0.00626
F2 0.00187 0.00383 -0.00764
F3 -0.00302 0.00217 -0.00083
F4 -0.00925 -0.12102 0.04531
F5 0.00177 0.00012 -0.00092
F6 0.00150 0.00031 0.00614
Cd1 -0.00054 -0.00172 0.00013
Cd2 -0.00124 -0.00309 -0.00016
Cd3 0.01024 0.09512 -0.03844
Cd4 -0.00113 -0.00016 0.00384
Cd5 0.00088 -0.00357 -0.00094
Pb1 -0.00006 -0.00065 0.00050
Bi1 -0.00554 0.00380 0.00048
Bi2 0.00078 -0.00094 0.00354
Bi3 -0.00293 0.01406 0.00585
Bi4 0.00746 -0.02054 -0.00043
Bi5 -0.00055 -0.00552 -0.00098
Bi6 0.00359 0.00011 0.00039

F4 moved by 0.00075 -0.01498 -0.00004
O1 0.00227 -0.00125 0.00114
O2 -0.00047 0.00008 -0.00263
O3 0.00160 -0.00151 -0.00226
O4 0.00031 -0.00295 0.00443
O5 0.00953 -0.01601 -0.00264
O6 -0.00127 -0.00102 0.00109
O7 0.00465 0.00215 0.00470
O8 0.00112 -0.00149 -0.00142
O9 -0.00122 -0.02016 -0.00201
O10 0.00098 -0.00348 0.00012
O11 0.00068 -0.00292 -0.00044
O12 -0.00098 0.00080 0.00212
O13 0.00167 0.00035 -0.00365
O14 -0.00020 -0.00116 -0.00113
O15 -0.00257 0.00253 -0.00016
O16 -0.00051 -0.00089 -0.00626
O17 0.00302 -0.00502 -0.00010
O18 0.00209 0.00299 0.00107
F1 0.00596 -0.00591 0.00648
F2 -0.00422 -0.00144 0.00652
F3 -0.00495 -0.00386 0.00311
F4 0.00578 0.12272 -0.04439
F5 0.00294 0.00133 0.00117
F6 -0.00422 -0.00186 -0.00191
Cd1 -0.00079 -0.00274 0.00135
Cd2 -0.00113 0.00195 0.00013
Cd3 -0.01230 -0.08613 0.03550
Cd4 -0.00164 0.00206 -0.00331
Cd5 0.00082 0.00510 0.00080
Pb1 -0.00043 0.00079 -0.00117
Bi1 -0.00499 0.00353 -0.00292
Bi2 0.00033 0.00093 0.00134
Bi3 -0.00232 -0.00094 0.00919
Bi4 -0.00061 0.01005 -0.01017
Bi5 -0.00219 0.00157 0.00370
Bi6 0.00322 0.00179 0.00256

F4 moved by -0.00293 -0.00089 0.01468
O1 0.00318 -0.00041 0.00034
O2 -0.00810 -0.00450 0.00480
O3 0.00072 -0.00216 0.00165
O4 -0.00100 -0.00157 -0.00470
O5 0.00223 -0.00490 -0.00195
O6 -0.00194 0.00011 0.00230
O7 0.00846 0.00480 0.01834
O8 0.00053 -0.00075 -0.00089
O9 -0.00006 -0.00139 -0.00829
O10 -0.00087 -0.00384 0.00051
O11 0.00060 -0.00251 0.00207
O12 -0.00171 0.00110 0.00278
O13 0.00127 0.00328 -0.00171
O14 0.00040 -0.00066 0.00105
O15 -0.00203 0.00359 0.00216
O16 0.00178 0.00518 -0.00227
O17 0.00418 -0.00670 0.00239
O18 -0.00034 0.00337 0.00011
F1 0.00474 -0.00589 0.00526
F2 -0.00386 -0.00269 0.00767
F3 -0.00343 -0.00410 -0.00131
F4 0.00360 0.05699 -0.04864
F5 0.00406 0.00114 0.00364
F6 -0.00282 -0.00074 0.00156
Cd1 -0.00190 -0.00515 -0.00046
Cd2 -0.00130 -0.00083 0.00416
Cd3 -0.00729 -0.03593 0.01866
Cd4 -0.00186 0.00205 -0.00605
Cd5 0.00051 0.00438 -0.00141
Pb1 -0.00020 0.00042 -0.00527
Bi1 -0.00463 0.00569 -0.00937
Bi2 0.00165 0.00505 0.00148
Bi3 0.00178 0.00091 0.00640
Bi4 0.00159 -0.00736 0.00436
Bi5 -0.00138 -0.00688 0.00570
Bi6 0.00338 0.00086 -0.00509

F4 moved by 0.00293 0.00089 -0.01468
O1 0.00164 -0.00046 0.00188
O2 0.00866 0.00548 -0.01253
O3 0.00167 0.00021 -0.00727
O4 0.00088 -0.00045 0.00524
O5 -0.00107 0.00306 0.00338
O6 -0.00080 -0.00084 -0.00032
O7 -0.00215 -0.00245 -0.01671
O8 0.00212 -0.00155 -0.00211
O9 -0.00273 0.00119 0.00511
O10 0.00250 -0.00507 0.00247
O11 0.00040 -0.00075 -0.00340
O12 -0.00149 0.00065 0.00233
O13 0.00391 -0.00565 -0.00266
O14 -0.00075 0.00087 -0.00454
O15 -0.00299 0.00159 -0.00373
O16 -0.00039 -0.00419 0.00089
O17 0.00190 -0.00252 -0.00318
O18 0.00255 0.00537 -0.00111
F1 -0.00323 0.00254 -0.00490
F2 0.00151 0.00513 -0.00868
F3 -0.00449 0.00236 0.00345
F4 -0.00647 -0.04908 0.04428
F5 0.00067 0.00031 -0.00334
F6 0.00017 -0.00086 0.00283
Cd1 0.00054 0.00058 0.00198
Cd2 -0.00109 -0.00034 -0.00403
Cd3 0.00423 0.03844 -0.01768
Cd4 -0.00091 -0.00018 0.00651
Cd5 0.00120 -0.00286 0.00111
Pb1 -0.00030 -0.00028 0.00456
Bi1 -0.00586 0.00170 0.00683
Bi2 -0.00051 -0.00488 0.00348
Bi3 -0.00677 0.01192 0.00930
Bi4 0.00531 -0.00298 -0.01477
Bi5 -0.00132 0.00280 -0.00266
Bi6 0.00342 0.00112 0.00795

F5 moved by 0.01500 -0.00001 -0.00001
O1 0.00218 0.00090 0.00084
O2 0.00748 0.00863 0.01851
O3 0.00313 0.00089 -0.00621
O4 0.00010 -0.00083 0.00164
O5 0.00020 0.00008 0.00254
O6 -0.00006 0.00116 -0.00074
O7 0.00214 0.00020 0.00381
O8 0.00170 -0.00082 -0.00199
O9 -0.00147 -0.00014 0.00002
O10 0.00082 -0.00450 0.00155
O11 0.00190 -0.00054 -0.00156
O12 -0.00130 0.00127 0.00210
O13 0.00292 -0.00293 -0.00246
O14 -0.00365 0.00008 -0.00433
O15 0.00559 0.00595 -0.00898
O16 0.00029 -0.00153 0.00008
O17 0.00365 0.00610 -0.00093
O18 0.00108 0.00440 -0.00053
F1 -0.00135 -0.00133 0.00373
F2 0.00267 0.00224 0.00408
F3 -0.00415 0.00007 0.00302
F4 -0.00120 0.00409 0.00022
F5 -0.05170 -0.03962 -0.02743
F6 -0.00087 -0.00076 0.00407
Cd1 0.00088 -0.00198 0.00424
Cd2 -0.00126 -0.00057 -0.00122
Cd3 -0.00154 0.00030 -0.00308
Cd4 0.00544 0.01682 0.00914
Cd5 0.00081 -0.00064 -0.00135
Pb1 -0.00228 -0.00714 0.00320
Bi1 0.02414 0.00432 -0.00805
Bi2 -0.00358 -0.00433 0.00607
Bi3 -0.00039 0.01136 0.00159
Bi4 0.00385 -0.00573 -0.00838
Bi5 -0.00123 -0.00146 0.00138
Bi6 0.00501 0.00594 0.00538

F5 moved by -0.01500 0.00001 0.00001
O1 0.00262 -0.00177 0.00142
O2 -0.00686 -0.00772 -0.02683
O3 -0.00076 -0.00292 0.00061
O4 -0.00020 -0.00118 -0.00101
O5 0.00106 -0.00195 -0.00118
O6 -0.00267 -0.00190 0.00277
O7 0.00415 0.00207 -0.00250
O8 0.00095 -0.00142 -0.00100
O9 -0.00137 -0.00006 -0.00306
O10 0.00079 -0.00448 0.00147
O11 -0.00095 -0.00269 0.00022
O12 -0.00197 0.00044 0.00308
O13 0.00226 0.00052 -0.00189
O14 0.00335 0.00005 0.00084
O15 -0.01062 -0.00067 0.00742
O16 0.00109 0.00249 -0.00138
O17 0.00249 -0.01536 0.00015
O18 0.00118 0.00442 -0.00051
F1 0.00291 -0.00206 -0.00352
F2 -0.00504 0.00020 -0.00507
F3 -0.00374 -0.00176 -0.00087
F4 -0.00146 0.00526 -0.00322
F5 0.05944 0.04104 0.02911
F6 -0.00180 -0.00083 0.00024
Cd1 -0.00221 -0.00252 -0.00280
Cd2 -0.00112 -0.00061 0.00129
Cd3 -0.00148 0.00043 0.00413
Cd4 -0.00817 -0.01418 -0.00834
Cd5 0.00088 0.00218 0.00115
Pb1 0.00174 0.00733 -0.00399
Bi1 -0.03796 0.00259 0.00435
Bi2 0.00481 0.00448 -0.00119
Bi3 -0.00486 0.00165 0.01313
Bi4 0.00302 -0.00448 -0.00205
Bi5 -0.00147 -0.00259 0.00151
Bi6 0.00193 -0.00405 -0.00253

F5 moved by -0.00075 0.01498 0.00004
O1 0.00187 0.00083 0.00139
O2 -0.00033 0.00067 -0.00309
O3 0.00137 0.00127 -0.00144
O4 0.00017 -0.00064 0.00070
O5 0.00057 0.00012 0.00126
O6 -0.00107 0.00198 0.00153
O7 0.00197 -0.00191 0.00044
O8 0.00193 -0.00087 -0.00201
O9 -0.00138 0.00030 -0.00085
O10 0.00078 -0.00436 0.00148
O11 -0.00502 0.00438 -0.00038
O12 -0.00182 0.00125 0.00269
O13 0.00290 -0.00130 -0.00249
O14 -0.00131 0.01573 -0.00046
O15 0.00802 0.00863 -0.00854
O16 0.00061 0.00034 -0.00021
O17 0.01634 0.01507 0.00467
O18 0.00110 0.00427 -0.00043
F1 -0.00163 -0.00034 0.00766
F2 0.00199 0.00108 0.00307
F3 -0.00412 -0.00080 0.00138
F4 -0.00125 0.00409 -0.00116
F5 -0.03630 -0.08518 -0.02880
F6 -0.00076 0.00097 -0.00012
Cd1 -0.00004 -0.00286 0.00407
Cd2 -0.00116 -0.00077 -0.00047
Cd3 -0.00235 0.00052 -0.00208
Cd4 0.02168 0.05422 0.02450
Cd5 0.00179 -0.00281 -0.00016
Pb1 -0.00168 -0.01142 -0.00067
Bi1 -0.00973 0.01466 -0.00489
Bi2 0.00095 -0.00193 -0.00234
Bi3 -0.00256 0.00695 0.00633
Bi4 0.00400 -0.00576 -0.00492
Bi5 -0.00167 -0.00260 0.00115
Bi6 0.00608 -0.01381 0.00316

F5 moved by 0.00075 -0.01498 -0.00004
O1 0.00292 -0.00167 0.00088
O2 0.00117 0.00054 -0.00447
O3 0.00102 -0.00317 -0.00428
O4 -0.00027 -0.00136 -0.00004
O5 0.00068 -0.00198 0.00015
O6 -0.00163 -0.00273 0.00038
O7 0.00423 0.00411 0.00099
O8 0.00071 -0.00138 -0.00097
O9 -0.00147 -0.00050 -0.00214
O10 0.00083 -0.00462 0.00155
O11 0.00607 -0.00775 -0.00098
O12 -0.00142 0.00048 0.00246
O13 0.00230 -0.00118 -0.00186
O14 0.00082 -0.01547 -0.00309
O15 -0.01292 -0.00354 0.00679
O16 0.00076 0.00054 -0.00107
O17 -0.01070 -0.02479 -0.00573
O18 0.00115 0.00455 -0.00061
F1 0.00313 -0.00305 -0.00723
F2 -0.00433 0.00130 -0.00405
F3 -0.00378 -0.00086 0.00083
F4 -0.00141 0.00524 -0.00180
F5 0.03901 0.08350 0.02703
F6 -0.00190 -0.00256 0.00452
Cd1 -0.00129 -0.00157 -0.00256
Cd2 -0.00123 -0.00040 0.00050
Cd3 -0.00070 0.00023 0.00306
Cd4 -0.02222 -0.04831 -0.02189
Cd5 -0.00007 0.00434 -0.00012
Pb1 0.00124 0.01157 0.00006
Bi1 -0.00079 -0.00744 0.00212
Bi2 0.00012 0.00189 0.00732
Bi3 -0.00264 0.00619 0.00822
Bi4 0.00288 -0.00446 -0.00562
Bi5 -0.00101 -0.00141 0.00176
Bi6 0.00070 0.01565 -0.00012

F5 moved by -0.00293 -0.00089 0.01468
O1 0.00170 -0.00012 0.00180
O2 0.00043 0.00171 -0.00180
O3 0.00195 0.00112 -0.00646
O4 0.00022 -0.00116 0.00222
O5 0.00010 0.00019 0.00292
O6 -0.00145 -0.00073 0.00103
O7 0.01341 0.00126 0.01995
O8 0.00032 -0.00165 -0.00062
O9 -0.00147 -0.00028 0.00096
O10 0.00079 -0.00454 0.00157
O11 0.00276 -0.00274 -0.00344
O12 -0.00176 0.00042 0.00303
O13 0.00291 -0.00259 -0.00176
O14 -0.00340 0.00113 -0.00543
O15 -0.00492 -0.00198 -0.00459
O16 0.00056 -0.00127 0.00122
O17 0.00493 0.00239 -0.00405
O18 0.00109 0.00447 -0.00060
F1 -0.00028 0.00181 0.00688
F2 0.00090 0.00250 0.00194
F3 -0.00394 0.00003 0.00263
F4 -0.00127 0.00379 0.00159
F5 -0.01194 -0.01483 -0.03547
F6 -0.00057 -0.00061 0.00380
Cd1 0.00106 0.00188 -0.00116
Cd2 -0.00119 -0.00033 -0.00196
Cd3 -0.00257 0.00002 -0.00426
Cd4 0.00317 0.01184 0.00891
Cd5 0.00204 -0.00210 -0.00104
Pb1 0.00078 -0.00102 0.00559
Bi1 -0.00380 0.00101 0.00701
Bi2 0.00112 -0.00446 0.00060
Bi3 -0.00536 0.00726 -0.00014
Bi4 0.00379 -0.00538 -0.00946
Bi5 -0.00140 -0.00035 -0.00102
Bi6 0.00124 0.00328 0.00957

F5 moved by 0.00293 0.00089 -0.01468
O1 0.00309 -0.00072 0.00049
O2 0.00035 -0.00058 -0.00583
O3 0.00048 -0.00305 0.00080
O4 -0.00031 -0.00085 -0.00155
O5 0.00116 -0.00205 -0.00153
O6 -0.00129 0.00001 0.00102
O7 -0.00757 0.00099 -0.01933
O8 0.00229 -0.00061 -0.00233
O9 -0.00138 0.00009 -0.00395
O10 0.00083 -0.00444 0.00145
O11 -0.00177 -0.00052 0.00205
O12 -0.00151 0.00128 0.00217
O13 0.00226 0.00017 -0.00257
O14 0.00305 -0.00094 0.00189
O15 -0.00012 0.00712 0.00307
O16 0.00081 0.00222 -0.00252
O17 0.00116 -0.01148 0.00327
O18 0.00116 0.00436 -0.00044
F1 0.00182 -0.00507 -0.00649
F2 -0.00327 -0.00007 -0.00297
F3 -0.00397 -0.00171 -0.00043
F4 -0.00138 0.00556 -0.00458
F5 0.01688 0.01628 0.03628
F6 -0.00209 -0.00097 0.00051
Cd1 -0.00243 -0.00643 0.00264
Cd2 -0.00120 -0.00085 0.00200
Cd3 -0.00049 0.00069 0.00525
Cd4 -0.00592 -0.01006 -0.00865
Cd5 -0.00032 0.00359 0.00084
Pb1 -0.00127 0.00115 -0.00628
Bi1 -0.00669 0.00630 -0.00965
Bi2 -0.00003 0.00455 0.00431
Bi3 0.00023 0.00586 0.01481
Bi4 0.00309 -0.00482 -0.00102
Bi5 -0.00130 -0.00371 0.00385
Bi6 0.00558 -0.00134 -0.00659

F6 moved by 0.01500 -0.00001 -0.00001
O1 0.00195 -0.00053 0.00206
O2 0.00091 0.00103 -0.00263
O3 0.00212 -0.00222 -0.00099
O4 0.00511 -0.01220 0.01747
O5 0.01538 -0.00273 -0.01063
O6 -0.00133 -0.00115 0.00512
O7 0.00294 0.00128 0.00208
O8 -0.00093 -0.00274 -0.00016
O9 -0.00170 -0.00167 -0.00443
O10 0.00077 -0.00431 0.00143
O11 0.00621 -0.00257 -0.00141
O12 0.00128 0.00143 0.00154
O13 0.00223 -0.00083 -0.00174
O14 -0.00271 -0.00104 0.00901
O15 -0.00267 0.00251 0.00077
O16 0.00114 -0.00056 -0.00105
O17 0.00214 -0.00540 0.00021
O18 0.00114 0.00440 -0.00037
F1 -0.00390 0.00126 -0.00053
F2 -0.00028 0.00208 -0.00058
F3 -0.00745 -0.00094 0.00050
F4 -0.00227 0.00749 -0.00305
F5 0.00283 0.00131 0.00104
F6 -0.05779 -0.02684 -0.03021
Cd1 -0.00095 -0.00197 -0.00058
Cd2 -0.00246 -0.00025 0.00444
Cd3 -0.00213 -0.00007 0.00309
Cd4 -0.00054 0.00043 -0.00115
Cd5 0.01660 0.01207 0.00762
Pb1 -0.00229 0.00155 -0.00556
Bi1 -0.00572 0.00321 -0.00389
Bi2 -0.00116 -0.00085 -0.00074
Bi3 -0.00203 0.00542 0.00591
Bi4 0.02448 0.01422 0.01036
Bi5 0.00181 0.00322 0.00003
Bi6 0.00918 0.00589 -0.00304

F6 moved by -0.01500 0.00001 0.00001
O1 0.00285 -0.00031 0.00024
O2 -0.00017 0.00005 -0.00519
O3 0.00022 0.00033 -0.00453
O4 -0.00514 0.01014 -0.01669
O5 -0.01428 0.00086 0.01227
O6 -0.00141 0.00042 -0.00308
O7 0.00320 0.00096 -0.00083
O8 0.00356 0.00053 -0.00284
O9 -0.00119 0.00146 0.00136
O10 0.00085 -0.00466 0.00159
O11 -0.00526 -0.00066 -0.00011
O12 -0.00455 0.00031 0.00361
O13 0.00295 -0.00160 -0.00260
O14 0.00246 0.00128 -0.01253
O15 -0.00236 0.00264 -0.00237
O16 0.00023 0.00148 -0.00023
O17 0.00396 -0.00379 -0.00100
O18 0.00111 0.00442 -0.00066
F1 0.00549 -0.00457 0.00086
F2 -0.00210 0.00034 -0.00045
F3 -0.00051 -0.00072 0.00172
F4 -0.00039 0.00185 0.00004
F5 0.00190 0.00012 -0.00076
F6 0.05584 0.02646 0.03386
Cd1 -0.00040 -0.00254 0.00206
Cd2 0.00005 -0.00092 -0.00442
Cd3 -0.00087 0.00081 -0.00206
Cd4 -0.00221 0.00145 0.00165
Cd5 -0.01635 -0.01201 -0.00862
Pb1 0.00179 -0.00143 0.00490
Bi1 -0.00481 0.00416 0.00139
Bi2 0.00226 0.00093 0.00560
Bi3 -0.00316 0.00765 0.00873
Bi4 -0.01674 -0.02424 -0.01949
Bi5 -0.00449 -0.00726 0.00284
Bi6 -0.00234 -0.00399 0.00570

F6 moved by -0.00075 0.01498 0.00004
O1 0.00294 -0.00137 -0.00018
O2 0.00078 0.00123 -0.00443
O3 0.00482 -0.00338 -0.00942
O4 0.00070 -0.00473 0.00474
O5 0.00631 -0.00552 -0.00805
O6 -0.00116 -0.00096 0.00156
O7 0.00328 0.00145 0.00030
O8 0.00220 -0.00056 -0.00250
O9 -0.00374 -0.00039 -0.00941
O10 0.00088 -0.00505 0.00172
O11 0.00157 -0.00521 0.00265
O12 -0.00380 0.00130 0.00274
O13 0.00259 -0.00024 -0.00261
O14 -0.00116 -0.00342 0.00730
O15 -0.00257 0.00268 -0.00011
O16 0.00062 0.00102 -0.00154
O17 0.00118 -0.00538 -0.00158
O18 0.00123 0.00479 -0.00084
F1 -0.00202 0.01006 0.00280
F2 -0.00136 0.00242 0.00007
F3 -0.00362 -0.00149 0.00097
F4 -0.00100 0.00562 -0.00121
F5 0.00238 0.00245 0.00038
F6 -0.02458 -0.03955 -0.00990
Cd1 -0.00082 -0.00227 0.00084
Cd2 -0.00197 0.00004 0.00337
Cd3 0.00113 -0.00489 0.00349
Cd4 0.00016 -0.00041 -0.00406
Cd5 0.01539 0.01676 0.00557
Pb1 -0.00274 0.00305 -0.00341
Bi1 -0.00555 0.00218 -0.00104
Bi2 0.00109 -0.00003 0.00421
Bi3 -0.00253 0.00526 0.00746
Bi4 0.00594 0.01145 0.00010
Bi5 0.00023 -0.00064 0.00537
Bi6 0.00316 0.01368 0.00461

F6 moved by 0.00075 -0.01498 -0.00004
O1 0.00186 0.00053 0.00245
O2 -0.00004 -0.00015 -0.00342
O3 -0.00241 0.00145 0.00373
O4 -0.00082 0.00286 -0.00427
O5 -0.00504 0.00373 0.00951
O6 -0.00157 0.00024 0.00042
O7 0.00286 0.00079 0.00092
O8 0.00044 -0.00167 -0.00050
O9 0.00092 0.00017 0.00653
O10 0.00074 -0.00394 0.00131
O11 -0.00057 0.00195 -0.00399
O12 0.00050 0.00048 0.00238
O13 0.00260 -0.00220 -0.00173
O14 0.00080 0.00366 -0.01086
O15 -0.00246 0.00248 -0.00149
O16 0.00075 -0.00007 0.00026
O17 0.00489 -0.00380 0.00076
O18 0.00102 0.00404 -0.00021
F1 0.00361 -0.01380 -0.00258
F2 -0.00101 0.00002 -0.00109
F3 -0.00426 -0.00018 0.00122
F4 -0.00162 0.00369 -0.00172
F5 0.00234 -0.00101 -0.00013
F6 0.02319 0.03893 0.01503
Cd1 -0.00052 -0.00225 0.00066
Cd2 -0.00038 -0.00125 -0.00335
Cd3 -0.00424 0.00562 -0.00256
Cd4 -0.00295 0.00227 0.00463
Cd5 -0.01469 -0.01577 -0.00623
Pb1 0.00224 -0.00291 0.00274
Bi1 -0.00497 0.00518 -0.00142
Bi2 0.00006 0.00013 0.00074
Bi3 -0.00268 0.00784 0.00719
Bi4 0.00070 -0.02190 -0.01075
Bi5 -0.00298 -0.00347 -0.00250
Bi6 0.00364 -0.01172 -0.00173

F6 moved by -0.00293 -0.00089 0.01468
O1 0.00014 0.00132 0.00731
O2 0.00015 -0.00036 0.00159
O3 -0.00479 0.00124 0.01821
O4 0.00427 -0.01116 0.02195
O5 0.00028 -0.00983 -0.00693
O6 -0.00172 -0.00033 0.01030
O7 0.00282 0.00081 0.00619
O8 0.00129 -0.00046 -0.00186
O9 0.00069 -0.00406 0.00744
O10 0.00093 -0.00430 0.00120
O11 -0.00307 0.00111 0.00165
O12 -0.00113 0.00017 0.00283
O13 0.00164 -0.00166 0.00071
O14 0.00327 0.00413 0.01085
O15 -0.00180 0.00383 0.00265
O16 0.00109 -0.00206 0.00242
O17 0.00786 -0.00749 0.00633
O18 0.00115 0.00413 -0.00014
F1 -0.00012 0.00088 -0.00464
F2 -0.00117 0.00137 -0.00431
F3 -0.00423 0.00005 0.00433
F4 -0.00223 0.00794 -0.00184
F5 0.00413 -0.00166 0.00182
F6 -0.02083 -0.00701 -0.05022
Cd1 -0.00117 -0.00201 -0.00405
Cd2 -0.00049 0.00261 -0.00434
Cd3 -0.00090 0.00245 0.00655
Cd4 0.00042 -0.00280 0.00138
Cd5 0.00231 0.00068 0.01076
Pb1 0.00028 -0.00281 -0.00966
Bi1 -0.00631 0.00699 -0.00740
Bi2 -0.00287 -0.00071 -0.01142
Bi3 -0.00242 0.00657 -0.00108
Bi4 0.01621 0.01185 0.00704
Bi5 0.00064 0.00387 -0.01242
Bi6 0.00564 -0.00338 -0.01324

F6 moved by 0.00293 0.00089 -0.01468
O1 0.00466 -0.00219 -0.00508
O2 0.00061 0.00146 -0.00946
O3 0.00736 -0.00328 -0.02421
O4 -0.00440 0.00919 -0.02137
O5 0.00102 0.00790 0.00812
O6 -0.00100 -0.00041 -0.00834
O7 0.00331 0.00143 -0.00498
O8 0.00132 -0.00181 -0.00109
O9 -0.00344 0.00377 -0.01033
O10 0.00068 -0.00468 0.00182
O11 0.00415 -0.00440 -0.00297
O12 -0.00206 0.00160 0.00229
O13 0.00355 -0.00078 -0.00507
O14 -0.00377 -0.00407 -0.01461
O15 -0.00325 0.00130 -0.00424
O16 0.00029 0.00300 -0.00375
O17 -0.00186 -0.00167 -0.00719
O18 0.00111 0.00468 -0.00089
F1 0.00160 -0.00411 0.00502
F2 -0.00119 0.00105 0.00333
F3 -0.00357 -0.00172 -0.00216
F4 -0.00043 0.00139 -0.00119
F5 0.00057 0.00316 -0.00156
F6 0.01654 0.00495 0.05428
Cd1 -0.00017 -0.00250 0.00557
Cd2 -0.00185 -0.00378 0.00445
Cd3 -0.00212 -0.00177 -0.00548
Cd4 -0.00319 0.00469 -0.00098
Cd5 -0.00065 0.00081 -0.01102
Pb1 -0.00078 0.00300 0.00895
Bi1 -0.00422 0.00032 0.00493
Bi2 0.00403 0.00077 0.01644
Bi3 -0.00279 0.00650 0.01581
Bi4 -0.00804 -0.02170 -0.01597
Bi5 -0.00338 -0.00796 0.01536
Bi6 0.00130 0.00580 0.01555

Cd1 moved by 0.01500 -0.00001 -0.00001
O1 0.01092 0.00482 -0.00383
O2 -0.00349 0.00231 -0.00418
O3 0.00239 -0.00355 -0.00240
O4 -0.00010 0.00215 -0.00227
O5 0.00044 -0.00068 -0.00058
O6 -0.00396 -0.00377 0.00195
O7 0.02578 0.03055 -0.00420
O8 0.00139 -0.00107 -0.00155
O9 -0.00300 -0.00113 0.00009
O10 0.00087 -0.00462 0.00153
O11 0.00183 -0.00480 -0.00422
O12 -0.00166 0.00079 0.00267
O13 0.01612 -0.00753 -0.01929
O14 -0.00055 -0.00037 -0.00059
O15 0.01996 0.00005 0.02720
O16 -0.00185 0.00165 -0.00161
O17 0.00401 -0.00239 0.00184
O18 0.00109 0.00441 -0.00050
F1 0.00081 -0.00162 0.00001
F2 -0.00142 0.00156 -0.00165
F3 -0.00450 -0.00189 0.00154
F4 -0.00163 0.00479 -0.00279
F5 0.00390 0.00142 0.00226
F6 -0.00160 -0.00095 0.00159
Cd1 -0.14010 -0.04799 -0.00758
Cd2 -0.00505 -0.00201 -0.00018
Cd3 -0.00088 0.00013 0.00163
Cd4 -0.00564 -0.00058 0.00308
Cd5 0.00150 0.00081 0.00089
Pb1 0.01699 0.01024 -0.00348
Bi1 0.00940 0.00462 -0.00716
Bi2 -0.00997 0.00327 0.00413
Bi3 0.01926 0.00743 0.01753
Bi4 0.00455 -0.00446 -0.00401
Bi5 0.04331 0.00560 0.00395
Bi6 0.00082 0.00277 0.00017

Cd1 moved by -0.01500 0.00001 0.00001
O1 -0.00603 -0.00530 0.00587
O2 0.00420 -0.00119 -0.00368
O3 0.00001 0.00162 -0.00324
O4 0.00002 -0.00417 0.00294
O5 0.00082 -0.00118 0.00197
O6 0.00022 0.00390 0.00022
O7 -0.02069 -0.03051 0.00566
O8 0.00125 -0.00118 -0.00143
O9 0.00016 0.00092 -0.00310
O10 0.00075 -0.00436 0.00149
O11 -0.00086 0.00157 0.00286
O12 -0.00158 0.00095 0.00247
O13 -0.00925 0.00446 0.01328
O14 0.00020 0.00060 -0.00294
O15 -0.02360 0.00521 -0.02663
O16 0.00295 -0.00065 -0.00008
O17 0.00206 -0.00682 -0.00265
O18 0.00116 0.00440 -0.00054
F1 0.00073 -0.00173 0.00031
F2 -0.00096 0.00085 0.00064
F3 -0.00339 0.00023 0.00064
F4 -0.00102 0.00455 -0.00019
F5 0.00081 0.00002 -0.00199
F6 -0.00106 -0.00063 0.00274
Cd1 0.13793 0.04464 0.00940
Cd2 0.00268 0.00083 0.00026
Cd3 -0.00217 0.00061 -0.00063
Cd4 0.00286 0.00246 -0.00262
Cd5 0.00020 0.00070 -0.00112
Pb1 -0.01753 -0.00998 0.00304
Bi1 -0.01989 0.00258 0.00475
Bi2 0.01115 -0.00318 0.00078
Bi3 -0.02445 0.00537 -0.00305
Bi4 0.00232 -0.00575 -0.00647
Bi5 -0.04605 -0.00906 -0.00176
Bi6 0.00600 -0.00083 0.00275

Cd1 moved by -0.00075 0.01498 0.00004
O1 0.01171 0.02081 -0.00493
O2 -0.00518 -0.01094 -0.00635
O3 0.00049 -0.00609 -0.00542
O4 -0.00143 -0.00453 0.00410
O5 0.00065 -0.00057 0.00141
O6 -0.00394 0.00664 0.00059
O7 0.02772 0.03821 -0.00157
O8 0.00130 -0.00112 -0.00151
O9 -0.00282 0.00173 0.00023
O10 0.00075 -0.00453 0.00174
O11 0.00025 -0.00148 -0.00014
O12 -0.00159 0.00081 0.00269
O13 -0.00102 0.01254 0.00247
O14 -0.00012 -0.00030 -0.00391
O15 -0.00100 0.01249 -0.00236
O16 0.00416 0.01132 -0.00072
O17 0.00379 -0.01297 -0.00080
O18 0.00118 0.00457 -0.00069
F1 0.00060 -0.00108 0.00049
F2 -0.00118 0.00188 -0.00017
F3 -0.00500 -0.00429 0.00172
F4 -0.00124 0.00518 -0.00430
F5 0.00256 0.00004 0.00425
F6 -0.00103 -0.00077 0.00249
Cd1 -0.03862 -0.11158 0.01136
Cd2 -0.00233 -0.00118 -0.00842
Cd3 -0.00148 -0.00133 0.00020
Cd4 -0.00211 -0.00314 -0.00002
Cd5 0.00060 0.00003 -0.00018
Pb1 0.00071 0.00388 0.01496
Bi1 0.00100 0.01376 -0.01490
Bi2 -0.00193 0.03887 0.00661
Bi3 0.00538 0.01044 0.02642
Bi4 0.00254 -0.00291 -0.00756
Bi5 0.00382 -0.01831 -0.02095
Bi6 0.00280 0.00387 0.00314

Cd1 moved by 0.00075 -0.01498 -0.00004
O1 -0.00595 -0.01970 0.00626
O2 0.00580 0.01204 -0.00150
O3 0.00187 0.00415 -0.00031
O4 0.00137 0.00256 -0.00342
O5 0.00060 -0.00128 -0.00002
O6 0.00040 -0.00680 0.00153
O7 -0.02423 -0.03870 0.00311
O8 0.00134 -0.00113 -0.00147
O9 -0.00005 -0.00190 -0.00325
O10 0.00087 -0.00445 0.00129
O11 0.00073 -0.00172 -0.00121
O12 -0.00165 0.00093 0.00245
O13 0.00615 -0.01487 -0.00675
O14 -0.00022 0.00057 0.00039
O15 -0.00423 -0.00735 0.00046
O16 -0.00287 -0.01034 -0.00061
O17 0.00229 0.00378 -0.00003
O18 0.00107 0.00426 -0.00035
F1 0.00094 -0.00227 -0.00017
F2 -0.00120 0.00053 -0.00084
F3 -0.00290 0.00263 0.00049
F4 -0.00141 0.00415 0.00133
F5 0.00215 0.00138 -0.00403
F6 -0.00162 -0.00080 0.00184
Cd1 0.04023 0.10705 -0.00870
Cd2 -0.00007 -0.00005 0.00839
Cd3 -0.00156 0.00206 0.00082
Cd4 -0.00063 0.00504 0.00046
Cd5 0.00110 0.00148 -0.00005
Pb1 -0.00119 -0.00389 -0.01557
Bi1 -0.01154 -0.00638 0.01252
Bi2 0.00305 -0.03853 -0.00173
Bi3 -0.01061 0.00277 -0.01194
Bi4 0.00434 -0.00732 -0.00294
Bi5 -0.00641 0.01402 0.02367
Bi6 0.00400 -0.00197 -0.00016

Cd1 moved by -0.00293 -0.00089 0.01468
O1 -0.00388 -0.00614 0.01503
O2 0.00149 0.00029 0.00718
O3 0.00359 -0.00593 0.00318
O4 0.00026 0.00129 0.00195
O5 0.00117 -0.00077 -0.00482
O6 -0.00021 -0.00048 0.02330
O7 -0.00396 -0.00701 0.01614
O8 0.00172 -0.00076 -0.00191
O9 -0.00115 0.00414 -0.00789
O10 0.00072 -0.00483 0.00186
O11 0.00152 -0.00475 -0.00576
O12 -0.00194 0.00057 0.00281
O13 -0.01461 0.00126 0.02063
O14 -0.00017 -0.00362 -0.00611
O15 0.01077 -0.00151 0.02388
O16 -0.00201 0.00359 0.00771
O17 0.00212 -0.00158 0.00198
O18 0.00118 0.00488 -0.00076
F1 0.00065 -0.00123 -0.00407
F2 -0.00181 0.00153 -0.00499
F3 -0.00354 0.00017 0.00083
F4 -0.00131 0.00403 -0.00234
F5 0.00551 0.00406 -0.00154
F6 -0.00259 -0.00072 -0.00281
Cd1 0.01918 0.02281 -0.09073
Cd2 -0.00059 -0.00942 0.01075
Cd3 -0.00150 0.00091 0.00819
Cd4 -0.00165 0.00030 0.01607
Cd5 0.00084 0.00050 0.00726
Pb1 0.00494 0.01642 -0.00278
Bi1 -0.00906 -0.00809 -0.00860
Bi2 0.00605 -0.00647 -0.01301
Bi3 -0.00548 0.02811 -0.00612
Bi4 0.00295 -0.00793 0.00175
Bi5 -0.01270 -0.02741 -0.01007
Bi6 0.00347 0.00374 0.00379

Cd1 moved by 0.00293 0.00089 -0.01468
O1 0.00901 0.00597 -0.01292
O2 -0.00074 0.00079 -0.01503
O3 -0.00120 0.00399 -0.00878
O4 -0.00033 -0.00331 -0.00133
O5 0.00010 -0.00110 0.00621
O6 -0.00250 -0.00030 -0.02130
O7 0.01015 0.00941 -0.01510
O8 0.00091 -0.00149 -0.00107
O9 -0.00171 -0.00436 0.00486
O10 0.00090 -0.00413 0.00115
O11 -0.00054 0.00149 0.00441
O12 -0.00129 0.00117 0.00232
O13 0.02164 -0.00427 -0.02616
O14 -0.00014 0.00380 0.00258
O15 -0.01435 0.00677 -0.02431
O16 0.00286 -0.00261 -0.00986
O17 0.00397 -0.00760 -0.00276
O18 0.00107 0.00392 -0.00027
F1 0.00089 -0.00212 0.00438
F2 -0.00057 0.00088 0.00397
F3 -0.00435 -0.00184 0.00132
F4 -0.00134 0.00532 -0.00067
F5 -0.00075 -0.00258 0.00181
F6 -0.00007 -0.00087 0.00714
Cd1 -0.02399 -0.02795 0.09346
Cd2 -0.00180 0.00841 -0.01086
Cd3 -0.00154 -0.00018 -0.00718
Cd4 -0.00108 0.00159 -0.01535
Cd5 0.00086 0.00102 -0.00748
Pb1 -0.00545 -0.01623 0.00201
Bi1 -0.00153 0.01541 0.00599
Bi2 -0.00492 0.00653 0.01792
Bi3 0.00035 -0.01513 0.02091
Bi4 0.00392 -0.00225 -0.01221
Bi5 0.01020 0.02360 0.01305
Bi6 0.00335 -0.00177 -0.00090

Cd2 moved by 0.01500 -0.00001 -0.00001
O1 0.00759 -0.00043 0.00100
O2 -0.00064 0.00040 -0.00378
O3 0.00120 -0.00131 -0.00395
O4 0.01275 -0.01768 -0.01143
O5 0.01646 -0.00265 0.03681
O6 -0.00255 -0.00013 0.00437
O7 0.00272 -0.00048 0.00085
O8 0.00126 -0.00115 -0.00142
O9 0.07962 -0.01430 -0.02760
O10 0.00102 -0.00498 0.00171
O11 -0.00007 -0.00112 -0.00218
O12 -0.00165 0.00085 0.00258
O13 -0.00255 0.00291 -0.00457
O14 0.00003 0.00019 -0.00155
O15 -0.00317 0.00240 -0.00189
O16 0.00863 0.01466 -0.00897
O17 0.00319 -0.00390 -0.00066
O18 0.00102 0.00444 -0.00083
F1 0.00091 -0.00192 0.00163
F2 -0.00144 0.00021 -0.00167
F3 -0.00519 0.00028 0.00261
F4 -0.00206 0.00458 -0.00176
F5 0.00229 0.00076 0.00013
F6 -0.00256 -0.00165 0.00259
Cd1 -0.00454 -0.00356 0.00049
Cd2 -0.24231 0.00797 0.00092
Cd3 0.01050 0.00265 0.00008
Cd4 -0.00099 0.00115 0.00050
Cd5 -0.00284 0.00135 0.00185
Pb1 0.00135 -0.00026 0.00030
Bi1 -0.00477 0.00355 -0.00084
Bi2 -0.00683 0.00304 0.00419
Bi3 0.00547 0.01034 0.00644
Bi4 0.05020 -0.00597 -0.00620
Bi5 0.07434 -0.00059 0.00859
Bi6 0.00355 0.00030 0.00160

Cd2 moved by -0.01500 0.00001 0.00001
O1 -0.00267 -0.00037 0.00162
O2 0.00138 0.00069 -0.00405
O3 0.00118 -0.00061 -0.00170
O4 -0.01440 0.01704 0.01309
O5 -0.01578 0.00106 -0.03731
O6 -0.00017 -0.00060 -0.00239
O7 0.00341 0.00272 0.00040
O8 0.00138 -0.00110 -0.00156
O9 -0.07451 0.01306 0.02235
O10 0.00059 -0.00398 0.00130
O11 0.00105 -0.00212 0.00080
O12 -0.00159 0.00088 0.00256
O13 0.00772 -0.00532 0.00019
O14 -0.00038 0.00004 -0.00197
O15 -0.00186 0.00275 0.00030
O16 -0.00768 -0.01470 0.00832
O17 0.00288 -0.00528 -0.00015
O18 0.00123 0.00437 -0.00019
F1 0.00064 -0.00143 -0.00130
F2 -0.00095 0.00219 0.00064
F3 -0.00250 -0.00161 -0.00041
F4 -0.00060 0.00476 -0.00124
F5 0.00243 0.00069 0.00014
F6 -0.00005 0.00007 0.00180
Cd1 0.00319 -0.00092 0.00097
Cd2 0.23415 -0.00927 0.00056
Cd3 -0.01350 -0.00200 0.00077
Cd4 -0.00177 0.00073 0.00001
Cd5 0.00452 0.00016 -0.00201
Pb1 -0.00186 0.00040 -0.00099
Bi1 -0.00575 0.00381 -0.00164
Bi2 0.00801 -0.00301 0.00069
Bi3 -0.01064 0.00274 0.00822
Bi4 -0.04331 -0.00368 -0.00480
Bi5 -0.07709 -0.00380 -0.00436
Bi6 0.00326 0.00163 0.00131

Cd2 moved by -0.00075 0.01498 0.00004
O1 0.00435 0.00733 -0.00020
O2 -0.00276 -0.00295 -0.00263
O3 -0.00049 -0.00017 -0.00418
O4 -0.00866 0.02133 0.00427
O5 -0.00482 0.00945 -0.00689
O6 -0.00230 0.00373 0.00309
O7 0.00225 -0.00212 0.00274
O8 0.00141 -0.00113 -0.00143
O9 -0.01301 0.01260 0.00121
O10 -0.00011 -0.00560 0.00426
O11 0.00049 -0.00122 -0.00017
O12 -0.00175 0.00090 0.00263
O13 0.00223 -0.00573 0.00210
O14 -0.00001 0.00053 -0.00103
O15 -0.00237 0.00321 0.00006
O16 0.00360 0.01974 -0.00540
O17 0.00363 -0.00470 -0.00028
O18 0.00112 0.00815 -0.00214
F1 0.00090 -0.00079 -0.00089
F2 -0.00112 0.00203 -0.00024
F3 -0.00975 0.00528 0.00332
F4 -0.00185 0.00213 -0.00198
F5 0.00238 0.00054 0.00038
F6 -0.00091 -0.00006 0.00551
Cd1 -0.00189 -0.00279 -0.00859
Cd2 0.02018 -0.06008 0.00929
Cd3 -0.00027 -0.00064 0.00668
Cd4 -0.00149 0.00044 0.00003
Cd5 0.00117 -0.00184 -0.00154
Pb1 0.00089 -0.00110 -0.00153
Bi1 -0.00462 0.00499 -0.00242
Bi2 0.00184 0.00497 0.01810
Bi3 0.00291 0.02811 0.00621
Bi4 0.00335 -0.00784 -0.02268
Bi5 0.00236 -0.03798 -0.00575
Bi6 0.00309 0.00126 0.00005

Cd2 moved by 0.00075 -0.01498 -0.00004
O1 0.00050 -0.00816 0.00257
O2 0.00351 0.00406 -0.00523
O3 0.00287 -0.00173 -0.00148
O4 0.00757 -0.02280 -0.00310
O5 0.00619 -0.01141 0.00844
O6 -0.00040 -0.00448 -0.00108
O7 0.00389 0.00437 -0.00153
O8 0.00123 -0.00112 -0.00154
O9 0.00968 -0.01252 -0.00409
O10 0.00175 -0.00340 -0.00135
O11 0.00049 -0.00201 -0.00122
O12 -0.00148 0.00084 0.00250
O13 0.00292 0.00323 -0.00650
O14 -0.00034 -0.00030 -0.00250
O15 -0.00266 0.00193 -0.00165
O16 -0.00333 -0.02018 0.00502
O17 0.00244 -0.00448 -0.00054
O18 0.00113 0.00054 0.00115
F1 0.00064 -0.00258 0.00121
F2 -0.00125 0.00035 -0.00080
F3 0.00235 -0.00578 -0.00096
F4 -0.00081 0.00721 -0.00100
F5 0.00234 0.00091 -0.00012
F6 -0.00173 -0.00148 -0.00116
Cd1 0.00057 -0.00166 0.01016
Cd2 -0.02066 0.05855 -0.01101
Cd3 -0.00276 0.00152 -0.00570
Cd4 -0.00127 0.00145 0.00049
Cd5 0.00050 0.00336 0.00141
Pb1 -0.00140 0.00123 0.00083
Bi1 -0.00590 0.00236 -0.00004
Bi2 -0.00066 -0.00501 -0.01304
Bi3 -0.00808 -0.01504 0.00852
Bi4 0.00364 -0.00271 0.01196
Bi5 -0.00521 0.03423 0.00846
Bi6 0.00373 0.00066 0.00287

Cd2 moved by -0.00293 -0.00089 0.01468
O1 0.00079 0.00008 0.01238
O2 -0.00100 -0.00103 -0.00610
O3 0.00134 -0.00066 -0.01061
O4 -0.00733 0.00617 0.02144
O5 0.01786 -0.00090 0.04252
O6 -0.00119 -0.00113 -0.00574
O7 0.00481 0.00193 -0.00060
O8 0.00180 -0.00069 -0.00192
O9 -0.03507 0.00373 0.02437
O10 0.00072 -0.00264 0.00160
O11 -0.00080 0.00018 -0.00699
O12 -0.00213 0.00046 0.00287
O13 0.00224 0.00295 0.00001
O14 -0.00068 0.00112 -0.00657
O15 -0.00283 0.00302 -0.00552
O16 -0.00688 -0.01554 0.01592
O17 0.00224 -0.00395 -0.00430
O18 0.00091 0.00326 0.00007
F1 0.00160 -0.00255 -0.00433
F2 -0.00173 -0.00031 -0.00560
F3 -0.00653 0.00107 0.01233
F4 -0.00129 0.00468 0.00264
F5 0.00115 0.00020 -0.00214
F6 0.00319 0.00284 -0.00143
Cd1 -0.00004 -0.01032 0.01169
Cd2 0.04625 0.01181 -0.12188
Cd3 0.00269 0.01011 0.00138
Cd4 -0.00151 0.00069 0.00729
Cd5 -0.00018 0.00034 0.01753
Pb1 -0.00073 0.00032 0.01146
Bi1 -0.00402 0.00352 0.00422
Bi2 -0.00066 0.01522 0.01681
Bi3 -0.00612 -0.00124 0.00158
Bi4 0.00594 -0.02407 -0.02684
Bi5 -0.01619 -0.00717 -0.00871
Bi6 0.00334 -0.00153 0.01115

Cd2 moved by 0.00293 0.00089 -0.01468
O1 0.00456 -0.00078 -0.00887
O2 0.00171 0.00209 -0.00167
O3 0.00105 -0.00128 0.00497
O4 0.00650 -0.00763 -0.02066
O5 -0.01878 -0.00068 -0.04355
O6 -0.00149 0.00039 0.00776
O7 0.00134 0.00030 0.00189
O8 0.00083 -0.00156 -0.00106
O9 0.03312 -0.00411 -0.02695
O10 0.00089 -0.00636 0.00140
O11 0.00179 -0.00343 0.00563
O12 -0.00110 0.00128 0.00226
O13 0.00288 -0.00537 -0.00429
O14 0.00033 -0.00090 0.00305
O15 -0.00220 0.00214 0.00393
O16 0.00744 0.01523 -0.01679
O17 0.00384 -0.00525 0.00350
O18 0.00134 0.00556 -0.00109
F1 -0.00009 -0.00077 0.00466
F2 -0.00063 0.00273 0.00458
F3 -0.00132 -0.00277 -0.01016
F4 -0.00136 0.00466 -0.00564
F5 0.00358 0.00125 0.00241
F6 -0.00593 -0.00446 0.00575
Cd1 -0.00129 0.00564 -0.01005
Cd2 -0.04597 -0.01247 0.12182
Cd3 -0.00574 -0.00941 -0.00029
Cd4 -0.00126 0.00118 -0.00679
Cd5 0.00185 0.00117 -0.01796
Pb1 0.00024 -0.00017 -0.01215
Bi1 -0.00651 0.00384 -0.00673
Bi2 0.00182 -0.01489 -0.01175
Bi3 0.00094 0.01434 0.01297
Bi4 0.00104 0.01389 0.01669
Bi5 0.01306 0.00306 0.01136
Bi6 0.00347 0.00348 -0.00825

Cd3 moved by 0.01500 -0.00001 -0.00001
O1 0.00085 0.00028 0.00278
O2 0.00063 0.00046 -0.00403
O3 0.00153 -0.00119 -0.00246
O4 0.00350 0.00032 -0.00128
O5 0.02378 0.01873 -0.00073
O6 -0.00130 -0.00064 0.00004
O7 0.00301 0.00148 0.00048
O8 0.00070 -0.00145 -0.00091
O9 0.00996 -0.00422 -0.00665
O10 0.00253 -0.00466 0.00115
O11 0.00199 -0.00263 0.00121
O12 -0.00057 0.00116 0.00184
O13 0.00337 -0.00215 -0.00062
O14 -0.00131 0.00239 -0.00363
O15 -0.00240 0.00253 0.00012
O16 0.00271 -0.00011 -0.00498
O17 0.00281 -0.00434 -0.00041
O18 0.00263 0.00382 -0.00018
F1 0.03331 -0.00158 0.02718
F2 0.01273 -0.00450 -0.01404
F3 -0.00256 0.00046 -0.00095
F4 0.00018 0.01640 -0.00656
F5 0.00233 -0.00010 -0.00098
F6 -0.00197 0.00185 0.00281
Cd1 -0.00003 -0.00218 0.00089
Cd2 0.01083 0.00131 0.00691
Cd3 -0.09436 -0.02806 0.00146
Cd4 -0.01075 0.00087 0.00510
Cd5 0.02217 0.00370 -0.00879
Pb1 0.00060 0.00017 -0.00043
Bi1 -0.00449 0.00360 -0.00140
Bi2 0.00077 -0.00065 0.00244
Bi3 -0.00493 0.00689 0.00771
Bi4 -0.01228 -0.00770 0.00102
Bi5 -0.00811 -0.00099 -0.00574
Bi6 0.00209 0.00065 0.00160

Cd3 moved by -0.01500 0.00001 0.00001
O1 0.00394 -0.00112 -0.00048
O2 0.00011 0.00062 -0.00380
O3 0.00086 -0.00075 -0.00318
O4 -0.00359 -0.00232 0.00193
O5 -0.02178 -0.01898 0.00226
O6 -0.00144 -0.00010 0.00197
O7 0.00313 0.00077 0.00078
O8 0.00193 -0.00081 -0.00206
O9 -0.01299 0.00450 0.00421
O10 -0.00078 -0.00438 0.00188
O11 -0.00099 -0.00061 -0.00257
O12 -0.00264 0.00059 0.00328
O13 0.00180 -0.00030 -0.00373
O14 0.00096 -0.00218 0.00012
O15 -0.00263 0.00263 -0.00171
O16 -0.00127 0.00104 0.00370
O17 0.00326 -0.00486 -0.00039
O18 -0.00036 0.00495 -0.00082
F1 -0.03380 -0.00139 -0.02943
F2 -0.01486 0.00680 0.01207
F3 -0.00535 -0.00210 0.00313
F4 -0.00253 -0.00627 0.00328
F5 0.00239 0.00155 0.00126
F6 -0.00072 -0.00346 0.00150
Cd1 -0.00132 -0.00233 0.00060
Cd2 -0.01319 -0.00235 -0.00672
Cd3 0.09197 0.02548 0.00281
Cd4 0.00804 0.00100 -0.00457
Cd5 -0.02046 -0.00198 0.00836
Pb1 -0.00109 -0.00003 -0.00027
Bi1 -0.00603 0.00376 -0.00110
Bi2 0.00037 0.00072 0.00248
Bi3 -0.00028 0.00621 0.00686
Bi4 0.01918 -0.00260 -0.01152
Bi5 0.00540 -0.00305 0.00853
Bi6 0.00472 0.00130 0.00131

Cd3 moved by -0.00075 0.01498 0.00004
O1 0.00407 -0.00095 -0.00251
O2 -0.00287 -0.00168 -0.00227
O3 0.00112 -0.00164 -0.00295
O4 -0.00095 -0.00386 -0.00386
O5 0.03618 0.04479 0.00396
O6 -0.00138 0.00009 0.00028
O7 0.00499 0.00212 0.00434
O8 0.00205 -0.00099 -0.00168
O9 -0.01548 0.01608 0.00867
O10 0.00014 -0.00833 0.00519
O11 0.00109 -0.00294 0.00268
O12 -0.00257 0.00064 0.00304
O13 0.00242 0.00355 -0.00130
O14 -0.00056 -0.00055 -0.00087
O15 -0.00226 0.00383 -0.00091
O16 0.00090 0.00819 -0.00094
O17 0.00321 -0.00580 -0.00055
O18 0.00090 0.01036 -0.00486
F1 -0.00789 0.00262 -0.00516
F2 -0.00205 0.00942 0.00070
F3 -0.00238 -0.00679 -0.00117
F4 0.00774 0.09121 -0.02974
F5 0.00228 0.00089 -0.00018
F6 -0.00173 -0.00620 0.00390
Cd1 -0.00094 -0.00397 0.00116
Cd2 0.00056 -0.00166 0.01007
Cd3 -0.02446 -0.20617 0.01870
Cd4 0.00016 -0.00318 -0.00155
Cd5 0.00627 -0.00079 -0.01285
Pb1 0.00008 0.00012 -0.00107
Bi1 -0.00472 0.00454 -0.00075
Bi2 0.00131 0.00370 0.00468
Bi3 -0.00272 0.00807 -0.01474
Bi4 -0.00680 0.04877 0.00515
Bi5 0.00151 -0.00904 0.01670
Bi6 0.00275 0.00552 0.00066

Cd3 moved by 0.00075 -0.01498 -0.00004
O1 0.00071 0.00011 0.00480
O2 0.00363 0.00277 -0.00559
O3 0.00127 -0.00029 -0.00269
O4 0.00087 0.00190 0.00445
O5 -0.03220 -0.04341 -0.00215
O6 -0.00135 -0.00081 0.00172
O7 0.00114 0.00012 -0.00312
O8 0.00057 -0.00126 -0.00128
O9 0.01181 -0.01549 -0.01039
O10 0.00151 -0.00055 -0.00222
O11 -0.00011 -0.00027 -0.00401
O12 -0.00065 0.00111 0.00209
O13 0.00276 -0.00601 -0.00305
O14 0.00021 0.00082 -0.00267
O15 -0.00276 0.00134 -0.00069
O16 0.00049 -0.00725 -0.00032
O17 0.00286 -0.00338 -0.00025
O18 0.00137 -0.00165 0.00390
F1 0.00974 -0.00611 0.00576
F2 -0.00040 -0.00686 -0.00159
F3 -0.00549 0.00514 0.00333
F4 -0.01116 -0.08983 0.03075
F5 0.00243 0.00054 0.00043
F6 -0.00092 0.00461 0.00045
Cd1 -0.00040 -0.00054 0.00033
Cd2 -0.00290 0.00046 -0.00998
Cd3 0.01993 0.21033 -0.02432
Cd4 -0.00291 0.00500 0.00221
Cd5 -0.00449 0.00213 0.01254
Pb1 -0.00057 0.00000 0.00039
Bi1 -0.00580 0.00283 -0.00171
Bi2 -0.00017 -0.00363 0.00025
Bi3 -0.00248 0.00501 0.02953
Bi4 0.01361 -0.05831 -0.01531
Bi5 -0.00423 0.00497 -0.01381
Bi6 0.00406 -0.00359 0.00220

Cd3 moved by -0.00293 -0.00089 0.01468
O1 0.00430 -0.00313 -0.00484
O2 0.00119 0.00142 -0.01143
O3 0.00023 0.00080 -0.01045
O4 -0.00329 -0.00452 0.00015
O5 -0.00975 -0.00238 0.01653
O6 -0.00046 -0.00174 -0.00700
O7 0.00360 0.00186 -0.00821
O8 0.00213 -0.00081 -0.00175
O9 -0.01430 0.00976 0.01619
O10 0.00101 -0.00196 -0.00004
O11 0.00035 0.00445 -0.00542
O12 -0.00289 0.00093 0.00314
O13 0.00379 0.00007 -0.00819
O14 -0.00105 0.00427 -0.00729
O15 -0.00208 0.00323 -0.00812
O16 -0.00215 -0.00036 -0.01092
O17 0.00221 -0.00346 -0.00490
O18 0.00094 0.00085 0.00111
F1 0.02589 -0.00049 0.02923
F2 -0.01883 0.01256 0.03085
F3 -0.00414 -0.00287 0.00086
F4 -0.00581 -0.04020 0.01648
F5 -0.00115 -0.00179 -0.00524
F6 0.00135 0.00208 0.00862
Cd1 0.00032 -0.00244 0.00858
Cd2 -0.00403 0.00519 -0.00086
Cd3 0.01779 0.03984 -0.13382
Cd4 0.00355 -0.00628 0.02681
Cd5 -0.00680 -0.02171 -0.00155
Pb1 -0.00116 -0.00162 0.01195
Bi1 -0.00354 0.00457 0.01057
Bi2 0.00053 0.00177 0.01096
Bi3 -0.00214 -0.00355 0.02587
Bi4 0.01028 0.00041 -0.02134
Bi5 -0.00039 0.00692 0.02704
Bi6 0.00444 -0.00173 0.00641

Cd3 moved by 0.00293 0.00089 -0.01468
O1 0.00048 0.00226 0.00715
O2 -0.00044 -0.00033 0.00361
O3 0.00218 -0.00275 0.00481
O4 0.00319 0.00249 0.00057
O5 0.01085 0.00035 -0.01498
O6 -0.00228 0.00099 0.00902
O7 0.00255 0.00040 0.00948
O8 0.00049 -0.00144 -0.00122
O9 0.01063 -0.00874 -0.01816
O10 0.00060 -0.00699 0.00304
O11 0.00063 -0.00776 0.00406
O12 -0.00033 0.00082 0.00198
O13 0.00140 -0.00250 0.00380
O14 0.00070 -0.00406 0.00375
O15 -0.00296 0.00191 0.00655
O16 0.00348 0.00127 0.00961
O17 0.00386 -0.00572 0.00409
O18 0.00130 0.00795 -0.00214
F1 -0.02598 -0.00268 -0.02991
F2 0.01861 -0.01080 -0.03554
F3 -0.00377 0.00120 0.00138
F4 0.00324 0.04794 -0.01951
F5 0.00590 0.00326 0.00553
F6 -0.00401 -0.00365 -0.00434
Cd1 -0.00167 -0.00207 -0.00709
Cd2 0.00162 -0.00631 0.00078
Cd3 -0.02047 -0.03842 0.13863
Cd4 -0.00645 0.00825 -0.02662
Cd5 0.00872 0.02340 0.00143
Pb1 0.00068 0.00178 -0.01266
Bi1 -0.00699 0.00277 -0.01306
Bi2 0.00060 -0.00169 -0.00608
Bi3 -0.00306 0.01648 -0.01124
Bi4 -0.00331 -0.01061 0.01068
Bi5 -0.00235 -0.01074 -0.02398
Bi6 0.00235 0.00369 -0.00346

Cd4 moved by 0.01500 -0.00001 -0.00001
O1 0.00235 -0.00155 0.00225
O2 -0.00009 0.00031 -0.00538
O3 0.00450 -0.00416 -0.00340
O4 0.00030 -0.00109 0.00033
O5 0.00053 -0.00277 -0.00151
O6 -0.00358 -0.00106 0.00029
O7 0.00228 0.00138 -0.00116
O8 0.00066 -0.00158 -0.00098
O9 -0.00125 0.00024 -0.00023
O10 0.00057 -0.00435 0.00143
O11 0.01098 0.00397 0.00316
O12 -0.00072 0.00120 0.00204
O13 0.00193 -0.00077 -0.00088
O14 0.01752 -0.01212 -0.00080
O15 0.01302 0.00345 -0.02189
O16 0.00079 0.00062 -0.00085
O17 0.00105 -0.00076 -0.00191
O18 0.00114 0.00427 -0.00045
F1 0.01551 0.00235 -0.01324
F2 0.02569 -0.01698 0.02120
F3 -0.00390 -0.00103 0.00096
F4 -0.00078 0.00495 -0.00185
F5 0.00924 0.02265 0.00734
F6 -0.00051 0.00080 0.00427
Cd1 -0.00491 -0.00321 -0.00043
Cd2 -0.00080 -0.00068 -0.00003
Cd3 -0.01094 0.00143 0.00377
Cd4 -0.13190 -0.01307 0.00320
Cd5 0.02810 0.00387 0.00020
Pb1 0.02707 0.01572 -0.00465
Bi1 0.00960 0.00178 0.00386
Bi2 0.00017 0.00116 0.00332
Bi3 -0.00215 0.00571 0.00809
Bi4 0.00158 -0.00474 -0.00605
Bi5 -0.00051 -0.00135 0.00026
Bi6 -0.01259 -0.00465 -0.00029

Cd4 moved by -0.01500 0.00001 0.00001
O1 0.00245 0.00071 0.00001
O2 0.00085 0.00078 -0.00243
O3 -0.00213 0.00224 -0.00224
O4 -0.00040 -0.00091 0.00030
O5 0.00074 0.00090 0.00287
O6 0.00087 0.00034 0.00171
O7 0.00384 0.00086 0.00239
O8 0.00197 -0.00067 -0.00200
O9 -0.00159 -0.00043 -0.00278
O10 0.00105 -0.00463 0.00160
O11 -0.00971 -0.00639 -0.00438
O12 -0.00251 0.00054 0.00310
O13 0.00326 -0.00167 -0.00347
O14 -0.01943 0.01403 -0.00298
O15 -0.01756 0.00182 0.01900
O16 0.00058 0.00032 -0.00045
O17 0.00500 -0.00842 0.00109
O18 0.00111 0.00454 -0.00059
F1 -0.01432 -0.00583 0.01465
F2 -0.02677 0.01840 -0.02039
F3 -0.00399 -0.00065 0.00121
F4 -0.00187 0.00438 -0.00114
F5 -0.00437 -0.02183 -0.00736
F6 -0.00218 -0.00239 0.00005
Cd1 0.00359 -0.00131 0.00199
Cd2 -0.00158 -0.00050 0.00009
Cd3 0.00785 -0.00069 -0.00279
Cd4 0.12867 0.01357 -0.00393
Cd5 -0.02639 -0.00212 -0.00010
Pb1 -0.02756 -0.01527 0.00372
Bi1 -0.02004 0.00550 -0.00640
Bi2 0.00095 -0.00109 0.00162
Bi3 -0.00304 0.00738 0.00658
Bi4 0.00528 -0.00547 -0.00441
Bi5 -0.00219 -0.00270 0.00264
Bi6 0.01952 0.00660 0.00320

Cd4 moved by -0.00075 0.01498 0.00004
O1 0.00257 -0.00040 0.00206
O2 -0.00242 -0.00306 -0.00861
O3 0.00147 -0.00689 0.00424
O4 0.00013 -0.00084 0.00045
O5 0.00097 0.00208 -0.00049
O6 -0.00023 -0.00033 0.00372
O7 0.00302 0.00155 -0.00515
O8 0.00120 -0.00101 -0.00176
O9 -0.00144 0.00066 -0.00100
O10 0.00085 -0.00448 0.00163
O11 0.01388 0.01998 0.00637
O12 -0.00177 0.00090 0.00265
O13 0.00230 0.00006 -0.00143
O14 -0.02191 0.02074 -0.00241
O15 0.00118 0.01467 0.00144
O16 0.00063 0.00193 -0.00036
O17 0.00330 -0.01839 0.00487
O18 0.00112 0.00445 -0.00059
F1 0.00082 0.00580 -0.00313
F2 -0.01308 0.01653 -0.01091
F3 -0.00415 -0.00140 0.00091
F4 -0.00130 0.00354 -0.00040
F5 0.01650 0.04970 0.01623
F6 -0.00188 -0.00223 -0.00197
Cd1 -0.00196 -0.00636 -0.00034
Cd2 -0.00100 -0.00108 -0.00020
Cd3 -0.00114 -0.00375 -0.00732
Cd4 -0.00711 -0.15821 -0.00018
Cd5 0.00147 -0.01124 0.01196
Pb1 0.00773 0.00777 -0.02809
Bi1 0.00607 0.01537 0.01601
Bi2 0.00131 0.00488 -0.00066
Bi3 -0.00194 0.00560 0.00868
Bi4 0.00423 -0.00430 -0.00192
Bi5 -0.00191 -0.00347 -0.00097
Bi6 -0.00755 0.05118 -0.00334

Cd4 moved by 0.00075 -0.01498 -0.00004
O1 0.00222 -0.00042 0.00022
O2 0.00317 0.00415 0.00082
O3 0.00090 0.00495 -0.00979
O4 -0.00022 -0.00116 0.00020
O5 0.00029 -0.00390 0.00189
O6 -0.00246 -0.00038 -0.00174
O7 0.00312 0.00067 0.00645
O8 0.00142 -0.00125 -0.00123
O9 -0.00141 -0.00084 -0.00198
O10 0.00076 -0.00450 0.00140
O11 -0.01150 -0.02092 -0.00724
O12 -0.00145 0.00085 0.00248
O13 0.00289 -0.00251 -0.00292
O14 0.01968 -0.01911 -0.00137
O15 -0.00630 -0.00952 -0.00278
O16 0.00074 -0.00101 -0.00092
O17 0.00281 0.00921 -0.00563
O18 0.00114 0.00437 -0.00044
F1 0.00079 -0.00901 0.00336
F2 0.01108 -0.01396 0.01027
F3 -0.00374 -0.00026 0.00128
F4 -0.00135 0.00578 -0.00257
F5 -0.01393 -0.05219 -0.01804
F6 -0.00077 0.00067 0.00624
Cd1 0.00065 0.00188 0.00189
Cd2 -0.00138 -0.00010 0.00023
Cd3 -0.00195 0.00451 0.00820
Cd4 0.00670 0.15944 0.00229
Cd5 0.00026 0.01254 -0.01214
Pb1 -0.00805 -0.00775 0.02718
Bi1 -0.01667 -0.00797 -0.01860
Bi2 -0.00020 -0.00483 0.00550
Bi3 -0.00327 0.00751 0.00593
Bi4 0.00267 -0.00594 -0.00854
Bi5 -0.00079 -0.00058 0.00384
Bi6 0.01413 -0.04847 0.00622

Cd4 moved by -0.00293 -0.00089 0.01468
O1 0.00349 0.00066 -0.00444
O2 0.00079 0.00002 -0.00784
O3 -0.00147 0.00295 -0.00006
O4 -0.00074 -0.00019 -0.00638
O5 0.00125 -0.00714 -0.00624
O6 0.00134 0.00183 -0.00777
O7 0.00099 -0.00130 -0.00497
O8 0.00038 -0.00174 -0.00088
O9 -0.00120 -0.00078 -0.00996
O10 0.00089 -0.00482 0.00149
O11 -0.00103 -0.00300 0.01380
O12 -0.00067 0.00109 0.00207
O13 0.00415 -0.00182 -0.00685
O14 0.00099 -0.00048 0.01031
O15 -0.02082 0.00558 0.04094
O16 0.00094 0.00147 -0.00585
O17 0.00486 -0.01093 0.00238
O18 0.00127 0.00476 -0.00068
F1 -0.02027 -0.01316 0.03471
F2 0.01868 -0.01342 0.02291
F3 -0.00292 -0.00144 -0.00265
F4 -0.00178 0.00819 -0.00764
F5 0.00858 0.01633 0.00967
F6 -0.00283 -0.00537 0.00265
Cd1 0.00302 -0.00196 0.01720
Cd2 -0.00104 -0.00077 0.00714
Cd3 0.00514 -0.00131 0.02806
Cd4 0.02735 0.01310 -0.14681
Cd5 -0.00627 0.02097 -0.00358
Pb1 -0.01849 -0.02435 -0.00583
Bi1 -0.00847 0.01494 0.00035
Bi2 0.00055 -0.00015 0.00754
Bi3 -0.00235 0.00661 0.01852
Bi4 0.00221 -0.00244 0.00408
Bi5 -0.00095 -0.00414 0.01700
Bi6 0.00437 0.00216 -0.01241

Cd4 moved by 0.00293 0.00089 -0.01468
O1 0.00131 -0.00154 0.00671
O2 -0.00005 0.00107 -0.00006
O3 0.00385 -0.00491 -0.00566
O4 0.00064 -0.00181 0.00701
O5 -0.00002 0.00524 0.00762
O6 -0.00405 -0.00258 0.00974
O7 0.00519 0.00358 0.00616
O8 0.00224 -0.00053 -0.00208
O9 -0.00164 0.00056 0.00690
O10 0.00073 -0.00415 0.00153
O11 0.00200 -0.00035 -0.01523
O12 -0.00255 0.00066 0.00305
O13 0.00102 -0.00061 0.00250
O14 -0.00116 0.00044 -0.01377
O15 0.01847 -0.00011 -0.04634
O16 0.00043 -0.00053 0.00454
O17 0.00119 0.00182 -0.00325
O18 0.00098 0.00405 -0.00035
F1 0.01954 0.00915 -0.03096
F2 -0.01984 0.01526 -0.02317
F3 -0.00497 -0.00024 0.00482
F4 -0.00088 0.00117 0.00462
F5 -0.00404 -0.01496 -0.00916
F6 0.00018 0.00374 0.00171
Cd1 -0.00442 -0.00255 -0.01594
Cd2 -0.00135 -0.00040 -0.00707
Cd3 -0.00804 0.00198 -0.02669
Cd4 -0.03214 -0.01001 0.14661
Cd5 0.00777 -0.01933 0.00320
Pb1 0.01831 0.02479 0.00529
Bi1 -0.00188 -0.00764 -0.00265
Bi2 0.00057 0.00027 -0.00256
Bi3 -0.00285 0.00645 -0.00382
Bi4 0.00466 -0.00773 -0.01454
Bi5 -0.00173 0.00010 -0.01408
Bi6 0.00248 -0.00036 0.01534

Cd5 moved by 0.01500 -0.00001 -0.00001
O1 0.00284 -0.00053 0.00091
O2 0.00048 0.00063 -0.00389
O3 -0.00281 0.00211 -0.00361
O4 -0.00218 0.00058 -0.00020
O5 0.02057 -0.00053 -0.03320
O6 -0.00111 -0.00015 0.00284
O7 0.00309 0.00104 0.00075
O8 0.00115 -0.00112 -0.00145
O9 -0.00337 -0.00028 -0.00448
O10 0.00101 -0.00481 0.00157
O11 0.01691 -0.00904 0.01237
O12 -0.00176 0.00073 0.00259
O13 0.00260 -0.00108 -0.00247
O14 0.01399 -0.00138 -0.01255
O15 -0.00252 0.00069 -0.00343
O16 0.00003 -0.00001 0.00057
O17 0.00421 -0.00664 -0.00067
O18 0.00112 0.00451 -0.00052
F1 0.02392 -0.02742 0.00417
F2 0.00652 0.01925 0.00224
F3 -0.00485 -0.00041 0.00185
F4 -0.00207 0.00467 -0.00200
F5 0.00234 0.00166 0.00140
F6 0.01592 0.01586 0.00836
Cd1 -0.00003 -0.00247 0.00085
Cd2 -0.00489 -0.00043 -0.00178
Cd3 0.01981 0.00674 -0.00265
Cd4 0.02587 0.00280 -0.00154
Cd5 -0.16114 -0.01121 0.02450
Pb1 -0.01314 0.00059 0.00628
Bi1 -0.00681 0.00388 -0.00160
Bi2 0.00069 0.00061 0.00272
Bi3 -0.00245 0.00661 0.00763
Bi4 0.02220 -0.01090 0.00209
Bi5 -0.00113 -0.00242 0.00145
Bi6 0.02494 0.00783 -0.00913

Cd5 moved by -0.01500 0.00001 0.00001
O1 0.00195 -0.00032 0.00137
O2 0.00026 0.00046 -0.00394
O3 0.00521 -0.00403 -0.00202
O4 0.00207 -0.00257 0.00087
O5 -0.01968 -0.00118 0.03636
O6 -0.00162 -0.00059 -0.00083
O7 0.00304 0.00120 0.00050
O8 0.00149 -0.00112 -0.00154
O9 0.00050 0.00006 0.00144
O10 0.00060 -0.00416 0.00144
O11 -0.01733 0.00678 -0.01528
O12 -0.00149 0.00099 0.00255
O13 0.00258 -0.00135 -0.00187
O14 -0.01392 0.00183 0.00797
O15 -0.00253 0.00446 0.00188
O16 0.00133 0.00094 -0.00185
O17 0.00187 -0.00253 -0.00012
O18 0.00113 0.00431 -0.00052
F1 -0.02027 0.02183 -0.00349
F2 -0.00936 -0.01802 -0.00345
F3 -0.00304 -0.00126 0.00034
F4 -0.00058 0.00468 -0.00100
F5 0.00240 -0.00019 -0.00112
F6 -0.01704 -0.01587 -0.00317
Cd1 -0.00132 -0.00204 0.00064
Cd2 0.00248 -0.00074 0.00176
Cd3 -0.02282 -0.00619 0.00388
Cd4 -0.02863 -0.00114 0.00169
Cd5 0.16083 0.01342 -0.02471
Pb1 0.01275 -0.00047 -0.00694
Bi1 -0.00372 0.00347 -0.00089
Bi2 0.00044 -0.00053 0.00218
Bi3 -0.00275 0.00647 0.00703
Bi4 -0.01519 0.00071 -0.01241
Bi5 -0.00155 -0.00161 0.00143
Bi6 -0.01814 -0.00576 0.01179

Cd5 moved by -0.00075 0.01498 0.00004
O1 0.00216 0.00026 0.00180
O2 -0.00099 -0.00096 -0.00438
O3 0.00094 -0.00221 0.00220
O4 -0.00023 0.00104 -0.00218
O5 -0.00089 0.01091 0.00754
O6 -0.00116 0.00013 0.00152
O7 0.00349 0.00111 0.00037
O8 0.00037 -0.00118 -0.00059
O9 -0.00044 0.00310 0.00004
O10 0.00061 -0.00344 0.00106
O11 -0.00904 0.01231 -0.00801
O12 -0.00059 0.00306 0.00185
O13 0.00268 -0.00072 -0.00163
O14 0.00150 0.01019 -0.00374
O15 -0.00176 0.00680 -0.00152
O16 0.00061 0.00164 -0.00001
O17 0.00354 -0.00742 0.00196
O18 0.00104 0.00366 -0.00012
F1 -0.01997 0.02578 -0.00205
F2 0.00959 0.03237 0.00200
F3 -0.00398 -0.00135 0.00073
F4 -0.00100 0.00035 0.00200
F5 0.00095 -0.00295 -0.00332
F6 0.01039 0.01555 0.00550
Cd1 -0.00065 -0.00296 0.00047
Cd2 -0.00042 -0.00316 -0.00034
Cd3 0.00020 -0.00119 -0.02179
Cd4 0.00024 -0.01084 0.02072
Cd5 -0.00398 -0.10437 0.00726
Pb1 0.00045 -0.00408 -0.01161
Bi1 -0.00451 0.00831 0.00257
Bi2 0.00086 0.00122 0.00041
Bi3 -0.00256 0.00733 0.00487
Bi4 0.00795 -0.00622 0.00919
Bi5 -0.00220 -0.00404 -0.00012
Bi6 0.00676 0.01193 -0.01267

Cd5 moved by 0.00075 -0.01498 -0.00004
O1 0.00263 -0.00110 0.00048
O2 0.00175 0.00205 -0.00344
O3 0.00145 0.00030 -0.00784
O4 0.00012 -0.00302 0.00285
O5 0.00229 -0.01285 -0.00650
O6 -0.00158 -0.00086 0.00047
O7 0.00264 0.00113 0.00088
O8 0.00221 -0.00110 -0.00234
O9 -0.00242 -0.00331 -0.00303
O10 0.00101 -0.00552 0.00195
O11 0.00961 -0.01552 0.00634
O12 -0.00258 -0.00125 0.00325
O13 0.00250 -0.00173 -0.00272
O14 -0.00182 -0.00998 0.00020
O15 -0.00328 -0.00168 -0.00006
O16 0.00076 -0.00073 -0.00127
O17 0.00252 -0.00171 -0.00276
O18 0.00121 0.00515 -0.00091
F1 0.02354 -0.03043 0.00264
F2 -0.01366 -0.03227 -0.00342
F3 -0.00393 -0.00030 0.00146
F4 -0.00166 0.00901 -0.00502
F5 0.00377 0.00441 0.00362
F6 -0.01206 -0.01661 -0.00073
Cd1 -0.00070 -0.00154 0.00103
Cd2 -0.00199 0.00200 0.00031
Cd3 -0.00328 0.00204 0.02295
Cd4 -0.00304 0.01289 -0.02030
Cd5 0.00454 0.10899 -0.00710
Pb1 -0.00085 0.00413 0.01100
Bi1 -0.00602 -0.00097 -0.00511
Bi2 0.00026 -0.00116 0.00450
Bi3 -0.00264 0.00575 0.00981
Bi4 -0.00099 -0.00413 -0.01964
Bi5 -0.00049 0.00002 0.00298
Bi6 0.00011 -0.01013 0.01544

Cd5 moved by -0.00293 -0.00089 0.01468
O1 0.00417 -0.00176 -0.00588
O2 0.00071 0.00110 -0.01041
O3 -0.00002 0.00257 -0.01184
O4 -0.00006 -0.00161 -0.00973
O5 -0.03356 0.00039 0.07226
O6 -0.00095 -0.00078 -0.00979
O7 0.00315 0.00125 -0.00651
O8 0.00105 -0.00190 -0.00076
O9 -0.00076 0.00132 -0.01162
O10 0.00061 -0.00535 0.00234
O11 0.01079 -0.00694 0.01588
O12 -0.00129 0.00153 0.00216
O13 0.00383 -0.00079 -0.00623
O14 -0.01549 0.00086 0.02625
O15 -0.00405 0.00069 -0.00761
O16 0.00194 0.00354 -0.00765
O17 0.00181 0.00133 -0.00658
O18 0.00130 0.00544 -0.00140
F1 -0.00005 -0.00034 0.00966
F2 -0.00301 -0.00220 0.00942
F3 -0.00120 -0.00298 -0.00559
F4 -0.00115 0.00408 -0.00289
F5 0.00122 0.00068 -0.00111
F6 0.00269 0.00122 0.01362
Cd1 0.00019 -0.00221 0.00831
Cd2 0.00141 -0.00187 0.01856
Cd3 -0.01438 -0.01376 -0.00152
Cd4 -0.00666 0.01303 -0.00321
Cd5 0.05867 0.01715 -0.17135
Pb1 0.00863 -0.00795 0.03557
Bi1 -0.00384 0.00257 0.00641
Bi2 0.00072 0.00117 0.01506
Bi3 -0.00269 0.00516 0.01847
Bi4 -0.01014 0.00953 0.00597
Bi5 -0.00087 -0.00437 0.02030
Bi6 -0.00277 -0.01988 0.00140

Cd5 moved by 0.00293 0.00089 -0.01468
O1 0.00062 0.00091 0.00815
O2 0.00004 -0.00001 0.00256
O3 0.00242 -0.00449 0.00613
O4 -0.00002 -0.00041 0.01040
O5 0.03103 -0.00158 -0.06502
O6 -0.00179 0.00004 0.01182
O7 0.00300 0.00100 0.00774
O8 0.00158 -0.00036 -0.00222
O9 -0.00214 -0.00154 0.00861
O10 0.00101 -0.00362 0.00068
O11 -0.01066 0.00414 -0.01763
O12 -0.00194 0.00020 0.00297
O13 0.00136 -0.00164 0.00188
O14 0.01711 -0.00004 -0.03281
O15 -0.00097 0.00445 0.00602
O16 -0.00055 -0.00260 0.00634
O17 0.00426 -0.01052 0.00576
O18 0.00095 0.00338 0.00036
F1 0.00133 -0.00272 -0.00938
F2 0.00071 0.00482 -0.01047
F3 -0.00669 0.00129 0.00776
F4 -0.00150 0.00525 -0.00007
F5 0.00349 0.00076 0.00135
F6 -0.00533 -0.00284 -0.00944
Cd1 -0.00153 -0.00231 -0.00682
Cd2 -0.00377 0.00069 -0.01828
Cd3 0.01111 0.01432 0.00240
Cd4 0.00406 -0.01126 0.00389
Cd5 -0.05392 -0.01791 0.16923
Pb1 -0.00936 0.00829 -0.03681
Bi1 -0.00669 0.00477 -0.00886
Bi2 0.00041 -0.00108 -0.01012
Bi3 -0.00251 0.00790 -0.00382
Bi4 0.01688 -0.01965 -0.01652
Bi5 -0.00184 0.00033 -0.01741
Bi6 0.00978 0.02198 0.00160

Pb1 moved by 0.01500 -0.00001 -0.00001
O1 0.00586 -0.00319 -0.00880
O2 0.00362 0.00289 -0.00727
O3 0.02244 -0.01578 0.00270
O4 -0.00262 -0.00592 0.00418
O5 0.00063 -0.00112 0.00376
O6 0.03900 -0.00818 -0.02851
O7 0.00206 0.00233 0.00084
O8 0.00066 -0.00140 -0.00122
O9 -0.00094 -0.00044 -0.00275
O10 0.00082 -0.00432 0.00142
O11 0.01603 -0.00053 -0.01762
O12 -0.00136 0.00132 0.00221
O13 0.00561 0.00079 -0.00344
O14 0.03607 -0.02067 0.02245
O15 0.03979 0.05118 0.00971
O16 -0.00122 0.00457 0.00457
O17 0.03635 0.02699 0.00003
O18 0.00110 0.00430 -0.00037
F1 -0.00131 0.00081 -0.00235
F2 -0.00010 0.00015 0.00170
F3 -0.00317 -0.00061 -0.00002
F4 -0.00139 0.00485 -0.00144
F5 0.00036 -0.00081 0.00070
F6 -0.00338 -0.00338 0.00214
Cd1 0.01660 -0.00056 0.00954
Cd2 0.00041 0.00064 -0.00009
Cd3 -0.00068 0.00074 -0.00025
Cd4 0.02593 0.01009 -0.01238
Cd5 -0.01214 0.00075 0.00646
Pb1 -0.28213 -0.07037 0.01719
Bi1 -0.02532 0.01586 -0.00379
Bi2 0.02657 0.00031 0.02426
Bi3 -0.00437 0.00271 0.00903
Bi4 0.00283 -0.00576 -0.00742
Bi5 -0.02144 -0.00259 -0.01501
Bi6 0.07877 0.01430 -0.01020

Pb1 moved by -0.01500 0.00001 0.00001
O1 -0.00111 0.00236 0.01118
O2 -0.00294 -0.00186 -0.00056
O3 -0.02314 0.01640 -0.00882
O4 0.00254 0.00394 -0.00353
O5 0.00063 -0.00074 -0.00237
O6 -0.04052 0.00700 0.02829
O7 0.00408 -0.00010 0.00036
O8 0.00195 -0.00087 -0.00176
O9 -0.00191 0.00025 -0.00025
O10 0.00079 -0.00466 0.00160
O11 -0.01558 -0.00257 0.01764
O12 -0.00185 0.00043 0.00291
O13 -0.00043 -0.00323 -0.00092
O14 -0.03287 0.01992 -0.02292
O15 -0.04534 -0.04862 -0.01178
O16 0.00260 -0.00366 -0.00589
O17 -0.02978 -0.03414 -0.00081
O18 0.00115 0.00452 -0.00067
F1 0.00283 -0.00415 0.00266
F2 -0.00228 0.00228 -0.00272
F3 -0.00473 -0.00107 0.00221
F4 -0.00126 0.00449 -0.00155
F5 0.00439 0.00231 -0.00040
F6 0.00069 0.00180 0.00217
Cd1 -0.01794 -0.00412 -0.00818
Cd2 -0.00280 -0.00182 0.00012
Cd3 -0.00237 0.00000 0.00126
Cd4 -0.02868 -0.00853 0.01313
Cd5 0.01375 0.00076 -0.00670
Pb1 0.28082 0.06920 -0.02004
Bi1 0.01483 -0.00850 0.00137
Bi2 -0.02561 0.00006 -0.01971
Bi3 -0.00082 0.01039 0.00564
Bi4 0.00406 -0.00445 -0.00306
Bi5 0.01876 -0.00146 0.01799
Bi6 -0.07197 -0.01161 0.01408

Pb1 moved by -0.00075 0.01498 0.00004
O1 -0.00190 0.01149 0.00214
O2 -0.00126 -0.00825 0.00044
O3 -0.02490 0.03180 -0.00693
O4 0.00242 0.00326 -0.00012
O5 0.00033 0.00025 0.00090
O6 -0.01074 0.01645 0.00530
O7 -0.00264 -0.00874 0.00442
O8 0.00116 -0.00090 -0.00116
O9 -0.00127 0.00096 -0.00112
O10 0.00082 -0.00448 0.00152
O11 -0.00526 0.02575 0.00213
O12 -0.00139 0.00096 0.00229
O13 0.00471 -0.00404 -0.00711
O14 -0.00612 0.03248 -0.00534
O15 0.05005 0.10711 0.01772
O16 0.00097 -0.00168 -0.00212
O17 0.04591 0.06438 -0.00383
O18 0.00110 0.00438 -0.00054
F1 0.00106 -0.00215 0.00154
F2 -0.00088 0.00074 0.00340
F3 -0.00504 -0.00012 0.00269
F4 -0.00119 0.00395 -0.00116
F5 -0.00477 -0.01102 -0.00315
F6 0.00024 0.00240 -0.00034
Cd1 0.00852 0.00206 0.01917
Cd2 -0.00160 -0.00183 0.00018
Cd3 -0.00146 0.00043 -0.00113
Cd4 0.01260 0.00903 -0.02047
Cd5 0.00203 -0.00327 -0.00881
Pb1 -0.05421 -0.31908 -0.02407
Bi1 -0.01730 0.07391 -0.00746
Bi2 -0.00259 -0.00343 -0.02980
Bi3 -0.00196 0.01462 0.00344
Bi4 0.00473 -0.00621 -0.00458
Bi5 0.00328 -0.00805 0.01624
Bi6 0.00649 -0.02323 0.04568

Pb1 moved by 0.00075 -0.01498 -0.00004
O1 0.00663 -0.01231 0.00016
O2 0.00208 0.00928 -0.00814
O3 0.02505 -0.03247 0.00086
O4 -0.00250 -0.00521 0.00075
O5 0.00092 -0.00212 0.00051
O6 0.00784 -0.01689 -0.00311
O7 0.00873 0.01099 -0.00309
O8 0.00144 -0.00137 -0.00179
O9 -0.00157 -0.00117 -0.00188
O10 0.00080 -0.00450 0.00151
O11 0.00631 -0.02897 -0.00396
O12 -0.00182 0.00078 0.00281
O13 0.00045 0.00155 0.00282
O14 0.00580 -0.03209 0.00176
O15 -0.06048 -0.10990 -0.02105
O16 0.00040 0.00254 0.00080
O17 -0.03582 -0.06717 0.00290
O18 0.00115 0.00444 -0.00050
F1 0.00048 -0.00123 -0.00121
F2 -0.00148 0.00165 -0.00447
F3 -0.00286 -0.00154 -0.00049
F4 -0.00147 0.00539 -0.00181
F5 0.00948 0.01253 0.00342
F6 -0.00291 -0.00396 0.00468
Cd1 -0.00997 -0.00651 -0.01782
Cd2 -0.00079 0.00066 -0.00013
Cd3 -0.00159 0.00033 0.00215
Cd4 -0.01558 -0.00707 0.02121
Cd5 -0.00035 0.00490 0.00850
Pb1 0.05754 0.31878 0.02563
Bi1 0.00693 -0.06613 0.00490
Bi2 0.00358 0.00338 0.03455
Bi3 -0.00321 -0.00149 0.01108
Bi4 0.00217 -0.00401 -0.00591
Bi5 -0.00587 0.00412 -0.01321
Bi6 0.00043 0.02477 -0.04244

Pb1 moved by -0.00293 -0.00089 0.01468
O1 -0.00728 0.00318 -0.00816
O2 0.00336 0.00516 0.00236
O3 -0.00106 -0.00364 0.03304
O4 0.00174 0.00686 -0.01446
O5 0.00390 -0.00273 -0.01332
O6 -0.04063 0.00907 0.05517
O7 0.00144 -0.00265 0.00623
O8 0.00088 -0.00078 -0.00153
O9 -0.00030 0.00123 -0.01111
O10 0.00081 -0.00460 0.00143
O11 -0.01660 -0.00713 0.06606
O12 -0.00107 0.00075 0.00254
O13 0.00079 -0.00826 -0.00495
O14 0.02409 -0.01109 0.03628
O15 -0.00476 0.00528 0.02784
O16 0.00216 -0.00487 -0.01119
O17 0.00056 -0.02287 0.02759
O18 0.00124 0.00444 -0.00056
F1 -0.00005 0.00149 -0.00722
F2 -0.00022 0.00573 -0.00493
F3 -0.00235 -0.00006 -0.00317
F4 -0.00138 0.00551 -0.00641
F5 0.00671 0.00155 0.00687
F6 -0.00617 -0.00372 -0.00818
Cd1 -0.00779 0.01188 -0.00416
Cd2 -0.00085 -0.00192 0.01189
Cd3 -0.00177 -0.00047 0.01299
Cd4 -0.01189 -0.02881 -0.00409
Cd5 0.00996 -0.00996 0.03619
Pb1 0.07597 0.01087 -0.26207
Bi1 -0.00712 0.00185 -0.01845
Bi2 -0.00608 -0.02245 -0.00723
Bi3 -0.00356 0.01208 0.01171
Bi4 0.00416 -0.00527 0.01739
Bi5 0.00698 0.00520 0.06031
Bi6 -0.02386 0.04912 -0.02472

Pb1 moved by 0.00293 0.00089 -0.01468
O1 0.01227 -0.00404 0.01047
O2 -0.00263 -0.00415 -0.01032
O3 0.00382 0.00138 -0.03861
O4 -0.00186 -0.00887 0.01512
O5 -0.00261 0.00086 0.01468
O6 0.04217 -0.01095 -0.05841
O7 0.00470 0.00491 -0.00514
O8 0.00169 -0.00152 -0.00141
O9 -0.00254 -0.00144 0.00812
O10 0.00080 -0.00437 0.00159
O11 0.01399 0.00419 -0.06112
O12 -0.00210 0.00102 0.00255
O13 0.00441 0.00589 0.00060
O14 -0.02318 0.01102 -0.03930
O15 0.00011 0.00075 -0.02919
O16 -0.00077 0.00583 0.00988
O17 0.00538 0.01335 -0.02817
O18 0.00102 0.00438 -0.00047
F1 0.00158 -0.00483 0.00757
F2 -0.00213 -0.00326 0.00393
F3 -0.00554 -0.00163 0.00534
F4 -0.00128 0.00383 0.00341
F5 -0.00199 -0.00008 -0.00656
F6 0.00347 0.00212 0.01257
Cd1 0.00656 -0.01651 0.00584
Cd2 -0.00154 0.00074 -0.01186
Cd3 -0.00129 0.00118 -0.01199
Cd4 0.00886 0.03039 0.00443
Cd5 -0.00801 0.01127 -0.03588
Pb1 -0.07881 -0.00950 0.25967
Bi1 -0.00339 0.00542 0.01621
Bi2 0.00723 0.02278 0.01240
Bi3 -0.00161 0.00094 0.00303
Bi4 0.00268 -0.00488 -0.02790
Bi5 -0.00962 -0.00947 -0.05834
Bi6 0.03011 -0.04679 0.02723

Bi1 moved by 0.01500 -0.00001 -0.00001
O1 0.00061 -0.00140 -0.00047
O2 0.01242 0.00083 -0.00654
O3 -0.00380 -0.01108 0.00375
O4 -0.00029 -0.00181 -0.00173
O5 0.00096 -0.00152 -0.00038
O6 -0.00157 -0.00123 0.00511
O7 0.07728 0.01931 -0.05423
O8 0.00195 -0.00070 -0.00233
O9 -0.00108 -0.00012 -0.00341
O10 0.00077 -0.00427 0.00132
O11 -0.00055 0.00197 0.00304
O12 -0.00227 0.00053 0.00335
O13 0.00474 0.00092 -0.00472
O14 -0.00206 0.00163 -0.00317
O15 -0.01112 0.01461 0.00316
O16 0.00231 0.00171 0.00281
O17 0.04067 -0.03869 0.00219
O18 0.00127 0.00422 -0.00044
F1 0.00114 -0.00281 -0.00336
F2 -0.00286 0.00158 -0.00022
F3 -0.00255 -0.00060 -0.00206
F4 -0.00200 0.00436 -0.00102
F5 0.03515 -0.00207 0.00840
F6 -0.00179 -0.00110 0.00097
Cd1 0.01394 0.00480 0.00015
Cd2 -0.00070 0.00007 0.00144
Cd3 -0.00075 0.00094 0.00247
Cd4 0.01347 0.01320 0.00069
Cd5 -0.00069 0.00143 0.00109
Pb1 -0.02018 -0.01294 -0.00706
Bi1 -0.18712 0.02398 0.04502
Bi2 0.04206 0.00841 0.00088
Bi3 -0.02828 -0.00889 0.00679
Bi4 0.00302 -0.00551 -0.00219
Bi5 -0.00511 -0.00018 0.00167
Bi6 0.02298 -0.00966 -0.00100

Bi1 moved by -0.01500 0.00001 0.00001
O1 0.00415 0.00053 0.00280
O2 -0.01248 -0.00017 -0.00257
O3 0.00626 0.00928 -0.00934
O4 0.00021 -0.00019 0.00237
O5 0.00030 -0.00036 0.00174
O6 -0.00119 0.00045 -0.00308
O7 -0.06856 -0.01590 0.05154
O8 0.00069 -0.00155 -0.00065
O9 -0.00176 -0.00008 0.00038
O10 0.00085 -0.00471 0.00170
O11 0.00152 -0.00528 -0.00446
O12 -0.00095 0.00120 0.00179
O13 0.00043 -0.00329 0.00040
O14 0.00179 -0.00147 -0.00028
O15 0.00594 -0.00979 -0.00474
O16 -0.00093 -0.00071 -0.00413
O17 -0.03402 0.02788 -0.00274
O18 0.00098 0.00459 -0.00060
F1 0.00041 -0.00056 0.00363
F2 0.00044 0.00084 -0.00083
F3 -0.00535 -0.00111 0.00418
F4 -0.00065 0.00498 -0.00198
F5 -0.02696 0.00382 -0.00662
F6 -0.00088 -0.00048 0.00332
Cd1 -0.01536 -0.00922 0.00111
Cd2 -0.00168 -0.00125 -0.00138
Cd3 -0.00229 -0.00020 -0.00141
Cd4 -0.01618 -0.01101 0.00004
Cd5 0.00240 0.00009 -0.00128
Pb1 0.01999 0.01333 0.00635
Bi1 0.17076 -0.01589 -0.04382
Bi2 -0.04094 -0.00849 0.00351
Bi3 0.02302 0.02186 0.00805
Bi4 0.00384 -0.00469 -0.00823
Bi5 0.00244 -0.00388 0.00119
Bi6 -0.01631 0.01139 0.00402

Bi1 moved by -0.00075 0.01498 0.00004
O1 0.00379 -0.00642 0.00066
O2 0.01159 0.03146 0.02091
O3 -0.00585 -0.01043 -0.00501
O4 -0.00113 -0.00245 -0.00102
O5 0.00039 -0.00208 0.00107
O6 -0.00081 -0.01292 -0.00261
O7 0.01521 0.02979 -0.00298
O8 0.00154 -0.00126 -0.00158
O9 -0.00161 -0.00141 -0.00101
O10 0.00079 -0.00450 0.00146
O11 0.00298 -0.01597 -0.00178
O12 -0.00174 0.00091 0.00238
O13 0.00249 -0.00285 0.00147
O14 0.00235 -0.01682 0.00144
O15 0.00446 -0.01873 -0.00601
O16 0.00104 -0.00086 0.00049
O17 -0.03731 0.07588 0.00485
O18 0.00118 0.00440 -0.00054
F1 0.00129 -0.00307 -0.00055
F2 -0.00113 -0.00035 -0.00411
F3 -0.00261 -0.00015 0.00057
F4 -0.00168 0.00481 0.00040
F5 0.00162 0.01198 -0.00206
F6 -0.00179 -0.00230 0.00539
Cd1 -0.00046 0.00742 -0.01054
Cd2 -0.00134 0.00068 -0.00014
Cd3 -0.00164 0.00118 0.00140
Cd4 -0.00403 0.01182 0.01218
Cd5 0.00114 0.00536 -0.00090
Pb1 0.01301 0.07121 0.00490
Bi1 0.02140 -0.16863 -0.01115
Bi2 -0.00088 0.00331 0.02447
Bi3 -0.01213 -0.00552 -0.00326
Bi4 0.00309 -0.00489 -0.00711
Bi5 -0.00005 0.00681 -0.00013
Bi6 -0.01323 0.01454 -0.02160

Bi1 moved by 0.00075 -0.01498 -0.00004
O1 0.00102 0.00554 0.00168
O2 -0.01118 -0.03045 -0.02923
O3 0.00841 0.00831 -0.00063
O4 0.00104 0.00044 0.00169
O5 0.00088 0.00022 0.00028
O6 -0.00198 0.01214 0.00478
O7 -0.00893 -0.02772 0.00391
O8 0.00107 -0.00100 -0.00138
O9 -0.00123 0.00122 -0.00201
O10 0.00082 -0.00447 0.00156
O11 -0.00199 0.01272 0.00035
O12 -0.00147 0.00083 0.00273
O13 0.00267 0.00053 -0.00574
O14 -0.00272 0.01690 -0.00497
O15 -0.00937 0.02392 0.00430
O16 0.00032 0.00191 -0.00180
O17 0.04786 -0.09330 -0.00467
O18 0.00107 0.00442 -0.00050
F1 0.00024 -0.00025 0.00087
F2 -0.00125 0.00281 0.00307
F3 -0.00530 -0.00157 0.00157
F4 -0.00098 0.00455 -0.00344
F5 0.00303 -0.01050 0.00236
F6 -0.00088 0.00073 -0.00112
Cd1 -0.00100 -0.01211 0.01180
Cd2 -0.00104 -0.00187 0.00018
Cd3 -0.00141 -0.00047 -0.00037
Cd4 0.00112 -0.01015 -0.01152
Cd5 0.00058 -0.00389 0.00077
Pb1 -0.01337 -0.07130 -0.00550
Bi1 -0.03651 0.18500 0.00831
Bi2 0.00213 -0.00287 -0.01983
Bi3 0.00702 0.01845 0.01828
Bi4 0.00377 -0.00529 -0.00332
Bi5 -0.00265 -0.01092 0.00280
Bi6 0.02014 -0.01253 0.02471

Bi1 moved by -0.00293 -0.00089 0.01468
O1 0.00481 -0.00376 0.00263
O2 0.01099 0.01706 0.06561
O3 0.00660 0.00121 0.01807
O4 -0.00027 -0.00133 -0.00503
O5 0.00233 -0.00323 -0.00674
O6 -0.00710 0.00394 0.01552
O7 -0.07243 -0.02153 0.10283
O8 0.00101 -0.00131 -0.00067
O9 -0.00125 0.00173 -0.00862
O10 0.00078 -0.00415 0.00121
O11 -0.00021 0.00044 -0.00006
O12 -0.00099 0.00080 0.00274
O13 0.00147 0.00812 -0.00541
O14 0.00190 -0.00004 -0.00017
O15 0.00204 -0.00633 0.01497
O16 0.00146 0.00875 -0.00543
O17 -0.00288 0.00677 0.02066
O18 0.00129 0.00408 -0.00028
F1 0.00037 -0.00322 -0.00631
F2 0.00013 -0.00285 -0.00819
F3 -0.00393 -0.00366 -0.00367
F4 -0.00134 0.00639 -0.00970
F5 -0.00982 -0.00310 0.00578
F6 -0.00380 -0.00056 -0.00445
Cd1 -0.00939 -0.01788 -0.00774
Cd2 -0.00088 -0.00195 0.00523
Cd3 -0.00181 0.00065 0.01186
Cd4 0.00082 0.01507 0.00297
Cd5 0.00081 0.00409 0.00746
Pb1 0.00045 -0.00765 -0.01752
Bi1 0.06964 0.00289 -0.25856
Bi2 0.00580 0.03077 -0.01441
Bi3 -0.00109 -0.00193 0.07038
Bi4 0.00211 -0.00486 0.00862
Bi5 -0.00457 -0.01090 0.00203
Bi6 0.00690 -0.01256 0.00435

Bi1 moved by 0.00293 0.00089 -0.01468
O1 -0.00003 0.00292 -0.00039
O2 -0.01229 -0.01754 -0.07704
O3 -0.00427 -0.00316 -0.02380
O4 0.00018 -0.00064 0.00568
O5 -0.00109 0.00137 0.00816
O6 0.00443 -0.00474 -0.01369
O7 0.08526 0.02639 -0.10908
O8 0.00158 -0.00097 -0.00225
O9 -0.00159 -0.00195 0.00563
O10 0.00083 -0.00482 0.00180
O11 0.00120 -0.00370 -0.00122
O12 -0.00219 0.00095 0.00239
O13 0.00377 -0.01070 0.00108
O14 -0.00222 0.00022 -0.00324
O15 -0.00708 0.01143 -0.01657
O16 -0.00011 -0.00789 0.00412
O17 0.00873 -0.01551 -0.02150
O18 0.00096 0.00473 -0.00075
F1 0.00116 -0.00016 0.00668
F2 -0.00246 0.00521 0.00720
F3 -0.00395 0.00201 0.00584
F4 -0.00131 0.00293 0.00678
F5 0.01459 0.00460 -0.00528
F6 0.00114 -0.00102 0.00884
Cd1 0.00814 0.01348 0.00933
Cd2 -0.00150 0.00079 -0.00520
Cd3 -0.00124 0.00012 -0.01089
Cd4 -0.00367 -0.01322 -0.00259
Cd5 0.00092 -0.00254 -0.00776
Pb1 -0.00087 0.00792 0.01687
Bi1 -0.08473 0.00300 0.26818
Bi2 -0.00471 -0.03091 0.01956
Bi3 -0.00410 0.01520 -0.05706
Bi4 0.00476 -0.00537 -0.01916
Bi5 0.00191 0.00697 0.00092
Bi6 -0.00019 0.01454 -0.00162

Bi2 moved by 0.01500 -0.00001 -0.00001
O1 0.04021 -0.03312 -0.01014
O2 0.08261 0.04285 -0.00042
O3 0.03920 -0.01434 0.03485
O4 -0.01003 -0.00555 -0.01165
O5 0.00055 -0.00134 -0.00071
O6 -0.01760 -0.01570 0.00013
O7 -0.01160 0.00641 0.00016
O8 0.00151 -0.00099 -0.00165
O9 -0.00680 -0.00197 -0.00048
O10 0.00087 -0.00478 0.00158
O11 -0.00127 -0.00148 -0.00299
O12 -0.00153 0.00072 0.00270
O13 -0.00217 -0.00348 -0.00018
O14 0.00294 0.00095 0.00093
O15 -0.00605 0.00223 -0.00082
O16 0.00250 -0.00622 -0.00320
O17 -0.01015 -0.00234 0.01403
O18 0.00096 0.00458 -0.00056
F1 0.00083 -0.00202 0.00025
F2 -0.00106 0.00081 -0.00082
F3 -0.00437 -0.00066 0.00783
F4 -0.00088 0.00491 -0.00028
F5 -0.00186 0.00093 -0.00011
F6 -0.00303 -0.00035 -0.00165
Cd1 -0.01117 -0.00526 0.00404
Cd2 -0.00857 0.00033 -0.00264
Cd3 -0.00133 0.00112 0.00055
Cd4 -0.00177 0.00168 0.00021
Cd5 0.00097 0.00107 0.00008
Pb1 0.02563 -0.00178 -0.00185
Bi1 0.03621 0.00440 0.01260
Bi2 -0.20073 0.01218 -0.05308
Bi3 0.02821 0.01900 -0.00239
Bi4 0.01239 -0.00760 0.00139
Bi5 0.03653 0.00453 0.00863
Bi6 -0.01018 0.00023 0.00560

Bi2 moved by -0.01500 0.00001 0.00001
O1 -0.03388 0.03000 0.01145
O2 -0.07507 -0.03693 -0.00714
O3 -0.03628 0.01193 -0.03878
O4 0.01001 0.00366 0.01255
O5 0.00072 -0.00052 0.00214
O6 0.01495 0.01528 0.00192
O7 0.01784 -0.00422 0.00111
O8 0.00113 -0.00126 -0.00133
O9 0.00402 0.00180 -0.00260
O10 0.00075 -0.00419 0.00144
O11 0.00228 -0.00181 0.00174
O12 -0.00170 0.00102 0.00243
O13 0.00743 0.00077 -0.00419
O14 -0.00336 -0.00073 -0.00452
O15 0.00107 0.00285 -0.00078
O16 -0.00116 0.00719 0.00196
O17 0.01628 -0.00679 -0.01520
O18 0.00129 0.00423 -0.00047
F1 0.00071 -0.00132 0.00006
F2 -0.00132 0.00160 -0.00020
F3 -0.00331 -0.00104 -0.00579
F4 -0.00178 0.00442 -0.00269
F5 0.00653 0.00052 0.00037
F6 0.00039 -0.00123 0.00601
Cd1 0.00995 0.00083 -0.00259
Cd2 0.00627 -0.00143 0.00278
Cd3 -0.00173 -0.00038 0.00046
Cd4 -0.00099 0.00021 0.00031
Cd5 0.00073 0.00045 -0.00030
Pb1 -0.02651 0.00174 0.00152
Bi1 -0.04681 0.00337 -0.01478
Bi2 0.19306 -0.01460 0.05713
Bi3 -0.03342 -0.00558 0.01680
Bi4 -0.00564 -0.00258 -0.01200
Bi5 -0.03978 -0.00899 -0.00597
Bi6 0.01729 0.00169 -0.00285

Bi2 moved by -0.00075 0.01498 0.00004
O1 -0.02845 0.05943 0.01527
O2 0.03418 0.03572 -0.00003
O3 -0.02098 0.03070 -0.03457
O4 0.00483 0.00983 -0.00347
O5 0.00062 -0.00081 -0.00139
O6 -0.00894 -0.00441 0.00625
O7 0.01051 -0.01194 0.00481
O8 0.00140 -0.00110 -0.00156
O9 0.00223 -0.00076 -0.00931
O10 0.00088 -0.00480 0.00157
O11 0.00034 -0.00053 -0.00188
O12 -0.00181 0.00101 0.00243
O13 0.00554 -0.02827 -0.00356
O14 -0.00059 0.00035 -0.00019
O15 -0.00400 -0.00866 0.00372
O16 -0.00389 -0.01388 -0.00052
O17 0.00434 0.01404 -0.00580
O18 0.00091 0.00455 -0.00054
F1 0.00094 -0.00262 -0.00116
F2 -0.00114 0.00007 -0.00171
F3 -0.00502 0.00858 0.00474
F4 -0.00075 0.00374 0.00359
F5 -0.00181 -0.00140 -0.00550
F6 -0.00215 -0.00094 0.00139
Cd1 0.00312 0.03666 -0.00306
Cd2 0.00221 0.00454 0.01638
Cd3 -0.00222 0.00397 0.00236
Cd4 -0.00024 0.00583 0.00061
Cd5 0.00142 0.00196 0.00124
Pb1 -0.00140 -0.00310 -0.02340
Bi1 0.00108 0.00698 0.03153
Bi2 0.02025 -0.19146 0.00692
Bi3 -0.00293 0.03553 -0.03049
Bi4 0.00611 -0.01243 -0.00034
Bi5 -0.02278 0.02750 0.02811
Bi6 0.00815 -0.00391 -0.00247

Bi2 moved by 0.00075 -0.01498 -0.00004
O1 0.03721 -0.06551 -0.01544
O2 -0.03087 -0.03336 -0.00779
O3 0.02361 -0.03230 0.02937
O4 -0.00500 -0.01186 0.00405
O5 0.00065 -0.00107 0.00280
O6 0.00628 0.00330 -0.00414
O7 -0.00402 0.01445 -0.00350
O8 0.00123 -0.00116 -0.00141
O9 -0.00510 0.00053 0.00626
O10 0.00073 -0.00417 0.00145
O11 0.00068 -0.00281 0.00057
O12 -0.00143 0.00073 0.00270
O13 -0.00040 0.02563 -0.00074
O14 0.00022 -0.00020 -0.00338
O15 -0.00109 0.01377 -0.00543
O16 0.00530 0.01482 -0.00069
O17 0.00158 -0.02315 0.00516
O18 0.00135 0.00425 -0.00048
F1 0.00060 -0.00073 0.00148
F2 -0.00124 0.00233 0.00068
F3 -0.00283 -0.01025 -0.00259
F4 -0.00191 0.00560 -0.00654
F5 0.00656 0.00287 0.00570
F6 -0.00052 -0.00066 0.00297
Cd1 -0.00441 -0.04140 0.00458
Cd2 -0.00460 -0.00565 -0.01652
Cd3 -0.00083 -0.00322 -0.00138
Cd4 -0.00254 -0.00391 -0.00004
Cd5 0.00029 -0.00043 -0.00148
Pb1 0.00086 0.00356 0.02299
Bi1 -0.01170 0.00007 -0.03375
Bi2 -0.02583 0.19586 0.00013
Bi3 -0.00240 -0.02259 0.04490
Bi4 0.00075 0.00226 -0.01014
Bi5 0.02009 -0.03158 -0.02556
Bi6 -0.00128 0.00594 0.00519

Bi2 moved by -0.00293 -0.00089 0.01468
O1 -0.01265 0.01810 0.02653
O2 -0.01518 -0.00836 0.02959
O3 0.04416 -0.02668 0.09809
O4 -0.00377 -0.00476 0.00168
O5 0.00349 -0.00555 -0.00892
O6 0.00211 0.00232 0.02765
O7 0.00483 0.00121 0.01913
O8 0.00204 -0.00033 -0.00232
O9 -0.00010 -0.00361 -0.00917
O10 0.00093 -0.00336 0.00050
O11 -0.00195 0.00619 -0.01224
O12 -0.00183 0.00007 0.00284
O13 0.00434 -0.00359 0.00092
O14 0.00329 0.00731 -0.00463
O15 -0.00074 0.00682 0.00609
O16 -0.00116 -0.00256 0.00430
O17 0.01019 -0.01116 -0.00060
O18 0.00101 0.00319 0.00063
F1 0.00030 -0.00088 -0.00581
F2 -0.00146 0.00173 -0.00566
F3 0.00894 -0.00192 -0.01605
F4 -0.00081 0.00579 -0.00287
F5 0.00705 -0.00377 -0.00089
F6 -0.00406 0.00072 -0.01150
Cd1 0.00284 0.00020 -0.01460
Cd2 0.00179 0.01408 0.01509
Cd3 -0.00154 0.00214 0.00904
Cd4 -0.00053 -0.00250 0.00527
Cd5 0.00106 -0.00141 0.01229
Pb1 0.01615 -0.02996 -0.00603
Bi1 -0.01530 0.02517 -0.02209
Bi2 -0.01793 0.01198 -0.18710
Bi3 -0.01088 -0.00509 -0.00364
Bi4 -0.00206 -0.00248 0.02061
Bi5 -0.01765 0.01829 -0.01427
Bi6 -0.00495 -0.00739 0.04814

Bi2 moved by 0.00293 0.00089 -0.01468
O1 0.01802 -0.01987 -0.02423
O2 0.01603 0.00946 -0.03708
O3 -0.03794 0.02261 -0.09696
O4 0.00352 0.00271 -0.00146
O5 -0.00224 0.00375 0.01032
O6 -0.00480 -0.00296 -0.02546
O7 0.00128 0.00122 -0.01778
O8 0.00058 -0.00193 -0.00064
O9 -0.00278 0.00347 0.00607
O10 0.00068 -0.00563 0.00253
O11 0.00294 -0.00944 0.01095
O12 -0.00138 0.00168 0.00228
O13 0.00087 0.00112 -0.00533
O14 -0.00360 -0.00704 0.00109
O15 -0.00429 -0.00166 -0.00762
O16 0.00256 0.00360 -0.00565
O17 -0.00407 0.00186 0.00015
O18 0.00125 0.00563 -0.00168
F1 0.00123 -0.00246 0.00612
F2 -0.00092 0.00069 0.00465
F3 -0.01704 0.00027 0.01842
F4 -0.00186 0.00355 -0.00018
F5 -0.00223 0.00516 0.00118
F6 0.00139 -0.00229 0.01579
Cd1 -0.00417 -0.00476 0.01603
Cd2 -0.00421 -0.01557 -0.01514
Cd3 -0.00151 -0.00143 -0.00801
Cd4 -0.00221 0.00436 -0.00477
Cd5 0.00063 0.00290 -0.01251
Pb1 -0.01666 0.02983 0.00528
Bi1 0.00452 -0.01759 0.01911
Bi2 0.01488 -0.00829 0.18409
Bi3 0.00575 0.01813 0.01878
Bi4 0.00912 -0.00784 -0.03118
Bi5 0.01480 -0.02249 0.01731
Bi6 0.01182 0.00920 -0.04451

Bi3 moved by 0.01500 -0.00001 -0.00001
O1 -0.00847 0.00610 0.00432
O2 0.03208 0.01422 -0.02440
O3 0.00004 -0.00209 0.00009
O4 0.00126 -0.00439 0.00218
O5 0.00201 -0.00298 0.00223
O6 0.00270 -0.00197 -0.00071
O7 0.03571 0.01307 0.02293
O8 0.00130 -0.00116 -0.00145
O9 0.00245 0.00199 -0.00442
O10 0.00166 -0.00415 0.00111
O11 0.00069 -0.00157 -0.00024
O12 -0.00156 0.00091 0.00248
O13 0.09124 -0.06053 -0.02247
O14 -0.00046 -0.00001 -0.00199
O15 -0.00341 0.00246 0.00106
O16 0.01795 -0.01552 -0.00159
O17 0.00336 -0.00309 0.00097
O18 0.00324 0.00371 -0.00116
F1 0.00079 -0.00171 -0.00006
F2 -0.00119 0.00113 -0.00058
F3 -0.00037 -0.00670 -0.00511
F4 0.00331 0.00459 0.00369
F5 0.00461 0.00088 -0.00225
F6 -0.00077 -0.00069 0.00247
Cd1 0.02120 0.00694 0.00279
Cd2 0.00686 0.00533 -0.00161
Cd3 -0.00385 0.00009 0.00051
Cd4 -0.00094 0.00162 0.00064
Cd5 0.00101 0.00080 -0.00018
Pb1 -0.00202 0.00061 -0.00166
Bi1 -0.03089 -0.00716 -0.00557
Bi2 0.03138 0.00120 0.00033
Bi3 -0.17027 0.07212 0.02330
Bi4 -0.00786 -0.00370 -0.00501
Bi5 -0.03647 -0.02109 0.00840
Bi6 0.00366 0.00070 0.00090

Bi3 moved by -0.01500 0.00001 0.00001
O1 0.01320 -0.00687 -0.00200
O2 -0.03224 -0.01400 0.01808
O3 0.00232 0.00013 -0.00575
O4 -0.00131 0.00231 -0.00157
O5 -0.00073 0.00111 -0.00085
O6 -0.00539 0.00123 0.00273
O7 -0.02895 -0.01054 -0.02014
O8 0.00134 -0.00110 -0.00152
O9 -0.00531 -0.00221 0.00141
O10 -0.00005 -0.00481 0.00190
O11 0.00030 -0.00167 -0.00114
O12 -0.00167 0.00083 0.00265
O13 -0.08952 0.06292 0.01938
O14 0.00010 0.00023 -0.00153
O15 -0.00162 0.00269 -0.00266
O16 -0.01617 0.01664 0.00020
O17 0.00271 -0.00611 -0.00178
O18 -0.00093 0.00510 0.00009
F1 0.00074 -0.00164 0.00037
F2 -0.00117 0.00129 -0.00046
F3 -0.00781 0.00493 0.00728
F4 -0.00592 0.00477 -0.00688
F5 0.00013 0.00056 0.00254
F6 -0.00191 -0.00089 0.00185
Cd1 -0.02251 -0.01121 -0.00109
Cd2 -0.00925 -0.00647 0.00165
Cd3 0.00080 0.00053 0.00054
Cd4 -0.00183 0.00025 -0.00012
Cd5 0.00070 0.00071 -0.00004
Pb1 0.00154 -0.00047 0.00098
Bi1 0.02041 0.01453 0.00298
Bi2 -0.03024 -0.00138 0.00484
Bi3 0.16852 -0.06348 -0.01309
Bi4 0.01476 -0.00635 -0.00539
Bi5 0.03378 0.01713 -0.00552
Bi6 0.00314 0.00124 0.00204

Bi3 moved by -0.00075 0.01498 0.00004
O1 0.00768 -0.02096 -0.00418
O2 -0.00023 0.01701 0.00124
O3 0.00196 -0.00751 0.00417
O4 0.00171 -0.02313 -0.00332
O5 0.00284 -0.00809 0.00298
O6 -0.00395 -0.01258 -0.00973
O7 0.01278 0.02822 0.01164
O8 0.00111 -0.00125 -0.00136
O9 -0.00130 -0.01545 0.00670
O10 0.00119 -0.00160 -0.00085
O11 0.00138 -0.00389 0.00026
O12 -0.00140 0.00097 0.00247
O13 -0.07289 0.09237 0.01695
O14 -0.00101 -0.00150 -0.00265
O15 -0.00278 0.00367 -0.00685
O16 -0.00291 -0.00003 0.00353
O17 0.00435 -0.00855 0.00179
O18 0.00118 0.00134 0.00127
F1 0.00118 -0.00187 0.00173
F2 -0.00151 0.00133 0.00056
F3 -0.00575 -0.01257 -0.01029
F4 -0.00157 0.01216 -0.00694
F5 0.00710 0.00133 0.00199
F6 -0.00246 -0.00214 0.00190
Cd1 -0.00066 0.00110 0.02322
Cd2 0.00224 0.02088 -0.00580
Cd3 -0.00107 0.00181 -0.00954
Cd4 -0.00225 -0.00011 0.00010
Cd5 0.00092 0.00153 -0.00145
Pb1 -0.00401 0.00790 0.00518
Bi1 -0.01932 -0.00845 -0.01356
Bi2 0.01136 0.02970 -0.00488
Bi3 0.07660 -0.21825 -0.02895
Bi4 -0.00267 0.01749 0.01576
Bi5 -0.01201 0.10566 0.00907
Bi6 0.00411 0.00342 -0.00219

Bi3 moved by 0.00075 -0.01498 -0.00004
O1 -0.00288 0.02021 0.00639
O2 0.00027 -0.01648 -0.00841
O3 0.00037 0.00550 -0.00978
O4 -0.00189 0.02131 0.00405
O5 -0.00160 0.00628 -0.00149
O6 0.00123 0.01180 0.01160
O7 -0.00680 -0.02611 -0.01041
O8 0.00152 -0.00100 -0.00161
O9 -0.00152 0.01525 -0.00968
O10 0.00042 -0.00734 0.00388
O11 -0.00038 0.00063 -0.00159
O12 -0.00184 0.00077 0.00267
O13 0.07204 -0.08921 -0.01970
O14 0.00065 0.00172 -0.00086
O15 -0.00221 0.00154 0.00524
O16 0.00524 0.00311 -0.00515
O17 0.00176 -0.00074 -0.00260
O18 0.00107 0.00745 -0.00228
F1 0.00036 -0.00146 -0.00138
F2 -0.00086 0.00111 -0.00155
F3 -0.00215 0.01082 0.01255
F4 -0.00107 -0.00287 0.00391
F5 -0.00234 0.00012 -0.00164
F6 -0.00017 0.00056 0.00251
Cd1 -0.00062 -0.00576 -0.02154
Cd2 -0.00455 -0.02208 0.00580
Cd3 -0.00198 -0.00124 0.01046
Cd4 -0.00053 0.00195 0.00037
Cd5 0.00080 -0.00004 0.00115
Pb1 0.00347 -0.00772 -0.00577
Bi1 0.00886 0.01596 0.01082
Bi2 -0.01008 -0.02935 0.01014
Bi3 -0.07565 0.22269 0.04143
Bi4 0.00955 -0.02770 -0.02679
Bi5 0.00879 -0.10827 -0.00583
Bi6 0.00270 -0.00144 0.00504

Bi3 moved by -0.00293 -0.00089 0.01468
O1 -0.00197 0.01087 0.01428
O2 -0.02412 -0.01410 0.05608
O3 0.00492 0.00411 -0.01181
O4 0.00123 -0.00014 0.01372
O5 0.00389 -0.00117 -0.00421
O6 0.00045 0.00237 0.01489
O7 0.02028 0.01063 0.06810
O8 0.00249 -0.00031 -0.00234
O9 -0.00318 -0.00064 0.00731
O10 0.00042 -0.00679 0.00419
O11 -0.00064 0.00079 -0.00849
O12 -0.00258 0.00014 0.00298
O13 -0.03611 0.03058 0.03587
O14 -0.00056 0.00232 -0.00713
O15 -0.00312 -0.00434 -0.00384
O16 -0.00035 0.02297 0.02345
O17 -0.00127 0.00764 -0.00815
O18 0.00012 0.00722 -0.00145
F1 -0.00069 0.00091 -0.00828
F2 -0.00066 0.00253 -0.01015
F3 -0.00819 -0.00875 0.00830
F4 0.00294 0.00293 -0.00320
F5 -0.00403 -0.00053 -0.00814
F6 -0.00276 -0.00064 -0.00659
Cd1 0.00505 0.01508 -0.01140
Cd2 -0.00388 -0.00423 -0.00518
Cd3 -0.00067 -0.02117 0.01833
Cd4 -0.00068 0.00222 0.01156
Cd5 0.00112 -0.00171 0.01103
Pb1 0.00199 -0.00419 0.00399
Bi1 0.00019 -0.00424 0.06391
Bi2 -0.01574 -0.03946 -0.01210
Bi3 0.04459 -0.02591 -0.23127
Bi4 -0.00025 0.02358 0.00496
Bi5 0.01762 -0.00513 -0.03718
Bi6 0.00411 -0.00350 0.01794

Bi3 moved by 0.00293 0.00089 -0.01468
O1 0.00665 -0.01150 -0.01190
O2 0.02177 0.01271 -0.05974
O3 -0.00251 -0.00608 0.00629
O4 -0.00130 -0.00182 -0.01318
O5 -0.00268 -0.00070 0.00552
O6 -0.00313 -0.00306 -0.01273
O7 -0.01175 -0.00768 -0.06253
O8 0.00011 -0.00196 -0.00061
O9 0.00037 0.00047 -0.01057
O10 0.00121 -0.00204 -0.00127
O11 0.00163 -0.00404 0.00716
O12 -0.00062 0.00162 0.00213
O13 0.04117 -0.03267 -0.04056
O14 0.00021 -0.00210 0.00365
O15 -0.00188 0.00943 0.00229
O16 0.00197 -0.02176 -0.02517
O17 0.00732 -0.01675 0.00734
O18 0.00216 0.00146 0.00049
F1 0.00225 -0.00430 0.00864
F2 -0.00173 -0.00016 0.00919
F3 0.00028 0.00702 -0.00629
F4 -0.00580 0.00655 -0.00078
F5 0.00873 0.00197 0.00847
F6 0.00010 -0.00093 0.01093
Cd1 -0.00641 -0.01957 0.01271
Cd2 0.00148 0.00301 0.00537
Cd3 -0.00238 0.02237 -0.01750
Cd4 -0.00210 -0.00033 -0.01111
Cd5 0.00058 0.00327 -0.01127
Pb1 -0.00248 0.00430 -0.00477
Bi1 -0.01052 0.01152 -0.06515
Bi2 0.01661 0.03934 0.01685
Bi3 -0.04888 0.04048 0.23837
Bi4 0.00712 -0.03425 -0.01526
Bi5 -0.02034 0.00069 0.04007
Bi6 0.00272 0.00544 -0.01507

Bi4 moved by 0.01500 -0.00001 -0.00001
O1 0.00239 -0.00229 0.00408
O2 0.00040 0.00035 -0.00117
O3 0.00289 -0.00201 -0.00513
O4 0.01959 0.00379 0.00211
O5 0.03203 -0.02454 -0.01004
O6 -0.00170 0.00108 -0.00444
O7 0.00362 0.00188 0.00302
O8 0.00251 0.00023 -0.00348
O9 0.03395 0.02606 -0.00575
O10 0.00077 -0.00426 0.00136
O11 0.00303 -0.00368 0.00287
O12 -0.00191 0.00065 0.00322
O13 0.00333 -0.00380 -0.00073
O14 -0.00108 -0.00116 -0.00442
O15 -0.00211 0.00312 -0.00005
O16 0.00344 0.00690 -0.00270
O17 0.00214 -0.00516 -0.00068
O18 0.00164 0.00436 -0.00036
F1 0.00029 -0.00240 0.00021
F2 -0.00012 0.00443 0.00465
F3 0.01403 -0.00455 -0.00705
F4 0.00285 0.00899 -0.00229
F5 0.00278 0.00130 0.00062
F6 0.01885 0.00271 0.01816
Cd1 0.00044 -0.00310 0.00042
Cd2 0.04560 0.00123 0.01224
Cd3 -0.01730 -0.01068 0.00368
Cd4 -0.00323 0.00163 -0.00134
Cd5 0.01955 0.00612 -0.00994
Pb1 -0.00085 0.00132 0.00034
Bi1 -0.00567 0.00333 -0.00271
Bi2 0.00953 0.00318 -0.00126
Bi3 -0.01388 -0.00014 0.00083
Bi4 -0.15322 -0.00163 -0.00032
Bi5 -0.02398 -0.01371 -0.00746
Bi6 -0.00065 0.00045 0.01348

Bi4 moved by -0.01500 0.00001 0.00001
O1 0.00237 0.00149 -0.00182
O2 0.00035 0.00072 -0.00667
O3 -0.00049 0.00007 -0.00048
O4 -0.01928 -0.00597 -0.00081
O5 -0.02837 0.02014 0.01027
O6 -0.00103 -0.00181 0.00648
O7 0.00251 0.00037 -0.00176
O8 0.00010 -0.00247 0.00049
O9 -0.03691 -0.02730 0.00312
O10 0.00084 -0.00471 0.00165
O11 -0.00202 0.00043 -0.00421
O12 -0.00128 0.00111 0.00189
O13 0.00185 0.00135 -0.00358
O14 0.00073 0.00138 0.00091
O15 -0.00292 0.00204 -0.00152
O16 -0.00201 -0.00597 0.00139
O17 0.00394 -0.00403 -0.00011
O18 0.00063 0.00446 -0.00066
F1 0.00125 -0.00094 0.00010
F2 -0.00226 -0.00200 -0.00566
F3 -0.02397 0.00342 0.01077
F4 -0.00554 0.00048 -0.00068
F5 0.00194 0.00015 -0.00035
F6 -0.02236 -0.00448 -0.01526
Cd1 -0.00179 -0.00141 0.00107
Cd2 -0.04792 -0.00310 -0.01175
Cd3 0.01417 0.01140 -0.00259
Cd4 0.00046 0.00025 0.00184
Cd5 -0.01783 -0.00473 0.00956
Pb1 0.00037 -0.00118 -0.00106
Bi1 -0.00485 0.00403 0.00021
Bi2 -0.00849 -0.00311 0.00621
Bi3 0.00875 0.01322 0.01372
Bi4 0.16025 -0.00457 -0.01025
Bi5 0.02130 0.00975 0.01011
Bi6 0.00747 0.00151 -0.01061

Bi4 moved by -0.00075 0.01498 0.00004
O1 -0.00215 0.00498 0.00846
O2 0.00313 0.00164 -0.00726
O3 0.00022 0.00052 -0.00154
O4 -0.00063 0.02869 -0.01319
O5 -0.03581 0.05803 0.01146
O6 -0.00107 0.00049 0.00224
O7 0.00052 -0.00072 -0.00447
O8 0.00200 -0.00054 -0.00290
O9 0.02382 0.07165 -0.00497
O10 0.00070 -0.00332 0.00013
O11 -0.00150 0.00174 -0.00426
O12 -0.00196 0.00124 0.00319
O13 0.00397 -0.01395 0.00029
O14 0.00060 0.00193 -0.00128
O15 -0.00248 0.00161 -0.00061
O16 0.00071 -0.01140 0.00521
O17 0.00335 -0.00347 0.00015
O18 0.00093 0.00284 0.00069
F1 0.00071 -0.00543 -0.00346
F2 -0.00176 -0.00399 -0.00305
F3 0.00982 0.01334 -0.01474
F4 -0.00405 -0.01083 -0.00517
F5 0.00170 0.00002 -0.00036
F6 0.01690 0.01680 0.02336
Cd1 -0.00007 0.00005 -0.00184
Cd2 -0.00461 -0.00320 -0.02033
Cd3 -0.00321 0.05420 0.00849
Cd4 -0.00093 0.00177 0.00316
Cd5 -0.00581 -0.00076 0.01407
Pb1 -0.00088 -0.00111 -0.00071
Bi1 -0.00565 0.00385 -0.00093
Bi2 -0.00240 -0.00761 0.00444
Bi3 -0.00070 0.02951 0.03915
Bi4 0.01233 -0.23716 0.02289
Bi5 -0.01069 0.01182 -0.05300
Bi6 0.00488 -0.00328 -0.00333

Bi4 moved by 0.00075 -0.01498 -0.00004
O1 0.00688 -0.00587 -0.00617
O2 -0.00226 -0.00047 -0.00063
O3 0.00223 -0.00247 -0.00412
O4 0.00056 -0.03054 0.01382
O5 0.04040 -0.06282 -0.01150
O6 -0.00166 -0.00127 -0.00023
O7 0.00558 0.00296 0.00559
O8 0.00061 -0.00174 -0.00008
O9 -0.02954 -0.07849 0.00444
O10 0.00092 -0.00552 0.00281
O11 0.00249 -0.00501 0.00287
O12 -0.00125 0.00052 0.00194
O13 0.00123 0.01138 -0.00464
O14 -0.00095 -0.00174 -0.00227
O15 -0.00256 0.00351 -0.00098
O16 0.00070 0.01220 -0.00660
O17 0.00270 -0.00569 -0.00096
O18 0.00132 0.00585 -0.00165
F1 0.00092 0.00200 0.00388
F2 -0.00066 0.00634 0.00210
F3 -0.01777 -0.01477 0.01697
F4 0.00128 0.02038 0.00202
F5 0.00302 0.00144 0.00062
F6 -0.01957 -0.01802 -0.01910
Cd1 -0.00126 -0.00451 0.00335
Cd2 0.00236 0.00224 0.02049
Cd3 0.00022 -0.05374 -0.00787
Cd4 -0.00184 0.00016 -0.00271
Cd5 0.00760 0.00245 -0.01427
Pb1 0.00038 0.00127 0.00003
Bi1 -0.00489 0.00346 -0.00153
Bi2 0.00347 0.00763 0.00037
Bi3 -0.00454 -0.01642 -0.02385
Bi4 -0.00604 0.23582 -0.03497
Bi5 0.00799 -0.01574 0.05639
Bi6 0.00191 0.00517 0.00642

Bi4 moved by -0.00293 -0.00089 0.01468
O1 0.00643 0.00125 -0.00949
O2 -0.00263 -0.00238 -0.01367
O3 0.00051 0.00191 -0.02432
O4 0.00858 -0.00429 0.04558
O5 -0.01084 0.00189 0.03862
O6 -0.00126 0.00111 -0.01376
O7 0.00411 0.00062 -0.00839
O8 0.00082 -0.00284 0.00029
O9 -0.01619 -0.02677 0.04367
O10 0.00115 -0.00659 0.00284
O11 0.00105 -0.00169 -0.01466
O12 -0.00259 0.00020 0.00242
O13 0.00475 -0.00295 -0.00464
O14 -0.00168 -0.00065 -0.01335
O15 -0.00311 0.00121 -0.00928
O16 -0.00249 0.00458 0.00188
O17 0.00033 -0.00122 -0.01029
O18 0.00121 0.00620 -0.00167
F1 0.00304 -0.00607 0.00054
F2 -0.00240 -0.00016 -0.00426
F3 -0.02785 -0.00022 0.02918
F4 -0.00388 0.00945 0.00837
F5 -0.00079 0.00085 -0.00476
F6 0.00746 0.00331 0.01155
Cd1 0.00028 -0.00446 0.00804
Cd2 -0.01104 -0.01787 -0.02424
Cd3 0.00785 0.00972 -0.01469
Cd4 -0.00184 0.00391 0.00977
Cd5 0.00468 0.01415 0.01457
Pb1 -0.00219 0.00037 0.02178
Bi1 -0.00219 0.00200 0.01342
Bi2 0.00550 0.00494 0.03062
Bi3 -0.00025 0.02748 0.01809
Bi4 0.03930 0.03952 -0.20983
Bi5 -0.00590 -0.05065 0.04108
Bi6 0.00202 -0.00595 0.03899

Bi4 moved by 0.00293 0.00089 -0.01468
O1 -0.00165 -0.00203 0.01175
O2 0.00336 0.00342 0.00584
O3 0.00190 -0.00386 0.01868
O4 -0.00695 0.00146 -0.04120
O5 0.01286 -0.00461 -0.03751
O6 -0.00147 -0.00184 0.01582
O7 0.00204 0.00162 0.00966
O8 0.00183 0.00067 -0.00333
O9 0.01295 0.02545 -0.04638
O10 0.00047 -0.00235 0.00014
O11 -0.00011 -0.00151 0.01339
O12 -0.00059 0.00156 0.00267
O13 0.00044 0.00048 0.00035
O14 0.00133 0.00088 0.00981
O15 -0.00192 0.00395 0.00769
O16 0.00386 -0.00367 -0.00309
O17 0.00576 -0.00796 0.00949
O18 0.00104 0.00256 0.00069
F1 -0.00150 0.00273 -0.00029
F2 0.00002 0.00257 0.00315
F3 0.01808 -0.00098 -0.02566
F4 0.00123 -0.00003 -0.01133
F5 0.00550 0.00059 0.00502
F6 -0.01143 -0.00520 -0.00886
Cd1 -0.00162 -0.00008 -0.00657
Cd2 0.00851 0.01656 0.02396
Cd3 -0.01087 -0.00895 0.01584
Cd4 -0.00093 -0.00208 -0.00921
Cd5 -0.00292 -0.01278 -0.01470
Pb1 0.00174 -0.00025 -0.02250
Bi1 -0.00833 0.00538 -0.01588
Bi2 -0.00442 -0.00483 -0.02565
Bi3 -0.00491 -0.01408 -0.00354
Bi4 -0.03127 -0.04645 0.19557
Bi5 0.00323 0.04569 -0.03773
Bi6 0.00471 0.00794 -0.03613

Bi5 moved by 0.01500 -0.00001 -0.00001
O1 0.08194 -0.02263 -0.02808
O2 0.00527 0.00169 -0.00494
O3 0.00131 0.00018 0.00451
O4 0.04295 0.04176 -0.01067
O5 0.00441 -0.00077 0.00457
O6 0.04724 0.00131 0.04739
O7 0.00296 0.01118 0.00053
O8 0.00132 -0.00112 -0.00150
O9 0.02551 0.00558 0.00620
O10 0.00060 -0.00327 0.00109
O11 -0.00005 -0.00171 0.00151
O12 -0.00165 0.00092 0.00256
O13 0.06077 0.04110 -0.01064
O14 -0.00178 -0.00088 -0.00556
O15 0.00392 0.00559 0.00528
O16 0.09801 -0.05987 -0.03559
O17 0.00117 -0.01342 -0.00029
O18 0.00107 0.00408 0.00041
F1 0.00014 -0.00142 -0.00162
F2 -0.00104 0.00143 -0.00037
F3 -0.00226 0.00524 -0.00339
F4 -0.00029 0.00554 -0.00126
F5 0.00248 0.00040 0.00009
F6 0.00181 0.00097 0.00494
Cd1 0.04396 0.00485 -0.00124
Cd2 0.07456 0.00716 0.00008
Cd3 -0.00831 0.00290 0.00031
Cd4 -0.00055 0.00043 0.00079
Cd5 0.00107 -0.00009 0.00035
Pb1 -0.02026 0.00363 0.00426
Bi1 -0.00904 0.00479 -0.00522
Bi2 0.03852 -0.01933 -0.00757
Bi3 -0.03781 -0.00570 0.01900
Bi4 -0.01921 -0.01559 -0.01497
Bi5 -0.44520 -0.00784 0.02941
Bi6 0.00640 0.00288 -0.00038

Bi5 moved by -0.01500 0.00001 0.00001
O1 -0.08643 0.02557 0.03426
O2 -0.00448 -0.00068 -0.00290
O3 0.00111 -0.00211 -0.01020
O4 -0.04221 -0.04122 0.01029
O5 -0.00308 -0.00112 -0.00308
O6 -0.04948 -0.00186 -0.04305
O7 0.00321 -0.00888 0.00069
O8 0.00132 -0.00113 -0.00148
O9 -0.02847 -0.00574 -0.00979
O10 0.00101 -0.00569 0.00192
O11 0.00105 -0.00155 -0.00288
O12 -0.00159 0.00081 0.00257
O13 -0.05610 -0.04583 0.00647
O14 0.00145 0.00111 0.00209
O15 -0.00902 -0.00046 -0.00695
O16 -0.09061 0.05500 0.03162
O17 0.00491 0.00430 -0.00051
O18 0.00119 0.00471 -0.00145
F1 0.00140 -0.00193 0.00193
F2 -0.00134 0.00099 -0.00064
F3 -0.00566 -0.00700 0.00564
F4 -0.00236 0.00379 -0.00172
F5 0.00224 0.00105 0.00018
F6 -0.00449 -0.00254 -0.00064
Cd1 -0.04538 -0.00990 0.00337
Cd2 -0.07686 -0.00801 -0.00123
Cd3 0.00520 -0.00216 0.00072
Cd4 -0.00223 0.00146 -0.00027
Cd5 0.00066 0.00160 -0.00060
Pb1 0.01991 -0.00349 -0.00502
Bi1 -0.00148 0.00255 0.00276
Bi2 -0.03774 0.01977 0.01272
Bi3 0.03243 0.01877 -0.00431
Bi4 0.02607 0.00526 0.00468
Bi5 0.44545 0.00544 -0.02854
Bi6 0.00039 -0.00095 0.00331

Bi5 moved by -0.00075 0.01498 0.00004
O1 -0.02757 0.03528 0.01258
O2 -0.00850 -0.01958 0.00267
O3 -0.00205 -0.00075 -0.00881
O4 0.04658 0.09817 -0.02132
O5 -0.00151 0.00702 0.00451
O6 0.00311 0.02328 0.01024
O7 0.00269 -0.01008 0.01343
O8 0.00143 -0.00115 -0.00143
O9 -0.00191 0.03007 -0.00826
O10 0.00069 -0.00667 0.00297
O11 0.00030 -0.00018 0.00080
O12 -0.00182 0.00080 0.00273
O13 0.05793 0.08930 -0.00775
O14 -0.00018 0.00073 -0.00087
O15 -0.00201 0.00799 0.00534
O16 -0.06454 0.08532 0.02433
O17 0.00431 -0.00729 -0.00060
O18 0.00180 0.00674 -0.00257
F1 0.00039 -0.00029 0.00078
F2 -0.00073 0.00238 0.00014
F3 -0.00472 -0.01075 0.00518
F4 -0.00140 0.00108 -0.00662
F5 0.00291 0.00016 0.00191
F6 0.00376 0.00081 0.00918
Cd1 0.00440 -0.01826 -0.02462
Cd2 -0.00332 -0.03708 -0.00707
Cd3 -0.00020 -0.00664 0.00937
Cd4 -0.00076 -0.00043 -0.00184
Cd5 0.00044 -0.00125 -0.00269
Pb1 0.00020 -0.00626 0.00646
Bi1 -0.00321 0.01257 -0.00913
Bi2 0.00541 0.03076 0.02697
Bi3 -0.01976 0.11230 0.00628
Bi4 -0.00718 0.00855 -0.05563
Bi5 0.01241 -0.42839 0.01309
Bi6 0.00257 0.00169 0.00021

Bi5 moved by 0.00075 -0.01498 -0.00004
O1 0.03107 -0.03612 -0.00988
O2 0.00940 0.02060 -0.01066
O3 0.00444 -0.00111 0.00313
O4 -0.04199 -0.09350 0.01881
O5 0.00275 -0.00882 -0.00310
O6 -0.00625 -0.02431 -0.00897
O7 0.00339 0.01241 -0.01235
O8 0.00121 -0.00110 -0.00155
O9 -0.00070 -0.03041 0.00561
O10 0.00092 -0.00227 0.00002
O11 0.00069 -0.00306 -0.00218
O12 -0.00141 0.00094 0.00240
O13 -0.05810 -0.10016 0.00407
O14 -0.00015 -0.00049 -0.00259
O15 -0.00306 -0.00296 -0.00697
O16 0.07075 -0.08712 -0.02748
O17 0.00176 -0.00177 -0.00022
O18 0.00046 0.00203 0.00157
F1 0.00114 -0.00307 -0.00048
F2 -0.00164 0.00002 -0.00115
F3 -0.00308 0.00909 -0.00283
F4 -0.00126 0.00825 0.00370
F5 0.00179 0.00128 -0.00167
F6 -0.00639 -0.00235 -0.00483
Cd1 -0.00576 0.01406 0.02627
Cd2 0.00102 0.03572 0.00724
Cd3 -0.00289 0.00749 -0.00837
Cd4 -0.00202 0.00234 0.00235
Cd5 0.00128 0.00276 0.00246
Pb1 -0.00059 0.00628 -0.00738
Bi1 -0.00728 -0.00527 0.00687
Bi2 -0.00438 -0.03096 -0.02192
Bi3 0.01479 -0.10099 0.00827
Bi4 0.01408 -0.01886 0.04455
Bi5 -0.01824 0.43113 -0.00548
Bi6 0.00422 0.00022 0.00271

Bi5 moved by -0.00293 -0.00089 0.01468
O1 -0.04466 0.01486 0.04919
O2 -0.00753 -0.00647 0.00490
O3 0.00568 -0.00700 -0.00635
O4 -0.02508 -0.04625 0.04883
O5 0.00402 0.00117 -0.01395
O6 0.04342 0.00480 0.11372
O7 0.00410 0.00226 0.01167
O8 0.00213 -0.00022 -0.00246
O9 0.00955 0.00661 0.04921
O10 0.00063 -0.00423 0.00096
O11 -0.00075 -0.00102 -0.01038
O12 -0.00214 0.00026 0.00288
O13 -0.02132 -0.01610 0.02811
O14 -0.00314 0.00016 -0.01401
O15 0.00317 0.00934 -0.01385
O16 -0.04380 0.02401 0.05152
O17 0.00023 -0.01117 -0.00786
O18 0.00102 0.00408 0.00047
F1 -0.00061 -0.00142 -0.01057
F2 -0.00159 0.00077 -0.00988
F3 -0.00802 0.00753 0.01226
F4 -0.00119 0.00244 0.00284
F5 0.00226 0.00054 -0.00242
F6 -0.00365 0.00258 -0.01275
Cd1 -0.00718 -0.02453 -0.00972
Cd2 -0.00956 -0.00650 -0.00868
Cd3 -0.00722 0.01472 0.02488
Cd4 -0.00277 -0.00134 0.01544
Cd5 0.00087 -0.00053 0.01869
Pb1 -0.01239 0.01335 0.05562
Bi1 -0.00440 0.00147 0.00050
Bi2 -0.00024 0.02876 -0.00989
Bi3 0.01218 0.01046 -0.03173
Bi4 -0.00005 -0.05752 0.03387
Bi5 0.11280 0.03416 -0.38078
Bi6 0.00516 -0.00008 0.01969

Bi5 moved by 0.00293 0.00089 -0.01468
O1 0.04705 -0.01463 -0.04679
O2 0.00830 0.00752 -0.01262
O3 -0.00321 0.00500 0.00084
O4 0.02607 0.04645 -0.04841
O5 -0.00280 -0.00310 0.01543
O6 -0.04144 -0.00460 -0.10452
O7 0.00200 0.00003 -0.01030
O8 0.00047 -0.00205 -0.00050
O9 -0.01459 -0.00633 -0.05795
O10 0.00099 -0.00472 0.00205
O11 0.00176 -0.00227 0.00903
O12 -0.00106 0.00149 0.00223
O13 0.02666 0.01378 -0.03273
O14 0.00279 0.00003 0.01053
O15 -0.00813 -0.00417 0.01212
O16 0.04631 -0.02409 -0.05256
O17 0.00584 0.00198 0.00710
O18 0.00124 0.00471 -0.00149
F1 0.00216 -0.00193 0.01090
F2 -0.00079 0.00165 0.00887
F3 0.00019 -0.00927 -0.01019
F4 -0.00147 0.00693 -0.00590
F5 0.00250 0.00093 0.00271
F6 0.00097 -0.00417 0.01707
Cd1 0.00561 0.01985 0.01098
Cd2 0.00758 0.00539 0.00907
Cd3 0.00419 -0.01419 -0.02415
Cd4 -0.00004 0.00321 -0.01492
Cd5 0.00086 0.00204 -0.01896
Pb1 0.01191 -0.01294 -0.05557
Bi1 -0.00613 0.00583 -0.00308
Bi2 0.00119 -0.02870 0.01448
Bi3 -0.01743 0.00287 0.04637
Bi4 0.00689 0.04825 -0.04481
Bi5 -0.11813 -0.04292 0.38245
Bi6 0.00163 0.00207 -0.01681

Bi6 moved by 0.01500 -0.00001 -0.00001
O1 0.00140 0.00076 0.00405
O2 -0.00464 -0.00144 -0.00488
O3 0.03470 -0.00958 -0.03799
O4 0.00177 -0.00003 0.00165
O5 0.00064 -0.00119 -0.00303
O6 -0.00020 -0.00289 -0.00579
O7 0.00420 0.00167 -0.00208
O8 0.00267 -0.00080 -0.00096
O9 -0.00118 0.00004 -0.00060
O10 0.00078 -0.00464 0.00162
O11 0.03006 -0.02499 0.01104
O12 0.00229 -0.00082 0.00157
O13 0.00214 -0.00131 -0.00196
O14 0.03088 0.04229 0.00938
O15 -0.00300 0.01354 0.00489
O16 0.00099 0.00018 -0.00188
O17 -0.00425 0.00100 -0.00411
O18 0.00116 0.00457 -0.00064
F1 0.00280 -0.00281 0.00192
F2 -0.00197 0.00421 -0.00266
F3 -0.00433 -0.00100 0.00161
F4 -0.00118 0.00487 -0.00146
F5 0.00383 0.00356 -0.00165
F6 0.00440 -0.00079 0.00564
Cd1 -0.00326 -0.00298 0.00024
Cd2 -0.00104 -0.00090 -0.00004
Cd3 -0.00285 -0.00036 0.00126
Cd4 -0.01752 -0.01076 -0.00271
Cd5 0.02246 0.00509 -0.00188
Pb1 0.07514 0.00645 -0.01289
Bi1 0.01435 -0.01188 0.00529
Bi2 -0.01312 0.00409 -0.00861
Bi3 -0.00235 0.00725 0.00811
Bi4 -0.00068 -0.00380 -0.00742
Bi5 0.00165 -0.00269 0.00378
Bi6 -0.17679 -0.01395 0.04117

Bi6 moved by -0.01500 0.00001 0.00001
O1 0.00338 -0.00161 -0.00179
O2 0.00540 0.00255 -0.00298
O3 -0.03177 0.00746 0.03046
O4 -0.00185 -0.00199 -0.00097
O5 0.00062 -0.00067 0.00439
O6 -0.00254 0.00218 0.00782
O7 0.00191 0.00055 0.00335
O8 -0.00015 -0.00152 -0.00190
O9 -0.00165 -0.00025 -0.00238
O10 0.00083 -0.00434 0.00140
O11 -0.02529 0.01868 -0.01163
O12 -0.00544 0.00273 0.00354
O13 0.00304 -0.00112 -0.00238
O14 -0.03211 -0.04449 -0.01336
O15 -0.00206 -0.00842 -0.00645
O16 0.00038 0.00075 0.00059
O17 0.00925 -0.00998 0.00254
O18 0.00109 0.00424 -0.00040
F1 -0.00125 -0.00054 -0.00160
F2 -0.00041 -0.00179 0.00164
F3 -0.00356 -0.00067 0.00058
F4 -0.00147 0.00448 -0.00151
F5 0.00076 -0.00200 0.00184
F6 -0.00713 -0.00086 -0.00112
Cd1 0.00191 -0.00152 0.00126
Cd2 -0.00133 -0.00027 0.00008
Cd3 -0.00021 0.00109 -0.00025
Cd4 0.01460 0.01256 0.00319
Cd5 -0.02063 -0.00374 0.00179
Pb1 -0.07559 -0.00718 0.01131
Bi1 -0.02495 0.01958 -0.00789
Bi2 0.01436 -0.00405 0.01356
Bi3 -0.00286 0.00582 0.00652
Bi4 0.00745 -0.00639 -0.00317
Bi5 -0.00436 -0.00133 -0.00093
Bi6 0.18160 0.02202 -0.03518

Bi6 moved by -0.00075 0.01498 0.00004
O1 0.00032 0.00280 0.00370
O2 0.00269 0.00127 0.00071
O3 -0.01094 0.02456 0.01429
O4 0.00041 -0.00049 0.00266
O5 -0.00112 -0.00068 0.00651
O6 -0.00420 0.00315 -0.00177
O7 0.00133 -0.00113 0.00691
O8 0.00245 -0.00091 -0.00226
O9 -0.00160 -0.00022 0.00094
O10 0.00084 -0.00391 0.00107
O11 -0.03895 0.05125 -0.00944
O12 -0.00371 0.00222 0.00444
O13 0.00282 -0.00267 -0.00259
O14 0.03927 0.10783 0.01132
O15 -0.00473 -0.00875 -0.01006
O16 0.00074 -0.00164 0.00033
O17 0.02162 0.01667 0.01092
O18 0.00106 0.00373 -0.00003
F1 0.00279 -0.00874 0.00351
F2 -0.00246 -0.00722 0.00026
F3 -0.00439 0.00009 0.00270
F4 -0.00137 0.00383 -0.00171
F5 0.00738 -0.01393 0.00276
F6 0.00327 0.01215 -0.00083
Cd1 0.00125 0.00080 0.00411
Cd2 -0.00186 -0.00029 -0.00261
Cd3 -0.00177 0.00495 -0.00202
Cd4 -0.00606 0.05077 0.00355
Cd5 0.00648 0.01195 -0.01928
Pb1 0.00888 -0.02350 0.05018
Bi1 -0.01695 0.01736 -0.01686
Bi2 0.00055 -0.00517 -0.00567
Bi3 -0.00290 0.00891 0.00286
Bi4 0.00311 -0.00940 -0.01250
Bi5 0.00041 -0.00114 0.00071
Bi6 -0.00472 -0.23457 -0.04684

Bi6 moved by 0.00075 -0.01498 -0.00004
O1 0.00449 -0.00369 -0.00146
O2 -0.00187 -0.00007 -0.00851
O3 0.01304 -0.02630 -0.01961
O4 -0.00052 -0.00154 -0.00202
O5 0.00238 -0.00123 -0.00515
O6 0.00148 -0.00391 0.00378
O7 0.00482 0.00340 -0.00558
O8 0.00017 -0.00141 -0.00072
O9 -0.00124 0.00000 -0.00396
O10 0.00077 -0.00507 0.00195
O11 0.04304 -0.05660 0.00866
O12 0.00049 -0.00044 0.00069
O13 0.00236 0.00023 -0.00176
O14 -0.04437 -0.11514 -0.01627
O15 -0.00047 0.01375 0.00853
O16 0.00064 0.00256 -0.00162
O17 -0.01536 -0.02537 -0.01156
O18 0.00120 0.00509 -0.00100
F1 -0.00123 0.00537 -0.00328
F2 0.00003 0.00957 -0.00134
F3 -0.00349 -0.00175 -0.00053
F4 -0.00129 0.00553 -0.00130
F5 -0.00246 0.01531 -0.00240
F6 -0.00600 -0.01377 0.00540
Cd1 -0.00260 -0.00528 -0.00267
Cd2 -0.00052 -0.00087 0.00267
Cd3 -0.00126 -0.00421 0.00313
Cd4 0.00354 -0.04943 -0.00304
Cd5 -0.00487 -0.01038 0.01916
Pb1 -0.00945 0.02392 -0.05104
Bi1 0.00607 -0.01019 0.01405
Bi2 0.00064 0.00513 0.01078
Bi3 -0.00232 0.00415 0.01179
Bi4 0.00371 -0.00078 0.00197
Bi5 -0.00311 -0.00286 0.00217
Bi6 0.01349 0.24621 0.05004

Bi6 moved by -0.00293 -0.00089 0.01468
O1 0.00696 -0.00663 -0.00904
O2 0.00670 0.00804 -0.01260
O3 -0.04421 0.00512 0.09572
O4 -0.00451 0.00151 -0.01621
O5 0.00273 0.00135 -0.00557
O6 -0.00118 -0.00444 -0.00559
O7 0.00421 0.00384 -0.00622
O8 -0.00065 -0.00151 0.00012
O9 -0.00138 0.00314 -0.01308
O10 0.00074 -0.00389 0.00118
O11 -0.01764 0.00762 0.03469
O12 -0.00187 0.00381 0.00259
O13 0.00323 -0.00082 -0.00541
O14 0.00198 0.00639 0.03253
O15 -0.00031 0.00404 0.00714
O16 0.00109 0.00330 -0.00620
O17 0.01226 -0.00412 0.02628
O18 0.00119 0.00384 -0.00017
F1 -0.00026 0.00032 0.00175
F2 -0.00039 0.00067 0.00212
F3 -0.00095 -0.00206 -0.00682
F4 -0.00173 0.00360 -0.00816
F5 0.00560 0.00287 0.00925
F6 -0.00716 0.00122 -0.01310
Cd1 -0.00153 -0.00075 0.00287
Cd2 -0.00104 -0.00196 0.00986
Cd3 -0.00109 -0.00054 0.00539
Cd4 0.00034 -0.00438 -0.01390
Cd5 -0.01416 -0.01518 -0.00178
Pb1 -0.02740 0.04265 -0.02653
Bi1 -0.01089 -0.01680 -0.00044
Bi2 0.00752 -0.00412 0.05179
Bi3 -0.00318 0.00264 0.02365
Bi4 0.01621 -0.00942 0.03552
Bi5 -0.00385 -0.00334 0.01890
Bi6 0.07458 -0.02604 -0.21057

Bi6 moved by 0.00293 0.00089 -0.01468
O1 -0.00218 0.00578 0.01122
O2 -0.00601 -0.00695 0.00467
O3 0.05180 -0.00772 -0.11098
O4 0.00442 -0.00342 0.01673
O5 -0.00147 -0.00314 0.00699
O6 -0.00148 0.00373 0.00747
O7 0.00192 -0.00161 0.00740
O8 0.00319 -0.00079 -0.00301
O9 -0.00146 -0.00329 0.00999
O10 0.00088 -0.00509 0.00184
O11 0.01824 -0.01061 -0.03582
O12 -0.00134 -0.00199 0.00247
O13 0.00196 -0.00161 0.00103
O14 -0.00204 -0.00571 -0.03599
O15 -0.00479 0.00102 -0.00885
O16 0.00028 -0.00235 0.00487
O17 -0.00695 -0.00479 -0.02786
O18 0.00106 0.00498 -0.00087
F1 0.00180 -0.00364 -0.00132
F2 -0.00198 0.00172 -0.00304
F3 -0.00694 0.00038 0.00896
F4 -0.00093 0.00570 0.00515
F5 -0.00096 -0.00134 -0.00906
F6 0.00427 -0.00307 0.01802
Cd1 0.00020 -0.00377 -0.00130
Cd2 -0.00135 0.00075 -0.00976
Cd3 -0.00194 0.00123 -0.00445
Cd4 -0.00317 0.00645 0.01434
Cd5 0.01557 0.01646 0.00123
Pb1 0.02739 -0.04281 0.02621
Bi1 0.00047 0.02425 -0.00188
Bi2 -0.00628 0.00424 -0.04746
Bi3 -0.00201 0.01044 -0.00892
Bi4 -0.00906 -0.00083 -0.04551
Bi5 0.00115 -0.00077 -0.01587
Bi6 -0.07228 0.02811 0.22332
```

### The modes' shifts

Each relaxed mode's eigenvector was applied to the two cells' dynamical matrices, which gives its frequency in each to first order and keeps the modes paired. The bulk modulus from the two cells is 1.2083/0.02400 = 50.3 GPa. For the highest mode the slope is (1590.12 − 1590.98)/1.2083 = -0.71 cm⁻¹ per GPa, and its Grüneisen parameter, the modulus times the slope over the frequency, is 50.3 × -0.71/1590.8 = -0.02. An error bar is half the difference between the slopes from squeezing and from stretching, so it holds both the noise and the curvature.

| cm⁻¹ | Symmetry | Squeezed | Stretched | Slope (cm⁻¹ per GPa) | Grüneisen parameter | Kinetic energy and motion |
| --- | --- | --- | --- | --- | --- | --- |
| 37.48 | A | 38.77 | 36.65 | 1.75 ± 0.33 | 2.35 | Bi 67% |
| 40.07 | A | 39.90 | 40.43 | -0.43 ± 0.18 | -0.54 | Bi 45%, Cd 26% |
| 44.35 | A | 45.45 | 43.71 | 1.44 ± 0.34 | 1.63 | Bi 44%, O 23%, Cd 20% |
| 48.77 | A | 50.48 | 48.31 | 1.79 ± 0.97 | 1.85 | Bi 37%, O 31%, Cd 17% |
| 51.18 | A | 52.10 | 50.82 | 1.06 ± 0.43 | 1.04 | Bi 44%, O 29%, Cd 18% |
| 53.60 | A | 53.68 | 54.16 | -0.40 ± 0.55 | -0.37 | Bi 53%, Cd 17% |
| 53.98 | A | 55.94 | 53.20 | 2.27 ± 0.90 | 2.12 | O 59%, Bi 28% |
| 60.39 | A | 60.43 | 60.65 | -0.18 ± 0.26 | -0.15 | Cd 42%, Bi 35% |
| 61.98 | A | 63.06 | 61.35 | 1.41 ± 0.32 | 1.15 | O 34%, Bi 33%, Cd 27% |
| 62.62 | A | 64.08 | 61.78 | 1.90 ± 0.45 | 1.53 | O 43%, Bi 29%, Cd 20% |
| 69.24 | A | 69.94 | 68.76 | 0.98 ± 0.14 | 0.71 | O 47%, Cd 22%, Bi 17% |
| 73.41 | A | 74.46 | 72.76 | 1.41 ± 0.30 | 0.97 | Bi 44%, Cd 24%, O 17% |
| 74.89 | A | 76.63 | 73.43 | 2.66 ± 0.15 | 1.79 | O 56%, Bi 26% |
| 78.59 | A | 78.40 | 79.03 | -0.52 ± 0.23 | -0.33 | Bi 47%, Cd 27%, O 18% |
| 80.85 | A | 81.40 | 80.49 | 0.76 ± 0.14 | 0.47 | Bi 41%, Cd 27% |
| 82.62 | A | 82.95 | 82.43 | 0.43 ± 0.10 | 0.26 | O 34%, Bi 24%, Cd 22% |
| 85.54 | A | 86.24 | 85.13 | 0.91 ± 0.21 | 0.54 | Bi 37%, O 27%, Cd 23% |
| 86.02 | A | 86.15 | 86.16 | -0.01 ± 0.24 | -0.01 | Cd 30%, Bi 23%, O 20% |
| 91.60 | A | 92.19 | 91.28 | 0.75 ± 0.21 | 0.41 | Bi 45%, Cd 25%, O 21% |
| 93.11 | A | 94.66 | 92.01 | 2.20 ± 0.30 | 1.19 | O 36%, Cd 26%, Bi 17% |
| 97.15 | A | 97.78 | 96.61 | 0.97 ± 0.05 | 0.50 | Cd 47%, Bi 22%, F 15% |
| 98.31 | A | 100.61 | 96.42 | 3.46 ± 0.23 | 1.77 | O 30%, Cd 30%, Bi 20% |
| 100.12 | A | 100.93 | 99.45 | 1.23 ± 0.07 | 0.62 | Bi 54%, Cd 28% |
| 101.53 | A | 102.45 | 100.85 | 1.33 ± 0.15 | 0.66 | Cd 40%, Bi 32%, O 19% |
| 104.81 | A | 105.97 | 104.26 | 1.42 ± 0.45 | 0.68 | O 28%, Cd 27%, F 24% |
| 109.05 | A | 110.08 | 108.17 | 1.58 ± 0.08 | 0.73 | Bi 41%, Cd 28%, O 15% |
| 111.36 | A | 112.01 | 110.80 | 1.00 ± 0.05 | 0.45 | Cd 45%, Bi 24%, F 19% |
| 114.71 | A | 116.08 | 113.46 | 2.16 ± 0.03 | 0.95 | Cd 50%, Bi 24% |
| 116.26 | A | 121.29 | 112.20 | 7.53 ± 0.54 | 3.26 | O 81% |
| 121.07 | A | 121.52 | 120.84 | 0.56 ± 0.16 | 0.23 | Cd 47%, Bi 24%, F 19% |
| 124.08 | A | 125.09 | 123.34 | 1.45 ± 0.18 | 0.59 | Bi 35%, Cd 22%, O 19% |
| 125.01 | A | 125.72 | 124.60 | 0.93 ± 0.21 | 0.38 | F 54%, Bi 20% |
| 129.31 | A | 130.87 | 128.13 | 2.27 ± 0.23 | 0.88 | F 31%, Bi 28%, O 21% |
| 133.86 | A | 138.31 | 130.19 | 6.72 ± 0.40 | 2.53 | O 69% |
| 134.72 | A | 137.27 | 132.61 | 3.86 ± 0.24 | 1.44 | O 42%, Cd 22%, F 17% |
| 135.94 | A | 136.47 | 135.51 | 0.79 ± 0.07 | 0.29 | F 33%, Cd 29% |
| 138.47 | A | 139.31 | 137.71 | 1.33 ± 0.02 | 0.48 | Cd 39%, Bi 27%, F 19% |
| 144.57 | A | 144.96 | 144.31 | 0.54 ± 0.10 | 0.19 | F 39%, Bi 27%, O 16% |
| 145.66 | A | 147.87 | 143.83 | 3.34 ± 0.20 | 1.15 | Bi 37%, Cd 21%, F 17% |
| 149.51 | A | 154.98 | 144.81 | 8.41 ± 0.34 | 2.83 | O 68% |
| 150.55 | A | 152.20 | 149.18 | 2.50 ± 0.15 | 0.84 | Cd 40%, F 23%, O 21% |
| 157.88 | A | 159.27 | 156.70 | 2.12 ± 0.10 | 0.68 | Bi 43%, O 29%, F 17% |
| 159.69 | A | 162.82 | 157.35 | 4.52 ± 0.51 | 1.43 | O 56%, F 17% |
| 164.21 | A | 165.01 | 163.51 | 1.24 ± 0.05 | 0.38 | Bi 36%, F 22%, Cd 16% |
| 165.91 | A | 167.95 | 164.17 | 3.13 ± 0.15 | 0.95 | F 52%, O 25% |
| 169.62 | A | 171.08 | 168.39 | 2.23 ± 0.12 | 0.66 | Bi 34%, O 25%, Cd 24% |
| 175.34 | A | 177.62 | 173.25 | 3.62 ± 0.03 | 1.04 | F 47%, Bi 18%, O 17% |
| 177.53 | A | 179.53 | 175.65 | 3.22 ± 0.02 | 0.91 | Cd 48%, Bi 18%, O 16% |
| 179.56 | A | 181.80 | 177.58 | 3.49 ± 0.10 | 0.98 | O 41%, Bi 27%, Cd 15% |
| 183.39 | A | 182.21 | 184.63 | -2.00 ± 0.12 | -0.55 | F 44%, Bi 20%, O 17% |
| 186.88 | A | 188.66 | 185.48 | 2.63 ± 0.23 | 0.71 | O 32%, Cd 27%, F 25% |
| 192.97 | A | 194.89 | 191.26 | 3.00 ± 0.08 | 0.78 | O 54%, F 23% |
| 203.31 | A | 205.16 | 201.68 | 2.88 ± 0.09 | 0.71 | O 38%, F 23%, Bi 20% |
| 212.44 | A | 213.61 | 211.42 | 1.81 ± 0.07 | 0.43 | O 41%, F 30%, Cd 18% |
| 216.58 | A | 217.85 | 215.50 | 1.95 ± 0.09 | 0.45 | O 42%, F 33% |
| 222.32 | A | 223.77 | 220.96 | 2.32 ± 0.01 | 0.53 | F 42%, O 36% |
| 227.53 | A | 229.81 | 225.37 | 3.67 ± 0.03 | 0.81 | O 40%, F 37% |
| 232.84 | A | 233.18 | 232.58 | 0.50 ± 0.05 | 0.11 | F 56%, O 31% |
| 235.08 | A | 237.50 | 232.90 | 3.80 ± 0.07 | 0.81 | O 74%, F 16% |
| 237.57 | A | 239.06 | 236.24 | 2.33 ± 0.05 | 0.49 | O 47%, F 39% |
| 240.13 | A | 242.51 | 238.04 | 3.71 ± 0.12 | 0.78 | O 63%, F 25% |
| 252.23 | A | 254.18 | 250.48 | 3.06 ± 0.06 | 0.61 | O 71%, F 18% |
| 254.25 | A | 255.81 | 252.79 | 2.50 ± 0.01 | 0.49 | O 49%, F 42% |
| 262.90 | A | 265.40 | 260.55 | 4.02 ± 0.02 | 0.77 | O 70%, F 17% |
| 269.43 | A | 271.83 | 267.06 | 3.94 ± 0.12 | 0.74 | F 57%, O 30% |
| 281.48 | A | 284.04 | 279.11 | 4.07 ± 0.03 | 0.73 | O 68%, F 19% |
| 283.08 | A | 286.42 | 279.83 | 5.45 ± 0.12 | 0.97 | O 50%, F 43% |
| 295.27 | A | 297.86 | 292.77 | 4.21 ± 0.08 | 0.72 | O 72%, F 21% |
| 312.36 | A | 315.96 | 308.80 | 5.92 ± 0.19 | 0.95 | F 50%, O 40% |
| 327.74 | A | 329.33 | 326.18 | 2.61 ± 0.07 | 0.40 | O 75%, F 17% |
| 335.75 | A | 338.73 | 332.80 | 4.91 ± 0.15 | 0.74 | O 64%, F 30% |
| 341.38 | A | 343.78 | 338.99 | 3.96 ± 0.14 | 0.58 | O 80%, F 17% |
| 349.34 | A | 351.35 | 347.31 | 3.35 ± 0.14 | 0.48 | O 83% |
| 357.29 | A | 361.48 | 353.17 | 6.88 ± 0.19 | 0.97 | F 48%, O 44% |
| 364.72 | A | 366.99 | 362.45 | 3.76 ± 0.14 | 0.52 | O 77%, F 17% |
| 368.00 | A | 370.22 | 365.78 | 3.67 ± 0.13 | 0.50 | O 72%, F 24% |
| 377.65 | A | 379.29 | 375.98 | 2.74 ± 0.12 | 0.37 | O 63%, F 31% |
| 384.89 | A | 389.56 | 380.17 | 7.77 ± 0.32 | 1.02 | F 51%, O 38% |
| 390.30 | A | 393.21 | 387.42 | 4.79 ± 0.15 | 0.62 | O 91%; stretches Bi–O |
| 400.76 | A | 404.03 | 397.51 | 5.40 ± 0.17 | 0.68 | O 92%; stretches Bi–O |
| 402.32 | A | 402.89 | 401.72 | 0.97 ± 0.06 | 0.12 | O 79%, F 16%; stretches Bi–O |
| 409.88 | A | 411.43 | 408.35 | 2.55 ± 0.07 | 0.31 | O 68%, F 30% |
| 415.78 | A | 418.64 | 412.92 | 4.74 ± 0.17 | 0.57 | O 78%, F 17%; stretches Bi–O |
| 422.99 | A | 425.33 | 420.46 | 4.03 ± 0.30 | 0.48 | O 90%; stretches Bi–O |
| 430.96 | A | 431.52 | 430.28 | 1.02 ± 0.14 | 0.12 | O 93%; stretches Bi–O |
| 446.15 | A | 449.68 | 442.59 | 5.87 ± 0.23 | 0.66 | O 92%; stretches Bi–O |
| 465.48 | A | 467.73 | 463.18 | 3.77 ± 0.18 | 0.41 | O 91%; stretches Bi–O |
| 474.41 | A | 476.99 | 471.81 | 4.29 ± 0.18 | 0.45 | O 92%; stretches Bi–O |
| 477.30 | A | 480.01 | 474.56 | 4.51 ± 0.19 | 0.48 | O 88%; stretches Bi–O |
| 485.58 | A | 488.99 | 482.04 | 5.75 ± 0.31 | 0.60 | O 95%; stretches Bi–O |
| 489.68 | A | 494.24 | 485.02 | 7.63 ± 0.34 | 0.78 | O 93%; stretches Bi–O |
| 497.49 | A | 498.52 | 496.36 | 1.79 ± 0.15 | 0.18 | O 94%; stretches Bi–O |
| 504.69 | A | 507.36 | 501.98 | 4.45 ± 0.20 | 0.44 | O 94%; stretches Pb–O and Bi–O |
| 513.88 | A | 518.27 | 509.49 | 7.27 ± 0.27 | 0.71 | O 94% |
| 521.63 | A | 524.53 | 518.69 | 4.83 ± 0.21 | 0.47 | O 96%; stretches Bi–O |
| 530.13 | A | 531.77 | 528.48 | 2.73 ± 0.12 | 0.26 | O 96%; stretches Bi–O |
| 554.31 | A | 559.69 | 548.89 | 8.93 ± 0.35 | 0.81 | O 95%; stretches Bi–O |
| 562.35 | A | 565.97 | 558.70 | 6.02 ± 0.25 | 0.54 | O 98%; stretches Bi–O |
| 569.82 | A | 571.90 | 567.55 | 3.60 ± 0.29 | 0.32 | O 94%; stretches Bi–O |
| 575.69 | A | 579.29 | 571.98 | 6.05 ± 0.31 | 0.53 | O 97%; stretches Bi–O |
| 600.44 | A | 602.81 | 598.08 | 3.91 ± 0.14 | 0.33 | O 97%; stretches Bi–O |
| 620.15 | A | 623.09 | 616.79 | 5.21 ± 0.53 | 0.42 | O 98%; stretches Bi–O |
| 636.34 | A | 638.36 | 634.08 | 3.54 ± 0.34 | 0.28 | O 97%; stretches Bi–O |
| 1585.57 | A | 1582.65 | 1587.59 | -4.09 ± 0.60 | -0.13 | O 100%; stretches O–O |
| 1590.82 | A | 1590.12 | 1590.98 | -0.71 ± 0.43 | -0.02 | O 100%; stretches O–O |

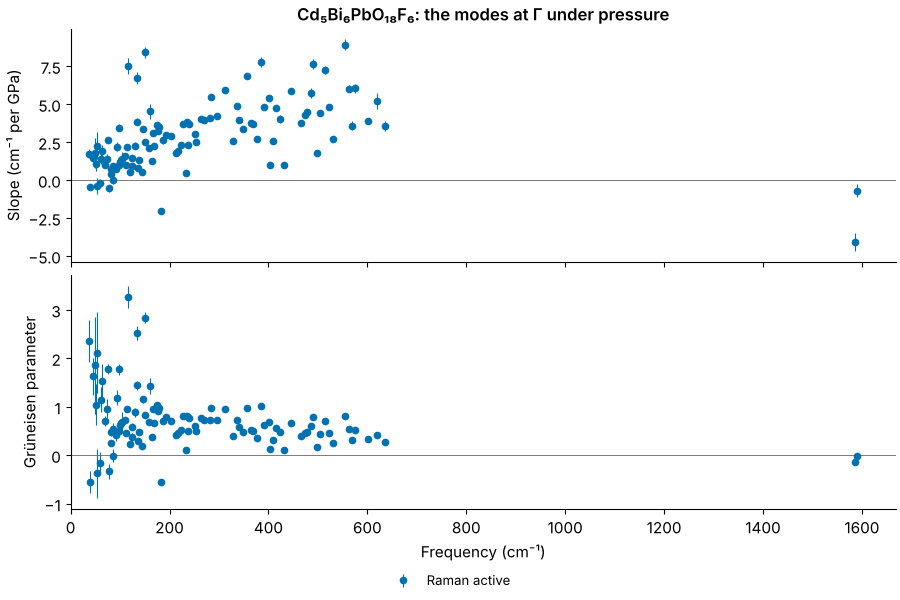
The slope with pressure (top) and the Grüneisen parameter (bottom) of each mode at Γ of ordering F1-1 (P1). An error bar is half the difference between the slopes from squeezing and from stretching.

The error bars are numerical, and rounded up. They leave out the functional's own error, which is usually the larger, and all effects of temperature.


```
Our DFT code, r²SCAN+rVV10 with spin, the forces in the squeezed cell: 36 atoms (P1 at rest), 5×4×3 k-points, 500 eV, 6 s (median of 217 runs) on one NVIDIA H100 GPU
Our DFT code, r²SCAN+rVV10 with spin, the forces in the stretched cell: 36 atoms (P1 at rest), 5×4×3 k-points, 500 eV, 7 s (median of 217 runs) on one NVIDIA H100 GPU
```

## The linear electro-optic effect: polymorph F1 of Cd5Bi6PbO18F6

### Ordering F1-1 (P1)

It stands for 60% of the polymorph at 300 K. Its modes are its own, so what follows isn't averaged with other orderings.

The modes are from r²SCAN+rVV10, and the response to a field from HSE06, in our DFT code. The log of the vibrations tells of the spins.

A field changes the inverse of ε∞ by r times the field, which is the linear electro-optic effect. In a field too fast for the crystal to change its shape, r has two parts. The electrons' is −4d/n⁴ along a principal axis, from the second-harmonic tensor d that was calculated for the second harmonics, in HSE06. In pm/V, with the light's pairs xx, yy, zz, yz, xz and xy as rows and the field along x, y and z as columns, it is:

```
 0.596  -0.422  -0.078
 0.621  -0.097  -0.014
 0.159   0.128   0.351
 0.188  -0.016   0.129
-0.091   0.185   0.150
-0.427   0.617   0.165
```

The ions' part comes from modes that both carry a dipole p and have a Raman tensor R. A field E moves the mode by p·E/ω², which changes ε∞ by 4πR/V times that. The dipoles and tensors are those calculated for the infrared and Raman spectra. The tensors are from frozen modes in HSE06, in version 0.2.0. Each mode gives the following to r₁₁, the largest entry of the whole, and to its own largest entry, in pm/V:

| cm⁻¹ | Symmetry | Size of p (e/√amu) | Size of R (Å²/√amu) | To r₁₁ | Its largest |
| --- | --- | --- | --- | --- | --- |
| 37.5 | A | 0.2468 | 0.574 | 1.3020 | 2.3834 |
| 40.1 | A | 0.1613 | 0.387 | 0.1417 | 0.9798 |
| 44.4 | A | 0.1062 | 0.346 | 0.1162 | 0.3326 |
| 48.8 | A | 0.2177 | 0.687 | 0.1665 | 0.8282 |
| 51.2 | A | 0.1021 | 0.610 | 0.2496 | 0.7032 |
| 53.6 | A | 0.0286 | 0.523 | 0.0006 | 0.1165 |
| 54.0 | A | 0.0428 | 0.891 | 0.0301 | 0.2871 |
| 60.4 | A | 0.0629 | 0.342 | 0.0977 | 0.1091 |
| 62.0 | A | 0.2036 | 0.415 | -0.1079 | 0.5920 |
| 62.6 | A | 0.1285 | 0.676 | -0.1427 | 0.3990 |
| 69.2 | A | 0.0465 | 0.694 | -0.0794 | 0.1442 |
| 73.4 | A | 0.0781 | 0.412 | 0.0399 | 0.1394 |
| 74.9 | A | 0.1477 | 0.490 | 0.0068 | 0.4771 |
| 78.6 | A | 0.1300 | 0.586 | 0.0961 | 0.1953 |
| 80.9 | A | 0.1323 | 0.354 | 0.0463 | 0.1287 |
| 82.6 | A | 0.1301 | 0.456 | 0.0306 | 0.1776 |
| 85.5 | A | 0.1646 | 0.277 | 0.0047 | 0.1882 |
| 86.0 | A | 0.1832 | 0.268 | 0.0038 | 0.1525 |
| 91.6 | A | 0.2002 | 0.933 | 0.2248 | 0.4718 |
| 93.1 | A | 0.1808 | 0.416 | 0.0004 | 0.1917 |
| 97.1 | A | 0.1792 | 0.622 | 0.0435 | 0.2180 |
| 98.3 | A | 0.0898 | 0.518 | 0.0225 | 0.1194 |
| 100.1 | A | 0.2676 | 0.768 | 0.5556 | 0.5556 |
| 101.5 | A | 0.3948 | 0.477 | 0.3526 | 0.5045 |
| 104.8 | A | 0.2694 | 0.799 | 0.0936 | 0.2917 |
| 109.0 | A | 0.1229 | 0.650 | -0.0115 | 0.1338 |
| 111.4 | A | 0.2111 | 0.328 | 0.0089 | 0.1431 |
| 114.7 | A | 0.1103 | 0.417 | 0.0146 | 0.0655 |
| 116.3 | A | 0.0735 | 0.703 | -0.0317 | 0.0625 |
| 121.1 | A | 0.0787 | 1.343 | 0.0263 | 0.1733 |
| 124.1 | A | 0.3380 | 0.640 | -0.0452 | 0.3517 |
| 125.0 | A | 0.3258 | 0.580 | 0.0403 | 0.3112 |
| 129.3 | A | 0.2534 | 1.150 | -0.0131 | 0.4394 |
| 133.9 | A | 0.1355 | 0.802 | 0.0250 | 0.1413 |
| 134.7 | A | 0.2137 | 0.581 | 0.0043 | 0.2216 |
| 135.9 | A | 0.2114 | 0.506 | 0.0104 | 0.1322 |
| 138.5 | A | 0.0463 | 0.781 | -0.0113 | 0.0514 |
| 144.6 | A | 0.2508 | 0.729 | -0.0008 | 0.2681 |
| 145.7 | A | 0.2187 | 0.975 | 0.0422 | 0.1973 |
| 149.5 | A | 0.0866 | 0.833 | 0.0165 | 0.0506 |
| 150.5 | A | 0.3600 | 1.312 | 0.1363 | 0.4332 |
| 157.9 | A | 0.2231 | 1.520 | 0.0421 | 0.3395 |
| 159.7 | A | 0.3514 | 1.292 | 0.1026 | 0.3277 |
| 164.2 | A | 0.3696 | 0.369 | 0.0481 | 0.1356 |
| 165.9 | A | 0.4171 | 0.806 | -0.0108 | 0.3269 |
| 169.6 | A | 0.2786 | 0.690 | 0.0025 | 0.2037 |
| 175.3 | A | 0.4003 | 1.664 | -0.0803 | 0.6304 |
| 177.5 | A | 0.2957 | 0.438 | 0.0249 | 0.0529 |
| 179.6 | A | 0.4069 | 0.904 | 0.0161 | 0.3980 |
| 183.4 | A | 0.2188 | 1.002 | 0.0087 | 0.1901 |
| 186.9 | A | 0.4557 | 0.551 | -0.0038 | 0.1742 |
| 193.0 | A | 0.4806 | 0.675 | 0.0388 | 0.2145 |
| 203.3 | A | 0.3836 | 1.139 | 0.0395 | 0.1859 |
| 212.4 | A | 0.3447 | 1.155 | 0.1327 | 0.2088 |
| 216.6 | A | 0.2952 | 0.967 | 0.0243 | 0.1578 |
| 222.3 | A | 0.5509 | 0.843 | 0.0041 | 0.2084 |
| 227.5 | A | 0.1986 | 0.501 | 0.0055 | 0.0617 |
| 232.8 | A | 0.7703 | 0.632 | 0.0769 | 0.1412 |
| 235.1 | A | 0.2941 | 1.265 | 0.0956 | 0.1106 |
| 237.6 | A | 0.2144 | 1.363 | 0.0052 | 0.1090 |
| 240.1 | A | 0.8181 | 1.900 | 0.2764 | 0.6434 |
| 252.2 | A | 0.5489 | 1.929 | 0.3299 | 0.3465 |
| 254.3 | A | 0.2772 | 0.680 | -0.0078 | 0.0699 |
| 262.9 | A | 0.3219 | 1.540 | -0.0110 | 0.1939 |
| 269.4 | A | 0.9536 | 0.766 | -0.0384 | 0.2579 |
| 281.5 | A | 0.2171 | 1.075 | -0.0433 | 0.0922 |
| 283.1 | A | 0.7723 | 0.909 | 0.1052 | 0.1598 |
| 295.3 | A | 0.6629 | 1.344 | 0.0901 | 0.1900 |
| 312.4 | A | 1.1538 | 1.412 | 0.3319 | 0.3428 |
| 327.7 | A | 1.0327 | 1.295 | 0.2686 | 0.2686 |
| 335.7 | A | 0.2394 | 0.961 | 0.0042 | 0.0381 |
| 341.4 | A | 0.3019 | 1.224 | 0.0060 | 0.0896 |
| 349.3 | A | 0.9899 | 1.956 | -0.0319 | 0.2737 |
| 357.3 | A | 0.5191 | 1.853 | 0.1850 | 0.1967 |
| 364.7 | A | 0.6324 | 1.095 | -0.0025 | 0.1793 |
| 368.0 | A | 0.6070 | 1.728 | 0.0845 | 0.1702 |
| 377.6 | A | 0.4580 | 1.012 | -0.0408 | 0.0489 |
| 384.9 | A | 0.3067 | 0.974 | 0.0006 | 0.0590 |
| 390.3 | A | 0.6217 | 1.801 | 0.1147 | 0.1893 |
| 400.8 | A | 0.6154 | 1.758 | 0.2188 | 0.2188 |
| 402.3 | A | 0.7428 | 0.648 | -0.0304 | 0.0565 |
| 409.9 | A | 0.2340 | 0.687 | -0.0044 | 0.0174 |
| 415.8 | A | 0.6898 | 1.222 | 0.0203 | 0.0831 |
| 423.0 | A | 0.3896 | 1.196 | -0.0214 | 0.0751 |
| 431.0 | A | 0.2314 | 0.816 | 0.0001 | 0.0155 |
| 446.1 | A | 0.8660 | 1.176 | -0.0583 | 0.1309 |
| 465.5 | A | 0.6788 | 1.723 | -0.0459 | 0.1418 |
| 474.4 | A | 0.6634 | 0.555 | 0.0027 | 0.0253 |
| 477.3 | A | 0.3562 | 0.604 | -0.0170 | 0.0170 |
| 485.6 | A | 0.5391 | 0.868 | 0.0099 | 0.0504 |
| 489.7 | A | 1.0088 | 1.062 | -0.0252 | 0.0782 |
| 497.5 | A | 0.3777 | 3.079 | -0.0531 | 0.1097 |
| 504.7 | A | 0.1437 | 2.745 | -0.0176 | 0.0259 |
| 513.9 | A | 0.2631 | 1.967 | 0.0354 | 0.0403 |
| 521.6 | A | 0.4589 | 0.893 | -0.0010 | 0.0414 |
| 530.1 | A | 0.3175 | 0.844 | 0.0008 | 0.0159 |
| 554.3 | A | 0.4433 | 0.743 | 0.0025 | 0.0172 |
| 562.4 | A | 0.1549 | 6.188 | -0.0522 | 0.0616 |
| 569.8 | A | 0.8272 | 1.105 | -0.0001 | 0.0544 |
| 575.7 | A | 0.1735 | 1.483 | -0.0008 | 0.0267 |
| 600.4 | A | 0.4332 | 1.256 | -0.0035 | 0.0244 |
| 620.1 | A | 0.2344 | 1.880 | 0.0068 | 0.0249 |
| 636.3 | A | 0.4959 | 1.391 | -0.0135 | 0.0361 |
| 1585.6 | A | 0.0683 | 6.486 | -0.0017 | 0.0044 |
| 1590.8 | A | 0.0259 | 5.125 | -0.0002 | 0.0012 |

Together with the electrons' part, the tensor at zero strain is:

```
 6.248   1.022  -1.068
 3.443  -2.100   0.060
 1.654   1.021  -1.915
 1.145   1.307   1.015
-0.959  -0.643   2.718
-1.602   2.665   0.254
```

So r₁₁ is 0.596 from the electrons plus 5.652 from the ions, or 6.248 pm/V. The estimate for d gives an error of 0.012, an error of 0.667 Å² in each atom's Raman slopes 0.438, the tests of the frequencies 0.029 and the error of ε∞ 0.108, which is 0.452 in quadrature. A slow field also strains the crystal, which adds a part that isn't included. The light's frequency is taken as zero.

The entries depend on the axes, which are the Cartesian ones of the relaxed cell. Over all directions the largest coefficient is 7.66, with the light polarised along (0.85, -0.43, -0.30) and the field along (0.95, -0.11, -0.29).

#### A check with other Raman tensors

The tensors above were kept so that r agrees with the Raman spectrum. Averaged over the symmetry, they are these slopes of the cell's polarisability in Å², for a shift of one atom of each site along each axis, as xx, yy, zz, yz, xz and xy:

```
O1 x -4.970 -6.799 -4.498 -0.222 0.722 0.922
O1 y 0.242 1.265 1.774 1.377 -0.486 -4.048
O1 z 2.026 2.675 1.289 -0.589 -1.368 -0.577
O2 x 2.075 -0.542 0.827 -0.022 0.221 0.625
O2 y -0.002 0.503 -0.403 -0.308 0.323 0.272
O2 z 0.306 -1.885 -0.121 1.389 1.412 -0.578
O3 x 4.300 -0.773 1.033 -1.140 1.680 -1.306
O3 y -0.786 2.510 -0.504 -0.011 -2.281 2.726
O3 z 3.181 2.042 -0.369 2.022 -0.215 -0.317
O4 x 7.994 2.512 3.593 1.757 1.341 -0.632
O4 y 5.056 10.290 6.824 -0.034 2.440 -0.341
O4 z 1.322 0.611 -1.236 3.112 2.076 2.018
O5 x 1.143 1.646 3.136 -0.142 0.083 -0.856
O5 y -0.084 -0.862 -0.579 -0.087 -0.806 0.418
O5 z -1.083 -0.381 -2.217 -0.432 1.519 0.415
O6 x 12.006 7.737 2.203 0.582 -0.903 1.315
O6 y 0.300 -0.288 -0.173 0.147 0.512 3.455
O6 z 3.259 2.514 4.267 0.076 -1.682 -4.096
O7 x 5.221 6.948 1.956 0.473 -0.384 -1.979
O7 y -0.563 1.130 1.500 -1.105 -0.064 3.371
O7 z 0.209 -0.265 0.442 -0.333 0.187 1.235
O8 x -9.858 -4.818 -9.263 -0.432 3.420 -1.349
O8 y -4.250 -4.104 -4.554 0.455 1.384 -1.628
O8 z 3.368 2.127 7.968 -0.531 -4.102 -0.723
O9 x -1.898 -2.275 -0.144 -0.339 -0.287 0.270
O9 y -1.997 -1.754 -3.284 -1.737 -0.092 0.419
O9 z -4.949 -5.164 -1.619 0.388 2.149 0.675
O10 x 0.031 0.527 -0.307 -0.135 -0.698 1.500
O10 y 3.516 8.636 3.161 -2.060 -0.440 -0.748
O10 z -2.201 -3.905 -4.221 2.345 -0.224 0.380
O11 x -1.489 -1.924 1.461 -0.664 -0.077 -0.911
O11 y 0.454 -1.254 -0.567 1.070 -0.899 -0.901
O11 z 5.914 3.642 3.922 -0.030 2.563 0.474
O12 x 10.818 4.654 8.751 1.388 -4.543 0.141
O12 y 2.566 4.250 3.387 -0.341 -0.523 1.387
O12 z -5.359 -2.851 -8.962 0.242 4.255 0.909
O13 x -7.352 -8.287 -2.550 -0.626 0.547 2.064
O13 y -5.332 -3.082 -1.813 -1.021 0.501 2.164
O13 z 0.671 1.847 0.490 -0.330 -1.293 -0.170
O14 x 1.314 1.922 0.658 0.776 -0.113 0.606
O14 y -5.215 -3.695 -3.699 1.285 -1.182 1.087
O14 z 0.666 1.102 1.274 0.001 -2.484 1.512
O15 x -4.255 3.555 -3.739 -0.524 0.049 -2.737
O15 y -8.284 -15.470 -4.244 -1.165 1.936 3.531
O15 z -1.491 -1.451 -1.417 -1.007 -0.818 -0.473
O16 x 5.073 4.391 4.137 -0.524 0.096 -0.172
O16 y -1.398 -9.127 -1.482 0.801 -0.847 -1.309
O16 z -0.417 -1.966 -1.904 -0.114 1.038 -1.039
O17 x 9.138 1.613 2.824 0.495 -0.400 -2.683
O17 y 3.928 1.327 2.767 -0.330 -1.416 -0.233
O17 z -1.075 0.543 -0.082 -0.176 3.885 -0.801
O18 x -0.235 -0.671 -0.144 0.251 1.223 -1.346
O18 y -3.631 -9.195 -3.415 2.341 0.609 0.770
O18 z 2.778 3.792 3.900 -2.226 -0.188 -0.383
F1 x -0.606 -0.935 0.177 -0.026 -0.566 0.111
F1 y -0.016 -0.471 -0.355 0.181 0.480 -0.702
F1 z -0.538 -0.204 -0.160 -0.673 0.339 0.014
F2 x 0.022 0.900 -0.356 0.164 0.006 0.266
F2 y 0.366 -0.990 -1.986 0.020 0.003 0.486
F2 z -0.689 -0.977 0.057 -0.742 -0.897 0.385
F3 x -0.740 -1.195 -0.448 0.185 0.521 0.013
F3 y 0.750 0.903 -0.169 0.758 0.479 -0.399
F3 z -0.057 0.236 0.797 0.872 -0.471 0.416
F4 x -0.324 -0.242 -0.413 -0.007 -0.013 -0.296
F4 y -0.339 -5.347 -1.480 0.650 -0.121 0.411
F4 z 0.368 -0.388 1.630 -0.393 -0.295 -0.113
F5 x -0.129 2.150 -0.292 -0.129 0.327 -1.106
F5 y -0.572 -1.302 -0.435 0.538 0.522 0.379
F5 z -0.903 0.830 -0.368 -0.139 0.242 -0.480
F6 x -0.621 -0.355 3.286 -0.735 -1.142 0.388
F6 y -0.490 0.271 2.039 -0.921 -0.673 -0.155
F6 z 0.465 -0.615 -1.987 0.336 0.298 0.648
Cd1 x 0.221 -3.660 1.646 -0.050 -0.748 1.021
Cd1 y -0.521 0.441 -0.708 -0.731 0.096 -0.294
Cd1 z -0.333 0.013 0.045 0.665 -0.678 -0.320
Cd2 x 1.225 1.468 0.278 0.212 0.369 0.286
Cd2 y -0.388 -0.110 -1.138 0.459 0.263 -0.250
Cd2 z -0.646 -1.073 1.100 -0.278 0.337 0.725
Cd3 x -0.718 0.056 0.166 -0.803 0.248 -0.191
Cd3 y -2.441 -1.458 -2.386 0.413 0.283 0.036
Cd3 z -0.115 0.109 -2.283 0.273 0.921 -0.639
Cd4 x -0.137 -2.157 0.051 -0.413 0.872 0.816
Cd4 y -2.331 -2.133 -3.141 -0.787 0.239 0.525
Cd4 z 0.281 2.493 1.444 -0.622 0.544 0.238
Cd5 x 1.986 0.913 -1.450 0.668 -1.938 -1.144
Cd5 y -0.444 -1.528 0.529 -0.283 0.126 0.775
Cd5 z 2.033 0.300 -1.224 0.689 0.611 -0.442
Pb1 x -0.383 1.752 2.116 0.342 -0.619 -1.122
Pb1 y -0.747 2.256 -2.485 1.229 -0.009 1.745
Pb1 z -2.137 -1.868 -0.821 -0.098 -0.467 2.189
Bi1 x -6.675 -11.704 -1.002 -0.947 0.835 4.124
Bi1 y 5.153 11.426 2.347 2.361 0.155 -5.306
Bi1 z 8.283 10.042 9.222 -0.249 -2.172 2.290
Bi2 x -21.531 -8.093 -6.186 -0.247 -0.239 -0.225
Bi2 y 4.793 3.666 1.132 -0.676 -1.465 -9.206
Bi2 z -6.800 -4.871 -5.369 -0.348 -5.782 0.742
Bi3 x 3.298 9.255 1.300 -1.456 -0.197 0.180
Bi3 y -3.829 -15.823 -3.348 -3.612 1.085 5.319
Bi3 z -7.384 -13.555 -10.236 -3.845 0.795 -2.931
Bi4 x -1.566 -1.124 0.282 0.074 -1.254 1.819
Bi4 y 5.848 15.314 11.456 1.308 -0.020 -1.325
Bi4 z -3.750 -1.487 -5.169 2.408 -0.195 -2.164
Bi5 x 0.097 0.859 -3.237 1.634 -0.665 -3.110
Bi5 y 1.416 5.536 -3.835 0.143 -1.987 -0.368
Bi5 z -1.644 1.494 -0.581 -1.253 0.945 2.329
Bi6 x -2.475 2.695 -5.850 0.580 2.222 4.698
Bi6 y 9.273 8.268 9.267 -0.323 1.873 -2.063
Bi6 z 6.441 6.492 12.500 -0.409 -0.790 -1.346
```

With them the tensor at zero strain, in pm/V, is:

```
 6.440   1.085  -1.105
 3.554  -2.162   0.082
 1.668   1.026  -1.927
 1.158   1.340   1.003
-0.995  -0.663   2.770
-1.674   2.714   0.232
```

So they differ from the spectrum's by 4.4% in root mean square, have an estimated error of 9.3% of their largest entry, and give r₁₁ = 6.44, which is 3.1% from the first value.

The error bars are numerical, and rounded up. They leave out the functional's own error, which is usually the larger, and all effects of temperature.

For ordering F1-1 (P1), the program warns that its third-order run isn't converged in its k-points, as a finer mesh didn't fit in the GPU's memory, and that the Raman and second-harmonic tensors of that run may each be off by about 9%.

## Thermal expansion and heat capacity of polymorph F1

The phonons here are calculated in the learned interatomic potential that was used for the structure search.

A harmonic crystal doesn't expand. A real one does because its frequencies change with strain, so that straining it can lower the phonons' free energy at the cost of some elastic energy. Two routes are taken. The first expands to first order about the static structure, which gives every direction. The second finds the least of the free energy over several volumes, which also gives the bulk modulus against temperature, but it keeps the static shape of the cell at each volume. Neither includes the change of frequency that the phonons' own amplitudes bring.

Polymorph F1 is an ensemble of orderings. The values are for ordering F1-1 (P1, 36 atoms) and ordering F1-6 (P1, 36 atoms), which stand for 60% and 40% of its weight at 300 K, each for itself and for any uncalculated orderings that are assigned to it. Its values are their averages with those weights, scaled to add up to one, at every temperature, and a spread is their weighted standard deviation. Each is a periodic ordering, so disorder within a crystal isn't included.

### Ordering F1-1

The ordering (P1, 36 atoms) was taken from DFT and relaxed again in the learned potential, since phonons need a structure at rest in the forces that are used. Its volume went from 15.185 to 15.203 Å³ per atom, a change of 0.1%, and the furthest that an atom moved within the cell was 0.163 Å. The conventional cell is then a = 5.598, b = 8.019 and c = 12.460 Å, with α = 92.4°, β = 101.2° and γ = 92.7°.

The force constants come from moving each of the 36 atoms of the primitive cell by ±0.02 Å along three axes, in a supercell of 2916 atoms whose shortest repeat is 36.9 Å. On a mesh of 12×8×6 wave vectors, which avoids Γ, the frequencies reach 47.73 THz and average 8.28 THz. The lowest is 0.19 THz, so none is imaginary.

The mesh's modes are spread as follows, per atom of the crystal. Each mode is divided among the elements by their shares of its kinetic energy.

| Frequency (THz) | All | O | F | Cd | Pb | Bi |
| --- | --- | --- | --- | --- | --- | --- |
| 0.00 to 1.59 | 0.1850 | 0.0393 | 0.0108 | 0.0346 | 0.0079 | 0.0923 |
| 1.59 to 3.18 | 0.5639 | 0.1423 | 0.0446 | 0.1562 | 0.0306 | 0.1901 |
| 3.18 to 4.77 | 0.4968 | 0.1436 | 0.1046 | 0.1152 | 0.0210 | 0.1125 |
| 4.77 to 6.37 | 0.3211 | 0.0876 | 0.0856 | 0.0660 | 0.0145 | 0.0674 |
| 6.37 to 7.96 | 0.2416 | 0.1175 | 0.0887 | 0.0183 | 0.0038 | 0.0133 |
| 7.96 to 9.55 | 0.1668 | 0.0991 | 0.0510 | 0.0095 | 0.0015 | 0.0057 |
| 9.55 to 11.14 | 0.1619 | 0.1034 | 0.0488 | 0.0066 | 0.0007 | 0.0024 |
| 11.14 to 12.73 | 0.1815 | 0.1321 | 0.0405 | 0.0056 | 0.0007 | 0.0027 |
| 12.73 to 14.32 | 0.1617 | 0.1406 | 0.0154 | 0.0021 | 0.0006 | 0.0028 |
| 14.32 to 15.91 | 0.1923 | 0.1788 | 0.0068 | 0.0012 | 0.0011 | 0.0045 |
| 15.91 to 17.50 | 0.1372 | 0.1304 | 0.0021 | 0.0009 | 0.0007 | 0.0031 |
| 17.50 to 19.10 | 0.0864 | 0.0829 | 0.0009 | 0.0004 | 0.0002 | 0.0021 |
| 19.10 to 20.69 | 0.0482 | 0.0468 | 0.0002 | 0.0001 | 0.0001 | 0.0011 |
| 46.15 to 47.74 | 0.0556 | 0.0556 | 0.0000 | 0.0000 | 0.0000 | 0.0000 |

#### Heat capacity and entropy

With x = hν/kT, a mode adds k·x²eˣ/(eˣ − 1)² to the heat capacity, k[x/(eˣ − 1) − ln(1 − e⁻ˣ)] to the entropy, and hν/2 + kT ln(1 − e⁻ˣ) to the free energy. These are averaged over the mesh, and given per atom. The mean square frequency is 124.83 THz², which corresponds to a Debye temperature of (h/k)·√(5⟨ν²⟩/3) = 692 K.

| T (K) | Free energy (meV) | Energy (meV) | Entropy (k) | Cv (k) | Cv (J/(g K)) |
| --- | --- | --- | --- | --- | --- |
| 0 | 51.34 | 51.34 | 0.0000 | 0.0000 | 0.0000 |
| 30 | 51.21 | 51.67 | 0.1774 | 0.3759 | 0.0464 |
| 40 | 51.00 | 52.08 | 0.3138 | 0.5809 | 0.0717 |
| 50 | 50.67 | 52.67 | 0.4642 | 0.7707 | 0.0951 |
| 75 | 49.24 | 54.77 | 0.8543 | 1.1611 | 0.1433 |
| 100 | 46.99 | 57.60 | 1.2310 | 1.4598 | 0.1802 |
| 125 | 43.96 | 61.01 | 1.5834 | 1.6997 | 0.2098 |
| 150 | 40.19 | 64.89 | 1.9113 | 1.8966 | 0.2341 |
| 200 | 30.66 | 73.74 | 2.5000 | 2.1915 | 0.2705 |
| 250 | 18.76 | 83.64 | 3.0119 | 2.3903 | 0.2950 |
| 300 | 4.79 | 94.25 | 3.4604 | 2.5261 | 0.3118 |
| 350 | −10.99 | 105.35 | 3.8574 | 2.6216 | 0.3236 |
| 400 | −28.39 | 116.81 | 4.2122 | 2.6909 | 0.3321 |
| 450 | −47.24 | 128.52 | 4.5323 | 2.7427 | 0.3385 |
| 500 | −67.40 | 140.42 | 4.8234 | 2.7825 | 0.3434 |
| 600 | −111.24 | 164.66 | 5.3361 | 2.8389 | 0.3504 |
| 700 | −159.16 | 189.30 | 5.7767 | 2.8761 | 0.3550 |
| 800 | −210.64 | 214.20 | 6.1625 | 2.9019 | 0.3582 |
| 900 | −265.25 | 239.29 | 6.5055 | 2.9206 | 0.3605 |
| 1000 | −322.66 | 264.52 | 6.8139 | 2.9345 | 0.3622 |

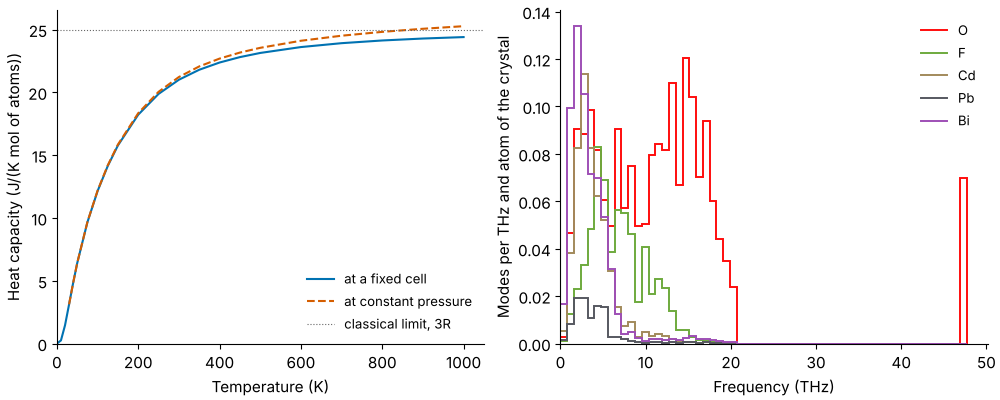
The lattice's heat capacity in ordering F1-1 (left), and the density of the phonons from which it comes, divided among the elements by their shares of each mode's kinetic energy (right).

#### Stiffness

The cell was strained by ±0.6% in each of the six Voigt directions, with shears as engineering strains, and its atoms were relaxed each time. x, y and z are the Cartesian axes in which the conventional cell's unit vectors are a = (1.000, 0.000, 0.000), b = (−0.047, 0.999, 0.000), c = (−0.194, −0.052, 0.980). Stresses are in GPa, and positive in tension.

| Strain | xx | yy | zz | yz | xz | xy | Energy (meV/atom) | Largest shift (Å) |
| --- | --- | --- | --- | --- | --- | --- | --- | --- |
| +xx | 0.665 | 0.161 | 0.241 | −0.024 | −0.008 | 0.015 | 0.190 | 0.034 |
| −xx | −0.685 | −0.168 | −0.253 | 0.025 | 0.010 | −0.012 | 0.193 | 0.035 |
| +yy | 0.157 | 0.433 | 0.181 | −0.047 | 0.003 | 0.009 | 0.124 | 0.022 |
| −yy | −0.171 | −0.475 | −0.196 | 0.050 | −0.002 | −0.004 | 0.132 | 0.023 |
| +zz | 0.242 | 0.184 | 0.589 | −0.071 | 0.012 | 0.025 | 0.168 | 0.025 |
| −zz | −0.250 | −0.192 | −0.598 | 0.072 | −0.011 | −0.027 | 0.170 | 0.025 |
| +yz | −0.024 | −0.048 | −0.071 | 0.122 | 0.012 | 0.004 | 0.035 | 0.013 |
| −yz | 0.025 | 0.049 | 0.072 | −0.123 | −0.011 | −0.004 | 0.035 | 0.013 |
| +xz | −0.010 | 0.003 | 0.010 | 0.011 | 0.164 | −0.014 | 0.046 | 0.015 |
| −xz | 0.009 | −0.003 | −0.012 | −0.011 | −0.164 | 0.014 | 0.047 | 0.015 |
| +xy | 0.013 | 0.005 | 0.025 | 0.005 | −0.014 | 0.121 | 0.034 | 0.026 |
| −xy | −0.014 | −0.009 | −0.027 | −0.004 | 0.014 | −0.122 | 0.034 | 0.025 |

Each column of the stiffness is the difference between two such stresses over 0.012. So C₁₁ = (0.665 − (−0.685))/0.012 = 112.5 GPa. Making the matrix symmetric and giving it the relaxed structure's symmetry changes no entry by more than 0.1 GPa.

| C (GPa) | xx | yy | zz | yz | xz | xy |
| --- | --- | --- | --- | --- | --- | --- |
| xx | 112.5 | 27.4 | 41.1 | −4.1 | −1.5 | 2.2 |
| yy | 27.4 | 75.6 | 31.4 | −8.1 | 0.5 | 1.1 |
| zz | 41.1 | 31.4 | 98.9 | −11.9 | 1.9 | 4.4 |
| yz | −4.1 | −8.1 | −11.9 | 20.4 | 1.9 | 0.7 |
| xz | −1.5 | 0.5 | 1.9 | 1.9 | 27.3 | −2.4 |
| xy | 2.2 | 1.1 | 4.4 | 0.7 | −2.4 | 20.3 |

Its least eigenvalue is 16.6 GPa, so it resists every strain. Its inverse is the compliance S, and one over the sum of S's upper left nine entries is the static bulk modulus under even pressure, 48.2 GPa.

#### Grüneisen parameters

The force constants were calculated again in each of the twelve strained cells. A mode with eigenvector e and angular frequency ω then has γᵢ = −⟨e|∂D/∂εᵢ|e⟩/(2ω²) = −∂ln ω/∂εᵢ, where D is the dynamical matrix, and its volume parameter is the mean of γ along x, y and z. The optical modes at Γ are these. Modes within 0.005 THz share their mean. No separate long-range electric term is added to the phonons, so the splitting of longitudinal from transverse optical modes is missing at Γ and rough near it.

| Mode | THz | Mostly | γ xx | γ yy | γ zz | γ volume |
| --- | --- | --- | --- | --- | --- | --- |
| 4 | 1.06 | Bi 65% | −1.96 | 0.15 | 3.21 | 0.46 |
| 5 | 1.27 | Bi 46% | 0.40 | −0.70 | 0.58 | 0.09 |
| 6 | 1.36 | Bi 47% | 0.33 | −0.10 | −0.77 | −0.18 |
| 7 | 1.49 | O 58% | 0.58 | 1.84 | 2.52 | 1.64 |
| 8 | 1.56 | Bi 42% | 1.08 | 0.23 | 0.37 | 0.56 |
| 9 | 1.62 | O 36% | −0.62 | 0.04 | 2.58 | 0.67 |
| 10 | 1.70 | Bi 52% | 1.09 | −1.23 | 0.50 | 0.12 |
| 11 | 1.88 | Bi 46% | 0.93 | −0.51 | −0.17 | 0.08 |
| 12 | 1.91 | O 46% | 1.27 | 0.52 | 3.55 | 1.78 |
| 13 | 1.96 | Bi 38% | 1.30 | 1.02 | 1.96 | 1.43 |
| 14 | 2.13 | O 59% | 1.57 | 0.94 | 2.29 | 1.60 |
| 15 | 2.22 | Cd 38% | 1.34 | 0.93 | 1.79 | 1.35 |
| 16 | 2.27 | Bi 47% | 0.43 | 1.60 | 1.13 | 1.05 |
| 17 | 2.39 | Bi 44% | 2.30 | 0.55 | 1.35 | 1.40 |
| 18 | 2.43 | Bi 41% | 0.48 | 0.63 | 0.38 | 0.50 |
| 19 | 2.52 | O 58% | 2.12 | 3.29 | 2.19 | 2.53 |
| 20 | 2.63 | Bi 33% | 0.32 | 0.09 | 0.57 | 0.33 |
| 21 | 2.66 | Bi 46% | 0.71 | 0.65 | 1.03 | 0.80 |
| 22 | 2.78 | O 48% | 1.66 | 1.56 | 1.52 | 1.58 |
| 23 | 2.89 | O 34% | 1.74 | 1.01 | 1.06 | 1.27 |
| 24 | 2.95 | Cd 61% | 0.51 | 0.16 | 0.63 | 0.44 |
| 25 | 2.98 | O 35% | 1.71 | 1.24 | 1.40 | 1.45 |
| 26 | 3.05 | Bi 51% | 0.94 | 0.66 | 0.65 | 0.75 |
| 27 | 3.08 | Cd 42% | 0.81 | 0.26 | 0.70 | 0.59 |
| 28 | 3.30 | Bi 39% | 1.17 | 1.32 | 1.67 | 1.39 |
| 29 | 3.33 | Bi 43% | 1.19 | 0.11 | 0.70 | 0.67 |
| 30 | 3.38 | F 30% | 0.80 | 0.89 | 1.34 | 1.01 |
| 31 | 3.44 | Cd 51% | 0.76 | 0.34 | 1.77 | 0.96 |
| 32 | 3.47 | O 59% | 1.19 | 1.06 | 2.44 | 1.56 |
| 33 | 3.70 | O 60% | 2.33 | 2.64 | 1.50 | 2.16 |
| 34 | 3.77 | F 36% | 0.38 | 0.60 | 0.94 | 0.64 |
| 35 | 3.79 | Bi 36% | 0.91 | 0.39 | 0.82 | 0.71 |
| 36 | 3.88 | Bi 32% | 0.72 | 0.82 | 1.23 | 0.92 |
| 37 | 4.00 | F 30% | 1.03 | 0.52 | 1.28 | 0.95 |
| 38 | 4.08 | O 46% | 1.34 | 1.13 | 1.58 | 1.35 |
| 39 | 4.16 | F 31% | 0.84 | 0.53 | 0.61 | 0.66 |
| 40 | 4.22 | O 39% | 1.02 | 1.05 | 1.68 | 1.25 |
| 41 | 4.30 | O 32% | 1.48 | 1.52 | 1.93 | 1.64 |
| 42 | 4.45 | F 42% | 1.01 | 0.06 | 1.13 | 0.73 |
| 43 | 4.47 | F 36% | 0.65 | 0.13 | 1.00 | 0.59 |
| 44 | 4.57 | F 41% | 1.76 | 0.44 | 0.90 | 1.03 |
| 45 | 4.77 | F 39% | 2.74 | 0.21 | 0.93 | 1.29 |
| 46 | 4.81 | Bi 40% | 1.10 | 0.21 | 0.62 | 0.64 |
| 47 | 4.83 | O 60% | 3.10 | −0.15 | 0.29 | 1.08 |
| 48 | 5.01 | F 36% | 2.63 | 1.28 | 1.21 | 1.71 |
| 49 | 5.16 | Pb 21% | 0.83 | 0.19 | 0.66 | 0.56 |
| 50 | 5.18 | Bi 45% | 0.87 | 0.58 | 1.32 | 0.92 |
| 51 | 5.34 | Cd 53% | 0.99 | 0.52 | 1.35 | 0.95 |
| 52 | 5.49 | F 51% | 3.51 | −0.13 | −0.32 | 1.02 |
| 53 | 5.51 | O 32% | 1.44 | 0.55 | 0.36 | 0.78 |
| 54 | 5.73 | F 47% | −0.30 | −0.23 | 0.88 | 0.12 |
| 55 | 5.88 | O 64% | 1.19 | 0.11 | 0.51 | 0.60 |
| 56 | 6.12 | Bi 29% | 1.05 | 0.14 | 0.39 | 0.53 |
| 57 | 6.51 | F 47% | 0.75 | 0.76 | 1.00 | 0.83 |
| 58 | 6.61 | O 63% | 0.70 | 0.07 | 0.63 | 0.47 |
| 59 | 6.70 | F 57% | 1.53 | 1.30 | 1.16 | 1.33 |
| 60 | 6.82 | F 57% | 0.89 | 0.60 | 1.44 | 0.98 |
| 61 | 6.89 | O 49% | 0.58 | 0.67 | 0.84 | 0.70 |
| 62 | 7.07 | O 70% | 1.08 | 0.54 | 0.79 | 0.80 |
| 63 | 7.17 | O 76% | 0.12 | 1.30 | 1.53 | 0.98 |
| 64 | 7.45 | O 45% | 0.12 | −0.15 | 0.52 | 0.16 |
| 65 | 7.80 | O 74% | 0.12 | 0.01 | 0.67 | 0.27 |
| 66 | 7.89 | O 45% | 0.56 | 0.28 | 1.27 | 0.70 |
| 67 | 8.06 | O 69% | 0.29 | 0.45 | 0.64 | 0.46 |
| 68 | 8.18 | F 63% | 0.70 | 0.63 | 1.13 | 0.82 |
| 69 | 8.57 | O 58% | 1.20 | 0.66 | 1.03 | 0.96 |
| 70 | 8.69 | O 58% | 0.64 | 0.52 | 0.75 | 0.63 |
| 71 | 9.09 | O 73% | 0.94 | 0.29 | 0.53 | 0.58 |
| 72 | 9.50 | F 49% | 1.27 | 1.13 | 0.79 | 1.06 |
| 73 | 10.18 | O 62% | 0.82 | 0.60 | 0.90 | 0.77 |
| 74 | 10.28 | O 64% | 0.78 | 0.51 | 1.23 | 0.84 |
| 75 | 10.52 | O 84% | 0.70 | 0.77 | 1.02 | 0.83 |
| 76 | 10.64 | O 66% | 1.19 | 1.20 | 0.74 | 1.04 |
| 77 | 10.81 | O 70% | 0.95 | 0.49 | 0.45 | 0.63 |
| 78 | 11.30 | O 71% | 0.69 | 0.29 | 0.76 | 0.58 |
| 79 | 11.47 | O 89% | 0.05 | 0.08 | 0.87 | 0.33 |
| 80 | 11.65 | O 66% | 1.03 | 0.45 | 1.18 | 0.89 |
| 81 | 11.95 | F 49% | 0.45 | 0.52 | 1.13 | 0.70 |
| 82 | 12.02 | O 71% | 0.50 | 0.65 | 1.13 | 0.76 |
| 83 | 12.43 | O 88% | 0.41 | 0.25 | 0.63 | 0.43 |
| 84 | 12.58 | O 83% | 0.43 | 0.08 | 0.63 | 0.38 |
| 85 | 12.83 | O 76% | 0.29 | −0.27 | 0.90 | 0.30 |
| 86 | 12.96 | O 78% | 0.58 | 0.13 | 0.93 | 0.55 |
| 87 | 13.11 | O 94% | 0.67 | 0.14 | 0.69 | 0.50 |
| 88 | 13.43 | O 92% | 0.78 | −0.09 | 0.58 | 0.42 |
| 89 | 13.83 | O 91% | 0.30 | 0.54 | 0.64 | 0.50 |
| 90 | 14.34 | O 93% | 0.64 | 0.30 | 0.57 | 0.50 |
| 91 | 14.60 | O 96% | 0.85 | 0.44 | 0.57 | 0.62 |
| 92 | 14.70 | O 84% | 1.04 | 0.59 | 0.50 | 0.71 |
| 93 | 14.87 | O 93% | 1.39 | 0.58 | 0.71 | 0.89 |
| 94 | 14.99 | O 96% | 0.89 | 0.67 | 0.36 | 0.64 |
| 95 | 15.60 | O 94% | 0.75 | 0.18 | 0.30 | 0.41 |
| 96 | 15.68 | O 93% | 0.97 | 0.34 | 0.57 | 0.63 |
| 97 | 15.94 | O 95% | 0.80 | 0.28 | 0.60 | 0.56 |
| 98 | 16.22 | O 95% | 0.52 | 0.50 | 0.21 | 0.41 |
| 99 | 16.41 | O 96% | 1.05 | 0.18 | 0.39 | 0.54 |
| 100 | 17.11 | O 95% | 0.93 | 0.00 | 1.01 | 0.65 |
| 101 | 17.25 | O 97% | 0.87 | 0.40 | 0.49 | 0.59 |
| 102 | 17.60 | O 94% | 0.60 | 0.48 | 0.48 | 0.52 |
| 103 | 17.85 | O 97% | 0.47 | 0.29 | 0.64 | 0.47 |
| 104 | 18.87 | O 97% | −0.02 | 0.52 | 0.41 | 0.30 |
| 105 | 19.29 | O 97% | 0.46 | 0.54 | 0.33 | 0.44 |
| 106 | 19.71 | O 97% | 0.36 | 0.52 | 0.39 | 0.42 |
| 107 | 47.69 | O 100% | 0.00 | 0.04 | −0.01 | 0.01 |
| 108 | 47.73 | O 100% | 0.04 | 0.01 | 0.04 | 0.03 |

Over the whole mesh, with the branches numbered by frequency at each wave vector:

| Branch | Range (THz) | Mean γ | Its standard deviation | Heat capacity at 300 K (k) | Mostly |
| --- | --- | --- | --- | --- | --- |
| 1 | 0.19 to 0.94 | 0.54 | 0.55 | 0.999 | Bi 69% |
| 2 | 0.25 to 1.26 | 0.41 | 0.65 | 0.998 | Bi 55% |
| 3 | 0.38 to 1.33 | 0.38 | 0.72 | 0.997 | Bi 57% |
| 4 | 0.95 to 1.45 | 0.61 | 0.51 | 0.997 | Bi 48% |
| 5 | 1.15 to 1.52 | 0.79 | 0.46 | 0.996 | Bi 39% |
| 6 | 1.30 to 1.59 | 0.71 | 0.48 | 0.995 | Bi 41% |
| 7 | 1.44 to 1.70 | 0.90 | 0.48 | 0.995 | Bi 43% |
| 8 | 1.53 to 1.78 | 0.82 | 0.43 | 0.994 | Bi 50% |
| 9 | 1.62 to 1.89 | 0.91 | 0.41 | 0.993 | Bi 42% |
| 10 | 1.69 to 1.96 | 1.00 | 0.49 | 0.993 | Bi 41% |
| 11 | 1.82 to 2.01 | 1.16 | 0.50 | 0.992 | Bi 36% |
| 12 | 1.90 to 2.10 | 1.29 | 0.40 | 0.992 | Bi 35% |
| 13 | 1.98 to 2.15 | 1.19 | 0.41 | 0.991 | Bi 36% |
| 14 | 2.07 to 2.20 | 1.23 | 0.42 | 0.990 | Bi 35% |
| 15 | 2.16 to 2.27 | 1.25 | 0.43 | 0.990 | O 32% |
| 16 | 2.21 to 2.33 | 1.25 | 0.38 | 0.989 | Bi 36% |
| 17 | 2.32 to 2.45 | 0.99 | 0.28 | 0.988 | Bi 34% |
| 18 | 2.39 to 2.52 | 1.26 | 0.36 | 0.987 | Bi 32% |
| 19 | 2.48 to 2.62 | 1.30 | 0.41 | 0.986 | Bi 30% |
| 20 | 2.56 to 2.68 | 1.20 | 0.42 | 0.986 | Cd 30% |
| 21 | 2.60 to 2.77 | 1.19 | 0.34 | 0.985 | Cd 30% |
| 22 | 2.69 to 2.83 | 1.17 | 0.28 | 0.984 | O 34% |
| 23 | 2.76 to 2.90 | 1.03 | 0.25 | 0.983 | Cd 34% |
| 24 | 2.83 to 2.98 | 0.98 | 0.28 | 0.982 | Cd 34% |
| 25 | 2.90 to 3.07 | 0.94 | 0.42 | 0.981 | Cd 35% |
| 26 | 2.97 to 3.15 | 0.80 | 0.36 | 0.980 | Cd 34% |
| 27 | 3.08 to 3.24 | 0.81 | 0.38 | 0.979 | Bi 35% |
| 28 | 3.17 to 3.37 | 0.93 | 0.31 | 0.978 | Bi 33% |
| 29 | 3.26 to 3.43 | 1.13 | 0.39 | 0.976 | O 35% |
| 30 | 3.38 to 3.55 | 1.06 | 0.26 | 0.975 | Cd 30% |
| 31 | 3.44 to 3.63 | 1.31 | 0.36 | 0.974 | O 39% |
| 32 | 3.48 to 3.68 | 1.01 | 0.28 | 0.973 | Cd 31% |
| 33 | 3.57 to 3.76 | 1.15 | 0.30 | 0.972 | Cd 27% |
| 34 | 3.70 to 3.86 | 1.65 | 0.33 | 0.970 | O 39% |
| 35 | 3.77 to 3.95 | 1.73 | 0.42 | 0.969 | O 42% |
| 36 | 3.88 to 4.01 | 1.07 | 0.33 | 0.967 | O 28% |
| 37 | 3.98 to 4.07 | 0.99 | 0.22 | 0.966 | O 31% |
| 38 | 4.04 to 4.17 | 1.17 | 0.32 | 0.965 | O 31% |
| 39 | 4.10 to 4.24 | 1.39 | 0.40 | 0.964 | O 39% |
| 40 | 4.18 to 4.33 | 1.20 | 0.35 | 0.962 | O 31% |
| 41 | 4.25 to 4.42 | 0.98 | 0.23 | 0.961 | F 25% |
| 42 | 4.32 to 4.53 | 0.78 | 0.21 | 0.959 | F 29% |
| 43 | 4.43 to 4.61 | 0.75 | 0.19 | 0.958 | F 33% |
| 44 | 4.53 to 4.72 | 0.73 | 0.16 | 0.955 | F 28% |
| 45 | 4.67 to 4.81 | 0.70 | 0.24 | 0.953 | F 26% |
| 46 | 4.77 to 4.89 | 0.91 | 0.25 | 0.952 | O 38% |
| 47 | 4.83 to 4.98 | 0.92 | 0.23 | 0.950 | O 30% |
| 48 | 4.92 to 5.09 | 0.97 | 0.23 | 0.948 | F 28% |
| 49 | 5.00 to 5.23 | 1.04 | 0.23 | 0.946 | F 28% |
| 50 | 5.16 to 5.30 | 0.97 | 0.17 | 0.944 | F 29% |
| 51 | 5.25 to 5.42 | 1.03 | 0.17 | 0.942 | F 33% |
| 52 | 5.38 to 5.59 | 0.86 | 0.23 | 0.938 | F 26% |
| 53 | 5.52 to 5.76 | 0.75 | 0.27 | 0.935 | O 29% |
| 54 | 5.73 to 5.93 | 0.55 | 0.22 | 0.930 | O 35% |
| 55 | 5.83 to 6.04 | 0.47 | 0.15 | 0.928 | F 28% |
| 56 | 5.98 to 6.17 | 0.52 | 0.17 | 0.925 | O 36% |
| 57 | 6.26 to 6.53 | 0.61 | 0.12 | 0.918 | F 37% |
| 58 | 6.43 to 6.73 | 0.68 | 0.14 | 0.913 | O 51% |
| 59 | 6.53 to 6.80 | 0.75 | 0.19 | 0.911 | O 57% |
| 60 | 6.75 to 6.91 | 0.89 | 0.26 | 0.906 | O 48% |
| 61 | 6.85 to 7.11 | 0.88 | 0.25 | 0.903 | O 55% |
| 62 | 6.99 to 7.41 | 0.73 | 0.19 | 0.897 | O 58% |
| 63 | 7.20 to 7.63 | 0.78 | 0.23 | 0.890 | F 45% |
| 64 | 7.45 to 7.80 | 0.68 | 0.25 | 0.885 | F 53% |
| 65 | 7.69 to 7.99 | 0.51 | 0.17 | 0.878 | O 46% |
| 66 | 7.88 to 8.16 | 0.50 | 0.13 | 0.874 | O 54% |
| 67 | 7.97 to 8.29 | 0.63 | 0.17 | 0.870 | O 48% |
| 68 | 8.20 to 8.53 | 0.79 | 0.10 | 0.863 | O 47% |
| 69 | 8.49 to 8.77 | 0.75 | 0.10 | 0.855 | O 72% |
| 70 | 8.71 to 9.06 | 0.65 | 0.12 | 0.847 | O 67% |
| 71 | 9.01 to 9.41 | 0.68 | 0.12 | 0.837 | O 72% |
| 72 | 9.50 to 9.99 | 1.04 | 0.06 | 0.823 | F 51% |
| 73 | 9.69 to 10.19 | 0.99 | 0.10 | 0.814 | O 60% |
| 74 | 10.08 to 10.54 | 0.95 | 0.11 | 0.804 | O 52% |
| 75 | 10.42 to 10.78 | 0.82 | 0.17 | 0.792 | O 79% |
| 76 | 10.67 to 10.93 | 0.81 | 0.07 | 0.783 | O 76% |
| 77 | 10.83 to 11.17 | 0.70 | 0.09 | 0.776 | O 73% |
| 78 | 11.17 to 11.48 | 0.60 | 0.19 | 0.766 | O 79% |
| 79 | 11.44 to 11.79 | 0.64 | 0.14 | 0.756 | O 66% |
| 80 | 11.65 to 11.91 | 0.58 | 0.14 | 0.750 | O 72% |
| 81 | 11.83 to 12.03 | 0.65 | 0.08 | 0.744 | O 64% |
| 82 | 12.02 to 12.55 | 0.52 | 0.08 | 0.732 | O 76% |
| 83 | 12.35 to 12.69 | 0.52 | 0.10 | 0.723 | O 78% |
| 84 | 12.62 to 12.87 | 0.52 | 0.13 | 0.716 | O 77% |
| 85 | 12.79 to 12.99 | 0.46 | 0.13 | 0.710 | O 85% |
| 86 | 12.97 to 13.22 | 0.52 | 0.06 | 0.702 | O 88% |
| 87 | 13.12 to 13.64 | 0.53 | 0.05 | 0.693 | O 90% |
| 88 | 13.39 to 14.13 | 0.53 | 0.08 | 0.681 | O 86% |
| 89 | 13.74 to 14.35 | 0.54 | 0.06 | 0.668 | O 89% |
| 90 | 14.23 to 14.58 | 0.58 | 0.05 | 0.655 | O 93% |
| 91 | 14.45 to 14.72 | 0.61 | 0.06 | 0.648 | O 92% |
| 92 | 14.61 to 14.86 | 0.71 | 0.06 | 0.642 | O 93% |
| 93 | 14.84 to 15.12 | 0.69 | 0.06 | 0.633 | O 93% |
| 94 | 15.08 to 15.59 | 0.63 | 0.06 | 0.620 | O 93% |
| 95 | 15.27 to 15.76 | 0.47 | 0.07 | 0.611 | O 93% |
| 96 | 15.58 to 15.90 | 0.47 | 0.08 | 0.605 | O 94% |
| 97 | 15.74 to 16.18 | 0.52 | 0.06 | 0.595 | O 94% |
| 98 | 16.08 to 16.86 | 0.49 | 0.08 | 0.582 | O 95% |
| 99 | 16.37 to 17.00 | 0.48 | 0.08 | 0.569 | O 95% |
| 100 | 16.94 to 17.21 | 0.55 | 0.05 | 0.557 | O 96% |
| 101 | 17.11 to 17.38 | 0.59 | 0.04 | 0.550 | O 96% |
| 102 | 17.36 to 17.92 | 0.50 | 0.02 | 0.535 | O 95% |
| 103 | 17.86 to 18.43 | 0.51 | 0.04 | 0.518 | O 96% |
| 104 | 18.65 to 19.23 | 0.39 | 0.07 | 0.491 | O 97% |
| 105 | 18.93 to 19.49 | 0.42 | 0.03 | 0.482 | O 97% |
| 106 | 19.72 to 20.16 | 0.39 | 0.03 | 0.455 | O 97% |
| 107 | 47.65 to 47.68 | 0.02 | 0.00 | 0.028 | O 100% |
| 108 | 47.70 to 47.73 | 0.02 | 0.00 | 0.028 | O 100% |

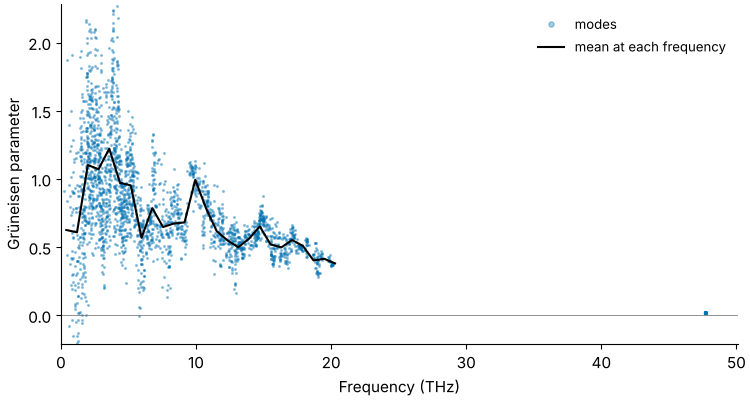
The volume Grüneisen parameters of 2,500 modes of ordering F1-1 picked at random from the mesh, of which 20 lie outside the plot. A positive one softens as the crystal swells. Modes with a negative one hold 1.1% of the heat capacity at 300 K.

#### Expansion to first order

Warming at a fixed cell builds up a thermal pressure, positive in compression, whose slope with temperature is Σ c·γᵢ/V over the modes, where c is a mode's heat capacity. Letting the cell yield turns that into α = S·Σ c·γ/V. At 300 K, Cv = 2.5261 k per atom and V = 15.203 Å³ per atom, so Cv/V = 2.2941 MPa/K.

| Direction | γ, weighted by heat capacity | Thermal pressure's slope (MPa/K) | α (10⁻⁶/K) |
| --- | --- | --- | --- |
| xx | 0.975 | 2.236 | 12.48 |
| yy | 0.612 | 1.404 | 9.34 |
| zz | 0.952 | 2.183 | 15.77 |
| yz | 0.030 | 0.070 | 18.17 |
| xz | 0.080 | 0.183 | 5.36 |
| xy | 0.093 | 0.213 | 5.20 |

The first three add up to a volume coefficient of 37.6×10⁻⁶/K, and the shears are engineering strains. The tensor's principal values are 2.9, 11.3, 23.4×10⁻⁶/K. Zero-point motion alone swells the static cell by 0.61% in volume. The heat capacity at constant pressure adds T·V·α·C·α, which is 0.0260 k per atom at 300 K.

| T (K) | γ = αBV/Cv | α along a (10⁻⁶/K) | along b | along c | α volume | Volume over the static one (%) | Cp (J/(K mol of atoms)) |
| --- | --- | --- | --- | --- | --- | --- | --- |
| 30 | 0.944 | 1.08 | 2.55 | 2.05 | 6.69 | 0.612 | 3.126 |
| 40 | 0.972 | 2.17 | 3.72 | 3.39 | 10.65 | 0.621 | 4.832 |
| 50 | 0.973 | 3.33 | 4.63 | 4.56 | 14.14 | 0.633 | 6.413 |
| 75 | 0.945 | 5.80 | 6.05 | 6.80 | 20.68 | 0.678 | 9.671 |
| 100 | 0.911 | 7.54 | 6.88 | 8.43 | 25.08 | 0.735 | 12.171 |
| 125 | 0.882 | 8.79 | 7.46 | 9.71 | 28.26 | 0.802 | 14.184 |
| 150 | 0.858 | 9.74 | 7.88 | 10.72 | 30.69 | 0.876 | 15.842 |
| 200 | 0.824 | 11.07 | 8.47 | 12.19 | 34.05 | 1.038 | 18.340 |
| 250 | 0.803 | 11.92 | 8.85 | 13.12 | 36.19 | 1.214 | 20.042 |
| 300 | 0.789 | 12.48 | 9.10 | 13.74 | 37.59 | 1.399 | 21.220 |
| 350 | 0.780 | 12.86 | 9.28 | 14.17 | 38.55 | 1.589 | 22.062 |
| 400 | 0.773 | 13.13 | 9.41 | 14.46 | 39.22 | 1.784 | 22.686 |
| 450 | 0.768 | 13.33 | 9.50 | 14.68 | 39.71 | 1.981 | 23.165 |
| 500 | 0.764 | 13.47 | 9.57 | 14.83 | 40.07 | 2.181 | 23.543 |
| 600 | 0.758 | 13.67 | 9.67 | 15.05 | 40.57 | 2.584 | 24.106 |
| 700 | 0.754 | 13.80 | 9.73 | 15.18 | 40.88 | 2.991 | 24.507 |
| 800 | 0.751 | 13.88 | 9.77 | 15.27 | 41.08 | 3.401 | 24.814 |
| 900 | 0.749 | 13.94 | 9.80 | 15.34 | 41.23 | 3.813 | 25.060 |
| 1000 | 0.747 | 13.98 | 9.82 | 15.38 | 41.33 | 4.226 | 25.266 |

Under 30 K the mesh is too coarse for the few modes that count.

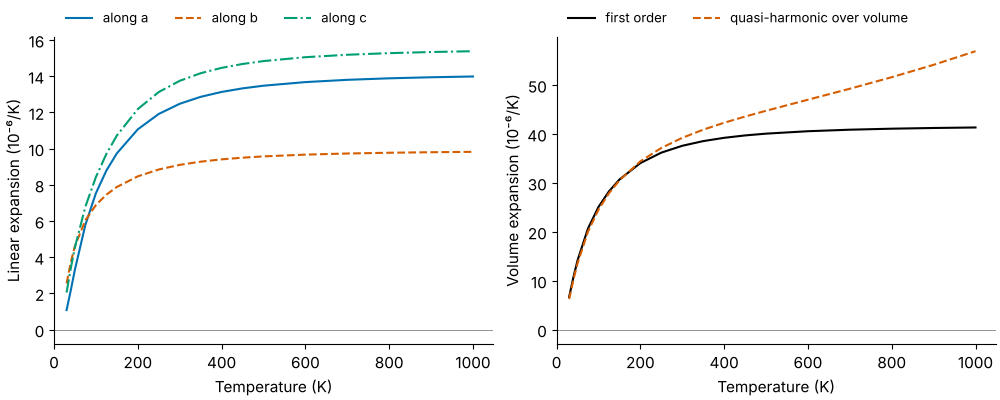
The coefficients of thermal expansion of ordering F1-1, along the conventional cell's axes to first order (left) and of its volume (right). The quasi-harmonic curve ends where its least free energy leaves the volumes in the fit, or at 1,000 K.

#### The quasi-harmonic approximation over volume

At each of these volumes the cell's shape and the atoms were relaxed in the static potential, and the phonons were calculated again. Energies are in meV per atom, the static one being measured from the static minimum.

| Change (%) | Volume (Å³/atom) | Static energy | Static pressure (GPa) | Lowest mode (THz) | Mean (THz) | Phonons' free energy at 0 K | 300 K | 600 K | 900 K | In the fit |
| --- | --- | --- | --- | --- | --- | --- | --- | --- | --- | --- |
| −3.5 | 14.671 | 3.04 | 1.899 | 0.19 | 8.437 | 52.34 | 6.89 | −107.40 | −259.61 | yes |
| −2.0 | 14.899 | 0.96 | 1.034 | 0.18 | 8.366 | 51.90 | 5.97 | −109.09 | −262.09 | yes |
| −1.0 | 15.051 | 0.23 | 0.502 | 0.19 | 8.324 | 51.64 | 5.45 | −110.02 | −263.45 | yes |
| 0.0 | 15.203 | 0.00 | 0.000 | 0.19 | 8.277 | 51.34 | 4.79 | −111.24 | −265.25 | yes |
| 1.0 | 15.355 | 0.22 | −0.460 | 0.19 | 8.234 | 51.08 | 4.18 | −112.37 | −266.92 | yes |
| 2.0 | 15.507 | 0.86 | −0.879 | 0.18 | 8.195 | 50.84 | 3.62 | −113.41 | −268.46 | yes |
| 3.5 | 15.735 | 2.54 | −1.461 | 0.19 | 8.136 | 50.47 | 2.70 | −115.12 | −270.98 | yes |
| 5.0 | 15.963 | 4.98 | −1.952 | 0.18 | 8.078 | 50.11 | 1.73 | −116.95 | −273.69 | yes |
| 7.0 | 16.267 | 9.19 | −2.468 | 0.17 | 8.013 | 49.71 | 0.61 | −119.06 | −276.83 | yes |
| 9.5 | 16.647 | 15.62 | −2.922 | 0.17 | 7.949 | 49.31 | −0.66 | −121.48 | −280.42 | yes |

The static energy is fitted by a third-order Birch–Murnaghan curve, which gives the calculated pressures within 0.07 GPa, and the phonons' free energy by a parabola, which misses it at 300 K by at most 0.085 meV per atom. Their sum F is least at the equilibrium volume. There B = V·∂²F/∂V², α = (∂s/∂V)/B with s the entropy, and Cp = Cv + T·V·B·α².

| T (K) | Volume (Å³/atom) | B (GPa) | α volume (10⁻⁶/K) | The same to first order | Cp (J/(K mol of atoms)) |
| --- | --- | --- | --- | --- | --- |
| 0 | 15.2878 | 47.1 | 0.0 | 0.0 | 0.000 |
| 50 | 15.2917 | 46.9 | 13.6 | 14.1 | 6.455 |
| 75 | 15.2982 | 46.6 | 20.0 | 20.7 | 9.711 |
| 100 | 15.3066 | 46.3 | 24.5 | 25.1 | 12.207 |
| 125 | 15.3164 | 46.0 | 27.9 | 28.3 | 14.217 |
| 150 | 15.3278 | 45.7 | 30.5 | 30.7 | 15.872 |
| 200 | 15.3530 | 45.0 | 34.4 | 34.1 | 18.364 |
| 250 | 15.3802 | 44.3 | 37.1 | 36.2 | 20.058 |
| 300 | 15.4098 | 43.6 | 39.2 | 37.6 | 21.229 |
| 350 | 15.4409 | 42.8 | 40.9 | 38.5 | 22.066 |
| 400 | 15.4731 | 42.1 | 42.3 | 39.2 | 22.687 |
| 450 | 15.5062 | 41.3 | 43.6 | 39.7 | 23.164 |
| 500 | 15.5403 | 40.5 | 44.7 | 40.1 | 23.544 |
| 600 | 15.6119 | 39.0 | 47.0 | 40.6 | 24.115 |
| 700 | 15.6870 | 37.4 | 49.3 | 40.9 | 24.535 |
| 800 | 15.7665 | 35.8 | 51.6 | 41.1 | 24.872 |
| 900 | 15.8501 | 34.1 | 54.1 | 41.2 | 25.161 |
| 1000 | 15.9385 | 32.5 | 56.9 | 41.3 | 25.425 |

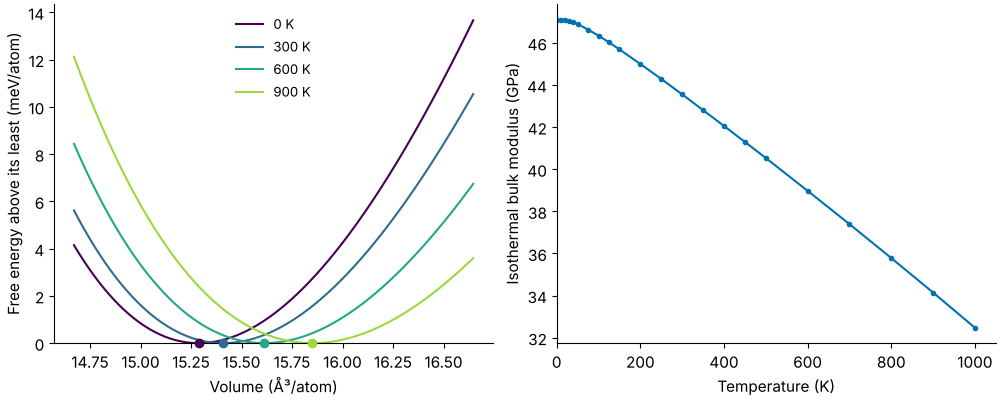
The fitted quasi-harmonic free energy of ordering F1-1 against volume, each curve measured from its own lowest value, with a dot on each minimum that lies inside the range (left). The bulk modulus is the curvature at the minimum (right).

#### Error bars

The first-order calculation was repeated with a supercell of 1188 atoms, a mesh of 8×6×4 and strains of ±1.0%. Its lowest mode is 0.24 THz. At 300 K the two runs give the following.

| Run | α along a (10⁻⁶/K) | along b | along c | α volume | γ = αBV/Cv | Static B (GPa) | Cp (J/(K mol of atoms)) | Entropy (J/(K mol of atoms)) |
| --- | --- | --- | --- | --- | --- | --- | --- | --- |
| Main | 12.48 | 9.10 | 13.74 | 37.59 | 0.79 | 48.16 | 21.22 | 28.77 |
| Repeated | 10.80 | 11.25 | 14.01 | 38.38 | 0.80 | 48.04 | 21.22 | 28.78 |

The fit over volume was repeated without an outer volume.

| Fit | B (GPa) | α volume (10⁻⁶/K) |
| --- | --- | --- |
| All volumes | 43.55 | 39.22 |
| Without the smallest | 44.43 | 38.96 |
| Without the largest | 42.89 | 40.05 |

The potential was tested against r²SCAN+rVV10 (with parallel spins, and no U) in a cell of 36 atoms of ordering F1-1, at rest and with every atom moved at random by about 0.06 Å along each axis, one way and then the opposite way. The part of the forces that changes sign is harmonic, and the part that keeps its sign is anharmonic.

| Part | DFT's rms force (eV/Å) | The potential's over DFT's, by least squares | Rms miss |
| --- | --- | --- | --- |
| Harmonic | 0.7771 | 0.99 | 5% |
| Anharmonic | 0.1597 | 1.01 | 4% |

Scaling each set of constants to match DFT gives a further row. The expansion goes as the cubic constants over the square of the harmonic ones, γ as their plain ratio, B as the harmonic ones, and the entropy as −1.5R times their logarithm.

| Value | Source | Arithmetic | Change |
| --- | --- | --- | --- |
| Volume expansion, first order (10⁻⁶/K) | supercell, mesh and strain | 38.38 − 37.59 | 0.79 |
| Volume expansion, first order (10⁻⁶/K) | the two theories | 39.22 − 37.59 | 1.63 |
| Volume expansion, first order (10⁻⁶/K) | the potential against DFT | 37.59 × (0.99²/1.01 − 1) | −1.11 |
| Volume expansion, quasi-harmonic over volume (10⁻⁶/K) | the two theories | 37.59 − 39.22 | −1.63 |
| Volume expansion, quasi-harmonic over volume (10⁻⁶/K) | the fit's range | 40.05 − 39.22 | 0.83 |
| Volume expansion, quasi-harmonic over volume (10⁻⁶/K) | the potential against DFT | 39.22 × (0.99²/1.01 − 1) | −1.16 |
| Grüneisen parameter, αBV/Cv | supercell, mesh and strain | 0.80 − 0.79 | 0.01 |
| Grüneisen parameter, αBV/Cv | the two theories | 1.63 × 0.0210, which is BV/Cv in 10⁶ K | 0.03 |
| Grüneisen parameter, αBV/Cv | the potential against DFT | 0.79 × (0.99/1.01 − 1) | −0.02 |
| Cp (J/(K mol of atoms)) | supercell, mesh and strain | 21.22 − 21.22 | 0.00 |
| Cp (J/(K mol of atoms)) | the expansion's bar | 2 × 2.12/37.59 × 0.22, which is Cp − Cv | 0.02 |
| Vibrational entropy (J/(K mol of atoms)) | supercell, mesh and strain | 28.78 − 28.77 | 0.01 |
| Vibrational entropy (J/(K mol of atoms)) | the potential against DFT | 1.5R × ln 0.99 | −0.13 |
| Static bulk modulus (GPa) | supercell, mesh and strain | 48.04 − 48.16 | −0.12 |
| Static bulk modulus (GPa) | the potential against DFT | 48.16 × (1/0.99 − 1) | 0.49 |
| Bulk modulus, quasi-harmonic over volume (GPa) | the fit's range | 44.43 − 43.55 | 0.88 |
| Bulk modulus, quasi-harmonic over volume (GPa) | the potential against DFT | 43.55 × (1/0.99 − 1) | 0.44 |

A value's bar is the root of the sum of the squares of its changes, and at least one in the last place that is printed.

### Ordering F1-6

The ordering (P1, 36 atoms) was taken from DFT and relaxed again in the learned potential, since phonons need a structure at rest in the forces that are used. Its volume went from 15.069 to 15.125 Å³ per atom, a change of 0.4%, and the furthest that an atom moved within the cell was 0.126 Å. The conventional cell is then a = 5.567, b = 8.045 and c = 12.529 Å, with α = 96.5°, β = 102.1° and γ = 91.2°.

The force constants come from moving each of the 36 atoms of the primitive cell by ±0.02 Å along three axes, in a supercell of 2916 atoms whose shortest repeat is 36.6 Å. On a mesh of 12×8×6 wave vectors, which avoids Γ, the frequencies reach 47.59 THz and average 8.22 THz. The lowest is 0.19 THz, so none is imaginary.

The mesh's modes are spread as follows, per atom of the crystal. Each mode is divided among the elements by their shares of its kinetic energy.

| Frequency (THz) | All | O | F | Cd | Pb | Bi |
| --- | --- | --- | --- | --- | --- | --- |
| 0.00 to 1.59 | 0.1651 | 0.0322 | 0.0098 | 0.0344 | 0.0083 | 0.0804 |
| 1.59 to 3.17 | 0.5679 | 0.1336 | 0.0454 | 0.1419 | 0.0273 | 0.2197 |
| 3.17 to 4.76 | 0.4846 | 0.1265 | 0.1060 | 0.1318 | 0.0226 | 0.0977 |
| 4.76 to 6.35 | 0.3568 | 0.1186 | 0.0859 | 0.0700 | 0.0156 | 0.0666 |
| 6.35 to 7.93 | 0.2022 | 0.1051 | 0.0714 | 0.0121 | 0.0038 | 0.0098 |
| 7.93 to 9.52 | 0.1779 | 0.1117 | 0.0501 | 0.0085 | 0.0017 | 0.0058 |
| 9.52 to 11.11 | 0.2031 | 0.1300 | 0.0608 | 0.0079 | 0.0010 | 0.0034 |
| 11.11 to 12.69 | 0.1962 | 0.1426 | 0.0432 | 0.0063 | 0.0009 | 0.0032 |
| 12.69 to 14.28 | 0.1743 | 0.1508 | 0.0178 | 0.0016 | 0.0007 | 0.0033 |
| 14.28 to 15.86 | 0.1563 | 0.1450 | 0.0058 | 0.0010 | 0.0006 | 0.0038 |
| 15.86 to 17.45 | 0.1642 | 0.1557 | 0.0031 | 0.0007 | 0.0006 | 0.0040 |
| 17.45 to 19.04 | 0.0961 | 0.0927 | 0.0007 | 0.0003 | 0.0002 | 0.0022 |
| 46.01 to 47.59 | 0.0556 | 0.0556 | 0.0000 | 0.0000 | 0.0000 | 0.0000 |

#### Heat capacity and entropy

With x = hν/kT, a mode adds k·x²eˣ/(eˣ − 1)² to the heat capacity, k[x/(eˣ − 1) − ln(1 − e⁻ˣ)] to the entropy, and hν/2 + kT ln(1 − e⁻ˣ) to the free energy. These are averaged over the mesh, and given per atom. The mean square frequency is 121.98 THz², which corresponds to a Debye temperature of (h/k)·√(5⟨ν²⟩/3) = 684 K.

| T (K) | Free energy (meV) | Energy (meV) | Entropy (k) | Cv (k) | Cv (J/(g K)) |
| --- | --- | --- | --- | --- | --- |
| 0 | 51.00 | 51.00 | 0.0000 | 0.0000 | 0.0000 |
| 30 | 50.88 | 51.31 | 0.1676 | 0.3654 | 0.0451 |
| 40 | 50.68 | 51.71 | 0.3009 | 0.5697 | 0.0703 |
| 50 | 50.35 | 52.29 | 0.4487 | 0.7590 | 0.0937 |
| 75 | 48.97 | 54.36 | 0.8340 | 1.1494 | 0.1419 |
| 100 | 46.77 | 57.18 | 1.2077 | 1.4518 | 0.1792 |
| 125 | 43.79 | 60.58 | 1.5589 | 1.6968 | 0.2094 |
| 150 | 40.07 | 64.46 | 1.8866 | 1.8981 | 0.2343 |
| 200 | 30.64 | 73.32 | 2.4766 | 2.1980 | 0.2713 |
| 250 | 18.84 | 83.26 | 2.9901 | 2.3982 | 0.2960 |
| 300 | 4.97 | 93.90 | 3.4401 | 2.5338 | 0.3127 |
| 350 | −10.73 | 105.03 | 3.8382 | 2.6285 | 0.3244 |
| 400 | −28.05 | 116.51 | 4.1939 | 2.6969 | 0.3329 |
| 450 | −46.82 | 128.25 | 4.5146 | 2.7479 | 0.3392 |
| 500 | −66.91 | 140.17 | 4.8062 | 2.7871 | 0.3440 |
| 600 | −110.60 | 164.45 | 5.3197 | 2.8424 | 0.3508 |
| 700 | −158.39 | 189.11 | 5.7607 | 2.8788 | 0.3553 |
| 800 | −209.73 | 214.03 | 6.1469 | 2.9041 | 0.3584 |
| 900 | −264.20 | 239.14 | 6.4901 | 2.9224 | 0.3607 |
| 1000 | −321.48 | 264.38 | 6.7987 | 2.9359 | 0.3624 |

#### Stiffness

The cell was strained by ±0.6% in each of the six Voigt directions, with shears as engineering strains, and its atoms were relaxed each time. x, y and z are the Cartesian axes in which the conventional cell's unit vectors are a = (1.000, 0.001, 0.000), b = (−0.021, 1.000, 0.000), c = (−0.210, −0.118, 0.971). Stresses are in GPa, and positive in tension.

| Strain | xx | yy | zz | yz | xz | xy | Energy (meV/atom) | Largest shift (Å) |
| --- | --- | --- | --- | --- | --- | --- | --- | --- |
| +xx | 0.723 | 0.190 | 0.247 | −0.020 | 0.000 | 0.012 | 0.205 | 0.017 |
| −xx | −0.748 | −0.206 | −0.261 | 0.022 | 0.001 | −0.012 | 0.210 | 0.017 |
| +yy | 0.191 | 0.462 | 0.181 | −0.047 | 0.024 | 0.016 | 0.131 | 0.035 |
| −yy | −0.205 | −0.497 | −0.192 | 0.051 | −0.025 | −0.016 | 0.139 | 0.033 |
| +zz | 0.249 | 0.180 | 0.565 | −0.047 | −0.010 | 0.023 | 0.161 | 0.022 |
| −zz | −0.257 | −0.194 | −0.577 | 0.047 | 0.014 | −0.021 | 0.163 | 0.024 |
| +yz | −0.021 | −0.051 | −0.048 | 0.092 | 0.026 | 0.016 | 0.026 | 0.020 |
| −yz | 0.020 | 0.048 | 0.047 | −0.094 | −0.026 | −0.013 | 0.027 | 0.018 |
| +xz | −0.002 | 0.022 | −0.013 | 0.026 | 0.150 | −0.018 | 0.042 | 0.010 |
| −xz | −0.001 | −0.026 | 0.011 | −0.027 | −0.150 | 0.020 | 0.042 | 0.010 |
| +xy | 0.013 | 0.014 | 0.022 | 0.014 | −0.019 | 0.122 | 0.034 | 0.030 |
| −xy | −0.012 | −0.017 | −0.023 | −0.016 | 0.020 | −0.119 | 0.033 | 0.031 |

Each column of the stiffness is the difference between two such stresses over 0.012. So C₁₁ = (0.723 − (−0.748))/0.012 = 122.6 GPa. Making the matrix symmetric and giving it the relaxed structure's symmetry changes no entry by more than 0.1 GPa.

| C (GPa) | xx | yy | zz | yz | xz | xy |
| --- | --- | --- | --- | --- | --- | --- |
| xx | 122.6 | 33.0 | 42.3 | −3.5 | −0.1 | 2.1 |
| yy | 33.0 | 79.9 | 31.1 | −8.2 | 4.0 | 2.6 |
| zz | 42.3 | 31.1 | 95.1 | −7.9 | −2.0 | 3.7 |
| yz | −3.5 | −8.2 | −7.9 | 15.6 | 4.4 | 2.5 |
| xz | −0.1 | 4.0 | −2.0 | 4.4 | 25.0 | −3.2 |
| xy | 2.1 | 2.6 | 3.7 | 2.5 | −3.2 | 20.1 |

Its least eigenvalue is 10.8 GPa, so it resists every strain. Its inverse is the compliance S, and one over the sum of S's upper left nine entries is the static bulk modulus under even pressure, 49.5 GPa.

#### Grüneisen parameters

The force constants were calculated again in each of the twelve strained cells. A mode with eigenvector e and angular frequency ω then has γᵢ = −⟨e|∂D/∂εᵢ|e⟩/(2ω²) = −∂ln ω/∂εᵢ, where D is the dynamical matrix, and its volume parameter is the mean of γ along x, y and z. The optical modes at Γ are these. Modes within 0.005 THz share their mean. No separate long-range electric term is added to the phonons, so the splitting of longitudinal from transverse optical modes is missing at Γ and rough near it.

| Mode | THz | Mostly | γ xx | γ yy | γ zz | γ volume |
| --- | --- | --- | --- | --- | --- | --- |
| 4 | 1.18 | Bi 42% | −0.65 | 2.54 | −0.62 | 0.42 |
| 5 | 1.31 | Bi 48% | 0.70 | −0.05 | 0.28 | 0.31 |
| 6 | 1.39 | Bi 45% | 1.72 | 0.95 | −0.33 | 0.78 |
| 7 | 1.46 | Bi 50% | −1.78 | −0.76 | −1.52 | −1.35 |
| 8 | 1.54 | O 47% | 2.20 | 3.51 | 0.37 | 2.02 |
| 9 | 1.65 | Bi 43% | −0.43 | −0.89 | −1.10 | −0.81 |
| 10 | 1.81 | Bi 42% | 0.08 | 2.34 | 0.88 | 1.10 |
| 11 | 1.86 | Bi 50% | −0.25 | 0.26 | −0.44 | −0.14 |
| 12 | 1.92 | Bi 56% | 1.41 | 1.21 | 0.64 | 1.08 |
| 13 | 2.07 | Bi 52% | 1.41 | 0.27 | 0.83 | 0.84 |
| 14 | 2.13 | Bi 53% | 1.17 | 1.78 | 1.16 | 1.37 |
| 15 | 2.32 | O 38% | 0.54 | 1.29 | 3.45 | 1.76 |
| 16 | 2.37 | O 34% | 1.14 | 0.79 | 1.00 | 0.98 |
| 17 | 2.45 | Bi 52% | 0.99 | 1.27 | 0.97 | 1.08 |
| 18 | 2.50 | Bi 39% | 1.05 | 1.16 | 1.71 | 1.31 |
| 19 | 2.59 | Bi 46% | 0.64 | 0.92 | 0.71 | 0.75 |
| 20 | 2.63 | Bi 50% | 0.27 | 0.87 | 0.70 | 0.61 |
| 21 | 2.70 | Cd 34% | 0.58 | −0.09 | 1.57 | 0.69 |
| 22 | 2.72 | Bi 34% | 0.71 | 1.97 | 2.72 | 1.80 |
| 23 | 2.88 | Cd 46% | 0.53 | −0.15 | 0.45 | 0.28 |
| 24 | 2.94 | O 39% | 0.95 | 0.11 | 1.42 | 0.83 |
| 25 | 3.05 | O 29% | 0.77 | 1.08 | 1.81 | 1.22 |
| 26 | 3.11 | Bi 36% | 1.22 | 1.83 | 1.35 | 1.47 |
| 27 | 3.17 | O 33% | 1.15 | 1.42 | 0.44 | 1.00 |
| 28 | 3.25 | Cd 35% | 0.82 | 0.29 | 0.88 | 0.66 |
| 29 | 3.38 | O 59% | 0.70 | −0.04 | 1.69 | 0.78 |
| 30 | 3.45 | Cd 31% | 0.23 | 1.15 | 0.57 | 0.65 |
| 31 | 3.49 | F 31% | 0.64 | 0.98 | 1.46 | 1.03 |
| 32 | 3.51 | Cd 50% | 1.14 | 1.13 | 1.48 | 1.25 |
| 33 | 3.61 | Cd 41% | 0.19 | 0.07 | 1.55 | 0.60 |
| 34 | 3.75 | Cd 30% | 1.54 | 1.17 | 1.29 | 1.33 |
| 35 | 3.84 | Cd 46% | 0.96 | 0.14 | 0.94 | 0.68 |
| 36 | 3.94 | F 31% | 0.96 | 0.36 | 1.10 | 0.81 |
| 37 | 4.01 | O 42% | 1.57 | 0.37 | 1.14 | 1.03 |
| 38 | 4.06 | O 52% | 2.04 | 1.19 | 2.24 | 1.82 |
| 39 | 4.14 | Cd 35% | 1.01 | 1.25 | 1.71 | 1.32 |
| 40 | 4.33 | Cd 39% | 1.36 | 1.26 | 0.93 | 1.18 |
| 41 | 4.42 | Cd 41% | 1.09 | 0.58 | 0.85 | 0.84 |
| 42 | 4.46 | F 38% | 1.35 | 0.97 | 1.03 | 1.12 |
| 43 | 4.62 | O 35% | 0.92 | 1.26 | 1.27 | 1.15 |
| 44 | 4.71 | O 29% | 1.65 | 1.20 | 0.68 | 1.17 |
| 45 | 4.77 | O 27% | 1.47 | 0.93 | 1.17 | 1.19 |
| 46 | 4.88 | O 32% | 1.75 | 1.24 | 1.20 | 1.40 |
| 47 | 4.90 | O 39% | 1.47 | 1.16 | 0.63 | 1.09 |
| 48 | 4.99 | O 65% | 2.10 | 2.37 | 0.85 | 1.78 |
| 49 | 5.18 | F 61% | 0.65 | 0.80 | 0.36 | 0.60 |
| 50 | 5.35 | Cd 38% | 1.60 | 1.38 | 1.79 | 1.59 |
| 51 | 5.38 | Cd 28% | 1.31 | 1.21 | 1.42 | 1.31 |
| 52 | 5.49 | Cd 29% | 1.27 | 0.78 | 1.47 | 1.17 |
| 53 | 5.68 | F 43% | 1.48 | 0.89 | 1.95 | 1.44 |
| 54 | 5.92 | O 56% | 0.19 | 0.57 | 0.74 | 0.50 |
| 55 | 6.01 | F 44% | 1.37 | 1.73 | 1.19 | 1.43 |
| 56 | 6.22 | O 39% | 1.19 | 0.55 | 1.18 | 0.97 |
| 57 | 6.26 | O 65% | 0.50 | 1.06 | 1.03 | 0.86 |
| 58 | 6.61 | F 46% | 1.24 | 1.20 | 1.28 | 1.24 |
| 59 | 6.67 | F 76% | 1.07 | 1.18 | 2.82 | 1.69 |
| 60 | 6.81 | O 44% | 1.32 | 0.45 | 0.82 | 0.86 |
| 61 | 7.01 | F 47% | 1.35 | 0.67 | 1.53 | 1.18 |
| 62 | 7.26 | O 76% | 1.36 | 0.90 | 2.16 | 1.47 |
| 63 | 7.53 | O 77% | 0.26 | 0.60 | 0.31 | 0.39 |
| 64 | 7.76 | O 77% | 0.28 | 0.61 | 0.89 | 0.60 |
| 65 | 8.07 | O 69% | 0.55 | 0.13 | 0.87 | 0.52 |
| 66 | 8.19 | O 83% | 0.32 | −0.07 | 0.50 | 0.25 |
| 67 | 8.34 | O 69% | 1.86 | 0.79 | 0.32 | 0.99 |
| 68 | 8.45 | F 68% | 0.63 | 0.87 | −0.08 | 0.47 |
| 69 | 8.73 | O 67% | 1.06 | 0.62 | 0.64 | 0.77 |
| 70 | 9.07 | F 49% | 0.90 | 0.35 | 0.97 | 0.74 |
| 71 | 9.49 | O 80% | 0.55 | 0.61 | 0.81 | 0.66 |
| 72 | 9.70 | O 46% | 1.27 | −0.22 | 0.92 | 0.66 |
| 73 | 10.19 | O 77% | 0.83 | 0.49 | 0.78 | 0.70 |
| 74 | 10.22 | O 68% | 0.59 | 0.16 | 0.48 | 0.41 |
| 75 | 10.25 | O 75% | 0.48 | 0.45 | 0.62 | 0.52 |
| 76 | 10.63 | O 77% | 0.91 | 0.37 | 0.67 | 0.65 |
| 77 | 10.69 | O 60% | 0.70 | 1.01 | 0.25 | 0.65 |
| 78 | 10.82 | O 54% | 0.85 | 0.44 | 0.55 | 0.61 |
| 79 | 11.03 | O 91% | 0.62 | −0.05 | 0.79 | 0.46 |
| 80 | 11.21 | O 57% | 0.70 | 0.18 | 0.43 | 0.44 |
| 81 | 11.33 | O 62% | 0.86 | 0.53 | 0.75 | 0.71 |
| 82 | 11.54 | O 52% | 0.65 | 0.58 | 0.52 | 0.58 |
| 83 | 12.07 | O 64% | 0.61 | 0.73 | 0.73 | 0.69 |
| 84 | 12.25 | O 77% | 0.13 | 0.07 | 0.49 | 0.23 |
| 85 | 12.49 | O 88% | 0.65 | 0.38 | 0.99 | 0.68 |
| 86 | 12.61 | O 73% | 0.65 | 0.13 | 0.96 | 0.58 |
| 87 | 13.03 | O 85% | 0.64 | −0.01 | 0.59 | 0.40 |
| 88 | 13.17 | O 91% | 0.44 | −0.23 | 0.69 | 0.30 |
| 89 | 13.42 | O 90% | 0.49 | 0.42 | 1.30 | 0.74 |
| 90 | 13.84 | O 93% | 0.53 | 0.38 | 0.87 | 0.59 |
| 91 | 14.12 | O 91% | 1.37 | 0.70 | 0.57 | 0.88 |
| 92 | 14.17 | O 95% | 0.66 | 0.24 | 0.54 | 0.48 |
| 93 | 14.36 | O 84% | 0.87 | 0.35 | 1.07 | 0.76 |
| 94 | 15.04 | O 96% | 0.86 | 0.44 | 0.57 | 0.62 |
| 95 | 15.32 | O 95% | 1.12 | 0.42 | 0.50 | 0.68 |
| 96 | 15.56 | O 95% | 0.71 | 0.53 | 0.32 | 0.52 |
| 97 | 15.70 | O 90% | 0.86 | 0.06 | 0.51 | 0.48 |
| 98 | 15.99 | O 94% | 0.51 | −0.06 | 0.15 | 0.20 |
| 99 | 16.44 | O 97% | 1.25 | 0.04 | 0.36 | 0.55 |
| 100 | 16.71 | O 95% | 0.39 | −0.03 | 0.30 | 0.22 |
| 101 | 17.10 | O 95% | 0.91 | −0.19 | 0.24 | 0.32 |
| 102 | 17.22 | O 95% | 0.91 | −0.27 | 0.24 | 0.29 |
| 103 | 17.48 | O 96% | 0.25 | 0.17 | 0.17 | 0.20 |
| 104 | 18.01 | O 98% | 0.64 | 0.68 | 0.29 | 0.53 |
| 105 | 18.40 | O 96% | 0.27 | 0.00 | 0.41 | 0.23 |
| 106 | 18.54 | O 98% | 0.39 | 0.39 | 0.46 | 0.41 |
| 107 | 47.52 | O 100% | −0.01 | −0.06 | 0.03 | −0.01 |
| 108 | 47.59 | O 100% | −0.04 | 0.06 | −0.03 | −0.01 |

Over the whole mesh, with the branches numbered by frequency at each wave vector:

| Branch | Range (THz) | Mean γ | Its standard deviation | Heat capacity at 300 K (k) | Mostly |
| --- | --- | --- | --- | --- | --- |
| 1 | 0.19 to 1.16 | −0.90 | 1.33 | 0.998 | Bi 54% |
| 2 | 0.25 to 1.34 | 0.51 | 0.72 | 0.998 | Bi 51% |
| 3 | 0.37 to 1.45 | 0.42 | 0.93 | 0.997 | Bi 48% |
| 4 | 0.91 to 1.51 | 0.50 | 0.75 | 0.996 | Bi 50% |
| 5 | 1.12 to 1.60 | 0.57 | 0.67 | 0.996 | Bi 50% |
| 6 | 1.36 to 1.66 | 1.00 | 0.69 | 0.995 | Bi 42% |
| 7 | 1.47 to 1.76 | 0.67 | 0.61 | 0.994 | Bi 49% |
| 8 | 1.55 to 1.84 | 0.87 | 0.59 | 0.994 | Bi 46% |
| 9 | 1.64 to 1.92 | 0.81 | 0.46 | 0.993 | Bi 48% |
| 10 | 1.76 to 1.97 | 0.63 | 0.48 | 0.993 | Bi 51% |
| 11 | 1.85 to 2.06 | 0.76 | 0.42 | 0.992 | Bi 46% |
| 12 | 1.91 to 2.12 | 0.86 | 0.41 | 0.991 | Bi 50% |
| 13 | 2.02 to 2.19 | 0.93 | 0.31 | 0.991 | Bi 49% |
| 14 | 2.10 to 2.24 | 0.92 | 0.32 | 0.990 | Bi 43% |
| 15 | 2.14 to 2.34 | 1.11 | 0.25 | 0.989 | Bi 44% |
| 16 | 2.27 to 2.39 | 1.19 | 0.27 | 0.988 | Bi 46% |
| 17 | 2.33 to 2.49 | 1.06 | 0.23 | 0.988 | Bi 46% |
| 18 | 2.41 to 2.58 | 1.09 | 0.25 | 0.987 | Bi 40% |
| 19 | 2.50 to 2.65 | 1.03 | 0.23 | 0.986 | Bi 35% |
| 20 | 2.56 to 2.74 | 1.14 | 0.28 | 0.985 | Bi 32% |
| 21 | 2.66 to 2.80 | 1.07 | 0.28 | 0.984 | Cd 33% |
| 22 | 2.73 to 2.90 | 1.18 | 0.20 | 0.983 | Cd 35% |
| 23 | 2.79 to 2.96 | 1.09 | 0.18 | 0.982 | Cd 34% |
| 24 | 2.85 to 3.03 | 1.20 | 0.26 | 0.982 | Cd 33% |
| 25 | 2.94 to 3.11 | 1.25 | 0.30 | 0.981 | O 31% |
| 26 | 3.02 to 3.18 | 1.26 | 0.26 | 0.980 | Cd 34% |
| 27 | 3.08 to 3.26 | 0.93 | 0.34 | 0.979 | Cd 35% |
| 28 | 3.22 to 3.33 | 0.74 | 0.18 | 0.977 | Cd 31% |
| 29 | 3.28 to 3.43 | 0.82 | 0.15 | 0.976 | O 36% |
| 30 | 3.33 to 3.49 | 0.89 | 0.17 | 0.975 | O 33% |
| 31 | 3.41 to 3.56 | 0.90 | 0.20 | 0.974 | Cd 32% |
| 32 | 3.50 to 3.69 | 0.87 | 0.15 | 0.973 | Cd 35% |
| 33 | 3.62 to 3.77 | 0.77 | 0.18 | 0.971 | Cd 32% |
| 34 | 3.70 to 3.85 | 0.78 | 0.26 | 0.970 | Cd 33% |
| 35 | 3.78 to 3.93 | 0.88 | 0.32 | 0.969 | Cd 28% |
| 36 | 3.86 to 4.03 | 0.99 | 0.32 | 0.968 | O 29% |
| 37 | 3.94 to 4.09 | 1.27 | 0.33 | 0.966 | O 40% |
| 38 | 3.99 to 4.19 | 1.14 | 0.35 | 0.965 | F 28% |
| 39 | 4.10 to 4.27 | 1.17 | 0.19 | 0.963 | F 32% |
| 40 | 4.20 to 4.43 | 1.17 | 0.20 | 0.961 | F 27% |
| 41 | 4.34 to 4.52 | 1.07 | 0.20 | 0.959 | Cd 29% |
| 42 | 4.45 to 4.64 | 1.10 | 0.20 | 0.957 | Cd 26% |
| 43 | 4.53 to 4.74 | 1.31 | 0.38 | 0.955 | O 33% |
| 44 | 4.62 to 4.82 | 1.43 | 0.25 | 0.954 | O 38% |
| 45 | 4.73 to 4.88 | 1.43 | 0.33 | 0.952 | O 43% |
| 46 | 4.83 to 4.98 | 1.26 | 0.26 | 0.950 | O 36% |
| 47 | 4.90 to 5.07 | 1.44 | 0.31 | 0.949 | O 45% |
| 48 | 4.98 to 5.15 | 1.10 | 0.30 | 0.947 | O 32% |
| 49 | 5.09 to 5.28 | 0.81 | 0.17 | 0.944 | F 32% |
| 50 | 5.19 to 5.38 | 1.18 | 0.21 | 0.942 | Cd 33% |
| 51 | 5.33 to 5.44 | 1.13 | 0.18 | 0.940 | Cd 28% |
| 52 | 5.43 to 5.59 | 1.03 | 0.17 | 0.938 | Cd 28% |
| 53 | 5.54 to 5.80 | 1.27 | 0.18 | 0.934 | F 39% |
| 54 | 5.75 to 5.98 | 0.76 | 0.16 | 0.930 | O 41% |
| 55 | 5.94 to 6.12 | 1.06 | 0.29 | 0.926 | O 39% |
| 56 | 6.05 to 6.30 | 0.99 | 0.16 | 0.922 | O 48% |
| 57 | 6.27 to 6.40 | 0.98 | 0.18 | 0.919 | O 52% |
| 58 | 6.47 to 6.66 | 1.47 | 0.19 | 0.913 | F 42% |
| 59 | 6.67 to 6.92 | 1.32 | 0.27 | 0.907 | F 48% |
| 60 | 6.78 to 7.04 | 0.92 | 0.19 | 0.904 | F 44% |
| 61 | 6.99 to 7.34 | 1.08 | 0.19 | 0.898 | O 47% |
| 62 | 7.15 to 7.57 | 0.94 | 0.21 | 0.892 | O 60% |
| 63 | 7.51 to 7.77 | 0.69 | 0.09 | 0.884 | O 63% |
| 64 | 7.69 to 8.04 | 0.67 | 0.09 | 0.878 | O 72% |
| 65 | 7.91 to 8.23 | 0.68 | 0.12 | 0.872 | O 74% |
| 66 | 8.14 to 8.40 | 0.66 | 0.14 | 0.866 | O 64% |
| 67 | 8.34 to 8.61 | 0.57 | 0.12 | 0.860 | O 51% |
| 68 | 8.47 to 8.84 | 0.64 | 0.10 | 0.854 | O 52% |
| 69 | 8.76 to 9.11 | 0.63 | 0.17 | 0.846 | O 64% |
| 70 | 9.04 to 9.44 | 0.77 | 0.15 | 0.837 | O 66% |
| 71 | 9.44 to 9.70 | 0.88 | 0.15 | 0.826 | O 75% |
| 72 | 9.67 to 10.00 | 0.68 | 0.11 | 0.818 | O 51% |
| 73 | 9.85 to 10.21 | 0.65 | 0.07 | 0.810 | O 64% |
| 74 | 10.13 to 10.39 | 0.80 | 0.16 | 0.803 | O 66% |
| 75 | 10.34 to 10.66 | 0.72 | 0.13 | 0.795 | O 68% |
| 76 | 10.48 to 10.78 | 0.69 | 0.10 | 0.789 | O 66% |
| 77 | 10.68 to 11.00 | 0.62 | 0.15 | 0.782 | O 60% |
| 78 | 10.84 to 11.28 | 0.39 | 0.27 | 0.775 | O 71% |
| 79 | 11.05 to 11.44 | 0.55 | 0.14 | 0.769 | O 61% |
| 80 | 11.22 to 11.57 | 0.60 | 0.14 | 0.764 | O 59% |
| 81 | 11.34 to 11.97 | 0.58 | 0.16 | 0.755 | O 74% |
| 82 | 11.54 to 12.12 | 0.57 | 0.19 | 0.746 | O 78% |
| 83 | 12.06 to 12.38 | 0.50 | 0.11 | 0.734 | O 81% |
| 84 | 12.25 to 12.66 | 0.57 | 0.10 | 0.727 | O 77% |
| 85 | 12.42 to 12.83 | 0.60 | 0.09 | 0.719 | O 77% |
| 86 | 12.62 to 13.13 | 0.60 | 0.09 | 0.711 | O 76% |
| 87 | 13.00 to 13.36 | 0.40 | 0.09 | 0.700 | O 89% |
| 88 | 13.19 to 13.59 | 0.60 | 0.15 | 0.691 | O 89% |
| 89 | 13.44 to 13.81 | 0.52 | 0.12 | 0.683 | O 92% |
| 90 | 13.70 to 14.11 | 0.60 | 0.13 | 0.673 | O 90% |
| 91 | 14.03 to 14.23 | 0.71 | 0.13 | 0.664 | O 86% |
| 92 | 14.23 to 14.62 | 0.73 | 0.11 | 0.653 | O 89% |
| 93 | 14.38 to 14.94 | 0.56 | 0.08 | 0.640 | O 93% |
| 94 | 14.87 to 15.28 | 0.46 | 0.10 | 0.629 | O 94% |
| 95 | 15.26 to 15.49 | 0.67 | 0.06 | 0.619 | O 94% |
| 96 | 15.37 to 15.76 | 0.51 | 0.07 | 0.611 | O 93% |
| 97 | 15.69 to 16.18 | 0.43 | 0.09 | 0.600 | O 94% |
| 98 | 15.86 to 16.37 | 0.40 | 0.07 | 0.591 | O 94% |
| 99 | 16.06 to 16.67 | 0.35 | 0.07 | 0.581 | O 94% |
| 100 | 16.64 to 16.90 | 0.33 | 0.05 | 0.567 | O 96% |
| 101 | 16.99 to 17.19 | 0.24 | 0.05 | 0.555 | O 95% |
| 102 | 17.09 to 17.34 | 0.28 | 0.05 | 0.552 | O 95% |
| 103 | 17.26 to 17.83 | 0.23 | 0.04 | 0.542 | O 95% |
| 104 | 17.81 to 18.14 | 0.45 | 0.10 | 0.525 | O 97% |
| 105 | 18.27 to 18.63 | 0.30 | 0.08 | 0.507 | O 97% |
| 106 | 18.54 to 18.94 | 0.41 | 0.11 | 0.499 | O 96% |
| 107 | 47.46 to 47.51 | −0.01 | 0.00 | 0.029 | O 100% |
| 108 | 47.57 to 47.59 | −0.01 | 0.00 | 0.029 | O 100% |

#### Expansion to first order

Warming at a fixed cell builds up a thermal pressure, positive in compression, whose slope with temperature is Σ c·γᵢ/V over the modes, where c is a mode's heat capacity. Letting the cell yield turns that into α = S·Σ c·γ/V. At 300 K, Cv = 2.5338 k per atom and V = 15.125 Å³ per atom, so Cv/V = 2.3129 MPa/K.

| Direction | γ, weighted by heat capacity | Thermal pressure's slope (MPa/K) | α (10⁻⁶/K) |
| --- | --- | --- | --- |
| xx | 0.858 | 1.985 | 7.04 |
| yy | 0.782 | 1.810 | 19.57 |
| zz | 0.869 | 2.009 | 16.71 |
| yz | 0.167 | 0.387 | 50.84 |
| xz | 0.100 | 0.231 | −4.87 |
| xy | −0.112 | −0.258 | −26.26 |

The first three add up to a volume coefficient of 43.3×10⁻⁶/K, and the shears are engineering strains. The tensor's principal values are −10.7, 7.2, 46.8×10⁻⁶/K. Zero-point motion alone swells the static cell by 0.62% in volume. The heat capacity at constant pressure adds T·V·α·C·α, which is 0.0356 k per atom at 300 K.

| T (K) | γ = αBV/Cv | α along a (10⁻⁶/K) | along b | along c | α volume | Volume over the static one (%) | Cp (J/(K mol of atoms)) |
| --- | --- | --- | --- | --- | --- | --- | --- |
| 30 | 1.156 | −0.14 | 6.70 | −0.49 | 7.79 | 0.625 | 3.040 |
| 40 | 1.162 | 0.24 | 9.18 | 0.34 | 12.21 | 0.635 | 4.742 |
| 50 | 1.160 | 0.74 | 11.16 | 1.34 | 16.24 | 0.649 | 6.320 |
| 75 | 1.139 | 1.98 | 14.57 | 3.66 | 24.15 | 0.700 | 9.585 |
| 100 | 1.104 | 3.02 | 16.60 | 5.46 | 29.56 | 0.768 | 12.124 |
| 125 | 1.066 | 3.90 | 17.84 | 6.84 | 33.37 | 0.847 | 14.188 |
| 150 | 1.032 | 4.63 | 18.63 | 7.89 | 36.14 | 0.934 | 15.892 |
| 200 | 0.981 | 5.75 | 19.48 | 9.35 | 39.78 | 1.124 | 18.447 |
| 250 | 0.948 | 6.51 | 19.90 | 10.26 | 41.95 | 1.329 | 20.173 |
| 300 | 0.927 | 7.02 | 20.12 | 10.84 | 43.32 | 1.543 | 21.363 |
| 350 | 0.912 | 7.38 | 20.26 | 11.24 | 44.23 | 1.762 | 22.212 |
| 400 | 0.902 | 7.63 | 20.35 | 11.51 | 44.86 | 1.984 | 22.841 |
| 450 | 0.894 | 7.81 | 20.41 | 11.71 | 45.31 | 2.210 | 23.326 |
| 500 | 0.888 | 7.95 | 20.45 | 11.86 | 45.64 | 2.437 | 23.711 |
| 600 | 0.879 | 8.14 | 20.50 | 12.06 | 46.09 | 2.896 | 24.289 |

Under 30 K the mesh is too coarse for the few modes that count. By 700 K the strain from warming has passed 1.7% in the mean or 3% in one direction, and a theory of first order gives no value.

#### The quasi-harmonic approximation over volume

At each of these volumes the cell's shape and the atoms were relaxed in the static potential, and the phonons were calculated again. Energies are in meV per atom, the static one being measured from the static minimum.

| Change (%) | Volume (Å³/atom) | Static energy | Static pressure (GPa) | Lowest mode (THz) | Mean (THz) | Phonons' free energy at 0 K | 300 K | 600 K | 900 K | In the fit |
| --- | --- | --- | --- | --- | --- | --- | --- | --- | --- | --- |
| −3.5 | 14.596 | 3.05 | 1.921 | 0.20 | 8.393 | 52.07 | 7.50 | −105.86 | −257.19 | yes |
| −2.0 | 14.823 | 0.96 | 1.038 | 0.19 | 8.324 | 51.64 | 6.59 | −107.54 | −259.67 | yes |
| −1.0 | 14.974 | 0.24 | 0.505 | 0.19 | 8.269 | 51.30 | 5.70 | −109.23 | −262.17 | yes |
| 0.0 | 15.125 | 0.00 | 0.000 | 0.19 | 8.222 | 51.00 | 4.97 | −110.60 | −264.20 | yes |
| 1.0 | 15.276 | 0.23 | −0.483 | 0.19 | 8.177 | 50.73 | 4.27 | −111.91 | −266.14 | yes |
| 2.0 | 15.428 | 0.90 | −0.929 | 0.18 | 8.123 | 50.39 | 3.19 | −113.97 | −269.21 | yes |
| 3.5 | 15.655 | 2.66 | −1.548 | 0.18 | 8.063 | 50.02 | 2.23 | −115.79 | −271.91 | no |
| 5.0 | 15.881 | 5.24 | −2.093 | 0.16 | 8.004 | 49.66 | 1.15 | −117.84 | −274.96 | no |
| 7.0 | 16.184 | 9.81 | −2.726 | 0.14 | 7.925 | 49.17 | −0.44 | −120.88 | −279.48 | no |
| 9.5 | 16.562 | 16.39 | −2.764 | 0.02i | 7.931 | 49.20 | −1.48 | −123.06 | −282.77 | no |

Modes that are imaginary or under 0.1 THz are left out of the sums, and take their entropy with them. So the fit uses the longest run of volumes round the static one in which a real lowest mode keeps a third of its frequency, the share that is left out changes by under 0.05%, the cell relaxed, and the results lie on smooth curves.

The static energy is fitted by a third-order Birch–Murnaghan curve, which gives the calculated pressures within 0.01 GPa, and the phonons' free energy by a parabola, which misses it at 300 K by at most 0.119 meV per atom. Their sum F is least at the equilibrium volume. There B = V·∂²F/∂V², α = (∂s/∂V)/B with s the entropy, and Cp = Cv + T·V·B·α².

| T (K) | Volume (Å³/atom) | B (GPa) | α volume (10⁻⁶/K) | The same to first order | Cp (J/(K mol of atoms)) |
| --- | --- | --- | --- | --- | --- |
| 0 | 15.2259 | 47.6 | 0.0 | 0.0 | 0.000 |
| 50 | 15.2342 | 46.9 | 25.4 | 16.2 | 6.387 |
| 75 | 15.2461 | 46.2 | 35.9 | 24.1 | 9.669 |
| 100 | 15.2613 | 45.4 | 43.5 | 29.6 | 12.224 |
| 125 | 15.2790 | 44.6 | 49.4 | 33.4 | 14.308 |
| 150 | 15.2989 | 43.7 | 54.3 | 36.1 | 16.035 |
| 200 | 15.3438 | 41.9 | 62.7 | 39.8 | 18.652 |
| 250 | 15.3948 | 40.0 | 70.2 | 41.9 | 20.465 |

By 300 K the least free energy has left the volumes in the fit, and no value is given.

#### Error bars

The first-order calculation was repeated with a supercell of 1188 atoms, a mesh of 8×6×4 and strains of ±1.0%. Its lowest mode is 0.28 THz. At 300 K the two runs give the following.

| Run | α along a (10⁻⁶/K) | along b | along c | α volume | γ = αBV/Cv | Static B (GPa) | Cp (J/(K mol of atoms)) | Entropy (J/(K mol of atoms)) |
| --- | --- | --- | --- | --- | --- | --- | --- | --- |
| Main | 7.02 | 20.12 | 10.84 | 43.32 | 0.93 | 49.48 | 21.36 | 28.60 |
| Repeated | 7.51 | 19.77 | 11.30 | 43.65 | 0.94 | 49.58 | 21.35 | 28.61 |

The route over volume ends at 250 K, so the two theories' difference there is carried to 300 K in proportion to the temperature.

The potential was tested against r²SCAN+rVV10 (with parallel spins, and no U) in a cell of 36 atoms of ordering F1-6, at rest and with every atom moved at random by about 0.06 Å along each axis, one way and then the opposite way. The part of the forces that changes sign is harmonic, and the part that keeps its sign is anharmonic.

| Part | DFT's rms force (eV/Å) | The potential's over DFT's, by least squares | Rms miss |
| --- | --- | --- | --- |
| Harmonic | 0.7142 | 0.99 | 6% |
| Anharmonic | 0.2018 | 1.01 | 4% |

Scaling each set of constants to match DFT gives a further row. The expansion goes as the cubic constants over the square of the harmonic ones, γ as their plain ratio, B as the harmonic ones, and the entropy as −1.5R times their logarithm.

| Value | Source | Arithmetic | Change |
| --- | --- | --- | --- |
| Volume expansion, first order (10⁻⁶/K) | supercell, mesh and strain | 43.65 − 43.32 | 0.33 |
| Volume expansion, first order (10⁻⁶/K) | the two theories | (70.20 − 41.95) × 300/250 | 33.90 |
| Volume expansion, first order (10⁻⁶/K) | the potential against DFT | 43.32 × (0.99²/1.01 − 1) | −1.28 |
| Grüneisen parameter, αBV/Cv | supercell, mesh and strain | 0.94 − 0.93 | 0.01 |
| Grüneisen parameter, αBV/Cv | the two theories | 33.90 × 0.0214, which is BV/Cv in 10⁶ K | 0.73 |
| Grüneisen parameter, αBV/Cv | the potential against DFT | 0.93 × (0.99/1.01 − 1) | −0.02 |
| Cp (J/(K mol of atoms)) | supercell, mesh and strain | 21.35 − 21.36 | −0.01 |
| Cp (J/(K mol of atoms)) | the expansion's bar | 2 × 33.93/64.76 × 0.30, which is Cp − Cv; 64.76 is the sum of the principal expansions without their signs | 0.31 |
| Vibrational entropy (J/(K mol of atoms)) | supercell, mesh and strain | 28.61 − 28.60 | 0.01 |
| Vibrational entropy (J/(K mol of atoms)) | the potential against DFT | 1.5R × ln 0.99 | −0.13 |
| Static bulk modulus (GPa) | supercell, mesh and strain | 49.58 − 49.48 | 0.10 |
| Static bulk modulus (GPa) | the potential against DFT | 49.48 × (1/0.99 − 1) | 0.50 |

A value's bar is the root of the sum of the squares of its changes, and at least one in the last place that is printed.

### The polymorph's values

| At 300 K | Value | Error bar | The bar covers | Spread among orderings |
| --- | --- | --- | --- | --- |
| Volume expansion, first order (10⁻⁶/K) | 39.9 | ±14.9 | supercell, mesh and strain; the two theories; the potential against DFT | 2.8 |
| Grüneisen parameter, αBV/Cv | 0.84 | ±0.32 | supercell, mesh and strain; the two theories; the potential against DFT | 0.07 |
| Cp (J/(K mol of atoms)) | 21.28 | ±0.14 | supercell, mesh and strain; the expansion's bar | 0.07 |
| Vibrational entropy (J/(K mol of atoms)) | 28.70 | ±0.13 | supercell, mesh and strain; the potential against DFT | 0.08 |
| Static bulk modulus (GPa) | 48.7 | ±0.5 | supercell, mesh and strain; the potential against DFT | 0.6 |
| Cp (J/(g K)) | 0.316 | ±0.002 | supercell, mesh and strain; the expansion's bar | 0.001 |
| Debye temperature of the hot limit, from the mean square frequency (K) | 689 | not calculated | nothing | 4 |

The linear expansion of ordering F1-1 at 300 K, to first order and in 10⁻⁶/K, is:

| Run | Along a | Along b | Along c | Least principal value | Middle | Greatest |
| --- | --- | --- | --- | --- | --- | --- |
| Main | 12.5 | 9.1 | 13.7 | 2.9 | 11.3 | 23.4 |
| Repeated with other settings | 10.8 | 11.2 | 14.0 | 5.4 | 10.0 | 23.1 |

As a test, six supercells were drawn from the harmonic phonons' own distribution of displacements, with zero-point motion. This is the rms force that the harmonic constants miss in them, as a share of the whole, at the first of 100, 300 and 600 K where it passes 40%. The test's supercell is smaller than the phonons', and has harmonic constants of its own. A large share need not shift an element's mean frequency much.

| T (K) | All atoms of ordering F1-1 | O | F | Cd | Pb | Bi |
| --- | --- | --- | --- | --- | --- | --- |
| 100 | 65% | 70% | 29% | 25% | 22% | 23% |

| T (K) | All atoms of ordering F1-6 | O | F | Cd | Pb | Bi |
| --- | --- | --- | --- | --- | --- | --- |
| 100 | 60% | 67% | 24% | 25% | 21% | 21% |

Each error bar is the weighted mean of the orderings' own. No bar covers anharmonicity beyond the quasi-harmonic level or the functional's error. The test against DFT enters only as overall ratios of the forces in a fixed cell, and strains nothing, so the potential's error can be far over these bars, most of all in the bulk modulus. Even at 100 K the two routes give 29.6 and 43.5 × 10⁻⁶/K for ordering F1-6, so their difference may be partly numerical. The potential has no spins, so magnetic order, its heat capacity and its coupling to the lattice are left out. In ordering F1-1 65% of the rms force at 100 K isn't harmonic, so its values at that temperature and above are rough. In ordering F1-6 60% of the rms force at 100 K isn't harmonic, so its values at that temperature and above are rough. No separate long-range electric term is added to the phonons, so the splitting of longitudinal from transverse optical modes is missing at Γ and rough near it. Values above room temperature assume that the phase survives.

## Optical properties of Cd5Bi6PbO18F6 in polymorph F1

Values are weighted means over 2 orderings of this polymorph, ordering F1-1 (P1) (60%) and ordering F1-6 (P1) (40%), which together stand for 100% of its weight at 300 K. Each one's share includes the orderings that it stands for, which have no DFT of their own. Their spin orders differ, so the means and the spread mix the effect of that with the effect of the atoms' order.

### Ordering F1-1 (P1)

#### Set-up

The cell has 36 atoms, and these vectors in Å, which fix the axes x, y and z and all fractional coordinates: a₁ = (5.6112, -0.0062, -0.0021); a₂ = (-0.3876, 7.9831, -0.0452); a₃ = (-2.4313, -0.7056, 12.2091). The ground state is that of r²SCAN+rVV10 in VASP, at 600 eV on a 3×2×2 mesh, with 328 valence electrons. No Hubbard U is added. The spins are in the lowest collinear order that was found for a cell of 36 atoms, with opposed sublattices.

```
       N       E                     dE             d eps       ncg     rms          rms(c)
DAV:   1     0.733210517173E+04    0.73321E+04   -0.16201E+05  7992   0.285E+03
DAV:   2     0.143453135636E+04   -0.58976E+04   -0.56033E+04  7376   0.113E+03
DAV:   3    -0.354022130899E+03   -0.17886E+04   -0.16770E+04  8808   0.619E+02
DAV:   4    -0.763789281983E+03   -0.40977E+03   -0.39175E+03 11320   0.327E+02
DAV:   5    -0.797559144813E+03   -0.33770E+02   -0.32870E+02 11704   0.113E+02
DAV:   6    -0.799337670959E+03   -0.17785E+01   -0.17533E+01 11680   0.229E+01    0.479E+01
DAV:   7    -0.678493909542E+03    0.12084E+03   -0.26362E+01  9312   0.698E+01    0.406E+01
DAV:   8    -0.671775958384E+03    0.67180E+01   -0.79738E+01 12120   0.521E+01    0.317E+01
DAV:   9    -0.672389968728E+03   -0.61401E+00   -0.11199E+01  9720   0.216E+01    0.225E+01
DAV:  10    -0.673912537532E+03   -0.15226E+01   -0.50721E+00 11128   0.173E+01    0.129E+01
DAV:  11    -0.672788534853E+03    0.11240E+01   -0.24742E+00 10712   0.147E+01    0.347E+00
DAV:  12    -0.672726280472E+03    0.62254E-01   -0.12911E+00 11968   0.652E+00    0.105E+00
DAV:  13    -0.672727165989E+03   -0.88552E-03   -0.95235E-02 10544   0.171E+00    0.841E-01
DAV:  14    -0.672726876730E+03    0.28926E-03   -0.13554E-02 10864   0.878E-01    0.268E-01
DAV:  15    -0.672728862666E+03   -0.19859E-02   -0.48933E-03 11216   0.411E-01    0.175E-01
DAV:  16    -0.672729046586E+03   -0.18392E-03   -0.20899E-03 11008   0.384E-01    0.124E-01
DAV:  17    -0.672729173588E+03   -0.12700E-03   -0.51419E-04  9568   0.184E-01    0.552E-02
DAV:  18    -0.672729182213E+03   -0.86250E-05   -0.12254E-04  9248   0.656E-02    0.363E-02
DAV:  19    -0.672729172422E+03    0.97912E-05   -0.71947E-05  7296   0.931E-02
   1 F= -.67272917E+03 E0= -.67272917E+03  d E =-.472585E-19  mag=    -0.0000
```

Its density was then held while many empty bands were found on other meshes. ε₂ is the sum of the squared dipoles of all the vertical transitions at each energy, broadened by Gaussians of 0.1 eV, since tetrahedra need too much memory in so large a cell. This treats electrons and holes as independent, so it has no excitons, no local fields and no transitions that need a phonon. These are the optical run's main settings.

```
ENCUT = 600
NBANDS = 326
ISMEAR = 0
SIGMA = 0.1
ISPIN = 2
METAGGA = R2SCAN
LUSE_VDW = True
BPARAM = 11.95
CPARAM = 0.0093
ICHARG = 11
LOPTICS = True
OMEGAMAX = 120
NEDOS = 12001
CSHIFT = 1e-06
```

#### Convergence

On the 3×2×1 mesh VASP's real part begins with the static tensor:

```
  frequency dependent      REAL DIELECTRIC FUNCTION (independent particle, no local field effects) density-density
     E(ev)        X           Y           Z
    0.000000    4.358737    4.434933    4.183215
```

On the 4×3×2 mesh VASP's real part begins with the static tensor:

```
  frequency dependent      REAL DIELECTRIC FUNCTION (independent particle, no local field effects) density-density
     E(ev)        X           Y           Z
    0.000000    4.368316    4.427990    4.201087
```

| Mesh | Distinct points | Bands | Complete to (eV) | Least direct gap (eV) | ε₁(0) along x | Along y | Along z | Mean |
| --- | --- | --- | --- | --- | --- | --- | --- | --- |
| 3×2×1 | 4 | 328 | 25.71 | 1.804 | 4.358 | 4.434 | 4.183 | 4.325 |
| 4×3×2 | 14 | 336 | 26.44 | 1.769 | 4.368 | 4.427 | 4.201 | 4.332 |

A run is complete up to its top band's lowest level, measured from the valence top. VASP rounds the number of bands up to suit its processors, so two meshes can have unlike numbers. The finer mesh is the one used from here on. As a check, the static limit was also summed directly from the dipoles at the mesh's points, as ε = 1 + (8π e²/V) Σ w r²/ΔE, where r² is the squared dipole as a mean over x, y and z, with e² = 14.400 eV Å, V = 546.65 Å³ and w each point's weight with its spins. That gives 4.332, against 4.332 from VASP. Up to 23 eV, where both runs are complete, this sum is 4.197 on the coarser mesh and 4.194 on the finer. The table shows how this sum and the oscillator strengths build up with the transitions' energy.

| Up to (eV) | ε₁(0) so far | Electrons' worth of strength |
| --- | --- | --- |
| 2 | 1.008 | 0.01 |
| 3 | 1.233 | 0.62 |
| 4 | 1.502 | 1.91 |
| 5 | 1.819 | 4.54 |
| 6 | 2.293 | 10.27 |
| 7 | 2.725 | 17.43 |
| 8 | 3.053 | 24.73 |
| 9 | 3.272 | 30.96 |
| 10 | 3.430 | 36.57 |
| 12 | 3.648 | 46.96 |
| 14 | 3.816 | 58.19 |
| 16 | 3.962 | 71.19 |
| 18 | 4.062 | 82.59 |
| 20 | 4.133 | 92.56 |
| 22 | 4.177 | 100.22 |
| 24 | 4.209 | 107.03 |
| 26 | 4.236 | 113.69 |
| 28 | 4.262 | 121.03 |
| 30 | 4.279 | 126.84 |
| all | 4.332 | 159.59 |

A complete set of bands would give about the cell's 328 electrons, so 168 are missing, all in transitions above 26.44 eV. One electron's strength at the energy ΔE adds (4π e² ħ²/mV)/ΔE² = 2.52 eV²/ΔE² to the static permittivity. So the permittivity here is too low, by at most 168 × 2.52/26.44² = 0.61, and by less as far as those transitions lie higher.

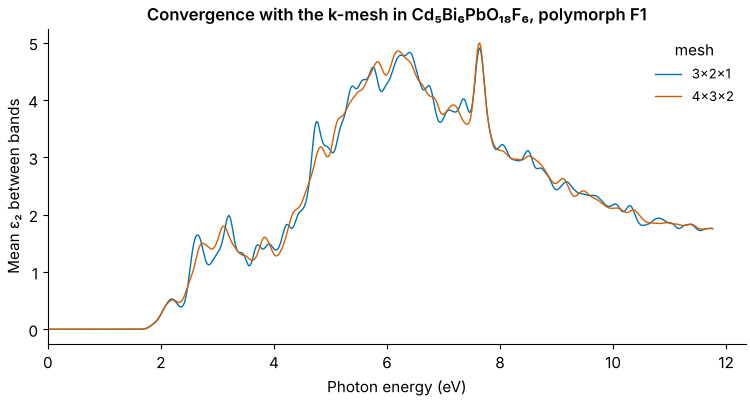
Ordering F1-1 (P1). The mean ε₂ of transitions between bands on each k-mesh, as calculated, with no shift and no further smoothing.

#### The gap

The band edges were sought on the finer mesh and in a further run at the held density, at Γ and at the band edges' own points. These are VASP's levels in eV round the gap, where the edges and the least direct gap lie.

```
 spin component 2
 k-point     1 :       0.0000    0.0000    0.5000
  band No.  band energies     occupation
    163       1.5961      1.00000
    164       1.8167      1.00000
    165       3.5861      0.00000
    166       3.6522      0.00000
 spin component 2
 k-point     2 :       0.0000    0.3333    0.0000
  band No.  band energies     occupation
    163       1.5659      1.00000
    164       1.7470      1.00000
    165       3.5786      0.00000
    166       3.6433      0.00000
```

So r²SCAN+rVV10 has the valence top at (0, 0, 0.5), spin 2 and the conduction bottom at (0, 0.333, 0), spin 2, and its gap is 3.5786 − 1.8167 = 1.762 eV. The least direct gap is 1.769 eV, at (0, 0, 0.5), spin 2.

A semilocal functional tends to make gaps too narrow, so the levels were calculated again in the hybrid HSE06. A gap needs fewer k-points than a spectrum does. It was run at 500 eV on a 3×2×1 mesh, with the band edges' own points added at no weight where the mesh lacks them. r²SCAN was run first with the same settings and no rVV10, to give the starting orbitals and a gap to compare with.

```
 spin component 1
 k-point     1 :       0.0000    0.0000    0.0000
  band No.  band energies     occupation
    163       1.6439      1.00000
    164       1.8006      1.00000
    165       3.8063      0.00000
    166       3.8807      0.00000
 k-point     2 :       0.3333    0.0000    0.0000
  band No.  band energies     occupation
    163       1.6922      1.00000
    164       1.7531      1.00000
    165       3.8368      0.00000
    166       3.8710      0.00000
 k-point     3 :       0.0000    0.5000    0.0000
  band No.  band energies     occupation
    163       1.6048      1.00000
    164       1.7467      1.00000
    165       3.7780      0.00000
    166       3.8689      0.00000
 k-point     4 :       0.3333    0.5000    0.0000
  band No.  band energies     occupation
    163       1.6044      1.00000
    164       1.7038      1.00000
    165       3.8262      0.00000
    166       3.8701      0.00000
 k-point     5 :       0.0000    0.0000    0.5000
  band No.  band energies     occupation
    163       1.6517      1.00000
    164       1.8328      1.00000
    165       3.8068      0.00000
    166       3.8812      0.00000
 k-point     6 :       0.0000    0.3333    0.0000
  band No.  band energies     occupation
    163       1.5996      1.00000
    164       1.7682      1.00000
    165       3.7863      0.00000
    166       3.8702      0.00000
 spin component 2
 k-point     1 :       0.0000    0.0000    0.0000
  band No.  band energies     occupation
    163       1.6105      1.00000
    164       1.8020      1.00000
    165       3.5850      0.00000
    166       3.6508      0.00000
 k-point     2 :       0.3333    0.0000    0.0000
  band No.  band energies     occupation
    163       1.6917      1.00000
    164       1.7597      1.00000
    165       3.5907      0.00000
    166       3.6981      0.00000
 k-point     3 :       0.0000    0.5000    0.0000
  band No.  band energies     occupation
    163       1.6000      1.00000
    164       1.7462      1.00000
    165       3.5768      0.00000
    166       3.6398      0.00000
 k-point     4 :       0.3333    0.5000    0.0000
  band No.  band energies     occupation
    163       1.6019      1.00000
    164       1.7045      1.00000
    165       3.5943      0.00000
    166       3.6989      0.00000
 k-point     5 :       0.0000    0.0000    0.5000
  band No.  band energies     occupation
    163       1.6185      1.00000
    164       1.8372      1.00000
    165       3.5859      0.00000
    166       3.6508      0.00000
 k-point     6 :       0.0000    0.3333    0.0000
  band No.  band energies     occupation
    163       1.5878      1.00000
    164       1.7677      1.00000
    165       3.5797      0.00000
    166       3.6426      0.00000
```

Its gap is 3.5768 − 1.8372 = 1.740 eV, and its least direct gap among these few points 1.749 eV. The hybrid then took these settings and cycles.

```
ENCUT = 500
NBANDS = 176
ISPIN = 2
GGA = PE
LHFCALC = True
HFSCREEN = 0.20787
PRECFOCK = Fast
```

```
       N       E                     dE             d eps       ncg     rms          rms(c)
DAV:   1    -0.226869810747E+03   -0.22687E+03   -0.57603E+00  6160   0.218E+01    0.241E+00
DAV:   2    -0.226949709768E+03   -0.79899E-01   -0.79298E-01  7064   0.574E+00    0.243E+00
DAV:   3    -0.226933087618E+03    0.16622E-01   -0.71566E-02  6576   0.286E+00    0.169E+00
DAV:   4    -0.226925204285E+03    0.78833E-02   -0.25338E-02  6560   0.169E+00    0.126E+00
DAV:   5    -0.226921967778E+03    0.32365E-02   -0.60916E-03  4400   0.867E-01    0.926E-01
DAV:   6    -0.226920468749E+03    0.14990E-02   -0.26678E-03  3832   0.506E-01    0.686E-01
DAV:   7    -0.226919870688E+03    0.59806E-03   -0.20497E-03  3496   0.350E-01    0.512E-01
DAV:   8    -0.226919606856E+03    0.26383E-03   -0.97484E-04  2912   0.248E-01
   1 F= -.22691961E+03 E0= -.22691961E+03  d E =-.136325-150  mag=     0.0000
```

These are its levels at every point that was run.

```
 spin component 1
 k-point     1 :       0.0000    0.0000    0.0000
  band No.  band energies     occupation
    163       1.0317      1.00000
    164       1.2125      1.00000
    165       4.4315      0.00000
    166       4.5268      0.00000
 k-point     2 :       0.3333    0.0000    0.0000
  band No.  band energies     occupation
    163       1.0508      1.00000
    164       1.1837      1.00000
    165       4.5729      0.00000
    166       4.5999      0.00000
 k-point     3 :       0.0000    0.5000    0.0000
  band No.  band energies     occupation
    163       0.9874      1.00000
    164       1.1849      1.00000
    165       4.1941      0.00000
    166       4.5048      0.00000
 k-point     4 :       0.3333    0.5000    0.0000
  band No.  band energies     occupation
    163       0.9902      1.00000
    164       1.1202      1.00000
    165       4.4628      0.00000
    166       4.5838      0.00000
 k-point     5 :       0.0000    0.0000    0.5000
  band No.  band energies     occupation
    163       1.0461      1.00000
    164       1.2369      1.00000
    165       4.4416      0.00000
    166       4.5259      0.00000
 k-point     6 :       0.0000    0.3333    0.0000
  band No.  band energies     occupation
    163       0.9904      1.00000
    164       1.1943      1.00000
    165       4.2511      0.00000
    166       4.5142      0.00000
 spin component 2
 k-point     1 :       0.0000    0.0000    0.0000
  band No.  band energies     occupation
    163       1.0016      1.00000
    164       1.2143      1.00000
    165       4.2636      0.00000
    166       4.3080      0.00000
 k-point     2 :       0.3333    0.0000    0.0000
  band No.  band energies     occupation
    163       1.0507      1.00000
    164       1.1898      1.00000
    165       4.2809      0.00000
    166       4.4001      0.00000
 k-point     3 :       0.0000    0.5000    0.0000
  band No.  band energies     occupation
    163       0.9870      1.00000
    164       1.1859      1.00000
    165       4.1397      0.00000
    166       4.2780      0.00000
 k-point     4 :       0.3333    0.5000    0.0000
  band No.  band energies     occupation
    163       0.9903      1.00000
    164       1.1207      1.00000
    165       4.2838      0.00000
    166       4.3952      0.00000
 k-point     5 :       0.0000    0.0000    0.5000
  band No.  band energies     occupation
    163       1.0142      1.00000
    164       1.2423      1.00000
    165       4.2627      0.00000
    166       4.3157      0.00000
 k-point     6 :       0.0000    0.3333    0.0000
  band No.  band energies     occupation
    163       0.9821      1.00000
    164       1.1955      1.00000
    165       4.1853      0.00000
    166       4.2830      0.00000
```

The valence top lies at (0, 0, 0.5) in spin 2 and the conduction bottom at (0, 0.5, 0) in spin 2, so the gap is 4.1397 − 1.2423 = 2.897 eV. Among these points the least direct gap is 2.954 eV, at (0, 0.5, 0). At the same settings the hybrid thus changes the gap by +1.158 eV. Those settings, with no rVV10, a lower cutoff and fewer points, take the gap from r²SCAN+rVV10's 1.762 to 1.740 eV, which no error bar here covers. Against the gap of the spectrum's own bands, HSE06's lies 2.8974 − 1.7619 = 1.1355 eV higher. Moving all their empty levels up by that puts their least direct gap at 1.769 + 1.136 = 2.90 eV.

These are the gaps within each spin, from the levels of those two runs.

| Spin | r²SCAN (eV) | HSE06 (eV) | Change |
| --- | --- | --- | --- |
| 1 | 1.945 | 2.957 | +1.012 |
| 2 | 1.740 | 2.897 | +1.157 |

For an error bar both were run again on a 2×2×1 mesh. First r²SCAN, then HSE06:

```
 spin component 2
 k-point     5 :       0.0000    0.0000    0.5000
  band No.  band energies     occupation
    163       1.6187      1.00000
    164       1.8373      1.00000
    165       3.5826      0.00000
    166       3.6479      0.00000
 spin component 2
 k-point     3 :       0.0000    0.5000    0.0000
  band No.  band energies     occupation
    163       1.5996      1.00000
    164       1.7466      1.00000
    165       3.5736      0.00000
    166       3.6370      0.00000
```

```
 spin component 2
 k-point     5 :       0.0000    0.0000    0.5000
  band No.  band energies     occupation
    163       1.0139      1.00000
    164       1.2421      1.00000
    165       4.2608      0.00000
    166       4.3149      0.00000
 spin component 2
 k-point     3 :       0.0000    0.5000    0.0000
  band No.  band energies     occupation
    163       0.9862      1.00000
    164       1.1860      1.00000
    165       4.1417      0.00000
    166       4.2768      0.00000
```

Here the gaps are 3.5736 − 1.8373 = 1.736 eV and 4.1417 − 1.2421 = 2.900 eV, so the hybrid's change is +1.163 eV. HSE06's gaps on the two meshes differ by |2.8974 − 2.8996| = 0.0022 eV.

Heavy atoms' orbitals make up part of the band edges, so r²SCAN was also run with spinors and spin–orbit coupling, self-consistently on a 2×2×1 mesh with the band edges' own points added, and with the spins along z. Without the coupling it gave edges that are already printed above. These are the edges with it, where each level holds one electron.

```
 k-point     5 :       0.0000    0.0000    0.5000
  band No.  band energies     occupation
    325       1.5720      1.00000
    326       1.6068      1.00000
    327       1.7854      1.00000
    328       1.7901      1.00000
    329       3.5976      0.00000
    330       3.6590      0.00000
    331       3.8002      0.00000
    332       3.8740      0.00000
 k-point     3 :       0.0000    0.5000    0.0000
  band No.  band energies     occupation
    325       1.5611      1.00000
    326       1.5653      1.00000
    327       1.6959      1.00000
    328       1.6961      1.00000
    329       3.5857      0.00000
    330       3.6445      0.00000
    331       3.7680      0.00000
    332       3.8601      0.00000
```

The gap goes from 3.5736 − 1.8373 = 1.736 eV to 3.5857 − 1.7901 = 1.796 eV, a change of +0.059 eV. Added to HSE06's gap, that gives 2.96 eV. The spectrum below leaves the coupling out.

#### Which transitions are allowed

A transition's oscillator strength along an axis is f = ΔE |r|² / (ħ²/2m), with r the dipole between its two states, read from VASP's file WAVEDER. It is added up over degenerate levels, for one spin. ħ²/2m is 3.810 eV Å². Here and below, physical constants are CODATA's. V1 is the highest filled band and C1 the lowest empty one. Here a transition counts as allowed if f reaches 0.05 along some axis, as forbidden if it stays under 0.001, and as weak in between. These are the lowest at the points of the further run, among those from at most the 11 highest filled bands to at most the 7 lowest empty ones, with r²SCAN+rVV10's own energies.

At (0, 0, 0.5):

| ΔE (eV) | Spin | From | To | r² along x, y, z (Å²) | f along x | f along y | f along z | Kind |
| --- | --- | --- | --- | --- | --- | --- | --- | --- |
| 1.769 | 2 | V1 (O p 72% and Bi s 11%) | C1 (O p 95%) | 0.0017, 0.0014, 0.0066 | 0.0008 | 0.0007 | 0.0031 | weak |
| 1.836 | 2 | V1 (O p 72% and Bi s 11%) | C2 (O p 93%) | 0.0113, 0.0007, 0.0040 | 0.0054 | 0.0003 | 0.0019 | weak |
| 1.988 | 1 | V1 (O p 73% and Bi s 11%) | C1 (O p 93%) | 0.0008, 0.0035, 0.0022 | 0.0004 | 0.0018 | 0.0011 | weak |
| 1.990 | 2 | V2 (O p 77%) | C1 (O p 95%) | 0.0017, 0.0393, 0.0178 | 0.0009 | 0.0205 | 0.0093 | weak |
| 2.056 | 2 | V2 (O p 77%) | C2 (O p 93%) | 0.0166, 0.0559, 0.1321 | 0.0089 | 0.0302 | 0.0713 | allowed |
| 2.063 | 1 | V1 (O p 73% and Bi s 11%) | C2 (O p 96%) | 0.0049, 0.0002, 0.0005 | 0.0027 | 0.0001 | 0.0003 | weak |
| 2.065 | 2 | V3 (O p 75% and Cd d 13%) | C1 (O p 95%) | 0.0004, 0.0201, 0.0160 | 0.0002 | 0.0109 | 0.0086 | weak |
| 2.113 | 2 | V4 (O p 67%) | C1 (O p 95%) | 0.0175, 0.0038, 0.0282 | 0.0097 | 0.0021 | 0.0157 | weak |
| 2.131 | 2 | V3 (O p 75% and Cd d 13%) | C2 (O p 93%) | 0.0693, 0.0086, 0.0000 | 0.0388 | 0.0048 | 0.0000 | weak |
| 2.169 | 1 | V2 (O p 75%) | C1 (O p 93%) | 0.0012, 0.0009, 0.0071 | 0.0007 | 0.0005 | 0.0040 | weak |
| 2.174 | 2 | V5 (O p 77% and Cd d 12%) | C1 (O p 95%) | 0.0001, 0.0024, 0.0059 | 0.0001 | 0.0014 | 0.0034 | weak |
| 2.179 | 2 | V4 (O p 67%) | C2 (O p 93%) | 0.0053, 0.0189, 0.0018 | 0.0031 | 0.0108 | 0.0010 | weak |

At (0, 0.333, 0):

| ΔE (eV) | Spin | From | To | r² along x, y, z (Å²) | f along x | f along y | f along z | Kind |
| --- | --- | --- | --- | --- | --- | --- | --- | --- |
| 1.832 | 2 | V1 (O p 70% and Bi s 12%) | C1 (O p 93%) | 0.0121, 0.0065, 0.0025 | 0.0058 | 0.0032 | 0.0012 | weak |
| 1.896 | 2 | V1 (O p 70% and Bi s 12%) | C2 (O p 93%) | 0.0103, 0.0042, 0.0040 | 0.0052 | 0.0021 | 0.0020 | weak |
| 2.013 | 2 | V2 (O p 73%) | C1 (O p 93%) | 0.0042, 0.0357, 0.0325 | 0.0022 | 0.0189 | 0.0172 | weak |
| 2.031 | 1 | V1 (O p 70% and Bi s 12%) | C1 (O p 92%) | 0.0046, 0.0047, 0.0040 | 0.0025 | 0.0025 | 0.0022 | weak |
| 2.048 | 2 | V3 (O p 75% and Cd d 11%) | C1 (O p 93%) | 0.0033, 0.0022, 0.0305 | 0.0018 | 0.0012 | 0.0164 | weak |
| 2.077 | 2 | V2 (O p 73%) | C2 (O p 93%) | 0.0038, 0.0302, 0.0404 | 0.0021 | 0.0165 | 0.0220 | weak |
| 2.112 | 2 | V3 (O p 75% and Cd d 11%) | C2 (O p 93%) | 0.0648, 0.0118, 0.0112 | 0.0359 | 0.0065 | 0.0062 | weak |
| 2.112 | 2 | V4 (O p 65% and F p 11%) | C1 (O p 93%) | 0.0024, 0.0168, 0.0049 | 0.0013 | 0.0093 | 0.0027 | weak |
| 2.116 | 1 | V1 (O p 70% and Bi s 12%) | C2 (O p 95%) | 0.0059, 0.0093, 0.0013 | 0.0033 | 0.0052 | 0.0007 | weak |
| 2.146 | 2 | V5 (O p 74% and Cd d 10%) | C1 (O p 93%) | 0.0060, 0.0009, 0.0007 | 0.0034 | 0.0005 | 0.0004 | weak |
| 2.177 | 2 | V4 (O p 65% and F p 11%) | C2 (O p 93%) | 0.0336, 0.0435, 0.0200 | 0.0192 | 0.0248 | 0.0114 | weak |
| 2.200 | 1 | V2 (O p 73%) | C1 (O p 92%) | 0.0014, 0.0085, 0.0037 | 0.0008 | 0.0049 | 0.0022 | weak |

At Γ:

| ΔE (eV) | Spin | From | To | r² along x, y, z (Å²) | f along x | f along y | f along z | Kind |
| --- | --- | --- | --- | --- | --- | --- | --- | --- |
| 1.804 | 2 | V1 (O p 71% and Bi s 12%) | C1 (O p 95%) | 0.0023, 0.0013, 0.0010 | 0.0011 | 0.0006 | 0.0005 | weak |
| 1.870 | 2 | V1 (O p 71% and Bi s 12%) | C2 (O p 93%) | 0.0038, 0.0048, 0.0061 | 0.0019 | 0.0024 | 0.0030 | weak |
| 1.997 | 2 | V2 (O p 78%) | C1 (O p 95%) | 0.0020, 0.0330, 0.0153 | 0.0010 | 0.0173 | 0.0080 | weak |
| 2.020 | 1 | V1 (O p 71% and Bi s 12%) | C1 (O p 93%) | 0.0013, 0.0001, 0.0114 | 0.0007 | 0.0001 | 0.0060 | weak |
| 2.047 | 2 | V3 (O p 75% and Cd d 11%) | C1 (O p 95%) | 0.0039, 0.0093, 0.0468 | 0.0021 | 0.0050 | 0.0251 | weak |
| 2.064 | 2 | V2 (O p 78%) | C2 (O p 93%) | 0.0072, 0.0458, 0.0883 | 0.0039 | 0.0248 | 0.0478 | weak |
| 2.095 | 1 | V1 (O p 71% and Bi s 12%) | C2 (O p 96%) | 0.0064, 0.0007, 0.0015 | 0.0035 | 0.0004 | 0.0008 | weak |
| 2.114 | 2 | V3 (O p 75% and Cd d 11%) | C2 (O p 93%) | 0.0701, 0.0070, 0.0001 | 0.0389 | 0.0039 | 0.0001 | weak |
| 2.129 | 2 | V4 (O p 63% and F p 11%) | C1 (O p 95%) | 0.0065, 0.0004, 0.0044 | 0.0037 | 0.0002 | 0.0024 | weak |
| 2.176 | 1 | V2 (O p 75%) | C1 (O p 93%) | 0.0006, 0.0000, 0.0005 | 0.0003 | 0.0000 | 0.0003 | forbidden |
| 2.196 | 2 | V4 (O p 63% and F p 11%) | C2 (O p 93%) | 0.0289, 0.0104, 0.0014 | 0.0166 | 0.0060 | 0.0008 | weak |
| 2.203 | 2 | V5 (O p 77% and Cd d 13%) | C1 (O p 95%) | 0.0073, 0.0005, 0.0020 | 0.0042 | 0.0003 | 0.0011 | weak |

The lowest transition, at (0, 0, 0.5), goes from O p 72% and Bi s 11% to O p 95%. It is weak, with f = 0.003 along z. The lowest allowed one at the points listed lies 0.287 eV higher, at (0, 0, 0.5).

#### The spectrum

These are rows of VASP's imaginary part, every 0.1 eV and then every 0.5, on the 4×3×2 mesh, from just under the gap, before any shift.

```
  frequency dependent IMAGINARY DIELECTRIC FUNCTION (independent particle, no local field effects) density-density
     E(ev)      X         Y         Z
    1.500000    0.000001    0.000001    0.000002
    1.600000    0.000184    0.000131    0.000298
    1.700000    0.006582    0.005159    0.007943
    1.800000    0.046010    0.041253    0.053408
    1.900000    0.095050    0.120925    0.157608
    2.000000    0.208739    0.257027    0.346593
    2.100000    0.481623    0.387400    0.444504
    2.200000    0.487235    0.618809    0.411954
    2.300000    0.376929    0.675464    0.364046
    2.400000    0.406815    0.713605    0.524431
    2.500000    0.504827    0.866194    1.095875
    2.600000    0.540355    1.637185    1.262687
    2.700000    0.788335    2.525118    1.127379
    2.800000    1.141183    2.206058    0.981762
    2.900000    1.245307    1.837108    1.123227
    3.000000    1.548872    1.779097    1.316401
    3.100000    2.010312    2.073909    1.287690
    3.200000    1.798729    1.911952    1.224255
    3.300000    1.669719    1.525468    1.194226
    3.400000    1.530026    1.246304    1.144093
    3.500000    1.471144    1.256969    1.076489
    3.600000    1.328034    1.160146    1.138857
    3.700000    1.375208    1.105573    1.388807
    3.800000    1.811884    1.370605    1.507782
    3.900000    2.051624    1.328562    1.205939
    4.000000    1.611581    1.316788    1.019509
    4.100000    1.416752    1.520878    1.060961
    4.200000    1.633832    1.831725    1.229792
    4.300000    2.254341    2.088914    1.459967
    4.400000    2.354718    2.072220    1.840800
    4.500000    2.344038    1.981948    2.388228
    4.600000    2.894640    2.033913    2.588681
    4.700000    3.346313    2.393786    2.683591
    4.800000    3.371611    3.143439    2.963203
    4.900000    3.168946    3.366883    2.702568
    5.000000    3.268406    3.508033    2.541380
    5.100000    3.743853    4.160458    2.779626
    5.200000    3.867067    4.224872    3.029987
    5.300000    3.918508    4.181829    3.545968
    5.400000    4.007939    4.254928    3.858656
    5.500000    4.078608    4.341786    3.983258
    5.600000    3.979446    4.628858    4.095263
    5.700000    4.351171    4.553414    4.453981
    5.800000    4.643017    4.679709    4.582314
    5.900000    4.502760    4.794618    4.412961
    6.000000    4.484623    4.729519    4.149544
    6.100000    4.876595    5.025849    4.215783
    6.200000    4.857209    5.451460    4.224505
    6.300000    4.684038    5.441499    4.178644
    6.400000    4.565283    5.143262    4.269627
    6.500000    4.512334    4.639257    4.230992
    6.600000    4.415043    4.368835    4.134804
    6.700000    4.153929    4.321060    3.962721
    6.800000    4.304132    4.083640    3.773646
    6.900000    4.222553    3.776368    3.691921
    7.000000    4.087535    3.591372    3.576440
    7.100000    4.365973    3.694064    3.555110
    7.200000    4.352055    3.762438    3.601042
    7.300000    3.942837    3.690421    3.552584
    7.400000    3.788734    3.479353    3.470205
    7.500000    3.902920    3.924524    3.577080
    7.600000    4.568994    5.512711    4.471885
    7.700000    4.485419    4.957983    4.244864
    7.800000    3.679834    3.479037    3.564340
    7.900000    3.234012    3.043710    3.306156
    8.000000    3.048231    3.088683    3.217777
    8.100000    3.035244    2.952931    3.235712
    8.200000    2.983819    2.730049    3.219479
    8.300000    3.078223    2.629063    3.202138
    8.400000    3.072525    2.514066    3.298959
    8.500000    3.116847    2.590528    3.367165
    8.600000    3.204638    2.556418    3.165425
    8.700000    3.242260    2.396537    3.083314
    8.800000    3.036396    2.173586    3.087301
    8.900000    2.805967    2.094384    2.889766
    9.000000    2.720732    2.083241    2.827329
    9.100000    2.895111    2.144559    2.852217
    9.200000    2.772996    2.108608    2.625173
    9.300000    2.547674    1.944899    2.488883
    9.400000    2.515268    2.049022    2.549989
    9.500000    2.380710    2.129792    2.690113
    9.600000    2.347862    2.057019    2.566209
    9.700000    2.371068    1.951232    2.483379
    9.800000    2.281401    1.888868    2.444133
    9.900000    2.240072    1.837361    2.307104
   10.000000    2.216128    1.814603    2.307764
   10.100000    2.103779    1.876771    2.338735
   10.200000    2.069439    1.844800    2.224339
   10.300000    2.192915    1.915197    2.068280
   10.400000    2.096284    1.969587    2.142136
   10.500000    1.944840    1.846411    2.058239
   10.600000    1.859303    1.826344    1.918167
   10.700000    1.800840    1.873060    1.890013
   10.800000    1.746631    1.945959    1.855765
   10.900000    1.724805    1.938576    1.892682
   11.000000    1.754721    1.862615    1.927164
   11.100000    1.731714    1.858168    1.921122
   11.200000    1.686858    1.888687    1.863329
   11.300000    1.676360    1.936437    1.831904
   11.400000    1.658865    1.968863    1.870512
   11.500000    1.557785    1.889977    1.859711
   11.600000    1.564926    1.843005    1.838669
   11.700000    1.600165    1.859866    1.815022
   12.000000    1.653089    1.792143    1.724317
   12.500000    1.632453    1.701665    1.767463
   13.000000    1.647875    1.617662    1.798803
   13.500000    1.695030    1.652685    1.771786
   14.000000    1.738715    1.754240    1.794865
   14.500000    1.674697    1.720515    1.817146
   15.000000    1.505757    1.650149    1.717961
   15.500000    2.196371    2.262601    2.365621
   16.000000    1.426856    1.514338    1.530228
   16.500000    1.374052    1.455572    1.370824
   17.000000    1.250185    1.433670    1.300247
   17.500000    1.235769    1.302408    1.219975
   18.000000    1.219903    1.230732    1.162092
   18.500000    1.285780    1.190031    1.127116
   19.000000    1.056333    1.080891    0.979899
   19.500000    0.928894    0.945097    0.894091
   20.000000    0.853733    0.858529    0.823676
   20.500000    0.792258    0.755334    0.733728
   21.000000    0.713137    0.755873    0.677736
   21.500000    0.670016    0.681474    0.648636
   22.000000    0.650078    0.626319    0.625136
   22.500000    0.620469    0.593630    0.596765
   23.000000    0.569609    0.592732    0.591885
   23.500000    0.541013    0.573437    0.584725
```

Every transition under 30 eV was moved up by the 1.136 eV that brings the gap to HSE06's, with its dipole kept, and ε₁ was found again. That takes the mean static permittivity from 4.33 to 3.84, with principal values from 3.70 to 3.92.

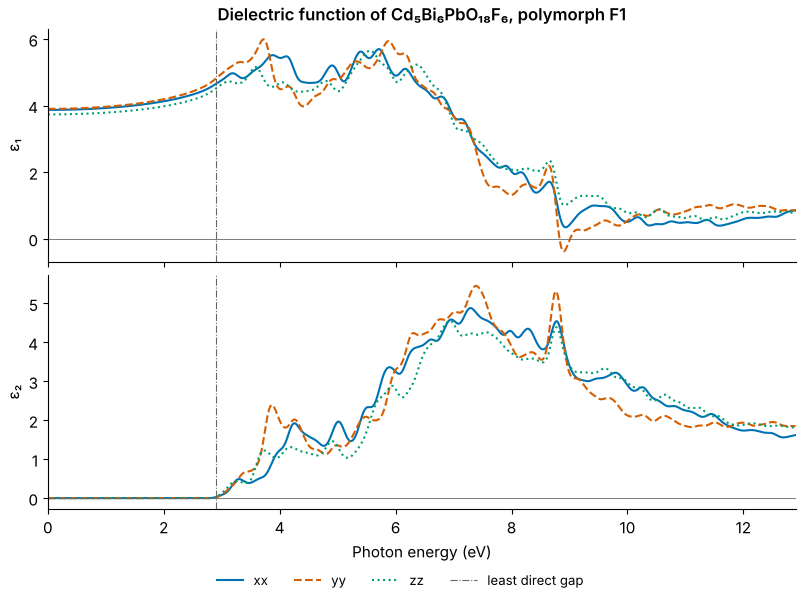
Ordering F1-1 (P1). The real (top) and imaginary (bottom) diagonal parts of the dielectric tensor from independent transitions in r²SCAN+rVV10, moved up by 1.14 eV to HSE06's gap, smoothed by 0.05 eV.

The table gives the tensor that results, in the axes above, each value as a mean over 0.02 eV. The complex index is n + ik = √ε, the absorption coefficient is α = 4πk/λ, and the reflectance face on is |(√ε − 1)/(√ε + 1)|². In the table n, k and α are those of the mean of the tensor's diagonal, and R is the mean over its three principal polarisations.

| Energy (eV) | ε₁ xx | ε₁ yy | ε₁ zz | ε₁ xy | ε₁ xz | ε₁ yz | ε₂ xx | ε₂ yy | ε₂ zz | ε₂ xy | ε₂ xz | ε₂ yz | n | k | α (1/µm) | R (%) |
| --- | --- | --- | --- | --- | --- | --- | --- | --- | --- | --- | --- | --- | --- | --- | --- | --- |
| 0.0 | 3.87 | 3.90 | 3.74 | -0.01 | -0.05 | -0.06 | 0.00 | 0.00 | 0.00 | 0.00 | 0.00 | 0.00 | 1.959 | 0.000 | 0.00 | 10.5 |
| 0.5 | 3.89 | 3.92 | 3.75 | -0.01 | -0.05 | -0.06 | 0.00 | 0.00 | 0.00 | 0.00 | 0.00 | 0.00 | 1.962 | 0.000 | 0.00 | 10.6 |
| 1.0 | 3.93 | 3.97 | 3.79 | -0.01 | -0.06 | -0.06 | 0.00 | 0.00 | 0.00 | 0.00 | 0.00 | 0.00 | 1.973 | 0.000 | 0.00 | 10.7 |
| 1.5 | 4.01 | 4.05 | 3.86 | -0.02 | -0.06 | -0.06 | 0.00 | 0.00 | 0.00 | 0.00 | 0.00 | 0.00 | 1.993 | 0.000 | 0.00 | 11.0 |
| 2.0 | 4.13 | 4.19 | 3.98 | -0.03 | -0.07 | -0.05 | 0.00 | 0.00 | 0.00 | 0.00 | 0.00 | 0.00 | 2.025 | 0.000 | 0.00 | 11.5 |
| 2.1 | 4.16 | 4.23 | 4.01 | -0.03 | -0.07 | -0.05 | 0.00 | 0.00 | 0.00 | 0.00 | 0.00 | 0.00 | 2.033 | 0.000 | 0.00 | 11.6 |
| 2.2 | 4.20 | 4.27 | 4.04 | -0.03 | -0.07 | -0.05 | 0.00 | 0.00 | 0.00 | 0.00 | 0.00 | 0.00 | 2.042 | 0.000 | 0.00 | 11.7 |
| 2.3 | 4.24 | 4.32 | 4.08 | -0.04 | -0.07 | -0.05 | 0.00 | 0.00 | 0.00 | 0.00 | 0.00 | 0.00 | 2.053 | 0.000 | 0.00 | 11.9 |
| 2.4 | 4.28 | 4.37 | 4.13 | -0.04 | -0.07 | -0.04 | 0.00 | 0.00 | 0.00 | 0.00 | 0.00 | 0.00 | 2.064 | 0.000 | 0.00 | 12.1 |
| 2.5 | 4.33 | 4.43 | 4.18 | -0.05 | -0.08 | -0.04 | 0.00 | 0.00 | 0.00 | 0.00 | 0.00 | 0.00 | 2.076 | 0.000 | 0.00 | 12.2 |
| 2.6 | 4.39 | 4.49 | 4.23 | -0.06 | -0.08 | -0.04 | 0.00 | 0.00 | 0.00 | 0.00 | 0.00 | 0.00 | 2.091 | 0.000 | 0.00 | 12.5 |
| 2.7 | 4.46 | 4.58 | 4.30 | -0.07 | -0.08 | -0.03 | 0.00 | 0.00 | 0.00 | 0.00 | 0.00 | 0.00 | 2.108 | 0.000 | 0.00 | 12.7 |
| 2.8 | 4.54 | 4.68 | 4.39 | -0.09 | -0.09 | -0.03 | 0.00 | 0.00 | 0.00 | 0.00 | 0.00 | 0.00 | 2.130 | 0.000 | 0.00 | 13.0 |
| 2.9 | 4.66 | 4.81 | 4.51 | -0.11 | -0.09 | -0.02 | 0.00 | 0.00 | 0.00 | 0.00 | 0.00 | 0.00 | 2.159 | 0.000 | 0.00 | 13.5 |
| 3.0 | 4.76 | 4.96 | 4.64 | -0.11 | -0.12 | 0.02 | 0.08 | 0.09 | 0.12 | -0.05 | 0.04 | -0.02 | 2.188 | 0.022 | 0.66 | 13.9 |
| 3.1 | 4.90 | 5.10 | 4.74 | -0.11 | -0.19 | 0.09 | 0.15 | 0.20 | 0.27 | -0.05 | 0.02 | 0.03 | 2.218 | 0.047 | 1.46 | 14.3 |
| 3.2 | 5.01 | 5.21 | 4.70 | -0.14 | -0.23 | 0.09 | 0.38 | 0.33 | 0.43 | -0.06 | -0.07 | 0.14 | 2.232 | 0.086 | 2.78 | 14.6 |
| 3.3 | 4.85 | 5.33 | 4.66 | -0.16 | -0.16 | 0.03 | 0.53 | 0.53 | 0.42 | -0.12 | -0.13 | 0.23 | 2.227 | 0.111 | 3.70 | 14.5 |
| 3.4 | 4.82 | 5.27 | 4.73 | -0.14 | -0.13 | -0.14 | 0.41 | 0.69 | 0.38 | -0.14 | -0.12 | 0.24 | 2.225 | 0.111 | 3.83 | 14.5 |
| 3.5 | 4.98 | 5.38 | 5.02 | -0.13 | -0.14 | -0.15 | 0.38 | 0.68 | 0.41 | -0.18 | -0.13 | 0.14 | 2.266 | 0.108 | 3.83 | 15.1 |
| 3.6 | 5.11 | 5.61 | 5.24 | -0.08 | -0.15 | -0.18 | 0.48 | 0.79 | 0.89 | -0.17 | -0.19 | 0.16 | 2.312 | 0.156 | 5.67 | 15.9 |
| 3.7 | 5.21 | 6.06 | 4.86 | -0.15 | -0.06 | -0.30 | 0.52 | 1.22 | 1.27 | -0.13 | -0.26 | 0.09 | 2.329 | 0.215 | 8.08 | 16.3 |
| 3.8 | 5.46 | 5.80 | 4.58 | -0.29 | 0.03 | -0.25 | 0.66 | 2.32 | 1.18 | -0.24 | -0.22 | -0.17 | 2.317 | 0.300 | 11.54 | 16.5 |
| 3.9 | 5.55 | 4.77 | 4.56 | -0.20 | 0.01 | 0.05 | 1.04 | 2.41 | 1.03 | -0.54 | -0.22 | -0.15 | 2.252 | 0.331 | 13.09 | 15.9 |
| 4.0 | 5.40 | 4.45 | 4.70 | 0.07 | 0.15 | 0.13 | 1.24 | 1.96 | 1.04 | -0.54 | -0.31 | 0.04 | 2.224 | 0.318 | 12.88 | 15.4 |
| 4.1 | 5.51 | 4.56 | 4.69 | 0.10 | 0.43 | 0.06 | 1.36 | 1.75 | 1.27 | -0.43 | -0.11 | 0.22 | 2.242 | 0.326 | 13.54 | 15.6 |
| 4.2 | 5.36 | 4.60 | 4.50 | 0.12 | 0.28 | -0.04 | 1.92 | 1.98 | 1.33 | -0.59 | 0.29 | 0.24 | 2.230 | 0.390 | 16.61 | 15.8 |
| 4.3 | 4.80 | 4.14 | 4.41 | 0.44 | -0.01 | -0.15 | 1.90 | 2.04 | 1.25 | -0.58 | 0.27 | 0.33 | 2.148 | 0.402 | 17.54 | 15.0 |
| 4.4 | 4.70 | 3.94 | 4.42 | 0.52 | -0.13 | -0.34 | 1.67 | 1.64 | 1.18 | -0.32 | 0.19 | 0.23 | 2.117 | 0.354 | 15.77 | 14.1 |
| 4.5 | 4.67 | 4.06 | 4.44 | 0.48 | -0.16 | -0.32 | 1.59 | 1.32 | 1.16 | -0.27 | 0.06 | 0.08 | 2.120 | 0.320 | 14.60 | 13.9 |
| 4.6 | 4.69 | 4.29 | 4.48 | 0.53 | -0.08 | -0.26 | 1.51 | 1.25 | 1.10 | -0.24 | 0.07 | 0.04 | 2.140 | 0.302 | 14.06 | 14.0 |
| 4.7 | 4.72 | 4.34 | 4.65 | 0.61 | -0.21 | -0.21 | 1.38 | 1.22 | 1.09 | -0.19 | 0.14 | 0.07 | 2.157 | 0.285 | 13.58 | 14.2 |
| 4.8 | 5.02 | 4.57 | 4.77 | 0.79 | -0.31 | -0.27 | 1.32 | 1.08 | 1.30 | -0.05 | -0.02 | 0.13 | 2.205 | 0.280 | 13.61 | 14.7 |
| 4.9 | 5.28 | 4.83 | 4.62 | 0.76 | -0.28 | -0.33 | 1.64 | 1.29 | 1.51 | 0.36 | -0.11 | 0.06 | 2.241 | 0.330 | 16.40 | 15.4 |
| 5.0 | 5.02 | 4.76 | 4.37 | 0.43 | -0.27 | -0.36 | 2.05 | 1.38 | 1.33 | 0.50 | -0.26 | 0.03 | 2.201 | 0.361 | 18.27 | 15.1 |
| 5.1 | 4.63 | 4.92 | 4.56 | 0.24 | -0.04 | -0.36 | 1.79 | 1.29 | 1.05 | 0.46 | -0.34 | -0.05 | 2.192 | 0.314 | 16.25 | 14.8 |
| 5.2 | 4.94 | 5.20 | 4.88 | 0.06 | 0.03 | -0.40 | 1.42 | 1.42 | 1.02 | 0.38 | -0.19 | -0.11 | 2.255 | 0.286 | 15.05 | 15.5 |
| 5.3 | 5.41 | 5.35 | 5.16 | 0.03 | 0.07 | -0.28 | 1.51 | 1.73 | 1.17 | 0.16 | -0.19 | -0.29 | 2.325 | 0.316 | 16.96 | 16.7 |
| 5.4 | 5.71 | 5.30 | 5.39 | 0.18 | 0.09 | -0.10 | 2.03 | 2.01 | 1.37 | 0.12 | 0.00 | -0.19 | 2.369 | 0.381 | 20.86 | 17.6 |
| 5.5 | 5.42 | 5.12 | 5.63 | 0.25 | -0.13 | -0.12 | 2.39 | 2.12 | 1.68 | 0.25 | 0.01 | -0.12 | 2.362 | 0.437 | 24.34 | 17.8 |
| 5.6 | 5.45 | 5.15 | 5.67 | 0.03 | -0.18 | -0.02 | 2.29 | 1.99 | 2.20 | 0.39 | -0.20 | -0.11 | 2.373 | 0.455 | 25.82 | 18.1 |
| 5.7 | 5.77 | 5.40 | 5.38 | -0.08 | 0.01 | -0.04 | 2.66 | 2.00 | 2.56 | 0.11 | -0.33 | 0.10 | 2.401 | 0.501 | 28.97 | 18.8 |
| 5.8 | 5.54 | 5.80 | 5.22 | 0.12 | 0.19 | -0.14 | 3.26 | 2.19 | 2.62 | 0.11 | -0.20 | 0.10 | 2.414 | 0.557 | 32.73 | 19.4 |
| 5.9 | 5.08 | 6.01 | 5.07 | 0.02 | 0.13 | -0.25 | 3.40 | 2.91 | 2.91 | 0.18 | -0.03 | 0.27 | 2.407 | 0.638 | 38.14 | 19.9 |
| 6.0 | 4.84 | 5.60 | 4.66 | 0.03 | 0.02 | -0.54 | 3.25 | 3.35 | 2.84 | 0.03 | -0.04 | 0.06 | 2.342 | 0.672 | 40.84 | 19.4 |
| 6.1 | 5.04 | 5.53 | 4.78 | 0.22 | -0.05 | -0.37 | 3.15 | 3.38 | 2.52 | 0.05 | -0.10 | -0.07 | 2.351 | 0.641 | 39.65 | 19.2 |
| 6.2 | 5.14 | 5.59 | 5.06 | 0.21 | 0.02 | -0.48 | 3.60 | 3.92 | 2.71 | 0.23 | -0.29 | 0.06 | 2.402 | 0.710 | 44.61 | 20.4 |
| 6.3 | 4.81 | 4.94 | 5.18 | 0.13 | 0.25 | -0.74 | 3.85 | 4.32 | 2.92 | 0.28 | -0.22 | -0.16 | 2.364 | 0.782 | 49.91 | 20.8 |
| 6.4 | 4.60 | 4.68 | 5.27 | 0.05 | 0.25 | -0.56 | 3.89 | 4.14 | 3.37 | 0.29 | -0.07 | -0.58 | 2.346 | 0.810 | 52.53 | 20.8 |
| 6.5 | 4.51 | 4.55 | 4.99 | 0.04 | 0.22 | -0.17 | 3.94 | 4.24 | 3.77 | 0.30 | -0.04 | -0.52 | 2.327 | 0.856 | 56.39 | 21.1 |
| 6.6 | 4.33 | 4.45 | 4.71 | -0.09 | 0.24 | -0.19 | 4.12 | 4.28 | 3.96 | 0.33 | -0.05 | -0.31 | 2.302 | 0.894 | 59.83 | 21.3 |
| 6.7 | 4.17 | 4.33 | 4.53 | -0.18 | 0.38 | -0.25 | 3.99 | 4.55 | 4.03 | 0.21 | 0.04 | -0.34 | 2.278 | 0.919 | 62.43 | 21.4 |
| 6.8 | 4.32 | 3.95 | 4.39 | -0.11 | 0.32 | -0.31 | 4.19 | 4.60 | 4.34 | 0.10 | 0.25 | -0.42 | 2.270 | 0.964 | 66.45 | 21.8 |
| 6.9 | 4.08 | 3.92 | 3.96 | -0.06 | 0.19 | -0.14 | 4.56 | 4.59 | 4.56 | 0.21 | 0.34 | -0.62 | 2.243 | 1.019 | 71.29 | 22.3 |
| 7.0 | 3.63 | 3.68 | 3.43 | -0.28 | 0.08 | 0.06 | 4.59 | 4.82 | 4.52 | 0.14 | 0.37 | -0.50 | 2.173 | 1.069 | 75.83 | 22.4 |
| 7.1 | 3.58 | 3.45 | 3.24 | -0.10 | -0.05 | 0.11 | 4.42 | 4.74 | 4.18 | -0.14 | 0.37 | -0.48 | 2.125 | 1.045 | 75.22 | 21.7 |
| 7.2 | 3.58 | 3.50 | 3.29 | 0.13 | -0.10 | 0.32 | 4.74 | 4.86 | 4.17 | 0.10 | 0.33 | -0.32 | 2.145 | 1.070 | 78.06 | 22.3 |
| 7.3 | 3.07 | 3.25 | 3.10 | -0.15 | -0.24 | 0.17 | 4.93 | 5.33 | 4.26 | 0.23 | 0.37 | -0.01 | 2.110 | 1.146 | 84.82 | 23.2 |
| 7.4 | 2.71 | 2.55 | 2.94 | -0.17 | -0.36 | 0.01 | 4.74 | 5.50 | 4.18 | -0.02 | 0.22 | -0.07 | 2.033 | 1.182 | 88.66 | 23.3 |
| 7.5 | 2.58 | 1.96 | 2.86 | -0.07 | -0.39 | -0.07 | 4.59 | 5.27 | 4.24 | 0.01 | 0.09 | 0.00 | 1.972 | 1.193 | 90.65 | 23.2 |
| 7.6 | 2.41 | 1.55 | 2.58 | -0.05 | -0.31 | -0.24 | 4.56 | 4.83 | 4.27 | -0.04 | -0.03 | -0.16 | 1.901 | 1.197 | 92.23 | 23.0 |
| 7.7 | 2.24 | 1.56 | 2.38 | 0.06 | -0.26 | -0.10 | 4.44 | 4.42 | 4.16 | 0.03 | -0.02 | -0.34 | 1.852 | 1.171 | 91.38 | 22.1 |
| 7.8 | 2.08 | 1.57 | 2.18 | -0.02 | -0.29 | 0.04 | 4.25 | 4.33 | 4.03 | 0.14 | -0.04 | -0.24 | 1.813 | 1.159 | 91.65 | 21.7 |
| 7.9 | 2.26 | 1.38 | 2.09 | -0.09 | -0.30 | -0.04 | 4.18 | 4.18 | 3.84 | 0.11 | -0.17 | -0.19 | 1.789 | 1.136 | 90.97 | 21.2 |
| 8.0 | 1.98 | 1.29 | 2.09 | -0.15 | -0.10 | 0.00 | 4.36 | 3.91 | 3.72 | 0.06 | -0.24 | -0.23 | 1.755 | 1.138 | 92.30 | 21.1 |
| 8.1 | 1.96 | 1.44 | 2.04 | -0.13 | 0.01 | 0.03 | 4.06 | 3.60 | 3.62 | 0.01 | -0.07 | -0.16 | 1.730 | 1.086 | 89.19 | 19.9 |
| 8.2 | 2.02 | 1.64 | 2.11 | -0.17 | -0.07 | 0.01 | 4.26 | 3.66 | 3.54 | -0.06 | 0.09 | -0.12 | 1.761 | 1.085 | 90.14 | 20.0 |
| 8.3 | 1.67 | 1.64 | 2.11 | -0.04 | -0.22 | 0.00 | 4.41 | 3.73 | 3.60 | -0.16 | 0.14 | 0.00 | 1.749 | 1.118 | 94.08 | 20.6 |
| 8.4 | 1.33 | 1.51 | 2.03 | 0.02 | -0.40 | -0.22 | 4.10 | 3.76 | 3.57 | -0.10 | 0.13 | 0.07 | 1.698 | 1.122 | 95.49 | 20.7 |
| 8.5 | 1.45 | 1.58 | 2.03 | 0.09 | -0.61 | -0.40 | 3.82 | 3.52 | 3.50 | -0.12 | -0.04 | -0.01 | 1.685 | 1.072 | 92.40 | 19.8 |
| 8.6 | 1.66 | 2.13 | 2.25 | 0.21 | -0.72 | -0.79 | 3.81 | 3.64 | 3.46 | -0.05 | -0.31 | -0.14 | 1.756 | 1.036 | 90.26 | 19.6 |
| 8.7 | 1.76 | 2.24 | 2.43 | 0.26 | -0.67 | -1.00 | 4.32 | 4.98 | 4.15 | 0.23 | -0.82 | -1.16 | 1.886 | 1.189 | 104.83 | 22.5 |
| 8.8 | 0.88 | 0.20 | 1.37 | -0.09 | 0.01 | 0.39 | 4.67 | 5.48 | 4.50 | 0.40 | -1.14 | -1.71 | 1.698 | 1.438 | 128.26 | 26.2 |
| 8.9 | 0.28 | -0.53 | 0.95 | -0.32 | 0.51 | 0.98 | 3.93 | 3.85 | 3.73 | 0.13 | -0.68 | -0.63 | 1.428 | 1.344 | 121.21 | 26.1 |
| 9.0 | 0.41 | -0.02 | 1.08 | -0.23 | 0.43 | 0.59 | 3.36 | 3.13 | 3.39 | -0.07 | -0.31 | -0.19 | 1.381 | 1.192 | 108.71 | 22.8 |
| 9.1 | 0.63 | 0.31 | 1.23 | -0.13 | 0.31 | 0.41 | 3.10 | 3.08 | 3.22 | -0.10 | -0.21 | -0.18 | 1.403 | 1.117 | 103.03 | 20.5 |
| 9.2 | 0.82 | 0.24 | 1.30 | -0.11 | 0.26 | 0.38 | 3.04 | 3.02 | 3.24 | -0.12 | -0.18 | -0.17 | 1.412 | 1.098 | 102.37 | 20.1 |
| 9.3 | 0.91 | 0.26 | 1.29 | -0.08 | 0.25 | 0.33 | 3.00 | 2.78 | 3.23 | -0.18 | -0.17 | -0.12 | 1.402 | 1.071 | 100.93 | 19.4 |
| 9.4 | 1.02 | 0.37 | 1.28 | 0.02 | 0.28 | 0.30 | 3.04 | 2.67 | 3.20 | -0.24 | -0.12 | -0.13 | 1.413 | 1.051 | 100.14 | 18.8 |
| 9.5 | 0.98 | 0.44 | 1.30 | 0.17 | 0.28 | 0.32 | 3.08 | 2.54 | 3.24 | -0.17 | -0.05 | -0.09 | 1.414 | 1.045 | 100.61 | 18.7 |
| 9.6 | 0.99 | 0.58 | 1.17 | 0.17 | 0.23 | 0.27 | 3.09 | 2.55 | 3.36 | -0.06 | 0.04 | -0.04 | 1.423 | 1.055 | 102.61 | 18.7 |
| 9.7 | 0.95 | 0.50 | 0.92 | 0.16 | 0.12 | 0.26 | 3.16 | 2.59 | 3.26 | -0.02 | 0.06 | -0.06 | 1.396 | 1.076 | 105.75 | 19.2 |
| 9.8 | 0.78 | 0.39 | 0.93 | 0.14 | 0.04 | 0.27 | 3.25 | 2.47 | 3.07 | 0.03 | -0.02 | 0.01 | 1.363 | 1.075 | 106.81 | 19.4 |
| 9.9 | 0.55 | 0.40 | 0.90 | 0.09 | 0.11 | 0.19 | 3.11 | 2.24 | 3.10 | 0.05 | -0.08 | 0.02 | 1.323 | 1.065 | 106.91 | 19.1 |
| 10.0 | 0.49 | 0.55 | 0.75 | 0.08 | 0.12 | 0.19 | 2.89 | 2.11 | 2.97 | 0.01 | -0.02 | 0.03 | 1.288 | 1.033 | 104.65 | 18.2 |
| 10.1 | 0.59 | 0.67 | 0.80 | 0.08 | 0.12 | 0.12 | 2.72 | 2.08 | 2.83 | 0.02 | -0.04 | 0.04 | 1.289 | 0.988 | 101.15 | 17.0 |
| 10.2 | 0.69 | 0.76 | 0.77 | 0.09 | 0.14 | 0.12 | 2.82 | 2.12 | 2.87 | -0.03 | 0.00 | -0.02 | 1.312 | 0.992 | 102.54 | 17.0 |
| 10.3 | 0.45 | 0.69 | 0.61 | 0.18 | 0.09 | 0.13 | 2.86 | 2.15 | 2.72 | 0.01 | 0.02 | 0.01 | 1.270 | 1.014 | 105.81 | 17.8 |
| 10.4 | 0.38 | 0.70 | 0.71 | 0.14 | 0.08 | 0.10 | 2.60 | 1.98 | 2.51 | 0.07 | 0.01 | -0.02 | 1.232 | 0.959 | 101.11 | 16.5 |
| 10.5 | 0.46 | 0.89 | 0.88 | 0.16 | 0.07 | 0.13 | 2.53 | 1.99 | 2.50 | 0.05 | 0.00 | -0.01 | 1.265 | 0.925 | 98.46 | 15.5 |
| 10.6 | 0.42 | 0.86 | 0.88 | 0.19 | 0.07 | 0.11 | 2.44 | 2.12 | 2.67 | 0.14 | 0.00 | 0.00 | 1.272 | 0.948 | 101.85 | 16.2 |
| 10.7 | 0.51 | 0.75 | 0.68 | 0.13 | 0.09 | 0.11 | 2.34 | 2.10 | 2.63 | 0.18 | 0.00 | 0.00 | 1.243 | 0.948 | 102.79 | 16.2 |
| 10.8 | 0.52 | 0.72 | 0.68 | 0.12 | 0.07 | 0.11 | 2.38 | 1.99 | 2.49 | 0.18 | 0.04 | 0.02 | 1.228 | 0.931 | 101.95 | 15.8 |
| 10.9 | 0.46 | 0.76 | 0.65 | 0.10 | 0.04 | 0.04 | 2.31 | 1.90 | 2.48 | 0.22 | 0.05 | 0.04 | 1.212 | 0.919 | 101.48 | 15.4 |
| 11.0 | 0.50 | 0.82 | 0.61 | 0.05 | -0.02 | 0.01 | 2.24 | 1.86 | 2.35 | 0.25 | 0.03 | -0.05 | 1.202 | 0.895 | 99.74 | 14.8 |
| 11.1 | 0.49 | 0.90 | 0.69 | -0.01 | -0.04 | 0.09 | 2.23 | 1.81 | 2.29 | 0.21 | -0.03 | -0.07 | 1.207 | 0.875 | 98.40 | 14.3 |
| 11.2 | 0.46 | 0.97 | 0.68 | 0.02 | -0.02 | 0.11 | 2.15 | 1.86 | 2.34 | 0.21 | -0.09 | -0.03 | 1.211 | 0.873 | 99.12 | 14.3 |
| 11.3 | 0.54 | 0.95 | 0.56 | -0.01 | 0.05 | 0.08 | 2.06 | 1.86 | 2.29 | 0.28 | -0.11 | -0.01 | 1.197 | 0.866 | 99.20 | 14.1 |
| 11.4 | 0.59 | 1.03 | 0.57 | -0.11 | 0.08 | 0.08 | 2.16 | 1.87 | 2.10 | 0.28 | -0.07 | -0.03 | 1.203 | 0.848 | 97.99 | 13.7 |
| 11.5 | 0.42 | 0.98 | 0.68 | -0.18 | 0.08 | 0.10 | 2.16 | 1.98 | 2.11 | 0.21 | -0.07 | -0.03 | 1.201 | 0.866 | 100.98 | 14.3 |
| 11.6 | 0.38 | 0.89 | 0.59 | -0.15 | 0.11 | 0.09 | 1.99 | 1.88 | 2.11 | 0.13 | -0.07 | -0.02 | 1.164 | 0.856 | 100.65 | 14.2 |
| 11.7 | 0.43 | 0.97 | 0.59 | -0.14 | 0.13 | 0.10 | 1.89 | 1.82 | 1.95 | 0.16 | -0.05 | -0.03 | 1.153 | 0.818 | 97.03 | 13.3 |
| 11.8 | 0.48 | 1.03 | 0.68 | -0.18 | 0.16 | 0.12 | 1.82 | 1.85 | 1.90 | 0.15 | -0.01 | -0.01 | 1.166 | 0.795 | 95.06 | 12.7 |
| 11.9 | 0.52 | 1.03 | 0.74 | -0.20 | 0.14 | 0.12 | 1.76 | 1.93 | 1.86 | 0.12 | 0.05 | 0.03 | 1.176 | 0.787 | 94.90 | 12.5 |
| 12.0 | 0.59 | 0.97 | 0.81 | -0.21 | 0.08 | 0.07 | 1.73 | 1.94 | 1.88 | 0.07 | 0.08 | 0.04 | 1.184 | 0.781 | 94.96 | 12.2 |
| 12.1 | 0.64 | 0.92 | 0.81 | -0.20 | 0.03 | 0.07 | 1.75 | 1.90 | 1.92 | 0.04 | 0.04 | 0.00 | 1.185 | 0.784 | 96.13 | 12.2 |
| 12.2 | 0.62 | 0.97 | 0.79 | -0.21 | 0.06 | 0.10 | 1.74 | 1.85 | 1.93 | 0.02 | 0.00 | 0.02 | 1.182 | 0.777 | 96.12 | 12.1 |
| 12.3 | 0.63 | 0.99 | 0.76 | -0.22 | 0.09 | 0.08 | 1.70 | 1.89 | 1.89 | -0.04 | 0.03 | 0.05 | 1.180 | 0.774 | 96.48 | 12.1 |
| 12.4 | 0.67 | 0.99 | 0.79 | -0.16 | 0.07 | 0.06 | 1.67 | 1.91 | 1.84 | -0.08 | 0.05 | 0.07 | 1.183 | 0.764 | 96.06 | 11.7 |
| 12.5 | 0.66 | 0.93 | 0.83 | -0.13 | 0.05 | 0.00 | 1.68 | 1.97 | 1.85 | -0.08 | 0.04 | 0.06 | 1.186 | 0.773 | 97.99 | 11.9 |
| 12.6 | 0.66 | 0.84 | 0.81 | -0.11 | 0.07 | 0.00 | 1.59 | 1.92 | 1.86 | -0.08 | 0.03 | -0.01 | 1.166 | 0.768 | 98.07 | 11.8 |
| 12.7 | 0.77 | 0.86 | 0.79 | -0.09 | 0.07 | 0.07 | 1.55 | 1.85 | 1.85 | -0.07 | 0.05 | -0.01 | 1.169 | 0.748 | 96.31 | 11.2 |
| 12.8 | 0.83 | 0.87 | 0.79 | -0.11 | 0.05 | 0.07 | 1.59 | 1.86 | 1.82 | -0.06 | 0.07 | 0.06 | 1.177 | 0.745 | 96.67 | 11.1 |
| 12.9 | 0.86 | 0.84 | 0.77 | -0.12 | 0.03 | 0.02 | 1.63 | 1.84 | 1.81 | -0.11 | 0.05 | 0.09 | 1.176 | 0.748 | 97.77 | 11.2 |
| 13.0 | 0.85 | 0.83 | 0.78 | -0.07 | 0.04 | -0.04 | 1.65 | 1.83 | 1.73 | -0.14 | 0.05 | 0.06 | 1.170 | 0.742 | 97.72 | 11.0 |
| 13.5 | 0.79 | 0.83 | 0.89 | 0.05 | -0.01 | 0.00 | 1.69 | 1.74 | 1.84 | -0.08 | 0.09 | -0.06 | 1.178 | 0.744 | 101.76 | 11.0 |
| 14.0 | 0.85 | 0.81 | 0.84 | 0.05 | -0.06 | 0.07 | 1.62 | 1.67 | 1.82 | 0.00 | 0.00 | -0.09 | 1.168 | 0.729 | 103.39 | 10.7 |
| 14.5 | 0.87 | 0.87 | 0.81 | 0.07 | -0.05 | 0.09 | 1.68 | 1.64 | 1.80 | 0.03 | 0.01 | 0.06 | 1.173 | 0.727 | 106.90 | 10.7 |
| 15.0 | 0.80 | 0.87 | 0.80 | -0.03 | -0.03 | 0.00 | 1.72 | 1.75 | 1.72 | 0.02 | -0.01 | 0.09 | 1.170 | 0.739 | 112.36 | 10.9 |
| 15.5 | 0.62 | 0.72 | 0.72 | -0.01 | 0.01 | 0.04 | 1.79 | 1.73 | 1.78 | 0.07 | -0.04 | -0.01 | 1.135 | 0.776 | 121.97 | 12.0 |
| 16.0 | 0.60 | 0.62 | 0.60 | -0.10 | 0.05 | -0.06 | 1.53 | 1.66 | 1.70 | 0.03 | -0.07 | 0.05 | 1.083 | 0.753 | 122.09 | 11.7 |
| 16.5 | 0.99 | 0.96 | 0.97 | -0.24 | 0.20 | 0.12 | 2.01 | 1.71 | 1.86 | -0.03 | 0.22 | 0.12 | 1.240 | 0.751 | 125.58 | 11.4 |
| 17.0 | 0.33 | 0.36 | 0.22 | -0.03 | -0.05 | -0.15 | 1.47 | 1.55 | 1.63 | -0.09 | 0.02 | 0.04 | 0.969 | 0.799 | 137.65 | 14.2 |
| 17.5 | 0.37 | 0.36 | 0.20 | 0.07 | -0.07 | -0.07 | 1.42 | 1.46 | 1.43 | -0.08 | 0.03 | -0.08 | 0.945 | 0.761 | 134.92 | 13.4 |
| 18.0 | 0.33 | 0.34 | 0.25 | 0.07 | -0.04 | -0.02 | 1.33 | 1.47 | 1.35 | -0.05 | -0.02 | -0.04 | 0.929 | 0.744 | 135.69 | 13.1 |
| 18.5 | 0.33 | 0.27 | 0.27 | 0.08 | -0.05 | -0.02 | 1.24 | 1.27 | 1.20 | 0.01 | 0.00 | -0.05 | 0.884 | 0.699 | 131.03 | 12.5 |
| 19.0 | 0.36 | 0.31 | 0.22 | 0.06 | -0.03 | -0.06 | 1.21 | 1.22 | 1.17 | 0.03 | -0.04 | -0.06 | 0.876 | 0.684 | 131.71 | 12.2 |
| 19.5 | 0.34 | 0.31 | 0.23 | 0.08 | -0.05 | -0.05 | 1.34 | 1.17 | 1.15 | 0.14 | -0.17 | -0.14 | 0.881 | 0.694 | 137.12 | 12.6 |
| 20.0 | 0.10 | 0.17 | 0.13 | -0.08 | 0.10 | 0.13 | 1.12 | 1.09 | 1.01 | 0.07 | -0.09 | -0.14 | 0.780 | 0.689 | 139.72 | 14.3 |
| 20.5 | 0.16 | 0.16 | 0.19 | -0.06 | 0.06 | 0.11 | 0.94 | 0.96 | 0.90 | 0.02 | 0.00 | -0.04 | 0.749 | 0.623 | 129.49 | 13.2 |
| 21.0 | 0.22 | 0.20 | 0.23 | -0.02 | 0.04 | 0.08 | 0.85 | 0.89 | 0.83 | 0.00 | -0.01 | 0.00 | 0.743 | 0.578 | 122.98 | 11.9 |
| 21.5 | 0.24 | 0.21 | 0.24 | -0.03 | 0.02 | 0.07 | 0.82 | 0.82 | 0.74 | 0.01 | -0.01 | -0.01 | 0.728 | 0.544 | 118.58 | 11.3 |
| 22.0 | 0.24 | 0.26 | 0.28 | -0.03 | 0.04 | 0.05 | 0.75 | 0.78 | 0.71 | -0.01 | 0.01 | -0.03 | 0.725 | 0.515 | 114.73 | 10.6 |
| 22.5 | 0.30 | 0.27 | 0.34 | -0.03 | 0.01 | 0.08 | 0.68 | 0.69 | 0.66 | -0.02 | 0.02 | 0.01 | 0.724 | 0.468 | 106.83 | 9.4 |
| 23.0 | 0.32 | 0.28 | 0.35 | 0.00 | 0.00 | 0.07 | 0.67 | 0.63 | 0.64 | -0.01 | 0.00 | 0.05 | 0.720 | 0.449 | 104.73 | 9.0 |
| 23.5 | 0.34 | 0.35 | 0.36 | 0.00 | 0.02 | 0.03 | 0.62 | 0.61 | 0.62 | 0.01 | -0.01 | 0.02 | 0.728 | 0.423 | 100.79 | 8.0 |
| 24.0 | 0.37 | 0.38 | 0.42 | -0.02 | 0.01 | 0.03 | 0.56 | 0.60 | 0.58 | 0.00 | -0.01 | 0.03 | 0.738 | 0.394 | 95.75 | 7.1 |
| 24.5 | 0.40 | 0.40 | 0.43 | -0.01 | 0.01 | 0.02 | 0.55 | 0.60 | 0.59 | 0.00 | 0.00 | 0.02 | 0.749 | 0.386 | 95.93 | 6.6 |
| 25.0 | 0.43 | 0.43 | 0.44 | -0.01 | 0.02 | 0.00 | 0.53 | 0.56 | 0.58 | 0.03 | -0.01 | 0.02 | 0.753 | 0.367 | 92.98 | 6.1 |

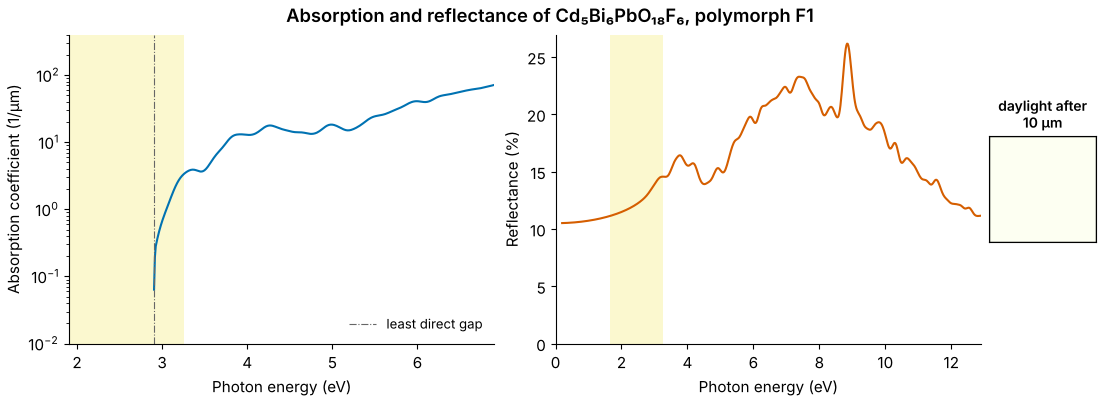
Ordering F1-1 (P1). The absorption coefficient of the mean permittivity (left), and the reflectance face on as a mean over polarisations, smoothed by 0.05 eV (middle), moved up by 1.14 eV to HSE06's gap. Yellow marks the visible range. The square is the colour of daylight after 10 µm of the crystal, with no loss to reflection.

Daylight that has passed 10 µm of the crystal has the CIELAB coordinates L* 100, a* -4, b* 6, which is pale yellow-green. With no shift it has L* 1, a* 6, b* 1, which is black. Daylight and the eye are the CIE's standards, D65 and the observer of 1931.

These are the most prominent peaks of the mean ε₂ between bands below 13 eV, after smoothing by 0.1 eV. The shares are those of the transitions within 0.25 eV of each, by the shells on which they start and end.

| Energy (eV) | ε₂ | Largest shares |
| --- | --- | --- |
| 4.26 | 1.65 | O p → O p 42%, O p → Bi s 11% and O p → Pb s 10% |
| 7.36 | 4.77 | O p → Bi p 24% and O p → O p 17% |
| 8.76 | 4.40 | O p → O p 21%, O p → Bi p 18% and Cd d → O p 10% |

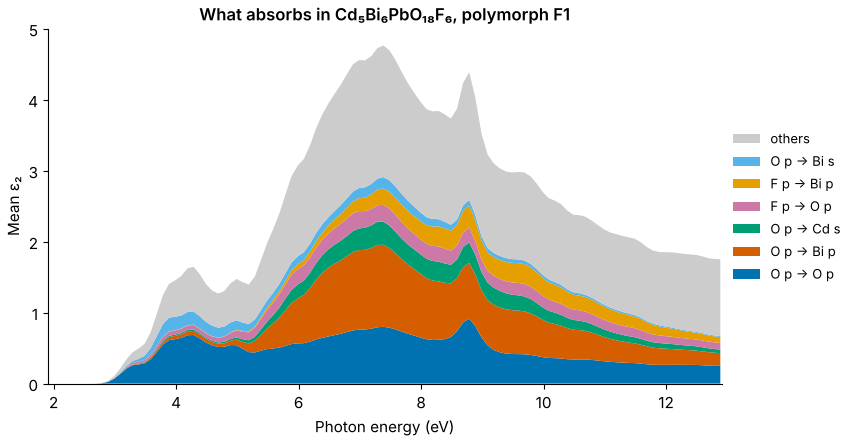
Ordering F1-1 (P1). The mean ε₂, moved up by 1.14 eV to HSE06's gap, smoothed by 0.1 eV and split by the shells on which its transitions start and end. The shares are those at the coarser mesh's points, by the states' weights in the atoms' spheres.

#### Energy loss and films

A fast electron loses energy in proportion to −Im(1/ε), which peaks at a plasmon, where ε₁ passes through zero. A peak at which ε₁ stays far from zero comes from transitions between bands, and the main plasmon can lie above the range shown. Local fields, which are left out, move such peaks, and transitions above 30 eV count here only by their static part.

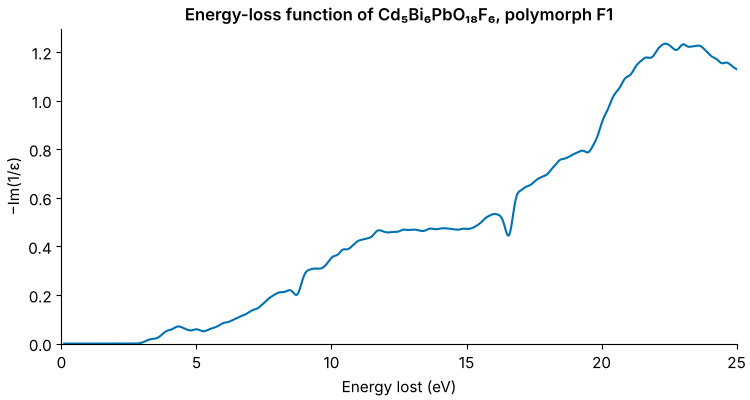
Ordering F1-1 (P1). The loss function of the mean permittivity, as fast electrons would see it at small angles, moved up by 1.14 eV to HSE06's gap, smoothed by 0.1 eV.

A free-standing film of thickness d passes the share |(1 − r²) e^(iδ) / (1 − r² e^(2iδ))|² of the light, with r = (√ε − 1)/(√ε + 1) and δ = 2π √ε d/λ. The table gives it in %, for the mean permittivity.

| Wavelength (nm) | 50 nm | 200 nm | 1000 nm |
| --- | --- | --- | --- |
| 193 | 4.8 | 0.0 | 0.0 |
| 248 | 33.3 | 1.9 | 0.0 |
| 355 | 51.7 | 29.9 | 1.7 |
| 405 | 54.8 | 64.2 | 26.8 |
| 486 | 62.1 | 71.9 | 62.2 |
| 589 | 68.3 | 66.0 | 95.2 |
| 656 | 71.9 | 79.8 | 89.5 |
| 1064 | 85.8 | 78.0 | 75.6 |
| 1550 | 92.6 | 65.3 | 65.6 |
| 2500 | 97.0 | 73.2 | 66.6 |

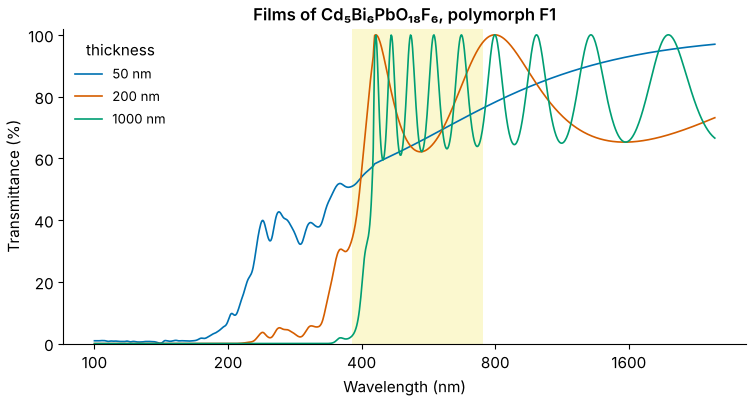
Ordering F1-1 (P1). The transmittance of free-standing films of fine grains, with their interference fringes, moved up by 1.14 eV to HSE06's gap. Yellow marks the visible range.

#### Refractive index

Under the gap the principal indices are the roots of the tensor's eigenvalues, and the birefringence is the greatest less the least. The lattice's part, which lowers the index in the infrared, is left out.

| Wavelength (nm) | Least | Middle | Greatest | Mean | Birefringence |
| --- | --- | --- | --- | --- | --- |
| 486 | 2.040 | 2.093 | 2.117 | 2.083 | 0.078 |
| 589 | 1.993 | 2.047 | 2.060 | 2.034 | 0.067 |
| 656 | 1.978 | 2.030 | 2.042 | 2.017 | 0.064 |
| 1064 | 1.943 | 1.992 | 2.002 | 1.979 | 0.059 |
| 1550 | 1.933 | 1.981 | 1.990 | 1.968 | 0.058 |
| 2500 | 1.927 | 1.975 | 1.984 | 1.962 | 0.057 |
| 5000 | 1.925 | 1.972 | 1.982 | 1.960 | 0.057 |

The Abbe number is (n₅₈₉ − 1)/(n₄₈₆ − n₆₅₆) = 1.0335/0.06687 = 15. Infrared phonons and excitons, which are missing, would both lower it.

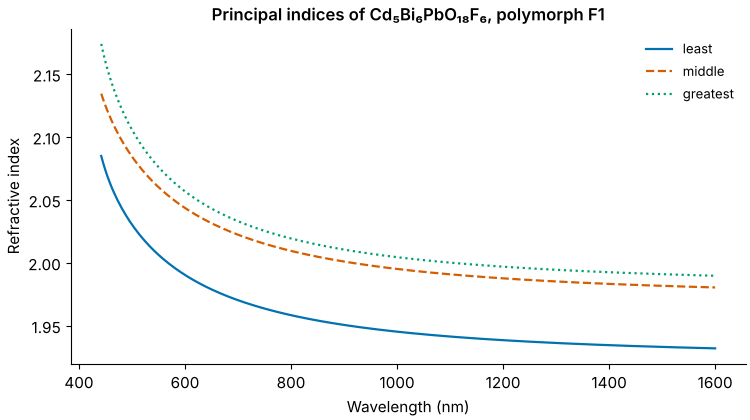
Ordering F1-1 (P1). The three principal refractive indices where the crystal doesn't absorb by direct transitions, moved up by 1.14 eV to HSE06's gap. The lattice's part is left out.

Up to 2.18 eV the mean permittivity fits Sellmeier's form n² = 2.5600 + 1.2773 λ²/(λ² − 0.06572), with λ in µm, and misses by 1.8e-04 as a root mean square. From it come the group index, n − λ dn/dλ, and the dispersion of the group velocity, λ³/(2πc²) d²n/dλ². The lattice's part, which turns the dispersion negative in the infrared, is left out.

| Wavelength (nm) | Index | Group index | Dispersion (fs²/mm) |
| --- | --- | --- | --- |
| 589 | 2.034 | 2.215 | 727 |
| 656 | 2.017 | 2.152 | 572 |
| 1064 | 1.979 | 2.021 | 257 |
| 1550 | 1.968 | 1.987 | 160 |
| 2500 | 1.962 | 1.969 | 94 |

#### As a solar absorber

A film of thickness d with a mirror behind it absorbs the share 1 − exp(−2αd) of each energy in the standard spectrum AM1.5G (ASTM G173, 1000 W/m²), which gives its short-circuit current J. Its dark current is taken as the emission of a perfect absorber with its gap of 2.8974 eV, without spin–orbit coupling, at 300 K: J₀ = 2πq (kT)³ (x² + 2x + 2) exp(−x)/(h³c²) = 7.41e-43 mA/cm², with q the electron's charge and x the gap over kT. So a weak edge lowers the current, and isn't allowed to raise the open-circuit voltage, V = kT ln(J/J₀ + 1)/q. The efficiency is the greatest power on the diode's curve, J × V × the fill factor, over the sunlight's. All the sunlight above the gap would give 2.5 mA/cm² and 5.9%, which is Shockley and Queisser's limit. Defects, reflection and transport are left out.

| Thickness (nm) | J (mA/cm²) | Share of the light above the gap (%) | V (V) | Fill factor | Efficiency (%) |
| --- | --- | --- | --- | --- | --- |
| 50 | 0.54 | 22 | 2.492 | 0.943 | 1.3 |
| 100 | 0.88 | 36 | 2.505 | 0.943 | 2.1 |
| 200 | 1.29 | 52 | 2.514 | 0.943 | 3.1 |
| 500 | 1.79 | 73 | 2.523 | 0.943 | 4.3 |
| 1000 | 2.07 | 84 | 2.527 | 0.943 | 4.9 |
| 2000 | 2.27 | 92 | 2.529 | 0.943 | 5.4 |
| 5000 | 2.39 | 97 | 2.530 | 0.943 | 5.7 |

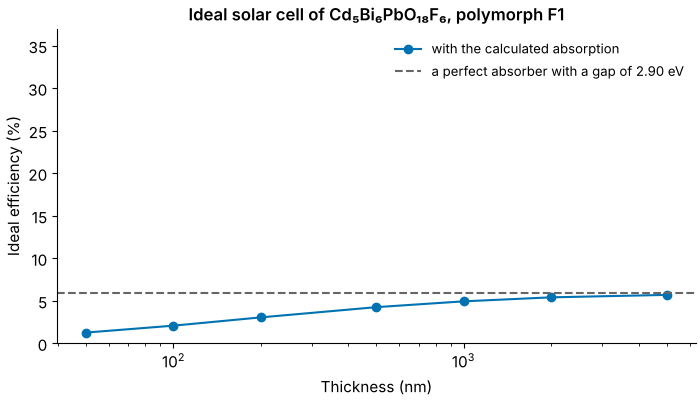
Ordering F1-1 (P1). An ideal solar cell's efficiency against the film's thickness, with two passes of the light and a perfect absorber's dark current.

#### Error bars

Each value was found again from the coarser mesh's spectrum, and with the gap raised by its own error bar. Its error bar is the root of the sum of the two changes' squares. That covers the sampling of the Brillouin zone alone. The last column has each value with r²SCAN+rVV10's own gap, and so shows how much it hangs on the functional. Neither covers excitons, local fields or the lattice's motion.

|  | Finer mesh | Coarser mesh | Gap raised by its error bar | ± | With no shift |
| --- | --- | --- | --- | --- | --- |
| Mean electronic permittivity after the shift | 3.837 | 3.839 | 3.836 | 0.002 | 4.332 |
| Least principal permittivity | 3.701 | 3.699 | 3.701 | 0.003 | 4.160 |
| Greatest principal permittivity | 3.924 | 3.933 | 3.923 | 0.010 | 4.442 |
| Mean index at 589 nm | 2.0335 | 2.0341 | 2.0332 | 0.0007 | – |
| Birefringence at 589 nm without local fields | 0.0670 | 0.0727 | 0.0670 | 0.0057 | – |
| Abbe number | 15.5 | 15.5 | 15.5 | 0.0 | – |
| Energy at which absorption first reaches 1 per µm (eV) | 3.050 | 3.059 | 3.052 | 0.009 | 1.977 |
| Absorption 0.5 eV above the least direct gap (1/µm) | 3.81 | 3.62 | 3.81 | 0.18 | 2.48 |
| Absorption 1 eV above the least direct gap (1/µm) | 13.10 | 11.73 | 13.11 | 1.37 | 9.11 |
| Ideal solar efficiency of a 500 nm film (%) | 4.26 | 4.21 | 4.24 | 0.06 | 21.27 |
| Ideal solar efficiency of a 2 µm film (%) | 5.41 | 5.39 | 5.39 | 0.03 | 25.81 |
| Solar limit of a perfect absorber with the same gap (%) | 5.87 | 5.87 | 5.85 | 0.02 | 27.89 |
| Reflectance at 589 nm (%) | 11.61 | 11.62 | 11.60 | 0.01 | 15.34 |

The error bar of HSE06's gaps is the 0.0022 eV between its two meshes, and covers the mesh alone.

### Ordering F1-6 (P1)

#### Set-up

The cell has 36 atoms, and these vectors in Å, which fix the axes x, y and z and all fractional coordinates: a₁ = (5.5875, 0.0190, 0.0141); a₂ = (-0.1495, 7.9932, -0.0608); a₃ = (-2.6174, -1.5673, 12.1505). The ground state is that of r²SCAN+rVV10 in VASP, at 600 eV on a 3×2×2 mesh, with 328 valence electrons. No Hubbard U is added. The spins are parallel, as in the relaxation, which need not be the lowest order.

```
       N       E                     dE             d eps       ncg     rms          rms(c)
DAV:   1     0.739154715891E+04    0.73915E+04   -0.16107E+05  7992   0.286E+03
DAV:   2     0.145873825626E+04   -0.59328E+04   -0.56362E+04  7336   0.114E+03
DAV:   3    -0.346876572382E+03   -0.18056E+04   -0.16931E+04  8768   0.622E+02
DAV:   4    -0.763670555087E+03   -0.41679E+03   -0.39794E+03 11344   0.331E+02
DAV:   5    -0.797413274508E+03   -0.33743E+02   -0.32776E+02 11432   0.112E+02
DAV:   6    -0.799324991580E+03   -0.19117E+01   -0.18844E+01 11560   0.239E+01    0.475E+01
DAV:   7    -0.678390907389E+03    0.12093E+03   -0.26502E+01  9392   0.697E+01    0.404E+01
DAV:   8    -0.671643513232E+03    0.67474E+01   -0.77970E+01 12248   0.508E+01    0.318E+01
DAV:   9    -0.672314926085E+03   -0.67141E+00   -0.10794E+01  9704   0.217E+01    0.224E+01
DAV:  10    -0.673722844602E+03   -0.14079E+01   -0.50232E+00 11280   0.176E+01    0.127E+01
DAV:  11    -0.672705279473E+03    0.10176E+01   -0.22775E+00 10904   0.146E+01    0.348E+00
DAV:  12    -0.672642980096E+03    0.62299E-01   -0.12342E+00 12088   0.661E+00    0.996E-01
DAV:  13    -0.672644344715E+03   -0.13646E-02   -0.10055E-01 10504   0.176E+00    0.793E-01
DAV:  14    -0.672643993052E+03    0.35166E-03   -0.12478E-02 10976   0.814E-01    0.291E-01
DAV:  15    -0.672645979400E+03   -0.19863E-02   -0.41609E-03 11224   0.397E-01    0.168E-01
DAV:  16    -0.672646107280E+03   -0.12788E-03   -0.18905E-03 11104   0.383E-01    0.115E-01
DAV:  17    -0.672646211659E+03   -0.10438E-03   -0.42436E-04  9960   0.138E-01    0.365E-02
DAV:  18    -0.672646221450E+03   -0.97905E-05   -0.12941E-04  8880   0.830E-02    0.320E-02
DAV:  19    -0.672646213035E+03    0.84142E-05   -0.63149E-05  7088   0.992E-02
   1 F= -.67264621E+03 E0= -.67264621E+03  d E =-.250439-139  mag=     4.0000
```

Its density was then held while many empty bands were found on other meshes. ε₂ is the sum of the squared dipoles of all the vertical transitions at each energy, broadened by Gaussians of 0.1 eV, since tetrahedra need too much memory in so large a cell. This treats electrons and holes as independent, so it has no excitons, no local fields and no transitions that need a phonon. These are the optical run's main settings.

```
ENCUT = 600
NBANDS = 327
ISMEAR = 0
SIGMA = 0.1
ISPIN = 2
METAGGA = R2SCAN
LUSE_VDW = True
BPARAM = 11.95
CPARAM = 0.0093
ICHARG = 11
LOPTICS = True
OMEGAMAX = 120
NEDOS = 12001
CSHIFT = 1e-06
```

#### Convergence

On the 3×2×1 mesh VASP's real part begins with the static tensor:

```
  frequency dependent      REAL DIELECTRIC FUNCTION (independent particle, no local field effects) density-density
     E(ev)        X           Y           Z
    0.000000    4.589691    4.492318    4.346007
```

On the 4×3×2 mesh VASP's real part begins with the static tensor:

```
  frequency dependent      REAL DIELECTRIC FUNCTION (independent particle, no local field effects) density-density
     E(ev)        X           Y           Z
    0.000000    4.590630    4.504401    4.398615
```

| Mesh | Distinct points | Bands | Complete to (eV) | Least direct gap (eV) | ε₁(0) along x | Along y | Along z | Mean |
| --- | --- | --- | --- | --- | --- | --- | --- | --- |
| 3×2×1 | 4 | 328 | 25.59 | 1.500 | 4.589 | 4.492 | 4.345 | 4.475 |
| 4×3×2 | 14 | 336 | 26.26 | 1.493 | 4.590 | 4.504 | 4.398 | 4.497 |

A run is complete up to its top band's lowest level, measured from the valence top. VASP rounds the number of bands up to suit its processors, so two meshes can have unlike numbers. The finer mesh is the one used from here on. As a check, the static limit was also summed directly from the dipoles at the mesh's points, as ε = 1 + (8π e²/V) Σ w r²/ΔE, where r² is the squared dipole as a mean over x, y and z, with e² = 14.400 eV Å, V = 542.47 Å³ and w each point's weight with its spins. That gives 4.497, against 4.498 from VASP. Up to 23 eV, where both runs are complete, this sum is 4.346 on the coarser mesh and 4.358 on the finer. The table shows how this sum and the oscillator strengths build up with the transitions' energy.

| Up to (eV) | ε₁(0) so far | Electrons' worth of strength |
| --- | --- | --- |
| 2 | 1.035 | 0.04 |
| 3 | 1.377 | 0.93 |
| 4 | 1.653 | 2.24 |
| 5 | 1.969 | 4.84 |
| 6 | 2.440 | 10.49 |
| 7 | 2.885 | 17.87 |
| 8 | 3.218 | 25.17 |
| 9 | 3.431 | 31.21 |
| 10 | 3.585 | 36.65 |
| 12 | 3.807 | 47.11 |
| 14 | 3.980 | 58.56 |
| 16 | 4.125 | 71.38 |
| 18 | 4.225 | 82.66 |
| 20 | 4.297 | 92.77 |
| 22 | 4.341 | 100.52 |
| 24 | 4.374 | 107.23 |
| 26 | 4.400 | 113.78 |
| 28 | 4.426 | 121.02 |
| 30 | 4.444 | 126.98 |
| all | 4.497 | 159.87 |

A complete set of bands would give about the cell's 328 electrons, so 168 are missing, all in transitions above 26.26 eV. One electron's strength at the energy ΔE adds (4π e² ħ²/mV)/ΔE² = 2.54 eV²/ΔE² to the static permittivity. So the permittivity here is too low, by at most 168 × 2.54/26.26² = 0.62, and by less as far as those transitions lie higher.

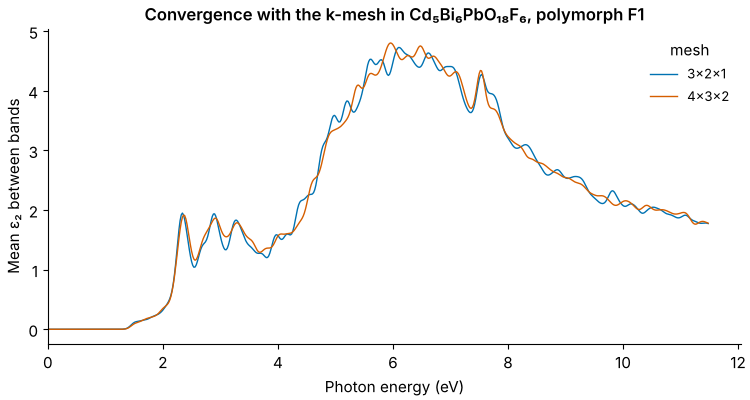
Ordering F1-6 (P1). The mean ε₂ of transitions between bands on each k-mesh, as calculated, with no shift and no further smoothing.

#### The gap

The band edges were sought on the finer mesh and in a further run at the held density, at Γ and at the band edges' own points. These are VASP's levels in eV round the gap, where the edges and the least direct gap lie.

```
 spin component 2
 k-point     1 :       0.5000    0.3333    0.0000
  band No.  band energies     occupation
    161       1.7824      1.00000
    162       2.0400      1.00000
    163       3.5326      0.00000
    164       3.6908      0.00000
 spin component 2
 k-point     2 :       0.0000    0.3333    0.0000
  band No.  band energies     occupation
    161       1.7637      1.00000
    162       1.9464      1.00000
    163       3.5198      0.00000
    164       3.6022      0.00000
```

So r²SCAN+rVV10 has the valence top at (0.5, 0.333, 0), spin 2 and the conduction bottom at (0, 0.333, 0), spin 2, and its gap is 3.5198 − 2.0400 = 1.480 eV. The least direct gap is 1.493 eV, at (0.5, 0.333, 0), spin 2.

A semilocal functional tends to make gaps too narrow, so the levels were calculated again in the hybrid HSE06. A gap needs fewer k-points than a spectrum does. It was run at 500 eV on a 3×2×1 mesh, with the band edges' own points added at no weight where the mesh lacks them. r²SCAN was run first with the same settings and no rVV10, to give the starting orbitals and a gap to compare with.

```
 spin component 1
 k-point     1 :       0.0000    0.0000    0.0000
  band No.  band energies     occupation
    165       1.8630      1.00000
    166       2.0452      1.00000
    167       4.3705      0.00000
    168       4.8015      0.00000
 k-point     2 :       0.3333    0.0000    0.0000
  band No.  band energies     occupation
    165       1.8806      1.00000
    166       2.0445      1.00000
    167       4.4958      0.00000
    168       4.8310      0.00000
 k-point     3 :       0.0000    0.5000    0.0000
  band No.  band energies     occupation
    165       1.7509      1.00000
    166       1.9366      1.00000
    167       4.1429      0.00000
    168       4.6084      0.00000
 k-point     4 :       0.3333    0.5000    0.0000
  band No.  band energies     occupation
    165       1.7772      1.00000
    166       2.0284      1.00000
    167       4.3389      0.00000
    168       4.6945      0.00000
 k-point     5 :       0.5000    0.3333    0.0000
  band No.  band energies     occupation
    165       1.8024      1.00000
    166       2.0602      1.00000
    167       4.4251      0.00000
    168       4.7157      0.00000
 k-point     6 :       0.0000    0.3333    0.0000
  band No.  band energies     occupation
    165       1.7852      1.00000
    166       1.9678      1.00000
    167       4.1977      0.00000
    168       4.6528      0.00000
 spin component 2
 k-point     1 :       0.0000    0.0000    0.0000
  band No.  band energies     occupation
    161       1.8724      1.00000
    162       2.0401      1.00000
    163       3.5393      0.00000
    164       3.6270      0.00000
 k-point     2 :       0.3333    0.0000    0.0000
  band No.  band energies     occupation
    161       1.8829      1.00000
    162       2.0448      1.00000
    163       3.5281      0.00000
    164       3.6919      0.00000
 k-point     3 :       0.0000    0.5000    0.0000
  band No.  band energies     occupation
    161       1.7480      1.00000
    162       1.9395      1.00000
    163       3.5231      0.00000
    164       3.6027      0.00000
 k-point     4 :       0.3333    0.5000    0.0000
  band No.  band energies     occupation
    161       1.7792      1.00000
    162       2.0327      1.00000
    163       3.5392      0.00000
    164       3.6833      0.00000
 k-point     5 :       0.5000    0.3333    0.0000
  band No.  band energies     occupation
    161       1.8031      1.00000
    162       2.0613      1.00000
    163       3.5354      0.00000
    164       3.6941      0.00000
 k-point     6 :       0.0000    0.3333    0.0000
  band No.  band energies     occupation
    161       1.7843      1.00000
    162       1.9677      1.00000
    163       3.5279      0.00000
    164       3.6081      0.00000
```

Its gap is 3.5231 − 2.0613 = 1.462 eV, and its least direct gap among these few points 1.474 eV. The hybrid then took these settings and cycles.

```
ENCUT = 500
NBANDS = 176
ISPIN = 2
GGA = PE
LHFCALC = True
HFSCREEN = 0.20787
PRECFOCK = Fast
```

```
       N       E                     dE             d eps       ncg     rms          rms(c)
DAV:   1    -0.226670942423E+03   -0.22667E+03   -0.57622E+00  6160   0.222E+01    0.240E+00
DAV:   2    -0.226751836882E+03   -0.80894E-01   -0.79164E-01  6904   0.587E+00    0.243E+00
DAV:   3    -0.226735615437E+03    0.16221E-01   -0.74054E-02  6672   0.291E+00    0.171E+00
DAV:   4    -0.226727711600E+03    0.79038E-02   -0.24329E-02  6928   0.168E+00    0.127E+00
DAV:   5    -0.226724468587E+03    0.32430E-02   -0.59086E-03  4088   0.883E-01    0.937E-01
DAV:   6    -0.226722969031E+03    0.14996E-02   -0.28152E-03  3832   0.524E-01    0.693E-01
DAV:   7    -0.226722359438E+03    0.60959E-03   -0.19581E-03  3472   0.351E-01    0.517E-01
DAV:   8    -0.226722070048E+03    0.28939E-03   -0.77657E-04  2584   0.247E-01
   1 F= -.22672207E+03 E0= -.22672207E+03  d E =-.404633E-58  mag=     4.0000
```

These are its levels at every point that was run.

```
 spin component 1
 k-point     1 :       0.0000    0.0000    0.0000
  band No.  band energies     occupation
    165       1.3002      1.00000
    166       1.5239      1.00000
    167       4.6348      0.00000
    168       5.1326      0.00000
 k-point     2 :       0.3333    0.0000    0.0000
  band No.  band energies     occupation
    165       1.3318      1.00000
    166       1.5323      1.00000
    167       4.7854      0.00000
    168       5.1608      0.00000
 k-point     3 :       0.0000    0.5000    0.0000
  band No.  band energies     occupation
    165       1.1900      1.00000
    166       1.4033      1.00000
    167       4.3796      0.00000
    168       4.8983      0.00000
 k-point     4 :       0.3333    0.5000    0.0000
  band No.  band energies     occupation
    165       1.2255      1.00000
    166       1.5207      1.00000
    167       4.6081      0.00000
    168       4.9995      0.00000
 k-point     5 :       0.5000    0.3333    0.0000
  band No.  band energies     occupation
    165       1.2501      1.00000
    166       1.5580      1.00000
    167       4.7083      0.00000
    168       5.0250      0.00000
 k-point     6 :       0.0000    0.3333    0.0000
  band No.  band energies     occupation
    165       1.2262      1.00000
    166       1.4359      1.00000
    167       4.4408      0.00000
    168       4.9513      0.00000
 spin component 2
 k-point     1 :       0.0000    0.0000    0.0000
  band No.  band energies     occupation
    161       1.3117      1.00000
    162       1.5201      1.00000
    163       4.1872      0.00000
    164       4.2676      0.00000
 k-point     2 :       0.3333    0.0000    0.0000
  band No.  band energies     occupation
    161       1.3356      1.00000
    162       1.5331      1.00000
    163       4.1851      0.00000
    164       4.3804      0.00000
 k-point     3 :       0.0000    0.5000    0.0000
  band No.  band energies     occupation
    161       1.1818      1.00000
    162       1.4075      1.00000
    163       4.1531      0.00000
    164       4.2312      0.00000
 k-point     4 :       0.3333    0.5000    0.0000
  band No.  band energies     occupation
    161       1.2279      1.00000
    162       1.5249      1.00000
    163       4.1968      0.00000
    164       4.3577      0.00000
 k-point     5 :       0.5000    0.3333    0.0000
  band No.  band energies     occupation
    161       1.2520      1.00000
    162       1.5590      1.00000
    163       4.1974      0.00000
    164       4.3848      0.00000
 k-point     6 :       0.0000    0.3333    0.0000
  band No.  band energies     occupation
    161       1.2272      1.00000
    162       1.4367      1.00000
    163       4.1636      0.00000
    164       4.2383      0.00000
```

The valence top lies at (0.5, 0.333, 0) in spin 2 and the conduction bottom at (0, 0.5, 0) in spin 2, so the gap is 4.1531 − 1.5590 = 2.594 eV. Among these points the least direct gap is 2.638 eV, at (0.5, 0.333, 0). At the same settings the hybrid thus changes the gap by +1.132 eV. Those settings, with no rVV10, a lower cutoff and fewer points, take the gap from r²SCAN+rVV10's 1.480 to 1.462 eV, which no error bar here covers. Against the gap of the spectrum's own bands, HSE06's lies 2.5941 − 1.4798 = 1.1143 eV higher. Moving all their empty levels up by that puts their least direct gap at 1.493 + 1.114 = 2.61 eV.

These are the gaps within each spin, from the levels of those two runs.

| Spin | r²SCAN (eV) | HSE06 (eV) | Change |
| --- | --- | --- | --- |
| 1 | 2.083 | 2.822 | +0.739 |
| 2 | 1.462 | 2.594 | +1.132 |

So one shift doesn't suit every transition. The table of error bars also has the values with all of them moved by 0.739 eV, which shows what that could do to the permittivity and index, and doesn't apply to the edge.

For an error bar both were run again on a 2×2×1 mesh. First r²SCAN, then HSE06:

```
 spin component 2
 k-point     4 :       0.5000    0.5000    0.0000
  band No.  band energies     occupation
    161       1.7735      1.00000
    162       2.0685      1.00000
    163       3.5338      0.00000
    164       3.6904      0.00000
 spin component 2
 k-point     3 :       0.0000    0.5000    0.0000
  band No.  band energies     occupation
    161       1.7499      1.00000
    162       1.9408      1.00000
    163       3.5199      0.00000
    164       3.5998      0.00000
```

```
 spin component 2
 k-point     4 :       0.5000    0.5000    0.0000
  band No.  band energies     occupation
    161       1.2267      1.00000
    162       1.5614      1.00000
    163       4.2007      0.00000
    164       4.3833      0.00000
 spin component 2
 k-point     3 :       0.0000    0.5000    0.0000
  band No.  band energies     occupation
    161       1.1831      1.00000
    162       1.4078      1.00000
    163       4.1520      0.00000
    164       4.2307      0.00000
```

Here the gaps are 3.5199 − 2.0685 = 1.451 eV and 4.1520 − 1.5614 = 2.591 eV, so the hybrid's change is +1.139 eV. HSE06's gaps on the two meshes differ by |2.5941 − 2.5906| = 0.0035 eV.

Spin–orbit coupling was left out, since no p, d or f shell of arsenic or a heavier element makes up 5% of either band edge.

#### Which transitions are allowed

A transition's oscillator strength along an axis is f = ΔE |r|² / (ħ²/2m), with r the dipole between its two states, read from VASP's file WAVEDER. It is added up over degenerate levels, for one spin. ħ²/2m is 3.810 eV Å². Here and below, physical constants are CODATA's. V1 is the highest filled band and C1 the lowest empty one. Here a transition counts as allowed if f reaches 0.05 along some axis, as forbidden if it stays under 0.001, and as weak in between. These are the lowest at the points of the further run, among those from at most the 11 highest filled bands to at most the 7 lowest empty ones, with r²SCAN+rVV10's own energies.

At (0.5, 0.333, 0):

| ΔE (eV) | Spin | From | To | r² along x, y, z (Å²) | f along x | f along y | f along z | Kind |
| --- | --- | --- | --- | --- | --- | --- | --- | --- |
| 1.493 | 2 | V1 (O p 68% and Bi s 18%) | C1 (O p 95%) | 0.0033, 0.0078, 0.0312 | 0.0013 | 0.0031 | 0.0122 | weak |
| 1.651 | 2 | V1 (O p 68% and Bi s 18%) | C2 (O p 95%) | 0.0086, 0.0014, 0.0008 | 0.0037 | 0.0006 | 0.0003 | weak |
| 1.750 | 2 | V2 (O p 62% and Bi s 16%) | C1 (O p 95%) | 0.0180, 0.0004, 0.0466 | 0.0083 | 0.0002 | 0.0214 | weak |
| 1.855 | 2 | V1 (O p 68% and Bi s 18%) | C3 (O p 94%) | 0.0029, 0.0119, 0.0123 | 0.0014 | 0.0058 | 0.0060 | weak |
| 1.908 | 2 | V2 (O p 62% and Bi s 16%) | C2 (O p 95%) | 0.0047, 0.0012, 0.0185 | 0.0023 | 0.0006 | 0.0092 | weak |
| 1.928 | 2 | V1 (O p 68% and Bi s 18%) | C4 (O p 96%) | 0.0149, 0.0006, 0.0073 | 0.0075 | 0.0003 | 0.0037 | weak |
| 1.941 | 2 | V3 (O p 77%) | C1 (O p 95%) | 0.0565, 0.0014, 0.0072 | 0.0288 | 0.0007 | 0.0037 | weak |
| 2.067 | 2 | V4 (O p 73%) | C1 (O p 95%) | 0.0830, 0.0114, 0.0230 | 0.0450 | 0.0062 | 0.0125 | weak |
| 2.099 | 2 | V3 (O p 77%) | C2 (O p 95%) | 0.0087, 0.0039, 0.0109 | 0.0048 | 0.0022 | 0.0060 | weak |
| 2.113 | 2 | V2 (O p 62% and Bi s 16%) | C3 (O p 94%) | 0.0027, 0.0143, 0.0069 | 0.0015 | 0.0080 | 0.0038 | weak |
| 2.185 | 2 | V2 (O p 62% and Bi s 16%) | C4 (O p 96%) | 0.0003, 0.0002, 0.0004 | 0.0002 | 0.0001 | 0.0003 | forbidden |
| 2.194 | 2 | V5 (O p 74%) | C1 (O p 95%) | 0.0862, 0.0032, 0.0079 | 0.0496 | 0.0018 | 0.0046 | weak |

At (0, 0.333, 0):

| ΔE (eV) | Spin | From | To | r² along x, y, z (Å²) | f along x | f along y | f along z | Kind |
| --- | --- | --- | --- | --- | --- | --- | --- | --- |
| 1.573 | 2 | V1 (O p 66% and Bi s 17%) | C1 (O p 93%) | 0.0030, 0.0071, 0.0046 | 0.0012 | 0.0029 | 0.0019 | weak |
| 1.656 | 2 | V1 (O p 66% and Bi s 17%) | C2 (O p 90%) | 0.0127, 0.0311, 0.0105 | 0.0055 | 0.0135 | 0.0046 | weak |
| 1.756 | 2 | V2 (O p 66% and Bi s 13%) | C1 (O p 93%) | 0.0006, 0.0039, 0.0230 | 0.0003 | 0.0018 | 0.0106 | weak |
| 1.778 | 2 | V1 (O p 66% and Bi s 17%) | C3 (O p 93%) | 0.0053, 0.0048, 0.0288 | 0.0025 | 0.0022 | 0.0135 | weak |
| 1.838 | 2 | V2 (O p 66% and Bi s 13%) | C2 (O p 90%) | 0.0134, 0.0306, 0.0228 | 0.0065 | 0.0147 | 0.0110 | weak |
| 1.856 | 2 | V3 (O p 81%) | C1 (O p 93%) | 0.0342, 0.0028, 0.0014 | 0.0167 | 0.0014 | 0.0007 | weak |
| 1.938 | 2 | V3 (O p 81%) | C2 (O p 90%) | 0.0055, 0.0030, 0.0538 | 0.0028 | 0.0015 | 0.0274 | weak |
| 1.960 | 2 | V2 (O p 66% and Bi s 13%) | C3 (O p 93%) | 0.0238, 0.0108, 0.0011 | 0.0122 | 0.0055 | 0.0006 | weak |
| 1.964 | 2 | V4 (O p 76% and Cd d 11%) | C1 (O p 93%) | 0.0044, 0.0042, 0.0166 | 0.0023 | 0.0022 | 0.0086 | weak |
| 2.041 | 2 | V1 (O p 66% and Bi s 17%) | C4 (O p 96%) | 0.0024, 0.0084, 0.0015 | 0.0013 | 0.0045 | 0.0008 | weak |
| 2.046 | 2 | V4 (O p 76% and Cd d 11%) | C2 (O p 90%) | 0.0997, 0.0024, 0.0010 | 0.0535 | 0.0013 | 0.0005 | allowed |
| 2.060 | 2 | V3 (O p 81%) | C3 (O p 93%) | 0.0207, 0.0015, 0.0116 | 0.0112 | 0.0008 | 0.0063 | weak |

At Γ:

| ΔE (eV) | Spin | From | To | r² along x, y, z (Å²) | f along x | f along y | f along z | Kind |
| --- | --- | --- | --- | --- | --- | --- | --- | --- |
| 1.513 | 2 | V1 (O p 66% and Bi s 18%) | C1 (O p 94%) | 0.0021, 0.0015, 0.0115 | 0.0008 | 0.0006 | 0.0046 | weak |
| 1.603 | 2 | V1 (O p 66% and Bi s 18%) | C2 (O p 92%) | 0.0033, 0.0729, 0.0015 | 0.0014 | 0.0307 | 0.0006 | weak |
| 1.680 | 2 | V2 (O p 68% and Bi s 12%) | C1 (O p 94%) | 0.0055, 0.0133, 0.0027 | 0.0024 | 0.0059 | 0.0012 | weak |
| 1.689 | 2 | V1 (O p 66% and Bi s 18%) | C3 (O p 92%) | 0.0177, 0.0091, 0.0186 | 0.0078 | 0.0040 | 0.0082 | weak |
| 1.771 | 2 | V2 (O p 68% and Bi s 12%) | C2 (O p 92%) | 0.0048, 0.0322, 0.0029 | 0.0022 | 0.0150 | 0.0014 | weak |
| 1.855 | 2 | V3 (O p 81%) | C1 (O p 94%) | 0.0285, 0.0176, 0.0004 | 0.0139 | 0.0086 | 0.0002 | weak |
| 1.856 | 2 | V2 (O p 68% and Bi s 12%) | C3 (O p 92%) | 0.0272, 0.0009, 0.0000 | 0.0132 | 0.0004 | 0.0000 | weak |
| 1.946 | 2 | V3 (O p 81%) | C2 (O p 92%) | 0.0018, 0.0005, 0.0063 | 0.0009 | 0.0002 | 0.0032 | weak |
| 1.969 | 2 | V1 (O p 66% and Bi s 18%) | C4 (O p 97%) | 0.0017, 0.0003, 0.0091 | 0.0009 | 0.0002 | 0.0047 | weak |
| 2.014 | 2 | V4 (O p 78% and Cd d 13%) | C1 (O p 94%) | 0.0007, 0.0072, 0.0014 | 0.0004 | 0.0038 | 0.0008 | weak |
| 2.031 | 2 | V3 (O p 81%) | C3 (O p 92%) | 0.0313, 0.0069, 0.0143 | 0.0167 | 0.0037 | 0.0076 | weak |
| 2.088 | 2 | V5 (O p 80%) | C1 (O p 94%) | 0.0189, 0.0005, 0.0202 | 0.0103 | 0.0003 | 0.0111 | weak |

The lowest transition, at (0.5, 0.333, 0), goes from O p 68% and Bi s 18% to O p 95%. It is weak, with f = 0.012 along z. The lowest allowed one at the points listed lies 0.553 eV higher, at (0, 0.333, 0).

#### The spectrum

These are rows of VASP's imaginary part, every 0.1 eV and then every 0.5, on the 4×3×2 mesh, from just under the gap, before any shift.

```
  frequency dependent IMAGINARY DIELECTRIC FUNCTION (independent particle, no local field effects) density-density
     E(ev)      X         Y         Z
    1.200000    0.000002    0.000007    0.000015
    1.300000    0.000370    0.000971    0.002174
    1.400000    0.009070    0.019787    0.044584
    1.500000    0.043357    0.075911    0.151559
    1.600000    0.086708    0.123075    0.179751
    1.700000    0.151684    0.142730    0.228048
    1.800000    0.218824    0.153226    0.237518
    1.900000    0.307846    0.161628    0.270201
    2.000000    0.564980    0.205446    0.264188
    2.100000    0.697019    0.335062    0.300106
    2.200000    1.077801    1.058980    0.444779
    2.300000    2.149966    2.403006    0.554854
    2.400000    2.172791    2.789772    0.627027
    2.500000    1.201131    1.888480    0.728613
    2.600000    0.857397    1.295132    1.424744
    2.700000    0.956440    1.431253    2.217691
    2.800000    1.155187    2.057292    1.920682
    2.900000    1.296775    2.611763    1.671418
    3.000000    1.366709    2.081246    1.640172
    3.100000    1.677488    1.517634    1.466324
    3.200000    1.981559    1.572911    1.441721
    3.300000    2.116972    1.781975    1.434135
    3.400000    1.944631    1.588939    1.401885
    3.500000    1.814945    1.320771    1.437833
    3.600000    1.808553    1.109193    1.303029
    3.700000    1.741521    0.970152    1.162413
    3.800000    1.666237    1.065875    1.329808
    3.900000    1.712003    1.114222    1.337381
    4.000000    2.028331    1.158928    1.531713
    4.100000    1.898422    1.303762    1.565597
    4.200000    1.741667    1.387759    1.672546
    4.300000    1.605901    1.652749    1.795645
    4.400000    1.597336    2.001380    1.909424
    4.500000    1.725918    2.530823    2.022827
    4.600000    2.199164    2.855070    2.447677
    4.700000    2.348877    2.894327    2.587317
    4.800000    2.920822    3.333419    2.553279
    4.900000    3.550571    3.606889    2.662322
    5.000000    3.792269    3.586406    2.604892
    5.100000    4.001029    3.521608    2.723192
    5.200000    4.032996    3.468477    3.126306
    5.300000    4.435045    3.367191    3.656511
    5.400000    4.703608    3.607506    3.996243
    5.500000    4.837891    3.548625    3.792025
    5.600000    5.099331    3.687144    4.064837
    5.700000    4.461591    4.053553    4.300817
    5.800000    4.342756    4.361880    4.598266
    5.900000    4.690578    4.505098    4.977320
    6.000000    4.706806    4.399575    5.217382
    6.100000    4.487389    4.427987    4.882321
    6.200000    4.676116    4.403529    4.516370
    6.300000    4.756627    4.330900    4.586957
    6.400000    4.852758    4.492194    4.566749
    6.500000    4.941173    4.771400    4.532470
    6.600000    4.806672    4.688725    4.232861
    6.700000    4.836891    4.701622    4.209814
    6.800000    4.726198    4.473630    4.227792
    6.900000    4.644321    4.347526    3.968446
    7.000000    4.514117    4.341342    3.912916
    7.100000    4.498966    4.417119    4.065970
    7.200000    4.208486    4.110999    4.042242
    7.300000    3.828092    3.638710    3.911810
    7.400000    3.620016    3.530663    4.156965
    7.500000    3.838946    4.076359    4.975784
    7.600000    3.663474    3.987875    4.508779
    7.700000    3.488171    3.759629    3.893640
    7.800000    3.555212    3.675216    3.749786
    7.900000    3.324650    3.475433    3.443585
    8.000000    3.108727    3.381559    3.209106
    8.100000    2.889253    3.356674    3.167092
    8.200000    2.890466    3.220695    3.137071
    8.300000    2.928758    2.940485    2.952862
    8.400000    2.910975    2.791979    2.870834
    8.500000    2.893059    2.705816    2.829372
    8.600000    2.989090    2.605662    2.757422
    8.700000    2.977673    2.484185    2.666215
    8.800000    2.933345    2.341002    2.643336
    8.900000    2.853851    2.301076    2.612947
    9.000000    2.762898    2.213087    2.661046
    9.100000    2.671870    2.158592    2.704512
    9.200000    2.543765    2.147419    2.697615
    9.300000    2.431951    2.137756    2.665580
    9.400000    2.310806    2.063515    2.572360
    9.500000    2.233310    2.057370    2.474785
    9.600000    2.246574    2.071482    2.386326
    9.700000    2.234098    2.007547    2.401190
    9.800000    2.102312    1.904830    2.350475
    9.900000    2.019792    1.891650    2.335618
   10.000000    2.105092    1.956935    2.371349
   10.100000    2.219954    1.940427    2.268866
   10.200000    2.154433    1.924747    2.092720
   10.300000    2.061108    1.950973    2.029829
   10.400000    2.183602    1.940634    2.117322
   10.500000    2.160833    1.884016    2.049463
   10.600000    2.129658    1.890125    1.982927
   10.700000    2.111445    1.880996    2.025770
   10.800000    2.064949    1.802255    2.022987
   10.900000    2.031578    1.777336    1.982083
   11.000000    2.009550    1.875802    1.975106
   11.100000    1.946006    1.915425    1.967466
   11.200000    1.795370    1.750709    1.869679
   11.300000    1.768431    1.683128    1.875100
   11.400000    1.746223    1.766561    1.900304
   11.500000    1.701985    1.774382    1.829951
   12.000000    1.665339    1.696234    1.834573
   12.500000    1.680091    1.710691    1.907608
   13.000000    1.749553    1.750371    1.904726
   13.500000    1.708266    1.724309    1.772720
   14.000000    1.669260    1.694409    1.756820
   14.500000    1.629300    1.788806    1.722867
   15.000000    1.620198    1.688697    1.544732
   15.500000    1.893540    2.106901    1.853386
   16.000000    1.436284    1.542605    1.552935
   16.500000    1.417920    1.464208    1.407263
   17.000000    1.277963    1.300067    1.329279
   17.500000    1.233425    1.305324    1.255235
   18.000000    1.154130    1.269745    1.259198
   18.500000    1.127437    1.152662    1.157727
   19.000000    1.115290    1.042287    1.155504
   19.500000    0.964533    0.932337    0.968998
   20.000000    0.815153    0.852590    0.898546
   20.500000    0.766324    0.797943    0.811191
   21.000000    0.715065    0.756504    0.743555
   21.500000    0.688118    0.705376    0.681162
   22.000000    0.649385    0.622732    0.622842
   22.500000    0.606756    0.612923    0.594469
   23.000000    0.582197    0.608594    0.558347
   23.500000    0.555718    0.598177    0.543330
```

Every transition under 30 eV was moved up by the 1.114 eV that brings the gap to HSE06's, with its dipole kept, and ε₁ was found again. That takes the mean static permittivity from 4.50 to 3.96, with principal values from 3.83 to 4.07.

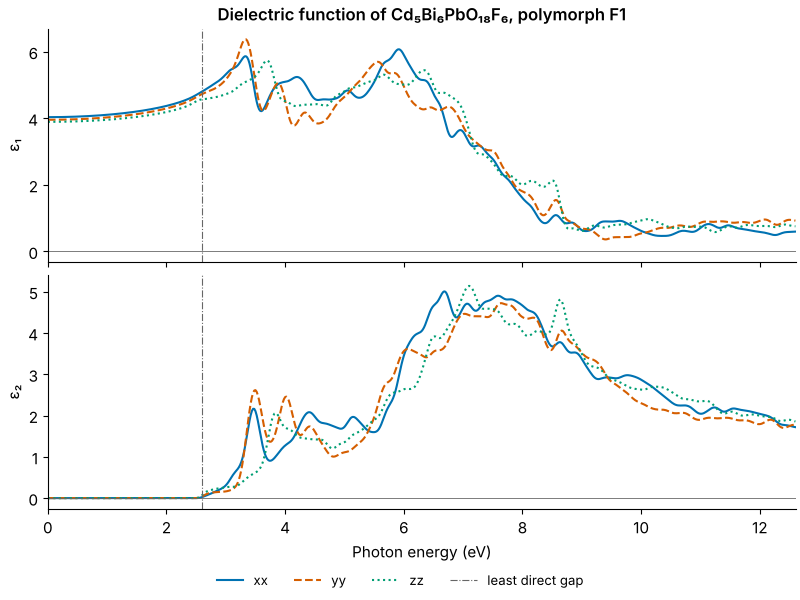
Ordering F1-6 (P1). The real (top) and imaginary (bottom) diagonal parts of the dielectric tensor from independent transitions in r²SCAN+rVV10, moved up by 1.11 eV to HSE06's gap, smoothed by 0.05 eV.

The table gives the tensor that results, in the axes above, each value as a mean over 0.02 eV. The complex index is n + ik = √ε, the absorption coefficient is α = 4πk/λ, and the reflectance face on is |(√ε − 1)/(√ε + 1)|². In the table n, k and α are those of the mean of the tensor's diagonal, and R is the mean over its three principal polarisations.

| Energy (eV) | ε₁ xx | ε₁ yy | ε₁ zz | ε₁ xy | ε₁ xz | ε₁ yz | ε₂ xx | ε₂ yy | ε₂ zz | ε₂ xy | ε₂ xz | ε₂ yz | n | k | α (1/µm) | R (%) |
| --- | --- | --- | --- | --- | --- | --- | --- | --- | --- | --- | --- | --- | --- | --- | --- | --- |
| 0.0 | 4.03 | 3.95 | 3.89 | 0.00 | -0.07 | -0.07 | 0.00 | 0.00 | 0.00 | 0.00 | 0.00 | 0.00 | 1.990 | 0.000 | 0.00 | 11.0 |
| 0.5 | 4.05 | 3.97 | 3.91 | 0.00 | -0.07 | -0.07 | 0.00 | 0.00 | 0.00 | 0.00 | 0.00 | 0.00 | 1.994 | 0.000 | 0.00 | 11.0 |
| 1.0 | 4.10 | 4.02 | 3.95 | 0.00 | -0.07 | -0.07 | 0.00 | 0.00 | 0.00 | 0.00 | 0.00 | 0.00 | 2.007 | 0.000 | 0.00 | 11.2 |
| 1.5 | 4.20 | 4.12 | 4.04 | -0.01 | -0.08 | -0.07 | 0.00 | 0.00 | 0.00 | 0.00 | 0.00 | 0.00 | 2.030 | 0.000 | 0.00 | 11.6 |
| 1.7 | 4.26 | 4.18 | 4.09 | -0.01 | -0.08 | -0.07 | 0.00 | 0.00 | 0.00 | 0.00 | 0.00 | 0.00 | 2.044 | 0.000 | 0.00 | 11.8 |
| 1.8 | 4.29 | 4.21 | 4.12 | -0.01 | -0.08 | -0.07 | 0.00 | 0.00 | 0.00 | 0.00 | 0.00 | 0.00 | 2.051 | 0.000 | 0.00 | 11.9 |
| 1.9 | 4.33 | 4.25 | 4.15 | -0.02 | -0.08 | -0.07 | 0.00 | 0.00 | 0.00 | 0.00 | 0.00 | 0.00 | 2.060 | 0.000 | 0.00 | 12.0 |
| 2.0 | 4.37 | 4.29 | 4.19 | -0.02 | -0.08 | -0.07 | 0.00 | 0.00 | 0.00 | 0.00 | 0.00 | 0.00 | 2.070 | 0.000 | 0.00 | 12.1 |
| 2.1 | 4.42 | 4.34 | 4.23 | -0.02 | -0.09 | -0.07 | 0.00 | 0.00 | 0.00 | 0.00 | 0.00 | 0.00 | 2.080 | 0.000 | 0.00 | 12.3 |
| 2.2 | 4.47 | 4.39 | 4.28 | -0.03 | -0.09 | -0.07 | 0.00 | 0.00 | 0.00 | 0.00 | 0.00 | 0.00 | 2.093 | 0.000 | 0.00 | 12.5 |
| 2.3 | 4.53 | 4.46 | 4.33 | -0.03 | -0.09 | -0.07 | 0.00 | 0.00 | 0.00 | 0.00 | 0.00 | 0.00 | 2.107 | 0.000 | 0.00 | 12.7 |
| 2.4 | 4.60 | 4.53 | 4.40 | -0.04 | -0.10 | -0.08 | 0.00 | 0.00 | 0.00 | 0.00 | 0.00 | 0.00 | 2.124 | 0.000 | 0.00 | 12.9 |
| 2.5 | 4.70 | 4.63 | 4.51 | -0.04 | -0.11 | -0.08 | 0.00 | 0.00 | 0.00 | 0.00 | 0.00 | 0.00 | 2.148 | 0.000 | 0.00 | 13.3 |
| 2.6 | 4.80 | 4.73 | 4.58 | -0.05 | -0.11 | -0.06 | 0.00 | 0.00 | 0.00 | 0.00 | 0.00 | 0.00 | 2.169 | 0.000 | 0.00 | 13.6 |
| 2.7 | 4.91 | 4.80 | 4.58 | -0.06 | -0.11 | -0.03 | 0.08 | 0.12 | 0.18 | 0.00 | -0.02 | 0.00 | 2.183 | 0.028 | 0.78 | 13.8 |
| 2.8 | 5.03 | 4.87 | 4.63 | -0.08 | -0.10 | -0.06 | 0.14 | 0.14 | 0.22 | -0.01 | -0.04 | 0.02 | 2.201 | 0.038 | 1.09 | 14.1 |
| 2.9 | 5.14 | 4.99 | 4.66 | -0.09 | -0.08 | -0.07 | 0.21 | 0.15 | 0.24 | -0.03 | -0.02 | 0.00 | 2.221 | 0.045 | 1.32 | 14.4 |
| 3.0 | 5.32 | 5.15 | 4.73 | -0.10 | -0.10 | -0.06 | 0.29 | 0.16 | 0.26 | -0.01 | -0.01 | -0.01 | 2.251 | 0.053 | 1.60 | 14.8 |
| 3.1 | 5.50 | 5.40 | 4.78 | -0.15 | -0.11 | -0.06 | 0.53 | 0.20 | 0.27 | -0.01 | -0.01 | -0.01 | 2.287 | 0.073 | 2.29 | 15.4 |
| 3.2 | 5.54 | 5.82 | 4.94 | -0.23 | -0.11 | -0.03 | 0.69 | 0.30 | 0.29 | -0.04 | -0.03 | -0.02 | 2.332 | 0.092 | 2.97 | 16.0 |
| 3.3 | 5.88 | 6.43 | 5.07 | -0.40 | -0.08 | -0.03 | 0.99 | 0.93 | 0.42 | -0.17 | -0.01 | 0.01 | 2.413 | 0.162 | 5.41 | 17.3 |
| 3.4 | 5.80 | 6.25 | 5.14 | -0.31 | -0.13 | -0.09 | 1.95 | 2.21 | 0.54 | -0.69 | 0.02 | -0.03 | 2.416 | 0.325 | 11.19 | 18.0 |
| 3.5 | 4.56 | 5.03 | 5.24 | 0.45 | -0.17 | 0.01 | 2.28 | 2.78 | 0.62 | -0.63 | -0.03 | -0.22 | 2.263 | 0.418 | 14.82 | 17.0 |
| 3.6 | 4.11 | 4.11 | 5.51 | 0.41 | -0.15 | 0.44 | 1.34 | 2.08 | 0.72 | 0.05 | -0.05 | -0.14 | 2.163 | 0.319 | 11.65 | 14.6 |
| 3.7 | 4.51 | 4.37 | 5.85 | -0.04 | -0.19 | 0.55 | 0.88 | 1.35 | 1.31 | 0.10 | -0.07 | 0.46 | 2.232 | 0.265 | 9.92 | 15.0 |
| 3.8 | 4.89 | 4.89 | 5.34 | -0.25 | -0.17 | -0.01 | 0.93 | 1.37 | 2.13 | -0.19 | -0.23 | 0.87 | 2.268 | 0.325 | 12.53 | 16.1 |
| 3.9 | 5.06 | 5.16 | 4.56 | -0.11 | 0.08 | -0.52 | 1.12 | 1.93 | 1.96 | -0.55 | -0.17 | 0.53 | 2.250 | 0.371 | 14.68 | 16.2 |
| 4.0 | 5.09 | 4.56 | 4.54 | 0.35 | 0.01 | -0.45 | 1.29 | 2.59 | 1.66 | -0.65 | 0.04 | 0.22 | 2.215 | 0.417 | 16.90 | 16.1 |
| 4.1 | 5.15 | 3.74 | 4.40 | 0.64 | -0.11 | -0.43 | 1.36 | 2.19 | 1.67 | -0.23 | 0.02 | 0.21 | 2.144 | 0.406 | 16.88 | 15.0 |
| 4.2 | 5.27 | 3.82 | 4.36 | 0.37 | -0.14 | -0.51 | 1.62 | 1.56 | 1.49 | 0.05 | -0.06 | 0.08 | 2.148 | 0.362 | 15.42 | 14.4 |
| 4.3 | 5.15 | 4.22 | 4.41 | 0.26 | -0.09 | -0.46 | 1.95 | 1.52 | 1.45 | -0.15 | -0.02 | -0.05 | 2.175 | 0.376 | 16.41 | 14.8 |
| 4.4 | 4.83 | 4.10 | 4.41 | 0.50 | -0.26 | -0.37 | 2.12 | 1.79 | 1.44 | -0.09 | -0.07 | -0.15 | 2.149 | 0.416 | 18.53 | 14.8 |
| 4.5 | 4.54 | 3.84 | 4.42 | 0.40 | -0.14 | -0.24 | 1.97 | 1.63 | 1.41 | 0.17 | -0.30 | -0.15 | 2.104 | 0.397 | 18.12 | 14.0 |
| 4.6 | 4.56 | 3.85 | 4.42 | 0.21 | 0.06 | -0.19 | 1.81 | 1.36 | 1.43 | 0.12 | -0.21 | -0.11 | 2.100 | 0.365 | 17.02 | 13.8 |
| 4.7 | 4.56 | 3.95 | 4.34 | 0.27 | 0.02 | -0.17 | 1.81 | 1.14 | 1.33 | 0.02 | -0.10 | -0.06 | 2.097 | 0.340 | 16.20 | 13.6 |
| 4.8 | 4.57 | 4.24 | 4.56 | 0.29 | 0.02 | -0.16 | 1.75 | 0.97 | 1.16 | 0.12 | -0.16 | -0.05 | 2.133 | 0.303 | 14.74 | 13.9 |
| 4.9 | 4.61 | 4.50 | 4.73 | 0.22 | 0.15 | -0.13 | 1.69 | 1.06 | 1.31 | 0.05 | -0.14 | 0.01 | 2.170 | 0.312 | 15.48 | 14.5 |
| 5.0 | 4.81 | 4.63 | 4.80 | 0.40 | 0.20 | -0.14 | 1.68 | 1.11 | 1.33 | 0.05 | 0.04 | 0.06 | 2.201 | 0.312 | 15.83 | 14.9 |
| 5.1 | 4.83 | 4.83 | 4.93 | 0.40 | 0.07 | -0.17 | 1.98 | 1.14 | 1.50 | 0.32 | 0.19 | 0.15 | 2.233 | 0.345 | 17.84 | 15.5 |
| 5.2 | 4.60 | 5.03 | 4.93 | 0.17 | -0.08 | -0.30 | 1.94 | 1.28 | 1.57 | 0.36 | 0.19 | 0.22 | 2.232 | 0.358 | 18.85 | 15.7 |
| 5.3 | 4.62 | 5.20 | 5.02 | 0.16 | -0.22 | -0.47 | 1.78 | 1.38 | 1.66 | 0.24 | 0.16 | 0.19 | 2.252 | 0.357 | 19.16 | 15.9 |
| 5.4 | 4.80 | 5.46 | 5.09 | 0.18 | -0.29 | -0.58 | 1.61 | 1.61 | 1.77 | 0.35 | -0.06 | 0.06 | 2.291 | 0.363 | 19.87 | 16.4 |
| 5.5 | 5.06 | 5.65 | 5.12 | 0.02 | -0.11 | -0.65 | 1.59 | 1.93 | 1.90 | 0.33 | -0.15 | -0.08 | 2.330 | 0.388 | 21.64 | 17.0 |
| 5.6 | 5.49 | 5.73 | 5.27 | 0.04 | -0.03 | -0.61 | 1.67 | 2.46 | 1.99 | 0.30 | -0.04 | -0.29 | 2.383 | 0.428 | 24.30 | 18.0 |
| 5.7 | 5.73 | 5.39 | 5.32 | -0.09 | -0.07 | -0.48 | 2.13 | 2.82 | 2.38 | 0.30 | -0.02 | -0.32 | 2.396 | 0.510 | 29.46 | 18.7 |
| 5.8 | 5.80 | 5.35 | 5.10 | -0.03 | -0.03 | -0.52 | 2.32 | 2.84 | 2.56 | 0.15 | 0.03 | -0.40 | 2.389 | 0.539 | 31.66 | 18.8 |
| 5.9 | 6.15 | 5.35 | 5.02 | 0.05 | -0.14 | -0.33 | 2.81 | 3.28 | 2.56 | 0.26 | 0.19 | -0.56 | 2.420 | 0.595 | 35.61 | 19.7 |
| 6.0 | 5.91 | 4.95 | 5.01 | -0.05 | -0.41 | -0.17 | 3.51 | 3.60 | 2.65 | 0.34 | 0.08 | -0.43 | 2.398 | 0.678 | 41.23 | 20.1 |
| 6.1 | 5.58 | 4.58 | 5.00 | -0.22 | -0.45 | -0.22 | 3.78 | 3.62 | 2.63 | 0.35 | -0.17 | -0.29 | 2.357 | 0.710 | 43.87 | 19.9 |
| 6.2 | 5.27 | 4.38 | 5.23 | -0.36 | -0.35 | -0.39 | 3.99 | 3.52 | 2.69 | 0.08 | -0.41 | -0.35 | 2.343 | 0.726 | 45.59 | 19.9 |
| 6.3 | 5.12 | 4.25 | 5.45 | -0.08 | -0.10 | -0.41 | 4.00 | 3.48 | 3.04 | -0.08 | -0.47 | -0.58 | 2.345 | 0.748 | 47.74 | 20.1 |
| 6.4 | 5.15 | 4.31 | 5.44 | 0.01 | 0.05 | -0.24 | 4.35 | 3.37 | 3.58 | 0.11 | -0.44 | -0.80 | 2.367 | 0.796 | 51.62 | 20.8 |
| 6.5 | 4.69 | 4.32 | 4.95 | -0.10 | 0.23 | 0.15 | 4.70 | 3.58 | 4.00 | 0.19 | -0.35 | -0.88 | 2.329 | 0.879 | 57.89 | 21.5 |
| 6.6 | 4.49 | 4.21 | 4.72 | -0.16 | 0.32 | 0.45 | 4.79 | 3.57 | 3.81 | 0.11 | -0.19 | -0.53 | 2.293 | 0.884 | 59.14 | 21.3 |
| 6.7 | 3.86 | 4.33 | 4.79 | -0.12 | 0.38 | 0.31 | 5.13 | 3.65 | 4.03 | 0.11 | 0.05 | -0.21 | 2.280 | 0.937 | 63.61 | 21.8 |
| 6.8 | 3.33 | 4.36 | 4.63 | -0.16 | 0.19 | 0.10 | 4.56 | 3.99 | 4.25 | 0.15 | 0.30 | -0.23 | 2.240 | 0.952 | 65.64 | 21.6 |
| 6.9 | 3.63 | 4.12 | 4.54 | -0.28 | -0.08 | 0.16 | 4.30 | 4.32 | 4.53 | 0.16 | 0.34 | -0.36 | 2.246 | 0.976 | 68.25 | 21.9 |
| 7.0 | 3.65 | 3.75 | 4.25 | -0.37 | -0.32 | 0.35 | 4.64 | 4.49 | 4.94 | -0.04 | 0.21 | -0.28 | 2.234 | 1.050 | 74.51 | 22.8 |
| 7.1 | 3.22 | 3.45 | 3.63 | -0.21 | -0.37 | 0.35 | 4.74 | 4.42 | 5.21 | -0.14 | -0.07 | 0.01 | 2.159 | 1.109 | 79.83 | 23.0 |
| 7.2 | 3.14 | 3.31 | 2.97 | -0.20 | -0.25 | 0.08 | 4.48 | 4.41 | 4.94 | -0.10 | -0.16 | 0.10 | 2.087 | 1.104 | 80.53 | 22.3 |
| 7.3 | 3.20 | 3.16 | 2.93 | -0.15 | -0.20 | 0.01 | 4.66 | 4.41 | 4.55 | -0.15 | -0.24 | 0.00 | 2.073 | 1.095 | 81.01 | 22.1 |
| 7.4 | 2.93 | 3.02 | 2.85 | -0.17 | -0.07 | -0.06 | 4.78 | 4.37 | 4.61 | -0.12 | -0.27 | -0.02 | 2.047 | 1.120 | 84.04 | 22.3 |
| 7.5 | 2.80 | 3.07 | 2.68 | -0.13 | 0.02 | -0.05 | 4.82 | 4.45 | 4.57 | -0.26 | -0.20 | -0.12 | 2.034 | 1.134 | 86.23 | 22.4 |
| 7.6 | 2.48 | 2.79 | 2.39 | -0.03 | 0.00 | -0.01 | 4.94 | 4.76 | 4.55 | -0.18 | -0.13 | -0.04 | 1.993 | 1.192 | 91.80 | 23.2 |
| 7.7 | 2.24 | 2.43 | 2.24 | -0.09 | 0.01 | -0.15 | 4.79 | 4.68 | 4.25 | -0.18 | -0.14 | -0.08 | 1.927 | 1.187 | 92.62 | 22.7 |
| 7.8 | 2.09 | 2.20 | 2.30 | -0.09 | 0.04 | -0.13 | 4.83 | 4.70 | 4.20 | -0.27 | -0.09 | -0.20 | 1.907 | 1.200 | 94.90 | 22.8 |
| 7.9 | 1.81 | 1.89 | 2.14 | 0.01 | -0.01 | -0.03 | 4.76 | 4.52 | 4.24 | -0.37 | -0.02 | -0.29 | 1.851 | 1.217 | 97.44 | 22.9 |
| 8.0 | 1.60 | 1.80 | 1.96 | 0.15 | -0.08 | 0.14 | 4.68 | 4.37 | 4.02 | -0.35 | -0.06 | -0.16 | 1.803 | 1.209 | 98.05 | 22.6 |
| 8.1 | 1.44 | 1.73 | 2.11 | 0.25 | -0.07 | 0.04 | 4.52 | 4.33 | 3.89 | -0.31 | -0.08 | 0.05 | 1.783 | 1.191 | 97.82 | 22.2 |
| 8.2 | 1.22 | 1.51 | 2.12 | 0.39 | -0.08 | -0.19 | 4.52 | 4.40 | 4.04 | -0.25 | -0.13 | 0.09 | 1.765 | 1.223 | 101.68 | 23.0 |
| 8.3 | 0.91 | 1.09 | 1.95 | 0.46 | 0.00 | -0.31 | 4.26 | 4.18 | 4.06 | -0.02 | -0.13 | -0.11 | 1.686 | 1.236 | 103.94 | 23.2 |
| 8.4 | 0.81 | 1.09 | 1.93 | 0.33 | 0.02 | -0.33 | 3.88 | 3.69 | 3.93 | 0.06 | 0.02 | -0.07 | 1.631 | 1.175 | 100.00 | 21.8 |
| 8.5 | 1.04 | 1.45 | 2.19 | 0.40 | -0.19 | -0.71 | 3.61 | 3.51 | 4.09 | 0.11 | 0.09 | -0.27 | 1.675 | 1.116 | 96.11 | 20.9 |
| 8.6 | 1.12 | 1.62 | 1.90 | 0.26 | -0.34 | -0.58 | 3.81 | 3.99 | 4.87 | 0.36 | -0.13 | -1.04 | 1.738 | 1.215 | 105.90 | 22.5 |
| 8.7 | 0.82 | 0.99 | 0.75 | -0.03 | -0.21 | 0.24 | 3.71 | 4.06 | 4.65 | 0.21 | -0.23 | -1.06 | 1.593 | 1.299 | 114.54 | 23.9 |
| 8.8 | 0.88 | 0.92 | 0.68 | 0.12 | -0.31 | 0.33 | 3.49 | 3.76 | 3.93 | 0.08 | -0.29 | -0.74 | 1.524 | 1.223 | 109.05 | 22.3 |
| 8.9 | 0.82 | 0.79 | 0.69 | 0.10 | -0.18 | 0.50 | 3.56 | 3.69 | 3.76 | 0.23 | -0.59 | -0.69 | 1.503 | 1.222 | 110.19 | 22.3 |
| 9.0 | 0.61 | 0.68 | 0.59 | -0.07 | 0.18 | 0.63 | 3.37 | 3.51 | 3.49 | 0.18 | -0.58 | -0.46 | 1.439 | 1.202 | 109.65 | 22.1 |
| 9.1 | 0.61 | 0.68 | 0.69 | -0.06 | 0.35 | 0.64 | 3.14 | 3.38 | 3.23 | 0.01 | -0.37 | -0.26 | 1.410 | 1.153 | 106.32 | 21.2 |
| 9.2 | 0.68 | 0.60 | 0.80 | 0.07 | 0.36 | 0.55 | 2.92 | 3.36 | 3.18 | -0.04 | -0.17 | -0.09 | 1.400 | 1.126 | 104.96 | 20.7 |
| 9.3 | 0.88 | 0.44 | 0.75 | 0.17 | 0.29 | 0.48 | 2.87 | 3.24 | 3.15 | 0.03 | -0.02 | -0.08 | 1.388 | 1.112 | 104.81 | 20.4 |
| 9.4 | 0.90 | 0.33 | 0.70 | 0.16 | 0.17 | 0.52 | 2.93 | 2.99 | 2.98 | 0.14 | 0.03 | 0.03 | 1.357 | 1.094 | 104.22 | 20.1 |
| 9.5 | 0.89 | 0.43 | 0.79 | 0.11 | 0.11 | 0.40 | 2.92 | 2.81 | 2.87 | 0.21 | 0.01 | 0.16 | 1.352 | 1.060 | 102.06 | 19.1 |
| 9.6 | 0.92 | 0.42 | 0.80 | 0.00 | 0.06 | 0.30 | 2.89 | 2.73 | 2.83 | 0.27 | 0.00 | 0.17 | 1.345 | 1.047 | 101.85 | 18.6 |
| 9.7 | 0.91 | 0.44 | 0.80 | -0.13 | 0.05 | 0.18 | 2.97 | 2.62 | 2.77 | 0.18 | -0.05 | 0.21 | 1.340 | 1.038 | 102.08 | 18.3 |
| 9.8 | 0.80 | 0.43 | 0.84 | -0.12 | 0.11 | 0.08 | 2.98 | 2.50 | 2.68 | 0.06 | 0.00 | 0.08 | 1.321 | 1.029 | 102.21 | 18.1 |
| 9.9 | 0.71 | 0.48 | 0.90 | -0.05 | 0.01 | 0.13 | 2.94 | 2.36 | 2.64 | -0.03 | 0.08 | 0.04 | 1.310 | 1.010 | 101.37 | 17.7 |
| 10.0 | 0.61 | 0.55 | 0.92 | 0.07 | -0.09 | 0.14 | 2.87 | 2.31 | 2.62 | 0.01 | 0.00 | 0.04 | 1.301 | 1.000 | 101.32 | 17.4 |
| 10.1 | 0.55 | 0.57 | 0.99 | 0.08 | -0.05 | 0.14 | 2.78 | 2.22 | 2.64 | 0.10 | -0.08 | 0.06 | 1.294 | 0.985 | 100.79 | 17.1 |
| 10.2 | 0.49 | 0.64 | 0.93 | 0.03 | -0.05 | 0.11 | 2.69 | 2.16 | 2.71 | 0.13 | -0.05 | 0.08 | 1.284 | 0.981 | 101.43 | 17.0 |
| 10.3 | 0.47 | 0.71 | 0.87 | 0.03 | -0.10 | 0.06 | 2.56 | 2.14 | 2.69 | 0.17 | -0.10 | 0.07 | 1.272 | 0.968 | 101.09 | 16.6 |
| 10.4 | 0.47 | 0.71 | 0.78 | -0.10 | -0.07 | 0.04 | 2.45 | 2.15 | 2.67 | 0.23 | -0.17 | 0.03 | 1.257 | 0.964 | 101.62 | 16.5 |
| 10.5 | 0.48 | 0.71 | 0.72 | -0.18 | -0.05 | 0.05 | 2.33 | 2.07 | 2.58 | 0.10 | -0.18 | -0.01 | 1.235 | 0.942 | 100.30 | 16.1 |
| 10.6 | 0.57 | 0.78 | 0.69 | -0.15 | -0.03 | 0.10 | 2.24 | 2.05 | 2.49 | 0.03 | -0.24 | -0.01 | 1.233 | 0.917 | 98.48 | 15.4 |
| 10.7 | 0.63 | 0.78 | 0.73 | -0.14 | 0.05 | 0.09 | 2.25 | 2.08 | 2.39 | -0.04 | -0.27 | 0.03 | 1.238 | 0.904 | 98.05 | 15.0 |
| 10.8 | 0.60 | 0.72 | 0.75 | -0.05 | 0.15 | 0.04 | 2.24 | 2.03 | 2.40 | -0.09 | -0.24 | 0.02 | 1.229 | 0.904 | 98.99 | 15.0 |
| 10.9 | 0.58 | 0.76 | 0.73 | 0.02 | 0.18 | 0.07 | 2.12 | 1.91 | 2.35 | -0.03 | -0.14 | -0.04 | 1.210 | 0.880 | 97.20 | 14.5 |
| 11.0 | 0.71 | 0.87 | 0.75 | 0.01 | 0.09 | 0.14 | 2.02 | 1.89 | 2.33 | 0.00 | -0.08 | -0.02 | 1.225 | 0.849 | 94.69 | 13.6 |
| 11.1 | 0.83 | 0.91 | 0.72 | 0.00 | 0.05 | 0.13 | 2.09 | 1.95 | 2.37 | 0.01 | -0.17 | 0.07 | 1.246 | 0.857 | 96.43 | 13.7 |
| 11.2 | 0.81 | 0.88 | 0.59 | 0.01 | 0.15 | 0.04 | 2.20 | 1.94 | 2.30 | 0.00 | -0.22 | 0.07 | 1.232 | 0.871 | 98.91 | 14.2 |
| 11.3 | 0.69 | 0.90 | 0.58 | 0.05 | 0.21 | 0.02 | 2.18 | 1.93 | 2.12 | 0.00 | -0.15 | 0.02 | 1.208 | 0.858 | 98.26 | 14.0 |
| 11.4 | 0.75 | 0.91 | 0.72 | 0.08 | 0.20 | 0.03 | 2.06 | 1.95 | 2.02 | 0.07 | -0.10 | 0.00 | 1.215 | 0.827 | 95.57 | 13.2 |
| 11.5 | 0.80 | 0.87 | 0.77 | 0.04 | 0.21 | 0.04 | 2.17 | 1.94 | 2.11 | 0.13 | -0.09 | 0.00 | 1.233 | 0.841 | 97.99 | 13.4 |
| 11.6 | 0.70 | 0.86 | 0.70 | -0.04 | 0.22 | 0.03 | 2.17 | 1.89 | 2.07 | 0.14 | -0.04 | 0.00 | 1.210 | 0.843 | 99.16 | 13.6 |
| 11.7 | 0.68 | 0.90 | 0.76 | -0.08 | 0.20 | 0.02 | 2.13 | 1.88 | 1.98 | 0.10 | -0.01 | -0.03 | 1.209 | 0.827 | 98.05 | 13.2 |
| 11.8 | 0.65 | 0.86 | 0.81 | -0.09 | 0.21 | 0.05 | 2.11 | 1.89 | 2.02 | 0.08 | 0.02 | -0.04 | 1.209 | 0.830 | 99.23 | 13.3 |
| 11.9 | 0.61 | 0.85 | 0.78 | -0.10 | 0.16 | 0.08 | 2.08 | 1.82 | 2.03 | 0.04 | 0.06 | -0.03 | 1.195 | 0.826 | 99.68 | 13.2 |
| 12.0 | 0.59 | 0.92 | 0.76 | -0.08 | 0.15 | 0.08 | 2.04 | 1.78 | 1.99 | 0.02 | 0.05 | 0.00 | 1.191 | 0.813 | 98.87 | 12.9 |
| 12.1 | 0.56 | 0.98 | 0.77 | -0.08 | 0.12 | 0.07 | 2.01 | 1.86 | 1.97 | 0.04 | 0.07 | 0.01 | 1.196 | 0.813 | 99.67 | 12.9 |
| 12.2 | 0.51 | 0.87 | 0.75 | -0.13 | 0.10 | 0.07 | 1.96 | 1.93 | 1.97 | 0.01 | 0.06 | 0.02 | 1.179 | 0.828 | 102.33 | 13.4 |
| 12.3 | 0.49 | 0.77 | 0.72 | -0.11 | 0.08 | 0.04 | 1.82 | 1.78 | 1.88 | -0.05 | 0.06 | 0.00 | 1.141 | 0.800 | 99.72 | 12.8 |
| 12.4 | 0.58 | 0.90 | 0.83 | -0.08 | 0.07 | 0.07 | 1.77 | 1.68 | 1.87 | -0.07 | 0.04 | 0.00 | 1.162 | 0.762 | 95.76 | 11.7 |
| 12.5 | 0.58 | 0.97 | 0.78 | -0.04 | 0.09 | 0.06 | 1.76 | 1.76 | 1.91 | -0.07 | 0.05 | 0.03 | 1.172 | 0.772 | 97.83 | 11.9 |
| 12.6 | 0.60 | 0.92 | 0.76 | -0.05 | 0.08 | 0.03 | 1.71 | 1.78 | 1.84 | -0.08 | 0.07 | 0.03 | 1.160 | 0.766 | 97.86 | 11.8 |
| 13.0 | 0.79 | 0.93 | 0.90 | 0.10 | 0.04 | 0.07 | 1.63 | 1.73 | 1.82 | -0.03 | 0.05 | -0.01 | 1.186 | 0.729 | 96.09 | 10.7 |
| 13.5 | 0.86 | 0.94 | 0.85 | 0.04 | -0.05 | 0.08 | 1.69 | 1.69 | 1.88 | 0.07 | 0.00 | 0.07 | 1.193 | 0.735 | 100.58 | 10.8 |
| 14.0 | 0.84 | 0.96 | 0.81 | 0.00 | 0.01 | 0.01 | 1.74 | 1.71 | 1.90 | 0.02 | -0.10 | 0.05 | 1.194 | 0.747 | 105.98 | 11.1 |
| 14.5 | 0.86 | 0.83 | 0.66 | 0.02 | 0.08 | -0.03 | 1.69 | 1.79 | 1.83 | 0.11 | -0.03 | 0.07 | 1.165 | 0.758 | 111.43 | 11.5 |
| 15.0 | 0.64 | 0.81 | 0.62 | -0.10 | 0.05 | -0.03 | 1.68 | 1.70 | 1.79 | 0.11 | 0.04 | 0.10 | 1.128 | 0.763 | 115.95 | 11.8 |
| 15.5 | 0.62 | 0.75 | 0.64 | -0.11 | 0.08 | -0.07 | 1.70 | 1.81 | 1.73 | -0.04 | 0.01 | -0.04 | 1.127 | 0.774 | 121.59 | 12.1 |
| 16.0 | 0.69 | 0.62 | 0.53 | -0.01 | 0.08 | -0.03 | 1.60 | 1.73 | 1.58 | 0.00 | 0.03 | -0.03 | 1.087 | 0.753 | 122.10 | 11.7 |
| 16.5 | 0.45 | 0.78 | 0.66 | -0.08 | 0.03 | 0.10 | 2.19 | 1.80 | 1.79 | -0.08 | 0.27 | 0.00 | 1.152 | 0.836 | 139.74 | 13.6 |
| 17.0 | 0.26 | 0.31 | 0.34 | 0.03 | -0.03 | -0.14 | 1.51 | 1.54 | 1.60 | 0.01 | 0.03 | -0.03 | 0.970 | 0.798 | 137.48 | 14.2 |
| 17.5 | 0.28 | 0.29 | 0.32 | -0.02 | -0.07 | -0.09 | 1.48 | 1.51 | 1.41 | -0.03 | 0.06 | -0.08 | 0.946 | 0.775 | 137.40 | 13.8 |
| 18.0 | 0.29 | 0.34 | 0.33 | 0.03 | -0.05 | -0.07 | 1.28 | 1.31 | 1.33 | -0.04 | 0.00 | -0.05 | 0.913 | 0.716 | 130.70 | 12.5 |
| 18.5 | 0.32 | 0.38 | 0.32 | 0.04 | -0.05 | -0.06 | 1.22 | 1.29 | 1.23 | -0.02 | -0.05 | -0.11 | 0.903 | 0.690 | 129.42 | 11.9 |
| 19.0 | 0.31 | 0.31 | 0.32 | 0.04 | 0.01 | -0.05 | 1.14 | 1.28 | 1.25 | 0.02 | 0.01 | -0.14 | 0.887 | 0.689 | 132.67 | 12.2 |
| 19.5 | 0.30 | 0.22 | 0.25 | 0.07 | -0.07 | 0.05 | 1.15 | 1.18 | 1.19 | 0.07 | -0.05 | -0.13 | 0.853 | 0.688 | 135.98 | 12.7 |
| 20.0 | 0.24 | 0.19 | 0.23 | 0.02 | -0.01 | 0.07 | 1.12 | 1.05 | 1.15 | 0.07 | -0.09 | -0.09 | 0.821 | 0.674 | 136.65 | 12.9 |
| 20.5 | 0.15 | 0.19 | 0.14 | -0.03 | 0.07 | 0.09 | 1.01 | 0.94 | 0.99 | 0.06 | -0.05 | -0.06 | 0.758 | 0.646 | 134.15 | 13.5 |
| 21.0 | 0.15 | 0.21 | 0.16 | -0.07 | 0.06 | 0.09 | 0.85 | 0.87 | 0.91 | 0.03 | -0.01 | -0.03 | 0.730 | 0.599 | 127.41 | 13.0 |
| 21.5 | 0.21 | 0.25 | 0.17 | -0.03 | 0.05 | 0.05 | 0.79 | 0.79 | 0.84 | 0.01 | 0.01 | 0.00 | 0.723 | 0.558 | 121.68 | 11.9 |
| 22.0 | 0.26 | 0.28 | 0.20 | -0.05 | 0.04 | 0.08 | 0.73 | 0.76 | 0.76 | 0.01 | 0.00 | -0.02 | 0.720 | 0.521 | 116.28 | 11.0 |
| 22.5 | 0.30 | 0.31 | 0.25 | -0.04 | 0.02 | 0.07 | 0.70 | 0.70 | 0.70 | 0.00 | 0.00 | -0.01 | 0.721 | 0.485 | 110.64 | 9.9 |
| 23.0 | 0.32 | 0.31 | 0.29 | -0.01 | 0.02 | 0.07 | 0.67 | 0.63 | 0.62 | -0.01 | -0.01 | 0.02 | 0.714 | 0.449 | 104.76 | 9.2 |
| 23.5 | 0.35 | 0.38 | 0.33 | -0.02 | 0.01 | 0.05 | 0.62 | 0.62 | 0.61 | 0.00 | 0.00 | 0.03 | 0.729 | 0.423 | 100.65 | 8.0 |
| 24.0 | 0.38 | 0.41 | 0.36 | -0.02 | 0.03 | 0.04 | 0.57 | 0.61 | 0.56 | 0.00 | 0.00 | 0.03 | 0.734 | 0.396 | 96.41 | 7.3 |
| 24.5 | 0.39 | 0.44 | 0.40 | -0.02 | 0.05 | 0.03 | 0.55 | 0.58 | 0.54 | -0.01 | 0.01 | 0.03 | 0.742 | 0.375 | 93.19 | 6.6 |
| 25.0 | 0.42 | 0.43 | 0.42 | -0.02 | 0.02 | 0.03 | 0.55 | 0.59 | 0.53 | 0.00 | 0.01 | 0.02 | 0.750 | 0.372 | 94.32 | 6.3 |

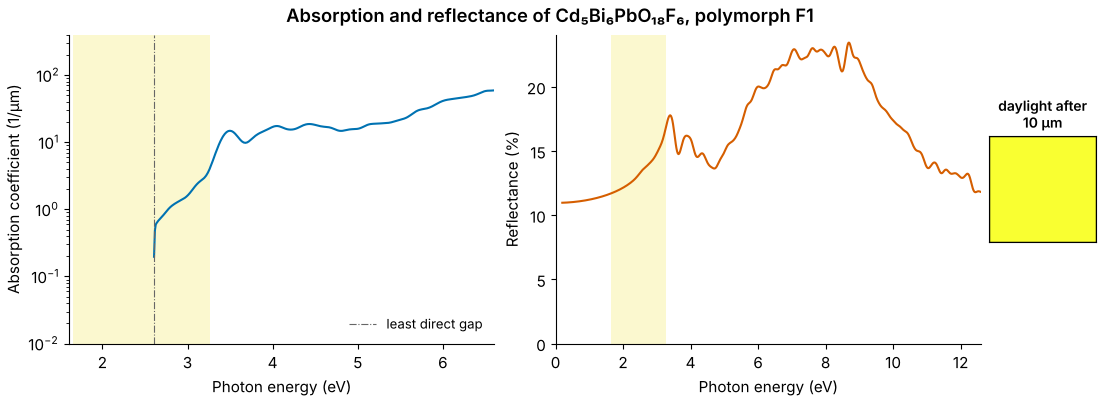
Ordering F1-6 (P1). The absorption coefficient of the mean permittivity (left), and the reflectance face on as a mean over polarisations, smoothed by 0.05 eV (middle), moved up by 1.11 eV to HSE06's gap. Yellow marks the visible range. The square is the colour of daylight after 10 µm of the crystal, with no loss to reflection.

Daylight that has passed 10 µm of the crystal has the CIELAB coordinates L* 99, a* -27, b* 89, which is yellow. With no shift it has L* 0, a* 0, b* 0, which is black. Daylight and the eye are the CIE's standards, D65 and the observer of 1931.

These are the most prominent peaks of the mean ε₂ between bands below 13 eV, after smoothing by 0.1 eV. The shares are those of the transitions within 0.25 eV of each, by the shells on which they start and end.

| Energy (eV) | ε₂ | Largest shares |
| --- | --- | --- |
| 4.02 | 1.74 | O p → O p 41%, O p → Bi s 11% and O p → Pb s 9% |
| 7.10 | 4.68 | O p → Bi p 25% and O p → O p 17% |

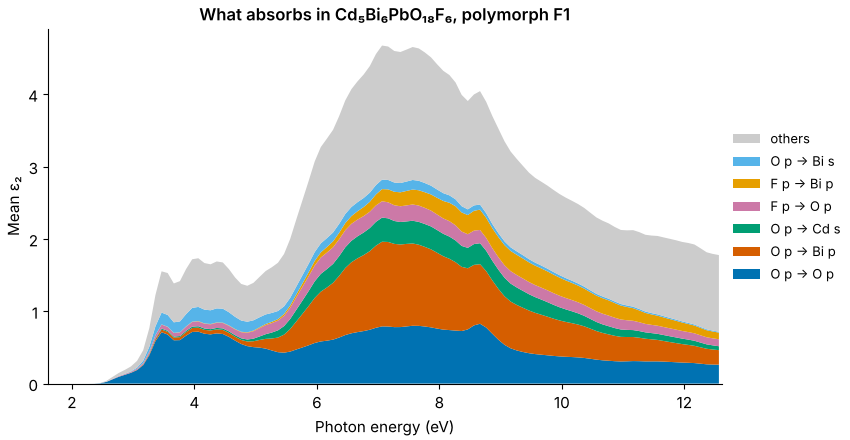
Ordering F1-6 (P1). The mean ε₂, moved up by 1.11 eV to HSE06's gap, smoothed by 0.1 eV and split by the shells on which its transitions start and end. The shares are those at the coarser mesh's points, by the states' weights in the atoms' spheres.

#### Energy loss and films

A fast electron loses energy in proportion to −Im(1/ε), which peaks at a plasmon, where ε₁ passes through zero. A peak at which ε₁ stays far from zero comes from transitions between bands, and the main plasmon can lie above the range shown. Local fields, which are left out, move such peaks, and transitions above 30 eV count here only by their static part.

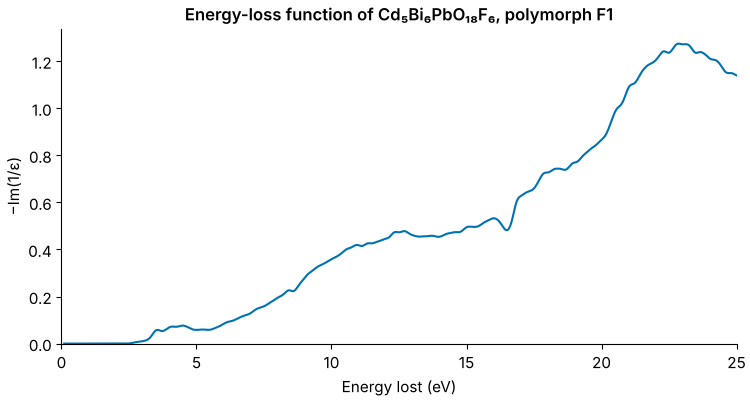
Ordering F1-6 (P1). The loss function of the mean permittivity, as fast electrons would see it at small angles, moved up by 1.11 eV to HSE06's gap, smoothed by 0.1 eV.

| Peak (eV) | −Im(1/ε) | ε₁ there | ε₂ there |
| --- | --- | --- | --- |
| 22.86 | 1.27 | 0.29 | 0.65 |

A free-standing film of thickness d passes the share |(1 − r²) e^(iδ) / (1 − r² e^(2iδ))|² of the light, with r = (√ε − 1)/(√ε + 1) and δ = 2π √ε d/λ. The table gives it in %, for the mean permittivity.

| Wavelength (nm) | 50 nm | 200 nm | 1000 nm |
| --- | --- | --- | --- |
| 193 | 4.8 | 0.0 | 0.0 |
| 248 | 38.1 | 3.1 | 0.0 |
| 355 | 32.7 | 3.7 | 0.0 |
| 405 | 51.5 | 47.6 | 9.9 |
| 486 | 58.9 | 77.1 | 92.4 |
| 589 | 66.1 | 62.7 | 97.3 |
| 656 | 69.9 | 75.7 | 73.3 |
| 1064 | 84.7 | 78.4 | 81.6 |
| 1550 | 91.9 | 64.0 | 65.5 |
| 2500 | 96.7 | 71.7 | 66.3 |

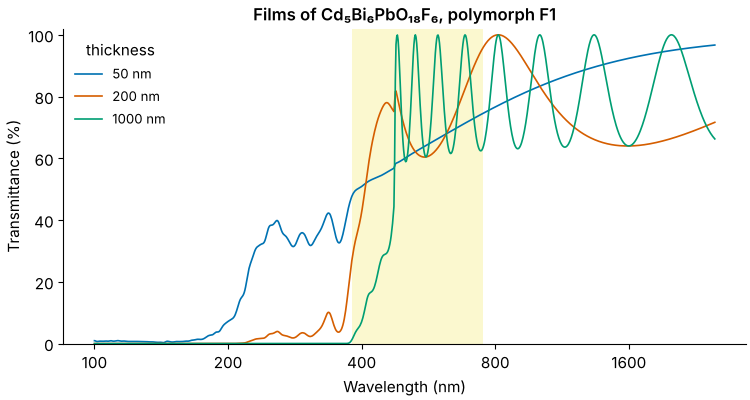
Ordering F1-6 (P1). The transmittance of free-standing films of fine grains, with their interference fringes, moved up by 1.11 eV to HSE06's gap. Yellow marks the visible range.

#### Refractive index

Under the gap the principal indices are the roots of the tensor's eigenvalues, and the birefringence is the greatest less the least. The lattice's part, which lowers the index in the infrared, is left out.

| Wavelength (nm) | Least | Middle | Greatest | Mean | Birefringence |
| --- | --- | --- | --- | --- | --- |
| 589 | 2.041 | 2.092 | 2.110 | 2.081 | 0.070 |
| 656 | 2.021 | 2.069 | 2.088 | 2.059 | 0.067 |
| 1064 | 1.978 | 2.020 | 2.041 | 2.013 | 0.063 |
| 1550 | 1.966 | 2.007 | 2.028 | 2.000 | 0.062 |
| 2500 | 1.960 | 2.000 | 2.022 | 1.994 | 0.062 |
| 5000 | 1.957 | 1.997 | 2.018 | 1.991 | 0.062 |

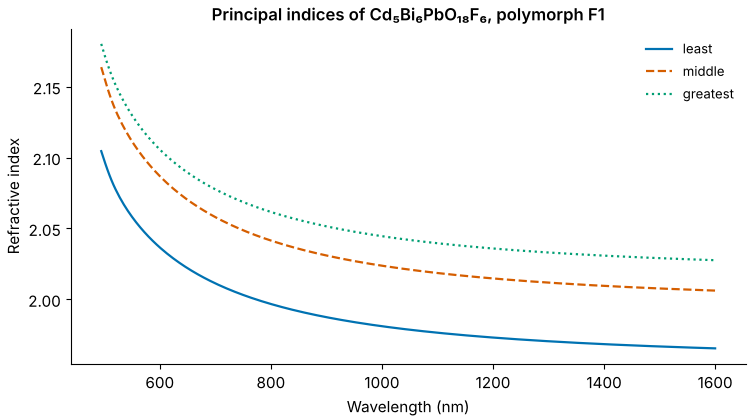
Ordering F1-6 (P1). The three principal refractive indices where the crystal doesn't absorb by direct transitions, moved up by 1.11 eV to HSE06's gap. The lattice's part is left out.

Up to 1.96 eV the mean permittivity fits Sellmeier's form n² = 2.7267 + 1.2332 λ²/(λ² − 0.07968), with λ in µm, and misses by 1.7e-04 as a root mean square. From it come the group index, n − λ dn/dλ, and the dispersion of the group velocity, λ³/(2πc²) d²n/dλ². The lattice's part, which turns the dispersion negative in the infrared, is left out.

| Wavelength (nm) | Index | Group index | Dispersion (fs²/mm) |
| --- | --- | --- | --- |
| 656 | 2.059 | 2.226 | 743 |
| 1064 | 2.013 | 2.063 | 308 |
| 1550 | 2.001 | 2.022 | 188 |
| 2500 | 1.994 | 2.002 | 109 |

#### As a solar absorber

A film of thickness d with a mirror behind it absorbs the share 1 − exp(−2αd) of each energy in the standard spectrum AM1.5G (ASTM G173, 1000 W/m²), which gives its short-circuit current J. Its dark current is taken as the emission of a perfect absorber with its gap of 2.5941 eV, without spin–orbit coupling, at 300 K: J₀ = 2πq (kT)³ (x² + 2x + 2) exp(−x)/(h³c²) = 7.41e-38 mA/cm², with q the electron's charge and x the gap over kT. So a weak edge lowers the current, and isn't allowed to raise the open-circuit voltage, V = kT ln(J/J₀ + 1)/q. The efficiency is the greatest power on the diode's curve, J × V × the fill factor, over the sunlight's. All the sunlight above the gap would give 5.1 mA/cm² and 10.8%, which is Shockley and Queisser's limit. Defects, reflection and transport are left out.

| Thickness (nm) | J (mA/cm²) | Share of the light above the gap (%) | V (V) | Fill factor | Efficiency (%) |
| --- | --- | --- | --- | --- | --- |
| 50 | 1.07 | 21 | 2.212 | 0.937 | 2.2 |
| 100 | 1.68 | 33 | 2.224 | 0.937 | 3.5 |
| 200 | 2.45 | 48 | 2.233 | 0.937 | 5.1 |
| 500 | 3.65 | 71 | 2.244 | 0.938 | 7.7 |
| 1000 | 4.43 | 87 | 2.249 | 0.938 | 9.3 |
| 2000 | 4.85 | 95 | 2.251 | 0.938 | 10.2 |
| 5000 | 4.96 | 97 | 2.252 | 0.938 | 10.5 |

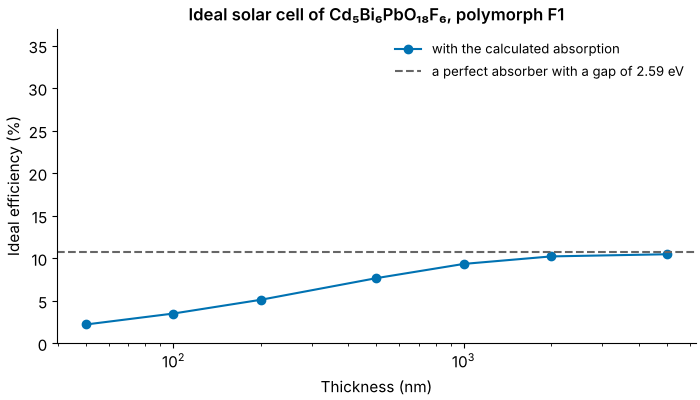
Ordering F1-6 (P1). An ideal solar cell's efficiency against the film's thickness, with two passes of the light and a perfect absorber's dark current.

#### Error bars

Each value was found again from the coarser mesh's spectrum, and with the gap raised by its own error bar. Its error bar is the root of the sum of the two changes' squares. That covers the sampling of the Brillouin zone alone. The last column has each value with r²SCAN+rVV10's own gap, and so shows how much it hangs on the functional. Neither covers excitons, local fields or the lattice's motion.

|  | Finer mesh | Coarser mesh | Gap raised by its error bar | ± | Shifted by 0.74 eV | With no shift |
| --- | --- | --- | --- | --- | --- | --- |
| Mean electronic permittivity after the shift | 3.960 | 3.951 | 3.958 | 0.009 | 4.116 | 4.497 |
| Least principal permittivity | 3.826 | 3.808 | 3.825 | 0.018 | 3.972 | 4.327 |
| Greatest principal permittivity | 4.070 | 4.066 | 4.069 | 0.004 | 4.232 | 4.627 |
| Mean index at 589 nm | 2.0808 | 2.0780 | 2.0802 | 0.0029 | 2.1621 | – |
| Birefringence at 589 nm without local fields | 0.0696 | 0.0773 | 0.0695 | 0.0077 | 0.0763 | – |
| Energy at which absorption first reaches 1 per µm (eV) | 2.773 | 2.784 | 2.776 | 0.012 | 2.453 | 1.892 |
| Absorption 0.5 eV above the least direct gap (1/µm) | 2.34 | 2.16 | 2.35 | 0.18 | 2.05 | 1.47 |
| Absorption 1 eV above the least direct gap (1/µm) | 11.38 | 9.96 | 11.38 | 1.42 | 10.12 | 7.67 |
| Ideal solar efficiency of a 500 nm film (%) | 7.67 | 7.76 | 7.64 | 0.09 | 13.17 | 23.01 |
| Ideal solar efficiency of a 2 µm film (%) | 10.23 | 10.29 | 10.18 | 0.08 | 17.31 | 30.26 |
| Solar limit of a perfect absorber with the same gap (%) | 10.78 | 10.78 | 10.71 | 0.07 | 18.19 | 32.32 |
| Reflectance at 589 nm (%) | 12.31 | 12.27 | 12.30 | 0.04 | 13.51 | 16.98 |

The error bar of HSE06's gaps is the 0.0035 eV between its two meshes, and covers the mesh alone.

### Means over the orderings

The weights are scaled to add to one: 0.597 and 0.403. The spread is the weighted standard deviation, and the error bar is the weighted mean of the orderings' own.

|  | F1-1 (P1) | F1-6 (P1) | Weighted mean | Spread |
| --- | --- | --- | --- | --- |
| Gap in r²SCAN+rVV10 (eV) | 1.76 | 1.48 | 1.65 | 0.14 |
| Least direct gap in r²SCAN+rVV10 (eV) | 1.77 | 1.49 | 1.66 | 0.14 |
| Gap in HSE06 (eV) | 2.90 | 2.59 | 2.78 ± 0.01 | 0.15 |
| Least direct gap after the shift (eV) | 2.90 | 2.61 | 2.78 ± 0.01 | 0.15 |
| Mean electronic permittivity after the shift | 3.84 | 3.96 | 3.89 ± 0.01 | 0.06 |
| Most that the missing bands could add to it, by the sum rule | 0.61 | 0.62 | 0.61 | 0.01 |
| Least principal permittivity | 3.70 | 3.83 | 3.75 ± 0.01 | 0.06 |
| Greatest principal permittivity | 3.92 | 4.07 | 3.98 ± 0.01 | 0.07 |
| Mean permittivity with no shift | 4.33 | 4.50 | 4.40 | 0.08 |
| Mean index at 589 nm | 2.034 | 2.081 | 2.053 ± 0.002 | 0.023 |
| Birefringence at 589 nm without local fields | 0.067 | 0.070 | 0.068 ± 0.007 | 0.001 |
| Energy at which absorption first reaches 1 per µm (eV) | 3.05 | 2.77 | 2.94 ± 0.01 | 0.14 |
| Absorption 0.5 eV above the least direct gap (1/µm) | 3.8 | 2.3 | 3.2 ± 0.2 | 0.7 |
| Absorption 1 eV above the least direct gap (1/µm) | 13.1 | 11.4 | 12.4 ± 1.4 | 0.8 |
| Ideal solar efficiency of a 500 nm film (%) | 4.3 | 7.7 | 5.6 ± 0.1 | 1.7 |
| Ideal solar efficiency of a 2 µm film (%) | 5.4 | 10.2 | 7.4 ± 0.1 | 2.4 |
| Solar limit of a perfect absorber with the same gap (%) | 5.9 | 10.8 | 7.8 ± 0.1 | 2.4 |
| Reflectance at 589 nm (%) | 11.6 | 12.3 | 11.9 ± 0.1 | 0.3 |

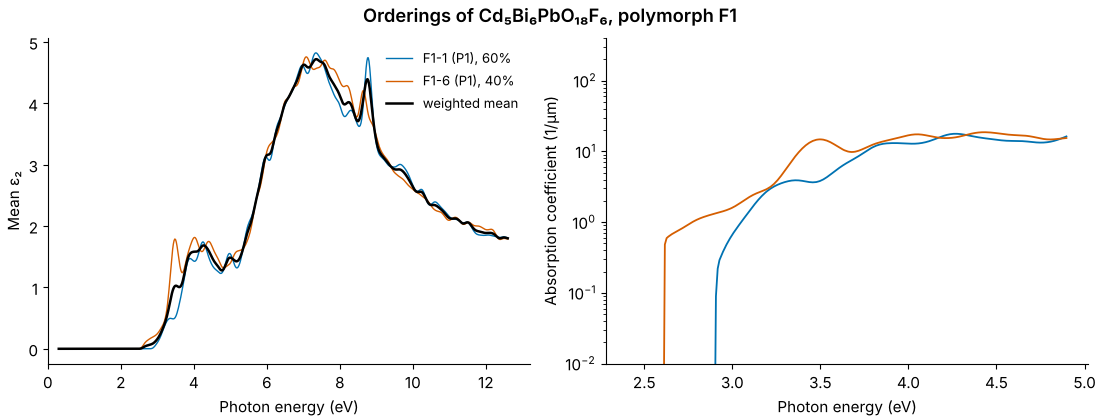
The mean ε₂ of each ordering, with the weight that it stands for at 300 K, and their weighted mean, smoothed by 0.05 eV (left), and each one's absorption near its edge (right). Any shift is each ordering's own.

### Limits

The shift rests on HSE06. Another hybrid can give another gap, which the error bars don't cover.

Local fields differ between the axes, so they can change the birefringence by far more than its error bar here. A self-consistent response to a field includes them, and this spectrum doesn't.

Gaussians at a few k-points give the absorption just above the edge as separate bumps, and what they spill under the least direct gap is cut from ε₂ but kept in ε₁. So the onset and any thin film's efficiency are rough.

Transitions within an open shell (d–d or f–f), which are weak but can set a crystal's colour, aren't described by independent electrons. Nor are the multiplets and the pull of a hole left in such a shell, so an edge that starts on one is rough.

HSE06's gap may not have fully settled, since a run with more cycles gives a slightly different one. The error bars don't cover that.



Further known sources of error: the limited number of empty bands; the electrons' incomplete convergence.

## The gap against temperature of Cd5Bi6PbO18F6 in polymorph F1

Structure: F1-1 (P1), 36 atoms, which stands for 60% of the polymorph's weight at 300 K; these results are for that ordering alone
Spins: collinear, with opposed sublattices (O↑, O↓, O↑, O↓), held fully ordered at every temperature; U − J: none

Atoms move even at 0 K, and that moves the band edges. The shift is found here by freezing the motion. In a supercell every phonon is given its root mean square amplitude at a temperature, with a random sign, and DFT gives the levels of that one arrangement. Each pattern of signs is calculated forward and reversed, which cancels every term that is odd in the displacements, and several patterns show how much is left of the cross terms between modes. The same signs serve at every temperature. Freezing the atoms is sound between levels that lie far more than a phonon's energy apart, and is rough for closer ones.

The levels are from VASP with r²SCAN+rVV10 at a cutoff of 500 eV. The density is summed at the one wave vector (¼, ¼, ¼) of the supercell, which can split degenerate levels a little, and the wave vectors of the band edges are added with no weight. The weighted point alone sets the Fermi level, so the occupations that VASP prints at the others mean nothing, and the edges are found by counting bands. Only differences from the same supercell at rest are used. A single edge's shift is measured from the cell's mean electrostatic potential, and only the gap's is free of that reference.

### The magnetic state

The crystal's own cell was first run in r²SCAN+rVV10 with its moment free, at 600 eV and on a 4×3×2 mesh. VASP's last line, and its levels at the edges, were:

```
   1 F= -.67273001E+03 E0= -.67273001E+03  d E =-.770415E-31  mag=    -0.0000
 spin component 2
 k-point     8 :       0.0000    0.0000    0.5000
  band No.  band energies     occupation
    163       1.5953      1.00000
    164       1.8156      1.00000
    165       3.5871      0.00000
    166       3.6531      0.00000
 spin component 2
 k-point    11 :       0.0000    0.3333    0.5000
  band No.  band energies     occupation
    163       1.5864      1.00000
    164       1.7726      1.00000
    165       3.5780      0.00000
    166       3.6457      0.00000
```

The moments within the atoms' spheres, in μB, are +0.57 on O, −0.55 on O, +0.58 on O and −0.59 on O, and the gap is 1.762 eV. Every supercell is held at this cell's net moment, 0 μB for each cell in it, and takes these edges' wave vectors. The supercells' energies can't be compared with this one, as their cutoff and wave vectors differ.

### The supercells and their phonons

A displaced supercell samples only the phonons whose waves fit it, so it should be wide in every direction. Among the multiples of the cell of its size, the roundest was taken, and a smaller one to show how much the size matters.

| Supercell | Atoms | Rows, in the cell's vectors | Lengths (Å) | Volume (Å³) |
| --- | --- | --- | --- | --- |
| Main | 72 | −1 −1 0; −1 1 0; 0 0 −1 | 9.54, 9.99, 12.47 | 1093 |
| Small | 36 | 1 0 0; 0 1 0; 0 0 1 | 5.61, 7.99, 12.47 | 547 |

The phonons come from PET-MAD, a potential learned from r²SCAN, which is the one meant here unless another is named, by displacements of 0.02 Å at DFT's lattice. Relaxed in it, the atoms moved by up to 1.39 Å, to another structure, so its curvatures were taken at DFT's own positions, where its forces reach 0.92 eV/Å. The main supercell has 213 modes besides the translations, of which 6 lie under 0.25 THz or are imaginary and are given no amplitude. Their frequencies in THz are:

```
7.75i 7.75i 6.24i 6.24i 1.79i 1.75i 0.79 0.82 0.92 1.04 1.04 1.17 1.20 1.31 1.33 1.46
1.52 1.53 1.57 1.60 1.62 1.75 1.78 1.78 1.79 1.90 1.95 2.04 2.04 2.11 2.14 2.17
2.26 2.26 2.32 2.35 2.37 2.37 2.48 2.49 2.54 2.58 2.59 2.67 2.71 2.77 2.77 2.78
2.84 2.88 2.89 2.94 2.98 3.00 3.02 3.13 3.15 3.27 3.28 3.30 3.34 3.44 3.50 3.57
3.61 3.64 3.68 3.70 3.71 3.82 3.82 3.90 3.94 3.96 4.01 4.05 4.07 4.14 4.15 4.21
4.26 4.28 4.36 4.46 4.48 4.62 4.67 4.78 4.83 4.87 4.89 5.00 5.02 5.10 5.10 5.17
5.25 5.30 5.36 5.36 5.39 5.42 5.44 5.59 5.59 5.70 5.76 5.84 5.97 6.09 6.27 6.27
6.35 6.43 6.49 6.56 6.68 6.87 6.88 6.91 6.99 7.02 7.04 7.30 7.43 7.44 7.51 7.65
7.74 7.82 7.98 7.99 8.18 8.31 8.38 8.39 8.45 8.77 8.80 9.34 9.52 9.68 9.73 9.96
10.00 10.08 10.15 10.39 10.54 10.67 10.76 10.84 10.85 10.91 11.04 11.25 11.36 11.47 11.55 11.65
11.87 11.96 12.02 12.06 12.22 12.24 12.35 12.47 12.63 12.66 12.78 12.81 13.18 13.31 13.63 13.70
13.89 13.90 14.11 14.13 14.18 14.38 14.52 14.62 14.65 14.79 14.83 14.99 15.05 15.26 15.29 15.51
15.52 15.65 15.89 16.21 16.56 16.58 16.66 16.77 16.77 17.14 17.25 17.76 17.88 18.11 18.45 18.72
19.17 42.97 43.21 44.01 44.95
```

A mode of angular frequency ω has the mean square amplitude σ² = (ħ/2ω) coth(ħω/2kT), in coordinates weighted by the square root of the mass. Summed over the modes, that gives each element's root mean square displacement along one axis, in pm:

| T (K) | O | F | Cd | Pb | Bi |
| --- | --- | --- | --- | --- | --- |
| 0 | 6.7 | 7.4 | 3.9 | 2.8 | 3.1 |
| 75 | 8.3 | 8.8 | 5.2 | 3.5 | 4.4 |
| 150 | 10.5 | 11.1 | 6.9 | 4.6 | 6.0 |
| 300 | 14.2 | 15.0 | 9.6 | 6.4 | 8.3 |
| 600 | 19.8 | 21.0 | 13.6 | 9.0 | 11.7 |

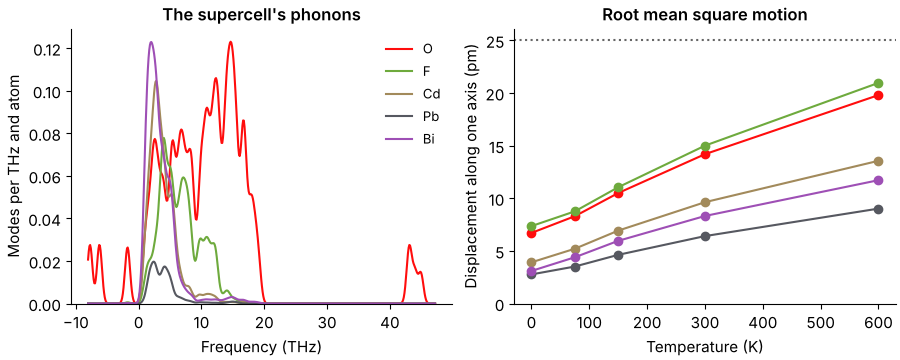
The phonons from which the supercell of 72 atoms is displaced, divided among the elements by their shares of each mode's kinetic energy (left), and each element's harmonic motion (right). Temperatures at which any element passes the dotted line aren't used.

Harmonic motion is taken as a guide only up to 25 pm, and the supercells are displaced as at 0, 300 and 600 K.

### The main supercell, of 72 atoms

At rest its 656 electrons fill 328 and 328 bands in the two spins. VASP's settings, its cycles and its levels round the gap were:

```
ENCUT = 500
EDIFF = 2.16e-05
NBANDS = 393
ISMEAR = 0
SIGMA = 0.02
ISPIN = 2
NUPDOWN = 0
METAGGA = R2SCAN
LUSE_VDW = True
BPARAM = 11.95
CPARAM = 0.0093
ISYM = -1
```

```
       N       E                     dE             d eps       ncg     rms          rms(c)
DAV:   1     0.141999094563E+05    0.14200E+05   -0.28842E+05  5460   0.254E+03
DAV:   2     0.252327205846E+04   -0.11677E+05   -0.11174E+05  5540   0.942E+02
DAV:   3    -0.827557487720E+03   -0.33508E+04   -0.31457E+04  6740   0.572E+02
DAV:   4    -0.152963583036E+04   -0.70208E+03   -0.66766E+03  8090   0.276E+02
DAV:   5    -0.159340489777E+04   -0.63769E+02   -0.61342E+02  8670   0.104E+02
DAV:   6    -0.159766873938E+04   -0.42638E+01   -0.41683E+01  8810   0.232E+01    0.682E+01
DAV:   7    -0.135689652401E+04    0.24077E+03   -0.54171E+01  7000   0.686E+01    0.579E+01
DAV:   8    -0.134329456101E+04    0.13602E+02   -0.16492E+02  9120   0.494E+01    0.459E+01
DAV:   9    -0.134472512846E+04   -0.14306E+01   -0.23356E+01  7240   0.210E+01    0.319E+01
DAV:  10    -0.134797789781E+04   -0.32528E+01   -0.11965E+01  8320   0.176E+01    0.198E+01
DAV:  11    -0.134564069576E+04    0.23372E+01   -0.52871E+00  8040   0.143E+01    0.541E+00
DAV:  12    -0.134549322943E+04    0.14747E+00   -0.31715E+00  9020   0.664E+00    0.170E+00
DAV:  13    -0.134549095955E+04    0.22699E-02   -0.23368E-01  7740   0.178E+00    0.135E+00
DAV:  14    -0.134548760390E+04    0.33556E-02   -0.36756E-02  8620   0.105E+00    0.421E-01
DAV:  15    -0.134549295855E+04   -0.53546E-02   -0.14523E-02  8470   0.469E-01    0.328E-01
DAV:  16    -0.134549307675E+04   -0.11820E-03   -0.70881E-03  8060   0.513E-01    0.206E-01
DAV:  17    -0.134549306683E+04    0.99167E-05   -0.15306E-03  7050   0.192E-01    0.860E-02
DAV:  18    -0.134549313918E+04   -0.72348E-04   -0.24854E-04  6800   0.656E-02    0.713E-02
DAV:  19    -0.134549309866E+04    0.40523E-04   -0.21795E-04  6510   0.100E-01    0.359E-02
DAV:  20    -0.134549304933E+04    0.49323E-04   -0.25035E-05  3240   0.322E-02    0.141E-02
DAV:  21    -0.134549303844E+04    0.10890E-04   -0.24173E-05  3110   0.253E-02
   1 F= -.13454930E+04 E0= -.13454930E+04  d E =-.242881E-83  mag=     0.0000
```

```
 spin component 2
 k-point     2 :       0.0000    0.0000   -0.5000
  band No.  band energies     occupation
    323       1.5190      1.00000
    324       1.5216      1.00000
    325       1.5702      1.00000
    326       1.5974      1.00000
    327       1.6571      1.00000
    328       1.8181      1.00000
    329       3.5906      0.00000
    330       3.6152      0.00000
    331       3.6545      0.00000
    332       3.7059      0.00000
    333       4.1432      0.00000
    334       4.2718      0.00000
 spin component 2
 k-point     3 :      -0.3333    0.3333   -0.5000
  band No.  band energies     occupation
    323       1.5224      1.00000
    324       1.5458      1.00000
    325       1.5869      1.00000
    326       1.5887      1.00000
    327       1.7218      1.00000
    328       1.7752      1.00000
    329       3.5814      0.00000
    330       3.6113      0.00000
    331       3.6474      0.00000
    332       3.7038      0.00000
    333       3.9976      0.00000
    334       4.3477      0.00000
```

In the supercell's zone the valence edge lies at (0, 0, −0.5) in spin 2 (the other spin's is within 10 meV), and the conduction edge at (−0.333, 0.333, −0.5) in spin 2. The gap at rest is 3.5814 − 1.8181 = 1.7633 eV, the energy is −1345.4930 eV, and the root mean square force 0.023 eV/Å.

Vibrations mix levels that are closer than a phonon's energy, which here reaches 186 meV. So each edge is followed as the mean of a group of levels, cut off at the widest spacing that starts within 100 meV of the edge and ends beyond 35 meV. That is one level for the valence edge, at 1.8181 eV, and the mean of 3 levels within 0.066 eV for the conduction edge, at 3.6134 eV. Their separation at rest is 1.7953 eV, and its change is taken as the gap's shift.

#### Main supercell at 0 K

Pattern 1, forward: 21 cycles, energy −1343.6503 eV, root mean square force 0.710 eV/Å.

```
 spin component 2
 k-point     2 :       0.0000    0.0000   -0.5000
  band No.  band energies     occupation
    323       1.5782      1.00000
    324       1.6236      1.00000
    325       1.6853      1.00000
    326       1.7380      1.00000
    327       1.7990      1.00000
    328       2.0109      1.00000
    329       3.0636      0.00000
    330       3.0837      0.00000
    331       3.1683      0.00000
    332       3.2243      0.00000
    333       4.1386      0.00000
    334       4.2620      0.00000
 spin component 2
 k-point     3 :      -0.3333    0.3333   -0.5000
  band No.  band energies     occupation
    323       1.5796      1.00000
    324       1.6049      1.00000
    325       1.6864      1.00000
    326       1.7577      1.00000
    327       1.8290      1.00000
    328       1.9932      1.00000
    329       3.0581      0.00000
    330       3.0815      0.00000
    331       3.1568      0.00000
    332       3.2228      0.00000
    333       4.0027      0.00000
    334       4.3249      0.00000
```

Pattern 1, reversed: 21 cycles, energy −1343.5703 eV, root mean square force 0.814 eV/Å.

```
 spin component 2
 k-point     2 :       0.0000    0.0000   -0.5000
  band No.  band energies     occupation
    323       1.4929      1.00000
    324       1.5490      1.00000
    325       1.5973      1.00000
    326       1.6092      1.00000
    327       1.7027      1.00000
    328       1.7862      1.00000
    329       4.0077      0.00000
    330       4.1493      0.00000
    331       4.1957      0.00000
    332       4.2195      0.00000
    333       4.2553      0.00000
    334       4.3122      0.00000
 spin component 2
 k-point     3 :      -0.3333    0.3333   -0.5000
  band No.  band energies     occupation
    323       1.5199      1.00000
    324       1.5551      1.00000
    325       1.6053      1.00000
    326       1.6385      1.00000
    327       1.7103      1.00000
    328       1.7772      1.00000
    329       3.8728      0.00000
    330       4.1377      0.00000
    331       4.1920      0.00000
    332       4.2116      0.00000
    333       4.2819      0.00000
    334       4.3419      0.00000
```

Pattern 2, forward: 21 cycles, energy −1343.5056 eV, root mean square force 0.899 eV/Å.

```
 spin component 2
 k-point     2 :       0.0000    0.0000   -0.5000
  band No.  band energies     occupation
    323       1.5835      1.00000
    324       1.6254      1.00000
    325       1.6923      1.00000
    326       1.7583      1.00000
    327       1.8575      1.00000
    328       1.9519      1.00000
    329       3.2502      0.00000
    330       3.2824      0.00000
    331       3.3580      0.00000
    332       3.4078      0.00000
    333       4.1502      0.00000
    334       4.3757      0.00000
 spin component 2
 k-point     3 :      -0.3333    0.3333   -0.5000
  band No.  band energies     occupation
    323       1.5890      1.00000
    324       1.6635      1.00000
    325       1.7003      1.00000
    326       1.7693      1.00000
    327       1.8728      1.00000
    328       1.9172      1.00000
    329       3.2515      0.00000
    330       3.2757      0.00000
    331       3.3480      0.00000
    332       3.4061      0.00000
    333       4.0310      0.00000
    334       4.4182      0.00000
```

Pattern 2, reversed: 21 cycles, energy −1343.6372 eV, root mean square force 0.650 eV/Å.

```
 spin component 2
 k-point     2 :       0.0000    0.0000   -0.5000
  band No.  band energies     occupation
    323       1.5146      1.00000
    324       1.5328      1.00000
    325       1.6412      1.00000
    326       1.6585      1.00000
    327       1.6987      1.00000
    328       1.7710      1.00000
    329       3.8213      0.00000
    330       3.8744      0.00000
    331       3.9156      0.00000
    332       3.9543      0.00000
    333       3.9965      0.00000
    334       4.1787      0.00000
 spin component 2
 k-point     3 :      -0.3333    0.3333   -0.5000
  band No.  band energies     occupation
    323       1.5329      1.00000
    324       1.5389      1.00000
    325       1.6066      1.00000
    326       1.6392      1.00000
    327       1.7209      1.00000
    328       1.7510      1.00000
    329       3.7550      0.00000
    330       3.8410      0.00000
    331       3.9053      0.00000
    332       3.9321      0.00000
    333       3.9891      0.00000
    334       4.2297      0.00000
```

Pattern 3, forward: 19 cycles, energy −1343.6196 eV, root mean square force 0.891 eV/Å.

```
 spin component 2
 k-point     2 :       0.0000    0.0000   -0.5000
  band No.  band energies     occupation
    323       1.5171      1.00000
    324       1.5605      1.00000
    325       1.5682      1.00000
    326       1.6437      1.00000
    327       1.7007      1.00000
    328       1.7760      1.00000
    329       3.6098      0.00000
    330       3.6564      0.00000
    331       3.9622      0.00000
    332       4.3478      0.00000
    333       4.3979      0.00000
    334       4.4628      0.00000
 spin component 2
 k-point     3 :      -0.3333    0.3333   -0.5000
  band No.  band energies     occupation
    323       1.5244      1.00000
    324       1.5523      1.00000
    325       1.6269      1.00000
    326       1.6506      1.00000
    327       1.6970      1.00000
    328       1.7405      1.00000
    329       3.6060      0.00000
    330       3.6535      0.00000
    331       3.8751      0.00000
    332       4.3203      0.00000
    333       4.4112      0.00000
    334       4.4612      0.00000
```

Pattern 3, reversed: 21 cycles, energy −1343.6756 eV, root mean square force 0.622 eV/Å.

```
 spin component 2
 k-point     2 :       0.0000    0.0000   -0.5000
  band No.  band energies     occupation
    323       1.6236      1.00000
    324       1.6629      1.00000
    325       1.6715      1.00000
    326       1.7692      1.00000
    327       1.8351      1.00000
    328       1.9444      1.00000
    329       3.0169      0.00000
    330       3.0731      0.00000
    331       3.4893      0.00000
    332       3.5776      0.00000
    333       3.9859      0.00000
    334       4.4014      0.00000
 spin component 2
 k-point     3 :      -0.3333    0.3333   -0.5000
  band No.  band energies     occupation
    323       1.5875      1.00000
    324       1.6477      1.00000
    325       1.7036      1.00000
    326       1.8062      1.00000
    327       1.8801      1.00000
    328       1.9128      1.00000
    329       3.0090      0.00000
    330       3.0738      0.00000
    331       3.4775      0.00000
    332       3.5759      0.00000
    333       3.9016      0.00000
    334       4.3935      0.00000
```

| Pattern | Separation, forward (eV) | Reversed (eV) | Their mean (eV) | Less that at rest (meV) | Valence edge's shift (meV) | Conduction edge's shift (meV) |
| --- | --- | --- | --- | --- | --- | --- |
| 1 | 1.0879 | 2.2813 | 1.6846 | −110.7 | +80.4 | −30.2 |
| 2 | 1.3398 | 2.0628 | 1.7013 | −94.0 | +43.4 | −50.6 |
| 3 | 1.9355 | 1.2424 | 1.5890 | −206.3 | +42.1 | −164.2 |

The mean shift of the gap is −137.0 meV, with a standard error of 35.0 meV over the 3 patterns.

#### Main supercell at 300 K

Pattern 1, forward: 21 cycles, energy −1341.6976 eV, root mean square force 0.835 eV/Å.

```
 spin component 2
 k-point     2 :       0.0000    0.0000   -0.5000
  band No.  band energies     occupation
    323       1.6392      1.00000
    324       1.6576      1.00000
    325       1.7658      1.00000
    326       1.7944      1.00000
    327       1.9075      1.00000
    328       2.1049      1.00000
    329       2.7547      0.00000
    330       2.7979      0.00000
    331       3.0105      0.00000
    332       3.0689      0.00000
    333       4.1005      0.00000
    334       4.2427      0.00000
 spin component 2
 k-point     3 :      -0.3333    0.3333   -0.5000
  band No.  band energies     occupation
    323       1.6183      1.00000
    324       1.7058      1.00000
    325       1.7283      1.00000
    326       1.8049      1.00000
    327       1.9317      1.00000
    328       2.0726      1.00000
    329       2.7438      0.00000
    330       2.7913      0.00000
    331       3.0001      0.00000
    332       3.0666      0.00000
    333       3.9762      0.00000
    334       4.2870      0.00000
```

Pattern 1, reversed: 19 cycles, energy −1341.6500 eV, root mean square force 0.887 eV/Å.

```
 spin component 2
 k-point     2 :       0.0000    0.0000   -0.5000
  band No.  band energies     occupation
    323       1.4910      1.00000
    324       1.5623      1.00000
    325       1.5956      1.00000
    326       1.6331      1.00000
    327       1.7438      1.00000
    328       1.8050      1.00000
    329       3.9912      0.00000
    330       4.2237      0.00000
    331       4.2785      0.00000
    332       4.2801      0.00000
    333       4.4380      0.00000
    334       4.4932      0.00000
 spin component 2
 k-point     3 :      -0.3333    0.3333   -0.5000
  band No.  band energies     occupation
    323       1.5125      1.00000
    324       1.5643      1.00000
    325       1.6004      1.00000
    326       1.6442      1.00000
    327       1.7269      1.00000
    328       1.8263      1.00000
    329       3.8706      0.00000
    330       4.2148      0.00000
    331       4.2850      0.00000
    332       4.3147      0.00000
    333       4.4452      0.00000
    334       4.4915      0.00000
```

Pattern 2, forward: 18 cycles, energy −1341.2780 eV, root mean square force 1.077 eV/Å.

```
 spin component 2
 k-point     2 :       0.0000    0.0000   -0.5000
  band No.  band energies     occupation
    323       1.6136      1.00000
    324       1.6861      1.00000
    325       1.7759      1.00000
    326       1.8439      1.00000
    327       1.9159      1.00000
    328       1.9976      1.00000
    329       2.7671      0.00000
    330       2.8462      0.00000
    331       3.3468      0.00000
    332       3.4233      0.00000
    333       4.1179      0.00000
    334       4.3741      0.00000
 spin component 2
 k-point     3 :      -0.3333    0.3333   -0.5000
  band No.  band energies     occupation
    323       1.6315      1.00000
    324       1.7352      1.00000
    325       1.7677      1.00000
    326       1.8291      1.00000
    327       1.9260      1.00000
    328       1.9605      1.00000
    329       2.7566      0.00000
    330       2.8410      0.00000
    331       3.3430      0.00000
    332       3.4231      0.00000
    333       4.0016      0.00000
    334       4.4055      0.00000
```

Pattern 2, reversed: 18 cycles, energy −1341.1476 eV, root mean square force 0.881 eV/Å.

```
 spin component 2
 k-point     2 :       0.0000    0.0000   -0.5000
  band No.  band energies     occupation
    323       1.5667      1.00000
    324       1.5763      1.00000
    325       1.6848      1.00000
    326       1.6995      1.00000
    327       1.7398      1.00000
    328       1.7929      1.00000
    329       3.8079      0.00000
    330       3.8931      0.00000
    331       3.9466      0.00000
    332       3.9798      0.00000
    333       4.0399      0.00000
    334       4.0904      0.00000
 spin component 2
 k-point     3 :      -0.3333    0.3333   -0.5000
  band No.  band energies     occupation
    323       1.5579      1.00000
    324       1.5724      1.00000
    325       1.6357      1.00000
    326       1.6911      1.00000
    327       1.7447      1.00000
    328       1.7814      1.00000
    329       3.6919      0.00000
    330       3.8729      0.00000
    331       3.9461      0.00000
    332       3.9821      0.00000
    333       4.0733      0.00000
    334       4.1140      0.00000
```

Pattern 3, forward: 19 cycles, energy −1341.9959 eV, root mean square force 0.978 eV/Å.

```
 spin component 2
 k-point     2 :       0.0000    0.0000   -0.5000
  band No.  band energies     occupation
    323       1.5363      1.00000
    324       1.5661      1.00000
    325       1.5770      1.00000
    326       1.7267      1.00000
    327       1.7485      1.00000
    328       1.8041      1.00000
    329       3.6028      0.00000
    330       3.6833      0.00000
    331       3.9131      0.00000
    332       4.3519      0.00000
    333       4.5243      0.00000
    334       4.5905      0.00000
 spin component 2
 k-point     3 :      -0.3333    0.3333   -0.5000
  band No.  band energies     occupation
    323       1.5153      1.00000
    324       1.5784      1.00000
    325       1.6405      1.00000
    326       1.6997      1.00000
    327       1.7573      1.00000
    328       1.7827      1.00000
    329       3.6062      0.00000
    330       3.6793      0.00000
    331       3.8360      0.00000
    332       4.3384      0.00000
    333       4.4826      0.00000
    334       4.5801      0.00000
```

Pattern 3, reversed: 21 cycles, energy −1341.9224 eV, root mean square force 0.738 eV/Å.

```
 spin component 2
 k-point     2 :       0.0000    0.0000   -0.5000
  band No.  band energies     occupation
    323       1.6978      1.00000
    324       1.7669      1.00000
    325       1.7982      1.00000
    326       1.8823      1.00000
    327       1.9689      1.00000
    328       2.0398      1.00000
    329       2.9841      0.00000
    330       3.0369      0.00000
    331       3.4074      0.00000
    332       3.5416      0.00000
    333       3.9799      0.00000
    334       4.4053      0.00000
 spin component 2
 k-point     3 :      -0.3333    0.3333   -0.5000
  band No.  band energies     occupation
    323       1.6878      1.00000
    324       1.7148      1.00000
    325       1.8331      1.00000
    326       1.9276      1.00000
    327       1.9909      1.00000
    328       2.0242      1.00000
    329       2.9738      0.00000
    330       3.0371      0.00000
    331       3.3947      0.00000
    332       3.5401      0.00000
    333       3.8985      0.00000
    334       4.4007      0.00000
```

| Pattern | Separation, forward (eV) | Reversed (eV) | Their mean (eV) | Less that at rest (meV) | Valence edge's shift (meV) | Conduction edge's shift (meV) |
| --- | --- | --- | --- | --- | --- | --- |
| 1 | 0.7402 | 2.3185 | 1.5293 | −265.9 | +136.9 | −129.1 |
| 2 | 0.9826 | 2.0441 | 1.5133 | −281.9 | +77.1 | −204.8 |
| 3 | 1.9031 | 1.0954 | 1.4992 | −296.0 | +103.8 | −192.2 |

The mean shift of the gap is −281.3 meV, with a standard error of 8.7 meV over the 3 patterns.

#### Main supercell at 600 K

Pattern 1, forward: 19 cycles, energy −1338.3687 eV, root mean square force 1.077 eV/Å.

```
 spin component 2
 k-point     2 :       0.0000    0.0000   -0.5000
  band No.  band energies     occupation
    323       1.7229      1.00000
    324       1.7537      1.00000
    325       1.8588      1.00000
    326       1.8918      1.00000
    327       2.0399      1.00000
    328       2.2338      1.00000
    329       2.5619      0.00000
    330       2.6354      0.00000
    331       2.9396      0.00000
    332       3.0020      0.00000
    333       4.0267      0.00000
    334       4.2056      0.00000
 spin component 2
 k-point     3 :      -0.3333    0.3333   -0.5000
  band No.  band energies     occupation
    323       1.6819      1.00000
    324       1.7984      1.00000
    325       1.8551      1.00000
    326       1.8807      1.00000
    327       2.0708      1.00000
    328       2.1871      1.00000
    329       2.5493      0.00000
    330       2.6250      0.00000
    331       2.9313      0.00000
    332       2.9987      0.00000
    333       3.9266      0.00000
    334       4.1902      0.00000
```

Pattern 1, reversed: 19 cycles, energy −1338.3828 eV, root mean square force 1.105 eV/Å.

```
 spin component 2
 k-point     2 :       0.0000    0.0000   -0.5000
  band No.  band energies     occupation
    323       1.5240      1.00000
    324       1.5723      1.00000
    325       1.6184      1.00000
    326       1.6734      1.00000
    327       1.7915      1.00000
    328       1.8736      1.00000
    329       3.9073      0.00000
    330       4.1699      0.00000
    331       4.2144      0.00000
    332       4.2991      0.00000
    333       4.4822      0.00000
    334       4.6711      0.00000
 spin component 2
 k-point     3 :      -0.3333    0.3333   -0.5000
  band No.  band energies     occupation
    323       1.5277      1.00000
    324       1.5773      1.00000
    325       1.6362      1.00000
    326       1.6778      1.00000
    327       1.7603      1.00000
    328       1.9056      1.00000
    329       3.8112      0.00000
    330       4.1421      0.00000
    331       4.2499      0.00000
    332       4.3079      0.00000
    333       4.4888      0.00000
    334       4.6917      0.00000
```

Pattern 2, forward: 12 cycles, energy −1337.3024 eV, root mean square force 1.451 eV/Å.

```
 spin component 2
 k-point     2 :       0.0000    0.0000   -0.5000
  band No.  band energies     occupation
    323       1.6496      1.00000
    324       1.7874      1.00000
    325       1.8926      1.00000
    326       1.9562      1.00000
    327       2.0270      1.00000
    328       2.0957      1.00000
    329       2.5601      0.00000
    330       2.7043      0.00000
    331       3.2853      0.00000
    332       3.3772      0.00000
    333       4.0285      0.00000
    334       4.3669      0.00000
 spin component 2
 k-point     3 :      -0.3333    0.3333   -0.5000
  band No.  band energies     occupation
    323       1.7227      1.00000
    324       1.8098      1.00000
    325       1.8892      1.00000
    326       1.9266      1.00000
    327       2.0130      1.00000
    328       2.0687      1.00000
    329       2.5527      0.00000
    330       2.7004      0.00000
    331       3.2836      0.00000
    332       3.3783      0.00000
    333       3.9249      0.00000
    334       4.3761      0.00000
```

Pattern 2, reversed: 20 cycles, energy −1335.9537 eV, root mean square force 1.637 eV/Å.

```
 spin component 2
 k-point     2 :       0.0000    0.0000   -0.5000
  band No.  band energies     occupation
    323       1.6119      1.00000
    324       1.6360      1.00000
    325       1.6907      1.00000
    326       1.7578      1.00000
    327       1.8076      1.00000
    328       1.8577      1.00000
    329       3.6867      0.00000
    330       3.8916      0.00000
    331       3.9104      0.00000
    332       3.9859      0.00000
    333       4.0446      0.00000
    334       4.1254      0.00000
 spin component 2
 k-point     3 :      -0.3333    0.3333   -0.5000
  band No.  band energies     occupation
    323       1.5854      1.00000
    324       1.6264      1.00000
    325       1.6577      1.00000
    326       1.7313      1.00000
    327       1.7925      1.00000
    328       1.8444      1.00000
    329       3.5713      0.00000
    330       3.8907      0.00000
    331       3.9378      0.00000
    332       3.9918      0.00000
    333       4.0540      0.00000
    334       4.1402      0.00000
```

Pattern 3, forward: 19 cycles, energy −1339.2378 eV, root mean square force 1.160 eV/Å.

```
 spin component 2
 k-point     2 :       0.0000    0.0000   -0.5000
  band No.  band energies     occupation
    323       1.5626      1.00000
    324       1.6121      1.00000
    325       1.6268      1.00000
    326       1.7533      1.00000
    327       1.8313      1.00000
    328       1.8986      1.00000
    329       3.5548      0.00000
    330       3.6971      0.00000
    331       3.8284      0.00000
    332       4.3564      0.00000
    333       4.5677      0.00000
    334       4.6916      0.00000
 spin component 2
 k-point     3 :      -0.3333    0.3333   -0.5000
  band No.  band energies     occupation
    323       1.5375      1.00000
    324       1.6383      1.00000
    325       1.6769      1.00000
    326       1.7612      1.00000
    327       1.7949      1.00000
    328       1.8923      1.00000
    329       3.5589      0.00000
    330       3.6978      0.00000
    331       3.7670      0.00000
    332       4.3265      0.00000
    333       4.5084      0.00000
    334       4.7155      0.00000
```

Pattern 3, reversed: 21 cycles, energy −1338.8109 eV, root mean square force 0.986 eV/Å.

```
 spin component 2
 k-point     2 :       0.0000    0.0000   -0.5000
  band No.  band energies     occupation
    323       1.7981      1.00000
    324       1.8893      1.00000
    325       1.9342      1.00000
    326       2.0125      1.00000
    327       2.1267      1.00000
    328       2.1637      1.00000
    329       2.9771      0.00000
    330       3.0326      0.00000
    331       3.2863      0.00000
    332       3.4401      0.00000
    333       3.9278      0.00000
    334       4.4207      0.00000
 spin component 2
 k-point     3 :      -0.3333    0.3333   -0.5000
  band No.  band energies     occupation
    323       1.7845      1.00000
    324       1.8342      1.00000
    325       1.9824      1.00000
    326       2.0636      1.00000
    327       2.1216      1.00000
    328       2.1582      1.00000
    329       2.9654      0.00000
    330       3.0330      0.00000
    331       3.2750      0.00000
    332       3.4386      0.00000
    333       3.8584      0.00000
    334       4.4099      0.00000
```

| Pattern | Separation, forward (eV) | Reversed (eV) | Their mean (eV) | Less that at rest (meV) | Valence edge's shift (meV) | Conduction edge's shift (meV) |
| --- | --- | --- | --- | --- | --- | --- |
| 1 | 0.4681 | 2.1941 | 1.3311 | −464.2 | +235.6 | −228.6 |
| 2 | 0.7499 | 1.9422 | 1.3460 | −449.2 | +158.6 | −290.6 |
| 3 | 1.7760 | 0.9274 | 1.3517 | −443.6 | +213.1 | −230.5 |

The mean shift of the gap is −452.3 meV, with a standard error of 6.1 meV over the 3 patterns.

### The small supercell, of 36 atoms

At rest its 328 electrons fill 164 and 164 bands in the two spins. VASP's settings, its cycles and its levels round the gap were:

```
ENCUT = 500
EDIFF = 1.08e-05
NBANDS = 197
ISMEAR = 0
SIGMA = 0.02
ISPIN = 2
NUPDOWN = 0
METAGGA = R2SCAN
LUSE_VDW = True
BPARAM = 11.95
CPARAM = 0.0093
ISYM = -1
```

```
       N       E                     dE             d eps       ncg     rms          rms(c)
DAV:   1     0.657033885935E+04    0.65703E+04   -0.15016E+05  2968   0.251E+03
DAV:   2     0.120772792175E+04   -0.53626E+04   -0.50618E+04  2792   0.949E+02
DAV:   3    -0.438352930866E+03   -0.16461E+04   -0.15424E+04  3360   0.559E+02
DAV:   4    -0.774189855015E+03   -0.33584E+03   -0.32387E+03  4240   0.283E+02
DAV:   5    -0.797499300552E+03   -0.23309E+02   -0.22716E+02  4232   0.902E+01
DAV:   6    -0.798937515573E+03   -0.14382E+01   -0.14240E+01  4400   0.203E+01    0.482E+01
DAV:   7    -0.678434411295E+03    0.12050E+03   -0.26837E+01  3504   0.679E+01    0.408E+01
DAV:   8    -0.671751620520E+03    0.66828E+01   -0.79829E+01  4528   0.487E+01    0.319E+01
DAV:   9    -0.672355170123E+03   -0.60355E+00   -0.10894E+01  3608   0.201E+01    0.225E+01
DAV:  10    -0.673890344445E+03   -0.15352E+01   -0.52792E+00  4152   0.166E+01    0.131E+01
DAV:  11    -0.672787869621E+03    0.11025E+01   -0.24551E+00  3912   0.136E+01    0.354E+00
DAV:  12    -0.672730603577E+03    0.57266E-01   -0.13465E+00  4480   0.613E+00    0.107E+00
DAV:  13    -0.672729800317E+03    0.80326E-03   -0.96321E-02  3888   0.159E+00    0.876E-01
DAV:  14    -0.672728958476E+03    0.84184E-03   -0.16336E-02  4264   0.940E-01    0.278E-01
DAV:  15    -0.672731312326E+03   -0.23539E-02   -0.61852E-03  4264   0.440E-01    0.215E-01
DAV:  16    -0.672731400099E+03   -0.87773E-04   -0.27584E-03  4120   0.452E-01    0.119E-01
DAV:  17    -0.672731442157E+03   -0.42058E-04   -0.59446E-04  3584   0.168E-01    0.532E-02
DAV:  18    -0.672731471851E+03   -0.29693E-04   -0.10093E-04  3456   0.593E-02    0.419E-02
DAV:  19    -0.672731458391E+03    0.13460E-04   -0.89968E-05  3232   0.884E-02    0.258E-02
DAV:  20    -0.672731440698E+03    0.17693E-04   -0.11446E-05  1664   0.315E-02    0.892E-03
DAV:  21    -0.672731440074E+03    0.62439E-06   -0.11290E-05  1624   0.234E-02
   1 F= -.67273144E+03 E0= -.67273144E+03  d E =-.626002E-17  mag=     0.0000
```

```
 spin component 2
 k-point     2 :       0.0000    0.0000   -0.5000
  band No.  band energies     occupation
    159       1.3280      1.00000
    160       1.4144      1.00000
    161       1.4730      1.00000
    162       1.5262      1.00000
    163       1.5899      1.00000
    164       1.8121      0.97916
    165       3.5906      0.00000
    166       3.6565      0.00000
    167       4.1494      0.00000
    168       4.7334      0.00000
    169       5.7889      0.00000
    170       5.9963      0.00000
 spin component 2
 k-point     3 :       0.0000    0.3333   -0.5000
  band No.  band energies     occupation
    159       1.3254      1.00000
    160       1.4498      1.00000
    161       1.4721      1.00000
    162       1.5274      1.00000
    163       1.5836      1.00000
    164       1.7683      1.00000
    165       3.5814      0.00000
    166       3.6494      0.00000
    167       4.0028      0.00000
    168       4.6199      0.00000
    169       5.7330      0.00000
    170       6.0108      0.00000
```

In the supercell's zone the valence edge lies at (0, 0, −0.5) in spin 2 (the other spin's is within 10 meV), and the conduction edge at (0, 0.333, −0.5) in spin 2. The gap at rest is 3.5814 − 1.8121 = 1.7693 eV, the energy is −672.7314 eV, and the root mean square force 0.031 eV/Å.

Vibrations mix levels that are closer than a phonon's energy, which here reaches 186 meV. So each edge is followed as the mean of a group of levels, cut off at the widest spacing that starts within 100 meV of the edge and ends beyond 35 meV. That is one level for the valence edge, at 1.8121 eV, and the mean of 2 levels within 0.068 eV for the conduction edge, at 3.6154 eV. Their separation at rest is 1.8033 eV, and its change is taken as the gap's shift.

#### Small supercell at 300 K

Pattern 1, forward: 19 cycles, energy −670.5683 eV, root mean square force 0.951 eV/Å.

```
 spin component 2
 k-point     2 :       0.0000    0.0000   -0.5000
  band No.  band energies     occupation
    159       1.2717      1.00000
    160       1.4359      1.00000
    161       1.5011      1.00000
    162       1.6295      1.00000
    163       1.7390      1.00000
    164       1.9251      1.00000
    165       3.8585      0.00000
    166       3.9713      0.00000
    167       4.1409      0.00000
    168       4.5062      0.00000
    169       5.6571      0.00000
    170       5.8464      0.00000
 spin component 2
 k-point     3 :       0.0000    0.3333   -0.5000
  band No.  band energies     occupation
    159       1.3387      1.00000
    160       1.4033      1.00000
    161       1.5269      1.00000
    162       1.6156      1.00000
    163       1.7036      1.00000
    164       1.8843      1.00000
    165       3.8244      0.00000
    166       3.9581      0.00000
    167       4.0627      0.00000
    168       4.4134      0.00000
    169       5.5671      0.00000
    170       5.8980      0.00000
```

Pattern 1, reversed: 21 cycles, energy −670.9972 eV, root mean square force 0.622 eV/Å.

```
 spin component 2
 k-point     2 :       0.0000    0.0000   -0.5000
  band No.  band energies     occupation
    159       1.3108      1.00000
    160       1.4237      1.00000
    161       1.4310      1.00000
    162       1.5991      1.00000
    163       1.7452      1.00000
    164       1.8277      1.00000
    165       3.2113      0.00000
    166       3.2646      0.00000
    167       4.0078      0.00000
    168       4.8737      0.00000
    169       5.7112      0.00000
    170       5.9678      0.00000
 spin component 2
 k-point     3 :       0.0000    0.3333   -0.5000
  band No.  band energies     occupation
    159       1.3079      1.00000
    160       1.4073      1.00000
    161       1.4621      1.00000
    162       1.5720      1.00000
    163       1.7457      1.00000
    164       1.8308      1.00000
    165       3.2135      0.00000
    166       3.2489      0.00000
    167       3.8451      0.00000
    168       4.7241      0.00000
    169       5.6062      0.00000
    170       5.9092      0.00000
```

Pattern 2, forward: 19 cycles, energy −670.6918 eV, root mean square force 1.022 eV/Å.

```
 spin component 2
 k-point     2 :       0.0000    0.0000   -0.5000
  band No.  band energies     occupation
    159       1.3109      1.00000
    160       1.4176      1.00000
    161       1.4494      1.00000
    162       1.5641      1.00000
    163       1.5920      1.00000
    164       1.9085      1.00000
    165       3.3795      0.00000
    166       3.4297      0.00000
    167       3.9733      0.00000
    168       4.3137      0.00000
    169       5.4216      0.00000
    170       5.7987      0.00000
 spin component 2
 k-point     3 :       0.0000    0.3333   -0.5000
  band No.  band energies     occupation
    159       1.3147      1.00000
    160       1.4232      1.00000
    161       1.4795      1.00000
    162       1.5446      1.00000
    163       1.6191      1.00000
    164       1.8234      1.00000
    165       3.3782      0.00000
    166       3.4257      0.00000
    167       3.8294      0.00000
    168       4.2000      0.00000
    169       5.4984      0.00000
    170       5.6665      0.00000
```

Pattern 2, reversed: 21 cycles, energy −670.7365 eV, root mean square force 0.907 eV/Å.

```
 spin component 2
 k-point     2 :       0.0000    0.0000   -0.5000
  band No.  band energies     occupation
    159       1.3410      1.00000
    160       1.4023      1.00000
    161       1.5849      1.00000
    162       1.6500      1.00000
    163       1.7584      1.00000
    164       1.8864      1.00000
    165       3.4201      0.00000
    166       3.5774      0.00000
    167       4.2398      0.00000
    168       5.0787      0.00000
    169       5.7859      0.00000
    170       5.9874      0.00000
 spin component 2
 k-point     3 :       0.0000    0.3333   -0.5000
  band No.  band energies     occupation
    159       1.3495      1.00000
    160       1.4958      1.00000
    161       1.6018      1.00000
    162       1.6520      1.00000
    163       1.7209      1.00000
    164       1.8761      1.00000
    165       3.4108      0.00000
    166       3.5750      0.00000
    167       4.0770      0.00000
    168       4.9395      0.00000
    169       5.6860      0.00000
    170       6.0084      0.00000
```

| Pattern | Separation, forward (eV) | Reversed (eV) | Their mean (eV) | Less that at rest (meV) | Valence edge's shift (meV) | Conduction edge's shift (meV) |
| --- | --- | --- | --- | --- | --- | --- |
| 1 | 1.9661 | 1.4035 | 1.6848 | −118.5 | +64.3 | −54.2 |
| 2 | 1.4935 | 1.6065 | 1.5500 | −253.3 | +85.4 | −168.0 |

The mean shift of the gap is −185.9 meV, with a standard error of 67.4 meV over the 2 patterns.

### Wider groups of levels

Displacements also make the edge's levels repel those a little further out. That narrows the gap in the real crystal too, but a supercell holds only a few of those levels, and one that happens to lie close can push far too hard. In a flat band the outermost level is also just that of the site which the displacements favour most. The mean of a wider group, cut off at the widest spacing between 0.15 and 0.35 eV from the edge, has none of these effects among its own levels, real or not, though it keeps those with deeper ones, and may take in other bands that move differently. Its difference from the edge's own shift is counted as an error. In the main supercell the wide groups have 1 and 4 of the valence and conduction levels, whose means lie 1.8179 eV apart at rest. In the small supercell the wide groups have 1 and 2 of the valence and conduction levels, whose means lie 1.8033 eV apart at rest.

| Supercell | T (K) | Pattern | Separation, forward (eV) | Reversed (eV) | Their mean less that at rest (meV) |
| --- | --- | --- | --- | --- | --- |
| Main | 0 | 1 | 1.1189 | 2.3173 | −99.8 |
| Main | 0 | 2 | 1.3684 | 2.0874 | −90.0 |
| Main | 0 | 3 | 2.0877 | 1.3396 | −104.2 |
| Main | 300 | 1 | 0.7955 | 2.3663 | −237.0 |
| Main | 300 | 2 | 1.0933 | 2.0803 | −231.0 |
| Main | 300 | 3 | 2.0609 | 1.1966 | −189.1 |
| Main | 600 | 1 | 0.5423 | 2.2542 | −419.7 |
| Main | 600 | 2 | 0.8830 | 1.9902 | −381.3 |
| Main | 600 | 3 | 1.9390 | 1.0143 | −341.3 |
| Small | 300 | 1 | 1.9661 | 1.4035 | −118.5 |
| Small | 300 | 2 | 1.4935 | 1.6065 | −253.3 |

### The amplitudes against DFT's forces

The displaced supercells also test the amplitudes. DFT's forces F do the work W = −F·u against the displacements u, which for harmonic motion is twice the energy E above rest. So 2E − W/2 is the quadratic part of DFT's energy, which should equal the potential's harmonic energy, and W/2 − E is the quartic part.

| T (K) | Pattern | Potential's harmonic energy (eV) | E, mean of the pair (eV) | W, mean of the pair (eV) | Quadratic part (eV) | Quartic part (eV) |
| --- | --- | --- | --- | --- | --- | --- |
| 0 | 1 | 1.744 | 1.883 | 3.789 | 1.871 | 0.012 |
| 0 | 2 | 1.744 | 1.922 | 3.884 | 1.901 | 0.020 |
| 0 | 3 | 1.744 | 1.845 | 3.725 | 1.828 | 0.017 |
| 300 | 1 | 3.224 | 3.819 | 7.967 | 3.655 | 0.164 |
| 300 | 2 | 3.224 | 4.280 | 9.698 | 3.711 | 0.569 |
| 300 | 3 | 3.224 | 3.534 | 7.325 | 3.405 | 0.129 |
| 600 | 1 | 5.661 | 7.117 | 15.643 | 6.413 | 0.704 |
| 600 | 2 | 5.661 | 8.865 | 23.005 | 6.228 | 2.637 |
| 600 | 3 | 5.661 | 6.469 | 14.042 | 5.916 | 0.552 |

The mean work over twice the potential's mean harmonic energy is r = 1.089 at 0 K, r = 1.292 at 300 K and r = 1.551 at 600 K. A ratio above 1, from either part, means that DFT's own amplitudes would be smaller. Their squares, and with them the shift, go as 1/√r at 0 K and nearer to 1/r when warm.

### Polar waves longer than the supercell

A periodic supercell holds no wave longer than itself, and so misses the long-range field of those longitudinal optical phonons, which binds a free electron and a free hole. That part is added by Fröhlich's model, to lowest order, over a sphere of wave vectors with the volume of the supercell's zone. Its radius is q = (6π²/1093)^(1/3) = 0.3784 Å⁻¹. A phonon of energy ħω and strength s moves an edge of mass m into the gap by s (e²k/π) [(n + 1) arctan(q/k) + (n/2) ln|(q − k)/(q + k)|], where k = √(2mω/ħ), n is its Bose occupation and e² = 14.400 eV Å. The second term, for absorption, works against the first, so this part need not grow on warming. Its singularity at q = k is rounded off over a tenth of k.

The phonons and strengths are the poles of the inverse of the direction-averaged permittivity, from this structure's Born charges, modes at Γ and electronic permittivity, ε∞ = 3.866. Those three are taken from the calculation of the permittivity and Born charges, by perturbation theory and finite displacements. The strengths add up to 0.1959, which is 1/ε∞ less the inverse of the static permittivity. The bands' curvatures are second differences of VASP's r²SCAN levels in the relaxed structure, at each edge and 0.05 Å⁻¹ to either side of it:

| Inverse mass (1/mₑ) | Along x | Along y | Along z |
| --- | --- | --- | --- |
| Holes | 0.262 | 0.189 | 0.357 |
| Electrons | 0.063 | 0.021 | 0.058 |

The masses are the inverses of these, and are capped at 50 electron masses. An inverse mass under 0.1 means that the level moves by under 1 meV over that step, or the wrong way, so it shows little more than that the band is flat there. The formula is averaged over 400 directions d, along each of which the inverse mass is the sum of d²/m over x, y and z. Those masses are from a run without a U that started from parallel spins, and the permittivity has its own calculation's spin order and U, so they need not be of the supercell's electronic state.

| Phonon (meV) | Strength s | Hole at 0 K (meV) | Electron at 0 K (meV) | Hole at 300 K (meV) | Electron at 300 K (meV) | Hole at 600 K (meV) | Electron at 600 K (meV) |
| --- | --- | --- | --- | --- | --- | --- | --- |
| 4.77 | 0.0019 | 0.8 | 1.7 | 4.4 | 6.4 | 8.3 | 11.5 |
| 5.07 | 0.0030 | 1.4 | 2.7 | 6.7 | 9.6 | 12.7 | 17.2 |
| 5.53 | 0.0008 | 0.4 | 0.8 | 1.8 | 2.5 | 3.3 | 4.3 |
| 6.17 | 0.0023 | 1.1 | 2.2 | 4.7 | 6.2 | 8.8 | 10.7 |
| 6.39 | 0.0015 | 0.7 | 1.4 | 3.0 | 3.8 | 5.5 | 6.5 |
| 6.70 | 0.0002 | 0.1 | 0.2 | 0.3 | 0.4 | 0.6 | 0.7 |
| 7.73 | 0.0002 | 0.1 | 0.3 | 0.4 | 0.5 | 0.8 | 0.8 |
| 7.85 | 0.0022 | 1.2 | 2.3 | 4.0 | 4.6 | 7.2 | 7.3 |
| 9.11 | 0.0001 | 0.1 | 0.1 | 0.2 | 0.2 | 0.3 | 0.3 |
| 9.32 | 0.0005 | 0.3 | 0.5 | 0.8 | 0.8 | 1.4 | 1.2 |
| 9.77 | 0.0003 | 0.2 | 0.3 | 0.5 | 0.5 | 0.8 | 0.6 |
| 10.05 | 0.0003 | 0.2 | 0.3 | 0.4 | 0.4 | 0.8 | 0.6 |
| 10.27 | 0.0003 | 0.2 | 0.3 | 0.4 | 0.4 | 0.8 | 0.6 |
| 10.73 | 0.0009 | 0.6 | 1.0 | 1.4 | 1.3 | 2.4 | 1.6 |
| 11.40 | 0.0003 | 0.2 | 0.4 | 0.5 | 0.4 | 0.9 | 0.5 |
| 11.59 | 0.0005 | 0.3 | 0.6 | 0.8 | 0.7 | 1.3 | 0.8 |
| 12.07 | 0.0002 | 0.1 | 0.2 | 0.3 | 0.3 | 0.5 | 0.3 |
| 12.45 | 0.0002 | 0.1 | 0.2 | 0.2 | 0.2 | 0.4 | 0.2 |
| 12.79 | 0.0013 | 0.9 | 1.6 | 1.9 | 1.5 | 3.3 | 1.5 |
| 13.18 | 0.0026 | 1.8 | 3.1 | 3.8 | 2.9 | 6.3 | 2.6 |
| 13.55 | 0.0004 | 0.3 | 0.5 | 0.6 | 0.4 | 0.9 | 0.4 |
| 13.89 | 0.0012 | 0.8 | 1.4 | 1.6 | 1.2 | 2.7 | 0.9 |
| 14.24 | 0.0003 | 0.2 | 0.3 | 0.4 | 0.3 | 0.6 | 0.2 |
| 14.42 | 0.0001 | 0.1 | 0.1 | 0.2 | 0.1 | 0.3 | 0.1 |
| 15.43 | 0.0001 | 0.1 | 0.1 | 0.2 | 0.1 | 0.3 | 0.1 |
| 15.68 | 0.0017 | 1.2 | 2.0 | 2.2 | 1.5 | 3.6 | 0.8 |
| 16.14 | 0.0012 | 0.9 | 1.5 | 1.6 | 1.1 | 2.6 | 0.5 |
| 16.75 | 0.0003 | 0.2 | 0.4 | 0.4 | 0.3 | 0.7 | 0.1 |
| 16.94 | 0.0011 | 0.8 | 1.4 | 1.5 | 1.0 | 2.4 | 0.4 |
| 17.97 | 0.0002 | 0.2 | 0.3 | 0.3 | 0.2 | 0.4 | 0.0 |
| 18.12 | 0.0006 | 0.4 | 0.7 | 0.7 | 0.5 | 1.1 | 0.1 |
| 18.80 | 0.0011 | 0.8 | 1.4 | 1.4 | 0.9 | 2.1 | 0.2 |
| 19.60 | 0.0001 | 0.1 | 0.2 | 0.2 | 0.1 | 0.3 | 0.0 |
| 19.90 | 0.0006 | 0.5 | 0.8 | 0.7 | 0.5 | 1.1 | 0.0 |
| 20.42 | 0.0002 | 0.2 | 0.3 | 0.3 | 0.2 | 0.4 | 0.0 |
| 20.76 | 0.0011 | 0.9 | 1.5 | 1.4 | 0.9 | 2.1 | 0.0 |
| 21.13 | 0.0009 | 0.7 | 1.1 | 1.1 | 0.7 | 1.6 | 0.0 |
| 21.84 | 0.0004 | 0.3 | 0.6 | 0.5 | 0.3 | 0.8 | 0.0 |
| 22.08 | 0.0003 | 0.3 | 0.4 | 0.4 | 0.3 | 0.6 | 0.0 |
| 22.46 | 0.0014 | 1.1 | 1.8 | 1.6 | 1.1 | 2.4 | 0.0 |
| 22.79 | 0.0004 | 0.4 | 0.6 | 0.5 | 0.4 | 0.8 | 0.0 |
| 23.39 | 0.0015 | 1.3 | 2.0 | 1.8 | 1.2 | 2.7 | −0.1 |
| 24.23 | 0.0028 | 2.3 | 3.8 | 3.3 | 2.3 | 4.8 | −0.1 |
| 25.36 | 0.0012 | 1.0 | 1.7 | 1.4 | 1.0 | 2.1 | −0.1 |
| 26.42 | 0.0005 | 0.4 | 0.7 | 0.6 | 0.4 | 0.8 | 0.0 |
| 26.91 | 0.0003 | 0.3 | 0.5 | 0.4 | 0.3 | 0.6 | 0.0 |
| 27.75 | 0.0009 | 0.8 | 1.2 | 1.0 | 0.8 | 1.4 | 0.0 |
| 28.23 | 0.0001 | 0.1 | 0.1 | 0.1 | 0.1 | 0.2 | 0.0 |
| 29.07 | 0.0003 | 0.2 | 0.4 | 0.3 | 0.2 | 0.4 | 0.0 |
| 29.25 | 0.0006 | 0.5 | 0.8 | 0.6 | 0.5 | 0.9 | 0.0 |
| 30.45 | 0.0033 | 3.0 | 4.6 | 3.7 | 3.1 | 5.1 | 0.4 |
| 31.45 | 0.0004 | 0.3 | 0.5 | 0.4 | 0.4 | 0.6 | 0.1 |
| 31.74 | 0.0022 | 2.0 | 3.1 | 2.4 | 2.1 | 3.3 | 0.5 |
| 32.66 | 0.0003 | 0.3 | 0.4 | 0.3 | 0.3 | 0.4 | 0.1 |
| 34.09 | 0.0029 | 2.7 | 4.1 | 3.2 | 3.1 | 4.2 | 1.1 |
| 35.68 | 0.0030 | 2.9 | 4.3 | 3.4 | 3.4 | 4.3 | 1.5 |
| 37.02 | 0.0025 | 2.4 | 3.6 | 2.8 | 2.9 | 3.5 | 1.4 |
| 39.58 | 0.0028 | 2.7 | 4.0 | 3.1 | 3.4 | 3.8 | 2.0 |
| 41.49 | 0.0016 | 1.6 | 2.3 | 1.8 | 2.0 | 2.2 | 1.3 |
| 41.84 | 0.0027 | 2.7 | 3.9 | 3.0 | 3.4 | 3.6 | 2.3 |
| 42.42 | 0.0007 | 0.7 | 1.1 | 0.8 | 0.9 | 1.0 | 0.6 |
| 43.98 | 0.0015 | 1.6 | 2.3 | 1.7 | 2.0 | 2.1 | 1.4 |
| 44.68 | 0.0019 | 2.0 | 2.8 | 2.1 | 2.5 | 2.5 | 1.8 |
| 45.44 | 0.0004 | 0.5 | 0.7 | 0.5 | 0.6 | 0.6 | 0.4 |
| 46.40 | 0.0033 | 3.4 | 4.9 | 3.6 | 4.4 | 4.3 | 3.3 |
| 47.25 | 0.0035 | 3.6 | 5.2 | 3.9 | 4.7 | 4.5 | 3.6 |
| 47.84 | 0.0010 | 1.0 | 1.5 | 1.1 | 1.3 | 1.3 | 1.0 |
| 48.81 | 0.0024 | 2.5 | 3.6 | 2.7 | 3.3 | 3.1 | 2.6 |
| 50.68 | 0.0017 | 1.8 | 2.5 | 1.9 | 2.4 | 2.2 | 1.9 |
| 51.00 | 0.0020 | 2.1 | 3.0 | 2.3 | 2.8 | 2.6 | 2.3 |
| 52.22 | 0.0019 | 2.0 | 2.9 | 2.1 | 2.7 | 2.4 | 2.2 |
| 53.12 | 0.0058 | 6.2 | 8.8 | 6.5 | 8.3 | 7.3 | 6.9 |
| 53.65 | 0.0046 | 5.0 | 7.0 | 5.2 | 6.6 | 5.8 | 5.6 |
| 56.29 | 0.0066 | 7.2 | 10.1 | 7.5 | 9.6 | 8.2 | 8.3 |
| 58.11 | 0.0020 | 2.2 | 3.1 | 2.3 | 3.0 | 2.5 | 2.6 |
| 59.07 | 0.0005 | 0.5 | 0.7 | 0.5 | 0.7 | 0.6 | 0.6 |
| 59.48 | 0.0022 | 2.4 | 3.4 | 2.5 | 3.2 | 2.7 | 2.8 |
| 60.33 | 0.0003 | 0.4 | 0.5 | 0.4 | 0.5 | 0.4 | 0.4 |
| 61.58 | 0.0006 | 0.6 | 0.9 | 0.7 | 0.9 | 0.7 | 0.8 |
| 62.54 | 0.0004 | 0.5 | 0.7 | 0.5 | 0.7 | 0.5 | 0.6 |
| 63.40 | 0.0070 | 7.9 | 10.8 | 8.1 | 10.5 | 8.5 | 9.5 |
| 64.08 | 0.0061 | 6.9 | 9.5 | 7.1 | 9.2 | 7.4 | 8.3 |
| 65.37 | 0.0060 | 6.8 | 9.3 | 6.9 | 9.0 | 7.2 | 8.2 |
| 66.50 | 0.0198 | 22.7 | 30.8 | 23.0 | 30.0 | 23.9 | 27.5 |
| 69.04 | 0.0036 | 4.2 | 5.6 | 4.2 | 5.5 | 4.3 | 5.1 |
| 69.75 | 0.0003 | 0.4 | 0.5 | 0.4 | 0.5 | 0.4 | 0.4 |
| 71.34 | 0.0005 | 0.5 | 0.7 | 0.5 | 0.7 | 0.5 | 0.6 |
| 72.45 | 0.0236 | 27.6 | 37.0 | 27.8 | 36.3 | 28.2 | 33.9 |
| 74.99 | 0.0115 | 13.6 | 18.1 | 13.6 | 17.8 | 13.7 | 16.7 |
| 77.01 | 0.0022 | 2.6 | 3.4 | 2.6 | 3.4 | 2.6 | 3.2 |
| 79.42 | 0.0089 | 10.7 | 14.1 | 10.7 | 13.9 | 10.6 | 13.2 |
| Sum | 0.1959 | 198.8 | 284.9 | 241.3 | 284.6 | 301.8 | 260.7 |

Both edges move into the gap, so its shift is minus their sum. A band isn't parabolic over the whole sphere, so the sum is repeated with every mass halved and doubled, and the larger change is its error bar.

| T (K) | Shift of the gap (meV) | With the masses halved | Doubled | Error bar |
| --- | --- | --- | --- | --- |
| 0 | −483.8 | −415.4 | −543.4 | 68.4 |
| 300 | −525.9 | −474.9 | −545.3 | 51.0 |
| 600 | −562.5 | −535.7 | −513.4 | 49.1 |

Fröhlich's coupling constant, the sum of s e²k/2ħω averaged over directions, is 7.35 for holes and 17.89 for electrons with these masses. The carriers' calculation uses its own bands' thermally averaged masses and one effective phonon, so its constants differ.

### Thermal expansion

The gap's change with volume hasn't been calculated, so the shifts are at a fixed lattice.

### Error bars and the sum

The sampling error is the standard error over the patterns. The error from the choice of levels is the difference from the wide groups' mean shifts, of −98.0 meV at 0 K, −219.0 meV at 300 K and −380.7 meV at 600 K. The error from the size is the difference between the two supercells' wide groups at 300 K, |−219.0 − (−185.9)| = 33.1 meV, or that difference's standard error of 69.1 meV if it is more. It includes the smaller supercell's sampling noise and its coarser sum over the electrons' wave vectors, and tests no direction in which the two are equally long. At another temperature it is multiplied by the ratio of the wide groups' shifts, capped at 2. The error from the amplitudes is the shift times |1/√r − 1| at 0 K, and times |1/r − 1| above.

| T (K) | Sampling (meV) | Choice of levels (meV) | Supercell's size, by the wider groups (meV) | Amplitudes (meV) | In quadrature (meV) | DFT's restoring work over the harmonic one |
| --- | --- | --- | --- | --- | --- | --- |
| 0 | 35.0 | 39.0 | 30.9 | 5.7 | 61.1 | 1.09 |
| 300 | 8.7 | 62.3 | 69.1 | 63.6 | 113.0 | 1.29 |
| 600 | 6.1 | 71.6 | 120.1 | 160.7 | 213.1 | 1.55 |

The parts add up as follows, and their bars in quadrature.

| T (K) | In the supercell (meV) | By longer polar waves (meV) | In all (meV) |
| --- | --- | --- | --- |
| 0 | −137 ± 61 | −484 ± 68 | −621 ± 92 |
| 300 | −281 ± 113 | −526 ± 51 | −807 ± 124 |
| 600, with strained bonds | −452 ± 213 | −562 ± 49 | −1014 ± 219 |

Between 0 and 300 K the slope is (−807 − (−621))/300 = −0.620 meV/K. The patterns' own slopes in the supercell are −0.518, −0.627 and −0.299 meV/K, with a standard error of 0.096. The errors from the levels, the size and the amplitudes change between those temperatures by 0.078, 0.127 and 0.193 meV/K, and all four in quadrature give ±0.262 meV/K.

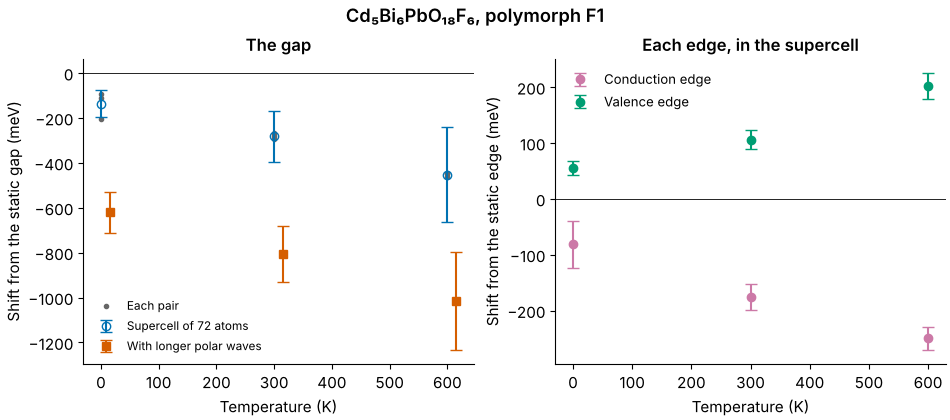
The gap's shift from its value with the atoms at rest, with its error bars (left), and each edge's shift in the main supercell, with its standard error (right). Points of one temperature are set a little apart. The harmonic points at 600 K have strained bonds.

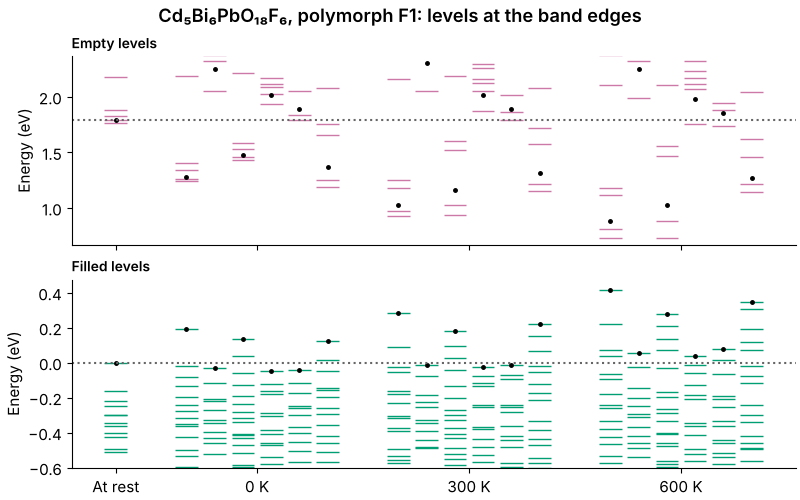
The levels at each band edge's wave vector in the main supercell, at rest and in each displaced arrangement that is used, measured from the highest filled level at rest. Black dots are the means that stand for the edges, and the dotted lines are those at rest.

### Limits

No bar covers the functional's error in the coupling. Self-trapping, spin disorder and spin–orbit coupling are left out. Each edge is followed at one wave vector and in one spin, and another may pass it.

6 of the supercell's 213 modes are imaginary or under 0.25 THz in the potential. They are given no amplitude, so their part of the harmonic shift is missing and no bar covers it.

The potential has no minimum at this structure, as relaxing moved its atoms by up to 1.39 Å. Its curvatures were taken at DFT's positions, where its forces reach 0.92 eV/Å, and no dynamics was run in it. It has no spins.

At 300 and 600 K DFT's restoring work is over 1.25 times the harmonic one. The amplitudes' error is then one-sided, towards a smaller shift. Rows where it is over 1.5 times are marked as strained. At 600 K the most shortened contact, O–Cd, closes from 3.01 to 1.73 Å.

Fröhlich's coupling constant is 7.4 for holes and 17.9 for electrons, from the masses at the very edges and summed over all polar phonons (thermally averaged masses and one effective phonon, as used for mobility, give other values). The longer polar waves are taken only to lowest order, which no bar covers.

The longer polar waves' part is for a free electron and a free hole, and would be smaller for a bound pair. Its bar is from halving and doubling the masses. They come from a run without a U that started from parallel spins, so this state's own may lie outside that range.

Thermal expansion is left out.

### Wall time and hardware

Phonons by finite displacements in PET-MAD, supercells of 72 and 36 atoms: 122 s of wall time on 16 virtual x86-64 CPUs (AMD EPYC), loading included
